# Simulated properties of K16CaPb11Br32O4, polymorph F1 (part 2 of 7)

The nominal charges in K16CaPb11Br32O4 are K +1, Ca +2, Pb +2, Br -1 and O -2. A structure search gave the polymorphs and their orderings their names. “The learned potential” is the interatomic potential of that search. PET-MAD and PET-OMat are open learned potentials, and are named wherever they're used. Our DFT code, like VASP, is a plane-wave DFT code. These logs supplement a report on the compound, whose other calculations supply the inputs that aren't derived here.

F1-1, one ordering of polymorph F1, as relaxed in r²SCAN+rVV10 with no U, in fractional coordinates:
P1; a 11.716, b 12.006, c 17.185, α 99.7, β 100.9, γ 115.5
K 0.653 0.109 0.617
K 0.877 0.738 0.737
K 0.007 0.112 0.132
K 0.856 0.420 0.368
K 0.696 0.971 0.323
K 0.177 0.820 0.020
K 0.109 0.232 0.950
K 0.030 0.508 0.637
K 0.641 0.102 0.110
K 0.331 0.565 0.341
K 0.880 0.737 0.232
K 0.997 0.098 0.625
K 0.860 0.419 0.865
K 0.708 0.997 0.828
K 0.180 0.821 0.522
K 0.031 0.514 0.131
Ca 0.699 0.748 0.967
Pb 0.465 0.336 0.175
Pb 0.548 0.399 0.973
Pb 0.699 0.757 0.471
Pb 0.455 0.609 0.088
Pb 0.325 0.957 0.321
Pb 0.350 0.550 0.855
Pb 0.454 0.324 0.669
Pb 0.549 0.403 0.474
Pb 0.450 0.604 0.584
Pb 0.328 0.953 0.819
Pb 0.106 0.245 0.446
Br 0.730 0.873 0.649
Br 0.111 0.691 0.322
Br 0.937 0.217 0.288
Br 0.370 0.114 0.022
Br 0.362 0.795 0.197
Br 0.183 0.533 0.975
Br 0.860 0.217 0.499
Br 0.130 0.943 0.689
Br 0.510 0.854 0.937
Br 0.607 0.630 0.284
Br 0.745 0.413 0.176
Br 0.300 0.280 0.837
Br 0.562 0.159 0.291
Br 0.560 0.166 0.793
Br 0.228 0.392 0.153
Br 0.870 0.631 0.521
Br 0.737 0.873 0.137
Br 0.110 0.694 0.824
Br 0.931 0.226 0.772
Br 0.932 0.928 0.933
Br 0.980 0.959 0.418
Br 0.169 0.527 0.478
Br 0.851 0.224 0.007
Br 0.128 0.939 0.184
Br 0.505 0.869 0.443
Br 0.596 0.621 0.788
Br 0.739 0.418 0.672
Br 0.294 0.268 0.343
Br 0.364 0.797 0.696
Br 0.380 0.109 0.524
Br 0.220 0.382 0.652
Br 0.856 0.624 0.017
O 0.515 0.579 0.965
O 0.452 0.417 0.569
O 0.531 0.585 0.474
O 0.472 0.430 0.076
K has 6 to 8 Br/O at 2.84–3.79 Å (uncounted ones from 3.81); Ca has 6 Br/O at 2.22–3.01 Å; Pb has 3 to 6 Br/O at 2.17–3.39 Å (uncounted ones from 3.35).
By those neighbours, the K polyhedra share corners, edges and faces with one another and form a three-dimensional network; no two Ca share an anion; the Pb polyhedra share corners and edges with one another and form isolated groups and chains. All the bonds between cations and anions together form a three-dimensional network.

F1-40, an ordering of polymorph F1, as relaxed in r²SCAN+rVV10 with no U, in fractional coordinates:
P1; a 11.637, b 11.855, c 17.294, α 97.8, β 102.2, γ 115.9
K 0.627 0.087 0.621
K 0.323 0.557 0.846
K 0.878 0.725 0.717
K 0.861 0.468 0.351
K 0.717 0.988 0.336
K 0.168 0.816 0.996
K 0.138 0.234 0.972
K 0.996 0.467 0.613
K 0.622 0.085 0.122
K 0.329 0.560 0.349
K 0.880 0.727 0.215
K 0.864 0.464 0.851
K 0.715 0.990 0.834
K 0.171 0.816 0.500
K 0.142 0.230 0.471
K 0.000 0.480 0.115
Ca 0.024 0.133 0.687
Pb 0.446 0.320 0.169
Pb 0.537 0.402 0.976
Pb 0.706 0.767 0.471
Pb 0.448 0.609 0.087
Pb 0.334 0.969 0.315
Pb 0.024 0.134 0.183
Pb 0.444 0.316 0.668
Pb 0.541 0.404 0.478
Pb 0.699 0.763 0.966
Pb 0.449 0.609 0.589
Pb 0.332 0.974 0.813
Br 0.757 0.894 0.652
Br 0.117 0.678 0.299
Br 0.927 0.244 0.292
Br 0.374 0.110 0.017
Br 0.406 0.846 0.195
Br 0.169 0.533 0.983
Br 0.872 0.149 0.535
Br 0.133 0.965 0.660
Br 0.491 0.870 0.932
Br 0.608 0.600 0.290
Br 0.722 0.402 0.155
Br 0.281 0.250 0.835
Br 0.589 0.194 0.320
Br 0.588 0.195 0.821
Br 0.216 0.391 0.166
Br 0.867 0.628 0.519
Br 0.746 0.887 0.148
Br 0.115 0.677 0.795
Br 0.929 0.243 0.791
Br 0.970 0.924 0.890
Br 0.972 0.921 0.388
Br 0.171 0.530 0.485
Br 0.864 0.161 0.033
Br 0.140 0.949 0.164
Br 0.497 0.868 0.437
Br 0.604 0.600 0.787
Br 0.723 0.401 0.656
Br 0.290 0.256 0.335
Br 0.399 0.852 0.688
Br 0.376 0.110 0.517
Br 0.212 0.377 0.665
Br 0.861 0.627 0.015
O 0.529 0.594 0.980
O 0.427 0.409 0.567
O 0.536 0.597 0.484
O 0.426 0.410 0.067
K has 6 to 8 Br/O at 2.78–3.79 Å; Ca has 6 Br at 2.76–3.10 Å; Pb has 3 to 6 Br/O at 2.20–3.37 Å (uncounted ones from 3.38).
By those neighbours, the K polyhedra share corners, edges and faces with one another and form a three-dimensional network; no two Ca share an anion; the Pb polyhedra share corners and edges with one another and form a three-dimensional network. All the bonds between cations and anions together form a three-dimensional network.

A calculation below may use another cell or other axes, or relax the structure again.

## Vibrations at the zone centre, in DFT: polymorph F1 of K16CaPb11Br32O4

Polymorph F1 of K16CaPb11Br32O4 has several orderings, and each that is calculated stands for those nearest to it. At 300 K, ordering F1-1 (P1) stands for 77% and ordering F1-40 (P1) stands for 23% of the polymorph.

### Ordering F1-1 (P1)

#### The relaxed cell

Frequencies are curvatures of the energy at its minimum, and a low one moves a lot with a small error in the structure. So the cell and the atoms were relaxed again with the settings that give the forces: r²SCAN+rVV10 in our DFT code, with projector-augmented waves up to 500 eV and a mesh of 3×3×2 k-points through Γ. All the runs here are without spin polarisation or spin–orbit coupling. Our DFT code's steps follow, between which the energy can also shift slightly as the basis follows the cell. The aim was forces under 0.004 eV/Å and stresses under 0.01 GPa.

| Step | Energy above the lowest (meV/atom) | Largest force component (eV/Å) | Pressure (GPa) |
| --- | --- | --- | --- |
| 1 | 0.053 | 0.0632 | -0.067 |
| 2 | 0.013 | 0.0288 | 0.017 |
| 3 | 0.006 | 0.0123 | 0.004 |
| 4 | 0.003 | 0.0111 | -0.003 |
| 5 | 0.000 | 0.0030 | -0.001 |
| 6 | 0.007 | 0.0031 | -0.001 |

The volume went from 32.111 to 32.051 Å³ per atom. The total energy at rest is -3894.9091 eV per atom, which compares only with runs of the same build and settings. The space group is P1 and the point group 1. The gap on this mesh is 3.68 eV. The primitive cell that it returned, averaged over that symmetry, has these vectors, as rows in Å. They fix the Cartesian axes x, y and z of every tensor below:

```
11.7090  -0.0052   0.0003
-5.1668  10.8282   0.0032
-3.2536  -4.7643  16.1806
```

| Atom | Fractional coordinates in the primitive cell |
| --- | --- |
| O1 | 0.51435 0.57836 0.96488 |
| O2 | 0.45357 0.41834 0.56935 |
| O3 | 0.53140 0.58521 0.47398 |
| O4 | 0.47224 0.43010 0.07626 |
| K1 | 0.65258 0.10949 0.61677 |
| K2 | 0.87709 0.73824 0.73698 |
| K3 | 0.00650 0.11138 0.13141 |
| K4 | 0.85676 0.42042 0.36742 |
| K5 | 0.69613 0.97139 0.32315 |
| K6 | 0.17508 0.81993 0.02035 |
| K7 | 0.10768 0.23280 0.94963 |
| K8 | 0.02923 0.50812 0.63682 |
| K9 | 0.64026 0.10066 0.11082 |
| K10 | 0.33019 0.56531 0.34075 |
| K11 | 0.87974 0.73650 0.23246 |
| K12 | 0.99779 0.09883 0.62584 |
| K13 | 0.86032 0.42023 0.86550 |
| K14 | 0.70735 0.99723 0.82773 |
| K15 | 0.18062 0.82082 0.52132 |
| K16 | 0.03048 0.51328 0.13065 |
| Ca1 | 0.69956 0.74752 0.96749 |
| Br1 | 0.73061 0.87311 0.64889 |
| Br2 | 0.11053 0.68966 0.32180 |
| Br3 | 0.93769 0.21680 0.28829 |
| Br4 | 0.36996 0.11304 0.02137 |
| Br5 | 0.36233 0.79559 0.19692 |
| Br6 | 0.18312 0.53381 0.97510 |
| Br7 | 0.86018 0.21697 0.49908 |
| Br8 | 0.13087 0.94273 0.68893 |
| Br9 | 0.51096 0.85408 0.93647 |
| Br10 | 0.60610 0.62910 0.28456 |
| Br11 | 0.74424 0.41204 0.17589 |
| Br12 | 0.29896 0.27950 0.83724 |
| Br13 | 0.56259 0.15922 0.29177 |
| Br14 | 0.56004 0.16688 0.79321 |
| Br15 | 0.22762 0.39189 0.15285 |
| Br16 | 0.87000 0.63078 0.52028 |
| Br17 | 0.73676 0.87293 0.13661 |
| Br18 | 0.11040 0.69380 0.82377 |
| Br19 | 0.93117 0.22681 0.77235 |
| Br20 | 0.93193 0.92761 0.93245 |
| Br21 | 0.98108 0.95930 0.41780 |
| Br22 | 0.16973 0.52696 0.47783 |
| Br23 | 0.84969 0.22313 0.00667 |
| Br24 | 0.12854 0.93978 0.18434 |
| Br25 | 0.50516 0.86881 0.44313 |
| Br26 | 0.59563 0.62032 0.78813 |
| Br27 | 0.73848 0.41880 0.67191 |
| Br28 | 0.29361 0.26824 0.34311 |
| Br29 | 0.36514 0.79782 0.69544 |
| Br30 | 0.37972 0.10905 0.52309 |
| Br31 | 0.22023 0.38298 0.65237 |
| Br32 | 0.85590 0.62379 0.01798 |
| Pb1 | 0.46412 0.33496 0.17467 |
| Pb2 | 0.54727 0.39862 0.97248 |
| Pb3 | 0.69941 0.75664 0.47046 |
| Pb4 | 0.45520 0.60794 0.08838 |
| Pb5 | 0.32597 0.95732 0.32116 |
| Pb6 | 0.35023 0.55052 0.85512 |
| Pb7 | 0.45342 0.32372 0.66819 |
| Pb8 | 0.54907 0.40296 0.47333 |
| Pb9 | 0.45081 0.60404 0.58452 |
| Pb10 | 0.32900 0.95318 0.81945 |
| Pb11 | 0.10692 0.24467 0.44594 |

#### Displaced cells and force constants

Each atom that symmetry doesn't relate to an earlier one was moved by 0.015 Å, in as many directions as its site's symmetry needs, and in both senses unless symmetry turns one into the other. That takes 384 cells, where there would be 384 without symmetry. Our DFT code returned these energies in eV (at zero smearing) and forces along x, y and z in eV/Å, with the shifts in Å:

```
at rest; energy -249274.180635
O1 -0.00013 -0.00113 -0.00111
O2 0.00121 0.00286 0.00079
O3 -0.00013 -0.00109 0.00131
O4 0.00089 0.00219 -0.00022
K1 -0.00072 -0.00077 -0.00115
K2 0.00099 -0.00050 -0.00031
K3 0.00027 -0.00077 0.00044
K4 0.00014 0.00093 0.00191
K5 -0.00052 -0.00084 -0.00070
K6 -0.00010 -0.00055 -0.00140
K7 0.00027 0.00070 -0.00020
K8 -0.00055 0.00102 -0.00019
K9 0.00062 -0.00134 -0.00053
K10 0.00071 -0.00018 0.00089
K11 0.00038 0.00029 0.00007
K12 0.00153 -0.00306 -0.00073
K13 -0.00153 0.00160 0.00168
K14 -0.00044 -0.00171 -0.00022
K15 0.00015 -0.00120 0.00055
K16 0.00061 0.00100 0.00045
Ca1 -0.00112 0.00036 0.00089
Br1 -0.00007 0.00010 0.00036
Br2 -0.00093 0.00037 -0.00095
Br3 0.00085 -0.00013 -0.00062
Br4 0.00052 0.00135 0.00032
Br5 -0.00068 0.00072 0.00081
Br6 0.00017 -0.00072 -0.00044
Br7 0.00078 0.00020 0.00026
Br8 -0.00021 0.00055 0.00021
Br9 -0.00057 0.00091 -0.00079
Br10 0.00012 0.00004 -0.00208
Br11 -0.00081 0.00015 -0.00070
Br12 0.00083 -0.00089 -0.00019
Br13 -0.00059 0.00063 -0.00030
Br14 -0.00081 0.00059 0.00068
Br15 0.00040 0.00006 -0.00077
Br16 0.00004 -0.00084 -0.00025
Br17 0.00076 -0.00046 -0.00019
Br18 0.00033 0.00082 0.00027
Br19 0.00045 -0.00041 0.00089
Br20 -0.00007 0.00072 0.00074
Br21 0.00037 0.00156 0.00002
Br22 -0.00034 -0.00093 0.00064
Br23 0.00056 0.00135 -0.00109
Br24 -0.00018 0.00130 0.00121
Br25 -0.00012 0.00037 0.00010
Br26 -0.00009 -0.00133 -0.00137
Br27 -0.00044 0.00020 -0.00040
Br28 0.00043 0.00005 -0.00068
Br29 0.00046 0.00011 0.00060
Br30 -0.00025 0.00059 0.00012
Br31 -0.00020 0.00116 0.00035
Br32 0.00089 -0.00139 -0.00013
Pb1 -0.00013 -0.00038 -0.00088
Pb2 -0.00223 0.00026 0.00044
Pb3 -0.00153 -0.00155 0.00106
Pb4 -0.00196 -0.00305 0.00270
Pb5 0.00142 -0.00162 -0.00180
Pb6 0.00060 0.00074 0.00217
Pb7 0.00191 0.00237 0.00116
Pb8 -0.00046 -0.00001 -0.00026
Pb9 -0.00058 -0.00038 -0.00098
Pb10 -0.00016 -0.00068 -0.00220
Pb11 -0.00102 -0.00035 -0.00033

O1 moved by 0.01500 -0.00001 0.00000; energy -249274.179853
O1 -0.10416 -0.01592 -0.01384
O2 0.00066 0.00266 0.00039
O3 0.00021 -0.00078 0.00097
O4 -0.01102 0.00576 0.00715
K1 -0.00091 -0.00079 -0.00094
K2 0.00023 -0.00053 0.00035
K3 0.00023 -0.00153 -0.00032
K4 0.00008 0.00100 0.00146
K5 -0.00027 -0.00052 -0.00092
K6 -0.00186 0.00009 -0.00118
K7 0.00040 -0.00118 -0.00029
K8 -0.00135 0.00120 -0.00092
K9 0.00034 -0.00063 -0.00056
K10 0.00046 -0.00029 0.00117
K11 0.00064 0.00024 -0.00145
K12 0.00140 -0.00353 -0.00064
K13 -0.00374 0.00163 0.00257
K14 0.00015 -0.00188 0.00009
K15 0.00015 -0.00115 0.00045
K16 -0.00128 0.00118 0.00021
Ca1 0.02525 0.02320 0.00313
Br1 0.00007 0.00031 -0.00037
Br2 -0.00059 0.00048 -0.00065
Br3 0.00140 -0.00013 0.00050
Br4 -0.00108 -0.00212 0.00186
Br5 0.00180 -0.00114 -0.00111
Br6 0.00629 -0.00024 -0.00222
Br7 0.00098 0.00025 0.00050
Br8 -0.00012 0.00066 0.00031
Br9 -0.00157 -0.00501 -0.00052
Br10 -0.00162 0.00138 -0.00533
Br11 -0.00114 -0.00036 0.00126
Br12 -0.00443 0.00324 -0.00152
Br13 -0.00066 0.00014 -0.00001
Br14 -0.00057 -0.00064 -0.00111
Br15 0.00065 0.00291 -0.00096
Br16 0.00005 -0.00078 -0.00027
Br17 -0.00217 -0.00018 0.00316
Br18 0.00223 -0.00082 -0.00013
Br19 0.00086 0.00028 0.00078
Br20 0.00302 0.00438 -0.00072
Br21 0.00031 0.00179 0.00024
Br22 -0.00055 -0.00115 0.00066
Br23 0.00131 0.00132 -0.00108
Br24 0.00062 0.00131 0.00238
Br25 0.00010 0.00022 0.00007
Br26 -0.00263 -0.00011 -0.00903
Br27 -0.00048 0.00009 -0.00068
Br28 0.00004 0.00001 -0.00046
Br29 0.00064 -0.00088 0.00051
Br30 -0.00021 0.00043 -0.00037
Br31 -0.00224 0.00378 0.00648
Br32 0.00876 -0.00229 0.00143
Pb1 0.00195 -0.00112 -0.00389
Pb2 0.02486 -0.00478 -0.00140
Pb3 -0.00195 -0.00144 0.00224
Pb4 0.02103 -0.00615 -0.00848
Pb5 0.00013 -0.00077 -0.00141
Pb6 0.03713 -0.00518 0.02346
Pb7 0.00369 0.00286 0.00280
Pb8 -0.00044 -0.00022 -0.00014
Pb9 0.00025 0.00010 -0.00004
Pb10 -0.00029 0.00172 -0.00130
Pb11 -0.00109 -0.00042 -0.00234

O1 moved by -0.01500 0.00001 0.00000; energy -249274.179854
O1 0.10442 0.01282 0.01253
O2 0.00178 0.00306 0.00120
O3 -0.00047 -0.00139 0.00165
O4 0.01276 -0.00122 -0.00773
K1 -0.00053 -0.00076 -0.00135
K2 0.00176 -0.00047 -0.00096
K3 0.00031 -0.00001 0.00120
K4 0.00019 0.00087 0.00237
K5 -0.00077 -0.00115 -0.00047
K6 0.00165 -0.00122 -0.00163
K7 0.00014 0.00258 -0.00012
K8 0.00025 0.00085 0.00055
K9 0.00090 -0.00204 -0.00049
K10 0.00095 -0.00007 0.00061
K11 0.00013 0.00033 0.00157
K12 0.00167 -0.00259 -0.00082
K13 0.00068 0.00157 0.00081
K14 -0.00103 -0.00154 -0.00054
K15 0.00015 -0.00125 0.00066
K16 0.00250 0.00084 0.00067
Ca1 -0.02682 -0.02093 -0.00131
Br1 -0.00021 -0.00011 0.00109
Br2 -0.00127 0.00026 -0.00124
Br3 0.00030 -0.00014 -0.00174
Br4 0.00210 0.00480 -0.00120
Br5 -0.00312 0.00256 0.00271
Br6 -0.00614 -0.00122 0.00136
Br7 0.00059 0.00015 0.00002
Br8 -0.00030 0.00045 0.00012
Br9 0.00043 0.00687 -0.00107
Br10 0.00185 -0.00130 0.00119
Br11 -0.00049 0.00066 -0.00267
Br12 0.00611 -0.00499 0.00116
Br13 -0.00052 0.00112 -0.00059
Br14 -0.00106 0.00182 0.00247
Br15 0.00016 -0.00277 -0.00057
Br16 0.00003 -0.00089 -0.00024
Br17 0.00368 -0.00075 -0.00355
Br18 -0.00155 0.00246 0.00067
Br19 0.00005 -0.00110 0.00099
Br20 -0.00315 -0.00294 0.00221
Br21 0.00043 0.00134 -0.00021
Br22 -0.00014 -0.00070 0.00060
Br23 -0.00019 0.00137 -0.00110
Br24 -0.00098 0.00129 0.00005
Br25 -0.00035 0.00052 0.00012
Br26 0.00243 -0.00255 0.00631
Br27 -0.00040 0.00031 -0.00012
Br28 0.00082 0.00010 -0.00092
Br29 0.00027 0.00110 0.00069
Br30 -0.00029 0.00075 0.00060
Br31 0.00184 -0.00148 -0.00581
Br32 -0.00681 -0.00047 -0.00164
Pb1 -0.00220 0.00033 0.00215
Pb2 -0.02866 0.00424 0.00235
Pb3 -0.00112 -0.00167 -0.00011
Pb4 -0.02549 -0.00008 0.01493
Pb5 0.00269 -0.00246 -0.00217
Pb6 -0.03723 0.00696 -0.02110
Pb7 0.00013 0.00189 -0.00047
Pb8 -0.00048 0.00020 -0.00038
Pb9 -0.00142 -0.00085 -0.00190
Pb10 -0.00002 -0.00308 -0.00310
Pb11 -0.00096 -0.00028 0.00170

O1 moved by -0.00646 0.01354 0.00000; energy -249274.179779
O1 0.03037 -0.11023 0.01814
O2 0.00191 0.00237 0.00059
O3 0.00015 -0.00122 0.00099
O4 0.01086 0.01223 -0.02350
K1 -0.00051 -0.00077 -0.00137
K2 0.00074 -0.00062 0.00000
K3 -0.00029 -0.00145 0.00024
K4 0.00042 0.00081 0.00256
K5 -0.00013 -0.00093 -0.00108
K6 0.00057 -0.00106 -0.00200
K7 -0.00120 0.00032 -0.00013
K8 -0.00009 0.00096 0.00035
K9 0.00182 -0.00319 -0.00113
K10 0.00072 -0.00014 0.00102
K11 -0.00008 0.00119 0.00045
K12 0.00134 -0.00291 -0.00126
K13 0.00002 0.00217 0.00104
K14 -0.00066 -0.00306 0.00047
K15 0.00016 -0.00126 0.00070
K16 0.00161 0.00115 0.00036
Ca1 0.00849 0.03064 0.00147
Br1 -0.00004 0.00023 0.00010
Br2 -0.00108 0.00027 -0.00120
Br3 0.00049 0.00030 -0.00093
Br4 0.00214 0.00657 -0.00071
Br5 -0.00107 0.00102 0.00103
Br6 -0.00215 -0.00182 0.00117
Br7 0.00068 0.00018 0.00008
Br8 -0.00096 0.00143 -0.00037
Br9 -0.00720 0.01259 -0.00456
Br10 0.00106 -0.00144 -0.00127
Br11 -0.00168 0.00047 -0.00328
Br12 0.00650 0.00157 0.00827
Br13 -0.00099 0.00176 -0.00098
Br14 -0.00159 0.00259 0.00322
Br15 0.00100 -0.00201 -0.00070
Br16 0.00004 -0.00085 -0.00038
Br17 0.00076 -0.00010 0.00315
Br18 -0.00049 0.00177 0.00038
Br19 0.00059 -0.00066 0.00104
Br20 0.00277 0.00370 0.00017
Br21 0.00044 0.00139 0.00001
Br22 -0.00050 -0.00088 0.00041
Br23 -0.00031 0.00241 -0.00093
Br24 -0.00001 0.00134 0.00090
Br25 -0.00029 0.00047 -0.00003
Br26 0.00202 -0.00279 -0.00397
Br27 -0.00037 -0.00015 -0.00046
Br28 0.00105 0.00025 -0.00132
Br29 -0.00010 0.00105 0.00056
Br30 -0.00011 0.00047 -0.00004
Br31 0.00104 -0.00098 -0.00377
Br32 -0.00087 -0.00509 -0.00030
Pb1 -0.00166 -0.00339 0.00515
Pb2 -0.02412 0.02467 0.00270
Pb3 -0.00146 -0.00165 0.00132
Pb4 -0.01389 0.01441 0.00746
Pb5 0.00148 -0.00219 -0.00170
Pb6 -0.01746 0.01947 -0.00831
Pb7 0.00103 0.00447 0.00014
Pb8 -0.00070 0.00021 0.00034
Pb9 -0.00094 -0.00065 0.00005
Pb10 0.00205 -0.00514 -0.00134
Pb11 -0.00133 -0.00029 0.00095

O1 moved by 0.00646 -0.01354 0.00000; energy -249274.179788
O1 -0.03346 0.11113 -0.02027
O2 0.00051 0.00336 0.00100
O3 -0.00042 -0.00095 0.00162
O4 -0.00922 -0.00803 0.02340
K1 -0.00094 -0.00078 -0.00092
K2 0.00125 -0.00037 -0.00062
K3 0.00083 -0.00009 0.00064
K4 -0.00015 0.00106 0.00126
K5 -0.00090 -0.00074 -0.00031
K6 -0.00078 -0.00003 -0.00080
K7 0.00175 0.00106 -0.00028
K8 -0.00101 0.00110 -0.00073
K9 -0.00059 0.00054 0.00006
K10 0.00069 -0.00022 0.00077
K11 0.00085 -0.00063 -0.00032
K12 0.00173 -0.00321 -0.00020
K13 -0.00310 0.00101 0.00233
K14 -0.00024 -0.00035 -0.00090
K15 0.00013 -0.00114 0.00041
K16 -0.00040 0.00084 0.00053
Ca1 -0.00980 -0.02930 0.00032
Br1 -0.00011 -0.00004 0.00062
Br2 -0.00077 0.00048 -0.00069
Br3 0.00122 -0.00057 -0.00030
Br4 -0.00114 -0.00394 0.00138
Br5 -0.00023 0.00039 0.00055
Br6 0.00253 0.00037 -0.00204
Br7 0.00089 0.00023 0.00045
Br8 0.00052 -0.00032 0.00078
Br9 0.00592 -0.01048 0.00291
Br10 -0.00085 0.00155 -0.00292
Br11 0.00006 -0.00017 0.00191
Br12 -0.00493 -0.00340 -0.00878
Br13 -0.00019 -0.00052 0.00039
Br14 -0.00003 -0.00143 -0.00189
Br15 -0.00021 0.00217 -0.00083
Br16 0.00003 -0.00083 -0.00012
Br17 0.00077 -0.00084 -0.00351
Br18 0.00117 -0.00015 0.00015
Br19 0.00031 -0.00015 0.00073
Br20 -0.00292 -0.00227 0.00132
Br21 0.00030 0.00174 0.00002
Br22 -0.00019 -0.00097 0.00086
Br23 0.00146 0.00030 -0.00124
Br24 -0.00035 0.00125 0.00152
Br25 0.00005 0.00027 0.00022
Br26 -0.00222 0.00010 0.00128
Br27 -0.00050 0.00056 -0.00034
Br28 -0.00020 -0.00015 -0.00004
Br29 0.00102 -0.00085 0.00063
Br30 -0.00039 0.00071 0.00026
Br31 -0.00145 0.00332 0.00450
Br32 0.00269 0.00237 0.00005
Pb1 0.00143 0.00262 -0.00696
Pb2 0.02214 -0.02766 -0.00160
Pb3 -0.00161 -0.00145 0.00082
Pb4 0.00997 -0.02062 -0.00201
Pb5 0.00134 -0.00103 -0.00187
Pb6 0.01834 -0.01817 0.01208
Pb7 0.00281 0.00025 0.00220
Pb8 -0.00022 -0.00024 -0.00086
Pb9 -0.00022 -0.00010 -0.00202
Pb10 -0.00232 0.00382 -0.00300
Pb11 -0.00071 -0.00041 -0.00161

O1 moved by -0.00284 -0.00416 0.01413; energy -249274.179702
O1 0.01300 0.05190 -0.11402
O2 -0.00019 0.00245 0.00369
O3 -0.00186 -0.00219 0.00373
O4 0.00636 -0.02245 0.01228
K1 -0.00075 -0.00093 -0.00175
K2 0.00186 0.00010 -0.00088
K3 0.00038 -0.00047 0.00121
K4 -0.00019 0.00104 0.00106
K5 -0.00082 -0.00147 -0.00188
K6 0.00011 -0.00073 0.00021
K7 0.00030 0.00133 0.00183
K8 -0.00129 0.00116 -0.00155
K9 0.00043 -0.00130 0.00060
K10 0.00118 0.00019 -0.00068
K11 -0.00047 0.00004 -0.00033
K12 0.00121 -0.00347 -0.00155
K13 -0.00150 0.00122 0.00268
K14 -0.00043 -0.00063 -0.00009
K15 0.00016 -0.00113 -0.00044
K16 0.00131 0.00099 0.00114
Ca1 -0.01142 -0.01566 0.01197
Br1 -0.00057 -0.00042 0.00253
Br2 -0.00121 -0.00003 -0.00031
Br3 0.00146 -0.00017 0.00116
Br4 0.00112 -0.00003 -0.00206
Br5 -0.00633 0.00459 0.00549
Br6 -0.00120 0.00007 -0.00794
Br7 0.00073 0.00034 0.00121
Br8 -0.00022 0.00071 0.00100
Br9 0.00162 -0.00336 -0.00274
Br10 0.00182 -0.00071 0.00393
Br11 0.00060 0.00016 -0.00102
Br12 -0.00037 0.00620 -0.00087
Br13 -0.00006 0.00032 0.00064
Br14 -0.00087 -0.00018 -0.00029
Br15 -0.00200 -0.00455 -0.00030
Br16 0.00047 -0.00110 0.00063
Br17 0.00258 0.00363 -0.00083
Br18 0.00224 -0.00035 -0.00049
Br19 0.00091 -0.00004 0.00061
Br20 -0.00152 -0.00110 0.00019
Br21 0.00042 0.00213 0.00078
Br22 0.00028 -0.00072 0.00184
Br23 0.00044 0.00087 -0.00222
Br24 -0.00059 0.00145 0.00098
Br25 0.00010 0.00016 0.00121
Br26 -0.00509 -0.00613 0.01077
Br27 -0.00103 0.00054 0.00035
Br28 -0.00011 -0.00017 0.00099
Br29 0.00080 -0.00084 0.00094
Br30 -0.00088 0.00162 0.00279
Br31 -0.00160 0.00333 0.00605
Br32 0.00093 -0.00002 -0.00205
Pb1 -0.00272 0.00565 -0.00468
Pb2 -0.00557 -0.00387 0.01961
Pb3 -0.00092 -0.00101 -0.00330
Pb4 -0.01206 -0.00651 0.03290
Pb5 0.00332 -0.00264 -0.00574
Pb6 0.01447 -0.00833 0.03735
Pb7 0.00395 -0.00017 -0.00231
Pb8 0.00013 0.00004 -0.00305
Pb9 0.00007 0.00061 -0.00546
Pb10 -0.00030 0.00091 -0.00154
Pb11 -0.00061 -0.00089 -0.00401

O1 moved by 0.00284 0.00416 -0.01413; energy -249274.179735
O1 -0.00972 -0.05370 0.11004
O2 0.00261 0.00326 -0.00210
O3 0.00159 0.00001 -0.00111
O4 -0.00453 0.02626 -0.01244
K1 -0.00069 -0.00062 -0.00055
K2 0.00012 -0.00110 0.00026
K3 0.00016 -0.00106 -0.00031
K4 0.00046 0.00083 0.00277
K5 -0.00022 -0.00021 0.00048
K6 -0.00031 -0.00038 -0.00300
K7 0.00024 0.00007 -0.00223
K8 0.00019 0.00089 0.00118
K9 0.00081 -0.00138 -0.00164
K10 0.00023 -0.00054 0.00246
K11 0.00122 0.00054 0.00047
K12 0.00185 -0.00265 0.00008
K13 -0.00155 0.00198 0.00067
K14 -0.00045 -0.00279 -0.00037
K15 0.00014 -0.00127 0.00154
K16 -0.00006 0.00102 -0.00024
Ca1 0.00931 0.01660 -0.00995
Br1 0.00041 0.00062 -0.00181
Br2 -0.00065 0.00076 -0.00159
Br3 0.00024 -0.00010 -0.00238
Br4 -0.00006 0.00276 0.00266
Br5 0.00494 -0.00311 -0.00383
Br6 0.00150 -0.00153 0.00704
Br7 0.00084 0.00007 -0.00068
Br8 -0.00020 0.00040 -0.00056
Br9 -0.00275 0.00518 0.00119
Br10 -0.00158 0.00079 -0.00806
Br11 -0.00221 0.00014 -0.00041
Br12 0.00204 -0.00801 0.00057
Br13 -0.00111 0.00094 -0.00124
Br14 -0.00076 0.00137 0.00168
Br15 0.00277 0.00460 -0.00123
Br16 -0.00039 -0.00057 -0.00114
Br17 -0.00104 -0.00449 0.00044
Br18 -0.00158 0.00201 0.00104
Br19 -0.00001 -0.00078 0.00117
Br20 0.00134 0.00250 0.00132
Br21 0.00032 0.00100 -0.00074
Br22 -0.00097 -0.00114 -0.00057
Br23 0.00068 0.00184 0.00003
Br24 0.00022 0.00115 0.00142
Br25 -0.00034 0.00058 -0.00101
Br26 0.00508 0.00361 -0.01379
Br27 0.00016 -0.00016 -0.00115
Br28 0.00096 0.00027 -0.00235
Br29 0.00011 0.00107 0.00027
Br30 0.00038 -0.00044 -0.00255
Br31 0.00121 -0.00101 -0.00530
Br32 0.00081 -0.00275 0.00178
Pb1 0.00242 -0.00639 0.00292
Pb2 0.00109 0.00428 -0.01865
Pb3 -0.00214 -0.00211 0.00541
Pb4 0.00618 0.00005 -0.02445
Pb5 -0.00046 -0.00061 0.00213
Pb6 -0.01507 0.00999 -0.03477
Pb7 -0.00011 0.00496 0.00462
Pb8 -0.00105 -0.00006 0.00252
Pb9 -0.00121 -0.00135 0.00352
Pb10 -0.00002 -0.00230 -0.00288
Pb11 -0.00142 0.00020 0.00334

O2 moved by 0.01500 -0.00001 0.00000; energy -249274.179825
O1 -0.00068 -0.00063 -0.00256
O2 -0.10959 0.03958 0.06700
O3 -0.01262 0.00885 0.00544
O4 0.00113 0.00283 -0.00123
K1 -0.00145 0.00070 -0.00135
K2 0.00131 -0.00189 -0.00107
K3 0.00057 -0.00075 0.00080
K4 -0.00245 0.00067 0.00232
K5 -0.00088 -0.00073 -0.00093
K6 -0.00013 -0.00056 -0.00109
K7 0.00030 0.00071 0.00007
K8 -0.00305 0.00119 -0.00029
K9 0.00030 -0.00136 -0.00007
K10 0.00146 -0.00030 0.00017
K11 0.00038 0.00016 0.00012
K12 0.00160 -0.00375 -0.00115
K13 -0.00172 0.00195 0.00091
K14 -0.00043 -0.00144 0.00038
K15 -0.00060 -0.00065 0.00019
K16 0.00061 0.00106 0.00059
Ca1 -0.00093 0.00043 0.00158
Br1 -0.00475 -0.00370 0.00011
Br2 -0.00094 -0.00029 -0.00079
Br3 0.00139 -0.00039 0.00114
Br4 0.00069 0.00108 -0.00074
Br5 -0.00052 0.00022 0.00043
Br6 0.00045 -0.00061 -0.00093
Br7 0.00220 0.00018 0.00056
Br8 0.00002 0.00063 0.00075
Br9 -0.00061 0.00075 -0.00119
Br10 -0.00004 0.00066 -0.00211
Br11 -0.00065 0.00027 -0.00104
Br12 0.00006 -0.00078 -0.00023
Br13 0.00027 -0.00149 -0.00241
Br14 -0.00120 0.00037 0.00037
Br15 0.00024 0.00025 -0.00104
Br16 0.00212 0.00239 0.00141
Br17 0.00079 -0.00041 -0.00046
Br18 0.00099 0.00143 0.00032
Br19 0.00139 -0.00083 0.00053
Br20 -0.00020 0.00070 0.00050
Br21 0.00019 0.00307 0.00031
Br22 0.00249 0.00002 0.00230
Br23 0.00058 0.00126 -0.00133
Br24 -0.00030 0.00115 0.00092
Br25 -0.00041 -0.00020 0.00093
Br26 -0.00092 -0.00097 -0.00286
Br27 0.00619 -0.00327 0.00644
Br28 -0.00717 -0.00223 -0.00211
Br29 0.00346 -0.00162 -0.00251
Br30 -0.00125 -0.00422 0.00039
Br31 0.01071 0.00604 -0.00736
Br32 0.00066 -0.00135 -0.00030
Pb1 0.00002 -0.00106 0.00120
Pb2 -0.00211 0.00006 0.00121
Pb3 -0.00015 -0.00489 -0.00125
Pb4 -0.00221 -0.00327 0.00369
Pb5 0.00179 0.00051 -0.00138
Pb6 0.00110 0.00067 0.00500
Pb7 0.01620 -0.00444 0.00415
Pb8 0.07072 0.00591 -0.05498
Pb9 0.03024 -0.03356 -0.00896
Pb10 -0.00149 0.00018 -0.00050
Pb11 -0.00316 -0.00429 -0.00797

O2 moved by -0.01500 0.00001 0.00000; energy -249274.179797
O1 0.00044 -0.00164 0.00034
O2 0.11025 -0.03619 -0.06198
O3 0.01227 -0.01107 -0.00272
O4 0.00067 0.00156 0.00075
K1 0.00002 -0.00224 -0.00095
K2 0.00068 0.00089 0.00045
K3 -0.00003 -0.00079 0.00009
K4 0.00270 0.00119 0.00152
K5 -0.00015 -0.00094 -0.00046
K6 -0.00009 -0.00055 -0.00170
K7 0.00024 0.00068 -0.00047
K8 0.00195 0.00085 -0.00008
K9 0.00094 -0.00131 -0.00097
K10 -0.00003 -0.00006 0.00163
K11 0.00039 0.00041 0.00002
K12 0.00146 -0.00235 -0.00032
K13 -0.00133 0.00124 0.00245
K14 -0.00045 -0.00197 -0.00083
K15 0.00089 -0.00176 0.00090
K16 0.00062 0.00094 0.00030
Ca1 -0.00129 0.00030 0.00023
Br1 0.00462 0.00393 0.00063
Br2 -0.00092 0.00102 -0.00110
Br3 0.00030 0.00013 -0.00238
Br4 0.00035 0.00161 0.00137
Br5 -0.00085 0.00124 0.00119
Br6 -0.00012 -0.00082 0.00005
Br7 -0.00065 0.00023 -0.00003
Br8 -0.00044 0.00048 -0.00032
Br9 -0.00054 0.00106 -0.00039
Br10 0.00028 -0.00057 -0.00206
Br11 -0.00097 0.00003 -0.00037
Br12 0.00163 -0.00100 -0.00018
Br13 -0.00144 0.00272 0.00179
Br14 -0.00047 0.00088 0.00094
Br15 0.00055 -0.00013 -0.00050
Br16 -0.00204 -0.00406 -0.00191
Br17 0.00073 -0.00051 0.00007
Br18 -0.00032 0.00024 0.00023
Br19 -0.00049 0.00001 0.00126
Br20 0.00006 0.00074 0.00099
Br21 0.00055 0.00004 -0.00027
Br22 -0.00317 -0.00183 -0.00099
Br23 0.00054 0.00145 -0.00087
Br24 -0.00007 0.00144 0.00149
Br25 0.00015 0.00096 -0.00074
Br26 0.00075 -0.00173 0.00009
Br27 -0.00691 0.00361 -0.00707
Br28 0.00794 0.00229 0.00072
Br29 -0.00251 0.00182 0.00368
Br30 0.00069 0.00540 -0.00010
Br31 -0.01143 -0.00386 0.00828
Br32 0.00112 -0.00142 0.00004
Pb1 -0.00027 0.00029 -0.00292
Pb2 -0.00235 0.00047 -0.00028
Pb3 -0.00290 0.00178 0.00337
Pb4 -0.00172 -0.00283 0.00174
Pb5 0.00106 -0.00373 -0.00223
Pb6 0.00006 0.00083 -0.00068
Pb7 -0.01244 0.00957 -0.00226
Pb8 -0.06909 -0.00528 0.05088
Pb9 -0.03174 0.03432 0.00717
Pb10 0.00115 -0.00157 -0.00386
Pb11 0.00116 0.00363 0.00734

O2 moved by -0.00646 0.01354 0.00000; energy -249274.179222
O1 -0.00007 -0.00193 -0.00107
O2 0.08482 -0.17190 0.03242
O3 0.01634 0.01311 -0.01756
O4 0.00136 0.00215 -0.00121
K1 0.00145 -0.00289 -0.00131
K2 -0.00014 0.00084 -0.00086
K3 0.00018 -0.00082 0.00043
K4 0.00168 0.00127 0.00228
K5 -0.00041 -0.00127 -0.00027
K6 -0.00008 -0.00044 -0.00145
K7 0.00006 0.00051 -0.00007
K8 0.00122 0.00189 -0.00101
K9 0.00066 -0.00139 -0.00051
K10 0.00086 -0.00016 0.00306
K11 0.00024 0.00022 0.00029
K12 0.00045 -0.00408 -0.00098
K13 -0.00094 0.00165 0.00267
K14 0.00003 -0.00253 -0.00138
K15 0.00070 -0.00349 0.00067
K16 0.00063 0.00100 0.00070
Ca1 -0.00113 0.00043 0.00065
Br1 0.00529 0.00533 0.00186
Br2 -0.00100 0.00130 -0.00122
Br3 0.00104 -0.00050 -0.00078
Br4 0.00034 0.00175 0.00104
Br5 -0.00128 0.00130 0.00125
Br6 0.00004 -0.00085 -0.00054
Br7 0.00051 0.00022 0.00045
Br8 -0.00020 0.00138 -0.00019
Br9 -0.00050 0.00064 -0.00066
Br10 0.00054 -0.00038 -0.00394
Br11 -0.00085 0.00006 -0.00091
Br12 0.00281 -0.00078 -0.00295
Br13 -0.00097 0.00111 0.00014
Br14 -0.00286 0.00644 -0.00251
Br15 0.00046 -0.00014 -0.00100
Br16 -0.00079 -0.00353 -0.00101
Br17 0.00076 -0.00050 -0.00029
Br18 -0.00014 0.00035 0.00027
Br19 -0.00015 0.00062 0.00138
Br20 -0.00008 0.00072 0.00090
Br21 0.00161 0.00174 -0.00023
Br22 -0.00705 -0.00493 -0.00388
Br23 0.00040 0.00150 -0.00136
Br24 0.00003 0.00133 0.00129
Br25 -0.00159 0.00278 -0.00104
Br26 0.00057 -0.00465 0.00065
Br27 -0.00824 -0.00105 -0.00384
Br28 0.00306 -0.00003 0.00031
Br29 -0.00619 0.00433 0.00790
Br30 -0.00467 0.01472 0.00519
Br31 0.00033 -0.00420 0.00267
Br32 0.00092 -0.00164 -0.00024
Pb1 -0.00016 -0.00002 -0.00087
Pb2 -0.00231 0.00080 0.00227
Pb3 -0.00737 -0.00580 0.00394
Pb4 -0.00187 -0.00287 0.00340
Pb5 0.00251 -0.00335 -0.00405
Pb6 0.00029 0.00265 0.00187
Pb7 -0.00795 0.05062 -0.03861
Pb8 -0.02507 0.01454 0.01476
Pb9 -0.04527 0.08769 0.00842
Pb10 0.00091 -0.00483 -0.00542
Pb11 -0.00375 0.00394 0.00013

O2 moved by 0.00646 -0.01354 0.00000; energy -249274.179195
O1 -0.00019 -0.00033 -0.00114
O2 -0.07821 0.17194 -0.03459
O3 -0.01637 -0.01501 0.01986
O4 0.00042 0.00222 0.00077
K1 -0.00290 0.00131 -0.00099
K2 0.00213 -0.00183 0.00025
K3 0.00036 -0.00072 0.00045
K4 -0.00137 0.00061 0.00154
K5 -0.00062 -0.00041 -0.00113
K6 -0.00013 -0.00066 -0.00135
K7 0.00049 0.00088 -0.00034
K8 -0.00231 0.00017 0.00064
K9 0.00057 -0.00129 -0.00055
K10 0.00056 -0.00018 -0.00123
K11 0.00053 0.00035 -0.00016
K12 0.00262 -0.00205 -0.00047
K13 -0.00212 0.00154 0.00069
K14 -0.00091 -0.00089 0.00092
K15 -0.00038 0.00109 0.00044
K16 0.00060 0.00100 0.00020
Ca1 -0.00110 0.00030 0.00113
Br1 -0.00538 -0.00509 -0.00113
Br2 -0.00086 -0.00055 -0.00068
Br3 0.00067 0.00023 -0.00044
Br4 0.00069 0.00095 -0.00038
Br5 -0.00008 0.00015 0.00038
Br6 0.00029 -0.00059 -0.00033
Br7 0.00107 0.00019 0.00006
Br8 -0.00023 -0.00028 0.00061
Br9 -0.00064 0.00116 -0.00091
Br10 -0.00030 0.00046 -0.00023
Br11 -0.00077 0.00023 -0.00049
Br12 -0.00115 -0.00100 0.00257
Br13 -0.00022 0.00019 -0.00070
Br14 0.00122 -0.00521 0.00383
Br15 0.00033 0.00024 -0.00053
Br16 0.00085 0.00179 0.00048
Br17 0.00076 -0.00042 -0.00009
Br18 0.00080 0.00130 0.00028
Br19 0.00106 -0.00142 0.00040
Br20 -0.00006 0.00072 0.00060
Br21 -0.00087 0.00140 0.00026
Br22 0.00628 0.00303 0.00510
Br23 0.00072 0.00121 -0.00082
Br24 -0.00040 0.00128 0.00112
Br25 0.00135 -0.00201 0.00121
Br26 -0.00074 0.00199 -0.00337
Br27 0.00742 0.00151 0.00306
Br28 -0.00212 0.00016 -0.00161
Br29 0.00708 -0.00411 -0.00665
Br30 0.00426 -0.01396 -0.00509
Br31 -0.00073 0.00649 -0.00201
Br32 0.00087 -0.00114 -0.00001
Pb1 -0.00010 -0.00072 -0.00093
Pb2 -0.00215 -0.00028 -0.00140
Pb3 0.00426 0.00273 -0.00180
Pb4 -0.00205 -0.00322 0.00200
Pb5 0.00032 0.00006 0.00051
Pb6 0.00091 -0.00116 0.00246
Pb7 0.01172 -0.04790 0.04397
Pb8 0.02385 -0.01434 -0.01519
Pb9 0.03999 -0.08095 -0.00925
Pb10 -0.00121 0.00344 0.00099
Pb11 0.00161 -0.00465 -0.00079

O2 moved by -0.00284 -0.00416 0.01413; energy -249274.179087
O1 -0.00035 -0.00145 0.00205
O2 0.06936 0.10959 -0.17266
O3 0.00118 -0.03150 0.00751
O4 -0.00037 0.00070 0.00362
K1 -0.00187 -0.00006 0.00064
K2 0.00071 -0.00147 0.00073
K3 -0.00020 -0.00087 -0.00102
K4 0.00268 0.00128 0.00091
K5 -0.00033 -0.00086 -0.00103
K6 -0.00007 -0.00071 -0.00233
K7 0.00051 0.00085 -0.00110
K8 0.00012 -0.00006 0.00157
K9 0.00093 -0.00132 -0.00182
K10 -0.00060 0.00078 -0.00012
K11 0.00049 0.00038 -0.00068
K12 0.00244 -0.00163 0.00094
K13 -0.00217 0.00126 0.00068
K14 -0.00113 -0.00137 -0.00001
K15 0.00083 -0.00017 0.00149
K16 0.00055 0.00098 -0.00045
Ca1 -0.00130 0.00007 -0.00196
Br1 0.00054 -0.00043 -0.00161
Br2 -0.00089 0.00058 -0.00073
Br3 0.00106 0.00000 -0.00060
Br4 0.00032 0.00153 0.00197
Br5 -0.00054 0.00106 0.00134
Br6 -0.00009 -0.00078 0.00096
Br7 0.00150 0.00046 -0.00150
Br8 -0.00092 -0.00041 -0.00096
Br9 -0.00084 0.00137 0.00004
Br10 0.00008 -0.00041 -0.00008
Br11 -0.00104 -0.00009 0.00035
Br12 -0.00074 -0.00112 0.00368
Br13 -0.00150 0.00332 0.00265
Br14 0.00264 -0.00664 0.00562
Br15 0.00048 -0.00046 0.00044
Br16 -0.00370 -0.00479 -0.00362
Br17 0.00065 -0.00026 0.00098
Br18 0.00013 0.00053 0.00045
Br19 0.00048 -0.00113 0.00080
Br20 0.00028 0.00103 0.00145
Br21 -0.00066 0.00076 0.00004
Br22 -0.00119 -0.00181 -0.00123
Br23 0.00078 0.00127 0.00009
Br24 -0.00032 0.00191 0.00207
Br25 0.00143 -0.00059 -0.00027
Br26 -0.00142 0.00169 0.00311
Br27 0.00657 0.00211 -0.00230
Br28 0.00517 0.00283 0.00517
Br29 0.00186 -0.00116 -0.00145
Br30 0.00231 -0.00034 -0.00918
Br31 -0.01273 0.00001 0.00260
Br32 0.00134 -0.00120 0.00078
Pb1 0.00016 0.00095 -0.00559
Pb2 -0.00211 0.00008 -0.00400
Pb3 0.00091 0.00593 0.00231
Pb4 -0.00144 -0.00278 -0.00053
Pb5 0.00052 -0.00388 -0.00084
Pb6 0.00218 -0.00041 -0.00122
Pb7 0.00122 -0.05758 0.07647
Pb8 -0.06089 -0.01266 0.06716
Pb9 -0.00814 -0.00355 0.01548
Pb10 0.00155 0.00262 -0.00168
Pb11 -0.00645 -0.00200 0.00441

O2 moved by 0.00284 0.00416 -0.01413; energy -249274.179095
O1 0.00009 -0.00082 -0.00426
O2 -0.07287 -0.09977 0.17444
O3 -0.00136 0.02995 -0.00507
O4 0.00215 0.00369 -0.00406
K1 0.00041 -0.00147 -0.00293
K2 0.00129 0.00046 -0.00133
K3 0.00075 -0.00067 0.00191
K4 -0.00245 0.00058 0.00292
K5 -0.00071 -0.00081 -0.00037
K6 -0.00014 -0.00040 -0.00047
K7 0.00003 0.00055 0.00070
K8 -0.00123 0.00210 -0.00194
K9 0.00030 -0.00136 0.00077
K10 0.00205 -0.00114 0.00190
K11 0.00027 0.00019 0.00081
K12 0.00064 -0.00447 -0.00240
K13 -0.00090 0.00193 0.00268
K14 0.00025 -0.00203 -0.00042
K15 -0.00055 -0.00222 -0.00039
K16 0.00067 0.00102 0.00134
Ca1 -0.00093 0.00066 0.00374
Br1 -0.00076 0.00056 0.00232
Br2 -0.00097 0.00014 -0.00116
Br3 0.00065 -0.00026 -0.00061
Br4 0.00071 0.00115 -0.00134
Br5 -0.00082 0.00039 0.00028
Br6 0.00042 -0.00065 -0.00183
Br7 0.00008 -0.00006 0.00202
Br8 0.00050 0.00151 0.00139
Br9 -0.00032 0.00045 -0.00163
Br10 0.00016 0.00050 -0.00407
Br11 -0.00058 0.00039 -0.00176
Br12 0.00239 -0.00065 -0.00406
Br13 0.00033 -0.00207 -0.00326
Br14 -0.00425 0.00775 -0.00422
Br15 0.00030 0.00058 -0.00198
Br16 0.00379 0.00314 0.00313
Br17 0.00086 -0.00066 -0.00136
Br18 0.00054 0.00112 0.00009
Br19 0.00043 0.00031 0.00097
Br20 -0.00042 0.00041 0.00004
Br21 0.00140 0.00239 0.00000
Br22 0.00058 0.00001 0.00257
Br23 0.00034 0.00143 -0.00227
Br24 -0.00004 0.00068 0.00035
Br25 -0.00168 0.00133 0.00048
Br26 0.00123 -0.00429 -0.00574
Br27 -0.00738 -0.00166 0.00147
Br28 -0.00433 -0.00275 -0.00667
Br29 -0.00085 0.00132 0.00255
Br30 -0.00280 0.00152 0.00931
Br31 0.01205 0.00229 -0.00190
Br32 0.00045 -0.00157 -0.00103
Pb1 -0.00042 -0.00171 0.00384
Pb2 -0.00235 0.00044 0.00488
Pb3 -0.00394 -0.00900 -0.00024
Pb4 -0.00248 -0.00333 0.00594
Pb5 0.00231 0.00067 -0.00274
Pb6 -0.00097 0.00189 0.00554
Pb7 0.00336 0.05732 -0.06953
Pb8 0.06506 0.01330 -0.07209
Pb9 0.00715 0.00237 -0.01746
Pb10 -0.00188 -0.00393 -0.00267
Pb11 0.00437 0.00124 -0.00511

O3 moved by 0.01500 -0.00001 0.00000; energy -249274.179863
O1 0.00021 -0.00066 -0.00272
O2 -0.01119 0.01509 0.00321
O3 -0.10281 -0.03294 0.03143
O4 0.00119 0.00232 -0.00157
K1 -0.00076 -0.00031 -0.00162
K2 0.00141 -0.00046 -0.00141
K3 0.00029 -0.00088 0.00072
K4 -0.00143 0.00108 0.00243
K5 0.00015 -0.00181 0.00022
K6 -0.00012 -0.00055 -0.00112
K7 0.00022 0.00070 -0.00010
K8 -0.00225 0.00122 -0.00069
K9 0.00051 -0.00131 -0.00012
K10 0.00330 0.00007 -0.00051
K11 -0.00014 0.00024 0.00071
K12 0.00120 -0.00422 -0.00219
K13 -0.00145 0.00160 0.00158
K14 -0.00010 -0.00133 -0.00009
K15 -0.00123 -0.00079 0.00006
K16 0.00045 0.00103 0.00048
Ca1 -0.00118 0.00067 0.00250
Br1 -0.00406 -0.00260 0.00382
Br2 -0.00031 -0.00042 -0.00108
Br3 0.00095 0.00024 -0.00034
Br4 0.00072 0.00095 -0.00091
Br5 -0.00063 0.00033 0.00057
Br6 0.00019 -0.00069 -0.00107
Br7 0.00133 0.00082 0.00055
Br8 0.00071 0.00049 0.00135
Br9 -0.00050 0.00079 -0.00120
Br10 -0.00002 0.00031 -0.00703
Br11 -0.00070 0.00008 -0.00109
Br12 0.00069 -0.00071 -0.00064
Br13 -0.00034 -0.00003 -0.00141
Br14 -0.00114 0.00032 0.00052
Br15 -0.00011 0.00037 -0.00046
Br16 0.00761 -0.00041 0.00093
Br17 0.00082 -0.00036 -0.00084
Br18 0.00072 0.00113 0.00032
Br19 0.00066 -0.00033 0.00097
Br20 -0.00021 0.00053 0.00056
Br21 0.00359 0.00631 -0.00091
Br22 0.00373 0.00115 0.00143
Br23 0.00060 0.00134 -0.00128
Br24 -0.00019 0.00141 0.00098
Br25 -0.00415 -0.00330 0.00042
Br26 -0.00128 -0.00010 -0.00524
Br27 -0.00117 -0.00021 0.00138
Br28 -0.00339 0.00204 -0.00157
Br29 0.00437 -0.00288 -0.00282
Br30 -0.00172 -0.00140 0.00240
Br31 0.00081 0.00545 0.00032
Br32 0.00073 -0.00131 -0.00048
Pb1 0.00023 0.00045 0.00097
Pb2 -0.00235 0.00005 0.00157
Pb3 0.04318 0.05092 -0.00161
Pb4 -0.00176 -0.00308 0.00463
Pb5 0.00139 -0.00057 -0.00110
Pb6 -0.00024 0.00014 0.00405
Pb7 0.00488 -0.00060 0.00028
Pb8 0.03943 -0.02676 -0.00479
Pb9 0.02339 -0.00287 -0.02019
Pb10 -0.00198 0.00022 -0.00049
Pb11 -0.00071 -0.00598 -0.00264

O3 moved by -0.01500 0.00001 0.00000; energy -249274.179867
O1 -0.00047 -0.00161 0.00052
O2 0.01370 -0.00925 -0.00168
O3 0.10267 0.03016 -0.03016
O4 0.00060 0.00207 0.00113
K1 -0.00068 -0.00124 -0.00068
K2 0.00058 -0.00055 0.00080
K3 0.00025 -0.00066 0.00017
K4 0.00172 0.00080 0.00141
K5 -0.00119 0.00014 -0.00162
K6 -0.00009 -0.00056 -0.00168
K7 0.00033 0.00069 -0.00030
K8 0.00115 0.00084 0.00030
K9 0.00073 -0.00136 -0.00093
K10 -0.00206 -0.00039 0.00212
K11 0.00091 0.00033 -0.00058
K12 0.00187 -0.00189 0.00073
K13 -0.00161 0.00158 0.00178
K14 -0.00079 -0.00209 -0.00035
K15 0.00153 -0.00162 0.00104
K16 0.00078 0.00097 0.00042
Ca1 -0.00104 0.00006 -0.00072
Br1 0.00394 0.00279 -0.00313
Br2 -0.00156 0.00117 -0.00081
Br3 0.00075 -0.00051 -0.00089
Br4 0.00031 0.00174 0.00155
Br5 -0.00072 0.00113 0.00106
Br6 0.00014 -0.00075 0.00021
Br7 0.00024 -0.00042 -0.00003
Br8 -0.00114 0.00062 -0.00092
Br9 -0.00065 0.00102 -0.00038
Br10 0.00024 -0.00021 0.00288
Br11 -0.00092 0.00022 -0.00032
Br12 0.00097 -0.00107 0.00026
Br13 -0.00084 0.00129 0.00082
Br14 -0.00048 0.00086 0.00083
Br15 0.00091 -0.00026 -0.00108
Br16 -0.00734 -0.00122 -0.00139
Br17 0.00069 -0.00056 0.00046
Br18 -0.00005 0.00052 0.00023
Br19 0.00025 -0.00049 0.00080
Br20 0.00007 0.00092 0.00093
Br21 -0.00290 -0.00327 0.00096
Br22 -0.00448 -0.00304 -0.00014
Br23 0.00052 0.00137 -0.00090
Br24 -0.00018 0.00119 0.00144
Br25 0.00387 0.00410 -0.00026
Br26 0.00111 -0.00258 0.00254
Br27 0.00029 0.00060 -0.00219
Br28 0.00425 -0.00192 0.00018
Br29 -0.00343 0.00308 0.00401
Br30 0.00123 0.00257 -0.00217
Br31 -0.00120 -0.00314 0.00037
Br32 0.00106 -0.00146 0.00023
Pb1 -0.00049 -0.00122 -0.00274
Pb2 -0.00210 0.00048 -0.00068
Pb3 -0.04571 -0.05188 0.00364
Pb4 -0.00217 -0.00302 0.00077
Pb5 0.00146 -0.00268 -0.00249
Pb6 0.00145 0.00136 0.00028
Pb7 -0.00104 0.00537 0.00207
Pb8 -0.03989 0.02528 0.00425
Pb9 -0.02564 0.00185 0.01996
Pb10 0.00167 -0.00158 -0.00389
Pb11 -0.00136 0.00535 0.00200

O3 moved by -0.00646 0.01354 0.00000; energy -249274.179517
O1 0.00000 -0.00134 -0.00141
O2 0.01547 0.01585 -0.02230
O3 0.01302 -0.15706 0.00296
O4 0.00117 0.00146 -0.00056
K1 0.00070 -0.00283 -0.00147
K2 0.00039 0.00074 -0.00024
K3 0.00000 -0.00092 -0.00017
K4 0.00163 0.00175 0.00148
K5 -0.00012 -0.00273 0.00074
K6 -0.00012 -0.00058 -0.00137
K7 0.00019 0.00066 -0.00026
K8 0.00024 0.00127 -0.00030
K9 0.00081 -0.00134 -0.00085
K10 -0.00041 0.00355 0.00149
K11 -0.00008 0.00030 0.00068
K12 0.00063 -0.00479 -0.00184
K13 -0.00122 0.00143 0.00225
K14 0.00012 -0.00192 -0.00097
K15 0.00034 -0.00163 0.00007
K16 0.00067 0.00106 0.00062
Ca1 -0.00106 0.00041 0.00096
Br1 -0.00108 0.00121 0.00625
Br2 -0.00107 0.00087 -0.00110
Br3 0.00140 0.00006 -0.00055
Br4 0.00061 0.00123 0.00024
Br5 -0.00122 0.00148 0.00086
Br6 -0.00004 -0.00076 -0.00060
Br7 0.00061 0.00146 0.00014
Br8 0.00029 0.00058 0.00027
Br9 -0.00065 0.00086 -0.00081
Br10 0.00075 -0.00236 -0.00658
Br11 -0.00079 -0.00029 -0.00071
Br12 0.00120 -0.00089 -0.00068
Br13 -0.00145 0.00265 0.00217
Br14 -0.00123 0.00186 -0.00007
Br15 0.00047 -0.00061 -0.00096
Br16 -0.00007 -0.00763 0.00043
Br17 0.00074 -0.00028 -0.00041
Br18 0.00020 0.00066 0.00015
Br19 0.00015 0.00051 0.00123
Br20 -0.00003 0.00066 0.00092
Br21 0.00520 0.00837 -0.00144
Br22 -0.00113 -0.00113 0.00064
Br23 0.00046 0.00137 -0.00106
Br24 -0.00065 0.00207 0.00075
Br25 -0.00502 0.00830 -0.00213
Br26 0.00062 -0.00249 -0.00072
Br27 -0.00147 0.00032 -0.00372
Br28 0.00674 0.00444 0.00385
Br29 0.00001 0.00043 0.00088
Br30 0.00137 0.00607 -0.00098
Br31 0.00061 -0.00112 0.00020
Br32 0.00098 -0.00146 -0.00019
Pb1 -0.00022 0.00209 -0.00151
Pb2 -0.00243 0.00047 0.00091
Pb3 0.02037 0.06587 0.00229
Pb4 -0.00176 -0.00301 0.00393
Pb5 0.00317 -0.00621 -0.00112
Pb6 0.00062 0.00099 0.00236
Pb7 0.00049 -0.00093 0.00784
Pb8 -0.04013 0.04774 0.00294
Pb9 -0.01390 0.01830 0.00850
Pb10 -0.00025 -0.00126 -0.00262
Pb11 -0.00486 -0.00385 0.00072

O3 moved by 0.00646 -0.01354 0.00000; energy -249274.179517
O1 -0.00026 -0.00092 -0.00082
O2 -0.01324 -0.01037 0.02425
O3 -0.01847 0.15852 -0.00023
O4 0.00062 0.00293 0.00010
K1 -0.00216 0.00130 -0.00084
K2 0.00160 -0.00174 -0.00036
K3 0.00054 -0.00062 0.00107
K4 -0.00139 0.00011 0.00235
K5 -0.00093 0.00107 -0.00214
K6 -0.00009 -0.00052 -0.00142
K7 0.00035 0.00074 -0.00014
K8 -0.00136 0.00077 -0.00007
K9 0.00042 -0.00133 -0.00019
K10 0.00177 -0.00390 0.00022
K11 0.00085 0.00027 -0.00055
K12 0.00244 -0.00132 0.00038
K13 -0.00185 0.00176 0.00111
K14 -0.00100 -0.00148 0.00054
K15 -0.00004 -0.00075 0.00102
K16 0.00056 0.00094 0.00027
Ca1 -0.00117 0.00032 0.00084
Br1 0.00096 -0.00102 -0.00549
Br2 -0.00079 -0.00015 -0.00079
Br3 0.00030 -0.00032 -0.00068
Br4 0.00042 0.00146 0.00039
Br5 -0.00013 -0.00004 0.00075
Br6 0.00038 -0.00068 -0.00027
Br7 0.00097 -0.00106 0.00039
Br8 -0.00071 0.00053 0.00016
Br9 -0.00050 0.00096 -0.00077
Br10 -0.00052 0.00244 0.00244
Br11 -0.00083 0.00059 -0.00070
Br12 0.00046 -0.00089 0.00029
Br13 0.00028 -0.00141 -0.00280
Br14 -0.00039 -0.00071 0.00143
Br15 0.00033 0.00073 -0.00058
Br16 0.00017 0.00597 -0.00090
Br17 0.00077 -0.00064 0.00003
Br18 0.00047 0.00099 0.00039
Br19 0.00076 -0.00134 0.00054
Br20 -0.00012 0.00078 0.00057
Br21 -0.00451 -0.00528 0.00150
Br22 0.00050 -0.00071 0.00066
Br23 0.00066 0.00133 -0.00113
Br24 0.00027 0.00053 0.00164
Br25 0.00471 -0.00736 0.00227
Br26 -0.00082 -0.00016 -0.00205
Br27 0.00060 0.00008 0.00296
Br28 -0.00599 -0.00441 -0.00532
Br29 0.00097 -0.00027 0.00026
Br30 -0.00190 -0.00494 0.00123
Br31 -0.00101 0.00349 0.00051
Br32 0.00081 -0.00131 -0.00006
Pb1 -0.00003 -0.00288 -0.00024
Pb2 -0.00202 0.00005 -0.00002
Pb3 -0.02135 -0.06682 -0.00030
Pb4 -0.00218 -0.00309 0.00148
Pb5 -0.00031 0.00301 -0.00242
Pb6 0.00056 0.00048 0.00199
Pb7 0.00337 0.00569 -0.00557
Pb8 0.04265 -0.05327 -0.00354
Pb9 0.01276 -0.01921 -0.01051
Pb10 -0.00009 -0.00008 -0.00174
Pb11 0.00285 0.00314 -0.00140

O3 moved by -0.00284 -0.00416 0.01413; energy -249274.179803
O1 -0.00060 -0.00171 0.00172
O2 0.00462 -0.02307 0.00912
O3 0.05872 0.07316 -0.08692
O4 -0.00002 0.00212 0.00220
K1 -0.00098 -0.00063 0.00000
K2 0.00036 -0.00084 -0.00035
K3 0.00010 -0.00078 0.00002
K4 0.00074 0.00058 0.00224
K5 -0.00084 0.00071 -0.00142
K6 -0.00007 -0.00052 -0.00211
K7 0.00031 0.00064 -0.00084
K8 0.00056 0.00098 0.00043
K9 0.00065 -0.00138 -0.00097
K10 -0.00127 -0.00136 0.00307
K11 0.00128 0.00056 -0.00063
K12 0.00194 -0.00180 0.00114
K13 -0.00169 0.00160 0.00119
K14 -0.00079 -0.00200 -0.00076
K15 0.00082 -0.00152 0.00171
K16 0.00045 0.00098 -0.00014
Ca1 -0.00108 0.00023 -0.00136
Br1 0.00357 0.00534 -0.00340
Br2 -0.00065 0.00056 -0.00115
Br3 0.00062 -0.00036 -0.00138
Br4 0.00009 0.00209 0.00237
Br5 -0.00042 0.00040 0.00123
Br6 0.00034 -0.00079 0.00090
Br7 0.00076 -0.00062 -0.00044
Br8 -0.00104 0.00069 -0.00058
Br9 -0.00050 0.00093 -0.00001
Br10 -0.00291 -0.00311 0.00566
Br11 -0.00124 0.00048 -0.00018
Br12 0.00096 -0.00096 0.00091
Br13 -0.00054 0.00007 -0.00069
Br14 -0.00030 0.00040 0.00140
Br15 0.00040 0.00039 0.00026
Br16 -0.00304 0.00190 -0.00246
Br17 0.00066 -0.00084 0.00089
Br18 0.00004 0.00041 0.00058
Br19 0.00037 -0.00027 0.00124
Br20 0.00005 0.00092 0.00131
Br21 -0.00273 -0.00324 0.00069
Br22 -0.00396 -0.00272 -0.00366
Br23 0.00065 0.00143 -0.00049
Br24 -0.00006 0.00123 0.00199
Br25 0.00365 -0.00216 -0.00026
Br26 0.00052 -0.00209 0.00233
Br27 0.00070 0.00041 -0.00130
Br28 0.00043 0.00248 -0.00174
Br29 -0.00432 0.00369 0.00506
Br30 0.00074 -0.00030 -0.00223
Br31 -0.00216 -0.00322 0.00048
Br32 0.00110 -0.00142 0.00054
Pb1 0.00066 -0.00268 -0.00393
Pb2 -0.00187 0.00031 -0.00189
Pb3 -0.02114 -0.03392 0.01478
Pb4 -0.00207 -0.00271 -0.00135
Pb5 0.00087 -0.00073 -0.00224
Pb6 0.00142 0.00136 -0.00088
Pb7 -0.00117 0.00782 -0.00220
Pb8 -0.00340 -0.01128 0.01579
Pb9 -0.02845 -0.00841 0.04809
Pb10 0.00183 -0.00144 -0.00496
Pb11 -0.00166 0.00398 0.00356

O3 moved by 0.00284 0.00416 -0.01413; energy -249274.179777
O1 0.00035 -0.00056 -0.00393
O2 -0.00223 0.02822 -0.00731
O3 -0.05583 -0.07518 0.08582
O4 0.00180 0.00225 -0.00264
K1 -0.00046 -0.00093 -0.00228
K2 0.00163 -0.00016 -0.00026
K3 0.00044 -0.00076 0.00086
K4 -0.00045 0.00129 0.00158
K5 -0.00019 -0.00238 0.00001
K6 -0.00014 -0.00059 -0.00070
K7 0.00023 0.00076 0.00044
K8 -0.00164 0.00107 -0.00079
K9 0.00059 -0.00129 -0.00008
K10 0.00252 0.00104 -0.00147
K11 -0.00053 0.00000 0.00075
K12 0.00113 -0.00432 -0.00259
K13 -0.00137 0.00159 0.00217
K14 -0.00010 -0.00142 0.00031
K15 -0.00051 -0.00088 -0.00060
K16 0.00078 0.00102 0.00103
Ca1 -0.00115 0.00050 0.00314
Br1 -0.00371 -0.00511 0.00413
Br2 -0.00121 0.00019 -0.00075
Br3 0.00109 0.00009 0.00015
Br4 0.00094 0.00060 -0.00172
Br5 -0.00095 0.00106 0.00041
Br6 -0.00001 -0.00065 -0.00177
Br7 0.00080 0.00103 0.00096
Br8 0.00060 0.00042 0.00099
Br9 -0.00066 0.00088 -0.00157
Br10 0.00322 0.00329 -0.00999
Br11 -0.00038 -0.00018 -0.00123
Br12 0.00070 -0.00082 -0.00129
Br13 -0.00064 0.00119 0.00011
Br14 -0.00132 0.00078 -0.00004
Br15 0.00038 -0.00028 -0.00179
Br16 0.00306 -0.00358 0.00195
Br17 0.00085 -0.00008 -0.00127
Br18 0.00063 0.00123 -0.00004
Br19 0.00053 -0.00055 0.00054
Br20 -0.00019 0.00053 0.00018
Br21 0.00343 0.00630 -0.00064
Br22 0.00322 0.00083 0.00487
Br23 0.00047 0.00127 -0.00169
Br24 -0.00030 0.00138 0.00044
Br25 -0.00388 0.00291 0.00046
Br26 -0.00070 -0.00059 -0.00505
Br27 -0.00157 -0.00001 0.00047
Br28 0.00046 -0.00236 0.00041
Br29 0.00521 -0.00346 -0.00382
Br30 -0.00120 0.00150 0.00242
Br31 0.00175 0.00549 0.00021
Br32 0.00069 -0.00135 -0.00079
Pb1 -0.00092 0.00194 0.00215
Pb2 -0.00259 0.00022 0.00277
Pb3 0.01843 0.03149 -0.01225
Pb4 -0.00185 -0.00339 0.00678
Pb5 0.00197 -0.00253 -0.00138
Pb6 -0.00022 0.00014 0.00519
Pb7 0.00496 -0.00302 0.00453
Pb8 0.00229 0.01139 -0.01637
Pb9 0.02423 0.00708 -0.04651
Pb10 -0.00212 0.00007 0.00056
Pb11 -0.00042 -0.00464 -0.00417

O4 moved by 0.01500 -0.00001 0.00000; energy -249274.179831
O1 -0.01204 0.00428 0.00394
O2 0.00145 0.00349 -0.00032
O3 0.00017 -0.00064 0.00053
O4 -0.10834 0.04813 0.06821
K1 -0.00098 -0.00076 -0.00052
K2 0.00102 -0.00060 -0.00018
K3 0.00019 -0.00153 0.00005
K4 0.00005 0.00123 0.00118
K5 -0.00039 -0.00051 0.00010
K6 -0.00102 -0.00008 -0.00191
K7 -0.00119 -0.00115 -0.00341
K8 -0.00052 0.00103 0.00002
K9 0.00006 0.00030 -0.00074
K10 0.00066 -0.00004 0.00230
K11 0.00055 -0.00124 -0.00093
K12 0.00176 -0.00296 -0.00015
K13 -0.00378 0.00129 0.00194
K14 -0.00080 -0.00139 -0.00047
K15 0.00012 -0.00121 0.00094
K16 -0.00207 0.00114 0.00011
Ca1 0.00073 -0.00189 -0.00081
Br1 0.00010 0.00008 -0.00029
Br2 -0.00013 0.00098 -0.00100
Br3 0.00120 -0.00028 -0.00118
Br4 -0.00119 -0.00284 0.00077
Br5 0.00308 -0.00136 -0.00281
Br6 0.00263 -0.00039 0.00236
Br7 0.00086 0.00014 -0.00008
Br8 -0.00028 0.00036 -0.00004
Br9 -0.00062 0.00072 0.00033
Br10 -0.00122 0.00028 -0.00448
Br11 0.00569 -0.00411 0.00644
Br12 -0.00680 -0.00137 -0.00332
Br13 -0.00120 0.00060 -0.00079
Br14 0.00014 -0.00185 -0.00184
Br15 0.01126 0.00483 -0.00835
Br16 -0.00025 -0.00071 -0.00047
Br17 -0.00380 -0.00421 -0.00044
Br18 0.00028 0.00011 0.00051
Br19 0.00033 -0.00038 0.00110
Br20 -0.00026 0.00116 0.00112
Br21 0.00030 0.00149 -0.00024
Br22 -0.00030 -0.00098 0.00027
Br23 0.00198 0.00111 -0.00046
Br24 0.00007 0.00144 0.00171
Br25 -0.00021 0.00042 -0.00042
Br26 -0.00075 -0.00099 -0.00149
Br27 -0.00034 0.00038 -0.00079
Br28 0.00001 0.00008 -0.00113
Br29 0.00062 -0.00040 0.00022
Br30 -0.00006 0.00026 -0.00115
Br31 -0.00027 0.00137 -0.00024
Br32 0.00336 0.00169 0.00160
Pb1 0.01445 -0.00422 -0.00062
Pb2 0.06238 0.00219 -0.05483
Pb3 -0.00157 -0.00178 0.00240
Pb4 0.03194 -0.04168 -0.00496
Pb5 -0.00010 -0.00063 0.00037
Pb6 0.00316 -0.00077 -0.00020
Pb7 0.00195 0.00162 0.00339
Pb8 -0.00041 -0.00004 0.00067
Pb9 -0.00088 -0.00061 -0.00011
Pb10 0.00029 0.00165 -0.00202
Pb11 -0.00110 -0.00029 0.00062

O4 moved by -0.01500 0.00001 0.00000; energy -249274.179808
O1 0.01174 -0.00659 -0.00607
O2 0.00099 0.00224 0.00189
O3 -0.00043 -0.00153 0.00208
O4 0.10925 -0.04627 -0.06548
K1 -0.00046 -0.00079 -0.00176
K2 0.00096 -0.00040 -0.00043
K3 0.00035 0.00000 0.00084
K4 0.00023 0.00065 0.00264
K5 -0.00063 -0.00116 -0.00150
K6 0.00081 -0.00103 -0.00089
K7 0.00173 0.00255 0.00302
K8 -0.00057 0.00102 -0.00039
K9 0.00119 -0.00297 -0.00032
K10 0.00075 -0.00033 -0.00053
K11 0.00021 0.00180 0.00105
K12 0.00131 -0.00316 -0.00131
K13 0.00070 0.00190 0.00143
K14 -0.00008 -0.00202 0.00003
K15 0.00017 -0.00119 0.00017
K16 0.00330 0.00085 0.00079
Ca1 -0.00297 0.00261 0.00260
Br1 -0.00024 0.00012 0.00099
Br2 -0.00173 -0.00023 -0.00089
Br3 0.00050 0.00002 -0.00004
Br4 0.00217 0.00555 -0.00008
Br5 -0.00440 0.00279 0.00441
Br6 -0.00229 -0.00103 -0.00319
Br7 0.00071 0.00027 0.00060
Br8 -0.00014 0.00074 0.00046
Br9 -0.00053 0.00110 -0.00191
Br10 0.00147 -0.00024 0.00029
Br11 -0.00715 0.00434 -0.00768
Br12 0.00838 -0.00044 0.00289
Br13 -0.00001 0.00072 0.00015
Br14 -0.00176 0.00301 0.00319
Br15 -0.01078 -0.00486 0.00700
Br16 0.00032 -0.00096 -0.00004
Br17 0.00534 0.00333 0.00006
Br18 0.00039 0.00154 0.00003
Br19 0.00057 -0.00043 0.00068
Br20 0.00012 0.00028 0.00037
Br21 0.00044 0.00164 0.00027
Br22 -0.00038 -0.00088 0.00100
Br23 -0.00086 0.00159 -0.00172
Br24 -0.00042 0.00117 0.00072
Br25 -0.00004 0.00033 0.00061
Br26 0.00057 -0.00167 -0.00126
Br27 -0.00053 0.00002 -0.00001
Br28 0.00088 0.00003 -0.00027
Br29 0.00029 0.00061 0.00098
Br30 -0.00044 0.00092 0.00137
Br31 -0.00012 0.00094 0.00093
Br32 -0.00157 -0.00447 -0.00186
Pb1 -0.01475 0.00390 -0.00163
Pb2 -0.06504 -0.00135 0.05247
Pb3 -0.00150 -0.00134 -0.00024
Pb4 -0.03650 0.03756 0.01055
Pb5 0.00291 -0.00263 -0.00395
Pb6 -0.00196 0.00223 0.00453
Pb7 0.00187 0.00312 -0.00103
Pb8 -0.00052 0.00002 -0.00116
Pb9 -0.00029 -0.00014 -0.00183
Pb10 -0.00059 -0.00300 -0.00239
Pb11 -0.00096 -0.00041 -0.00127

O4 moved by -0.00646 0.01354 0.00000; energy -249274.179199
O1 0.00820 0.00825 -0.02271
O2 0.00169 0.00282 0.00003
O3 -0.00015 -0.00196 0.00141
O4 0.09283 -0.17113 0.02927
K1 -0.00063 -0.00085 -0.00115
K2 0.00085 -0.00059 -0.00021
K3 -0.00072 -0.00164 0.00037
K4 0.00072 0.00101 0.00310
K5 -0.00027 -0.00172 -0.00200
K6 0.00068 -0.00283 -0.00121
K7 -0.00111 0.00238 -0.00037
K8 -0.00048 0.00101 0.00015
K9 0.00269 -0.00366 -0.00077
K10 0.00062 0.00052 0.00052
K11 -0.00080 0.00154 -0.00046
K12 0.00141 -0.00311 -0.00072
K13 0.00015 0.00195 0.00193
K14 -0.00037 -0.00203 -0.00006
K15 0.00019 -0.00110 0.00049
K16 0.00260 0.00197 -0.00028
Ca1 -0.00540 -0.00148 0.00298
Br1 -0.00019 0.00002 0.00051
Br2 -0.00162 -0.00026 -0.00093
Br3 0.00051 0.00045 -0.00030
Br4 -0.00277 0.01521 0.00571
Br5 -0.00833 0.00539 0.00870
Br6 -0.00626 -0.00311 -0.00621
Br7 0.00107 0.00043 -0.00006
Br8 0.00000 0.00058 0.00032
Br9 -0.00141 0.00278 -0.00198
Br10 0.00122 -0.00411 0.00132
Br11 -0.00927 -0.00010 -0.00490
Br12 0.00407 -0.00192 0.00140
Br13 -0.00237 0.00619 -0.00277
Br14 -0.00118 0.00128 0.00135
Br15 0.00068 -0.00607 0.00166
Br16 0.00017 -0.00112 -0.00038
Br17 0.00589 0.00482 0.00091
Br18 0.00009 0.00207 0.00004
Br19 0.00045 -0.00083 0.00043
Br20 0.00095 0.00131 0.00059
Br21 0.00037 0.00185 0.00022
Br22 -0.00050 -0.00105 0.00052
Br23 -0.00019 0.00145 -0.00072
Br24 -0.00030 0.00210 0.00075
Br25 -0.00007 0.00040 0.00040
Br26 0.00116 -0.00119 -0.00268
Br27 -0.00046 0.00011 -0.00060
Br28 0.00252 0.00116 -0.00301
Br29 -0.00022 0.00080 0.00118
Br30 -0.00042 0.00097 0.00092
Br31 0.00004 0.00063 -0.00070
Br32 -0.00040 -0.00416 -0.00138
Pb1 -0.00782 0.04987 -0.04233
Pb2 -0.02811 0.01323 0.01832
Pb3 -0.00143 -0.00128 0.00030
Pb4 -0.05172 0.08713 0.01097
Pb5 0.00278 -0.00592 -0.00521
Pb6 0.00111 0.00182 0.00948
Pb7 0.00179 0.00265 0.00100
Pb8 -0.00072 0.00057 0.00130
Pb9 -0.00047 -0.00016 -0.00050
Pb10 0.00085 -0.00258 -0.00441
Pb11 -0.00223 -0.00075 0.00046

O4 moved by 0.00646 -0.01354 0.00000; energy -249274.179187
O1 -0.00835 -0.01033 0.02013
O2 0.00074 0.00289 0.00157
O3 -0.00012 -0.00022 0.00121
O4 -0.08605 0.16981 -0.03316
K1 -0.00081 -0.00070 -0.00116
K2 0.00114 -0.00041 -0.00041
K3 0.00126 0.00009 0.00052
K4 -0.00045 0.00087 0.00073
K5 -0.00076 0.00004 0.00059
K6 -0.00086 0.00173 -0.00158
K7 0.00161 -0.00101 -0.00004
K8 -0.00062 0.00105 -0.00052
K9 -0.00146 0.00096 -0.00028
K10 0.00079 -0.00087 0.00126
K11 0.00156 -0.00095 0.00061
K12 0.00165 -0.00301 -0.00075
K13 -0.00317 0.00125 0.00143
K14 -0.00051 -0.00140 -0.00038
K15 0.00011 -0.00130 0.00061
K16 -0.00136 0.00004 0.00118
Ca1 0.00312 0.00223 -0.00118
Br1 0.00004 0.00018 0.00021
Br2 -0.00024 0.00099 -0.00096
Br3 0.00120 -0.00070 -0.00093
Br4 0.00384 -0.01290 -0.00522
Br5 0.00694 -0.00392 -0.00702
Br6 0.00652 0.00164 0.00526
Br7 0.00050 -0.00002 0.00059
Br8 -0.00043 0.00054 0.00010
Br9 0.00027 -0.00095 0.00037
Br10 -0.00097 0.00419 -0.00545
Br11 0.00775 0.00046 0.00354
Br12 -0.00233 0.00011 -0.00170
Br13 0.00117 -0.00488 0.00214
Br14 -0.00046 -0.00005 0.00006
Br15 0.00012 0.00614 -0.00324
Br16 -0.00009 -0.00056 -0.00013
Br17 -0.00433 -0.00570 -0.00130
Br18 0.00057 -0.00041 0.00050
Br19 0.00046 0.00001 0.00135
Br20 -0.00109 0.00013 0.00090
Br21 0.00037 0.00128 -0.00017
Br22 -0.00018 -0.00080 0.00075
Br23 0.00131 0.00126 -0.00147
Br24 -0.00008 0.00050 0.00166
Br25 -0.00017 0.00035 -0.00020
Br26 -0.00133 -0.00148 -0.00007
Br27 -0.00042 0.00028 -0.00019
Br28 -0.00166 -0.00105 0.00164
Br29 0.00114 -0.00058 0.00002
Br30 -0.00008 0.00021 -0.00066
Br31 -0.00043 0.00168 0.00141
Br32 0.00215 0.00133 0.00110
Pb1 0.00732 -0.05262 0.04357
Pb2 0.02342 -0.01240 -0.01747
Pb3 -0.00164 -0.00183 0.00182
Pb4 0.04305 -0.08575 -0.00462
Pb5 0.00007 0.00265 0.00157
Pb6 0.00005 -0.00026 -0.00510
Pb7 0.00204 0.00212 0.00129
Pb8 -0.00020 -0.00059 -0.00184
Pb9 -0.00069 -0.00059 -0.00146
Pb10 -0.00118 0.00117 0.00005
Pb11 0.00020 0.00005 -0.00112

O4 moved by -0.00284 -0.00416 0.01413; energy -249274.178984
O1 0.00812 -0.02658 0.01125
O2 0.00006 0.00119 0.00461
O3 -0.00150 -0.00191 0.00341
O4 0.06858 0.10450 -0.18807
K1 -0.00028 -0.00081 -0.00257
K2 0.00101 -0.00024 -0.00105
K3 0.00115 0.00061 0.00172
K4 -0.00063 0.00066 0.00075
K5 -0.00104 -0.00073 -0.00050
K6 0.00051 0.00046 -0.00043
K7 -0.00152 -0.00043 0.00160
K8 -0.00074 0.00102 -0.00127
K9 -0.00035 -0.00061 0.00138
K10 0.00144 -0.00068 -0.00032
K11 -0.00019 -0.00076 0.00129
K12 0.00105 -0.00331 -0.00229
K13 0.00088 0.00183 0.00081
K14 0.00009 -0.00191 -0.00031
K15 0.00012 -0.00135 -0.00045
K16 0.00138 -0.00030 0.00235
Ca1 0.00030 0.00581 0.00228
Br1 -0.00072 0.00023 0.00276
Br2 -0.00101 0.00025 -0.00074
Br3 0.00123 -0.00061 0.00005
Br4 0.00266 0.00139 -0.00822
Br5 0.00079 -0.00059 -0.00139
Br6 -0.00005 -0.00125 -0.00291
Br7 0.00030 0.00006 0.00148
Br8 -0.00011 0.00103 0.00112
Br9 0.00025 -0.00089 -0.00151
Br10 -0.00100 0.00528 0.00520
Br11 0.00669 0.00154 -0.00224
Br12 0.00540 -0.00066 0.00558
Br13 0.00266 -0.00639 0.00377
Br14 -0.00220 0.00395 0.00457
Br15 -0.01139 -0.00029 0.00111
Br16 0.00067 -0.00096 0.00067
Br17 0.00127 -0.00108 -0.00189
Br18 0.00074 0.00089 0.00044
Br19 0.00082 -0.00014 0.00151
Br20 -0.00055 -0.00023 0.00046
Br21 0.00061 0.00172 0.00046
Br22 -0.00010 -0.00063 0.00161
Br23 -0.00024 0.00156 -0.00303
Br24 -0.00072 0.00034 -0.00002
Br25 -0.00036 0.00037 0.00077
Br26 -0.00042 -0.00214 0.00083
Br27 -0.00070 -0.00012 0.00080
Br28 -0.00185 -0.00125 0.00297
Br29 0.00057 0.00041 0.00119
Br30 -0.00051 0.00092 0.00199
Br31 -0.00024 0.00111 0.00316
Br32 -0.00356 -0.00589 -0.00397
Pb1 -0.00455 -0.06387 0.07730
Pb2 -0.06384 -0.00844 0.07645
Pb3 -0.00091 -0.00102 -0.00348
Pb4 -0.00761 -0.00747 0.02045
Pb5 0.00308 0.00152 -0.00149
Pb6 -0.00533 0.00420 -0.00280
Pb7 0.00235 0.00389 -0.00399
Pb8 -0.00003 -0.00008 -0.00432
Pb9 0.00033 0.00013 -0.00389
Pb10 -0.00154 -0.00299 -0.00164
Pb11 0.00065 -0.00031 -0.00338

O4 moved by 0.00284 0.00416 -0.01413; energy -249274.179010
O1 -0.00844 0.02491 -0.01379
O2 0.00237 0.00453 -0.00302
O3 0.00122 -0.00026 -0.00080
O4 -0.07253 -0.09533 0.18864
K1 -0.00116 -0.00074 0.00028
K2 0.00098 -0.00076 0.00043
K3 -0.00059 -0.00213 -0.00083
K4 0.00090 0.00121 0.00308
K5 0.00001 -0.00094 -0.00087
K6 -0.00073 -0.00156 -0.00238
K7 0.00204 0.00179 -0.00204
K8 -0.00036 0.00102 0.00090
K9 0.00157 -0.00203 -0.00243
K10 -0.00003 0.00031 0.00211
K11 0.00097 0.00132 -0.00113
K12 0.00202 -0.00280 0.00083
K13 -0.00398 0.00135 0.00255
K14 -0.00098 -0.00150 -0.00015
K15 0.00018 -0.00105 0.00156
K16 -0.00017 0.00229 -0.00145
Ca1 -0.00251 -0.00510 -0.00055
Br1 0.00056 -0.00003 -0.00203
Br2 -0.00084 0.00050 -0.00116
Br3 0.00047 0.00034 -0.00129
Br4 -0.00164 0.00131 0.00879
Br5 -0.00204 0.00198 0.00290
Br6 0.00046 -0.00016 0.00214
Br7 0.00126 0.00035 -0.00095
Br8 -0.00031 0.00007 -0.00070
Br9 -0.00140 0.00271 -0.00005
Br10 0.00123 -0.00509 -0.00920
Br11 -0.00823 -0.00118 0.00080
Br12 -0.00374 -0.00111 -0.00603
Br13 -0.00382 0.00758 -0.00434
Br14 0.00058 -0.00280 -0.00322
Br15 0.01194 0.00040 -0.00267
Br16 -0.00058 -0.00071 -0.00118
Br17 0.00018 0.00009 0.00150
Br18 -0.00007 0.00075 0.00012
Br19 0.00009 -0.00068 0.00028
Br20 0.00041 0.00168 0.00104
Br21 0.00013 0.00140 -0.00043
Br22 -0.00059 -0.00123 -0.00034
Br23 0.00137 0.00114 0.00084
Br24 0.00035 0.00225 0.00243
Br25 0.00010 0.00038 -0.00058
Br26 0.00023 -0.00053 -0.00357
Br27 -0.00017 0.00051 -0.00160
Br28 0.00269 0.00135 -0.00434
Br29 0.00035 -0.00020 0.00000
Br30 0.00002 0.00025 -0.00177
Br31 -0.00015 0.00120 -0.00246
Br32 0.00536 0.00316 0.00374
Pb1 0.00474 0.05777 -0.07419
Pb2 0.06461 0.00920 -0.08104
Pb3 -0.00215 -0.00208 0.00559
Pb4 0.00384 0.00098 -0.01508
Pb5 -0.00026 -0.00470 -0.00205
Pb6 0.00658 -0.00271 0.00708
Pb7 0.00147 0.00085 0.00633
Pb8 -0.00089 0.00006 0.00378
Pb9 -0.00149 -0.00089 0.00194
Pb10 0.00122 0.00166 -0.00276
Pb11 -0.00268 -0.00038 0.00273

K1 moved by 0.01500 -0.00001 0.00000; energy -249274.180430
O1 -0.00031 -0.00099 -0.00113
O2 0.00048 0.00491 0.00005
O3 -0.00018 0.00048 0.00149
O4 0.00063 0.00216 0.00018
K1 -0.02659 0.00454 -0.00513
K2 0.00146 -0.00102 -0.00014
K3 0.00035 -0.00081 0.00045
K4 -0.00005 0.00135 0.00161
K5 -0.00060 -0.00113 -0.00135
K6 -0.00007 -0.00051 -0.00142
K7 0.00063 0.00059 0.00036
K8 -0.00054 0.00227 0.00023
K9 0.00052 -0.00136 -0.00063
K10 0.00073 -0.00016 0.00085
K11 0.00047 0.00029 0.00002
K12 0.00615 -0.00343 -0.00062
K13 -0.00249 0.00182 0.00170
K14 -0.00175 -0.00223 0.00042
K15 0.00110 0.00002 0.00122
K16 0.00059 0.00107 0.00048
Ca1 -0.00127 0.00026 0.00074
Br1 0.00205 -0.00087 0.00169
Br2 -0.00093 0.00019 -0.00104
Br3 0.00060 -0.00023 -0.00028
Br4 0.00041 0.00144 0.00059
Br5 -0.00032 0.00050 0.00046
Br6 0.00002 -0.00095 -0.00060
Br7 0.00198 0.00097 -0.00057
Br8 -0.00112 0.00061 0.00001
Br9 -0.00043 0.00080 -0.00067
Br10 0.00015 0.00024 -0.00156
Br11 -0.00077 0.00014 -0.00064
Br12 0.00037 -0.00093 -0.00016
Br13 -0.00023 0.00079 -0.00026
Br14 0.00046 0.00011 -0.00044
Br15 0.00035 0.00004 -0.00081
Br16 -0.00003 -0.00069 -0.00032
Br17 0.00075 -0.00043 -0.00009
Br18 0.00009 0.00024 0.00029
Br19 0.00406 0.00020 0.00320
Br20 -0.00006 0.00094 0.00061
Br21 -0.00032 0.00174 0.00012
Br22 -0.00038 -0.00131 0.00063
Br23 0.00087 0.00140 -0.00121
Br24 -0.00038 0.00136 0.00104
Br25 0.00109 0.00016 0.00010
Br26 -0.00018 -0.00072 -0.00110
Br27 0.00090 -0.00130 -0.00079
Br28 -0.00040 0.00006 -0.00060
Br29 0.00024 -0.00078 0.00110
Br30 0.00726 0.00034 0.00415
Br31 -0.00146 0.00107 0.00005
Br32 0.00093 -0.00137 -0.00011
Pb1 -0.00009 -0.00053 -0.00111
Pb2 -0.00172 0.00002 0.00000
Pb3 -0.00137 -0.00294 -0.00101
Pb4 -0.00186 -0.00303 0.00262
Pb5 0.00083 -0.00120 -0.00016
Pb6 0.00101 0.00117 0.00224
Pb7 0.00609 -0.00210 -0.00032
Pb8 -0.00013 -0.00209 0.00048
Pb9 -0.00086 -0.00179 -0.00123
Pb10 0.00129 0.00065 -0.00271
Pb11 0.00201 -0.00003 -0.00102

K1 moved by -0.01500 0.00001 0.00000; energy -249274.180451
O1 0.00006 -0.00128 -0.00108
O2 0.00195 0.00080 0.00155
O3 -0.00009 -0.00265 0.00114
O4 0.00115 0.00222 -0.00063
K1 0.02534 -0.00623 0.00290
K2 0.00053 0.00002 -0.00048
K3 0.00019 -0.00072 0.00044
K4 0.00033 0.00052 0.00222
K5 -0.00044 -0.00054 -0.00005
K6 -0.00014 -0.00060 -0.00137
K7 -0.00009 0.00080 -0.00076
K8 -0.00056 -0.00021 -0.00060
K9 0.00071 -0.00131 -0.00041
K10 0.00069 -0.00019 0.00093
K11 0.00030 0.00028 0.00011
K12 -0.00301 -0.00270 -0.00084
K13 -0.00057 0.00136 0.00165
K14 0.00086 -0.00118 -0.00089
K15 -0.00081 -0.00242 -0.00012
K16 0.00063 0.00093 0.00041
Ca1 -0.00097 0.00047 0.00104
Br1 -0.00212 0.00094 -0.00095
Br2 -0.00094 0.00055 -0.00086
Br3 0.00111 -0.00003 -0.00095
Br4 0.00062 0.00125 0.00005
Br5 -0.00104 0.00095 0.00116
Br6 0.00031 -0.00049 -0.00027
Br7 -0.00029 -0.00047 0.00099
Br8 0.00069 0.00050 0.00041
Br9 -0.00072 0.00102 -0.00091
Br10 0.00009 -0.00016 -0.00260
Br11 -0.00085 0.00015 -0.00077
Br12 0.00130 -0.00084 -0.00023
Br13 -0.00094 0.00047 -0.00034
Br14 -0.00214 0.00105 0.00190
Br15 0.00045 0.00007 -0.00073
Br16 0.00011 -0.00099 -0.00019
Br17 0.00077 -0.00049 -0.00030
Br18 0.00058 0.00141 0.00025
Br19 -0.00302 -0.00098 -0.00123
Br20 -0.00008 0.00050 0.00088
Br21 0.00106 0.00138 -0.00007
Br22 -0.00030 -0.00054 0.00064
Br23 0.00025 0.00131 -0.00098
Br24 0.00001 0.00124 0.00137
Br25 -0.00134 0.00061 0.00012
Br26 0.00000 -0.00196 -0.00163
Br27 -0.00176 0.00169 -0.00001
Br28 0.00126 0.00005 -0.00077
Br29 0.00066 0.00100 0.00010
Br30 -0.00824 0.00093 -0.00421
Br31 0.00107 0.00124 0.00065
Br32 0.00086 -0.00140 -0.00015
Pb1 -0.00017 -0.00024 -0.00065
Pb2 -0.00273 0.00051 0.00089
Pb3 -0.00171 -0.00017 0.00313
Pb4 -0.00207 -0.00307 0.00279
Pb5 0.00201 -0.00204 -0.00344
Pb6 0.00018 0.00032 0.00210
Pb7 -0.00229 0.00691 0.00266
Pb8 -0.00078 0.00207 -0.00100
Pb9 -0.00030 0.00105 -0.00073
Pb10 -0.00160 -0.00200 -0.00168
Pb11 -0.00405 -0.00067 0.00037

K1 moved by -0.00646 0.01354 0.00000; energy -249274.180434
O1 -0.00006 -0.00119 -0.00125
O2 0.00286 0.00051 0.00163
O3 0.00030 -0.00363 0.00092
O4 0.00102 0.00213 -0.00045
K1 0.01534 -0.02212 -0.00341
K2 0.00040 0.00081 -0.00047
K3 0.00028 -0.00080 0.00035
K4 0.00024 0.00112 0.00182
K5 -0.00077 -0.00130 -0.00051
K6 -0.00011 -0.00053 -0.00131
K7 0.00017 0.00067 -0.00031
K8 0.00057 0.00198 -0.00022
K9 0.00062 -0.00136 -0.00057
K10 0.00075 0.00029 0.00112
K11 0.00033 0.00024 0.00009
K12 -0.00063 -0.00412 -0.00072
K13 -0.00109 0.00150 0.00294
K14 -0.00023 -0.00119 -0.00260
K15 0.00067 -0.00159 0.00072
K16 0.00064 0.00101 0.00050
Ca1 -0.00114 0.00055 0.00103
Br1 -0.00246 0.00248 -0.00166
Br2 -0.00109 0.00044 -0.00102
Br3 0.00093 -0.00018 -0.00041
Br4 0.00053 0.00137 0.00034
Br5 -0.00096 0.00095 0.00077
Br6 0.00014 -0.00067 -0.00048
Br7 0.00060 0.00162 -0.00004
Br8 0.00014 0.00061 0.00035
Br9 -0.00061 0.00075 -0.00072
Br10 0.00021 -0.00031 -0.00298
Br11 -0.00079 0.00010 -0.00073
Br12 0.00099 -0.00086 -0.00038
Br13 -0.00059 0.00076 -0.00009
Br14 -0.00123 0.00197 0.00105
Br15 0.00040 -0.00001 -0.00079
Br16 0.00059 -0.00178 0.00006
Br17 0.00078 -0.00045 -0.00023
Br18 0.00006 0.00054 0.00013
Br19 -0.00058 0.00088 0.00045
Br20 -0.00001 0.00057 0.00090
Br21 0.00069 0.00192 0.00007
Br22 -0.00067 -0.00129 0.00043
Br23 0.00047 0.00145 -0.00102
Br24 -0.00029 0.00135 0.00103
Br25 -0.00044 0.00309 0.00289
Br26 0.00029 -0.00209 -0.00166
Br27 -0.00133 0.00863 0.00184
Br28 0.00064 -0.00004 -0.00023
Br29 -0.00064 -0.00041 0.00142
Br30 -0.00481 0.00179 -0.00190
Br31 0.00060 0.00071 0.00039
Br32 0.00094 -0.00144 -0.00024
Pb1 -0.00016 -0.00008 -0.00082
Pb2 -0.00241 0.00030 0.00072
Pb3 -0.00343 0.00074 0.00376
Pb4 -0.00199 -0.00302 0.00301
Pb5 0.00246 -0.00281 -0.00209
Pb6 0.00041 0.00084 0.00238
Pb7 -0.00383 0.00438 0.00180
Pb8 -0.00212 0.00249 -0.00157
Pb9 -0.00076 0.00326 -0.00019
Pb10 0.00002 -0.00161 -0.00314
Pb11 -0.00090 0.00005 -0.00074

K1 moved by 0.00646 -0.01354 0.00000; energy -249274.180446
O1 -0.00020 -0.00107 -0.00097
O2 -0.00043 0.00522 -0.00004
O3 -0.00057 0.00145 0.00170
O4 0.00076 0.00225 0.00000
K1 -0.01673 0.02036 0.00106
K2 0.00159 -0.00181 -0.00014
K3 0.00026 -0.00074 0.00054
K4 0.00003 0.00074 0.00201
K5 -0.00026 -0.00037 -0.00089
K6 -0.00010 -0.00058 -0.00148
K7 0.00037 0.00072 -0.00010
K8 -0.00166 0.00007 -0.00015
K9 0.00061 -0.00131 -0.00048
K10 0.00067 -0.00064 0.00066
K11 0.00043 0.00033 0.00004
K12 0.00370 -0.00198 -0.00074
K13 -0.00197 0.00169 0.00043
K14 -0.00066 -0.00221 0.00216
K15 -0.00037 -0.00080 0.00039
K16 0.00059 0.00099 0.00039
Ca1 -0.00110 0.00018 0.00076
Br1 0.00257 -0.00260 0.00245
Br2 -0.00077 0.00030 -0.00087
Br3 0.00077 -0.00008 -0.00083
Br4 0.00050 0.00133 0.00031
Br5 -0.00039 0.00050 0.00085
Br6 0.00019 -0.00077 -0.00039
Br7 0.00098 -0.00122 0.00057
Br8 -0.00056 0.00049 0.00008
Br9 -0.00054 0.00106 -0.00086
Br10 0.00002 0.00039 -0.00116
Br11 -0.00083 0.00020 -0.00068
Br12 0.00067 -0.00092 -0.00001
Br13 -0.00059 0.00050 -0.00051
Br14 -0.00039 -0.00080 0.00031
Br15 0.00040 0.00012 -0.00074
Br16 -0.00051 0.00011 -0.00057
Br17 0.00074 -0.00047 -0.00016
Br18 0.00061 0.00110 0.00041
Br19 0.00147 -0.00170 0.00131
Br20 -0.00013 0.00087 0.00059
Br21 0.00005 0.00120 -0.00003
Br22 -0.00001 -0.00056 0.00084
Br23 0.00065 0.00125 -0.00116
Br24 -0.00007 0.00125 0.00138
Br25 0.00020 -0.00240 -0.00282
Br26 -0.00047 -0.00058 -0.00108
Br27 0.00034 -0.00765 -0.00245
Br28 0.00022 0.00014 -0.00114
Br29 0.00156 0.00062 -0.00022
Br30 0.00418 -0.00062 0.00206
Br31 -0.00099 0.00160 0.00031
Br32 0.00085 -0.00133 -0.00002
Pb1 -0.00010 -0.00068 -0.00095
Pb2 -0.00205 0.00022 0.00017
Pb3 0.00037 -0.00386 -0.00166
Pb4 -0.00194 -0.00309 0.00240
Pb5 0.00037 -0.00043 -0.00150
Pb6 0.00078 0.00065 0.00195
Pb7 0.00759 0.00038 0.00053
Pb8 0.00118 -0.00250 0.00103
Pb9 -0.00041 -0.00403 -0.00177
Pb10 -0.00033 0.00027 -0.00126
Pb11 -0.00115 -0.00075 0.00010

K1 moved by -0.00284 -0.00416 0.01413; energy -249274.180480
O1 0.00011 -0.00131 -0.00166
O2 0.00076 0.00266 0.00245
O3 -0.00070 -0.00135 0.00226
O4 0.00152 0.00250 -0.00151
K1 -0.00113 -0.00007 -0.02151
K2 0.00096 -0.00068 -0.00050
K3 0.00035 -0.00087 0.00096
K4 0.00023 0.00041 0.00231
K5 -0.00102 -0.00062 0.00049
K6 -0.00013 -0.00055 -0.00088
K7 0.00053 0.00063 0.00046
K8 -0.00071 0.00037 -0.00140
K9 0.00052 -0.00143 0.00010
K10 0.00064 0.00020 0.00129
K11 0.00046 0.00037 0.00041
K12 0.00103 -0.00254 -0.00249
K13 -0.00158 0.00285 0.00293
K14 0.00045 -0.00406 0.00250
K15 0.00027 -0.00099 -0.00031
K16 0.00064 0.00115 0.00095
Ca1 -0.00105 0.00019 0.00126
Br1 0.00037 -0.00070 0.00253
Br2 -0.00117 0.00015 -0.00123
Br3 0.00101 0.00003 -0.00121
Br4 0.00065 0.00121 -0.00043
Br5 -0.00054 0.00052 0.00005
Br6 -0.00012 -0.00089 -0.00092
Br7 0.00014 -0.00119 0.00251
Br8 0.00024 0.00041 0.00095
Br9 -0.00066 0.00122 -0.00113
Br10 0.00023 -0.00018 -0.00240
Br11 -0.00085 0.00019 -0.00113
Br12 0.00071 -0.00126 -0.00037
Br13 -0.00078 0.00094 -0.00099
Br14 -0.00117 0.00108 0.00368
Br15 0.00040 0.00009 -0.00119
Br16 0.00037 -0.00095 0.00028
Br17 0.00077 -0.00056 -0.00069
Br18 0.00075 0.00160 0.00033
Br19 0.00195 -0.00024 0.00441
Br20 -0.00018 0.00095 0.00042
Br21 0.00055 0.00124 -0.00009
Br22 0.00003 -0.00052 0.00112
Br23 0.00046 0.00142 -0.00195
Br24 -0.00061 0.00140 0.00039
Br25 0.00030 0.00253 0.00481
Br26 -0.00017 -0.00109 -0.00101
Br27 -0.00032 0.00015 0.00082
Br28 0.00109 0.00037 -0.00121
Br29 0.00101 0.00125 0.00092
Br30 0.00192 0.00053 0.00305
Br31 0.00011 0.00124 0.00125
Br32 0.00087 -0.00153 -0.00048
Pb1 -0.00007 -0.00072 0.00039
Pb2 -0.00297 0.00072 0.00185
Pb3 -0.00313 -0.00005 -0.00040
Pb4 -0.00211 -0.00288 0.00370
Pb5 0.00262 -0.00166 0.00023
Pb6 0.00100 0.00090 0.00214
Pb7 0.00081 0.00348 -0.00199
Pb8 0.00033 -0.00099 -0.00110
Pb9 -0.00033 -0.00089 -0.00269
Pb10 -0.00217 -0.00301 -0.00184
Pb11 -0.00347 -0.00121 0.00046

K1 moved by 0.00284 0.00416 -0.01413; energy -249274.180502
O1 -0.00036 -0.00096 -0.00055
O2 0.00167 0.00306 -0.00087
O3 0.00043 -0.00082 0.00035
O4 0.00026 0.00188 0.00106
K1 -0.00043 -0.00141 0.01916
K2 0.00103 -0.00032 -0.00012
K3 0.00020 -0.00066 -0.00007
K4 0.00005 0.00146 0.00152
K5 -0.00001 -0.00106 -0.00190
K6 -0.00008 -0.00056 -0.00192
K7 0.00002 0.00076 -0.00086
K8 -0.00039 0.00168 0.00103
K9 0.00071 -0.00124 -0.00115
K10 0.00078 -0.00056 0.00050
K11 0.00031 0.00021 -0.00028
K12 0.00202 -0.00358 0.00103
K13 -0.00148 0.00035 0.00044
K14 -0.00132 0.00061 -0.00291
K15 0.00003 -0.00141 0.00141
K16 0.00059 0.00086 -0.00006
Ca1 -0.00119 0.00053 0.00052
Br1 -0.00051 0.00089 -0.00182
Br2 -0.00069 0.00059 -0.00067
Br3 0.00069 -0.00029 -0.00002
Br4 0.00038 0.00148 0.00107
Br5 -0.00082 0.00093 0.00157
Br6 0.00045 -0.00055 0.00005
Br7 0.00163 0.00174 -0.00212
Br8 -0.00066 0.00069 -0.00052
Br9 -0.00049 0.00059 -0.00045
Br10 0.00000 0.00025 -0.00176
Br11 -0.00077 0.00010 -0.00028
Br12 0.00095 -0.00052 -0.00001
Br13 -0.00039 0.00032 0.00040
Br14 -0.00063 0.00008 -0.00206
Br15 0.00039 0.00002 -0.00034
Br16 -0.00029 -0.00073 -0.00079
Br17 0.00075 -0.00036 0.00030
Br18 -0.00008 0.00005 0.00022
Br19 -0.00094 -0.00055 -0.00252
Br20 0.00004 0.00049 0.00107
Br21 0.00019 0.00188 0.00012
Br22 -0.00072 -0.00134 0.00015
Br23 0.00066 0.00129 -0.00023
Br24 0.00024 0.00120 0.00203
Br25 -0.00054 -0.00194 -0.00482
Br26 -0.00002 -0.00157 -0.00172
Br27 -0.00054 0.00021 -0.00163
Br28 -0.00024 -0.00027 -0.00016
Br29 -0.00010 -0.00103 0.00029
Br30 -0.00245 0.00065 -0.00281
Br31 -0.00051 0.00107 -0.00055
Br32 0.00092 -0.00124 0.00023
Pb1 -0.00019 -0.00004 -0.00215
Pb2 -0.00149 -0.00019 -0.00096
Pb3 0.00006 -0.00306 0.00254
Pb4 -0.00181 -0.00322 0.00170
Pb5 0.00021 -0.00159 -0.00383
Pb6 0.00019 0.00059 0.00219
Pb7 0.00305 0.00127 0.00430
Pb8 -0.00126 0.00097 0.00059
Pb9 -0.00083 0.00015 0.00074
Pb10 0.00184 0.00164 -0.00256
Pb11 0.00144 0.00051 -0.00111

K2 moved by 0.01500 -0.00001 0.00000; energy -249274.180354
O1 -0.00089 -0.00178 -0.00053
O2 0.00152 0.00176 0.00023
O3 0.00028 -0.00156 0.00058
O4 0.00092 0.00205 -0.00024
K1 -0.00026 -0.00121 -0.00122
K2 -0.03858 0.00560 -0.00946
K3 0.00033 -0.00085 0.00024
K4 0.00026 0.00082 0.00177
K5 -0.00054 -0.00091 -0.00068
K6 -0.00039 -0.00048 -0.00033
K7 0.00009 0.00042 -0.00021
K8 0.00151 -0.00096 -0.00190
K9 0.00071 -0.00133 -0.00045
K10 0.00080 -0.00016 0.00101
K11 0.00034 0.00031 0.00001
K12 0.00060 -0.00308 -0.00083
K13 -0.00189 0.00087 0.00199
K14 0.00120 -0.00286 -0.00098
K15 0.00066 -0.00111 -0.00019
K16 0.00059 0.00097 0.00047
Ca1 -0.00021 0.00057 -0.00124
Br1 0.00771 -0.00685 0.00379
Br2 -0.00101 0.00035 -0.00087
Br3 0.00082 -0.00013 -0.00060
Br4 0.00064 0.00101 -0.00019
Br5 -0.00071 0.00075 0.00070
Br6 -0.00073 -0.00053 -0.00035
Br7 0.00074 0.00041 0.00035
Br8 0.00343 0.00468 -0.00141
Br9 -0.00172 0.00132 -0.00089
Br10 0.00018 -0.00021 -0.00273
Br11 -0.00082 0.00012 -0.00069
Br12 0.00080 -0.00137 -0.00036
Br13 -0.00056 0.00066 -0.00033
Br14 -0.00165 -0.00051 0.00094
Br15 0.00042 0.00009 -0.00081
Br16 0.00179 -0.00109 0.00057
Br17 0.00060 -0.00048 -0.00005
Br18 0.01340 -0.00462 0.00709
Br19 0.00041 0.00030 0.00105
Br20 0.00119 0.00068 0.00069
Br21 0.00054 0.00153 0.00014
Br22 -0.00120 -0.00102 0.00037
Br23 0.00043 0.00150 -0.00105
Br24 -0.00010 0.00127 0.00116
Br25 -0.00021 0.00046 -0.00015
Br26 0.00434 0.00043 -0.00267
Br27 0.00103 -0.00010 -0.00037
Br28 0.00046 0.00000 -0.00067
Br29 -0.00097 0.00023 0.00118
Br30 -0.00021 0.00018 -0.00013
Br31 -0.00056 0.00091 0.00029
Br32 0.00127 -0.00161 0.00000
Pb1 -0.00026 -0.00004 -0.00060
Pb2 -0.00222 0.00087 0.00040
Pb3 -0.00324 -0.00108 0.00344
Pb4 -0.00161 -0.00299 0.00275
Pb5 0.00150 -0.00163 -0.00169
Pb6 0.00391 0.00129 0.00131
Pb7 0.00115 0.00476 0.00181
Pb8 -0.00161 0.00052 0.00037
Pb9 0.00203 0.00078 0.00123
Pb10 0.00446 0.00221 -0.00078
Pb11 -0.00091 -0.00015 -0.00029

K2 moved by -0.01500 0.00001 0.00000; energy -249274.180325
O1 0.00064 -0.00048 -0.00168
O2 0.00090 0.00397 0.00136
O3 -0.00056 -0.00061 0.00204
O4 0.00086 0.00234 -0.00021
K1 -0.00118 -0.00033 -0.00107
K2 0.04033 -0.00667 0.00859
K3 0.00021 -0.00069 0.00064
K4 0.00001 0.00105 0.00206
K5 -0.00050 -0.00076 -0.00072
K6 0.00018 -0.00063 -0.00247
K7 0.00045 0.00097 -0.00020
K8 -0.00259 0.00299 0.00151
K9 0.00052 -0.00134 -0.00060
K10 0.00062 -0.00020 0.00078
K11 0.00042 0.00026 0.00013
K12 0.00247 -0.00305 -0.00063
K13 -0.00118 0.00232 0.00137
K14 -0.00209 -0.00054 0.00054
K15 -0.00037 -0.00129 0.00129
K16 0.00064 0.00103 0.00043
Ca1 -0.00203 0.00016 0.00303
Br1 -0.00810 0.00736 -0.00330
Br2 -0.00085 0.00038 -0.00102
Br3 0.00088 -0.00014 -0.00063
Br4 0.00039 0.00168 0.00084
Br5 -0.00064 0.00070 0.00092
Br6 0.00106 -0.00092 -0.00052
Br7 0.00083 -0.00001 0.00018
Br8 -0.00371 -0.00338 0.00178
Br9 0.00058 0.00049 -0.00069
Br10 0.00005 0.00029 -0.00143
Br11 -0.00080 0.00018 -0.00071
Br12 0.00087 -0.00041 -0.00003
Br13 -0.00061 0.00060 -0.00027
Br14 0.00003 0.00168 0.00042
Br15 0.00038 0.00002 -0.00073
Br16 -0.00170 -0.00059 -0.00110
Br17 0.00091 -0.00044 -0.00034
Br18 -0.01206 0.00601 -0.00613
Br19 0.00050 -0.00112 0.00073
Br20 -0.00133 0.00075 0.00081
Br21 0.00020 0.00160 -0.00010
Br22 0.00052 -0.00084 0.00091
Br23 0.00070 0.00121 -0.00113
Br24 -0.00026 0.00133 0.00126
Br25 -0.00004 0.00029 0.00034
Br26 -0.00488 -0.00331 0.00006
Br27 -0.00191 0.00053 -0.00041
Br28 0.00039 0.00010 -0.00070
Br29 0.00189 -0.00002 0.00002
Br30 -0.00028 0.00100 0.00037
Br31 0.00016 0.00141 0.00041
Br32 0.00052 -0.00117 -0.00025
Pb1 0.00000 -0.00072 -0.00116
Pb2 -0.00224 -0.00035 0.00049
Pb3 0.00018 -0.00203 -0.00131
Pb4 -0.00232 -0.00312 0.00266
Pb5 0.00134 -0.00160 -0.00191
Pb6 -0.00272 0.00020 0.00302
Pb7 0.00270 -0.00002 0.00051
Pb8 0.00071 -0.00054 -0.00090
Pb9 -0.00321 -0.00154 -0.00322
Pb10 -0.00474 -0.00354 -0.00361
Pb11 -0.00113 -0.00055 -0.00036

K2 moved by -0.00646 0.01354 0.00000; energy -249274.180360
O1 0.00018 -0.00099 -0.00082
O2 -0.00017 0.00407 0.00008
O3 -0.00027 0.00038 0.00167
O4 0.00079 0.00212 -0.00003
K1 -0.00139 0.00050 -0.00106
K2 0.02352 -0.02847 0.00984
K3 0.00020 -0.00064 0.00082
K4 0.00005 0.00094 0.00205
K5 -0.00053 -0.00070 -0.00072
K6 0.00014 -0.00092 -0.00207
K7 0.00027 0.00143 0.00023
K8 -0.00308 0.00191 0.00130
K9 0.00057 -0.00136 -0.00050
K10 0.00064 -0.00026 0.00084
K11 0.00045 0.00026 0.00000
K12 0.00178 -0.00135 -0.00144
K13 -0.00204 0.00340 0.00055
K14 -0.00233 -0.00090 0.00061
K15 0.00019 -0.00132 0.00033
K16 0.00060 0.00110 0.00037
Ca1 -0.00168 -0.00095 0.00081
Br1 -0.00978 0.00949 -0.00432
Br2 -0.00090 0.00038 -0.00093
Br3 0.00082 -0.00013 -0.00074
Br4 0.00038 0.00136 0.00031
Br5 -0.00063 0.00069 0.00088
Br6 0.00052 -0.00095 -0.00019
Br7 0.00108 -0.00016 0.00008
Br8 0.00080 0.00436 -0.00178
Br9 -0.00033 0.00121 -0.00079
Br10 0.00010 0.00030 -0.00126
Br11 -0.00084 0.00012 -0.00070
Br12 0.00067 -0.00134 -0.00017
Br13 -0.00059 0.00057 -0.00036
Br14 -0.00057 0.00040 0.00070
Br15 0.00040 -0.00003 -0.00078
Br16 -0.00089 0.00036 -0.00074
Br17 0.00087 -0.00032 -0.00027
Br18 -0.00856 0.00580 -0.00440
Br19 0.00109 -0.00183 0.00084
Br20 -0.00038 0.00232 0.00110
Br21 0.00025 0.00133 0.00011
Br22 0.00012 -0.00083 0.00076
Br23 0.00076 0.00106 -0.00118
Br24 -0.00028 0.00137 0.00116
Br25 0.00012 0.00018 0.00041
Br26 -0.00002 -0.00045 -0.00125
Br27 -0.00314 0.00612 0.00101
Br28 0.00017 0.00000 -0.00093
Br29 0.00077 0.00055 0.00037
Br30 -0.00037 0.00016 -0.00030
Br31 -0.00060 0.00130 0.00020
Br32 0.00051 -0.00128 0.00030
Pb1 -0.00007 -0.00050 -0.00094
Pb2 -0.00191 0.00044 0.00041
Pb3 -0.00063 -0.00272 -0.00207
Pb4 -0.00217 -0.00304 0.00235
Pb5 0.00132 -0.00144 -0.00174
Pb6 -0.00013 0.00133 0.00176
Pb7 0.00523 0.00304 0.00156
Pb8 0.00075 -0.00080 0.00107
Pb9 -0.00113 -0.00312 -0.00174
Pb10 0.00027 -0.00334 -0.00053
Pb11 -0.00100 -0.00023 -0.00012

K2 moved by 0.00646 -0.01354 0.00000; energy -249274.180386
O1 -0.00043 -0.00128 -0.00138
O2 0.00260 0.00165 0.00151
O3 0.00000 -0.00255 0.00095
O4 0.00099 0.00226 -0.00042
K1 -0.00005 -0.00205 -0.00124
K2 -0.02151 0.02755 -0.01011
K3 0.00035 -0.00090 0.00006
K4 0.00023 0.00093 0.00178
K5 -0.00050 -0.00097 -0.00068
K6 -0.00035 -0.00019 -0.00073
K7 0.00027 -0.00003 -0.00063
K8 0.00201 0.00014 -0.00169
K9 0.00066 -0.00132 -0.00055
K10 0.00078 -0.00010 0.00095
K11 0.00031 0.00031 0.00013
K12 0.00129 -0.00475 -0.00003
K13 -0.00102 -0.00022 0.00283
K14 0.00142 -0.00251 -0.00105
K15 0.00010 -0.00107 0.00078
K16 0.00063 0.00091 0.00052
Ca1 -0.00056 0.00168 0.00096
Br1 0.00913 -0.00891 0.00467
Br2 -0.00096 0.00036 -0.00097
Br3 0.00088 -0.00013 -0.00048
Br4 0.00065 0.00133 0.00034
Br5 -0.00073 0.00075 0.00075
Br6 -0.00019 -0.00050 -0.00068
Br7 0.00049 0.00057 0.00045
Br8 -0.00115 -0.00321 0.00218
Br9 -0.00081 0.00060 -0.00079
Br10 0.00013 -0.00022 -0.00289
Br11 -0.00078 0.00018 -0.00071
Br12 0.00099 -0.00044 -0.00021
Br13 -0.00059 0.00068 -0.00024
Br14 -0.00104 0.00078 0.00066
Br15 0.00039 0.00014 -0.00076
Br16 0.00096 -0.00203 0.00023
Br17 0.00065 -0.00060 -0.00012
Br18 0.00958 -0.00420 0.00514
Br19 -0.00019 0.00100 0.00094
Br20 0.00022 -0.00087 0.00044
Br21 0.00049 0.00179 -0.00007
Br22 -0.00080 -0.00103 0.00051
Br23 0.00037 0.00165 -0.00101
Br24 -0.00009 0.00122 0.00125
Br25 -0.00036 0.00057 -0.00022
Br26 -0.00013 -0.00220 -0.00149
Br27 0.00230 -0.00619 -0.00197
Br28 0.00069 0.00010 -0.00043
Br29 0.00015 -0.00034 0.00083
Br30 -0.00013 0.00102 0.00054
Br31 0.00020 0.00101 0.00049
Br32 0.00128 -0.00150 -0.00055
Pb1 -0.00019 -0.00027 -0.00082
Pb2 -0.00255 0.00009 0.00048
Pb3 -0.00243 -0.00039 0.00419
Pb4 -0.00176 -0.00306 0.00305
Pb5 0.00151 -0.00180 -0.00185
Pb6 0.00132 0.00017 0.00257
Pb7 -0.00142 0.00171 0.00077
Pb8 -0.00167 0.00079 -0.00160
Pb9 -0.00002 0.00237 -0.00021
Pb10 -0.00060 0.00198 -0.00387
Pb11 -0.00104 -0.00047 -0.00054

K2 moved by -0.00284 -0.00416 0.01413; energy -249274.180497
O1 0.00065 -0.00035 -0.00164
O2 0.00082 0.00192 0.00181
O3 -0.00126 -0.00182 0.00105
O4 0.00103 0.00242 -0.00095
K1 -0.00050 -0.00112 -0.00134
K2 -0.00166 0.01235 -0.01601
K3 0.00016 -0.00053 0.00142
K4 -0.00015 0.00131 0.00263
K5 -0.00050 -0.00094 -0.00029
K6 0.00073 -0.00066 -0.00033
K7 0.00039 0.00152 -0.00024
K8 -0.00179 0.00212 -0.00087
K9 0.00052 -0.00131 -0.00021
K10 0.00080 -0.00016 0.00129
K11 0.00031 0.00017 0.00068
K12 0.00163 -0.00431 -0.00075
K13 -0.00105 0.00018 0.00155
K14 -0.00127 -0.00101 -0.00121
K15 -0.00056 -0.00160 0.00082
K16 0.00072 0.00096 0.00090
Ca1 -0.00376 -0.00114 0.00261
Br1 0.00477 -0.00490 0.00368
Br2 -0.00080 0.00052 -0.00138
Br3 0.00084 -0.00018 -0.00107
Br4 0.00025 0.00114 0.00010
Br5 -0.00060 0.00065 0.00034
Br6 0.00009 -0.00066 -0.00077
Br7 0.00086 0.00020 0.00022
Br8 -0.00234 -0.00395 0.00351
Br9 0.00014 0.00058 -0.00062
Br10 0.00004 -0.00019 -0.00332
Br11 -0.00077 0.00021 -0.00113
Br12 0.00080 -0.00044 0.00028
Br13 -0.00060 0.00058 -0.00060
Br14 -0.00086 0.00047 0.00110
Br15 0.00032 0.00000 -0.00114
Br16 -0.00065 -0.00102 -0.00130
Br17 0.00107 -0.00040 -0.00082
Br18 0.00503 -0.00190 0.00375
Br19 0.00040 -0.00017 0.00166
Br20 -0.00007 0.00110 0.00277
Br21 0.00046 0.00195 -0.00029
Br22 -0.00018 -0.00104 0.00053
Br23 0.00090 0.00104 -0.00128
Br24 -0.00053 0.00140 0.00036
Br25 -0.00098 0.00082 -0.00035
Br26 -0.00290 -0.00250 0.00074
Br27 -0.00072 0.00068 0.00097
Br28 0.00011 -0.00012 -0.00124
Br29 0.00045 -0.00007 0.00137
Br30 -0.00032 0.00082 0.00050
Br31 -0.00011 0.00127 0.00099
Br32 0.00113 -0.00060 -0.00103
Pb1 -0.00009 -0.00026 0.00013
Pb2 -0.00278 -0.00036 0.00055
Pb3 0.00068 -0.00272 0.00414
Pb4 -0.00204 -0.00322 0.00365
Pb5 0.00172 -0.00180 -0.00078
Pb6 -0.00022 -0.00016 0.00240
Pb7 0.00212 0.00178 -0.00077
Pb8 0.00079 0.00169 0.00043
Pb9 0.00103 0.00086 -0.00199
Pb10 -0.00072 0.00135 -0.00506
Pb11 -0.00100 -0.00047 -0.00020

K2 moved by 0.00284 0.00416 -0.01413; energy -249274.180507
O1 -0.00089 -0.00192 -0.00056
O2 0.00161 0.00380 -0.00023
O3 0.00100 -0.00035 0.00157
O4 0.00075 0.00196 0.00050
K1 -0.00094 -0.00043 -0.00096
K2 0.00378 -0.01364 0.01533
K3 0.00038 -0.00100 -0.00053
K4 0.00042 0.00056 0.00119
K5 -0.00053 -0.00073 -0.00111
K6 -0.00092 -0.00045 -0.00247
K7 0.00015 -0.00013 -0.00017
K8 0.00069 -0.00008 0.00051
K9 0.00071 -0.00136 -0.00084
K10 0.00062 -0.00020 0.00050
K11 0.00045 0.00040 -0.00055
K12 0.00144 -0.00180 -0.00071
K13 -0.00201 0.00300 0.00180
K14 0.00038 -0.00240 0.00075
K15 0.00086 -0.00079 0.00029
K16 0.00051 0.00104 0.00000
Ca1 0.00149 0.00186 -0.00082
Br1 -0.00506 0.00519 -0.00299
Br2 -0.00106 0.00022 -0.00052
Br3 0.00086 -0.00009 -0.00016
Br4 0.00078 0.00156 0.00055
Br5 -0.00076 0.00080 0.00129
Br6 0.00024 -0.00078 -0.00009
Br7 0.00071 0.00021 0.00030
Br8 0.00203 0.00520 -0.00310
Br9 -0.00128 0.00123 -0.00096
Br10 0.00019 0.00027 -0.00084
Br11 -0.00084 0.00009 -0.00027
Br12 0.00087 -0.00134 -0.00065
Br13 -0.00057 0.00068 0.00000
Br14 -0.00076 0.00071 0.00026
Br15 0.00047 0.00011 -0.00039
Br16 0.00077 -0.00065 0.00068
Br17 0.00045 -0.00052 0.00043
Br18 -0.00428 0.00355 -0.00323
Br19 0.00051 -0.00064 0.00012
Br20 -0.00014 0.00041 -0.00107
Br21 0.00028 0.00117 0.00033
Br22 -0.00051 -0.00081 0.00074
Br23 0.00023 0.00166 -0.00091
Br24 0.00016 0.00119 0.00205
Br25 0.00073 -0.00008 0.00054
Br26 0.00259 -0.00022 -0.00346
Br27 -0.00017 -0.00025 -0.00176
Br28 0.00075 0.00022 -0.00013
Br29 0.00046 0.00029 -0.00017
Br30 -0.00018 0.00036 -0.00027
Br31 -0.00028 0.00104 -0.00029
Br32 0.00066 -0.00216 0.00077
Pb1 -0.00017 -0.00050 -0.00189
Pb2 -0.00169 0.00088 0.00033
Pb3 -0.00378 -0.00037 -0.00203
Pb4 -0.00188 -0.00289 0.00175
Pb5 0.00111 -0.00144 -0.00281
Pb6 0.00142 0.00165 0.00192
Pb7 0.00172 0.00297 0.00310
Pb8 -0.00172 -0.00173 -0.00095
Pb9 -0.00219 -0.00162 0.00005
Pb10 0.00039 -0.00272 0.00066
Pb11 -0.00104 -0.00023 -0.00045

K3 moved by 0.01500 -0.00001 0.00000; energy -249274.180412
O1 -0.00017 -0.00178 -0.00119
O2 0.00151 0.00290 0.00036
O3 -0.00011 -0.00138 0.00105
O4 0.00082 0.00105 0.00035
K1 -0.00064 -0.00073 -0.00104
K2 0.00105 -0.00056 -0.00043
K3 -0.03010 -0.00120 0.00371
K4 0.00060 0.00062 0.00167
K5 0.00018 -0.00033 -0.00124
K6 0.00074 -0.00133 -0.00219
K7 -0.00074 0.00194 -0.00174
K8 -0.00048 0.00095 -0.00021
K9 0.00472 -0.00132 -0.00032
K10 0.00050 -0.00016 0.00111
K11 -0.00053 0.00014 -0.00006
K12 0.00152 -0.00295 -0.00078
K13 -0.00144 0.00113 0.00199
K14 -0.00068 -0.00138 0.00042
K15 0.00011 -0.00125 0.00063
K16 0.00041 -0.00032 0.00003
Ca1 -0.00230 0.00140 0.00296
Br1 -0.00004 0.00007 0.00027
Br2 -0.00084 0.00092 -0.00107
Br3 0.00779 -0.00172 -0.00689
Br4 -0.00100 0.00098 0.00071
Br5 -0.00131 0.00085 0.00100
Br6 0.00009 -0.00073 -0.00040
Br7 0.00078 0.00014 0.00052
Br8 -0.00026 0.00053 0.00017
Br9 -0.00104 0.00055 -0.00138
Br10 -0.00001 -0.00052 -0.00211
Br11 -0.00204 0.00019 -0.00055
Br12 0.00086 -0.00117 -0.00010
Br13 -0.00141 0.00031 -0.00019
Br14 -0.00106 0.00056 0.00049
Br15 0.00238 0.00626 -0.00022
Br16 -0.00017 -0.00088 -0.00027
Br17 0.00525 0.00400 -0.00080
Br18 0.00021 0.00086 0.00038
Br19 0.00064 -0.00040 0.00072
Br20 0.00175 0.00076 0.00007
Br21 0.00057 0.00121 0.00005
Br22 -0.00018 -0.00063 0.00087
Br23 0.00376 0.00011 0.00033
Br24 0.00861 -0.00838 0.00385
Br25 -0.00063 0.00060 -0.00021
Br26 0.00007 -0.00129 -0.00147
Br27 -0.00049 0.00025 -0.00052
Br28 0.00074 -0.00010 -0.00209
Br29 0.00034 0.00017 0.00062
Br30 -0.00013 0.00054 -0.00025
Br31 -0.00011 0.00127 0.00070
Br32 0.00122 -0.00114 0.00000
Pb1 0.00267 0.00182 -0.00070
Pb2 -0.00198 0.00077 0.00023
Pb3 -0.00124 -0.00145 0.00111
Pb4 -0.00090 -0.00102 0.00267
Pb5 0.00364 -0.00230 0.00026
Pb6 0.00048 0.00121 0.00233
Pb7 0.00177 0.00236 0.00139
Pb8 0.00003 0.00038 0.00059
Pb9 -0.00095 -0.00039 -0.00077
Pb10 0.00038 -0.00074 -0.00239
Pb11 -0.00323 -0.00026 -0.00208

K3 moved by -0.01500 0.00001 0.00000; energy -249274.180403
O1 -0.00008 -0.00049 -0.00103
O2 0.00092 0.00282 0.00122
O3 -0.00016 -0.00080 0.00157
O4 0.00097 0.00332 -0.00079
K1 -0.00080 -0.00082 -0.00126
K2 0.00093 -0.00044 -0.00018
K3 0.03077 0.00009 -0.00322
K4 -0.00032 0.00125 0.00216
K5 -0.00121 -0.00134 -0.00016
K6 -0.00094 0.00021 -0.00061
K7 0.00127 -0.00055 0.00135
K8 -0.00062 0.00110 -0.00016
K9 -0.00355 -0.00136 -0.00073
K10 0.00092 -0.00020 0.00067
K11 0.00129 0.00044 0.00019
K12 0.00155 -0.00317 -0.00069
K13 -0.00163 0.00206 0.00137
K14 -0.00020 -0.00203 -0.00087
K15 0.00019 -0.00115 0.00047
K16 0.00083 0.00232 0.00086
Ca1 0.00008 -0.00066 -0.00117
Br1 -0.00011 0.00013 0.00045
Br2 -0.00102 -0.00018 -0.00082
Br3 -0.00620 0.00150 0.00595
Br4 0.00201 0.00171 -0.00006
Br5 -0.00005 0.00061 0.00063
Br6 0.00024 -0.00071 -0.00047
Br7 0.00079 0.00026 0.00000
Br8 -0.00016 0.00058 0.00026
Br9 -0.00010 0.00127 -0.00020
Br10 0.00025 0.00059 -0.00204
Br11 0.00042 0.00010 -0.00086
Br12 0.00080 -0.00061 -0.00028
Br13 0.00024 0.00095 -0.00042
Br14 -0.00057 0.00061 0.00087
Br15 -0.00161 -0.00607 -0.00130
Br16 0.00025 -0.00080 -0.00023
Br17 -0.00385 -0.00516 0.00042
Br18 0.00046 0.00079 0.00016
Br19 0.00027 -0.00041 0.00105
Br20 -0.00190 0.00067 0.00141
Br21 0.00017 0.00191 -0.00001
Br22 -0.00050 -0.00123 0.00041
Br23 -0.00274 0.00271 -0.00264
Br24 -0.00868 0.01056 -0.00125
Br25 0.00038 0.00014 0.00040
Br26 -0.00025 -0.00138 -0.00127
Br27 -0.00039 0.00015 -0.00028
Br28 0.00013 0.00020 0.00073
Br29 0.00057 0.00005 0.00058
Br30 -0.00037 0.00065 0.00049
Br31 -0.00029 0.00104 0.00000
Br32 0.00057 -0.00163 -0.00025
Pb1 -0.00293 -0.00254 -0.00106
Pb2 -0.00247 -0.00023 0.00066
Pb3 -0.00183 -0.00166 0.00102
Pb4 -0.00304 -0.00508 0.00275
Pb5 -0.00080 -0.00095 -0.00386
Pb6 0.00071 0.00027 0.00200
Pb7 0.00206 0.00239 0.00093
Pb8 -0.00094 -0.00040 -0.00112
Pb9 -0.00021 -0.00036 -0.00119
Pb10 -0.00069 -0.00062 -0.00202
Pb11 0.00118 -0.00043 0.00142

K3 moved by -0.00646 0.01354 0.00000; energy -249274.180322
O1 -0.00079 -0.00186 -0.00123
O2 0.00111 0.00280 0.00087
O3 -0.00024 -0.00116 0.00133
O4 0.00023 0.00148 0.00035
K1 -0.00080 -0.00084 -0.00132
K2 0.00090 -0.00038 -0.00001
K3 0.01245 -0.03944 0.00048
K4 -0.00016 0.00113 0.00218
K5 -0.00055 -0.00121 -0.00108
K6 -0.00120 0.00005 -0.00049
K7 0.00190 0.00077 -0.00241
K8 -0.00060 0.00111 -0.00016
K9 -0.00125 -0.00264 -0.00039
K10 0.00084 0.00040 0.00171
K11 0.00070 0.00207 -0.00053
K12 0.00160 -0.00319 -0.00080
K13 -0.00174 0.00228 0.00137
K14 -0.00013 -0.00239 -0.00081
K15 0.00015 -0.00111 0.00045
K16 -0.00031 0.00363 0.00071
Ca1 0.00059 0.00247 0.00336
Br1 -0.00011 0.00014 0.00037
Br2 -0.00079 -0.00055 -0.00094
Br3 -0.00352 0.00112 0.00335
Br4 0.00101 0.00198 0.00044
Br5 -0.00007 0.00008 0.00062
Br6 -0.00031 -0.00135 -0.00034
Br7 0.00091 0.00033 0.00007
Br8 -0.00015 0.00059 0.00022
Br9 -0.00083 0.00128 -0.00097
Br10 -0.00017 -0.00043 -0.00229
Br11 -0.00058 -0.00030 -0.00089
Br12 0.00066 -0.00096 -0.00016
Br13 -0.00005 0.00140 -0.00050
Br14 -0.00051 0.00068 0.00098
Br15 0.00345 0.01242 0.00054
Br16 0.00014 -0.00094 -0.00025
Br17 0.00281 0.00334 -0.00046
Br18 0.00052 0.00076 0.00014
Br19 0.00035 -0.00045 0.00132
Br20 -0.00093 0.00221 0.00125
Br21 0.00016 0.00193 0.00049
Br22 -0.00038 -0.00106 0.00048
Br23 -0.00206 0.00436 -0.00277
Br24 -0.01094 0.01295 -0.00178
Br25 0.00054 -0.00013 0.00052
Br26 -0.00035 -0.00155 -0.00162
Br27 -0.00039 0.00012 -0.00036
Br28 0.00010 0.00057 -0.00054
Br29 0.00049 0.00013 0.00059
Br30 -0.00038 0.00079 0.00053
Br31 -0.00027 0.00106 0.00010
Br32 0.00107 -0.00244 -0.00054
Pb1 0.00197 -0.00154 -0.00082
Pb2 -0.00209 0.00068 0.00024
Pb3 -0.00174 -0.00129 0.00113
Pb4 -0.00061 -0.00021 0.00262
Pb5 -0.00148 -0.00083 -0.00489
Pb6 0.00110 0.00093 0.00213
Pb7 0.00201 0.00241 0.00100
Pb8 -0.00051 -0.00003 -0.00038
Pb9 -0.00040 -0.00026 -0.00095
Pb10 -0.00047 -0.00103 -0.00213
Pb11 0.00003 -0.00091 0.00085

K3 moved by 0.00646 -0.01354 0.00000; energy -249274.180344
O1 0.00054 -0.00041 -0.00099
O2 0.00132 0.00292 0.00071
O3 -0.00003 -0.00101 0.00129
O4 0.00155 0.00290 -0.00080
K1 -0.00065 -0.00070 -0.00098
K2 0.00109 -0.00062 -0.00060
K3 -0.01257 0.03806 0.00017
K4 0.00043 0.00074 0.00165
K5 -0.00049 -0.00046 -0.00032
K6 0.00101 -0.00117 -0.00231
K7 -0.00135 0.00060 0.00200
K8 -0.00050 0.00094 -0.00021
K9 0.00249 -0.00004 -0.00066
K10 0.00057 -0.00076 0.00007
K11 0.00006 -0.00151 0.00067
K12 0.00147 -0.00292 -0.00066
K13 -0.00132 0.00091 0.00199
K14 -0.00075 -0.00103 0.00037
K15 0.00014 -0.00129 0.00066
K16 0.00153 -0.00159 0.00018
Ca1 -0.00285 -0.00174 -0.00160
Br1 -0.00004 0.00006 0.00035
Br2 -0.00107 0.00128 -0.00096
Br3 0.00520 -0.00142 -0.00449
Br4 0.00002 0.00071 0.00021
Br5 -0.00128 0.00136 0.00101
Br6 0.00064 -0.00009 -0.00053
Br7 0.00066 0.00007 0.00046
Br8 -0.00027 0.00051 0.00021
Br9 -0.00031 0.00053 -0.00061
Br10 0.00040 0.00050 -0.00186
Br11 -0.00103 0.00060 -0.00052
Br12 0.00101 -0.00081 -0.00022
Br13 -0.00113 -0.00014 -0.00010
Br14 -0.00111 0.00049 0.00038
Br15 -0.00240 -0.01184 -0.00201
Br16 -0.00006 -0.00073 -0.00026
Br17 -0.00139 -0.00435 0.00008
Br18 0.00014 0.00089 0.00040
Br19 0.00055 -0.00037 0.00046
Br20 0.00080 -0.00078 0.00020
Br21 0.00058 0.00120 -0.00045
Br22 -0.00031 -0.00080 0.00079
Br23 0.00301 -0.00149 0.00040
Br24 0.01128 -0.01097 0.00453
Br25 -0.00079 0.00088 -0.00033
Br26 0.00017 -0.00112 -0.00111
Br27 -0.00048 0.00027 -0.00044
Br28 0.00075 -0.00047 -0.00083
Br29 0.00043 0.00008 0.00061
Br30 -0.00011 0.00039 -0.00029
Br31 -0.00013 0.00126 0.00060
Br32 0.00072 -0.00033 0.00029
Pb1 -0.00224 0.00078 -0.00094
Pb2 -0.00238 -0.00015 0.00065
Pb3 -0.00133 -0.00182 0.00100
Pb4 -0.00333 -0.00589 0.00280
Pb5 0.00433 -0.00242 0.00130
Pb6 0.00009 0.00055 0.00220
Pb7 0.00181 0.00234 0.00133
Pb8 -0.00042 0.00000 -0.00015
Pb9 -0.00076 -0.00049 -0.00101
Pb10 0.00015 -0.00033 -0.00227
Pb11 -0.00208 0.00021 -0.00151

K3 moved by -0.00284 -0.00416 0.01413; energy -249274.180444
O1 -0.00062 -0.00125 -0.00060
O2 0.00149 0.00302 -0.00045
O3 0.00015 -0.00150 0.00086
O4 0.00075 0.00252 0.00053
K1 -0.00072 -0.00086 -0.00064
K2 0.00081 -0.00021 0.00067
K3 0.00975 0.01303 -0.02202
K4 -0.00042 0.00141 0.00205
K5 -0.00121 -0.00156 -0.00051
K6 -0.00065 -0.00007 -0.00213
K7 -0.00151 -0.00289 0.00320
K8 -0.00062 0.00111 0.00032
K9 0.00032 -0.00073 -0.00211
K10 0.00094 0.00034 0.00059
K11 0.00045 -0.00089 -0.00013
K12 0.00145 -0.00323 -0.00008
K13 -0.00143 0.00122 0.00213
K14 0.00023 -0.00166 0.00099
K15 0.00020 -0.00119 0.00092
K16 0.00081 0.00035 -0.00056
Ca1 0.00110 0.00339 -0.00016
Br1 -0.00010 -0.00005 -0.00036
Br2 -0.00099 0.00050 -0.00078
Br3 -0.00872 0.00200 0.00991
Br4 0.00135 0.00155 0.00072
Br5 -0.00099 0.00113 0.00130
Br6 0.00068 -0.00027 -0.00016
Br7 0.00131 0.00037 -0.00045
Br8 -0.00026 0.00065 -0.00031
Br9 -0.00091 0.00048 -0.00071
Br10 0.00026 0.00044 -0.00165
Br11 -0.00060 0.00018 -0.00006
Br12 0.00116 -0.00060 -0.00051
Br13 -0.00032 0.00052 -0.00002
Br14 -0.00105 0.00074 0.00025
Br15 -0.00059 -0.00342 -0.00068
Br16 -0.00006 -0.00107 -0.00056
Br17 -0.00194 -0.00349 0.00147
Br18 0.00058 0.00073 -0.00002
Br19 0.00041 -0.00007 0.00000
Br20 -0.00127 0.00025 0.00342
Br21 0.00043 0.00220 -0.00054
Br22 -0.00053 -0.00149 -0.00002
Br23 0.00170 -0.00027 0.00188
Br24 0.00410 -0.00316 0.00268
Br25 -0.00021 0.00051 -0.00009
Br26 -0.00033 -0.00187 -0.00207
Br27 -0.00056 0.00018 -0.00093
Br28 -0.00081 -0.00059 -0.00199
Br29 0.00062 -0.00009 0.00007
Br30 -0.00029 0.00055 -0.00047
Br31 -0.00021 0.00097 -0.00076
Br32 0.00079 -0.00157 0.00041
Pb1 -0.00116 -0.00034 -0.00265
Pb2 -0.00190 -0.00013 0.00004
Pb3 -0.00166 -0.00161 0.00138
Pb4 -0.00251 -0.00449 0.00176
Pb5 0.00232 -0.00241 -0.00134
Pb6 0.00049 0.00079 0.00265
Pb7 0.00205 0.00214 0.00256
Pb8 0.00012 0.00072 0.00139
Pb9 -0.00056 0.00006 0.00006
Pb10 -0.00029 -0.00060 -0.00145
Pb11 -0.00082 -0.00044 0.00372

K3 moved by 0.00284 0.00416 -0.01413; energy -249274.180427
O1 0.00037 -0.00101 -0.00163
O2 0.00094 0.00270 0.00203
O3 -0.00042 -0.00068 0.00176
O4 0.00104 0.00186 -0.00099
K1 -0.00073 -0.00068 -0.00165
K2 0.00117 -0.00079 -0.00128
K3 -0.00869 -0.01465 0.02276
K4 0.00069 0.00046 0.00178
K5 0.00017 -0.00012 -0.00088
K6 0.00045 -0.00104 -0.00066
K7 0.00208 0.00434 -0.00365
K8 -0.00048 0.00094 -0.00069
K9 0.00093 -0.00194 0.00105
K10 0.00047 -0.00070 0.00119
K11 0.00032 0.00145 0.00026
K12 0.00162 -0.00289 -0.00138
K13 -0.00163 0.00197 0.00123
K14 -0.00112 -0.00176 -0.00144
K15 0.00010 -0.00121 0.00019
K16 0.00043 0.00165 0.00146
Ca1 -0.00334 -0.00267 0.00196
Br1 -0.00005 0.00025 0.00108
Br2 -0.00087 0.00024 -0.00111
Br3 0.00996 -0.00213 -0.01059
Br4 -0.00033 0.00114 -0.00009
Br5 -0.00036 0.00032 0.00033
Br6 -0.00035 -0.00118 -0.00072
Br7 0.00026 0.00003 0.00098
Br8 -0.00016 0.00045 0.00073
Br9 -0.00024 0.00133 -0.00087
Br10 -0.00002 -0.00036 -0.00250
Br11 -0.00102 0.00012 -0.00134
Br12 0.00050 -0.00118 0.00013
Br13 -0.00085 0.00074 -0.00058
Br14 -0.00057 0.00043 0.00111
Br15 0.00137 0.00350 -0.00082
Br16 0.00014 -0.00060 0.00006
Br17 0.00343 0.00253 -0.00188
Br18 0.00009 0.00092 0.00056
Br19 0.00049 -0.00075 0.00178
Br20 0.00118 0.00110 -0.00219
Br21 0.00031 0.00093 0.00057
Br22 -0.00016 -0.00037 0.00129
Br23 -0.00069 0.00308 -0.00416
Br24 -0.00442 0.00574 -0.00029
Br25 -0.00004 0.00023 0.00028
Br26 0.00015 -0.00080 -0.00066
Br27 -0.00032 0.00022 0.00013
Br28 0.00166 0.00069 0.00063
Br29 0.00030 0.00031 0.00113
Br30 -0.00021 0.00063 0.00071
Br31 -0.00018 0.00134 0.00145
Br32 0.00099 -0.00120 -0.00067
Pb1 0.00088 -0.00042 0.00089
Pb2 -0.00256 0.00066 0.00085
Pb3 -0.00141 -0.00150 0.00074
Pb4 -0.00142 -0.00161 0.00366
Pb5 0.00050 -0.00083 -0.00228
Pb6 0.00070 0.00070 0.00169
Pb7 0.00178 0.00261 -0.00023
Pb8 -0.00103 -0.00074 -0.00191
Pb9 -0.00060 -0.00081 -0.00201
Pb10 -0.00002 -0.00076 -0.00295
Pb11 -0.00123 -0.00025 -0.00435

K4 moved by 0.01500 -0.00001 0.00000; energy -249274.180447
O1 -0.00018 -0.00085 -0.00138
O2 -0.00135 0.00332 0.00312
O3 -0.00171 -0.00017 0.00189
O4 0.00080 0.00280 -0.00088
K1 -0.00091 -0.00075 -0.00109
K2 0.00112 -0.00054 -0.00059
K3 0.00073 -0.00088 -0.00009
K4 -0.02538 0.00786 0.00356
K5 -0.00128 -0.00145 -0.00083
K6 -0.00006 -0.00049 -0.00138
K7 0.00035 0.00071 -0.00021
K8 -0.00140 0.00115 0.00037
K9 -0.00010 -0.00127 -0.00060
K10 0.00212 0.00036 0.00060
K11 -0.00006 -0.00044 0.00016
K12 0.00160 -0.00334 -0.00055
K13 -0.00158 0.00164 0.00165
K14 -0.00043 -0.00171 -0.00022
K15 -0.00041 -0.00062 0.00113
K16 0.00057 0.00132 -0.00033
Ca1 -0.00109 0.00027 0.00079
Br1 -0.00044 -0.00009 0.00061
Br2 -0.00057 -0.00113 -0.00104
Br3 0.00923 -0.00694 -0.00667
Br4 0.00055 0.00118 -0.00015
Br5 -0.00094 0.00028 0.00078
Br6 0.00011 -0.00075 -0.00052
Br7 0.00180 0.00047 -0.00008
Br8 -0.00009 0.00069 0.00034
Br9 -0.00052 0.00088 -0.00082
Br10 -0.00075 0.00079 -0.00245
Br11 0.00012 -0.00041 0.00112
Br12 0.00070 -0.00083 -0.00033
Br13 0.00147 0.00282 0.00171
Br14 -0.00077 0.00050 0.00066
Br15 -0.00038 0.00007 -0.00064
Br16 0.00219 -0.00345 -0.00443
Br17 0.00083 -0.00002 0.00006
Br18 0.00040 0.00081 0.00025
Br19 0.00049 -0.00040 0.00079
Br20 -0.00012 0.00074 0.00081
Br21 0.00044 0.00293 0.00005
Br22 0.00348 0.00058 0.00336
Br23 0.00070 0.00127 -0.00094
Br24 -0.00043 0.00120 0.00116
Br25 -0.00063 0.00038 0.00012
Br26 -0.00018 -0.00126 -0.00153
Br27 -0.00051 -0.00004 -0.00012
Br28 -0.00132 -0.00032 -0.00106
Br29 0.00057 -0.00010 0.00021
Br30 -0.00048 0.00032 0.00021
Br31 -0.00065 0.00123 -0.00039
Br32 0.00092 -0.00128 -0.00016
Pb1 0.00155 -0.00084 0.00127
Pb2 -0.00217 0.00008 0.00088
Pb3 -0.00005 -0.00284 0.00043
Pb4 -0.00178 -0.00337 0.00309
Pb5 0.00355 0.00132 -0.00202
Pb6 0.00070 0.00071 0.00255
Pb7 0.00238 0.00266 0.00087
Pb8 0.00479 0.00016 -0.00232
Pb9 0.00240 -0.00081 -0.00058
Pb10 -0.00046 -0.00050 -0.00196
Pb11 0.00244 -0.00362 0.00169

K4 moved by -0.01500 0.00001 0.00000; energy -249274.180446
O1 -0.00007 -0.00142 -0.00083
O2 0.00380 0.00240 -0.00157
O3 0.00144 -0.00202 0.00072
O4 0.00097 0.00159 0.00043
K1 -0.00053 -0.00080 -0.00121
K2 0.00087 -0.00046 -0.00002
K3 -0.00019 -0.00066 0.00097
K4 0.02508 -0.00564 0.00022
K5 0.00025 -0.00021 -0.00056
K6 -0.00015 -0.00062 -0.00142
K7 0.00019 0.00068 -0.00019
K8 0.00029 0.00090 -0.00075
K9 0.00133 -0.00140 -0.00044
K10 -0.00070 -0.00071 0.00118
K11 0.00082 0.00100 -0.00002
K12 0.00147 -0.00278 -0.00092
K13 -0.00148 0.00155 0.00171
K14 -0.00046 -0.00171 -0.00023
K15 0.00070 -0.00178 -0.00002
K16 0.00065 0.00069 0.00122
Ca1 -0.00114 0.00046 0.00100
Br1 0.00029 0.00029 0.00010
Br2 -0.00127 0.00189 -0.00086
Br3 -0.00721 0.00635 0.00521
Br4 0.00048 0.00152 0.00080
Br5 -0.00042 0.00116 0.00084
Br6 0.00022 -0.00069 -0.00035
Br7 -0.00022 -0.00006 0.00060
Br8 -0.00034 0.00042 0.00009
Br9 -0.00063 0.00094 -0.00076
Br10 0.00099 -0.00072 -0.00170
Br11 -0.00172 0.00070 -0.00252
Br12 0.00096 -0.00095 -0.00005
Br13 -0.00272 -0.00172 -0.00238
Br14 -0.00086 0.00067 0.00069
Br15 0.00117 0.00005 -0.00089
Br16 -0.00214 0.00185 0.00403
Br17 0.00069 -0.00090 -0.00045
Br18 0.00026 0.00084 0.00029
Br19 0.00041 -0.00042 0.00099
Br20 -0.00002 0.00070 0.00068
Br21 0.00030 0.00021 -0.00001
Br22 -0.00386 -0.00237 -0.00187
Br23 0.00042 0.00144 -0.00124
Br24 0.00007 0.00140 0.00125
Br25 0.00038 0.00037 0.00007
Br26 0.00000 -0.00141 -0.00120
Br27 -0.00037 0.00044 -0.00068
Br28 0.00218 0.00043 -0.00031
Br29 0.00034 0.00031 0.00099
Br30 -0.00002 0.00087 0.00002
Br31 0.00026 0.00109 0.00108
Br32 0.00087 -0.00149 -0.00010
Pb1 -0.00180 0.00008 -0.00306
Pb2 -0.00228 0.00044 0.00002
Pb3 -0.00301 -0.00026 0.00171
Pb4 -0.00215 -0.00273 0.00231
Pb5 -0.00071 -0.00455 -0.00157
Pb6 0.00049 0.00078 0.00178
Pb7 0.00145 0.00208 0.00146
Pb8 -0.00576 -0.00018 0.00184
Pb9 -0.00357 0.00007 -0.00137
Pb10 0.00014 -0.00086 -0.00244
Pb11 -0.00446 0.00288 -0.00232

K4 moved by -0.00646 0.01354 0.00000; energy -249274.180454
O1 -0.00005 -0.00136 -0.00091
O2 0.00208 0.00288 0.00014
O3 0.00067 -0.00060 0.00100
O4 0.00119 0.00213 -0.00010
K1 -0.00026 -0.00042 -0.00149
K2 0.00083 -0.00053 0.00014
K3 -0.00021 -0.00066 0.00109
K4 0.01687 -0.01948 -0.00738
K5 -0.00043 0.00134 -0.00024
K6 -0.00008 -0.00052 -0.00137
K7 0.00020 0.00068 -0.00023
K8 -0.00006 0.00008 -0.00068
K9 0.00099 -0.00147 0.00052
K10 0.00048 -0.00077 0.00103
K11 0.00001 0.00207 -0.00099
K12 0.00117 -0.00244 -0.00112
K13 -0.00147 0.00153 0.00162
K14 -0.00043 -0.00165 -0.00020
K15 0.00099 -0.00019 0.00155
K16 0.00099 0.00072 0.00011
Ca1 -0.00122 0.00050 0.00103
Br1 0.00022 -0.00005 0.00004
Br2 -0.00236 -0.00077 -0.00087
Br3 -0.00818 0.00751 0.00616
Br4 0.00047 0.00159 0.00052
Br5 -0.00091 0.00024 0.00086
Br6 0.00017 -0.00069 -0.00032
Br7 0.00128 0.00058 0.00055
Br8 -0.00029 0.00034 -0.00007
Br9 -0.00063 0.00093 -0.00084
Br10 0.00125 -0.00050 -0.00154
Br11 -0.00116 0.00201 -0.00380
Br12 0.00097 -0.00093 -0.00004
Br13 -0.00012 0.00265 0.00111
Br14 -0.00088 0.00055 0.00074
Br15 0.00081 0.00024 -0.00078
Br16 -0.00221 0.00316 0.00568
Br17 0.00084 -0.00105 -0.00049
Br18 0.00028 0.00088 0.00026
Br19 0.00042 -0.00051 0.00117
Br20 -0.00002 0.00068 0.00065
Br21 0.00080 -0.00006 -0.00017
Br22 -0.00135 -0.00038 0.00039
Br23 0.00044 0.00158 -0.00118
Br24 -0.00015 0.00094 0.00127
Br25 0.00018 -0.00025 0.00008
Br26 -0.00004 -0.00130 -0.00129
Br27 -0.00046 0.00059 -0.00042
Br28 0.00187 0.00054 -0.00053
Br29 0.00036 0.00020 0.00065
Br30 -0.00021 0.00052 0.00008
Br31 0.00024 0.00146 0.00111
Br32 0.00096 -0.00149 0.00001
Pb1 -0.00153 -0.00160 -0.00142
Pb2 -0.00251 0.00041 -0.00001
Pb3 -0.00399 -0.00006 0.00161
Pb4 -0.00207 -0.00274 0.00223
Pb5 0.00294 0.00184 -0.00203
Pb6 0.00050 0.00075 0.00177
Pb7 0.00152 0.00235 0.00116
Pb8 -0.00252 -0.00163 -0.00028
Pb9 -0.00162 -0.00049 -0.00083
Pb10 0.00009 -0.00073 -0.00211
Pb11 -0.00573 0.00085 -0.00261

K4 moved by 0.00646 -0.01354 0.00000; energy -249274.180428
O1 -0.00021 -0.00091 -0.00131
O2 0.00034 0.00284 0.00145
O3 -0.00094 -0.00157 0.00161
O4 0.00059 0.00226 -0.00035
K1 -0.00118 -0.00113 -0.00080
K2 0.00115 -0.00047 -0.00076
K3 0.00075 -0.00087 -0.00020
K4 -0.01702 0.02174 0.01130
K5 -0.00060 -0.00304 -0.00116
K6 -0.00012 -0.00059 -0.00142
K7 0.00034 0.00071 -0.00018
K8 -0.00104 0.00198 0.00030
K9 0.00023 -0.00120 -0.00157
K10 0.00093 0.00041 0.00076
K11 0.00076 -0.00148 0.00110
K12 0.00189 -0.00368 -0.00034
K13 -0.00160 0.00166 0.00174
K14 -0.00045 -0.00176 -0.00025
K15 -0.00069 -0.00220 -0.00044
K16 0.00023 0.00128 0.00079
Ca1 -0.00102 0.00022 0.00075
Br1 -0.00037 0.00025 0.00067
Br2 0.00051 0.00156 -0.00103
Br3 0.01040 -0.00813 -0.00772
Br4 0.00055 0.00111 0.00013
Br5 -0.00044 0.00121 0.00077
Br6 0.00016 -0.00075 -0.00055
Br7 0.00031 -0.00028 0.00004
Br8 -0.00013 0.00077 0.00049
Br9 -0.00052 0.00088 -0.00074
Br10 -0.00100 0.00058 -0.00260
Br11 -0.00047 -0.00173 0.00234
Br12 0.00069 -0.00085 -0.00035
Br13 -0.00112 -0.00145 -0.00174
Br14 -0.00074 0.00063 0.00062
Br15 -0.00002 -0.00013 -0.00075
Br16 0.00216 -0.00472 -0.00593
Br17 0.00067 0.00013 0.00011
Br18 0.00039 0.00077 0.00028
Br19 0.00049 -0.00031 0.00061
Br20 -0.00012 0.00076 0.00084
Br21 -0.00006 0.00318 0.00020
Br22 0.00065 -0.00148 0.00086
Br23 0.00069 0.00113 -0.00100
Br24 -0.00022 0.00165 0.00114
Br25 -0.00042 0.00100 0.00011
Br26 -0.00014 -0.00137 -0.00144
Br27 -0.00041 -0.00019 -0.00038
Br28 -0.00103 -0.00044 -0.00084
Br29 0.00055 0.00002 0.00055
Br30 -0.00029 0.00066 0.00016
Br31 -0.00063 0.00085 -0.00042
Br32 0.00082 -0.00127 -0.00026
Pb1 0.00128 0.00083 -0.00034
Pb2 -0.00194 0.00011 0.00091
Pb3 0.00091 -0.00305 0.00054
Pb4 -0.00185 -0.00336 0.00317
Pb5 -0.00010 -0.00507 -0.00157
Pb6 0.00070 0.00074 0.00257
Pb7 0.00231 0.00240 0.00117
Pb8 0.00162 0.00160 -0.00025
Pb9 0.00044 -0.00026 -0.00112
Pb10 -0.00040 -0.00063 -0.00229
Pb11 0.00374 -0.00155 0.00198

K4 moved by -0.00284 -0.00416 0.01413; energy -249274.180470
O1 -0.00056 -0.00068 -0.00188
O2 0.00216 0.00327 -0.00052
O3 0.00060 -0.00176 0.00157
O4 0.00014 0.00293 -0.00109
K1 -0.00108 -0.00113 -0.00079
K2 0.00086 -0.00041 0.00036
K3 0.00004 -0.00060 0.00056
K4 0.00471 -0.00404 -0.02516
K5 -0.00043 -0.00090 -0.00176
K6 -0.00016 -0.00054 -0.00114
K7 0.00027 0.00069 0.00018
K8 0.00020 0.00108 0.00245
K9 0.00062 -0.00013 0.00046
K10 0.00019 -0.00007 -0.00001
K11 0.00088 -0.00119 0.00008
K12 0.00187 -0.00322 -0.00034
K13 -0.00158 0.00153 0.00227
K14 -0.00046 -0.00167 0.00023
K15 0.00066 -0.00039 0.00014
K16 -0.00036 0.00030 0.00150
Ca1 -0.00097 0.00020 0.00154
Br1 -0.00003 -0.00001 0.00027
Br2 -0.00054 0.00137 0.00037
Br3 -0.00271 0.00295 0.00396
Br4 0.00041 0.00096 -0.00040
Br5 -0.00059 0.00093 0.00096
Br6 0.00027 -0.00063 -0.00085
Br7 -0.00075 0.00037 0.00155
Br8 -0.00056 0.00048 -0.00038
Br9 -0.00071 0.00089 -0.00118
Br10 -0.00045 0.00055 -0.00085
Br11 -0.00102 -0.00287 0.00876
Br12 0.00050 -0.00098 -0.00085
Br13 -0.00054 0.00056 0.00064
Br14 -0.00080 0.00062 0.00029
Br15 0.00008 0.00028 -0.00083
Br16 -0.00203 0.00268 0.00719
Br17 0.00074 -0.00052 -0.00036
Br18 0.00030 0.00078 -0.00021
Br19 0.00043 -0.00033 0.00029
Br20 -0.00004 0.00070 0.00040
Br21 0.00000 0.00182 0.00075
Br22 0.00046 -0.00025 0.00229
Br23 0.00089 0.00120 -0.00180
Br24 -0.00004 0.00150 0.00136
Br25 0.00098 0.00013 0.00081
Br26 0.00008 -0.00132 -0.00201
Br27 0.00003 0.00046 -0.00095
Br28 0.00075 0.00020 0.00084
Br29 0.00059 -0.00012 0.00008
Br30 -0.00016 0.00093 0.00046
Br31 -0.00044 0.00124 0.00016
Br32 0.00081 -0.00109 -0.00065
Pb1 0.00360 0.00013 -0.00060
Pb2 -0.00145 -0.00010 0.00231
Pb3 -0.00342 -0.00040 -0.00065
Pb4 -0.00168 -0.00361 0.00296
Pb5 0.00069 -0.00284 -0.00266
Pb6 0.00064 0.00063 0.00327
Pb7 0.00168 0.00171 0.00187
Pb8 -0.00403 -0.00060 -0.00028
Pb9 -0.00046 -0.00019 -0.00022
Pb10 -0.00003 -0.00056 -0.00110
Pb11 0.00095 -0.00094 -0.00365

K4 moved by 0.00284 0.00416 -0.01413; energy -249274.180423
O1 0.00031 -0.00159 -0.00034
O2 0.00028 0.00245 0.00210
O3 -0.00087 -0.00042 0.00105
O4 0.00164 0.00146 0.00064
K1 -0.00036 -0.00042 -0.00150
K2 0.00112 -0.00059 -0.00097
K3 0.00050 -0.00094 0.00033
K4 -0.00425 0.00559 0.02930
K5 -0.00061 -0.00076 0.00036
K6 -0.00004 -0.00057 -0.00166
K7 0.00027 0.00071 -0.00058
K8 -0.00128 0.00097 -0.00278
K9 0.00061 -0.00255 -0.00152
K10 0.00123 -0.00028 0.00180
K11 -0.00012 0.00177 0.00006
K12 0.00119 -0.00290 -0.00113
K13 -0.00148 0.00166 0.00109
K14 -0.00043 -0.00175 -0.00068
K15 -0.00036 -0.00201 0.00096
K16 0.00160 0.00172 -0.00062
Ca1 -0.00127 0.00053 0.00024
Br1 -0.00012 0.00021 0.00044
Br2 -0.00130 -0.00060 -0.00228
Br3 0.00447 -0.00327 -0.00517
Br4 0.00062 0.00173 0.00105
Br5 -0.00077 0.00051 0.00067
Br6 0.00007 -0.00081 -0.00002
Br7 0.00234 -0.00006 -0.00094
Br8 0.00014 0.00063 0.00080
Br9 -0.00044 0.00092 -0.00040
Br10 0.00068 -0.00047 -0.00331
Br11 -0.00075 0.00334 -0.01081
Br12 0.00116 -0.00080 0.00046
Br13 -0.00062 0.00073 -0.00122
Br14 -0.00082 0.00055 0.00107
Br15 0.00072 -0.00017 -0.00070
Br16 0.00195 -0.00414 -0.00746
Br17 0.00078 -0.00041 -0.00003
Br18 0.00037 0.00087 0.00075
Br19 0.00048 -0.00049 0.00149
Br20 -0.00009 0.00074 0.00109
Br21 0.00074 0.00131 -0.00071
Br22 -0.00112 -0.00160 -0.00102
Br23 0.00024 0.00150 -0.00038
Br24 -0.00033 0.00109 0.00105
Br25 -0.00123 0.00061 -0.00061
Br26 -0.00026 -0.00135 -0.00072
Br27 -0.00090 -0.00006 0.00015
Br28 0.00011 -0.00010 -0.00221
Br29 0.00033 0.00033 0.00112
Br30 -0.00034 0.00026 -0.00022
Br31 0.00005 0.00107 0.00054
Br32 0.00098 -0.00168 0.00039
Pb1 -0.00388 -0.00090 -0.00116
Pb2 -0.00300 0.00062 -0.00142
Pb3 0.00035 -0.00271 0.00278
Pb4 -0.00225 -0.00249 0.00245
Pb5 0.00215 -0.00039 -0.00093
Pb6 0.00056 0.00085 0.00106
Pb7 0.00214 0.00304 0.00045
Pb8 0.00309 0.00059 -0.00025
Pb9 -0.00072 -0.00056 -0.00173
Pb10 -0.00028 -0.00080 -0.00330
Pb11 -0.00299 0.00026 0.00298

K5 moved by 0.01500 -0.00001 0.00000; energy -249274.180453
O1 0.00012 -0.00059 -0.00121
O2 0.00085 0.00280 0.00090
O3 0.00053 -0.00032 0.00133
O4 0.00101 0.00253 -0.00066
K1 -0.00080 -0.00109 -0.00179
K2 0.00097 -0.00053 -0.00030
K3 0.00097 -0.00047 -0.00006
K4 -0.00063 0.00066 0.00178
K5 -0.02381 -0.00271 0.00156
K6 0.00017 -0.00065 -0.00080
K7 0.00033 0.00076 -0.00017
K8 -0.00058 0.00105 -0.00011
K9 -0.00053 -0.00168 0.00010
K10 0.00071 0.00095 0.00092
K11 0.00225 -0.00111 -0.00087
K12 0.00126 -0.00302 -0.00011
K13 -0.00152 0.00161 0.00169
K14 -0.00045 -0.00169 -0.00029
K15 0.00086 -0.00133 0.00058
K16 0.00090 0.00155 0.00061
Ca1 -0.00082 0.00001 -0.00022
Br1 0.00024 -0.00003 0.00028
Br2 -0.00194 -0.00052 -0.00081
Br3 0.00323 0.00288 -0.00171
Br4 0.00047 0.00155 0.00016
Br5 -0.00006 0.00100 0.00133
Br6 0.00054 -0.00083 -0.00062
Br7 0.00217 0.00017 -0.00006
Br8 -0.00034 0.00064 0.00001
Br9 -0.00027 0.00084 -0.00061
Br10 0.00102 0.00062 -0.00201
Br11 -0.00063 0.00047 -0.00081
Br12 0.00079 -0.00085 -0.00025
Br13 0.00374 -0.00336 0.00060
Br14 -0.00083 0.00056 0.00072
Br15 0.00025 -0.00011 -0.00081
Br16 0.00031 -0.00078 -0.00021
Br17 0.00236 -0.00007 -0.00134
Br18 0.00035 0.00083 0.00019
Br19 0.00052 -0.00042 0.00083
Br20 -0.00025 0.00066 0.00084
Br21 0.00306 0.00049 0.00000
Br22 -0.00023 -0.00199 0.00030
Br23 0.00062 0.00119 -0.00101
Br24 -0.00166 0.00154 0.00042
Br25 0.00456 0.00239 -0.00263
Br26 -0.00006 -0.00124 -0.00124
Br27 -0.00040 0.00025 -0.00040
Br28 -0.00047 -0.00003 -0.00046
Br29 0.00042 0.00005 0.00063
Br30 -0.00094 0.00078 0.00067
Br31 -0.00026 0.00098 -0.00008
Br32 0.00059 -0.00127 -0.00011
Pb1 0.00048 -0.00193 -0.00038
Pb2 -0.00224 0.00001 0.00060
Pb3 -0.00513 -0.00268 0.00190
Pb4 -0.00356 -0.00334 0.00296
Pb5 0.00861 -0.00085 -0.00215
Pb6 0.00047 0.00064 0.00233
Pb7 0.00217 0.00219 0.00103
Pb8 0.00027 -0.00045 -0.00056
Pb9 -0.00046 0.00016 -0.00100
Pb10 -0.00011 -0.00065 -0.00206
Pb11 0.00078 0.00375 0.00262

K5 moved by -0.01500 0.00001 0.00000; energy -249274.180467
O1 -0.00038 -0.00168 -0.00100
O2 0.00158 0.00292 0.00068
O3 -0.00081 -0.00186 0.00129
O4 0.00077 0.00186 0.00021
K1 -0.00064 -0.00045 -0.00050
K2 0.00101 -0.00048 -0.00031
K3 -0.00043 -0.00106 0.00094
K4 0.00090 0.00120 0.00205
K5 0.02300 0.00090 -0.00299
K6 -0.00038 -0.00045 -0.00200
K7 0.00022 0.00063 -0.00023
K8 -0.00052 0.00099 -0.00026
K9 0.00176 -0.00100 -0.00114
K10 0.00070 -0.00131 0.00086
K11 -0.00147 0.00166 0.00099
K12 0.00180 -0.00309 -0.00135
K13 -0.00155 0.00158 0.00167
K14 -0.00044 -0.00173 -0.00016
K15 -0.00056 -0.00106 0.00052
K16 0.00033 0.00046 0.00029
Ca1 -0.00142 0.00072 0.00200
Br1 -0.00039 0.00023 0.00044
Br2 0.00008 0.00126 -0.00108
Br3 -0.00148 -0.00303 0.00046
Br4 0.00056 0.00114 0.00048
Br5 -0.00140 0.00039 0.00022
Br6 -0.00020 -0.00061 -0.00025
Br7 -0.00059 0.00022 0.00056
Br8 -0.00009 0.00047 0.00041
Br9 -0.00087 0.00097 -0.00097
Br10 -0.00078 -0.00056 -0.00215
Br11 -0.00098 -0.00017 -0.00060
Br12 0.00087 -0.00093 -0.00013
Br13 -0.00516 0.00488 -0.00126
Br14 -0.00079 0.00062 0.00064
Br15 0.00054 0.00022 -0.00072
Br16 -0.00023 -0.00089 -0.00030
Br17 -0.00081 -0.00086 0.00088
Br18 0.00032 0.00081 0.00035
Br19 0.00038 -0.00040 0.00094
Br20 0.00011 0.00078 0.00065
Br21 -0.00207 0.00258 0.00016
Br22 -0.00045 0.00013 0.00097
Br23 0.00051 0.00151 -0.00118
Br24 0.00130 0.00105 0.00201
Br25 -0.00495 -0.00179 0.00299
Br26 -0.00012 -0.00142 -0.00150
Br27 -0.00048 0.00015 -0.00040
Br28 0.00133 0.00013 -0.00091
Br29 0.00050 0.00017 0.00058
Br30 0.00044 0.00040 -0.00044
Br31 -0.00013 0.00133 0.00078
Br32 0.00120 -0.00150 -0.00014
Pb1 -0.00074 0.00118 -0.00137
Pb2 -0.00222 0.00052 0.00029
Pb3 0.00205 -0.00041 0.00021
Pb4 -0.00036 -0.00277 0.00245
Pb5 -0.00586 -0.00240 -0.00145
Pb6 0.00073 0.00085 0.00200
Pb7 0.00166 0.00257 0.00130
Pb8 -0.00119 0.00043 0.00004
Pb9 -0.00070 -0.00091 -0.00095
Pb10 -0.00020 -0.00071 -0.00234
Pb11 -0.00282 -0.00441 -0.00325

K5 moved by -0.00646 0.01354 0.00000; energy -249274.180459
O1 0.00005 -0.00133 -0.00160
O2 0.00147 0.00250 0.00063
O3 -0.00130 -0.00373 0.00192
O4 0.00113 0.00131 -0.00009
K1 -0.00095 -0.00123 -0.00089
K2 0.00094 -0.00039 -0.00039
K3 0.00042 -0.00106 0.00001
K4 -0.00009 0.00299 0.00237
K5 0.00802 -0.02168 0.00197
K6 -0.00013 -0.00064 -0.00153
K7 0.00031 0.00072 -0.00020
K8 -0.00063 0.00146 0.00008
K9 0.00079 -0.00073 -0.00268
K10 0.00160 0.00053 0.00084
K11 -0.00155 0.00090 0.00086
K12 0.00179 -0.00365 -0.00084
K13 -0.00153 0.00164 0.00173
K14 -0.00040 -0.00179 -0.00033
K15 -0.00005 -0.00107 0.00053
K16 0.00063 0.00113 0.00030
Ca1 -0.00129 0.00050 0.00141
Br1 -0.00053 0.00014 0.00138
Br2 -0.00052 0.00096 -0.00095
Br3 0.00198 0.00440 -0.00237
Br4 0.00076 0.00100 0.00014
Br5 -0.00110 0.00184 0.00110
Br6 -0.00018 -0.00078 -0.00065
Br7 -0.00027 0.00241 0.00231
Br8 -0.00016 0.00057 0.00030
Br9 -0.00073 0.00100 -0.00086
Br10 -0.00012 -0.00099 -0.00244
Br11 -0.00037 -0.00055 -0.00058
Br12 0.00082 -0.00092 -0.00025
Br13 -0.00522 0.00745 -0.00157
Br14 -0.00078 0.00065 0.00065
Br15 0.00022 -0.00032 -0.00080
Br16 0.00091 -0.00177 -0.00004
Br17 -0.00006 0.00021 0.00041
Br18 0.00033 0.00079 0.00024
Br19 0.00044 -0.00027 0.00075
Br20 0.00001 0.00080 0.00076
Br21 -0.00125 0.00384 0.00016
Br22 -0.00083 -0.00099 0.00039
Br23 0.00045 0.00128 -0.00090
Br24 0.00022 0.00149 0.00147
Br25 0.00027 0.00212 -0.00087
Br26 -0.00009 -0.00142 -0.00149
Br27 -0.00035 0.00011 -0.00052
Br28 0.00001 -0.00033 -0.00082
Br29 0.00041 0.00008 0.00061
Br30 -0.00006 0.00074 0.00002
Br31 -0.00046 0.00096 -0.00013
Br32 0.00102 -0.00145 -0.00013
Pb1 -0.00108 0.00259 -0.00064
Pb2 -0.00243 0.00048 0.00051
Pb3 -0.00061 0.00302 -0.00367
Pb4 -0.00156 -0.00229 0.00458
Pb5 -0.00152 -0.00525 -0.00167
Pb6 0.00072 0.00078 0.00256
Pb7 0.00201 0.00233 0.00126
Pb8 -0.00127 0.00153 0.00035
Pb9 0.00012 0.00023 -0.00139
Pb10 -0.00020 -0.00073 -0.00228
Pb11 0.00180 -0.00213 0.00097

K5 moved by 0.00646 -0.01354 0.00000; energy -249274.180477
O1 -0.00030 -0.00094 -0.00062
O2 0.00097 0.00322 0.00095
O3 0.00104 0.00157 0.00070
O4 0.00065 0.00307 -0.00035
K1 -0.00049 -0.00032 -0.00141
K2 0.00105 -0.00062 -0.00022
K3 0.00012 -0.00048 0.00088
K4 0.00037 -0.00109 0.00147
K5 -0.00887 0.01964 -0.00336
K6 -0.00007 -0.00047 -0.00127
K7 0.00023 0.00067 -0.00020
K8 -0.00046 0.00059 -0.00045
K9 0.00045 -0.00195 0.00162
K10 -0.00019 -0.00089 0.00095
K11 0.00233 -0.00032 -0.00073
K12 0.00128 -0.00247 -0.00062
K13 -0.00153 0.00155 0.00163
K14 -0.00049 -0.00162 -0.00012
K15 0.00035 -0.00133 0.00057
K16 0.00060 0.00087 0.00059
Ca1 -0.00095 0.00023 0.00038
Br1 0.00039 0.00006 -0.00067
Br2 -0.00134 -0.00021 -0.00095
Br3 -0.00017 -0.00453 0.00111
Br4 0.00027 0.00169 0.00051
Br5 -0.00026 -0.00038 0.00054
Br6 0.00051 -0.00066 -0.00022
Br7 0.00185 -0.00196 -0.00170
Br8 -0.00026 0.00054 0.00012
Br9 -0.00042 0.00081 -0.00072
Br10 0.00040 0.00093 -0.00174
Br11 -0.00125 0.00085 -0.00082
Br12 0.00084 -0.00086 -0.00013
Br13 0.00361 -0.00581 0.00087
Br14 -0.00085 0.00052 0.00071
Br15 0.00057 0.00043 -0.00073
Br16 -0.00084 0.00010 -0.00047
Br17 0.00158 -0.00113 -0.00081
Br18 0.00033 0.00086 0.00031
Br19 0.00046 -0.00055 0.00102
Br20 -0.00015 0.00064 0.00073
Br21 0.00208 -0.00073 -0.00008
Br22 0.00015 -0.00087 0.00088
Br23 0.00067 0.00143 -0.00128
Br24 -0.00059 0.00111 0.00095
Br25 -0.00051 -0.00136 0.00105
Br26 -0.00009 -0.00125 -0.00125
Br27 -0.00052 0.00029 -0.00028
Br28 0.00085 0.00044 -0.00054
Br29 0.00050 0.00013 0.00059
Br30 -0.00044 0.00044 0.00021
Br31 0.00007 0.00136 0.00083
Br32 0.00077 -0.00132 -0.00012
Pb1 0.00082 -0.00336 -0.00112
Pb2 -0.00203 0.00005 0.00037
Pb3 -0.00248 -0.00618 0.00587
Pb4 -0.00238 -0.00380 0.00081
Pb5 0.00435 0.00197 -0.00192
Pb6 0.00047 0.00071 0.00178
Pb7 0.00181 0.00242 0.00107
Pb8 0.00035 -0.00156 -0.00087
Pb9 -0.00129 -0.00098 -0.00056
Pb10 -0.00011 -0.00063 -0.00212
Pb11 -0.00385 0.00142 -0.00163

K5 moved by -0.00284 -0.00416 0.01413; energy -249274.180444
O1 -0.00047 -0.00175 -0.00229
O2 0.00103 0.00333 0.00053
O3 0.00088 0.00141 0.00114
O4 0.00153 0.00137 -0.00009
K1 -0.00124 -0.00062 0.00003
K2 0.00104 -0.00054 0.00013
K3 -0.00051 -0.00141 0.00063
K4 0.00033 0.00081 0.00086
K5 0.00658 0.00994 -0.02249
K6 -0.00002 -0.00061 -0.00116
K7 0.00025 0.00066 0.00007
K8 -0.00045 0.00136 0.00041
K9 0.00147 -0.00342 0.00155
K10 0.00044 -0.00087 -0.00001
K11 -0.00055 0.00110 -0.00070
K12 0.00211 -0.00310 0.00011
K13 -0.00155 0.00163 0.00212
K14 -0.00052 -0.00179 0.00033
K15 -0.00003 -0.00125 0.00065
K16 0.00066 0.00101 0.00037
Ca1 -0.00156 0.00086 0.00339
Br1 0.00003 0.00032 -0.00050
Br2 -0.00086 0.00027 -0.00027
Br3 -0.00040 -0.00364 0.00267
Br4 0.00034 0.00140 0.00014
Br5 -0.00103 0.00074 0.00267
Br6 -0.00008 -0.00075 -0.00095
Br7 -0.00057 0.00132 0.00438
Br8 -0.00051 0.00063 -0.00029
Br9 -0.00099 0.00097 -0.00166
Br10 -0.00016 -0.00001 -0.00033
Br11 -0.00100 0.00033 -0.00051
Br12 0.00076 -0.00108 -0.00060
Br13 -0.00008 -0.00097 0.00124
Br14 -0.00073 0.00066 0.00033
Br15 0.00046 -0.00004 -0.00054
Br16 -0.00088 -0.00008 -0.00047
Br17 -0.00107 -0.00143 0.00268
Br18 0.00030 0.00087 -0.00009
Br19 0.00042 -0.00045 0.00026
Br20 0.00019 0.00089 0.00024
Br21 0.00085 0.00094 0.00150
Br22 -0.00035 -0.00091 0.00096
Br23 0.00067 0.00166 -0.00150
Br24 0.00051 0.00124 0.00216
Br25 -0.00496 -0.00318 0.00537
Br26 0.00007 -0.00141 -0.00219
Br27 -0.00022 0.00013 -0.00071
Br28 0.00024 0.00006 0.00028
Br29 0.00065 0.00004 0.00006
Br30 0.00002 0.00043 0.00010
Br31 -0.00046 0.00113 0.00011
Br32 0.00122 -0.00166 -0.00039
Pb1 0.00006 -0.00050 -0.00157
Pb2 -0.00227 0.00065 0.00104
Pb3 -0.00010 -0.00747 0.00276
Pb4 -0.00156 -0.00038 0.00377
Pb5 0.00031 -0.00066 -0.00541
Pb6 0.00069 0.00098 0.00339
Pb7 0.00176 0.00235 0.00190
Pb8 -0.00031 -0.00091 -0.00082
Pb9 -0.00102 -0.00116 -0.00003
Pb10 0.00002 -0.00082 -0.00120
Pb11 0.00057 0.00138 -0.00356

K5 moved by 0.00284 0.00416 -0.01413; energy -249274.180455
O1 0.00022 -0.00052 0.00008
O2 0.00139 0.00239 0.00105
O3 -0.00114 -0.00356 0.00148
O4 0.00025 0.00303 -0.00037
K1 -0.00021 -0.00092 -0.00232
K2 0.00095 -0.00046 -0.00074
K3 0.00105 -0.00012 0.00025
K4 -0.00005 0.00105 0.00297
K5 -0.00759 -0.01153 0.02102
K6 -0.00019 -0.00050 -0.00163
K7 0.00029 0.00073 -0.00047
K8 -0.00065 0.00069 -0.00078
K9 -0.00025 0.00078 -0.00262
K10 0.00097 0.00051 0.00179
K11 0.00131 -0.00053 0.00084
K12 0.00096 -0.00301 -0.00156
K13 -0.00152 0.00157 0.00124
K14 -0.00037 -0.00162 -0.00078
K15 0.00033 -0.00115 0.00045
K16 0.00056 0.00099 0.00053
Ca1 -0.00067 -0.00013 -0.00162
Br1 -0.00018 -0.00012 0.00122
Br2 -0.00100 0.00047 -0.00163
Br3 0.00216 0.00349 -0.00390
Br4 0.00069 0.00129 0.00050
Br5 -0.00034 0.00070 -0.00105
Br6 0.00042 -0.00069 0.00008
Br7 0.00214 -0.00079 -0.00369
Br8 0.00008 0.00048 0.00072
Br9 -0.00015 0.00085 0.00008
Br10 0.00040 0.00009 -0.00382
Br11 -0.00062 -0.00003 -0.00090
Br12 0.00091 -0.00070 0.00021
Br13 -0.00109 0.00221 -0.00182
Br14 -0.00089 0.00052 0.00103
Br15 0.00033 0.00015 -0.00099
Br16 0.00095 -0.00159 -0.00004
Br17 0.00277 0.00049 -0.00338
Br18 0.00036 0.00078 0.00063
Br19 0.00048 -0.00037 0.00151
Br20 -0.00033 0.00055 0.00125
Br21 -0.00009 0.00218 -0.00145
Br22 -0.00034 -0.00094 0.00032
Br23 0.00045 0.00104 -0.00068
Br24 -0.00089 0.00136 0.00025
Br25 0.00441 0.00370 -0.00494
Br26 -0.00025 -0.00126 -0.00054
Br27 -0.00065 0.00027 -0.00009
Br28 0.00061 0.00004 -0.00165
Br29 0.00027 0.00017 0.00114
Br30 -0.00052 0.00076 0.00013
Br31 0.00007 0.00119 0.00059
Br32 0.00057 -0.00111 0.00014
Pb1 -0.00032 -0.00026 -0.00017
Pb2 -0.00219 -0.00013 -0.00015
Pb3 -0.00295 0.00428 -0.00061
Pb4 -0.00237 -0.00575 0.00164
Pb5 0.00254 -0.00256 0.00181
Pb6 0.00051 0.00050 0.00094
Pb7 0.00206 0.00240 0.00043
Pb8 -0.00060 0.00088 0.00029
Pb9 -0.00015 0.00041 -0.00192
Pb10 -0.00033 -0.00053 -0.00320
Pb11 -0.00261 -0.00209 0.00289

K6 moved by 0.01500 -0.00001 0.00000; energy -249274.180537
O1 -0.00188 -0.00121 -0.00126
O2 0.00119 0.00288 0.00083
O3 -0.00015 -0.00111 0.00134
O4 -0.00002 0.00262 0.00038
K1 -0.00069 -0.00076 -0.00117
K2 0.00071 -0.00037 0.00055
K3 0.00111 -0.00159 -0.00021
K4 0.00018 0.00098 0.00187
K5 -0.00024 -0.00074 -0.00052
K6 -0.01295 -0.00278 0.00730
K7 0.00015 -0.00042 -0.00030
K8 -0.00054 0.00094 -0.00034
K9 0.00175 -0.00014 0.00008
K10 0.00068 -0.00038 0.00105
K11 0.00092 0.00060 -0.00059
K12 0.00150 -0.00306 -0.00073
K13 -0.00224 0.00222 0.00232
K14 0.00032 -0.00170 -0.00006
K15 0.00014 -0.00118 0.00042
K16 -0.00045 0.00145 0.00017
Ca1 0.00305 0.00061 0.00145
Br1 -0.00009 0.00012 0.00018
Br2 -0.00062 0.00028 -0.00081
Br3 0.00077 -0.00012 -0.00050
Br4 0.00179 0.00357 0.00016
Br5 0.00141 0.00000 0.00068
Br6 0.00088 -0.00249 -0.00080
Br7 0.00073 0.00021 0.00029
Br8 0.00023 0.00044 0.00060
Br9 -0.00286 0.00100 0.00020
Br10 -0.00007 -0.00003 -0.00234
Br11 -0.00111 -0.00030 -0.00055
Br12 0.00025 -0.00061 -0.00059
Br13 -0.00037 0.00061 -0.00069
Br14 -0.00110 0.00017 0.00070
Br15 0.00042 0.00051 -0.00084
Br16 0.00010 -0.00083 -0.00022
Br17 -0.00024 -0.00052 0.00001
Br18 0.00124 0.00050 -0.00144
Br19 0.00050 -0.00018 0.00090
Br20 -0.00140 0.00121 0.00000
Br21 0.00029 0.00159 0.00016
Br22 -0.00036 -0.00090 0.00069
Br23 0.00031 0.00145 -0.00104
Br24 0.00577 -0.00058 -0.00453
Br25 0.00019 0.00016 0.00008
Br26 -0.00091 -0.00159 -0.00161
Br27 -0.00039 0.00019 -0.00044
Br28 0.00048 0.00021 -0.00046
Br29 0.00030 0.00017 0.00096
Br30 -0.00025 0.00056 0.00008
Br31 -0.00026 0.00123 0.00052
Br32 0.00248 -0.00002 -0.00049
Pb1 -0.00010 -0.00004 -0.00025
Pb2 0.00016 0.00151 0.00056
Pb3 -0.00160 -0.00147 0.00124
Pb4 0.00040 -0.00426 0.00300
Pb5 -0.00166 -0.00057 -0.00230
Pb6 0.00246 -0.00030 0.00102
Pb7 0.00193 0.00252 0.00119
Pb8 -0.00060 -0.00004 -0.00034
Pb9 -0.00044 -0.00042 -0.00100
Pb10 -0.00028 0.00063 -0.00406
Pb11 -0.00091 -0.00042 -0.00054

K6 moved by -0.01500 0.00001 0.00000; energy -249274.180539
O1 0.00163 -0.00104 -0.00095
O2 0.00124 0.00284 0.00075
O3 -0.00012 -0.00107 0.00128
O4 0.00180 0.00178 -0.00083
K1 -0.00076 -0.00079 -0.00113
K2 0.00129 -0.00063 -0.00116
K3 -0.00057 0.00006 0.00111
K4 0.00009 0.00089 0.00196
K5 -0.00079 -0.00094 -0.00087
K6 0.01306 0.00187 -0.01039
K7 0.00040 0.00182 -0.00010
K8 -0.00055 0.00111 -0.00003
K9 -0.00051 -0.00251 -0.00112
K10 0.00073 0.00002 0.00073
K11 -0.00016 -0.00003 0.00072
K12 0.00157 -0.00305 -0.00073
K13 -0.00082 0.00098 0.00103
K14 -0.00121 -0.00170 -0.00040
K15 0.00015 -0.00122 0.00068
K16 0.00169 0.00056 0.00072
Ca1 -0.00531 0.00010 0.00033
Br1 -0.00006 0.00008 0.00054
Br2 -0.00125 0.00046 -0.00108
Br3 0.00094 -0.00014 -0.00073
Br4 -0.00078 -0.00086 0.00049
Br5 -0.00273 0.00143 0.00102
Br6 -0.00051 0.00097 -0.00009
Br7 0.00084 0.00020 0.00024
Br8 -0.00065 0.00067 -0.00017
Br9 0.00171 0.00082 -0.00177
Br10 0.00031 0.00011 -0.00182
Br11 -0.00050 0.00060 -0.00086
Br12 0.00141 -0.00116 0.00021
Br13 -0.00081 0.00065 0.00009
Br14 -0.00052 0.00101 0.00065
Br15 0.00037 -0.00040 -0.00070
Br16 -0.00002 -0.00084 -0.00029
Br17 0.00176 -0.00039 -0.00040
Br18 -0.00059 0.00116 0.00200
Br19 0.00041 -0.00064 0.00088
Br20 0.00119 0.00025 0.00147
Br21 0.00045 0.00153 -0.00012
Br22 -0.00032 -0.00096 0.00058
Br23 0.00082 0.00125 -0.00114
Br24 -0.00621 0.00321 0.00717
Br25 -0.00043 0.00059 0.00012
Br26 0.00073 -0.00107 -0.00112
Br27 -0.00049 0.00021 -0.00036
Br28 0.00038 -0.00011 -0.00090
Br29 0.00062 0.00004 0.00024
Br30 -0.00024 0.00062 0.00015
Br31 -0.00013 0.00108 0.00018
Br32 -0.00089 -0.00291 0.00024
Pb1 -0.00016 -0.00074 -0.00153
Pb2 -0.00461 -0.00100 0.00033
Pb3 -0.00147 -0.00164 0.00088
Pb4 -0.00432 -0.00186 0.00241
Pb5 0.00449 -0.00267 -0.00130
Pb6 -0.00127 0.00176 0.00330
Pb7 0.00190 0.00223 0.00113
Pb8 -0.00032 0.00002 -0.00018
Pb9 -0.00072 -0.00033 -0.00096
Pb10 -0.00006 -0.00199 -0.00034
Pb11 -0.00113 -0.00028 -0.00011

K6 moved by -0.00646 0.01354 0.00000; energy -249274.180472
O1 0.00122 -0.00132 -0.00115
O2 0.00122 0.00296 0.00066
O3 -0.00012 -0.00110 0.00133
O4 0.00171 -0.00005 -0.00004
K1 -0.00070 -0.00073 -0.00111
K2 0.00119 -0.00089 -0.00086
K3 -0.00079 -0.00014 0.00114
K4 0.00018 0.00098 0.00198
K5 -0.00073 -0.00100 -0.00088
K6 0.00324 -0.02212 -0.00832
K7 -0.00026 0.00243 -0.00029
K8 -0.00058 0.00104 0.00001
K9 0.00134 -0.00169 -0.00031
K10 0.00065 0.00001 0.00073
K11 0.00026 0.00003 -0.00008
K12 0.00150 -0.00297 -0.00069
K13 -0.00076 0.00263 0.00272
K14 -0.00089 -0.00149 -0.00044
K15 0.00017 -0.00121 0.00051
K16 0.00140 0.00314 -0.00086
Ca1 -0.00235 -0.00167 0.00123
Br1 -0.00005 0.00007 0.00047
Br2 -0.00116 0.00057 -0.00075
Br3 0.00086 -0.00013 -0.00074
Br4 0.00229 0.00945 -0.00016
Br5 -0.00204 0.00237 0.00106
Br6 0.00068 0.00343 0.00008
Br7 0.00082 0.00021 0.00019
Br8 -0.00018 0.00058 0.00036
Br9 -0.00001 0.00158 -0.00100
Br10 0.00035 -0.00054 -0.00196
Br11 -0.00120 -0.00023 -0.00079
Br12 0.00109 -0.00157 -0.00019
Br13 -0.00072 0.00087 -0.00047
Br14 -0.00088 0.00040 0.00071
Br15 0.00092 -0.00078 -0.00057
Br16 0.00000 -0.00081 -0.00028
Br17 0.00124 0.00010 -0.00023
Br18 -0.00009 0.00214 0.00233
Br19 0.00047 -0.00086 0.00065
Br20 0.00160 0.00148 0.00131
Br21 0.00042 0.00155 -0.00005
Br22 -0.00033 -0.00095 0.00061
Br23 0.00060 0.00061 -0.00110
Br24 -0.00431 0.00296 0.00510
Br25 -0.00031 0.00051 0.00019
Br26 0.00064 -0.00083 -0.00142
Br27 -0.00053 0.00018 -0.00055
Br28 0.00048 0.00002 -0.00087
Br29 0.00020 0.00046 0.00096
Br30 -0.00026 0.00060 0.00017
Br31 -0.00012 0.00104 0.00005
Br32 0.00022 -0.00013 -0.00027
Pb1 -0.00076 0.00228 0.00058
Pb2 -0.00225 0.00250 0.00032
Pb3 -0.00152 -0.00161 0.00097
Pb4 -0.00519 -0.00182 0.00154
Pb5 0.00370 -0.00308 -0.00153
Pb6 -0.00214 0.00051 0.00396
Pb7 0.00193 0.00239 0.00123
Pb8 -0.00041 0.00002 -0.00006
Pb9 -0.00060 -0.00048 -0.00093
Pb10 0.00076 -0.00159 -0.00414
Pb11 -0.00114 -0.00031 -0.00007

K6 moved by 0.00646 -0.01354 0.00000; energy -249274.180485
O1 -0.00148 -0.00094 -0.00106
O2 0.00121 0.00276 0.00092
O3 -0.00015 -0.00107 0.00129
O4 0.00006 0.00445 -0.00040
K1 -0.00075 -0.00081 -0.00118
K2 0.00080 -0.00011 0.00025
K3 0.00132 -0.00140 -0.00024
K4 0.00010 0.00089 0.00185
K5 -0.00031 -0.00067 -0.00052
K6 -0.00375 0.02092 0.00545
K7 0.00080 -0.00103 -0.00012
K8 -0.00052 0.00101 -0.00038
K9 -0.00011 -0.00099 -0.00074
K10 0.00077 -0.00037 0.00106
K11 0.00051 0.00055 0.00021
K12 0.00157 -0.00314 -0.00077
K13 -0.00232 0.00056 0.00063
K14 0.00000 -0.00192 -0.00001
K15 0.00013 -0.00119 0.00059
K16 -0.00019 -0.00115 0.00177
Ca1 0.00011 0.00238 0.00055
Br1 -0.00010 0.00013 0.00024
Br2 -0.00070 0.00016 -0.00114
Br3 0.00084 -0.00013 -0.00049
Br4 -0.00110 -0.00630 0.00081
Br5 0.00072 -0.00095 0.00063
Br6 -0.00016 -0.00522 -0.00105
Br7 0.00075 0.00019 0.00034
Br8 -0.00025 0.00053 0.00007
Br9 -0.00113 0.00023 -0.00058
Br10 -0.00011 0.00062 -0.00219
Br11 -0.00042 0.00052 -0.00061
Br12 0.00057 -0.00021 -0.00019
Br13 -0.00046 0.00039 -0.00013
Br14 -0.00074 0.00078 0.00065
Br15 -0.00013 0.00089 -0.00097
Br16 0.00008 -0.00086 -0.00023
Br17 0.00028 -0.00103 -0.00015
Br18 0.00075 -0.00047 -0.00176
Br19 0.00044 0.00005 0.00114
Br20 -0.00178 0.00000 0.00016
Br21 0.00032 0.00157 0.00009
Br22 -0.00035 -0.00091 0.00066
Br23 0.00053 0.00210 -0.00109
Br24 0.00392 -0.00039 -0.00260
Br25 0.00006 0.00024 0.00001
Br26 -0.00083 -0.00184 -0.00131
Br27 -0.00034 0.00021 -0.00025
Br28 0.00038 0.00009 -0.00050
Br29 0.00072 -0.00024 0.00024
Br30 -0.00024 0.00058 0.00007
Br31 -0.00028 0.00127 0.00065
Br32 0.00155 -0.00264 0.00002
Pb1 0.00050 -0.00303 -0.00233
Pb2 -0.00219 -0.00197 0.00057
Pb3 -0.00154 -0.00150 0.00116
Pb4 0.00129 -0.00429 0.00387
Pb5 -0.00088 -0.00016 -0.00207
Pb6 0.00335 0.00098 0.00036
Pb7 0.00190 0.00236 0.00109
Pb8 -0.00051 -0.00004 -0.00046
Pb9 -0.00057 -0.00028 -0.00102
Pb10 -0.00108 0.00021 -0.00026
Pb11 -0.00090 -0.00039 -0.00058

K6 moved by -0.00284 -0.00416 0.01413; energy -249274.180387
O1 0.00023 -0.00157 0.00045
O2 0.00150 0.00291 -0.00003
O3 0.00013 -0.00092 0.00069
O4 0.00045 0.00272 0.00039
K1 -0.00076 -0.00071 -0.00062
K2 0.00203 -0.00064 0.00079
K3 -0.00042 -0.00010 -0.00027
K4 0.00013 0.00094 0.00218
K5 0.00002 -0.00068 -0.00031
K6 0.01146 0.00359 -0.03057
K7 0.00040 0.00038 -0.00052
K8 -0.00073 0.00142 0.00088
K9 0.00071 -0.00110 -0.00141
K10 0.00089 -0.00058 0.00122
K11 -0.00051 -0.00031 0.00032
K12 0.00164 -0.00320 -0.00035
K13 -0.00106 0.00247 0.00127
K14 -0.00054 -0.00190 -0.00010
K15 0.00003 -0.00129 0.00136
K16 0.00049 -0.00148 0.00034
Ca1 -0.00184 0.00180 -0.00037
Br1 -0.00015 0.00011 -0.00028
Br2 -0.00065 0.00103 -0.00159
Br3 0.00077 -0.00016 -0.00087
Br4 -0.00060 -0.00182 0.00198
Br5 -0.00035 -0.00007 0.00184
Br6 0.00013 -0.00080 0.00081
Br7 0.00088 0.00012 -0.00016
Br8 -0.00062 0.00107 -0.00076
Br9 0.00074 0.00054 -0.00060
Br10 0.00002 0.00041 -0.00211
Br11 -0.00053 0.00039 -0.00039
Br12 0.00127 -0.00093 0.00018
Br13 -0.00097 -0.00036 -0.00047
Br14 -0.00011 0.00183 0.00041
Br15 0.00012 0.00016 -0.00037
Br16 -0.00025 -0.00075 -0.00078
Br17 0.00105 -0.00045 0.00047
Br18 -0.00052 0.00298 0.01048
Br19 0.00053 -0.00051 0.00078
Br20 -0.00111 0.00045 0.00188
Br21 0.00052 0.00149 -0.00042
Br22 -0.00041 -0.00099 0.00018
Br23 0.00051 0.00168 -0.00050
Br24 -0.00827 0.00380 0.01133
Br25 -0.00094 0.00091 -0.00089
Br26 -0.00010 -0.00167 -0.00151
Br27 -0.00090 -0.00010 -0.00096
Br28 0.00040 -0.00035 -0.00134
Br29 0.00123 0.00003 -0.00040
Br30 -0.00001 0.00022 -0.00110
Br31 -0.00010 0.00107 -0.00008
Br32 0.00066 -0.00230 0.00138
Pb1 0.00015 -0.00061 -0.00251
Pb2 -0.00303 -0.00052 -0.00039
Pb3 -0.00108 -0.00199 0.00187
Pb4 -0.00108 -0.00390 0.00077
Pb5 0.00240 -0.00126 0.00314
Pb6 -0.00070 0.00207 0.00163
Pb7 0.00215 0.00242 0.00215
Pb8 -0.00034 0.00025 0.00077
Pb9 -0.00091 -0.00020 -0.00003
Pb10 -0.00277 -0.00487 0.00054
Pb11 -0.00133 -0.00015 0.00056

K6 moved by 0.00284 0.00416 -0.01413; energy -249274.180422
O1 -0.00049 -0.00069 -0.00266
O2 0.00092 0.00282 0.00161
O3 -0.00040 -0.00125 0.00193
O4 0.00133 0.00168 -0.00084
K1 -0.00068 -0.00083 -0.00168
K2 -0.00005 -0.00036 -0.00141
K3 0.00096 -0.00143 0.00115
K4 0.00014 0.00093 0.00164
K5 -0.00105 -0.00099 -0.00108
K6 -0.01143 -0.00473 0.02777
K7 0.00015 0.00102 0.00012
K8 -0.00037 0.00063 -0.00126
K9 0.00051 -0.00157 0.00036
K10 0.00052 0.00022 0.00056
K11 0.00126 0.00088 -0.00019
K12 0.00143 -0.00292 -0.00111
K13 -0.00200 0.00072 0.00210
K14 -0.00034 -0.00151 -0.00035
K15 0.00027 -0.00111 -0.00025
K16 0.00074 0.00346 0.00055
Ca1 -0.00039 -0.00108 0.00215
Br1 0.00000 0.00009 0.00100
Br2 -0.00121 -0.00029 -0.00031
Br3 0.00094 -0.00010 -0.00035
Br4 0.00164 0.00455 -0.00130
Br5 -0.00093 0.00147 -0.00007
Br6 0.00020 -0.00061 -0.00168
Br7 0.00069 0.00029 0.00069
Br8 0.00020 0.00003 0.00119
Br9 -0.00189 0.00128 -0.00099
Br10 0.00021 -0.00033 -0.00204
Br11 -0.00108 -0.00009 -0.00101
Br12 0.00040 -0.00085 -0.00056
Br13 -0.00021 0.00161 -0.00013
Br14 -0.00152 -0.00066 0.00095
Br15 0.00067 -0.00005 -0.00116
Br16 0.00033 -0.00093 0.00028
Br17 0.00047 -0.00046 -0.00085
Br18 0.00129 -0.00147 -0.01063
Br19 0.00037 -0.00031 0.00099
Br20 0.00096 0.00099 -0.00040
Br21 0.00022 0.00164 0.00046
Br22 -0.00028 -0.00086 0.00109
Br23 0.00061 0.00103 -0.00168
Br24 0.00750 -0.00105 -0.00836
Br25 0.00069 -0.00016 0.00108
Br26 -0.00007 -0.00100 -0.00122
Br27 0.00003 0.00049 0.00016
Br28 0.00046 0.00045 -0.00003
Br29 -0.00033 0.00020 0.00161
Br30 -0.00049 0.00096 0.00133
Br31 -0.00029 0.00124 0.00078
Br32 0.00111 -0.00048 -0.00164
Pb1 -0.00040 -0.00016 0.00073
Pb2 -0.00142 0.00104 0.00128
Pb3 -0.00199 -0.00112 0.00026
Pb4 -0.00285 -0.00221 0.00462
Pb5 0.00043 -0.00197 -0.00671
Pb6 0.00189 -0.00059 0.00271
Pb7 0.00167 0.00233 0.00018
Pb8 -0.00058 -0.00027 -0.00129
Pb9 -0.00025 -0.00056 -0.00193
Pb10 0.00248 0.00355 -0.00497
Pb11 -0.00071 -0.00055 -0.00121

K7 moved by 0.01500 -0.00001 0.00000; energy -249274.180449
O1 0.00001 -0.00271 -0.00151
O2 0.00124 0.00264 0.00098
O3 -0.00019 -0.00120 0.00131
O4 -0.00057 -0.00002 -0.00307
K1 -0.00036 -0.00071 -0.00078
K2 0.00081 -0.00059 -0.00024
K3 -0.00072 0.00056 -0.00128
K4 0.00022 0.00090 0.00192
K5 -0.00046 -0.00077 -0.00069
K6 -0.00023 -0.00120 -0.00148
K7 -0.02512 -0.00539 0.00891
K8 -0.00063 0.00076 -0.00010
K9 0.00183 -0.00087 -0.00082
K10 0.00067 -0.00020 0.00086
K11 0.00044 0.00034 0.00008
K12 0.00090 -0.00294 -0.00075
K13 -0.00008 0.00006 0.00238
K14 0.00139 0.00027 0.00169
K15 0.00019 -0.00122 0.00044
K16 0.00097 -0.00012 -0.00075
Ca1 -0.00050 0.00141 0.00098
Br1 0.00004 -0.00022 -0.00009
Br2 -0.00095 0.00046 -0.00084
Br3 0.00091 -0.00019 -0.00024
Br4 -0.00107 0.00179 -0.00076
Br5 -0.00054 0.00077 0.00074
Br6 0.00273 -0.00328 -0.00096
Br7 0.00088 0.00027 0.00012
Br8 -0.00030 0.00077 0.00054
Br9 -0.00103 0.00014 -0.00111
Br10 0.00019 -0.00032 -0.00246
Br11 -0.00175 0.00016 -0.00075
Br12 0.01089 0.00231 -0.00941
Br13 -0.00071 0.00077 -0.00045
Br14 -0.00178 0.00050 0.00056
Br15 0.00177 0.00004 -0.00071
Br16 0.00008 -0.00079 -0.00023
Br17 0.00062 -0.00086 -0.00019
Br18 0.00050 0.00115 0.00028
Br19 0.00308 -0.00101 0.00310
Br20 0.00090 0.00169 0.00078
Br21 0.00040 0.00152 0.00001
Br22 -0.00034 -0.00091 0.00069
Br23 0.00784 0.00194 -0.00245
Br24 0.00002 0.00133 0.00116
Br25 -0.00015 0.00036 0.00003
Br26 -0.00022 -0.00158 -0.00130
Br27 -0.00084 0.00023 -0.00055
Br28 0.00056 0.00008 -0.00074
Br29 0.00005 0.00022 0.00093
Br30 -0.00033 0.00065 0.00021
Br31 -0.00002 0.00106 0.00073
Br32 0.00013 -0.00170 -0.00017
Pb1 0.00016 -0.00019 0.00243
Pb2 0.00198 0.00249 0.00133
Pb3 -0.00163 -0.00145 0.00149
Pb4 -0.00374 -0.00037 0.00396
Pb5 0.00136 -0.00176 -0.00172
Pb6 -0.00108 0.00403 0.00243
Pb7 0.00256 0.00277 0.00045
Pb8 -0.00041 0.00000 -0.00021
Pb9 -0.00046 -0.00017 -0.00101
Pb10 0.00118 -0.00134 -0.00315
Pb11 -0.00129 -0.00040 -0.00058

K7 moved by -0.01500 0.00001 0.00000; energy -249274.180440
O1 -0.00026 0.00043 -0.00070
O2 0.00118 0.00308 0.00060
O3 -0.00008 -0.00097 0.00131
O4 0.00235 0.00438 0.00259
K1 -0.00108 -0.00083 -0.00151
K2 0.00117 -0.00041 -0.00037
K3 0.00128 -0.00209 0.00216
K4 0.00006 0.00097 0.00191
K5 -0.00057 -0.00090 -0.00071
K6 0.00002 0.00009 -0.00132
K7 0.02583 0.00656 -0.00894
K8 -0.00046 0.00129 -0.00027
K9 -0.00060 -0.00180 -0.00023
K10 0.00074 -0.00015 0.00092
K11 0.00033 0.00023 0.00006
K12 0.00216 -0.00317 -0.00071
K13 -0.00299 0.00316 0.00097
K14 -0.00229 -0.00370 -0.00216
K15 0.00011 -0.00118 0.00066
K16 0.00026 0.00213 0.00165
Ca1 -0.00173 -0.00068 0.00079
Br1 -0.00019 0.00041 0.00080
Br2 -0.00092 0.00028 -0.00105
Br3 0.00079 -0.00007 -0.00100
Br4 0.00212 0.00090 0.00140
Br5 -0.00081 0.00068 0.00089
Br6 -0.00237 0.00183 0.00009
Br7 0.00069 0.00013 0.00041
Br8 -0.00012 0.00033 -0.00012
Br9 -0.00011 0.00167 -0.00047
Br10 0.00005 0.00039 -0.00169
Br11 0.00013 0.00014 -0.00066
Br12 -0.00882 -0.00385 0.00862
Br13 -0.00046 0.00048 -0.00015
Br14 0.00016 0.00068 0.00080
Br15 -0.00097 0.00007 -0.00085
Br16 0.00000 -0.00088 -0.00028
Br17 0.00090 -0.00006 -0.00020
Br18 0.00017 0.00050 0.00027
Br19 -0.00221 0.00022 -0.00142
Br20 -0.00104 -0.00021 0.00072
Br21 0.00034 0.00160 0.00003
Br22 -0.00035 -0.00095 0.00058
Br23 -0.00732 0.00069 0.00045
Br24 -0.00039 0.00127 0.00126
Br25 -0.00010 0.00039 0.00016
Br26 0.00004 -0.00109 -0.00143
Br27 -0.00003 0.00017 -0.00025
Br28 0.00030 0.00002 -0.00063
Br29 0.00086 0.00000 0.00027
Br30 -0.00016 0.00053 0.00002
Br31 -0.00037 0.00125 -0.00003
Br32 0.00166 -0.00108 -0.00009
Pb1 -0.00044 -0.00057 -0.00417
Pb2 -0.00639 -0.00194 -0.00044
Pb3 -0.00144 -0.00166 0.00065
Pb4 -0.00022 -0.00573 0.00145
Pb5 0.00147 -0.00148 -0.00187
Pb6 0.00226 -0.00255 0.00190
Pb7 0.00127 0.00197 0.00188
Pb8 -0.00051 -0.00002 -0.00031
Pb9 -0.00070 -0.00058 -0.00094
Pb10 -0.00149 -0.00003 -0.00126
Pb11 -0.00075 -0.00030 -0.00007

K7 moved by -0.00646 0.01354 0.00000; energy -249274.180436
O1 -0.00188 -0.00163 -0.00102
O2 0.00121 0.00278 0.00080
O3 -0.00011 -0.00108 0.00124
O4 -0.00014 0.00405 -0.00013
K1 -0.00097 -0.00087 -0.00140
K2 0.00082 0.00015 0.00059
K3 0.00182 -0.00071 -0.00187
K4 0.00011 0.00094 0.00190
K5 -0.00048 -0.00081 -0.00071
K6 -0.00105 0.00097 -0.00151
K7 0.00605 -0.02727 -0.00099
K8 -0.00057 0.00125 -0.00029
K9 0.00008 -0.00139 -0.00059
K10 0.00070 -0.00014 0.00105
K11 0.00045 0.00039 0.00003
K12 0.00188 -0.00337 -0.00080
K13 -0.00338 0.00250 0.00100
K14 0.00062 -0.00261 0.00020
K15 0.00010 -0.00119 0.00067
K16 -0.00037 0.00137 0.00155
Ca1 0.00095 0.00285 0.00044
Br1 -0.00019 0.00035 0.00014
Br2 -0.00087 0.00026 -0.00103
Br3 0.00081 -0.00008 -0.00049
Br4 0.00231 0.00183 0.00142
Br5 -0.00048 0.00037 0.00039
Br6 -0.00482 0.01023 0.00086
Br7 0.00073 0.00015 0.00041
Br8 0.00010 0.00062 -0.00013
Br9 -0.00083 0.00055 -0.00076
Br10 -0.00005 0.00031 -0.00232
Br11 -0.00067 0.00026 -0.00066
Br12 0.00019 -0.00067 0.00022
Br13 -0.00057 0.00059 -0.00022
Br14 -0.00050 0.00095 0.00070
Br15 -0.00051 0.00137 0.00047
Br16 0.00002 -0.00089 -0.00032
Br17 0.00021 -0.00106 0.00008
Br18 0.00072 -0.00001 0.00036
Br19 -0.00137 0.00152 -0.00147
Br20 -0.00012 0.00917 0.00167
Br21 0.00034 0.00160 0.00005
Br22 -0.00035 -0.00097 0.00062
Br23 -0.00237 0.00266 -0.00060
Br24 0.00012 0.00091 0.00183
Br25 -0.00007 0.00035 0.00010
Br26 -0.00102 -0.00205 -0.00159
Br27 -0.00028 0.00005 -0.00031
Br28 0.00036 0.00012 -0.00070
Br29 0.00071 -0.00008 0.00030
Br30 -0.00019 0.00060 0.00007
Br31 -0.00041 0.00121 0.00054
Br32 0.00135 -0.00206 0.00001
Pb1 0.00033 -0.00216 -0.00228
Pb2 -0.00197 -0.00106 0.00028
Pb3 -0.00154 -0.00152 0.00123
Pb4 0.00129 -0.00224 0.00469
Pb5 0.00094 -0.00134 -0.00196
Pb6 0.00421 0.00250 -0.00007
Pb7 0.00185 0.00243 0.00129
Pb8 -0.00046 0.00001 -0.00029
Pb9 -0.00060 -0.00025 -0.00087
Pb10 -0.00125 -0.00037 -0.00135
Pb11 -0.00095 -0.00034 -0.00048

K7 moved by 0.00646 -0.01354 0.00000; energy -249274.180422
O1 0.00162 -0.00063 -0.00120
O2 0.00122 0.00295 0.00078
O3 -0.00016 -0.00110 0.00138
O4 0.00194 0.00036 -0.00030
K1 -0.00047 -0.00067 -0.00089
K2 0.00116 -0.00115 -0.00120
K3 -0.00129 -0.00081 0.00276
K4 0.00016 0.00093 0.00193
K5 -0.00055 -0.00086 -0.00068
K6 0.00085 -0.00208 -0.00129
K7 -0.00510 0.02847 0.00054
K8 -0.00053 0.00079 -0.00008
K9 0.00115 -0.00128 -0.00046
K10 0.00072 -0.00022 0.00073
K11 0.00032 0.00018 0.00011
K12 0.00119 -0.00275 -0.00066
K13 0.00029 0.00070 0.00234
K14 -0.00150 -0.00079 -0.00064
K15 0.00019 -0.00121 0.00044
K16 0.00159 0.00063 -0.00065
Ca1 -0.00319 -0.00213 0.00134
Br1 0.00004 -0.00016 0.00058
Br2 -0.00099 0.00048 -0.00087
Br3 0.00090 -0.00019 -0.00074
Br4 -0.00127 0.00084 -0.00078
Br5 -0.00087 0.00108 0.00124
Br6 0.00497 -0.01092 -0.00162
Br7 0.00084 0.00025 0.00011
Br8 -0.00052 0.00048 0.00056
Br9 -0.00031 0.00127 -0.00082
Br10 0.00028 -0.00023 -0.00183
Br11 -0.00095 0.00003 -0.00074
Br12 0.00140 -0.00112 -0.00054
Br13 -0.00061 0.00066 -0.00038
Br14 -0.00112 0.00023 0.00066
Br15 0.00131 -0.00127 -0.00201
Br16 0.00006 -0.00079 -0.00019
Br17 0.00130 0.00014 -0.00046
Br18 -0.00005 0.00166 0.00019
Br19 0.00225 -0.00234 0.00317
Br20 -0.00014 -0.00827 -0.00023
Br21 0.00040 0.00152 -0.00001
Br22 -0.00034 -0.00089 0.00065
Br23 0.00347 0.00002 -0.00157
Br24 -0.00049 0.00169 0.00058
Br25 -0.00017 0.00040 0.00009
Br26 0.00083 -0.00062 -0.00114
Br27 -0.00059 0.00034 -0.00049
Br28 0.00050 -0.00002 -0.00067
Br29 0.00020 0.00030 0.00090
Br30 -0.00030 0.00058 0.00016
Br31 0.00002 0.00111 0.00015
Br32 0.00044 -0.00071 -0.00026
Pb1 -0.00060 0.00142 0.00052
Pb2 -0.00251 0.00158 0.00060
Pb3 -0.00153 -0.00159 0.00090
Pb4 -0.00519 -0.00388 0.00073
Pb5 0.00190 -0.00190 -0.00163
Pb6 -0.00298 -0.00102 0.00438
Pb7 0.00198 0.00232 0.00104
Pb8 -0.00046 -0.00003 -0.00023
Pb9 -0.00057 -0.00051 -0.00109
Pb10 0.00095 -0.00098 -0.00306
Pb11 -0.00109 -0.00035 -0.00017

K7 moved by -0.00284 -0.00416 0.01413; energy -249274.180388
O1 0.00029 -0.00044 0.00102
O2 0.00146 0.00322 -0.00005
O3 -0.00003 -0.00107 0.00070
O4 -0.00135 0.00072 0.00140
K1 -0.00023 -0.00062 -0.00038
K2 0.00110 -0.00023 -0.00050
K3 -0.00136 -0.00423 0.00398
K4 0.00011 0.00092 0.00229
K5 -0.00051 -0.00085 -0.00042
K6 0.00014 -0.00095 -0.00172
K7 0.01505 0.01423 -0.02736
K8 -0.00054 0.00067 0.00019
K9 0.00033 -0.00169 -0.00038
K10 0.00069 0.00003 0.00180
K11 0.00035 0.00032 0.00015
K12 0.00118 -0.00296 0.00071
K13 -0.00059 0.00125 0.00068
K14 0.00040 -0.00081 -0.00130
K15 0.00007 -0.00115 0.00094
K16 -0.00021 0.00208 0.00071
Ca1 -0.00175 -0.00055 0.00036
Br1 -0.00006 -0.00044 -0.00041
Br2 -0.00085 0.00028 -0.00129
Br3 0.00085 0.00007 -0.00159
Br4 -0.00032 0.00136 0.00139
Br5 -0.00066 0.00052 0.00075
Br6 0.00020 -0.00197 0.00055
Br7 0.00103 0.00037 -0.00036
Br8 0.00043 0.00015 0.00010
Br9 -0.00028 0.00156 -0.00007
Br10 -0.00006 -0.00039 -0.00273
Br11 -0.00115 -0.00016 -0.00066
Br12 -0.00904 -0.00413 0.00956
Br13 -0.00063 0.00075 -0.00059
Br14 -0.00087 0.00037 0.00100
Br15 -0.00131 0.00021 0.00479
Br16 -0.00007 -0.00085 -0.00054
Br17 0.00087 -0.00012 -0.00007
Br18 0.00020 0.00089 0.00059
Br19 0.00235 -0.00198 0.00655
Br20 -0.00041 -0.00135 0.00170
Br21 0.00041 0.00156 -0.00031
Br22 -0.00042 -0.00095 0.00023
Br23 -0.00254 0.00053 0.00136
Br24 -0.00059 0.00175 0.00071
Br25 -0.00032 0.00040 -0.00032
Br26 0.00018 -0.00101 -0.00112
Br27 -0.00067 0.00046 -0.00064
Br28 0.00035 0.00019 -0.00148
Br29 0.00050 0.00008 0.00059
Br30 -0.00022 0.00046 -0.00048
Br31 0.00009 0.00144 -0.00025
Br32 0.00126 -0.00106 0.00022
Pb1 0.00303 -0.00015 -0.00006
Pb2 -0.00345 -0.00011 -0.00345
Pb3 -0.00156 -0.00154 0.00223
Pb4 -0.00098 -0.00122 0.00074
Pb5 0.00166 -0.00167 -0.00090
Pb6 0.00002 -0.00342 0.00104
Pb7 0.00157 0.00195 0.00217
Pb8 -0.00036 0.00012 0.00069
Pb9 -0.00065 -0.00034 -0.00036
Pb10 -0.00086 -0.00001 -0.00315
Pb11 -0.00130 -0.00047 0.00102

K7 moved by 0.00284 0.00416 -0.01413; energy -249274.180399
O1 -0.00054 -0.00183 -0.00324
O2 0.00097 0.00250 0.00163
O3 -0.00024 -0.00110 0.00191
O4 0.00313 0.00367 -0.00184
K1 -0.00121 -0.00092 -0.00192
K2 0.00088 -0.00077 -0.00010
K3 0.00187 0.00264 -0.00305
K4 0.00016 0.00095 0.00154
K5 -0.00052 -0.00082 -0.00098
K6 -0.00034 -0.00016 -0.00108
K7 -0.01473 -0.01319 0.02716
K8 -0.00055 0.00138 -0.00056
K9 0.00090 -0.00098 -0.00067
K10 0.00072 -0.00039 -0.00001
K11 0.00041 0.00025 -0.00002
K12 0.00189 -0.00316 -0.00219
K13 -0.00248 0.00194 0.00268
K14 -0.00127 -0.00260 0.00086
K15 0.00022 -0.00124 0.00017
K16 0.00143 -0.00007 0.00018
Ca1 -0.00048 0.00128 0.00141
Br1 -0.00008 0.00064 0.00112
Br2 -0.00101 0.00046 -0.00060
Br3 0.00085 -0.00033 0.00036
Br4 0.00136 0.00133 -0.00073
Br5 -0.00070 0.00093 0.00088
Br6 0.00016 0.00047 -0.00142
Br7 0.00054 0.00004 0.00088
Br8 -0.00086 0.00097 0.00032
Br9 -0.00087 0.00025 -0.00151
Br10 0.00029 0.00047 -0.00143
Br11 -0.00047 0.00046 -0.00075
Br12 0.01124 0.00257 -0.01026
Br13 -0.00055 0.00051 -0.00001
Br14 -0.00075 0.00080 0.00035
Br15 0.00208 0.00001 -0.00593
Br16 0.00015 -0.00082 0.00004
Br17 0.00066 -0.00079 -0.00032
Br18 0.00046 0.00076 -0.00005
Br19 -0.00165 0.00126 -0.00513
Br20 0.00027 0.00279 -0.00022
Br21 0.00033 0.00156 0.00035
Br22 -0.00026 -0.00091 0.00104
Br23 0.00354 0.00217 -0.00352
Br24 0.00021 0.00085 0.00170
Br25 0.00007 0.00035 0.00051
Br26 -0.00036 -0.00166 -0.00161
Br27 -0.00020 -0.00006 -0.00016
Br28 0.00050 -0.00009 0.00011
Br29 0.00041 0.00014 0.00061
Br30 -0.00028 0.00072 0.00071
Br31 -0.00048 0.00087 0.00094
Br32 0.00053 -0.00172 -0.00047
Pb1 -0.00326 -0.00061 -0.00171
Pb2 -0.00101 0.00063 0.00435
Pb3 -0.00150 -0.00157 -0.00010
Pb4 -0.00295 -0.00489 0.00464
Pb5 0.00118 -0.00157 -0.00269
Pb6 0.00118 0.00494 0.00331
Pb7 0.00225 0.00280 0.00016
Pb8 -0.00056 -0.00014 -0.00121
Pb9 -0.00051 -0.00041 -0.00160
Pb10 0.00055 -0.00136 -0.00124
Pb11 -0.00074 -0.00023 -0.00167

K8 moved by 0.01500 -0.00001 0.00000; energy -249274.180400
O1 -0.00093 -0.00100 -0.00202
O2 -0.00129 0.00363 0.00122
O3 -0.00184 -0.00102 0.00216
O4 0.00092 0.00228 -0.00039
K1 -0.00071 0.00047 -0.00095
K2 0.00304 -0.00232 -0.00174
K3 0.00034 -0.00079 0.00037
K4 -0.00071 0.00108 0.00258
K5 -0.00055 -0.00095 -0.00063
K6 -0.00010 -0.00058 -0.00160
K7 0.00019 0.00063 -0.00023
K8 -0.03085 0.00791 0.00280
K9 0.00057 -0.00132 -0.00053
K10 0.00109 0.00000 0.00066
K11 0.00035 0.00022 0.00011
K12 0.00137 -0.00406 -0.00081
K13 -0.00152 0.00210 0.00060
K14 -0.00019 -0.00153 -0.00012
K15 -0.00072 -0.00082 0.00035
K16 0.00059 0.00103 0.00038
Ca1 -0.00081 0.00058 0.00085
Br1 -0.00061 -0.00006 0.00040
Br2 -0.00078 0.00010 -0.00084
Br3 0.00118 -0.00005 -0.00006
Br4 0.00056 0.00136 0.00013
Br5 -0.00064 0.00067 0.00076
Br6 0.00061 -0.00071 -0.00056
Br7 0.00214 0.00056 0.00037
Br8 0.00025 0.00107 0.00052
Br9 -0.00050 0.00069 -0.00097
Br10 0.00001 -0.00001 -0.00237
Br11 -0.00080 0.00013 -0.00078
Br12 0.00053 -0.00052 -0.00048
Br13 -0.00058 0.00055 -0.00039
Br14 -0.00096 0.00010 0.00065
Br15 0.00036 0.00008 -0.00074
Br16 0.00112 -0.00196 0.00064
Br17 0.00073 -0.00043 -0.00020
Br18 0.00166 0.00087 -0.00112
Br19 0.00121 -0.00063 0.00099
Br20 -0.00021 0.00073 0.00090
Br21 0.00046 0.00246 0.00007
Br22 0.00071 0.00039 -0.00131
Br23 0.00056 0.00129 -0.00102
Br24 -0.00023 0.00129 0.00119
Br25 -0.00073 0.00046 -0.00002
Br26 -0.00099 -0.00139 -0.00135
Br27 0.00398 0.00156 -0.00192
Br28 -0.00048 -0.00017 -0.00101
Br29 0.00129 -0.00089 -0.00048
Br30 -0.00053 0.00037 -0.00001
Br31 0.01052 -0.00509 0.00172
Br32 0.00070 -0.00143 -0.00004
Pb1 -0.00008 -0.00033 -0.00068
Pb2 -0.00188 0.00014 0.00061
Pb3 0.00059 -0.00223 0.00152
Pb4 -0.00218 -0.00310 0.00305
Pb5 0.00154 -0.00146 -0.00158
Pb6 0.00163 0.00073 0.00497
Pb7 0.00819 0.00246 0.00152
Pb8 0.00219 0.00008 0.00080
Pb9 0.00351 0.00005 -0.00207
Pb10 -0.00191 -0.00059 -0.00113
Pb11 -0.00039 -0.00267 -0.00275

K8 moved by -0.01500 0.00001 0.00000; energy -249274.180418
O1 0.00067 -0.00126 -0.00020
O2 0.00372 0.00211 0.00036
O3 0.00156 -0.00116 0.00047
O4 0.00087 0.00210 -0.00006
K1 -0.00073 -0.00202 -0.00135
K2 -0.00107 0.00135 0.00115
K3 0.00020 -0.00075 0.00051
K4 0.00098 0.00079 0.00126
K5 -0.00048 -0.00072 -0.00076
K6 -0.00011 -0.00052 -0.00120
K7 0.00036 0.00076 -0.00017
K8 0.02955 -0.00542 -0.00318
K9 0.00067 -0.00135 -0.00052
K10 0.00032 -0.00035 0.00112
K11 0.00041 0.00035 0.00003
K12 0.00169 -0.00205 -0.00066
K13 -0.00154 0.00109 0.00276
K14 -0.00070 -0.00188 -0.00033
K15 0.00101 -0.00159 0.00077
K16 0.00064 0.00098 0.00051
Ca1 -0.00143 0.00015 0.00093
Br1 0.00047 0.00025 0.00032
Br2 -0.00109 0.00064 -0.00105
Br3 0.00053 -0.00021 -0.00116
Br4 0.00047 0.00133 0.00052
Br5 -0.00072 0.00078 0.00087
Br6 -0.00027 -0.00073 -0.00031
Br7 -0.00056 -0.00012 0.00018
Br8 -0.00067 0.00004 -0.00009
Br9 -0.00064 0.00112 -0.00061
Br10 0.00022 0.00008 -0.00179
Br11 -0.00082 0.00017 -0.00063
Br12 0.00113 -0.00125 0.00010
Br13 -0.00060 0.00071 -0.00021
Br14 -0.00066 0.00108 0.00071
Br15 0.00044 0.00003 -0.00080
Br16 -0.00114 0.00038 -0.00124
Br17 0.00079 -0.00049 -0.00019
Br18 -0.00098 0.00078 0.00165
Br19 -0.00031 -0.00020 0.00079
Br20 0.00007 0.00071 0.00059
Br21 0.00028 0.00067 -0.00003
Br22 -0.00131 -0.00221 0.00248
Br23 0.00057 0.00141 -0.00116
Br24 -0.00014 0.00131 0.00123
Br25 0.00048 0.00029 0.00021
Br26 0.00082 -0.00128 -0.00138
Br27 -0.00535 -0.00137 0.00123
Br28 0.00134 0.00027 -0.00036
Br29 -0.00034 0.00114 0.00169
Br30 0.00003 0.00081 0.00025
Br31 -0.01023 0.00699 -0.00096
Br32 0.00108 -0.00134 -0.00022
Pb1 -0.00018 -0.00043 -0.00108
Pb2 -0.00258 0.00038 0.00028
Pb3 -0.00365 -0.00088 0.00060
Pb4 -0.00175 -0.00300 0.00236
Pb5 0.00130 -0.00177 -0.00201
Pb6 -0.00044 0.00075 -0.00061
Pb7 -0.00437 0.00227 0.00081
Pb8 -0.00313 -0.00010 -0.00134
Pb9 -0.00464 -0.00079 0.00010
Pb10 0.00158 -0.00079 -0.00327
Pb11 -0.00165 0.00196 0.00209

K8 moved by -0.00646 0.01354 0.00000; energy -249274.180478
O1 0.00038 -0.00118 -0.00055
O2 0.00244 0.00347 -0.00013
O3 0.00077 -0.00078 0.00104
O4 0.00089 0.00214 -0.00016
K1 0.00039 0.00018 -0.00120
K2 -0.00169 0.00033 0.00103
K3 0.00017 -0.00070 0.00055
K4 0.00062 -0.00002 0.00145
K5 -0.00048 -0.00034 -0.00027
K6 -0.00018 -0.00056 -0.00096
K7 0.00007 0.00084 -0.00054
K8 0.01825 -0.01578 -0.00454
K9 0.00072 -0.00130 -0.00037
K10 0.00061 -0.00026 0.00086
K11 0.00038 0.00040 0.00002
K12 0.00046 -0.00081 -0.00069
K13 -0.00106 0.00111 0.00138
K14 -0.00001 -0.00123 -0.00011
K15 0.00093 0.00064 -0.00078
K16 0.00064 0.00092 0.00042
Ca1 -0.00115 0.00011 0.00091
Br1 0.00026 -0.00028 0.00024
Br2 -0.00111 0.00032 -0.00080
Br3 0.00078 0.00011 -0.00136
Br4 0.00058 0.00111 -0.00001
Br5 -0.00072 0.00069 0.00078
Br6 -0.00012 -0.00048 -0.00032
Br7 0.00156 0.00408 0.00259
Br8 -0.00001 -0.00091 -0.00026
Br9 -0.00095 0.00134 -0.00095
Br10 0.00021 0.00001 -0.00177
Br11 -0.00084 0.00021 -0.00065
Br12 0.00112 -0.00112 0.00013
Br13 -0.00083 0.00064 -0.00046
Br14 -0.00124 -0.00025 0.00080
Br15 0.00045 0.00010 -0.00076
Br16 -0.00084 0.00151 -0.00171
Br17 0.00076 -0.00050 -0.00031
Br18 -0.00081 0.00210 0.00346
Br19 -0.00002 -0.00215 0.00232
Br20 0.00013 0.00060 0.00061
Br21 0.00062 0.00076 -0.00004
Br22 -0.00064 0.00024 0.00059
Br23 0.00046 0.00128 -0.00099
Br24 -0.00014 0.00127 0.00116
Br25 0.00037 -0.00016 0.00020
Br26 0.00027 -0.00097 -0.00122
Br27 -0.00029 0.00105 -0.00011
Br28 0.00150 0.00044 -0.00081
Br29 -0.00029 0.00005 0.00004
Br30 -0.00021 0.00031 -0.00007
Br31 -0.00964 0.00676 -0.00054
Br32 0.00102 -0.00129 -0.00016
Pb1 -0.00021 -0.00042 -0.00078
Pb2 -0.00247 0.00040 0.00028
Pb3 -0.00402 -0.00026 0.00053
Pb4 -0.00188 -0.00305 0.00249
Pb5 0.00151 -0.00129 -0.00184
Pb6 0.00004 -0.00019 0.00002
Pb7 -0.00110 0.00300 0.00116
Pb8 -0.00208 -0.00106 -0.00044
Pb9 -0.00141 -0.00195 -0.00046
Pb10 0.00071 0.00126 -0.00048
Pb11 -0.00370 -0.00052 0.00251

K8 moved by 0.00646 -0.01354 0.00000; energy -249274.180441
O1 -0.00063 -0.00108 -0.00166
O2 -0.00002 0.00226 0.00171
O3 -0.00104 -0.00139 0.00158
O4 0.00089 0.00225 -0.00029
K1 -0.00184 -0.00172 -0.00110
K2 0.00365 -0.00133 -0.00162
K3 0.00037 -0.00083 0.00033
K4 -0.00034 0.00189 0.00239
K5 -0.00056 -0.00133 -0.00113
K6 -0.00002 -0.00055 -0.00184
K7 0.00048 0.00055 0.00014
K8 -0.01977 0.01808 0.00439
K9 0.00051 -0.00138 -0.00068
K10 0.00081 -0.00010 0.00092
K11 0.00039 0.00018 0.00012
K12 0.00262 -0.00534 -0.00077
K13 -0.00201 0.00209 0.00198
K14 -0.00088 -0.00219 -0.00034
K15 -0.00062 -0.00302 0.00188
K16 0.00059 0.00108 0.00047
Ca1 -0.00109 0.00061 0.00087
Br1 -0.00040 0.00048 0.00048
Br2 -0.00076 0.00041 -0.00109
Br3 0.00093 -0.00037 0.00013
Br4 0.00045 0.00159 0.00065
Br5 -0.00064 0.00076 0.00085
Br6 0.00046 -0.00097 -0.00056
Br7 0.00000 -0.00385 -0.00224
Br8 -0.00042 0.00199 0.00067
Br9 -0.00020 0.00047 -0.00063
Br10 0.00002 0.00007 -0.00238
Br11 -0.00078 0.00009 -0.00076
Br12 0.00054 -0.00066 -0.00052
Br13 -0.00034 0.00062 -0.00014
Br14 -0.00038 0.00142 0.00056
Br15 0.00034 0.00001 -0.00078
Br16 0.00074 -0.00305 0.00104
Br17 0.00075 -0.00042 -0.00008
Br18 0.00147 -0.00044 -0.00283
Br19 0.00094 0.00134 -0.00055
Br20 -0.00027 0.00084 0.00088
Br21 0.00012 0.00236 0.00008
Br22 -0.00006 -0.00212 0.00070
Br23 0.00066 0.00143 -0.00120
Br24 -0.00023 0.00133 0.00126
Br25 -0.00062 0.00091 -0.00001
Br26 -0.00045 -0.00169 -0.00151
Br27 -0.00056 -0.00065 -0.00070
Br28 -0.00065 -0.00034 -0.00056
Br29 0.00121 0.00019 0.00117
Br30 -0.00028 0.00087 0.00030
Br31 0.00982 -0.00467 0.00129
Br32 0.00077 -0.00148 -0.00009
Pb1 -0.00005 -0.00034 -0.00098
Pb2 -0.00199 0.00013 0.00061
Pb3 0.00096 -0.00285 0.00160
Pb4 -0.00205 -0.00305 0.00292
Pb5 0.00132 -0.00195 -0.00175
Pb6 0.00115 0.00169 0.00431
Pb7 0.00494 0.00175 0.00117
Pb8 0.00116 0.00103 -0.00008
Pb9 0.00024 0.00120 -0.00150
Pb10 -0.00101 -0.00263 -0.00390
Pb11 0.00167 -0.00017 -0.00318

K8 moved by -0.00284 -0.00416 0.01413; energy -249274.180466
O1 -0.00072 -0.00092 -0.00242
O2 0.00155 0.00153 0.00240
O3 -0.00033 -0.00154 0.00154
O4 0.00108 0.00263 -0.00111
K1 -0.00068 -0.00131 -0.00229
K2 -0.00046 0.00063 -0.00103
K3 0.00025 -0.00076 0.00094
K4 0.00078 0.00092 0.00447
K5 -0.00045 -0.00064 -0.00015
K6 -0.00023 -0.00041 -0.00039
K7 0.00044 0.00060 0.00028
K8 0.00621 0.00060 -0.02221
K9 0.00062 -0.00129 -0.00004
K10 0.00027 -0.00039 0.00153
K11 0.00045 0.00025 0.00054
K12 0.00167 -0.00325 -0.00185
K13 -0.00257 0.00084 0.00299
K14 -0.00060 -0.00205 -0.00035
K15 -0.00005 -0.00322 0.00047
K16 0.00055 0.00098 0.00101
Ca1 -0.00110 0.00036 0.00121
Br1 0.00000 0.00059 0.00126
Br2 -0.00087 0.00083 -0.00147
Br3 0.00094 -0.00037 -0.00119
Br4 0.00054 0.00113 -0.00020
Br5 -0.00054 0.00063 0.00030
Br6 -0.00036 -0.00063 -0.00110
Br7 0.00114 0.00157 0.00301
Br8 -0.00002 0.00034 0.00126
Br9 -0.00084 0.00074 -0.00097
Br10 0.00008 -0.00010 -0.00273
Br11 -0.00095 0.00017 -0.00121
Br12 0.00055 -0.00066 -0.00020
Br13 -0.00075 0.00060 -0.00065
Br14 -0.00104 0.00013 0.00096
Br15 0.00042 0.00016 -0.00123
Br16 0.00012 -0.00214 0.00197
Br17 0.00075 -0.00063 -0.00067
Br18 -0.00209 0.00196 0.00837
Br19 0.00035 0.00172 0.00053
Br20 0.00015 0.00072 0.00046
Br21 0.00049 0.00090 -0.00018
Br22 -0.00044 -0.00302 0.00453
Br23 0.00064 0.00145 -0.00157
Br24 -0.00028 0.00134 0.00067
Br25 -0.00064 0.00064 0.00000
Br26 -0.00013 -0.00145 -0.00084
Br27 -0.00271 -0.00071 0.00133
Br28 0.00095 0.00010 -0.00110
Br29 -0.00014 0.00015 0.00223
Br30 -0.00022 0.00088 0.00082
Br31 0.00089 0.00082 0.00097
Br32 0.00105 -0.00136 -0.00052
Pb1 -0.00003 -0.00049 0.00023
Pb2 -0.00226 0.00004 0.00112
Pb3 0.00008 -0.00211 0.00121
Pb4 -0.00183 -0.00314 0.00393
Pb5 0.00143 -0.00184 -0.00125
Pb6 0.00306 0.00032 0.00354
Pb7 0.00010 0.00252 -0.00021
Pb8 0.00012 0.00094 -0.00129
Pb9 -0.00264 -0.00005 -0.00293
Pb10 0.00138 0.00179 -0.00331
Pb11 -0.00321 0.00196 0.00054

K8 moved by 0.00284 0.00416 -0.01413; energy -249274.180476
O1 0.00046 -0.00134 0.00020
O2 0.00089 0.00420 -0.00082
O3 0.00006 -0.00063 0.00108
O4 0.00070 0.00176 0.00066
K1 -0.00077 -0.00023 -0.00001
K2 0.00244 -0.00163 0.00041
K3 0.00029 -0.00077 -0.00005
K4 -0.00052 0.00095 -0.00068
K5 -0.00059 -0.00103 -0.00124
K6 0.00002 -0.00070 -0.00241
K7 0.00010 0.00079 -0.00068
K8 -0.00717 0.00110 0.02181
K9 0.00061 -0.00138 -0.00101
K10 0.00114 0.00003 0.00025
K11 0.00031 0.00032 -0.00040
K12 0.00140 -0.00286 0.00038
K13 -0.00051 0.00235 0.00039
K14 -0.00029 -0.00136 -0.00010
K15 0.00035 0.00084 0.00064
K16 0.00067 0.00102 -0.00012
Ca1 -0.00114 0.00037 0.00057
Br1 -0.00015 -0.00039 -0.00054
Br2 -0.00099 -0.00009 -0.00042
Br3 0.00076 0.00012 -0.00004
Br4 0.00049 0.00157 0.00084
Br5 -0.00081 0.00082 0.00133
Br6 0.00069 -0.00081 0.00023
Br7 0.00043 -0.00123 -0.00253
Br8 -0.00041 0.00077 -0.00083
Br9 -0.00031 0.00107 -0.00061
Br10 0.00015 0.00018 -0.00143
Br11 -0.00067 0.00013 -0.00020
Br12 0.00111 -0.00112 -0.00018
Br13 -0.00042 0.00066 0.00005
Br14 -0.00059 0.00104 0.00040
Br15 0.00037 -0.00005 -0.00031
Br16 -0.00014 0.00054 -0.00254
Br17 0.00077 -0.00029 0.00029
Br18 0.00266 -0.00012 -0.00740
Br19 0.00055 -0.00253 0.00125
Br20 -0.00029 0.00072 0.00103
Br21 0.00025 0.00223 0.00021
Br22 -0.00004 0.00126 -0.00352
Br23 0.00048 0.00126 -0.00061
Br24 -0.00009 0.00125 0.00175
Br25 0.00039 0.00010 0.00019
Br26 -0.00006 -0.00121 -0.00189
Br27 0.00175 0.00108 -0.00214
Br28 -0.00009 0.00000 -0.00027
Br29 0.00105 0.00007 -0.00103
Br30 -0.00028 0.00030 -0.00059
Br31 -0.00135 0.00153 -0.00029
Br32 0.00073 -0.00141 0.00026
Pb1 -0.00023 -0.00027 -0.00199
Pb2 -0.00220 0.00048 -0.00023
Pb3 -0.00315 -0.00100 0.00092
Pb4 -0.00210 -0.00297 0.00148
Pb5 0.00141 -0.00139 -0.00234
Pb6 -0.00185 0.00117 0.00079
Pb7 0.00372 0.00223 0.00254
Pb8 -0.00104 -0.00097 0.00077
Pb9 0.00149 -0.00071 0.00099
Pb10 -0.00169 -0.00314 -0.00110
Pb11 0.00117 -0.00268 -0.00118

K9 moved by 0.01500 -0.00001 0.00000; energy -249274.180468
O1 -0.00040 0.00007 -0.00101
O2 0.00089 0.00275 0.00103
O3 -0.00024 -0.00092 0.00137
O4 0.00033 0.00422 -0.00075
K1 -0.00082 -0.00081 -0.00128
K2 0.00109 -0.00050 -0.00039
K3 0.00444 -0.00087 0.00092
K4 -0.00058 0.00101 0.00180
K5 -0.00166 -0.00119 -0.00013
K6 0.00103 0.00078 -0.00067
K7 0.00149 0.00068 -0.00026
K8 -0.00060 0.00112 -0.00016
K9 -0.02294 0.00230 0.00161
K10 0.00081 0.00012 0.00085
K11 0.00086 -0.00024 0.00029
K12 0.00158 -0.00316 -0.00069
K13 -0.00167 0.00210 0.00129
K14 -0.00045 -0.00201 -0.00113
K15 0.00019 -0.00117 0.00052
K16 0.00066 0.00212 0.00104
Ca1 -0.00075 -0.00090 -0.00080
Br1 -0.00012 0.00013 0.00055
Br2 -0.00115 -0.00014 -0.00091
Br3 0.00061 0.00011 -0.00263
Br4 0.00702 0.00121 0.00344
Br5 -0.00086 -0.00021 0.00135
Br6 0.00014 -0.00101 -0.00040
Br7 0.00112 0.00026 0.00012
Br8 -0.00038 0.00061 0.00007
Br9 0.00065 0.00092 -0.00082
Br10 0.00012 0.00088 -0.00181
Br11 0.00042 -0.00095 -0.00116
Br12 0.00055 -0.00040 -0.00043
Br13 0.00056 0.00017 -0.00158
Br14 -0.00040 0.00074 0.00077
Br15 -0.00078 -0.00001 -0.00101
Br16 0.00008 -0.00086 -0.00020
Br17 0.00346 -0.00139 0.00052
Br18 0.00034 0.00062 0.00014
Br19 0.00029 -0.00051 0.00121
Br20 -0.00089 0.00085 0.00109
Br21 0.00031 0.00190 -0.00008
Br22 -0.00037 -0.00122 0.00041
Br23 0.00513 0.00410 -0.00382
Br24 -0.00109 0.00131 0.00107
Br25 0.00006 0.00026 0.00030
Br26 -0.00007 -0.00124 -0.00122
Br27 -0.00040 0.00018 -0.00033
Br28 -0.00024 -0.00004 -0.00056
Br29 0.00085 -0.00013 0.00024
Br30 -0.00038 0.00068 0.00038
Br31 -0.00026 0.00107 -0.00001
Br32 0.00087 -0.00113 -0.00009
Pb1 0.00337 -0.00487 -0.00257
Pb2 -0.00232 -0.00195 0.00119
Pb3 -0.00170 -0.00162 0.00084
Pb4 -0.00235 -0.00466 0.00250
Pb5 0.00293 -0.00039 -0.00243
Pb6 0.00089 0.00018 0.00210
Pb7 0.00202 0.00225 0.00106
Pb8 0.00006 -0.00017 -0.00061
Pb9 -0.00043 -0.00026 -0.00103
Pb10 -0.00096 -0.00025 -0.00058
Pb11 0.00002 -0.00055 0.00148

K9 moved by -0.01500 0.00001 0.00000; energy -249274.180448
O1 0.00015 -0.00234 -0.00120
O2 0.00154 0.00297 0.00055
O3 -0.00003 -0.00125 0.00125
O4 0.00145 0.00015 0.00031
K1 -0.00062 -0.00073 -0.00102
K2 0.00090 -0.00050 -0.00023
K3 -0.00384 -0.00067 -0.00003
K4 0.00086 0.00086 0.00203
K5 0.00062 -0.00047 -0.00128
K6 -0.00124 -0.00190 -0.00213
K7 -0.00094 0.00071 -0.00014
K8 -0.00050 0.00093 -0.00021
K9 0.02434 -0.00514 -0.00239
K10 0.00060 -0.00048 0.00094
K11 -0.00010 0.00080 -0.00016
K12 0.00149 -0.00296 -0.00077
K13 -0.00139 0.00109 0.00207
K14 -0.00044 -0.00140 0.00068
K15 0.00011 -0.00123 0.00058
K16 0.00056 -0.00011 -0.00015
Ca1 -0.00149 0.00162 0.00257
Br1 -0.00003 0.00007 0.00016
Br2 -0.00071 0.00088 -0.00098
Br3 0.00112 -0.00037 0.00143
Br4 -0.00645 0.00157 -0.00304
Br5 -0.00051 0.00166 0.00027
Br6 0.00019 -0.00043 -0.00046
Br7 0.00045 0.00015 0.00041
Br8 -0.00005 0.00049 0.00036
Br9 -0.00180 0.00090 -0.00073
Br10 0.00012 -0.00080 -0.00235
Br11 -0.00203 0.00122 -0.00025
Br12 0.00111 -0.00138 0.00005
Br13 -0.00179 0.00108 0.00108
Br14 -0.00123 0.00043 0.00059
Br15 0.00158 0.00011 -0.00052
Br16 -0.00001 -0.00082 -0.00030
Br17 -0.00183 0.00033 -0.00089
Br18 0.00033 0.00103 0.00041
Br19 0.00061 -0.00031 0.00056
Br20 0.00075 0.00059 0.00040
Br21 0.00043 0.00122 0.00012
Br22 -0.00032 -0.00063 0.00086
Br23 -0.00383 -0.00121 0.00147
Br24 0.00072 0.00129 0.00134
Br25 -0.00031 0.00049 -0.00011
Br26 -0.00011 -0.00143 -0.00152
Br27 -0.00048 0.00021 -0.00047
Br28 0.00109 0.00014 -0.00081
Br29 0.00006 0.00035 0.00096
Br30 -0.00011 0.00050 -0.00015
Br31 -0.00014 0.00125 0.00071
Br32 0.00092 -0.00164 -0.00016
Pb1 -0.00365 0.00416 0.00083
Pb2 -0.00213 0.00249 -0.00030
Pb3 -0.00137 -0.00149 0.00129
Pb4 -0.00158 -0.00144 0.00291
Pb5 -0.00009 -0.00284 -0.00116
Pb6 0.00031 0.00132 0.00223
Pb7 0.00181 0.00249 0.00127
Pb8 -0.00097 0.00015 0.00008
Pb9 -0.00073 -0.00049 -0.00092
Pb10 0.00065 -0.00111 -0.00382
Pb11 -0.00205 -0.00014 -0.00213

K9 moved by -0.00646 0.01354 0.00000; energy -249274.180426
O1 0.00063 -0.00322 -0.00144
O2 0.00133 0.00285 0.00069
O3 -0.00007 -0.00115 0.00125
O4 0.00260 -0.00029 0.00051
K1 -0.00070 -0.00079 -0.00119
K2 0.00096 -0.00052 -0.00025
K3 -0.00149 -0.00201 0.00044
K4 0.00051 0.00079 0.00311
K5 -0.00033 -0.00021 -0.00287
K6 0.00048 -0.00097 -0.00122
K7 0.00017 0.00084 -0.00039
K8 -0.00051 0.00103 -0.00014
K9 0.01414 -0.02264 -0.00316
K10 0.00067 -0.00009 0.00094
K11 -0.00022 0.00164 -0.00016
K12 0.00155 -0.00306 -0.00080
K13 -0.00140 0.00181 0.00154
K14 -0.00062 -0.00225 -0.00014
K15 0.00015 -0.00117 0.00064
K16 0.00160 0.00193 0.00037
Ca1 -0.00278 0.00194 0.00299
Br1 -0.00004 0.00011 0.00026
Br2 -0.00127 0.00000 -0.00110
Br3 0.00084 0.00061 -0.00009
Br4 -0.00355 0.00267 -0.00131
Br5 -0.00180 0.00010 0.00168
Br6 -0.00026 -0.00101 -0.00058
Br7 0.00071 0.00029 0.00033
Br8 -0.00031 0.00058 0.00006
Br9 -0.00127 0.00248 0.00088
Br10 0.00050 -0.00105 -0.00236
Br11 -0.00129 0.00876 0.00186
Br12 0.00138 -0.00149 0.00025
Br13 -0.00103 0.00200 0.00016
Br14 -0.00077 0.00070 0.00094
Br15 0.00112 -0.00052 -0.00070
Br16 0.00010 -0.00089 -0.00037
Br17 -0.00201 0.00155 -0.00142
Br18 0.00020 0.00093 0.00021
Br19 0.00044 -0.00045 0.00101
Br20 0.00050 0.00112 0.00054
Br21 0.00046 0.00149 0.00017
Br22 -0.00041 -0.00083 0.00067
Br23 0.00132 0.00370 -0.00199
Br24 0.00017 0.00138 0.00134
Br25 -0.00015 0.00029 0.00021
Br26 0.00007 -0.00156 -0.00174
Br27 -0.00042 0.00016 -0.00042
Br28 0.00069 0.00018 -0.00085
Br29 0.00015 0.00036 0.00060
Br30 -0.00022 0.00061 0.00017
Br31 -0.00016 0.00110 0.00031
Br32 0.00126 -0.00218 -0.00002
Pb1 -0.00579 0.00198 0.00001
Pb2 -0.00389 0.00273 -0.00103
Pb3 -0.00163 -0.00141 0.00125
Pb4 -0.00223 0.00094 0.00341
Pb5 0.00158 -0.00247 -0.00270
Pb6 0.00036 0.00254 0.00267
Pb7 0.00183 0.00256 0.00116
Pb8 -0.00064 0.00000 -0.00008
Pb9 -0.00065 -0.00037 -0.00082
Pb10 0.00078 -0.00186 -0.00264
Pb11 -0.00136 -0.00031 -0.00068

K9 moved by 0.00646 -0.01354 0.00000; energy -249274.180471
O1 -0.00088 0.00095 -0.00077
O2 0.00110 0.00288 0.00090
O3 -0.00020 -0.00102 0.00137
O4 -0.00083 0.00468 -0.00096
K1 -0.00074 -0.00075 -0.00110
K2 0.00103 -0.00048 -0.00036
K3 0.00203 0.00049 0.00045
K4 -0.00023 0.00107 0.00072
K5 -0.00071 -0.00145 0.00149
K6 -0.00068 -0.00013 -0.00157
K7 0.00037 0.00055 -0.00001
K8 -0.00059 0.00102 -0.00024
K9 -0.01293 0.01975 0.00202
K10 0.00074 -0.00027 0.00084
K11 0.00099 -0.00107 0.00029
K12 0.00151 -0.00306 -0.00067
K13 -0.00166 0.00137 0.00182
K14 -0.00027 -0.00116 -0.00030
K15 0.00014 -0.00123 0.00047
K16 -0.00037 0.00007 0.00052
Ca1 0.00055 -0.00122 -0.00123
Br1 -0.00011 0.00009 0.00045
Br2 -0.00059 0.00073 -0.00080
Br3 0.00087 -0.00088 -0.00113
Br4 0.00443 0.00004 0.00188
Br5 0.00045 0.00134 -0.00006
Br6 0.00060 -0.00043 -0.00029
Br7 0.00086 0.00011 0.00019
Br8 -0.00012 0.00053 0.00037
Br9 0.00014 -0.00074 -0.00256
Br10 -0.00026 0.00113 -0.00180
Br11 -0.00041 -0.00789 -0.00305
Br12 0.00028 -0.00029 -0.00063
Br13 -0.00014 -0.00075 -0.00076
Br14 -0.00086 0.00047 0.00041
Br15 -0.00032 0.00064 -0.00084
Br16 -0.00002 -0.00078 -0.00014
Br17 0.00380 -0.00276 0.00108
Br18 0.00047 0.00071 0.00034
Br19 0.00046 -0.00037 0.00077
Br20 -0.00064 0.00032 0.00095
Br21 0.00028 0.00163 -0.00013
Br22 -0.00027 -0.00103 0.00060
Br23 -0.00019 -0.00100 -0.00019
Br24 -0.00054 0.00122 0.00107
Br25 -0.00009 0.00046 -0.00002
Br26 -0.00025 -0.00110 -0.00099
Br27 -0.00046 0.00024 -0.00038
Br28 0.00016 -0.00008 -0.00052
Br29 0.00076 -0.00014 0.00060
Br30 -0.00027 0.00057 0.00007
Br31 -0.00023 0.00122 0.00039
Br32 0.00052 -0.00059 -0.00023
Pb1 0.00547 -0.00274 -0.00176
Pb2 -0.00058 -0.00220 0.00190
Pb3 -0.00144 -0.00170 0.00088
Pb4 -0.00170 -0.00706 0.00200
Pb5 0.00126 -0.00075 -0.00089
Pb6 0.00083 -0.00105 0.00165
Pb7 0.00199 0.00219 0.00117
Pb8 -0.00028 -0.00002 -0.00045
Pb9 -0.00051 -0.00039 -0.00114
Pb10 -0.00109 0.00051 -0.00176
Pb11 -0.00069 -0.00038 0.00002

K9 moved by -0.00284 -0.00416 0.01413; energy -249274.180491
O1 -0.00030 -0.00152 -0.00011
O2 0.00171 0.00312 -0.00040
O3 0.00026 -0.00128 0.00089
O4 0.00035 0.00195 0.00148
K1 -0.00080 -0.00085 -0.00052
K2 0.00104 -0.00044 0.00005
K3 -0.00033 -0.00012 -0.00118
K4 0.00018 0.00201 0.00287
K5 0.00039 -0.00289 0.00143
K6 -0.00008 -0.00036 -0.00231
K7 -0.00036 0.00046 -0.00010
K8 -0.00055 0.00115 0.00032
K9 0.00589 0.00216 -0.01837
K10 0.00090 -0.00022 0.00085
K11 0.00032 0.00013 -0.00015
K12 0.00158 -0.00320 -0.00021
K13 -0.00148 0.00101 0.00215
K14 -0.00103 -0.00156 0.00126
K15 0.00012 -0.00121 0.00107
K16 0.00048 0.00009 -0.00075
Ca1 -0.00225 0.00153 -0.00013
Br1 -0.00004 -0.00001 -0.00024
Br2 -0.00054 0.00120 -0.00084
Br3 -0.00022 -0.00016 -0.00150
Br4 0.00233 0.00112 0.00299
Br5 -0.00005 0.00201 0.00103
Br6 0.00048 -0.00054 0.00001
Br7 0.00073 0.00026 -0.00043
Br8 -0.00070 0.00068 -0.00063
Br9 -0.00091 0.00156 0.00239
Br10 0.00009 0.00031 -0.00181
Br11 -0.00093 0.00046 0.00059
Br12 0.00109 -0.00124 -0.00033
Br13 -0.00119 0.00104 0.00333
Br14 -0.00105 0.00092 -0.00007
Br15 0.00090 0.00018 -0.00008
Br16 -0.00003 -0.00094 -0.00061
Br17 0.00118 -0.00127 0.00166
Br18 0.00010 0.00057 0.00004
Br19 0.00062 -0.00024 0.00024
Br20 0.00031 0.00030 0.00073
Br21 0.00028 0.00185 -0.00019
Br22 -0.00057 -0.00121 0.00011
Br23 -0.00358 -0.00218 0.00336
Br24 0.00031 0.00114 0.00196
Br25 -0.00028 0.00071 -0.00035
Br26 0.00013 -0.00165 -0.00193
Br27 -0.00050 0.00023 -0.00087
Br28 0.00026 -0.00018 -0.00092
Br29 0.00060 -0.00010 -0.00018
Br30 -0.00012 0.00042 -0.00070
Br31 -0.00019 0.00100 -0.00065
Br32 0.00088 -0.00120 0.00033
Pb1 -0.00147 0.00098 -0.00367
Pb2 -0.00126 -0.00077 -0.00043
Pb3 -0.00138 -0.00176 0.00155
Pb4 -0.00168 -0.00362 0.00100
Pb5 -0.00076 -0.00395 -0.00129
Pb6 0.00024 0.00273 0.00311
Pb7 0.00201 0.00210 0.00257
Pb8 -0.00108 0.00050 0.00092
Pb9 -0.00072 -0.00015 -0.00002
Pb10 0.00108 -0.00060 -0.00010
Pb11 -0.00042 -0.00050 0.00176

K9 moved by 0.00284 0.00416 -0.01413; energy -249274.180498
O1 0.00005 -0.00075 -0.00211
O2 0.00072 0.00260 0.00198
O3 -0.00053 -0.00090 0.00172
O4 0.00143 0.00243 -0.00193
K1 -0.00064 -0.00070 -0.00178
K2 0.00095 -0.00056 -0.00066
K3 0.00086 -0.00142 0.00207
K4 0.00010 -0.00013 0.00096
K5 -0.00140 0.00119 -0.00280
K6 -0.00012 -0.00074 -0.00049
K7 0.00091 0.00093 -0.00031
K8 -0.00055 0.00090 -0.00069
K9 -0.00479 -0.00488 0.01732
K10 0.00051 -0.00013 0.00093
K11 0.00044 0.00044 0.00028
K12 0.00149 -0.00292 -0.00125
K13 -0.00157 0.00218 0.00121
K14 0.00015 -0.00185 -0.00172
K15 0.00018 -0.00119 0.00003
K16 0.00075 0.00191 0.00164
Ca1 0.00001 -0.00081 0.00192
Br1 -0.00011 0.00021 0.00096
Br2 -0.00132 -0.00045 -0.00105
Br3 0.00194 -0.00011 0.00031
Br4 -0.00133 0.00157 -0.00234
Br5 -0.00131 -0.00056 0.00061
Br6 -0.00015 -0.00090 -0.00089
Br7 0.00084 0.00015 0.00095
Br8 0.00027 0.00043 0.00105
Br9 -0.00022 0.00012 -0.00413
Br10 0.00014 -0.00023 -0.00234
Br11 -0.00069 -0.00020 -0.00202
Br12 0.00057 -0.00054 -0.00005
Br13 -0.00017 0.00021 -0.00363
Br14 -0.00057 0.00025 0.00144
Br15 -0.00011 -0.00007 -0.00145
Br16 0.00011 -0.00073 0.00010
Br17 0.00034 0.00035 -0.00206
Br18 0.00057 0.00108 0.00050
Br19 0.00029 -0.00058 0.00153
Br20 -0.00045 0.00114 0.00076
Br21 0.00046 0.00128 0.00023
Br22 -0.00012 -0.00064 0.00116
Br23 0.00500 0.00512 -0.00573
Br24 -0.00067 0.00146 0.00046
Br25 0.00003 0.00004 0.00054
Br26 -0.00031 -0.00102 -0.00080
Br27 -0.00037 0.00017 0.00007
Br28 0.00060 0.00028 -0.00045
Br29 0.00031 0.00032 0.00138
Br30 -0.00038 0.00076 0.00094
Br31 -0.00021 0.00131 0.00135
Br32 0.00091 -0.00157 -0.00059
Pb1 0.00123 -0.00174 0.00189
Pb2 -0.00321 0.00129 0.00133
Pb3 -0.00169 -0.00135 0.00058
Pb4 -0.00224 -0.00248 0.00440
Pb5 0.00358 0.00070 -0.00229
Pb6 0.00095 -0.00124 0.00122
Pb7 0.00181 0.00265 -0.00024
Pb8 0.00016 -0.00052 -0.00144
Pb9 -0.00045 -0.00060 -0.00193
Pb10 -0.00141 -0.00077 -0.00431
Pb11 -0.00162 -0.00020 -0.00241

K10 moved by 0.01500 -0.00001 0.00000; energy -249274.180450
O1 -0.00037 -0.00123 -0.00068
O2 0.00195 0.00338 -0.00031
O3 0.00264 -0.00104 -0.00004
O4 0.00085 0.00208 0.00052
K1 -0.00070 -0.00072 -0.00120
K2 0.00108 -0.00053 -0.00020
K3 0.00006 -0.00072 0.00066
K4 0.00154 0.00135 0.00177
K5 -0.00051 0.00016 -0.00068
K6 -0.00013 -0.00063 -0.00123
K7 0.00023 0.00067 -0.00023
K8 -0.00017 0.00110 -0.00055
K9 0.00072 -0.00133 -0.00030
K10 -0.02551 -0.00284 0.00396
K11 0.00171 0.00040 0.00029
K12 0.00161 -0.00284 -0.00076
K13 -0.00154 0.00159 0.00175
K14 -0.00051 -0.00169 -0.00012
K15 0.00072 -0.00174 -0.00047
K16 0.00123 0.00097 0.00274
Ca1 -0.00098 0.00041 0.00093
Br1 0.00038 0.00010 -0.00056
Br2 0.00190 0.00103 -0.00060
Br3 0.00077 -0.00139 -0.00045
Br4 0.00035 0.00169 0.00085
Br5 0.00020 0.00106 0.00052
Br6 0.00055 -0.00070 -0.00030
Br7 0.00080 -0.00006 0.00041
Br8 -0.00027 0.00054 0.00030
Br9 -0.00056 0.00088 -0.00078
Br10 0.00636 0.00207 -0.00361
Br11 -0.00187 0.00007 -0.00084
Br12 0.00086 -0.00091 -0.00013
Br13 -0.00034 0.00142 -0.00044
Br14 -0.00083 0.00065 0.00067
Br15 0.00113 -0.00039 -0.00201
Br16 -0.00108 -0.00065 -0.00036
Br17 0.00066 -0.00082 -0.00016
Br18 0.00031 0.00083 0.00030
Br19 0.00044 -0.00049 0.00088
Br20 -0.00008 0.00073 0.00068
Br21 -0.00019 0.00062 0.00000
Br22 0.00614 0.00076 -0.00424
Br23 0.00063 0.00128 -0.00126
Br24 -0.00028 0.00173 0.00102
Br25 0.00118 0.00051 0.00048
Br26 -0.00007 -0.00132 -0.00135
Br27 -0.00049 0.00026 -0.00053
Br28 0.00219 -0.00105 -0.00120
Br29 0.00055 0.00018 0.00085
Br30 -0.00016 0.00098 0.00021
Br31 0.00014 0.00108 0.00073
Br32 0.00068 -0.00137 -0.00029
Pb1 0.00134 -0.00215 -0.00331
Pb2 -0.00184 0.00028 0.00024
Pb3 0.00293 0.00276 0.00651
Pb4 -0.00239 -0.00252 0.00104
Pb5 0.00022 -0.00483 -0.00187
Pb6 0.00044 0.00077 0.00191
Pb7 0.00176 0.00202 0.00140
Pb8 0.00129 -0.00301 0.00162
Pb9 -0.00472 -0.00087 0.00064
Pb10 -0.00005 -0.00079 -0.00239
Pb11 -0.00298 0.00224 -0.00040

K10 moved by -0.01500 0.00001 0.00000; energy -249274.180430
O1 0.00012 -0.00103 -0.00153
O2 0.00047 0.00234 0.00190
O3 -0.00271 -0.00117 0.00288
O4 0.00094 0.00231 -0.00096
K1 -0.00074 -0.00083 -0.00109
K2 0.00090 -0.00047 -0.00041
K3 0.00048 -0.00081 0.00023
K4 -0.00128 0.00051 0.00206
K5 -0.00053 -0.00183 -0.00071
K6 -0.00008 -0.00047 -0.00157
K7 0.00031 0.00073 -0.00017
K8 -0.00093 0.00095 0.00017
K9 0.00052 -0.00134 -0.00075
K10 0.02672 0.00237 -0.00252
K11 -0.00095 0.00018 -0.00016
K12 0.00145 -0.00328 -0.00070
K13 -0.00152 0.00160 0.00161
K14 -0.00038 -0.00172 -0.00033
K15 -0.00042 -0.00065 0.00159
K16 0.00001 0.00104 -0.00186
Ca1 -0.00125 0.00031 0.00085
Br1 -0.00052 0.00010 0.00127
Br2 -0.00403 -0.00017 -0.00132
Br3 0.00093 0.00114 -0.00078
Br4 0.00068 0.00100 -0.00021
Br5 -0.00157 0.00040 0.00110
Br6 -0.00021 -0.00073 -0.00057
Br7 0.00077 0.00047 0.00011
Br8 -0.00015 0.00057 0.00012
Br9 -0.00059 0.00093 -0.00080
Br10 -0.00568 -0.00183 -0.00068
Br11 0.00025 0.00023 -0.00056
Br12 0.00080 -0.00087 -0.00025
Br13 -0.00084 -0.00016 -0.00016
Br14 -0.00079 0.00053 0.00069
Br15 -0.00034 0.00052 0.00053
Br16 0.00116 -0.00102 -0.00015
Br17 0.00086 -0.00010 -0.00022
Br18 0.00035 0.00082 0.00024
Br19 0.00046 -0.00033 0.00090
Br20 -0.00006 0.00071 0.00081
Br21 0.00092 0.00251 0.00004
Br22 -0.00701 -0.00273 0.00576
Br23 0.00049 0.00143 -0.00093
Br24 -0.00009 0.00087 0.00139
Br25 -0.00143 0.00018 -0.00032
Br26 -0.00011 -0.00135 -0.00138
Br27 -0.00039 0.00014 -0.00026
Br28 -0.00134 0.00112 -0.00016
Br29 0.00036 0.00004 0.00035
Br30 -0.00034 0.00021 0.00002
Br31 -0.00053 0.00123 -0.00003
Br32 0.00110 -0.00140 0.00004
Pb1 -0.00161 0.00138 0.00152
Pb2 -0.00262 0.00025 0.00065
Pb3 -0.00594 -0.00581 -0.00431
Pb4 -0.00156 -0.00358 0.00437
Pb5 0.00263 0.00161 -0.00172
Pb6 0.00075 0.00072 0.00242
Pb7 0.00207 0.00275 0.00092
Pb8 -0.00221 0.00294 -0.00211
Pb9 0.00354 0.00010 -0.00260
Pb10 -0.00026 -0.00057 -0.00200
Pb11 0.00095 -0.00293 -0.00025

K10 moved by -0.00646 0.01354 0.00000; energy -249274.180464
O1 -0.00012 -0.00110 -0.00096
O2 0.00079 0.00259 0.00216
O3 -0.00103 0.00270 0.00201
O4 0.00105 0.00299 -0.00077
K1 -0.00072 -0.00033 -0.00061
K2 0.00097 -0.00056 -0.00035
K3 0.00038 -0.00020 0.00102
K4 0.00001 0.00039 0.00207
K5 0.00050 -0.00006 -0.00081
K6 -0.00027 -0.00042 -0.00186
K7 0.00027 0.00074 0.00002
K8 -0.00055 0.00099 -0.00020
K9 0.00084 -0.00112 -0.00055
K10 0.00956 -0.02028 -0.00620
K11 -0.00034 0.00047 -0.00015
K12 0.00161 -0.00296 -0.00076
K13 -0.00154 0.00157 0.00160
K14 -0.00044 -0.00169 -0.00019
K15 -0.00055 -0.00117 0.00147
K16 0.00030 0.00017 -0.00096
Ca1 -0.00118 0.00038 0.00077
Br1 -0.00024 0.00049 0.00038
Br2 -0.00304 0.00103 -0.00117
Br3 0.00004 -0.00059 -0.00070
Br4 0.00062 0.00107 0.00009
Br5 -0.00048 -0.00060 0.00164
Br6 -0.00004 -0.00049 -0.00038
Br7 -0.00016 -0.00021 0.00045
Br8 -0.00019 0.00055 0.00016
Br9 -0.00061 0.00092 -0.00072
Br10 -0.00088 0.00059 -0.00175
Br11 -0.00011 0.00056 -0.00050
Br12 0.00084 -0.00087 -0.00014
Br13 -0.00084 -0.00062 -0.00029
Br14 -0.00076 0.00051 0.00068
Br15 0.00020 0.00181 0.00357
Br16 0.00018 -0.00011 -0.00040
Br17 0.00074 -0.00050 -0.00015
Br18 0.00033 0.00085 0.00033
Br19 0.00041 -0.00042 0.00087
Br20 -0.00005 0.00065 0.00076
Br21 0.00059 0.00100 -0.00016
Br22 -0.00086 -0.00013 0.00058
Br23 0.00041 0.00142 -0.00115
Br24 0.00062 0.00048 0.00170
Br25 -0.00082 0.00849 0.00468
Br26 -0.00010 -0.00134 -0.00122
Br27 -0.00032 0.00011 -0.00016
Br28 -0.00130 0.00449 0.00090
Br29 0.00041 0.00023 0.00057
Br30 0.00014 -0.00020 -0.00020
Br31 -0.00031 0.00121 0.00064
Br32 0.00106 -0.00136 0.00004
Pb1 -0.00245 -0.00030 0.00073
Pb2 -0.00248 0.00021 0.00051
Pb3 0.00004 -0.00528 0.00142
Pb4 -0.00136 -0.00435 0.00239
Pb5 -0.00054 0.00359 -0.00181
Pb6 0.00065 0.00069 0.00194
Pb7 0.00175 0.00311 0.00078
Pb8 -0.00344 0.00091 -0.00353
Pb9 0.00088 -0.00164 -0.00324
Pb10 -0.00017 -0.00061 -0.00216
Pb11 0.00208 0.00154 -0.00270

K10 moved by 0.00646 -0.01354 0.00000; energy -249274.180478
O1 -0.00013 -0.00117 -0.00125
O2 0.00164 0.00312 -0.00058
O3 0.00085 -0.00490 0.00071
O4 0.00074 0.00139 0.00032
K1 -0.00073 -0.00122 -0.00168
K2 0.00102 -0.00044 -0.00026
K3 0.00016 -0.00134 -0.00014
K4 0.00027 0.00148 0.00176
K5 -0.00153 -0.00160 -0.00059
K6 0.00006 -0.00069 -0.00094
K7 0.00028 0.00065 -0.00042
K8 -0.00054 0.00106 -0.00017
K9 0.00039 -0.00155 -0.00050
K10 -0.00821 0.01988 0.00775
K11 0.00110 0.00010 0.00028
K12 0.00146 -0.00316 -0.00070
K13 -0.00152 0.00162 0.00176
K14 -0.00045 -0.00173 -0.00025
K15 0.00085 -0.00124 -0.00036
K16 0.00093 0.00182 0.00186
Ca1 -0.00105 0.00035 0.00101
Br1 0.00009 -0.00029 0.00034
Br2 0.00099 -0.00021 -0.00074
Br3 0.00167 0.00032 -0.00053
Br4 0.00041 0.00162 0.00055
Br5 -0.00089 0.00207 -0.00001
Br6 0.00037 -0.00095 -0.00049
Br7 0.00173 0.00061 0.00007
Br8 -0.00024 0.00056 0.00026
Br9 -0.00054 0.00090 -0.00087
Br10 0.00109 -0.00051 -0.00239
Br11 -0.00151 -0.00026 -0.00090
Br12 0.00082 -0.00091 -0.00024
Br13 -0.00034 0.00187 -0.00031
Br14 -0.00086 0.00066 0.00068
Br15 0.00059 -0.00169 -0.00515
Br16 -0.00010 -0.00156 -0.00011
Br17 0.00077 -0.00041 -0.00023
Br18 0.00034 0.00080 0.00022
Br19 0.00049 -0.00040 0.00090
Br20 -0.00009 0.00079 0.00073
Br21 0.00015 0.00212 0.00020
Br22 0.00021 -0.00171 0.00065
Br23 0.00072 0.00129 -0.00103
Br24 -0.00098 0.00212 0.00071
Br25 0.00062 -0.00737 -0.00423
Br26 -0.00008 -0.00133 -0.00151
Br27 -0.00055 0.00029 -0.00065
Br28 0.00232 -0.00485 -0.00227
Br29 0.00050 -0.00001 0.00063
Br30 -0.00063 0.00138 0.00043
Br31 -0.00008 0.00110 0.00006
Br32 0.00072 -0.00141 -0.00029
Pb1 0.00219 -0.00045 -0.00251
Pb2 -0.00198 0.00031 0.00038
Pb3 -0.00312 0.00216 0.00068
Pb4 -0.00257 -0.00177 0.00303
Pb5 0.00336 -0.00678 -0.00178
Pb6 0.00054 0.00079 0.00239
Pb7 0.00208 0.00166 0.00154
Pb8 0.00255 -0.00094 0.00306
Pb9 -0.00206 0.00089 0.00128
Pb10 -0.00014 -0.00076 -0.00223
Pb11 -0.00416 -0.00224 0.00207

K10 moved by -0.00284 -0.00416 0.01413; energy -249274.180388
O1 0.00021 -0.00085 -0.00272
O2 0.00040 0.00469 0.00015
O3 -0.00185 -0.00223 0.00374
O4 0.00219 0.00224 -0.00117
K1 -0.00077 -0.00070 -0.00084
K2 0.00108 -0.00048 0.00009
K3 0.00052 0.00000 0.00022
K4 -0.00055 0.00098 0.00096
K5 -0.00080 -0.00143 -0.00158
K6 0.00011 -0.00067 -0.00098
K7 0.00026 0.00085 0.00068
K8 -0.00089 0.00088 0.00049
K9 0.00047 -0.00137 -0.00063
K10 0.00946 0.00126 -0.03367
K11 0.00012 -0.00003 -0.00016
K12 0.00160 -0.00307 -0.00048
K13 -0.00145 0.00156 0.00215
K14 -0.00041 -0.00162 0.00026
K15 -0.00040 -0.00054 0.00064
K16 0.00250 0.00076 0.00179
Ca1 -0.00117 0.00022 0.00153
Br1 -0.00048 -0.00046 0.00028
Br2 -0.00115 0.00020 0.00049
Br3 0.00117 -0.00004 0.00063
Br4 0.00076 0.00101 -0.00047
Br5 -0.00158 0.00264 0.00135
Br6 0.00030 -0.00047 -0.00130
Br7 0.00096 0.00051 0.00032
Br8 -0.00034 0.00056 -0.00018
Br9 -0.00064 0.00097 -0.00118
Br10 -0.00289 -0.00078 0.00069
Br11 -0.00012 0.00021 -0.00061
Br12 0.00074 -0.00093 -0.00077
Br13 -0.00053 0.00080 0.00044
Br14 -0.00083 0.00061 0.00028
Br15 0.00071 0.00327 0.01038
Br16 -0.00008 -0.00098 -0.00020
Br17 0.00100 -0.00009 -0.00022
Br18 0.00034 0.00095 -0.00014
Br19 0.00042 -0.00045 0.00037
Br20 -0.00010 0.00059 0.00040
Br21 0.00022 0.00246 0.00064
Br22 -0.00770 -0.00340 0.00804
Br23 0.00024 0.00111 -0.00159
Br24 -0.00021 0.00140 0.00182
Br25 0.00012 0.00215 0.00257
Br26 0.00008 -0.00121 -0.00237
Br27 -0.00055 0.00024 -0.00075
Br28 0.00038 -0.00097 0.00050
Br29 0.00092 -0.00031 -0.00038
Br30 -0.00027 0.00090 0.00043
Br31 -0.00022 0.00155 -0.00036
Br32 0.00075 -0.00127 -0.00033
Pb1 -0.00335 0.00116 -0.00044
Pb2 -0.00255 0.00031 0.00158
Pb3 0.00202 0.00146 -0.00106
Pb4 -0.00395 -0.00427 0.00536
Pb5 0.00231 -0.00263 -0.00466
Pb6 0.00035 0.00052 0.00375
Pb7 0.00214 0.00150 0.00239
Pb8 0.00168 -0.00243 -0.00042
Pb9 0.00091 -0.00195 0.00636
Pb10 -0.00041 -0.00054 -0.00099
Pb11 -0.00121 -0.00435 -0.00109

K10 moved by 0.00284 0.00416 -0.01413; energy -249274.180365
O1 -0.00047 -0.00142 0.00052
O2 0.00200 0.00105 0.00145
O3 0.00177 0.00001 -0.00089
O4 -0.00041 0.00215 0.00072
K1 -0.00067 -0.00085 -0.00146
K2 0.00091 -0.00052 -0.00070
K3 0.00003 -0.00153 0.00067
K4 0.00083 0.00089 0.00287
K5 -0.00023 -0.00024 0.00019
K6 -0.00032 -0.00043 -0.00182
K7 0.00029 0.00054 -0.00109
K8 -0.00021 0.00117 -0.00086
K9 0.00076 -0.00130 -0.00042
K10 -0.00799 -0.00113 0.03545
K11 0.00064 0.00059 0.00029
K12 0.00147 -0.00304 -0.00098
K13 -0.00161 0.00163 0.00121
K14 -0.00047 -0.00180 -0.00071
K15 0.00069 -0.00186 0.00046
K16 -0.00130 0.00124 -0.00090
Ca1 -0.00106 0.00051 0.00025
Br1 0.00033 0.00066 0.00044
Br2 -0.00070 0.00054 -0.00238
Br3 0.00053 -0.00023 -0.00186
Br4 0.00027 0.00168 0.00111
Br5 0.00023 -0.00118 0.00025
Br6 0.00003 -0.00097 0.00044
Br7 0.00061 -0.00010 0.00020
Br8 -0.00009 0.00054 0.00061
Br9 -0.00051 0.00084 -0.00040
Br10 0.00324 0.00089 -0.00487
Br11 -0.00150 0.00008 -0.00080
Br12 0.00092 -0.00085 0.00039
Br13 -0.00064 0.00046 -0.00104
Br14 -0.00079 0.00057 0.00108
Br15 0.00013 -0.00342 -0.01250
Br16 0.00016 -0.00070 -0.00031
Br17 0.00051 -0.00083 -0.00017
Br18 0.00033 0.00070 0.00069
Br19 0.00049 -0.00036 0.00141
Br20 -0.00004 0.00085 0.00109
Br21 0.00051 0.00067 -0.00060
Br22 0.00659 0.00135 -0.00638
Br23 0.00089 0.00160 -0.00059
Br24 -0.00016 0.00120 0.00059
Br25 -0.00036 -0.00140 -0.00240
Br26 -0.00026 -0.00146 -0.00037
Br27 -0.00032 0.00016 -0.00005
Br28 0.00047 0.00108 -0.00187
Br29 0.00000 0.00052 0.00158
Br30 -0.00023 0.00029 -0.00019
Br31 -0.00017 0.00077 0.00106
Br32 0.00103 -0.00150 0.00007
Pb1 0.00312 -0.00193 -0.00132
Pb2 -0.00190 0.00021 -0.00069
Pb3 -0.00509 -0.00455 0.00316
Pb4 0.00004 -0.00183 0.00002
Pb5 0.00052 -0.00062 0.00109
Pb6 0.00084 0.00097 0.00057
Pb7 0.00169 0.00326 -0.00007
Pb8 -0.00259 0.00239 -0.00010
Pb9 -0.00204 0.00115 -0.00818
Pb10 0.00010 -0.00082 -0.00341
Pb11 -0.00084 0.00363 0.00043

K11 moved by 0.01500 -0.00001 0.00000; energy -249274.180332
O1 0.00012 -0.00153 -0.00206
O2 0.00121 0.00270 0.00086
O3 -0.00066 -0.00185 0.00194
O4 0.00106 0.00097 -0.00116
K1 -0.00064 -0.00079 -0.00106
K2 0.00096 -0.00044 -0.00037
K3 -0.00064 -0.00085 0.00031
K4 -0.00030 0.00031 0.00217
K5 0.00134 -0.00209 -0.00168
K6 0.00043 -0.00044 -0.00220
K7 0.00033 0.00079 -0.00020
K8 -0.00058 0.00100 -0.00013
K9 0.00110 -0.00178 -0.00063
K10 0.00204 -0.00034 0.00084
K11 -0.04085 0.00267 -0.00597
K12 0.00155 -0.00314 -0.00081
K13 -0.00138 0.00149 0.00153
K14 -0.00046 -0.00176 -0.00024
K15 -0.00007 -0.00110 0.00156
K16 0.00280 -0.00106 -0.00146
Ca1 -0.00241 0.00077 0.00273
Br1 -0.00039 0.00006 0.00095
Br2 0.01151 -0.00499 0.00564
Br3 0.00087 0.00037 -0.00042
Br4 0.00054 0.00088 -0.00001
Br5 -0.00219 0.00081 0.00132
Br6 -0.00076 -0.00078 -0.00075
Br7 0.00076 0.00030 0.00029
Br8 -0.00018 0.00055 0.00011
Br9 -0.00084 0.00099 -0.00118
Br10 0.00864 0.00337 -0.00417
Br11 0.00080 -0.00014 -0.00071
Br12 0.00092 -0.00099 -0.00020
Br13 -0.00146 -0.00036 0.00000
Br14 -0.00078 0.00062 0.00064
Br15 -0.00016 -0.00021 -0.00074
Br16 0.00044 -0.00097 -0.00022
Br17 0.00643 -0.00569 0.00287
Br18 0.00023 0.00083 0.00034
Br19 0.00041 -0.00037 0.00090
Br20 0.00025 0.00070 0.00080
Br21 0.00150 0.00172 -0.00030
Br22 -0.00082 -0.00030 0.00036
Br23 0.00057 0.00170 -0.00101
Br24 0.00416 0.00637 -0.00082
Br25 -0.00135 0.00075 -0.00021
Br26 0.00003 -0.00142 -0.00153
Br27 -0.00045 0.00017 -0.00040
Br28 0.00046 -0.00032 -0.00100
Br29 0.00042 0.00012 0.00046
Br30 -0.00009 0.00032 -0.00034
Br31 -0.00018 0.00117 0.00027
Br32 0.00272 -0.00148 0.00019
Pb1 -0.00083 0.00241 -0.00002
Pb2 -0.00351 0.00055 0.00127
Pb3 -0.00048 -0.00155 -0.00183
Pb4 0.00100 -0.00200 0.00521
Pb5 0.00595 0.00137 0.00006
Pb6 0.00080 0.00086 0.00262
Pb7 0.00177 0.00260 0.00135
Pb8 -0.00045 0.00069 -0.00030
Pb9 -0.00007 -0.00022 -0.00101
Pb10 -0.00006 -0.00072 -0.00203
Pb11 -0.00109 -0.00130 -0.00045

K11 moved by -0.01500 0.00001 0.00000; energy -249274.180321
O1 -0.00038 -0.00074 -0.00014
O2 0.00122 0.00303 0.00072
O3 0.00039 -0.00032 0.00068
O4 0.00071 0.00342 0.00072
K1 -0.00081 -0.00075 -0.00124
K2 0.00103 -0.00056 -0.00024
K3 0.00118 -0.00069 0.00058
K4 0.00058 0.00156 0.00165
K5 -0.00239 0.00044 0.00029
K6 -0.00064 -0.00067 -0.00060
K7 0.00022 0.00060 -0.00021
K8 -0.00052 0.00105 -0.00025
K9 0.00013 -0.00089 -0.00042
K10 -0.00063 -0.00001 0.00095
K11 0.04149 -0.00204 0.00579
K12 0.00152 -0.00297 -0.00065
K13 -0.00169 0.00170 0.00183
K14 -0.00042 -0.00165 -0.00021
K15 0.00036 -0.00130 -0.00045
K16 -0.00155 0.00304 0.00233
Ca1 0.00018 -0.00004 -0.00094
Br1 0.00025 0.00013 -0.00024
Br2 -0.01274 0.00547 -0.00713
Br3 0.00083 -0.00064 -0.00081
Br4 0.00049 0.00182 0.00066
Br5 0.00083 0.00063 0.00031
Br6 0.00110 -0.00066 -0.00011
Br7 0.00081 0.00010 0.00023
Br8 -0.00024 0.00056 0.00032
Br9 -0.00030 0.00082 -0.00040
Br10 -0.00891 -0.00357 0.00019
Br11 -0.00244 0.00046 -0.00069
Br12 0.00074 -0.00079 -0.00018
Br13 0.00028 0.00161 -0.00060
Br14 -0.00084 0.00055 0.00072
Br15 0.00094 0.00032 -0.00080
Br16 -0.00036 -0.00070 -0.00028
Br17 -0.00509 0.00500 -0.00344
Br18 0.00043 0.00082 0.00021
Br19 0.00049 -0.00044 0.00088
Br20 -0.00039 0.00074 0.00069
Br21 -0.00076 0.00140 0.00033
Br22 0.00013 -0.00156 0.00091
Br23 0.00056 0.00101 -0.00117
Br24 -0.00437 -0.00354 0.00317
Br25 0.00110 0.00000 0.00040
Br26 -0.00021 -0.00125 -0.00120
Br27 -0.00042 0.00022 -0.00040
Br28 0.00040 0.00042 -0.00037
Br29 0.00049 0.00010 0.00075
Br30 -0.00041 0.00086 0.00057
Br31 -0.00021 0.00114 0.00043
Br32 -0.00092 -0.00129 -0.00046
Pb1 0.00058 -0.00319 -0.00175
Pb2 -0.00093 -0.00003 -0.00038
Pb3 -0.00259 -0.00157 0.00398
Pb4 -0.00495 -0.00411 0.00016
Pb5 -0.00309 -0.00458 -0.00364
Pb6 0.00040 0.00063 0.00170
Pb7 0.00205 0.00215 0.00098
Pb8 -0.00047 -0.00071 -0.00023
Pb9 -0.00109 -0.00053 -0.00094
Pb10 -0.00026 -0.00064 -0.00237
Pb11 -0.00094 0.00059 -0.00020

K11 moved by -0.00646 0.01354 0.00000; energy -249274.180399
O1 -0.00027 -0.00007 -0.00068
O2 0.00111 0.00281 0.00079
O3 0.00005 -0.00076 0.00130
O4 -0.00055 0.00331 -0.00092
K1 -0.00075 -0.00081 -0.00112
K2 0.00103 -0.00055 -0.00039
K3 0.00053 0.00100 -0.00014
K4 -0.00032 0.00266 0.00070
K5 -0.00258 -0.00028 0.00026
K6 -0.00005 -0.00073 -0.00160
K7 0.00030 0.00078 -0.00013
K8 -0.00059 0.00112 -0.00023
K9 -0.00006 -0.00002 -0.00039
K10 0.00023 0.00012 0.00071
K11 0.02017 -0.02539 0.00883
K12 0.00140 -0.00303 -0.00038
K13 -0.00164 0.00161 0.00185
K14 -0.00046 -0.00159 -0.00022
K15 0.00034 -0.00157 -0.00009
K16 -0.00201 0.00184 0.00209
Ca1 -0.00040 -0.00056 -0.00158
Br1 -0.00006 0.00014 0.00038
Br2 -0.00962 0.00533 -0.00558
Br3 0.00128 -0.00113 -0.00073
Br4 0.00035 0.00094 -0.00004
Br5 -0.00038 0.00125 0.00060
Br6 0.00065 -0.00061 -0.00033
Br7 0.00104 -0.00005 0.00013
Br8 -0.00027 0.00062 0.00020
Br9 -0.00020 0.00078 -0.00031
Br10 -0.00002 0.00111 -0.00192
Br11 -0.00351 0.00443 0.00012
Br12 0.00054 -0.00080 -0.00046
Br13 -0.00037 0.00035 -0.00024
Br14 -0.00082 0.00052 0.00060
Br15 0.00007 0.00022 -0.00094
Br16 -0.00034 -0.00083 0.00019
Br17 -0.00627 0.00732 -0.00463
Br18 0.00036 0.00083 0.00030
Br19 0.00049 -0.00042 0.00079
Br20 -0.00028 0.00063 0.00106
Br21 -0.00020 0.00249 0.00119
Br22 0.00007 -0.00165 0.00070
Br23 0.00090 0.00080 -0.00137
Br24 0.00157 0.00581 -0.00102
Br25 0.00005 0.00068 0.00009
Br26 -0.00011 -0.00125 -0.00121
Br27 -0.00047 0.00015 -0.00042
Br28 0.00001 -0.00024 -0.00070
Br29 0.00051 0.00007 0.00064
Br30 -0.00041 0.00058 0.00005
Br31 -0.00022 0.00106 0.00022
Br32 -0.00010 -0.00029 -0.00031
Pb1 0.00336 0.00018 -0.00062
Pb2 -0.00115 -0.00020 0.00182
Pb3 -0.00174 -0.00239 0.00096
Pb4 -0.00260 -0.00591 0.00199
Pb5 0.00207 -0.00428 -0.00020
Pb6 0.00053 0.00044 0.00208
Pb7 0.00200 0.00238 0.00127
Pb8 -0.00003 0.00012 -0.00019
Pb9 -0.00072 -0.00031 -0.00101
Pb10 -0.00026 -0.00048 -0.00217
Pb11 -0.00117 0.00170 0.00034

K11 moved by 0.00646 -0.01354 0.00000; energy -249274.180396
O1 0.00002 -0.00219 -0.00154
O2 0.00132 0.00291 0.00079
O3 -0.00032 -0.00141 0.00132
O4 0.00233 0.00107 0.00047
K1 -0.00069 -0.00074 -0.00117
K2 0.00096 -0.00045 -0.00022
K3 0.00002 -0.00252 0.00102
K4 0.00060 -0.00081 0.00315
K5 0.00152 -0.00139 -0.00165
K6 -0.00016 -0.00038 -0.00119
K7 0.00025 0.00061 -0.00028
K8 -0.00050 0.00093 -0.00014
K9 0.00129 -0.00266 -0.00066
K10 0.00118 -0.00048 0.00108
K11 -0.01952 0.02602 -0.00849
K12 0.00167 -0.00309 -0.00108
K13 -0.00142 0.00159 0.00151
K14 -0.00043 -0.00182 -0.00023
K15 -0.00004 -0.00083 0.00119
K16 0.00327 0.00016 -0.00121
Ca1 -0.00183 0.00128 0.00336
Br1 -0.00009 0.00005 0.00034
Br2 0.00811 -0.00465 0.00389
Br3 0.00042 0.00086 -0.00051
Br4 0.00068 0.00175 0.00068
Br5 -0.00098 0.00020 0.00103
Br6 -0.00032 -0.00083 -0.00054
Br7 0.00053 0.00046 0.00039
Br8 -0.00016 0.00048 0.00023
Br9 -0.00095 0.00103 -0.00127
Br10 0.00030 -0.00101 -0.00226
Br11 0.00193 -0.00453 -0.00165
Br12 0.00112 -0.00098 0.00008
Br13 -0.00080 0.00090 -0.00036
Br14 -0.00080 0.00065 0.00076
Br15 0.00072 -0.00011 -0.00060
Br16 0.00042 -0.00084 -0.00070
Br17 0.00741 -0.00792 0.00393
Br18 0.00030 0.00082 0.00024
Br19 0.00042 -0.00040 0.00098
Br20 0.00014 0.00082 0.00043
Br21 0.00093 0.00068 -0.00107
Br22 -0.00076 -0.00021 0.00057
Br23 0.00022 0.00190 -0.00081
Br24 -0.00186 -0.00317 0.00340
Br25 -0.00030 0.00007 0.00010
Br26 -0.00007 -0.00142 -0.00152
Br27 -0.00040 0.00024 -0.00038
Br28 0.00084 0.00034 -0.00067
Br29 0.00040 0.00015 0.00056
Br30 -0.00008 0.00060 0.00019
Br31 -0.00018 0.00125 0.00048
Br32 0.00189 -0.00248 0.00006
Pb1 -0.00365 -0.00093 -0.00114
Pb2 -0.00330 0.00073 -0.00094
Pb3 -0.00132 -0.00071 0.00116
Pb4 -0.00131 -0.00020 0.00342
Pb5 0.00075 0.00103 -0.00339
Pb6 0.00066 0.00104 0.00225
Pb7 0.00183 0.00237 0.00105
Pb8 -0.00089 -0.00014 -0.00033
Pb9 -0.00044 -0.00044 -0.00094
Pb10 -0.00006 -0.00088 -0.00223
Pb11 -0.00086 -0.00241 -0.00097

K11 moved by -0.00284 -0.00416 0.01413; energy -249274.180473
O1 -0.00158 -0.00161 -0.00170
O2 0.00130 0.00319 0.00011
O3 0.00059 -0.00001 0.00082
O4 0.00035 0.00124 0.00101
K1 -0.00078 -0.00075 -0.00084
K2 0.00094 -0.00060 0.00032
K3 0.00036 -0.00196 0.00024
K4 0.00051 -0.00046 0.00192
K5 -0.00136 -0.00019 -0.00150
K6 -0.00091 -0.00098 -0.00108
K7 0.00026 0.00060 -0.00015
K8 -0.00049 0.00097 0.00028
K9 0.00088 -0.00173 -0.00074
K10 0.00063 -0.00034 0.00074
K11 0.00205 0.01367 -0.01842
K12 0.00142 -0.00294 0.00000
K13 -0.00190 0.00198 0.00245
K14 -0.00040 -0.00176 0.00016
K15 0.00077 -0.00122 0.00152
K16 -0.00081 0.00223 -0.00023
Ca1 0.00084 -0.00065 0.00368
Br1 0.00016 0.00005 -0.00043
Br2 0.00392 -0.00246 0.00268
Br3 0.00103 -0.00009 0.00036
Br4 0.00050 0.00154 0.00073
Br5 -0.00064 0.00052 0.00163
Br6 0.00044 -0.00073 -0.00059
Br7 0.00105 0.00000 0.00008
Br8 -0.00046 0.00062 -0.00045
Br9 -0.00101 0.00110 -0.00121
Br10 -0.00520 -0.00228 0.00048
Br11 -0.00102 0.00026 0.00064
Br12 0.00049 -0.00102 -0.00083
Br13 -0.00065 0.00055 0.00009
Br14 -0.00083 0.00053 0.00037
Br15 0.00052 0.00009 -0.00025
Br16 0.00035 -0.00037 -0.00109
Br17 0.00419 -0.00469 0.00341
Br18 0.00049 0.00101 -0.00014
Br19 0.00052 -0.00051 0.00045
Br20 -0.00002 0.00126 0.00021
Br21 0.00000 0.00119 0.00329
Br22 -0.00035 -0.00156 0.00032
Br23 0.00055 0.00131 -0.00107
Br24 -0.00302 -0.00398 0.00475
Br25 0.00055 -0.00013 0.00034
Br26 -0.00018 -0.00140 -0.00225
Br27 -0.00042 0.00025 -0.00083
Br28 0.00014 0.00019 -0.00004
Br29 0.00055 0.00004 0.00012
Br30 -0.00047 0.00041 -0.00008
Br31 -0.00023 0.00108 -0.00028
Br32 0.00018 -0.00208 -0.00020
Pb1 -0.00014 -0.00112 -0.00301
Pb2 -0.00050 0.00186 0.00114
Pb3 -0.00368 -0.00230 0.00298
Pb4 -0.00049 -0.00181 0.00156
Pb5 0.00086 0.00033 -0.00485
Pb6 0.00081 0.00075 0.00319
Pb7 0.00193 0.00235 0.00219
Pb8 -0.00076 -0.00066 -0.00011
Pb9 -0.00071 -0.00048 -0.00004
Pb10 0.00001 -0.00084 -0.00140
Pb11 -0.00115 0.00253 -0.00046

K11 moved by 0.00284 0.00416 -0.01413; energy -249274.180475
O1 0.00134 -0.00065 -0.00052
O2 0.00113 0.00254 0.00147
O3 -0.00085 -0.00216 0.00181
O4 0.00144 0.00315 -0.00147
K1 -0.00066 -0.00080 -0.00145
K2 0.00105 -0.00040 -0.00093
K3 0.00018 0.00043 0.00064
K4 -0.00022 0.00231 0.00190
K5 0.00033 -0.00148 0.00010
K6 0.00071 -0.00012 -0.00172
K7 0.00029 0.00079 -0.00025
K8 -0.00061 0.00108 -0.00065
K9 0.00035 -0.00094 -0.00031
K10 0.00078 -0.00001 0.00104
K11 -0.00118 -0.01342 0.01858
K12 0.00165 -0.00318 -0.00146
K13 -0.00116 0.00120 0.00091
K14 -0.00049 -0.00166 -0.00061
K15 -0.00046 -0.00118 -0.00041
K16 0.00204 -0.00023 0.00114
Ca1 -0.00310 0.00140 -0.00193
Br1 -0.00031 0.00015 0.00114
Br2 -0.00569 0.00320 -0.00458
Br3 0.00067 -0.00017 -0.00159
Br4 0.00053 0.00115 -0.00010
Br5 -0.00072 0.00093 0.00000
Br6 -0.00011 -0.00071 -0.00028
Br7 0.00052 0.00041 0.00045
Br8 0.00004 0.00048 0.00087
Br9 -0.00013 0.00071 -0.00037
Br10 0.00525 0.00228 -0.00463
Br11 -0.00061 0.00006 -0.00204
Br12 0.00118 -0.00076 0.00045
Br13 -0.00053 0.00071 -0.00069
Br14 -0.00079 0.00065 0.00099
Br15 0.00027 0.00002 -0.00129
Br16 -0.00026 -0.00130 0.00057
Br17 -0.00280 0.00387 -0.00385
Br18 0.00018 0.00064 0.00068
Br19 0.00038 -0.00031 0.00133
Br20 -0.00012 0.00018 0.00128
Br21 0.00070 0.00205 -0.00304
Br22 -0.00034 -0.00030 0.00096
Br23 0.00058 0.00140 -0.00111
Br24 0.00279 0.00675 -0.00235
Br25 -0.00080 0.00088 -0.00014
Br26 0.00001 -0.00127 -0.00048
Br27 -0.00045 0.00014 0.00003
Br28 0.00071 -0.00009 -0.00133
Br29 0.00036 0.00018 0.00108
Br30 -0.00002 0.00077 0.00032
Br31 -0.00017 0.00123 0.00098
Br32 0.00166 -0.00069 -0.00023
Pb1 -0.00011 0.00036 0.00125
Pb2 -0.00398 -0.00135 -0.00024
Pb3 0.00059 -0.00081 -0.00085
Pb4 -0.00343 -0.00430 0.00387
Pb5 0.00196 -0.00358 0.00126
Pb6 0.00038 0.00073 0.00114
Pb7 0.00189 0.00239 0.00013
Pb8 -0.00016 0.00063 -0.00042
Pb9 -0.00045 -0.00027 -0.00191
Pb10 -0.00033 -0.00052 -0.00299
Pb11 -0.00089 -0.00322 -0.00019

K12 moved by 0.01500 -0.00001 0.00000; energy -249274.180411
O1 -0.00026 -0.00142 -0.00156
O2 0.00129 0.00168 0.00143
O3 -0.00046 -0.00225 0.00133
O4 0.00111 0.00217 -0.00071
K1 0.00383 -0.00098 -0.00082
K2 0.00006 -0.00068 -0.00044
K3 0.00026 -0.00070 0.00037
K4 0.00020 0.00056 0.00218
K5 -0.00078 -0.00068 -0.00009
K6 -0.00014 -0.00061 -0.00132
K7 -0.00036 0.00078 -0.00068
K8 -0.00071 -0.00025 -0.00045
K9 0.00066 -0.00129 -0.00045
K10 0.00079 -0.00006 0.00101
K11 0.00039 0.00014 -0.00010
K12 -0.03140 0.00080 0.00134
K13 -0.00093 0.00115 0.00127
K14 0.00033 -0.00110 -0.00085
K15 0.00114 -0.00198 -0.00021
K16 0.00065 0.00095 0.00040
Ca1 -0.00083 0.00052 0.00088
Br1 0.00443 0.00377 -0.00150
Br2 -0.00109 0.00039 -0.00086
Br3 0.00138 -0.00021 -0.00039
Br4 0.00060 0.00128 -0.00003
Br5 -0.00078 0.00077 0.00079
Br6 0.00049 -0.00046 -0.00036
Br7 0.00524 -0.00182 0.00221
Br8 0.00940 -0.00942 0.00409
Br9 -0.00103 0.00098 -0.00104
Br10 0.00021 -0.00014 -0.00281
Br11 -0.00084 0.00018 -0.00079
Br12 0.00071 -0.00155 -0.00110
Br13 -0.00077 0.00061 -0.00046
Br14 -0.00169 0.00020 0.00080
Br15 0.00046 0.00008 -0.00076
Br16 0.00063 -0.00065 0.00008
Br17 0.00077 -0.00046 -0.00024
Br18 0.00044 0.00143 0.00016
Br19 0.00795 -0.00309 -0.00747
Br20 0.00003 0.00051 0.00087
Br21 0.00163 0.00097 0.00013
Br22 -0.00031 -0.00121 0.00055
Br23 0.00039 0.00125 -0.00077
Br24 -0.00028 0.00128 0.00114
Br25 -0.00062 0.00017 -0.00046
Br26 -0.00025 -0.00177 -0.00135
Br27 -0.00156 0.00025 -0.00033
Br28 0.00046 -0.00001 -0.00078
Br29 -0.00023 0.00027 0.00086
Br30 -0.00149 0.00023 0.00044
Br31 0.00162 0.00691 0.00117
Br32 0.00069 -0.00148 -0.00011
Pb1 -0.00019 -0.00028 -0.00050
Pb2 -0.00169 0.00055 0.00126
Pb3 -0.00267 0.00018 0.00343
Pb4 -0.00228 -0.00302 0.00307
Pb5 0.00201 -0.00172 -0.00185
Pb6 0.00020 0.00121 0.00266
Pb7 0.00453 0.00459 0.00112
Pb8 -0.00045 0.00064 -0.00034
Pb9 0.00044 0.00146 -0.00093
Pb10 0.00220 -0.00135 -0.00039
Pb11 -0.00356 0.00173 -0.00176

K12 moved by -0.01500 0.00001 0.00000; energy -249274.180365
O1 0.00001 -0.00085 -0.00066
O2 0.00115 0.00402 0.00017
O3 0.00020 0.00007 0.00129
O4 0.00067 0.00222 0.00026
K1 -0.00533 -0.00056 -0.00148
K2 0.00193 -0.00032 -0.00017
K3 0.00028 -0.00084 0.00052
K4 0.00007 0.00130 0.00165
K5 -0.00025 -0.00099 -0.00130
K6 -0.00006 -0.00049 -0.00148
K7 0.00090 0.00061 0.00027
K8 -0.00038 0.00230 0.00008
K9 0.00057 -0.00138 -0.00060
K10 0.00063 -0.00030 0.00077
K11 0.00037 0.00043 0.00023
K12 0.03460 -0.00655 -0.00332
K13 -0.00214 0.00204 0.00210
K14 -0.00121 -0.00232 0.00041
K15 -0.00083 -0.00043 0.00131
K16 0.00058 0.00106 0.00050
Ca1 -0.00140 0.00021 0.00090
Br1 -0.00471 -0.00379 0.00226
Br2 -0.00077 0.00034 -0.00103
Br3 0.00032 -0.00006 -0.00084
Br4 0.00043 0.00141 0.00067
Br5 -0.00058 0.00068 0.00084
Br6 -0.00016 -0.00099 -0.00051
Br7 -0.00375 0.00235 -0.00181
Br8 -0.00949 0.01009 -0.00343
Br9 -0.00012 0.00083 -0.00054
Br10 0.00002 0.00022 -0.00135
Br11 -0.00078 0.00012 -0.00061
Br12 0.00096 -0.00024 0.00072
Br13 -0.00040 0.00064 -0.00013
Br14 0.00007 0.00098 0.00055
Br15 0.00033 0.00004 -0.00077
Br16 -0.00056 -0.00102 -0.00058
Br17 0.00075 -0.00046 -0.00015
Br18 0.00023 0.00021 0.00038
Br19 -0.00724 0.00238 0.00961
Br20 -0.00017 0.00093 0.00062
Br21 -0.00088 0.00215 -0.00012
Br22 -0.00038 -0.00064 0.00072
Br23 0.00074 0.00145 -0.00141
Br24 -0.00009 0.00132 0.00127
Br25 0.00037 0.00058 0.00065
Br26 0.00007 -0.00090 -0.00139
Br27 0.00068 0.00014 -0.00047
Br28 0.00040 0.00011 -0.00059
Br29 0.00115 -0.00005 0.00034
Br30 0.00098 0.00094 -0.00019
Br31 -0.00204 -0.00452 -0.00046
Br32 0.00109 -0.00129 -0.00014
Pb1 -0.00007 -0.00048 -0.00126
Pb2 -0.00276 -0.00002 -0.00037
Pb3 -0.00037 -0.00328 -0.00130
Pb4 -0.00164 -0.00308 0.00233
Pb5 0.00082 -0.00152 -0.00176
Pb6 0.00099 0.00028 0.00166
Pb7 -0.00069 0.00020 0.00121
Pb8 -0.00047 -0.00065 -0.00019
Pb9 -0.00162 -0.00221 -0.00102
Pb10 -0.00252 -0.00002 -0.00402
Pb11 0.00150 -0.00244 0.00112

K12 moved by -0.00646 0.01354 0.00000; energy -249274.180268
O1 -0.00050 -0.00106 -0.00141
O2 0.00055 0.00204 0.00137
O3 -0.00104 -0.00282 0.00164
O4 0.00088 0.00220 -0.00025
K1 -0.00302 -0.00191 -0.00122
K2 0.00138 0.00126 -0.00095
K3 0.00038 -0.00088 0.00030
K4 -0.00014 0.00160 0.00174
K5 -0.00037 -0.00148 -0.00116
K6 -0.00009 -0.00044 -0.00154
K7 0.00065 0.00040 0.00004
K8 -0.00139 0.00342 0.00010
K9 0.00051 -0.00140 -0.00072
K10 0.00087 -0.00004 0.00092
K11 0.00030 0.00034 0.00024
K12 0.01877 -0.04153 0.00208
K13 -0.00198 0.00195 0.00200
K14 -0.00059 -0.00232 -0.00049
K15 -0.00097 -0.00065 0.00152
K16 0.00058 0.00108 0.00049
Ca1 -0.00118 0.00062 0.00086
Br1 0.00176 0.00330 -0.00092
Br2 -0.00080 0.00031 -0.00106
Br3 0.00090 -0.00024 0.00030
Br4 0.00042 0.00155 0.00069
Br5 -0.00065 0.00075 0.00080
Br6 0.00016 -0.00088 -0.00065
Br7 -0.00405 0.00398 -0.00257
Br8 -0.01158 0.01182 -0.00419
Br9 -0.00001 0.00029 -0.00053
Br10 0.00006 -0.00020 -0.00295
Br11 -0.00072 0.00007 -0.00069
Br12 0.00057 -0.00038 -0.00031
Br13 -0.00029 0.00071 -0.00007
Br14 -0.00017 0.00143 0.00051
Br15 0.00030 -0.00001 -0.00078
Br16 0.00009 -0.00186 -0.00076
Br17 0.00073 -0.00041 -0.00011
Br18 0.00042 -0.00005 0.00036
Br19 -0.00530 0.00235 0.00742
Br20 -0.00026 0.00071 0.00101
Br21 -0.00040 0.00331 -0.00004
Br22 -0.00070 -0.00157 0.00058
Br23 0.00068 0.00148 -0.00123
Br24 -0.00017 0.00135 0.00119
Br25 -0.00054 0.00096 -0.00005
Br26 -0.00038 -0.00170 -0.00149
Br27 -0.00023 -0.00030 -0.00050
Br28 -0.00061 -0.00032 -0.00028
Br29 0.00103 -0.00042 0.00040
Br30 0.00016 0.00115 0.00026
Br31 0.00266 0.01298 0.00192
Br32 0.00092 -0.00147 -0.00014
Pb1 -0.00010 -0.00018 -0.00103
Pb2 -0.00224 0.00015 0.00042
Pb3 0.00063 0.00071 0.00372
Pb4 -0.00182 -0.00304 0.00296
Pb5 0.00122 -0.00198 -0.00162
Pb6 0.00122 0.00132 0.00372
Pb7 0.00376 0.00118 0.00112
Pb8 -0.00031 0.00083 -0.00022
Pb9 0.00065 0.00191 -0.00117
Pb10 -0.00315 0.00010 -0.00503
Pb11 0.00256 -0.00009 -0.00457

K12 moved by 0.00646 -0.01354 0.00000; energy -249274.180369
O1 0.00024 -0.00120 -0.00080
O2 0.00188 0.00367 0.00022
O3 0.00077 0.00065 0.00097
O4 0.00090 0.00219 -0.00020
K1 0.00158 0.00035 -0.00107
K2 0.00060 -0.00228 0.00035
K3 0.00016 -0.00065 0.00058
K4 0.00042 0.00027 0.00208
K5 -0.00066 -0.00019 -0.00023
K6 -0.00011 -0.00066 -0.00125
K7 -0.00010 0.00099 -0.00045
K8 0.00028 -0.00134 -0.00047
K9 0.00073 -0.00127 -0.00033
K10 0.00054 -0.00032 0.00086
K11 0.00046 0.00023 -0.00010
K12 -0.01627 0.03544 -0.00395
K13 -0.00108 0.00123 0.00136
K14 -0.00029 -0.00109 0.00004
K15 0.00128 -0.00175 -0.00042
K16 0.00064 0.00093 0.00041
Ca1 -0.00106 0.00010 0.00092
Br1 -0.00199 -0.00317 0.00165
Br2 -0.00106 0.00042 -0.00083
Br3 0.00080 -0.00003 -0.00153
Br4 0.00061 0.00114 -0.00005
Br5 -0.00071 0.00070 0.00083
Br6 0.00017 -0.00056 -0.00022
Br7 0.00543 -0.00337 0.00286
Br8 0.01186 -0.01126 0.00501
Br9 -0.00114 0.00152 -0.00105
Br10 0.00018 0.00028 -0.00120
Br11 -0.00090 0.00023 -0.00072
Br12 0.00110 -0.00140 -0.00007
Br13 -0.00088 0.00054 -0.00053
Br14 -0.00145 -0.00025 0.00084
Br15 0.00049 0.00012 -0.00075
Br16 0.00000 0.00019 0.00026
Br17 0.00078 -0.00051 -0.00028
Br18 0.00025 0.00170 0.00018
Br19 0.00610 -0.00318 -0.00547
Br20 0.00013 0.00073 0.00048
Br21 0.00115 -0.00018 0.00007
Br22 0.00001 -0.00029 0.00069
Br23 0.00044 0.00122 -0.00095
Br24 -0.00020 0.00125 0.00122
Br25 0.00030 -0.00021 0.00024
Br26 0.00020 -0.00097 -0.00124
Br27 -0.00064 0.00069 -0.00030
Br28 0.00146 0.00042 -0.00109
Br29 -0.00012 0.00064 0.00081
Br30 -0.00065 0.00003 -0.00002
Br31 -0.00283 -0.01022 -0.00115
Br32 0.00087 -0.00130 -0.00011
Pb1 -0.00016 -0.00058 -0.00074
Pb2 -0.00221 0.00037 0.00047
Pb3 -0.00372 -0.00382 -0.00160
Pb4 -0.00210 -0.00307 0.00245
Pb5 0.00162 -0.00126 -0.00197
Pb6 -0.00003 0.00016 0.00062
Pb7 0.00007 0.00357 0.00120
Pb8 -0.00062 -0.00085 -0.00030
Pb9 -0.00182 -0.00266 -0.00077
Pb10 0.00284 -0.00147 0.00063
Pb11 -0.00459 -0.00063 0.00390

K12 moved by -0.00284 -0.00416 0.01413; energy -249274.180433
O1 0.00012 -0.00158 -0.00182
O2 0.00101 0.00304 0.00187
O3 -0.00112 -0.00200 0.00225
O4 0.00137 0.00248 -0.00143
K1 -0.00138 -0.00029 -0.00296
K2 0.00108 -0.00177 -0.00034
K3 0.00020 -0.00085 0.00112
K4 0.00038 0.00053 0.00222
K5 0.00011 -0.00052 0.00025
K6 -0.00009 -0.00053 -0.00099
K7 0.00034 0.00068 0.00130
K8 -0.00031 0.00071 -0.00131
K9 0.00067 -0.00138 0.00002
K10 0.00060 -0.00031 0.00107
K11 0.00033 0.00064 0.00088
K12 0.00925 0.01167 -0.02330
K13 -0.00213 0.00208 0.00211
K14 -0.00118 -0.00240 0.00024
K15 -0.00027 -0.00082 -0.00026
K16 0.00059 0.00104 0.00093
Ca1 -0.00126 0.00020 0.00130
Br1 -0.00283 -0.00259 0.00285
Br2 -0.00074 0.00028 -0.00121
Br3 0.00041 0.00027 -0.00200
Br4 0.00051 0.00128 -0.00030
Br5 -0.00052 0.00054 0.00034
Br6 -0.00016 -0.00101 -0.00095
Br7 0.00381 -0.00249 0.00408
Br8 0.00498 -0.00455 0.00223
Br9 -0.00070 0.00097 -0.00109
Br10 -0.00001 -0.00027 -0.00248
Br11 -0.00091 0.00018 -0.00115
Br12 -0.00020 -0.00214 -0.00118
Br13 -0.00079 0.00073 -0.00065
Br14 -0.00049 0.00048 0.00084
Br15 0.00044 0.00013 -0.00121
Br16 0.00008 -0.00089 0.00030
Br17 0.00074 -0.00063 -0.00082
Br18 0.00029 0.00094 0.00029
Br19 -0.00919 0.00291 0.01318
Br20 0.00010 0.00117 0.00018
Br21 -0.00013 0.00193 0.00078
Br22 -0.00008 0.00042 0.00135
Br23 0.00074 0.00146 -0.00178
Br24 -0.00015 0.00133 0.00071
Br25 -0.00033 0.00013 0.00031
Br26 -0.00005 -0.00106 -0.00097
Br27 -0.00005 0.00017 0.00026
Br28 0.00184 0.00059 -0.00134
Br29 0.00015 0.00049 0.00107
Br30 0.00031 0.00082 0.00070
Br31 -0.00099 -0.00160 0.00052
Br32 0.00077 -0.00160 -0.00049
Pb1 -0.00013 -0.00067 0.00037
Pb2 -0.00185 0.00074 0.00222
Pb3 0.00046 0.00109 -0.00071
Pb4 -0.00199 -0.00283 0.00378
Pb5 0.00107 -0.00144 -0.00125
Pb6 0.00075 0.00206 0.00182
Pb7 0.00096 0.00249 -0.00070
Pb8 -0.00056 -0.00029 -0.00111
Pb9 -0.00099 -0.00193 -0.00256
Pb10 0.00078 -0.00138 -0.00141
Pb11 -0.00371 -0.00684 0.00399

K12 moved by 0.00284 0.00416 -0.01413; energy -249274.180437
O1 -0.00036 -0.00069 -0.00039
O2 0.00143 0.00269 -0.00029
O3 0.00086 -0.00018 0.00036
O4 0.00041 0.00191 0.00098
K1 -0.00005 -0.00125 0.00066
K2 0.00091 0.00076 -0.00028
K3 0.00034 -0.00069 -0.00024
K4 -0.00010 0.00134 0.00161
K5 -0.00115 -0.00115 -0.00165
K6 -0.00011 -0.00058 -0.00181
K7 0.00020 0.00071 -0.00170
K8 -0.00079 0.00134 0.00095
K9 0.00056 -0.00129 -0.00107
K10 0.00081 -0.00005 0.00071
K11 0.00044 -0.00007 -0.00074
K12 -0.00563 -0.01801 0.02171
K13 -0.00093 0.00111 0.00125
K14 0.00029 -0.00102 -0.00069
K15 0.00056 -0.00158 0.00137
K16 0.00064 0.00096 -0.00003
Ca1 -0.00098 0.00052 0.00048
Br1 0.00262 0.00272 -0.00215
Br2 -0.00113 0.00046 -0.00069
Br3 0.00130 -0.00053 0.00078
Br4 0.00052 0.00141 0.00095
Br5 -0.00084 0.00091 0.00129
Br6 0.00049 -0.00043 0.00008
Br7 -0.00239 0.00304 -0.00369
Br8 -0.00531 0.00561 -0.00182
Br9 -0.00044 0.00084 -0.00049
Br10 0.00024 0.00035 -0.00167
Br11 -0.00071 0.00012 -0.00026
Br12 0.00186 0.00035 0.00080
Br13 -0.00039 0.00053 0.00005
Br14 -0.00113 0.00070 0.00052
Br15 0.00036 -0.00002 -0.00032
Br16 -0.00001 -0.00078 -0.00081
Br17 0.00078 -0.00028 0.00044
Br18 0.00037 0.00071 0.00026
Br19 0.00961 -0.00351 -0.01090
Br20 -0.00024 0.00028 0.00130
Br21 0.00093 0.00116 -0.00093
Br22 -0.00060 -0.00229 -0.00009
Br23 0.00039 0.00124 -0.00040
Br24 -0.00022 0.00126 0.00171
Br25 0.00008 0.00062 -0.00012
Br26 -0.00013 -0.00161 -0.00176
Br27 -0.00082 0.00023 -0.00106
Br28 -0.00101 -0.00049 -0.00002
Br29 0.00076 -0.00028 0.00013
Br30 -0.00081 0.00036 -0.00047
Br31 0.00058 0.00386 0.00020
Br32 0.00102 -0.00117 0.00024
Pb1 -0.00013 -0.00009 -0.00214
Pb2 -0.00260 -0.00021 -0.00133
Pb3 -0.00353 -0.00420 0.00285
Pb4 -0.00194 -0.00327 0.00162
Pb5 0.00177 -0.00180 -0.00234
Pb6 0.00044 -0.00057 0.00250
Pb7 0.00285 0.00226 0.00303
Pb8 -0.00035 0.00027 0.00060
Pb9 -0.00018 0.00118 0.00062
Pb10 -0.00111 0.00002 -0.00302
Pb11 0.00171 0.00624 -0.00471

K13 moved by 0.01500 -0.00001 0.00000; energy -249274.180415
O1 -0.00233 -0.00046 -0.00133
O2 0.00102 0.00342 0.00025
O3 -0.00006 -0.00070 0.00127
O4 -0.00134 0.00296 0.00211
K1 -0.00168 -0.00074 -0.00139
K2 0.00064 -0.00124 -0.00008
K3 0.00037 -0.00096 0.00051
K4 0.00009 0.00098 0.00186
K5 -0.00050 -0.00083 -0.00071
K6 -0.00081 -0.00003 -0.00089
K7 0.00173 -0.00066 0.00070
K8 -0.00054 0.00156 -0.00112
K9 0.00048 -0.00126 -0.00048
K10 0.00070 -0.00019 0.00098
K11 0.00054 0.00024 -0.00031
K12 0.00214 -0.00327 -0.00131
K13 -0.02790 0.00970 0.00838
K14 -0.00130 -0.00243 -0.00022
K15 0.00019 -0.00114 0.00058
K16 -0.00028 0.00114 0.00093
Ca1 0.00038 -0.00072 0.00055
Br1 -0.00005 0.00064 0.00069
Br2 -0.00085 0.00035 -0.00093
Br3 0.00085 -0.00014 -0.00061
Br4 0.00034 0.00105 0.00044
Br5 -0.00054 0.00054 0.00045
Br6 0.00168 -0.00056 0.00168
Br7 0.00077 0.00009 0.00052
Br8 -0.00050 0.00046 0.00014
Br9 -0.00086 0.00080 -0.00074
Br10 -0.00002 0.00018 -0.00221
Br11 -0.00087 -0.00010 -0.00047
Br12 -0.00046 -0.00082 -0.00079
Br13 -0.00054 0.00054 -0.00030
Br14 0.00162 0.00274 0.00268
Br15 0.00004 0.00026 -0.00109
Br16 0.00007 -0.00073 -0.00029
Br17 0.00037 -0.00060 -0.00005
Br18 0.00065 -0.00044 0.00006
Br19 0.01210 -0.00913 -0.00707
Br20 0.00000 0.00143 0.00062
Br21 0.00031 0.00160 0.00009
Br22 -0.00040 -0.00099 0.00063
Br23 0.00184 0.00159 -0.00147
Br24 -0.00002 0.00143 0.00139
Br25 -0.00004 0.00036 0.00010
Br26 -0.00168 -0.00100 -0.00166
Br27 0.00061 -0.00032 0.00085
Br28 0.00025 0.00004 -0.00075
Br29 0.00029 -0.00032 0.00053
Br30 -0.00018 0.00043 -0.00030
Br31 -0.00096 0.00121 0.00052
Br32 0.00303 -0.00388 -0.00378
Pb1 0.00024 -0.00016 -0.00120
Pb2 0.00288 0.00044 -0.00159
Pb3 -0.00152 -0.00174 0.00086
Pb4 0.00080 -0.00380 0.00349
Pb5 0.00110 -0.00143 -0.00164
Pb6 0.00428 0.00150 0.00137
Pb7 0.00352 0.00189 0.00309
Pb8 -0.00031 -0.00022 0.00011
Pb9 -0.00046 -0.00071 -0.00078
Pb10 0.00187 0.00242 -0.00242
Pb11 -0.00078 -0.00030 -0.00046

K13 moved by -0.01500 0.00001 0.00000; energy -249274.180464
O1 0.00208 -0.00181 -0.00089
O2 0.00141 0.00229 0.00134
O3 -0.00021 -0.00147 0.00135
O4 0.00314 0.00142 -0.00260
K1 0.00024 -0.00080 -0.00090
K2 0.00135 0.00024 -0.00053
K3 0.00017 -0.00058 0.00037
K4 0.00019 0.00089 0.00197
K5 -0.00053 -0.00084 -0.00069
K6 0.00060 -0.00108 -0.00192
K7 -0.00117 0.00203 -0.00110
K8 -0.00056 0.00049 0.00075
K9 0.00076 -0.00141 -0.00057
K10 0.00071 -0.00017 0.00081
K11 0.00023 0.00033 0.00044
K12 0.00093 -0.00285 -0.00016
K13 0.02434 -0.00609 -0.00486
K14 0.00042 -0.00097 -0.00023
K15 0.00011 -0.00126 0.00053
K16 0.00150 0.00086 -0.00004
Ca1 -0.00261 0.00145 0.00124
Br1 -0.00010 -0.00044 0.00003
Br2 -0.00101 0.00039 -0.00096
Br3 0.00085 -0.00012 -0.00062
Br4 0.00069 0.00165 0.00021
Br5 -0.00081 0.00090 0.00117
Br6 -0.00111 -0.00082 -0.00239
Br7 0.00080 0.00031 0.00000
Br8 0.00008 0.00065 0.00028
Br9 -0.00028 0.00101 -0.00084
Br10 0.00025 -0.00010 -0.00195
Br11 -0.00076 0.00040 -0.00094
Br12 0.00213 -0.00096 0.00042
Br13 -0.00064 0.00071 -0.00030
Br14 -0.00334 -0.00174 -0.00140
Br15 0.00076 -0.00014 -0.00045
Br16 0.00001 -0.00095 -0.00022
Br17 0.00115 -0.00032 -0.00033
Br18 0.00004 0.00212 0.00048
Br19 -0.01083 0.00792 0.00850
Br20 -0.00014 0.00002 0.00087
Br21 0.00043 0.00153 -0.00005
Br22 -0.00028 -0.00087 0.00065
Br23 -0.00071 0.00111 -0.00072
Br24 -0.00035 0.00117 0.00103
Br25 -0.00020 0.00039 0.00008
Br26 0.00151 -0.00168 -0.00106
Br27 -0.00148 0.00072 -0.00166
Br28 0.00060 0.00006 -0.00062
Br29 0.00063 0.00053 0.00067
Br30 -0.00032 0.00075 0.00054
Br31 0.00056 0.00110 0.00019
Br32 -0.00130 0.00119 0.00365
Pb1 -0.00050 -0.00061 -0.00055
Pb2 -0.00738 0.00009 0.00251
Pb3 -0.00154 -0.00137 0.00127
Pb4 -0.00473 -0.00230 0.00193
Pb5 0.00173 -0.00181 -0.00195
Pb6 -0.00307 0.00000 0.00296
Pb7 0.00031 0.00286 -0.00079
Pb8 -0.00060 0.00020 -0.00062
Pb9 -0.00070 -0.00004 -0.00118
Pb10 -0.00219 -0.00378 -0.00198
Pb11 -0.00126 -0.00040 -0.00020

K13 moved by -0.00646 0.01354 0.00000; energy -249274.180461
O1 0.00085 -0.00083 -0.00120
O2 0.00161 0.00283 0.00083
O3 -0.00016 -0.00141 0.00128
O4 0.00158 0.00207 -0.00100
K1 -0.00010 -0.00078 0.00019
K2 0.00049 0.00133 -0.00145
K3 -0.00019 -0.00020 0.00011
K4 0.00020 0.00087 0.00187
K5 -0.00051 -0.00079 -0.00065
K6 0.00076 0.00052 -0.00028
K7 -0.00174 0.00150 -0.00113
K8 -0.00010 0.00052 -0.00049
K9 0.00113 -0.00093 -0.00088
K10 0.00071 -0.00020 0.00081
K11 0.00022 0.00027 0.00057
K12 0.00087 -0.00281 -0.00005
K13 0.01659 -0.02001 -0.01186
K14 -0.00041 0.00122 0.00030
K15 0.00017 -0.00117 0.00057
K16 0.00110 -0.00010 0.00001
Ca1 -0.00307 0.00178 0.00122
Br1 0.00009 -0.00059 -0.00004
Br2 -0.00099 0.00044 -0.00097
Br3 0.00092 -0.00019 -0.00041
Br4 0.00047 0.00130 0.00023
Br5 -0.00077 0.00080 0.00081
Br6 -0.00025 -0.00006 -0.00075
Br7 0.00080 0.00041 0.00004
Br8 -0.00018 0.00019 0.00034
Br9 -0.00060 0.00045 -0.00089
Br10 0.00017 0.00003 -0.00213
Br11 -0.00096 0.00054 -0.00071
Br12 0.00155 -0.00046 0.00031
Br13 -0.00068 0.00060 -0.00025
Br14 -0.00048 0.00223 0.00195
Br15 0.00082 0.00024 -0.00052
Br16 0.00011 -0.00098 -0.00009
Br17 0.00107 -0.00077 -0.00039
Br18 -0.00117 -0.00020 0.00037
Br19 -0.01182 0.00919 0.00921
Br20 0.00042 -0.00056 0.00064
Br21 0.00043 0.00151 -0.00008
Br22 -0.00033 -0.00086 0.00068
Br23 0.00022 0.00116 0.00013
Br24 -0.00027 0.00108 0.00086
Br25 -0.00018 0.00036 -0.00001
Br26 0.00138 -0.00157 -0.00086
Br27 -0.00079 0.00203 -0.00231
Br28 0.00063 0.00007 -0.00062
Br29 0.00018 -0.00028 0.00068
Br30 -0.00032 0.00083 0.00027
Br31 0.00030 0.00134 0.00035
Br32 -0.00124 0.00217 0.00456
Pb1 -0.00036 -0.00044 -0.00072
Pb2 -0.00419 -0.00132 0.00038
Pb3 -0.00166 -0.00130 0.00136
Pb4 -0.00284 -0.00293 0.00285
Pb5 0.00167 -0.00167 -0.00162
Pb6 -0.00058 -0.00020 0.00250
Pb7 0.00063 0.00126 0.00077
Pb8 -0.00085 0.00018 -0.00069
Pb9 -0.00067 -0.00007 -0.00124
Pb10 0.00156 0.00273 -0.00247
Pb11 -0.00129 -0.00041 -0.00035

K13 moved by 0.00646 -0.01354 0.00000; energy -249274.180396
O1 -0.00110 -0.00143 -0.00102
O2 0.00081 0.00290 0.00075
O3 -0.00011 -0.00076 0.00134
O4 0.00020 0.00231 0.00055
K1 -0.00134 -0.00076 -0.00249
K2 0.00149 -0.00231 0.00082
K3 0.00073 -0.00134 0.00078
K4 0.00007 0.00100 0.00196
K5 -0.00053 -0.00089 -0.00075
K6 -0.00096 -0.00162 -0.00250
K7 0.00231 -0.00012 0.00073
K8 -0.00100 0.00152 0.00012
K9 0.00010 -0.00174 -0.00016
K10 0.00071 -0.00016 0.00097
K11 0.00054 0.00030 -0.00044
K12 0.00220 -0.00331 -0.00141
K13 -0.02015 0.02359 0.01552
K14 -0.00048 -0.00467 -0.00076
K15 0.00012 -0.00123 0.00054
K16 0.00012 0.00211 0.00087
Ca1 0.00082 -0.00106 0.00058
Br1 -0.00024 0.00078 0.00076
Br2 -0.00087 0.00030 -0.00093
Br3 0.00078 -0.00007 -0.00082
Br4 0.00056 0.00138 0.00042
Br5 -0.00059 0.00065 0.00081
Br6 0.00058 -0.00138 -0.00013
Br7 0.00077 -0.00001 0.00049
Br8 -0.00024 0.00091 0.00009
Br9 -0.00054 0.00137 -0.00069
Br10 0.00006 0.00004 -0.00203
Br11 -0.00066 -0.00024 -0.00070
Br12 0.00011 -0.00132 -0.00069
Br13 -0.00049 0.00066 -0.00035
Br14 -0.00120 -0.00110 -0.00062
Br15 -0.00003 -0.00013 -0.00102
Br16 -0.00004 -0.00069 -0.00041
Br17 0.00044 -0.00015 0.00000
Br18 0.00186 0.00191 0.00016
Br19 0.01331 -0.01038 -0.00790
Br20 -0.00056 0.00200 0.00084
Br21 0.00031 0.00162 0.00012
Br22 -0.00035 -0.00100 0.00059
Br23 0.00093 0.00145 -0.00226
Br24 -0.00009 0.00152 0.00156
Br25 -0.00007 0.00039 0.00020
Br26 -0.00154 -0.00110 -0.00187
Br27 -0.00009 -0.00163 0.00146
Br28 0.00023 0.00003 -0.00076
Br29 0.00073 0.00050 0.00052
Br30 -0.00018 0.00035 -0.00004
Br31 -0.00069 0.00097 0.00035
Br32 0.00290 -0.00486 -0.00460
Pb1 0.00010 -0.00032 -0.00104
Pb2 -0.00026 0.00184 0.00050
Pb3 -0.00140 -0.00181 0.00077
Pb4 -0.00109 -0.00318 0.00255
Pb5 0.00116 -0.00156 -0.00197
Pb6 0.00176 0.00168 0.00184
Pb7 0.00322 0.00348 0.00155
Pb8 -0.00007 -0.00020 0.00017
Pb9 -0.00049 -0.00068 -0.00072
Pb10 -0.00187 -0.00408 -0.00193
Pb11 -0.00075 -0.00028 -0.00030

K13 moved by -0.00284 -0.00416 0.01413; energy -249274.180484
O1 0.00112 -0.00172 0.00008
O2 0.00043 0.00337 0.00002
O3 -0.00025 -0.00056 0.00098
O4 0.00164 0.00235 -0.00146
K1 -0.00058 0.00054 0.00015
K2 0.00155 -0.00187 -0.00040
K3 0.00067 -0.00107 0.00098
K4 0.00011 0.00086 0.00250
K5 -0.00051 -0.00080 -0.00025
K6 0.00047 0.00033 -0.00180
K7 0.00109 0.00050 -0.00119
K8 -0.00170 0.00021 0.00106
K9 0.00013 -0.00180 -0.00013
K10 0.00077 -0.00022 0.00136
K11 0.00024 0.00041 0.00080
K12 0.00115 -0.00292 -0.00036
K13 0.00749 -0.00563 -0.02303
K14 -0.00020 -0.00179 -0.00160
K15 0.00009 -0.00118 0.00082
K16 0.00145 0.00125 0.00339
Ca1 -0.00256 0.00125 -0.00040
Br1 -0.00005 -0.00011 -0.00002
Br2 -0.00095 0.00027 -0.00149
Br3 0.00063 -0.00002 -0.00145
Br4 0.00061 0.00173 0.00068
Br5 -0.00057 0.00048 0.00030
Br6 0.00000 -0.00075 0.00133
Br7 0.00125 0.00017 -0.00038
Br8 -0.00003 0.00071 0.00033
Br9 -0.00005 0.00096 -0.00018
Br10 0.00016 -0.00010 -0.00293
Br11 -0.00031 0.00040 -0.00127
Br12 0.00160 -0.00064 0.00116
Br13 -0.00055 0.00068 -0.00070
Br14 -0.00074 0.00060 0.00159
Br15 0.00005 0.00005 -0.00110
Br16 -0.00007 -0.00045 -0.00079
Br17 0.00099 -0.00055 -0.00043
Br18 0.00068 0.00152 0.00163
Br19 -0.00636 0.00456 0.00665
Br20 -0.00043 0.00061 0.00155
Br21 0.00041 0.00149 -0.00032
Br22 -0.00037 -0.00094 0.00032
Br23 -0.00001 0.00248 -0.00066
Br24 -0.00056 0.00119 0.00056
Br25 -0.00037 0.00045 -0.00037
Br26 -0.00082 -0.00125 -0.00032
Br27 -0.00114 -0.00195 0.00532
Br28 0.00016 -0.00006 -0.00142
Br29 0.00055 0.00026 0.00075
Br30 -0.00036 0.00019 -0.00060
Br31 -0.00047 0.00143 0.00048
Br32 -0.00113 0.00185 0.00614
Pb1 -0.00031 -0.00096 -0.00020
Pb2 -0.00606 -0.00046 0.00008
Pb3 -0.00147 -0.00189 0.00207
Pb4 -0.00183 -0.00278 0.00323
Pb5 0.00156 -0.00146 -0.00054
Pb6 0.00046 0.00103 -0.00039
Pb7 0.00522 0.00309 0.00128
Pb8 0.00041 -0.00033 0.00155
Pb9 -0.00020 -0.00078 -0.00087
Pb10 -0.00102 -0.00188 -0.00280
Pb11 -0.00114 -0.00035 0.00066

K13 moved by 0.00284 0.00416 -0.01413; energy -249274.180440
O1 -0.00136 -0.00055 -0.00229
O2 0.00200 0.00235 0.00157
O3 -0.00002 -0.00161 0.00164
O4 0.00014 0.00203 0.00100
K1 -0.00087 -0.00210 -0.00246
K2 0.00043 0.00088 -0.00021
K3 -0.00013 -0.00047 -0.00009
K4 0.00017 0.00101 0.00133
K5 -0.00052 -0.00087 -0.00115
K6 -0.00067 -0.00144 -0.00101
K7 -0.00055 0.00090 0.00078
K8 0.00062 0.00185 -0.00145
K9 0.00110 -0.00087 -0.00092
K10 0.00064 -0.00014 0.00043
K11 0.00052 0.00016 -0.00067
K12 0.00191 -0.00320 -0.00110
K13 -0.01049 0.00866 0.02659
K14 -0.00069 -0.00162 0.00114
K15 0.00021 -0.00121 0.00029
K16 -0.00021 0.00076 -0.00245
Ca1 0.00033 -0.00053 0.00218
Br1 -0.00010 0.00030 0.00073
Br2 -0.00091 0.00047 -0.00040
Br3 0.00107 -0.00025 0.00022
Br4 0.00042 0.00097 -0.00004
Br5 -0.00079 0.00097 0.00133
Br6 0.00035 -0.00068 -0.00220
Br7 0.00031 0.00023 0.00091
Br8 -0.00039 0.00039 0.00010
Br9 -0.00109 0.00086 -0.00140
Br10 0.00007 0.00018 -0.00123
Br11 -0.00130 -0.00010 -0.00013
Br12 0.00007 -0.00114 -0.00154
Br13 -0.00062 0.00058 0.00010
Br14 -0.00085 0.00060 -0.00022
Br15 0.00074 0.00006 -0.00043
Br16 0.00015 -0.00122 0.00028
Br17 0.00053 -0.00037 0.00005
Br18 0.00001 0.00017 -0.00110
Br19 0.00740 -0.00553 -0.00491
Br20 0.00029 0.00083 -0.00006
Br21 0.00033 0.00164 0.00036
Br22 -0.00032 -0.00091 0.00095
Br23 0.00114 0.00014 -0.00144
Br24 0.00019 0.00141 0.00185
Br25 0.00013 0.00030 0.00056
Br26 0.00063 -0.00142 -0.00242
Br27 0.00015 0.00248 -0.00657
Br28 0.00069 0.00016 0.00005
Br29 0.00036 -0.00005 0.00045
Br30 -0.00014 0.00099 0.00083
Br31 0.00008 0.00088 0.00022
Br32 0.00276 -0.00444 -0.00618
Pb1 0.00005 0.00020 -0.00156
Pb2 0.00159 0.00099 0.00080
Pb3 -0.00160 -0.00122 0.00006
Pb4 -0.00210 -0.00332 0.00217
Pb5 0.00127 -0.00177 -0.00306
Pb6 0.00073 0.00046 0.00473
Pb7 -0.00141 0.00165 0.00105
Pb8 -0.00133 0.00031 -0.00207
Pb9 -0.00097 0.00003 -0.00108
Pb10 0.00071 0.00053 -0.00160
Pb11 -0.00090 -0.00035 -0.00131

K14 moved by 0.01500 -0.00001 0.00000; energy -249274.180423
O1 0.00047 -0.00109 -0.00096
O2 0.00122 0.00339 0.00022
O3 0.00021 -0.00031 0.00124
O4 0.00053 0.00209 0.00024
K1 -0.00202 -0.00116 -0.00057
K2 0.00264 -0.00180 -0.00124
K3 0.00003 -0.00054 0.00117
K4 0.00015 0.00095 0.00191
K5 -0.00052 -0.00079 -0.00077
K6 0.00066 -0.00068 -0.00139
K7 0.00212 0.00276 0.00167
K8 -0.00029 0.00163 -0.00012
K9 0.00061 -0.00153 -0.00121
K10 0.00064 -0.00021 0.00090
K11 0.00036 0.00026 0.00011
K12 0.00230 -0.00286 -0.00130
K13 -0.00239 0.00121 0.00166
K14 -0.02783 0.00035 0.00223
K15 0.00037 -0.00127 0.00111
K16 0.00066 0.00096 0.00047
Ca1 -0.00431 -0.00169 0.00162
Br1 0.00213 -0.00011 -0.00228
Br2 -0.00092 0.00039 -0.00101
Br3 0.00086 -0.00015 -0.00068
Br4 -0.00011 0.00150 0.00088
Br5 -0.00073 0.00070 0.00087
Br6 0.00002 -0.00108 -0.00050
Br7 0.00074 0.00006 0.00040
Br8 -0.00180 0.00078 -0.00070
Br9 0.00328 0.00302 -0.00370
Br10 0.00013 0.00025 -0.00154
Br11 -0.00074 0.00022 -0.00068
Br12 0.00052 -0.00126 -0.00008
Br13 -0.00061 0.00058 -0.00024
Br14 0.00592 -0.00527 0.00220
Br15 0.00036 -0.00009 -0.00088
Br16 -0.00027 -0.00075 -0.00032
Br17 0.00117 -0.00045 -0.00015
Br18 -0.00069 -0.00021 0.00036
Br19 0.00357 0.00227 0.00021
Br20 0.00479 -0.00016 0.00237
Br21 0.00025 0.00145 0.00000
Br22 -0.00007 -0.00113 0.00053
Br23 0.00200 0.00119 -0.00141
Br24 -0.00037 0.00140 0.00093
Br25 0.00013 0.00031 0.00020
Br26 0.00079 -0.00046 -0.00113
Br27 -0.00017 0.00049 -0.00049
Br28 0.00040 0.00006 -0.00073
Br29 0.00028 -0.00013 0.00045
Br30 -0.00025 0.00076 -0.00012
Br31 -0.00043 0.00104 0.00020
Br32 0.00099 -0.00082 -0.00023
Pb1 0.00000 -0.00055 -0.00119
Pb2 -0.00174 -0.00021 -0.00024
Pb3 -0.00111 -0.00210 -0.00056
Pb4 -0.00184 -0.00273 0.00233
Pb5 0.00152 -0.00160 -0.00161
Pb6 0.00020 0.00267 0.00275
Pb7 0.00250 0.00082 0.00203
Pb8 -0.00044 -0.00036 -0.00013
Pb9 -0.00193 -0.00088 -0.00076
Pb10 0.00694 0.00099 -0.00217
Pb11 -0.00090 -0.00015 -0.00024

K14 moved by -0.01500 0.00001 0.00000; energy -249274.180435
O1 -0.00072 -0.00118 -0.00125
O2 0.00120 0.00234 0.00137
O3 -0.00048 -0.00187 0.00138
O4 0.00125 0.00229 -0.00069
K1 0.00059 -0.00040 -0.00171
K2 -0.00065 0.00078 0.00061
K3 0.00051 -0.00100 -0.00029
K4 0.00012 0.00092 0.00192
K5 -0.00051 -0.00088 -0.00063
K6 -0.00087 -0.00042 -0.00141
K7 -0.00156 -0.00135 -0.00205
K8 -0.00080 0.00042 -0.00026
K9 0.00062 -0.00114 0.00016
K10 0.00077 -0.00015 0.00088
K11 0.00040 0.00031 0.00003
K12 0.00076 -0.00326 -0.00017
K13 -0.00067 0.00197 0.00170
K14 0.02719 -0.00389 -0.00266
K15 -0.00007 -0.00113 -0.00001
K16 0.00057 0.00104 0.00042
Ca1 0.00206 0.00243 0.00015
Br1 -0.00226 0.00029 0.00288
Br2 -0.00094 0.00035 -0.00088
Br3 0.00084 -0.00011 -0.00055
Br4 0.00114 0.00119 -0.00025
Br5 -0.00063 0.00075 0.00076
Br6 0.00031 -0.00036 -0.00037
Br7 0.00083 0.00034 0.00012
Br8 0.00138 0.00032 0.00114
Br9 -0.00452 -0.00135 0.00224
Br10 0.00011 -0.00017 -0.00262
Br11 -0.00088 0.00008 -0.00072
Br12 0.00114 -0.00052 -0.00030
Br13 -0.00057 0.00067 -0.00036
Br14 -0.00789 0.00679 -0.00094
Br15 0.00043 0.00020 -0.00066
Br16 0.00035 -0.00092 -0.00019
Br17 0.00035 -0.00047 -0.00024
Br18 0.00136 0.00187 0.00018
Br19 -0.00262 -0.00297 0.00152
Br20 -0.00467 0.00147 -0.00071
Br21 0.00049 0.00168 0.00004
Br22 -0.00061 -0.00072 0.00074
Br23 -0.00087 0.00149 -0.00081
Br24 0.00000 0.00120 0.00149
Br25 -0.00037 0.00044 -0.00001
Br26 -0.00096 -0.00221 -0.00161
Br27 -0.00071 -0.00009 -0.00030
Br28 0.00046 0.00004 -0.00064
Br29 0.00057 0.00032 0.00071
Br30 -0.00025 0.00042 0.00035
Br31 0.00004 0.00127 0.00049
Br32 0.00080 -0.00195 -0.00003
Pb1 -0.00026 -0.00020 -0.00056
Pb2 -0.00271 0.00074 0.00113
Pb3 -0.00196 -0.00101 0.00270
Pb4 -0.00209 -0.00337 0.00307
Pb5 0.00132 -0.00164 -0.00199
Pb6 0.00099 -0.00118 0.00158
Pb7 0.00132 0.00393 0.00030
Pb8 -0.00048 0.00034 -0.00039
Pb9 0.00077 0.00013 -0.00119
Pb10 -0.00735 -0.00236 -0.00224
Pb11 -0.00114 -0.00055 -0.00041

K14 moved by -0.00646 0.01354 0.00000; energy -249274.180409
O1 -0.00053 -0.00258 -0.00059
O2 0.00145 0.00193 0.00120
O3 0.00006 -0.00148 0.00111
O4 0.00133 0.00206 -0.00062
K1 -0.00063 -0.00033 -0.00365
K2 -0.00075 0.00036 0.00063
K3 0.00067 -0.00141 0.00008
K4 0.00013 0.00098 0.00197
K5 -0.00050 -0.00093 -0.00077
K6 -0.00043 -0.00028 -0.00153
K7 0.00127 -0.00025 0.00019
K8 -0.00050 0.00132 -0.00035
K9 0.00034 -0.00193 -0.00035
K10 0.00075 -0.00014 0.00099
K11 0.00034 0.00039 0.00002
K12 0.00175 -0.00350 -0.00114
K13 -0.00182 0.00441 0.00225
K14 0.01343 -0.02563 0.00339
K15 0.00013 -0.00131 0.00048
K16 0.00061 0.00148 0.00075
Ca1 -0.00074 0.00496 -0.00264
Br1 -0.00163 0.00085 0.00226
Br2 -0.00093 0.00031 -0.00099
Br3 0.00079 -0.00007 -0.00068
Br4 0.00080 0.00156 0.00026
Br5 -0.00071 0.00069 0.00085
Br6 -0.00053 -0.00114 -0.00039
Br7 0.00061 0.00013 0.00050
Br8 0.00022 0.00076 0.00039
Br9 -0.00026 0.00296 -0.00233
Br10 0.00012 -0.00013 -0.00248
Br11 -0.00062 0.00007 -0.00085
Br12 0.00091 -0.00155 -0.00037
Br13 -0.00054 0.00071 -0.00032
Br14 -0.00801 0.00911 -0.00131
Br15 0.00015 -0.00002 -0.00090
Br16 0.00019 -0.00095 -0.00023
Br17 0.00055 -0.00055 0.00028
Br18 0.00081 0.00137 0.00018
Br19 0.00156 0.00400 0.00006
Br20 -0.00301 0.00280 -0.00045
Br21 0.00041 0.00166 0.00009
Br22 -0.00063 -0.00104 0.00049
Br23 -0.00015 0.00435 0.00157
Br24 -0.00007 0.00125 0.00144
Br25 -0.00027 0.00053 0.00008
Br26 -0.00066 -0.00413 -0.00228
Br27 -0.00003 -0.00049 -0.00023
Br28 0.00039 0.00003 -0.00066
Br29 -0.00004 0.00116 0.00091
Br30 -0.00001 0.00033 0.00009
Br31 -0.00032 0.00079 0.00029
Br32 0.00126 -0.00217 0.00001
Pb1 -0.00015 -0.00044 -0.00080
Pb2 -0.00318 0.00130 0.00115
Pb3 -0.00178 -0.00126 0.00209
Pb4 -0.00168 -0.00252 0.00257
Pb5 0.00133 -0.00167 -0.00197
Pb6 0.00231 0.00265 0.00183
Pb7 0.00092 0.00475 0.00096
Pb8 -0.00063 0.00033 -0.00032
Pb9 -0.00031 0.00056 0.00032
Pb10 -0.00272 -0.00476 -0.00217
Pb11 -0.00085 -0.00026 -0.00036

K14 moved by 0.00646 -0.01354 0.00000; energy -249274.180452
O1 0.00029 0.00032 -0.00163
O2 0.00098 0.00380 0.00039
O3 -0.00033 -0.00070 0.00150
O4 0.00045 0.00233 0.00016
K1 -0.00081 -0.00122 0.00134
K2 0.00276 -0.00136 -0.00125
K3 -0.00013 -0.00013 0.00081
K4 0.00014 0.00089 0.00186
K5 -0.00054 -0.00074 -0.00063
K6 0.00023 -0.00082 -0.00127
K7 -0.00073 0.00163 -0.00060
K8 -0.00059 0.00073 -0.00002
K9 0.00089 -0.00075 -0.00071
K10 0.00066 -0.00022 0.00080
K11 0.00042 0.00018 0.00011
K12 0.00131 -0.00262 -0.00032
K13 -0.00124 -0.00118 0.00111
K14 -0.01407 0.02175 -0.00389
K15 0.00017 -0.00109 0.00063
K16 0.00062 0.00052 0.00015
Ca1 -0.00150 -0.00428 0.00447
Br1 0.00149 -0.00064 -0.00159
Br2 -0.00093 0.00043 -0.00091
Br3 0.00092 -0.00020 -0.00055
Br4 0.00023 0.00113 0.00038
Br5 -0.00065 0.00076 0.00078
Br6 0.00086 -0.00030 -0.00048
Br7 0.00095 0.00028 0.00003
Br8 -0.00064 0.00035 0.00004
Br9 -0.00091 -0.00116 0.00076
Br10 0.00011 0.00021 -0.00168
Br11 -0.00100 0.00022 -0.00056
Br12 0.00075 -0.00023 -0.00001
Br13 -0.00063 0.00055 -0.00028
Br14 0.00586 -0.00753 0.00253
Br15 0.00065 0.00013 -0.00063
Br16 -0.00011 -0.00072 -0.00027
Br17 0.00097 -0.00037 -0.00066
Br18 -0.00014 0.00028 0.00037
Br19 -0.00056 -0.00468 0.00167
Br20 0.00306 -0.00144 0.00207
Br21 0.00033 0.00146 -0.00005
Br22 -0.00006 -0.00082 0.00078
Br23 0.00128 -0.00161 -0.00365
Br24 -0.00030 0.00135 0.00097
Br25 0.00003 0.00022 0.00011
Br26 0.00050 0.00146 -0.00045
Br27 -0.00085 0.00088 -0.00057
Br28 0.00046 0.00007 -0.00070
Br29 0.00095 -0.00094 0.00030
Br30 -0.00049 0.00085 0.00016
Br31 -0.00007 0.00152 0.00041
Br32 0.00053 -0.00060 -0.00026
Pb1 -0.00011 -0.00032 -0.00096
Pb2 -0.00129 -0.00078 -0.00026
Pb3 -0.00129 -0.00184 0.00005
Pb4 -0.00224 -0.00358 0.00284
Pb5 0.00150 -0.00157 -0.00162
Pb6 -0.00114 -0.00116 0.00251
Pb7 0.00290 -0.00001 0.00135
Pb8 -0.00028 -0.00035 -0.00021
Pb9 -0.00086 -0.00131 -0.00228
Pb10 0.00241 0.00337 -0.00224
Pb11 -0.00119 -0.00044 -0.00029

K14 moved by -0.00284 -0.00416 0.01413; energy -249274.180411
O1 0.00010 0.00016 -0.00087
O2 0.00171 0.00205 0.00090
O3 -0.00019 -0.00195 0.00067
O4 0.00063 0.00232 -0.00037
K1 0.00028 -0.00296 0.00160
K2 0.00029 0.00018 -0.00126
K3 0.00084 -0.00097 0.00156
K4 0.00014 0.00095 0.00236
K5 -0.00058 -0.00096 -0.00016
K6 -0.00009 -0.00074 -0.00125
K7 0.00118 0.00162 -0.00126
K8 -0.00054 0.00091 -0.00021
K9 -0.00015 -0.00141 0.00087
K10 0.00081 -0.00010 0.00138
K11 0.00038 0.00025 0.00045
K12 0.00063 -0.00355 -0.00024
K13 -0.00116 0.00141 0.00030
K14 0.00640 0.00985 -0.02802
K15 0.00025 -0.00125 0.00079
K16 0.00070 0.00160 0.00108
Ca1 0.00010 -0.00445 0.00222
Br1 -0.00337 0.00026 0.00585
Br2 -0.00095 0.00036 -0.00134
Br3 0.00069 -0.00008 -0.00142
Br4 0.00069 0.00116 0.00033
Br5 -0.00055 0.00065 0.00031
Br6 0.00010 -0.00065 -0.00010
Br7 0.00110 0.00048 -0.00020
Br8 0.00052 0.00044 0.00116
Br9 -0.00383 -0.00244 0.00440
Br10 0.00015 -0.00034 -0.00356
Br11 -0.00047 0.00002 -0.00111
Br12 0.00080 -0.00014 0.00039
Br13 -0.00049 0.00070 -0.00067
Br14 0.00031 -0.00138 0.00222
Br15 -0.00001 -0.00012 -0.00117
Br16 0.00032 -0.00101 -0.00041
Br17 0.00079 0.00003 -0.00093
Br18 0.00035 0.00078 0.00095
Br19 -0.00154 -0.00385 0.00361
Br20 0.00097 -0.00023 0.00312
Br21 0.00052 0.00170 -0.00029
Br22 -0.00067 -0.00108 0.00023
Br23 0.00007 0.00332 0.00453
Br24 -0.00053 0.00143 0.00060
Br25 -0.00057 0.00060 -0.00072
Br26 -0.00046 -0.00092 0.00018
Br27 -0.00076 0.00044 -0.00025
Br28 0.00037 -0.00001 -0.00116
Br29 -0.00032 -0.00007 0.00211
Br30 -0.00049 0.00066 -0.00005
Br31 -0.00008 0.00122 0.00072
Br32 0.00083 -0.00109 -0.00012
Pb1 -0.00021 -0.00018 -0.00014
Pb2 -0.00236 -0.00003 -0.00019
Pb3 -0.00218 -0.00096 0.00448
Pb4 -0.00198 -0.00367 0.00334
Pb5 0.00168 -0.00175 -0.00065
Pb6 0.00056 -0.00183 0.00017
Pb7 0.00226 0.00227 0.00044
Pb8 -0.00057 0.00058 0.00030
Pb9 -0.00005 0.00190 -0.00024
Pb10 -0.00124 0.00026 -0.00570
Pb11 -0.00116 -0.00037 0.00044

K14 moved by 0.00284 0.00416 -0.01413; energy -249274.180400
O1 -0.00036 -0.00242 -0.00135
O2 0.00072 0.00367 0.00068
O3 -0.00009 -0.00023 0.00195
O4 0.00114 0.00206 -0.00008
K1 -0.00174 0.00145 -0.00393
K2 0.00170 -0.00118 0.00066
K3 -0.00029 -0.00057 -0.00067
K4 0.00014 0.00092 0.00147
K5 -0.00045 -0.00071 -0.00124
K6 -0.00012 -0.00037 -0.00155
K7 -0.00064 -0.00024 0.00085
K8 -0.00055 0.00114 -0.00016
K9 0.00138 -0.00126 -0.00191
K10 0.00060 -0.00025 0.00040
K11 0.00038 0.00032 -0.00031
K12 0.00244 -0.00256 -0.00122
K13 -0.00190 0.00178 0.00305
K14 -0.00747 -0.01317 0.02759
K15 0.00004 -0.00115 0.00032
K16 0.00053 0.00040 -0.00019
Ca1 -0.00231 0.00512 -0.00044
Br1 0.00348 -0.00016 -0.00558
Br2 -0.00091 0.00038 -0.00056
Br3 0.00101 -0.00018 0.00019
Br4 0.00034 0.00154 0.00032
Br5 -0.00081 0.00079 0.00132
Br6 0.00023 -0.00079 -0.00077
Br7 0.00047 -0.00007 0.00073
Br8 -0.00095 0.00067 -0.00073
Br9 0.00245 0.00400 -0.00579
Br10 0.00008 0.00042 -0.00060
Br11 -0.00115 0.00028 -0.00030
Br12 0.00086 -0.00163 -0.00077
Br13 -0.00068 0.00055 0.00007
Br14 -0.00192 0.00254 -0.00085
Br15 0.00081 0.00023 -0.00036
Br16 -0.00024 -0.00067 -0.00009
Br17 0.00073 -0.00094 0.00054
Br18 0.00031 0.00087 -0.00040
Br19 0.00255 0.00320 -0.00187
Br20 -0.00105 0.00165 -0.00160
Br21 0.00023 0.00142 0.00033
Br22 -0.00002 -0.00078 0.00105
Br23 0.00106 -0.00044 -0.00644
Br24 0.00016 0.00117 0.00182
Br25 0.00033 0.00015 0.00091
Br26 0.00028 -0.00176 -0.00291
Br27 -0.00012 -0.00005 -0.00055
Br28 0.00048 0.00011 -0.00021
Br29 0.00122 0.00028 -0.00093
Br30 -0.00001 0.00052 0.00029
Br31 -0.00031 0.00110 -0.00002
Br32 0.00095 -0.00168 -0.00013
Pb1 -0.00005 -0.00058 -0.00162
Pb2 -0.00209 0.00056 0.00108
Pb3 -0.00088 -0.00214 -0.00235
Pb4 -0.00195 -0.00244 0.00207
Pb5 0.00116 -0.00149 -0.00294
Pb6 0.00063 0.00331 0.00415
Pb7 0.00157 0.00247 0.00190
Pb8 -0.00035 -0.00061 -0.00082
Pb9 -0.00112 -0.00267 -0.00171
Pb10 0.00095 -0.00160 0.00129
Pb11 -0.00088 -0.00032 -0.00109

K15 moved by 0.01500 -0.00001 0.00000; energy -249274.180533
O1 -0.00012 -0.00111 -0.00109
O2 0.00047 0.00312 0.00145
O3 -0.00152 -0.00153 0.00160
O4 0.00087 0.00223 -0.00025
K1 0.00024 0.00027 -0.00052
K2 0.00151 -0.00020 -0.00086
K3 0.00023 -0.00078 0.00048
K4 -0.00041 0.00161 0.00254
K5 0.00020 -0.00072 -0.00071
K6 -0.00011 -0.00054 -0.00152
K7 0.00031 0.00067 -0.00028
K8 -0.00141 0.00148 -0.00044
K9 0.00066 -0.00131 -0.00054
K10 0.00128 -0.00069 0.00028
K11 0.00017 0.00040 0.00071
K12 0.00252 -0.00384 -0.00120
K13 -0.00149 0.00165 0.00164
K14 -0.00022 -0.00162 -0.00004
K15 -0.01380 -0.00564 0.00597
K16 0.00061 0.00092 0.00032
Ca1 -0.00113 0.00042 0.00099
Br1 -0.00083 0.00009 0.00046
Br2 0.00000 0.00014 -0.00225
Br3 0.00077 0.00017 -0.00066
Br4 0.00053 0.00131 0.00023
Br5 -0.00078 0.00078 0.00117
Br6 0.00016 -0.00072 -0.00040
Br7 0.00055 0.00028 0.00030
Br8 0.00462 -0.00090 -0.00322
Br9 -0.00033 0.00077 -0.00084
Br10 -0.00020 -0.00003 -0.00234
Br11 -0.00076 0.00015 -0.00075
Br12 0.00087 -0.00061 -0.00008
Br13 -0.00081 0.00023 -0.00024
Br14 -0.00061 0.00058 0.00032
Br15 0.00034 0.00010 -0.00071
Br16 0.00287 0.00276 -0.00081
Br17 0.00073 -0.00045 -0.00027
Br18 0.00061 0.00075 0.00041
Br19 0.00029 -0.00041 0.00092
Br20 -0.00015 0.00069 0.00083
Br21 0.00000 0.00386 -0.00029
Br22 0.00043 -0.00149 0.00029
Br23 0.00055 0.00137 -0.00110
Br24 0.00023 0.00118 0.00155
Br25 -0.00311 0.00028 0.00095
Br26 -0.00018 -0.00140 -0.00157
Br27 -0.00073 -0.00027 -0.00027
Br28 0.00021 -0.00006 -0.00097
Br29 0.00295 -0.00090 0.00106
Br30 0.00098 0.00375 -0.00014
Br31 -0.00017 0.00152 0.00040
Br32 0.00093 -0.00138 -0.00011
Pb1 -0.00013 -0.00023 -0.00079
Pb2 -0.00236 0.00025 0.00040
Pb3 0.00317 -0.00252 0.00181
Pb4 -0.00181 -0.00311 0.00271
Pb5 0.00099 -0.00033 -0.00371
Pb6 0.00060 0.00043 0.00234
Pb7 0.00174 0.00281 0.00190
Pb8 0.00132 0.00115 -0.00037
Pb9 0.00158 -0.00165 -0.00114
Pb10 -0.00326 0.00036 -0.00242
Pb11 -0.00066 -0.00408 -0.00114

K15 moved by -0.01500 0.00001 0.00000; energy -249274.180526
O1 -0.00013 -0.00115 -0.00112
O2 0.00195 0.00262 0.00014
O3 0.00125 -0.00063 0.00101
O4 0.00091 0.00216 -0.00020
K1 -0.00168 -0.00180 -0.00176
K2 0.00048 -0.00080 0.00025
K3 0.00031 -0.00076 0.00040
K4 0.00069 0.00027 0.00129
K5 -0.00123 -0.00095 -0.00069
K6 -0.00010 -0.00057 -0.00127
K7 0.00023 0.00073 -0.00012
K8 0.00032 0.00058 0.00007
K9 0.00057 -0.00136 -0.00051
K10 0.00014 0.00032 0.00150
K11 0.00060 0.00017 -0.00058
K12 0.00055 -0.00227 -0.00025
K13 -0.00157 0.00155 0.00172
K14 -0.00067 -0.00179 -0.00040
K15 0.01447 0.00350 -0.00511
K16 0.00061 0.00108 0.00058
Ca1 -0.00111 0.00031 0.00079
Br1 0.00068 0.00011 0.00025
Br2 -0.00188 0.00061 0.00038
Br3 0.00093 -0.00043 -0.00057
Br4 0.00050 0.00139 0.00041
Br5 -0.00057 0.00067 0.00046
Br6 0.00017 -0.00072 -0.00047
Br7 0.00102 0.00012 0.00023
Br8 -0.00511 0.00204 0.00382
Br9 -0.00082 0.00104 -0.00074
Br10 0.00044 0.00012 -0.00181
Br11 -0.00087 0.00015 -0.00065
Br12 0.00079 -0.00117 -0.00030
Br13 -0.00036 0.00103 -0.00035
Br14 -0.00101 0.00059 0.00103
Br15 0.00046 0.00002 -0.00083
Br16 -0.00307 -0.00466 0.00030
Br17 0.00079 -0.00047 -0.00011
Br18 0.00006 0.00090 0.00013
Br19 0.00062 -0.00041 0.00085
Br20 0.00001 0.00075 0.00066
Br21 0.00069 -0.00072 0.00031
Br22 -0.00109 -0.00044 0.00096
Br23 0.00058 0.00134 -0.00108
Br24 -0.00059 0.00141 0.00086
Br25 0.00287 0.00046 -0.00075
Br26 0.00000 -0.00127 -0.00117
Br27 -0.00014 0.00067 -0.00053
Br28 0.00064 0.00016 -0.00040
Br29 -0.00200 0.00109 0.00023
Br30 -0.00151 -0.00255 0.00038
Br31 -0.00022 0.00080 0.00030
Br32 0.00085 -0.00139 -0.00015
Pb1 -0.00013 -0.00054 -0.00097
Pb2 -0.00210 0.00028 0.00049
Pb3 -0.00625 -0.00061 0.00032
Pb4 -0.00211 -0.00299 0.00270
Pb5 0.00182 -0.00292 0.00011
Pb6 0.00060 0.00105 0.00199
Pb7 0.00210 0.00193 0.00042
Pb8 -0.00224 -0.00119 -0.00016
Pb9 -0.00274 0.00087 -0.00081
Pb10 0.00295 -0.00172 -0.00199
Pb11 -0.00138 0.00340 0.00049

K15 moved by -0.00646 0.01354 0.00000; energy -249274.180455
O1 -0.00008 -0.00118 -0.00105
O2 0.00203 0.00071 0.00100
O3 0.00083 -0.00116 0.00087
O4 0.00089 0.00227 -0.00033
K1 -0.00003 -0.00109 -0.00096
K2 0.00086 -0.00071 -0.00046
K3 0.00024 -0.00070 0.00045
K4 0.00090 0.00190 0.00289
K5 -0.00095 -0.00082 -0.00075
K6 -0.00008 -0.00056 -0.00143
K7 0.00024 0.00071 -0.00013
K8 0.00017 0.00283 -0.00135
K9 0.00062 -0.00131 -0.00051
K10 -0.00003 -0.00016 0.00162
K11 0.00057 -0.00009 -0.00030
K12 0.00041 -0.00251 -0.00023
K13 -0.00149 0.00163 0.00174
K14 -0.00060 -0.00188 -0.00040
K15 0.00193 -0.02448 -0.00427
K16 0.00058 0.00103 0.00063
Ca1 -0.00113 0.00032 0.00086
Br1 0.00032 0.00051 0.00040
Br2 -0.00133 0.00167 0.00073
Br3 0.00098 -0.00068 -0.00069
Br4 0.00050 0.00137 0.00042
Br5 -0.00091 0.00107 0.00111
Br6 0.00016 -0.00073 -0.00044
Br7 0.00088 -0.00044 0.00024
Br8 -0.00345 0.00211 0.00251
Br9 -0.00070 0.00096 -0.00070
Br10 0.00022 0.00018 -0.00216
Br11 -0.00092 0.00011 -0.00084
Br12 0.00089 -0.00105 -0.00031
Br13 -0.00071 0.00045 -0.00027
Br14 -0.00091 0.00083 0.00048
Br15 0.00046 0.00002 -0.00086
Br16 -0.00009 0.00079 -0.00035
Br17 0.00079 -0.00048 -0.00012
Br18 0.00014 0.00101 0.00044
Br19 0.00049 -0.00043 0.00082
Br20 -0.00003 0.00073 0.00072
Br21 0.00143 -0.00050 0.00037
Br22 -0.00039 0.00119 0.00149
Br23 0.00056 0.00135 -0.00114
Br24 -0.00015 0.00134 0.00135
Br25 0.00005 0.00119 -0.00018
Br26 0.00007 -0.00180 -0.00136
Br27 -0.00085 -0.00021 -0.00049
Br28 0.00059 -0.00030 -0.00065
Br29 -0.00136 0.00197 0.00027
Br30 0.00264 0.01023 -0.00029
Br31 0.00036 0.00044 0.00057
Br32 0.00086 -0.00137 -0.00014
Pb1 -0.00006 -0.00037 -0.00086
Pb2 -0.00219 0.00029 0.00064
Pb3 -0.00190 -0.00283 0.00144
Pb4 -0.00197 -0.00314 0.00272
Pb5 0.00248 -0.00246 -0.00383
Pb6 0.00045 0.00105 0.00198
Pb7 0.00111 0.00511 0.00263
Pb8 -0.00044 0.00181 -0.00027
Pb9 -0.00375 0.00087 -0.00160
Pb10 0.00213 -0.00213 -0.00218
Pb11 -0.00231 0.00547 0.00050

K15 moved by 0.00646 -0.01354 0.00000; energy -249274.180489
O1 -0.00017 -0.00108 -0.00116
O2 0.00039 0.00502 0.00060
O3 -0.00111 -0.00101 0.00175
O4 0.00089 0.00211 -0.00012
K1 -0.00141 -0.00046 -0.00134
K2 0.00113 -0.00029 -0.00015
K3 0.00030 -0.00084 0.00044
K4 -0.00064 -0.00003 0.00093
K5 -0.00009 -0.00086 -0.00065
K6 -0.00012 -0.00054 -0.00137
K7 0.00031 0.00068 -0.00028
K8 -0.00128 -0.00079 0.00099
K9 0.00061 -0.00137 -0.00054
K10 0.00145 -0.00019 0.00015
K11 0.00020 0.00065 0.00044
K12 0.00265 -0.00361 -0.00122
K13 -0.00157 0.00156 0.00162
K14 -0.00029 -0.00154 -0.00004
K15 -0.00197 0.02196 0.00532
K16 0.00065 0.00097 0.00026
Ca1 -0.00110 0.00040 0.00093
Br1 -0.00047 -0.00031 0.00032
Br2 -0.00053 -0.00092 -0.00261
Br3 0.00072 0.00042 -0.00054
Br4 0.00053 0.00132 0.00022
Br5 -0.00045 0.00038 0.00052
Br6 0.00017 -0.00071 -0.00043
Br7 0.00069 0.00085 0.00029
Br8 0.00300 -0.00102 -0.00201
Br9 -0.00044 0.00085 -0.00088
Br10 0.00001 -0.00010 -0.00199
Br11 -0.00070 0.00018 -0.00056
Br12 0.00078 -0.00073 -0.00007
Br13 -0.00047 0.00081 -0.00033
Br14 -0.00071 0.00035 0.00087
Br15 0.00033 0.00009 -0.00068
Br16 0.00016 -0.00246 -0.00016
Br17 0.00073 -0.00044 -0.00026
Br18 0.00053 0.00064 0.00011
Br19 0.00041 -0.00039 0.00095
Br20 -0.00011 0.00071 0.00077
Br21 -0.00073 0.00367 -0.00035
Br22 -0.00012 -0.00341 -0.00032
Br23 0.00057 0.00136 -0.00104
Br24 -0.00022 0.00125 0.00107
Br25 -0.00029 -0.00045 0.00037
Br26 -0.00025 -0.00087 -0.00137
Br27 -0.00002 0.00061 -0.00031
Br28 0.00026 0.00040 -0.00072
Br29 0.00231 -0.00178 0.00100
Br30 -0.00294 -0.00857 0.00053
Br31 -0.00075 0.00188 0.00012
Br32 0.00093 -0.00140 -0.00011
Pb1 -0.00020 -0.00039 -0.00090
Pb2 -0.00226 0.00023 0.00025
Pb3 -0.00116 -0.00029 0.00069
Pb4 -0.00196 -0.00297 0.00268
Pb5 0.00036 -0.00080 0.00024
Pb6 0.00075 0.00044 0.00235
Pb7 0.00273 -0.00035 -0.00030
Pb8 -0.00046 -0.00184 -0.00026
Pb9 0.00262 -0.00163 -0.00034
Pb10 -0.00245 0.00078 -0.00223
Pb11 0.00027 -0.00616 -0.00115

K15 moved by -0.00284 -0.00416 0.01413; energy -249274.180452
O1 -0.00024 -0.00102 -0.00210
O2 0.00086 0.00340 0.00138
O3 -0.00045 -0.00163 0.00220
O4 0.00126 0.00227 -0.00108
K1 -0.00061 -0.00054 -0.00200
K2 0.00017 -0.00110 -0.00012
K3 0.00037 -0.00086 0.00079
K4 0.00062 0.00172 0.00150
K5 -0.00058 -0.00089 -0.00057
K6 -0.00023 -0.00066 -0.00060
K7 0.00017 0.00077 0.00018
K8 -0.00069 -0.00117 -0.00030
K9 0.00057 -0.00128 0.00001
K10 -0.00022 0.00047 0.00090
K11 0.00133 0.00015 0.00106
K12 0.00085 -0.00230 -0.00149
K13 -0.00153 0.00159 0.00195
K14 0.00006 -0.00151 0.00017
K15 0.00938 0.00491 -0.02355
K16 0.00048 0.00135 0.00151
Ca1 -0.00076 0.00012 0.00149
Br1 0.00008 0.00018 0.00114
Br2 -0.00160 0.00228 0.00711
Br3 0.00095 -0.00012 -0.00055
Br4 0.00074 0.00099 -0.00085
Br5 0.00008 0.00071 -0.00013
Br6 0.00019 -0.00064 -0.00098
Br7 0.00060 0.00045 0.00081
Br8 -0.00596 0.00230 0.00692
Br9 -0.00121 0.00142 -0.00157
Br10 0.00005 -0.00018 -0.00200
Br11 -0.00129 -0.00014 -0.00120
Br12 0.00062 -0.00135 -0.00061
Br13 0.00012 0.00174 -0.00059
Br14 -0.00118 -0.00046 0.00052
Br15 0.00057 0.00000 -0.00110
Br16 -0.00070 -0.00268 0.00128
Br17 0.00065 -0.00045 -0.00073
Br18 0.00062 0.00156 -0.00034
Br19 0.00048 -0.00049 0.00088
Br20 0.00003 0.00080 0.00033
Br21 -0.00056 0.00241 0.00095
Br22 -0.00044 -0.00055 0.00164
Br23 0.00053 0.00122 -0.00156
Br24 -0.00055 0.00177 0.00033
Br25 0.00186 0.00014 0.00059
Br26 -0.00016 -0.00096 -0.00130
Br27 -0.00016 0.00044 -0.00004
Br28 0.00077 0.00033 -0.00036
Br29 0.00156 -0.00107 0.00243
Br30 -0.00174 -0.00330 0.00151
Br31 -0.00039 0.00127 0.00089
Br32 0.00069 -0.00141 -0.00060
Pb1 0.00012 -0.00037 0.00002
Pb2 -0.00211 0.00046 0.00158
Pb3 -0.00294 0.00009 -0.00044
Pb4 -0.00234 -0.00291 0.00376
Pb5 -0.00100 -0.00580 0.00086
Pb6 0.00084 0.00032 0.00281
Pb7 0.00227 0.00224 -0.00054
Pb8 -0.00108 -0.00076 -0.00097
Pb9 0.00031 -0.00125 -0.00269
Pb10 0.00076 -0.00036 0.00250
Pb11 -0.00089 -0.00167 -0.00105

K15 moved by 0.00284 0.00416 -0.01413; energy -249274.180427
O1 -0.00001 -0.00125 -0.00011
O2 0.00156 0.00232 0.00021
O3 0.00018 -0.00054 0.00042
O4 0.00052 0.00212 0.00063
K1 -0.00084 -0.00101 -0.00030
K2 0.00181 0.00010 -0.00049
K3 0.00018 -0.00067 0.00010
K4 -0.00035 0.00015 0.00234
K5 -0.00045 -0.00078 -0.00082
K6 0.00002 -0.00045 -0.00220
K7 0.00038 0.00062 -0.00059
K8 -0.00041 0.00320 -0.00007
K9 0.00066 -0.00139 -0.00106
K10 0.00164 -0.00083 0.00088
K11 -0.00058 0.00043 -0.00094
K12 0.00222 -0.00381 0.00003
K13 -0.00153 0.00160 0.00140
K14 -0.00095 -0.00190 -0.00062
K15 -0.00895 -0.00730 0.02466
K16 0.00075 0.00065 -0.00062
Ca1 -0.00147 0.00061 0.00029
Br1 -0.00022 0.00002 -0.00042
Br2 -0.00018 -0.00167 -0.00958
Br3 0.00075 -0.00014 -0.00069
Br4 0.00030 0.00170 0.00149
Br5 -0.00144 0.00075 0.00176
Br6 0.00014 -0.00080 0.00011
Br7 0.00097 -0.00004 -0.00028
Br8 0.00524 -0.00109 -0.00608
Br9 0.00006 0.00040 0.00000
Br10 0.00018 0.00026 -0.00216
Br11 -0.00033 0.00044 -0.00020
Br12 0.00104 -0.00043 0.00023
Br13 -0.00131 -0.00050 -0.00001
Br14 -0.00044 0.00163 0.00084
Br15 0.00022 0.00011 -0.00043
Br16 0.00075 0.00100 -0.00180
Br17 0.00087 -0.00047 0.00034
Br18 0.00005 0.00010 0.00088
Br19 0.00043 -0.00033 0.00089
Br20 -0.00017 0.00064 0.00116
Br21 0.00129 0.00073 -0.00094
Br22 -0.00026 -0.00129 -0.00036
Br23 0.00060 0.00149 -0.00062
Br24 0.00018 0.00082 0.00209
Br25 -0.00211 0.00061 -0.00041
Br26 -0.00002 -0.00170 -0.00143
Br27 -0.00071 -0.00004 -0.00075
Br28 0.00009 -0.00023 -0.00101
Br29 -0.00055 0.00123 -0.00106
Br30 0.00124 0.00451 -0.00123
Br31 0.00000 0.00104 -0.00019
Br32 0.00109 -0.00136 0.00035
Pb1 -0.00038 -0.00039 -0.00178
Pb2 -0.00235 0.00006 -0.00070
Pb3 -0.00012 -0.00320 0.00257
Pb4 -0.00159 -0.00320 0.00165
Pb5 0.00386 0.00261 -0.00449
Pb6 0.00036 0.00116 0.00152
Pb7 0.00157 0.00251 0.00285
Pb8 0.00017 0.00073 0.00045
Pb9 -0.00147 0.00049 0.00072
Pb10 -0.00107 -0.00100 -0.00687
Pb11 -0.00115 0.00098 0.00040

K16 moved by 0.01500 -0.00001 0.00000; energy -249274.180437
O1 -0.00201 -0.00093 -0.00070
O2 0.00121 0.00287 0.00073
O3 -0.00030 -0.00110 0.00110
O4 -0.00179 0.00311 0.00033
K1 -0.00074 -0.00076 -0.00112
K2 0.00097 -0.00053 -0.00021
K3 0.00006 -0.00189 0.00027
K4 0.00010 0.00134 0.00099
K5 -0.00023 -0.00068 -0.00054
K6 -0.00117 -0.00019 -0.00163
K7 0.00063 -0.00022 -0.00128
K8 -0.00057 0.00104 -0.00025
K9 0.00067 -0.00022 -0.00033
K10 0.00131 -0.00024 0.00302
K11 0.00255 -0.00159 -0.00155
K12 0.00157 -0.00307 -0.00075
K13 -0.00242 0.00171 0.00242
K14 -0.00040 -0.00169 -0.00012
K15 0.00015 -0.00124 0.00039
K16 -0.02709 0.00673 0.00081
Ca1 0.00068 -0.00028 0.00138
Br1 -0.00008 0.00012 0.00032
Br2 0.00051 0.00035 -0.00229
Br3 0.00125 -0.00016 -0.00051
Br4 0.00021 0.00115 0.00024
Br5 0.00040 -0.00005 -0.00012
Br6 0.00025 -0.00043 -0.00161
Br7 0.00082 0.00017 0.00028
Br8 -0.00021 0.00054 0.00024
Br9 -0.00084 0.00076 -0.00083
Br10 -0.00076 0.00011 -0.00222
Br11 0.00220 0.00135 -0.00214
Br12 0.00013 -0.00077 -0.00061
Br13 -0.00076 0.00003 -0.00035
Br14 -0.00087 0.00046 0.00058
Br15 0.00892 -0.00504 0.00095
Br16 -0.00010 -0.00083 -0.00017
Br17 0.00011 -0.00060 -0.00009
Br18 0.00054 0.00058 0.00040
Br19 0.00060 -0.00030 0.00103
Br20 -0.00002 0.00121 0.00063
Br21 0.00030 0.00169 0.00018
Br22 -0.00015 -0.00096 0.00063
Br23 0.00185 0.00199 -0.00056
Br24 0.00031 0.00191 0.00155
Br25 -0.00004 0.00031 -0.00009
Br26 -0.00070 -0.00151 -0.00149
Br27 -0.00046 0.00019 -0.00047
Br28 0.00030 0.00026 -0.00099
Br29 0.00048 0.00005 0.00058
Br30 -0.00021 0.00057 -0.00008
Br31 -0.00023 0.00124 0.00050
Br32 0.00278 -0.00337 0.00130
Pb1 0.00648 -0.00049 -0.00037
Pb2 0.00081 0.00051 0.00136
Pb3 -0.00130 -0.00150 0.00113
Pb4 0.00235 -0.00249 0.00180
Pb5 -0.00029 -0.00137 -0.00075
Pb6 0.00248 0.00105 0.00127
Pb7 0.00198 0.00238 0.00127
Pb8 -0.00024 0.00004 -0.00012
Pb9 -0.00067 -0.00039 -0.00087
Pb10 -0.00009 -0.00045 -0.00215
Pb11 -0.00123 -0.00051 -0.00035

K16 moved by -0.01500 0.00001 0.00000; energy -249274.180420
O1 0.00176 -0.00135 -0.00151
O2 0.00122 0.00285 0.00085
O3 0.00003 -0.00107 0.00152
O4 0.00357 0.00128 -0.00078
K1 -0.00070 -0.00079 -0.00118
K2 0.00102 -0.00047 -0.00040
K3 0.00048 0.00035 0.00061
K4 0.00018 0.00053 0.00284
K5 -0.00080 -0.00099 -0.00085
K6 0.00096 -0.00093 -0.00116
K7 -0.00008 0.00161 0.00086
K8 -0.00052 0.00101 -0.00012
K9 0.00057 -0.00246 -0.00072
K10 0.00010 -0.00012 -0.00122
K11 -0.00180 0.00218 0.00171
K12 0.00150 -0.00304 -0.00071
K13 -0.00064 0.00148 0.00095
K14 -0.00049 -0.00172 -0.00033
K15 0.00015 -0.00116 0.00071
K16 0.02811 -0.00441 0.00003
Ca1 -0.00291 0.00101 0.00040
Br1 -0.00007 0.00008 0.00040
Br2 -0.00236 0.00039 0.00038
Br3 0.00045 -0.00011 -0.00071
Br4 0.00083 0.00155 0.00041
Br5 -0.00171 0.00154 0.00176
Br6 0.00016 -0.00098 0.00064
Br7 0.00074 0.00024 0.00025
Br8 -0.00021 0.00057 0.00019
Br9 -0.00031 0.00105 -0.00075
Br10 0.00099 -0.00003 -0.00194
Br11 -0.00422 -0.00124 0.00084
Br12 0.00153 -0.00101 0.00024
Br13 -0.00041 0.00123 -0.00025
Br14 -0.00075 0.00071 0.00078
Br15 -0.00751 0.00479 -0.00240
Br16 0.00018 -0.00085 -0.00034
Br17 0.00141 -0.00032 -0.00029
Br18 0.00013 0.00107 0.00014
Br19 0.00030 -0.00052 0.00075
Br20 -0.00012 0.00023 0.00086
Br21 0.00044 0.00143 -0.00014
Br22 -0.00054 -0.00090 0.00064
Br23 -0.00071 0.00076 -0.00159
Br24 -0.00068 0.00069 0.00087
Br25 -0.00020 0.00043 0.00028
Br26 0.00052 -0.00116 -0.00124
Br27 -0.00041 0.00021 -0.00033
Br28 0.00056 -0.00016 -0.00038
Br29 0.00043 0.00016 0.00062
Br30 -0.00029 0.00061 0.00032
Br31 -0.00017 0.00107 0.00019
Br32 -0.00113 0.00073 -0.00168
Pb1 -0.00675 -0.00028 -0.00138
Pb2 -0.00528 0.00002 -0.00049
Pb3 -0.00176 -0.00161 0.00100
Pb4 -0.00625 -0.00360 0.00359
Pb5 0.00311 -0.00188 -0.00284
Pb6 -0.00129 0.00044 0.00306
Pb7 0.00185 0.00237 0.00105
Pb8 -0.00068 -0.00007 -0.00040
Pb9 -0.00050 -0.00036 -0.00108
Pb10 -0.00022 -0.00091 -0.00225
Pb11 -0.00081 -0.00019 -0.00030

K16 moved by -0.00646 0.01354 0.00000; energy -249274.180459
O1 0.00084 -0.00099 -0.00120
O2 0.00127 0.00288 0.00082
O3 -0.00004 -0.00101 0.00141
O4 0.00217 0.00283 -0.00138
K1 -0.00065 -0.00074 -0.00099
K2 0.00098 -0.00041 -0.00037
K3 -0.00083 0.00174 0.00025
K4 0.00043 0.00062 0.00165
K5 -0.00015 -0.00054 -0.00055
K6 0.00077 0.00163 -0.00291
K7 -0.00089 0.00098 0.00104
K8 -0.00051 0.00095 -0.00019
K9 0.00160 -0.00041 -0.00086
K10 0.00041 -0.00099 -0.00051
K11 -0.00242 0.00105 0.00157
K12 0.00147 -0.00300 -0.00068
K13 -0.00102 0.00050 0.00132
K14 -0.00050 -0.00125 0.00044
K15 0.00008 -0.00119 0.00094
K16 0.01737 -0.01844 -0.00286
Ca1 -0.00279 0.00162 0.00039
Br1 -0.00007 0.00005 0.00026
Br2 -0.00192 0.00153 0.00157
Br3 0.00099 -0.00113 0.00079
Br4 0.00054 0.00106 0.00010
Br5 -0.00134 0.00101 0.00037
Br6 -0.00007 0.00013 -0.00046
Br7 0.00065 0.00013 0.00038
Br8 -0.00023 0.00054 0.00012
Br9 -0.00054 0.00048 -0.00085
Br10 0.00042 0.00047 -0.00183
Br11 -0.00038 0.00118 -0.00054
Br12 0.00124 -0.00084 0.00007
Br13 -0.00093 -0.00012 -0.00015
Br14 -0.00109 0.00063 0.00044
Br15 -0.00692 0.00507 -0.00197
Br16 0.00010 -0.00074 -0.00031
Br17 0.00121 -0.00085 -0.00021
Br18 0.00011 0.00075 0.00044
Br19 0.00052 -0.00022 0.00051
Br20 0.00023 -0.00020 0.00076
Br21 0.00056 0.00120 -0.00017
Br22 -0.00049 -0.00065 0.00070
Br23 0.00060 0.00744 0.00297
Br24 0.00003 -0.00042 0.00057
Br25 -0.00056 0.00059 -0.00022
Br26 0.00014 -0.00138 -0.00116
Br27 -0.00046 0.00025 -0.00036
Br28 0.00070 -0.00030 -0.00045
Br29 0.00043 0.00006 0.00052
Br30 -0.00016 0.00039 -0.00021
Br31 -0.00016 0.00122 0.00050
Br32 -0.00103 0.00174 -0.00209
Pb1 -0.00311 0.00021 -0.00092
Pb2 -0.00397 -0.00089 0.00049
Pb3 -0.00143 -0.00175 0.00102
Pb4 -0.00294 -0.00495 0.00328
Pb5 0.00220 0.00008 0.00004
Pb6 0.00021 0.00092 0.00217
Pb7 0.00183 0.00238 0.00126
Pb8 -0.00063 -0.00002 -0.00040
Pb9 -0.00057 -0.00042 -0.00102
Pb10 0.00010 -0.00038 -0.00207
Pb11 -0.00142 -0.00013 -0.00131

K16 moved by 0.00646 -0.01354 0.00000; energy -249274.180438
O1 -0.00109 -0.00127 -0.00102
O2 0.00116 0.00284 0.00077
O3 -0.00023 -0.00116 0.00121
O4 -0.00040 0.00157 0.00092
K1 -0.00080 -0.00081 -0.00130
K2 0.00101 -0.00059 -0.00024
K3 0.00138 -0.00331 0.00063
K4 -0.00016 0.00125 0.00218
K5 -0.00089 -0.00113 -0.00085
K6 -0.00096 -0.00272 0.00009
K7 0.00144 0.00042 -0.00146
K8 -0.00058 0.00110 -0.00018
K9 -0.00037 -0.00227 -0.00019
K10 0.00100 0.00064 0.00229
K11 0.00315 -0.00049 -0.00142
K12 0.00160 -0.00312 -0.00079
K13 -0.00204 0.00269 0.00205
K14 -0.00039 -0.00216 -0.00088
K15 0.00022 -0.00121 0.00016
K16 -0.01644 0.02076 0.00406
Ca1 0.00055 -0.00090 0.00139
Br1 -0.00008 0.00014 0.00045
Br2 0.00006 -0.00078 -0.00341
Br3 0.00072 0.00087 -0.00204
Br4 0.00049 0.00163 0.00054
Br5 0.00000 0.00046 0.00127
Br6 0.00040 -0.00158 -0.00039
Br7 0.00092 0.00028 0.00014
Br8 -0.00019 0.00056 0.00030
Br9 -0.00060 0.00133 -0.00073
Br10 -0.00019 -0.00039 -0.00232
Br11 -0.00122 -0.00087 -0.00088
Br12 0.00042 -0.00094 -0.00045
Br13 -0.00024 0.00138 -0.00044
Br14 -0.00053 0.00055 0.00091
Br15 0.00821 -0.00516 0.00050
Br16 -0.00002 -0.00094 -0.00020
Br17 0.00031 -0.00007 -0.00017
Br18 0.00056 0.00090 0.00011
Br19 0.00039 -0.00059 0.00127
Br20 -0.00036 0.00164 0.00073
Br21 0.00018 0.00192 0.00020
Br22 -0.00019 -0.00121 0.00057
Br23 0.00048 -0.00500 -0.00540
Br24 -0.00040 0.00299 0.00183
Br25 0.00031 0.00016 0.00041
Br26 -0.00031 -0.00128 -0.00157
Br27 -0.00042 0.00015 -0.00044
Br28 0.00016 0.00040 -0.00092
Br29 0.00049 0.00016 0.00068
Br30 -0.00034 0.00079 0.00044
Br31 -0.00024 0.00109 0.00019
Br32 0.00261 -0.00438 0.00166
Pb1 0.00287 -0.00097 -0.00084
Pb2 -0.00049 0.00142 0.00040
Pb3 -0.00164 -0.00136 0.00110
Pb4 -0.00099 -0.00115 0.00212
Pb5 0.00065 -0.00333 -0.00361
Pb6 0.00098 0.00056 0.00217
Pb7 0.00200 0.00237 0.00106
Pb8 -0.00029 0.00000 -0.00012
Pb9 -0.00059 -0.00033 -0.00093
Pb10 -0.00042 -0.00097 -0.00233
Pb11 -0.00062 -0.00056 0.00067

K16 moved by -0.00284 -0.00416 0.01413; energy -249274.180467
O1 -0.00004 -0.00143 -0.00062
O2 0.00133 0.00318 0.00003
O3 -0.00008 -0.00091 0.00083
O4 0.00104 0.00079 0.00151
K1 -0.00070 -0.00072 -0.00067
K2 0.00102 -0.00059 0.00012
K3 0.00029 -0.00109 -0.00051
K4 -0.00068 0.00020 0.00301
K5 -0.00057 -0.00106 -0.00087
K6 -0.00028 -0.00282 -0.00146
K7 -0.00061 0.00151 -0.00002
K8 -0.00061 0.00099 0.00038
K9 0.00086 -0.00178 -0.00151
K10 0.00278 -0.00034 0.00229
K11 -0.00125 0.00153 -0.00066
K12 0.00150 -0.00305 -0.00027
K13 -0.00095 0.00166 0.00448
K14 -0.00042 -0.00153 0.00027
K15 0.00005 -0.00105 0.00157
K16 0.00476 0.00166 -0.02246
Ca1 -0.00024 -0.00021 0.00097
Br1 -0.00007 -0.00004 -0.00015
Br2 -0.00285 0.00079 0.00673
Br3 0.00048 0.00107 -0.00147
Br4 0.00052 0.00158 0.00100
Br5 -0.00133 0.00051 0.00234
Br6 0.00133 -0.00132 0.00214
Br7 0.00092 0.00029 -0.00016
Br8 -0.00031 0.00061 -0.00026
Br9 -0.00069 0.00108 -0.00082
Br10 0.00036 -0.00010 -0.00169
Br11 -0.00280 -0.00089 0.00115
Br12 0.00103 -0.00112 -0.00049
Br13 -0.00092 0.00022 -0.00005
Br14 -0.00097 0.00054 0.00034
Br15 0.00137 -0.00048 0.00011
Br16 0.00021 -0.00078 -0.00066
Br17 0.00073 -0.00009 0.00055
Br18 0.00041 0.00130 -0.00023
Br19 0.00054 -0.00065 0.00017
Br20 0.00004 0.00083 0.00069
Br21 0.00058 0.00150 -0.00023
Br22 -0.00076 -0.00072 -0.00007
Br23 0.00061 0.00351 0.00254
Br24 0.00000 0.00108 0.00226
Br25 -0.00051 0.00023 -0.00016
Br26 0.00040 -0.00124 -0.00207
Br27 -0.00056 0.00021 -0.00091
Br28 0.00023 0.00006 -0.00078
Br29 0.00055 0.00006 0.00014
Br30 -0.00020 0.00033 -0.00045
Br31 -0.00018 0.00105 -0.00058
Br32 0.00170 -0.00323 0.00234
Pb1 -0.00199 -0.00016 -0.00211
Pb2 -0.00131 0.00139 -0.00061
Pb3 -0.00152 -0.00170 0.00150
Pb4 -0.00374 -0.00244 0.00038
Pb5 0.00282 0.00095 -0.00264
Pb6 -0.00162 0.00029 0.00401
Pb7 0.00195 0.00237 0.00231
Pb8 -0.00053 -0.00004 0.00035
Pb9 -0.00036 -0.00041 0.00002
Pb10 -0.00013 -0.00093 -0.00177
Pb11 -0.00063 -0.00049 0.00090

K16 moved by 0.00284 0.00416 -0.01413; energy -249274.180466
O1 -0.00022 -0.00083 -0.00160
O2 0.00109 0.00254 0.00156
O3 -0.00019 -0.00126 0.00179
O4 0.00074 0.00360 -0.00197
K1 -0.00074 -0.00083 -0.00163
K2 0.00096 -0.00041 -0.00073
K3 0.00026 -0.00044 0.00139
K4 0.00094 0.00166 0.00083
K5 -0.00046 -0.00062 -0.00053
K6 0.00008 0.00174 -0.00134
K7 0.00116 -0.00013 -0.00038
K8 -0.00049 0.00106 -0.00075
K9 0.00037 -0.00088 0.00046
K10 -0.00134 -0.00001 -0.00050
K11 0.00201 -0.00095 0.00079
K12 0.00157 -0.00306 -0.00120
K13 -0.00212 0.00153 -0.00116
K14 -0.00047 -0.00188 -0.00072
K15 0.00025 -0.00134 -0.00046
K16 -0.00335 0.00006 0.02323
Ca1 -0.00199 0.00093 0.00081
Br1 -0.00008 0.00024 0.00087
Br2 0.00090 0.00012 -0.00818
Br3 0.00122 -0.00132 0.00023
Br4 0.00051 0.00111 -0.00036
Br5 -0.00003 0.00094 -0.00071
Br6 -0.00082 -0.00005 -0.00321
Br7 0.00065 0.00012 0.00069
Br8 -0.00012 0.00050 0.00069
Br9 -0.00046 0.00073 -0.00076
Br10 -0.00012 0.00018 -0.00246
Br11 0.00108 0.00115 -0.00255
Br12 0.00063 -0.00066 0.00010
Br13 -0.00026 0.00104 -0.00054
Br14 -0.00065 0.00064 0.00101
Br15 -0.00062 0.00062 -0.00167
Br16 -0.00013 -0.00089 0.00015
Br17 0.00079 -0.00083 -0.00093
Br18 0.00025 0.00034 0.00077
Br19 0.00037 -0.00016 0.00161
Br20 -0.00017 0.00061 0.00080
Br21 0.00016 0.00162 0.00027
Br22 0.00007 -0.00114 0.00134
Br23 0.00051 -0.00087 -0.00474
Br24 -0.00037 0.00152 0.00016
Br25 0.00026 0.00052 0.00035
Br26 -0.00058 -0.00143 -0.00067
Br27 -0.00032 0.00019 0.00011
Br28 0.00062 0.00004 -0.00058
Br29 0.00036 0.00016 0.00107
Br30 -0.00029 0.00085 0.00069
Br31 -0.00021 0.00126 0.00127
Br32 -0.00002 0.00053 -0.00264
Pb1 0.00172 -0.00060 0.00035
Pb2 -0.00314 -0.00087 0.00151
Pb3 -0.00155 -0.00141 0.00063
Pb4 -0.00018 -0.00368 0.00505
Pb5 0.00003 -0.00418 -0.00097
Pb6 0.00282 0.00120 0.00032
Pb7 0.00188 0.00238 0.00002
Pb8 -0.00039 0.00001 -0.00087
Pb9 -0.00080 -0.00034 -0.00197
Pb10 -0.00018 -0.00043 -0.00263
Pb11 -0.00140 -0.00021 -0.00155

Ca1 moved by 0.01500 -0.00001 0.00000; energy -249274.179960
O1 0.02554 0.02063 -0.00026
O2 0.00139 0.00293 0.00065
O3 -0.00020 -0.00107 0.00134
O4 0.00274 -0.00165 0.00051
K1 -0.00087 -0.00086 -0.00113
K2 0.00190 -0.00068 -0.00297
K3 -0.00093 0.00057 0.00296
K4 0.00016 0.00084 0.00205
K5 -0.00021 -0.00088 -0.00113
K6 0.00409 0.00008 -0.00114
K7 0.00089 0.00328 0.00001
K8 -0.00024 0.00114 -0.00007
K9 0.00099 -0.00300 -0.00214
K10 0.00085 -0.00019 0.00086
K11 -0.00093 0.00046 0.00195
K12 0.00182 -0.00299 -0.00080
K13 -0.00004 0.00015 0.00002
K14 -0.00362 -0.00282 0.00009
K15 0.00014 -0.00122 0.00092
K16 0.00241 0.00000 0.00145
Ca1 -0.08886 -0.03237 0.00083
Br1 0.00003 0.00008 0.00094
Br2 -0.00108 0.00038 -0.00137
Br3 0.00091 0.00017 -0.00062
Br4 -0.00086 0.00109 0.00062
Br5 -0.00189 0.00109 0.00153
Br6 -0.00248 -0.00147 -0.00016
Br7 0.00072 0.00020 0.00028
Br8 -0.00179 0.00059 -0.00130
Br9 0.01033 -0.00361 -0.00059
Br10 0.00041 -0.00016 -0.00129
Br11 0.00015 0.00126 -0.00104
Br12 0.00208 -0.00351 0.00037
Br13 -0.00078 0.00045 -0.00010
Br14 -0.00025 0.00131 0.00046
Br15 -0.00016 -0.00100 -0.00077
Br16 -0.00006 -0.00091 -0.00026
Br17 0.00620 -0.00177 -0.00811
Br18 -0.00198 0.00043 0.00065
Br19 0.00035 -0.00075 0.00134
Br20 0.01308 0.01215 -0.00216
Br21 0.00047 0.00146 -0.00003
Br22 -0.00025 -0.00087 0.00057
Br23 0.00165 0.00204 -0.00125
Br24 -0.00139 0.00113 -0.00093
Br25 -0.00044 0.00055 -0.00004
Br26 0.00391 -0.00034 -0.00082
Br27 -0.00011 0.00036 -0.00007
Br28 0.00050 -0.00007 -0.00086
Br29 0.00026 0.00026 -0.00042
Br30 -0.00017 0.00063 0.00004
Br31 0.00029 0.00082 -0.00068
Br32 0.01905 -0.00921 0.00537
Pb1 -0.00075 0.00053 -0.00190
Pb2 -0.01309 0.00340 -0.00101
Pb3 -0.00125 -0.00166 0.00051
Pb4 0.00489 0.00486 -0.00672
Pb5 0.00303 -0.00192 -0.00092
Pb6 0.01054 0.01084 0.01549
Pb7 0.00146 0.00187 0.00118
Pb8 -0.00049 0.00004 -0.00024
Pb9 -0.00095 -0.00040 -0.00111
Pb10 0.00399 -0.00234 0.00145
Pb11 -0.00113 -0.00032 -0.00002

Ca1 moved by -0.01500 0.00001 0.00000; energy -249274.179992
O1 -0.02653 -0.02446 -0.00200
O2 0.00104 0.00279 0.00092
O3 -0.00006 -0.00111 0.00128
O4 -0.00096 0.00603 -0.00095
K1 -0.00057 -0.00068 -0.00116
K2 0.00008 -0.00031 0.00234
K3 0.00145 -0.00211 -0.00207
K4 0.00011 0.00103 0.00178
K5 -0.00081 -0.00079 -0.00028
K6 -0.00427 -0.00119 -0.00165
K7 -0.00034 -0.00188 -0.00041
K8 -0.00086 0.00091 -0.00030
K9 0.00025 0.00033 0.00110
K10 0.00057 -0.00017 0.00092
K11 0.00167 0.00012 -0.00181
K12 0.00125 -0.00313 -0.00066
K13 -0.00302 0.00303 0.00333
K14 0.00275 -0.00061 -0.00054
K15 0.00016 -0.00118 0.00018
K16 -0.00118 0.00200 -0.00055
Ca1 0.08704 0.03441 0.00091
Br1 -0.00018 0.00012 -0.00022
Br2 -0.00079 0.00036 -0.00052
Br3 0.00080 -0.00043 -0.00060
Br4 0.00190 0.00160 0.00002
Br5 0.00053 0.00036 0.00010
Br6 0.00281 0.00004 -0.00071
Br7 0.00085 0.00021 0.00025
Br8 0.00137 0.00052 0.00172
Br9 -0.01254 0.00594 -0.00120
Br10 -0.00018 0.00024 -0.00287
Br11 -0.00176 -0.00096 -0.00038
Br12 -0.00042 0.00173 -0.00075
Br13 -0.00039 0.00081 -0.00050
Br14 -0.00136 -0.00013 0.00091
Br15 0.00096 0.00111 -0.00076
Br16 0.00014 -0.00076 -0.00024
Br17 -0.00462 0.00084 0.00776
Br18 0.00264 0.00121 -0.00010
Br19 0.00055 -0.00006 0.00044
Br20 -0.01275 -0.01005 0.00347
Br21 0.00027 0.00166 0.00007
Br22 -0.00044 -0.00098 0.00070
Br23 -0.00053 0.00066 -0.00094
Br24 0.00102 0.00147 0.00332
Br25 0.00019 0.00020 0.00023
Br26 -0.00408 -0.00233 -0.00179
Br27 -0.00076 0.00004 -0.00072
Br28 0.00036 0.00017 -0.00051
Br29 0.00065 -0.00004 0.00163
Br30 -0.00032 0.00054 0.00019
Br31 -0.00069 0.00149 0.00138
Br32 -0.01628 0.00569 -0.00524
Pb1 0.00048 -0.00129 0.00015
Pb2 0.00860 -0.00282 0.00190
Pb3 -0.00182 -0.00145 0.00162
Pb4 -0.00884 -0.01104 0.01222
Pb5 -0.00019 -0.00132 -0.00266
Pb6 -0.00943 -0.00950 -0.01132
Pb7 0.00236 0.00291 0.00116
Pb8 -0.00043 -0.00006 -0.00028
Pb9 -0.00021 -0.00036 -0.00083
Pb10 -0.00431 0.00099 -0.00584
Pb11 -0.00091 -0.00038 -0.00064

Ca1 moved by -0.00646 0.01354 0.00000; energy -249274.180083
O1 0.00813 0.02830 -0.00131
O2 0.00120 0.00293 0.00060
O3 0.00017 -0.00092 0.00127
O4 -0.00192 0.00101 0.00343
K1 -0.00075 -0.00059 -0.00130
K2 0.00078 -0.00165 -0.00092
K3 0.00172 0.00120 0.00321
K4 0.00004 0.00108 0.00171
K5 -0.00097 -0.00083 -0.00011
K6 -0.00167 -0.00274 -0.00065
K7 0.00096 0.00252 -0.00011
K8 -0.00049 0.00082 -0.00025
K9 -0.00069 0.00042 0.00138
K10 0.00069 -0.00014 0.00079
K11 0.00130 -0.00053 -0.00187
K12 0.00155 -0.00276 -0.00073
K13 -0.00315 0.00317 0.00332
K14 -0.00093 0.00252 -0.00425
K15 0.00020 -0.00120 0.00016
K16 -0.00074 0.00241 -0.00036
Ca1 0.00674 -0.07918 0.00098
Br1 -0.00011 0.00034 0.00103
Br2 -0.00083 0.00050 -0.00058
Br3 0.00079 -0.00035 -0.00120
Br4 0.00053 -0.00047 -0.00030
Br5 -0.00068 0.00130 0.00112
Br6 0.00010 -0.00063 -0.00036
Br7 0.00076 0.00014 0.00022
Br8 0.00069 0.00014 0.00159
Br9 -0.00839 0.00954 -0.00081
Br10 0.00022 0.00039 -0.00136
Br11 -0.00098 -0.00103 -0.00007
Br12 -0.00124 -0.00091 -0.00208
Br13 -0.00028 0.00045 -0.00033
Br14 -0.00066 -0.00086 0.00052
Br15 -0.00017 -0.00072 -0.00085
Br16 0.00012 -0.00073 -0.00007
Br17 -0.00159 0.00540 0.00676
Br18 0.00087 0.00201 0.00051
Br19 0.00036 -0.00126 0.00104
Br20 0.00406 0.00899 -0.00074
Br21 0.00028 0.00157 -0.00002
Br22 -0.00057 -0.00098 0.00056
Br23 0.00098 -0.00179 -0.00154
Br24 -0.00033 0.00219 0.00154
Br25 0.00000 0.00037 0.00022
Br26 -0.00113 0.00224 0.00138
Br27 -0.00030 0.00022 -0.00065
Br28 0.00028 0.00005 -0.00055
Br29 0.00059 0.00025 0.00163
Br30 -0.00028 0.00048 0.00020
Br31 -0.00015 0.00093 -0.00034
Br32 -0.01531 0.01077 -0.00594
Pb1 0.00025 0.00148 -0.00177
Pb2 0.00184 0.01666 0.00018
Pb3 -0.00160 -0.00181 0.00045
Pb4 0.00401 -0.00572 -0.00431
Pb5 0.00118 -0.00172 -0.00219
Pb6 0.00738 -0.00678 0.00626
Pb7 0.00169 0.00287 0.00159
Pb8 -0.00056 -0.00002 -0.00023
Pb9 -0.00036 -0.00092 -0.00024
Pb10 -0.00294 0.00177 -0.00546
Pb11 -0.00072 -0.00020 0.00017

Ca1 moved by 0.00646 -0.01354 0.00000; energy -249274.180054
O1 -0.00930 -0.03124 -0.00092
O2 0.00123 0.00279 0.00097
O3 -0.00044 -0.00125 0.00135
O4 0.00374 0.00336 -0.00391
K1 -0.00069 -0.00095 -0.00100
K2 0.00120 0.00065 0.00032
K3 -0.00116 -0.00274 -0.00231
K4 0.00024 0.00079 0.00212
K5 -0.00007 -0.00084 -0.00129
K6 0.00147 0.00164 -0.00215
K7 -0.00041 -0.00114 -0.00029
K8 -0.00061 0.00123 -0.00012
K9 0.00191 -0.00309 -0.00241
K10 0.00072 -0.00021 0.00100
K11 -0.00055 0.00111 0.00201
K12 0.00152 -0.00336 -0.00073
K13 0.00010 0.00002 0.00003
K14 0.00005 -0.00589 0.00374
K15 0.00009 -0.00119 0.00094
K16 0.00197 -0.00041 0.00125
Ca1 -0.00868 0.08109 0.00043
Br1 -0.00004 -0.00014 -0.00031
Br2 -0.00103 0.00024 -0.00132
Br3 0.00091 0.00009 -0.00003
Br4 0.00051 0.00317 0.00094
Br5 -0.00068 0.00015 0.00051
Br6 0.00021 -0.00081 -0.00050
Br7 0.00081 0.00027 0.00031
Br8 -0.00112 0.00097 -0.00117
Br9 0.00644 -0.00738 -0.00093
Br10 0.00001 -0.00031 -0.00280
Br11 -0.00064 0.00133 -0.00135
Br12 0.00292 -0.00088 0.00171
Br13 -0.00089 0.00081 -0.00027
Br14 -0.00095 0.00203 0.00085
Br15 0.00096 0.00082 -0.00068
Br16 -0.00004 -0.00095 -0.00044
Br17 0.00313 -0.00637 -0.00713
Br18 -0.00020 -0.00036 0.00004
Br19 0.00054 0.00043 0.00074
Br20 -0.00405 -0.00749 0.00221
Br21 0.00046 0.00156 0.00006
Br22 -0.00012 -0.00088 0.00071
Br23 0.00014 0.00446 -0.00065
Br24 -0.00004 0.00040 0.00087
Br25 -0.00025 0.00038 -0.00002
Br26 0.00092 -0.00489 -0.00404
Br27 -0.00057 0.00017 -0.00014
Br28 0.00057 0.00005 -0.00082
Br29 0.00033 -0.00003 -0.00042
Br30 -0.00021 0.00070 0.00003
Br31 -0.00025 0.00137 0.00103
Br32 0.01833 -0.01428 0.00615
Pb1 -0.00052 -0.00225 0.00002
Pb2 -0.00638 -0.01636 0.00072
Pb3 -0.00147 -0.00130 0.00167
Pb4 -0.00793 -0.00032 0.00970
Pb5 0.00165 -0.00152 -0.00140
Pb6 -0.00610 0.00830 -0.00189
Pb7 0.00213 0.00190 0.00074
Pb8 -0.00037 0.00000 -0.00029
Pb9 -0.00079 0.00016 -0.00170
Pb10 0.00262 -0.00313 0.00106
Pb11 -0.00132 -0.00050 -0.00082

Ca1 moved by -0.00284 -0.00416 0.01413; energy -249274.180040
O1 -0.00917 -0.01603 0.01043
O2 0.00180 0.00287 -0.00181
O3 0.00131 -0.00036 -0.00040
O4 -0.00045 0.00520 -0.00007
K1 -0.00080 -0.00073 -0.00074
K2 -0.00123 -0.00112 0.00173
K3 0.00216 0.00171 -0.00085
K4 0.00006 0.00103 0.00259
K5 -0.00152 -0.00078 0.00156
K6 -0.00044 0.00052 -0.00269
K7 -0.00004 -0.00112 -0.00093
K8 -0.00070 0.00106 0.00011
K9 -0.00069 0.00011 -0.00151
K10 0.00071 -0.00030 0.00155
K11 0.00225 -0.00128 0.00271
K12 0.00143 -0.00321 -0.00031
K13 -0.00184 0.00176 0.00041
K14 0.00141 -0.00600 0.00138
K15 0.00023 -0.00118 0.00118
K16 0.00091 0.00059 0.00046
Ca1 0.02495 0.03593 -0.06980
Br1 0.00023 0.00062 -0.00156
Br2 -0.00116 0.00055 -0.00151
Br3 0.00024 -0.00096 -0.00258
Br4 0.00097 0.00252 0.00152
Br5 0.00033 0.00052 0.00004
Br6 0.00057 -0.00085 0.00218
Br7 0.00100 0.00011 -0.00049
Br8 0.00006 0.00078 0.00014
Br9 -0.00068 -0.00108 0.00290
Br10 0.00039 0.00079 -0.00387
Br11 -0.00090 0.00053 -0.00080
Br12 0.00184 -0.00058 0.00156
Br13 -0.00026 0.00049 -0.00078
Br14 -0.00102 0.00077 0.00125
Br15 0.00087 0.00084 -0.00072
Br16 0.00004 -0.00066 -0.00082
Br17 -0.00505 0.00396 0.02618
Br18 0.00105 0.00039 0.00048
Br19 0.00055 0.00018 0.00096
Br20 -0.00926 -0.00938 0.00684
Br21 0.00028 0.00137 -0.00104
Br22 -0.00121 -0.00148 -0.00045
Br23 -0.00011 0.00193 0.00024
Br24 -0.00142 0.00099 0.00067
Br25 -0.00036 0.00072 -0.00076
Br26 -0.00386 -0.00266 0.01513
Br27 0.00028 -0.00040 -0.00117
Br28 0.00010 -0.00012 -0.00156
Br29 -0.00020 0.00036 0.00066
Br30 0.00029 -0.00049 -0.00228
Br31 -0.00115 0.00087 -0.00002
Br32 0.00519 -0.00596 0.00547
Pb1 -0.00025 -0.00205 -0.00049
Pb2 -0.00087 -0.00668 -0.00378
Pb3 -0.00207 -0.00228 0.00372
Pb4 -0.01179 -0.01283 0.00565
Pb5 0.00142 -0.00150 0.00060
Pb6 0.00584 0.00701 -0.00637
Pb7 0.00148 0.00665 0.00552
Pb8 -0.00100 0.00006 0.00184
Pb9 -0.00002 -0.00089 0.00354
Pb10 -0.00017 -0.00113 -0.00302
Pb11 -0.00059 0.00028 0.00195

Ca1 moved by 0.00284 0.00416 -0.01413; energy -249274.180012
O1 0.00876 0.01358 -0.01283
O2 0.00063 0.00285 0.00340
O3 -0.00158 -0.00182 0.00302
O4 0.00221 -0.00080 -0.00035
K1 -0.00064 -0.00082 -0.00155
K2 0.00325 0.00013 -0.00236
K3 -0.00161 -0.00325 0.00173
K4 0.00021 0.00084 0.00124
K5 0.00049 -0.00089 -0.00296
K6 0.00023 -0.00163 -0.00011
K7 0.00059 0.00252 0.00052
K8 -0.00039 0.00099 -0.00048
K9 0.00192 -0.00278 0.00045
K10 0.00071 -0.00006 0.00023
K11 -0.00147 0.00184 -0.00255
K12 0.00164 -0.00291 -0.00115
K13 -0.00123 0.00144 0.00296
K14 -0.00232 0.00264 -0.00183
K15 0.00006 -0.00122 -0.00007
K16 0.00031 0.00142 0.00043
Ca1 -0.02685 -0.03539 0.07135
Br1 -0.00038 -0.00043 0.00228
Br2 -0.00070 0.00018 -0.00038
Br3 0.00146 0.00070 0.00135
Br4 0.00006 0.00017 -0.00087
Br5 -0.00169 0.00093 0.00159
Br6 -0.00023 -0.00058 -0.00305
Br7 0.00057 0.00030 0.00102
Br8 -0.00049 0.00033 0.00027
Br9 -0.00038 0.00285 -0.00447
Br10 -0.00015 -0.00071 -0.00028
Br11 -0.00072 -0.00023 -0.00060
Br12 -0.00018 -0.00121 -0.00196
Br13 -0.00092 0.00076 0.00019
Br14 -0.00060 0.00041 0.00010
Br15 -0.00007 -0.00073 -0.00082
Br16 0.00004 -0.00102 0.00031
Br17 0.00605 -0.00447 -0.02484
Br18 -0.00039 0.00126 0.00006
Br19 0.00035 -0.00100 0.00081
Br20 0.00940 0.01112 -0.00533
Br21 0.00046 0.00175 0.00108
Br22 0.00053 -0.00038 0.00173
Br23 0.00124 0.00077 -0.00242
Br24 0.00105 0.00161 0.00175
Br25 0.00011 0.00003 0.00095
Br26 0.00368 -0.00030 -0.01923
Br27 -0.00116 0.00080 0.00038
Br28 0.00075 0.00022 0.00019
Br29 0.00112 -0.00014 0.00054
Br30 -0.00079 0.00168 0.00252
Br31 0.00076 0.00144 0.00071
Br32 -0.00337 0.00318 -0.00577
Pb1 -0.00001 0.00128 -0.00128
Pb2 -0.00357 0.00726 0.00462
Pb3 -0.00100 -0.00083 -0.00159
Pb4 0.00775 0.00663 -0.00026
Pb5 0.00141 -0.00174 -0.00420
Pb6 -0.00462 -0.00552 0.01084
Pb7 0.00235 -0.00191 -0.00322
Pb8 0.00008 -0.00008 -0.00236
Pb9 -0.00115 0.00013 -0.00549
Pb10 -0.00014 -0.00023 -0.00135
Pb11 -0.00145 -0.00098 -0.00260

Br1 moved by 0.01500 -0.00001 0.00000; energy -249274.180413
O1 0.00001 -0.00103 -0.00157
O2 -0.00344 0.00652 0.00162
O3 -0.00413 -0.00410 0.00349
O4 0.00106 0.00215 -0.00088
K1 0.00133 -0.00250 -0.00080
K2 0.00902 -0.00736 0.00465
K3 0.00031 -0.00079 0.00042
K4 -0.00023 0.00109 0.00194
K5 -0.00021 -0.00120 -0.00063
K6 -0.00012 -0.00053 -0.00147
K7 0.00039 0.00063 -0.00019
K8 -0.00109 0.00113 -0.00019
K9 0.00057 -0.00132 -0.00049
K10 0.00116 -0.00014 0.00057
K11 0.00006 0.00015 0.00021
K12 0.00617 0.00131 -0.00146
K13 -0.00151 0.00179 0.00177
K14 0.00174 -0.00238 -0.00357
K15 -0.00061 -0.00112 0.00059
K16 0.00061 0.00100 0.00045
Ca1 -0.00101 0.00037 0.00124
Br1 -0.02957 0.00049 0.00219
Br2 -0.00075 0.00029 -0.00086
Br3 0.00091 -0.00004 -0.00044
Br4 0.00060 0.00120 0.00000
Br5 -0.00077 0.00078 0.00105
Br6 0.00006 -0.00076 -0.00063
Br7 0.00061 0.00038 0.00028
Br8 0.00278 0.00056 0.00157
Br9 -0.00029 0.00094 -0.00091
Br10 0.00007 -0.00126 -0.00634
Br11 -0.00064 0.00006 -0.00078
Br12 0.00083 -0.00073 -0.00032
Br13 -0.00063 0.00051 -0.00019
Br14 -0.00033 0.00062 0.00037
Br15 0.00023 0.00000 -0.00082
Br16 0.00095 -0.00161 -0.00121
Br17 0.00077 -0.00035 -0.00030
Br18 0.00105 0.00081 0.00037
Br19 -0.00056 -0.00043 0.00083
Br20 -0.00039 0.00074 0.00091
Br21 0.00067 0.00245 0.00005
Br22 0.00208 -0.00027 0.00242
Br23 0.00052 0.00123 -0.00137
Br24 -0.00001 0.00127 0.00142
Br25 -0.00033 -0.00008 0.00323
Br26 -0.00017 -0.00078 -0.00182
Br27 -0.00076 -0.00046 -0.00063
Br28 0.00033 0.00000 -0.00061
Br29 0.00286 0.00054 -0.00024
Br30 -0.00007 0.00088 0.00043
Br31 0.00037 0.00259 0.00017
Br32 0.00090 -0.00139 -0.00017
Pb1 -0.00024 0.00056 -0.00032
Pb2 -0.00251 0.00024 0.00087
Pb3 0.00440 0.00037 -0.00316
Pb4 -0.00172 -0.00331 0.00358
Pb5 0.00104 -0.00138 -0.00237
Pb6 0.00048 0.00052 0.00270
Pb7 0.00208 0.00153 0.00195
Pb8 0.00072 0.00125 -0.00110
Pb9 0.00760 0.00035 -0.00233
Pb10 -0.00231 -0.00018 -0.00235
Pb11 -0.00095 -0.00183 -0.00087

Br1 moved by -0.01500 0.00001 0.00000; energy -249274.180416
O1 -0.00027 -0.00124 -0.00065
O2 0.00593 -0.00083 -0.00004
O3 0.00387 0.00198 -0.00084
O4 0.00072 0.00224 0.00044
K1 -0.00284 0.00108 -0.00152
K2 -0.00679 0.00605 -0.00503
K3 0.00024 -0.00075 0.00047
K4 0.00050 0.00078 0.00190
K5 -0.00083 -0.00047 -0.00077
K6 -0.00009 -0.00057 -0.00132
K7 0.00015 0.00076 -0.00022
K8 -0.00001 0.00092 -0.00018
K9 0.00066 -0.00136 -0.00056
K10 0.00025 -0.00022 0.00122
K11 0.00070 0.00043 -0.00008
K12 -0.00297 -0.00721 -0.00003
K13 -0.00156 0.00140 0.00159
K14 -0.00265 -0.00102 0.00322
K15 0.00091 -0.00128 0.00053
K16 0.00062 0.00100 0.00044
Ca1 -0.00123 0.00035 0.00054
Br1 0.02925 -0.00015 -0.00165
Br2 -0.00111 0.00045 -0.00104
Br3 0.00079 -0.00023 -0.00079
Br4 0.00043 0.00149 0.00065
Br5 -0.00058 0.00067 0.00058
Br6 0.00027 -0.00068 -0.00024
Br7 0.00096 0.00003 0.00024
Br8 -0.00314 0.00055 -0.00112
Br9 -0.00085 0.00087 -0.00067
Br10 0.00017 0.00135 0.00222
Br11 -0.00098 0.00024 -0.00062
Br12 0.00083 -0.00105 -0.00006
Br13 -0.00054 0.00075 -0.00041
Br14 -0.00129 0.00056 0.00099
Br15 0.00057 0.00012 -0.00071
Br16 -0.00086 -0.00007 0.00067
Br17 0.00075 -0.00057 -0.00008
Br18 -0.00039 0.00083 0.00017
Br19 0.00146 -0.00042 0.00092
Br20 0.00026 0.00070 0.00058
Br21 0.00006 0.00066 -0.00001
Br22 -0.00277 -0.00158 -0.00116
Br23 0.00061 0.00147 -0.00081
Br24 -0.00036 0.00132 0.00099
Br25 0.00008 0.00084 -0.00307
Br26 -0.00001 -0.00188 -0.00092
Br27 -0.00011 0.00086 -0.00017
Br28 0.00053 0.00011 -0.00076
Br29 -0.00201 -0.00035 0.00146
Br30 -0.00043 0.00030 -0.00019
Br31 -0.00077 -0.00029 0.00053
Br32 0.00089 -0.00138 -0.00009
Pb1 -0.00002 -0.00133 -0.00145
Pb2 -0.00195 0.00028 0.00002
Pb3 -0.00749 -0.00349 0.00523
Pb4 -0.00221 -0.00279 0.00182
Pb5 0.00180 -0.00186 -0.00122
Pb6 0.00071 0.00097 0.00163
Pb7 0.00175 0.00322 0.00038
Pb8 -0.00164 -0.00129 0.00059
Pb9 -0.00890 -0.00125 0.00033
Pb10 0.00199 -0.00118 -0.00207
Pb11 -0.00109 0.00115 0.00022

Br1 moved by -0.00646 0.01354 0.00000; energy -249274.180382
O1 0.00000 -0.00095 -0.00130
O2 -0.00022 0.00486 0.00031
O3 -0.00084 0.00019 0.00485
O4 0.00080 0.00213 0.00016
K1 -0.00256 0.00231 -0.00163
K2 -0.00857 0.00834 -0.00651
K3 0.00023 -0.00074 0.00031
K4 0.00012 0.00063 0.00170
K5 -0.00077 -0.00069 -0.00054
K6 -0.00008 -0.00059 -0.00136
K7 -0.00006 0.00084 -0.00075
K8 -0.00046 0.00053 0.00012
K9 0.00066 -0.00132 -0.00063
K10 0.00051 0.00019 0.00061
K11 0.00049 0.00038 -0.00004
K12 0.00302 0.00000 -0.00086
K13 -0.00105 0.00106 0.00141
K14 -0.00158 -0.00076 0.00161
K15 0.00047 -0.00083 0.00073
K16 0.00064 0.00097 0.00031
Ca1 -0.00118 0.00059 0.00131
Br1 0.01277 -0.03154 -0.00615
Br2 -0.00110 0.00010 -0.00086
Br3 0.00096 0.00000 -0.00054
Br4 0.00048 0.00142 0.00050
Br5 -0.00070 0.00073 0.00068
Br6 0.00056 -0.00045 -0.00025
Br7 0.00141 0.00113 -0.00043
Br8 -0.00073 0.00017 0.00003
Br9 -0.00062 0.00070 -0.00072
Br10 0.00013 0.00059 -0.00044
Br11 -0.00088 0.00019 -0.00056
Br12 0.00105 -0.00066 -0.00014
Br13 -0.00063 0.00081 -0.00028
Br14 -0.00157 0.00059 0.00092
Br15 0.00048 0.00009 -0.00060
Br16 -0.00050 -0.00075 0.00082
Br17 0.00079 -0.00049 -0.00015
Br18 -0.00040 0.00085 0.00005
Br19 0.00110 0.00530 0.00520
Br20 0.00011 0.00040 0.00066
Br21 0.00010 0.00124 -0.00013
Br22 0.00192 -0.00029 0.00224
Br23 0.00052 0.00135 -0.00064
Br24 -0.00035 0.00134 0.00106
Br25 -0.00054 0.00026 -0.00296
Br26 0.00088 0.00009 -0.00247
Br27 -0.00084 0.00112 -0.00043
Br28 0.00078 0.00042 -0.00052
Br29 -0.00036 -0.00062 0.00054
Br30 -0.00071 0.00103 0.00005
Br31 0.00045 0.00237 0.00009
Br32 0.00081 -0.00131 -0.00011
Pb1 -0.00007 -0.00071 -0.00135
Pb2 -0.00204 0.00002 0.00014
Pb3 -0.00447 0.00208 0.00528
Pb4 -0.00227 -0.00292 0.00234
Pb5 0.00206 -0.00195 -0.00131
Pb6 -0.00039 0.00027 0.00247
Pb7 0.00221 0.00089 0.00171
Pb8 0.00024 -0.00197 -0.00087
Pb9 0.00104 0.00266 -0.00026
Pb10 0.00056 -0.00034 -0.00229
Pb11 -0.00182 -0.00135 -0.00011

Br1 moved by 0.00646 -0.01354 0.00000; energy -249274.180378
O1 -0.00025 -0.00132 -0.00091
O2 0.00263 0.00088 0.00127
O3 0.00057 -0.00235 -0.00230
O4 0.00098 0.00226 -0.00060
K1 0.00087 -0.00353 -0.00074
K2 0.01105 -0.00972 0.00628
K3 0.00032 -0.00080 0.00057
K4 0.00015 0.00124 0.00214
K5 -0.00027 -0.00097 -0.00085
K6 -0.00013 -0.00052 -0.00144
K7 0.00061 0.00055 0.00035
K8 -0.00064 0.00152 -0.00049
K9 0.00057 -0.00135 -0.00042
K10 0.00090 -0.00055 0.00118
K11 0.00028 0.00020 0.00017
K12 0.00013 -0.00606 -0.00062
K13 -0.00201 0.00213 0.00195
K14 0.00068 -0.00267 -0.00203
K15 -0.00017 -0.00157 0.00037
K16 0.00059 0.00104 0.00059
Ca1 -0.00106 0.00013 0.00047
Br1 -0.01311 0.03169 0.00653
Br2 -0.00077 0.00064 -0.00103
Br3 0.00075 -0.00027 -0.00069
Br4 0.00055 0.00128 0.00015
Br5 -0.00065 0.00072 0.00095
Br6 -0.00022 -0.00099 -0.00061
Br7 0.00017 -0.00072 0.00095
Br8 0.00029 0.00094 0.00039
Br9 -0.00052 0.00111 -0.00086
Br10 0.00011 -0.00049 -0.00365
Br11 -0.00074 0.00011 -0.00084
Br12 0.00061 -0.00112 -0.00024
Br13 -0.00055 0.00045 -0.00032
Br14 -0.00005 0.00058 0.00044
Br15 0.00032 0.00003 -0.00093
Br16 0.00059 -0.00092 -0.00136
Br17 0.00073 -0.00043 -0.00023
Br18 0.00107 0.00080 0.00050
Br19 -0.00017 -0.00600 -0.00333
Br20 -0.00025 0.00105 0.00083
Br21 0.00064 0.00187 0.00017
Br22 -0.00262 -0.00157 -0.00098
Br23 0.00061 0.00135 -0.00154
Br24 -0.00002 0.00125 0.00136
Br25 0.00028 0.00048 0.00312
Br26 -0.00107 -0.00277 -0.00024
Br27 -0.00004 -0.00072 -0.00036
Br28 0.00008 -0.00032 -0.00085
Br29 0.00126 0.00084 0.00067
Br30 0.00021 0.00015 0.00018
Br31 -0.00084 -0.00006 0.00061
Br32 0.00098 -0.00146 -0.00014
Pb1 -0.00019 -0.00006 -0.00041
Pb2 -0.00241 0.00050 0.00074
Pb3 0.00136 -0.00517 -0.00316
Pb4 -0.00166 -0.00318 0.00305
Pb5 0.00077 -0.00129 -0.00228
Pb6 0.00158 0.00121 0.00185
Pb7 0.00162 0.00385 0.00062
Pb8 -0.00116 0.00195 0.00036
Pb9 -0.00228 -0.00349 -0.00172
Pb10 -0.00086 -0.00102 -0.00210
Pb11 -0.00023 0.00066 -0.00053

Br1 moved by -0.00284 -0.00416 0.01413; energy -249274.180295
O1 -0.00090 -0.00182 0.00095
O2 0.00289 0.00253 -0.00091
O3 0.00462 0.00716 -0.00128
O4 0.00026 0.00209 0.00209
K1 0.00036 -0.00264 0.00084
K2 0.00488 -0.00427 0.00321
K3 0.00019 -0.00081 -0.00025
K4 0.00050 0.00076 0.00187
K5 -0.00061 0.00026 -0.00134
K6 -0.00027 -0.00051 -0.00205
K7 -0.00008 0.00024 -0.00101
K8 -0.00036 0.00104 0.00060
K9 0.00080 -0.00136 -0.00107
K10 -0.00024 -0.00069 0.00071
K11 0.00101 0.00059 -0.00053
K12 -0.00210 -0.00749 0.00105
K13 -0.00138 0.00143 0.00135
K14 -0.00336 -0.00088 0.00602
K15 0.00039 -0.00125 0.00131
K16 0.00057 0.00089 -0.00007
Ca1 -0.00059 0.00126 -0.00088
Br1 0.00707 0.00407 -0.04583
Br2 -0.00090 0.00051 -0.00085
Br3 0.00080 -0.00025 -0.00054
Br4 0.00033 0.00189 0.00162
Br5 -0.00054 0.00068 0.00135
Br6 0.00057 -0.00063 0.00063
Br7 0.00080 -0.00019 -0.00009
Br8 -0.00006 0.00087 -0.00054
Br9 -0.00094 0.00055 -0.00024
Br10 0.00035 0.00325 0.00855
Br11 -0.00119 0.00033 -0.00021
Br12 0.00111 -0.00093 0.00012
Br13 -0.00064 0.00055 -0.00019
Br14 -0.00139 0.00106 0.00066
Br15 0.00077 0.00023 -0.00017
Br16 -0.00189 0.00063 -0.00189
Br17 0.00060 -0.00070 0.00065
Br18 0.00079 0.00065 0.00057
Br19 0.00078 0.00309 0.00152
Br20 0.00014 0.00036 0.00237
Br21 -0.00068 -0.00046 -0.00031
Br22 -0.00183 -0.00164 -0.00078
Br23 0.00047 0.00174 -0.00009
Br24 0.00017 0.00115 0.00205
Br25 0.00319 -0.00116 0.00273
Br26 -0.00153 -0.00468 -0.00020
Br27 -0.00048 -0.00005 -0.00117
Br28 0.00055 0.00030 -0.00069
Br29 -0.00101 -0.00037 0.00050
Br30 0.00001 0.00024 -0.00103
Br31 -0.00036 0.00074 -0.00028
Br32 0.00093 -0.00161 0.00039
Pb1 0.00019 -0.00249 -0.00329
Pb2 -0.00166 0.00052 -0.00123
Pb3 -0.00985 -0.00599 0.02030
Pb4 -0.00229 -0.00247 -0.00054
Pb5 0.00052 -0.00106 -0.00271
Pb6 0.00138 0.00146 0.00105
Pb7 0.00206 0.00298 0.00305
Pb8 -0.00022 -0.00263 0.00141
Pb9 -0.00186 0.00271 0.00518
Pb10 0.00048 -0.00111 -0.00297
Pb11 -0.00131 0.00127 0.00051

Br1 moved by 0.00284 0.00416 -0.01413; energy -249274.180280
O1 0.00064 -0.00044 -0.00318
O2 -0.00051 0.00324 0.00251
O3 -0.00495 -0.00940 0.00399
O4 0.00152 0.00229 -0.00256
K1 -0.00183 0.00112 -0.00313
K2 -0.00274 0.00317 -0.00379
K3 0.00035 -0.00073 0.00114
K4 -0.00023 0.00111 0.00195
K5 -0.00041 -0.00195 -0.00006
K6 0.00007 -0.00060 -0.00075
K7 0.00063 0.00114 0.00061
K8 -0.00074 0.00101 -0.00097
K9 0.00043 -0.00132 0.00002
K10 0.00166 0.00034 0.00107
K11 -0.00026 -0.00002 0.00067
K12 0.00526 0.00149 -0.00248
K13 -0.00169 0.00176 0.00202
K14 0.00222 -0.00243 -0.00600
K15 -0.00010 -0.00115 -0.00021
K16 0.00066 0.00111 0.00096
Ca1 -0.00165 -0.00053 0.00266
Br1 -0.00754 -0.00367 0.04749
Br2 -0.00096 0.00022 -0.00104
Br3 0.00091 -0.00001 -0.00069
Br4 0.00070 0.00079 -0.00099
Br5 -0.00082 0.00077 0.00028
Br6 -0.00025 -0.00081 -0.00151
Br7 0.00076 0.00059 0.00062
Br8 -0.00038 0.00024 0.00095
Br9 -0.00021 0.00126 -0.00134
Br10 -0.00012 -0.00322 -0.01288
Br11 -0.00043 -0.00004 -0.00120
Br12 0.00055 -0.00085 -0.00051
Br13 -0.00053 0.00071 -0.00040
Br14 -0.00023 0.00012 0.00069
Br15 0.00002 -0.00013 -0.00136
Br16 0.00199 -0.00232 0.00142
Br17 0.00092 -0.00022 -0.00103
Br18 -0.00013 0.00100 -0.00003
Br19 0.00013 -0.00393 0.00021
Br20 -0.00027 0.00108 -0.00087
Br21 0.00142 0.00360 0.00037
Br22 0.00118 -0.00021 0.00208
Br23 0.00066 0.00097 -0.00209
Br24 -0.00054 0.00144 0.00036
Br25 -0.00350 0.00193 -0.00259
Br26 0.00134 0.00194 -0.00251
Br27 -0.00039 0.00045 0.00037
Br28 0.00030 -0.00020 -0.00067
Br29 0.00191 0.00058 0.00069
Br30 -0.00050 0.00094 0.00127
Br31 -0.00003 0.00158 0.00097
Br32 0.00086 -0.00116 -0.00064
Pb1 -0.00045 0.00177 0.00155
Pb2 -0.00280 0.00001 0.00213
Pb3 0.00726 0.00271 -0.01958
Pb4 -0.00163 -0.00364 0.00598
Pb5 0.00232 -0.00218 -0.00089
Pb6 -0.00017 0.00003 0.00329
Pb7 0.00177 0.00175 -0.00070
Pb8 -0.00069 0.00261 -0.00196
Pb9 0.00072 -0.00353 -0.00714
Pb10 -0.00079 -0.00025 -0.00141
Pb11 -0.00072 -0.00198 -0.00118

Br2 moved by 0.01500 -0.00001 0.00000; energy -249274.180390
O1 0.00021 -0.00114 -0.00134
O2 0.00120 0.00278 0.00081
O3 0.00049 -0.00095 0.00178
O4 0.00169 0.00181 -0.00027
K1 -0.00072 -0.00095 -0.00146
K2 0.00091 -0.00051 -0.00018
K3 0.00036 -0.00057 0.00045
K4 0.00048 -0.00050 0.00197
K5 -0.00152 -0.00087 -0.00083
K6 0.00021 -0.00066 -0.00107
K7 0.00026 0.00076 -0.00010
K8 -0.00039 0.00091 -0.00013
K9 0.00040 -0.00182 -0.00030
K10 0.00381 -0.00107 0.00102
K11 0.01219 -0.00363 0.00621
K12 0.00137 -0.00299 -0.00054
K13 -0.00145 0.00157 0.00166
K14 -0.00044 -0.00171 -0.00024
K15 0.00109 -0.00120 -0.00002
K16 0.00204 0.00059 -0.00137
Ca1 -0.00127 0.00040 0.00063
Br1 0.00011 0.00000 0.00040
Br2 -0.03179 0.00056 -0.00638
Br3 0.00086 -0.00015 -0.00048
Br4 0.00058 0.00153 0.00038
Br5 0.00315 0.00422 -0.00232
Br6 0.00031 -0.00074 -0.00059
Br7 0.00106 0.00024 0.00022
Br8 -0.00027 0.00055 -0.00001
Br9 -0.00050 0.00093 -0.00081
Br10 0.00108 0.00024 -0.00223
Br11 0.00140 0.00251 0.00105
Br12 0.00093 -0.00092 -0.00011
Br13 0.00192 0.00372 -0.00105
Br14 -0.00084 0.00056 0.00073
Br15 0.00104 -0.00034 -0.00110
Br16 0.00126 -0.00071 -0.00084
Br17 0.00137 -0.00084 0.00015
Br18 0.00031 0.00086 0.00021
Br19 0.00047 -0.00041 0.00088
Br20 -0.00008 0.00067 0.00075
Br21 0.00183 -0.00055 -0.00105
Br22 -0.00063 -0.00325 0.00229
Br23 0.00043 0.00128 -0.00110
Br24 -0.00171 0.00016 0.00073
Br25 0.00319 0.00130 0.00187
Br26 -0.00003 -0.00128 -0.00130
Br27 -0.00035 0.00033 -0.00041
Br28 0.00022 0.00010 -0.00039
Br29 0.00034 0.00015 0.00057
Br30 -0.00063 0.00053 0.00075
Br31 -0.00019 0.00104 0.00036
Br32 0.00079 -0.00143 0.00019
Pb1 -0.00173 -0.00096 -0.00071
Pb2 -0.00270 0.00033 0.00010
Pb3 -0.00382 -0.00115 0.00116
Pb4 -0.00324 -0.00257 0.00316
Pb5 0.00485 -0.00004 -0.00083
Pb6 0.00047 0.00073 0.00226
Pb7 0.00191 0.00226 0.00101
Pb8 -0.00087 -0.00036 -0.00063
Pb9 -0.00058 -0.00014 -0.00127
Pb10 -0.00001 -0.00072 -0.00208
Pb11 -0.00090 0.00147 -0.00021

Br2 moved by -0.01500 0.00001 0.00000; energy -249274.180416
O1 -0.00047 -0.00112 -0.00088
O2 0.00123 0.00294 0.00078
O3 -0.00076 -0.00123 0.00085
O4 0.00009 0.00258 -0.00018
K1 -0.00072 -0.00060 -0.00084
K2 0.00108 -0.00049 -0.00043
K3 0.00018 -0.00096 0.00043
K4 -0.00022 0.00234 0.00186
K5 0.00049 -0.00081 -0.00056
K6 -0.00041 -0.00045 -0.00173
K7 0.00029 0.00063 -0.00030
K8 -0.00070 0.00114 -0.00025
K9 0.00083 -0.00086 -0.00075
K10 -0.00212 0.00057 0.00079
K11 -0.01205 0.00446 -0.00649
K12 0.00170 -0.00312 -0.00093
K13 -0.00161 0.00162 0.00170
K14 -0.00045 -0.00171 -0.00020
K15 -0.00079 -0.00121 0.00110
K16 -0.00083 0.00141 0.00227
Ca1 -0.00097 0.00032 0.00115
Br1 -0.00026 0.00019 0.00032
Br2 0.03018 -0.00011 0.00492
Br3 0.00084 -0.00011 -0.00075
Br4 0.00045 0.00116 0.00027
Br5 -0.00444 -0.00269 0.00387
Br6 0.00002 -0.00070 -0.00028
Br7 0.00051 0.00016 0.00031
Br8 -0.00015 0.00056 0.00044
Br9 -0.00065 0.00088 -0.00077
Br10 -0.00085 -0.00016 -0.00193
Br11 -0.00304 -0.00223 -0.00248
Br12 0.00073 -0.00086 -0.00027
Br13 -0.00312 -0.00250 0.00046
Br14 -0.00079 0.00061 0.00063
Br15 -0.00025 0.00045 -0.00044
Br16 -0.00118 -0.00097 0.00034
Br17 0.00014 -0.00007 -0.00054
Br18 0.00036 0.00079 0.00033
Br19 0.00043 -0.00040 0.00090
Br20 -0.00006 0.00077 0.00074
Br21 -0.00111 0.00370 0.00110
Br22 -0.00008 0.00140 -0.00103
Br23 0.00070 0.00143 -0.00109
Br24 0.00135 0.00241 0.00169
Br25 -0.00337 -0.00052 -0.00164
Br26 -0.00015 -0.00139 -0.00143
Br27 -0.00052 0.00007 -0.00039
Br28 0.00063 -0.00001 -0.00099
Br29 0.00057 0.00007 0.00063
Br30 0.00014 0.00064 -0.00051
Br31 -0.00020 0.00127 0.00034
Br32 0.00100 -0.00135 -0.00044
Pb1 0.00147 0.00021 -0.00105
Pb2 -0.00176 0.00019 0.00079
Pb3 0.00076 -0.00195 0.00096
Pb4 -0.00068 -0.00353 0.00226
Pb5 -0.00198 -0.00306 -0.00277
Pb6 0.00072 0.00075 0.00208
Pb7 0.00192 0.00250 0.00132
Pb8 -0.00005 0.00034 0.00011
Pb9 -0.00058 -0.00061 -0.00068
Pb10 -0.00030 -0.00064 -0.00232
Pb11 -0.00114 -0.00218 -0.00044

Br2 moved by -0.00646 0.01354 0.00000; energy -249274.180410
O1 -0.00017 -0.00119 -0.00138
O2 0.00063 0.00354 0.00107
O3 -0.00112 -0.00097 0.00119
O4 0.00110 0.00200 -0.00033
K1 -0.00089 -0.00070 -0.00126
K2 0.00101 -0.00050 -0.00022
K3 0.00073 -0.00153 0.00047
K4 -0.00139 -0.00030 0.00203
K5 -0.00089 -0.00062 -0.00084
K6 -0.00032 -0.00034 -0.00088
K7 0.00036 0.00060 -0.00033
K8 -0.00086 0.00091 0.00013
K9 0.00025 -0.00171 -0.00009
K10 0.00007 0.00101 0.00105
K11 -0.00974 0.00479 -0.00564
K12 0.00163 -0.00313 -0.00091
K13 -0.00158 0.00167 0.00161
K14 -0.00043 -0.00176 -0.00023
K15 -0.00046 -0.00002 0.00300
K16 -0.00001 0.00233 0.00186
Ca1 -0.00105 0.00048 0.00122
Br1 -0.00022 -0.00016 0.00038
Br2 0.01265 -0.02818 0.00572
Br3 0.00091 0.00083 -0.00071
Br4 0.00062 0.00164 0.00021
Br5 0.00036 -0.00124 -0.00034
Br6 -0.00006 -0.00089 -0.00040
Br7 0.00085 0.00061 0.00037
Br8 -0.00023 0.00050 0.00030
Br9 -0.00059 0.00090 -0.00091
Br10 -0.00026 -0.00025 -0.00191
Br11 0.00138 0.00151 0.00024
Br12 0.00080 -0.00086 -0.00022
Br13 0.00479 0.00719 -0.00221
Br14 -0.00078 0.00057 0.00072
Br15 -0.00054 0.00042 -0.00026
Br16 0.00049 -0.00098 -0.00040
Br17 0.00042 -0.00032 -0.00047
Br18 0.00037 0.00078 0.00018
Br19 0.00046 -0.00042 0.00092
Br20 -0.00016 0.00079 0.00057
Br21 -0.00119 0.00362 0.00106
Br22 -0.00360 0.00477 -0.00511
Br23 0.00058 0.00176 -0.00082
Br24 -0.00098 0.00384 -0.00115
Br25 -0.00006 -0.00096 0.00022
Br26 -0.00017 -0.00121 -0.00149
Br27 -0.00038 0.00027 -0.00035
Br28 -0.00013 0.00083 -0.00044
Br29 0.00057 -0.00005 0.00042
Br30 -0.00054 0.00089 0.00107
Br31 -0.00048 0.00157 -0.00004
Br32 0.00105 -0.00172 -0.00026
Pb1 -0.00012 -0.00168 -0.00013
Pb2 -0.00235 0.00036 0.00028
Pb3 -0.00129 -0.00084 0.00087
Pb4 -0.00181 -0.00225 0.00289
Pb5 -0.00092 0.00666 0.00069
Pb6 0.00075 0.00081 0.00234
Pb7 0.00230 0.00174 0.00082
Pb8 0.00003 -0.00100 -0.00090
Pb9 0.00103 -0.00040 -0.00044
Pb10 -0.00030 -0.00062 -0.00204
Pb11 -0.00015 -0.00341 -0.00080

Br2 moved by 0.00646 -0.01354 0.00000; energy -249274.180389
O1 -0.00008 -0.00108 -0.00083
O2 0.00180 0.00218 0.00052
O3 0.00085 -0.00119 0.00143
O4 0.00069 0.00239 -0.00013
K1 -0.00055 -0.00084 -0.00103
K2 0.00097 -0.00051 -0.00040
K3 -0.00019 -0.00001 0.00042
K4 0.00164 0.00210 0.00180
K5 -0.00015 -0.00105 -0.00056
K6 0.00011 -0.00077 -0.00192
K7 0.00018 0.00080 -0.00007
K8 -0.00024 0.00113 -0.00050
K9 0.00098 -0.00096 -0.00095
K10 0.00154 -0.00145 0.00075
K11 0.01014 -0.00417 0.00554
K12 0.00144 -0.00298 -0.00055
K13 -0.00148 0.00152 0.00175
K14 -0.00046 -0.00166 -0.00021
K15 0.00077 -0.00240 -0.00188
K16 0.00125 -0.00033 -0.00102
Ca1 -0.00119 0.00025 0.00056
Br1 0.00007 0.00036 0.00034
Br2 -0.01461 0.02850 -0.00749
Br3 0.00079 -0.00111 -0.00052
Br4 0.00041 0.00106 0.00044
Br5 -0.00174 0.00266 0.00197
Br6 0.00039 -0.00055 -0.00047
Br7 0.00072 -0.00020 0.00016
Br8 -0.00019 0.00061 0.00012
Br9 -0.00056 0.00091 -0.00067
Br10 0.00050 0.00033 -0.00224
Br11 -0.00300 -0.00119 -0.00164
Br12 0.00086 -0.00092 -0.00016
Br13 -0.00592 -0.00588 0.00159
Br14 -0.00084 0.00061 0.00063
Br15 0.00134 -0.00031 -0.00128
Br16 -0.00040 -0.00069 -0.00011
Br17 0.00110 -0.00060 0.00008
Br18 0.00029 0.00087 0.00036
Br19 0.00044 -0.00040 0.00086
Br20 0.00002 0.00065 0.00092
Br21 0.00191 -0.00049 -0.00101
Br22 0.00297 -0.00672 0.00653
Br23 0.00054 0.00095 -0.00137
Br24 0.00061 -0.00119 0.00352
Br25 -0.00020 0.00170 -0.00004
Br26 -0.00001 -0.00145 -0.00124
Br27 -0.00050 0.00013 -0.00045
Br28 0.00099 -0.00073 -0.00093
Br29 0.00034 0.00027 0.00078
Br30 0.00004 0.00029 -0.00084
Br31 0.00008 0.00074 0.00075
Br32 0.00074 -0.00105 0.00001
Pb1 -0.00015 0.00091 -0.00162
Pb2 -0.00211 0.00016 0.00061
Pb3 -0.00178 -0.00228 0.00126
Pb4 -0.00212 -0.00386 0.00252
Pb5 0.00400 -0.00937 -0.00426
Pb6 0.00044 0.00067 0.00199
Pb7 0.00152 0.00301 0.00150
Pb8 -0.00095 0.00097 0.00037
Pb9 -0.00221 -0.00035 -0.00152
Pb10 -0.00001 -0.00074 -0.00235
Pb11 -0.00189 0.00272 0.00014

Br2 moved by -0.00284 -0.00416 0.01413; energy -249274.180359
O1 0.00005 -0.00125 -0.00029
O2 0.00155 0.00247 0.00089
O3 -0.00016 -0.00139 0.00090
O4 0.00052 0.00236 0.00002
K1 -0.00076 -0.00085 -0.00134
K2 0.00109 -0.00044 -0.00077
K3 -0.00001 -0.00064 0.00056
K4 0.00040 0.00179 0.00319
K5 0.00005 -0.00083 0.00011
K6 -0.00001 -0.00032 -0.00221
K7 0.00035 0.00067 -0.00053
K8 -0.00040 0.00130 -0.00074
K9 0.00083 -0.00120 -0.00066
K10 0.00031 -0.00035 0.00229
K11 0.00550 -0.00186 0.00398
K12 0.00164 -0.00314 -0.00100
K13 -0.00153 0.00157 0.00116
K14 -0.00051 -0.00176 -0.00064
K15 -0.00125 -0.00036 0.00870
K16 -0.00087 0.00263 0.00816
Ca1 -0.00150 0.00051 0.00028
Br1 0.00000 0.00034 0.00049
Br2 -0.00051 0.01336 -0.03442
Br3 0.00064 -0.00019 -0.00149
Br4 0.00042 0.00131 0.00074
Br5 -0.00506 -0.00274 0.00261
Br6 -0.00032 -0.00079 0.00012
Br7 0.00066 0.00009 0.00020
Br8 -0.00022 0.00055 0.00113
Br9 -0.00042 0.00084 -0.00038
Br10 0.00008 -0.00007 -0.00300
Br11 -0.00001 0.00073 -0.00085
Br12 0.00097 -0.00079 0.00028
Br13 -0.00229 -0.00156 -0.00008
Br14 -0.00076 0.00066 0.00097
Br15 -0.00001 0.00026 -0.00085
Br16 -0.00127 -0.00122 0.00025
Br17 0.00080 -0.00059 -0.00010
Br18 0.00028 0.00068 0.00068
Br19 0.00044 -0.00037 0.00128
Br20 -0.00005 0.00069 0.00111
Br21 -0.00049 0.00205 -0.00021
Br22 0.00355 -0.00717 0.00528
Br23 0.00061 0.00181 -0.00062
Br24 0.00008 -0.00159 0.00190
Br25 0.00070 0.00130 -0.00037
Br26 -0.00019 -0.00138 -0.00074
Br27 -0.00046 0.00011 -0.00016
Br28 0.00078 -0.00016 -0.00155
Br29 0.00042 0.00020 0.00144
Br30 0.00014 0.00102 -0.00051
Br31 -0.00003 0.00088 0.00101
Br32 0.00147 -0.00143 0.00044
Pb1 -0.00030 0.00005 -0.00068
Pb2 -0.00254 0.00010 -0.00028
Pb3 -0.00068 -0.00157 0.00174
Pb4 -0.00113 -0.00351 0.00219
Pb5 0.00080 -0.00420 0.00257
Pb6 0.00078 0.00083 0.00103
Pb7 0.00186 0.00250 0.00044
Pb8 -0.00022 0.00058 0.00050
Pb9 -0.00199 -0.00041 -0.00165
Pb10 -0.00024 -0.00071 -0.00346
Pb11 -0.00159 0.00063 0.00093

Br2 moved by 0.00284 0.00416 -0.01413; energy -249274.180385
O1 -0.00030 -0.00102 -0.00192
O2 0.00089 0.00325 0.00070
O3 -0.00011 -0.00078 0.00171
O4 0.00126 0.00201 -0.00047
K1 -0.00069 -0.00069 -0.00095
K2 0.00090 -0.00056 0.00016
K3 0.00056 -0.00090 0.00032
K4 -0.00014 0.00005 0.00065
K5 -0.00108 -0.00084 -0.00151
K6 -0.00019 -0.00078 -0.00059
K7 0.00020 0.00072 0.00013
K8 -0.00069 0.00075 0.00037
K9 0.00040 -0.00147 -0.00039
K10 0.00109 0.00000 -0.00051
K11 -0.00483 0.00244 -0.00382
K12 0.00143 -0.00298 -0.00046
K13 -0.00153 0.00162 0.00220
K14 -0.00038 -0.00165 0.00019
K15 0.00146 -0.00193 -0.00703
K16 0.00218 -0.00082 -0.00771
Ca1 -0.00074 0.00022 0.00150
Br1 -0.00015 -0.00014 0.00022
Br2 -0.00143 -0.01257 0.03229
Br3 0.00106 -0.00007 0.00026
Br4 0.00061 0.00138 -0.00009
Br5 0.00381 0.00426 -0.00103
Br6 0.00066 -0.00065 -0.00099
Br7 0.00090 0.00031 0.00032
Br8 -0.00021 0.00055 -0.00070
Br9 -0.00073 0.00097 -0.00120
Br10 0.00015 0.00015 -0.00116
Br11 -0.00160 -0.00043 -0.00055
Br12 0.00069 -0.00099 -0.00066
Br13 0.00108 0.00278 -0.00051
Br14 -0.00086 0.00051 0.00039
Br15 0.00080 -0.00015 -0.00068
Br16 0.00133 -0.00045 -0.00075
Br17 0.00072 -0.00033 -0.00028
Br18 0.00039 0.00097 -0.00013
Br19 0.00047 -0.00044 0.00050
Br20 -0.00009 0.00076 0.00038
Br21 0.00123 0.00107 0.00024
Br22 -0.00414 0.00516 -0.00391
Br23 0.00051 0.00089 -0.00156
Br24 -0.00045 0.00425 0.00051
Br25 -0.00096 -0.00055 0.00055
Br26 0.00001 -0.00129 -0.00199
Br27 -0.00041 0.00028 -0.00064
Br28 0.00008 0.00026 0.00017
Br29 0.00049 0.00002 -0.00023
Br30 -0.00063 0.00017 0.00074
Br31 -0.00036 0.00143 -0.00031
Br32 0.00032 -0.00134 -0.00069
Pb1 0.00003 -0.00081 -0.00108
Pb2 -0.00192 0.00043 0.00116
Pb3 -0.00237 -0.00154 0.00040
Pb4 -0.00280 -0.00259 0.00322
Pb5 0.00208 0.00106 -0.00614
Pb6 0.00041 0.00066 0.00329
Pb7 0.00197 0.00225 0.00189
Pb8 -0.00070 -0.00060 -0.00102
Pb9 0.00081 -0.00035 -0.00030
Pb10 -0.00008 -0.00065 -0.00095
Pb11 -0.00045 -0.00131 -0.00156

Br3 moved by 0.01500 -0.00001 0.00000; energy -249274.180357
O1 0.00043 -0.00127 -0.00039
O2 0.00175 0.00333 0.00126
O3 -0.00004 -0.00043 0.00127
O4 0.00124 0.00198 0.00019
K1 -0.00098 -0.00081 -0.00104
K2 0.00096 -0.00055 -0.00034
K3 0.00732 -0.00228 -0.00866
K4 0.00820 -0.00527 -0.00201
K5 0.00181 0.00142 -0.00089
K6 -0.00019 -0.00058 -0.00151
K7 0.00034 0.00068 -0.00020
K8 -0.00023 0.00110 -0.00001
K9 0.00035 -0.00148 -0.00178
K10 0.00063 -0.00112 0.00094
K11 0.00040 0.00077 0.00040
K12 0.00206 -0.00275 -0.00101
K13 -0.00153 0.00167 0.00147
K14 -0.00043 -0.00177 -0.00041
K15 0.00007 -0.00109 0.00067
K16 0.00102 0.00135 0.00024
Ca1 -0.00106 0.00032 0.00024
Br1 -0.00002 0.00024 0.00035
Br2 -0.00092 0.00044 -0.00115
Br3 -0.03799 0.00621 0.00003
Br4 0.00077 0.00133 0.00064
Br5 -0.00037 0.00091 0.00081
Br6 0.00001 -0.00075 -0.00017
Br7 0.00026 0.00121 -0.00349
Br8 -0.00015 0.00047 0.00038
Br9 -0.00052 0.00117 -0.00042
Br10 0.00025 0.00007 -0.00240
Br11 0.00082 -0.00070 0.00007
Br12 0.00101 -0.00092 0.00020
Br13 0.00386 0.00194 -0.00083
Br14 -0.00074 0.00051 0.00086
Br15 0.00110 0.00048 -0.00117
Br16 0.00062 -0.00081 -0.00069
Br17 0.00008 0.00045 0.00050
Br18 0.00032 0.00084 0.00038
Br19 0.00035 -0.00046 0.00097
Br20 -0.00012 0.00065 0.00069
Br21 -0.00002 -0.00046 -0.00031
Br22 -0.00134 0.00014 0.00111
Br23 0.00020 0.00121 -0.00050
Br24 0.00020 0.00107 0.00135
Br25 -0.00006 0.00072 -0.00025
Br26 -0.00006 -0.00121 -0.00101
Br27 -0.00005 0.00021 -0.00017
Br28 0.00811 0.00104 0.00238
Br29 0.00036 0.00026 0.00085
Br30 0.00018 0.00030 0.00000
Br31 -0.00040 0.00215 0.00392
Br32 0.00087 -0.00145 0.00007
Pb1 -0.00197 -0.00023 -0.00099
Pb2 -0.00260 0.00045 -0.00032
Pb3 -0.00146 -0.00187 0.00140
Pb4 -0.00232 -0.00346 0.00243
Pb5 -0.00019 -0.00243 -0.00132
Pb6 0.00038 0.00056 0.00085
Pb7 0.00096 0.00275 0.00038
Pb8 -0.00183 -0.00096 -0.00126
Pb9 -0.00067 -0.00146 -0.00121
Pb10 -0.00018 -0.00070 -0.00266
Pb11 0.01114 -0.00310 0.01123

Br3 moved by -0.01500 0.00001 0.00000; energy -249274.180331
O1 -0.00068 -0.00099 -0.00182
O2 0.00067 0.00240 0.00034
O3 -0.00024 -0.00174 0.00135
O4 0.00054 0.00241 -0.00064
K1 -0.00047 -0.00074 -0.00126
K2 0.00103 -0.00046 -0.00028
K3 -0.00667 0.00070 0.00923
K4 -0.00824 0.00747 0.00607
K5 -0.00290 -0.00321 -0.00049
K6 -0.00002 -0.00053 -0.00128
K7 0.00021 0.00072 -0.00021
K8 -0.00087 0.00095 -0.00036
K9 0.00086 -0.00120 0.00070
K10 0.00079 0.00077 0.00085
K11 0.00037 -0.00020 -0.00027
K12 0.00101 -0.00336 -0.00045
K13 -0.00153 0.00152 0.00189
K14 -0.00046 -0.00164 -0.00004
K15 0.00022 -0.00130 0.00043
K16 0.00021 0.00066 0.00065
Ca1 -0.00117 0.00040 0.00153
Br1 -0.00013 -0.00005 0.00036
Br2 -0.00094 0.00029 -0.00074
Br3 0.03974 -0.00659 -0.00170
Br4 0.00026 0.00137 0.00000
Br5 -0.00099 0.00054 0.00081
Br6 0.00033 -0.00069 -0.00070
Br7 0.00131 -0.00081 0.00403
Br8 -0.00027 0.00064 0.00005
Br9 -0.00062 0.00064 -0.00116
Br10 -0.00002 0.00001 -0.00175
Br11 -0.00245 0.00102 -0.00149
Br12 0.00065 -0.00085 -0.00058
Br13 -0.00514 -0.00072 0.00024
Br14 -0.00088 0.00066 0.00049
Br15 -0.00031 -0.00036 -0.00037
Br16 -0.00054 -0.00086 0.00019
Br17 0.00145 -0.00135 -0.00086
Br18 0.00034 0.00081 0.00016
Br19 0.00056 -0.00036 0.00081
Br20 -0.00002 0.00079 0.00080
Br21 0.00076 0.00360 0.00035
Br22 0.00064 -0.00202 0.00014
Br23 0.00093 0.00150 -0.00168
Br24 -0.00057 0.00153 0.00106
Br25 -0.00019 0.00003 0.00044
Br26 -0.00012 -0.00146 -0.00172
Br27 -0.00082 0.00019 -0.00063
Br28 -0.00702 -0.00091 -0.00364
Br29 0.00055 -0.00004 0.00035
Br30 -0.00068 0.00088 0.00023
Br31 0.00000 0.00016 -0.00323
Br32 0.00092 -0.00132 -0.00033
Pb1 0.00172 -0.00054 -0.00076
Pb2 -0.00185 0.00007 0.00122
Pb3 -0.00161 -0.00125 0.00073
Pb4 -0.00161 -0.00265 0.00298
Pb5 0.00304 -0.00078 -0.00227
Pb6 0.00082 0.00093 0.00348
Pb7 0.00287 0.00200 0.00194
Pb8 0.00092 0.00093 0.00071
Pb9 -0.00048 0.00071 -0.00075
Pb10 -0.00014 -0.00066 -0.00174
Pb11 -0.01308 0.00232 -0.01143

Br3 moved by -0.00646 0.01354 0.00000; energy -249274.180399
O1 -0.00036 -0.00064 -0.00132
O2 0.00075 0.00218 0.00053
O3 0.00016 -0.00102 0.00128
O4 0.00060 0.00280 -0.00074
K1 -0.00070 -0.00085 -0.00109
K2 0.00101 -0.00048 -0.00034
K3 -0.00419 0.00048 0.00612
K4 -0.00966 0.00881 0.00705
K5 0.00108 0.00384 -0.00178
K6 -0.00006 -0.00054 -0.00138
K7 0.00019 0.00073 -0.00002
K8 -0.00062 0.00127 -0.00040
K9 0.00094 -0.00042 0.00028
K10 -0.00040 -0.00077 0.00044
K11 0.00083 -0.00070 -0.00018
K12 0.00124 -0.00333 -0.00028
K13 -0.00154 0.00150 0.00186
K14 -0.00047 -0.00162 -0.00008
K15 0.00045 -0.00167 0.00044
K16 0.00042 -0.00016 0.00139
Ca1 -0.00087 0.00029 0.00040
Br1 -0.00001 0.00022 0.00032
Br2 -0.00096 0.00130 -0.00064
Br3 0.02365 -0.02322 -0.00364
Br4 0.00039 0.00128 0.00008
Br5 -0.00056 0.00080 0.00085
Br6 0.00047 -0.00059 -0.00058
Br7 0.00171 -0.00063 0.00024
Br8 -0.00031 0.00067 0.00006
Br9 -0.00048 0.00066 -0.00084
Br10 0.00005 0.00048 -0.00181
Br11 -0.00275 0.00097 -0.00165
Br12 0.00067 -0.00082 -0.00048
Br13 -0.00194 -0.00033 -0.00006
Br14 -0.00086 0.00065 0.00053
Br15 0.00115 0.00034 -0.00121
Br16 -0.00055 -0.00050 0.00023
Br17 0.00117 0.00225 0.00283
Br18 0.00033 0.00080 0.00022
Br19 0.00054 -0.00033 0.00069
Br20 -0.00011 0.00065 0.00080
Br21 -0.00047 0.00372 -0.00181
Br22 0.00147 -0.00052 0.00386
Br23 0.00075 0.00133 -0.00180
Br24 -0.00054 0.00142 0.00110
Br25 0.00012 0.00055 0.00009
Br26 -0.00009 -0.00142 -0.00138
Br27 -0.00061 0.00013 -0.00053
Br28 -0.00223 -0.00108 -0.00128
Br29 0.00047 0.00012 0.00068
Br30 -0.00055 0.00067 0.00017
Br31 -0.00011 0.00032 -0.00219
Br32 0.00071 -0.00116 -0.00024
Pb1 0.00093 -0.00028 -0.00089
Pb2 -0.00183 -0.00009 0.00118
Pb3 -0.00176 -0.00226 0.00113
Pb4 -0.00238 -0.00420 0.00280
Pb5 0.00189 -0.00170 -0.00188
Pb6 0.00067 0.00080 0.00294
Pb7 0.00256 0.00225 0.00160
Pb8 0.00033 0.00044 -0.00008
Pb9 -0.00136 0.00048 -0.00110
Pb10 -0.00006 -0.00065 -0.00201
Pb11 -0.00834 0.00679 -0.00851

Br3 moved by 0.00646 -0.01354 0.00000; energy -249274.180416
O1 0.00011 -0.00163 -0.00090
O2 0.00168 0.00354 0.00106
O3 -0.00043 -0.00116 0.00134
O4 0.00117 0.00159 0.00029
K1 -0.00074 -0.00069 -0.00121
K2 0.00097 -0.00052 -0.00028
K3 0.00475 -0.00196 -0.00530
K4 0.00941 -0.00659 -0.00290
K5 -0.00223 -0.00564 0.00042
K6 -0.00015 -0.00057 -0.00142
K7 0.00035 0.00066 -0.00039
K8 -0.00048 0.00078 0.00003
K9 0.00029 -0.00224 -0.00133
K10 0.00181 0.00042 0.00134
K11 -0.00006 0.00127 0.00031
K12 0.00183 -0.00279 -0.00118
K13 -0.00152 0.00169 0.00150
K14 -0.00042 -0.00179 -0.00037
K15 -0.00016 -0.00073 0.00066
K16 0.00081 0.00215 -0.00048
Ca1 -0.00136 0.00044 0.00138
Br1 -0.00014 -0.00002 0.00040
Br2 -0.00091 -0.00055 -0.00125
Br3 -0.02136 0.02264 0.00197
Br4 0.00064 0.00141 0.00057
Br5 -0.00079 0.00065 0.00078
Br6 -0.00013 -0.00085 -0.00029
Br7 -0.00012 0.00104 0.00026
Br8 -0.00012 0.00043 0.00036
Br9 -0.00067 0.00115 -0.00074
Br10 0.00018 -0.00040 -0.00234
Br11 0.00110 -0.00065 0.00023
Br12 0.00099 -0.00096 0.00010
Br13 0.00077 0.00158 -0.00054
Br14 -0.00076 0.00053 0.00082
Br15 -0.00035 -0.00023 -0.00033
Br16 0.00063 -0.00117 -0.00073
Br17 0.00034 -0.00321 -0.00328
Br18 0.00033 0.00085 0.00032
Br19 0.00037 -0.00049 0.00108
Br20 -0.00003 0.00079 0.00069
Br21 0.00123 -0.00064 0.00191
Br22 -0.00215 -0.00132 -0.00256
Br23 0.00037 0.00137 -0.00039
Br24 0.00017 0.00118 0.00132
Br25 -0.00037 0.00020 0.00011
Br26 -0.00009 -0.00125 -0.00135
Br27 -0.00027 0.00027 -0.00027
Br28 0.00308 0.00119 -0.00008
Br29 0.00044 0.00009 0.00052
Br30 0.00005 0.00051 0.00007
Br31 -0.00028 0.00199 0.00287
Br32 0.00107 -0.00161 -0.00001
Pb1 -0.00117 -0.00048 -0.00087
Pb2 -0.00263 0.00062 -0.00028
Pb3 -0.00130 -0.00085 0.00100
Pb4 -0.00154 -0.00191 0.00261
Pb5 0.00094 -0.00156 -0.00172
Pb6 0.00052 0.00068 0.00140
Pb7 0.00127 0.00250 0.00073
Pb8 -0.00124 -0.00045 -0.00045
Pb9 0.00020 -0.00122 -0.00086
Pb10 -0.00025 -0.00070 -0.00239
Pb11 0.00633 -0.00741 0.00803

Br3 moved by -0.00284 -0.00416 0.01413; energy -249274.180236
O1 0.00083 -0.00107 0.00076
O2 0.00285 0.00354 0.00125
O3 0.00000 -0.00113 0.00067
O4 0.00033 0.00215 0.00038
K1 -0.00033 -0.00036 -0.00162
K2 0.00101 -0.00062 -0.00078
K3 -0.00643 0.00048 0.01068
K4 -0.00520 0.00524 0.00646
K5 -0.00285 -0.00542 0.00210
K6 0.00002 -0.00063 -0.00163
K7 0.00063 0.00099 -0.00107
K8 -0.00011 0.00039 -0.00080
K9 -0.00132 -0.00193 -0.00179
K10 0.00123 0.00030 0.00229
K11 0.00042 0.00040 0.00103
K12 0.00167 -0.00201 -0.00182
K13 -0.00152 0.00181 0.00092
K14 -0.00050 -0.00181 -0.00105
K15 0.00003 -0.00119 0.00058
K16 0.00064 0.00276 -0.00016
Ca1 -0.00122 -0.00021 -0.00090
Br1 0.00005 0.00017 0.00053
Br2 -0.00080 0.00002 -0.00184
Br3 0.00670 0.00256 -0.05391
Br4 0.00067 0.00138 0.00084
Br5 -0.00052 0.00056 0.00022
Br6 -0.00010 -0.00101 0.00039
Br7 -0.00235 -0.00165 0.00636
Br8 0.00010 0.00035 0.00084
Br9 -0.00025 0.00131 0.00004
Br10 0.00015 -0.00037 -0.00325
Br11 0.00106 -0.00084 -0.00047
Br12 0.00112 -0.00088 0.00071
Br13 -0.00031 0.00094 -0.00137
Br14 -0.00069 0.00045 0.00128
Br15 -0.00128 -0.00099 -0.00047
Br16 -0.00018 -0.00080 -0.00033
Br17 0.00085 0.00321 0.00180
Br18 0.00028 0.00084 0.00076
Br19 0.00028 -0.00066 0.00191
Br20 -0.00021 0.00104 0.00171
Br21 0.00050 -0.00184 -0.00101
Br22 0.00002 0.00181 0.00219
Br23 0.00059 0.00064 0.00085
Br24 -0.00102 0.00171 0.00026
Br25 -0.00055 0.00038 -0.00045
Br26 -0.00009 -0.00104 -0.00030
Br27 -0.00029 0.00039 -0.00001
Br28 0.00110 0.00070 -0.00367
Br29 0.00024 0.00043 0.00132
Br30 0.00034 0.00032 -0.00014
Br31 -0.00003 0.00284 0.00620
Br32 0.00092 -0.00134 0.00023
Pb1 -0.00035 -0.00079 -0.00008
Pb2 -0.00268 0.00033 -0.00101
Pb3 -0.00109 -0.00107 0.00181
Pb4 -0.00199 -0.00330 0.00186
Pb5 0.00155 -0.00166 0.00011
Pb6 0.00027 0.00042 -0.00077
Pb7 0.00036 0.00293 -0.00037
Pb8 -0.00119 -0.00007 0.00096
Pb9 -0.00158 -0.00177 -0.00129
Pb10 -0.00026 -0.00070 -0.00352
Pb11 0.01045 -0.00663 0.02551

Br3 moved by 0.00284 0.00416 -0.01413; energy -249274.180261
O1 -0.00108 -0.00120 -0.00297
O2 -0.00040 0.00220 0.00034
O3 -0.00027 -0.00104 0.00194
O4 0.00146 0.00224 -0.00083
K1 -0.00111 -0.00118 -0.00067
K2 0.00097 -0.00038 0.00017
K3 0.00742 -0.00214 -0.01034
K4 0.00541 -0.00328 -0.00265
K5 0.00174 0.00360 -0.00351
K6 -0.00022 -0.00048 -0.00117
K7 -0.00009 0.00039 0.00067
K8 -0.00098 0.00165 0.00044
K9 0.00254 -0.00073 0.00069
K10 0.00019 -0.00065 -0.00051
K11 0.00034 0.00016 -0.00090
K12 0.00140 -0.00410 0.00035
K13 -0.00154 0.00137 0.00244
K14 -0.00039 -0.00160 0.00061
K15 0.00026 -0.00121 0.00053
K16 0.00059 -0.00077 0.00105
Ca1 -0.00102 0.00094 0.00268
Br1 -0.00020 0.00002 0.00019
Br2 -0.00106 0.00072 -0.00005
Br3 -0.00609 -0.00238 0.05174
Br4 0.00036 0.00132 -0.00020
Br5 -0.00083 0.00090 0.00141
Br6 0.00043 -0.00043 -0.00126
Br7 0.00382 0.00200 -0.00565
Br8 -0.00052 0.00076 -0.00042
Br9 -0.00090 0.00050 -0.00162
Br10 0.00009 0.00046 -0.00090
Br11 -0.00269 0.00115 -0.00093
Br12 0.00054 -0.00090 -0.00109
Br13 -0.00083 0.00033 0.00077
Br14 -0.00093 0.00073 0.00008
Br15 0.00210 0.00111 -0.00106
Br16 0.00026 -0.00088 -0.00019
Br17 0.00067 -0.00415 -0.00216
Br18 0.00038 0.00081 -0.00022
Br19 0.00063 -0.00016 -0.00014
Br20 0.00008 0.00039 -0.00023
Br21 0.00024 0.00495 0.00104
Br22 -0.00071 -0.00364 -0.00092
Br23 0.00053 0.00207 -0.00306
Br24 0.00066 0.00088 0.00216
Br25 0.00030 0.00037 0.00063
Br26 -0.00009 -0.00163 -0.00244
Br27 -0.00058 0.00001 -0.00079
Br28 -0.00030 -0.00060 0.00227
Br29 0.00067 -0.00021 -0.00012
Br30 -0.00083 0.00086 0.00037
Br31 -0.00037 -0.00052 -0.00547
Br32 0.00086 -0.00143 -0.00048
Pb1 0.00008 0.00004 -0.00170
Pb2 -0.00178 0.00019 0.00189
Pb3 -0.00198 -0.00204 0.00032
Pb4 -0.00194 -0.00281 0.00354
Pb5 0.00127 -0.00160 -0.00370
Pb6 0.00091 0.00107 0.00510
Pb7 0.00346 0.00182 0.00269
Pb8 0.00026 0.00005 -0.00146
Pb9 0.00042 0.00100 -0.00065
Pb10 -0.00005 -0.00065 -0.00087
Pb11 -0.01159 0.00571 -0.02478

Br4 moved by 0.01500 -0.00001 0.00000; energy -249274.180532
O1 -0.00171 -0.00008 -0.00049
O2 0.00138 0.00275 0.00058
O3 0.00007 -0.00088 0.00095
O4 -0.00077 -0.00230 0.00041
K1 -0.00083 -0.00080 -0.00104
K2 0.00112 -0.00059 -0.00059
K3 -0.00123 -0.00094 0.00098
K4 0.00018 0.00091 0.00180
K5 -0.00056 -0.00058 -0.00081
K6 0.00119 0.00193 -0.00160
K7 -0.00134 0.00191 -0.00106
K8 -0.00050 0.00112 -0.00012
K9 0.00757 -0.00259 0.00254
K10 0.00054 -0.00014 0.00113
K11 0.00041 0.00011 0.00001
K12 0.00162 -0.00312 -0.00073
K13 -0.00171 0.00146 0.00170
K14 -0.00107 -0.00169 -0.00016
K15 0.00016 -0.00122 0.00078
K16 0.00030 0.00088 0.00035
Ca1 -0.00250 -0.00028 0.00090
Br1 0.00002 0.00010 0.00017
Br2 -0.00086 0.00052 -0.00099
Br3 0.00111 -0.00014 -0.00040
Br4 -0.01444 0.00245 0.00053
Br5 -0.00079 0.00054 0.00086
Br6 0.00017 -0.00088 -0.00018
Br7 0.00086 0.00019 0.00023
Br8 -0.00133 0.00087 -0.00083
Br9 0.00084 -0.00050 -0.00176
Br10 0.00021 -0.00163 -0.00305
Br11 -0.00187 0.00129 0.00102
Br12 0.00061 -0.00244 0.00047
Br13 -0.00107 0.00070 0.00016
Br14 -0.00078 0.00078 0.00057
Br15 0.00052 -0.00048 -0.00123
Br16 -0.00011 -0.00082 -0.00035
Br17 0.00107 -0.00086 -0.00010
Br18 -0.00010 0.00038 0.00055
Br19 0.00064 -0.00048 0.00105
Br20 0.00184 0.00184 0.00137
Br21 0.00036 0.00148 -0.00010
Br22 -0.00030 -0.00099 0.00055
Br23 0.00158 0.00165 -0.00122
Br24 -0.00009 0.00222 0.00014
Br25 -0.00015 0.00040 -0.00005
Br26 0.00009 -0.00128 -0.00139
Br27 -0.00044 0.00023 -0.00047
Br28 0.00055 0.00015 -0.00100
Br29 0.00137 -0.00049 -0.00055
Br30 -0.00022 0.00061 -0.00004
Br31 -0.00017 0.00107 0.00032
Br32 0.00147 -0.00081 0.00007
Pb1 0.00499 0.00034 -0.00318
Pb2 0.00188 -0.00050 -0.00086
Pb3 -0.00156 -0.00168 0.00172
Pb4 -0.00211 -0.00155 0.00177
Pb5 0.00211 -0.00161 -0.00116
Pb6 0.00077 0.00218 0.00276
Pb7 0.00206 0.00225 0.00128
Pb8 -0.00035 -0.00008 0.00009
Pb9 -0.00094 -0.00022 -0.00062
Pb10 0.00153 -0.00041 -0.00148
Pb11 -0.00132 -0.00027 -0.00025

Br4 moved by -0.01500 0.00001 0.00000; energy -249274.180519
O1 0.00146 -0.00219 -0.00172
O2 0.00105 0.00297 0.00100
O3 -0.00034 -0.00129 0.00166
O4 0.00259 0.00664 -0.00085
K1 -0.00061 -0.00074 -0.00126
K2 0.00087 -0.00041 -0.00002
K3 0.00178 -0.00060 -0.00010
K4 0.00010 0.00096 0.00203
K5 -0.00048 -0.00109 -0.00058
K6 -0.00137 -0.00304 -0.00120
K7 0.00186 -0.00052 0.00065
K8 -0.00060 0.00093 -0.00025
K9 -0.00590 -0.00017 -0.00334
K10 0.00087 -0.00022 0.00065
K11 0.00036 0.00046 0.00013
K12 0.00145 -0.00300 -0.00073
K13 -0.00135 0.00173 0.00166
K14 0.00019 -0.00173 -0.00029
K15 0.00014 -0.00118 0.00032
K16 0.00092 0.00112 0.00054
Ca1 0.00026 0.00102 0.00087
Br1 -0.00016 0.00010 0.00054
Br2 -0.00100 0.00022 -0.00091
Br3 0.00059 -0.00012 -0.00083
Br4 0.01498 0.00038 -0.00006
Br5 -0.00056 0.00091 0.00076
Br6 0.00016 -0.00056 -0.00069
Br7 0.00071 0.00022 0.00029
Br8 0.00091 0.00024 0.00125
Br9 -0.00196 0.00229 0.00017
Br10 0.00002 0.00168 -0.00112
Br11 0.00026 -0.00098 -0.00241
Br12 0.00105 0.00066 -0.00086
Br13 -0.00011 0.00056 -0.00076
Br14 -0.00085 0.00039 0.00079
Br15 0.00028 0.00061 -0.00029
Br16 0.00019 -0.00085 -0.00016
Br17 0.00045 -0.00007 -0.00029
Br18 0.00077 0.00126 0.00000
Br19 0.00027 -0.00034 0.00072
Br20 -0.00201 -0.00042 0.00010
Br21 0.00039 0.00164 0.00014
Br22 -0.00038 -0.00086 0.00072
Br23 -0.00045 0.00106 -0.00096
Br24 -0.00028 0.00036 0.00228
Br25 -0.00009 0.00035 0.00024
Br26 -0.00028 -0.00139 -0.00134
Br27 -0.00043 0.00017 -0.00032
Br28 0.00031 -0.00005 -0.00037
Br29 -0.00047 0.00071 0.00176
Br30 -0.00028 0.00057 0.00028
Br31 -0.00022 0.00124 0.00037
Br32 0.00032 -0.00197 -0.00033
Pb1 -0.00525 -0.00110 0.00137
Pb2 -0.00633 0.00105 0.00174
Pb3 -0.00151 -0.00143 0.00042
Pb4 -0.00183 -0.00454 0.00363
Pb5 0.00072 -0.00163 -0.00243
Pb6 0.00042 -0.00068 0.00157
Pb7 0.00177 0.00250 0.00105
Pb8 -0.00057 0.00005 -0.00061
Pb9 -0.00023 -0.00053 -0.00133
Pb10 -0.00184 -0.00095 -0.00293
Pb11 -0.00073 -0.00043 -0.00041

Br4 moved by -0.00646 0.01354 0.00000; energy -249274.180402
O1 -0.00257 0.00218 -0.00223
O2 0.00090 0.00320 0.00110
O3 -0.00058 -0.00145 0.00202
O4 -0.00221 0.01653 0.00246
K1 -0.00059 -0.00070 -0.00129
K2 0.00063 -0.00059 -0.00049
K3 0.00059 -0.00022 0.00049
K4 -0.00003 0.00111 0.00162
K5 -0.00031 -0.00121 -0.00063
K6 0.00127 0.00698 -0.00136
K7 0.00135 0.00087 0.00046
K8 -0.00056 0.00075 -0.00049
K9 -0.00236 0.00042 -0.00163
K10 0.00109 -0.00032 0.00049
K11 -0.00005 -0.00025 0.00002
K12 0.00143 -0.00286 -0.00075
K13 -0.00172 0.00149 0.00193
K14 -0.00004 -0.00144 -0.00033
K15 0.00011 -0.00118 0.00011
K16 0.00057 0.00069 0.00057
Ca1 -0.00076 -0.00130 0.00140
Br1 -0.00024 0.00011 0.00094
Br2 -0.00080 0.00067 -0.00082
Br3 0.00072 -0.00020 -0.00071
Br4 0.00779 -0.03194 -0.00988
Br5 -0.00121 0.00149 0.00051
Br6 -0.00094 -0.00036 -0.00100
Br7 0.00059 0.00020 0.00038
Br8 0.00133 -0.00001 0.00172
Br9 -0.00279 0.00310 0.00020
Br10 -0.00018 0.00338 0.00015
Br11 0.00121 0.00034 -0.00057
Br12 0.00002 0.00102 -0.00204
Br13 -0.00024 -0.00013 -0.00092
Br14 -0.00135 -0.00086 0.00060
Br15 -0.00093 0.00036 -0.00083
Br16 0.00028 -0.00085 0.00004
Br17 0.00083 0.00035 -0.00037
Br18 0.00035 0.00144 0.00075
Br19 0.00022 -0.00043 0.00075
Br20 0.00025 0.00060 0.00063
Br21 0.00049 0.00168 0.00019
Br22 -0.00040 -0.00074 0.00083
Br23 0.00006 0.00079 -0.00123
Br24 0.00029 0.00167 0.00037
Br25 -0.00036 0.00051 0.00017
Br26 -0.00011 -0.00095 -0.00143
Br27 -0.00029 0.00025 -0.00024
Br28 -0.00001 -0.00037 -0.00003
Br29 -0.00137 0.00130 0.00293
Br30 -0.00024 0.00048 0.00022
Br31 -0.00022 0.00130 0.00017
Br32 0.00235 0.00001 0.00018
Pb1 -0.00302 0.00422 0.00657
Pb2 -0.00216 -0.00123 0.00151
Pb3 -0.00126 -0.00144 -0.00057
Pb4 0.00121 -0.00665 0.00289
Pb5 0.00151 -0.00186 -0.00111
Pb6 0.00179 -0.00173 0.00300
Pb7 0.00154 0.00246 0.00128
Pb8 -0.00057 0.00016 -0.00095
Pb9 0.00006 -0.00083 -0.00164
Pb10 0.00019 0.00038 -0.00553
Pb11 -0.00061 -0.00042 -0.00058

Br4 moved by 0.00646 -0.01354 0.00000; energy -249274.180373
O1 0.00231 -0.00444 0.00001
O2 0.00153 0.00253 0.00048
O3 0.00031 -0.00072 0.00060
O4 0.00392 -0.01182 -0.00277
K1 -0.00085 -0.00085 -0.00100
K2 0.00135 -0.00041 -0.00013
K3 -0.00005 -0.00132 0.00040
K4 0.00031 0.00076 0.00222
K5 -0.00072 -0.00047 -0.00077
K6 -0.00163 -0.00854 -0.00144
K7 -0.00084 0.00055 -0.00087
K8 -0.00054 0.00130 0.00012
K9 0.00375 -0.00310 0.00066
K10 0.00033 -0.00004 0.00129
K11 0.00081 0.00082 0.00011
K12 0.00163 -0.00326 -0.00071
K13 -0.00134 0.00171 0.00143
K14 -0.00085 -0.00198 -0.00012
K15 0.00019 -0.00122 0.00100
K16 0.00066 0.00132 0.00032
Ca1 -0.00149 0.00201 0.00038
Br1 0.00009 0.00009 -0.00023
Br2 -0.00107 0.00006 -0.00107
Br3 0.00098 -0.00006 -0.00052
Br4 -0.00671 0.03436 0.01003
Br5 -0.00016 -0.00004 0.00113
Br6 0.00128 -0.00109 0.00013
Br7 0.00098 0.00021 0.00015
Br8 -0.00176 0.00112 -0.00130
Br9 0.00169 -0.00132 -0.00181
Br10 0.00041 -0.00331 -0.00431
Br11 -0.00283 -0.00005 -0.00084
Br12 0.00164 -0.00278 0.00162
Br13 -0.00093 0.00139 0.00032
Br14 -0.00027 0.00204 0.00076
Br15 0.00173 -0.00026 -0.00069
Br16 -0.00020 -0.00083 -0.00055
Br17 0.00069 -0.00126 -0.00002
Br18 0.00032 0.00022 -0.00021
Br19 0.00068 -0.00039 0.00103
Br20 -0.00038 0.00085 0.00087
Br21 0.00025 0.00145 -0.00015
Br22 -0.00029 -0.00112 0.00044
Br23 0.00106 0.00192 -0.00095
Br24 -0.00066 0.00093 0.00204
Br25 0.00011 0.00024 0.00002
Br26 -0.00007 -0.00172 -0.00131
Br27 -0.00059 0.00014 -0.00056
Br28 0.00086 0.00047 -0.00134
Br29 0.00228 -0.00108 -0.00172
Br30 -0.00025 0.00070 0.00001
Br31 -0.00018 0.00101 0.00053
Br32 -0.00056 -0.00278 -0.00043
Pb1 0.00269 -0.00476 -0.00790
Pb2 -0.00223 0.00193 -0.00068
Pb3 -0.00180 -0.00167 0.00269
Pb4 -0.00512 0.00055 0.00251
Pb5 0.00133 -0.00138 -0.00248
Pb6 -0.00060 0.00323 0.00135
Pb7 0.00229 0.00229 0.00105
Pb8 -0.00035 -0.00018 0.00043
Pb9 -0.00123 0.00008 -0.00031
Pb10 -0.00050 -0.00176 0.00112
Pb11 -0.00143 -0.00028 -0.00007

Br4 moved by -0.00284 -0.00416 0.01413; energy -249274.180468
O1 0.00257 -0.00289 -0.00314
O2 0.00027 0.00305 0.00230
O3 -0.00122 -0.00167 0.00283
O4 0.00278 0.00510 -0.00795
K1 -0.00048 -0.00065 -0.00180
K2 0.00058 -0.00069 -0.00056
K3 0.00102 -0.00059 0.00083
K4 -0.00027 0.00088 0.00123
K5 -0.00071 -0.00107 -0.00096
K6 -0.00113 -0.00435 0.00006
K7 -0.00057 0.00092 0.00091
K8 -0.00074 0.00065 -0.00079
K9 0.00247 -0.00169 0.00211
K10 0.00114 -0.00015 0.00025
K11 0.00019 -0.00002 0.00030
K12 0.00121 -0.00287 -0.00134
K13 -0.00131 0.00163 0.00196
K14 0.00016 -0.00160 -0.00005
K15 0.00007 -0.00113 -0.00054
K16 0.00065 0.00087 0.00103
Ca1 -0.00051 0.00056 0.00183
Br1 -0.00035 0.00014 0.00150
Br2 -0.00094 0.00013 -0.00058
Br3 0.00111 -0.00022 -0.00011
Br4 0.00329 0.00076 -0.02260
Br5 -0.00075 0.00049 0.00083
Br6 0.00025 -0.00063 -0.00144
Br7 0.00064 0.00018 0.00083
Br8 0.00200 -0.00010 0.00238
Br9 -0.00148 0.00133 -0.00135
Br10 -0.00039 0.00552 0.00121
Br11 0.00152 0.00111 -0.00130
Br12 0.00128 -0.00376 0.00065
Br13 -0.00052 -0.00005 0.00095
Br14 -0.00151 -0.00084 0.00077
Br15 -0.00156 0.00069 -0.00177
Br16 0.00047 -0.00085 0.00039
Br17 0.00086 -0.00046 -0.00102
Br18 0.00103 0.00206 -0.00005
Br19 0.00047 -0.00041 0.00095
Br20 0.00018 0.00080 0.00016
Br21 0.00047 0.00177 0.00055
Br22 -0.00026 -0.00058 0.00130
Br23 0.00039 0.00125 -0.00201
Br24 -0.00079 0.00020 0.00199
Br25 -0.00007 0.00022 0.00076
Br26 -0.00018 -0.00126 -0.00122
Br27 -0.00044 0.00011 0.00006
Br28 -0.00016 -0.00031 0.00049
Br29 -0.00338 0.00266 0.00559
Br30 -0.00043 0.00072 0.00113
Br31 -0.00020 0.00116 0.00126
Br32 -0.00026 -0.00220 -0.00108
Pb1 -0.00171 -0.00221 0.01474
Pb2 -0.00528 0.00365 0.00568
Pb3 -0.00130 -0.00104 -0.00164
Pb4 -0.00240 -0.00438 0.00584
Pb5 0.00168 -0.00064 -0.00331
Pb6 0.00007 0.00118 0.00264
Pb7 0.00201 0.00295 -0.00034
Pb8 -0.00015 -0.00007 -0.00218
Pb9 0.00074 -0.00101 -0.00278
Pb10 0.00031 -0.00171 -0.00464
Pb11 -0.00046 -0.00065 -0.00177

Br4 moved by 0.00284 0.00416 -0.01413; energy -249274.180474
O1 -0.00283 0.00063 0.00094
O2 0.00217 0.00265 -0.00071
O3 0.00096 -0.00050 -0.00022
O4 -0.00098 -0.00085 0.00745
K1 -0.00097 -0.00090 -0.00050
K2 0.00141 -0.00031 -0.00006
K3 -0.00048 -0.00095 0.00007
K4 0.00054 0.00099 0.00261
K5 -0.00032 -0.00061 -0.00043
K6 0.00091 0.00319 -0.00290
K7 0.00110 0.00048 -0.00133
K8 -0.00035 0.00141 0.00042
K9 -0.00118 -0.00098 -0.00315
K10 0.00027 -0.00021 0.00154
K11 0.00057 0.00059 -0.00016
K12 0.00186 -0.00325 -0.00012
K13 -0.00176 0.00156 0.00139
K14 -0.00106 -0.00181 -0.00041
K15 0.00022 -0.00127 0.00166
K16 0.00058 0.00114 -0.00013
Ca1 -0.00174 0.00015 -0.00006
Br1 0.00021 0.00006 -0.00078
Br2 -0.00092 0.00061 -0.00132
Br3 0.00059 -0.00004 -0.00113
Br4 -0.00227 0.00155 0.02304
Br5 -0.00061 0.00096 0.00079
Br6 0.00008 -0.00081 0.00058
Br7 0.00093 0.00023 -0.00031
Br8 -0.00245 0.00122 -0.00198
Br9 0.00033 0.00049 -0.00021
Br10 0.00062 -0.00540 -0.00535
Br11 -0.00313 -0.00083 -0.00012
Br12 0.00036 0.00204 -0.00106
Br13 -0.00065 0.00131 -0.00154
Br14 -0.00010 0.00204 0.00059
Br15 0.00235 -0.00058 0.00023
Br16 -0.00040 -0.00082 -0.00090
Br17 0.00066 -0.00046 0.00063
Br18 -0.00038 -0.00043 0.00061
Br19 0.00044 -0.00041 0.00083
Br20 -0.00030 0.00065 0.00134
Br21 0.00027 0.00136 -0.00051
Br22 -0.00043 -0.00128 -0.00004
Br23 0.00074 0.00145 -0.00017
Br24 0.00040 0.00238 0.00042
Br25 -0.00018 0.00053 -0.00058
Br26 0.00000 -0.00141 -0.00150
Br27 -0.00043 0.00029 -0.00086
Br28 0.00101 0.00041 -0.00187
Br29 0.00438 -0.00249 -0.00449
Br30 -0.00006 0.00046 -0.00090
Br31 -0.00020 0.00115 -0.00056
Br32 0.00206 -0.00056 0.00083
Pb1 0.00131 0.00189 -0.01587
Pb2 0.00086 -0.00304 -0.00486
Pb3 -0.00177 -0.00207 0.00376
Pb4 -0.00154 -0.00171 -0.00043
Pb5 0.00116 -0.00260 -0.00027
Pb6 0.00113 0.00029 0.00167
Pb7 0.00182 0.00180 0.00267
Pb8 -0.00077 0.00005 0.00166
Pb9 -0.00192 0.00028 0.00084
Pb10 -0.00057 0.00032 0.00007
Pb11 -0.00158 -0.00005 0.00113

Br5 moved by 0.01500 -0.00001 0.00000; energy -249274.180325
O1 0.00236 -0.00042 -0.00644
O2 0.00138 0.00228 0.00080
O3 -0.00009 -0.00167 0.00143
O4 0.00466 -0.00455 0.00008
K1 -0.00037 -0.00092 -0.00097
K2 0.00096 -0.00046 -0.00022
K3 -0.00036 -0.00040 0.00009
K4 -0.00012 0.00055 0.00185
K5 0.00021 -0.00095 -0.00093
K6 0.00195 -0.00108 -0.00088
K7 0.00041 0.00098 -0.00007
K8 -0.00051 0.00100 -0.00004
K9 0.00045 -0.00267 -0.00029
K10 0.00160 0.00047 0.00031
K11 -0.00114 -0.00011 -0.00031
K12 0.00143 -0.00308 -0.00058
K13 -0.00140 0.00156 0.00181
K14 -0.00049 -0.00176 -0.00011
K15 0.00004 -0.00151 0.00125
K16 0.00164 0.00073 -0.00012
Ca1 -0.00233 -0.00021 0.00156
Br1 -0.00017 0.00003 0.00047
Br2 0.00283 0.00332 -0.00398
Br3 0.00116 0.00015 -0.00031
Br4 0.00040 0.00070 0.00004
Br5 -0.04060 0.01743 0.02409
Br6 -0.00093 -0.00082 -0.00093
Br7 0.00093 0.00039 0.00039
Br8 -0.00027 0.00062 -0.00016
Br9 -0.00059 0.00113 -0.00124
Br10 0.00139 -0.00109 -0.00107
Br11 -0.00009 0.00030 -0.00039
Br12 0.00086 -0.00113 -0.00058
Br13 -0.00297 0.00084 0.00118
Br14 -0.00076 0.00066 0.00036
Br15 0.00002 -0.00084 -0.00063
Br16 0.00022 -0.00092 -0.00032
Br17 0.00251 -0.00009 -0.00076
Br18 0.00017 0.00096 0.00025
Br19 0.00038 -0.00045 0.00068
Br20 0.00020 0.00076 0.00081
Br21 0.00108 0.00155 0.00006
Br22 -0.00058 -0.00078 0.00046
Br23 0.00061 0.00151 -0.00100
Br24 0.00736 -0.00273 0.00196
Br25 -0.00138 0.00059 0.00140
Br26 0.00030 -0.00155 -0.00220
Br27 -0.00064 0.00008 -0.00059
Br28 0.00082 -0.00097 -0.00091
Br29 0.00048 0.00010 0.00029
Br30 0.00057 -0.00086 -0.00429
Br31 0.00008 0.00104 0.00002
Br32 0.00166 -0.00123 0.00024
Pb1 -0.00042 0.00168 -0.00220
Pb2 -0.00369 0.00082 0.00154
Pb3 -0.00149 -0.00140 -0.00008
Pb4 0.00021 -0.00219 0.00162
Pb5 0.02016 -0.00966 -0.01633
Pb6 0.00121 0.00066 0.00404
Pb7 0.00132 0.00370 0.00243
Pb8 -0.00020 0.00102 -0.00011
Pb9 -0.00059 0.00003 -0.00066
Pb10 0.00001 -0.00079 -0.00161
Pb11 -0.00188 -0.00035 -0.00025

Br5 moved by -0.01500 0.00001 0.00000; energy -249274.180344
O1 -0.00257 -0.00183 0.00412
O2 0.00105 0.00345 0.00078
O3 -0.00018 -0.00051 0.00119
O4 -0.00282 0.00881 -0.00051
K1 -0.00108 -0.00063 -0.00133
K2 0.00103 -0.00054 -0.00039
K3 0.00090 -0.00114 0.00080
K4 0.00040 0.00132 0.00198
K5 -0.00113 -0.00066 -0.00038
K6 -0.00219 0.00001 -0.00201
K7 0.00014 0.00041 -0.00033
K8 -0.00059 0.00105 -0.00033
K9 0.00080 0.00000 -0.00076
K10 -0.00017 -0.00084 0.00149
K11 0.00189 0.00068 0.00044
K12 0.00164 -0.00304 -0.00088
K13 -0.00167 0.00163 0.00155
K14 -0.00039 -0.00165 -0.00034
K15 0.00025 -0.00089 -0.00014
K16 -0.00047 0.00120 0.00098
Ca1 0.00008 0.00093 0.00024
Br1 0.00002 0.00017 0.00025
Br2 -0.00476 -0.00263 0.00216
Br3 0.00054 -0.00041 -0.00092
Br4 0.00063 0.00198 0.00061
Br5 0.03966 -0.01632 -0.02312
Br6 0.00123 -0.00060 0.00009
Br7 0.00063 0.00002 0.00014
Br8 -0.00015 0.00048 0.00058
Br9 -0.00056 0.00069 -0.00034
Br10 -0.00113 0.00114 -0.00307
Br11 -0.00152 -0.00001 -0.00102
Br12 0.00080 -0.00065 0.00019
Br13 0.00179 0.00036 -0.00181
Br14 -0.00086 0.00052 0.00100
Br15 0.00076 0.00097 -0.00090
Br16 -0.00014 -0.00075 -0.00018
Br17 -0.00095 -0.00083 0.00036
Br18 0.00050 0.00069 0.00029
Br19 0.00053 -0.00037 0.00110
Br20 -0.00034 0.00068 0.00068
Br21 -0.00033 0.00158 -0.00002
Br22 -0.00011 -0.00108 0.00081
Br23 0.00051 0.00120 -0.00118
Br24 -0.00793 0.00546 0.00046
Br25 0.00112 0.00015 -0.00124
Br26 -0.00048 -0.00112 -0.00053
Br27 -0.00023 0.00032 -0.00021
Br28 0.00003 0.00107 -0.00046
Br29 0.00043 0.00012 0.00091
Br30 -0.00107 0.00205 0.00453
Br31 -0.00047 0.00127 0.00068
Br32 0.00014 -0.00154 -0.00049
Pb1 0.00016 -0.00241 0.00042
Pb2 -0.00078 -0.00029 -0.00064
Pb3 -0.00156 -0.00171 0.00220
Pb4 -0.00400 -0.00398 0.00365
Pb5 -0.01777 0.00689 0.01354
Pb6 0.00001 0.00082 0.00031
Pb7 0.00251 0.00105 -0.00010
Pb8 -0.00072 -0.00104 -0.00041
Pb9 -0.00058 -0.00078 -0.00129
Pb10 -0.00032 -0.00057 -0.00279
Pb11 -0.00016 -0.00035 -0.00041

Br5 moved by -0.00646 0.01354 0.00000; energy -249274.180339
O1 -0.00283 -0.00191 0.00432
O2 0.00068 0.00347 0.00112
O3 -0.00051 -0.00025 0.00104
O4 -0.00257 0.00878 -0.00084
K1 -0.00108 -0.00058 -0.00142
K2 0.00103 -0.00054 -0.00041
K3 0.00065 -0.00151 0.00083
K4 -0.00015 0.00043 0.00187
K5 -0.00052 0.00046 -0.00014
K6 -0.00166 0.00104 -0.00216
K7 0.00025 0.00024 -0.00054
K8 -0.00062 0.00098 -0.00036
K9 -0.00015 -0.00177 0.00013
K10 0.00063 -0.00167 0.00268
K11 0.00111 0.00102 0.00021
K12 0.00162 -0.00301 -0.00095
K13 -0.00175 0.00160 0.00135
K14 -0.00044 -0.00173 -0.00036
K15 0.00025 -0.00070 0.00036
K16 -0.00057 0.00102 0.00031
Ca1 -0.00028 0.00133 0.00069
Br1 0.00002 0.00016 0.00028
Br2 0.00057 -0.00136 -0.00250
Br3 0.00088 -0.00009 -0.00083
Br4 0.00040 0.00229 0.00039
Br5 0.03210 -0.02964 -0.02695
Br6 0.00003 -0.00028 0.00154
Br7 0.00084 0.00011 0.00040
Br8 -0.00018 0.00048 0.00051
Br9 -0.00044 0.00055 -0.00067
Br10 -0.00128 0.00090 -0.00313
Br11 -0.00120 0.00047 -0.00108
Br12 0.00077 -0.00062 0.00025
Br13 0.00023 0.00802 0.00278
Br14 -0.00083 0.00053 0.00103
Br15 -0.00064 0.00274 -0.00029
Br16 0.00005 -0.00064 -0.00023
Br17 0.00013 -0.00132 -0.00041
Br18 0.00048 0.00059 0.00032
Br19 0.00056 -0.00032 0.00124
Br20 -0.00029 0.00073 0.00067
Br21 -0.00003 0.00141 0.00004
Br22 -0.00022 -0.00078 0.00066
Br23 0.00072 0.00167 -0.00102
Br24 -0.00724 0.00377 0.00009
Br25 0.00072 -0.00051 -0.00123
Br26 -0.00060 -0.00118 -0.00048
Br27 -0.00020 0.00034 -0.00013
Br28 -0.00012 0.00117 -0.00059
Br29 0.00042 0.00010 0.00082
Br30 -0.00110 0.00210 0.00478
Br31 -0.00050 0.00134 0.00077
Br32 0.00066 -0.00170 -0.00031
Pb1 0.00135 -0.00344 0.00110
Pb2 -0.00099 -0.00061 -0.00055
Pb3 -0.00162 -0.00155 0.00213
Pb4 -0.00334 -0.00335 0.00359
Pb5 -0.01516 0.01231 0.01462
Pb6 0.00052 0.00125 0.00006
Pb7 0.00254 0.00106 -0.00027
Pb8 -0.00006 -0.00139 -0.00082
Pb9 -0.00038 -0.00087 -0.00123
Pb10 -0.00023 -0.00057 -0.00253
Pb11 -0.00040 -0.00061 -0.00060

Br5 moved by 0.00646 -0.01354 0.00000; energy -249274.180313
O1 0.00263 -0.00034 -0.00665
O2 0.00174 0.00226 0.00046
O3 0.00024 -0.00193 0.00158
O4 0.00439 -0.00449 0.00041
K1 -0.00036 -0.00096 -0.00087
K2 0.00096 -0.00046 -0.00020
K3 -0.00011 -0.00002 0.00005
K4 0.00042 0.00144 0.00196
K5 -0.00050 -0.00214 -0.00125
K6 0.00141 -0.00213 -0.00073
K7 0.00030 0.00115 0.00014
K8 -0.00048 0.00107 -0.00001
K9 0.00139 -0.00088 -0.00119
K10 0.00080 0.00129 -0.00089
K11 -0.00035 -0.00045 -0.00008
K12 0.00145 -0.00311 -0.00051
K13 -0.00131 0.00159 0.00200
K14 -0.00044 -0.00168 -0.00009
K15 0.00005 -0.00170 0.00075
K16 0.00178 0.00095 0.00057
Ca1 -0.00197 -0.00062 0.00109
Br1 -0.00017 0.00004 0.00043
Br2 -0.00240 0.00212 0.00058
Br3 0.00082 -0.00017 -0.00040
Br4 0.00064 0.00038 0.00026
Br5 -0.03292 0.03077 0.02792
Br6 0.00029 -0.00115 -0.00243
Br7 0.00073 0.00029 0.00013
Br8 -0.00024 0.00063 -0.00009
Br9 -0.00071 0.00126 -0.00090
Br10 0.00155 -0.00083 -0.00101
Br11 -0.00041 -0.00017 -0.00033
Br12 0.00089 -0.00116 -0.00064
Br13 -0.00138 -0.00661 -0.00328
Br14 -0.00080 0.00064 0.00032
Br15 0.00144 -0.00270 -0.00126
Br16 0.00003 -0.00103 -0.00028
Br17 0.00138 0.00041 0.00004
Br18 0.00019 0.00106 0.00022
Br19 0.00035 -0.00050 0.00053
Br20 0.00015 0.00071 0.00082
Br21 0.00077 0.00172 0.00000
Br22 -0.00047 -0.00107 0.00061
Br23 0.00041 0.00103 -0.00116
Br24 0.00671 -0.00114 0.00233
Br25 -0.00097 0.00126 0.00139
Br26 0.00042 -0.00148 -0.00226
Br27 -0.00067 0.00006 -0.00067
Br28 0.00098 -0.00108 -0.00078
Br29 0.00049 0.00012 0.00038
Br30 0.00061 -0.00092 -0.00454
Br31 0.00011 0.00097 -0.00008
Br32 0.00113 -0.00107 0.00006
Pb1 -0.00162 0.00270 -0.00288
Pb2 -0.00348 0.00114 0.00145
Pb3 -0.00143 -0.00157 -0.00001
Pb4 -0.00042 -0.00280 0.00170
Pb5 0.01734 -0.01525 -0.01730
Pb6 0.00069 0.00023 0.00429
Pb7 0.00129 0.00369 0.00260
Pb8 -0.00086 0.00137 0.00029
Pb9 -0.00078 0.00011 -0.00072
Pb10 -0.00008 -0.00079 -0.00187
Pb11 -0.00164 -0.00009 -0.00005

Br5 moved by -0.00284 -0.00416 0.01413; energy -249274.180363
O1 -0.00188 -0.00172 0.00301
O2 0.00097 0.00315 0.00123
O3 -0.00026 -0.00121 0.00170
O4 -0.00262 0.00883 -0.00102
K1 -0.00106 -0.00098 -0.00200
K2 0.00089 -0.00048 -0.00079
K3 0.00053 -0.00078 0.00092
K4 0.00028 0.00125 0.00210
K5 -0.00019 -0.00064 0.00135
K6 -0.00050 -0.00069 -0.00047
K7 0.00016 0.00027 -0.00036
K8 -0.00059 0.00099 -0.00072
K9 0.00142 0.00038 -0.00016
K10 0.00018 0.00078 0.00127
K11 0.00112 0.00019 0.00105
K12 0.00151 -0.00310 -0.00120
K13 -0.00185 0.00144 0.00111
K14 -0.00038 -0.00162 -0.00069
K15 0.00048 -0.00079 -0.00035
K16 -0.00026 0.00017 0.00174
Ca1 -0.00032 0.00089 0.00029
Br1 0.00015 0.00006 0.00092
Br2 -0.00558 -0.00268 0.00101
Br3 0.00074 -0.00020 -0.00123
Br4 0.00063 0.00096 0.00034
Br5 0.02488 -0.01368 -0.03842
Br6 -0.00096 0.00085 0.00262
Br7 0.00084 0.00034 0.00040
Br8 0.00001 0.00040 0.00098
Br9 -0.00083 0.00065 -0.00005
Br10 0.00062 -0.00051 -0.00343
Br11 -0.00125 0.00005 -0.00146
Br12 0.00072 -0.00060 0.00046
Br13 0.00086 0.00230 -0.00233
Br14 -0.00094 0.00037 0.00127
Br15 0.00062 0.00050 -0.00159
Br16 0.00023 -0.00101 0.00007
Br17 -0.00024 -0.00089 -0.00039
Br18 0.00034 0.00058 0.00102
Br19 0.00060 -0.00020 0.00158
Br20 -0.00003 0.00063 0.00091
Br21 -0.00003 0.00169 -0.00001
Br22 -0.00021 -0.00110 0.00093
Br23 0.00057 0.00138 -0.00111
Br24 -0.00008 0.00130 -0.00281
Br25 0.00130 -0.00023 0.00483
Br26 -0.00074 -0.00106 -0.00005
Br27 -0.00017 0.00039 0.00009
Br28 -0.00010 0.00109 -0.00079
Br29 0.00018 0.00017 0.00142
Br30 -0.00125 0.00235 0.00523
Br31 -0.00052 0.00130 0.00110
Br32 0.00099 -0.00140 -0.00030
Pb1 0.00008 -0.00160 0.00221
Pb2 -0.00122 -0.00012 -0.00061
Pb3 -0.00282 -0.00079 0.00124
Pb4 -0.00181 -0.00518 0.00374
Pb5 -0.01571 0.00739 0.02249
Pb6 0.00128 0.00092 -0.00050
Pb7 0.00263 0.00096 -0.00097
Pb8 -0.00061 -0.00076 -0.00064
Pb9 -0.00036 -0.00025 -0.00207
Pb10 -0.00010 -0.00017 -0.00370
Pb11 -0.00037 -0.00052 -0.00042

Br5 moved by 0.00284 0.00416 -0.01413; energy -249274.180346
O1 0.00163 -0.00053 -0.00525
O2 0.00146 0.00258 0.00035
O3 -0.00001 -0.00096 0.00091
O4 0.00445 -0.00454 0.00057
K1 -0.00039 -0.00056 -0.00029
K2 0.00110 -0.00052 0.00018
K3 0.00001 -0.00076 -0.00004
K4 0.00000 0.00062 0.00173
K5 -0.00081 -0.00101 -0.00273
K6 0.00021 -0.00036 -0.00248
K7 0.00038 0.00113 -0.00005
K8 -0.00050 0.00106 0.00035
K9 -0.00019 -0.00306 -0.00090
K10 0.00124 -0.00118 0.00056
K11 -0.00036 0.00038 -0.00092
K12 0.00155 -0.00302 -0.00026
K13 -0.00121 0.00175 0.00225
K14 -0.00051 -0.00179 0.00025
K15 -0.00019 -0.00161 0.00146
K16 0.00147 0.00182 -0.00087
Ca1 -0.00192 -0.00016 0.00149
Br1 -0.00029 0.00013 -0.00020
Br2 0.00362 0.00336 -0.00286
Br3 0.00096 -0.00006 0.00000
Br4 0.00039 0.00174 0.00031
Br5 -0.02541 0.01464 0.03930
Br6 0.00130 -0.00233 -0.00356
Br7 0.00073 0.00007 0.00013
Br8 -0.00044 0.00071 -0.00056
Br9 -0.00031 0.00116 -0.00154
Br10 -0.00039 0.00060 -0.00073
Br11 -0.00037 0.00025 0.00006
Br12 0.00094 -0.00118 -0.00084
Br13 -0.00203 -0.00109 0.00171
Br14 -0.00068 0.00080 0.00008
Br15 0.00016 -0.00037 0.00007
Br16 -0.00015 -0.00067 -0.00058
Br17 0.00177 -0.00003 0.00001
Br18 0.00032 0.00107 -0.00048
Br19 0.00030 -0.00062 0.00020
Br20 -0.00011 0.00081 0.00058
Br21 0.00077 0.00144 0.00005
Br22 -0.00047 -0.00076 0.00034
Br23 0.00056 0.00133 -0.00107
Br24 -0.00024 0.00126 0.00521
Br25 -0.00152 0.00097 -0.00450
Br26 0.00056 -0.00161 -0.00269
Br27 -0.00070 0.00000 -0.00089
Br28 0.00095 -0.00098 -0.00058
Br29 0.00074 0.00005 -0.00022
Br30 0.00075 -0.00116 -0.00499
Br31 0.00013 0.00101 -0.00040
Br32 0.00080 -0.00137 0.00006
Pb1 -0.00033 0.00085 -0.00401
Pb2 -0.00325 0.00064 0.00150
Pb3 -0.00025 -0.00232 0.00090
Pb4 -0.00204 -0.00094 0.00163
Pb5 0.01770 -0.00992 -0.02524
Pb6 -0.00009 0.00057 0.00484
Pb7 0.00120 0.00379 0.00330
Pb8 -0.00031 0.00074 0.00012
Pb9 -0.00081 -0.00050 0.00012
Pb10 -0.00021 -0.00119 -0.00070
Pb11 -0.00166 -0.00018 -0.00022

Br6 moved by 0.01500 -0.00001 0.00000; energy -249274.180324
O1 0.00615 -0.00075 -0.00119
O2 0.00150 0.00285 0.00058
O3 -0.00011 -0.00131 0.00144
O4 0.00334 -0.00372 -0.00174
K1 -0.00087 -0.00087 -0.00151
K2 0.00010 -0.00053 -0.00057
K3 0.00020 -0.00133 0.00081
K4 0.00008 0.00091 0.00200
K5 -0.00015 -0.00104 -0.00095
K6 0.00057 0.00029 -0.00105
K7 0.00280 -0.00353 -0.00091
K8 -0.00011 0.00091 -0.00069
K9 0.00059 -0.00182 -0.00034
K10 0.00109 -0.00022 0.00110
K11 -0.00055 0.00038 0.00019
K12 0.00186 -0.00291 -0.00097
K13 -0.00026 0.00177 0.00176
K14 -0.00059 -0.00255 -0.00057
K15 0.00015 -0.00120 0.00057
K16 0.00062 0.00075 0.00157
Ca1 -0.00375 -0.00097 0.00040
Br1 -0.00018 0.00048 0.00089
Br2 -0.00079 0.00019 -0.00149
Br3 0.00069 0.00013 -0.00085
Br4 0.00052 0.00012 0.00005
Br5 -0.00176 0.00006 -0.00081
Br6 -0.04192 -0.00270 -0.00595
Br7 0.00059 0.00016 0.00035
Br8 -0.00016 0.00010 0.00039
Br9 -0.00086 0.00259 -0.00054
Br10 0.00086 -0.00093 0.00111
Br11 0.00003 0.00020 -0.00076
Br12 0.00168 -0.00247 -0.00049
Br13 -0.00061 0.00027 -0.00034
Br14 -0.00045 0.00043 0.00096
Br15 -0.00157 -0.00022 -0.00045
Br16 0.00022 -0.00092 -0.00007
Br17 0.00289 0.00281 -0.00014
Br18 0.00022 -0.00415 0.00437
Br19 0.00004 0.00081 0.00275
Br20 0.00045 0.00108 0.00088
Br21 0.00048 0.00154 0.00009
Br22 -0.00054 -0.00082 0.00052
Br23 0.00171 0.00443 -0.00170
Br24 0.00000 0.00119 0.00069
Br25 -0.00042 0.00053 -0.00008
Br26 0.00457 0.00014 -0.00253
Br27 0.00039 0.00011 0.00008
Br28 0.00052 0.00001 -0.00084
Br29 -0.00001 0.00042 0.00075
Br30 -0.00007 0.00034 -0.00024
Br31 -0.00004 0.00011 -0.00203
Br32 0.00491 -0.00174 0.00002
Pb1 -0.00009 0.00189 -0.00201
Pb2 -0.00640 0.00199 0.00102
Pb3 -0.00119 -0.00178 -0.00024
Pb4 0.01288 0.00201 0.01469
Pb5 0.00123 -0.00118 -0.00106
Pb6 0.01016 0.00433 -0.00627
Pb7 0.00052 0.00321 0.00184
Pb8 -0.00075 0.00032 -0.00031
Pb9 -0.00057 -0.00079 -0.00034
Pb10 0.00109 0.00088 -0.00221
Pb11 -0.00094 -0.00032 0.00035

Br6 moved by -0.01500 0.00001 0.00000; energy -249274.180324
O1 -0.00628 -0.00150 -0.00104
O2 0.00093 0.00287 0.00101
O3 -0.00016 -0.00087 0.00118
O4 -0.00157 0.00809 0.00128
K1 -0.00058 -0.00067 -0.00079
K2 0.00188 -0.00047 -0.00004
K3 0.00034 -0.00022 0.00008
K4 0.00019 0.00096 0.00183
K5 -0.00089 -0.00063 -0.00044
K6 -0.00083 -0.00131 -0.00173
K7 -0.00229 0.00489 0.00050
K8 -0.00099 0.00114 0.00031
K9 0.00065 -0.00085 -0.00071
K10 0.00033 -0.00013 0.00069
K11 0.00131 0.00019 -0.00007
K12 0.00121 -0.00321 -0.00049
K13 -0.00305 0.00136 0.00145
K14 -0.00030 -0.00087 0.00012
K15 0.00015 -0.00120 0.00053
K16 0.00052 0.00122 -0.00059
Ca1 0.00153 0.00167 0.00139
Br1 0.00003 -0.00028 -0.00016
Br2 -0.00107 0.00055 -0.00040
Br3 0.00101 -0.00039 -0.00038
Br4 0.00051 0.00257 0.00059
Br5 0.00040 0.00138 0.00241
Br6 0.04117 0.00090 0.00509
Br7 0.00098 0.00025 0.00018
Br8 -0.00027 0.00101 0.00004
Br9 -0.00029 -0.00078 -0.00104
Br10 -0.00063 0.00100 -0.00524
Br11 -0.00165 0.00009 -0.00064
Br12 -0.00002 0.00068 0.00009
Br13 -0.00056 0.00098 -0.00026
Br14 -0.00118 0.00074 0.00040
Br15 0.00234 0.00038 -0.00114
Br16 -0.00014 -0.00075 -0.00044
Br17 -0.00137 -0.00371 -0.00025
Br18 0.00049 0.00579 -0.00382
Br19 0.00088 -0.00162 -0.00095
Br20 -0.00059 0.00038 0.00060
Br21 0.00026 0.00158 -0.00005
Br22 -0.00015 -0.00104 0.00075
Br23 -0.00059 -0.00175 -0.00048
Br24 -0.00037 0.00141 0.00172
Br25 0.00017 0.00022 0.00027
Br26 -0.00474 -0.00280 -0.00020
Br27 -0.00127 0.00029 -0.00089
Br28 0.00033 0.00009 -0.00054
Br29 0.00093 -0.00020 0.00045
Br30 -0.00043 0.00084 0.00048
Br31 -0.00035 0.00219 0.00271
Br32 -0.00317 -0.00103 -0.00027
Pb1 -0.00015 -0.00264 0.00025
Pb2 0.00197 -0.00144 -0.00013
Pb3 -0.00187 -0.00133 0.00236
Pb4 -0.01602 -0.00800 -0.00858
Pb5 0.00159 -0.00206 -0.00252
Pb6 -0.00839 -0.00261 0.01001
Pb7 0.00331 0.00155 0.00049
Pb8 -0.00017 -0.00034 -0.00022
Pb9 -0.00060 0.00003 -0.00161
Pb10 -0.00140 -0.00223 -0.00219
Pb11 -0.00110 -0.00038 -0.00099

Br6 moved by -0.00646 0.01354 0.00000; energy -249274.180382
O1 -0.00237 -0.00217 -0.00048
O2 0.00118 0.00278 0.00082
O3 -0.00012 -0.00102 0.00118
O4 0.00012 0.00252 -0.00068
K1 -0.00087 -0.00078 -0.00121
K2 0.00156 -0.00062 -0.00014
K3 0.00029 -0.00116 0.00053
K4 0.00013 0.00096 0.00196
K5 -0.00077 -0.00085 -0.00067
K6 -0.00207 0.00284 -0.00085
K7 -0.00304 0.01161 0.00120
K8 -0.00073 0.00133 0.00020
K9 0.00036 -0.00154 -0.00060
K10 0.00056 0.00008 0.00111
K11 0.00073 0.00033 0.00001
K12 0.00163 -0.00317 -0.00087
K13 -0.00201 0.00222 0.00182
K14 -0.00071 -0.00192 -0.00025
K15 0.00015 -0.00121 0.00062
K16 0.00085 0.00209 -0.00030
Ca1 -0.00066 0.00070 0.00077
Br1 -0.00007 0.00019 0.00028
Br2 -0.00101 0.00027 -0.00084
Br3 0.00090 -0.00013 -0.00076
Br4 0.00037 0.00218 0.00059
Br5 -0.00031 0.00140 0.00314
Br6 0.01651 -0.02874 0.00664
Br7 0.00085 0.00018 0.00025
Br8 -0.00039 0.00105 -0.00006
Br9 0.00056 0.00111 -0.00150
Br10 -0.00011 0.00021 -0.00297
Br11 -0.00120 0.00005 -0.00075
Br12 -0.00039 -0.00116 0.00066
Br13 -0.00056 0.00097 -0.00032
Br14 -0.00064 0.00102 0.00060
Br15 -0.00036 0.00261 -0.00514
Br16 -0.00008 -0.00082 -0.00039
Br17 -0.00012 -0.00168 -0.00021
Br18 -0.00170 0.00687 -0.00625
Br19 0.00119 0.00003 0.00221
Br20 -0.00020 0.00137 0.00080
Br21 0.00031 0.00159 0.00000
Br22 -0.00026 -0.00100 0.00060
Br23 0.00135 0.00171 -0.00120
Br24 -0.00047 0.00143 0.00156
Br25 0.00003 0.00027 0.00028
Br26 -0.00080 -0.00153 -0.00117
Br27 -0.00071 0.00005 -0.00059
Br28 0.00032 0.00023 -0.00092
Br29 0.00072 0.00013 0.00043
Br30 -0.00030 0.00072 0.00029
Br31 -0.00023 0.00117 0.00055
Br32 -0.00083 -0.00145 -0.00017
Pb1 0.00090 -0.00133 -0.00061
Pb2 -0.00033 -0.00004 0.00047
Pb3 -0.00162 -0.00148 0.00145
Pb4 -0.00584 -0.00116 0.00121
Pb5 0.00186 -0.00204 -0.00246
Pb6 -0.00097 0.00371 0.00255
Pb7 0.00235 0.00232 0.00087
Pb8 -0.00028 -0.00007 -0.00010
Pb9 -0.00071 -0.00025 -0.00097
Pb10 -0.00094 -0.00260 -0.00201
Pb11 -0.00106 -0.00038 -0.00024

Br6 moved by 0.00646 -0.01354 0.00000; energy -249274.180403
O1 0.00210 -0.00008 -0.00174
O2 0.00124 0.00294 0.00077
O3 -0.00015 -0.00115 0.00144
O4 0.00166 0.00190 0.00026
K1 -0.00058 -0.00076 -0.00109
K2 0.00044 -0.00037 -0.00047
K3 0.00025 -0.00038 0.00035
K4 0.00014 0.00091 0.00187
K5 -0.00026 -0.00082 -0.00073
K6 0.00166 -0.00362 -0.00186
K7 0.00376 -0.01097 -0.00172
K8 -0.00037 0.00073 -0.00057
K9 0.00087 -0.00113 -0.00045
K10 0.00086 -0.00043 0.00067
K11 0.00004 0.00024 0.00012
K12 0.00144 -0.00295 -0.00059
K13 -0.00104 0.00097 0.00155
K14 -0.00018 -0.00149 -0.00020
K15 0.00014 -0.00119 0.00049
K16 0.00039 -0.00007 0.00117
Ca1 -0.00157 0.00003 0.00101
Br1 -0.00008 0.00001 0.00043
Br2 -0.00085 0.00047 -0.00106
Br3 0.00081 -0.00014 -0.00047
Br4 0.00066 0.00052 0.00006
Br5 -0.00105 0.00005 -0.00149
Br6 -0.01601 0.02761 -0.00745
Br7 0.00072 0.00023 0.00027
Br8 -0.00004 0.00006 0.00048
Br9 -0.00169 0.00071 -0.00009
Br10 0.00034 -0.00012 -0.00120
Br11 -0.00042 0.00025 -0.00066
Br12 0.00207 -0.00062 -0.00106
Br13 -0.00061 0.00029 -0.00028
Br14 -0.00097 0.00015 0.00076
Br15 0.00115 -0.00254 0.00369
Br16 0.00015 -0.00085 -0.00012
Br17 0.00163 0.00075 -0.00017
Br18 0.00231 -0.00509 0.00662
Br19 -0.00029 -0.00084 -0.00044
Br20 0.00005 0.00006 0.00069
Br21 0.00043 0.00154 0.00004
Br22 -0.00043 -0.00085 0.00068
Br23 -0.00022 0.00100 -0.00098
Br24 0.00010 0.00117 0.00086
Br25 -0.00028 0.00048 -0.00009
Br26 0.00059 -0.00115 -0.00155
Br27 -0.00016 0.00034 -0.00021
Br28 0.00053 -0.00013 -0.00045
Br29 0.00020 0.00009 0.00077
Br30 -0.00020 0.00046 -0.00005
Br31 -0.00017 0.00114 0.00016
Br32 0.00260 -0.00132 -0.00008
Pb1 -0.00116 0.00056 -0.00116
Pb2 -0.00412 0.00055 0.00042
Pb3 -0.00145 -0.00163 0.00069
Pb4 0.00189 -0.00495 0.00416
Pb5 0.00097 -0.00120 -0.00114
Pb6 0.00212 -0.00225 0.00184
Pb7 0.00148 0.00242 0.00146
Pb8 -0.00064 0.00005 -0.00043
Pb9 -0.00046 -0.00050 -0.00099
Pb10 0.00061 0.00123 -0.00239
Pb11 -0.00098 -0.00032 -0.00042

Br6 moved by -0.00284 -0.00416 0.01413; energy -249274.180330
O1 -0.00314 -0.00007 -0.00881
O2 0.00067 0.00256 0.00206
O3 -0.00075 -0.00149 0.00238
O4 0.00293 -0.00073 -0.00299
K1 -0.00078 -0.00086 -0.00156
K2 0.00118 -0.00016 -0.00051
K3 0.00032 -0.00036 0.00062
K4 0.00008 0.00101 0.00147
K5 -0.00073 -0.00108 -0.00127
K6 -0.00009 -0.00137 -0.00036
K7 0.00001 -0.00035 0.00077
K8 -0.00075 0.00104 -0.00081
K9 0.00073 -0.00126 -0.00015
K10 0.00075 -0.00012 -0.00005
K11 0.00028 0.00021 -0.00018
K12 0.00147 -0.00327 -0.00117
K13 0.00007 0.00192 0.00391
K14 -0.00037 -0.00135 0.00022
K15 0.00018 -0.00119 -0.00001
K16 -0.00063 0.00016 0.00273
Ca1 -0.00015 0.00088 0.00380
Br1 -0.00022 0.00005 0.00127
Br2 -0.00110 0.00042 -0.00029
Br3 0.00114 -0.00025 0.00037
Br4 0.00080 0.00101 -0.00077
Br5 -0.00092 0.00259 0.00419
Br6 0.00301 0.01328 -0.03836
Br7 0.00073 0.00025 0.00080
Br8 -0.00022 0.00037 0.00055
Br9 -0.00081 -0.00059 -0.00197
Br10 0.00054 -0.00023 0.00002
Br11 -0.00072 0.00010 -0.00079
Br12 -0.00033 0.00093 -0.00106
Br13 -0.00052 0.00089 0.00002
Br14 -0.00106 0.00033 0.00050
Br15 0.00306 -0.00504 0.00475
Br16 0.00024 -0.00095 0.00019
Br17 0.00212 0.00175 -0.00064
Br18 0.00306 -0.00494 0.00463
Br19 0.00120 0.00112 0.00214
Br20 -0.00021 0.00036 -0.00004
Br21 0.00036 0.00180 0.00041
Br22 -0.00013 -0.00089 0.00121
Br23 -0.00021 -0.00015 -0.00169
Br24 -0.00018 0.00138 0.00133
Br25 0.00010 0.00025 0.00075
Br26 -0.00648 -0.00341 0.00013
Br27 -0.00067 0.00038 0.00001
Br28 0.00037 -0.00012 0.00029
Br29 0.00054 -0.00031 0.00081
Br30 -0.00050 0.00102 0.00132
Br31 -0.00042 0.00224 0.00322
Br32 -0.00040 -0.00119 -0.00087
Pb1 -0.00171 0.00049 -0.00084
Pb2 -0.00173 -0.00066 0.00371
Pb3 -0.00145 -0.00130 -0.00067
Pb4 0.00041 -0.00033 0.01286
Pb5 0.00226 -0.00227 -0.00350
Pb6 -0.00291 -0.00382 0.01471
Pb7 0.00279 0.00148 -0.00050
Pb8 -0.00035 -0.00006 -0.00157
Pb9 -0.00021 0.00005 -0.00282
Pb10 0.00020 0.00034 -0.00164
Pb11 -0.00079 -0.00051 -0.00226

Br6 moved by 0.00284 0.00416 -0.01413; energy -249274.180335
O1 0.00286 -0.00223 0.00666
O2 0.00176 0.00316 -0.00048
O3 0.00048 -0.00068 0.00023
O4 -0.00118 0.00514 0.00254
K1 -0.00066 -0.00068 -0.00073
K2 0.00080 -0.00084 -0.00011
K3 0.00022 -0.00118 0.00027
K4 0.00020 0.00086 0.00236
K5 -0.00030 -0.00060 -0.00012
K6 -0.00012 0.00027 -0.00244
K7 0.00054 0.00177 -0.00118
K8 -0.00034 0.00101 0.00044
K9 0.00050 -0.00141 -0.00090
K10 0.00066 -0.00024 0.00184
K11 0.00049 0.00036 0.00032
K12 0.00160 -0.00285 -0.00029
K13 -0.00317 0.00126 -0.00056
K14 -0.00051 -0.00207 -0.00068
K15 0.00012 -0.00121 0.00112
K16 0.00167 0.00176 -0.00163
Ca1 -0.00209 -0.00016 -0.00205
Br1 0.00008 0.00015 -0.00056
Br2 -0.00076 0.00032 -0.00160
Br3 0.00056 -0.00001 -0.00161
Br4 0.00023 0.00168 0.00142
Br5 -0.00044 -0.00110 -0.00250
Br6 -0.00336 -0.01497 0.03774
Br7 0.00084 0.00016 -0.00027
Br8 -0.00021 0.00074 -0.00013
Br9 -0.00035 0.00242 0.00041
Br10 -0.00031 0.00031 -0.00419
Br11 -0.00091 0.00019 -0.00062
Br12 0.00199 -0.00274 0.00069
Br13 -0.00065 0.00037 -0.00062
Br14 -0.00056 0.00085 0.00086
Br15 -0.00221 0.00500 -0.00614
Br16 -0.00016 -0.00073 -0.00070
Br17 -0.00060 -0.00267 0.00026
Br18 -0.00249 0.00674 -0.00419
Br19 -0.00030 -0.00196 -0.00037
Br20 0.00007 0.00109 0.00154
Br21 0.00038 0.00133 -0.00037
Br22 -0.00056 -0.00096 0.00006
Br23 0.00133 0.00286 -0.00050
Br24 -0.00018 0.00122 0.00108
Br25 -0.00035 0.00050 -0.00056
Br26 0.00641 0.00078 -0.00289
Br27 -0.00019 0.00002 -0.00081
Br28 0.00048 0.00022 -0.00166
Br29 0.00036 0.00053 0.00039
Br30 0.00000 0.00016 -0.00109
Br31 0.00002 0.00006 -0.00254
Br32 0.00220 -0.00158 0.00062
Pb1 0.00145 -0.00126 -0.00090
Pb2 -0.00273 0.00119 -0.00284
Pb3 -0.00162 -0.00181 0.00281
Pb4 -0.00411 -0.00574 -0.00739
Pb5 0.00057 -0.00096 -0.00008
Pb6 0.00479 0.00554 -0.01099
Pb7 0.00102 0.00329 0.00283
Pb8 -0.00057 0.00004 0.00105
Pb9 -0.00096 -0.00080 0.00088
Pb10 -0.00052 -0.00169 -0.00277
Pb11 -0.00125 -0.00019 0.00162

Br7 moved by 0.01500 -0.00001 0.00000; energy -249274.180384
O1 0.00007 -0.00115 -0.00114
O2 0.00263 0.00324 0.00196
O3 0.00041 -0.00101 0.00142
O4 0.00096 0.00255 -0.00062
K1 0.00035 -0.00049 -0.00156
K2 0.00094 -0.00020 -0.00014
K3 0.00027 -0.00063 0.00104
K4 0.00114 0.00197 0.00077
K5 0.00086 -0.00135 -0.00201
K6 -0.00016 -0.00054 -0.00130
K7 0.00037 0.00068 0.00007
K8 0.00079 0.00253 0.00091
K9 0.00095 -0.00126 -0.00049
K10 0.00073 -0.00122 0.00078
K11 0.00036 0.00056 0.00043
K12 0.00607 -0.00624 0.00263
K13 -0.00155 0.00160 0.00218
K14 -0.00049 -0.00192 0.00004
K15 -0.00008 -0.00120 0.00031
K16 0.00065 0.00088 0.00056
Ca1 -0.00119 0.00030 0.00109
Br1 -0.00025 0.00071 0.00052
Br2 -0.00066 0.00057 -0.00096
Br3 0.00031 0.00063 -0.00377
Br4 0.00059 0.00117 0.00013
Br5 -0.00053 0.00086 0.00094
Br6 -0.00003 -0.00074 -0.00054
Br7 -0.03457 -0.00383 0.00268
Br8 -0.00007 0.00034 0.00039
Br9 -0.00060 0.00101 -0.00084
Br10 0.00005 0.00017 -0.00189
Br11 -0.00059 0.00018 -0.00056
Br12 0.00084 -0.00099 -0.00016
Br13 0.00125 0.00051 0.00188
Br14 -0.00039 0.00071 0.00035
Br15 0.00056 0.00031 -0.00106
Br16 0.00059 -0.00131 -0.00005
Br17 0.00067 -0.00058 -0.00031
Br18 0.00024 0.00068 0.00003
Br19 -0.00006 -0.00015 -0.00001
Br20 -0.00004 0.00074 0.00058
Br21 0.00181 -0.00156 -0.00109
Br22 -0.00045 0.00161 0.00125
Br23 0.00053 0.00143 -0.00140
Br24 0.00032 0.00099 0.00136
Br25 0.00077 0.00265 0.00098
Br26 0.00030 -0.00128 -0.00134
Br27 0.00217 -0.00036 -0.00165
Br28 0.00996 0.00359 -0.00575
Br29 0.00046 0.00023 0.00067
Br30 0.00089 0.00036 0.00045
Br31 0.00282 0.00235 0.00335
Br32 0.00094 -0.00140 -0.00025
Pb1 -0.00104 -0.00061 -0.00023
Pb2 -0.00249 0.00035 0.00072
Pb3 -0.00061 -0.00182 0.00052
Pb4 -0.00185 -0.00326 0.00278
Pb5 -0.00084 -0.00165 -0.00262
Pb6 0.00062 0.00062 0.00166
Pb7 -0.00081 0.00292 0.00034
Pb8 -0.00457 -0.00017 -0.00246
Pb9 -0.00133 -0.00182 -0.00151
Pb10 -0.00030 -0.00076 -0.00219
Pb11 0.01126 -0.00048 0.00215

Br7 moved by -0.01500 0.00001 0.00000; energy -249274.180367
O1 -0.00033 -0.00111 -0.00108
O2 -0.00021 0.00250 -0.00034
O3 -0.00068 -0.00113 0.00121
O4 0.00082 0.00185 0.00016
K1 -0.00193 -0.00116 -0.00063
K2 0.00104 -0.00080 -0.00047
K3 0.00028 -0.00091 -0.00015
K4 -0.00088 -0.00008 0.00304
K5 -0.00190 -0.00032 0.00061
K6 -0.00005 -0.00057 -0.00149
K7 0.00018 0.00071 -0.00047
K8 -0.00190 -0.00048 -0.00128
K9 0.00028 -0.00142 -0.00056
K10 0.00069 0.00085 0.00100
K11 0.00041 0.00002 -0.00029
K12 -0.00292 -0.00002 -0.00394
K13 -0.00151 0.00159 0.00118
K14 -0.00040 -0.00150 -0.00048
K15 0.00038 -0.00120 0.00080
K16 0.00057 0.00113 0.00033
Ca1 -0.00105 0.00042 0.00069
Br1 0.00010 -0.00050 0.00019
Br2 -0.00121 0.00017 -0.00093
Br3 0.00136 -0.00090 0.00253
Br4 0.00044 0.00152 0.00051
Br5 -0.00083 0.00059 0.00069
Br6 0.00036 -0.00070 -0.00033
Br7 0.03487 0.00420 -0.00201
Br8 -0.00036 0.00077 0.00004
Br9 -0.00055 0.00080 -0.00074
Br10 0.00018 -0.00009 -0.00226
Br11 -0.00102 0.00012 -0.00084
Br12 0.00082 -0.00079 -0.00022
Br13 -0.00243 0.00075 -0.00251
Br14 -0.00123 0.00046 0.00100
Br15 0.00023 -0.00019 -0.00048
Br16 -0.00050 -0.00036 -0.00046
Br17 0.00085 -0.00033 -0.00008
Br18 0.00043 0.00097 0.00050
Br19 0.00097 -0.00066 0.00176
Br20 -0.00010 0.00070 0.00091
Br21 -0.00105 0.00465 0.00111
Br22 -0.00026 -0.00345 0.00003
Br23 0.00060 0.00128 -0.00079
Br24 -0.00069 0.00160 0.00105
Br25 -0.00101 -0.00191 -0.00079
Br26 -0.00049 -0.00139 -0.00139
Br27 -0.00306 0.00076 0.00088
Br28 -0.00896 -0.00344 0.00428
Br29 0.00045 -0.00002 0.00054
Br30 -0.00139 0.00082 -0.00021
Br31 -0.00318 -0.00002 -0.00260
Br32 0.00084 -0.00137 0.00000
Pb1 0.00077 -0.00017 -0.00151
Pb2 -0.00197 0.00018 0.00018
Pb3 -0.00247 -0.00132 0.00160
Pb4 -0.00208 -0.00285 0.00263
Pb5 0.00366 -0.00157 -0.00096
Pb6 0.00058 0.00087 0.00268
Pb7 0.00465 0.00183 0.00197
Pb8 0.00365 0.00012 0.00190
Pb9 0.00018 0.00105 -0.00045
Pb10 -0.00001 -0.00059 -0.00221
Pb11 -0.01210 0.00001 -0.00310

Br7 moved by -0.00646 0.01354 0.00000; energy -249274.180473
O1 -0.00017 -0.00113 -0.00096
O2 0.00058 0.00270 0.00054
O3 0.00019 0.00041 0.00104
O4 0.00080 0.00223 -0.00015
K1 -0.00056 0.00082 -0.00171
K2 0.00120 -0.00091 -0.00042
K3 0.00022 -0.00072 0.00037
K4 -0.00007 0.00110 0.00278
K5 -0.00114 0.00154 0.00147
K6 -0.00008 -0.00055 -0.00152
K7 0.00030 0.00068 -0.00016
K8 -0.00081 0.00457 0.00204
K9 0.00052 -0.00126 -0.00045
K10 0.00046 -0.00025 0.00104
K11 0.00048 -0.00004 -0.00033
K12 -0.00218 0.00096 -0.00423
K13 -0.00162 0.00176 0.00146
K14 -0.00055 -0.00175 -0.00014
K15 0.00032 -0.00181 0.00073
K16 0.00056 0.00096 0.00045
Ca1 -0.00110 0.00032 0.00069
Br1 0.00016 0.00084 0.00024
Br2 -0.00101 0.00071 -0.00091
Br3 0.00198 -0.00087 -0.00092
Br4 0.00047 0.00141 0.00038
Br5 -0.00058 0.00066 0.00092
Br6 0.00021 -0.00076 -0.00037
Br7 0.01197 -0.01807 -0.00203
Br8 -0.00072 0.00103 -0.00017
Br9 -0.00056 0.00092 -0.00075
Br10 0.00010 0.00035 -0.00182
Br11 -0.00102 0.00023 -0.00103
Br12 0.00077 -0.00096 -0.00018
Br13 -0.00157 0.00005 -0.00144
Br14 -0.00077 0.00053 0.00070
Br15 0.00036 0.00005 -0.00071
Br16 -0.00145 0.00052 -0.00048
Br17 0.00072 -0.00048 0.00004
Br18 0.00033 0.00115 0.00073
Br19 0.00076 -0.00073 0.00050
Br20 -0.00009 0.00076 0.00077
Br21 -0.00341 0.00318 0.00171
Br22 0.00331 0.00032 0.00034
Br23 0.00061 0.00135 -0.00112
Br24 -0.00031 0.00131 0.00132
Br25 0.00086 0.00167 0.00045
Br26 -0.00023 -0.00129 -0.00123
Br27 -0.00200 0.00016 0.00047
Br28 -0.00236 -0.00090 0.00056
Br29 0.00051 0.00033 0.00073
Br30 -0.00048 0.00032 -0.00017
Br31 -0.00020 0.00032 -0.00001
Br32 0.00086 -0.00136 -0.00006
Pb1 0.00033 -0.00056 -0.00101
Pb2 -0.00210 0.00024 0.00045
Pb3 -0.00110 -0.00450 0.00118
Pb4 -0.00197 -0.00314 0.00249
Pb5 0.00188 -0.00103 -0.00203
Pb6 0.00056 0.00088 0.00203
Pb7 0.00279 0.00274 0.00153
Pb8 0.00192 -0.00030 0.00042
Pb9 -0.00151 -0.00057 -0.00119
Pb10 0.00004 -0.00098 -0.00205
Pb11 -0.00544 0.00482 -0.00080

Br7 moved by 0.00646 -0.01354 0.00000; energy -249274.180478
O1 -0.00009 -0.00114 -0.00125
O2 0.00184 0.00301 0.00104
O3 -0.00047 -0.00260 0.00158
O4 0.00098 0.00215 -0.00030
K1 -0.00088 -0.00235 -0.00059
K2 0.00078 -0.00010 -0.00019
K3 0.00032 -0.00082 0.00051
K4 0.00032 0.00088 0.00098
K5 0.00009 -0.00325 -0.00296
K6 -0.00013 -0.00056 -0.00128
K7 0.00025 0.00071 -0.00025
K8 -0.00027 -0.00235 -0.00224
K9 0.00071 -0.00141 -0.00061
K10 0.00095 -0.00010 0.00075
K11 0.00028 0.00061 0.00047
K12 0.00546 -0.00726 0.00302
K13 -0.00144 0.00144 0.00189
K14 -0.00033 -0.00166 -0.00031
K15 -0.00003 -0.00059 0.00038
K16 0.00067 0.00104 0.00045
Ca1 -0.00114 0.00041 0.00109
Br1 -0.00031 -0.00064 0.00048
Br2 -0.00085 0.00003 -0.00098
Br3 -0.00029 0.00059 -0.00028
Br4 0.00056 0.00128 0.00027
Br5 -0.00078 0.00079 0.00071
Br6 0.00012 -0.00068 -0.00050
Br7 -0.01067 0.01839 0.00236
Br8 0.00030 0.00008 0.00060
Br9 -0.00058 0.00089 -0.00083
Br10 0.00013 -0.00027 -0.00234
Br11 -0.00060 0.00007 -0.00038
Br12 0.00089 -0.00081 -0.00020
Br13 0.00040 0.00121 0.00084
Br14 -0.00085 0.00065 0.00066
Br15 0.00043 0.00006 -0.00082
Br16 0.00152 -0.00218 -0.00003
Br17 0.00080 -0.00043 -0.00042
Br18 0.00034 0.00050 -0.00019
Br19 0.00014 -0.00008 0.00127
Br20 -0.00005 0.00068 0.00072
Br21 0.00425 -0.00010 -0.00172
Br22 -0.00396 -0.00216 0.00093
Br23 0.00052 0.00135 -0.00106
Br24 -0.00006 0.00129 0.00109
Br25 -0.00113 -0.00092 -0.00027
Br26 0.00005 -0.00138 -0.00150
Br27 0.00111 0.00023 -0.00126
Br28 0.00316 0.00098 -0.00190
Br29 0.00040 -0.00012 0.00048
Br30 -0.00002 0.00086 0.00041
Br31 -0.00022 0.00198 0.00068
Br32 0.00092 -0.00141 -0.00019
Pb1 -0.00058 -0.00019 -0.00075
Pb2 -0.00235 0.00029 0.00044
Pb3 -0.00194 0.00140 0.00096
Pb4 -0.00196 -0.00297 0.00292
Pb5 0.00095 -0.00221 -0.00156
Pb6 0.00063 0.00060 0.00231
Pb7 0.00105 0.00201 0.00080
Pb8 -0.00281 0.00029 -0.00093
Pb9 0.00035 -0.00017 -0.00077
Pb10 -0.00036 -0.00038 -0.00235
Pb11 0.00346 -0.00547 0.00010

Br7 moved by -0.00284 -0.00416 0.01413; energy -249274.180411
O1 0.00005 -0.00122 -0.00018
O2 0.00123 0.00313 -0.00111
O3 -0.00014 -0.00157 0.00071
O4 0.00058 0.00158 0.00089
K1 -0.00196 -0.00211 0.00121
K2 0.00102 -0.00063 -0.00039
K3 0.00053 -0.00091 -0.00041
K4 -0.00046 0.00074 0.00318
K5 -0.00107 0.00048 0.00351
K6 -0.00007 -0.00062 -0.00183
K7 0.00010 0.00080 -0.00093
K8 -0.00080 0.00208 0.00238
K9 0.00040 -0.00138 -0.00128
K10 0.00092 0.00045 0.00105
K11 0.00038 0.00018 -0.00014
K12 0.00323 -0.00532 0.00309
K13 -0.00125 0.00142 0.00095
K14 -0.00026 -0.00131 -0.00068
K15 0.00020 -0.00102 0.00113
K16 0.00063 0.00119 0.00003
Ca1 -0.00109 0.00036 0.00012
Br1 -0.00007 -0.00104 -0.00022
Br2 -0.00104 0.00029 -0.00099
Br3 -0.00282 -0.00183 0.00519
Br4 0.00048 0.00149 0.00097
Br5 -0.00064 0.00090 0.00096
Br6 0.00030 -0.00067 0.00014
Br7 0.01053 0.00593 -0.02792
Br8 0.00036 0.00021 0.00047
Br9 -0.00045 0.00091 -0.00042
Br10 0.00017 -0.00001 -0.00246
Br11 -0.00069 -0.00004 -0.00028
Br12 0.00112 -0.00073 0.00025
Br13 0.00086 0.00091 0.00074
Br14 -0.00121 0.00044 0.00109
Br15 0.00025 -0.00024 -0.00037
Br16 0.00009 -0.00097 -0.00086
Br17 0.00072 -0.00009 0.00042
Br18 0.00036 0.00099 0.00071
Br19 0.00047 -0.00104 0.00327
Br20 -0.00010 0.00065 0.00118
Br21 -0.00010 0.00340 -0.00052
Br22 -0.00168 -0.00293 -0.00049
Br23 0.00049 0.00118 -0.00031
Br24 -0.00037 0.00151 0.00128
Br25 -0.00060 -0.00033 -0.00100
Br26 -0.00024 -0.00126 -0.00112
Br27 -0.00227 0.00086 0.00018
Br28 -0.00418 -0.00174 0.00153
Br29 0.00052 0.00005 0.00053
Br30 -0.00083 0.00055 -0.00086
Br31 0.00274 0.00216 0.00086
Br32 0.00090 -0.00134 0.00022
Pb1 -0.00008 0.00038 -0.00213
Pb2 -0.00219 0.00024 -0.00069
Pb3 -0.00207 -0.00083 0.00255
Pb4 -0.00200 -0.00303 0.00188
Pb5 0.00167 -0.00264 -0.00091
Pb6 0.00036 0.00052 0.00108
Pb7 0.00233 0.00221 0.00243
Pb8 0.00059 0.00047 0.00208
Pb9 -0.00014 0.00010 0.00054
Pb10 -0.00031 -0.00055 -0.00284
Pb11 -0.00344 -0.00137 0.00252

Br7 moved by 0.00284 0.00416 -0.01413; energy -249274.180409
O1 -0.00030 -0.00105 -0.00204
O2 0.00120 0.00260 0.00268
O3 -0.00013 -0.00060 0.00190
O4 0.00120 0.00281 -0.00133
K1 0.00034 0.00043 -0.00337
K2 0.00096 -0.00038 -0.00022
K3 0.00001 -0.00062 0.00130
K4 0.00071 0.00124 0.00057
K5 0.00003 -0.00229 -0.00508
K6 -0.00014 -0.00048 -0.00097
K7 0.00045 0.00060 0.00052
K8 -0.00029 0.00004 -0.00270
K9 0.00084 -0.00129 0.00023
K10 0.00050 -0.00080 0.00073
K11 0.00038 0.00039 0.00027
K12 -0.00001 -0.00093 -0.00442
K13 -0.00181 0.00176 0.00240
K14 -0.00062 -0.00210 0.00023
K15 0.00010 -0.00137 -0.00002
K16 0.00060 0.00082 0.00087
Ca1 -0.00115 0.00037 0.00166
Br1 -0.00007 0.00123 0.00093
Br2 -0.00083 0.00045 -0.00090
Br3 0.00463 0.00162 -0.00662
Br4 0.00055 0.00120 -0.00032
Br5 -0.00072 0.00055 0.00067
Br6 0.00004 -0.00077 -0.00101
Br7 -0.00926 -0.00540 0.02859
Br8 -0.00078 0.00090 -0.00005
Br9 -0.00070 0.00090 -0.00116
Br10 0.00006 0.00009 -0.00169
Br11 -0.00093 0.00034 -0.00113
Br12 0.00054 -0.00104 -0.00063
Br13 -0.00205 0.00035 -0.00135
Br14 -0.00041 0.00073 0.00027
Br15 0.00054 0.00035 -0.00116
Br16 -0.00001 -0.00071 0.00035
Br17 0.00080 -0.00083 -0.00081
Br18 0.00030 0.00066 -0.00017
Br19 0.00043 0.00021 -0.00146
Br20 -0.00004 0.00079 0.00031
Br21 0.00083 -0.00027 0.00057
Br22 0.00099 0.00107 0.00176
Br23 0.00064 0.00153 -0.00187
Br24 0.00000 0.00108 0.00114
Br25 0.00036 0.00109 0.00119
Br26 0.00006 -0.00141 -0.00161
Br27 0.00137 -0.00045 -0.00097
Br28 0.00501 0.00183 -0.00289
Br29 0.00039 0.00016 0.00067
Br30 0.00033 0.00063 0.00109
Br31 -0.00314 0.00015 -0.00017
Br32 0.00089 -0.00143 -0.00047
Pb1 -0.00018 -0.00114 0.00037
Pb2 -0.00227 0.00028 0.00157
Pb3 -0.00100 -0.00228 -0.00042
Pb4 -0.00193 -0.00308 0.00352
Pb5 0.00116 -0.00060 -0.00268
Pb6 0.00083 0.00097 0.00325
Pb7 0.00150 0.00253 -0.00009
Pb8 -0.00152 -0.00049 -0.00259
Pb9 -0.00101 -0.00085 -0.00249
Pb10 -0.00001 -0.00081 -0.00156
Pb11 0.00169 0.00072 -0.00322

Br8 moved by 0.01500 -0.00001 0.00000; energy -249274.180262
O1 -0.00004 -0.00191 -0.00133
O2 0.00145 0.00298 0.00012
O3 0.00079 -0.00009 0.00092
O4 0.00082 0.00240 -0.00007
K1 -0.00162 -0.00082 -0.00086
K2 0.00449 0.00218 -0.00105
K3 0.00022 -0.00073 0.00039
K4 0.00026 0.00091 0.00156
K5 -0.00064 -0.00084 -0.00104
K6 0.00034 -0.00030 -0.00167
K7 0.00018 0.00099 0.00055
K8 -0.00009 0.00146 0.00024
K9 0.00045 -0.00152 -0.00113
K10 0.00065 -0.00018 0.00074
K11 0.00041 0.00024 -0.00021
K12 0.01082 -0.01133 0.00402
K13 -0.00182 0.00149 0.00178
K14 -0.00203 -0.00199 0.00015
K15 0.00505 -0.00247 -0.00489
K16 0.00061 0.00098 0.00034
Ca1 -0.00270 0.00061 0.00093
Br1 0.00285 0.00094 0.00136
Br2 -0.00099 0.00032 -0.00098
Br3 0.00091 -0.00021 -0.00030
Br4 -0.00061 0.00253 0.00281
Br5 -0.00074 0.00073 0.00104
Br6 0.00022 -0.00089 -0.00048
Br7 0.00092 -0.00029 0.00074
Br8 -0.04971 0.01547 -0.02471
Br9 0.00315 -0.00231 0.00092
Br10 0.00016 0.00050 -0.00119
Br11 -0.00068 0.00026 -0.00054
Br12 0.00011 -0.00222 -0.00109
Br13 -0.00053 0.00061 -0.00006
Br14 0.00082 0.00295 0.00038
Br15 0.00030 0.00004 -0.00069
Br16 0.00026 0.00118 0.00194
Br17 0.00099 -0.00055 0.00026
Br18 -0.00155 -0.00097 -0.00026
Br19 0.00135 -0.00087 0.00018
Br20 0.00050 0.00104 0.00003
Br21 0.00033 0.00112 0.00080
Br22 -0.00020 -0.00136 0.00054
Br23 0.00091 0.00146 -0.00100
Br24 -0.00021 0.00126 0.00142
Br25 0.00046 0.00020 0.00035
Br26 0.00055 -0.00128 -0.00176
Br27 -0.00029 0.00072 -0.00059
Br28 0.00038 0.00006 -0.00036
Br29 0.00826 -0.00403 0.00050
Br30 -0.00012 0.00104 -0.00030
Br31 -0.00049 0.00046 -0.00007
Br32 0.00095 -0.00140 -0.00008
Pb1 0.00002 -0.00129 -0.00189
Pb2 -0.00167 -0.00009 0.00077
Pb3 -0.00293 -0.00227 -0.00108
Pb4 -0.00189 -0.00274 0.00228
Pb5 0.00137 -0.00159 -0.00206
Pb6 0.00016 0.00295 0.00307
Pb7 0.00253 0.00124 0.00190
Pb8 -0.00113 -0.00070 -0.00026
Pb9 -0.00211 -0.00049 -0.00025
Pb10 0.02042 -0.00423 0.01986
Pb11 -0.00067 0.00063 -0.00070

Br8 moved by -0.01500 0.00001 0.00000; energy -249274.180270
O1 -0.00022 -0.00036 -0.00088
O2 0.00099 0.00272 0.00147
O3 -0.00106 -0.00209 0.00169
O4 0.00096 0.00199 -0.00038
K1 0.00019 -0.00073 -0.00143
K2 -0.00265 -0.00339 0.00050
K3 0.00032 -0.00081 0.00049
K4 0.00001 0.00096 0.00227
K5 -0.00039 -0.00083 -0.00036
K6 -0.00054 -0.00080 -0.00113
K7 0.00036 0.00039 -0.00096
K8 -0.00101 0.00057 -0.00062
K9 0.00078 -0.00115 0.00008
K10 0.00077 -0.00018 0.00104
K11 0.00035 0.00033 0.00034
K12 -0.00808 0.00563 -0.00571
K13 -0.00124 0.00170 0.00158
K14 0.00115 -0.00143 -0.00060
K15 -0.00468 0.00003 0.00579
K16 0.00061 0.00103 0.00056
Ca1 0.00046 0.00011 0.00084
Br1 -0.00307 -0.00076 -0.00067
Br2 -0.00087 0.00042 -0.00091
Br3 0.00079 -0.00006 -0.00093
Br4 0.00163 0.00017 -0.00216
Br5 -0.00062 0.00072 0.00058
Br6 0.00011 -0.00055 -0.00039
Br7 0.00064 0.00071 -0.00022
Br8 0.04886 -0.01415 0.02443
Br9 -0.00429 0.00411 -0.00250
Br10 0.00008 -0.00042 -0.00297
Br11 -0.00094 0.00004 -0.00087
Br12 0.00156 0.00041 0.00068
Br13 -0.00064 0.00065 -0.00054
Br14 -0.00242 -0.00178 0.00100
Br15 0.00050 0.00007 -0.00084
Br16 -0.00015 -0.00285 -0.00244
Br17 0.00053 -0.00037 -0.00065
Br18 0.00220 0.00263 0.00079
Br19 -0.00045 0.00005 0.00160
Br20 -0.00064 0.00040 0.00147
Br21 0.00042 0.00201 -0.00076
Br22 -0.00049 -0.00049 0.00073
Br23 0.00022 0.00125 -0.00118
Br24 -0.00015 0.00133 0.00100
Br25 -0.00071 0.00054 -0.00016
Br26 -0.00073 -0.00140 -0.00097
Br27 -0.00059 -0.00032 -0.00021
Br28 0.00048 0.00004 -0.00101
Br29 -0.00714 0.00413 0.00073
Br30 -0.00038 0.00013 0.00054
Br31 0.00010 0.00186 0.00076
Br32 0.00084 -0.00137 -0.00017
Pb1 -0.00028 0.00053 0.00013
Pb2 -0.00278 0.00061 0.00012
Pb3 -0.00015 -0.00083 0.00323
Pb4 -0.00203 -0.00336 0.00313
Pb5 0.00146 -0.00165 -0.00154
Pb6 0.00104 -0.00145 0.00126
Pb7 0.00130 0.00354 0.00043
Pb8 0.00021 0.00069 -0.00026
Pb9 0.00094 -0.00024 -0.00169
Pb10 -0.02010 0.00262 -0.02321
Pb11 -0.00138 -0.00132 0.00005

Br8 moved by -0.00646 0.01354 0.00000; energy -249274.180319
O1 -0.00006 0.00013 -0.00057
O2 0.00119 0.00367 0.00043
O3 -0.00059 -0.00152 0.00159
O4 0.00075 0.00204 0.00012
K1 -0.00028 -0.00067 -0.00137
K2 0.00305 0.00380 -0.00198
K3 0.00027 -0.00076 0.00057
K4 0.00021 0.00079 0.00197
K5 -0.00038 -0.00078 -0.00045
K6 -0.00040 -0.00068 -0.00081
K7 0.00051 0.00073 -0.00083
K8 -0.00028 -0.00039 -0.00084
K9 0.00074 -0.00120 -0.00012
K10 0.00072 -0.00019 0.00096
K11 0.00037 0.00037 0.00027
K12 -0.01168 0.00819 -0.00749
K13 -0.00149 0.00124 0.00166
K14 0.00045 -0.00128 -0.00037
K15 -0.00326 0.00029 0.00445
K16 0.00060 0.00100 0.00054
Ca1 -0.00041 -0.00015 0.00098
Br1 -0.00134 -0.00065 0.00011
Br2 -0.00091 0.00033 -0.00095
Br3 0.00075 -0.00002 -0.00094
Br4 0.00128 0.00041 -0.00145
Br5 -0.00059 0.00068 0.00057
Br6 -0.00027 -0.00035 -0.00058
Br7 0.00053 0.00080 -0.00021
Br8 0.03453 -0.03102 0.01823
Br9 -0.00295 0.00327 -0.00179
Br10 0.00012 -0.00027 -0.00247
Br11 -0.00088 0.00007 -0.00072
Br12 0.00101 0.00425 0.00398
Br13 -0.00061 0.00069 -0.00047
Br14 -0.00136 -0.00175 0.00202
Br15 0.00043 0.00007 -0.00082
Br16 0.00150 0.00006 0.00207
Br17 0.00063 -0.00039 -0.00052
Br18 -0.00001 0.00410 -0.00208
Br19 -0.00032 -0.00009 0.00151
Br20 -0.00015 0.00050 0.00086
Br21 0.00025 0.00186 -0.00081
Br22 -0.00051 -0.00050 0.00076
Br23 0.00040 0.00122 -0.00111
Br24 -0.00019 0.00135 0.00096
Br25 -0.00023 0.00033 0.00000
Br26 -0.00009 -0.00090 -0.00110
Br27 0.00008 0.00051 -0.00012
Br28 0.00067 0.00017 -0.00083
Br29 -0.00632 0.00255 0.00034
Br30 0.00038 0.00098 -0.00025
Br31 0.00003 0.00200 0.00063
Br32 0.00106 -0.00116 -0.00020
Pb1 -0.00024 0.00034 -0.00035
Pb2 -0.00326 0.00027 -0.00076
Pb3 -0.00128 -0.00053 0.00193
Pb4 -0.00172 -0.00336 0.00276
Pb5 0.00133 -0.00151 -0.00126
Pb6 0.00153 -0.00235 0.00156
Pb7 0.00026 0.00059 0.00114
Pb8 -0.00079 -0.00030 -0.00019
Pb9 0.00033 -0.00096 -0.00158
Pb10 -0.01191 0.00552 -0.01688
Pb11 -0.00119 -0.00148 0.00031

Br8 moved by 0.00646 -0.01354 0.00000; energy -249274.180305
O1 -0.00018 -0.00238 -0.00164
O2 0.00125 0.00205 0.00115
O3 0.00033 -0.00065 0.00103
O4 0.00103 0.00235 -0.00056
K1 -0.00116 -0.00088 -0.00093
K2 -0.00115 -0.00484 0.00140
K3 0.00027 -0.00078 0.00032
K4 0.00007 0.00108 0.00186
K5 -0.00065 -0.00089 -0.00094
K6 0.00019 -0.00042 -0.00198
K7 0.00003 0.00066 0.00043
K8 -0.00081 0.00244 0.00047
K9 0.00049 -0.00147 -0.00093
K10 0.00070 -0.00017 0.00082
K11 0.00040 0.00020 -0.00014
K12 0.01406 -0.01379 0.00565
K13 -0.00157 0.00195 0.00170
K14 -0.00134 -0.00213 -0.00008
K15 0.00358 -0.00265 -0.00342
K16 0.00063 0.00101 0.00035
Ca1 -0.00183 0.00087 0.00080
Br1 0.00119 0.00084 0.00061
Br2 -0.00095 0.00041 -0.00094
Br3 0.00095 -0.00025 -0.00029
Br4 -0.00025 0.00228 0.00209
Br5 -0.00077 0.00077 0.00106
Br6 0.00060 -0.00109 -0.00028
Br7 0.00104 -0.00039 0.00072
Br8 -0.03461 0.03154 -0.01794
Br9 0.00178 -0.00144 0.00020
Br10 0.00011 0.00035 -0.00169
Br11 -0.00074 0.00023 -0.00069
Br12 0.00067 -0.00594 -0.00426
Br13 -0.00057 0.00057 -0.00013
Br14 -0.00027 0.00292 -0.00067
Br15 0.00036 0.00004 -0.00071
Br16 -0.00143 -0.00173 -0.00260
Br17 0.00089 -0.00053 0.00014
Br18 0.00069 -0.00252 0.00269
Br19 0.00121 -0.00073 0.00027
Br20 0.00001 0.00094 0.00063
Br21 0.00050 0.00126 0.00084
Br22 -0.00018 -0.00135 0.00051
Br23 0.00073 0.00148 -0.00107
Br24 -0.00018 0.00125 0.00146
Br25 -0.00001 0.00042 0.00019
Br26 -0.00009 -0.00177 -0.00163
Br27 -0.00095 -0.00010 -0.00068
Br28 0.00019 -0.00007 -0.00054
Br29 0.00739 -0.00236 0.00090
Br30 -0.00087 0.00020 0.00048
Br31 -0.00042 0.00031 0.00007
Br32 0.00073 -0.00161 -0.00006
Pb1 -0.00002 -0.00110 -0.00141
Pb2 -0.00121 0.00025 0.00164
Pb3 -0.00179 -0.00257 0.00020
Pb4 -0.00220 -0.00275 0.00265
Pb5 0.00150 -0.00172 -0.00233
Pb6 -0.00033 0.00382 0.00277
Pb7 0.00355 0.00415 0.00119
Pb8 -0.00014 0.00027 -0.00033
Pb9 -0.00150 0.00021 -0.00037
Pb10 0.01188 -0.00681 0.01288
Pb11 -0.00085 0.00077 -0.00095

Br8 moved by -0.00284 -0.00416 0.01413; energy -249274.180334
O1 -0.00008 -0.00183 -0.00057
O2 0.00165 0.00240 0.00000
O3 0.00077 -0.00071 0.00095
O4 0.00072 0.00217 0.00048
K1 -0.00076 -0.00074 -0.00046
K2 -0.00237 -0.00559 0.00265
K3 0.00025 -0.00080 -0.00011
K4 0.00020 0.00075 0.00138
K5 -0.00071 -0.00085 -0.00121
K6 0.00020 -0.00027 -0.00230
K7 0.00054 0.00038 -0.00036
K8 -0.00049 0.00096 0.00088
K9 0.00050 -0.00154 -0.00139
K10 0.00080 -0.00019 0.00053
K11 0.00028 0.00021 -0.00060
K12 0.00594 -0.00679 0.00155
K13 -0.00152 0.00184 0.00178
K14 -0.00108 -0.00198 0.00040
K15 -0.00353 -0.00053 0.00691
K16 0.00064 0.00093 -0.00004
Ca1 -0.00225 0.00120 0.00073
Br1 0.00064 0.00047 -0.00025
Br2 -0.00113 0.00039 -0.00007
Br3 0.00102 -0.00022 0.00002
Br4 -0.00034 0.00236 0.00237
Br5 -0.00104 0.00088 0.00156
Br6 0.00045 -0.00098 -0.00006
Br7 0.00098 -0.00014 0.00045
Br8 -0.01864 0.01348 -0.04252
Br9 0.00349 -0.00245 0.00114
Br10 0.00018 0.00049 -0.00107
Br11 -0.00061 0.00026 -0.00027
Br12 0.00082 0.00142 0.00053
Br13 -0.00065 0.00045 0.00014
Br14 0.00004 0.00384 -0.00152
Br15 0.00029 0.00000 -0.00039
Br16 0.00177 0.00214 0.00210
Br17 0.00094 -0.00052 0.00066
Br18 0.00048 -0.00270 0.00119
Br19 0.00086 -0.00053 -0.00002
Br20 -0.00034 0.00062 0.00099
Br21 0.00087 0.00083 0.00128
Br22 -0.00059 -0.00096 0.00049
Br23 0.00069 0.00158 -0.00087
Br24 0.00000 0.00115 0.00194
Br25 0.00008 0.00024 0.00034
Br26 0.00004 -0.00180 -0.00228
Br27 -0.00091 -0.00003 -0.00117
Br28 0.00045 -0.00004 -0.00010
Br29 0.00077 -0.00018 -0.00411
Br30 -0.00128 -0.00089 0.00043
Br31 -0.00029 0.00047 -0.00050
Br32 0.00101 -0.00152 0.00015
Pb1 -0.00006 -0.00102 -0.00252
Pb2 -0.00220 0.00009 0.00002
Pb3 -0.00328 -0.00195 0.00010
Pb4 -0.00182 -0.00275 0.00151
Pb5 0.00176 -0.00142 -0.00337
Pb6 0.00016 0.00202 0.00336
Pb7 0.00295 0.00422 0.00319
Pb8 -0.00136 0.00005 -0.00014
Pb9 -0.00105 -0.00005 0.00008
Pb10 0.01624 -0.00730 0.02671
Pb11 -0.00111 0.00096 -0.00077

Br8 moved by 0.00284 0.00416 -0.01413; energy -249274.180333
O1 -0.00017 -0.00045 -0.00165
O2 0.00078 0.00333 0.00159
O3 -0.00105 -0.00146 0.00167
O4 0.00106 0.00221 -0.00094
K1 -0.00069 -0.00081 -0.00184
K2 0.00423 0.00442 -0.00326
K3 0.00029 -0.00074 0.00100
K4 0.00008 0.00112 0.00245
K5 -0.00033 -0.00083 -0.00019
K6 -0.00041 -0.00084 -0.00050
K7 0.00000 0.00101 -0.00004
K8 -0.00060 0.00108 -0.00125
K9 0.00074 -0.00113 0.00034
K10 0.00061 -0.00017 0.00125
K11 0.00049 0.00036 0.00074
K12 -0.00296 0.00072 -0.00300
K13 -0.00154 0.00135 0.00158
K14 0.00019 -0.00143 -0.00084
K15 0.00413 -0.00198 -0.00622
K16 0.00058 0.00107 0.00094
Ca1 0.00001 -0.00047 0.00106
Br1 -0.00077 -0.00027 0.00099
Br2 -0.00073 0.00035 -0.00183
Br3 0.00068 -0.00004 -0.00125
Br4 0.00137 0.00033 -0.00174
Br5 -0.00032 0.00056 0.00007
Br6 -0.00011 -0.00046 -0.00081
Br7 0.00059 0.00054 0.00008
Br8 0.01716 -0.01191 0.04261
Br9 -0.00462 0.00425 -0.00271
Br10 0.00005 -0.00041 -0.00309
Br11 -0.00102 0.00003 -0.00114
Br12 0.00084 -0.00319 -0.00092
Br13 -0.00052 0.00081 -0.00075
Br14 -0.00167 -0.00265 0.00286
Br15 0.00051 0.00011 -0.00115
Br16 -0.00170 -0.00385 -0.00261
Br17 0.00058 -0.00040 -0.00104
Br18 0.00020 0.00429 -0.00062
Br19 0.00005 -0.00029 0.00180
Br20 0.00020 0.00082 0.00049
Br21 -0.00014 0.00231 -0.00126
Br22 -0.00009 -0.00090 0.00078
Br23 0.00044 0.00113 -0.00131
Br24 -0.00037 0.00145 0.00047
Br25 -0.00032 0.00051 -0.00015
Br26 -0.00021 -0.00087 -0.00045
Br27 0.00004 0.00043 0.00037
Br28 0.00041 0.00014 -0.00127
Br29 0.00010 0.00041 0.00527
Br30 0.00081 0.00209 -0.00021
Br31 -0.00011 0.00185 0.00120
Br32 0.00077 -0.00125 -0.00041
Pb1 -0.00020 0.00026 0.00076
Pb2 -0.00225 0.00044 0.00088
Pb3 0.00022 -0.00115 0.00202
Pb4 -0.00211 -0.00335 0.00390
Pb5 0.00107 -0.00182 -0.00022
Pb6 0.00103 -0.00052 0.00098
Pb7 0.00088 0.00051 -0.00088
Pb8 0.00045 -0.00008 -0.00039
Pb9 -0.00011 -0.00071 -0.00205
Pb10 -0.01560 0.00576 -0.03032
Pb11 -0.00092 -0.00167 0.00012

Br9 moved by 0.01500 -0.00001 0.00000; energy -249274.180387
O1 -0.00116 -0.00889 -0.00127
O2 0.00118 0.00292 0.00053
O3 -0.00006 -0.00113 0.00140
O4 0.00084 0.00125 0.00036
K1 -0.00057 -0.00074 -0.00120
K2 -0.00016 -0.00078 0.00014
K3 -0.00020 -0.00128 -0.00016
K4 0.00019 0.00090 0.00177
K5 -0.00022 -0.00086 -0.00109
K6 -0.00239 -0.00102 -0.00060
K7 -0.00019 0.00018 -0.00013
K8 -0.00048 0.00064 -0.00057
K9 0.00184 -0.00154 -0.00071
K10 0.00072 -0.00021 0.00081
K11 0.00011 0.00057 -0.00037
K12 0.00108 -0.00265 -0.00084
K13 -0.00182 0.00143 0.00212
K14 0.00350 0.00058 -0.00218
K15 0.00039 -0.00122 -0.00008
K16 0.00035 0.00091 0.00025
Ca1 0.01083 -0.00268 0.00232
Br1 0.00020 0.00017 0.00005
Br2 -0.00086 0.00039 -0.00077
Br3 0.00090 0.00000 -0.00022
Br4 0.00191 -0.00046 -0.00088
Br5 -0.00069 0.00087 0.00058
Br6 -0.00012 0.00038 -0.00041
Br7 0.00076 0.00021 0.00039
Br8 0.00349 -0.00028 0.00499
Br9 -0.03270 0.01051 -0.00634
Br10 0.00007 -0.00031 -0.00195
Br11 -0.00103 -0.00012 -0.00060
Br12 0.00034 -0.00056 -0.00072
Br13 -0.00059 0.00065 -0.00035
Br14 -0.00227 -0.00071 0.00066
Br15 0.00052 0.00005 -0.00072
Br16 0.00032 -0.00065 0.00009
Br17 0.00176 -0.00194 0.00494
Br18 0.00306 0.00199 0.00179
Br19 0.00061 0.00001 0.00063
Br20 0.00266 0.00179 0.00043
Br21 0.00045 0.00152 0.00038
Br22 -0.00053 -0.00083 0.00073
Br23 0.00064 0.00283 -0.00074
Br24 0.00026 0.00132 0.00141
Br25 -0.00008 0.00031 0.00019
Br26 0.00133 -0.00460 -0.00518
Br27 -0.00003 0.00016 -0.00042
Br28 0.00049 0.00007 -0.00056
Br29 -0.00061 0.00033 0.00203
Br30 -0.00019 0.00029 -0.00009
Br31 -0.00036 0.00112 0.00050
Br32 0.00290 -0.00293 0.00048
Pb1 -0.00027 0.00064 -0.00028
Pb2 -0.00222 0.00283 0.00071
Pb3 -0.00184 -0.00148 0.00085
Pb4 0.00009 -0.00240 0.00209
Pb5 0.00110 -0.00154 -0.00198
Pb6 0.00563 0.00143 0.00358
Pb7 0.00175 0.00379 0.00197
Pb8 -0.00073 -0.00005 -0.00030
Pb9 -0.00003 -0.00075 -0.00052
Pb10 0.00112 -0.00008 -0.00623
Pb11 -0.00106 -0.00035 -0.00071

Br9 moved by -0.01500 0.00001 0.00000; energy -249274.180409
O1 0.00084 0.00662 -0.00095
O2 0.00125 0.00280 0.00106
O3 -0.00021 -0.00104 0.00122
O4 0.00093 0.00315 -0.00081
K1 -0.00087 -0.00080 -0.00109
K2 0.00215 -0.00022 -0.00074
K3 0.00074 -0.00026 0.00104
K4 0.00008 0.00097 0.00206
K5 -0.00082 -0.00081 -0.00030
K6 0.00218 -0.00008 -0.00220
K7 0.00073 0.00120 -0.00027
K8 -0.00062 0.00141 0.00020
K9 -0.00061 -0.00114 -0.00035
K10 0.00069 -0.00015 0.00097
K11 0.00065 0.00000 0.00050
K12 0.00199 -0.00347 -0.00063
K13 -0.00124 0.00177 0.00124
K14 -0.00429 -0.00385 0.00161
K15 -0.00010 -0.00117 0.00119
K16 0.00088 0.00110 0.00065
Ca1 -0.01204 0.00286 -0.00033
Br1 -0.00036 0.00002 0.00067
Br2 -0.00100 0.00035 -0.00113
Br3 0.00080 -0.00026 -0.00101
Br4 -0.00090 0.00318 0.00154
Br5 -0.00067 0.00058 0.00105
Br6 0.00045 -0.00183 -0.00047
Br7 0.00081 0.00020 0.00013
Br8 -0.00396 0.00140 -0.00463
Br9 0.03066 -0.00832 0.00480
Br10 0.00016 0.00039 -0.00221
Br11 -0.00059 0.00041 -0.00081
Br12 0.00129 -0.00117 0.00033
Br13 -0.00059 0.00060 -0.00025
Br14 0.00067 0.00190 0.00070
Br15 0.00027 0.00007 -0.00082
Br16 -0.00025 -0.00103 -0.00060
Br17 -0.00026 0.00101 -0.00528
Br18 -0.00246 -0.00037 -0.00130
Br19 0.00029 -0.00083 0.00115
Br20 -0.00278 -0.00033 0.00106
Br21 0.00029 0.00161 -0.00034
Br22 -0.00016 -0.00102 0.00054
Br23 0.00048 -0.00012 -0.00144
Br24 -0.00063 0.00128 0.00101
Br25 -0.00016 0.00044 0.00000
Br26 -0.00149 0.00189 0.00240
Br27 -0.00085 0.00023 -0.00038
Br28 0.00036 0.00003 -0.00081
Br29 0.00154 -0.00013 -0.00080
Br30 -0.00030 0.00089 0.00032
Br31 -0.00004 0.00120 0.00022
Br32 -0.00109 0.00014 -0.00072
Pb1 0.00001 -0.00141 -0.00148
Pb2 -0.00222 -0.00231 0.00019
Pb3 -0.00123 -0.00163 0.00128
Pb4 -0.00401 -0.00373 0.00333
Pb5 0.00173 -0.00170 -0.00161
Pb6 -0.00439 0.00000 0.00075
Pb7 0.00209 0.00097 0.00036
Pb8 -0.00018 0.00003 -0.00023
Pb9 -0.00113 0.00000 -0.00143
Pb10 -0.00158 -0.00118 0.00176
Pb11 -0.00098 -0.00035 0.00006

Br9 moved by -0.00646 0.01354 0.00000; energy -249274.180343
O1 -0.00498 0.01106 -0.00354
O2 0.00109 0.00251 0.00122
O3 -0.00027 -0.00117 0.00124
O4 0.00073 0.00439 -0.00170
K1 -0.00089 -0.00099 -0.00090
K2 0.00187 0.00011 -0.00059
K3 0.00016 -0.00032 0.00030
K4 0.00009 0.00096 0.00196
K5 -0.00070 -0.00075 -0.00046
K6 0.00095 0.00036 -0.00187
K7 -0.00022 0.00023 0.00005
K8 -0.00077 0.00153 -0.00012
K9 0.00009 0.00041 0.00078
K10 0.00068 -0.00017 0.00098
K11 0.00058 0.00008 0.00044
K12 0.00180 -0.00382 -0.00077
K13 -0.00150 0.00116 0.00137
K14 -0.00013 0.00035 -0.00124
K15 -0.00009 -0.00119 0.00129
K16 0.00059 0.00056 0.00053
Ca1 -0.00992 0.00776 -0.00047
Br1 -0.00016 -0.00013 0.00010
Br2 -0.00094 0.00037 -0.00108
Br3 0.00107 -0.00032 -0.00039
Br4 -0.00137 0.00375 0.00148
Br5 -0.00047 0.00041 0.00063
Br6 0.00180 -0.00027 -0.00131
Br7 0.00089 0.00026 0.00025
Br8 -0.00475 0.00190 -0.00541
Br9 0.02115 -0.03408 0.00020
Br10 0.00003 0.00035 -0.00255
Br11 -0.00098 0.00065 -0.00082
Br12 -0.00189 0.00480 -0.00065
Br13 -0.00080 0.00055 -0.00009
Br14 -0.00042 0.00239 0.00045
Br15 0.00059 0.00049 -0.00085
Br16 -0.00021 -0.00110 -0.00058
Br17 -0.00045 -0.00080 -0.00398
Br18 -0.00043 -0.00078 -0.00006
Br19 0.00096 0.00009 0.00095
Br20 -0.00095 -0.00047 0.00103
Br21 0.00031 0.00174 -0.00028
Br22 -0.00014 -0.00115 0.00060
Br23 0.00210 0.00353 -0.00036
Br24 -0.00041 0.00119 0.00110
Br25 -0.00018 0.00044 -0.00006
Br26 -0.00227 0.00035 0.00196
Br27 -0.00093 0.00028 -0.00035
Br28 0.00029 0.00000 -0.00075
Br29 0.00089 -0.00062 -0.00132
Br30 -0.00034 0.00099 0.00036
Br31 -0.00060 0.00186 0.00267
Br32 -0.00099 -0.00042 -0.00072
Pb1 0.00028 -0.00205 -0.00096
Pb2 0.00015 -0.00348 0.00180
Pb3 -0.00127 -0.00149 0.00163
Pb4 -0.00330 -0.00491 0.00593
Pb5 0.00153 -0.00151 -0.00148
Pb6 0.00055 0.00307 0.00389
Pb7 0.00307 0.00093 0.00017
Pb8 -0.00012 0.00008 -0.00034
Pb9 -0.00099 0.00064 -0.00142
Pb10 0.00161 -0.00021 0.00299
Pb11 -0.00109 -0.00043 -0.00092

Br9 moved by 0.00646 -0.01354 0.00000; energy -249274.180305
O1 0.00486 -0.01357 0.00138
O2 0.00134 0.00321 0.00036
O3 0.00000 -0.00101 0.00137
O4 0.00103 0.00000 0.00127
K1 -0.00056 -0.00056 -0.00139
K2 0.00012 -0.00110 -0.00003
K3 0.00040 -0.00121 0.00059
K4 0.00019 0.00091 0.00187
K5 -0.00033 -0.00092 -0.00093
K6 -0.00118 -0.00147 -0.00092
K7 0.00077 0.00117 -0.00046
K8 -0.00032 0.00052 -0.00025
K9 0.00112 -0.00299 -0.00170
K10 0.00074 -0.00019 0.00080
K11 0.00019 0.00049 -0.00030
K12 0.00127 -0.00230 -0.00068
K13 -0.00156 0.00203 0.00199
K14 -0.00072 -0.00374 0.00075
K15 0.00038 -0.00120 -0.00018
K16 0.00063 0.00145 0.00036
Ca1 0.00854 -0.00743 0.00241
Br1 0.00001 0.00032 0.00062
Br2 -0.00092 0.00037 -0.00081
Br3 0.00063 0.00005 -0.00085
Br4 0.00236 -0.00104 -0.00081
Br5 -0.00088 0.00104 0.00099
Br6 -0.00148 -0.00116 0.00045
Br7 0.00068 0.00015 0.00028
Br8 0.00425 -0.00078 0.00574
Br9 -0.02309 0.03687 -0.00166
Br10 0.00021 -0.00027 -0.00161
Br11 -0.00064 -0.00035 -0.00059
Br12 0.00357 -0.00661 0.00028
Br13 -0.00037 0.00070 -0.00051
Br14 -0.00119 -0.00121 0.00090
Br15 0.00020 -0.00037 -0.00068
Br16 0.00029 -0.00058 0.00007
Br17 0.00196 -0.00008 0.00358
Br18 0.00112 0.00241 0.00062
Br19 -0.00006 -0.00091 0.00084
Br20 0.00079 0.00191 0.00047
Br21 0.00043 0.00138 0.00031
Br22 -0.00054 -0.00070 0.00067
Br23 -0.00096 -0.00082 -0.00181
Br24 0.00004 0.00141 0.00131
Br25 -0.00007 0.00030 0.00024
Br26 0.00213 -0.00303 -0.00472
Br27 0.00005 0.00012 -0.00045
Br28 0.00057 0.00010 -0.00062
Br29 0.00005 0.00082 0.00255
Br30 -0.00016 0.00019 -0.00013
Br31 0.00021 0.00045 -0.00199
Br32 0.00279 -0.00235 0.00048
Pb1 -0.00054 0.00128 -0.00081
Pb2 -0.00461 0.00401 -0.00093
Pb3 -0.00179 -0.00163 0.00050
Pb4 -0.00061 -0.00126 -0.00052
Pb5 0.00130 -0.00172 -0.00210
Pb6 0.00059 -0.00216 0.00012
Pb7 0.00075 0.00381 0.00216
Pb8 -0.00079 -0.00010 -0.00018
Pb9 -0.00017 -0.00139 -0.00054
Pb10 -0.00207 -0.00101 -0.00743
Pb11 -0.00095 -0.00027 0.00028

Br9 moved by -0.00284 -0.00416 0.01413; energy -249274.180422
O1 0.00198 -0.00618 -0.00334
O2 0.00089 0.00290 0.00149
O3 -0.00051 -0.00126 0.00194
O4 0.00201 0.00110 -0.00070
K1 -0.00060 -0.00059 -0.00149
K2 0.00101 -0.00064 -0.00023
K3 -0.00009 -0.00119 0.00052
K4 0.00011 0.00087 0.00153
K5 -0.00039 -0.00084 -0.00148
K6 0.00124 -0.00046 -0.00106
K7 0.00027 0.00089 0.00032
K8 -0.00067 0.00075 -0.00037
K9 0.00033 0.00005 0.00299
K10 0.00072 -0.00009 0.00052
K11 0.00004 0.00058 -0.00030
K12 0.00136 -0.00280 -0.00099
K13 -0.00140 0.00171 0.00223
K14 -0.00446 -0.00586 0.00426
K15 0.00010 -0.00112 -0.00024
K16 0.00067 0.00109 0.00042
Ca1 -0.00169 -0.00088 0.00471
Br1 -0.00025 0.00016 0.00107
Br2 -0.00097 0.00023 -0.00060
Br3 0.00112 0.00000 0.00013
Br4 -0.00028 0.00181 -0.00021
Br5 -0.00117 0.00069 0.00158
Br6 -0.00001 -0.00185 -0.00151
Br7 0.00071 0.00020 0.00059
Br8 0.00158 0.00015 0.00255
Br9 -0.00250 0.00704 -0.02772
Br10 0.00010 -0.00006 -0.00122
Br11 -0.00082 0.00036 -0.00057
Br12 -0.00009 0.00020 -0.00089
Br13 -0.00081 0.00065 0.00014
Br14 -0.00088 -0.00005 0.00048
Br15 0.00026 -0.00016 -0.00068
Br16 0.00023 -0.00076 0.00010
Br17 0.00475 -0.00229 0.00525
Br18 0.00075 0.00153 -0.00023
Br19 0.00024 -0.00084 0.00074
Br20 -0.00035 0.00094 -0.00004
Br21 0.00042 0.00160 0.00049
Br22 -0.00029 -0.00061 0.00111
Br23 0.00071 0.00146 -0.00187
Br24 0.00005 0.00132 0.00149
Br25 0.00001 0.00020 0.00058
Br26 -0.00157 0.00104 -0.00019
Br27 -0.00058 0.00024 -0.00020
Br28 0.00048 0.00010 -0.00027
Br29 0.00204 -0.00064 0.00516
Br30 -0.00040 0.00071 0.00085
Br31 -0.00016 0.00120 0.00056
Br32 0.00116 -0.00161 -0.00032
Pb1 0.00002 -0.00026 -0.00144
Pb2 -0.00274 0.00127 0.00198
Pb3 -0.00154 -0.00138 -0.00011
Pb4 -0.00242 0.00064 0.00217
Pb5 0.00173 -0.00169 -0.00307
Pb6 0.00050 0.00184 0.00776
Pb7 0.00189 0.00221 0.00026
Pb8 -0.00036 -0.00012 -0.00104
Pb9 -0.00002 -0.00085 -0.00205
Pb10 -0.00043 -0.00210 -0.00029
Pb11 -0.00106 -0.00057 -0.00128

Br9 moved by 0.00284 0.00416 -0.01413; energy -249274.180447
O1 -0.00222 0.00395 0.00109
O2 0.00154 0.00282 0.00010
O3 0.00023 -0.00092 0.00068
O4 -0.00021 0.00328 0.00023
K1 -0.00084 -0.00095 -0.00081
K2 0.00098 -0.00036 -0.00039
K3 0.00064 -0.00035 0.00037
K4 0.00017 0.00100 0.00230
K5 -0.00065 -0.00083 0.00008
K6 -0.00143 -0.00064 -0.00173
K7 0.00027 0.00050 -0.00073
K8 -0.00043 0.00130 0.00000
K9 0.00089 -0.00259 -0.00390
K10 0.00069 -0.00027 0.00126
K11 0.00072 -0.00001 0.00044
K12 0.00171 -0.00332 -0.00048
K13 -0.00167 0.00148 0.00113
K14 0.00382 0.00272 -0.00489
K15 0.00020 -0.00128 0.00135
K16 0.00056 0.00092 0.00047
Ca1 -0.00058 0.00162 -0.00292
Br1 0.00010 0.00004 -0.00035
Br2 -0.00090 0.00051 -0.00130
Br3 0.00059 -0.00026 -0.00135
Br4 0.00130 0.00089 0.00086
Br5 -0.00019 0.00076 0.00005
Br6 0.00034 0.00039 0.00063
Br7 0.00086 0.00020 -0.00006
Br8 -0.00201 0.00096 -0.00213
Br9 0.00120 -0.00568 0.02626
Br10 0.00013 0.00013 -0.00293
Br11 -0.00080 -0.00006 -0.00084
Br12 0.00173 -0.00194 0.00050
Br13 -0.00037 0.00061 -0.00073
Br14 -0.00074 0.00123 0.00088
Br15 0.00053 0.00027 -0.00085
Br16 -0.00015 -0.00092 -0.00061
Br17 -0.00313 0.00135 -0.00552
Br18 -0.00008 0.00012 0.00078
Br19 0.00067 0.00002 0.00104
Br20 0.00020 0.00049 0.00153
Br21 0.00032 0.00153 -0.00045
Br22 -0.00040 -0.00125 0.00017
Br23 0.00041 0.00123 -0.00032
Br24 -0.00042 0.00127 0.00093
Br25 -0.00026 0.00055 -0.00038
Br26 0.00141 -0.00373 -0.00255
Br27 -0.00029 0.00016 -0.00059
Br28 0.00038 0.00000 -0.00110
Br29 -0.00117 0.00088 -0.00411
Br30 -0.00009 0.00048 -0.00061
Br31 -0.00024 0.00112 0.00016
Br32 0.00061 -0.00115 0.00006
Pb1 -0.00028 -0.00051 -0.00032
Pb2 -0.00171 -0.00076 -0.00108
Pb3 -0.00153 -0.00173 0.00223
Pb4 -0.00154 -0.00672 0.00327
Pb5 0.00111 -0.00155 -0.00053
Pb6 0.00069 -0.00040 -0.00341
Pb7 0.00194 0.00253 0.00206
Pb8 -0.00055 0.00010 0.00051
Pb9 -0.00115 0.00011 0.00010
Pb10 0.00003 0.00080 -0.00414
Pb11 -0.00098 -0.00012 0.00062

Br10 moved by 0.01500 -0.00001 0.00000; energy -249274.180430
O1 -0.00186 -0.00090 0.00041
O2 0.00105 0.00325 0.00083
O3 -0.00025 -0.00044 -0.00178
O4 -0.00046 0.00277 -0.00150
K1 -0.00069 -0.00065 -0.00099
K2 0.00106 -0.00049 -0.00037
K3 0.00014 -0.00115 0.00045
K4 -0.00073 0.00177 0.00138
K5 0.00039 -0.00069 -0.00077
K6 -0.00030 -0.00039 -0.00149
K7 0.00034 0.00055 -0.00042
K8 -0.00065 0.00108 -0.00023
K9 0.00062 -0.00091 -0.00042
K10 0.00651 0.00153 -0.00055
K11 0.00940 0.00444 -0.00263
K12 0.00163 -0.00308 -0.00085
K13 -0.00166 0.00159 0.00170
K14 -0.00044 -0.00170 -0.00018
K15 -0.00017 -0.00124 0.00041
K16 -0.00026 0.00093 0.00051
Ca1 -0.00082 0.00062 0.00131
Br1 -0.00011 0.00009 0.00058
Br2 0.00003 0.00041 -0.00078
Br3 0.00099 -0.00014 -0.00056
Br4 0.00061 0.00107 -0.00027
Br5 0.00057 -0.00023 0.00131
Br6 0.00091 -0.00062 0.00019
Br7 0.00072 0.00016 0.00030
Br8 -0.00017 0.00058 0.00030
Br9 -0.00062 0.00078 -0.00085
Br10 -0.02756 -0.00687 0.00410
Br11 0.00144 -0.00247 -0.00318
Br12 0.00069 -0.00080 -0.00029
Br13 -0.00069 0.00031 -0.00023
Br14 -0.00080 0.00060 0.00063
Br15 0.00165 0.00215 0.00140
Br16 -0.00050 -0.00056 0.00057
Br17 0.00047 0.00004 -0.00083
Br18 0.00037 0.00074 0.00032
Br19 0.00046 -0.00038 0.00092
Br20 -0.00007 0.00076 0.00071
Br21 0.00049 0.00284 0.00103
Br22 -0.00002 -0.00053 0.00052
Br23 0.00100 0.00139 -0.00121
Br24 0.00043 0.00162 0.00127
Br25 0.00022 -0.00023 -0.00132
Br26 -0.00022 -0.00141 -0.00135
Br27 -0.00049 0.00013 -0.00038
Br28 0.00047 0.00040 -0.00086
Br29 0.00060 0.00003 0.00046
Br30 -0.00009 0.00057 0.00005
Br31 -0.00019 0.00126 0.00044
Br32 0.00092 -0.00133 -0.00047
Pb1 0.00299 -0.00024 -0.00007
Pb2 -0.00168 -0.00030 0.00124
Pb3 0.00160 -0.00145 0.00077
Pb4 0.00166 -0.00421 0.00270
Pb5 0.00046 -0.00131 -0.00169
Pb6 0.00060 0.00082 0.00168
Pb7 0.00195 0.00231 0.00125
Pb8 0.00054 -0.00030 -0.00044
Pb9 -0.00104 -0.00064 -0.00040
Pb10 -0.00028 -0.00058 -0.00204
Pb11 -0.00114 -0.00138 -0.00038

Br10 moved by -0.01500 0.00001 0.00000; energy -249274.180427
O1 0.00161 -0.00136 -0.00263
O2 0.00138 0.00248 0.00076
O3 0.00000 -0.00173 0.00440
O4 0.00223 0.00162 0.00108
K1 -0.00075 -0.00089 -0.00131
K2 0.00093 -0.00052 -0.00024
K3 0.00040 -0.00039 0.00043
K4 0.00100 0.00010 0.00244
K5 -0.00142 -0.00098 -0.00062
K6 0.00009 -0.00072 -0.00131
K7 0.00020 0.00084 0.00001
K8 -0.00045 0.00097 -0.00014
K9 0.00062 -0.00176 -0.00062
K10 -0.00553 -0.00204 0.00248
K11 -0.00815 -0.00358 0.00259
K12 0.00144 -0.00303 -0.00061
K13 -0.00140 0.00160 0.00166
K14 -0.00045 -0.00171 -0.00026
K15 0.00047 -0.00116 0.00070
K16 0.00149 0.00108 0.00039
Ca1 -0.00141 0.00010 0.00047
Br1 -0.00002 0.00011 0.00010
Br2 -0.00190 0.00034 -0.00111
Br3 0.00071 -0.00013 -0.00067
Br4 0.00041 0.00164 0.00094
Br5 -0.00195 0.00170 0.00030
Br6 -0.00058 -0.00082 -0.00106
Br7 0.00085 0.00025 0.00023
Br8 -0.00025 0.00053 0.00013
Br9 -0.00053 0.00103 -0.00073
Br10 0.02772 0.00682 -0.00805
Br11 -0.00300 0.00271 0.00171
Br12 0.00097 -0.00098 -0.00009
Br13 -0.00049 0.00095 -0.00038
Br14 -0.00083 0.00057 0.00072
Br15 -0.00089 -0.00208 -0.00297
Br16 0.00057 -0.00111 -0.00106
Br17 0.00105 -0.00097 0.00045
Br18 0.00030 0.00091 0.00023
Br19 0.00045 -0.00044 0.00086
Br20 -0.00007 0.00068 0.00078
Br21 0.00025 0.00030 -0.00098
Br22 -0.00066 -0.00133 0.00076
Br23 0.00013 0.00132 -0.00098
Br24 -0.00079 0.00099 0.00114
Br25 -0.00047 0.00099 0.00154
Br26 0.00004 -0.00126 -0.00138
Br27 -0.00038 0.00027 -0.00041
Br28 0.00038 -0.00030 -0.00051
Br29 0.00031 0.00019 0.00074
Br30 -0.00041 0.00061 0.00019
Br31 -0.00020 0.00105 0.00026
Br32 0.00087 -0.00144 0.00021
Pb1 -0.00324 -0.00047 -0.00168
Pb2 -0.00276 0.00083 -0.00035
Pb3 -0.00467 -0.00169 0.00124
Pb4 -0.00558 -0.00189 0.00268
Pb5 0.00237 -0.00194 -0.00191
Pb6 0.00059 0.00066 0.00265
Pb7 0.00188 0.00244 0.00108
Pb8 -0.00145 0.00027 -0.00009
Pb9 -0.00013 -0.00012 -0.00155
Pb10 -0.00003 -0.00078 -0.00236
Pb11 -0.00089 0.00068 -0.00028

Br10 moved by -0.00646 0.01354 0.00000; energy -249274.180511
O1 0.00183 -0.00214 -0.00251
O2 0.00184 0.00255 0.00041
O3 0.00016 -0.00363 -0.00106
O4 0.00170 -0.00206 0.00415
K1 -0.00055 -0.00109 -0.00146
K2 0.00074 -0.00036 -0.00050
K3 -0.00017 -0.00131 0.00052
K4 0.00119 0.00036 0.00270
K5 -0.00039 -0.00153 -0.00080
K6 -0.00008 -0.00123 -0.00120
K7 -0.00008 0.00088 -0.00055
K8 -0.00054 0.00095 -0.00033
K9 0.00137 -0.00225 -0.00037
K10 -0.00012 0.00044 0.00150
K11 -0.00029 0.00111 0.00039
K12 0.00133 -0.00337 -0.00110
K13 -0.00135 0.00165 0.00158
K14 -0.00026 -0.00179 -0.00059
K15 0.00022 -0.00107 0.00043
K16 0.00105 0.00150 0.00044
Ca1 -0.00143 0.00052 0.00147
Br1 -0.00122 0.00008 0.00308
Br2 -0.00117 0.00015 -0.00115
Br3 0.00082 0.00032 -0.00090
Br4 -0.00101 0.00408 0.00624
Br5 -0.00225 0.00153 -0.00004
Br6 -0.00102 -0.00101 -0.00121
Br7 0.00093 0.00059 0.00034
Br8 0.00018 0.00043 0.00065
Br9 -0.00086 0.00112 -0.00087
Br10 0.00585 -0.01556 -0.01119
Br11 -0.00414 0.00142 0.00123
Br12 0.00108 -0.00119 0.00016
Br13 -0.00102 0.00194 -0.00120
Br14 -0.00101 0.00048 0.00093
Br15 0.00188 -0.00066 -0.00062
Br16 0.00113 -0.00193 -0.00094
Br17 0.00122 0.00073 -0.00218
Br18 0.00039 0.00105 0.00037
Br19 0.00048 -0.00029 0.00113
Br20 0.00021 0.00090 0.00083
Br21 0.00116 0.00268 0.00089
Br22 -0.00052 -0.00082 0.00067
Br23 0.00032 0.00151 -0.00076
Br24 -0.00035 0.00167 0.00081
Br25 -0.00129 0.00093 0.00148
Br26 -0.00009 -0.00136 -0.00136
Br27 -0.00048 0.00022 -0.00038
Br28 0.00091 0.00034 -0.00129
Br29 -0.00006 0.00038 0.00128
Br30 -0.00031 0.00087 0.00031
Br31 -0.00010 0.00119 0.00045
Br32 0.00089 -0.00175 -0.00010
Pb1 -0.00002 0.00656 -0.00366
Pb2 -0.00198 0.00207 -0.00130
Pb3 -0.00154 0.00376 0.00313
Pb4 -0.00481 0.00126 0.00392
Pb5 0.00216 -0.00285 -0.00163
Pb6 0.00058 0.00087 0.00244
Pb7 0.00195 0.00232 0.00089
Pb8 -0.00133 -0.00014 0.00140
Pb9 -0.00043 0.00042 -0.00112
Pb10 0.00025 -0.00111 -0.00385
Pb11 -0.00155 -0.00135 -0.00004

Br10 moved by 0.00646 -0.01354 0.00000; energy -249274.180510
O1 -0.00209 -0.00011 0.00029
O2 0.00059 0.00319 0.00118
O3 -0.00042 0.00150 0.00365
O4 0.00007 0.00651 -0.00460
K1 -0.00089 -0.00046 -0.00083
K2 0.00125 -0.00065 -0.00011
K3 0.00072 -0.00023 0.00037
K4 -0.00092 0.00151 0.00112
K5 -0.00068 0.00001 -0.00057
K6 -0.00012 0.00013 -0.00160
K7 0.00063 0.00051 0.00015
K8 -0.00055 0.00110 -0.00004
K9 -0.00015 -0.00042 -0.00068
K10 0.00155 -0.00080 0.00027
K11 0.00101 -0.00055 -0.00025
K12 0.00174 -0.00274 -0.00036
K13 -0.00172 0.00154 0.00178
K14 -0.00063 -0.00162 0.00014
K15 0.00008 -0.00132 0.00068
K16 0.00017 0.00050 0.00045
Ca1 -0.00081 0.00022 0.00032
Br1 0.00110 0.00012 -0.00243
Br2 -0.00070 0.00059 -0.00074
Br3 0.00089 -0.00059 -0.00033
Br4 0.00206 -0.00143 -0.00569
Br5 0.00086 -0.00007 0.00165
Br6 0.00136 -0.00043 0.00034
Br7 0.00064 -0.00019 0.00019
Br8 -0.00061 0.00068 -0.00023
Br9 -0.00028 0.00069 -0.00071
Br10 -0.00560 0.01594 0.00744
Br11 0.00260 -0.00115 -0.00268
Br12 0.00058 -0.00058 -0.00055
Br13 -0.00016 -0.00069 0.00061
Br14 -0.00061 0.00070 0.00043
Br15 -0.00108 0.00080 -0.00090
Br16 -0.00105 0.00027 0.00044
Br17 0.00031 -0.00163 0.00177
Br18 0.00027 0.00060 0.00017
Br19 0.00043 -0.00053 0.00064
Br20 -0.00035 0.00054 0.00066
Br21 -0.00041 0.00044 -0.00084
Br22 -0.00016 -0.00104 0.00060
Br23 0.00081 0.00119 -0.00142
Br24 -0.00002 0.00092 0.00161
Br25 0.00103 -0.00018 -0.00126
Br26 -0.00009 -0.00131 -0.00138
Br27 -0.00040 0.00018 -0.00042
Br28 -0.00006 -0.00024 -0.00008
Br29 0.00099 -0.00017 -0.00009
Br30 -0.00019 0.00031 -0.00007
Br31 -0.00029 0.00113 0.00024
Br32 0.00090 -0.00101 -0.00015
Pb1 -0.00025 -0.00778 0.00167
Pb2 -0.00248 -0.00156 0.00219
Pb3 -0.00155 -0.00692 -0.00098
Pb4 0.00088 -0.00738 0.00142
Pb5 0.00068 -0.00038 -0.00197
Pb6 0.00061 0.00062 0.00189
Pb7 0.00188 0.00242 0.00144
Pb8 0.00043 0.00009 -0.00194
Pb9 -0.00075 -0.00119 -0.00083
Pb10 -0.00058 -0.00024 -0.00052
Pb11 -0.00049 0.00065 -0.00061

Br10 moved by -0.00284 -0.00416 0.01413; energy -249274.180288
O1 -0.00321 -0.00151 0.00401
O2 0.00106 0.00088 0.00231
O3 -0.00490 -0.00748 0.00794
O4 -0.00116 0.00572 0.00626
K1 -0.00029 -0.00143 -0.00153
K2 0.00043 0.00001 -0.00143
K3 0.00041 -0.00073 0.00076
K4 -0.00025 0.00122 0.00312
K5 -0.00079 -0.00097 0.00103
K6 -0.00029 -0.00040 -0.00152
K7 -0.00001 0.00026 -0.00088
K8 -0.00079 0.00122 -0.00078
K9 0.00064 -0.00137 -0.00035
K10 -0.00243 -0.00129 0.00361
K11 -0.00420 -0.00202 0.00270
K12 0.00088 -0.00420 -0.00149
K13 -0.00167 0.00147 0.00080
K14 0.00000 -0.00186 -0.00156
K15 -0.00002 -0.00144 0.00061
K16 0.00063 0.00107 0.00084
Ca1 -0.00037 0.00134 -0.00075
Br1 -0.00376 -0.00014 0.00932
Br2 -0.00131 0.00053 -0.00186
Br3 0.00051 -0.00014 -0.00174
Br4 0.00004 0.00250 0.00237
Br5 0.00034 0.00013 -0.00044
Br6 0.00325 -0.00017 0.00244
Br7 0.00094 0.00045 -0.00002
Br8 0.00050 0.00058 0.00123
Br9 -0.00035 0.00045 0.00001
Br10 0.01304 -0.00004 -0.04459
Br11 -0.00296 0.00169 -0.00043
Br12 0.00114 -0.00058 0.00096
Br13 -0.00070 0.00110 -0.00137
Br14 -0.00104 0.00065 0.00139
Br15 0.00189 0.00095 -0.00079
Br16 0.00215 -0.00241 0.00025
Br17 0.00032 -0.00257 0.00123
Br18 0.00048 0.00048 0.00097
Br19 0.00057 0.00027 0.00193
Br20 -0.00015 0.00057 0.00148
Br21 0.00107 0.00238 -0.00105
Br22 -0.00090 -0.00117 0.00027
Br23 0.00053 0.00153 -0.00059
Br24 -0.00077 0.00114 0.00023
Br25 -0.00281 0.00191 -0.00072
Br26 -0.00070 -0.00188 0.00029
Br27 -0.00048 0.00001 0.00016
Br28 0.00005 -0.00057 -0.00173
Br29 -0.00043 0.00048 0.00184
Br30 -0.00042 0.00042 0.00005
Br31 -0.00045 0.00089 0.00113
Br32 0.00056 -0.00163 0.00010
Pb1 0.00002 -0.00375 0.00075
Pb2 -0.00001 -0.00028 -0.00251
Pb3 0.00165 0.00472 0.01404
Pb4 -0.00095 -0.00465 0.00042
Pb5 0.00165 -0.00182 0.00115
Pb6 0.00059 0.00129 -0.00134
Pb7 0.00207 0.00324 -0.00057
Pb8 -0.00075 0.00408 -0.00054
Pb9 0.00272 0.00201 -0.00333
Pb10 -0.00011 -0.00071 -0.00453
Pb11 -0.00074 -0.00045 0.00043

Br10 moved by 0.00284 0.00416 -0.01413; energy -249274.180352
O1 0.00302 -0.00077 -0.00626
O2 0.00138 0.00483 -0.00073
O3 0.00454 0.00522 -0.00519
O4 0.00297 -0.00146 -0.00682
K1 -0.00114 -0.00012 -0.00076
K2 0.00155 -0.00101 0.00081
K3 0.00012 -0.00082 0.00012
K4 0.00054 0.00064 0.00072
K5 -0.00025 -0.00068 -0.00241
K6 0.00009 -0.00072 -0.00128
K7 0.00055 0.00114 0.00047
K8 -0.00031 0.00083 0.00041
K9 0.00060 -0.00131 -0.00071
K10 0.00369 0.00090 -0.00180
K11 0.00516 0.00268 -0.00259
K12 0.00218 -0.00193 0.00002
K13 -0.00139 0.00172 0.00256
K14 -0.00089 -0.00156 0.00111
K15 0.00032 -0.00096 0.00050
K16 0.00060 0.00094 0.00004
Ca1 -0.00187 -0.00062 0.00252
Br1 0.00356 0.00033 -0.00849
Br2 -0.00055 0.00021 -0.00004
Br3 0.00119 -0.00013 0.00051
Br4 0.00098 0.00022 -0.00166
Br5 -0.00169 0.00131 0.00208
Br6 -0.00298 -0.00129 -0.00334
Br7 0.00063 -0.00004 0.00054
Br8 -0.00092 0.00053 -0.00080
Br9 -0.00080 0.00136 -0.00159
Br10 -0.01265 -0.00015 0.03955
Br11 0.00135 -0.00141 -0.00095
Br12 0.00053 -0.00121 -0.00134
Br13 -0.00048 0.00017 0.00077
Br14 -0.00059 0.00053 -0.00004
Br15 -0.00108 -0.00084 -0.00071
Br16 -0.00205 0.00072 -0.00076
Br17 0.00121 0.00170 -0.00163
Br18 0.00018 0.00118 -0.00043
Br19 0.00033 -0.00109 -0.00015
Br20 0.00001 0.00088 0.00001
Br21 -0.00033 0.00073 0.00106
Br22 0.00021 -0.00069 0.00099
Br23 0.00059 0.00118 -0.00159
Br24 0.00040 0.00146 0.00219
Br25 0.00254 -0.00116 0.00090
Br26 0.00052 -0.00079 -0.00302
Br27 -0.00040 0.00039 -0.00096
Br28 0.00080 0.00067 0.00035
Br29 0.00133 -0.00026 -0.00063
Br30 -0.00008 0.00076 0.00017
Br31 0.00005 0.00142 -0.00044
Br32 0.00123 -0.00114 -0.00034
Pb1 -0.00027 0.00293 -0.00264
Pb2 -0.00447 0.00082 0.00338
Pb3 -0.00470 -0.00751 -0.01079
Pb4 -0.00311 -0.00134 0.00474
Pb5 0.00119 -0.00142 -0.00473
Pb6 0.00060 0.00019 0.00569
Pb7 0.00176 0.00151 0.00290
Pb8 -0.00018 -0.00409 0.00005
Pb9 -0.00386 -0.00274 0.00139
Pb10 -0.00020 -0.00065 0.00011
Pb11 -0.00130 -0.00023 -0.00107

Br11 moved by 0.01500 -0.00001 0.00000; energy -249274.180270
O1 -0.00044 -0.00226 -0.00001
O2 0.00138 0.00290 0.00059
O3 -0.00002 -0.00101 0.00089
O4 0.00725 -0.00414 0.00705
K1 -0.00068 -0.00073 -0.00117
K2 0.00098 -0.00054 -0.00028
K3 -0.00095 -0.00109 0.00032
K4 0.00106 0.00099 0.00197
K5 -0.00034 -0.00026 -0.00069
K6 -0.00041 -0.00113 -0.00134
K7 -0.00067 0.00041 -0.00083
K8 -0.00054 0.00100 -0.00034
K9 0.00184 -0.00125 -0.00038
K10 -0.00035 0.00009 0.00148
K11 0.00201 -0.00195 -0.00049
K12 0.00150 -0.00298 -0.00082
K13 -0.00158 0.00140 0.00214
K14 -0.00037 -0.00147 0.00022
K15 0.00020 -0.00130 0.00002
K16 0.00404 0.00310 -0.00044
Ca1 -0.00017 0.00064 0.00107
Br1 0.00010 0.00010 -0.00001
Br2 0.00129 0.00387 0.00139
Br3 0.00249 -0.00149 0.00131
Br4 -0.00053 0.00307 0.00308
Br5 0.00004 0.00063 0.00046
Br6 0.00101 -0.00075 -0.00018
Br7 0.00099 0.00007 0.00040
Br8 -0.00008 0.00053 0.00045
Br9 -0.00079 0.00061 -0.00093
Br10 0.00231 -0.00261 -0.00469
Br11 -0.04763 -0.00615 -0.00130
Br12 0.00106 -0.00102 0.00014
Br13 -0.00070 0.00215 -0.00111
Br14 -0.00110 0.00057 0.00072
Br15 0.00876 -0.00342 0.00037
Br16 -0.00046 -0.00068 -0.00005
Br17 0.00036 -0.00111 -0.00031
Br18 0.00045 0.00090 0.00033
Br19 0.00062 -0.00035 0.00075
Br20 0.00023 0.00080 0.00069
Br21 0.00021 0.00141 0.00016
Br22 0.00012 -0.00099 0.00093
Br23 0.00347 0.00007 -0.00395
Br24 -0.00007 0.00193 0.00093
Br25 0.00029 0.00030 0.00007
Br26 -0.00022 -0.00141 -0.00133
Br27 -0.00050 0.00020 -0.00044
Br28 0.00163 0.00073 -0.00215
Br29 0.00022 0.00027 0.00096
Br30 -0.00024 0.00073 0.00016
Br31 -0.00016 0.00121 0.00071
Br32 -0.00019 -0.00036 -0.00161
Pb1 0.01770 0.01092 -0.00494
Pb2 0.00115 0.00100 -0.00127
Pb3 -0.00147 -0.00142 0.00247
Pb4 -0.00318 0.00122 0.00229
Pb5 0.00037 -0.00369 -0.00119
Pb6 0.00024 0.00118 0.00161
Pb7 0.00195 0.00236 0.00102
Pb8 -0.00011 -0.00004 0.00043
Pb9 -0.00103 -0.00044 -0.00095
Pb10 0.00021 -0.00089 -0.00309
Pb11 -0.00258 -0.00044 -0.00131

Br11 moved by -0.01500 0.00001 0.00000; energy -249274.180287
O1 0.00021 -0.00002 -0.00221
O2 0.00105 0.00282 0.00100
O3 -0.00024 -0.00116 0.00172
O4 -0.00558 0.00861 -0.00762
K1 -0.00076 -0.00081 -0.00113
K2 0.00101 -0.00046 -0.00033
K3 0.00150 -0.00043 0.00056
K4 -0.00078 0.00088 0.00186
K5 -0.00069 -0.00141 -0.00070
K6 0.00020 0.00003 -0.00146
K7 0.00121 0.00099 0.00044
K8 -0.00056 0.00105 -0.00003
K9 -0.00061 -0.00143 -0.00068
K10 0.00177 -0.00046 0.00029
K11 -0.00123 0.00254 0.00062
K12 0.00157 -0.00314 -0.00064
K13 -0.00147 0.00179 0.00122
K14 -0.00051 -0.00195 -0.00067
K15 0.00009 -0.00110 0.00109
K16 -0.00238 -0.00090 0.00122
Ca1 -0.00208 0.00010 0.00071
Br1 -0.00025 0.00009 0.00073
Br2 -0.00315 -0.00310 -0.00325
Br3 -0.00078 0.00121 -0.00252
Br4 0.00159 -0.00039 -0.00246
Br5 -0.00139 0.00083 0.00117
Br6 -0.00067 -0.00069 -0.00070
Br7 0.00057 0.00033 0.00013
Br8 -0.00034 0.00057 -0.00002
Br9 -0.00036 0.00120 -0.00065
Br10 -0.00212 0.00274 0.00058
Br11 0.04754 0.00675 0.00014
Br12 0.00061 -0.00075 -0.00051
Br13 -0.00045 -0.00086 0.00050
Br14 -0.00052 0.00060 0.00063
Br15 -0.00807 0.00358 -0.00192
Br16 0.00055 -0.00099 -0.00046
Br17 0.00117 0.00019 -0.00007
Br18 0.00022 0.00075 0.00021
Br19 0.00028 -0.00047 0.00103
Br20 -0.00037 0.00064 0.00080
Br21 0.00053 0.00171 -0.00012
Br22 -0.00081 -0.00086 0.00034
Br23 -0.00233 0.00261 0.00172
Br24 -0.00030 0.00066 0.00149
Br25 -0.00054 0.00045 0.00012
Br26 0.00005 -0.00126 -0.00140
Br27 -0.00037 0.00020 -0.00036
Br28 -0.00079 -0.00063 0.00080
Br29 0.00069 -0.00006 0.00024
Br30 -0.00026 0.00045 0.00008
Br31 -0.00024 0.00111 -0.00001
Br32 0.00196 -0.00243 0.00138
Pb1 -0.01968 -0.01236 0.00323
Pb2 -0.00567 -0.00045 0.00208
Pb3 -0.00161 -0.00169 -0.00034
Pb4 -0.00077 -0.00735 0.00312
Pb5 0.00245 0.00044 -0.00240
Pb6 0.00094 0.00030 0.00272
Pb7 0.00187 0.00239 0.00130
Pb8 -0.00083 0.00001 -0.00096
Pb9 -0.00013 -0.00031 -0.00100
Pb10 -0.00053 -0.00047 -0.00131
Pb11 0.00055 -0.00025 0.00065

Br11 moved by -0.00646 0.01354 0.00000; energy -249274.180422
O1 -0.00044 -0.00056 -0.00163
O2 0.00125 0.00281 0.00066
O3 -0.00024 -0.00159 0.00166
O4 -0.00572 0.00281 -0.00348
K1 -0.00075 -0.00084 -0.00111
K2 0.00097 -0.00052 -0.00027
K3 0.00084 -0.00106 0.00040
K4 -0.00076 0.00255 -0.00069
K5 -0.00030 -0.00165 -0.00063
K6 -0.00038 -0.00088 -0.00144
K7 0.00069 0.00094 -0.00019
K8 -0.00057 0.00109 -0.00009
K9 -0.00084 0.00621 0.00174
K10 0.00109 0.00008 0.00079
K11 -0.00060 0.00581 0.00169
K12 0.00157 -0.00316 -0.00068
K13 -0.00173 0.00196 0.00176
K14 -0.00041 -0.00185 -0.00054
K15 0.00012 -0.00119 0.00049
K16 0.00038 0.00171 0.00053
Ca1 -0.00053 -0.00046 0.00117
Br1 -0.00023 0.00009 0.00068
Br2 0.00025 0.00124 -0.00026
Br3 -0.00062 0.00088 -0.00241
Br4 0.00199 0.00129 0.00047
Br5 -0.00085 0.00115 0.00101
Br6 -0.00014 -0.00079 -0.00060
Br7 0.00072 0.00035 0.00005
Br8 -0.00017 0.00053 0.00023
Br9 -0.00072 0.00142 -0.00046
Br10 -0.00321 0.00137 0.00014
Br11 0.01386 -0.02541 0.00009
Br12 0.00026 -0.00096 -0.00073
Br13 0.00190 0.00398 -0.00209
Br14 -0.00068 0.00047 0.00065
Br15 -0.00027 0.00000 -0.00075
Br16 0.00027 -0.00110 -0.00028
Br17 0.00037 0.00045 -0.00025
Br18 0.00040 0.00092 0.00023
Br19 0.00036 -0.00047 0.00098
Br20 -0.00015 0.00112 0.00076
Br21 0.00031 0.00218 0.00033
Br22 -0.00057 -0.00106 0.00049
Br23 -0.00136 0.00152 0.00088
Br24 0.00022 0.00155 0.00142
Br25 -0.00026 0.00060 0.00018
Br26 -0.00013 -0.00128 -0.00154
Br27 -0.00043 0.00017 -0.00047
Br28 0.00015 -0.00012 -0.00057
Br29 0.00046 0.00011 0.00062
Br30 -0.00024 0.00059 0.00003
Br31 -0.00022 0.00107 -0.00001
Br32 0.00159 0.00041 -0.00232
Pb1 -0.00397 0.00249 -0.00079
Pb2 -0.00211 0.00138 0.00240
Pb3 -0.00140 -0.00151 -0.00032
Pb4 -0.00044 -0.00497 0.00291
Pb5 0.00022 -0.00343 -0.00217
Pb6 0.00092 0.00025 0.00258
Pb7 0.00193 0.00237 0.00139
Pb8 -0.00073 0.00045 -0.00011
Pb9 -0.00033 -0.00022 -0.00099
Pb10 -0.00027 -0.00069 -0.00244
Pb11 -0.00036 -0.00065 0.00086

Br11 moved by 0.00646 -0.01354 0.00000; energy -249274.180407
O1 0.00020 -0.00172 -0.00058
O2 0.00118 0.00291 0.00092
O3 -0.00003 -0.00059 0.00096
O4 0.00743 0.00152 0.00300
K1 -0.00070 -0.00070 -0.00118
K2 0.00102 -0.00048 -0.00034
K3 -0.00030 -0.00048 0.00048
K4 0.00103 -0.00066 0.00455
K5 -0.00073 -0.00002 -0.00076
K6 0.00017 -0.00023 -0.00135
K7 -0.00014 0.00045 -0.00022
K8 -0.00052 0.00096 -0.00029
K9 0.00216 -0.00944 -0.00301
K10 0.00033 -0.00043 0.00099
K11 0.00134 -0.00483 -0.00143
K12 0.00150 -0.00295 -0.00078
K13 -0.00133 0.00123 0.00160
K14 -0.00048 -0.00156 0.00009
K15 0.00017 -0.00121 0.00061
K16 0.00081 0.00028 0.00038
Ca1 -0.00171 0.00119 0.00061
Br1 0.00008 0.00010 0.00004
Br2 -0.00212 -0.00051 -0.00163
Br3 0.00234 -0.00116 0.00121
Br4 -0.00097 0.00142 0.00018
Br5 -0.00051 0.00030 0.00062
Br6 0.00048 -0.00065 -0.00027
Br7 0.00085 0.00006 0.00047
Br8 -0.00026 0.00057 0.00019
Br9 -0.00043 0.00039 -0.00112
Br10 0.00337 -0.00127 -0.00425
Br11 -0.01547 0.02588 -0.00142
Br12 0.00140 -0.00082 0.00035
Br13 -0.00311 -0.00277 0.00152
Br14 -0.00094 0.00071 0.00071
Br15 0.00111 0.00008 -0.00078
Br16 -0.00019 -0.00057 -0.00023
Br17 0.00115 -0.00138 -0.00014
Br18 0.00027 0.00073 0.00032
Br19 0.00054 -0.00034 0.00080
Br20 0.00001 0.00032 0.00073
Br21 0.00043 0.00095 -0.00029
Br22 -0.00012 -0.00079 0.00078
Br23 0.00250 0.00118 -0.00308
Br24 -0.00058 0.00105 0.00099
Br25 0.00001 0.00014 0.00001
Br26 -0.00005 -0.00139 -0.00120
Br27 -0.00045 0.00022 -0.00033
Br28 0.00072 0.00022 -0.00080
Br29 0.00045 0.00011 0.00058
Br30 -0.00026 0.00060 0.00020
Br31 -0.00017 0.00124 0.00071
Br32 0.00022 -0.00315 0.00203
Pb1 0.00374 -0.00323 -0.00099
Pb2 -0.00235 -0.00085 -0.00154
Pb3 -0.00167 -0.00159 0.00244
Pb4 -0.00349 -0.00112 0.00250
Pb5 0.00261 0.00020 -0.00142
Pb6 0.00027 0.00124 0.00175
Pb7 0.00190 0.00237 0.00094
Pb8 -0.00019 -0.00047 -0.00041
Pb9 -0.00083 -0.00053 -0.00097
Pb10 -0.00004 -0.00067 -0.00196
Pb11 -0.00169 -0.00006 -0.00152

Br11 moved by -0.00284 -0.00416 0.01413; energy -249274.180432
O1 0.00191 -0.00276 -0.00176
O2 0.00084 0.00250 0.00178
O3 -0.00050 -0.00114 0.00173
O4 0.00749 0.00280 -0.00210
K1 -0.00067 -0.00076 -0.00156
K2 0.00101 -0.00047 -0.00075
K3 0.00063 -0.00070 0.00112
K4 0.00192 -0.00206 0.01245
K5 -0.00074 -0.00070 -0.00052
K6 0.00022 -0.00030 -0.00107
K7 0.00040 0.00073 0.00004
K8 -0.00061 0.00104 -0.00068
K9 0.00025 -0.00140 0.00061
K10 0.00080 -0.00020 0.00084
K11 0.00015 0.00028 0.00136
K12 0.00145 -0.00308 -0.00119
K13 -0.00123 0.00165 0.00101
K14 -0.00046 -0.00188 -0.00072
K15 0.00009 -0.00134 0.00019
K16 -0.00170 -0.00033 0.00211
Ca1 -0.00191 0.00104 0.00073
Br1 -0.00016 0.00021 0.00089
Br2 -0.00035 0.00075 -0.00120
Br3 0.00152 -0.00064 -0.00049
Br4 0.00202 0.00172 -0.00060
Br5 -0.00056 0.00038 0.00009
Br6 -0.00006 -0.00077 -0.00059
Br7 0.00087 -0.00008 0.00065
Br8 -0.00011 0.00062 0.00061
Br9 -0.00036 0.00077 -0.00071
Br10 -0.00189 0.00144 -0.00184
Br11 0.00921 0.01064 -0.02326
Br12 0.00240 -0.00059 0.00138
Br13 -0.00251 -0.00315 0.00083
Br14 -0.00077 0.00076 0.00113
Br15 -0.00252 0.00152 -0.00167
Br16 -0.00026 -0.00060 0.00032
Br17 0.00084 -0.00062 -0.00075
Br18 0.00028 0.00078 0.00050
Br19 0.00049 -0.00042 0.00135
Br20 -0.00016 0.00056 0.00087
Br21 0.00042 0.00151 0.00003
Br22 0.00014 -0.00084 0.00101
Br23 -0.00196 0.00254 0.00049
Br24 -0.00056 0.00120 0.00048
Br25 -0.00021 0.00040 0.00026
Br26 -0.00010 -0.00133 -0.00077
Br27 -0.00045 0.00013 0.00000
Br28 0.00022 -0.00006 -0.00036
Br29 0.00038 0.00022 0.00097
Br30 -0.00033 0.00069 0.00060
Br31 -0.00021 0.00114 0.00101
Br32 0.00058 -0.00433 0.00231
Pb1 -0.00638 -0.00645 0.00560
Pb2 -0.00726 0.00116 -0.00121
Pb3 -0.00119 -0.00171 0.00026
Pb4 -0.00320 -0.00243 0.00480
Pb5 0.00236 -0.00050 -0.00120
Pb6 0.00019 0.00124 0.00131
Pb7 0.00200 0.00266 -0.00004
Pb8 0.00017 0.00006 -0.00118
Pb9 -0.00052 -0.00037 -0.00180
Pb10 -0.00029 -0.00092 -0.00268
Pb11 -0.00109 -0.00022 -0.00104

Br11 moved by 0.00284 0.00416 -0.01413; energy -249274.180451
O1 -0.00220 0.00053 -0.00043
O2 0.00159 0.00323 -0.00020
O3 0.00023 -0.00103 0.00088
O4 -0.00572 0.00156 0.00171
K1 -0.00077 -0.00078 -0.00073
K2 0.00097 -0.00053 0.00014
K3 -0.00009 -0.00084 -0.00024
K4 -0.00147 0.00375 -0.00798
K5 -0.00030 -0.00098 -0.00087
K6 -0.00043 -0.00081 -0.00173
K7 0.00014 0.00066 -0.00045
K8 -0.00048 0.00101 0.00030
K9 0.00098 -0.00124 -0.00165
K10 0.00062 -0.00016 0.00095
K11 0.00062 0.00027 -0.00124
K12 0.00162 -0.00304 -0.00027
K13 -0.00183 0.00154 0.00235
K14 -0.00043 -0.00153 0.00027
K15 0.00021 -0.00106 0.00092
K16 0.00303 0.00238 -0.00122
Ca1 -0.00032 -0.00032 0.00105
Br1 0.00001 -0.00001 -0.00018
Br2 -0.00152 -0.00003 -0.00070
Br3 0.00018 0.00038 -0.00076
Br4 -0.00098 0.00097 0.00126
Br5 -0.00080 0.00107 0.00154
Br6 0.00040 -0.00067 -0.00028
Br7 0.00071 0.00048 -0.00013
Br8 -0.00031 0.00048 -0.00018
Br9 -0.00078 0.00105 -0.00087
Br10 0.00211 -0.00135 -0.00233
Br11 -0.01104 -0.01022 0.02138
Br12 -0.00077 -0.00119 -0.00179
Br13 0.00131 0.00433 -0.00140
Br14 -0.00085 0.00041 0.00023
Br15 0.00334 -0.00143 0.00015
Br16 0.00033 -0.00107 -0.00083
Br17 0.00067 -0.00030 0.00037
Br18 0.00038 0.00087 0.00004
Br19 0.00041 -0.00040 0.00042
Br20 0.00002 0.00088 0.00062
Br21 0.00032 0.00161 0.00000
Br22 -0.00082 -0.00102 0.00026
Br23 0.00313 0.00014 -0.00269
Br24 0.00019 0.00140 0.00193
Br25 -0.00003 0.00035 -0.00007
Br26 -0.00008 -0.00134 -0.00197
Br27 -0.00042 0.00027 -0.00080
Br28 0.00064 0.00016 -0.00102
Br29 0.00054 0.00000 0.00024
Br30 -0.00017 0.00049 -0.00037
Br31 -0.00019 0.00118 -0.00032
Br32 0.00122 0.00165 -0.00262
Pb1 0.00601 0.00570 -0.00743
Pb2 0.00286 -0.00063 0.00202
Pb3 -0.00188 -0.00140 0.00188
Pb4 -0.00073 -0.00366 0.00059
Pb5 0.00048 -0.00272 -0.00239
Pb6 0.00102 0.00023 0.00303
Pb7 0.00183 0.00209 0.00237
Pb8 -0.00109 -0.00008 0.00067
Pb9 -0.00065 -0.00038 -0.00015
Pb10 -0.00003 -0.00044 -0.00172
Pb11 -0.00095 -0.00047 0.00040

Br12 moved by 0.01500 -0.00001 0.00000; energy -249274.180339
O1 -0.00542 0.00264 -0.00237
O2 0.00043 0.00468 -0.00050
O3 -0.00027 -0.00074 0.00152
O4 -0.00674 0.00211 0.00308
K1 -0.00119 -0.00081 -0.00138
K2 0.00096 -0.00069 -0.00041
K3 0.00030 -0.00095 0.00074
K4 0.00001 0.00103 0.00157
K5 -0.00056 -0.00087 -0.00080
K6 -0.00069 -0.00054 -0.00105
K7 0.00993 0.00461 -0.00759
K8 -0.00085 0.00121 -0.00049
K9 0.00033 -0.00086 -0.00017
K10 0.00074 -0.00015 0.00081
K11 0.00047 0.00001 -0.00037
K12 0.00141 -0.00341 -0.00195
K13 -0.00283 0.00177 0.00228
K14 -0.00075 -0.00176 -0.00034
K15 0.00019 -0.00112 0.00036
K16 -0.00009 0.00112 0.00055
Ca1 0.00014 -0.00134 0.00171
Br1 -0.00008 0.00034 0.00073
Br2 -0.00083 0.00038 -0.00078
Br3 0.00103 -0.00022 -0.00030
Br4 0.00029 0.00034 0.00047
Br5 -0.00065 0.00067 0.00069
Br6 0.00101 -0.00167 -0.00177
Br7 0.00079 0.00014 0.00055
Br8 -0.00094 0.00041 0.00001
Br9 -0.00105 -0.00236 -0.00282
Br10 -0.00003 0.00024 -0.00172
Br11 -0.00058 -0.00038 0.00088
Br12 -0.04043 -0.00534 -0.01058
Br13 -0.00053 0.00043 -0.00016
Br14 0.00266 -0.00081 -0.00031
Br15 -0.00042 -0.00014 -0.00104
Br16 0.00011 -0.00081 -0.00012
Br17 0.00060 -0.00016 -0.00027
Br18 0.00079 0.00033 0.00021
Br19 0.00543 0.00004 0.00251
Br20 0.00002 0.00154 0.00046
Br21 0.00032 0.00171 0.00019
Br22 -0.00030 -0.00105 0.00090
Br23 0.00149 0.00105 -0.00149
Br24 -0.00009 0.00146 0.00144
Br25 0.00000 0.00032 0.00024
Br26 -0.00156 -0.00081 -0.00125
Br27 0.00041 0.00050 -0.00026
Br28 0.00020 0.00002 -0.00052
Br29 0.00059 -0.00033 0.00053
Br30 -0.00013 0.00014 -0.00046
Br31 -0.00063 -0.00050 0.00327
Br32 0.00400 0.00247 0.00031
Pb1 0.00083 0.00082 -0.00213
Pb2 0.02167 0.00188 0.01353
Pb3 -0.00155 -0.00164 0.00049
Pb4 0.00042 -0.00451 0.00350
Pb5 0.00123 -0.00147 -0.00189
Pb6 0.00740 -0.00035 0.00518
Pb7 0.00421 0.00147 0.00135
Pb8 -0.00067 -0.00020 -0.00020
Pb9 0.00017 -0.00064 -0.00159
Pb10 -0.00005 0.00121 -0.00182
Pb11 -0.00073 -0.00047 -0.00122

Br12 moved by -0.01500 0.00001 0.00000; energy -249274.180314
O1 0.00512 -0.00499 0.00007
O2 0.00200 0.00105 0.00207
O3 0.00000 -0.00143 0.00110
O4 0.00843 0.00226 -0.00352
K1 -0.00026 -0.00073 -0.00091
K2 0.00103 -0.00031 -0.00021
K3 0.00024 -0.00059 0.00014
K4 0.00027 0.00084 0.00226
K5 -0.00048 -0.00080 -0.00060
K6 0.00048 -0.00057 -0.00175
K7 -0.00978 -0.00345 0.00759
K8 -0.00025 0.00084 0.00011
K9 0.00090 -0.00181 -0.00088
K10 0.00068 -0.00021 0.00097
K11 0.00029 0.00056 0.00050
K12 0.00165 -0.00270 0.00049
K13 -0.00024 0.00141 0.00108
K14 -0.00014 -0.00165 -0.00011
K15 0.00011 -0.00128 0.00074
K16 0.00131 0.00088 0.00034
Ca1 -0.00236 0.00208 0.00007
Br1 -0.00007 -0.00014 -0.00001
Br2 -0.00103 0.00036 -0.00112
Br3 0.00067 -0.00004 -0.00093
Br4 0.00073 0.00234 0.00017
Br5 -0.00071 0.00078 0.00094
Br6 -0.00068 0.00025 0.00091
Br7 0.00078 0.00027 -0.00002
Br8 0.00051 0.00073 0.00043
Br9 -0.00010 0.00415 0.00122
Br10 0.00026 -0.00016 -0.00243
Br11 -0.00103 0.00067 -0.00227
Br12 0.04197 0.00353 0.00918
Br13 -0.00064 0.00083 -0.00043
Br14 -0.00415 0.00194 0.00163
Br15 0.00121 0.00025 -0.00049
Br16 -0.00003 -0.00086 -0.00039
Br17 0.00092 -0.00076 -0.00012
Br18 -0.00012 0.00131 0.00033
Br19 -0.00467 -0.00087 -0.00077
Br20 -0.00016 -0.00010 0.00103
Br21 0.00042 0.00142 -0.00015
Br22 -0.00039 -0.00080 0.00037
Br23 -0.00037 0.00165 -0.00069
Br24 -0.00028 0.00114 0.00097
Br25 -0.00025 0.00043 -0.00005
Br26 0.00139 -0.00185 -0.00148
Br27 -0.00128 -0.00010 -0.00054
Br28 0.00065 0.00009 -0.00085
Br29 0.00032 0.00054 0.00067
Br30 -0.00037 0.00103 0.00069
Br31 0.00026 0.00281 -0.00255
Br32 -0.00219 -0.00521 -0.00056
Pb1 -0.00108 -0.00157 0.00036
Pb2 -0.02553 -0.00113 -0.01187
Pb3 -0.00152 -0.00147 0.00164
Pb4 -0.00436 -0.00161 0.00193
Pb5 0.00160 -0.00177 -0.00170
Pb6 -0.00622 0.00195 -0.00081
Pb7 -0.00032 0.00330 0.00090
Pb8 -0.00025 0.00017 -0.00033
Pb9 -0.00133 -0.00011 -0.00037
Pb10 -0.00026 -0.00258 -0.00258
Pb11 -0.00131 -0.00023 0.00056

Br12 moved by -0.00646 0.01354 0.00000; energy -249274.180303
O1 0.00589 0.00147 0.00826
O2 0.00166 0.00222 0.00120
O3 0.00009 -0.00116 0.00120
O4 0.00376 0.00101 -0.00190
K1 -0.00056 -0.00075 -0.00140
K2 0.00058 -0.00107 -0.00011
K3 0.00001 -0.00089 0.00049
K4 0.00024 0.00088 0.00199
K5 -0.00046 -0.00083 -0.00083
K6 0.00040 -0.00111 -0.00170
K7 -0.00117 0.00051 0.00086
K8 -0.00009 0.00088 0.00021
K9 0.00118 -0.00194 -0.00104
K10 0.00068 -0.00018 0.00089
K11 0.00025 0.00045 0.00012
K12 0.00100 -0.00268 -0.00145
K13 -0.00091 0.00198 0.00180
K14 -0.00065 -0.00250 0.00024
K15 0.00038 -0.00127 0.00024
K16 0.00102 0.00105 0.00023
Ca1 -0.00404 -0.00003 0.00002
Br1 0.00007 0.00029 0.00028
Br2 -0.00100 0.00038 -0.00093
Br3 0.00074 -0.00004 -0.00074
Br4 -0.00079 0.00300 -0.00240
Br5 -0.00091 0.00091 0.00115
Br6 -0.00163 -0.00126 0.00135
Br7 0.00069 0.00011 0.00023
Br8 -0.00109 0.00511 0.00355
Br9 -0.00008 0.00820 0.00292
Br10 0.00026 -0.00031 -0.00199
Br11 -0.00103 0.00025 -0.00117
Br12 0.01480 -0.04112 -0.00499
Br13 -0.00065 0.00078 -0.00040
Br14 -0.00411 0.00165 0.00145
Br15 0.00077 -0.00041 -0.00077
Br16 0.00021 -0.00064 -0.00002
Br17 0.00098 -0.00040 0.00037
Br18 -0.00084 0.00249 0.00017
Br19 -0.00061 -0.00118 0.00053
Br20 0.00066 0.00131 0.00076
Br21 0.00041 0.00137 0.00011
Br22 -0.00044 -0.00079 0.00045
Br23 0.00070 0.00175 -0.00113
Br24 -0.00018 0.00132 0.00105
Br25 -0.00012 0.00038 0.00013
Br26 0.00234 -0.00093 -0.00246
Br27 -0.00065 -0.00014 -0.00049
Br28 0.00063 0.00010 -0.00073
Br29 -0.00056 0.00135 0.00119
Br30 -0.00022 0.00048 0.00015
Br31 -0.00071 0.00261 -0.00458
Br32 -0.00060 -0.00342 -0.00039
Pb1 -0.00056 0.00008 0.00034
Pb2 -0.00527 0.00548 0.00312
Pb3 -0.00171 -0.00157 0.00100
Pb4 -0.00226 -0.00077 -0.00007
Pb5 0.00160 -0.00181 -0.00194
Pb6 -0.01040 0.02204 -0.00199
Pb7 0.00150 0.00477 -0.00006
Pb8 -0.00058 0.00002 -0.00026
Pb9 -0.00096 -0.00065 -0.00021
Pb10 0.00346 -0.00678 -0.00223
Pb11 -0.00115 -0.00009 0.00032

Br12 moved by 0.00646 -0.01354 0.00000; energy -249274.180348
O1 -0.00609 -0.00375 -0.01040
O2 0.00078 0.00347 0.00041
O3 -0.00036 -0.00101 0.00141
O4 -0.00193 0.00337 0.00138
K1 -0.00088 -0.00080 -0.00089
K2 0.00141 0.00007 -0.00050
K3 0.00053 -0.00065 0.00040
K4 0.00003 0.00099 0.00185
K5 -0.00057 -0.00084 -0.00056
K6 -0.00060 0.00001 -0.00110
K7 0.00177 0.00089 -0.00131
K8 -0.00101 0.00118 -0.00057
K9 0.00005 -0.00075 -0.00002
K10 0.00073 -0.00018 0.00090
K11 0.00051 0.00013 0.00002
K12 0.00207 -0.00345 -0.00002
K13 -0.00215 0.00121 0.00155
K14 -0.00025 -0.00092 -0.00068
K15 -0.00009 -0.00113 0.00087
K16 0.00021 0.00095 0.00066
Ca1 0.00177 0.00078 0.00174
Br1 -0.00022 -0.00009 0.00044
Br2 -0.00086 0.00036 -0.00097
Br3 0.00096 -0.00022 -0.00049
Br4 0.00182 -0.00033 0.00312
Br5 -0.00045 0.00053 0.00048
Br6 0.00194 -0.00019 -0.00220
Br7 0.00088 0.00029 0.00029
Br8 0.00065 -0.00408 -0.00324
Br9 -0.00104 -0.00627 -0.00442
Br10 -0.00003 0.00039 -0.00217
Br11 -0.00059 0.00006 -0.00026
Br12 -0.01265 0.03742 0.00462
Br13 -0.00053 0.00048 -0.00020
Br14 0.00258 -0.00046 -0.00011
Br15 0.00003 0.00052 -0.00077
Br16 -0.00013 -0.00103 -0.00049
Br17 0.00055 -0.00053 -0.00075
Br18 0.00147 -0.00085 0.00037
Br19 0.00153 0.00036 0.00125
Br20 -0.00080 0.00013 0.00073
Br21 0.00033 0.00175 -0.00007
Br22 -0.00024 -0.00107 0.00082
Br23 0.00043 0.00097 -0.00105
Br24 -0.00018 0.00127 0.00136
Br25 -0.00013 0.00037 0.00006
Br26 -0.00248 -0.00174 -0.00029
Br27 -0.00024 0.00052 -0.00031
Br28 0.00022 0.00000 -0.00064
Br29 0.00149 -0.00114 -0.00002
Br30 -0.00028 0.00071 0.00010
Br31 0.00031 -0.00028 0.00520
Br32 0.00236 0.00060 0.00013
Pb1 0.00030 -0.00088 -0.00209
Pb2 0.00074 -0.00495 -0.00224
Pb3 -0.00136 -0.00154 0.00113
Pb4 -0.00170 -0.00529 0.00549
Pb5 0.00124 -0.00143 -0.00165
Pb6 0.01100 -0.01865 0.00642
Pb7 0.00234 -0.00001 0.00236
Pb8 -0.00033 -0.00004 -0.00026
Pb9 -0.00022 -0.00009 -0.00173
Pb10 -0.00378 0.00543 -0.00212
Pb11 -0.00089 -0.00060 -0.00097

Br12 moved by -0.00284 -0.00416 0.01413; energy -249274.180350
O1 -0.00153 0.00511 -0.00215
O2 0.00130 -0.00039 0.00407
O3 -0.00058 -0.00188 0.00208
O4 -0.00044 0.00281 0.00452
K1 -0.00059 -0.00094 -0.00122
K2 0.00098 -0.00032 0.00008
K3 0.00043 -0.00060 0.00006
K4 0.00001 0.00102 0.00135
K5 -0.00058 -0.00092 -0.00107
K6 -0.00045 -0.00056 -0.00118
K7 -0.01123 -0.00431 0.00919
K8 -0.00087 0.00122 -0.00021
K9 0.00031 -0.00096 -0.00056
K10 0.00076 -0.00011 0.00037
K11 0.00039 0.00004 -0.00053
K12 0.00088 -0.00359 -0.00144
K13 -0.00187 0.00167 0.00276
K14 -0.00018 -0.00158 0.00023
K15 0.00016 -0.00128 0.00029
K16 0.00031 0.00103 0.00013
Ca1 -0.00009 -0.00068 0.00225
Br1 -0.00024 -0.00004 0.00056
Br2 -0.00087 0.00037 -0.00052
Br3 0.00119 -0.00026 0.00026
Br4 0.00163 -0.00047 0.00165
Br5 -0.00098 0.00097 0.00141
Br6 0.00017 0.00052 -0.00126
Br7 0.00084 0.00027 0.00063
Br8 -0.00054 0.00308 0.00095
Br9 -0.00106 -0.00101 -0.00228
Br10 0.00002 0.00041 -0.00100
Br11 -0.00051 -0.00013 0.00045
Br12 0.00060 0.00314 -0.03938
Br13 -0.00058 0.00038 0.00018
Br14 -0.00178 0.00090 0.00013
Br15 0.00004 0.00019 -0.00027
Br16 0.00014 -0.00095 0.00002
Br17 0.00069 -0.00009 -0.00005
Br18 0.00072 0.00076 -0.00026
Br19 0.00137 -0.00011 0.00023
Br20 -0.00032 0.00050 0.00021
Br21 0.00038 0.00182 0.00035
Br22 -0.00018 -0.00115 0.00124
Br23 0.00022 0.00103 -0.00124
Br24 0.00009 0.00134 0.00190
Br25 0.00000 0.00029 0.00046
Br26 -0.00033 -0.00210 -0.00212
Br27 -0.00203 -0.00048 -0.00055
Br28 0.00029 0.00000 0.00005
Br29 0.00075 -0.00023 0.00011
Br30 -0.00062 0.00159 0.00184
Br31 0.00158 -0.00359 0.00725
Br32 0.00327 0.00163 0.00038
Pb1 0.00020 0.00094 -0.00341
Pb2 0.00815 0.00018 0.01194
Pb3 -0.00139 -0.00121 0.00013
Pb4 -0.00036 -0.00556 0.00147
Pb5 0.00148 -0.00165 -0.00322
Pb6 0.00065 0.00020 0.00907
Pb7 0.00203 0.00362 -0.00054
Pb8 0.00021 0.00018 -0.00172
Pb9 -0.00044 0.00121 -0.00136
Pb10 -0.00060 -0.00054 -0.00051
Pb11 -0.00101 -0.00073 -0.00224

Br12 moved by 0.00284 0.00416 -0.01413; energy -249274.180354
O1 0.00128 -0.00742 -0.00014
O2 0.00111 0.00618 -0.00255
O3 0.00032 -0.00028 0.00053
O4 0.00227 0.00159 -0.00493
K1 -0.00086 -0.00060 -0.00108
K2 0.00101 -0.00068 -0.00070
K3 0.00012 -0.00094 0.00083
K4 0.00026 0.00085 0.00248
K5 -0.00046 -0.00075 -0.00033
K6 0.00024 -0.00054 -0.00162
K7 0.01121 0.00548 -0.00928
K8 -0.00023 0.00083 -0.00016
K9 0.00092 -0.00171 -0.00048
K10 0.00065 -0.00025 0.00141
K11 0.00038 0.00053 0.00067
K12 0.00219 -0.00252 -0.00003
K13 -0.00119 0.00152 0.00060
K14 -0.00071 -0.00183 -0.00068
K15 0.00013 -0.00112 0.00081
K16 0.00091 0.00098 0.00077
Ca1 -0.00212 0.00142 -0.00047
Br1 0.00009 0.00024 0.00017
Br2 -0.00099 0.00037 -0.00138
Br3 0.00050 -0.00001 -0.00150
Br4 -0.00057 0.00313 -0.00097
Br5 -0.00037 0.00047 0.00021
Br6 0.00016 -0.00196 0.00039
Br7 0.00073 0.00013 -0.00011
Br8 0.00012 -0.00200 -0.00051
Br9 -0.00008 0.00279 0.00068
Br10 0.00021 -0.00033 -0.00317
Br11 -0.00111 0.00043 -0.00186
Br12 0.00113 -0.00497 0.03871
Br13 -0.00059 0.00088 -0.00079
Br14 0.00016 0.00027 0.00123
Br15 0.00076 -0.00008 -0.00127
Br16 -0.00006 -0.00072 -0.00052
Br17 0.00082 -0.00083 -0.00034
Br18 -0.00004 0.00088 0.00081
Br19 -0.00044 -0.00070 0.00157
Br20 0.00018 0.00094 0.00128
Br21 0.00036 0.00130 -0.00032
Br22 -0.00051 -0.00070 0.00002
Br23 0.00089 0.00168 -0.00094
Br24 -0.00046 0.00126 0.00051
Br25 -0.00024 0.00046 -0.00027
Br26 0.00014 -0.00055 -0.00060
Br27 0.00120 0.00090 -0.00025
Br28 0.00056 0.00010 -0.00143
Br29 0.00016 0.00045 0.00110
Br30 0.00013 -0.00044 -0.00164
Br31 -0.00206 0.00607 -0.00677
Br32 -0.00147 -0.00440 -0.00063
Pb1 -0.00046 -0.00170 0.00166
Pb2 -0.01226 0.00050 -0.01075
Pb3 -0.00168 -0.00191 0.00201
Pb4 -0.00358 -0.00056 0.00397
Pb5 0.00135 -0.00159 -0.00036
Pb6 0.00058 0.00126 -0.00475
Pb7 0.00189 0.00113 0.00281
Pb8 -0.00114 -0.00020 0.00122
Pb9 -0.00072 -0.00199 -0.00060
Pb10 0.00028 -0.00081 -0.00391
Pb11 -0.00103 0.00004 0.00161

Br13 moved by 0.01500 -0.00001 0.00000; energy -249274.180386
O1 -0.00019 -0.00161 -0.00070
O2 0.00208 0.00285 -0.00001
O3 0.00012 -0.00193 0.00116
O4 0.00029 -0.00006 0.00244
K1 -0.00037 -0.00060 -0.00123
K2 0.00102 -0.00049 -0.00031
K3 -0.00056 -0.00056 0.00063
K4 0.00228 0.00256 0.00287
K5 0.00405 -0.00373 -0.00005
K6 0.00012 -0.00060 -0.00177
K7 0.00015 0.00066 -0.00028
K8 -0.00054 0.00076 -0.00044
K9 0.00181 -0.00126 -0.00085
K10 0.00096 -0.00034 0.00095
K11 -0.00049 0.00011 -0.00023
K12 0.00135 -0.00282 -0.00091
K13 -0.00148 0.00151 0.00171
K14 -0.00046 -0.00166 -0.00011
K15 -0.00008 -0.00144 0.00119
K16 0.00044 0.00053 -0.00007
Ca1 -0.00131 0.00061 0.00128
Br1 -0.00012 0.00003 0.00027
Br2 0.00159 0.00749 -0.00013
Br3 0.00540 0.00052 0.00076
Br4 0.00003 0.00150 0.00035
Br5 -0.00305 0.00050 0.00180
Br6 0.00014 -0.00070 -0.00037
Br7 0.00263 -0.00001 0.00213
Br8 -0.00015 0.00056 0.00016
Br9 -0.00057 0.00067 -0.00109
Br10 0.00002 -0.00049 -0.00237
Br11 -0.00094 0.00286 -0.00195
Br12 0.00089 -0.00093 -0.00018
Br13 -0.03269 -0.01017 -0.00001
Br14 -0.00087 0.00066 0.00062
Br15 0.00107 -0.00004 -0.00062
Br16 -0.00042 -0.00061 -0.00012
Br17 0.00123 -0.00106 -0.00073
Br18 0.00031 0.00084 0.00032
Br19 0.00044 -0.00043 0.00098
Br20 0.00005 0.00068 0.00078
Br21 0.00106 0.00115 0.00010
Br22 -0.00006 -0.00043 0.00071
Br23 0.00094 0.00167 -0.00137
Br24 0.00128 0.00125 0.00273
Br25 -0.00178 0.00030 -0.00029
Br26 -0.00005 -0.00149 -0.00150
Br27 -0.00065 0.00019 -0.00047
Br28 0.00394 -0.00064 -0.00204
Br29 0.00047 0.00013 0.00051
Br30 -0.00015 -0.00009 -0.00097
Br31 0.00020 0.00132 0.00066
Br32 0.00106 -0.00123 -0.00012
Pb1 0.00378 -0.00115 -0.00084
Pb2 -0.00152 0.00015 0.00020
Pb3 -0.00094 -0.00125 0.00103
Pb4 -0.00195 -0.00220 0.00277
Pb5 0.01338 0.00562 -0.00659
Pb6 0.00046 0.00095 0.00203
Pb7 0.00162 0.00266 0.00182
Pb8 -0.00025 0.00038 -0.00007
Pb9 -0.00101 -0.00019 -0.00075
Pb10 -0.00009 -0.00074 -0.00207
Pb11 -0.00391 -0.00074 -0.00131

Br13 moved by -0.01500 0.00001 0.00000; energy -249274.180403
O1 -0.00006 -0.00066 -0.00151
O2 0.00036 0.00287 0.00159
O3 -0.00038 -0.00025 0.00145
O4 0.00148 0.00444 -0.00289
K1 -0.00107 -0.00095 -0.00107
K2 0.00097 -0.00051 -0.00030
K3 0.00109 -0.00097 0.00027
K4 -0.00192 -0.00055 0.00103
K5 -0.00485 0.00181 -0.00128
K6 -0.00032 -0.00051 -0.00103
K7 0.00040 0.00074 -0.00012
K8 -0.00056 0.00129 0.00006
K9 -0.00053 -0.00140 -0.00029
K10 0.00045 -0.00002 0.00083
K11 0.00125 0.00047 0.00036
K12 0.00172 -0.00330 -0.00055
K13 -0.00158 0.00168 0.00165
K14 -0.00043 -0.00175 -0.00034
K15 0.00037 -0.00096 -0.00009
K16 0.00079 0.00147 0.00097
Ca1 -0.00092 0.00012 0.00051
Br1 -0.00003 0.00016 0.00045
Br2 -0.00347 -0.00679 -0.00177
Br3 -0.00360 -0.00077 -0.00198
Br4 0.00100 0.00119 0.00031
Br5 0.00171 0.00099 -0.00017
Br6 0.00019 -0.00074 -0.00050
Br7 -0.00106 0.00042 -0.00158
Br8 -0.00027 0.00055 0.00027
Br9 -0.00057 0.00114 -0.00049
Br10 0.00022 0.00056 -0.00179
Br11 -0.00069 -0.00256 0.00055
Br12 0.00078 -0.00085 -0.00020
Br13 0.03155 0.01194 -0.00076
Br14 -0.00075 0.00051 0.00074
Br15 -0.00026 0.00015 -0.00091
Br16 0.00050 -0.00107 -0.00038
Br17 0.00029 0.00014 0.00034
Br18 0.00036 0.00081 0.00022
Br19 0.00046 -0.00039 0.00080
Br20 -0.00019 0.00076 0.00071
Br21 -0.00032 0.00197 -0.00006
Br22 -0.00062 -0.00143 0.00057
Br23 0.00019 0.00104 -0.00081
Br24 -0.00167 0.00132 -0.00031
Br25 0.00154 0.00045 0.00049
Br26 -0.00013 -0.00118 -0.00123
Br27 -0.00022 0.00020 -0.00033
Br28 -0.00318 0.00078 0.00071
Br29 0.00044 0.00009 0.00069
Br30 -0.00034 0.00127 0.00120
Br31 -0.00059 0.00100 0.00004
Br32 0.00072 -0.00154 -0.00014
Pb1 -0.00408 0.00050 -0.00100
Pb2 -0.00293 0.00038 0.00069
Pb3 -0.00213 -0.00185 0.00110
Pb4 -0.00197 -0.00390 0.00264
Pb5 -0.01088 -0.00943 0.00313
Pb6 0.00074 0.00054 0.00230
Pb7 0.00221 0.00208 0.00051
Pb8 -0.00070 -0.00038 -0.00043
Pb9 -0.00016 -0.00056 -0.00121
Pb10 -0.00022 -0.00062 -0.00234
Pb11 0.00187 0.00005 0.00063

Br13 moved by -0.00646 0.01354 0.00000; energy -249274.180410
O1 -0.00054 0.00001 -0.00140
O2 -0.00107 0.00242 0.00322
O3 -0.00084 0.00103 0.00123
O4 0.00110 0.00873 -0.00651
K1 -0.00073 -0.00065 -0.00072
K2 0.00101 -0.00055 -0.00036
K3 0.00034 -0.00022 0.00039
K4 0.00132 0.00332 0.00276
K5 -0.00592 0.00502 -0.00175
K6 -0.00022 -0.00031 -0.00212
K7 0.00046 0.00074 -0.00002
K8 -0.00063 0.00111 -0.00013
K9 -0.00029 -0.00018 0.00025
K10 0.00131 -0.00102 0.00090
K11 -0.00014 -0.00034 -0.00027
K12 0.00160 -0.00308 -0.00053
K13 -0.00163 0.00156 0.00168
K14 -0.00048 -0.00167 -0.00019
K15 -0.00012 -0.00145 0.00117
K16 0.00015 0.00019 -0.00013
Ca1 -0.00120 0.00000 0.00049
Br1 -0.00016 0.00025 0.00033
Br2 0.00080 0.00519 -0.00049
Br3 0.00010 -0.00079 -0.00079
Br4 0.00079 0.00054 -0.00054
Br5 0.00054 0.00817 0.00420
Br6 -0.00014 -0.00054 -0.00022
Br7 -0.00012 -0.00033 -0.00048
Br8 -0.00025 0.00060 0.00007
Br9 -0.00055 0.00094 -0.00065
Br10 -0.00013 0.00145 -0.00121
Br11 0.00062 0.00302 -0.00230
Br12 0.00063 -0.00081 -0.00045
Br13 0.00324 -0.03254 0.00193
Br14 -0.00072 0.00048 0.00053
Br15 -0.00220 0.00115 -0.00091
Br16 -0.00002 -0.00031 -0.00019
Br17 0.00063 -0.00016 0.00037
Br18 0.00031 0.00079 0.00031
Br19 0.00043 -0.00041 0.00080
Br20 -0.00008 0.00066 0.00087
Br21 0.00035 0.00138 -0.00037
Br22 -0.00041 -0.00078 0.00046
Br23 0.00058 0.00120 -0.00113
Br24 0.00093 0.00008 0.00350
Br25 -0.00085 0.00155 -0.00078
Br26 -0.00010 -0.00138 -0.00139
Br27 -0.00035 0.00006 -0.00021
Br28 -0.00203 -0.00001 0.00017
Br29 0.00053 0.00007 0.00042
Br30 -0.00007 -0.00039 -0.00124
Br31 -0.00044 0.00109 0.00031
Br32 0.00114 -0.00095 -0.00003
Pb1 -0.00155 -0.00259 0.00274
Pb2 -0.00309 -0.00010 0.00220
Pb3 -0.00085 -0.00314 0.00105
Pb4 0.00029 -0.00617 0.00155
Pb5 0.00415 0.00557 -0.00470
Pb6 0.00092 0.00055 0.00230
Pb7 0.00165 0.00346 0.00102
Pb8 0.00186 -0.00039 -0.00163
Pb9 0.00004 -0.00121 -0.00101
Pb10 -0.00025 -0.00045 -0.00183
Pb11 0.00034 0.00049 -0.00058

Br13 moved by 0.00646 -0.01354 0.00000; energy -249274.180384
O1 0.00029 -0.00226 -0.00083
O2 0.00347 0.00330 -0.00161
O3 0.00057 -0.00320 0.00139
O4 0.00070 -0.00423 0.00595
K1 -0.00072 -0.00090 -0.00157
K2 0.00098 -0.00045 -0.00025
K3 0.00020 -0.00131 0.00050
K4 -0.00098 -0.00140 0.00110
K5 0.00534 -0.00707 0.00046
K6 0.00001 -0.00080 -0.00068
K7 0.00009 0.00065 -0.00038
K8 -0.00047 0.00094 -0.00024
K9 0.00153 -0.00248 -0.00132
K10 0.00011 0.00066 0.00088
K11 0.00089 0.00091 0.00041
K12 0.00147 -0.00304 -0.00093
K13 -0.00143 0.00163 0.00168
K14 -0.00041 -0.00175 -0.00026
K15 0.00041 -0.00095 -0.00006
K16 0.00108 0.00181 0.00102
Ca1 -0.00104 0.00072 0.00129
Br1 0.00001 -0.00006 0.00038
Br2 -0.00265 -0.00441 -0.00139
Br3 0.00158 0.00053 -0.00045
Br4 0.00025 0.00213 0.00118
Br5 -0.00195 -0.00688 -0.00265
Br6 0.00047 -0.00090 -0.00065
Br7 0.00168 0.00074 0.00100
Br8 -0.00017 0.00051 0.00035
Br9 -0.00059 0.00087 -0.00092
Br10 0.00036 -0.00136 -0.00293
Br11 -0.00220 -0.00268 0.00086
Br12 0.00103 -0.00097 0.00007
Br13 -0.00445 0.03423 -0.00247
Br14 -0.00090 0.00069 0.00082
Br15 0.00295 -0.00103 -0.00063
Br16 0.00010 -0.00137 -0.00032
Br17 0.00089 -0.00075 -0.00075
Br18 0.00036 0.00086 0.00023
Br19 0.00047 -0.00041 0.00098
Br20 -0.00006 0.00078 0.00062
Br21 0.00039 0.00175 0.00041
Br22 -0.00027 -0.00107 0.00081
Br23 0.00055 0.00150 -0.00106
Br24 -0.00128 0.00252 -0.00109
Br25 0.00059 -0.00080 0.00097
Br26 -0.00008 -0.00129 -0.00135
Br27 -0.00052 0.00033 -0.00059
Br28 0.00284 0.00010 -0.00153
Br29 0.00039 0.00014 0.00078
Br30 -0.00042 0.00156 0.00146
Br31 0.00004 0.00122 0.00039
Br32 0.00065 -0.00182 -0.00022
Pb1 0.00115 0.00192 -0.00455
Pb2 -0.00138 0.00062 -0.00129
Pb3 -0.00221 0.00003 0.00107
Pb4 -0.00420 0.00004 0.00386
Pb5 -0.00157 -0.00904 0.00116
Pb6 0.00027 0.00093 0.00204
Pb7 0.00218 0.00130 0.00131
Pb8 -0.00278 0.00039 0.00112
Pb9 -0.00120 0.00045 -0.00094
Pb10 -0.00007 -0.00091 -0.00257
Pb11 -0.00236 -0.00119 -0.00007

Br13 moved by -0.00284 -0.00416 0.01413; energy -249274.180472
O1 0.00029 -0.00191 -0.00033
O2 -0.00034 0.00249 0.00272
O3 -0.00106 0.00064 0.00138
O4 0.00058 -0.00184 0.00396
K1 -0.00080 -0.00063 -0.00187
K2 0.00095 -0.00057 -0.00061
K3 0.00062 -0.00116 0.00065
K4 0.00103 0.00211 0.00337
K5 0.00066 -0.00266 0.00089
K6 -0.00051 -0.00097 -0.00141
K7 0.00011 0.00071 -0.00054
K8 -0.00061 0.00088 -0.00055
K9 -0.00064 -0.00182 0.00237
K10 0.00031 0.00008 0.00157
K11 0.00110 0.00073 0.00077
K12 0.00142 -0.00297 -0.00107
K13 -0.00152 0.00168 0.00129
K14 -0.00037 -0.00173 -0.00063
K15 0.00035 -0.00099 -0.00011
K16 0.00076 0.00153 0.00106
Ca1 -0.00085 0.00045 0.00046
Br1 0.00007 0.00014 0.00054
Br2 -0.00298 -0.00573 -0.00196
Br3 -0.00088 -0.00012 -0.00217
Br4 0.00101 0.00110 0.00177
Br5 0.00112 0.00235 -0.00115
Br6 0.00023 -0.00082 -0.00022
Br7 0.00255 0.00024 0.00130
Br8 0.00001 0.00047 0.00074
Br9 -0.00063 0.00116 -0.00025
Br10 0.00029 -0.00113 -0.00357
Br11 -0.00195 -0.00381 0.00047
Br12 0.00100 -0.00094 0.00038
Br13 0.00898 0.01696 -0.01597
Br14 -0.00087 0.00045 0.00115
Br15 0.00227 -0.00050 -0.00080
Br16 0.00034 -0.00082 -0.00021
Br17 0.00037 -0.00022 -0.00025
Br18 0.00041 0.00086 0.00054
Br19 0.00049 -0.00044 0.00134
Br20 -0.00009 0.00082 0.00086
Br21 0.00017 0.00167 -0.00010
Br22 -0.00026 -0.00117 0.00072
Br23 0.00013 0.00108 -0.00062
Br24 -0.00129 0.00286 -0.00200
Br25 0.00064 -0.00045 0.00040
Br26 -0.00028 -0.00117 -0.00070
Br27 -0.00034 0.00023 0.00003
Br28 -0.00070 0.00052 -0.00105
Br29 0.00015 0.00030 0.00128
Br30 -0.00047 0.00105 0.00098
Br31 -0.00031 0.00115 0.00076
Br32 0.00068 -0.00175 -0.00004
Pb1 -0.00080 0.00226 -0.00255
Pb2 -0.00176 0.00089 -0.00131
Pb3 -0.00256 -0.00166 0.00177
Pb4 -0.00297 -0.00164 0.00301
Pb5 -0.00598 -0.00858 0.00737
Pb6 0.00053 0.00069 0.00113
Pb7 0.00216 0.00247 -0.00046
Pb8 0.00112 -0.00076 -0.00012
Pb9 -0.00009 -0.00064 -0.00177
Pb10 -0.00008 -0.00081 -0.00360
Pb11 -0.00097 -0.00061 0.00096

Br13 moved by 0.00284 0.00416 -0.01413; energy -249274.180480
O1 -0.00055 -0.00035 -0.00189
O2 0.00277 0.00323 -0.00113
O3 0.00078 -0.00279 0.00123
O4 0.00121 0.00625 -0.00444
K1 -0.00065 -0.00091 -0.00042
K2 0.00104 -0.00044 0.00000
K3 -0.00008 -0.00038 0.00023
K4 -0.00076 -0.00025 0.00043
K5 -0.00169 0.00098 -0.00231
K6 0.00030 -0.00013 -0.00139
K7 0.00043 0.00068 0.00014
K8 -0.00048 0.00118 0.00019
K9 0.00206 -0.00083 -0.00372
K10 0.00111 -0.00043 0.00022
K11 -0.00034 -0.00016 -0.00064
K12 0.00165 -0.00315 -0.00039
K13 -0.00155 0.00151 0.00207
K14 -0.00051 -0.00168 0.00019
K15 -0.00006 -0.00141 0.00122
K16 0.00046 0.00047 -0.00017
Ca1 -0.00139 0.00027 0.00132
Br1 -0.00022 0.00006 0.00018
Br2 0.00112 0.00647 0.00007
Br3 0.00257 -0.00014 0.00095
Br4 0.00001 0.00160 -0.00115
Br5 -0.00247 -0.00087 0.00280
Br6 0.00010 -0.00062 -0.00065
Br7 -0.00096 0.00017 -0.00077
Br8 -0.00043 0.00064 -0.00032
Br9 -0.00052 0.00064 -0.00133
Br10 -0.00006 0.00122 -0.00057
Br11 0.00036 0.00420 -0.00191
Br12 0.00066 -0.00084 -0.00077
Br13 -0.01003 -0.01561 0.01577
Br14 -0.00075 0.00073 0.00020
Br15 -0.00149 0.00062 -0.00073
Br16 -0.00026 -0.00086 -0.00031
Br17 0.00115 -0.00070 -0.00013
Br18 0.00026 0.00078 0.00000
Br19 0.00041 -0.00038 0.00044
Br20 -0.00005 0.00062 0.00063
Br21 0.00057 0.00146 0.00014
Br22 -0.00043 -0.00069 0.00055
Br23 0.00100 0.00163 -0.00156
Br24 0.00092 -0.00025 0.00440
Br25 -0.00089 0.00119 -0.00021
Br26 0.00010 -0.00150 -0.00204
Br27 -0.00053 0.00016 -0.00083
Br28 0.00156 -0.00041 -0.00032
Br29 0.00076 -0.00009 -0.00008
Br30 -0.00003 0.00013 -0.00075
Br31 -0.00008 0.00116 -0.00006
Br32 0.00111 -0.00102 -0.00021
Pb1 0.00049 -0.00298 0.00077
Pb2 -0.00270 -0.00037 0.00220
Pb3 -0.00052 -0.00146 0.00036
Pb4 -0.00095 -0.00448 0.00239
Pb5 0.00855 0.00502 -0.01098
Pb6 0.00066 0.00080 0.00321
Pb7 0.00167 0.00228 0.00279
Pb8 -0.00207 0.00076 -0.00036
Pb9 -0.00107 -0.00011 -0.00018
Pb10 -0.00023 -0.00055 -0.00079
Pb11 -0.00107 -0.00009 -0.00160

Br14 moved by 0.01500 -0.00001 0.00000; energy -249274.180358
O1 0.00012 -0.00189 -0.00134
O2 0.00085 0.00042 0.00366
O3 -0.00047 -0.00171 0.00160
O4 0.00185 0.00225 -0.00150
K1 0.00061 -0.00062 -0.00118
K2 0.00016 -0.00064 -0.00056
K3 0.00003 -0.00055 0.00021
K4 0.00018 0.00088 0.00192
K5 -0.00054 -0.00081 -0.00061
K6 -0.00039 -0.00077 -0.00077
K7 -0.00070 0.00058 -0.00050
K8 -0.00070 0.00047 -0.00061
K9 0.00103 -0.00109 -0.00063
K10 0.00069 -0.00013 0.00088
K11 0.00041 0.00029 0.00005
K12 0.00065 -0.00277 -0.00048
K13 0.00100 0.00326 0.00274
K14 0.00663 -0.00627 0.00110
K15 0.00034 -0.00122 0.00019
K16 0.00056 0.00067 0.00016
Ca1 -0.00056 0.00079 0.00090
Br1 0.00040 -0.00051 -0.00034
Br2 -0.00096 0.00039 -0.00090
Br3 0.00093 -0.00015 -0.00048
Br4 0.00055 0.00077 -0.00059
Br5 -0.00063 0.00073 0.00069
Br6 0.00053 -0.00036 -0.00052
Br7 0.00121 0.00045 -0.00001
Br8 0.00140 0.00071 0.00150
Br9 -0.00204 0.00063 -0.00124
Br10 0.00013 -0.00017 -0.00238
Br11 -0.00110 0.00015 -0.00072
Br12 0.00417 -0.00294 -0.00113
Br13 -0.00065 0.00070 -0.00035
Br14 -0.03616 -0.00707 -0.00052
Br15 0.00080 0.00019 -0.00070
Br16 0.00024 -0.00068 -0.00018
Br17 0.00067 -0.00058 -0.00028
Br18 0.00330 0.00765 0.00090
Br19 0.00501 0.00075 0.00056
Br20 0.00056 0.00029 0.00095
Br21 0.00041 0.00153 0.00005
Br22 -0.00034 -0.00087 0.00070
Br23 0.00160 0.00095 0.00121
Br24 -0.00011 0.00130 0.00116
Br25 -0.00012 0.00020 -0.00019
Br26 -0.00035 -0.00168 -0.00154
Br27 -0.00070 0.00243 -0.00155
Br28 0.00049 0.00009 -0.00071
Br29 -0.00192 -0.00034 0.00179
Br30 -0.00074 0.00079 0.00014
Br31 0.00061 0.00107 0.00054
Br32 0.00039 -0.00138 0.00002
Pb1 -0.00021 -0.00020 -0.00009
Pb2 -0.00161 0.00045 0.00084
Pb3 -0.00177 -0.00115 0.00162
Pb4 -0.00239 -0.00276 0.00308
Pb5 0.00147 -0.00168 -0.00164
Pb6 0.00069 0.00136 0.00234
Pb7 0.00601 0.00114 0.00153
Pb8 0.00033 -0.00006 -0.00046
Pb9 -0.00053 0.00049 -0.00092
Pb10 0.01006 0.00672 -0.00695
Pb11 -0.00142 -0.00050 -0.00049

Br14 moved by -0.01500 0.00001 0.00000; energy -249274.180384
O1 -0.00037 -0.00039 -0.00087
O2 0.00158 0.00530 -0.00208
O3 0.00020 -0.00046 0.00102
O4 -0.00005 0.00214 0.00104
K1 -0.00199 -0.00092 -0.00121
K2 0.00183 -0.00036 -0.00005
K3 0.00052 -0.00099 0.00068
K4 0.00009 0.00099 0.00191
K5 -0.00050 -0.00087 -0.00079
K6 0.00019 -0.00034 -0.00203
K7 0.00124 0.00082 0.00009
K8 -0.00040 0.00157 0.00025
K9 0.00020 -0.00159 -0.00042
K10 0.00073 -0.00022 0.00091
K11 0.00035 0.00028 0.00008
K12 0.00241 -0.00334 -0.00098
K13 -0.00396 0.00009 0.00069
K14 -0.00718 0.00252 -0.00146
K15 -0.00005 -0.00118 0.00091
K16 0.00067 0.00134 0.00073
Ca1 -0.00167 -0.00006 0.00088
Br1 -0.00055 0.00071 0.00106
Br2 -0.00091 0.00035 -0.00100
Br3 0.00078 -0.00011 -0.00075
Br4 0.00048 0.00193 0.00123
Br5 -0.00073 0.00072 0.00094
Br6 -0.00020 -0.00108 -0.00034
Br7 0.00036 -0.00004 0.00053
Br8 -0.00184 0.00037 -0.00107
Br9 0.00090 0.00118 -0.00034
Br10 0.00010 0.00025 -0.00178
Br11 -0.00052 0.00015 -0.00069
Br12 -0.00264 0.00123 0.00079
Br13 -0.00052 0.00055 -0.00025
Br14 0.03437 0.00872 0.00172
Br15 -0.00001 -0.00008 -0.00083
Br16 -0.00016 -0.00099 -0.00033
Br17 0.00085 -0.00034 -0.00011
Br18 -0.00265 -0.00602 -0.00036
Br19 -0.00401 -0.00155 0.00120
Br20 -0.00069 0.00114 0.00054
Br21 0.00033 0.00160 -0.00001
Br22 -0.00035 -0.00099 0.00057
Br23 -0.00048 0.00175 -0.00337
Br24 -0.00026 0.00130 0.00126
Br25 -0.00013 0.00055 0.00038
Br26 0.00017 -0.00100 -0.00120
Br27 -0.00018 -0.00204 0.00075
Br28 0.00036 0.00001 -0.00066
Br29 0.00284 0.00060 -0.00059
Br30 0.00024 0.00039 0.00011
Br31 -0.00099 0.00124 0.00016
Br32 0.00140 -0.00139 -0.00027
Pb1 -0.00005 -0.00056 -0.00167
Pb2 -0.00288 0.00010 0.00009
Pb3 -0.00130 -0.00196 0.00052
Pb4 -0.00155 -0.00334 0.00232
Pb5 0.00137 -0.00156 -0.00196
Pb6 0.00049 0.00011 0.00199
Pb7 -0.00221 0.00372 0.00070
Pb8 -0.00125 0.00004 -0.00007
Pb9 -0.00063 -0.00123 -0.00104
Pb10 -0.01060 -0.00857 0.00265
Pb11 -0.00062 -0.00020 -0.00017

Br14 moved by -0.00646 0.01354 0.00000; energy -249274.180384
O1 -0.00134 0.00067 -0.00154
O2 0.00115 0.00968 -0.00575
O3 -0.00023 0.00036 0.00129
O4 -0.00173 0.00179 0.00301
K1 -0.00170 0.00035 -0.00043
K2 0.00036 -0.00110 -0.00071
K3 0.00036 -0.00078 0.00072
K4 0.00004 0.00088 0.00191
K5 -0.00054 -0.00080 -0.00066
K6 -0.00036 -0.00083 -0.00066
K7 0.00061 0.00107 -0.00020
K8 -0.00093 0.00022 -0.00083
K9 0.00058 -0.00126 -0.00007
K10 0.00077 -0.00025 0.00092
K11 0.00040 0.00024 0.00001
K12 0.00156 -0.00251 -0.00082
K13 -0.00055 0.00357 0.00244
K14 -0.00857 0.00570 -0.00199
K15 0.00006 -0.00095 -0.00023
K16 0.00053 0.00114 0.00050
Ca1 -0.00071 -0.00096 0.00085
Br1 -0.00026 0.00039 0.00112
Br2 -0.00094 0.00033 -0.00091
Br3 0.00075 -0.00010 -0.00082
Br4 0.00068 0.00023 -0.00103
Br5 -0.00064 0.00070 0.00067
Br6 -0.00014 -0.00051 -0.00057
Br7 0.00071 0.00009 0.00026
Br8 0.00123 -0.00083 0.00280
Br9 -0.00112 0.00226 -0.00108
Br10 0.00012 0.00003 -0.00192
Br11 -0.00069 0.00002 -0.00057
Br12 -0.00191 0.00047 0.00042
Br13 -0.00049 0.00052 -0.00042
Br14 0.00722 -0.03463 0.00475
Br15 0.00011 -0.00002 -0.00080
Br16 0.00031 -0.00039 -0.00012
Br17 0.00071 -0.00025 -0.00036
Br18 0.00268 0.00678 0.00072
Br19 -0.00008 -0.00128 0.00095
Br20 -0.00023 0.00108 0.00034
Br21 0.00038 0.00147 0.00007
Br22 -0.00060 -0.00061 0.00081
Br23 0.00010 0.00080 -0.00205
Br24 -0.00023 0.00136 0.00102
Br25 -0.00008 0.00031 0.00021
Br26 -0.00037 -0.00037 -0.00071
Br27 0.00083 0.00272 -0.00186
Br28 0.00021 -0.00002 -0.00094
Br29 0.00129 0.00672 0.00369
Br30 0.00016 -0.00034 -0.00083
Br31 -0.00284 0.00221 0.00015
Br32 0.00110 -0.00095 -0.00003
Pb1 -0.00035 0.00081 -0.00110
Pb2 0.00008 0.00018 -0.00151
Pb3 -0.00171 -0.00205 0.00047
Pb4 -0.00127 -0.00400 0.00261
Pb5 0.00134 -0.00138 -0.00139
Pb6 0.00199 -0.00152 0.00206
Pb7 -0.00001 0.00088 0.00451
Pb8 -0.00144 -0.00054 0.00134
Pb9 0.00151 -0.00346 -0.00216
Pb10 0.00266 0.00699 -0.00568
Pb11 -0.00056 -0.00033 0.00011

Br14 moved by 0.00646 -0.01354 0.00000; energy -249274.180355
O1 0.00109 -0.00294 -0.00068
O2 0.00129 -0.00385 0.00722
O3 -0.00003 -0.00251 0.00132
O4 0.00348 0.00260 -0.00344
K1 0.00027 -0.00188 -0.00189
K2 0.00162 0.00010 0.00009
K3 0.00019 -0.00076 0.00017
K4 0.00023 0.00099 0.00192
K5 -0.00050 -0.00088 -0.00074
K6 0.00015 -0.00027 -0.00214
K7 -0.00006 0.00032 -0.00020
K8 -0.00016 0.00183 0.00046
K9 0.00066 -0.00141 -0.00097
K10 0.00064 -0.00011 0.00087
K11 0.00036 0.00033 0.00013
K12 0.00151 -0.00360 -0.00065
K13 -0.00246 -0.00033 0.00095
K14 0.00825 -0.00952 0.00169
K15 0.00023 -0.00145 0.00133
K16 0.00070 0.00087 0.00040
Ca1 -0.00153 0.00168 0.00093
Br1 0.00011 -0.00018 -0.00040
Br2 -0.00092 0.00041 -0.00098
Br3 0.00095 -0.00017 -0.00042
Br4 0.00035 0.00245 0.00167
Br5 -0.00072 0.00075 0.00096
Br6 0.00046 -0.00093 -0.00031
Br7 0.00085 0.00031 0.00026
Br8 -0.00164 0.00195 -0.00238
Br9 -0.00003 -0.00045 -0.00050
Br10 0.00011 0.00005 -0.00224
Br11 -0.00092 0.00028 -0.00084
Br12 0.00351 -0.00225 -0.00079
Br13 -0.00068 0.00073 -0.00018
Br14 -0.00888 0.03634 -0.00335
Br15 0.00068 0.00013 -0.00073
Br16 -0.00023 -0.00128 -0.00038
Br17 0.00081 -0.00067 -0.00003
Br18 -0.00200 -0.00510 -0.00017
Br19 0.00095 0.00045 0.00083
Br20 0.00009 0.00036 0.00115
Br21 0.00037 0.00166 -0.00003
Br22 -0.00009 -0.00125 0.00046
Br23 0.00102 0.00191 -0.00014
Br24 -0.00014 0.00124 0.00140
Br25 -0.00016 0.00044 -0.00002
Br26 0.00019 -0.00230 -0.00202
Br27 -0.00167 -0.00228 0.00103
Br28 0.00064 0.00012 -0.00043
Br29 -0.00042 -0.00665 -0.00256
Br30 -0.00064 0.00150 0.00106
Br31 0.00241 0.00011 0.00055
Br32 0.00069 -0.00182 -0.00023
Pb1 0.00008 -0.00156 -0.00065
Pb2 -0.00454 0.00036 0.00242
Pb3 -0.00136 -0.00107 0.00166
Pb4 -0.00266 -0.00211 0.00280
Pb5 0.00149 -0.00186 -0.00220
Pb6 -0.00079 0.00300 0.00226
Pb7 0.00369 0.00397 -0.00226
Pb8 0.00050 0.00052 -0.00184
Pb9 -0.00267 0.00268 0.00021
Pb10 -0.00329 -0.00866 0.00135
Pb11 -0.00147 -0.00036 -0.00076

Br14 moved by -0.00284 -0.00416 0.01413; energy -249274.180485
O1 -0.00153 0.00042 -0.00168
O2 0.00109 -0.00186 0.00570
O3 -0.00014 -0.00218 0.00166
O4 -0.00099 0.00184 0.00248
K1 -0.00185 -0.00130 0.00110
K2 0.00170 -0.00013 0.00041
K3 0.00015 -0.00061 0.00004
K4 0.00014 0.00102 0.00154
K5 -0.00047 -0.00087 -0.00109
K6 0.00009 -0.00036 -0.00208
K7 0.00037 0.00059 0.00018
K8 -0.00041 0.00156 0.00045
K9 0.00058 -0.00112 -0.00127
K10 0.00069 -0.00018 0.00049
K11 0.00033 0.00020 -0.00026
K12 0.00193 -0.00344 -0.00064
K13 -0.00071 0.00274 0.00307
K14 0.00140 -0.00393 0.00136
K15 -0.00022 -0.00163 0.00057
K16 0.00057 0.00078 0.00008
Ca1 -0.00164 0.00036 0.00135
Br1 -0.00046 0.00032 0.00031
Br2 -0.00087 0.00044 -0.00065
Br3 0.00103 -0.00021 0.00002
Br4 0.00035 0.00174 0.00106
Br5 -0.00101 0.00096 0.00150
Br6 0.00040 -0.00086 -0.00048
Br7 0.00037 0.00004 0.00066
Br8 -0.00146 0.00220 -0.00288
Br9 0.00004 0.00033 -0.00084
Br10 0.00007 0.00035 -0.00125
Br11 -0.00071 0.00018 -0.00029
Br12 -0.00034 -0.00026 -0.00069
Br13 -0.00065 0.00046 0.00016
Br14 0.00709 0.01779 -0.01521
Br15 0.00029 0.00003 -0.00040
Br16 -0.00020 -0.00121 -0.00022
Br17 0.00084 -0.00043 0.00013
Br18 -0.00223 -0.00543 -0.00055
Br19 -0.00148 -0.00065 0.00001
Br20 -0.00020 0.00065 0.00058
Br21 0.00041 0.00169 0.00019
Br22 -0.00018 -0.00100 0.00077
Br23 0.00217 0.00131 0.00036
Br24 0.00005 0.00122 0.00180
Br25 -0.00017 0.00054 0.00065
Br26 0.00038 -0.00207 -0.00273
Br27 -0.00137 -0.00318 0.00068
Br28 0.00056 0.00000 -0.00003
Br29 0.00243 0.00166 -0.00157
Br30 0.00014 0.00044 0.00175
Br31 0.00191 0.00044 0.00017
Br32 0.00119 -0.00121 -0.00015
Pb1 -0.00007 -0.00016 -0.00260
Pb2 -0.00056 -0.00030 0.00055
Pb3 -0.00105 -0.00132 0.00047
Pb4 -0.00147 -0.00355 0.00196
Pb5 0.00149 -0.00179 -0.00337
Pb6 0.00009 0.00110 0.00397
Pb7 0.00167 0.00462 -0.00052
Pb8 0.00020 0.00064 -0.00196
Pb9 -0.00169 0.00123 -0.00048
Pb10 -0.00691 -0.00833 0.00681
Pb11 -0.00121 -0.00034 -0.00119

Br14 moved by 0.00284 0.00416 -0.01413; energy -249274.180465
O1 0.00126 -0.00267 -0.00054
O2 0.00135 0.00761 -0.00415
O3 -0.00013 0.00001 0.00096
O4 0.00277 0.00254 -0.00292
K1 0.00059 -0.00023 -0.00365
K2 0.00028 -0.00087 -0.00102
K3 0.00040 -0.00093 0.00085
K4 0.00014 0.00085 0.00229
K5 -0.00057 -0.00080 -0.00031
K6 -0.00030 -0.00075 -0.00071
K7 0.00018 0.00081 -0.00059
K8 -0.00069 0.00049 -0.00083
K9 0.00065 -0.00155 0.00023
K10 0.00073 -0.00018 0.00130
K11 0.00044 0.00037 0.00039
K12 0.00114 -0.00268 -0.00083
K13 -0.00236 0.00044 0.00027
K14 -0.00229 0.00052 -0.00184
K15 0.00052 -0.00077 0.00053
K16 0.00066 0.00123 0.00081
Ca1 -0.00060 0.00036 0.00043
Br1 0.00031 -0.00012 0.00041
Br2 -0.00099 0.00029 -0.00124
Br3 0.00067 -0.00006 -0.00125
Br4 0.00068 0.00094 -0.00042
Br5 -0.00035 0.00049 0.00013
Br6 -0.00008 -0.00059 -0.00039
Br7 0.00121 0.00037 -0.00014
Br8 0.00104 -0.00109 0.00330
Br9 -0.00119 0.00148 -0.00075
Br10 0.00017 -0.00027 -0.00290
Br11 -0.00091 0.00012 -0.00112
Br12 0.00201 -0.00152 0.00030
Br13 -0.00052 0.00079 -0.00076
Br14 -0.00856 -0.01657 0.01695
Br15 0.00050 0.00008 -0.00113
Br16 0.00028 -0.00045 -0.00029
Br17 0.00067 -0.00049 -0.00051
Br18 0.00290 0.00708 0.00110
Br19 0.00237 -0.00017 0.00178
Br20 0.00005 0.00080 0.00091
Br21 0.00033 0.00143 -0.00016
Br22 -0.00051 -0.00085 0.00050
Br23 -0.00103 0.00140 -0.00253
Br24 -0.00042 0.00137 0.00061
Br25 -0.00007 0.00020 -0.00046
Br26 -0.00057 -0.00059 0.00001
Br27 0.00052 0.00365 -0.00151
Br28 0.00030 0.00010 -0.00134
Br29 -0.00150 -0.00141 0.00278
Br30 -0.00065 0.00075 -0.00155
Br31 -0.00233 0.00188 0.00052
Br32 0.00060 -0.00157 -0.00011
Pb1 -0.00020 -0.00060 0.00084
Pb2 -0.00393 0.00086 0.00040
Pb3 -0.00202 -0.00179 0.00166
Pb4 -0.00246 -0.00255 0.00345
Pb5 0.00134 -0.00144 -0.00021
Pb6 0.00111 0.00039 0.00036
Pb7 0.00209 0.00019 0.00282
Pb8 -0.00112 -0.00067 0.00145
Pb9 0.00053 -0.00200 -0.00148
Pb10 0.00637 0.00665 -0.01124
Pb11 -0.00083 -0.00036 0.00055

Br15 moved by 0.01500 -0.00001 0.00000; energy -249274.180264
O1 0.00010 -0.00034 -0.00335
O2 0.00106 0.00286 0.00086
O3 -0.00065 -0.00125 0.00117
O4 0.01204 0.00782 -0.00885
K1 -0.00077 -0.00080 -0.00116
K2 0.00101 -0.00049 -0.00038
K3 0.00227 0.00337 0.00103
K4 -0.00064 0.00103 0.00144
K5 -0.00066 -0.00109 -0.00073
K6 -0.00008 0.00005 -0.00150
K7 0.00164 0.00034 -0.00183
K8 -0.00059 0.00107 -0.00016
K9 -0.00057 -0.00109 -0.00016
K10 0.00144 -0.00005 0.00137
K11 -0.00017 -0.00035 -0.00009
K12 0.00160 -0.00313 -0.00070
K13 -0.00189 0.00189 0.00133
K14 -0.00048 -0.00200 -0.00075
K15 0.00009 -0.00116 0.00074
K16 0.00851 -0.00329 0.00180
Ca1 -0.00167 -0.00053 0.00101
Br1 -0.00024 0.00011 0.00072
Br2 -0.00029 -0.00036 -0.00146
Br3 0.00156 0.00103 -0.00192
Br4 0.00063 -0.00007 -0.00217
Br5 -0.00104 -0.00061 0.00059
Br6 -0.00178 -0.00251 0.00147
Br7 0.00096 0.00025 0.00016
Br8 -0.00031 0.00055 0.00007
Br9 -0.00045 0.00118 -0.00082
Br10 0.00140 0.00230 0.00044
Br11 0.00767 0.00343 -0.00117
Br12 0.00001 -0.00087 -0.00074
Br13 0.00008 -0.00193 0.00109
Br14 -0.00040 0.00046 0.00061
Br15 -0.05012 -0.00211 -0.00363
Br16 0.00010 -0.00091 -0.00017
Br17 0.00161 0.00086 -0.00005
Br18 0.00031 0.00057 0.00036
Br19 0.00034 -0.00043 0.00115
Br20 -0.00026 0.00107 0.00101
Br21 0.00046 0.00190 0.00008
Br22 -0.00032 -0.00087 0.00033
Br23 0.00436 0.00287 0.00203
Br24 -0.00048 0.00142 0.00105
Br25 -0.00034 0.00021 -0.00002
Br26 -0.00023 -0.00127 -0.00150
Br27 -0.00038 0.00019 -0.00039
Br28 -0.00032 -0.00038 -0.00026
Br29 0.00067 -0.00006 0.00029
Br30 -0.00025 0.00055 0.00003
Br31 -0.00023 0.00116 0.00013
Br32 0.00187 -0.00121 0.00016
Pb1 0.01110 -0.00686 0.00401
Pb2 -0.00336 0.00001 0.00397
Pb3 -0.00102 -0.00144 -0.00003
Pb4 0.00223 -0.00234 0.00288
Pb5 0.00211 -0.00017 -0.00138
Pb6 0.00224 0.00043 0.00253
Pb7 0.00188 0.00234 0.00136
Pb8 -0.00003 0.00013 -0.00042
Pb9 -0.00037 -0.00033 -0.00076
Pb10 -0.00046 -0.00038 -0.00142
Pb11 -0.00051 -0.00078 0.00067

Br15 moved by -0.01500 0.00001 0.00000; energy -249274.180257
O1 -0.00038 -0.00191 0.00115
O2 0.00137 0.00286 0.00073
O3 0.00037 -0.00092 0.00145
O4 -0.01000 -0.00333 0.00820
K1 -0.00067 -0.00075 -0.00114
K2 0.00097 -0.00051 -0.00023
K3 -0.00172 -0.00499 -0.00015
K4 0.00091 0.00084 0.00237
K5 -0.00037 -0.00057 -0.00066
K6 -0.00013 -0.00115 -0.00129
K7 -0.00111 0.00105 0.00142
K8 -0.00051 0.00098 -0.00022
K9 0.00179 -0.00156 -0.00089
K10 -0.00003 -0.00032 0.00038
K11 0.00093 0.00090 0.00022
K12 0.00147 -0.00299 -0.00077
K13 -0.00118 0.00130 0.00203
K14 -0.00041 -0.00141 0.00031
K15 0.00021 -0.00124 0.00036
K16 -0.00792 0.00565 -0.00099
Ca1 -0.00056 0.00125 0.00077
Br1 0.00009 0.00009 -0.00001
Br2 -0.00157 0.00111 -0.00042
Br3 0.00015 -0.00131 0.00070
Br4 0.00039 0.00275 0.00277
Br5 -0.00031 0.00204 0.00103
Br6 0.00213 0.00103 -0.00230
Br7 0.00062 0.00016 0.00037
Br8 -0.00011 0.00056 0.00035
Br9 -0.00070 0.00063 -0.00076
Br10 -0.00114 -0.00218 -0.00455
Br11 -0.00916 -0.00308 -0.00024
Br12 0.00164 -0.00091 0.00035
Br13 -0.00125 0.00315 -0.00167
Br14 -0.00122 0.00071 0.00074
Br15 0.04989 0.00205 0.00229
Br16 -0.00003 -0.00077 -0.00033
Br17 -0.00009 -0.00179 -0.00034
Br18 0.00036 0.00108 0.00019
Br19 0.00056 -0.00039 0.00063
Br20 0.00012 0.00038 0.00048
Br21 0.00028 0.00123 -0.00004
Br22 -0.00036 -0.00099 0.00094
Br23 -0.00328 -0.00020 -0.00428
Br24 0.00011 0.00118 0.00136
Br25 0.00010 0.00054 0.00021
Br26 0.00004 -0.00140 -0.00123
Br27 -0.00049 0.00020 -0.00041
Br28 0.00117 0.00050 -0.00115
Br29 0.00024 0.00027 0.00091
Br30 -0.00024 0.00063 0.00020
Br31 -0.00016 0.00115 0.00057
Br32 -0.00009 -0.00155 -0.00042
Pb1 -0.01021 0.00570 -0.00553
Pb2 -0.00106 0.00051 -0.00306
Pb3 -0.00204 -0.00166 0.00216
Pb4 -0.00603 -0.00356 0.00244
Pb5 0.00073 -0.00306 -0.00221
Pb6 -0.00103 0.00107 0.00179
Pb7 0.00195 0.00241 0.00096
Pb8 -0.00087 -0.00015 -0.00009
Pb9 -0.00080 -0.00042 -0.00119
Pb10 0.00014 -0.00097 -0.00298
Pb11 -0.00155 0.00008 -0.00132

Br15 moved by -0.00646 0.01354 0.00000; energy -249274.180358
O1 0.00234 -0.00234 -0.00427
O2 0.00145 0.00275 0.00027
O3 0.00037 -0.00154 0.00159
O4 0.00045 -0.00423 0.00283
K1 -0.00071 -0.00084 -0.00114
K2 0.00101 -0.00058 -0.00034
K3 0.00484 0.01197 0.00231
K4 0.00048 0.00109 0.00239
K5 -0.00061 -0.00117 -0.00094
K6 0.00030 -0.00145 -0.00136
K7 -0.00033 0.00217 0.00097
K8 -0.00051 0.00107 -0.00008
K9 0.00107 -0.00204 -0.00075
K10 -0.00001 0.00131 0.00429
K11 0.00038 0.00060 0.00013
K12 0.00152 -0.00308 -0.00069
K13 -0.00120 0.00174 0.00194
K14 -0.00056 -0.00172 -0.00023
K15 0.00021 -0.00124 0.00042
K16 -0.00762 0.00603 -0.00072
Ca1 -0.00183 -0.00048 0.00104
Br1 -0.00006 0.00010 0.00036
Br2 -0.00156 0.00088 -0.00054
Br3 0.00093 -0.00016 -0.00085
Br4 -0.00002 0.00203 0.00192
Br5 -0.00134 0.00366 0.00185
Br6 0.00074 0.00251 -0.00544
Br7 0.00094 0.00029 0.00010
Br8 -0.00018 0.00057 0.00022
Br9 -0.00064 0.00121 -0.00086
Br10 0.00147 -0.00075 -0.00186
Br11 -0.00756 -0.00279 -0.00019
Br12 0.00100 -0.00146 -0.00003
Br13 -0.00096 0.00277 -0.00113
Br14 -0.00086 0.00062 0.00071
Br15 0.02016 -0.03124 0.00090
Br16 -0.00002 -0.00102 -0.00031
Br17 0.00212 0.00144 0.00009
Br18 0.00017 0.00138 0.00001
Br19 0.00052 -0.00060 0.00088
Br20 0.00023 0.00119 0.00113
Br21 0.00036 0.00172 0.00003
Br22 -0.00047 -0.00119 0.00075
Br23 0.00018 0.00034 -0.00140
Br24 -0.00073 0.00196 0.00075
Br25 -0.00007 0.00066 0.00028
Br26 0.00042 -0.00107 -0.00172
Br27 -0.00046 0.00018 -0.00054
Br28 -0.00016 0.00141 -0.00425
Br29 0.00030 0.00027 0.00077
Br30 -0.00032 0.00075 0.00010
Br31 -0.00014 0.00100 0.00004
Br32 0.00048 -0.00136 -0.00021
Pb1 -0.00485 0.00745 -0.00475
Pb2 -0.00255 0.00205 -0.00107
Pb3 -0.00177 -0.00155 0.00090
Pb4 -0.00737 0.00015 0.00591
Pb5 0.00219 -0.00358 -0.00253
Pb6 -0.00039 0.00070 0.00366
Pb7 0.00188 0.00237 0.00140
Pb8 -0.00029 0.00072 0.00067
Pb9 -0.00072 -0.00015 -0.00096
Pb10 0.00004 -0.00116 -0.00277
Pb11 -0.00174 -0.00034 0.00027

Br15 moved by 0.00646 -0.01354 0.00000; energy -249274.180361
O1 -0.00258 0.00007 0.00203
O2 0.00098 0.00297 0.00132
O3 -0.00064 -0.00063 0.00103
O4 0.00121 0.00861 -0.00324
K1 -0.00073 -0.00071 -0.00116
K2 0.00097 -0.00042 -0.00027
K3 -0.00458 -0.01400 -0.00150
K4 -0.00021 0.00078 0.00143
K5 -0.00043 -0.00050 -0.00046
K6 -0.00050 0.00034 -0.00144
K7 0.00087 -0.00077 -0.00139
K8 -0.00059 0.00099 -0.00029
K9 0.00016 -0.00063 -0.00029
K10 0.00144 -0.00168 -0.00244
K11 0.00039 -0.00003 0.00000
K12 0.00154 -0.00304 -0.00078
K13 -0.00186 0.00146 0.00142
K14 -0.00033 -0.00170 -0.00022
K15 0.00009 -0.00116 0.00068
K16 0.00832 -0.00382 0.00155
Ca1 -0.00041 0.00120 0.00074
Br1 -0.00009 0.00010 0.00035
Br2 -0.00030 -0.00014 -0.00135
Br3 0.00078 -0.00009 -0.00039
Br4 0.00106 0.00066 -0.00128
Br5 -0.00003 -0.00215 -0.00021
Br6 -0.00040 -0.00391 0.00447
Br7 0.00063 0.00012 0.00043
Br8 -0.00024 0.00054 0.00020
Br9 -0.00051 0.00060 -0.00072
Br10 -0.00126 0.00082 -0.00230
Br11 0.00601 0.00311 -0.00123
Br12 0.00066 -0.00033 -0.00035
Br13 -0.00022 -0.00152 0.00054
Br14 -0.00076 0.00056 0.00065
Br15 -0.01911 0.03151 -0.00238
Br16 0.00009 -0.00066 -0.00020
Br17 -0.00060 -0.00235 -0.00047
Br18 0.00050 0.00027 0.00053
Br19 0.00039 -0.00022 0.00091
Br20 -0.00037 0.00026 0.00036
Br21 0.00038 0.00141 0.00000
Br22 -0.00022 -0.00066 0.00052
Br23 0.00098 0.00237 -0.00076
Br24 0.00036 0.00064 0.00167
Br25 -0.00017 0.00009 -0.00009
Br26 -0.00060 -0.00160 -0.00102
Br27 -0.00041 0.00021 -0.00025
Br28 0.00101 -0.00132 0.00294
Br29 0.00061 -0.00005 0.00043
Br30 -0.00018 0.00043 0.00013
Br31 -0.00025 0.00131 0.00065
Br32 0.00130 -0.00141 -0.00005
Pb1 0.00508 -0.00832 0.00307
Pb2 -0.00189 -0.00152 0.00195
Pb3 -0.00130 -0.00156 0.00123
Pb4 0.00350 -0.00612 -0.00052
Pb5 0.00066 0.00033 -0.00108
Pb6 0.00158 0.00079 0.00068
Pb7 0.00195 0.00238 0.00092
Pb8 -0.00063 -0.00075 -0.00119
Pb9 -0.00045 -0.00060 -0.00099
Pb10 -0.00036 -0.00021 -0.00162
Pb11 -0.00030 -0.00036 -0.00091

Br15 moved by -0.00284 -0.00416 0.01413; energy -249274.180352
O1 -0.00114 -0.00104 0.00101
O2 0.00094 0.00253 0.00199
O3 0.00017 -0.00095 0.00233
O4 -0.00969 0.00148 0.00176
K1 -0.00075 -0.00079 -0.00159
K2 0.00094 -0.00051 -0.00066
K3 -0.00130 -0.00452 0.00028
K4 0.00040 0.00090 0.00190
K5 -0.00048 -0.00070 -0.00041
K6 -0.00030 -0.00029 -0.00095
K7 0.00008 0.00163 0.00553
K8 -0.00052 0.00102 -0.00067
K9 0.00063 -0.00123 0.00006
K10 -0.00052 0.00343 0.01236
K11 0.00059 0.00023 0.00058
K12 0.00152 -0.00305 -0.00121
K13 -0.00182 0.00157 0.00135
K14 -0.00050 -0.00180 -0.00053
K15 0.00020 -0.00127 0.00019
K16 0.00203 0.00037 0.00140
Ca1 -0.00073 0.00082 0.00083
Br1 -0.00008 0.00024 0.00087
Br2 -0.00125 0.00083 -0.00094
Br3 0.00022 -0.00114 -0.00009
Br4 0.00020 0.00131 -0.00054
Br5 -0.00023 0.00082 -0.00007
Br6 0.00091 -0.00553 0.00461
Br7 0.00041 0.00009 0.00067
Br8 -0.00012 0.00053 0.00064
Br9 -0.00055 0.00066 -0.00068
Br10 0.00134 0.00068 -0.00225
Br11 -0.00037 0.00053 -0.00125
Br12 0.00079 -0.00084 0.00035
Br13 -0.00055 0.00071 -0.00052
Br14 -0.00086 0.00061 0.00107
Br15 0.00758 0.01058 -0.03464
Br16 0.00025 -0.00070 0.00001
Br17 -0.00024 -0.00192 -0.00085
Br18 0.00050 0.00034 0.00076
Br19 0.00069 -0.00040 0.00158
Br20 0.00003 0.00102 0.00068
Br21 0.00035 0.00136 0.00008
Br22 -0.00047 -0.00094 0.00122
Br23 0.00198 0.00192 -0.00107
Br24 -0.00020 0.00120 0.00077
Br25 -0.00005 0.00080 0.00034
Br26 -0.00050 -0.00146 -0.00063
Br27 -0.00037 0.00017 0.00004
Br28 0.00202 -0.00292 0.00428
Br29 0.00030 0.00021 0.00106
Br30 -0.00022 0.00053 0.00069
Br31 -0.00026 0.00121 0.00119
Br32 0.00062 -0.00148 -0.00047
Pb1 -0.00011 -0.00194 0.00343
Pb2 -0.00112 -0.00041 -0.00084
Pb3 -0.00189 -0.00186 0.00052
Pb4 -0.00112 -0.00378 0.00405
Pb5 0.00100 -0.00152 -0.00119
Pb6 0.00136 0.00132 0.00036
Pb7 0.00200 0.00264 -0.00017
Pb8 -0.00121 -0.00049 -0.00174
Pb9 -0.00041 -0.00044 -0.00226
Pb10 -0.00007 -0.00059 -0.00277
Pb11 -0.00006 0.00020 -0.00183

Br15 moved by 0.00284 0.00416 -0.01413; energy -249274.180376
O1 0.00089 -0.00123 -0.00323
O2 0.00149 0.00319 -0.00040
O3 -0.00043 -0.00122 0.00029
O4 0.01163 0.00291 -0.00220
K1 -0.00070 -0.00075 -0.00070
K2 0.00104 -0.00049 0.00005
K3 0.00186 0.00301 0.00057
K4 -0.00013 0.00097 0.00194
K5 -0.00055 -0.00097 -0.00098
K6 0.00009 -0.00082 -0.00185
K7 0.00046 -0.00035 -0.00633
K8 -0.00058 0.00103 0.00030
K9 0.00061 -0.00144 -0.00111
K10 0.00190 -0.00353 -0.00999
K11 0.00018 0.00035 -0.00044
K12 0.00155 -0.00307 -0.00026
K13 -0.00124 0.00162 0.00201
K14 -0.00039 -0.00162 0.00008
K15 0.00009 -0.00113 0.00092
K16 -0.00074 0.00160 -0.00049
Ca1 -0.00152 -0.00009 0.00095
Br1 -0.00007 -0.00005 -0.00015
Br2 -0.00061 -0.00009 -0.00096
Br3 0.00147 0.00087 -0.00114
Br4 0.00083 0.00139 0.00120
Br5 -0.00113 0.00062 0.00170
Br6 -0.00063 0.00423 -0.00562
Br7 0.00116 0.00032 -0.00014
Br8 -0.00031 0.00058 -0.00022
Br9 -0.00060 0.00115 -0.00090
Br10 -0.00112 -0.00061 -0.00192
Br11 -0.00129 -0.00025 -0.00015
Br12 0.00088 -0.00094 -0.00073
Br13 -0.00063 0.00056 -0.00009
Br14 -0.00076 0.00056 0.00029
Br15 -0.00695 -0.01083 0.03301
Br16 -0.00017 -0.00097 -0.00052
Br17 0.00177 0.00102 0.00047
Br18 0.00016 0.00132 -0.00022
Br19 0.00022 -0.00042 0.00019
Br20 -0.00017 0.00042 0.00081
Br21 0.00039 0.00176 -0.00004
Br22 -0.00022 -0.00092 0.00005
Br23 -0.00085 0.00078 -0.00110
Br24 -0.00017 0.00140 0.00165
Br25 -0.00019 -0.00004 -0.00015
Br26 0.00032 -0.00121 -0.00210
Br27 -0.00051 0.00023 -0.00084
Br28 -0.00112 0.00293 -0.00553
Br29 0.00061 0.00000 0.00014
Br30 -0.00027 0.00065 -0.00045
Br31 -0.00014 0.00110 -0.00050
Br32 0.00117 -0.00129 0.00022
Pb1 -0.00017 0.00121 -0.00523
Pb2 -0.00334 0.00095 0.00173
Pb3 -0.00118 -0.00125 0.00162
Pb4 -0.00273 -0.00217 0.00133
Pb5 0.00183 -0.00172 -0.00239
Pb6 -0.00017 0.00016 0.00397
Pb7 0.00183 0.00211 0.00250
Pb8 0.00028 0.00047 0.00122
Pb9 -0.00076 -0.00031 0.00031
Pb10 -0.00025 -0.00077 -0.00163
Pb11 -0.00197 -0.00089 0.00118

Br16 moved by 0.01500 -0.00001 0.00000; energy -249274.180365
O1 -0.00012 -0.00112 -0.00065
O2 0.00331 0.00295 -0.00274
O3 0.00725 0.00234 0.00057
O4 0.00061 0.00220 0.00038
K1 -0.00079 -0.00020 -0.00065
K2 0.00273 -0.00069 -0.00074
K3 0.00007 -0.00076 0.00030
K4 0.00232 -0.00050 -0.00023
K5 -0.00024 0.00026 -0.00129
K6 -0.00004 -0.00057 -0.00170
K7 0.00031 0.00069 -0.00031
K8 0.00064 0.00064 0.00013
K9 0.00066 -0.00125 -0.00056
K10 -0.00041 -0.00055 0.00043
K11 0.00078 0.00006 0.00040
K12 0.00213 -0.00272 -0.00047
K13 -0.00150 0.00169 0.00160
K14 -0.00075 -0.00169 0.00002
K15 0.00326 0.00020 0.00076
K16 0.00047 0.00100 0.00060
Ca1 -0.00122 0.00040 0.00088
Br1 0.00083 -0.00007 -0.00156
Br2 0.00029 0.00144 -0.00177
Br3 0.00143 -0.00051 -0.00084
Br4 0.00037 0.00154 0.00081
Br5 -0.00050 0.00082 0.00108
Br6 0.00035 -0.00076 -0.00020
Br7 0.00133 -0.00118 0.00002
Br8 -0.00002 0.00227 0.00259
Br9 -0.00029 0.00076 -0.00057
Br10 -0.00041 0.00099 0.00032
Br11 -0.00131 0.00017 -0.00111
Br12 0.00090 -0.00067 0.00000
Br13 -0.00104 0.00034 -0.00016
Br14 -0.00061 0.00098 0.00058
Br15 0.00046 0.00002 -0.00055
Br16 -0.03597 0.00305 -0.00525
Br17 0.00074 -0.00055 -0.00007
Br18 0.00025 0.00092 0.00095
Br19 0.00037 -0.00074 0.00083
Br20 -0.00014 0.00071 0.00076
Br21 -0.00075 0.00131 -0.00021
Br22 0.00421 -0.00203 0.00047
Br23 0.00063 0.00133 -0.00108
Br24 0.00020 0.00141 0.00184
Br25 0.00725 -0.00231 0.00146
Br26 -0.00001 -0.00127 -0.00162
Br27 -0.00146 0.00066 -0.00102
Br28 0.00347 0.00078 0.00105
Br29 0.00126 0.00025 0.00094
Br30 0.00050 0.00178 -0.00055
Br31 0.00069 0.00117 0.00031
Br32 0.00087 -0.00132 -0.00009
Pb1 0.00051 -0.00092 -0.00181
Pb2 -0.00206 0.00017 0.00014
Pb3 0.00670 -0.01050 0.00437
Pb4 -0.00200 -0.00293 0.00182
Pb5 0.00006 -0.00201 -0.00338
Pb6 0.00021 0.00078 0.00181
Pb7 0.00195 0.00144 0.00252
Pb8 0.00074 0.00175 0.00170
Pb9 -0.00539 -0.00118 0.00145
Pb10 -0.00109 -0.00095 -0.00339
Pb11 -0.00298 0.00066 0.00063

Br16 moved by -0.01500 0.00001 0.00000; energy -249274.180361
O1 -0.00013 -0.00114 -0.00157
O2 -0.00085 0.00277 0.00432
O3 -0.00769 -0.00454 0.00203
O4 0.00118 0.00218 -0.00084
K1 -0.00065 -0.00135 -0.00166
K2 -0.00076 -0.00030 0.00017
K3 0.00048 -0.00078 0.00059
K4 -0.00201 0.00229 0.00394
K5 -0.00079 -0.00195 -0.00010
K6 -0.00016 -0.00053 -0.00110
K7 0.00023 0.00070 -0.00009
K8 -0.00162 0.00131 -0.00040
K9 0.00057 -0.00142 -0.00049
K10 0.00183 0.00020 0.00136
K11 -0.00002 0.00052 -0.00027
K12 0.00094 -0.00339 -0.00100
K13 -0.00156 0.00150 0.00176
K14 -0.00014 -0.00173 -0.00047
K15 -0.00268 -0.00236 0.00035
K16 0.00076 0.00100 0.00030
Ca1 -0.00102 0.00032 0.00090
Br1 -0.00098 0.00028 0.00230
Br2 -0.00215 -0.00071 -0.00013
Br3 0.00027 0.00025 -0.00039
Br4 0.00066 0.00115 -0.00017
Br5 -0.00086 0.00063 0.00055
Br6 -0.00001 -0.00068 -0.00067
Br7 0.00024 0.00159 0.00051
Br8 -0.00043 -0.00118 -0.00219
Br9 -0.00086 0.00105 -0.00101
Br10 0.00066 -0.00092 -0.00449
Br11 -0.00031 0.00013 -0.00029
Br12 0.00076 -0.00111 -0.00038
Br13 -0.00013 0.00092 -0.00044
Br14 -0.00101 0.00019 0.00077
Br15 0.00033 0.00009 -0.00099
Br16 0.03670 -0.00517 0.00516
Br17 0.00078 -0.00037 -0.00032
Br18 0.00041 0.00073 -0.00041
Br19 0.00053 -0.00008 0.00095
Br20 0.00000 0.00073 0.00073
Br21 0.00150 0.00180 0.00025
Br22 -0.00484 0.00015 0.00079
Br23 0.00050 0.00138 -0.00111
Br24 -0.00057 0.00119 0.00057
Br25 -0.00757 0.00308 -0.00128
Br26 -0.00017 -0.00140 -0.00111
Br27 0.00062 -0.00023 0.00021
Br28 -0.00262 -0.00068 -0.00243
Br29 -0.00035 -0.00003 0.00027
Br30 -0.00100 -0.00059 0.00079
Br31 -0.00108 0.00114 0.00039
Br32 0.00092 -0.00145 -0.00016
Pb1 -0.00078 0.00015 0.00005
Pb2 -0.00240 0.00036 0.00076
Pb3 -0.01048 0.00798 -0.00253
Pb4 -0.00193 -0.00317 0.00359
Pb5 0.00279 -0.00124 -0.00020
Pb6 0.00098 0.00071 0.00252
Pb7 0.00186 0.00330 -0.00021
Pb8 -0.00185 -0.00198 -0.00229
Pb9 0.00422 0.00045 -0.00345
Pb10 0.00079 -0.00042 -0.00100
Pb11 0.00094 -0.00133 -0.00128

Br16 moved by -0.00646 0.01354 0.00000; energy -249274.180373
O1 -0.00008 -0.00112 -0.00155
O2 0.00324 0.00154 -0.00128
O3 -0.00297 -0.00923 0.00238
O4 0.00113 0.00196 -0.00065
K1 -0.00055 -0.00190 -0.00171
K2 0.00001 0.00067 0.00000
K3 0.00032 -0.00089 0.00024
K4 -0.00312 0.00427 0.00629
K5 -0.00059 -0.00223 0.00003
K6 -0.00013 -0.00052 -0.00118
K7 0.00030 0.00067 -0.00017
K8 -0.00200 0.00287 -0.00119
K9 0.00058 -0.00144 -0.00063
K10 0.00136 0.00079 0.00123
K11 0.00009 0.00033 0.00032
K12 0.00144 -0.00415 -0.00115
K13 -0.00144 0.00146 0.00208
K14 -0.00023 -0.00180 -0.00050
K15 0.00223 0.00147 0.00032
K16 0.00069 0.00111 0.00047
Ca1 -0.00114 0.00042 0.00108
Br1 -0.00117 -0.00007 0.00240
Br2 -0.00135 -0.00018 -0.00096
Br3 0.00063 0.00037 -0.00038
Br4 0.00059 0.00126 0.00010
Br5 -0.00084 0.00084 0.00057
Br6 0.00001 -0.00073 -0.00067
Br7 0.00013 0.00194 0.00049
Br8 0.00152 0.00157 0.00294
Br9 -0.00052 0.00079 -0.00082
Br10 0.00060 -0.00136 -0.00487
Br11 -0.00045 -0.00006 -0.00033
Br12 0.00082 -0.00078 -0.00032
Br13 -0.00018 0.00139 -0.00011
Br14 -0.00076 0.00093 0.00053
Br15 0.00031 -0.00014 -0.00081
Br16 0.01968 -0.02863 -0.00030
Br17 0.00077 -0.00034 -0.00033
Br18 0.00026 0.00040 -0.00032
Br19 0.00037 0.00008 0.00088
Br20 -0.00005 0.00068 0.00076
Br21 0.00080 0.00396 -0.00013
Br22 -0.00327 -0.00034 0.00079
Br23 0.00053 0.00138 -0.00109
Br24 -0.00069 0.00152 0.00052
Br25 -0.00887 0.00383 -0.00156
Br26 0.00001 -0.00154 -0.00150
Br27 0.00158 0.00281 -0.00237
Br28 0.00241 0.00060 0.00119
Br29 0.00016 -0.00022 0.00039
Br30 -0.00049 0.00158 0.00066
Br31 -0.00046 0.00121 0.00025
Br32 0.00094 -0.00144 -0.00022
Pb1 -0.00045 0.00061 -0.00055
Pb2 -0.00245 0.00028 0.00067
Pb3 -0.00760 0.01298 -0.00309
Pb4 -0.00187 -0.00303 0.00360
Pb5 0.00268 -0.00308 -0.00012
Pb6 0.00080 0.00069 0.00272
Pb7 0.00092 0.00155 0.00105
Pb8 -0.00452 0.00483 0.00097
Pb9 0.00147 0.00217 -0.00211
Pb10 -0.00061 -0.00007 -0.00234
Pb11 -0.00054 -0.00255 -0.00062

Br16 moved by 0.00646 -0.01354 0.00000; energy -249274.180398
O1 -0.00017 -0.00114 -0.00067
O2 -0.00079 0.00417 0.00285
O3 0.00274 0.00698 0.00026
O4 0.00066 0.00242 0.00020
K1 -0.00088 0.00035 -0.00060
K2 0.00196 -0.00167 -0.00059
K3 0.00022 -0.00064 0.00065
K4 0.00353 -0.00252 -0.00273
K5 -0.00045 0.00055 -0.00141
K6 -0.00008 -0.00059 -0.00162
K7 0.00025 0.00073 -0.00023
K8 0.00108 -0.00097 0.00099
K9 0.00065 -0.00124 -0.00042
K10 0.00006 -0.00114 0.00056
K11 0.00067 0.00024 -0.00019
K12 0.00162 -0.00197 -0.00032
K13 -0.00162 0.00173 0.00129
K14 -0.00065 -0.00162 0.00005
K15 -0.00190 -0.00387 0.00079
K16 0.00054 0.00090 0.00043
Ca1 -0.00110 0.00030 0.00071
Br1 0.00101 0.00027 -0.00166
Br2 -0.00053 0.00091 -0.00093
Br3 0.00108 -0.00064 -0.00085
Br4 0.00044 0.00143 0.00054
Br5 -0.00052 0.00061 0.00106
Br6 0.00032 -0.00071 -0.00021
Br7 0.00146 -0.00154 0.00003
Br8 -0.00193 -0.00047 -0.00250
Br9 -0.00062 0.00102 -0.00076
Br10 -0.00035 0.00142 0.00068
Br11 -0.00116 0.00036 -0.00108
Br12 0.00084 -0.00100 -0.00007
Br13 -0.00099 -0.00012 -0.00049
Br14 -0.00087 0.00025 0.00082
Br15 0.00049 0.00025 -0.00073
Br16 -0.01901 0.02673 0.00014
Br17 0.00075 -0.00058 -0.00006
Br18 0.00040 0.00126 0.00086
Br19 0.00054 -0.00090 0.00090
Br20 -0.00008 0.00076 0.00073
Br21 -0.00005 -0.00081 0.00015
Br22 0.00260 -0.00151 0.00048
Br23 0.00060 0.00132 -0.00109
Br24 0.00031 0.00107 0.00189
Br25 0.00850 -0.00303 0.00173
Br26 -0.00019 -0.00112 -0.00124
Br27 -0.00247 -0.00242 0.00161
Br28 -0.00154 -0.00050 -0.00255
Br29 0.00074 0.00044 0.00081
Br30 -0.00002 -0.00039 -0.00042
Br31 0.00007 0.00110 0.00045
Br32 0.00085 -0.00133 -0.00003
Pb1 0.00019 -0.00137 -0.00121
Pb2 -0.00201 0.00024 0.00023
Pb3 0.00374 -0.01553 0.00491
Pb4 -0.00206 -0.00308 0.00181
Pb5 0.00018 -0.00016 -0.00345
Pb6 0.00039 0.00079 0.00162
Pb7 0.00290 0.00319 0.00128
Pb8 0.00352 -0.00488 -0.00152
Pb9 -0.00264 -0.00290 0.00016
Pb10 0.00031 -0.00129 -0.00205
Pb11 -0.00152 0.00184 -0.00003

Br16 moved by -0.00284 -0.00416 0.01413; energy -249274.180497
O1 -0.00016 -0.00128 -0.00028
O2 0.00150 0.00321 -0.00052
O3 -0.00055 0.00152 -0.00041
O4 0.00071 0.00203 0.00053
K1 -0.00081 -0.00031 -0.00052
K2 0.00150 -0.00093 -0.00106
K3 0.00030 -0.00074 0.00023
K4 -0.00344 0.00438 0.00883
K5 -0.00054 -0.00052 -0.00087
K6 -0.00008 -0.00056 -0.00190
K7 0.00027 0.00065 -0.00048
K8 0.00049 -0.00051 0.00223
K9 0.00066 -0.00143 -0.00086
K10 0.00077 -0.00055 0.00091
K11 0.00037 0.00082 -0.00080
K12 0.00168 -0.00321 -0.00018
K13 -0.00160 0.00176 0.00108
K14 -0.00047 -0.00169 -0.00039
K15 -0.00195 -0.00278 0.00190
K16 0.00072 0.00095 0.00000
Ca1 -0.00109 0.00052 0.00032
Br1 -0.00092 0.00093 -0.00127
Br2 -0.00175 -0.00022 -0.00042
Br3 0.00032 0.00014 -0.00068
Br4 0.00045 0.00157 0.00094
Br5 -0.00076 0.00065 0.00111
Br6 0.00033 -0.00076 0.00002
Br7 0.00101 -0.00003 -0.00034
Br8 0.00126 0.00312 0.00239
Br9 -0.00035 0.00080 -0.00048
Br10 0.00090 -0.00019 -0.00144
Br11 -0.00056 0.00027 -0.00005
Br12 0.00094 -0.00069 0.00017
Br13 -0.00044 0.00062 -0.00029
Br14 -0.00082 0.00052 0.00085
Br15 0.00048 0.00010 -0.00055
Br16 0.00076 0.00392 -0.01837
Br17 0.00076 -0.00048 0.00019
Br18 0.00067 0.00090 0.00091
Br19 0.00061 -0.00055 0.00102
Br20 -0.00021 0.00077 0.00119
Br21 0.00055 0.00019 -0.00015
Br22 -0.00093 -0.00096 0.00003
Br23 0.00052 0.00139 -0.00076
Br24 0.00000 0.00110 0.00164
Br25 0.00236 -0.00064 0.00042
Br26 -0.00047 -0.00142 -0.00124
Br27 -0.00252 -0.00403 0.00169
Br28 -0.00071 -0.00030 -0.00154
Br29 0.00073 0.00014 0.00037
Br30 -0.00017 0.00002 -0.00067
Br31 -0.00016 0.00121 -0.00004
Br32 0.00090 -0.00142 0.00021
Pb1 -0.00060 -0.00078 -0.00185
Pb2 -0.00225 0.00027 -0.00047
Pb3 -0.00065 -0.00666 0.00663
Pb4 -0.00195 -0.00304 0.00160
Pb5 0.00122 -0.00062 -0.00213
Pb6 0.00050 0.00087 0.00156
Pb7 0.00345 0.00243 0.00220
Pb8 0.00091 0.00031 0.00251
Pb9 0.00014 -0.00052 0.00001
Pb10 -0.00107 -0.00064 -0.00313
Pb11 -0.00078 0.00038 0.00039

Br16 moved by 0.00284 0.00416 -0.01413; energy -249274.180498
O1 -0.00010 -0.00099 -0.00193
O2 0.00095 0.00252 0.00207
O3 0.00032 -0.00368 0.00302
O4 0.00107 0.00235 -0.00097
K1 -0.00063 -0.00123 -0.00176
K2 0.00045 -0.00007 0.00057
K3 0.00024 -0.00080 0.00065
K4 0.00388 -0.00273 -0.00524
K5 -0.00049 -0.00115 -0.00053
K6 -0.00013 -0.00055 -0.00091
K7 0.00027 0.00074 0.00007
K8 -0.00150 0.00249 -0.00254
K9 0.00057 -0.00124 -0.00019
K10 0.00064 0.00020 0.00086
K11 0.00039 -0.00026 0.00094
K12 0.00139 -0.00290 -0.00128
K13 -0.00146 0.00144 0.00227
K14 -0.00042 -0.00172 -0.00006
K15 0.00227 0.00039 -0.00077
K16 0.00051 0.00105 0.00090
Ca1 -0.00115 0.00021 0.00146
Br1 0.00076 -0.00072 0.00198
Br2 -0.00010 0.00097 -0.00148
Br3 0.00139 -0.00040 -0.00055
Br4 0.00058 0.00112 -0.00029
Br5 -0.00060 0.00080 0.00052
Br6 0.00000 -0.00068 -0.00089
Br7 0.00056 0.00044 0.00087
Br8 -0.00167 -0.00198 -0.00196
Br9 -0.00079 0.00101 -0.00110
Br10 -0.00069 0.00028 -0.00271
Br11 -0.00106 0.00002 -0.00136
Br12 0.00072 -0.00109 -0.00055
Br13 -0.00073 0.00064 -0.00031
Br14 -0.00080 0.00065 0.00051
Br15 0.00032 0.00001 -0.00098
Br16 -0.00093 -0.00531 0.01776
Br17 0.00076 -0.00044 -0.00057
Br18 0.00000 0.00075 -0.00036
Br19 0.00030 -0.00027 0.00076
Br20 0.00007 0.00068 0.00031
Br21 0.00019 0.00295 0.00019
Br22 0.00024 -0.00089 0.00124
Br23 0.00061 0.00132 -0.00142
Br24 -0.00037 0.00150 0.00078
Br25 -0.00257 0.00138 -0.00023
Br26 0.00029 -0.00125 -0.00149
Br27 0.00161 0.00432 -0.00243
Br28 0.00159 0.00040 0.00019
Br29 0.00018 0.00008 0.00082
Br30 -0.00033 0.00116 0.00089
Br31 -0.00023 0.00111 0.00074
Br32 0.00088 -0.00135 -0.00046
Pb1 0.00035 0.00002 0.00008
Pb2 -0.00221 0.00025 0.00135
Pb3 -0.00246 0.00354 -0.00446
Pb4 -0.00198 -0.00306 0.00380
Pb5 0.00160 -0.00263 -0.00148
Pb6 0.00069 0.00062 0.00277
Pb7 0.00039 0.00231 0.00015
Pb8 -0.00182 -0.00030 -0.00299
Pb9 -0.00131 -0.00023 -0.00194
Pb10 0.00075 -0.00072 -0.00127
Pb11 -0.00127 -0.00109 -0.00104

Br17 moved by 0.01500 -0.00001 0.00000; energy -249274.180417
O1 -0.00304 -0.00252 -0.00017
O2 0.00125 0.00288 0.00069
O3 -0.00007 -0.00107 0.00123
O4 -0.00365 0.00566 0.00045
K1 -0.00073 -0.00075 -0.00114
K2 0.00084 -0.00045 0.00001
K3 0.00487 0.00384 -0.00017
K4 0.00020 0.00106 0.00194
K5 0.00106 -0.00099 -0.00243
K6 -0.00110 -0.00050 -0.00128
K7 0.00013 0.00003 -0.00032
K8 -0.00058 0.00102 -0.00020
K9 0.00321 -0.00322 -0.00014
K10 0.00060 -0.00024 0.00111
K11 0.00623 -0.00466 0.00361
K12 0.00155 -0.00308 -0.00076
K13 -0.00192 0.00176 0.00189
K14 -0.00003 -0.00174 -0.00012
K15 0.00012 -0.00118 0.00044
K16 -0.00004 0.00120 0.00034
Ca1 0.00426 0.00032 -0.00395
Br1 -0.00007 0.00013 0.00020
Br2 -0.00032 0.00029 -0.00080
Br3 0.00016 -0.00001 -0.00063
Br4 0.00083 0.00157 0.00056
Br5 0.00104 0.00085 0.00014
Br6 0.00229 -0.00067 0.00145
Br7 0.00069 0.00012 0.00018
Br8 0.00002 0.00052 0.00044
Br9 0.00044 0.00006 0.00332
Br10 -0.00017 0.00041 -0.00250
Br11 -0.00121 -0.00048 -0.00088
Br12 0.00067 -0.00072 -0.00024
Br13 -0.00012 0.00071 -0.00060
Br14 -0.00090 0.00048 0.00072
Br15 0.00125 0.00196 -0.00110
Br16 0.00002 -0.00083 -0.00026
Br17 -0.02991 -0.00216 0.00053
Br18 0.00062 0.00073 0.00030
Br19 0.00049 -0.00031 0.00092
Br20 0.00067 0.00150 -0.00063
Br21 0.00017 0.00174 0.00034
Br22 -0.00037 -0.00091 0.00065
Br23 0.00027 0.00148 -0.00108
Br24 0.00340 0.00135 0.00297
Br25 0.00022 0.00031 0.00008
Br26 -0.00051 -0.00172 -0.00233
Br27 -0.00042 0.00016 -0.00045
Br28 0.00048 0.00019 -0.00064
Br29 0.00047 0.00010 0.00085
Br30 -0.00023 0.00058 0.00010
Br31 -0.00025 0.00117 0.00040
Br32 0.00296 -0.00357 -0.00186
Pb1 0.00013 -0.00123 -0.00012
Pb2 -0.00054 0.00121 -0.00025
Pb3 -0.00152 -0.00153 0.00140
Pb4 0.00599 -0.00129 0.00177
Pb5 -0.00068 -0.00115 -0.00254
Pb6 0.00146 0.00048 0.00141
Pb7 0.00195 0.00257 0.00125
Pb8 -0.00060 -0.00005 -0.00018
Pb9 -0.00052 -0.00045 -0.00084
Pb10 -0.00070 -0.00037 -0.00271
Pb11 -0.00087 -0.00061 -0.00041

Br17 moved by -0.01500 0.00001 0.00000; energy -249274.180395
O1 0.00281 0.00029 -0.00201
O2 0.00118 0.00284 0.00090
O3 -0.00020 -0.00110 0.00139
O4 0.00548 -0.00130 -0.00091
K1 -0.00072 -0.00079 -0.00116
K2 0.00115 -0.00055 -0.00062
K3 -0.00422 -0.00514 0.00105
K4 0.00007 0.00081 0.00189
K5 -0.00211 -0.00068 0.00111
K6 0.00089 -0.00061 -0.00152
K7 0.00041 0.00137 -0.00009
K8 -0.00052 0.00103 -0.00017
K9 -0.00208 0.00070 -0.00093
K10 0.00081 -0.00011 0.00067
K11 -0.00530 0.00500 -0.00329
K12 0.00152 -0.00304 -0.00071
K13 -0.00114 0.00143 0.00147
K14 -0.00086 -0.00167 -0.00033
K15 0.00018 -0.00122 0.00067
K16 0.00126 0.00081 0.00056
Ca1 -0.00655 0.00040 0.00567
Br1 -0.00008 0.00006 0.00051
Br2 -0.00155 0.00045 -0.00109
Br3 0.00154 -0.00027 -0.00062
Br4 0.00020 0.00112 0.00008
Br5 -0.00243 0.00058 0.00149
Br6 -0.00196 -0.00076 -0.00233
Br7 0.00088 0.00029 0.00035
Br8 -0.00044 0.00059 -0.00001
Br9 -0.00158 0.00176 -0.00495
Br10 0.00041 -0.00032 -0.00166
Br11 -0.00040 0.00078 -0.00053
Br12 0.00099 -0.00105 -0.00014
Br13 -0.00105 0.00055 0.00000
Br14 -0.00072 0.00069 0.00064
Br15 -0.00046 -0.00186 -0.00043
Br16 0.00006 -0.00084 -0.00025
Br17 0.03134 0.00132 -0.00101
Br18 0.00005 0.00091 0.00024
Br19 0.00041 -0.00051 0.00086
Br20 -0.00081 -0.00007 0.00212
Br21 0.00057 0.00138 -0.00030
Br22 -0.00032 -0.00095 0.00062
Br23 0.00085 0.00122 -0.00110
Br24 -0.00369 0.00126 -0.00053
Br25 -0.00046 0.00043 0.00012
Br26 0.00034 -0.00094 -0.00039
Br27 -0.00045 0.00024 -0.00035
Br28 0.00037 -0.00008 -0.00073
Br29 0.00044 0.00012 0.00035
Br30 -0.00027 0.00060 0.00014
Br31 -0.00014 0.00114 0.00030
Br32 -0.00115 0.00077 0.00157
Pb1 -0.00039 0.00047 -0.00165
Pb2 -0.00391 -0.00070 0.00114
Pb3 -0.00155 -0.00158 0.00073
Pb4 -0.01008 -0.00501 0.00361
Pb5 0.00351 -0.00209 -0.00108
Pb6 -0.00028 0.00100 0.00291
Pb7 0.00188 0.00218 0.00107
Pb8 -0.00032 0.00003 -0.00035
Pb9 -0.00064 -0.00030 -0.00111
Pb10 0.00038 -0.00098 -0.00169
Pb11 -0.00116 -0.00009 -0.00023

Br17 moved by -0.00646 0.01354 0.00000; energy -249274.180377
O1 0.00139 -0.00003 0.00257
O2 0.00124 0.00283 0.00103
O3 -0.00008 -0.00087 0.00107
O4 -0.00055 0.00434 -0.00069
K1 -0.00069 -0.00076 -0.00124
K2 0.00104 -0.00040 -0.00035
K3 0.00250 0.00316 0.00037
K4 0.00051 0.00048 0.00181
K5 -0.00084 0.00007 -0.00053
K6 0.00027 -0.00004 -0.00130
K7 -0.00003 0.00021 -0.00013
K8 -0.00050 0.00100 -0.00034
K9 -0.00143 0.00143 -0.00113
K10 0.00042 -0.00035 0.00103
K11 -0.00673 0.00752 -0.00475
K12 0.00152 -0.00300 -0.00088
K13 -0.00149 0.00116 0.00137
K14 -0.00062 -0.00178 0.00017
K15 0.00017 -0.00123 0.00061
K16 0.00077 0.00047 0.00069
Ca1 -0.00464 0.00573 0.00828
Br1 0.00002 0.00010 0.00022
Br2 -0.00154 0.00038 -0.00121
Br3 0.00197 0.00295 0.00403
Br4 0.00002 0.00188 0.00033
Br5 -0.00109 -0.00004 0.00055
Br6 0.00219 -0.00055 0.00151
Br7 0.00071 0.00016 0.00061
Br8 -0.00039 0.00060 0.00005
Br9 -0.00233 0.00027 -0.00488
Br10 0.00069 0.00127 -0.00342
Br11 -0.00122 0.00106 -0.00071
Br12 0.00117 -0.00076 0.00030
Br13 -0.00133 0.00063 -0.00003
Br14 -0.00088 0.00079 0.00071
Br15 0.00123 0.00170 -0.00107
Br16 -0.00004 -0.00075 -0.00026
Br17 0.01230 -0.03145 -0.00635
Br18 0.00021 0.00042 0.00040
Br19 0.00052 -0.00022 0.00100
Br20 0.00016 0.00011 0.00033
Br21 0.00050 0.00098 -0.00013
Br22 -0.00015 -0.00064 0.00099
Br23 0.00079 0.00277 -0.00181
Br24 -0.00083 0.00081 0.00088
Br25 -0.00019 0.00023 0.00013
Br26 -0.00014 -0.00135 -0.00039
Br27 -0.00045 0.00022 -0.00026
Br28 0.00080 0.00019 -0.00070
Br29 0.00039 0.00013 0.00044
Br30 -0.00023 0.00062 0.00019
Br31 -0.00018 0.00132 0.00093
Br32 -0.00140 -0.00003 0.00153
Pb1 0.00022 -0.00207 -0.00030
Pb2 -0.00192 -0.00159 -0.00059
Pb3 -0.00165 -0.00134 0.00179
Pb4 -0.00126 -0.00057 0.00298
Pb5 0.00199 -0.00121 -0.00160
Pb6 -0.00002 0.00222 0.00070
Pb7 0.00190 0.00227 0.00078
Pb8 -0.00041 -0.00030 -0.00044
Pb9 -0.00089 -0.00039 -0.00118
Pb10 0.00054 -0.00100 -0.00170
Pb11 -0.00200 0.00023 -0.00203

Br17 moved by 0.00646 -0.01354 0.00000; energy -249274.180400
O1 -0.00165 -0.00222 -0.00481
O2 0.00119 0.00289 0.00056
O3 -0.00020 -0.00130 0.00155
O4 0.00231 0.00007 0.00024
K1 -0.00075 -0.00079 -0.00106
K2 0.00095 -0.00061 -0.00026
K3 -0.00185 -0.00461 0.00052
K4 -0.00023 0.00138 0.00202
K5 -0.00019 -0.00174 -0.00086
K6 -0.00047 -0.00107 -0.00150
K7 0.00057 0.00118 -0.00027
K8 -0.00059 0.00105 -0.00003
K9 0.00240 -0.00381 0.00003
K10 0.00099 -0.00001 0.00075
K11 0.00788 -0.00727 0.00522
K12 0.00154 -0.00312 -0.00059
K13 -0.00157 0.00203 0.00200
K14 -0.00027 -0.00163 -0.00062
K15 0.00013 -0.00117 0.00049
K16 0.00046 0.00154 0.00020
Ca1 0.00238 -0.00495 -0.00660
Br1 -0.00017 0.00010 0.00050
Br2 -0.00031 0.00036 -0.00068
Br3 -0.00024 -0.00316 -0.00518
Br4 0.00100 0.00081 0.00031
Br5 -0.00027 0.00149 0.00108
Br6 -0.00186 -0.00089 -0.00239
Br7 0.00086 0.00025 -0.00008
Br8 -0.00003 0.00051 0.00038
Br9 0.00119 0.00152 0.00329
Br10 -0.00047 -0.00121 -0.00071
Br11 -0.00040 -0.00076 -0.00069
Br12 0.00050 -0.00101 -0.00068
Br13 0.00015 0.00062 -0.00056
Br14 -0.00075 0.00038 0.00064
Br15 -0.00043 -0.00159 -0.00047
Br16 0.00012 -0.00092 -0.00025
Br17 -0.01091 0.03047 0.00578
Br18 0.00045 0.00123 0.00015
Br19 0.00038 -0.00060 0.00078
Br20 -0.00030 0.00132 0.00117
Br21 0.00024 0.00214 0.00016
Br22 -0.00054 -0.00121 0.00028
Br23 0.00034 -0.00005 -0.00038
Br24 0.00045 0.00179 0.00153
Br25 -0.00006 0.00052 0.00006
Br26 -0.00004 -0.00131 -0.00233
Br27 -0.00042 0.00017 -0.00054
Br28 0.00006 -0.00009 -0.00067
Br29 0.00053 0.00009 0.00076
Br30 -0.00026 0.00056 0.00004
Br31 -0.00021 0.00100 -0.00023
Br32 0.00323 -0.00275 -0.00182
Pb1 -0.00048 0.00130 -0.00146
Pb2 -0.00253 0.00211 0.00148
Pb3 -0.00142 -0.00177 0.00034
Pb4 -0.00274 -0.00564 0.00240
Pb5 0.00085 -0.00203 -0.00199
Pb6 0.00121 -0.00073 0.00363
Pb7 0.00192 0.00248 0.00154
Pb8 -0.00051 0.00028 -0.00009
Pb9 -0.00027 -0.00036 -0.00077
Pb10 -0.00086 -0.00035 -0.00270
Pb11 -0.00004 -0.00091 0.00137

Br17 moved by -0.00284 -0.00416 0.01413; energy -249274.180277
O1 0.00350 0.00395 -0.00105
O2 0.00095 0.00264 0.00181
O3 -0.00079 -0.00168 0.00221
O4 0.00255 0.00147 -0.00174
K1 -0.00063 -0.00077 -0.00160
K2 0.00116 -0.00056 -0.00099
K3 -0.00242 -0.00394 0.00207
K4 0.00024 0.00084 0.00176
K5 -0.00206 -0.00091 0.00284
K6 0.00029 -0.00068 -0.00075
K7 0.00042 0.00134 0.00002
K8 -0.00056 0.00091 -0.00065
K9 0.00101 -0.00250 0.00123
K10 0.00086 -0.00005 0.00078
K11 0.00381 -0.00354 0.00384
K12 0.00149 -0.00300 -0.00130
K13 -0.00129 0.00154 0.00145
K14 -0.00048 -0.00116 -0.00096
K15 0.00008 -0.00116 0.00004
K16 0.00087 0.00113 0.00117
Ca1 -0.00901 0.00220 0.02442
Br1 -0.00021 0.00008 0.00127
Br2 -0.00061 0.00026 -0.00080
Br3 0.00137 0.00239 0.00110
Br4 0.00065 0.00097 -0.00061
Br5 -0.00164 0.00043 0.00066
Br6 -0.00108 -0.00078 -0.00207
Br7 0.00073 0.00043 0.00083
Br8 0.00020 0.00041 0.00108
Br9 0.00441 -0.00027 0.00495
Br10 -0.00057 -0.00284 -0.00090
Br11 -0.00067 -0.00004 -0.00126
Br12 0.00071 -0.00043 -0.00003
Br13 -0.00101 0.00095 -0.00035
Br14 -0.00084 0.00035 0.00090
Br15 0.00000 -0.00070 -0.00110
Br16 0.00019 -0.00095 0.00013
Br17 0.00758 0.00389 -0.04768
Br18 0.00040 0.00102 0.00046
Br19 0.00041 -0.00054 0.00120
Br20 -0.00186 -0.00059 0.00218
Br21 0.00070 0.00187 0.00113
Br22 -0.00015 -0.00056 0.00119
Br23 0.00065 0.00055 -0.00130
Br24 -0.00040 0.00164 0.00022
Br25 -0.00042 0.00020 0.00052
Br26 0.00027 -0.00047 0.00144
Br27 -0.00048 0.00028 0.00001
Br28 0.00065 0.00007 -0.00058
Br29 0.00047 0.00011 0.00130
Br30 -0.00031 0.00084 0.00083
Br31 -0.00014 0.00132 0.00115
Br32 -0.00093 0.00032 -0.00032
Pb1 -0.00016 0.00042 0.00066
Pb2 -0.00260 -0.00119 0.00180
Pb3 -0.00124 -0.00106 -0.00074
Pb4 -0.00409 -0.00246 0.00760
Pb5 0.00207 -0.00197 -0.00199
Pb6 -0.00073 -0.00089 0.00130
Pb7 0.00198 0.00201 -0.00020
Pb8 -0.00031 0.00019 -0.00111
Pb9 -0.00042 -0.00030 -0.00238
Pb10 -0.00113 0.00011 -0.00342
Pb11 -0.00147 -0.00115 -0.00170

Br17 moved by 0.00284 0.00416 -0.01413; energy -249274.180277
O1 -0.00377 -0.00625 -0.00113
O2 0.00148 0.00308 -0.00022
O3 0.00051 -0.00050 0.00041
O4 -0.00080 0.00295 0.00130
K1 -0.00081 -0.00077 -0.00070
K2 0.00082 -0.00044 0.00038
K3 0.00300 0.00245 -0.00115
K4 0.00003 0.00103 0.00207
K5 0.00085 -0.00073 -0.00392
K6 -0.00050 -0.00043 -0.00205
K7 0.00013 0.00004 -0.00043
K8 -0.00054 0.00114 0.00028
K9 0.00021 -0.00017 -0.00227
K10 0.00056 -0.00031 0.00101
K11 -0.00291 0.00400 -0.00366
K12 0.00158 -0.00312 -0.00017
K13 -0.00178 0.00165 0.00191
K14 -0.00041 -0.00226 0.00051
K15 0.00022 -0.00124 0.00107
K16 0.00036 0.00088 -0.00027
Ca1 0.00727 -0.00190 -0.02429
Br1 0.00006 0.00012 -0.00055
Br2 -0.00125 0.00048 -0.00110
Br3 0.00033 -0.00263 -0.00234
Br4 0.00038 0.00172 0.00126
Br5 0.00028 0.00102 0.00096
Br6 0.00143 -0.00066 0.00122
Br7 0.00084 -0.00002 -0.00031
Br8 -0.00062 0.00070 -0.00066
Br9 -0.00565 0.00210 -0.00663
Br10 0.00080 0.00286 -0.00323
Br11 -0.00095 0.00034 -0.00015
Br12 0.00096 -0.00135 -0.00035
Br13 -0.00016 0.00031 -0.00025
Br14 -0.00078 0.00083 0.00046
Br15 0.00079 0.00083 -0.00044
Br16 -0.00011 -0.00072 -0.00064
Br17 -0.00646 -0.00432 0.04860
Br18 0.00027 0.00063 0.00008
Br19 0.00049 -0.00027 0.00058
Br20 0.00174 0.00204 -0.00071
Br21 0.00005 0.00126 -0.00108
Br22 -0.00054 -0.00130 0.00008
Br23 0.00047 0.00215 -0.00087
Br24 0.00001 0.00096 0.00218
Br25 0.00016 0.00054 -0.00033
Br26 -0.00046 -0.00221 -0.00420
Br27 -0.00039 0.00012 -0.00080
Br28 0.00020 0.00003 -0.00079
Br29 0.00044 0.00011 -0.00010
Br30 -0.00018 0.00034 -0.00060
Br31 -0.00026 0.00099 -0.00045
Br32 0.00272 -0.00309 0.00009
Pb1 -0.00010 -0.00119 -0.00240
Pb2 -0.00185 0.00171 -0.00093
Pb3 -0.00183 -0.00205 0.00287
Pb4 0.00020 -0.00366 -0.00221
Pb5 0.00077 -0.00127 -0.00159
Pb6 0.00193 0.00239 0.00301
Pb7 0.00185 0.00275 0.00253
Pb8 -0.00061 -0.00021 0.00059
Pb9 -0.00074 -0.00045 0.00043
Pb10 0.00082 -0.00147 -0.00098
Pb11 -0.00057 0.00045 0.00106

Br18 moved by 0.01500 -0.00001 0.00000; energy -249274.180433
O1 0.00177 -0.00115 0.00133
O2 0.00187 0.00265 0.00065
O3 0.00025 -0.00106 0.00108
O4 0.00083 0.00190 0.00011
K1 -0.00096 -0.00119 -0.00088
K2 0.01339 -0.00435 0.00582
K3 0.00014 -0.00062 0.00072
K4 0.00021 0.00090 0.00188
K5 -0.00050 -0.00083 -0.00073
K6 0.00082 -0.00058 -0.00220
K7 0.00044 0.00120 -0.00016
K8 0.00076 0.00039 -0.00262
K9 0.00062 -0.00148 -0.00082
K10 0.00069 -0.00020 0.00089
K11 0.00028 0.00027 0.00020
K12 0.00164 -0.00292 -0.00071
K13 -0.00123 0.00005 0.00165
K14 -0.00147 -0.00167 -0.00040
K15 0.00042 -0.00129 0.00089
K16 0.00082 0.00085 0.00053
Ca1 -0.00343 -0.00015 0.00104
Br1 0.00064 -0.00037 0.00085
Br2 -0.00096 0.00040 -0.00100
Br3 0.00084 -0.00013 -0.00067
Br4 0.00008 0.00115 0.00093
Br5 -0.00085 0.00081 0.00082
Br6 0.00002 -0.00301 0.00181
Br7 0.00069 0.00015 0.00026
Br8 -0.00209 -0.00074 -0.00039
Br9 0.00222 0.00138 0.00036
Br10 0.00015 0.00012 -0.00189
Br11 -0.00069 0.00027 -0.00069
Br12 0.00129 -0.00197 -0.00001
Br13 -0.00061 0.00059 -0.00024
Br14 0.00216 0.00458 -0.00026
Br15 0.00037 -0.00014 -0.00065
Br16 -0.00004 -0.00095 0.00006
Br17 0.00104 -0.00046 -0.00007
Br18 -0.02719 -0.00078 -0.00493
Br19 0.00040 -0.00027 0.00095
Br20 0.00176 0.00010 -0.00021
Br21 0.00037 0.00148 0.00000
Br22 -0.00027 -0.00103 0.00053
Br23 0.00083 0.00140 -0.00108
Br24 -0.00024 0.00129 0.00090
Br25 -0.00003 0.00039 0.00006
Br26 0.00143 -0.00079 -0.00169
Br27 0.00165 0.00238 0.00129
Br28 0.00057 0.00007 -0.00062
Br29 0.00364 0.00279 -0.00202
Br30 -0.00018 0.00078 0.00013
Br31 0.00011 0.00096 0.00016
Br32 0.00197 -0.00087 -0.00071
Pb1 -0.00023 -0.00039 -0.00116
Pb2 -0.00302 0.00012 -0.00026
Pb3 -0.00168 -0.00153 0.00068
Pb4 -0.00170 -0.00293 0.00191
Pb5 0.00160 -0.00166 -0.00166
Pb6 -0.00183 0.00239 0.00059
Pb7 0.00058 0.00158 0.00170
Pb8 -0.00095 0.00007 -0.00064
Pb9 -0.00167 0.00001 -0.00053
Pb10 0.00349 0.00220 -0.00078
Pb11 -0.00106 -0.00018 -0.00012

Br18 moved by -0.01500 0.00001 0.00000; energy -249274.180421
O1 -0.00200 -0.00112 -0.00349
O2 0.00056 0.00307 0.00094
O3 -0.00052 -0.00112 0.00154
O4 0.00094 0.00249 -0.00055
K1 -0.00048 -0.00035 -0.00142
K2 -0.01208 0.00362 -0.00685
K3 0.00040 -0.00092 0.00016
K4 0.00007 0.00097 0.00195
K5 -0.00053 -0.00084 -0.00067
K6 -0.00101 -0.00053 -0.00063
K7 0.00011 0.00019 -0.00025
K8 -0.00188 0.00166 0.00225
K9 0.00061 -0.00119 -0.00023
K10 0.00073 -0.00016 0.00089
K11 0.00048 0.00030 -0.00007
K12 0.00143 -0.00320 -0.00075
K13 -0.00185 0.00311 0.00172
K14 0.00058 -0.00175 -0.00005
K15 -0.00013 -0.00111 0.00022
K16 0.00041 0.00115 0.00036
Ca1 0.00119 0.00087 0.00074
Br1 -0.00080 0.00058 -0.00014
Br2 -0.00091 0.00034 -0.00090
Br3 0.00086 -0.00013 -0.00056
Br4 0.00095 0.00153 -0.00029
Br5 -0.00051 0.00064 0.00081
Br6 0.00028 0.00157 -0.00268
Br7 0.00088 0.00026 0.00027
Br8 0.00167 0.00182 0.00082
Br9 -0.00330 0.00046 -0.00190
Br10 0.00008 -0.00004 -0.00227
Br11 -0.00093 0.00002 -0.00071
Br12 0.00038 0.00016 -0.00037
Br13 -0.00056 0.00067 -0.00036
Br14 -0.00379 -0.00344 0.00162
Br15 0.00042 0.00025 -0.00088
Br16 0.00012 -0.00072 -0.00056
Br17 0.00047 -0.00046 -0.00031
Br18 0.02836 0.00201 0.00592
Br19 0.00051 -0.00054 0.00083
Br20 -0.00192 0.00135 0.00171
Br21 0.00037 0.00165 0.00004
Br22 -0.00042 -0.00082 0.00074
Br23 0.00030 0.00130 -0.00110
Br24 -0.00012 0.00131 0.00151
Br25 -0.00022 0.00036 0.00013
Br26 -0.00161 -0.00188 -0.00105
Br27 -0.00253 -0.00200 -0.00211
Br28 0.00029 0.00003 -0.00075
Br29 -0.00266 -0.00250 0.00316
Br30 -0.00032 0.00040 0.00011
Br31 -0.00050 0.00135 0.00054
Br32 -0.00018 -0.00191 0.00047
Pb1 -0.00003 -0.00037 -0.00060
Pb2 -0.00144 0.00042 0.00114
Pb3 -0.00139 -0.00158 0.00145
Pb4 -0.00221 -0.00317 0.00349
Pb5 0.00123 -0.00158 -0.00194
Pb6 0.00308 -0.00092 0.00371
Pb7 0.00325 0.00318 0.00063
Pb8 0.00003 -0.00009 0.00012
Pb9 0.00051 -0.00076 -0.00142
Pb10 -0.00376 -0.00337 -0.00363
Pb11 -0.00097 -0.00051 -0.00053

Br18 moved by -0.00646 0.01354 0.00000; energy -249274.180412
O1 -0.00240 -0.00087 -0.00347
O2 0.00147 0.00274 0.00062
O3 -0.00003 -0.00113 0.00106
O4 0.00027 0.00325 -0.00015
K1 -0.00115 -0.00112 -0.00078
K2 -0.00947 0.00395 -0.00592
K3 0.00035 -0.00089 0.00022
K4 0.00009 0.00100 0.00189
K5 -0.00051 -0.00087 -0.00065
K6 -0.00079 0.00061 0.00136
K7 0.00049 -0.00021 -0.00031
K8 -0.00107 0.00259 0.00221
K9 0.00043 -0.00125 -0.00067
K10 0.00072 -0.00014 0.00102
K11 0.00043 0.00030 0.00019
K12 0.00204 -0.00374 -0.00070
K13 -0.00283 0.00061 0.00164
K14 -0.00094 -0.00162 -0.00035
K15 -0.00004 -0.00101 0.00114
K16 0.00030 0.00089 0.00077
Ca1 -0.00048 0.00160 0.00064
Br1 -0.00039 0.00032 -0.00002
Br2 -0.00089 0.00033 -0.00106
Br3 0.00087 -0.00015 -0.00058
Br4 0.00030 0.00184 0.00129
Br5 -0.00049 0.00051 0.00055
Br6 -0.00422 0.00405 -0.00668
Br7 0.00069 0.00049 0.00047
Br8 -0.00103 0.00368 -0.00248
Br9 -0.00070 -0.00038 -0.00071
Br10 0.00002 0.00019 -0.00245
Br11 -0.00079 0.00023 -0.00070
Br12 0.00019 0.00101 0.00001
Br13 -0.00057 0.00062 -0.00029
Br14 0.00409 0.00777 -0.00106
Br15 0.00018 0.00058 -0.00120
Br16 0.00017 -0.00117 -0.00041
Br17 0.00056 -0.00090 -0.00020
Br18 0.01100 -0.02855 0.00673
Br19 0.00070 0.00090 0.00109
Br20 -0.00143 0.00080 0.00146
Br21 0.00030 0.00173 -0.00013
Br22 -0.00055 -0.00108 0.00064
Br23 0.00073 0.00174 -0.00095
Br24 -0.00022 0.00123 0.00131
Br25 -0.00012 0.00041 -0.00005
Br26 -0.00120 -0.00193 -0.00092
Br27 0.00138 0.00131 0.00043
Br28 0.00035 0.00007 -0.00073
Br29 0.00150 -0.00189 -0.00087
Br30 -0.00014 0.00087 -0.00003
Br31 -0.00076 0.00144 0.00065
Br32 0.00120 -0.00149 -0.00027
Pb1 0.00026 -0.00117 -0.00109
Pb2 -0.00131 -0.00125 -0.00022
Pb3 -0.00152 -0.00149 0.00158
Pb4 -0.00057 -0.00309 0.00413
Pb5 0.00125 -0.00154 -0.00154
Pb6 0.00545 -0.00013 0.00375
Pb7 0.00201 0.00094 0.00184
Pb8 -0.00061 0.00014 -0.00033
Pb9 -0.00061 0.00028 -0.00076
Pb10 -0.00119 0.00856 0.00061
Pb11 -0.00082 -0.00051 -0.00058

Br18 moved by 0.00646 -0.01354 0.00000; energy -249274.180395
O1 0.00218 -0.00140 0.00131
O2 0.00096 0.00299 0.00096
O3 -0.00024 -0.00104 0.00156
O4 0.00151 0.00113 -0.00029
K1 -0.00029 -0.00042 -0.00151
K2 0.01108 -0.00491 0.00508
K3 0.00019 -0.00065 0.00066
K4 0.00018 0.00087 0.00193
K5 -0.00052 -0.00080 -0.00075
K6 0.00059 -0.00174 -0.00415
K7 0.00005 0.00161 -0.00010
K8 -0.00002 -0.00055 -0.00266
K9 0.00080 -0.00142 -0.00038
K10 0.00069 -0.00021 0.00076
K11 0.00033 0.00027 -0.00005
K12 0.00103 -0.00238 -0.00076
K13 -0.00026 0.00251 0.00173
K14 0.00005 -0.00178 -0.00009
K15 0.00034 -0.00139 -0.00003
K16 0.00093 0.00112 0.00012
Ca1 -0.00177 -0.00088 0.00114
Br1 0.00025 -0.00013 0.00074
Br2 -0.00097 0.00041 -0.00083
Br3 0.00083 -0.00012 -0.00065
Br4 0.00073 0.00084 -0.00065
Br5 -0.00087 0.00094 0.00108
Br6 0.00463 -0.00560 0.00598
Br7 0.00087 -0.00008 0.00005
Br8 0.00060 -0.00250 0.00285
Br9 -0.00046 0.00219 -0.00087
Br10 0.00021 -0.00011 -0.00170
Br11 -0.00083 0.00007 -0.00071
Br12 0.00147 -0.00281 -0.00040
Br13 -0.00061 0.00064 -0.00031
Br14 -0.00569 -0.00655 0.00240
Br15 0.00062 -0.00047 -0.00033
Br16 -0.00008 -0.00050 -0.00009
Br17 0.00096 -0.00002 -0.00018
Br18 -0.01036 0.02980 -0.00601
Br19 0.00021 -0.00173 0.00069
Br20 0.00128 0.00064 0.00003
Br21 0.00044 0.00139 0.00017
Br22 -0.00014 -0.00077 0.00063
Br23 0.00040 0.00097 -0.00123
Br24 -0.00015 0.00137 0.00110
Br25 -0.00013 0.00034 0.00024
Br26 0.00103 -0.00073 -0.00182
Br27 -0.00224 -0.00089 -0.00122
Br28 0.00051 0.00003 -0.00063
Br29 -0.00061 0.00207 0.00207
Br30 -0.00036 0.00031 0.00026
Br31 0.00037 0.00088 0.00005
Br32 0.00059 -0.00127 0.00001
Pb1 -0.00052 0.00041 -0.00067
Pb2 -0.00316 0.00178 0.00110
Pb3 -0.00155 -0.00162 0.00055
Pb4 -0.00337 -0.00302 0.00127
Pb5 0.00159 -0.00170 -0.00205
Pb6 -0.00425 0.00159 0.00055
Pb7 0.00181 0.00380 0.00050
Pb8 -0.00031 -0.00017 -0.00020
Pb9 -0.00055 -0.00104 -0.00119
Pb10 0.00117 -0.00940 -0.00500
Pb11 -0.00122 -0.00019 -0.00007

Br18 moved by -0.00284 -0.00416 0.01413; energy -249274.180351
O1 -0.00041 -0.00127 -0.00202
O2 0.00097 0.00298 0.00109
O3 -0.00025 -0.00119 0.00175
O4 0.00132 0.00183 -0.00019
K1 -0.00049 -0.00066 -0.00133
K2 0.00624 -0.00259 0.00351
K3 0.00039 -0.00087 0.00013
K4 0.00011 0.00091 0.00144
K5 -0.00060 -0.00090 -0.00110
K6 -0.00186 0.00052 0.00897
K7 0.00016 0.00091 0.00016
K8 -0.00207 0.00330 0.00804
K9 0.00054 -0.00144 -0.00068
K10 0.00073 -0.00011 0.00046
K11 0.00046 0.00034 -0.00040
K12 0.00124 -0.00285 -0.00074
K13 -0.00144 0.00238 0.00304
K14 0.00013 -0.00180 0.00055
K15 0.00025 -0.00100 -0.00025
K16 0.00077 0.00132 -0.00009
Ca1 -0.00022 0.00056 0.00132
Br1 -0.00011 -0.00001 0.00058
Br2 -0.00099 0.00025 -0.00054
Br3 0.00095 -0.00013 -0.00010
Br4 0.00098 0.00188 -0.00027
Br5 -0.00070 0.00080 0.00166
Br6 0.00548 -0.00642 0.00459
Br7 0.00062 0.00051 0.00071
Br8 0.00014 -0.00267 0.00122
Br9 0.00003 0.00150 -0.00130
Br10 0.00018 0.00010 -0.00128
Br11 -0.00079 0.00007 -0.00047
Br12 0.00082 -0.00127 -0.00090
Br13 -0.00054 0.00071 -0.00002
Br14 -0.00269 -0.00217 0.00103
Br15 0.00055 -0.00028 -0.00023
Br16 0.00066 -0.00101 0.00036
Br17 0.00076 -0.00018 0.00000
Br18 0.00084 0.01450 -0.03582
Br19 0.00041 -0.00058 0.00022
Br20 -0.00108 0.00116 0.00062
Br21 0.00035 0.00161 0.00036
Br22 -0.00064 -0.00079 0.00104
Br23 0.00034 0.00123 -0.00119
Br24 -0.00025 0.00133 0.00232
Br25 0.00017 0.00018 0.00056
Br26 0.00011 -0.00135 -0.00216
Br27 0.00034 0.00066 -0.00048
Br28 0.00043 0.00010 -0.00016
Br29 -0.00317 -0.00280 0.00203
Br30 -0.00033 0.00055 0.00055
Br31 -0.00043 0.00121 0.00006
Br32 -0.00034 -0.00189 0.00025
Pb1 -0.00024 -0.00029 -0.00159
Pb2 -0.00193 0.00078 0.00146
Pb3 -0.00197 -0.00128 0.00022
Pb4 -0.00363 -0.00311 0.00186
Pb5 0.00128 -0.00167 -0.00323
Pb6 -0.00078 0.00074 0.00479
Pb7 0.00157 0.00290 0.00121
Pb8 -0.00068 -0.00021 -0.00089
Pb9 0.00011 -0.00082 -0.00136
Pb10 -0.00107 -0.00370 0.00165
Pb11 -0.00074 -0.00051 -0.00108

Br18 moved by 0.00284 0.00416 -0.01413; energy -249274.180354
O1 0.00015 -0.00100 -0.00022
O2 0.00146 0.00274 0.00050
O3 -0.00002 -0.00099 0.00087
O4 0.00046 0.00256 -0.00026
K1 -0.00095 -0.00089 -0.00097
K2 -0.00433 0.00159 -0.00409
K3 0.00016 -0.00067 0.00076
K4 0.00016 0.00096 0.00239
K5 -0.00043 -0.00077 -0.00030
K6 0.00155 -0.00150 -0.01110
K7 0.00039 0.00049 -0.00056
K8 0.00106 -0.00146 -0.00885
K9 0.00069 -0.00123 -0.00037
K10 0.00068 -0.00024 0.00132
K11 0.00030 0.00023 0.00053
K12 0.00183 -0.00327 -0.00073
K13 -0.00164 0.00078 0.00033
K14 -0.00101 -0.00161 -0.00100
K15 0.00005 -0.00140 0.00135
K16 0.00046 0.00069 0.00098
Ca1 -0.00201 0.00016 0.00046
Br1 -0.00003 0.00020 0.00014
Br2 -0.00087 0.00049 -0.00136
Br3 0.00075 -0.00013 -0.00113
Br4 0.00005 0.00081 0.00091
Br5 -0.00066 0.00064 -0.00002
Br6 -0.00503 0.00483 -0.00535
Br7 0.00095 -0.00010 -0.00018
Br8 -0.00057 0.00385 -0.00081
Br9 -0.00118 0.00032 -0.00029
Br10 0.00006 -0.00002 -0.00288
Br11 -0.00083 0.00023 -0.00093
Br12 0.00084 -0.00051 0.00051
Br13 -0.00063 0.00055 -0.00057
Br14 0.00104 0.00331 0.00033
Br15 0.00024 0.00038 -0.00130
Br16 -0.00059 -0.00066 -0.00087
Br17 0.00076 -0.00074 -0.00039
Br18 -0.00026 -0.01278 0.03597
Br19 0.00049 -0.00024 0.00156
Br20 0.00094 0.00029 0.00086
Br21 0.00039 0.00152 -0.00032
Br22 -0.00005 -0.00107 0.00024
Br23 0.00078 0.00147 -0.00100
Br24 -0.00012 0.00127 0.00011
Br25 -0.00041 0.00057 -0.00037
Br26 -0.00029 -0.00132 -0.00057
Br27 -0.00120 -0.00026 -0.00030
Br28 0.00043 0.00001 -0.00121
Br29 0.00417 0.00308 -0.00087
Br30 -0.00017 0.00063 -0.00031
Br31 0.00004 0.00110 0.00064
Br32 0.00211 -0.00089 -0.00050
Pb1 -0.00002 -0.00047 -0.00017
Pb2 -0.00252 -0.00026 -0.00056
Pb3 -0.00109 -0.00183 0.00191
Pb4 -0.00031 -0.00300 0.00355
Pb5 0.00155 -0.00157 -0.00037
Pb6 0.00199 0.00073 -0.00044
Pb7 0.00225 0.00185 0.00111
Pb8 -0.00023 0.00019 0.00036
Pb9 -0.00128 0.00007 -0.00059
Pb10 0.00081 0.00245 -0.00602
Pb11 -0.00130 -0.00019 0.00043

Br19 moved by 0.01500 -0.00001 0.00000; energy -249274.180364
O1 0.00027 -0.00078 -0.00044
O2 0.00215 0.00264 0.00094
O3 0.00007 -0.00133 0.00120
O4 0.00076 0.00213 0.00012
K1 0.00276 -0.00024 0.00116
K2 0.00095 0.00019 -0.00017
K3 0.00046 -0.00079 0.00043
K4 0.00018 0.00092 0.00189
K5 -0.00044 -0.00081 -0.00071
K6 -0.00006 -0.00052 -0.00129
K7 0.00293 -0.00006 0.00229
K8 0.00021 0.00086 -0.00019
K9 0.00046 -0.00142 -0.00041
K10 0.00069 -0.00023 0.00084
K11 0.00034 0.00031 0.00014
K12 0.00922 -0.00580 -0.01016
K13 0.00975 -0.00666 -0.00564
K14 0.00263 0.00088 -0.00097
K15 -0.00002 -0.00124 0.00054
K16 0.00076 0.00115 0.00061
Ca1 -0.00122 0.00021 0.00093
Br1 -0.00109 0.00034 0.00058
Br2 -0.00091 0.00039 -0.00095
Br3 0.00075 -0.00009 -0.00081
Br4 0.00070 0.00118 0.00033
Br5 -0.00075 0.00080 0.00098
Br6 -0.00026 -0.00011 0.00045
Br7 0.00026 0.00030 0.00022
Br8 0.00068 0.00013 0.00070
Br9 -0.00041 0.00154 -0.00080
Br10 0.00012 0.00007 -0.00194
Br11 -0.00064 0.00013 -0.00063
Br12 0.00596 0.00035 0.00218
Br13 -0.00060 0.00060 -0.00026
Br14 0.00365 0.00216 0.00001
Br15 0.00028 0.00007 -0.00054
Br16 -0.00004 -0.00097 -0.00014
Br17 0.00080 -0.00037 -0.00020
Br18 0.00028 0.00106 0.00029
Br19 -0.03664 0.00766 0.01322
Br20 -0.00045 0.00033 0.00086
Br21 0.00046 0.00151 -0.00032
Br22 -0.00040 -0.00078 0.00058
Br23 0.00046 0.00183 -0.00250
Br24 -0.00016 0.00128 0.00125
Br25 -0.00021 0.00054 0.00037
Br26 0.00036 -0.00120 -0.00154
Br27 0.00176 -0.00114 0.00072
Br28 0.00064 0.00009 -0.00058
Br29 0.00068 0.00039 0.00073
Br30 0.00018 0.00051 0.00032
Br31 0.00188 0.00222 -0.00066
Br32 0.00165 -0.00140 -0.00054
Pb1 -0.00027 -0.00022 -0.00120
Pb2 -0.00357 -0.00012 -0.00078
Pb3 -0.00134 -0.00140 0.00093
Pb4 -0.00193 -0.00330 0.00226
Pb5 0.00139 -0.00164 -0.00208
Pb6 -0.00046 -0.00192 0.00099
Pb7 -0.00074 0.00272 0.00101
Pb8 -0.00089 0.00023 -0.00078
Pb9 -0.00117 -0.00068 -0.00071
Pb10 -0.00183 -0.00196 -0.00245
Pb11 -0.00107 -0.00054 0.00032

Br19 moved by -0.01500 0.00001 0.00000; energy -249274.180349
O1 -0.00053 -0.00147 -0.00177
O2 0.00028 0.00309 0.00064
O3 -0.00034 -0.00084 0.00142
O4 0.00100 0.00226 -0.00056
K1 -0.00433 -0.00134 -0.00365
K2 0.00104 -0.00119 -0.00044
K3 0.00009 -0.00075 0.00046
K4 0.00010 0.00096 0.00194
K5 -0.00059 -0.00086 -0.00069
K6 -0.00015 -0.00059 -0.00150
K7 -0.00236 0.00143 -0.00259
K8 -0.00130 0.00120 -0.00019
K9 0.00077 -0.00125 -0.00064
K10 0.00072 -0.00013 0.00095
K11 0.00042 0.00027 -0.00001
K12 -0.00596 -0.00042 0.00832
K13 -0.01317 0.01025 0.00935
K14 -0.00356 -0.00442 0.00056
K15 0.00031 -0.00116 0.00057
K16 0.00046 0.00086 0.00028
Ca1 -0.00102 0.00051 0.00085
Br1 0.00094 -0.00010 0.00017
Br2 -0.00095 0.00035 -0.00094
Br3 0.00096 -0.00018 -0.00042
Br4 0.00033 0.00151 0.00032
Br5 -0.00060 0.00064 0.00064
Br6 0.00058 -0.00134 -0.00133
Br7 0.00130 0.00011 0.00032
Br8 -0.00111 0.00097 -0.00027
Br9 -0.00073 0.00027 -0.00078
Br10 0.00011 0.00001 -0.00222
Br11 -0.00098 0.00017 -0.00078
Br12 -0.00415 -0.00210 -0.00249
Br13 -0.00058 0.00065 -0.00033
Br14 -0.00536 -0.00101 0.00135
Br15 0.00051 0.00004 -0.00100
Br16 0.00012 -0.00070 -0.00037
Br17 0.00072 -0.00055 -0.00018
Br18 0.00039 0.00057 0.00025
Br19 0.03780 -0.00864 -0.01141
Br20 0.00031 0.00112 0.00063
Br21 0.00029 0.00162 0.00035
Br22 -0.00029 -0.00107 0.00069
Br23 0.00068 0.00088 0.00031
Br24 -0.00021 0.00132 0.00117
Br25 -0.00003 0.00021 -0.00017
Br26 -0.00054 -0.00147 -0.00119
Br27 -0.00265 0.00156 -0.00153
Br28 0.00022 0.00001 -0.00079
Br29 0.00024 -0.00017 0.00047
Br30 -0.00067 0.00067 -0.00009
Br31 -0.00225 0.00012 0.00134
Br32 0.00014 -0.00137 0.00029
Pb1 0.00001 -0.00054 -0.00056
Pb2 -0.00088 0.00063 0.00164
Pb3 -0.00172 -0.00171 0.00119
Pb4 -0.00199 -0.00281 0.00314
Pb5 0.00144 -0.00160 -0.00151
Pb6 0.00166 0.00339 0.00334
Pb7 0.00457 0.00202 0.00133
Pb8 -0.00003 -0.00026 0.00026
Pb9 0.00000 -0.00008 -0.00124
Pb10 0.00152 0.00063 -0.00195
Pb11 -0.00097 -0.00016 -0.00097

Br19 moved by -0.00646 0.01354 0.00000; energy -249274.180387
O1 0.00032 -0.00124 -0.00090
O2 0.00043 0.00380 0.00021
O3 -0.00015 -0.00002 0.00179
O4 0.00097 0.00181 -0.00023
K1 -0.00171 0.00053 -0.00148
K2 0.00165 -0.00190 -0.00033
K3 0.00020 -0.00080 0.00076
K4 0.00013 0.00085 0.00198
K5 -0.00056 -0.00071 -0.00070
K6 0.00009 -0.00093 -0.00160
K7 -0.00141 0.00268 -0.00238
K8 -0.00107 -0.00073 0.00127
K9 0.00059 -0.00138 -0.00046
K10 0.00064 -0.00020 0.00085
K11 0.00043 0.00028 -0.00005
K12 -0.00415 -0.00030 0.00620
K13 -0.01446 0.01153 0.01023
K14 0.00053 0.00255 -0.00116
K15 0.00022 -0.00120 0.00048
K16 0.00065 0.00117 0.00023
Ca1 -0.00138 -0.00056 0.00108
Br1 0.00035 0.00560 0.00525
Br2 -0.00094 0.00035 -0.00091
Br3 0.00085 -0.00010 -0.00077
Br4 0.00037 0.00136 0.00030
Br5 -0.00068 0.00076 0.00096
Br6 0.00145 -0.00003 0.00116
Br7 0.00124 -0.00006 -0.00033
Br8 -0.00101 0.00086 -0.00016
Br9 -0.00026 0.00131 -0.00092
Br10 0.00015 0.00016 -0.00144
Br11 -0.00083 0.00012 -0.00075
Br12 -0.00093 -0.00199 -0.00100
Br13 -0.00060 0.00063 -0.00035
Br14 -0.00170 -0.00046 0.00084
Br15 0.00043 -0.00015 -0.00092
Br16 -0.00023 -0.00043 -0.00040
Br17 0.00083 -0.00027 -0.00023
Br18 0.00048 0.00210 0.00053
Br19 0.02414 -0.02462 -0.01418
Br20 -0.00004 0.00182 0.00000
Br21 0.00026 0.00135 0.00026
Br22 0.00005 -0.00084 0.00076
Br23 0.00104 0.00074 -0.00139
Br24 -0.00023 0.00137 0.00119
Br25 0.00010 0.00016 0.00021
Br26 -0.00001 -0.00086 -0.00129
Br27 -0.00362 0.00158 -0.00192
Br28 0.00036 0.00008 -0.00082
Br29 0.00071 0.00022 0.00052
Br30 -0.00035 0.00046 -0.00011
Br31 0.00056 0.00126 -0.00018
Br32 0.00020 -0.00103 0.00037
Pb1 -0.00006 -0.00043 -0.00087
Pb2 -0.00167 0.00073 0.00092
Pb3 -0.00105 -0.00198 -0.00093
Pb4 -0.00265 -0.00273 0.00230
Pb5 0.00144 -0.00153 -0.00181
Pb6 -0.00141 0.00068 0.00161
Pb7 0.00345 0.00272 0.00128
Pb8 0.00014 -0.00070 0.00043
Pb9 -0.00117 -0.00235 -0.00135
Pb10 0.00010 -0.00099 -0.00163
Pb11 -0.00122 -0.00015 -0.00006

Br19 moved by 0.00646 -0.01354 0.00000; energy -249274.180406
O1 -0.00057 -0.00103 -0.00131
O2 0.00200 0.00192 0.00138
O3 -0.00012 -0.00216 0.00083
O4 0.00082 0.00257 -0.00022
K1 0.00027 -0.00208 -0.00082
K2 0.00033 0.00090 -0.00028
K3 0.00035 -0.00074 0.00012
K4 0.00014 0.00102 0.00185
K5 -0.00048 -0.00096 -0.00070
K6 -0.00030 -0.00018 -0.00120
K7 0.00198 -0.00129 0.00205
K8 -0.00003 0.00279 -0.00164
K9 0.00064 -0.00129 -0.00059
K10 0.00077 -0.00016 0.00094
K11 0.00033 0.00029 0.00019
K12 0.00733 -0.00579 -0.00785
K13 0.01080 -0.00798 -0.00640
K14 -0.00153 -0.00611 0.00076
K15 0.00007 -0.00120 0.00063
K16 0.00058 0.00083 0.00066
Ca1 -0.00085 0.00129 0.00070
Br1 -0.00052 -0.00551 -0.00462
Br2 -0.00092 0.00039 -0.00098
Br3 0.00085 -0.00017 -0.00046
Br4 0.00066 0.00133 0.00035
Br5 -0.00067 0.00069 0.00067
Br6 -0.00111 -0.00142 -0.00202
Br7 0.00033 0.00046 0.00086
Br8 0.00059 0.00025 0.00058
Br9 -0.00088 0.00050 -0.00066
Br10 0.00009 -0.00008 -0.00272
Br11 -0.00079 0.00018 -0.00066
Br12 0.00259 0.00021 0.00062
Br13 -0.00057 0.00063 -0.00025
Br14 0.00011 0.00164 0.00052
Br15 0.00037 0.00026 -0.00061
Br16 0.00031 -0.00124 -0.00011
Br17 0.00068 -0.00065 -0.00015
Br18 0.00019 -0.00043 0.00002
Br19 -0.02262 0.02360 0.01562
Br20 -0.00011 -0.00039 0.00149
Br21 0.00048 0.00178 -0.00023
Br22 -0.00074 -0.00102 0.00050
Br23 0.00009 0.00197 -0.00081
Br24 -0.00014 0.00123 0.00122
Br25 -0.00035 0.00059 -0.00001
Br26 -0.00017 -0.00181 -0.00145
Br27 0.00270 -0.00116 0.00109
Br28 0.00049 0.00002 -0.00055
Br29 0.00021 0.00000 0.00068
Br30 -0.00014 0.00072 0.00035
Br31 -0.00096 0.00104 0.00088
Br32 0.00158 -0.00174 -0.00062
Pb1 -0.00020 -0.00033 -0.00089
Pb2 -0.00279 -0.00020 -0.00002
Pb3 -0.00202 -0.00113 0.00307
Pb4 -0.00127 -0.00337 0.00311
Pb5 0.00140 -0.00171 -0.00178
Pb6 0.00261 0.00081 0.00272
Pb7 0.00039 0.00204 0.00104
Pb8 -0.00106 0.00068 -0.00095
Pb9 0.00001 0.00161 -0.00060
Pb10 -0.00043 -0.00039 -0.00277
Pb11 -0.00081 -0.00055 -0.00060

Br19 moved by -0.00284 -0.00416 0.01413; energy -249274.180383
O1 -0.00049 -0.00110 -0.00165
O2 0.00081 0.00299 0.00087
O3 -0.00012 -0.00094 0.00169
O4 0.00111 0.00194 0.00020
K1 0.00047 -0.00082 0.00217
K2 0.00096 -0.00027 0.00047
K3 0.00008 -0.00037 -0.00046
K4 0.00003 0.00122 0.00136
K5 -0.00058 -0.00105 -0.00138
K6 -0.00017 -0.00070 -0.00154
K7 0.00217 -0.00113 0.00572
K8 -0.00054 0.00316 -0.00053
K9 0.00098 -0.00102 -0.00109
K10 0.00072 -0.00018 0.00039
K11 0.00039 0.00019 -0.00039
K12 -0.00696 -0.00026 0.01112
K13 -0.00874 0.00682 0.00745
K14 -0.00243 -0.00512 0.00262
K15 0.00021 -0.00124 0.00057
K16 0.00069 0.00056 -0.00033
Ca1 -0.00058 0.00106 0.00108
Br1 0.00008 0.00276 0.00075
Br2 -0.00094 0.00039 -0.00056
Br3 0.00096 -0.00032 0.00048
Br4 0.00065 0.00132 0.00040
Br5 -0.00085 0.00096 0.00145
Br6 0.00166 0.00109 0.00105
Br7 -0.00002 -0.00054 0.00241
Br8 -0.00092 0.00092 -0.00077
Br9 -0.00096 0.00052 -0.00096
Br10 0.00014 0.00026 -0.00120
Br11 -0.00099 0.00019 -0.00027
Br12 0.00128 -0.00059 -0.00096
Br13 -0.00050 0.00058 0.00015
Br14 -0.00228 0.00032 -0.00013
Br15 0.00067 0.00022 -0.00002
Br16 0.00009 -0.00096 -0.00013
Br17 0.00075 -0.00042 0.00017
Br18 0.00036 0.00059 -0.00040
Br19 0.01668 -0.00546 -0.03492
Br20 0.00003 -0.00040 0.00091
Br21 0.00018 0.00176 0.00067
Br22 -0.00034 -0.00116 0.00085
Br23 -0.00092 0.00032 0.00220
Br24 0.00007 0.00122 0.00179
Br25 0.00010 0.00049 0.00062
Br26 0.00013 -0.00157 -0.00227
Br27 0.00124 -0.00068 -0.00057
Br28 0.00013 -0.00007 -0.00003
Br29 0.00048 -0.00017 -0.00007
Br30 0.00002 0.00059 0.00034
Br31 -0.00240 -0.00008 0.00059
Br32 0.00051 -0.00133 0.00018
Pb1 -0.00034 -0.00014 -0.00185
Pb2 -0.00183 0.00020 0.00054
Pb3 -0.00149 -0.00184 0.00002
Pb4 -0.00283 -0.00312 0.00203
Pb5 0.00131 -0.00173 -0.00292
Pb6 0.00024 0.00062 0.00455
Pb7 0.00217 0.00164 0.00243
Pb8 -0.00058 -0.00004 -0.00088
Pb9 -0.00053 -0.00020 -0.00106
Pb10 0.00057 -0.00008 -0.00104
Pb11 0.00019 0.00018 -0.00193

Br19 moved by 0.00284 0.00416 -0.01413; energy -249274.180356
O1 0.00024 -0.00117 -0.00057
O2 0.00162 0.00273 0.00072
O3 -0.00015 -0.00123 0.00093
O4 0.00068 0.00245 -0.00066
K1 -0.00203 -0.00076 -0.00458
K2 0.00103 -0.00073 -0.00108
K3 0.00046 -0.00116 0.00134
K4 0.00024 0.00065 0.00247
K5 -0.00045 -0.00062 -0.00002
K6 -0.00004 -0.00040 -0.00125
K7 -0.00142 0.00243 -0.00577
K8 -0.00056 -0.00112 0.00015
K9 0.00025 -0.00165 0.00004
K10 0.00069 -0.00018 0.00139
K11 0.00037 0.00039 0.00052
K12 0.01050 -0.00607 -0.01307
K13 0.00553 -0.00347 -0.00407
K14 0.00144 0.00153 -0.00303
K15 0.00009 -0.00116 0.00054
K16 0.00054 0.00143 0.00123
Ca1 -0.00165 -0.00033 0.00070
Br1 -0.00023 -0.00255 0.00001
Br2 -0.00092 0.00035 -0.00133
Br3 0.00074 0.00006 -0.00171
Br4 0.00038 0.00137 0.00024
Br5 -0.00051 0.00048 0.00018
Br6 -0.00132 -0.00252 -0.00191
Br7 0.00160 0.00096 -0.00191
Br8 0.00050 0.00018 0.00121
Br9 -0.00018 0.00129 -0.00062
Br10 0.00010 -0.00018 -0.00296
Br11 -0.00063 0.00011 -0.00114
Br12 0.00036 -0.00120 0.00056
Br13 -0.00068 0.00068 -0.00075
Br14 0.00067 0.00086 0.00148
Br15 0.00012 -0.00010 -0.00151
Br16 -0.00001 -0.00072 -0.00037
Br17 0.00077 -0.00050 -0.00056
Br18 0.00031 0.00105 0.00094
Br19 -0.01610 0.00497 0.03685
Br20 -0.00017 0.00184 0.00057
Br21 0.00056 0.00136 -0.00063
Br22 -0.00034 -0.00069 0.00043
Br23 0.00202 0.00236 -0.00433
Br24 -0.00043 0.00137 0.00062
Br25 -0.00035 0.00025 -0.00043
Br26 -0.00031 -0.00109 -0.00046
Br27 -0.00211 0.00108 -0.00022
Br28 0.00073 0.00018 -0.00134
Br29 0.00044 0.00039 0.00127
Br30 -0.00052 0.00059 -0.00010
Br31 0.00204 0.00241 0.00010
Br32 0.00128 -0.00144 -0.00043
Pb1 0.00008 -0.00062 0.00010
Pb2 -0.00263 0.00033 0.00036
Pb3 -0.00157 -0.00127 0.00210
Pb4 -0.00109 -0.00299 0.00339
Pb5 0.00152 -0.00151 -0.00068
Pb6 0.00097 0.00088 -0.00022
Pb7 0.00164 0.00311 -0.00011
Pb8 -0.00033 0.00002 0.00035
Pb9 -0.00064 -0.00056 -0.00089
Pb10 -0.00089 -0.00129 -0.00335
Pb11 -0.00224 -0.00089 0.00129

Br20 moved by 0.01500 -0.00001 0.00000; energy -249274.180426
O1 0.00295 0.00348 -0.00065
O2 0.00109 0.00279 0.00112
O3 -0.00027 -0.00110 0.00141
O4 0.00070 0.00323 -0.00047
K1 -0.00072 -0.00070 -0.00124
K2 0.00226 -0.00023 0.00005
K3 0.00210 -0.00085 -0.00050
K4 0.00008 0.00097 0.00194
K5 -0.00070 -0.00084 -0.00046
K6 -0.00137 0.00069 -0.00238
K7 0.00124 0.00115 -0.00023
K8 -0.00069 0.00119 0.00007
K9 -0.00021 -0.00110 -0.00021
K10 0.00070 -0.00016 0.00087
K11 0.00070 0.00021 0.00017
K12 0.00163 -0.00323 -0.00058
K13 -0.00146 0.00217 0.00148
K14 0.00416 -0.00275 0.00138
K15 0.00007 -0.00120 0.00064
K16 0.00067 0.00135 0.00067
Ca1 0.01157 0.01064 -0.00318
Br1 -0.00040 0.00014 0.00053
Br2 -0.00094 0.00027 -0.00096
Br3 0.00081 -0.00020 -0.00080
Br4 0.00246 0.00262 0.00134
Br5 -0.00041 0.00061 0.00088
Br6 0.00069 -0.00061 -0.00045
Br7 0.00082 0.00019 0.00023
Br8 0.00036 0.00074 0.00009
Br9 0.00214 0.00124 -0.00044
Br10 0.00011 0.00035 -0.00207
Br11 -0.00051 0.00021 -0.00072
Br12 0.00092 -0.00004 -0.00019
Br13 -0.00047 0.00068 -0.00028
Br14 -0.00018 0.00071 0.00071
Br15 0.00021 0.00030 -0.00063
Br16 -0.00003 -0.00085 -0.00042
Br17 0.00150 0.00015 -0.00177
Br18 0.00218 0.00019 -0.00062
Br19 0.00008 -0.00055 0.00089
Br20 -0.02776 -0.01301 0.00341
Br21 0.00032 0.00160 -0.00004
Br22 -0.00023 -0.00094 0.00067
Br23 0.00187 -0.00143 -0.00210
Br24 0.00000 0.00095 0.00230
Br25 -0.00001 0.00031 0.00018
Br26 0.00070 0.00129 0.00104
Br27 -0.00070 -0.00001 -0.00045
Br28 0.00036 0.00007 -0.00060
Br29 0.00108 0.00003 0.00044
Br30 -0.00035 0.00078 0.00045
Br31 -0.00011 0.00128 0.00053
Br32 -0.00053 -0.00218 0.00012
Pb1 -0.00005 -0.00147 -0.00165
Pb2 -0.00180 -0.00132 0.00070
Pb3 -0.00145 -0.00156 0.00106
Pb4 -0.00271 -0.00415 0.00339
Pb5 0.00094 -0.00151 -0.00228
Pb6 -0.00088 -0.00049 0.00122
Pb7 0.00225 0.00175 0.00046
Pb8 -0.00027 -0.00001 -0.00037
Pb9 -0.00063 -0.00021 -0.00147
Pb10 -0.00296 -0.00123 -0.00192
Pb11 -0.00092 -0.00038 -0.00030

Br20 moved by -0.01500 0.00001 0.00000; energy -249274.180425
O1 -0.00322 -0.00576 -0.00157
O2 0.00134 0.00293 0.00047
O3 0.00000 -0.00107 0.00121
O4 0.00108 0.00116 0.00002
K1 -0.00073 -0.00084 -0.00106
K2 -0.00026 -0.00077 -0.00068
K3 -0.00155 -0.00068 0.00141
K4 0.00019 0.00090 0.00189
K5 -0.00034 -0.00084 -0.00094
K6 0.00122 -0.00182 -0.00040
K7 -0.00070 0.00022 -0.00018
K8 -0.00041 0.00087 -0.00043
K9 0.00143 -0.00158 -0.00084
K10 0.00071 -0.00020 0.00092
K11 0.00006 0.00036 -0.00003
K12 0.00144 -0.00289 -0.00088
K13 -0.00160 0.00102 0.00187
K14 -0.00530 -0.00053 -0.00201
K15 0.00023 -0.00120 0.00047
K16 0.00056 0.00065 0.00022
Ca1 -0.01426 -0.01066 0.00516
Br1 0.00025 0.00006 0.00020
Br2 -0.00092 0.00047 -0.00094
Br3 0.00090 -0.00007 -0.00043
Br4 -0.00140 0.00009 -0.00068
Br5 -0.00095 0.00084 0.00076
Br6 -0.00035 -0.00084 -0.00043
Br7 0.00075 0.00022 0.00030
Br8 -0.00079 0.00037 0.00033
Br9 -0.00330 0.00057 -0.00115
Br10 0.00012 -0.00027 -0.00208
Br11 -0.00111 0.00009 -0.00069
Br12 0.00074 -0.00174 -0.00019
Br13 -0.00071 0.00058 -0.00032
Br14 -0.00144 0.00047 0.00065
Br15 0.00058 -0.00019 -0.00091
Br16 0.00011 -0.00082 -0.00009
Br17 0.00002 -0.00107 0.00139
Br18 -0.00150 0.00144 0.00115
Br19 0.00083 -0.00027 0.00090
Br20 0.02825 0.01512 -0.00196
Br21 0.00042 0.00152 0.00007
Br22 -0.00045 -0.00092 0.00060
Br23 -0.00075 0.00416 -0.00008
Br24 -0.00037 0.00165 0.00012
Br25 -0.00024 0.00044 0.00001
Br26 -0.00087 -0.00397 -0.00378
Br27 -0.00017 0.00041 -0.00035
Br28 0.00050 0.00003 -0.00077
Br29 -0.00016 0.00018 0.00075
Br30 -0.00015 0.00041 -0.00021
Br31 -0.00028 0.00103 0.00016
Br32 0.00231 -0.00056 -0.00039
Pb1 -0.00021 0.00070 -0.00012
Pb2 -0.00266 0.00184 0.00019
Pb3 -0.00161 -0.00155 0.00107
Pb4 -0.00121 -0.00195 0.00201
Pb5 0.00189 -0.00173 -0.00131
Pb6 0.00207 0.00198 0.00312
Pb7 0.00158 0.00300 0.00187
Pb8 -0.00064 -0.00001 -0.00015
Pb9 -0.00053 -0.00054 -0.00048
Pb10 0.00263 -0.00014 -0.00246
Pb11 -0.00112 -0.00031 -0.00035

Br20 moved by -0.00646 0.01354 0.00000; energy -249274.180411
O1 0.00186 0.00144 -0.00103
O2 0.00125 0.00288 0.00094
O3 -0.00025 -0.00123 0.00138
O4 0.00137 0.00253 -0.00072
K1 -0.00052 -0.00086 -0.00086
K2 0.00043 0.00096 0.00030
K3 -0.00048 0.00078 0.00092
K4 0.00018 0.00089 0.00188
K5 -0.00050 -0.00079 -0.00063
K6 0.00091 -0.00016 -0.00085
K7 0.00078 0.00989 0.00071
K8 -0.00048 0.00084 -0.00032
K9 0.00109 -0.00098 -0.00090
K10 0.00072 -0.00025 0.00076
K11 0.00023 0.00021 0.00051
K12 0.00130 -0.00308 -0.00044
K13 -0.00093 0.00037 0.00150
K14 -0.00330 0.00058 -0.00155
K15 0.00015 -0.00120 0.00059
K16 0.00103 0.00014 0.00033
Ca1 0.00323 0.00875 -0.00126
Br1 0.00008 -0.00024 -0.00014
Br2 -0.00097 0.00047 -0.00097
Br3 0.00080 -0.00020 -0.00027
Br4 0.00070 0.00116 0.00026
Br5 -0.00076 0.00080 0.00072
Br6 0.00026 0.00004 -0.00048
Br7 0.00079 0.00026 0.00023
Br8 -0.00017 0.00039 0.00020
Br9 -0.00078 0.00003 -0.00075
Br10 0.00016 0.00010 -0.00216
Br11 -0.00087 0.00056 -0.00071
Br12 0.00153 -0.00031 0.00002
Br13 -0.00067 0.00053 -0.00025
Br14 -0.00146 0.00071 0.00057
Br15 0.00079 0.00056 -0.00029
Br16 0.00006 -0.00087 -0.00015
Br17 0.00115 -0.00099 -0.00071
Br18 -0.00101 0.00091 0.00090
Br19 0.00026 0.00059 0.00002
Br20 -0.00059 -0.03433 0.00144
Br21 0.00041 0.00152 -0.00004
Br22 -0.00030 -0.00088 0.00069
Br23 -0.00274 0.00488 0.00058
Br24 -0.00040 0.00119 0.00049
Br25 -0.00025 0.00045 -0.00002
Br26 0.00191 0.00022 0.00050
Br27 -0.00051 0.00050 -0.00025
Br28 0.00051 0.00000 -0.00062
Br29 0.00025 -0.00010 0.00057
Br30 -0.00030 0.00067 0.00021
Br31 -0.00004 0.00133 0.00051
Br32 0.00078 0.00462 -0.00240
Pb1 -0.00066 -0.00046 -0.00090
Pb2 -0.00329 -0.00117 0.00019
Pb3 -0.00160 -0.00140 0.00134
Pb4 -0.00274 -0.00352 0.00330
Pb5 0.00176 -0.00166 -0.00146
Pb6 -0.00049 0.00029 0.00229
Pb7 0.00196 0.00171 0.00086
Pb8 -0.00050 0.00002 -0.00041
Pb9 -0.00059 -0.00007 -0.00138
Pb10 0.00056 0.00031 -0.00226
Pb11 -0.00116 -0.00034 -0.00054

Br20 moved by 0.00646 -0.01354 0.00000; energy -249274.180393
O1 -0.00209 -0.00369 -0.00118
O2 0.00118 0.00284 0.00064
O3 -0.00002 -0.00095 0.00124
O4 0.00041 0.00186 0.00028
K1 -0.00092 -0.00069 -0.00144
K2 0.00157 -0.00197 -0.00096
K3 0.00101 -0.00231 0.00001
K4 0.00009 0.00098 0.00195
K5 -0.00054 -0.00089 -0.00076
K6 -0.00106 -0.00098 -0.00192
K7 -0.00011 -0.00797 -0.00107
K8 -0.00062 0.00121 -0.00005
K9 0.00015 -0.00168 -0.00015
K10 0.00069 -0.00011 0.00102
K11 0.00054 0.00035 -0.00038
K12 0.00176 -0.00303 -0.00102
K13 -0.00214 0.00282 0.00186
K14 0.00223 -0.00392 0.00097
K15 0.00014 -0.00120 0.00052
K16 0.00019 0.00186 0.00056
Ca1 -0.00568 -0.00811 0.00308
Br1 -0.00023 0.00043 0.00086
Br2 -0.00089 0.00027 -0.00092
Br3 0.00090 -0.00006 -0.00096
Br4 0.00033 0.00153 0.00038
Br5 -0.00060 0.00065 0.00091
Br6 0.00008 -0.00148 -0.00039
Br7 0.00078 0.00015 0.00030
Br8 -0.00025 0.00071 0.00022
Br9 -0.00035 0.00178 -0.00083
Br10 0.00008 -0.00002 -0.00199
Br11 -0.00076 -0.00026 -0.00070
Br12 0.00013 -0.00146 -0.00041
Br13 -0.00050 0.00073 -0.00035
Br14 -0.00016 0.00046 0.00079
Br15 0.00000 -0.00045 -0.00124
Br16 0.00002 -0.00080 -0.00036
Br17 0.00038 0.00008 0.00032
Br18 0.00170 0.00074 -0.00036
Br19 0.00065 -0.00140 0.00176
Br20 0.00071 0.03534 -0.00002
Br21 0.00033 0.00160 0.00008
Br22 -0.00038 -0.00097 0.00058
Br23 0.00380 -0.00212 -0.00273
Br24 0.00003 0.00141 0.00193
Br25 0.00000 0.00030 0.00021
Br26 -0.00211 -0.00288 -0.00324
Br27 -0.00037 -0.00010 -0.00055
Br28 0.00034 0.00010 -0.00075
Br29 0.00066 0.00031 0.00064
Br30 -0.00020 0.00052 0.00003
Br31 -0.00036 0.00098 0.00019
Br32 0.00099 -0.00753 0.00221
Pb1 0.00040 -0.00030 -0.00086
Pb2 -0.00115 0.00169 0.00071
Pb3 -0.00147 -0.00171 0.00079
Pb4 -0.00119 -0.00259 0.00211
Pb5 0.00107 -0.00157 -0.00213
Pb6 0.00167 0.00119 0.00204
Pb7 0.00186 0.00304 0.00146
Pb8 -0.00042 -0.00004 -0.00011
Pb9 -0.00057 -0.00069 -0.00058
Pb10 -0.00088 -0.00167 -0.00214
Pb11 -0.00088 -0.00036 -0.00011

Br20 moved by -0.00284 -0.00416 0.01413; energy -249274.180461
O1 -0.00311 -0.00467 -0.00249
O2 0.00102 0.00293 0.00132
O3 -0.00023 -0.00094 0.00181
O4 0.00115 0.00176 -0.00021
K1 -0.00091 -0.00067 -0.00153
K2 0.00074 -0.00076 0.00128
K3 -0.00075 -0.00092 0.00349
K4 0.00020 0.00087 0.00157
K5 -0.00038 -0.00080 -0.00127
K6 -0.00067 -0.00082 -0.00016
K7 -0.00015 -0.00120 0.00080
K8 -0.00038 0.00096 -0.00050
K9 0.00106 -0.00158 -0.00047
K10 0.00064 -0.00018 0.00058
K11 0.00038 0.00069 -0.00052
K12 0.00169 -0.00266 -0.00130
K13 -0.00185 0.00163 0.00253
K14 0.00030 -0.00265 0.00207
K15 0.00025 -0.00119 0.00012
K16 0.00036 0.00111 0.00032
Ca1 -0.00947 -0.00865 0.00760
Br1 0.00014 0.00017 0.00210
Br2 -0.00091 0.00019 -0.00063
Br3 0.00083 -0.00005 0.00031
Br4 0.00043 0.00115 -0.00041
Br5 -0.00068 0.00069 0.00099
Br6 0.00010 -0.00087 -0.00115
Br7 0.00062 0.00014 0.00067
Br8 -0.00108 0.00034 0.00031
Br9 -0.00167 0.00122 -0.00172
Br10 0.00008 -0.00001 -0.00131
Br11 -0.00094 -0.00001 -0.00059
Br12 0.00032 -0.00145 -0.00087
Br13 -0.00057 0.00079 -0.00016
Br14 -0.00062 0.00018 0.00048
Br15 0.00059 0.00034 -0.00082
Br16 0.00007 -0.00080 0.00021
Br17 -0.00090 -0.00155 0.00136
Br18 -0.00074 0.00131 0.00016
Br19 0.00074 -0.00139 0.00114
Br20 0.01187 0.01814 -0.01760
Br21 0.00031 0.00150 0.00041
Br22 -0.00018 -0.00079 0.00100
Br23 0.00009 0.00251 -0.00196
Br24 0.00111 0.00077 0.00308
Br25 0.00036 0.00005 0.00069
Br26 0.00151 0.00072 -0.00148
Br27 -0.00024 0.00054 -0.00017
Br28 0.00057 0.00019 -0.00017
Br29 0.00044 0.00020 0.00064
Br30 -0.00036 0.00079 0.00079
Br31 -0.00012 0.00115 0.00048
Br32 0.00152 -0.00536 0.00017
Pb1 -0.00029 -0.00027 -0.00087
Pb2 -0.00156 0.00142 0.00151
Pb3 -0.00149 -0.00155 -0.00058
Pb4 -0.00131 -0.00211 0.00286
Pb5 0.00048 -0.00142 -0.00340
Pb6 0.00089 0.00088 0.00430
Pb7 0.00179 0.00213 0.00052
Pb8 -0.00056 -0.00030 -0.00108
Pb9 -0.00083 -0.00092 -0.00171
Pb10 0.00131 -0.00053 -0.00126
Pb11 -0.00101 -0.00040 -0.00132

Br20 moved by 0.00284 0.00416 -0.01413; energy -249274.180446
O1 0.00286 0.00240 0.00028
O2 0.00141 0.00279 0.00027
O3 -0.00005 -0.00124 0.00081
O4 0.00063 0.00262 -0.00024
K1 -0.00053 -0.00088 -0.00077
K2 0.00131 -0.00032 -0.00210
K3 0.00123 -0.00052 -0.00234
K4 0.00007 0.00100 0.00226
K5 -0.00066 -0.00088 -0.00013
K6 0.00049 -0.00030 -0.00263
K7 0.00069 0.00258 -0.00119
K8 -0.00072 0.00109 0.00013
K9 0.00017 -0.00110 -0.00058
K10 0.00077 -0.00018 0.00121
K11 0.00038 -0.00012 0.00065
K12 0.00137 -0.00346 -0.00016
K13 -0.00121 0.00156 0.00082
K14 -0.00126 -0.00073 -0.00255
K15 0.00004 -0.00121 0.00099
K16 0.00087 0.00089 0.00058
Ca1 0.00688 0.00900 -0.00586
Br1 -0.00029 0.00002 -0.00140
Br2 -0.00095 0.00054 -0.00127
Br3 0.00087 -0.00021 -0.00154
Br4 0.00059 0.00153 0.00105
Br5 -0.00068 0.00076 0.00064
Br6 0.00023 -0.00057 0.00028
Br7 0.00095 0.00027 -0.00015
Br8 0.00067 0.00077 0.00012
Br9 0.00054 0.00060 0.00014
Br10 0.00016 0.00008 -0.00285
Br11 -0.00067 0.00031 -0.00082
Br12 0.00134 -0.00032 0.00050
Br13 -0.00060 0.00047 -0.00044
Br14 -0.00100 0.00100 0.00087
Br15 0.00021 -0.00023 -0.00072
Br16 0.00001 -0.00087 -0.00072
Br17 0.00240 0.00062 -0.00173
Br18 0.00141 0.00033 0.00039
Br19 0.00016 0.00058 0.00064
Br20 -0.01162 -0.01628 0.01906
Br21 0.00043 0.00162 -0.00038
Br22 -0.00051 -0.00107 0.00027
Br23 0.00105 0.00018 -0.00023
Br24 -0.00147 0.00182 -0.00065
Br25 -0.00061 0.00070 -0.00050
Br26 -0.00168 -0.00338 -0.00123
Br27 -0.00063 -0.00015 -0.00063
Br28 0.00029 -0.00009 -0.00120
Br29 0.00047 0.00001 0.00056
Br30 -0.00014 0.00040 -0.00055
Br31 -0.00027 0.00116 0.00022
Br32 0.00027 0.00255 -0.00043
Pb1 0.00003 -0.00049 -0.00088
Pb2 -0.00290 -0.00089 -0.00062
Pb3 -0.00157 -0.00155 0.00272
Pb4 -0.00262 -0.00399 0.00256
Pb5 0.00235 -0.00181 -0.00019
Pb6 0.00030 0.00060 0.00003
Pb7 0.00204 0.00262 0.00180
Pb8 -0.00036 0.00029 0.00055
Pb9 -0.00033 0.00018 -0.00025
Pb10 -0.00164 -0.00083 -0.00315
Pb11 -0.00103 -0.00030 0.00067

Br21 moved by 0.01500 -0.00001 0.00000; energy -249274.180515
O1 -0.00018 -0.00109 -0.00105
O2 0.00103 0.00415 0.00004
O3 0.00309 0.00580 0.00074
O4 0.00082 0.00216 0.00000
K1 -0.00141 -0.00074 -0.00109
K2 0.00116 -0.00055 -0.00020
K3 0.00047 -0.00091 0.00050
K4 0.00021 0.00145 0.00169
K5 0.00193 -0.00144 0.00007
K6 -0.00018 -0.00054 -0.00125
K7 0.00030 0.00068 -0.00016
K8 -0.00046 0.00135 0.00006
K9 0.00055 -0.00127 -0.00061
K10 0.00016 -0.00019 0.00062
K11 0.00151 0.00020 -0.00010
K12 0.00279 -0.00332 -0.00110
K13 -0.00159 0.00163 0.00172
K14 -0.00056 -0.00172 -0.00010
K15 -0.00017 -0.00018 -0.00018
K16 0.00054 0.00118 0.00070
Ca1 -0.00102 0.00031 0.00080
Br1 0.00023 -0.00005 -0.00074
Br2 0.00055 -0.00066 -0.00187
Br3 0.00047 -0.00126 -0.00088
Br4 0.00050 0.00147 0.00046
Br5 0.00003 0.00061 0.00050
Br6 0.00028 -0.00073 -0.00042
Br7 0.00220 -0.00333 -0.00098
Br8 -0.00026 0.00040 0.00069
Br9 -0.00050 0.00087 -0.00073
Br10 0.00023 0.00096 -0.00104
Br11 -0.00097 0.00001 -0.00073
Br12 0.00078 -0.00087 -0.00018
Br13 0.00010 0.00094 -0.00028
Br14 -0.00077 0.00061 0.00074
Br15 0.00049 0.00009 -0.00076
Br16 -0.00108 -0.00091 -0.00031
Br17 0.00056 -0.00041 0.00013
Br18 0.00033 0.00075 0.00023
Br19 0.00054 -0.00049 0.00068
Br20 -0.00012 0.00074 0.00068
Br21 -0.01636 0.00196 0.00138
Br22 -0.00022 -0.00024 0.00097
Br23 0.00058 0.00132 -0.00112
Br24 0.00029 0.00152 0.00074
Br25 0.00108 -0.00008 0.00029
Br26 -0.00011 -0.00112 -0.00136
Br27 -0.00014 0.00038 -0.00041
Br28 0.00016 0.00086 0.00014
Br29 0.00065 -0.00002 0.00067
Br30 0.00300 0.00244 0.00239
Br31 -0.00042 0.00124 0.00027
Br32 0.00080 -0.00141 -0.00026
Pb1 0.00001 -0.00080 -0.00131
Pb2 -0.00207 0.00024 0.00038
Pb3 -0.00006 -0.00216 0.00016
Pb4 -0.00215 -0.00304 0.00237
Pb5 -0.00197 -0.00231 -0.00082
Pb6 0.00059 0.00074 0.00219
Pb7 0.00241 0.00097 0.00040
Pb8 0.00021 -0.00225 -0.00034
Pb9 -0.00187 -0.00091 0.00023
Pb10 -0.00036 -0.00059 -0.00240
Pb11 0.00334 -0.00246 -0.00090

Br21 moved by -0.01500 0.00001 0.00000; energy -249274.180503
O1 -0.00007 -0.00118 -0.00117
O2 0.00139 0.00157 0.00154
O3 -0.00341 -0.00805 0.00189
O4 0.00096 0.00223 -0.00045
K1 -0.00004 -0.00080 -0.00121
K2 0.00083 -0.00045 -0.00042
K3 0.00007 -0.00063 0.00038
K4 0.00006 0.00042 0.00214
K5 -0.00321 -0.00018 -0.00160
K6 -0.00002 -0.00057 -0.00155
K7 0.00024 0.00071 -0.00024
K8 -0.00064 0.00070 -0.00043
K9 0.00068 -0.00140 -0.00044
K10 0.00126 -0.00016 0.00116
K11 -0.00075 0.00038 0.00025
K12 0.00027 -0.00280 -0.00033
K13 -0.00147 0.00156 0.00164
K14 -0.00032 -0.00170 -0.00035
K15 0.00051 -0.00224 0.00131
K16 0.00069 0.00083 0.00019
Ca1 -0.00122 0.00041 0.00098
Br1 -0.00038 0.00026 0.00146
Br2 -0.00239 0.00137 -0.00004
Br3 0.00125 0.00100 -0.00033
Br4 0.00053 0.00122 0.00018
Br5 -0.00138 0.00083 0.00113
Br6 0.00006 -0.00071 -0.00045
Br7 -0.00067 0.00380 0.00153
Br8 -0.00017 0.00071 -0.00027
Br9 -0.00065 0.00094 -0.00085
Br10 0.00000 -0.00089 -0.00312
Br11 -0.00065 0.00029 -0.00068
Br12 0.00088 -0.00091 -0.00020
Br13 -0.00128 0.00032 -0.00032
Br14 -0.00085 0.00056 0.00062
Br15 0.00030 0.00002 -0.00078
Br16 0.00117 -0.00077 -0.00020
Br17 0.00096 -0.00051 -0.00051
Br18 0.00033 0.00090 0.00031
Br19 0.00037 -0.00033 0.00109
Br20 -0.00002 0.00070 0.00081
Br21 0.01734 0.00136 -0.00136
Br22 -0.00045 -0.00169 0.00028
Br23 0.00055 0.00139 -0.00106
Br24 -0.00066 0.00108 0.00166
Br25 -0.00132 0.00083 -0.00010
Br26 -0.00007 -0.00155 -0.00138
Br27 -0.00074 0.00002 -0.00039
Br28 0.00067 -0.00075 -0.00150
Br29 0.00026 0.00024 0.00053
Br30 -0.00342 -0.00122 -0.00210
Br31 0.00002 0.00107 0.00042
Br32 0.00099 -0.00136 0.00000
Pb1 -0.00027 0.00004 -0.00045
Pb2 -0.00238 0.00028 0.00051
Pb3 -0.00308 -0.00105 0.00202
Pb4 -0.00178 -0.00307 0.00304
Pb5 0.00478 -0.00093 -0.00275
Pb6 0.00061 0.00074 0.00215
Pb7 0.00144 0.00377 0.00192
Pb8 -0.00113 0.00223 -0.00018
Pb9 0.00074 0.00016 -0.00219
Pb10 0.00004 -0.00077 -0.00200
Pb11 -0.00538 0.00170 0.00023

Br21 moved by -0.00646 0.01354 0.00000; energy -249274.180365
O1 0.00010 -0.00123 -0.00057
O2 0.00267 0.00313 0.00085
O3 0.00281 0.00484 0.00047
O4 0.00085 0.00246 -0.00011
K1 -0.00026 -0.00034 -0.00132
K2 0.00089 -0.00072 -0.00006
K3 -0.00013 -0.00049 0.00103
K4 0.00134 -0.00032 0.00220
K5 -0.00263 0.00127 -0.00133
K6 -0.00004 -0.00056 -0.00153
K7 0.00022 0.00073 -0.00022
K8 0.00022 0.00047 -0.00089
K9 0.00095 -0.00129 -0.00013
K10 0.00009 -0.00114 0.00141
K11 0.00005 0.00127 0.00000
K12 0.00045 -0.00146 0.00016
K13 -0.00147 0.00154 0.00159
K14 -0.00049 -0.00165 -0.00015
K15 0.00239 -0.00277 0.00178
K16 0.00076 0.00062 0.00022
Ca1 -0.00125 0.00035 0.00071
Br1 0.00061 0.00024 -0.00093
Br2 -0.00347 0.00194 -0.00015
Br3 -0.00083 0.00168 -0.00375
Br4 0.00045 0.00137 0.00047
Br5 -0.00099 0.00061 0.00102
Br6 0.00010 -0.00070 -0.00021
Br7 -0.00267 0.00206 0.00210
Br8 -0.00060 0.00073 -0.00075
Br9 -0.00065 0.00108 -0.00074
Br10 0.00121 0.00131 -0.00101
Br11 -0.00088 0.00076 -0.00060
Br12 0.00098 -0.00103 0.00004
Br13 -0.00126 0.00013 -0.00039
Br14 -0.00086 0.00047 0.00074
Br15 0.00066 0.00034 -0.00081
Br16 0.00029 0.00145 -0.00092
Br17 0.00101 -0.00098 -0.00015
Br18 0.00026 0.00099 0.00036
Br19 0.00037 -0.00062 0.00109
Br20 -0.00001 0.00069 0.00072
Br21 0.00792 -0.03782 -0.00665
Br22 -0.00319 0.00989 0.00331
Br23 0.00054 0.00145 -0.00121
Br24 -0.00040 0.00076 0.00156
Br25 0.00092 -0.00036 0.00026
Br26 0.00003 -0.00131 -0.00112
Br27 -0.00041 0.00040 -0.00034
Br28 0.00439 0.00043 -0.00240
Br29 0.00025 0.00047 0.00091
Br30 -0.00078 -0.00065 -0.00079
Br31 0.00037 0.00132 0.00287
Br32 0.00095 -0.00135 0.00015
Pb1 -0.00036 -0.00140 -0.00098
Pb2 -0.00238 0.00027 0.00017
Pb3 -0.00514 -0.00514 0.00205
Pb4 -0.00204 -0.00309 0.00192
Pb5 0.00320 0.00030 -0.00253
Pb6 0.00039 0.00063 0.00112
Pb7 0.00067 0.00348 0.00115
Pb8 -0.00160 -0.00186 -0.00088
Pb9 -0.00391 -0.00189 -0.00108
Pb10 0.00055 -0.00090 -0.00194
Pb11 -0.00122 0.01908 0.00418

Br21 moved by 0.00646 -0.01354 0.00000; energy -249274.180335
O1 -0.00035 -0.00103 -0.00164
O2 -0.00023 0.00259 0.00074
O3 -0.00304 -0.00696 0.00213
O4 0.00093 0.00193 -0.00034
K1 -0.00118 -0.00120 -0.00098
K2 0.00110 -0.00028 -0.00056
K3 0.00067 -0.00104 -0.00014
K4 -0.00105 0.00219 0.00163
K5 0.00147 -0.00293 -0.00012
K6 -0.00016 -0.00055 -0.00127
K7 0.00032 0.00066 -0.00018
K8 -0.00132 0.00158 0.00051
K9 0.00028 -0.00138 -0.00092
K10 0.00132 0.00078 0.00037
K11 0.00073 -0.00075 0.00004
K12 0.00260 -0.00466 -0.00158
K13 -0.00159 0.00165 0.00177
K14 -0.00039 -0.00176 -0.00030
K15 -0.00204 0.00032 -0.00065
K16 0.00047 0.00138 0.00068
Ca1 -0.00098 0.00038 0.00106
Br1 -0.00075 -0.00003 0.00165
Br2 0.00164 -0.00121 -0.00178
Br3 0.00250 -0.00191 0.00248
Br4 0.00058 0.00132 0.00018
Br5 -0.00036 0.00084 0.00061
Br6 0.00023 -0.00074 -0.00066
Br7 0.00417 -0.00161 -0.00154
Br8 0.00017 0.00038 0.00118
Br9 -0.00050 0.00073 -0.00083
Br10 -0.00098 -0.00123 -0.00314
Br11 -0.00075 -0.00047 -0.00080
Br12 0.00068 -0.00075 -0.00042
Br13 0.00008 0.00112 -0.00021
Br14 -0.00076 0.00071 0.00062
Br15 0.00013 -0.00023 -0.00072
Br16 -0.00024 -0.00316 0.00043
Br17 0.00051 0.00006 -0.00022
Br18 0.00041 0.00066 0.00019
Br19 0.00054 -0.00020 0.00069
Br20 -0.00013 0.00075 0.00077
Br21 -0.00709 0.03929 0.00646
Br22 0.00246 -0.01163 -0.00201
Br23 0.00059 0.00125 -0.00097
Br24 0.00003 0.00184 0.00086
Br25 -0.00117 0.00112 -0.00007
Br26 -0.00021 -0.00136 -0.00161
Br27 -0.00046 -0.00001 -0.00045
Br28 -0.00350 -0.00034 0.00100
Br29 0.00066 -0.00025 0.00031
Br30 0.00027 0.00182 0.00101
Br31 -0.00077 0.00099 -0.00215
Br32 0.00084 -0.00142 -0.00040
Pb1 0.00010 0.00063 -0.00078
Pb2 -0.00207 0.00025 0.00072
Pb3 0.00207 0.00200 0.00008
Pb4 -0.00189 -0.00302 0.00348
Pb5 -0.00036 -0.00356 -0.00106
Pb6 0.00080 0.00086 0.00320
Pb7 0.00315 0.00129 0.00118
Pb8 0.00069 0.00183 0.00036
Pb9 0.00271 0.00112 -0.00088
Pb10 -0.00086 -0.00046 -0.00246
Pb11 -0.00074 -0.01819 -0.00453

Br21 moved by -0.00284 -0.00416 0.01413; energy -249274.180528
O1 0.00003 -0.00102 -0.00046
O2 0.00110 0.00223 0.00105
O3 -0.00298 -0.00712 0.00167
O4 0.00068 0.00221 0.00009
K1 -0.00055 -0.00082 -0.00117
K2 0.00109 -0.00027 -0.00066
K3 0.00036 -0.00031 -0.00016
K4 -0.00022 0.00098 0.00259
K5 -0.00080 -0.00119 0.00070
K6 0.00004 -0.00057 -0.00182
K7 0.00027 0.00072 -0.00053
K8 -0.00077 0.00105 -0.00024
K9 0.00044 -0.00126 -0.00081
K10 0.00106 -0.00007 0.00138
K11 -0.00015 0.00098 0.00344
K12 0.00155 -0.00345 0.00009
K13 -0.00146 0.00153 0.00135
K14 -0.00041 -0.00165 -0.00058
K15 -0.00070 -0.00082 0.00139
K16 0.00074 0.00094 0.00018
Ca1 -0.00116 0.00032 -0.00011
Br1 -0.00035 -0.00004 0.00073
Br2 -0.00163 0.00080 -0.00115
Br3 0.00117 -0.00239 -0.00127
Br4 0.00042 0.00142 0.00077
Br5 -0.00077 0.00083 0.00084
Br6 0.00021 -0.00071 -0.00010
Br7 0.00035 0.00208 -0.00027
Br8 0.00066 0.00004 0.00163
Br9 -0.00023 0.00071 -0.00033
Br10 0.00069 0.00070 -0.00321
Br11 -0.00060 0.00039 -0.00057
Br12 0.00096 -0.00068 0.00015
Br13 -0.00053 0.00031 -0.00049
Br14 -0.00078 0.00069 0.00084
Br15 0.00034 0.00000 -0.00067
Br16 0.00011 -0.00178 -0.00031
Br17 0.00105 -0.00032 0.00085
Br18 0.00034 0.00063 0.00055
Br19 0.00013 -0.00021 0.00151
Br20 -0.00012 0.00063 0.00113
Br21 0.00483 0.00723 -0.01161
Br22 -0.00015 -0.00243 0.00000
Br23 0.00055 0.00130 -0.00074
Br24 -0.00139 0.00110 0.00154
Br25 -0.00129 0.00119 -0.00070
Br26 -0.00018 -0.00135 -0.00097
Br27 -0.00051 0.00017 -0.00029
Br28 0.00017 -0.00071 -0.00174
Br29 0.00048 0.00006 0.00078
Br30 0.00060 0.00090 -0.00025
Br31 -0.00013 0.00131 -0.00064
Br32 0.00091 -0.00127 0.00031
Pb1 -0.00021 -0.00035 -0.00114
Pb2 -0.00238 0.00008 -0.00027
Pb3 -0.00164 -0.00071 0.00324
Pb4 -0.00210 -0.00353 0.00222
Pb5 0.00353 -0.00159 -0.00046
Pb6 0.00060 0.00070 0.00161
Pb7 0.00190 0.00210 0.00079
Pb8 -0.00048 0.00155 0.00067
Pb9 0.00074 0.00021 -0.00169
Pb10 -0.00094 -0.00046 -0.00340
Pb11 -0.00250 -0.00106 0.00471

Br21 moved by 0.00284 0.00416 -0.01413; energy -249274.180543
O1 -0.00029 -0.00124 -0.00175
O2 0.00132 0.00348 0.00054
O3 0.00268 0.00488 0.00096
O4 0.00110 0.00217 -0.00054
K1 -0.00089 -0.00073 -0.00112
K2 0.00090 -0.00073 0.00005
K3 0.00018 -0.00124 0.00104
K4 0.00049 0.00089 0.00124
K5 -0.00026 -0.00048 -0.00210
K6 -0.00024 -0.00054 -0.00097
K7 0.00027 0.00067 0.00012
K8 -0.00033 0.00100 -0.00012
K9 0.00079 -0.00142 -0.00024
K10 0.00036 -0.00029 0.00040
K11 0.00095 -0.00053 -0.00351
K12 0.00146 -0.00263 -0.00138
K13 -0.00160 0.00166 0.00201
K14 -0.00048 -0.00176 0.00013
K15 0.00100 -0.00159 -0.00027
K16 0.00049 0.00106 0.00071
Ca1 -0.00108 0.00041 0.00190
Br1 0.00020 0.00023 -0.00002
Br2 -0.00023 -0.00007 -0.00073
Br3 0.00052 0.00216 0.00004
Br4 0.00061 0.00127 -0.00013
Br5 -0.00059 0.00062 0.00079
Br6 0.00012 -0.00073 -0.00077
Br7 0.00123 -0.00167 0.00078
Br8 -0.00108 0.00106 -0.00119
Br9 -0.00091 0.00110 -0.00125
Br10 -0.00045 -0.00062 -0.00095
Br11 -0.00102 -0.00010 -0.00084
Br12 0.00070 -0.00109 -0.00053
Br13 -0.00065 0.00094 -0.00011
Br14 -0.00084 0.00049 0.00051
Br15 0.00045 0.00011 -0.00086
Br16 -0.00003 0.00009 -0.00019
Br17 0.00047 -0.00060 -0.00125
Br18 0.00033 0.00101 -0.00001
Br19 0.00077 -0.00060 0.00027
Br20 -0.00002 0.00081 0.00036
Br21 -0.00398 -0.00383 0.01172
Br22 -0.00051 0.00050 0.00125
Br23 0.00057 0.00141 -0.00144
Br24 0.00104 0.00150 0.00086
Br25 0.00104 -0.00043 0.00089
Br26 0.00000 -0.00132 -0.00176
Br27 -0.00036 0.00022 -0.00051
Br28 0.00066 0.00082 0.00039
Br29 0.00044 0.00015 0.00041
Br30 -0.00111 0.00027 0.00048
Br31 -0.00026 0.00100 0.00133
Br32 0.00087 -0.00150 -0.00056
Pb1 -0.00005 -0.00041 -0.00063
Pb2 -0.00208 0.00044 0.00116
Pb3 -0.00148 -0.00244 -0.00111
Pb4 -0.00182 -0.00257 0.00319
Pb5 -0.00069 -0.00165 -0.00314
Pb6 0.00060 0.00079 0.00273
Pb7 0.00192 0.00265 0.00154
Pb8 -0.00044 -0.00156 -0.00120
Pb9 -0.00188 -0.00095 -0.00026
Pb10 0.00062 -0.00090 -0.00100
Pb11 0.00045 0.00031 -0.00537

Br22 moved by 0.01500 -0.00001 0.00000; energy -249274.180363
O1 -0.00033 -0.00140 -0.00056
O2 0.00405 -0.00320 -0.00136
O3 0.00399 -0.00002 -0.00138
O4 0.00093 0.00204 0.00000
K1 -0.00076 -0.00116 -0.00087
K2 0.00013 -0.00040 -0.00028
K3 0.00043 -0.00073 0.00029
K4 0.00365 0.00154 0.00357
K5 -0.00041 -0.00133 -0.00083
K6 -0.00012 -0.00056 -0.00148
K7 0.00028 0.00069 -0.00029
K8 0.00042 0.00116 -0.00009
K9 0.00059 -0.00142 -0.00080
K10 0.00738 0.00244 -0.00475
K11 -0.00009 0.00052 0.00003
K12 0.00157 -0.00344 -0.00055
K13 -0.00159 0.00158 0.00164
K14 -0.00017 -0.00189 -0.00057
K15 0.00090 -0.00096 0.00068
K16 0.00081 0.00093 0.00002
Ca1 -0.00103 0.00016 -0.00008
Br1 0.00236 0.00379 0.00032
Br2 -0.00120 -0.00341 0.00197
Br3 -0.00013 0.00142 0.00004
Br4 0.00056 0.00131 0.00041
Br5 -0.00091 0.00075 0.00091
Br6 -0.00003 -0.00072 -0.00024
Br7 0.00069 0.00417 0.00000
Br8 -0.00007 0.00045 -0.00006
Br9 -0.00076 0.00104 -0.00073
Br10 0.00044 -0.00001 -0.00262
Br11 -0.00035 0.00012 -0.00011
Br12 0.00087 -0.00098 -0.00003
Br13 -0.00031 0.00068 -0.00014
Br14 -0.00080 0.00031 0.00077
Br15 0.00041 -0.00007 -0.00093
Br16 0.00453 -0.00192 -0.00029
Br17 0.00073 -0.00026 0.00007
Br18 0.00041 0.00063 -0.00008
Br19 0.00040 0.00000 0.00100
Br20 0.00004 0.00081 0.00097
Br21 0.00049 -0.00148 -0.00067
Br22 -0.03606 0.00304 -0.00744
Br23 0.00049 0.00138 -0.00090
Br24 -0.00009 0.00098 0.00131
Br25 -0.00007 0.00107 -0.00014
Br26 0.00010 -0.00216 0.00116
Br27 0.00040 0.00028 -0.00040
Br28 0.00050 -0.00090 -0.00078
Br29 -0.00054 -0.00021 -0.00021
Br30 -0.00007 -0.00033 -0.00031
Br31 -0.00141 0.00020 0.00130
Br32 0.00105 -0.00147 0.00012
Pb1 -0.00084 -0.00011 -0.00090
Pb2 -0.00240 0.00051 -0.00002
Pb3 -0.00436 -0.00261 0.00211
Pb4 -0.00186 -0.00315 0.00255
Pb5 0.00191 -0.00034 -0.00146
Pb6 0.00148 0.00093 0.00175
Pb7 0.00150 0.00466 -0.00017
Pb8 -0.00402 0.00088 0.00131
Pb9 0.01029 0.00347 0.01125
Pb10 -0.00016 -0.00040 -0.00210
Pb11 0.00616 -0.00693 -0.00097

Br22 moved by -0.01500 0.00001 0.00000; energy -249274.180376
O1 0.00008 -0.00086 -0.00165
O2 -0.00160 0.00887 0.00294
O3 -0.00422 -0.00214 0.00398
O4 0.00085 0.00235 -0.00045
K1 -0.00068 -0.00039 -0.00143
K2 0.00185 -0.00060 -0.00034
K3 0.00011 -0.00081 0.00059
K4 -0.00369 0.00026 0.00004
K5 -0.00063 -0.00034 -0.00057
K6 -0.00008 -0.00055 -0.00132
K7 0.00027 0.00070 -0.00012
K8 -0.00160 0.00084 -0.00017
K9 0.00064 -0.00125 -0.00026
K10 -0.00577 -0.00266 0.00627
K11 0.00085 0.00005 0.00009
K12 0.00149 -0.00269 -0.00091
K13 -0.00147 0.00161 0.00172
K14 -0.00071 -0.00152 0.00012
K15 -0.00063 -0.00138 0.00044
K16 0.00042 0.00107 0.00086
Ca1 -0.00121 0.00056 0.00185
Br1 -0.00249 -0.00355 0.00039
Br2 -0.00064 0.00414 -0.00386
Br3 0.00185 -0.00165 -0.00124
Br4 0.00047 0.00138 0.00023
Br5 -0.00045 0.00070 0.00072
Br6 0.00036 -0.00072 -0.00062
Br7 0.00088 -0.00380 0.00053
Br8 -0.00036 0.00066 0.00049
Br9 -0.00039 0.00077 -0.00085
Br10 -0.00020 0.00009 -0.00154
Br11 -0.00127 0.00018 -0.00130
Br12 0.00079 -0.00080 -0.00035
Br13 -0.00087 0.00057 -0.00046
Br14 -0.00082 0.00086 0.00058
Br15 0.00038 0.00018 -0.00060
Br16 -0.00452 0.00027 -0.00022
Br17 0.00079 -0.00066 -0.00045
Br18 0.00026 0.00102 0.00063
Br19 0.00051 -0.00082 0.00078
Br20 -0.00018 0.00063 0.00052
Br21 0.00027 0.00468 0.00072
Br22 0.03493 -0.00498 0.00852
Br23 0.00063 0.00133 -0.00128
Br24 -0.00028 0.00161 0.00111
Br25 -0.00019 -0.00031 0.00033
Br26 -0.00028 -0.00052 -0.00386
Br27 -0.00128 0.00012 -0.00040
Br28 0.00034 0.00097 -0.00060
Br29 0.00145 0.00042 0.00140
Br30 -0.00043 0.00151 0.00054
Br31 0.00099 0.00213 -0.00064
Br32 0.00074 -0.00131 -0.00037
Pb1 0.00059 -0.00065 -0.00086
Pb2 -0.00206 0.00001 0.00091
Pb3 0.00130 -0.00053 0.00005
Pb4 -0.00207 -0.00295 0.00285
Pb5 0.00094 -0.00289 -0.00213
Pb6 -0.00027 0.00056 0.00258
Pb7 0.00235 0.00011 0.00250
Pb8 0.00311 -0.00088 -0.00181
Pb9 -0.01077 -0.00411 -0.01262
Pb10 -0.00016 -0.00096 -0.00230
Pb11 -0.00824 0.00606 0.00027

Br22 moved by -0.00646 0.01354 0.00000; energy -249274.180290
O1 -0.00024 -0.00107 -0.00120
O2 0.00083 0.00191 -0.00002
O3 -0.00004 -0.00086 0.00136
O4 0.00083 0.00212 -0.00008
K1 -0.00105 -0.00114 -0.00110
K2 0.00128 -0.00048 -0.00043
K3 0.00047 -0.00078 0.00003
K4 -0.00011 0.00184 0.00242
K5 -0.00151 -0.00114 -0.00097
K6 -0.00007 -0.00056 -0.00142
K7 0.00029 0.00067 -0.00019
K8 0.00018 0.00270 -0.00151
K9 0.00036 -0.00133 -0.00074
K10 -0.00056 0.00026 0.00177
K11 0.00115 -0.00026 -0.00054
K12 0.00126 -0.00366 0.00021
K13 -0.00156 0.00165 0.00169
K14 -0.00075 -0.00183 -0.00032
K15 -0.00075 0.00097 0.00142
K16 0.00050 0.00130 0.00090
Ca1 -0.00111 0.00043 0.00078
Br1 -0.00054 -0.00057 0.00008
Br2 -0.00292 0.00679 -0.00720
Br3 0.00224 0.00008 0.00216
Br4 0.00044 0.00153 0.00065
Br5 -0.00044 0.00092 0.00069
Br6 0.00035 -0.00075 -0.00047
Br7 0.00310 0.00082 -0.00039
Br8 -0.00067 0.00084 0.00030
Br9 -0.00041 0.00066 -0.00054
Br10 0.00034 0.00034 -0.00192
Br11 -0.00107 0.00000 -0.00094
Br12 0.00070 -0.00076 -0.00047
Br13 -0.00026 0.00097 -0.00040
Br14 -0.00076 0.00105 0.00068
Br15 0.00044 -0.00013 -0.00076
Br16 -0.00290 -0.00025 -0.00043
Br17 0.00079 -0.00025 0.00014
Br18 0.00021 0.00071 0.00048
Br19 0.00061 -0.00043 0.00069
Br20 -0.00013 0.00072 0.00079
Br21 0.00097 0.01385 0.00229
Br22 0.01845 -0.04130 0.00715
Br23 0.00061 0.00127 -0.00101
Br24 -0.00059 0.00181 0.00102
Br25 0.00095 0.00140 -0.00021
Br26 -0.00012 -0.00135 -0.00160
Br27 -0.00080 0.00000 -0.00054
Br28 -0.00183 -0.00098 -0.00002
Br29 0.00058 0.00131 0.00365
Br30 -0.00067 0.00123 0.00011
Br31 -0.00120 0.00328 -0.00427
Br32 0.00076 -0.00137 -0.00017
Pb1 0.00031 -0.00038 -0.00133
Pb2 -0.00199 0.00017 0.00051
Pb3 -0.00221 -0.00315 0.00147
Pb4 -0.00219 -0.00304 0.00266
Pb5 0.00123 -0.00411 -0.00170
Pb6 0.00048 0.00118 0.00273
Pb7 0.00294 0.00195 0.00158
Pb8 0.00112 0.00058 0.00045
Pb9 -0.00743 0.00202 -0.00391
Pb10 0.00073 -0.00134 -0.00321
Pb11 -0.00868 0.01395 -0.00087

Br22 moved by 0.00646 -0.01354 0.00000; energy -249274.180305
O1 -0.00001 -0.00120 -0.00102
O2 0.00159 0.00388 0.00165
O3 -0.00028 -0.00134 0.00129
O4 0.00095 0.00227 -0.00037
K1 -0.00039 -0.00041 -0.00120
K2 0.00071 -0.00052 -0.00018
K3 0.00007 -0.00076 0.00086
K4 0.00038 0.00003 0.00141
K5 0.00049 -0.00053 -0.00042
K6 -0.00014 -0.00055 -0.00137
K7 0.00026 0.00072 -0.00022
K8 -0.00129 -0.00064 0.00114
K9 0.00087 -0.00135 -0.00031
K10 0.00195 -0.00062 0.00003
K11 -0.00039 0.00084 0.00069
K12 0.00181 -0.00245 -0.00169
K13 -0.00150 0.00154 0.00167
K14 -0.00014 -0.00158 -0.00013
K15 0.00085 -0.00300 -0.00023
K16 0.00073 0.00071 -0.00001
Ca1 -0.00113 0.00030 0.00101
Br1 0.00037 0.00074 0.00064
Br2 0.00103 -0.00596 0.00516
Br3 -0.00056 -0.00032 -0.00341
Br4 0.00059 0.00117 -0.00001
Br5 -0.00091 0.00052 0.00093
Br6 -0.00002 -0.00069 -0.00040
Br7 -0.00156 -0.00041 0.00093
Br8 0.00024 0.00026 0.00014
Br9 -0.00074 0.00115 -0.00104
Br10 -0.00011 -0.00027 -0.00224
Br11 -0.00055 0.00030 -0.00047
Br12 0.00096 -0.00101 0.00009
Br13 -0.00092 0.00029 -0.00020
Br14 -0.00086 0.00012 0.00068
Br15 0.00035 0.00024 -0.00077
Br16 0.00296 -0.00143 -0.00007
Br17 0.00073 -0.00067 -0.00053
Br18 0.00046 0.00094 0.00006
Br19 0.00030 -0.00039 0.00109
Br20 -0.00001 0.00072 0.00070
Br21 -0.00025 -0.01096 -0.00229
Br22 -0.01933 0.04052 -0.00569
Br23 0.00052 0.00143 -0.00117
Br24 0.00022 0.00079 0.00139
Br25 -0.00119 -0.00065 0.00039
Br26 -0.00007 -0.00131 -0.00115
Br27 -0.00007 0.00040 -0.00025
Br28 0.00270 0.00110 -0.00136
Br29 0.00034 -0.00110 -0.00244
Br30 0.00018 -0.00003 0.00014
Br31 0.00081 -0.00100 0.00505
Br32 0.00103 -0.00140 -0.00009
Pb1 -0.00057 -0.00038 -0.00042
Pb2 -0.00247 0.00035 0.00039
Pb3 -0.00081 0.00009 0.00063
Pb4 -0.00174 -0.00307 0.00276
Pb5 0.00159 0.00086 -0.00189
Pb6 0.00071 0.00031 0.00161
Pb7 0.00090 0.00277 0.00075
Pb8 -0.00202 -0.00061 -0.00099
Pb9 0.00635 -0.00275 0.00195
Pb10 -0.00105 -0.00002 -0.00119
Pb11 0.00708 -0.01604 -0.00001

Br22 moved by -0.00284 -0.00416 0.01413; energy -249274.180382
O1 0.00000 -0.00129 -0.00011
O2 0.00196 0.00117 -0.00101
O3 -0.00075 -0.00115 -0.00185
O4 0.00055 0.00198 0.00048
K1 -0.00061 -0.00076 -0.00083
K2 0.00093 -0.00053 -0.00043
K3 0.00037 -0.00084 -0.00001
K4 0.00149 0.00138 0.00362
K5 -0.00056 -0.00099 -0.00044
K6 -0.00005 -0.00055 -0.00181
K7 0.00032 0.00071 -0.00057
K8 -0.00299 -0.00050 0.00373
K9 0.00049 -0.00137 -0.00096
K10 -0.00552 -0.00332 0.00780
K11 0.00004 0.00032 -0.00013
K12 0.00152 -0.00285 -0.00040
K13 -0.00151 0.00163 0.00139
K14 -0.00053 -0.00181 -0.00057
K15 -0.00016 -0.00110 0.00143
K16 0.00058 0.00100 -0.00024
Ca1 -0.00121 0.00031 0.00010
Br1 0.00097 0.00161 0.00009
Br2 0.00129 -0.00563 0.00331
Br3 0.00119 0.00286 0.00101
Br4 0.00044 0.00147 0.00089
Br5 -0.00084 0.00061 0.00107
Br6 0.00007 -0.00080 0.00004
Br7 0.00067 -0.00131 -0.00047
Br8 -0.00021 0.00059 0.00014
Br9 -0.00048 0.00094 -0.00040
Br10 -0.00016 -0.00005 -0.00234
Br11 -0.00060 0.00018 -0.00039
Br12 0.00111 -0.00097 0.00049
Br13 -0.00071 0.00036 -0.00027
Br14 -0.00077 0.00074 0.00086
Br15 0.00009 0.00013 -0.00020
Br16 -0.00066 -0.00057 -0.00080
Br17 0.00077 -0.00021 0.00029
Br18 0.00025 0.00088 0.00069
Br19 0.00037 -0.00042 0.00115
Br20 -0.00005 0.00076 0.00106
Br21 0.00047 0.00170 -0.00015
Br22 -0.00237 0.01339 -0.03342
Br23 0.00059 0.00137 -0.00069
Br24 -0.00018 0.00109 0.00151
Br25 -0.00078 -0.00011 -0.00034
Br26 -0.00003 -0.00157 -0.00046
Br27 -0.00045 0.00019 -0.00054
Br28 -0.00016 0.00082 -0.00121
Br29 0.00047 0.00155 0.00285
Br30 -0.00012 0.00027 -0.00067
Br31 0.00239 -0.00389 0.00501
Br32 0.00104 -0.00136 0.00020
Pb1 0.00001 -0.00033 -0.00148
Pb2 -0.00237 0.00025 -0.00049
Pb3 -0.00113 -0.00184 0.00251
Pb4 -0.00169 -0.00301 0.00184
Pb5 0.00217 -0.00050 -0.00145
Pb6 0.00066 0.00070 0.00076
Pb7 0.00082 0.00291 0.00156
Pb8 -0.00042 0.00013 0.00138
Pb9 0.00478 0.00152 0.00872
Pb10 0.00036 -0.00100 -0.00303
Pb11 -0.00114 -0.00489 0.00216

Br22 moved by 0.00284 0.00416 -0.01413; energy -249274.180353
O1 -0.00025 -0.00098 -0.00211
O2 0.00045 0.00457 0.00260
O3 0.00048 -0.00102 0.00447
O4 0.00123 0.00240 -0.00093
K1 -0.00083 -0.00079 -0.00146
K2 0.00106 -0.00047 -0.00018
K3 0.00017 -0.00070 0.00090
K4 -0.00123 0.00048 0.00022
K5 -0.00048 -0.00068 -0.00096
K6 -0.00015 -0.00056 -0.00099
K7 0.00023 0.00068 0.00017
K8 0.00168 0.00245 -0.00385
K9 0.00074 -0.00130 -0.00009
K10 0.00736 0.00316 -0.00639
K11 0.00072 0.00025 0.00026
K12 0.00154 -0.00327 -0.00106
K13 -0.00155 0.00156 0.00197
K14 -0.00035 -0.00160 0.00012
K15 0.00047 -0.00132 -0.00033
K16 0.00065 0.00100 0.00114
Ca1 -0.00103 0.00042 0.00168
Br1 -0.00112 -0.00141 0.00062
Br2 -0.00322 0.00652 -0.00530
Br3 0.00050 -0.00317 -0.00226
Br4 0.00059 0.00122 -0.00025
Br5 -0.00052 0.00084 0.00056
Br6 0.00027 -0.00064 -0.00091
Br7 0.00089 0.00170 0.00099
Br8 -0.00021 0.00052 0.00029
Br9 -0.00067 0.00087 -0.00118
Br10 0.00041 0.00013 -0.00181
Br11 -0.00102 0.00012 -0.00101
Br12 0.00056 -0.00081 -0.00086
Br13 -0.00046 0.00090 -0.00033
Br14 -0.00085 0.00043 0.00050
Br15 0.00071 -0.00002 -0.00134
Br16 0.00074 -0.00110 0.00029
Br17 0.00074 -0.00071 -0.00067
Br18 0.00042 0.00077 -0.00015
Br19 0.00053 -0.00040 0.00063
Br20 -0.00009 0.00068 0.00043
Br21 0.00027 0.00148 0.00020
Br22 0.00141 -0.01545 0.03477
Br23 0.00054 0.00133 -0.00149
Br24 -0.00018 0.00151 0.00090
Br25 0.00054 0.00086 0.00054
Br26 -0.00015 -0.00110 -0.00228
Br27 -0.00042 0.00021 -0.00026
Br28 0.00102 -0.00073 -0.00016
Br29 0.00045 -0.00130 -0.00161
Br30 -0.00038 0.00091 0.00090
Br31 -0.00271 0.00605 -0.00417
Br32 0.00075 -0.00141 -0.00046
Pb1 -0.00027 -0.00043 -0.00028
Pb2 -0.00209 0.00027 0.00138
Pb3 -0.00195 -0.00127 -0.00039
Pb4 -0.00224 -0.00309 0.00357
Pb5 0.00066 -0.00275 -0.00215
Pb6 0.00053 0.00078 0.00357
Pb7 0.00300 0.00183 0.00079
Pb8 -0.00050 -0.00015 -0.00191
Pb9 -0.00582 -0.00224 -0.01068
Pb10 -0.00067 -0.00036 -0.00136
Pb11 -0.00092 0.00428 -0.00284

Br23 moved by 0.01500 -0.00001 0.00000; energy -249274.180445
O1 0.00062 -0.00176 -0.00127
O2 0.00123 0.00269 0.00098
O3 -0.00010 -0.00118 0.00138
O4 0.00231 0.00205 -0.00084
K1 -0.00041 -0.00073 -0.00118
K2 0.00086 -0.00035 0.00007
K3 0.00357 -0.00208 0.00206
K4 0.00028 0.00086 0.00226
K5 -0.00046 -0.00093 -0.00060
K6 -0.00036 -0.00064 -0.00153
K7 0.00815 0.00111 -0.00188
K8 -0.00056 0.00091 -0.00013
K9 0.00501 0.00154 -0.00321
K10 0.00078 -0.00032 0.00052
K11 0.00039 0.00066 0.00016
K12 0.00136 -0.00301 -0.00057
K13 -0.00026 0.00181 0.00138
K14 0.00099 -0.00180 -0.00048
K15 0.00013 -0.00121 0.00051
K16 0.00189 0.00166 0.00094
Ca1 -0.00003 0.00135 0.00068
Br1 -0.00012 0.00002 0.00023
Br2 -0.00107 0.00033 -0.00094
Br3 0.00049 -0.00009 -0.00065
Br4 0.00153 0.00128 0.00032
Br5 -0.00063 0.00092 0.00088
Br6 0.00132 0.00070 -0.00060
Br7 0.00075 0.00024 0.00018
Br8 0.00013 0.00054 0.00041
Br9 -0.00049 0.00264 -0.00010
Br10 0.00055 -0.00002 -0.00204
Br11 0.00207 -0.00060 -0.00302
Br12 0.00176 -0.00029 -0.00019
Br13 -0.00022 0.00082 -0.00063
Br14 0.00023 0.00057 0.00257
Br15 0.00424 0.00144 0.00193
Br16 0.00010 -0.00085 -0.00029
Br17 0.00047 -0.00034 -0.00012
Br18 0.00060 0.00113 0.00018
Br19 0.00034 0.00006 -0.00055
Br20 0.00125 -0.00229 -0.00040
Br21 0.00039 0.00154 0.00001
Br22 -0.00041 -0.00091 0.00065
Br23 -0.02599 -0.00194 0.00221
Br24 0.00021 0.00094 0.00153
Br25 -0.00011 0.00039 0.00012
Br26 -0.00014 -0.00146 -0.00147
Br27 -0.00051 0.00012 -0.00034
Br28 0.00053 -0.00002 -0.00048
Br29 0.00041 0.00027 0.00078
Br30 -0.00024 0.00055 0.00021
Br31 -0.00006 0.00116 0.00033
Br32 0.00112 -0.00212 0.00001
Pb1 -0.00338 -0.00011 -0.00086
Pb2 -0.00498 0.00140 0.00037
Pb3 -0.00160 -0.00152 0.00116
Pb4 -0.00332 -0.00365 0.00298
Pb5 0.00112 -0.00179 -0.00209
Pb6 -0.00002 -0.00037 0.00213
Pb7 0.00164 0.00287 0.00087
Pb8 -0.00062 0.00002 -0.00036
Pb9 -0.00050 -0.00032 -0.00098
Pb10 -0.00133 -0.00161 -0.00291
Pb11 -0.00095 -0.00033 -0.00033

Br23 moved by -0.01500 0.00001 0.00000; energy -249274.180431
O1 -0.00088 -0.00050 -0.00095
O2 0.00119 0.00303 0.00061
O3 -0.00017 -0.00099 0.00123
O4 -0.00053 0.00234 0.00039
K1 -0.00103 -0.00082 -0.00112
K2 0.00113 -0.00065 -0.00068
K3 -0.00293 0.00043 -0.00105
K4 0.00000 0.00101 0.00156
K5 -0.00057 -0.00074 -0.00080
K6 0.00015 -0.00047 -0.00127
K7 -0.00701 0.00035 0.00129
K8 -0.00054 0.00114 -0.00024
K9 -0.00394 -0.00440 0.00233
K10 0.00064 -0.00004 0.00126
K11 0.00037 -0.00010 -0.00003
K12 0.00171 -0.00311 -0.00090
K13 -0.00280 0.00139 0.00197
K14 -0.00188 -0.00159 0.00006
K15 0.00016 -0.00119 0.00060
K16 -0.00068 0.00031 -0.00007
Ca1 -0.00221 -0.00063 0.00109
Br1 -0.00003 0.00017 0.00049
Br2 -0.00080 0.00041 -0.00096
Br3 0.00121 -0.00017 -0.00059
Br4 -0.00050 0.00141 0.00032
Br5 -0.00073 0.00053 0.00074
Br6 -0.00099 -0.00213 -0.00027
Br7 0.00082 0.00017 0.00034
Br8 -0.00056 0.00057 0.00002
Br9 -0.00065 -0.00083 -0.00148
Br10 -0.00032 0.00010 -0.00211
Br11 -0.00372 0.00091 0.00166
Br12 -0.00010 -0.00148 -0.00020
Br13 -0.00096 0.00043 0.00003
Br14 -0.00185 0.00061 -0.00124
Br15 -0.00340 -0.00131 -0.00342
Br16 -0.00002 -0.00083 -0.00021
Br17 0.00105 -0.00057 -0.00027
Br18 0.00007 0.00051 0.00036
Br19 0.00056 -0.00088 0.00233
Br20 -0.00137 0.00370 0.00187
Br21 0.00036 0.00158 0.00003
Br22 -0.00027 -0.00094 0.00062
Br23 0.02657 0.00486 -0.00454
Br24 -0.00057 0.00165 0.00089
Br25 -0.00013 0.00036 0.00008
Br26 -0.00004 -0.00121 -0.00126
Br27 -0.00036 0.00027 -0.00045
Br28 0.00032 0.00012 -0.00089
Br29 0.00051 -0.00005 0.00042
Br30 -0.00026 0.00063 0.00003
Br31 -0.00034 0.00115 0.00036
Br32 0.00067 -0.00065 -0.00026
Pb1 0.00312 -0.00066 -0.00090
Pb2 0.00054 -0.00090 0.00052
Pb3 -0.00147 -0.00159 0.00096
Pb4 -0.00060 -0.00246 0.00242
Pb5 0.00172 -0.00144 -0.00150
Pb6 0.00121 0.00185 0.00220
Pb7 0.00218 0.00188 0.00146
Pb8 -0.00030 -0.00004 -0.00017
Pb9 -0.00067 -0.00043 -0.00097
Pb10 0.00102 0.00026 -0.00149
Pb11 -0.00108 -0.00036 -0.00032

Br23 moved by -0.00646 0.01354 0.00000; energy -249274.180490
O1 -0.00047 0.00018 -0.00120
O2 0.00112 0.00304 0.00065
O3 -0.00016 -0.00103 0.00136
O4 0.00006 0.00225 0.00020
K1 -0.00081 -0.00067 -0.00103
K2 0.00118 -0.00080 -0.00080
K3 -0.00220 0.00206 -0.00127
K4 0.00000 0.00116 0.00166
K5 -0.00069 -0.00094 -0.00052
K6 0.00009 -0.00122 -0.00122
K7 -0.00241 0.00214 0.00027
K8 -0.00060 0.00098 -0.00016
K9 0.00108 0.00088 -0.00131
K10 0.00061 -0.00008 0.00082
K11 0.00069 -0.00028 -0.00007
K12 0.00152 -0.00299 -0.00069
K13 -0.00187 0.00151 0.00293
K14 -0.00120 0.00124 0.00247
K15 0.00017 -0.00119 0.00045
K16 0.00065 0.00733 0.00447
Ca1 -0.00096 -0.00289 0.00083
Br1 -0.00016 0.00008 0.00074
Br2 -0.00094 0.00076 -0.00041
Br3 0.00087 -0.00023 -0.00134
Br4 0.00034 0.00094 0.00015
Br5 -0.00056 0.00103 0.00095
Br6 0.00246 0.00036 -0.00075
Br7 0.00086 0.00022 0.00015
Br8 -0.00027 0.00048 0.00034
Br9 0.00071 0.00296 0.00012
Br10 -0.00004 0.00024 -0.00187
Br11 -0.00321 0.00010 0.00113
Br12 0.00015 -0.00089 -0.00049
Br13 -0.00046 0.00053 -0.00036
Br14 -0.00162 -0.00013 -0.00047
Br15 0.00012 -0.00090 -0.00121
Br16 -0.00001 -0.00081 -0.00020
Br17 0.00100 0.00096 -0.00053
Br18 0.00026 0.00110 0.00033
Br19 0.00093 -0.00102 0.00051
Br20 -0.00312 0.00428 0.00249
Br21 0.00033 0.00166 -0.00001
Br22 -0.00029 -0.00101 0.00063
Br23 0.00868 -0.01847 -0.00830
Br24 -0.00076 0.00189 0.00080
Br25 -0.00010 0.00041 0.00011
Br26 0.00016 -0.00081 -0.00118
Br27 -0.00057 0.00032 -0.00070
Br28 0.00027 -0.00001 -0.00076
Br29 0.00061 0.00002 0.00069
Br30 -0.00029 0.00062 0.00008
Br31 -0.00024 0.00118 0.00024
Br32 -0.00058 0.00016 -0.00034
Pb1 0.00117 0.00012 -0.00067
Pb2 0.00039 -0.00016 0.00065
Pb3 -0.00148 -0.00164 0.00077
Pb4 -0.00244 -0.00377 0.00207
Pb5 0.00162 -0.00201 -0.00157
Pb6 0.00003 -0.00049 0.00265
Pb7 0.00223 0.00202 0.00135
Pb8 -0.00032 -0.00002 -0.00014
Pb9 -0.00057 -0.00052 -0.00110
Pb10 -0.00014 0.00021 -0.00254
Pb11 -0.00084 -0.00039 0.00013

Br23 moved by 0.00646 -0.01354 0.00000; energy -249274.180461
O1 0.00021 -0.00245 -0.00101
O2 0.00131 0.00268 0.00094
O3 -0.00011 -0.00114 0.00126
O4 0.00172 0.00213 -0.00064
K1 -0.00063 -0.00087 -0.00126
K2 0.00080 -0.00020 0.00020
K3 0.00293 -0.00375 0.00236
K4 0.00027 0.00072 0.00217
K5 -0.00035 -0.00073 -0.00088
K6 -0.00031 0.00011 -0.00158
K7 0.00299 -0.00072 -0.00069
K8 -0.00050 0.00108 -0.00021
K9 0.00014 -0.00354 0.00027
K10 0.00080 -0.00027 0.00097
K11 0.00007 0.00085 0.00020
K12 0.00155 -0.00312 -0.00077
K13 -0.00121 0.00177 0.00037
K14 0.00031 -0.00469 -0.00303
K15 0.00013 -0.00121 0.00066
K16 0.00063 -0.00506 -0.00333
Ca1 -0.00126 0.00362 0.00096
Br1 0.00001 0.00012 -0.00003
Br2 -0.00092 -0.00002 -0.00148
Br3 0.00082 -0.00003 0.00011
Br4 0.00069 0.00176 0.00050
Br5 -0.00080 0.00042 0.00068
Br6 -0.00212 -0.00179 -0.00012
Br7 0.00070 0.00019 0.00037
Br8 -0.00016 0.00063 0.00009
Br9 -0.00188 -0.00116 -0.00171
Br10 0.00027 -0.00016 -0.00229
Br11 0.00157 0.00020 -0.00251
Br12 0.00150 -0.00090 0.00010
Br13 -0.00071 0.00073 -0.00024
Br14 0.00000 0.00130 0.00183
Br15 0.00064 0.00100 -0.00034
Br16 0.00009 -0.00086 -0.00031
Br17 0.00051 -0.00188 0.00015
Br18 0.00040 0.00055 0.00022
Br19 -0.00003 0.00020 0.00129
Br20 0.00306 -0.00290 -0.00105
Br21 0.00041 0.00147 0.00005
Br22 -0.00040 -0.00085 0.00064
Br23 -0.00781 0.02104 0.00588
Br24 0.00040 0.00071 0.00161
Br25 -0.00014 0.00034 0.00008
Br26 -0.00034 -0.00186 -0.00156
Br27 -0.00030 0.00008 -0.00010
Br28 0.00059 0.00011 -0.00061
Br29 0.00031 0.00020 0.00051
Br30 -0.00021 0.00056 0.00015
Br31 -0.00016 0.00113 0.00045
Br32 0.00235 -0.00291 0.00009
Pb1 -0.00142 -0.00088 -0.00109
Pb2 -0.00483 0.00070 0.00024
Pb3 -0.00158 -0.00147 0.00136
Pb4 -0.00148 -0.00232 0.00333
Pb5 0.00121 -0.00123 -0.00203
Pb6 0.00117 0.00198 0.00169
Pb7 0.00160 0.00274 0.00097
Pb8 -0.00060 0.00000 -0.00039
Pb9 -0.00059 -0.00023 -0.00085
Pb10 -0.00018 -0.00158 -0.00186
Pb11 -0.00120 -0.00030 -0.00078

Br23 moved by -0.00284 -0.00416 0.01413; energy -249274.180413
O1 -0.00025 -0.00117 -0.00210
O2 0.00102 0.00248 0.00180
O3 -0.00032 -0.00113 0.00182
O4 0.00128 0.00290 -0.00178
K1 -0.00090 -0.00080 -0.00205
K2 0.00102 -0.00053 -0.00047
K3 0.00147 -0.00229 0.00356
K4 0.00028 0.00086 0.00119
K5 -0.00040 -0.00053 -0.00111
K6 -0.00004 -0.00030 -0.00081
K7 -0.00263 -0.00001 0.00227
K8 -0.00047 0.00122 -0.00064
K9 -0.00361 -0.00522 0.00411
K10 0.00056 -0.00030 0.00047
K11 0.00036 0.00008 0.00004
K12 0.00189 -0.00310 -0.00143
K13 -0.00220 0.00269 0.00198
K14 -0.00095 -0.00008 0.00508
K15 0.00014 -0.00125 0.00011
K16 0.00069 0.00352 0.00419
Ca1 -0.00166 0.00051 0.00212
Br1 -0.00030 0.00047 0.00133
Br2 -0.00089 0.00055 -0.00057
Br3 0.00152 -0.00059 0.00156
Br4 0.00012 0.00129 -0.00063
Br5 -0.00064 0.00068 0.00078
Br6 -0.00149 -0.00189 -0.00111
Br7 0.00048 0.00002 0.00099
Br8 -0.00022 0.00060 0.00036
Br9 -0.00066 0.00063 -0.00173
Br10 -0.00009 0.00029 -0.00159
Br11 -0.00369 0.00121 0.00079
Br12 0.00036 -0.00130 -0.00039
Br13 -0.00101 0.00043 0.00020
Br14 0.00125 0.00084 0.00230
Br15 0.00221 0.00098 -0.00057
Br16 0.00005 -0.00083 0.00008
Br17 0.00079 -0.00168 -0.00055
Br18 0.00028 0.00079 0.00024
Br19 -0.00097 -0.00130 0.00416
Br20 -0.00050 0.00186 -0.00011
Br21 0.00035 0.00140 0.00034
Br22 -0.00016 -0.00074 0.00112
Br23 0.00970 0.00279 -0.02711
Br24 0.00026 0.00097 0.00136
Br25 0.00004 0.00029 0.00048
Br26 -0.00006 -0.00126 -0.00140
Br27 -0.00013 0.00001 0.00016
Br28 0.00066 0.00011 -0.00020
Br29 0.00061 0.00034 0.00078
Br30 -0.00024 0.00071 0.00076
Br31 -0.00025 0.00110 0.00098
Br32 0.00124 -0.00156 -0.00083
Pb1 0.00070 -0.00046 -0.00005
Pb2 -0.00262 0.00015 0.00235
Pb3 -0.00141 -0.00151 -0.00007
Pb4 -0.00145 -0.00316 0.00429
Pb5 0.00136 -0.00146 -0.00248
Pb6 0.00133 0.00135 0.00238
Pb7 0.00146 0.00294 0.00001
Pb8 -0.00044 -0.00014 -0.00126
Pb9 -0.00065 -0.00057 -0.00171
Pb10 -0.00078 -0.00164 -0.00156
Pb11 -0.00142 -0.00027 -0.00228

Br23 moved by 0.00284 0.00416 -0.01413; energy -249274.180458
O1 0.00000 -0.00110 -0.00011
O2 0.00141 0.00324 -0.00022
O3 0.00005 -0.00105 0.00080
O4 0.00050 0.00149 0.00132
K1 -0.00054 -0.00075 -0.00024
K2 0.00097 -0.00047 -0.00014
K3 -0.00080 0.00065 -0.00257
K4 0.00000 0.00101 0.00264
K5 -0.00063 -0.00113 -0.00029
K6 -0.00017 -0.00080 -0.00199
K7 0.00331 0.00141 -0.00269
K8 -0.00063 0.00083 0.00027
K9 0.00455 0.00231 -0.00498
K10 0.00085 -0.00006 0.00132
K11 0.00040 0.00049 0.00009
K12 0.00117 -0.00302 -0.00004
K13 -0.00088 0.00059 0.00130
K14 0.00007 -0.00351 -0.00579
K15 0.00016 -0.00115 0.00100
K16 0.00055 -0.00144 -0.00327
Ca1 -0.00058 0.00021 -0.00034
Br1 0.00015 -0.00028 -0.00061
Br2 -0.00097 0.00019 -0.00133
Br3 0.00019 0.00032 -0.00277
Br4 0.00091 0.00140 0.00127
Br5 -0.00071 0.00076 0.00084
Br6 0.00182 0.00046 0.00024
Br7 0.00108 0.00038 -0.00047
Br8 -0.00021 0.00050 0.00007
Br9 -0.00047 0.00120 0.00016
Br10 0.00032 -0.00021 -0.00257
Br11 0.00204 -0.00089 -0.00217
Br12 0.00130 -0.00047 0.00001
Br13 -0.00017 0.00082 -0.00079
Br14 -0.00290 0.00033 -0.00096
Br15 -0.00143 -0.00087 -0.00098
Br16 0.00003 -0.00084 -0.00059
Br17 0.00073 0.00076 0.00016
Br18 0.00039 0.00086 0.00031
Br19 0.00190 0.00050 -0.00245
Br20 0.00035 -0.00041 0.00161
Br21 0.00039 0.00172 -0.00030
Br22 -0.00053 -0.00112 0.00015
Br23 -0.00850 0.00021 0.02504
Br24 -0.00063 0.00163 0.00106
Br25 -0.00029 0.00046 -0.00029
Br26 -0.00012 -0.00140 -0.00133
Br27 -0.00074 0.00038 -0.00096
Br28 0.00020 -0.00001 -0.00117
Br29 0.00030 -0.00012 0.00043
Br30 -0.00026 0.00047 -0.00053
Br31 -0.00014 0.00122 -0.00028
Br32 0.00056 -0.00122 0.00057
Pb1 -0.00095 -0.00030 -0.00171
Pb2 -0.00185 0.00038 -0.00146
Pb3 -0.00165 -0.00160 0.00220
Pb4 -0.00247 -0.00294 0.00113
Pb5 0.00147 -0.00178 -0.00111
Pb6 -0.00013 0.00013 0.00194
Pb7 0.00237 0.00181 0.00231
Pb8 -0.00047 0.00012 0.00073
Pb9 -0.00051 -0.00018 -0.00024
Pb10 0.00046 0.00029 -0.00285
Pb11 -0.00063 -0.00043 0.00162

Br24 moved by 0.01500 -0.00001 0.00000; energy -249274.180276
O1 0.00068 -0.00056 -0.00121
O2 0.00110 0.00304 0.00067
O3 -0.00014 -0.00160 0.00128
O4 0.00114 0.00218 -0.00074
K1 -0.00092 -0.00099 -0.00170
K2 0.00107 -0.00057 -0.00068
K3 0.00877 -0.00875 0.00421
K4 -0.00011 0.00085 0.00199
K5 -0.00199 -0.00109 -0.00033
K6 0.00592 -0.00228 -0.00919
K7 0.00047 0.00113 -0.00046
K8 -0.00060 0.00105 -0.00029
K9 -0.00029 -0.00137 -0.00020
K10 0.00061 0.00066 0.00109
K11 0.00457 0.00411 -0.00096
K12 0.00144 -0.00309 -0.00072
K13 -0.00137 0.00157 0.00131
K14 -0.00063 -0.00167 -0.00062
K15 0.00056 -0.00096 0.00032
K16 0.00111 0.00147 0.00088
Ca1 -0.00233 -0.00037 -0.00087
Br1 0.00010 0.00000 0.00075
Br2 -0.00246 -0.00124 -0.00146
Br3 0.00123 -0.00034 -0.00149
Br4 0.00061 0.00191 -0.00012
Br5 0.00707 -0.00342 0.00125
Br6 0.00035 -0.00095 -0.00047
Br7 0.00129 0.00031 0.00020
Br8 -0.00024 0.00053 0.00040
Br9 -0.00013 0.00087 -0.00046
Br10 0.00073 0.00014 -0.00255
Br11 -0.00070 0.00065 -0.00093
Br12 0.00092 -0.00085 0.00013
Br13 0.00090 0.00256 -0.00060
Br14 -0.00074 0.00057 0.00093
Br15 0.00010 -0.00069 -0.00106
Br16 0.00042 -0.00121 -0.00009
Br17 0.00426 0.00051 0.00058
Br18 0.00027 0.00076 0.00017
Br19 0.00048 -0.00045 0.00115
Br20 0.00012 0.00057 0.00210
Br21 0.00085 0.00155 -0.00118
Br22 -0.00025 -0.00133 0.00053
Br23 0.00095 0.00090 -0.00068
Br24 -0.04779 0.01424 -0.01729
Br25 0.00397 -0.00244 0.00259
Br26 0.00000 -0.00095 -0.00076
Br27 -0.00031 0.00032 -0.00026
Br28 -0.00066 -0.00073 -0.00191
Br29 0.00041 0.00010 0.00082
Br30 -0.00130 0.00177 0.00292
Br31 -0.00035 0.00112 0.00032
Br32 0.00117 0.00066 0.00187
Pb1 0.00042 -0.00144 -0.00033
Pb2 -0.00311 -0.00037 0.00036
Pb3 -0.00339 -0.00074 0.00115
Pb4 -0.00346 -0.00317 0.00326
Pb5 0.01817 -0.00414 0.01667
Pb6 0.00046 0.00065 0.00187
Pb7 0.00230 0.00142 0.00025
Pb8 0.00020 -0.00013 0.00026
Pb9 -0.00044 0.00002 -0.00132
Pb10 -0.00024 -0.00065 -0.00243
Pb11 -0.00127 0.00038 0.00102

Br24 moved by -0.01500 0.00001 0.00000; energy -249274.180283
O1 -0.00092 -0.00171 -0.00101
O2 0.00133 0.00268 0.00091
O3 -0.00013 -0.00058 0.00133
O4 0.00065 0.00219 0.00030
K1 -0.00052 -0.00056 -0.00059
K2 0.00091 -0.00043 0.00007
K3 -0.00853 0.00761 -0.00350
K4 0.00039 0.00102 0.00183
K5 0.00096 -0.00058 -0.00107
K6 -0.00606 0.00112 0.00614
K7 0.00007 0.00026 0.00006
K8 -0.00050 0.00100 -0.00008
K9 0.00153 -0.00130 -0.00085
K10 0.00081 -0.00101 0.00069
K11 -0.00396 -0.00377 0.00117
K12 0.00163 -0.00303 -0.00074
K13 -0.00170 0.00161 0.00205
K14 -0.00026 -0.00174 0.00017
K15 -0.00026 -0.00143 0.00079
K16 0.00012 0.00052 0.00001
Ca1 0.00008 0.00110 0.00267
Br1 -0.00025 0.00020 -0.00003
Br2 0.00059 0.00198 -0.00046
Br3 0.00047 0.00008 0.00026
Br4 0.00042 0.00077 0.00076
Br5 -0.00822 0.00474 0.00041
Br6 -0.00002 -0.00049 -0.00041
Br7 0.00028 0.00010 0.00032
Br8 -0.00018 0.00058 0.00003
Br9 -0.00102 0.00094 -0.00112
Br10 -0.00049 -0.00007 -0.00161
Br11 -0.00092 -0.00035 -0.00048
Br12 0.00074 -0.00093 -0.00051
Br13 -0.00206 -0.00130 0.00002
Br14 -0.00088 0.00061 0.00042
Br15 0.00069 0.00080 -0.00047
Br16 -0.00034 -0.00046 -0.00042
Br17 -0.00283 -0.00145 -0.00099
Br18 0.00039 0.00089 0.00037
Br19 0.00043 -0.00037 0.00063
Br20 -0.00025 0.00087 -0.00062
Br21 -0.00011 0.00157 0.00122
Br22 -0.00043 -0.00052 0.00073
Br23 0.00017 0.00181 -0.00151
Br24 0.04714 -0.01143 0.01916
Br25 -0.00422 0.00319 -0.00240
Br26 -0.00018 -0.00171 -0.00198
Br27 -0.00056 0.00008 -0.00054
Br28 0.00152 0.00081 0.00051
Br29 0.00050 0.00012 0.00038
Br30 0.00080 -0.00058 -0.00267
Br31 -0.00004 0.00119 0.00038
Br32 0.00064 -0.00343 -0.00211
Pb1 -0.00068 0.00071 -0.00143
Pb2 -0.00135 0.00090 0.00053
Pb3 0.00032 -0.00236 0.00098
Pb4 -0.00047 -0.00291 0.00217
Pb5 -0.01486 0.00073 -0.01938
Pb6 0.00074 0.00084 0.00246
Pb7 0.00153 0.00333 0.00207
Pb8 -0.00111 0.00011 -0.00078
Pb9 -0.00073 -0.00077 -0.00063
Pb10 -0.00007 -0.00071 -0.00198
Pb11 -0.00078 -0.00108 -0.00168

Br24 moved by -0.00646 0.01354 0.00000; energy -249274.180341
O1 -0.00046 -0.00133 -0.00090
O2 0.00113 0.00274 0.00140
O3 -0.00003 -0.00004 0.00151
O4 0.00091 0.00305 -0.00064
K1 -0.00058 -0.00060 -0.00078
K2 0.00093 -0.00041 -0.00003
K3 -0.01235 0.01093 -0.00504
K4 0.00016 0.00057 0.00194
K5 0.00034 -0.00043 -0.00079
K6 -0.00438 0.00106 0.00409
K7 0.00021 0.00013 0.00023
K8 -0.00054 0.00098 -0.00011
K9 0.00102 -0.00123 -0.00079
K10 0.00114 -0.00118 0.00079
K11 0.00297 0.00519 -0.00175
K12 0.00156 -0.00300 -0.00069
K13 -0.00148 0.00144 0.00171
K14 -0.00027 -0.00173 0.00008
K15 -0.00013 -0.00130 0.00109
K16 0.00095 -0.00064 -0.00026
Ca1 -0.00075 0.00150 0.00156
Br1 -0.00017 0.00017 0.00006
Br2 -0.00128 0.00307 -0.00310
Br3 0.00048 -0.00002 0.00013
Br4 0.00132 0.00187 -0.00013
Br5 -0.00758 0.00315 0.00013
Br6 -0.00002 -0.00054 -0.00034
Br7 0.00029 0.00003 0.00040
Br8 -0.00023 0.00060 0.00000
Br9 -0.00075 0.00082 -0.00093
Br10 0.00014 0.00051 -0.00182
Br11 -0.00028 0.00046 -0.00043
Br12 0.00094 -0.00081 -0.00023
Br13 -0.00126 -0.00144 0.00095
Br14 -0.00084 0.00066 0.00051
Br15 0.00064 0.00109 -0.00050
Br16 -0.00003 -0.00040 -0.00042
Br17 -0.00073 -0.00136 -0.00034
Br18 0.00035 0.00078 0.00032
Br19 0.00042 -0.00033 0.00072
Br20 -0.00047 0.00053 -0.00049
Br21 0.00037 0.00112 0.00025
Br22 -0.00067 -0.00038 0.00053
Br23 0.00007 0.00199 -0.00153
Br24 0.03204 -0.02979 0.01473
Br25 -0.00272 0.00215 -0.00154
Br26 -0.00012 -0.00165 -0.00163
Br27 -0.00049 0.00011 -0.00037
Br28 0.00067 0.00370 0.00455
Br29 0.00055 0.00007 0.00034
Br30 0.00049 -0.00032 -0.00182
Br31 -0.00012 0.00122 0.00046
Br32 0.00244 -0.00051 0.00198
Pb1 -0.00177 -0.00220 -0.00101
Pb2 -0.00256 -0.00020 0.00055
Pb3 -0.00056 -0.00240 0.00127
Pb4 -0.00107 -0.00364 0.00218
Pb5 -0.00793 0.00404 -0.01389
Pb6 0.00065 0.00083 0.00220
Pb7 0.00166 0.00317 0.00160
Pb8 -0.00161 -0.00035 -0.00159
Pb9 -0.00042 -0.00082 -0.00091
Pb10 -0.00021 -0.00057 -0.00167
Pb11 0.00003 -0.00013 -0.00178

Br24 moved by 0.00646 -0.01354 0.00000; energy -249274.180307
O1 0.00021 -0.00094 -0.00132
O2 0.00130 0.00298 0.00019
O3 -0.00024 -0.00212 0.00111
O4 0.00088 0.00133 0.00019
K1 -0.00086 -0.00095 -0.00151
K2 0.00105 -0.00059 -0.00058
K3 0.01219 -0.01188 0.00560
K4 0.00012 0.00130 0.00189
K5 -0.00137 -0.00124 -0.00061
K6 0.00420 -0.00212 -0.00698
K7 0.00033 0.00125 -0.00063
K8 -0.00056 0.00107 -0.00026
K9 0.00022 -0.00143 -0.00026
K10 0.00028 0.00082 0.00099
K11 -0.00230 -0.00466 0.00191
K12 0.00151 -0.00311 -0.00077
K13 -0.00158 0.00174 0.00165
K14 -0.00061 -0.00168 -0.00053
K15 0.00043 -0.00110 0.00002
K16 0.00028 0.00265 0.00116
Ca1 -0.00148 -0.00077 0.00022
Br1 0.00002 0.00002 0.00066
Br2 -0.00057 -0.00238 0.00127
Br3 0.00122 -0.00025 -0.00135
Br4 -0.00028 0.00082 0.00077
Br5 0.00639 -0.00174 0.00153
Br6 0.00035 -0.00090 -0.00053
Br7 0.00128 0.00037 0.00012
Br8 -0.00019 0.00051 0.00043
Br9 -0.00040 0.00099 -0.00065
Br10 0.00009 -0.00042 -0.00233
Br11 -0.00133 -0.00016 -0.00097
Br12 0.00073 -0.00097 -0.00015
Br13 0.00008 0.00269 -0.00156
Br14 -0.00078 0.00052 0.00084
Br15 0.00016 -0.00097 -0.00103
Br16 0.00011 -0.00127 -0.00009
Br17 0.00224 0.00043 -0.00005
Br18 0.00031 0.00087 0.00022
Br19 0.00048 -0.00048 0.00106
Br20 0.00032 0.00091 0.00197
Br21 0.00038 0.00200 -0.00022
Br22 -0.00002 -0.00147 0.00074
Br23 0.00105 0.00072 -0.00067
Br24 -0.03198 0.03175 -0.01240
Br25 0.00245 -0.00139 0.00171
Br26 -0.00006 -0.00102 -0.00110
Br27 -0.00038 0.00029 -0.00043
Br28 0.00020 -0.00354 -0.00582
Br29 0.00036 0.00015 0.00086
Br30 -0.00098 0.00150 0.00205
Br31 -0.00027 0.00109 0.00024
Br32 -0.00066 -0.00226 -0.00225
Pb1 0.00149 0.00143 -0.00075
Pb2 -0.00190 0.00072 0.00034
Pb3 -0.00250 -0.00072 0.00086
Pb4 -0.00286 -0.00247 0.00324
Pb5 0.01097 -0.00722 0.01063
Pb6 0.00055 0.00066 0.00214
Pb7 0.00217 0.00158 0.00073
Pb8 0.00068 0.00033 0.00106
Pb9 -0.00075 0.00006 -0.00104
Pb10 -0.00010 -0.00078 -0.00272
Pb11 -0.00207 -0.00056 0.00113

Br24 moved by -0.00284 -0.00416 0.01413; energy -249274.180316
O1 0.00081 -0.00106 -0.00108
O2 0.00101 0.00280 0.00144
O3 -0.00038 -0.00181 0.00182
O4 0.00127 0.00168 -0.00113
K1 -0.00085 -0.00101 -0.00201
K2 0.00094 -0.00057 -0.00114
K3 0.00363 -0.00377 0.00219
K4 0.00017 0.00112 0.00204
K5 -0.00106 -0.00097 -0.00001
K6 -0.00602 0.00082 0.00824
K7 0.00018 0.00136 -0.00057
K8 -0.00055 0.00097 -0.00073
K9 0.00065 -0.00128 0.00019
K10 0.00043 0.00029 0.00156
K11 -0.00375 -0.00579 0.00320
K12 0.00150 -0.00311 -0.00127
K13 -0.00143 0.00137 0.00110
K14 -0.00070 -0.00159 -0.00082
K15 0.00043 -0.00094 -0.00026
K16 0.00067 0.00085 0.00149
Ca1 -0.00284 -0.00035 0.00013
Br1 0.00010 0.00005 0.00119
Br2 -0.00078 -0.00263 -0.00028
Br3 0.00098 -0.00015 -0.00150
Br4 -0.00076 -0.00035 0.00078
Br5 -0.00030 0.00046 -0.00324
Br6 -0.00032 -0.00057 -0.00039
Br7 0.00092 0.00041 0.00039
Br8 0.00000 0.00038 0.00095
Br9 -0.00047 0.00093 -0.00054
Br10 -0.00003 -0.00052 -0.00309
Br11 -0.00127 0.00000 -0.00146
Br12 0.00099 -0.00099 0.00044
Br13 0.00058 0.00374 -0.00260
Br14 -0.00087 0.00035 0.00117
Br15 0.00027 -0.00057 -0.00138
Br16 0.00054 -0.00128 0.00017
Br17 0.00173 -0.00006 -0.00091
Br18 0.00006 0.00083 0.00132
Br19 0.00049 -0.00042 0.00145
Br20 0.00101 0.00057 0.00266
Br21 -0.00022 0.00186 0.00063
Br22 -0.00018 -0.00111 0.00098
Br23 0.00089 0.00103 -0.00096
Br24 -0.01247 0.01286 -0.04487
Br25 0.00476 -0.00303 0.00307
Br26 -0.00007 -0.00089 -0.00038
Br27 -0.00024 0.00033 0.00009
Br28 0.00039 0.00278 0.00072
Br29 0.00007 0.00027 0.00142
Br30 -0.00119 0.00165 0.00261
Br31 -0.00034 0.00118 0.00092
Br32 0.00249 0.00130 0.00173
Pb1 0.00094 0.00125 0.00124
Pb2 -0.00333 0.00051 0.00043
Pb3 -0.00320 -0.00020 0.00093
Pb4 -0.00229 -0.00279 0.00364
Pb5 0.01517 -0.00710 0.02457
Pb6 0.00078 0.00071 0.00126
Pb7 0.00220 0.00167 -0.00059
Pb8 -0.00048 -0.00008 -0.00069
Pb9 -0.00031 -0.00005 -0.00218
Pb10 0.00025 -0.00038 -0.00380
Pb11 -0.00061 -0.00099 -0.00032

Br24 moved by 0.00284 0.00416 -0.01413; energy -249274.180292
O1 -0.00107 -0.00121 -0.00113
O2 0.00142 0.00292 0.00014
O3 0.00011 -0.00037 0.00080
O4 0.00051 0.00271 0.00069
K1 -0.00059 -0.00054 -0.00029
K2 0.00105 -0.00043 0.00053
K3 -0.00314 0.00226 -0.00128
K4 0.00011 0.00075 0.00179
K5 0.00002 -0.00071 -0.00138
K6 0.00622 -0.00208 -0.01159
K7 0.00037 0.00003 0.00017
K8 -0.00054 0.00108 0.00037
K9 0.00057 -0.00139 -0.00125
K10 0.00098 -0.00065 0.00022
K11 0.00437 0.00617 -0.00307
K12 0.00157 -0.00301 -0.00019
K13 -0.00163 0.00182 0.00226
K14 -0.00019 -0.00182 0.00037
K15 -0.00013 -0.00146 0.00137
K16 0.00056 0.00115 -0.00060
Ca1 0.00061 0.00109 0.00164
Br1 -0.00025 0.00015 -0.00048
Br2 -0.00107 0.00331 -0.00159
Br3 0.00073 -0.00012 0.00026
Br4 0.00181 0.00306 -0.00015
Br5 -0.00109 0.00100 0.00483
Br6 0.00066 -0.00087 -0.00048
Br7 0.00065 0.00000 0.00013
Br8 -0.00043 0.00073 -0.00053
Br9 -0.00067 0.00088 -0.00104
Br10 0.00026 0.00060 -0.00107
Br11 -0.00035 0.00030 0.00005
Br12 0.00067 -0.00079 -0.00082
Br13 -0.00175 -0.00245 0.00198
Br14 -0.00075 0.00082 0.00019
Br15 0.00052 0.00068 -0.00015
Br16 -0.00046 -0.00040 -0.00068
Br17 -0.00019 -0.00086 0.00054
Br18 0.00060 0.00082 -0.00079
Br19 0.00041 -0.00040 0.00032
Br20 -0.00117 0.00088 -0.00120
Br21 0.00095 0.00127 -0.00059
Br22 -0.00050 -0.00075 0.00029
Br23 0.00024 0.00168 -0.00122
Br24 0.01098 -0.00977 0.04701
Br25 -0.00498 0.00375 -0.00286
Br26 -0.00011 -0.00178 -0.00236
Br27 -0.00064 0.00006 -0.00089
Br28 0.00047 -0.00265 -0.00210
Br29 0.00084 -0.00005 -0.00022
Br30 0.00069 -0.00048 -0.00239
Br31 -0.00005 0.00113 -0.00022
Br32 -0.00071 -0.00409 -0.00197
Pb1 -0.00120 -0.00202 -0.00301
Pb2 -0.00113 0.00000 0.00045
Pb3 0.00012 -0.00290 0.00120
Pb4 -0.00164 -0.00333 0.00176
Pb5 -0.01143 0.00370 -0.02731
Pb6 0.00041 0.00077 0.00307
Pb7 0.00162 0.00307 0.00292
Pb8 -0.00043 0.00007 0.00018
Pb9 -0.00086 -0.00069 0.00023
Pb10 -0.00057 -0.00098 -0.00060
Pb11 -0.00144 0.00029 -0.00032

Br25 moved by 0.01500 -0.00001 0.00000; energy -249274.180393
O1 0.00010 -0.00121 -0.00085
O2 0.00092 0.00111 0.00188
O3 -0.00420 -0.00840 0.00234
O4 0.00080 0.00221 -0.00048
K1 0.00049 -0.00055 -0.00039
K2 0.00091 -0.00027 -0.00117
K3 -0.00023 -0.00027 0.00040
K4 -0.00037 0.00103 0.00302
K5 0.00432 0.00195 -0.00402
K6 0.00021 -0.00061 -0.00222
K7 0.00025 0.00074 -0.00040
K8 -0.00116 0.00129 -0.00078
K9 0.00081 -0.00128 -0.00064
K10 0.00201 -0.00036 0.00136
K11 -0.00084 -0.00010 0.00042
K12 0.00104 -0.00377 -0.00126
K13 -0.00145 0.00158 0.00143
K14 -0.00019 -0.00175 -0.00066
K15 -0.00286 -0.00245 0.00169
K16 0.00069 0.00056 -0.00007
Ca1 -0.00143 0.00036 0.00057
Br1 -0.00029 -0.00045 0.00372
Br2 0.00232 0.00200 0.00104
Br3 0.00091 0.00017 -0.00096
Br4 0.00048 0.00107 0.00029
Br5 -0.00192 0.00106 0.00218
Br6 -0.00013 -0.00069 -0.00025
Br7 0.00166 0.00173 0.00038
Br8 0.00038 0.00071 0.00060
Br9 -0.00053 0.00087 -0.00065
Br10 0.00046 -0.00108 -0.00519
Br11 -0.00040 0.00019 -0.00070
Br12 0.00095 -0.00083 -0.00002
Br13 -0.00223 -0.00096 -0.00028
Br14 -0.00080 0.00064 0.00064
Br15 0.00017 0.00001 -0.00075
Br16 0.00751 -0.00697 0.00209
Br17 0.00110 -0.00037 -0.00040
Br18 0.00043 0.00087 0.00061
Br19 0.00036 -0.00021 0.00117
Br20 0.00005 0.00064 0.00126
Br21 0.00157 0.00330 -0.00046
Br22 -0.00028 0.00029 0.00030
Br23 0.00057 0.00138 -0.00091
Br24 0.00389 0.00039 0.00690
Br25 -0.03235 0.00730 -0.00351
Br26 -0.00018 -0.00176 -0.00118
Br27 -0.00094 -0.00039 -0.00014
Br28 0.00037 -0.00075 -0.00163
Br29 0.00048 0.00035 0.00037
Br30 0.00317 -0.00327 -0.00268
Br31 0.00000 0.00105 0.00050
Br32 0.00119 -0.00114 0.00026
Pb1 -0.00036 0.00101 -0.00017
Pb2 -0.00258 0.00027 0.00028
Pb3 0.01202 0.00019 0.00221
Pb4 -0.00128 -0.00351 0.00316
Pb5 0.00192 -0.00023 -0.00730
Pb6 0.00066 0.00075 0.00179
Pb7 0.00171 0.00423 0.00218
Pb8 0.00043 0.00433 0.00022
Pb9 0.00218 0.00017 -0.00244
Pb10 -0.00062 -0.00062 -0.00259
Pb11 -0.00189 -0.00150 -0.00010

Br25 moved by -0.01500 0.00001 0.00000; energy -249274.180401
O1 -0.00035 -0.00105 -0.00136
O2 0.00149 0.00464 -0.00028
O3 0.00382 0.00621 0.00027
O4 0.00097 0.00218 0.00003
K1 -0.00193 -0.00100 -0.00190
K2 0.00108 -0.00073 0.00055
K3 0.00078 -0.00127 0.00049
K4 0.00064 0.00085 0.00082
K5 -0.00519 -0.00345 0.00243
K6 -0.00042 -0.00049 -0.00058
K7 0.00030 0.00065 0.00000
K8 0.00006 0.00077 0.00040
K9 0.00043 -0.00139 -0.00041
K10 -0.00059 0.00001 0.00043
K11 0.00161 0.00068 -0.00029
K12 0.00204 -0.00236 -0.00020
K13 -0.00161 0.00162 0.00193
K14 -0.00069 -0.00166 0.00022
K15 0.00312 0.00004 -0.00058
K16 0.00053 0.00144 0.00097
Ca1 -0.00080 0.00037 0.00121
Br1 0.00012 0.00065 -0.00297
Br2 -0.00424 -0.00129 -0.00300
Br3 0.00079 -0.00044 -0.00027
Br4 0.00055 0.00162 0.00035
Br5 0.00059 0.00038 -0.00051
Br6 0.00046 -0.00075 -0.00062
Br7 -0.00011 -0.00132 0.00015
Br8 -0.00080 0.00040 -0.00016
Br9 -0.00061 0.00095 -0.00093
Br10 -0.00023 0.00116 0.00102
Br11 -0.00123 0.00010 -0.00071
Br12 0.00071 -0.00095 -0.00036
Br13 0.00108 0.00222 -0.00031
Br14 -0.00082 0.00054 0.00072
Br15 0.00062 0.00011 -0.00078
Br16 -0.00731 0.00521 -0.00255
Br17 0.00041 -0.00055 0.00002
Br18 0.00024 0.00078 -0.00007
Br19 0.00054 -0.00061 0.00061
Br20 -0.00019 0.00080 0.00023
Br21 -0.00084 -0.00016 0.00050
Br22 -0.00040 -0.00214 0.00097
Br23 0.00055 0.00132 -0.00127
Br24 -0.00430 0.00222 -0.00455
Br25 0.03131 -0.00636 0.00382
Br26 0.00000 -0.00091 -0.00155
Br27 0.00007 0.00078 -0.00066
Br28 0.00048 0.00085 0.00026
Br29 0.00044 -0.00013 0.00083
Br30 -0.00373 0.00452 0.00296
Br31 -0.00040 0.00126 0.00019
Br32 0.00060 -0.00163 -0.00052
Pb1 0.00010 -0.00177 -0.00159
Pb2 -0.00187 0.00025 0.00061
Pb3 -0.01411 -0.00371 0.00007
Pb4 -0.00263 -0.00260 0.00224
Pb5 0.00071 -0.00287 0.00361
Pb6 0.00054 0.00073 0.00254
Pb7 0.00212 0.00052 0.00014
Pb8 -0.00134 -0.00433 -0.00074
Pb9 -0.00333 -0.00097 0.00050
Pb10 0.00029 -0.00074 -0.00181
Pb11 -0.00013 0.00080 -0.00056

Br25 moved by -0.00646 0.01354 0.00000; energy -249274.180383
O1 -0.00036 -0.00106 -0.00143
O2 0.00081 0.00577 -0.00006
O3 -0.00170 0.00823 -0.00039
O4 0.00097 0.00223 -0.00010
K1 -0.00144 0.00181 0.00149
K2 0.00111 -0.00075 0.00046
K3 0.00070 -0.00139 0.00052
K4 0.00036 0.00027 0.00103
K5 -0.00068 0.00064 -0.00145
K6 -0.00043 -0.00048 -0.00056
K7 0.00027 0.00065 -0.00011
K8 -0.00021 0.00042 0.00019
K9 0.00043 -0.00149 -0.00022
K10 0.00027 0.00770 0.00464
K11 0.00124 0.00092 -0.00037
K12 0.00157 -0.00226 -0.00063
K13 -0.00158 0.00158 0.00185
K14 -0.00061 -0.00156 0.00021
K15 0.00134 0.00011 0.00006
K16 0.00053 0.00138 0.00058
Ca1 -0.00082 0.00044 0.00141
Br1 -0.00041 0.00003 -0.00273
Br2 -0.00151 -0.00128 -0.00103
Br3 0.00113 0.00006 -0.00031
Br4 0.00055 0.00161 0.00023
Br5 0.00007 -0.00022 -0.00051
Br6 0.00044 -0.00077 -0.00062
Br7 0.00246 0.00182 0.00062
Br8 -0.00062 0.00037 -0.00015
Br9 -0.00065 0.00097 -0.00102
Br10 -0.00058 0.00082 0.00070
Br11 -0.00106 0.00033 -0.00064
Br12 0.00073 -0.00093 -0.00036
Br13 0.00006 0.00246 -0.00078
Br14 -0.00097 0.00043 0.00079
Br15 0.00034 0.00029 -0.00034
Br16 -0.00556 0.00404 -0.00203
Br17 0.00055 -0.00067 -0.00032
Br18 0.00031 0.00085 -0.00005
Br19 0.00064 -0.00064 0.00087
Br20 -0.00018 0.00080 0.00021
Br21 -0.00056 -0.00011 0.00064
Br22 0.00025 -0.00013 0.00083
Br23 0.00057 0.00138 -0.00124
Br24 -0.00452 0.00226 -0.00489
Br25 0.01951 -0.02832 -0.00325
Br26 -0.00007 -0.00089 -0.00174
Br27 -0.00023 0.00089 -0.00063
Br28 0.00069 0.00130 0.00001
Br29 0.00071 -0.00018 0.00027
Br30 -0.00416 0.00423 0.00300
Br31 -0.00014 0.00157 0.00027
Br32 0.00064 -0.00166 -0.00049
Pb1 0.00034 -0.00203 -0.00130
Pb2 -0.00192 0.00025 0.00061
Pb3 -0.00747 -0.00095 0.00045
Pb4 -0.00247 -0.00237 0.00229
Pb5 0.00243 0.00020 0.00333
Pb6 0.00050 0.00065 0.00259
Pb7 0.00225 0.00026 0.00057
Pb8 -0.00035 -0.00506 -0.00105
Pb9 -0.00195 -0.00354 0.00184
Pb10 0.00002 -0.00050 -0.00148
Pb11 -0.00164 -0.00076 -0.00031

Br25 moved by 0.00646 -0.01354 0.00000; energy -249274.180368
O1 0.00010 -0.00120 -0.00078
O2 0.00161 -0.00004 0.00166
O3 0.00152 -0.01054 0.00303
O4 0.00081 0.00216 -0.00035
K1 0.00000 -0.00329 -0.00363
K2 0.00088 -0.00025 -0.00108
K3 -0.00015 -0.00015 0.00037
K4 -0.00009 0.00159 0.00280
K5 -0.00035 -0.00231 0.00005
K6 0.00022 -0.00062 -0.00224
K7 0.00027 0.00075 -0.00030
K8 -0.00089 0.00163 -0.00057
K9 0.00080 -0.00118 -0.00083
K10 0.00109 -0.00845 -0.00313
K11 -0.00048 -0.00035 0.00050
K12 0.00151 -0.00386 -0.00083
K13 -0.00149 0.00161 0.00151
K14 -0.00027 -0.00185 -0.00065
K15 -0.00107 -0.00251 0.00106
K16 0.00070 0.00062 0.00031
Ca1 -0.00141 0.00029 0.00037
Br1 0.00025 0.00018 0.00347
Br2 -0.00032 0.00201 -0.00084
Br3 0.00057 -0.00033 -0.00092
Br4 0.00048 0.00108 0.00041
Br5 -0.00141 0.00165 0.00217
Br6 -0.00010 -0.00067 -0.00025
Br7 -0.00089 -0.00142 -0.00009
Br8 0.00020 0.00074 0.00057
Br9 -0.00049 0.00085 -0.00056
Br10 0.00082 -0.00074 -0.00487
Br11 -0.00056 -0.00003 -0.00077
Br12 0.00093 -0.00085 -0.00002
Br13 -0.00123 -0.00119 0.00016
Br14 -0.00065 0.00074 0.00057
Br15 0.00045 -0.00018 -0.00120
Br16 0.00568 -0.00575 0.00154
Br17 0.00096 -0.00025 -0.00006
Br18 0.00036 0.00080 0.00059
Br19 0.00026 -0.00018 0.00091
Br20 0.00004 0.00064 0.00127
Br21 0.00130 0.00325 -0.00061
Br22 -0.00094 -0.00172 0.00044
Br23 0.00055 0.00133 -0.00095
Br24 0.00409 0.00035 0.00722
Br25 -0.02019 0.02958 0.00353
Br26 -0.00011 -0.00177 -0.00099
Br27 -0.00065 -0.00049 -0.00017
Br28 0.00016 -0.00120 -0.00137
Br29 0.00021 0.00039 0.00093
Br30 0.00357 -0.00299 -0.00270
Br31 -0.00026 0.00074 0.00043
Br32 0.00114 -0.00111 0.00024
Pb1 -0.00060 0.00126 -0.00045
Pb2 -0.00254 0.00027 0.00028
Pb3 0.00503 -0.00239 0.00177
Pb4 -0.00145 -0.00374 0.00311
Pb5 0.00021 -0.00327 -0.00703
Pb6 0.00069 0.00084 0.00174
Pb7 0.00157 0.00449 0.00174
Pb8 -0.00056 0.00505 0.00053
Pb9 0.00081 0.00276 -0.00379
Pb10 -0.00035 -0.00086 -0.00291
Pb11 -0.00038 0.00005 -0.00035

Br25 moved by -0.00284 -0.00416 0.01413; energy -249274.180455
O1 -0.00015 -0.00127 -0.00002
O2 0.00222 0.00173 0.00025
O3 0.00199 -0.00374 0.00056
O4 0.00041 0.00226 0.00042
K1 -0.00090 0.00143 0.00361
K2 0.00075 -0.00028 -0.00069
K3 0.00002 -0.00043 0.00028
K4 0.00025 0.00110 0.00254
K5 -0.00450 -0.00431 0.00440
K6 -0.00012 -0.00047 -0.00236
K7 0.00022 0.00067 -0.00060
K8 -0.00057 0.00118 -0.00021
K9 0.00081 -0.00109 -0.00093
K10 0.00079 0.00222 0.00354
K11 0.00022 0.00007 0.00022
K12 0.00116 -0.00347 -0.00060
K13 -0.00153 0.00150 0.00122
K14 -0.00037 -0.00171 -0.00100
K15 0.00154 -0.00110 0.00104
K16 0.00044 0.00061 0.00016
Ca1 -0.00123 0.00041 -0.00003
Br1 0.00310 -0.00147 0.00301
Br2 -0.00015 0.00127 -0.00142
Br3 0.00042 -0.00045 -0.00125
Br4 0.00038 0.00137 0.00101
Br5 0.00073 0.00014 0.00541
Br6 0.00001 -0.00060 0.00022
Br7 0.00081 -0.00002 -0.00058
Br8 -0.00004 0.00058 0.00050
Br9 -0.00047 0.00079 -0.00030
Br10 -0.00112 0.00094 -0.00278
Br11 -0.00089 0.00016 -0.00054
Br12 0.00096 -0.00079 0.00023
Br13 -0.00062 -0.00050 -0.00025
Br14 -0.00104 0.00061 0.00115
Br15 0.00038 0.00014 -0.00064
Br16 0.00064 -0.00146 -0.00020
Br17 0.00069 -0.00039 0.00034
Br18 0.00028 0.00064 0.00067
Br19 0.00068 -0.00017 0.00145
Br20 0.00000 0.00064 0.00133
Br21 0.00045 0.00178 -0.00070
Br22 -0.00077 -0.00199 0.00007
Br23 0.00058 0.00136 -0.00071
Br24 0.00217 0.00073 0.00449
Br25 0.00049 0.00166 -0.02492
Br26 -0.00029 -0.00149 -0.00067
Br27 -0.00051 0.00042 -0.00026
Br28 0.00039 -0.00026 -0.00152
Br29 -0.00012 0.00007 0.00156
Br30 -0.00164 0.00170 -0.00024
Br31 -0.00037 0.00096 0.00036
Br32 0.00108 -0.00122 0.00028
Pb1 -0.00024 -0.00018 -0.00151
Pb2 -0.00219 0.00019 -0.00048
Pb3 -0.00437 -0.00145 0.00520
Pb4 -0.00119 -0.00372 0.00158
Pb5 0.00013 -0.00260 -0.00053
Pb6 0.00075 0.00091 0.00111
Pb7 0.00220 0.00244 0.00041
Pb8 -0.00088 0.00104 0.00119
Pb9 -0.00115 0.00341 -0.00133
Pb10 0.00025 -0.00075 -0.00352
Pb11 -0.00102 0.00026 0.00095

Br25 moved by 0.00284 0.00416 -0.01413; energy -249274.180453
O1 -0.00010 -0.00100 -0.00219
O2 0.00022 0.00398 0.00132
O3 -0.00222 0.00161 0.00203
O4 0.00137 0.00212 -0.00087
K1 -0.00054 -0.00281 -0.00571
K2 0.00123 -0.00072 0.00008
K3 0.00052 -0.00111 0.00060
K4 0.00002 0.00076 0.00128
K5 0.00376 0.00287 -0.00604
K6 -0.00008 -0.00064 -0.00044
K7 0.00033 0.00072 0.00019
K8 -0.00053 0.00086 -0.00016
K9 0.00042 -0.00158 -0.00012
K10 0.00062 -0.00259 -0.00173
K11 0.00054 0.00050 -0.00009
K12 0.00190 -0.00264 -0.00086
K13 -0.00153 0.00169 0.00214
K14 -0.00051 -0.00170 0.00055
K15 -0.00125 -0.00129 0.00008
K16 0.00079 0.00139 0.00073
Ca1 -0.00101 0.00032 0.00181
Br1 -0.00317 0.00164 -0.00222
Br2 -0.00171 -0.00053 -0.00047
Br3 0.00128 0.00019 0.00002
Br4 0.00065 0.00133 -0.00036
Br5 -0.00212 0.00133 -0.00392
Br6 0.00032 -0.00084 -0.00109
Br7 0.00075 0.00041 0.00111
Br8 -0.00039 0.00053 -0.00008
Br9 -0.00067 0.00103 -0.00128
Br10 0.00137 -0.00088 -0.00137
Br11 -0.00073 0.00014 -0.00086
Br12 0.00070 -0.00099 -0.00061
Br13 -0.00056 0.00177 -0.00035
Br14 -0.00059 0.00056 0.00020
Br15 0.00041 -0.00003 -0.00089
Br16 -0.00062 -0.00017 -0.00033
Br17 0.00083 -0.00053 -0.00073
Br18 0.00038 0.00101 -0.00013
Br19 0.00023 -0.00065 0.00033
Br20 -0.00014 0.00080 0.00016
Br21 0.00028 0.00134 0.00074
Br22 0.00008 0.00012 0.00119
Br23 0.00055 0.00134 -0.00148
Br24 -0.00255 0.00187 -0.00209
Br25 -0.00088 -0.00138 0.02527
Br26 0.00011 -0.00118 -0.00206
Br27 -0.00036 -0.00001 -0.00054
Br28 0.00047 0.00037 0.00016
Br29 0.00102 0.00015 -0.00036
Br30 0.00114 -0.00052 0.00046
Br31 -0.00002 0.00135 0.00034
Br32 0.00071 -0.00155 -0.00054
Pb1 -0.00002 -0.00058 -0.00026
Pb2 -0.00227 0.00033 0.00137
Pb3 0.00125 -0.00169 -0.00304
Pb4 -0.00275 -0.00238 0.00383
Pb5 0.00259 -0.00056 -0.00313
Pb6 0.00044 0.00058 0.00322
Pb7 0.00163 0.00231 0.00192
Pb8 -0.00005 -0.00109 -0.00171
Pb9 -0.00004 -0.00413 -0.00059
Pb10 -0.00056 -0.00062 -0.00088
Pb11 -0.00102 -0.00095 -0.00161

Br26 moved by 0.01500 -0.00001 0.00000; energy -249274.180393
O1 -0.00261 0.00002 -0.00668
O2 0.00037 0.00319 -0.00067
O3 -0.00134 -0.00086 0.00179
O4 0.00023 0.00326 -0.00039
K1 -0.00081 -0.00039 -0.00113
K2 0.00579 0.00188 -0.00169
K3 0.00043 -0.00098 0.00016
K4 0.00005 0.00095 0.00208
K5 -0.00049 -0.00082 -0.00052
K6 -0.00092 -0.00013 -0.00146
K7 0.00014 -0.00038 -0.00026
K8 -0.00146 0.00099 -0.00041
K9 0.00064 -0.00114 -0.00023
K10 0.00073 -0.00017 0.00107
K11 0.00050 0.00032 0.00000
K12 0.00137 -0.00345 -0.00083
K13 -0.00312 0.00246 0.00084
K14 0.00043 -0.00192 -0.00050
K15 0.00006 -0.00106 0.00051
K16 0.00000 0.00096 0.00082
Ca1 0.00288 0.00112 -0.00211
Br1 -0.00016 0.00114 -0.00086
Br2 -0.00088 0.00031 -0.00106
Br3 0.00088 -0.00012 -0.00061
Br4 0.00070 0.00141 0.00028
Br5 -0.00029 0.00035 0.00009
Br6 0.00478 0.00072 -0.00586
Br7 0.00118 0.00024 0.00019
Br8 0.00043 0.00086 0.00056
Br9 0.00084 -0.00084 -0.00259
Br10 -0.00001 -0.00002 -0.00276
Br11 -0.00095 0.00004 -0.00078
Br12 -0.00063 0.00106 -0.00016
Br13 -0.00054 0.00064 -0.00049
Br14 -0.00107 0.00015 0.00100
Br15 0.00026 0.00055 -0.00108
Br16 0.00012 -0.00069 -0.00060
Br17 0.00034 -0.00072 0.00003
Br18 0.00185 0.00032 0.00064
Br19 0.00090 -0.00011 0.00130
Br20 0.00071 0.00333 0.00337
Br21 0.00035 0.00169 -0.00005
Br22 -0.00014 -0.00086 0.00076
Br23 0.00052 0.00160 -0.00100
Br24 -0.00009 0.00130 0.00125
Br25 -0.00021 0.00036 -0.00014
Br26 -0.03221 -0.01107 0.00758
Br27 0.00249 -0.00248 -0.00341
Br28 0.00015 0.00000 -0.00101
Br29 0.00108 -0.00052 0.00118
Br30 0.00005 -0.00003 -0.00109
Br31 0.00050 0.00294 0.00271
Br32 0.00125 -0.00210 0.00142
Pb1 0.00013 -0.00069 -0.00036
Pb2 0.00006 0.00001 0.00017
Pb3 -0.00147 -0.00138 0.00209
Pb4 -0.00114 -0.00344 0.00502
Pb5 0.00105 -0.00139 -0.00107
Pb6 0.01086 0.00197 0.00378
Pb7 0.00444 0.00418 0.00296
Pb8 -0.00019 -0.00044 0.00097
Pb9 0.00275 -0.00137 0.00073
Pb10 -0.00073 -0.00019 -0.00280
Pb11 -0.00086 -0.00055 -0.00069

Br26 moved by -0.01500 0.00001 0.00000; energy -249274.180393
O1 0.00245 -0.00226 0.00445
O2 0.00204 0.00253 0.00228
O3 0.00105 -0.00132 0.00084
O4 0.00155 0.00112 -0.00006
K1 -0.00063 -0.00115 -0.00116
K2 -0.00343 -0.00266 0.00096
K3 0.00011 -0.00056 0.00073
K4 0.00023 0.00092 0.00175
K5 -0.00054 -0.00085 -0.00087
K6 0.00072 -0.00098 -0.00135
K7 0.00040 0.00179 -0.00015
K8 0.00035 0.00106 0.00005
K9 0.00060 -0.00153 -0.00082
K10 0.00068 -0.00018 0.00071
K11 0.00026 0.00025 0.00013
K12 0.00169 -0.00266 -0.00063
K13 0.00006 0.00074 0.00252
K14 -0.00132 -0.00147 0.00006
K15 0.00024 -0.00134 0.00060
K16 0.00123 0.00105 0.00006
Ca1 -0.00511 -0.00042 0.00383
Br1 0.00000 -0.00095 0.00159
Br2 -0.00099 0.00043 -0.00083
Br3 0.00083 -0.00014 -0.00062
Br4 0.00033 0.00128 0.00036
Br5 -0.00107 0.00111 0.00154
Br6 -0.00453 -0.00219 0.00510
Br7 0.00039 0.00017 0.00033
Br8 -0.00085 0.00025 -0.00014
Br9 -0.00199 0.00268 0.00104
Br10 0.00025 0.00010 -0.00139
Br11 -0.00067 0.00026 -0.00063
Br12 0.00232 -0.00287 -0.00023
Br13 -0.00063 0.00062 -0.00011
Br14 -0.00055 0.00102 0.00035
Br15 0.00053 -0.00045 -0.00045
Br16 -0.00004 -0.00098 0.00009
Br17 0.00119 -0.00020 -0.00042
Br18 -0.00119 0.00134 -0.00010
Br19 0.00000 -0.00072 0.00047
Br20 -0.00086 -0.00187 -0.00187
Br21 0.00039 0.00144 0.00008
Br22 -0.00053 -0.00099 0.00052
Br23 0.00061 0.00110 -0.00119
Br24 -0.00027 0.00129 0.00117
Br25 -0.00004 0.00039 0.00034
Br26 0.03245 0.00854 -0.01039
Br27 -0.00330 0.00282 0.00254
Br28 0.00070 0.00010 -0.00035
Br29 -0.00018 0.00075 0.00001
Br30 -0.00055 0.00123 0.00136
Br31 -0.00091 -0.00065 -0.00205
Br32 0.00053 -0.00067 -0.00167
Pb1 -0.00040 -0.00007 -0.00140
Pb2 -0.00452 0.00050 0.00073
Pb3 -0.00159 -0.00173 0.00003
Pb4 -0.00282 -0.00267 0.00037
Pb5 0.00179 -0.00185 -0.00254
Pb6 -0.01048 -0.00082 0.00081
Pb7 -0.00058 0.00058 -0.00064
Pb8 -0.00072 0.00042 -0.00150
Pb9 -0.00390 0.00063 -0.00275
Pb10 0.00040 -0.00118 -0.00159
Pb11 -0.00118 -0.00016 0.00004

Br26 moved by -0.00646 0.01354 0.00000; energy -249274.180496
O1 0.00207 -0.00252 -0.00345
O2 0.00191 -0.00041 0.00343
O3 0.00149 -0.00181 0.00043
O4 0.00148 0.00203 -0.00078
K1 -0.00013 -0.00142 -0.00095
K2 0.00068 0.00019 0.00001
K3 0.00024 -0.00088 0.00000
K4 0.00024 0.00099 0.00189
K5 -0.00045 -0.00089 -0.00084
K6 0.00001 -0.00034 -0.00162
K7 0.00010 0.00034 -0.00016
K8 -0.00021 0.00137 -0.00011
K9 0.00069 -0.00161 -0.00100
K10 0.00071 -0.00018 0.00093
K11 0.00025 0.00032 0.00003
K12 0.00122 -0.00344 -0.00067
K13 -0.00054 0.00114 0.00215
K14 -0.00004 -0.00402 -0.00025
K15 0.00013 -0.00175 0.00077
K16 0.00072 0.00090 0.00031
Ca1 -0.00194 0.00401 0.00239
Br1 0.00047 0.00133 -0.00171
Br2 -0.00090 0.00054 -0.00089
Br3 0.00095 -0.00017 -0.00032
Br4 0.00048 0.00172 0.00054
Br5 -0.00104 0.00094 0.00136
Br6 -0.00050 -0.00090 0.00030
Br7 0.00067 0.00026 0.00039
Br8 -0.00044 0.00088 -0.00024
Br9 -0.00414 0.00196 0.00180
Br10 0.00011 0.00001 -0.00233
Br11 -0.00082 0.00022 -0.00067
Br12 0.00193 -0.00111 -0.00067
Br13 -0.00074 0.00051 -0.00012
Br14 -0.00101 0.00159 0.00001
Br15 0.00052 0.00014 -0.00065
Br16 0.00006 -0.00108 -0.00023
Br17 0.00059 -0.00054 0.00041
Br18 0.00017 0.00067 0.00009
Br19 0.00038 -0.00001 0.00066
Br20 0.00197 0.00228 0.00286
Br21 0.00057 0.00162 0.00010
Br22 -0.00116 -0.00133 0.00010
Br23 0.00047 0.00171 -0.00095
Br24 0.00012 0.00114 0.00164
Br25 -0.00047 0.00064 0.00005
Br26 0.00496 -0.01686 -0.00989
Br27 -0.00320 0.00112 0.00147
Br28 0.00058 -0.00005 -0.00044
Br29 -0.00080 0.00086 -0.00004
Br30 -0.00188 0.00304 0.00522
Br31 0.00098 0.00066 0.00045
Br32 0.00083 -0.00167 -0.00101
Pb1 -0.00014 -0.00053 -0.00108
Pb2 -0.00309 -0.00041 0.00210
Pb3 -0.00172 -0.00151 0.00188
Pb4 -0.00235 -0.00260 0.00271
Pb5 0.00172 -0.00196 -0.00324
Pb6 -0.00110 0.00409 0.00251
Pb7 0.00238 0.00841 -0.00065
Pb8 -0.00033 0.00145 -0.00129
Pb9 -0.00286 0.00273 -0.00016
Pb10 0.00058 -0.00188 -0.00188
Pb11 -0.00147 0.00006 -0.00075

Br26 moved by 0.00646 -0.01354 0.00000; energy -249274.180530
O1 -0.00230 0.00030 0.00118
O2 0.00051 0.00618 -0.00185
O3 -0.00177 -0.00035 0.00219
O4 0.00029 0.00237 0.00033
K1 -0.00132 -0.00012 -0.00134
K2 0.00128 -0.00121 -0.00062
K3 0.00030 -0.00066 0.00089
K4 0.00003 0.00088 0.00194
K5 -0.00059 -0.00078 -0.00055
K6 -0.00022 -0.00076 -0.00117
K7 0.00044 0.00105 -0.00025
K8 -0.00089 0.00068 -0.00026
K9 0.00054 -0.00106 -0.00005
K10 0.00070 -0.00018 0.00085
K11 0.00051 0.00025 0.00011
K12 0.00186 -0.00268 -0.00080
K13 -0.00253 0.00205 0.00120
K14 -0.00086 0.00063 -0.00019
K15 0.00017 -0.00064 0.00034
K16 0.00050 0.00111 0.00059
Ca1 -0.00029 -0.00332 -0.00063
Br1 -0.00060 -0.00111 0.00240
Br2 -0.00096 0.00020 -0.00101
Br3 0.00075 -0.00009 -0.00091
Br4 0.00055 0.00097 0.00010
Br5 -0.00031 0.00050 0.00026
Br6 0.00086 -0.00053 -0.00120
Br7 0.00091 0.00015 0.00013
Br8 0.00001 0.00022 0.00067
Br9 0.00294 -0.00014 -0.00333
Br10 0.00013 0.00007 -0.00183
Br11 -0.00080 0.00008 -0.00074
Br12 -0.00028 -0.00067 0.00029
Br13 -0.00043 0.00075 -0.00048
Br14 -0.00062 -0.00042 0.00135
Br15 0.00028 -0.00002 -0.00088
Br16 0.00002 -0.00059 -0.00028
Br17 0.00093 -0.00039 -0.00081
Br18 0.00049 0.00097 0.00046
Br19 0.00053 -0.00081 0.00112
Br20 -0.00210 -0.00085 -0.00136
Br21 0.00017 0.00150 -0.00007
Br22 0.00048 -0.00053 0.00117
Br23 0.00066 0.00099 -0.00123
Br24 -0.00049 0.00145 0.00077
Br25 0.00023 0.00011 0.00014
Br26 -0.00518 0.01447 0.00754
Br27 0.00239 -0.00074 -0.00231
Br28 0.00027 0.00015 -0.00094
Br29 0.00168 -0.00062 0.00123
Br30 0.00141 -0.00190 -0.00508
Br31 -0.00137 0.00167 0.00027
Br32 0.00096 -0.00109 0.00076
Pb1 -0.00012 -0.00024 -0.00068
Pb2 -0.00135 0.00091 -0.00122
Pb3 -0.00135 -0.00159 0.00025
Pb4 -0.00158 -0.00351 0.00272
Pb5 0.00111 -0.00128 -0.00033
Pb6 0.00232 -0.00262 0.00183
Pb7 0.00144 -0.00398 0.00279
Pb8 -0.00059 -0.00148 0.00078
Pb9 0.00170 -0.00349 -0.00184
Pb10 -0.00088 0.00053 -0.00253
Pb11 -0.00056 -0.00076 0.00009

Br26 moved by -0.00284 -0.00416 0.01413; energy -249274.180248
O1 -0.00729 -0.00731 0.01052
O2 -0.00011 0.00515 0.00498
O3 -0.00388 -0.00199 0.00405
O4 0.00081 0.00048 0.00176
K1 -0.00063 -0.00088 -0.00086
K2 -0.00161 -0.00190 0.00171
K3 0.00013 -0.00098 -0.00014
K4 -0.00002 0.00092 0.00120
K5 -0.00042 -0.00089 -0.00152
K6 -0.00010 -0.00093 -0.00155
K7 0.00043 0.00095 0.00000
K8 -0.00035 0.00109 0.00043
K9 0.00073 -0.00164 -0.00111
K10 0.00071 -0.00002 -0.00012
K11 0.00023 0.00035 -0.00079
K12 0.00170 -0.00294 -0.00036
K13 -0.00160 0.00184 0.00291
K14 -0.00063 -0.00176 0.00121
K15 0.00000 -0.00116 0.00051
K16 0.00066 0.00121 -0.00031
Ca1 -0.00169 0.00221 0.02026
Br1 -0.00063 -0.00195 0.00204
Br2 -0.00089 0.00024 -0.00032
Br3 0.00114 0.00002 0.00047
Br4 0.00044 0.00114 0.00038
Br5 -0.00148 0.00133 0.00220
Br6 -0.00222 -0.00146 0.00228
Br7 0.00072 0.00033 0.00054
Br8 -0.00072 0.00045 -0.00072
Br9 -0.00351 0.00294 -0.00001
Br10 0.00018 0.00009 -0.00012
Br11 -0.00073 0.00000 -0.00013
Br12 0.00107 -0.00253 -0.00111
Br13 -0.00068 0.00057 0.00032
Br14 -0.00083 0.00103 -0.00044
Br15 0.00027 -0.00056 -0.00012
Br16 -0.00023 -0.00106 -0.00014
Br17 0.00003 0.00022 0.00236
Br18 -0.00041 0.00136 -0.00055
Br19 0.00017 -0.00062 -0.00011
Br20 0.00131 0.00242 0.00046
Br21 0.00033 0.00176 0.00049
Br22 0.00218 0.00005 0.00239
Br23 0.00051 0.00131 -0.00118
Br24 0.00027 0.00134 0.00216
Br25 0.00018 -0.00001 0.00082
Br26 0.01742 0.00150 -0.05015
Br27 -0.00294 0.00182 0.00038
Br28 0.00065 0.00019 0.00035
Br29 0.00143 -0.00042 -0.00049
Br30 -0.00098 0.00194 0.00271
Br31 0.00156 0.00186 0.00005
Br32 0.00237 -0.00219 0.00121
Pb1 -0.00026 0.00043 -0.00269
Pb2 -0.00286 0.00386 -0.00047
Pb3 -0.00061 -0.00024 -0.00092
Pb4 -0.00041 -0.00213 -0.00148
Pb5 0.00158 -0.00183 -0.00417
Pb6 -0.00274 -0.00004 0.00626
Pb7 0.00209 -0.00090 0.00155
Pb8 0.00118 -0.00041 -0.00255
Pb9 0.00042 -0.00136 -0.00306
Pb10 -0.00013 -0.00106 0.00030
Pb11 -0.00130 -0.00126 -0.00158

Br26 moved by 0.00284 0.00416 -0.01413; energy -249274.180282
O1 0.00689 0.00493 -0.01249
O2 0.00257 0.00047 -0.00348
O3 0.00369 -0.00018 -0.00147
O4 0.00097 0.00390 -0.00221
K1 -0.00081 -0.00067 -0.00144
K2 0.00373 0.00097 -0.00235
K3 0.00041 -0.00056 0.00103
K4 0.00030 0.00096 0.00264
K5 -0.00061 -0.00078 0.00013
K6 -0.00010 -0.00018 -0.00124
K7 0.00011 0.00045 -0.00040
K8 -0.00075 0.00096 -0.00081
K9 0.00051 -0.00103 0.00006
K10 0.00070 -0.00034 0.00192
K11 0.00053 0.00022 0.00093
K12 0.00136 -0.00318 -0.00111
K13 -0.00145 0.00134 0.00045
K14 -0.00026 -0.00164 -0.00167
K15 0.00030 -0.00124 0.00060
K16 0.00057 0.00080 0.00120
Ca1 -0.00054 -0.00114 -0.01706
Br1 0.00049 0.00220 -0.00134
Br2 -0.00097 0.00051 -0.00157
Br3 0.00056 -0.00028 -0.00170
Br4 0.00059 0.00155 0.00026
Br5 0.00012 0.00012 -0.00057
Br6 0.00256 0.00002 -0.00316
Br7 0.00085 0.00008 -0.00001
Br8 0.00030 0.00066 0.00115
Br9 0.00235 -0.00112 -0.00157
Br10 0.00006 -0.00001 -0.00404
Br11 -0.00089 0.00030 -0.00128
Br12 0.00058 0.00076 0.00072
Br13 -0.00049 0.00068 -0.00093
Br14 -0.00079 0.00015 0.00180
Br15 0.00052 0.00067 -0.00142
Br16 0.00031 -0.00061 -0.00036
Br17 0.00148 -0.00114 -0.00273
Br18 0.00107 0.00029 0.00110
Br19 0.00074 -0.00019 0.00189
Br20 -0.00147 -0.00101 0.00099
Br21 0.00042 0.00136 -0.00045
Br22 -0.00292 -0.00193 -0.00116
Br23 0.00062 0.00139 -0.00101
Br24 -0.00064 0.00126 0.00025
Br25 -0.00043 0.00076 -0.00063
Br26 -0.01718 -0.00435 0.04600
Br27 0.00210 -0.00145 -0.00116
Br28 0.00021 -0.00009 -0.00173
Br29 -0.00051 0.00063 0.00170
Br30 0.00047 -0.00074 -0.00244
Br31 -0.00195 0.00046 0.00068
Br32 -0.00058 -0.00058 -0.00146
Pb1 0.00000 -0.00119 0.00094
Pb2 -0.00160 -0.00334 0.00139
Pb3 -0.00246 -0.00289 0.00306
Pb4 -0.00350 -0.00397 0.00689
Pb5 0.00126 -0.00141 0.00058
Pb6 0.00355 0.00139 -0.00182
Pb7 0.00175 0.00564 0.00068
Pb8 -0.00213 0.00041 0.00204
Pb9 -0.00167 0.00068 0.00097
Pb10 -0.00018 -0.00030 -0.00470
Pb11 -0.00073 0.00058 0.00092

Br27 moved by 0.01500 -0.00001 0.00000; energy -249274.180280
O1 -0.00016 -0.00108 -0.00173
O2 0.00771 -0.00265 0.00782
O3 -0.00086 -0.00259 0.00192
O4 0.00098 0.00222 -0.00048
K1 0.00061 -0.00108 -0.00085
K2 0.00247 -0.00282 -0.00099
K3 0.00022 -0.00074 0.00032
K4 0.00007 0.00087 0.00238
K5 -0.00048 -0.00072 -0.00043
K6 -0.00005 -0.00063 -0.00190
K7 -0.00013 0.00068 -0.00054
K8 0.00438 0.00351 -0.00097
K9 0.00066 -0.00129 -0.00057
K10 0.00065 -0.00007 0.00079
K11 0.00037 0.00024 0.00007
K12 0.00042 -0.00336 -0.00064
K13 -0.00048 0.00170 0.00125
K14 -0.00017 -0.00112 -0.00034
K15 -0.00015 -0.00180 0.00060
K16 0.00059 0.00097 0.00031
Ca1 -0.00080 0.00067 0.00181
Br1 -0.00040 -0.00050 0.00007
Br2 -0.00084 0.00048 -0.00093
Br3 0.00124 -0.00014 -0.00039
Br4 0.00051 0.00151 0.00037
Br5 -0.00089 0.00088 0.00110
Br6 0.00099 -0.00063 -0.00050
Br7 0.00340 -0.00028 -0.00130
Br8 -0.00006 0.00119 -0.00007
Br9 -0.00016 0.00056 -0.00096
Br10 0.00006 -0.00003 -0.00215
Br11 -0.00087 0.00013 -0.00073
Br12 0.00168 -0.00071 -0.00167
Br13 -0.00080 0.00062 -0.00024
Br14 -0.00105 0.00186 -0.00001
Br15 0.00045 0.00006 -0.00068
Br16 -0.00101 0.00090 -0.00213
Br17 0.00077 -0.00047 -0.00024
Br18 0.00242 0.00384 0.00240
Br19 0.00267 -0.00288 0.00240
Br20 -0.00033 0.00052 0.00084
Br21 0.00067 0.00173 0.00005
Br22 0.00050 -0.00093 0.00078
Br23 0.00049 0.00117 -0.00084
Br24 -0.00006 0.00129 0.00144
Br25 -0.00063 0.00036 -0.00009
Br26 0.00278 -0.00302 -0.00394
Br27 -0.04676 -0.00697 -0.00238
Br28 0.00097 0.00020 -0.00059
Br29 0.00100 0.00009 0.00032
Br30 -0.00160 0.00244 0.00311
Br31 0.00754 -0.00213 0.00121
Br32 0.00046 -0.00137 0.00003
Pb1 -0.00007 -0.00039 -0.00093
Pb2 -0.00167 0.00026 0.00117
Pb3 -0.00011 -0.00111 0.00137
Pb4 -0.00231 -0.00302 0.00286
Pb5 0.00173 -0.00193 -0.00269
Pb6 -0.00124 0.00112 0.00366
Pb7 0.01813 0.01363 -0.00209
Pb8 0.00280 0.00075 -0.00132
Pb9 -0.00180 0.00369 -0.00114
Pb10 -0.00111 -0.00259 -0.00170
Pb11 -0.00337 -0.00110 -0.00131

Br27 moved by -0.01500 0.00001 0.00000; energy -249274.180287
O1 -0.00008 -0.00119 -0.00048
O2 -0.00539 0.00845 -0.00635
O3 0.00061 0.00040 0.00069
O4 0.00080 0.00217 0.00003
K1 -0.00205 -0.00049 -0.00145
K2 -0.00047 0.00182 0.00037
K3 0.00032 -0.00080 0.00057
K4 0.00021 0.00099 0.00145
K5 -0.00056 -0.00095 -0.00097
K6 -0.00015 -0.00047 -0.00089
K7 0.00068 0.00072 0.00013
K8 -0.00495 -0.00125 0.00049
K9 0.00058 -0.00138 -0.00048
K10 0.00076 -0.00028 0.00099
K11 0.00040 0.00033 0.00007
K12 0.00266 -0.00274 -0.00082
K13 -0.00257 0.00148 0.00213
K14 -0.00071 -0.00229 -0.00011
K15 0.00045 -0.00060 0.00050
K16 0.00064 0.00103 0.00059
Ca1 -0.00145 0.00006 -0.00003
Br1 0.00025 0.00069 0.00065
Br2 -0.00102 0.00026 -0.00097
Br3 0.00046 -0.00013 -0.00085
Br4 0.00052 0.00118 0.00028
Br5 -0.00047 0.00057 0.00053
Br6 -0.00067 -0.00081 -0.00038
Br7 -0.00182 0.00067 0.00180
Br8 -0.00036 -0.00010 0.00050
Br9 -0.00098 0.00126 -0.00062
Br10 0.00017 0.00011 -0.00200
Br11 -0.00075 0.00017 -0.00067
Br12 -0.00002 -0.00107 0.00131
Br13 -0.00037 0.00063 -0.00035
Br14 -0.00054 -0.00066 0.00136
Br15 0.00034 0.00006 -0.00085
Br16 0.00107 -0.00259 0.00164
Br17 0.00074 -0.00045 -0.00014
Br18 -0.00176 -0.00216 -0.00184
Br19 -0.00175 0.00202 -0.00060
Br20 0.00019 0.00092 0.00065
Br21 0.00007 0.00139 -0.00001
Br22 -0.00118 -0.00092 0.00048
Br23 0.00063 0.00153 -0.00135
Br24 -0.00031 0.00131 0.00097
Br25 0.00038 0.00038 0.00028
Br26 -0.00301 0.00040 0.00126
Br27 0.04712 0.00776 0.00181
Br28 -0.00009 -0.00009 -0.00077
Br29 -0.00009 0.00014 0.00089
Br30 0.00113 -0.00127 -0.00290
Br31 -0.00802 0.00449 -0.00052
Br32 0.00133 -0.00140 -0.00028
Pb1 -0.00019 -0.00037 -0.00083
Pb2 -0.00280 0.00026 -0.00029
Pb3 -0.00296 -0.00199 0.00075
Pb4 -0.00162 -0.00308 0.00254
Pb5 0.00110 -0.00131 -0.00090
Pb6 0.00242 0.00035 0.00065
Pb7 -0.01582 -0.00960 0.00443
Pb8 -0.00379 -0.00075 0.00071
Pb9 0.00060 -0.00446 -0.00081
Pb10 0.00078 0.00122 -0.00270
Pb11 0.00132 0.00041 0.00069

Br27 moved by -0.00646 0.01354 0.00000; energy -249274.180417
O1 -0.00021 -0.00156 -0.00064
O2 -0.00474 0.00246 -0.00190
O3 -0.00018 -0.00051 0.00116
O4 0.00102 0.00217 -0.00038
K1 -0.00258 0.00656 0.00054
K2 0.00007 0.00675 0.00224
K3 0.00034 -0.00084 0.00047
K4 -0.00005 0.00125 0.00200
K5 -0.00049 -0.00095 -0.00089
K6 -0.00013 -0.00054 -0.00147
K7 0.00047 0.00057 0.00016
K8 -0.00125 0.00148 -0.00002
K9 0.00059 -0.00140 -0.00050
K10 0.00078 -0.00029 0.00097
K11 0.00037 0.00025 0.00010
K12 0.00206 -0.00340 -0.00093
K13 -0.00245 0.00316 0.00015
K14 -0.00029 -0.00252 -0.00005
K15 -0.00015 -0.00155 0.00050
K16 0.00062 0.00106 0.00053
Ca1 -0.00111 0.00033 -0.00002
Br1 -0.00053 0.00099 0.00031
Br2 -0.00085 0.00045 -0.00098
Br3 0.00069 -0.00020 -0.00055
Br4 0.00055 0.00135 0.00024
Br5 -0.00070 0.00075 0.00088
Br6 -0.00027 -0.00094 -0.00031
Br7 -0.00084 0.00014 0.00137
Br8 0.00020 0.00081 0.00036
Br9 -0.00078 0.00112 -0.00067
Br10 0.00008 0.00006 -0.00224
Br11 -0.00078 0.00013 -0.00077
Br12 0.00074 -0.00117 -0.00022
Br13 -0.00050 0.00049 -0.00033
Br14 0.00131 0.00349 -0.00086
Br15 0.00037 0.00004 -0.00084
Br16 0.00090 0.00123 -0.00255
Br17 0.00071 -0.00045 -0.00010
Br18 0.00141 0.00157 0.00080
Br19 -0.00169 0.00142 -0.00060
Br20 -0.00015 0.00102 0.00106
Br21 0.00040 0.00177 0.00010
Br22 -0.00063 -0.00109 0.00053
Br23 0.00053 0.00152 -0.00137
Br24 -0.00013 0.00126 0.00125
Br25 -0.00044 0.00081 0.00040
Br26 -0.00376 -0.00080 0.00080
Br27 0.01306 -0.02637 -0.00042
Br28 -0.00058 -0.00040 -0.00101
Br29 0.00034 0.00043 0.00076
Br30 0.00141 0.00100 0.00058
Br31 -0.00035 0.00091 0.00048
Br32 0.00105 -0.00159 -0.00013
Pb1 -0.00015 -0.00036 -0.00070
Pb2 -0.00256 0.00067 0.00069
Pb3 -0.00078 -0.00262 0.00143
Pb4 -0.00182 -0.00299 0.00265
Pb5 0.00135 -0.00161 -0.00215
Pb6 0.00176 0.00167 0.00166
Pb7 -0.00132 0.00572 0.00103
Pb8 -0.00010 0.00133 0.00141
Pb9 0.00104 -0.00201 -0.00086
Pb10 -0.00125 -0.00235 -0.00249
Pb11 0.00035 0.00030 -0.00066

Br27 moved by 0.00646 -0.01354 0.00000; energy -249274.180405
O1 -0.00005 -0.00071 -0.00157
O2 0.00711 0.00320 0.00347
O3 -0.00008 -0.00168 0.00146
O4 0.00077 0.00221 -0.00007
K1 0.00126 -0.00868 -0.00302
K2 0.00190 -0.00728 -0.00267
K3 0.00020 -0.00070 0.00041
K4 0.00032 0.00062 0.00183
K5 -0.00054 -0.00072 -0.00050
K6 -0.00007 -0.00057 -0.00133
K7 0.00007 0.00082 -0.00057
K8 0.00012 0.00056 -0.00034
K9 0.00065 -0.00127 -0.00056
K10 0.00063 -0.00006 0.00082
K11 0.00040 0.00032 0.00003
K12 0.00100 -0.00272 -0.00053
K13 -0.00061 0.00004 0.00325
K14 -0.00059 -0.00090 -0.00040
K15 0.00044 -0.00085 0.00061
K16 0.00061 0.00094 0.00037
Ca1 -0.00113 0.00040 0.00180
Br1 0.00038 -0.00080 0.00040
Br2 -0.00101 0.00029 -0.00092
Br3 0.00101 -0.00007 -0.00068
Br4 0.00048 0.00135 0.00040
Br5 -0.00066 0.00070 0.00075
Br6 0.00060 -0.00050 -0.00056
Br7 0.00242 0.00027 -0.00085
Br8 -0.00061 0.00031 0.00006
Br9 -0.00037 0.00069 -0.00091
Br10 0.00016 0.00001 -0.00191
Br11 -0.00083 0.00017 -0.00064
Br12 0.00093 -0.00061 -0.00017
Br13 -0.00067 0.00076 -0.00027
Br14 -0.00295 -0.00235 0.00224
Br15 0.00042 0.00007 -0.00070
Br16 -0.00080 -0.00288 0.00201
Br17 0.00080 -0.00047 -0.00029
Br18 -0.00075 0.00007 -0.00026
Br19 0.00264 -0.00227 0.00241
Br20 0.00001 0.00042 0.00044
Br21 0.00034 0.00136 -0.00006
Br22 -0.00005 -0.00076 0.00075
Br23 0.00060 0.00119 -0.00082
Br24 -0.00024 0.00134 0.00117
Br25 0.00019 -0.00007 -0.00021
Br26 0.00352 -0.00185 -0.00348
Br27 -0.01404 0.02691 -0.00043
Br28 0.00143 0.00051 -0.00035
Br29 0.00057 -0.00021 0.00044
Br30 -0.00192 0.00019 -0.00034
Br31 0.00000 0.00138 0.00022
Br32 0.00074 -0.00118 -0.00013
Pb1 -0.00011 -0.00040 -0.00106
Pb2 -0.00189 -0.00015 0.00021
Pb3 -0.00229 -0.00049 0.00070
Pb4 -0.00210 -0.00312 0.00276
Pb5 0.00149 -0.00163 -0.00144
Pb6 -0.00056 -0.00018 0.00268
Pb7 0.00520 -0.00093 0.00128
Pb8 -0.00082 -0.00133 -0.00195
Pb9 -0.00219 0.00127 -0.00109
Pb10 0.00093 0.00100 -0.00191
Pb11 -0.00240 -0.00100 0.00000

Br27 moved by -0.00284 -0.00416 0.01413; energy -249274.180468
O1 -0.00035 -0.00121 -0.00041
O2 0.00729 0.00419 -0.00140
O3 0.00178 -0.00345 -0.00016
O4 0.00045 0.00180 0.00091
K1 -0.00093 -0.00095 -0.00003
K2 0.00082 -0.00036 0.00098
K3 0.00015 -0.00077 -0.00008
K4 0.00048 0.00096 0.00127
K5 -0.00053 -0.00096 -0.00107
K6 -0.00015 -0.00070 -0.00183
K7 0.00020 0.00077 -0.00047
K8 -0.00327 -0.00026 0.00133
K9 0.00068 -0.00132 -0.00097
K10 0.00057 0.00002 0.00058
K11 0.00039 0.00029 -0.00037
K12 0.00179 -0.00293 -0.00005
K13 -0.00033 -0.00039 0.00830
K14 -0.00067 -0.00151 -0.00007
K15 0.00046 -0.00093 0.00093
K16 0.00055 0.00100 -0.00006
Ca1 -0.00092 0.00015 0.00013
Br1 -0.00005 -0.00012 -0.00038
Br2 -0.00099 0.00036 -0.00069
Br3 0.00099 -0.00014 -0.00029
Br4 0.00044 0.00143 0.00082
Br5 -0.00078 0.00087 0.00121
Br6 0.00049 -0.00066 0.00005
Br7 -0.00074 0.00070 0.00085
Br8 -0.00056 0.00048 -0.00049
Br9 -0.00066 0.00100 -0.00057
Br10 0.00016 0.00009 -0.00143
Br11 -0.00084 0.00007 -0.00031
Br12 0.00072 -0.00089 0.00016
Br13 -0.00061 0.00084 0.00016
Br14 -0.00248 -0.00277 0.00167
Br15 0.00040 -0.00008 -0.00038
Br16 -0.00045 -0.00434 0.00228
Br17 0.00072 -0.00034 0.00023
Br18 0.00093 0.00125 0.00013
Br19 0.00147 -0.00125 0.00059
Br20 -0.00001 0.00083 0.00088
Br21 0.00026 0.00150 0.00011
Br22 -0.00053 -0.00103 0.00043
Br23 0.00065 0.00107 -0.00060
Br24 -0.00011 0.00141 0.00166
Br25 0.00038 0.00012 0.00021
Br26 -0.00272 -0.00029 -0.00079
Br27 0.00846 0.00986 -0.01873
Br28 0.00267 0.00099 0.00096
Br29 0.00062 -0.00022 -0.00013
Br30 0.00142 0.00105 -0.00104
Br31 -0.00297 0.00257 -0.00073
Br32 0.00064 -0.00123 0.00045
Pb1 -0.00005 -0.00007 -0.00215
Pb2 -0.00160 0.00039 -0.00068
Pb3 -0.00237 -0.00030 0.00085
Pb4 -0.00192 -0.00302 0.00168
Pb5 0.00135 -0.00197 -0.00231
Pb6 0.00098 0.00090 0.00173
Pb7 -0.00322 -0.00362 0.00769
Pb8 -0.00609 0.00085 -0.00059
Pb9 -0.00199 0.00022 0.00120
Pb10 0.00060 0.00034 -0.00156
Pb11 -0.00110 -0.00024 0.00036

Br27 moved by 0.00284 0.00416 -0.01413; energy -249274.180480
O1 0.00010 -0.00106 -0.00181
O2 -0.00486 0.00151 0.00306
O3 -0.00208 0.00132 0.00282
O4 0.00133 0.00259 -0.00137
K1 -0.00052 -0.00057 -0.00226
K2 0.00117 -0.00066 -0.00161
K3 0.00039 -0.00077 0.00097
K4 -0.00021 0.00091 0.00256
K5 -0.00050 -0.00071 -0.00032
K6 -0.00006 -0.00040 -0.00097
K7 0.00034 0.00062 0.00007
K8 0.00227 0.00234 -0.00169
K9 0.00055 -0.00135 -0.00008
K10 0.00084 -0.00038 0.00120
K11 0.00037 0.00028 0.00051
K12 0.00128 -0.00319 -0.00142
K13 -0.00259 0.00345 -0.00448
K14 -0.00022 -0.00190 -0.00038
K15 -0.00017 -0.00147 0.00018
K16 0.00068 0.00100 0.00095
Ca1 -0.00132 0.00057 0.00165
Br1 -0.00010 0.00032 0.00111
Br2 -0.00087 0.00038 -0.00120
Br3 0.00071 -0.00013 -0.00094
Br4 0.00059 0.00126 -0.00018
Br5 -0.00058 0.00058 0.00041
Br6 -0.00015 -0.00078 -0.00093
Br7 0.00233 -0.00030 -0.00033
Br8 0.00014 0.00063 0.00091
Br9 -0.00048 0.00081 -0.00101
Br10 0.00007 0.00000 -0.00272
Br11 -0.00078 0.00023 -0.00110
Br12 0.00094 -0.00089 -0.00055
Br13 -0.00056 0.00041 -0.00076
Br14 0.00083 0.00388 -0.00029
Br15 0.00039 0.00020 -0.00116
Br16 0.00056 0.00276 -0.00284
Br17 0.00080 -0.00058 -0.00061
Br18 -0.00027 0.00039 0.00040
Br19 -0.00057 0.00044 0.00118
Br20 -0.00013 0.00061 0.00061
Br21 0.00048 0.00163 -0.00007
Br22 -0.00016 -0.00083 0.00084
Br23 0.00048 0.00163 -0.00158
Br24 -0.00026 0.00119 0.00075
Br25 -0.00063 0.00063 -0.00002
Br26 0.00251 -0.00235 -0.00194
Br27 -0.00946 -0.00940 0.01766
Br28 -0.00186 -0.00091 -0.00236
Br29 0.00030 0.00044 0.00133
Br30 -0.00191 0.00013 0.00129
Br31 0.00260 -0.00027 0.00144
Br32 0.00114 -0.00154 -0.00071
Pb1 -0.00021 -0.00069 0.00040
Pb2 -0.00285 0.00014 0.00157
Pb3 -0.00069 -0.00282 0.00127
Pb4 -0.00201 -0.00309 0.00374
Pb5 0.00148 -0.00126 -0.00129
Pb6 0.00021 0.00059 0.00261
Pb7 0.00695 0.00837 -0.00543
Pb8 0.00523 -0.00086 -0.00007
Pb9 0.00083 -0.00095 -0.00317
Pb10 -0.00091 -0.00169 -0.00283
Pb11 -0.00093 -0.00046 -0.00104

Br28 moved by 0.01500 -0.00001 0.00000; energy -249274.180323
O1 -0.00052 -0.00063 -0.00160
O2 -0.00637 0.00212 0.00407
O3 -0.00398 0.00412 0.00203
O4 0.00045 0.00431 -0.00210
K1 -0.00155 -0.00093 -0.00066
K2 0.00103 -0.00077 -0.00072
K3 0.00056 -0.00099 -0.00088
K4 -0.00161 0.00170 0.00214
K5 -0.00142 -0.00173 -0.00134
K6 -0.00005 -0.00048 -0.00140
K7 0.00040 0.00068 -0.00026
K8 -0.00146 0.00178 0.00040
K9 -0.00005 -0.00136 -0.00084
K10 0.00247 -0.00131 0.00086
K11 0.00041 -0.00016 -0.00036
K12 0.00157 -0.00418 0.00045
K13 -0.00170 0.00173 0.00140
K14 -0.00047 -0.00176 -0.00031
K15 -0.00007 -0.00113 0.00089
K16 0.00048 0.00124 0.00028
Ca1 -0.00105 0.00023 0.00052
Br1 -0.00017 0.00044 0.00057
Br2 -0.00114 -0.00035 -0.00083
Br3 0.00829 0.00052 0.00181
Br4 0.00063 0.00092 -0.00040
Br5 -0.00028 0.00030 0.00021
Br6 0.00026 -0.00079 -0.00049
Br7 0.01020 0.00165 -0.00228
Br8 -0.00026 0.00079 0.00030
Br9 -0.00051 0.00078 -0.00076
Br10 0.00016 0.00060 -0.00230
Br11 0.00040 0.00041 -0.00061
Br12 0.00061 -0.00077 -0.00034
Br13 0.00302 -0.00039 -0.00110
Br14 -0.00075 0.00038 0.00077
Br15 -0.00035 -0.00096 0.00047
Br16 0.00309 0.00282 0.00021
Br17 0.00082 -0.00003 0.00019
Br18 0.00047 0.00080 0.00030
Br19 0.00066 -0.00038 0.00063
Br20 -0.00014 0.00078 0.00090
Br21 0.00012 0.00579 0.00095
Br22 -0.00027 -0.00339 -0.00070
Br23 0.00067 0.00122 -0.00086
Br24 -0.00128 0.00106 0.00088
Br25 -0.00018 0.00064 0.00012
Br26 -0.00037 -0.00129 -0.00117
Br27 0.00009 -0.00067 0.00187
Br28 -0.04206 -0.00865 -0.00623
Br29 0.00044 -0.00003 0.00047
Br30 -0.00047 -0.00067 0.00109
Br31 -0.00168 -0.00008 -0.00308
Br32 0.00086 -0.00134 -0.00006
Pb1 0.00065 -0.00214 0.00107
Pb2 -0.00247 0.00005 0.00094
Pb3 -0.00191 -0.00506 0.00163
Pb4 -0.00150 -0.00356 0.00270
Pb5 0.00152 0.00127 -0.00078
Pb6 0.00105 0.00086 0.00310
Pb7 0.00392 0.00348 -0.00037
Pb8 0.02178 0.00169 0.00926
Pb9 0.00323 -0.00108 -0.00155
Pb10 -0.00030 -0.00049 -0.00207
Pb11 0.00602 0.00233 -0.00706

Br28 moved by -0.01500 0.00001 0.00000; energy -249274.180308
O1 0.00027 -0.00164 -0.00060
O2 0.00873 0.00358 -0.00254
O3 0.00366 -0.00634 0.00052
O4 0.00132 0.00009 0.00164
K1 0.00011 -0.00060 -0.00164
K2 0.00096 -0.00023 0.00010
K3 -0.00005 -0.00056 0.00174
K4 0.00189 0.00016 0.00170
K5 0.00039 0.00007 -0.00006
K6 -0.00015 -0.00063 -0.00140
K7 0.00014 0.00071 -0.00015
K8 0.00036 0.00027 -0.00078
K9 0.00128 -0.00131 -0.00020
K10 -0.00107 0.00102 0.00093
K11 0.00035 0.00073 0.00050
K12 0.00150 -0.00192 -0.00192
K13 -0.00136 0.00146 0.00195
K14 -0.00041 -0.00165 -0.00014
K15 0.00036 -0.00128 0.00021
K16 0.00074 0.00076 0.00061
Ca1 -0.00119 0.00049 0.00126
Br1 0.00003 -0.00024 0.00014
Br2 -0.00072 0.00109 -0.00107
Br3 -0.00684 -0.00081 -0.00311
Br4 0.00039 0.00177 0.00104
Br5 -0.00108 0.00114 0.00141
Br6 0.00007 -0.00065 -0.00037
Br7 -0.00872 -0.00126 0.00282
Br8 -0.00016 0.00031 0.00013
Br9 -0.00064 0.00103 -0.00082
Br10 0.00007 -0.00052 -0.00186
Br11 -0.00202 -0.00011 -0.00080
Br12 0.00106 -0.00101 -0.00004
Br13 -0.00410 0.00161 0.00047
Br14 -0.00088 0.00079 0.00059
Br15 0.00115 0.00105 -0.00197
Br16 -0.00300 -0.00447 -0.00072
Br17 0.00070 -0.00090 -0.00057
Br18 0.00019 0.00085 0.00025
Br19 0.00024 -0.00044 0.00116
Br20 0.00000 0.00066 0.00060
Br21 0.00063 -0.00271 -0.00093
Br22 -0.00043 0.00155 0.00198
Br23 0.00046 0.00148 -0.00132
Br24 0.00090 0.00158 0.00156
Br25 -0.00007 0.00010 0.00007
Br26 0.00019 -0.00138 -0.00156
Br27 -0.00097 0.00106 -0.00265
Br28 0.04330 0.00878 0.00355
Br29 0.00048 0.00025 0.00073
Br30 -0.00003 0.00185 -0.00087
Br31 0.00129 0.00241 0.00382
Br32 0.00093 -0.00143 -0.00019
Pb1 -0.00083 0.00140 -0.00287
Pb2 -0.00199 0.00047 -0.00006
Pb3 -0.00114 0.00196 0.00051
Pb4 -0.00242 -0.00254 0.00270
Pb5 0.00137 -0.00454 -0.00280
Pb6 0.00014 0.00062 0.00121
Pb7 -0.00010 0.00127 0.00271
Pb8 -0.02204 -0.00141 -0.00899
Pb9 -0.00442 0.00033 -0.00038
Pb10 -0.00002 -0.00087 -0.00233
Pb11 -0.00882 -0.00332 0.00710

Br28 moved by -0.00646 0.01354 0.00000; energy -249274.180498
O1 0.00000 -0.00117 -0.00106
O2 0.00245 0.00211 0.00130
O3 0.00331 0.00195 0.00524
O4 0.00110 0.00239 -0.00033
K1 -0.00036 -0.00080 -0.00108
K2 0.00093 -0.00045 -0.00032
K3 0.00000 -0.00023 0.00050
K4 0.00055 0.00093 0.00199
K5 -0.00020 -0.00087 -0.00056
K6 0.00002 -0.00055 -0.00174
K7 0.00024 0.00078 -0.00001
K8 -0.00035 0.00100 -0.00034
K9 0.00082 -0.00123 -0.00059
K10 -0.00111 0.00475 0.00096
K11 0.00003 0.00003 0.00019
K12 0.00146 -0.00297 -0.00085
K13 -0.00147 0.00155 0.00170
K14 -0.00042 -0.00170 -0.00025
K15 0.00014 -0.00163 0.00053
K16 0.00086 0.00064 0.00049
Ca1 -0.00126 0.00036 0.00085
Br1 -0.00008 0.00030 0.00060
Br2 -0.00080 0.00148 -0.00095
Br3 -0.00153 -0.00114 -0.00108
Br4 0.00056 0.00115 0.00020
Br5 -0.00175 0.00158 0.00206
Br6 0.00009 -0.00053 -0.00053
Br7 -0.00009 0.00016 0.00045
Br8 -0.00018 0.00057 0.00013
Br9 -0.00058 0.00092 -0.00076
Br10 0.00041 0.00024 -0.00238
Br11 -0.00072 0.00016 -0.00069
Br12 0.00090 -0.00090 -0.00017
Br13 -0.00274 0.00070 0.00024
Br14 -0.00080 0.00062 0.00058
Br15 0.00032 0.00167 -0.00385
Br16 -0.00062 -0.00156 -0.00040
Br17 0.00086 -0.00045 -0.00025
Br18 0.00029 0.00086 0.00031
Br19 0.00040 -0.00037 0.00090
Br20 -0.00002 0.00065 0.00081
Br21 0.00120 0.00046 -0.00076
Br22 -0.00123 -0.00131 0.00137
Br23 0.00046 0.00132 -0.00117
Br24 -0.00041 0.00466 0.00474
Br25 -0.00081 0.00116 -0.00009
Br26 -0.00001 -0.00147 -0.00136
Br27 -0.00054 0.00018 -0.00056
Br28 0.01099 -0.01505 -0.00225
Br29 0.00038 0.00024 0.00071
Br30 -0.00113 0.00189 -0.00269
Br31 0.00000 0.00113 0.00078
Br32 0.00106 -0.00122 0.00006
Pb1 -0.00108 0.00047 -0.00076
Pb2 -0.00242 0.00026 0.00052
Pb3 -0.00222 -0.00250 0.00107
Pb4 -0.00205 -0.00375 0.00289
Pb5 0.00389 -0.00538 -0.00309
Pb6 0.00050 0.00071 0.00206
Pb7 0.00138 0.00332 0.00170
Pb8 -0.00447 0.00228 -0.00165
Pb9 -0.00062 -0.00026 -0.00246
Pb10 -0.00010 -0.00076 -0.00222
Pb11 -0.00344 0.00257 0.00132

Br28 moved by 0.00646 -0.01354 0.00000; energy -249274.180503
O1 -0.00025 -0.00110 -0.00116
O2 0.00001 0.00361 0.00025
O3 -0.00355 -0.00410 -0.00258
O4 0.00069 0.00198 -0.00012
K1 -0.00109 -0.00076 -0.00122
K2 0.00105 -0.00055 -0.00029
K3 0.00054 -0.00131 0.00039
K4 -0.00028 0.00094 0.00183
K5 -0.00084 -0.00081 -0.00085
K6 -0.00023 -0.00056 -0.00105
K7 0.00030 0.00061 -0.00039
K8 -0.00074 0.00105 -0.00002
K9 0.00041 -0.00144 -0.00046
K10 0.00238 -0.00465 0.00082
K11 0.00073 0.00054 -0.00006
K12 0.00161 -0.00316 -0.00061
K13 -0.00159 0.00164 0.00167
K14 -0.00047 -0.00171 -0.00020
K15 0.00016 -0.00076 0.00057
K16 0.00037 0.00136 0.00041
Ca1 -0.00098 0.00036 0.00094
Br1 -0.00007 -0.00010 0.00012
Br2 -0.00108 -0.00076 -0.00094
Br3 0.00323 0.00086 -0.00014
Br4 0.00047 0.00154 0.00044
Br5 0.00042 -0.00015 -0.00048
Br6 0.00025 -0.00091 -0.00034
Br7 0.00172 0.00026 0.00006
Br8 -0.00024 0.00054 0.00030
Br9 -0.00056 0.00089 -0.00082
Br10 -0.00018 -0.00016 -0.00177
Br11 -0.00090 0.00014 -0.00072
Br12 0.00076 -0.00088 -0.00021
Br13 0.00161 0.00056 -0.00085
Br14 -0.00082 0.00055 0.00077
Br15 0.00047 -0.00154 0.00226
Br16 0.00069 -0.00014 -0.00010
Br17 0.00066 -0.00047 -0.00014
Br18 0.00037 0.00079 0.00022
Br19 0.00050 -0.00044 0.00087
Br20 -0.00012 0.00079 0.00068
Br21 -0.00047 0.00267 0.00081
Br22 0.00052 -0.00055 -0.00008
Br23 0.00067 0.00139 -0.00102
Br24 0.00004 -0.00214 -0.00242
Br25 0.00059 -0.00042 0.00030
Br26 -0.00017 -0.00120 -0.00138
Br27 -0.00034 0.00022 -0.00026
Br28 -0.01003 0.01482 0.00113
Br29 0.00054 -0.00003 0.00049
Br30 0.00065 -0.00073 0.00299
Br31 -0.00040 0.00118 -0.00010
Br32 0.00073 -0.00156 -0.00031
Pb1 0.00082 -0.00123 -0.00100
Pb2 -0.00203 0.00027 0.00037
Pb3 -0.00086 -0.00059 0.00105
Pb4 -0.00189 -0.00235 0.00252
Pb5 -0.00107 0.00215 -0.00047
Pb6 0.00070 0.00077 0.00229
Pb7 0.00245 0.00141 0.00063
Pb8 0.00342 -0.00233 0.00103
Pb9 -0.00055 -0.00048 0.00051
Pb10 -0.00022 -0.00059 -0.00218
Pb11 0.00146 -0.00327 -0.00204

Br28 moved by -0.00284 -0.00416 0.01413; energy -249274.180306
O1 0.00018 -0.00184 0.00058
O2 0.00197 0.00371 0.00536
O3 -0.00078 0.00065 -0.00010
O4 0.00055 -0.00113 0.00318
K1 -0.00048 -0.00020 -0.00168
K2 0.00101 -0.00068 -0.00080
K3 -0.00107 -0.00135 -0.00088
K4 0.00022 0.00068 0.00326
K5 -0.00012 -0.00058 0.00045
K6 0.00005 -0.00067 -0.00194
K7 0.00019 0.00063 -0.00106
K8 -0.00062 0.00052 -0.00088
K9 0.00088 -0.00148 -0.00065
K10 0.00018 0.00017 0.00238
K11 0.00018 0.00035 0.00071
K12 0.00146 -0.00234 -0.00164
K13 -0.00155 0.00161 0.00103
K14 -0.00048 -0.00169 -0.00067
K15 -0.00005 -0.00118 0.00069
K16 0.00030 0.00114 0.00036
Ca1 -0.00126 0.00046 0.00014
Br1 0.00003 0.00013 0.00028
Br2 -0.00062 0.00065 -0.00167
Br3 0.00200 0.00069 -0.00345
Br4 0.00017 0.00207 0.00186
Br5 -0.00069 0.00060 0.00047
Br6 0.00002 -0.00106 0.00047
Br7 -0.00675 -0.00123 0.00201
Br8 0.00010 0.00046 0.00085
Br9 -0.00048 0.00093 -0.00037
Br10 -0.00016 -0.00091 -0.00319
Br11 -0.00260 -0.00048 -0.00085
Br12 0.00103 -0.00089 0.00063
Br13 -0.00236 0.00120 -0.00076
Br14 -0.00086 0.00037 0.00125
Br15 0.00106 -0.00361 0.00366
Br16 0.00089 0.00093 -0.00009
Br17 0.00075 -0.00060 -0.00018
Br18 0.00036 0.00080 0.00078
Br19 0.00050 -0.00052 0.00161
Br20 0.00002 0.00083 0.00124
Br21 0.00097 -0.00088 -0.00136
Br22 -0.00018 0.00065 0.00050
Br23 0.00076 0.00142 -0.00061
Br24 -0.00090 0.00518 0.00283
Br25 -0.00078 0.00034 -0.00079
Br26 -0.00033 -0.00120 -0.00043
Br27 -0.00049 0.00018 0.00050
Br28 0.00658 0.00350 -0.04358
Br29 0.00019 0.00034 0.00125
Br30 0.00096 -0.00123 0.00147
Br31 0.00025 0.00192 0.00244
Br32 0.00108 -0.00134 0.00028
Pb1 0.00176 0.00243 -0.00405
Pb2 -0.00172 0.00043 -0.00145
Pb3 -0.00070 -0.00176 0.00267
Pb4 -0.00164 -0.00128 0.00195
Pb5 0.00259 -0.00409 0.00090
Pb6 0.00062 0.00085 0.00015
Pb7 0.00181 0.00349 -0.00056
Pb8 0.01070 0.00265 0.01461
Pb9 -0.00027 -0.00205 -0.00135
Pb10 -0.00006 -0.00066 -0.00357
Pb11 -0.01441 -0.00604 0.01577

Br28 moved by 0.00284 0.00416 -0.01413; energy -249274.180332
O1 -0.00043 -0.00041 -0.00281
O2 0.00053 0.00205 -0.00371
O3 0.00052 -0.00291 0.00268
O4 0.00122 0.00559 -0.00370
K1 -0.00096 -0.00135 -0.00062
K2 0.00098 -0.00032 0.00019
K3 0.00162 -0.00018 0.00176
K4 0.00006 0.00119 0.00055
K5 -0.00092 -0.00109 -0.00185
K6 -0.00026 -0.00043 -0.00086
K7 0.00036 0.00076 0.00066
K8 -0.00048 0.00153 0.00051
K9 0.00035 -0.00119 -0.00040
K10 0.00123 -0.00052 -0.00061
K11 0.00058 0.00021 -0.00058
K12 0.00161 -0.00377 0.00018
K13 -0.00151 0.00158 0.00233
K14 -0.00040 -0.00172 0.00022
K15 0.00035 -0.00121 0.00042
K16 0.00093 0.00086 0.00053
Ca1 -0.00097 0.00026 0.00165
Br1 -0.00018 0.00006 0.00043
Br2 -0.00124 0.00009 -0.00022
Br3 -0.00026 -0.00095 0.00222
Br4 0.00086 0.00060 -0.00124
Br5 -0.00068 0.00086 0.00117
Br6 0.00032 -0.00037 -0.00135
Br7 0.00823 0.00162 -0.00146
Br8 -0.00053 0.00065 -0.00043
Br9 -0.00067 0.00088 -0.00121
Br10 0.00039 0.00100 -0.00095
Br11 0.00102 0.00079 -0.00055
Br12 0.00063 -0.00088 -0.00102
Br13 0.00119 0.00005 0.00017
Br14 -0.00076 0.00081 0.00010
Br15 -0.00031 0.00384 -0.00532
Br16 -0.00083 -0.00263 -0.00042
Br17 0.00076 -0.00032 -0.00020
Br18 0.00030 0.00085 -0.00024
Br19 0.00040 -0.00029 0.00016
Br20 -0.00016 0.00061 0.00025
Br21 -0.00022 0.00399 0.00140
Br22 -0.00050 -0.00249 0.00077
Br23 0.00037 0.00128 -0.00158
Br24 0.00053 -0.00264 -0.00042
Br25 0.00054 0.00041 0.00098
Br26 0.00016 -0.00147 -0.00232
Br27 -0.00039 0.00022 -0.00132
Br28 -0.00522 -0.00338 0.04154
Br29 0.00073 -0.00013 -0.00005
Br30 -0.00142 0.00237 -0.00120
Br31 -0.00064 0.00040 -0.00175
Br32 0.00070 -0.00143 -0.00054
Pb1 -0.00199 -0.00323 0.00230
Pb2 -0.00275 0.00009 0.00236
Pb3 -0.00236 -0.00131 -0.00056
Pb4 -0.00229 -0.00486 0.00345
Pb5 0.00027 0.00082 -0.00454
Pb6 0.00057 0.00064 0.00420
Pb7 0.00201 0.00125 0.00292
Pb8 -0.01127 -0.00242 -0.01485
Pb9 -0.00092 0.00132 -0.00056
Pb10 -0.00026 -0.00070 -0.00082
Pb11 0.01144 0.00509 -0.01592

Br29 moved by 0.01500 -0.00001 0.00000; energy -249274.180327
O1 0.00006 -0.00166 -0.00086
O2 0.00422 -0.00313 0.00109
O3 0.00380 0.00025 -0.00261
O4 0.00106 0.00152 -0.00027
K1 -0.00092 -0.00210 -0.00099
K2 -0.00044 -0.00084 -0.00070
K3 0.00016 -0.00079 0.00058
K4 0.00025 0.00089 0.00206
K5 -0.00056 -0.00091 -0.00052
K6 -0.00026 -0.00092 -0.00071
K7 -0.00013 0.00078 -0.00021
K8 0.00025 0.00055 -0.00079
K9 0.00101 -0.00149 -0.00033
K10 0.00080 -0.00019 0.00140
K11 0.00034 0.00033 0.00017
K12 0.00084 -0.00276 -0.00110
K13 -0.00170 0.00121 0.00163
K14 -0.00055 -0.00231 -0.00123
K15 0.00260 -0.00204 0.00187
K16 0.00064 0.00098 0.00054
Ca1 -0.00131 0.00041 0.00016
Br1 0.00240 0.00037 -0.00064
Br2 -0.00104 0.00044 -0.00099
Br3 0.00075 -0.00016 -0.00087
Br4 0.00143 -0.00024 -0.00408
Br5 -0.00065 0.00070 0.00052
Br6 -0.00030 -0.00066 -0.00042
Br7 0.00079 0.00027 0.00035
Br8 0.00739 -0.00331 0.00097
Br9 -0.00165 0.00086 0.00067
Br10 0.00026 -0.00047 -0.00314
Br11 -0.00104 0.00004 -0.00087
Br12 0.00096 -0.00196 -0.00016
Br13 -0.00057 0.00071 -0.00059
Br14 -0.00319 0.00038 0.00222
Br15 0.00061 -0.00002 -0.00091
Br16 0.00085 -0.00078 0.00022
Br17 0.00078 -0.00053 -0.00019
Br18 0.00346 0.00348 -0.00217
Br19 0.00067 -0.00002 0.00107
Br20 0.00055 0.00079 0.00088
Br21 0.00057 0.00143 0.00004
Br22 -0.00135 -0.00126 0.00036
Br23 0.00051 0.00150 -0.00090
Br24 -0.00023 0.00138 0.00081
Br25 -0.00010 0.00066 -0.00042
Br26 0.00055 -0.00242 -0.00051
Br27 0.00011 0.00033 -0.00008
Br28 0.00041 -0.00005 -0.00101
Br29 -0.04150 0.01999 0.02879
Br30 -0.00034 0.00007 -0.00008
Br31 -0.00041 0.00058 0.00052
Br32 0.00102 -0.00148 -0.00016
Pb1 -0.00047 0.00107 0.00047
Pb2 -0.00207 0.00134 0.00045
Pb3 -0.00303 -0.00254 0.00215
Pb4 -0.00200 -0.00265 0.00299
Pb5 0.00163 -0.00172 -0.00114
Pb6 0.00156 0.00218 0.00112
Pb7 0.00164 0.00421 -0.00018
Pb8 -0.00163 0.00069 0.00057
Pb9 0.00118 -0.00028 -0.00232
Pb10 0.02219 -0.01104 -0.02257
Pb11 -0.00084 0.00030 0.00004

Br29 moved by -0.01500 0.00001 0.00000; energy -249274.180311
O1 -0.00032 -0.00060 -0.00136
O2 -0.00174 0.00874 0.00051
O3 -0.00400 -0.00240 0.00516
O4 0.00072 0.00287 -0.00018
K1 -0.00051 0.00055 -0.00131
K2 0.00242 -0.00016 0.00008
K3 0.00039 -0.00075 0.00030
K4 0.00002 0.00098 0.00177
K5 -0.00048 -0.00076 -0.00087
K6 0.00005 -0.00019 -0.00209
K7 0.00067 0.00061 -0.00020
K8 -0.00139 0.00144 0.00040
K9 0.00022 -0.00118 -0.00072
K10 0.00062 -0.00017 0.00039
K11 0.00042 0.00025 -0.00004
K12 0.00222 -0.00337 -0.00036
K13 -0.00136 0.00198 0.00173
K14 -0.00026 -0.00107 0.00082
K15 -0.00234 -0.00032 -0.00086
K16 0.00059 0.00102 0.00035
Ca1 -0.00092 0.00031 0.00161
Br1 -0.00248 -0.00016 0.00133
Br2 -0.00082 0.00030 -0.00090
Br3 0.00095 -0.00010 -0.00036
Br4 -0.00040 0.00293 0.00473
Br5 -0.00071 0.00075 0.00111
Br6 0.00064 -0.00078 -0.00046
Br7 0.00078 0.00014 0.00017
Br8 -0.00801 0.00454 -0.00053
Br9 0.00049 0.00096 -0.00228
Br10 -0.00002 0.00055 -0.00103
Br11 -0.00058 0.00026 -0.00054
Br12 0.00070 0.00019 -0.00022
Br13 -0.00060 0.00054 -0.00001
Br14 0.00157 0.00075 -0.00089
Br15 0.00018 0.00013 -0.00062
Br16 -0.00076 -0.00090 -0.00072
Br17 0.00074 -0.00039 -0.00020
Br18 -0.00284 -0.00187 0.00277
Br19 0.00023 -0.00079 0.00071
Br20 -0.00069 0.00065 0.00062
Br21 0.00018 0.00170 0.00000
Br22 0.00064 -0.00058 0.00094
Br23 0.00061 0.00121 -0.00128
Br24 -0.00014 0.00121 0.00160
Br25 -0.00015 0.00009 0.00061
Br26 -0.00071 -0.00028 -0.00220
Br27 -0.00098 0.00006 -0.00072
Br28 0.00045 0.00015 -0.00036
Br29 0.04288 -0.02020 -0.02835
Br30 -0.00016 0.00109 0.00032
Br31 0.00001 0.00174 0.00019
Br32 0.00076 -0.00129 -0.00009
Pb1 0.00021 -0.00183 -0.00223
Pb2 -0.00239 -0.00081 0.00044
Pb3 -0.00005 -0.00058 -0.00001
Pb4 -0.00193 -0.00346 0.00243
Pb5 0.00120 -0.00152 -0.00245
Pb6 -0.00035 -0.00071 0.00322
Pb7 0.00219 0.00056 0.00249
Pb8 0.00070 -0.00070 -0.00109
Pb9 -0.00224 -0.00054 0.00025
Pb10 -0.02298 0.01020 0.01913
Pb11 -0.00120 -0.00100 -0.00069

Br29 moved by -0.00646 0.01354 0.00000; energy -249274.180309
O1 -0.00109 -0.00038 -0.00215
O2 -0.00160 0.00885 0.00019
O3 -0.00446 -0.00257 0.00555
O4 0.00036 0.00296 0.00014
K1 -0.00143 -0.00109 -0.00055
K2 0.00172 0.00014 -0.00014
K3 0.00037 -0.00071 0.00022
K4 -0.00010 0.00096 0.00160
K5 -0.00055 -0.00086 -0.00086
K6 0.00003 -0.00002 -0.00165
K7 0.00055 0.00051 -0.00025
K8 -0.00182 0.00069 -0.00023
K9 0.00023 -0.00112 -0.00081
K10 0.00073 -0.00002 0.00034
K11 0.00040 0.00023 -0.00006
K12 0.00198 -0.00365 -0.00031
K13 -0.00184 0.00119 0.00160
K14 -0.00058 -0.00049 0.00029
K15 -0.00184 0.00062 -0.00094
K16 0.00055 0.00094 0.00033
Ca1 -0.00090 0.00054 0.00152
Br1 -0.00073 -0.00055 0.00025
Br2 -0.00085 0.00019 -0.00088
Br3 0.00103 -0.00004 -0.00015
Br4 -0.00042 0.00296 0.00485
Br5 -0.00070 0.00072 0.00099
Br6 0.00065 -0.00059 -0.00074
Br7 0.00090 0.00046 0.00028
Br8 -0.00728 0.00296 -0.00092
Br9 0.00009 0.00031 -0.00230
Br10 -0.00002 0.00050 -0.00122
Br11 -0.00056 0.00027 -0.00048
Br12 0.00038 0.00063 -0.00030
Br13 -0.00057 0.00057 0.00001
Br14 -0.00020 0.00721 0.00335
Br15 0.00016 0.00017 -0.00061
Br16 -0.00018 -0.00113 -0.00048
Br17 0.00074 -0.00041 -0.00019
Br18 0.00137 -0.00116 -0.00126
Br19 0.00061 -0.00035 0.00067
Br20 -0.00041 0.00045 0.00070
Br21 0.00017 0.00193 0.00004
Br22 -0.00020 0.00029 0.00237
Br23 0.00073 0.00127 -0.00093
Br24 -0.00017 0.00121 0.00151
Br25 0.00008 0.00007 0.00027
Br26 -0.00092 -0.00042 -0.00220
Br27 -0.00069 0.00045 -0.00077
Br28 0.00031 0.00017 -0.00033
Br29 0.03707 -0.03048 -0.03096
Br30 -0.00035 0.00141 0.00008
Br31 -0.00094 0.00292 0.00051
Br32 0.00088 -0.00119 -0.00012
Pb1 0.00022 -0.00178 -0.00230
Pb2 -0.00160 -0.00127 -0.00003
Pb3 -0.00056 -0.00001 0.00066
Pb4 -0.00183 -0.00357 0.00269
Pb5 0.00133 -0.00153 -0.00213
Pb6 0.00097 -0.00178 0.00500
Pb7 0.00318 -0.00045 0.00307
Pb8 0.00053 -0.00096 -0.00098
Pb9 -0.00182 -0.00001 0.00032
Pb10 -0.02013 0.01540 0.01989
Pb11 -0.00095 -0.00159 -0.00110

Br29 moved by 0.00646 -0.01354 0.00000; energy -249274.180315
O1 0.00085 -0.00188 -0.00005
O2 0.00407 -0.00322 0.00140
O3 0.00428 0.00043 -0.00302
O4 0.00142 0.00143 -0.00059
K1 0.00000 -0.00043 -0.00175
K2 0.00026 -0.00114 -0.00047
K3 0.00017 -0.00083 0.00067
K4 0.00037 0.00091 0.00223
K5 -0.00048 -0.00082 -0.00053
K6 -0.00023 -0.00109 -0.00114
K7 0.00000 0.00088 -0.00015
K8 0.00071 0.00133 -0.00015
K9 0.00101 -0.00155 -0.00024
K10 0.00068 -0.00034 0.00145
K11 0.00036 0.00034 0.00019
K12 0.00109 -0.00247 -0.00116
K13 -0.00122 0.00200 0.00176
K14 -0.00029 -0.00292 -0.00073
K15 0.00209 -0.00301 0.00194
K16 0.00067 0.00106 0.00057
Ca1 -0.00133 0.00017 0.00025
Br1 0.00056 0.00075 0.00047
Br2 -0.00102 0.00055 -0.00101
Br3 0.00068 -0.00022 -0.00109
Br4 0.00145 -0.00027 -0.00421
Br5 -0.00066 0.00073 0.00064
Br6 -0.00032 -0.00085 -0.00012
Br7 0.00067 -0.00005 0.00025
Br8 0.00671 -0.00182 0.00136
Br9 -0.00125 0.00151 0.00071
Br10 0.00025 -0.00042 -0.00294
Br11 -0.00106 0.00003 -0.00093
Br12 0.00128 -0.00241 -0.00008
Br13 -0.00060 0.00069 -0.00061
Br14 -0.00141 -0.00591 -0.00190
Br15 0.00064 -0.00006 -0.00093
Br16 0.00027 -0.00054 -0.00002
Br17 0.00078 -0.00051 -0.00020
Br18 -0.00069 0.00283 0.00178
Br19 0.00029 -0.00048 0.00111
Br20 0.00027 0.00099 0.00079
Br21 0.00057 0.00120 0.00000
Br22 -0.00050 -0.00214 -0.00112
Br23 0.00039 0.00143 -0.00125
Br24 -0.00019 0.00138 0.00090
Br25 -0.00033 0.00068 -0.00008
Br26 0.00077 -0.00227 -0.00051
Br27 -0.00017 -0.00005 -0.00003
Br28 0.00055 -0.00007 -0.00104
Br29 -0.03554 0.03041 0.03139
Br30 -0.00014 -0.00025 0.00015
Br31 0.00056 -0.00066 0.00017
Br32 0.00091 -0.00158 -0.00014
Pb1 -0.00048 0.00101 0.00054
Pb2 -0.00285 0.00180 0.00092
Pb3 -0.00252 -0.00313 0.00147
Pb4 -0.00209 -0.00254 0.00271
Pb5 0.00150 -0.00171 -0.00147
Pb6 0.00023 0.00327 -0.00070
Pb7 0.00064 0.00522 -0.00075
Pb8 -0.00146 0.00095 0.00046
Pb9 0.00079 -0.00080 -0.00240
Pb10 0.01910 -0.01649 -0.02326
Pb11 -0.00108 0.00090 0.00045

Br29 moved by -0.00284 -0.00416 0.01413; energy -249274.180312
O1 0.00003 -0.00127 -0.00057
O2 -0.00177 0.00907 0.00013
O3 -0.00325 -0.00226 0.00467
O4 0.00064 0.00260 0.00032
K1 0.00004 0.00083 -0.00066
K2 0.00177 -0.00057 0.00065
K3 0.00030 -0.00078 -0.00006
K4 -0.00020 0.00082 0.00133
K5 -0.00047 -0.00078 -0.00123
K6 0.00025 -0.00006 -0.00232
K7 0.00063 0.00056 -0.00018
K8 -0.00145 0.00018 0.00111
K9 0.00027 -0.00151 -0.00139
K10 0.00091 -0.00014 -0.00001
K11 0.00025 0.00027 -0.00044
K12 0.00186 -0.00307 -0.00025
K13 -0.00145 0.00189 0.00187
K14 -0.00046 -0.00161 0.00153
K15 0.00029 -0.00165 0.00223
K16 0.00061 0.00094 -0.00004
Ca1 -0.00209 0.00090 0.00098
Br1 -0.00145 -0.00023 0.00033
Br2 -0.00095 0.00020 -0.00019
Br3 0.00106 0.00004 0.00015
Br4 -0.00058 0.00326 0.00573
Br5 -0.00097 0.00082 0.00164
Br6 0.00031 -0.00089 -0.00014
Br7 0.00081 0.00027 0.00022
Br8 -0.00062 0.00072 -0.00450
Br9 0.00092 -0.00029 0.00377
Br10 -0.00002 0.00071 -0.00061
Br11 -0.00047 0.00033 -0.00023
Br12 0.00086 -0.00041 -0.00050
Br13 -0.00068 0.00039 0.00029
Br14 0.00090 0.00241 -0.00147
Br15 0.00010 0.00008 -0.00036
Br16 0.00016 -0.00084 -0.00051
Br17 0.00100 -0.00051 0.00054
Br18 -0.00348 -0.00214 0.00172
Br19 0.00046 -0.00058 0.00025
Br20 -0.00031 0.00067 0.00069
Br21 0.00044 0.00184 0.00031
Br22 -0.00082 0.00160 0.00307
Br23 0.00069 0.00151 -0.00094
Br24 0.00004 0.00112 0.00205
Br25 -0.00040 -0.00007 0.00099
Br26 0.00051 -0.00167 -0.00248
Br27 -0.00080 0.00011 -0.00115
Br28 0.00035 0.00010 -0.00005
Br29 0.03030 -0.01702 -0.04536
Br30 -0.00015 0.00012 0.00007
Br31 -0.00009 0.00148 -0.00055
Br32 0.00097 -0.00137 0.00011
Pb1 0.00026 -0.00196 -0.00312
Pb2 -0.00240 -0.00064 0.00011
Pb3 -0.00047 -0.00054 0.00010
Pb4 -0.00172 -0.00296 0.00155
Pb5 0.00139 -0.00115 -0.00348
Pb6 -0.00047 0.00225 0.00268
Pb7 0.00207 0.00115 0.00432
Pb8 0.00041 -0.00054 -0.00114
Pb9 -0.00031 -0.00172 -0.00037
Pb10 -0.02261 0.01180 0.02966
Pb11 -0.00098 -0.00187 -0.00090

Br29 moved by 0.00284 0.00416 -0.01413; energy -249274.180303
O1 -0.00028 -0.00100 -0.00165
O2 0.00424 -0.00345 0.00146
O3 0.00300 0.00010 -0.00207
O4 0.00114 0.00178 -0.00078
K1 -0.00148 -0.00239 -0.00164
K2 0.00021 -0.00043 -0.00127
K3 0.00024 -0.00076 0.00095
K4 0.00047 0.00105 0.00250
K5 -0.00057 -0.00089 -0.00017
K6 -0.00046 -0.00104 -0.00048
K7 -0.00008 0.00083 -0.00022
K8 0.00034 0.00186 -0.00151
K9 0.00096 -0.00116 0.00034
K10 0.00051 -0.00021 0.00179
K11 0.00051 0.00030 0.00058
K12 0.00120 -0.00304 -0.00122
K13 -0.00161 0.00130 0.00149
K14 -0.00040 -0.00178 -0.00196
K15 -0.00011 -0.00069 -0.00130
K16 0.00062 0.00107 0.00094
Ca1 -0.00015 -0.00017 0.00081
Br1 0.00131 0.00043 0.00040
Br2 -0.00091 0.00054 -0.00171
Br3 0.00064 -0.00031 -0.00138
Br4 0.00161 -0.00057 -0.00508
Br5 -0.00038 0.00063 -0.00002
Br6 0.00002 -0.00055 -0.00073
Br7 0.00076 0.00014 0.00031
Br8 0.00025 0.00035 0.00491
Br9 -0.00202 0.00208 -0.00520
Br10 0.00025 -0.00063 -0.00355
Br11 -0.00115 -0.00003 -0.00117
Br12 0.00080 -0.00136 0.00011
Br13 -0.00049 0.00087 -0.00089
Br14 -0.00251 -0.00128 0.00280
Br15 0.00069 0.00003 -0.00118
Br16 -0.00008 -0.00084 0.00001
Br17 0.00052 -0.00042 -0.00093
Br18 0.00406 0.00375 -0.00114
Br19 0.00045 -0.00024 0.00153
Br20 0.00017 0.00077 0.00079
Br21 0.00030 0.00128 -0.00027
Br22 0.00014 -0.00351 -0.00185
Br23 0.00043 0.00120 -0.00124
Br24 -0.00041 0.00147 0.00036
Br25 0.00017 0.00082 -0.00081
Br26 -0.00070 -0.00099 -0.00025
Br27 -0.00007 0.00028 0.00036
Br28 0.00051 0.00000 -0.00132
Br29 -0.02835 0.01657 0.04563
Br30 -0.00035 0.00106 0.00017
Br31 -0.00032 0.00084 0.00126
Br32 0.00082 -0.00140 -0.00037
Pb1 -0.00052 0.00119 0.00136
Pb2 -0.00207 0.00116 0.00079
Pb3 -0.00261 -0.00258 0.00202
Pb4 -0.00221 -0.00315 0.00386
Pb5 0.00145 -0.00209 -0.00010
Pb6 0.00167 -0.00080 0.00168
Pb7 0.00176 0.00361 -0.00203
Pb8 -0.00134 0.00051 0.00062
Pb9 -0.00078 0.00095 -0.00161
Pb10 0.02123 -0.01229 -0.03300
Pb11 -0.00105 0.00118 0.00024

Br30 moved by 0.01500 -0.00001 0.00000; energy -249274.180490
O1 -0.00009 -0.00096 -0.00172
O2 0.00026 -0.00257 0.00172
O3 -0.00161 0.00002 0.00237
O4 0.00108 0.00210 -0.00050
K1 0.00727 -0.00210 0.00250
K2 0.00103 -0.00061 -0.00040
K3 0.00039 -0.00086 0.00040
K4 -0.00009 0.00087 0.00194
K5 -0.00121 -0.00096 -0.00058
K6 -0.00011 -0.00056 -0.00115
K7 0.00019 0.00072 -0.00018
K8 -0.00083 0.00093 -0.00024
K9 0.00048 -0.00137 -0.00042
K10 0.00080 0.00029 0.00103
K11 0.00054 0.00018 -0.00017
K12 0.00030 -0.00320 -0.00042
K13 -0.00146 0.00155 0.00156
K14 -0.00044 -0.00144 -0.00040
K15 0.00141 0.00247 0.00031
K16 0.00065 0.00112 0.00054
Ca1 -0.00104 0.00036 0.00148
Br1 0.00011 -0.00033 0.00054
Br2 -0.00132 -0.00014 -0.00077
Br3 0.00128 -0.00025 0.00005
Br4 0.00054 0.00137 0.00014
Br5 0.00013 0.00017 -0.00025
Br6 0.00035 -0.00069 -0.00066
Br7 0.00192 0.00049 -0.00004
Br8 -0.00008 0.00130 -0.00064
Br9 -0.00052 0.00083 -0.00097
Br10 0.00028 0.00005 -0.00223
Br11 -0.00080 0.00017 -0.00078
Br12 0.00095 -0.00079 -0.00054
Br13 -0.00049 0.00086 -0.00045
Br14 -0.00130 0.00080 0.00106
Br15 0.00039 -0.00002 -0.00077
Br16 0.00079 -0.00074 0.00001
Br17 0.00078 -0.00043 -0.00025
Br18 0.00040 0.00098 0.00024
Br19 0.00088 -0.00032 0.00129
Br20 -0.00017 0.00062 0.00058
Br21 0.00354 0.00250 0.00183
Br22 -0.00016 -0.00131 0.00070
Br23 0.00057 0.00131 -0.00109
Br24 -0.00123 0.00161 0.00009
Br25 0.00336 -0.00229 -0.00148
Br26 0.00021 -0.00302 -0.00258
Br27 -0.00180 0.00140 0.00146
Br28 0.00021 -0.00105 0.00021
Br29 0.00037 -0.00005 0.00064
Br30 -0.01928 0.00456 0.00225
Br31 -0.00004 0.00090 0.00026
Br32 0.00076 -0.00141 -0.00025
Pb1 0.00002 -0.00048 -0.00068
Pb2 -0.00208 0.00017 0.00090
Pb3 -0.00336 -0.00151 0.00085
Pb4 -0.00231 -0.00287 0.00319
Pb5 0.00288 -0.00136 -0.00075
Pb6 0.00009 0.00073 0.00286
Pb7 0.00730 0.00115 -0.00502
Pb8 0.00325 -0.00099 -0.00153
Pb9 -0.00068 0.00133 -0.00184
Pb10 0.00038 -0.00073 -0.00174
Pb11 -0.00367 0.00153 -0.00153

Br30 moved by -0.01500 0.00001 0.00000; energy -249274.180500
O1 -0.00016 -0.00130 -0.00050
O2 0.00220 0.00826 -0.00012
O3 0.00134 -0.00220 0.00025
O4 0.00070 0.00229 0.00004
K1 -0.00823 0.00047 -0.00451
K2 0.00096 -0.00039 -0.00021
K3 0.00015 -0.00067 0.00049
K4 0.00037 0.00100 0.00189
K5 0.00017 -0.00071 -0.00081
K6 -0.00010 -0.00054 -0.00165
K7 0.00036 0.00068 -0.00023
K8 -0.00027 0.00112 -0.00013
K9 0.00075 -0.00130 -0.00062
K10 0.00062 -0.00065 0.00076
K11 0.00022 0.00039 0.00030
K12 0.00277 -0.00292 -0.00104
K13 -0.00160 0.00164 0.00180
K14 -0.00044 -0.00197 -0.00005
K15 -0.00109 -0.00488 0.00080
K16 0.00057 0.00088 0.00036
Ca1 -0.00119 0.00037 0.00030
Br1 -0.00026 0.00052 0.00018
Br2 -0.00055 0.00088 -0.00113
Br3 0.00042 -0.00001 -0.00129
Br4 0.00049 0.00133 0.00050
Br5 -0.00150 0.00128 0.00188
Br6 -0.00001 -0.00075 -0.00022
Br7 -0.00035 -0.00008 0.00057
Br8 -0.00034 -0.00020 0.00108
Br9 -0.00063 0.00098 -0.00062
Br10 -0.00004 0.00003 -0.00193
Br11 -0.00082 0.00013 -0.00062
Br12 0.00072 -0.00098 0.00015
Br13 -0.00068 0.00039 -0.00016
Br14 -0.00033 0.00038 0.00029
Br15 0.00040 0.00013 -0.00077
Br16 -0.00071 -0.00094 -0.00052
Br17 0.00074 -0.00049 -0.00014
Br18 0.00026 0.00067 0.00030
Br19 0.00003 -0.00050 0.00050
Br20 0.00003 0.00082 0.00091
Br21 -0.00288 0.00060 -0.00184
Br22 -0.00052 -0.00054 0.00058
Br23 0.00056 0.00139 -0.00109
Br24 0.00087 0.00099 0.00233
Br25 -0.00354 0.00298 0.00164
Br26 -0.00039 0.00034 -0.00017
Br27 0.00093 -0.00099 -0.00224
Br28 0.00065 0.00115 -0.00158
Br29 0.00055 0.00027 0.00056
Br30 0.01818 -0.00319 -0.00222
Br31 -0.00034 0.00142 0.00046
Br32 0.00103 -0.00136 -0.00001
Pb1 -0.00028 -0.00028 -0.00108
Pb2 -0.00238 0.00036 0.00000
Pb3 0.00029 -0.00159 0.00128
Pb4 -0.00162 -0.00324 0.00222
Pb5 -0.00004 -0.00187 -0.00285
Pb6 0.00109 0.00076 0.00148
Pb7 -0.00344 0.00361 0.00732
Pb8 -0.00416 0.00099 0.00100
Pb9 -0.00049 -0.00207 -0.00012
Pb10 -0.00070 -0.00063 -0.00266
Pb11 0.00164 -0.00225 0.00090

Br30 moved by -0.00646 0.01354 0.00000; energy -249274.180341
O1 -0.00029 -0.00140 0.00006
O2 -0.00275 0.01764 0.00230
O3 -0.00129 0.00309 0.00100
O4 0.00051 0.00247 0.00022
K1 -0.00425 0.00086 -0.00241
K2 0.00061 -0.00105 -0.00029
K3 0.00017 -0.00055 0.00047
K4 -0.00001 0.00077 0.00212
K5 -0.00005 -0.00055 -0.00080
K6 -0.00013 -0.00055 -0.00187
K7 0.00036 0.00072 -0.00032
K8 -0.00062 0.00069 -0.00003
K9 0.00076 -0.00125 -0.00070
K10 0.00101 -0.00101 0.00101
K11 0.00006 0.00020 -0.00009
K12 0.00174 -0.00260 -0.00059
K13 -0.00171 0.00179 0.00137
K14 -0.00029 -0.00201 -0.00011
K15 0.00236 0.00773 0.00065
K16 0.00058 0.00075 0.00010
Ca1 -0.00111 0.00028 -0.00042
Br1 0.00011 0.00084 0.00016
Br2 -0.00081 0.00087 -0.00055
Br3 0.00040 -0.00013 -0.00123
Br4 0.00052 0.00124 0.00050
Br5 -0.00235 0.00185 0.00296
Br6 -0.00013 -0.00071 0.00004
Br7 0.00009 -0.00029 0.00020
Br8 0.00014 0.00082 -0.00059
Br9 -0.00087 0.00121 -0.00058
Br10 0.00003 0.00031 -0.00210
Br11 -0.00069 0.00020 -0.00053
Br12 0.00038 -0.00123 0.00076
Br13 -0.00124 -0.00074 -0.00029
Br14 -0.00042 -0.00034 0.00015
Br15 0.00036 0.00023 -0.00079
Br16 0.00079 0.00062 -0.00025
Br17 0.00074 -0.00045 0.00008
Br18 0.00047 0.00111 0.00039
Br19 0.00019 -0.00061 0.00065
Br20 0.00014 0.00092 0.00108
Br21 0.00065 0.00071 -0.00026
Br22 -0.00125 -0.00054 0.00020
Br23 0.00052 0.00138 -0.00099
Br24 0.00133 0.00076 0.00280
Br25 -0.00507 0.00341 0.00167
Br26 -0.00078 0.00159 0.00097
Br27 0.00183 0.00088 -0.00007
Br28 -0.00062 0.00130 -0.00281
Br29 0.00003 0.00079 0.00022
Br30 0.01136 -0.03882 -0.01600
Br31 -0.00187 0.00138 -0.00015
Br32 0.00111 -0.00134 0.00021
Pb1 -0.00044 -0.00030 -0.00091
Pb2 -0.00246 0.00044 -0.00048
Pb3 -0.00088 -0.00431 0.00196
Pb4 -0.00135 -0.00356 0.00181
Pb5 0.00160 -0.00056 -0.00518
Pb6 0.00167 0.00062 0.00081
Pb7 -0.00215 0.01069 0.01502
Pb8 -0.00013 -0.00147 0.00079
Pb9 0.00215 -0.00395 -0.00088
Pb10 -0.00006 -0.00081 -0.00146
Pb11 0.00127 -0.00003 0.00095

Br30 moved by 0.00646 -0.01354 0.00000; energy -249274.180324
O1 0.00003 -0.00087 -0.00227
O2 0.00508 -0.01157 -0.00059
O3 0.00101 -0.00526 0.00162
O4 0.00127 0.00192 -0.00067
K1 0.00295 -0.00240 0.00019
K2 0.00138 0.00005 -0.00032
K3 0.00037 -0.00099 0.00042
K4 0.00029 0.00110 0.00171
K5 -0.00099 -0.00112 -0.00059
K6 -0.00008 -0.00056 -0.00093
K7 0.00018 0.00067 -0.00008
K8 -0.00047 0.00136 -0.00034
K9 0.00047 -0.00142 -0.00035
K10 0.00040 0.00065 0.00077
K11 0.00070 0.00037 0.00023
K12 0.00132 -0.00352 -0.00087
K13 -0.00135 0.00140 0.00199
K14 -0.00060 -0.00140 -0.00034
K15 -0.00226 -0.01061 0.00045
K16 0.00065 0.00126 0.00080
Ca1 -0.00113 0.00045 0.00220
Br1 -0.00025 -0.00064 0.00056
Br2 -0.00104 -0.00012 -0.00135
Br3 0.00130 -0.00014 -0.00001
Br4 0.00051 0.00146 0.00015
Br5 0.00098 -0.00039 -0.00132
Br6 0.00047 -0.00073 -0.00091
Br7 0.00148 0.00070 0.00032
Br8 -0.00057 0.00029 0.00101
Br9 -0.00028 0.00060 -0.00100
Br10 0.00021 -0.00023 -0.00206
Br11 -0.00093 0.00010 -0.00088
Br12 0.00128 -0.00055 -0.00114
Br13 0.00007 0.00200 -0.00031
Br14 -0.00120 0.00152 0.00119
Br15 0.00043 -0.00012 -0.00075
Br16 -0.00071 -0.00229 -0.00025
Br17 0.00077 -0.00047 -0.00046
Br18 0.00019 0.00053 0.00015
Br19 0.00071 -0.00021 0.00112
Br20 -0.00028 0.00052 0.00041
Br21 0.00011 0.00242 0.00031
Br22 0.00056 -0.00133 0.00106
Br23 0.00061 0.00132 -0.00120
Br24 -0.00170 0.00184 -0.00039
Br25 0.00494 -0.00272 -0.00153
Br26 0.00060 -0.00425 -0.00370
Br27 -0.00270 -0.00050 -0.00074
Br28 0.00146 -0.00118 0.00140
Br29 0.00087 -0.00057 0.00099
Br30 -0.01173 0.03969 0.01555
Br31 0.00148 0.00092 0.00085
Br32 0.00068 -0.00144 -0.00046
Pb1 0.00018 -0.00046 -0.00085
Pb2 -0.00199 0.00009 0.00137
Pb3 -0.00220 0.00120 0.00016
Pb4 -0.00258 -0.00254 0.00360
Pb5 0.00124 -0.00270 0.00157
Pb6 -0.00047 0.00087 0.00352
Pb7 0.00583 -0.00563 -0.01204
Pb8 -0.00072 0.00161 -0.00137
Pb9 -0.00330 0.00321 -0.00108
Pb10 -0.00025 -0.00055 -0.00295
Pb11 -0.00332 -0.00065 -0.00160

Br30 moved by -0.00284 -0.00416 0.01413; energy -249274.180429
O1 -0.00055 -0.00148 0.00119
O2 0.00298 0.00552 -0.00756
O3 0.00284 -0.00284 -0.00086
O4 -0.00023 0.00239 0.00144
K1 0.00186 -0.00104 0.00180
K2 0.00086 -0.00084 -0.00010
K3 -0.00008 -0.00054 -0.00013
K4 0.00035 0.00101 0.00220
K5 0.00007 -0.00074 -0.00058
K6 -0.00013 -0.00052 -0.00254
K7 0.00036 0.00068 -0.00075
K8 -0.00056 0.00090 0.00039
K9 0.00086 -0.00118 -0.00122
K10 0.00068 -0.00036 0.00105
K11 0.00000 0.00007 -0.00018
K12 0.00216 -0.00287 -0.00014
K13 -0.00190 0.00153 0.00101
K14 -0.00071 -0.00184 -0.00046
K15 -0.00122 -0.00578 0.00174
K16 0.00042 0.00061 -0.00021
Ca1 -0.00122 0.00045 -0.00130
Br1 0.00010 0.00008 -0.00071
Br2 -0.00026 0.00165 -0.00125
Br3 0.00074 -0.00010 -0.00091
Br4 0.00035 0.00141 0.00132
Br5 -0.00454 0.00341 0.00557
Br6 -0.00014 -0.00071 0.00063
Br7 0.00094 0.00011 -0.00058
Br8 -0.00076 -0.00034 0.00081
Br9 -0.00070 0.00100 -0.00006
Br10 0.00003 0.00012 -0.00204
Br11 -0.00081 0.00006 -0.00026
Br12 0.00039 -0.00105 0.00118
Br13 -0.00143 -0.00091 -0.00016
Br14 -0.00076 -0.00018 0.00209
Br15 0.00033 -0.00003 -0.00022
Br16 -0.00106 -0.00105 -0.00117
Br17 0.00074 -0.00040 0.00047
Br18 0.00028 0.00054 0.00063
Br19 0.00058 -0.00053 0.00105
Br20 0.00021 0.00094 0.00150
Br21 0.00138 0.00159 -0.00039
Br22 -0.00052 -0.00114 -0.00018
Br23 0.00066 0.00136 -0.00046
Br24 0.00230 0.00060 0.00386
Br25 -0.00236 0.00198 -0.00026
Br26 -0.00113 0.00315 0.00208
Br27 0.00214 0.00142 -0.00116
Br28 0.00172 -0.00247 0.00043
Br29 0.00043 -0.00018 0.00057
Br30 0.00438 -0.00432 -0.02965
Br31 -0.00282 0.00172 -0.00114
Br32 0.00125 -0.00125 0.00055
Pb1 -0.00005 0.00023 -0.00230
Pb2 -0.00204 0.00021 -0.00190
Pb3 -0.00039 -0.00177 0.00233
Pb4 -0.00069 -0.00384 0.00059
Pb5 0.00159 -0.00257 -0.00387
Pb6 0.00195 0.00077 0.00005
Pb7 -0.00131 0.00542 0.02325
Pb8 -0.00386 0.00318 0.00450
Pb9 -0.00116 -0.00210 0.00189
Pb10 0.00018 0.00044 -0.00345
Pb11 -0.00278 0.00039 0.00195

Br30 moved by 0.00284 0.00416 -0.01413; energy -249274.180430
O1 0.00029 -0.00078 -0.00342
O2 -0.00052 0.00006 0.00910
O3 -0.00312 0.00069 0.00349
O4 0.00202 0.00198 -0.00189
K1 -0.00324 -0.00050 -0.00409
K2 0.00112 -0.00016 -0.00051
K3 0.00063 -0.00100 0.00102
K4 -0.00008 0.00086 0.00162
K5 -0.00112 -0.00093 -0.00083
K6 -0.00008 -0.00059 -0.00024
K7 0.00018 0.00071 0.00035
K8 -0.00054 0.00115 -0.00076
K9 0.00036 -0.00149 0.00018
K10 0.00074 0.00000 0.00072
K11 0.00077 0.00050 0.00031
K12 0.00090 -0.00325 -0.00132
K13 -0.00116 0.00166 0.00236
K14 -0.00017 -0.00157 0.00001
K15 0.00150 0.00332 -0.00068
K16 0.00081 0.00140 0.00111
Ca1 -0.00102 0.00028 0.00308
Br1 -0.00026 0.00011 0.00143
Br2 -0.00162 -0.00093 -0.00063
Br3 0.00096 -0.00017 -0.00030
Br4 0.00068 0.00128 -0.00068
Br5 0.00327 -0.00202 -0.00404
Br6 0.00047 -0.00073 -0.00151
Br7 0.00063 0.00029 0.00111
Br8 0.00033 0.00144 -0.00038
Br9 -0.00045 0.00081 -0.00152
Br10 0.00021 -0.00004 -0.00210
Br11 -0.00081 0.00024 -0.00115
Br12 0.00127 -0.00073 -0.00157
Br13 0.00027 0.00219 -0.00044
Br14 -0.00086 0.00135 -0.00072
Br15 0.00046 0.00014 -0.00132
Br16 0.00115 -0.00061 0.00066
Br17 0.00078 -0.00051 -0.00085
Br18 0.00039 0.00111 -0.00009
Br19 0.00032 -0.00029 0.00072
Br20 -0.00035 0.00051 -0.00001
Br21 -0.00062 0.00154 0.00045
Br22 -0.00016 -0.00072 0.00145
Br23 0.00046 0.00134 -0.00172
Br24 -0.00271 0.00201 -0.00148
Br25 0.00211 -0.00124 0.00048
Br26 0.00094 -0.00579 -0.00479
Br27 -0.00301 -0.00104 0.00034
Br28 -0.00090 0.00264 -0.00184
Br29 0.00049 0.00039 0.00062
Br30 -0.00478 0.00495 0.02958
Br31 0.00242 0.00059 0.00182
Br32 0.00054 -0.00152 -0.00081
Pb1 -0.00021 -0.00099 0.00054
Pb2 -0.00241 0.00031 0.00279
Pb3 -0.00268 -0.00135 -0.00021
Pb4 -0.00326 -0.00224 0.00483
Pb5 0.00130 -0.00071 0.00007
Pb6 -0.00075 0.00071 0.00430
Pb7 0.00490 -0.00003 -0.02014
Pb8 0.00298 -0.00313 -0.00509
Pb9 -0.00001 0.00136 -0.00384
Pb10 -0.00050 -0.00180 -0.00093
Pb11 0.00072 -0.00106 -0.00263

Br31 moved by 0.01500 -0.00001 0.00000; energy -249274.180216
O1 -0.00218 -0.00073 -0.00290
O2 0.01241 0.00879 -0.00852
O3 0.00086 0.00030 -0.00015
O4 0.00082 0.00242 -0.00022
K1 -0.00199 -0.00049 -0.00099
K2 0.00064 -0.00112 -0.00047
K3 0.00036 -0.00080 0.00043
K4 -0.00032 0.00120 0.00164
K5 -0.00058 -0.00116 -0.00108
K6 -0.00017 -0.00050 -0.00130
K7 0.00044 0.00054 0.00009
K8 0.00947 -0.00461 0.00134
K9 0.00055 -0.00132 -0.00052
K10 0.00105 -0.00015 0.00094
K11 0.00039 0.00027 0.00003
K12 0.00338 0.00082 -0.00004
K13 -0.00229 0.00178 0.00128
K14 -0.00068 -0.00196 -0.00022
K15 0.00017 -0.00057 0.00054
K16 0.00058 0.00103 0.00047
Ca1 -0.00062 0.00065 0.00006
Br1 0.00049 0.00108 0.00058
Br2 -0.00093 0.00006 -0.00086
Br3 0.00067 -0.00014 -0.00045
Br4 0.00054 0.00134 0.00033
Br5 -0.00040 0.00051 0.00046
Br6 0.00033 -0.00068 -0.00063
Br7 0.00376 0.00163 0.00437
Br8 -0.00051 0.00066 0.00009
Br9 -0.00073 0.00038 -0.00093
Br10 0.00012 0.00015 -0.00231
Br11 -0.00077 0.00014 -0.00071
Br12 0.00037 -0.00166 0.00141
Br13 -0.00019 0.00055 -0.00037
Br14 -0.00001 -0.00196 0.00236
Br15 0.00036 0.00010 -0.00082
Br16 0.00092 -0.00070 0.00000
Br17 0.00070 -0.00047 -0.00014
Br18 0.00064 0.00035 -0.00005
Br19 0.00251 0.00140 -0.00050
Br20 0.00002 0.00094 0.00091
Br21 0.00015 0.00210 0.00020
Br22 -0.00153 -0.00263 0.00262
Br23 0.00070 0.00138 -0.00111
Br24 -0.00034 0.00130 0.00102
Br25 0.00008 0.00053 -0.00001
Br26 0.00063 0.00032 0.00114
Br27 0.00741 0.00375 -0.00076
Br28 -0.00108 -0.00044 -0.00065
Br29 0.00025 -0.00083 0.00040
Br30 -0.00010 -0.00121 -0.00319
Br31 -0.05594 0.00103 -0.00343
Br32 0.00084 -0.00145 -0.00002
Pb1 -0.00013 -0.00042 -0.00069
Pb2 -0.00175 -0.00025 0.00008
Pb3 -0.00233 -0.00287 0.00117
Pb4 -0.00213 -0.00315 0.00327
Pb5 0.00115 -0.00129 -0.00073
Pb6 0.00368 0.00094 0.00506
Pb7 0.01568 -0.00431 0.00651
Pb8 -0.00129 -0.00039 0.00287
Pb9 0.00290 0.00006 -0.00097
Pb10 0.00039 0.00068 -0.00193
Pb11 0.00252 -0.00096 -0.00399

Br31 moved by -0.01500 0.00001 0.00000; energy -249274.180226
O1 0.00190 -0.00154 0.00067
O2 -0.00972 -0.00295 0.00988
O3 -0.00115 -0.00246 0.00278
O4 0.00096 0.00197 -0.00023
K1 0.00054 -0.00104 -0.00130
K2 0.00135 0.00011 -0.00015
K3 0.00018 -0.00073 0.00045
K4 0.00059 0.00067 0.00219
K5 -0.00046 -0.00052 -0.00031
K6 -0.00004 -0.00061 -0.00150
K7 0.00010 0.00085 -0.00049
K8 -0.01128 0.00707 -0.00178
K9 0.00068 -0.00135 -0.00053
K10 0.00037 -0.00021 0.00084
K11 0.00037 0.00030 0.00010
K12 -0.00029 -0.00700 -0.00142
K13 -0.00077 0.00141 0.00206
K14 -0.00021 -0.00145 -0.00023
K15 0.00012 -0.00182 0.00057
K16 0.00064 0.00097 0.00043
Ca1 -0.00161 0.00008 0.00171
Br1 -0.00064 -0.00089 0.00013
Br2 -0.00094 0.00067 -0.00103
Br3 0.00106 -0.00014 -0.00073
Br4 0.00049 0.00136 0.00032
Br5 -0.00095 0.00093 0.00117
Br6 0.00002 -0.00076 -0.00025
Br7 -0.00224 -0.00126 -0.00393
Br8 0.00008 0.00045 0.00033
Br9 -0.00042 0.00142 -0.00065
Br10 0.00011 -0.00007 -0.00185
Br11 -0.00085 0.00015 -0.00070
Br12 0.00126 -0.00011 -0.00182
Br13 -0.00098 0.00071 -0.00024
Br14 -0.00161 0.00310 -0.00097
Br15 0.00043 0.00001 -0.00071
Br16 -0.00085 -0.00096 -0.00052
Br17 0.00082 -0.00045 -0.00024
Br18 0.00003 0.00131 0.00061
Br19 -0.00162 -0.00225 0.00230
Br20 -0.00016 0.00050 0.00059
Br21 0.00059 0.00105 -0.00016
Br22 0.00087 0.00075 -0.00132
Br23 0.00042 0.00133 -0.00107
Br24 -0.00003 0.00129 0.00139
Br25 -0.00032 0.00021 0.00019
Br26 -0.00078 -0.00295 -0.00383
Br27 -0.00816 -0.00329 -0.00004
Br28 0.00189 0.00053 -0.00071
Br29 0.00067 0.00104 0.00079
Br30 -0.00040 0.00236 0.00337
Br31 0.05460 0.00112 0.00435
Br32 0.00094 -0.00133 -0.00023
Pb1 -0.00013 -0.00034 -0.00107
Pb2 -0.00269 0.00077 0.00082
Pb3 -0.00074 -0.00025 0.00096
Pb4 -0.00180 -0.00295 0.00215
Pb5 0.00168 -0.00194 -0.00284
Pb6 -0.00249 0.00055 -0.00072
Pb7 -0.01062 0.00864 -0.00397
Pb8 0.00040 0.00036 -0.00337
Pb9 -0.00397 -0.00067 -0.00105
Pb10 -0.00070 -0.00202 -0.00247
Pb11 -0.00458 0.00025 0.00327

Br31 moved by -0.00646 0.01354 0.00000; energy -249274.180372
O1 0.00313 -0.00232 0.00192
O2 0.00086 -0.00288 0.00364
O3 0.00332 -0.00214 -0.00160
O4 0.00112 0.00167 -0.00035
K1 -0.00026 -0.00137 -0.00129
K2 0.00092 -0.00020 -0.00016
K3 0.00034 -0.00081 0.00028
K4 0.00040 0.00116 0.00222
K5 -0.00065 -0.00097 -0.00067
K6 -0.00001 -0.00066 -0.00154
K7 0.00011 0.00077 -0.00007
K8 -0.01076 0.00677 -0.00140
K9 0.00056 -0.00144 -0.00072
K10 0.00049 -0.00016 0.00124
K11 0.00039 0.00020 -0.00002
K12 0.00578 0.00908 0.00149
K13 -0.00115 0.00173 0.00218
K14 -0.00045 -0.00202 -0.00031
K15 0.00046 -0.00203 0.00057
K16 0.00070 0.00109 0.00039
Ca1 -0.00164 -0.00013 0.00080
Br1 0.00098 0.00151 0.00066
Br2 -0.00104 0.00087 -0.00116
Br3 0.00184 -0.00054 0.00101
Br4 0.00043 0.00146 0.00034
Br5 -0.00090 0.00095 0.00113
Br6 -0.00084 -0.00117 0.00038
Br7 0.00058 -0.00074 -0.00043
Br8 -0.00072 0.00105 -0.00036
Br9 -0.00054 0.00181 -0.00050
Br10 0.00021 0.00007 -0.00219
Br11 -0.00078 0.00009 -0.00073
Br12 -0.00046 0.00017 -0.00555
Br13 -0.00061 0.00067 -0.00024
Br14 -0.00123 0.00268 -0.00044
Br15 0.00042 -0.00012 -0.00074
Br16 -0.00033 -0.00083 -0.00030
Br17 0.00080 -0.00029 0.00000
Br18 0.00002 0.00123 0.00049
Br19 0.00052 -0.00062 0.00065
Br20 0.00000 0.00085 0.00076
Br21 0.00054 0.00155 0.00016
Br22 -0.00070 0.00155 -0.00469
Br23 0.00051 0.00137 -0.00113
Br24 -0.00015 0.00135 0.00132
Br25 -0.00031 0.00068 0.00004
Br26 0.00122 -0.00177 -0.00136
Br27 -0.00674 -0.00296 0.00002
Br28 -0.00006 -0.00030 -0.00036
Br29 0.00002 0.00207 0.00134
Br30 -0.00055 0.00148 0.00206
Br31 0.02369 -0.02882 0.00760
Br32 0.00089 -0.00159 -0.00015
Pb1 -0.00018 -0.00019 -0.00101
Pb2 -0.00225 0.00178 0.00149
Pb3 -0.00212 -0.00267 0.00119
Pb4 -0.00178 -0.00271 0.00185
Pb5 0.00168 -0.00218 -0.00254
Pb6 -0.00235 0.00277 -0.00029
Pb7 -0.00478 0.00963 -0.00263
Pb8 -0.00070 0.00187 -0.00142
Pb9 -0.00578 0.00240 0.00216
Pb10 0.00047 -0.00241 -0.00257
Pb11 -0.00261 0.00265 -0.00047

Br31 moved by 0.00646 -0.01354 0.00000; energy -249274.180339
O1 -0.00338 0.00006 -0.00414
O2 0.00146 0.00860 -0.00201
O3 -0.00357 -0.00004 0.00419
O4 0.00066 0.00272 -0.00009
K1 -0.00119 -0.00017 -0.00101
K2 0.00107 -0.00081 -0.00045
K3 0.00021 -0.00073 0.00061
K4 -0.00012 0.00072 0.00161
K5 -0.00039 -0.00070 -0.00072
K6 -0.00020 -0.00045 -0.00126
K7 0.00043 0.00062 -0.00034
K8 0.00907 -0.00449 0.00097
K9 0.00067 -0.00123 -0.00033
K10 0.00092 -0.00019 0.00055
K11 0.00037 0.00037 0.00015
K12 -0.00297 -0.01567 -0.00304
K13 -0.00191 0.00147 0.00118
K14 -0.00044 -0.00140 -0.00014
K15 -0.00017 -0.00036 0.00054
K16 0.00053 0.00091 0.00051
Ca1 -0.00060 0.00085 0.00098
Br1 -0.00113 -0.00131 0.00006
Br2 -0.00083 -0.00013 -0.00074
Br3 -0.00013 0.00027 -0.00222
Br4 0.00060 0.00123 0.00030
Br5 -0.00045 0.00050 0.00050
Br6 0.00117 -0.00027 -0.00125
Br7 0.00102 0.00115 0.00098
Br8 0.00029 0.00006 0.00079
Br9 -0.00060 -0.00001 -0.00108
Br10 0.00002 0.00001 -0.00197
Br11 -0.00084 0.00021 -0.00068
Br12 0.00213 -0.00197 0.00525
Br13 -0.00056 0.00059 -0.00036
Br14 -0.00039 -0.00151 0.00181
Br15 0.00037 0.00023 -0.00080
Br16 0.00040 -0.00084 -0.00022
Br17 0.00072 -0.00063 -0.00038
Br18 0.00064 0.00042 0.00006
Br19 0.00040 -0.00018 0.00112
Br20 -0.00014 0.00059 0.00073
Br21 0.00020 0.00160 -0.00013
Br22 0.00001 -0.00336 0.00586
Br23 0.00062 0.00134 -0.00105
Br24 -0.00022 0.00125 0.00109
Br25 0.00006 0.00007 0.00015
Br26 -0.00142 -0.00090 -0.00138
Br27 0.00593 0.00339 -0.00083
Br28 0.00090 0.00040 -0.00101
Br29 0.00089 -0.00181 -0.00013
Br30 0.00005 -0.00030 -0.00182
Br31 -0.02379 0.03125 -0.00684
Br32 0.00089 -0.00118 -0.00010
Pb1 -0.00008 -0.00057 -0.00076
Pb2 -0.00220 -0.00126 -0.00060
Pb3 -0.00095 -0.00045 0.00095
Pb4 -0.00215 -0.00340 0.00356
Pb5 0.00115 -0.00106 -0.00105
Pb6 0.00354 -0.00127 0.00466
Pb7 0.00912 -0.00498 0.00502
Pb8 -0.00021 -0.00188 0.00090
Pb9 0.00465 -0.00305 -0.00411
Pb10 -0.00078 0.00105 -0.00185
Pb11 0.00058 -0.00335 -0.00021

Br31 moved by -0.00284 -0.00416 0.01413; energy -249274.180375
O1 0.00536 -0.00247 0.00495
O2 -0.00954 0.00166 0.00334
O3 -0.00154 -0.00139 0.00275
O4 0.00029 0.00091 0.00212
K1 -0.00074 -0.00078 -0.00034
K2 0.00107 -0.00057 0.00028
K3 0.00055 -0.00085 -0.00057
K4 -0.00048 0.00125 0.00171
K5 -0.00086 -0.00138 -0.00111
K6 0.00005 -0.00077 -0.00186
K7 0.00063 0.00110 -0.00075
K8 0.00045 0.00080 0.00046
K9 0.00031 -0.00152 -0.00159
K10 0.00102 0.00028 0.00026
K11 0.00030 0.00015 -0.00059
K12 0.00037 -0.00615 -0.00077
K13 -0.00125 0.00157 0.00184
K14 -0.00050 -0.00166 0.00011
K15 0.00009 -0.00089 0.00117
K16 0.00074 0.00120 -0.00037
Ca1 -0.00210 -0.00076 0.00028
Br1 -0.00075 -0.00100 -0.00056
Br2 -0.00089 -0.00009 -0.00037
Br3 0.00395 -0.00103 0.00501
Br4 0.00051 0.00111 0.00116
Br5 -0.00101 0.00102 0.00161
Br6 -0.00182 -0.00146 0.00156
Br7 0.00268 0.00100 0.00053
Br8 -0.00036 0.00047 -0.00047
Br9 -0.00040 0.00331 0.00013
Br10 0.00017 0.00014 -0.00111
Br11 -0.00050 -0.00004 -0.00002
Br12 0.00416 -0.00484 0.00751
Br13 -0.00041 0.00074 0.00020
Br14 -0.00076 0.00065 0.00030
Br15 0.00020 -0.00032 -0.00008
Br16 -0.00017 -0.00101 -0.00075
Br17 0.00082 0.00012 0.00073
Br18 0.00015 0.00108 0.00005
Br19 -0.00118 -0.00194 0.00117
Br20 0.00005 0.00086 0.00093
Br21 0.00032 0.00397 -0.00031
Br22 0.00103 -0.00550 0.00503
Br23 0.00052 0.00122 -0.00049
Br24 -0.00017 0.00138 0.00182
Br25 0.00001 0.00022 0.00018
Br26 0.00153 -0.00056 -0.00171
Br27 -0.00020 0.00055 -0.00118
Br28 -0.00217 -0.00077 0.00033
Br29 0.00082 0.00006 -0.00037
Br30 -0.00030 0.00034 -0.00107
Br31 0.00648 0.01612 -0.03080
Br32 0.00151 -0.00105 0.00031
Pb1 -0.00015 0.00040 -0.00308
Pb2 -0.00402 0.00108 -0.00177
Pb3 -0.00122 -0.00089 0.00105
Pb4 -0.00119 -0.00293 -0.00041
Pb5 0.00169 -0.00192 -0.00253
Pb6 -0.00322 0.00162 0.00158
Pb7 0.00114 0.00144 0.00534
Pb8 0.00065 -0.00044 -0.00054
Pb9 0.00009 -0.00132 0.00072
Pb10 -0.00025 -0.00060 -0.00120
Pb11 -0.00158 -0.00094 0.00023

Br31 moved by 0.00284 0.00416 -0.01413; energy -249274.180373
O1 -0.00552 0.00017 -0.00710
O2 0.01213 0.00406 -0.00175
O3 0.00127 -0.00080 -0.00013
O4 0.00149 0.00346 -0.00256
K1 -0.00070 -0.00078 -0.00195
K2 0.00091 -0.00042 -0.00088
K3 -0.00001 -0.00068 0.00146
K4 0.00076 0.00062 0.00210
K5 -0.00017 -0.00029 -0.00030
K6 -0.00026 -0.00034 -0.00094
K7 -0.00008 0.00030 0.00035
K8 -0.00149 0.00122 -0.00082
K9 0.00092 -0.00116 0.00055
K10 0.00039 -0.00064 0.00151
K11 0.00046 0.00042 0.00073
K12 0.00271 0.00005 -0.00072
K13 -0.00181 0.00162 0.00153
K14 -0.00038 -0.00175 -0.00055
K15 0.00021 -0.00151 -0.00007
K16 0.00049 0.00081 0.00126
Ca1 -0.00016 0.00148 0.00152
Br1 0.00060 0.00120 0.00129
Br2 -0.00097 0.00083 -0.00152
Br3 -0.00231 0.00078 -0.00633
Br4 0.00052 0.00157 -0.00052
Br5 -0.00035 0.00043 0.00002
Br6 0.00213 0.00001 -0.00242
Br7 -0.00112 -0.00060 0.00003
Br8 -0.00007 0.00064 0.00089
Br9 -0.00075 -0.00145 -0.00170
Br10 0.00006 -0.00006 -0.00303
Br11 -0.00113 0.00034 -0.00138
Br12 -0.00241 0.00291 -0.00767
Br13 -0.00076 0.00052 -0.00080
Br14 -0.00087 0.00055 0.00103
Br15 0.00060 0.00043 -0.00146
Br16 0.00025 -0.00067 0.00025
Br17 0.00070 -0.00105 -0.00112
Br18 0.00052 0.00056 0.00048
Br19 0.00206 0.00111 0.00060
Br20 -0.00019 0.00058 0.00056
Br21 0.00042 -0.00088 0.00037
Br22 -0.00178 0.00379 -0.00389
Br23 0.00060 0.00148 -0.00170
Br24 -0.00019 0.00122 0.00060
Br25 -0.00026 0.00053 0.00001
Br26 -0.00170 -0.00211 -0.00106
Br27 -0.00072 -0.00018 0.00039
Br28 0.00307 0.00089 -0.00170
Br29 0.00010 0.00015 0.00156
Br30 -0.00020 0.00086 0.00134
Br31 -0.00716 -0.01398 0.03159
Br32 0.00028 -0.00172 -0.00056
Pb1 -0.00011 -0.00116 0.00132
Pb2 -0.00045 -0.00055 0.00266
Pb3 -0.00184 -0.00221 0.00107
Pb4 -0.00273 -0.00317 0.00579
Pb5 0.00114 -0.00132 -0.00108
Pb6 0.00435 0.00000 0.00304
Pb7 0.00273 0.00332 -0.00304
Pb8 -0.00156 0.00042 -0.00002
Pb9 -0.00117 0.00074 -0.00272
Pb10 -0.00007 -0.00077 -0.00317
Pb11 -0.00044 0.00017 -0.00128

Br32 moved by 0.01500 -0.00001 0.00000; energy -249274.180346
O1 0.00760 0.00060 0.00101
O2 0.00099 0.00278 0.00119
O3 -0.00030 -0.00107 0.00150
O4 0.00336 0.00195 -0.00453
K1 -0.00069 -0.00071 -0.00114
K2 0.00137 -0.00075 -0.00006
K3 0.00060 -0.00042 0.00051
K4 0.00016 0.00102 0.00186
K5 -0.00083 -0.00085 -0.00042
K6 0.00168 -0.00041 -0.00128
K7 -0.00049 0.00084 0.00007
K8 -0.00074 0.00107 -0.00004
K9 0.00059 -0.00094 -0.00043
K10 0.00050 -0.00009 0.00073
K11 0.00220 0.00005 -0.00041
K12 0.00133 -0.00312 -0.00092
K13 0.00066 0.00030 -0.00038
K14 -0.00035 -0.00126 -0.00013
K15 0.00019 -0.00122 0.00034
K16 0.00264 -0.00015 0.00150
Ca1 0.01605 -0.00945 0.00578
Br1 -0.00007 0.00001 0.00038
Br2 -0.00104 0.00050 -0.00032
Br3 0.00083 -0.00034 -0.00065
Br4 0.00109 0.00323 -0.00024
Br5 0.00008 0.00083 0.00110
Br6 0.00422 -0.00069 -0.00100
Br7 0.00084 0.00019 0.00027
Br8 -0.00016 0.00076 0.00041
Br9 0.00142 -0.00023 -0.00043
Br10 0.00015 0.00004 -0.00242
Br11 -0.00187 0.00041 -0.00120
Br12 0.00392 -0.00105 0.00289
Br13 -0.00042 0.00098 -0.00039
Br14 -0.00131 0.00058 0.00088
Br15 0.00138 0.00006 -0.00086
Br16 0.00001 -0.00080 -0.00024
Br17 0.00281 -0.00203 -0.00217
Br18 0.00140 0.00168 -0.00057
Br19 0.00121 -0.00081 0.00051
Br20 -0.00148 -0.00010 0.00090
Br21 0.00027 0.00158 0.00003
Br22 -0.00019 -0.00100 0.00079
Br23 0.00079 -0.00016 -0.00113
Br24 0.00007 0.00314 0.00349
Br25 0.00017 0.00024 0.00031
Br26 0.00028 -0.00123 0.00030
Br27 -0.00087 0.00016 -0.00076
Br28 0.00040 0.00022 -0.00044
Br29 0.00059 0.00015 0.00072
Br30 -0.00038 0.00077 0.00052
Br31 -0.00024 0.00113 0.00098
Br32 -0.03932 0.00698 -0.00809
Pb1 -0.00010 -0.00166 0.00064
Pb2 -0.00121 0.00341 0.00242
Pb3 -0.00164 -0.00147 0.00119
Pb4 -0.00625 -0.00300 0.00429
Pb5 0.00058 -0.00186 -0.00292
Pb6 -0.00271 0.00135 0.00102
Pb7 0.00266 0.00219 0.00035
Pb8 -0.00030 -0.00014 -0.00044
Pb9 -0.00053 -0.00021 -0.00156
Pb10 -0.00071 -0.00163 -0.00272
Pb11 -0.00092 -0.00037 -0.00061

Br32 moved by -0.01500 0.00001 0.00000; energy -249274.180315
O1 -0.00797 -0.00289 -0.00327
O2 0.00144 0.00294 0.00039
O3 0.00003 -0.00110 0.00112
O4 -0.00156 0.00243 0.00407
K1 -0.00076 -0.00084 -0.00115
K2 0.00062 -0.00025 -0.00056
K3 -0.00006 -0.00112 0.00038
K4 0.00011 0.00084 0.00197
K5 -0.00021 -0.00083 -0.00098
K6 -0.00168 -0.00054 -0.00151
K7 0.00104 0.00057 -0.00048
K8 -0.00036 0.00098 -0.00033
K9 0.00064 -0.00174 -0.00062
K10 0.00092 -0.00027 0.00106
K11 -0.00144 0.00052 0.00058
K12 0.00173 -0.00299 -0.00054
K13 -0.00367 0.00281 0.00362
K14 -0.00054 -0.00216 -0.00031
K15 0.00011 -0.00118 0.00076
K16 -0.00127 0.00203 -0.00048
Ca1 -0.01928 0.01097 -0.00441
Br1 -0.00008 0.00019 0.00034
Br2 -0.00083 0.00024 -0.00157
Br3 0.00088 0.00008 -0.00058
Br4 -0.00006 -0.00054 0.00089
Br5 -0.00144 0.00062 0.00054
Br6 -0.00385 -0.00075 0.00012
Br7 0.00073 0.00021 0.00025
Br8 -0.00027 0.00034 0.00001
Br9 -0.00258 0.00205 -0.00115
Br10 0.00009 0.00004 -0.00173
Br11 0.00027 -0.00008 -0.00023
Br12 -0.00227 -0.00072 -0.00328
Br13 -0.00076 0.00028 -0.00021
Br14 -0.00030 0.00060 0.00047
Br15 -0.00058 0.00004 -0.00067
Br16 0.00007 -0.00087 -0.00027
Br17 -0.00131 0.00113 0.00180
Br18 -0.00074 -0.00002 0.00110
Br19 -0.00031 -0.00001 0.00127
Br20 0.00135 0.00149 0.00061
Br21 0.00047 0.00154 0.00001
Br22 -0.00050 -0.00085 0.00047
Br23 0.00034 0.00286 -0.00105
Br24 -0.00046 -0.00055 -0.00109
Br25 -0.00042 0.00051 -0.00012
Br26 -0.00045 -0.00143 -0.00304
Br27 0.00000 0.00023 -0.00004
Br28 0.00046 -0.00012 -0.00093
Br29 0.00033 0.00007 0.00048
Br30 -0.00011 0.00041 -0.00028
Br31 -0.00015 0.00118 -0.00029
Br32 0.04203 -0.01025 0.00835
Pb1 -0.00018 0.00089 -0.00241
Pb2 -0.00348 -0.00313 -0.00159
Pb3 -0.00142 -0.00164 0.00094
Pb4 0.00231 -0.00310 0.00109
Pb5 0.00226 -0.00138 -0.00067
Pb6 0.00390 0.00013 0.00335
Pb7 0.00116 0.00256 0.00198
Pb8 -0.00062 0.00012 -0.00009
Pb9 -0.00064 -0.00054 -0.00039
Pb10 0.00039 0.00026 -0.00167
Pb11 -0.00112 -0.00033 -0.00003

Br32 moved by -0.00646 0.01354 0.00000; energy -249274.180284
O1 -0.00430 -0.00602 -0.00210
O2 0.00134 0.00266 0.00073
O3 0.00000 -0.00114 0.00120
O4 0.00262 0.00087 -0.00257
K1 -0.00072 -0.00085 -0.00130
K2 0.00063 -0.00037 0.00030
K3 0.00035 -0.00187 0.00000
K4 0.00022 0.00083 0.00222
K5 -0.00028 -0.00085 -0.00107
K6 0.00049 0.00130 -0.00150
K7 0.00032 -0.00017 -0.00030
K8 -0.00050 0.00108 -0.00021
K9 0.00086 -0.00220 -0.00054
K10 0.00081 -0.00018 0.00108
K11 -0.00049 0.00144 -0.00008
K12 0.00153 -0.00316 -0.00091
K13 -0.00469 0.00452 0.00570
K14 0.00003 -0.00245 -0.00004
K15 0.00014 -0.00118 0.00063
K16 -0.00198 0.00358 -0.00142
Ca1 -0.01602 0.01442 -0.00451
Br1 -0.00008 0.00021 0.00016
Br2 -0.00093 -0.00003 -0.00137
Br3 0.00081 0.00016 -0.00051
Br4 0.00079 0.00218 0.00037
Br5 -0.00087 0.00044 0.00063
Br6 -0.00189 -0.00095 -0.00013
Br7 0.00075 0.00023 0.00031
Br8 -0.00025 0.00068 0.00006
Br9 -0.00283 0.00170 -0.00136
Br10 0.00015 -0.00031 -0.00226
Br11 0.00058 0.00226 -0.00250
Br12 0.00297 -0.00118 0.00196
Br13 -0.00052 0.00098 -0.00043
Br14 -0.00059 0.00103 0.00089
Br15 0.00013 0.00014 -0.00076
Br16 0.00011 -0.00088 -0.00030
Br17 -0.00211 0.00065 0.00204
Br18 0.00034 0.00057 0.00028
Br19 0.00011 0.00011 0.00120
Br20 -0.00019 0.00685 -0.00160
Br21 0.00039 0.00158 0.00013
Br22 -0.00048 -0.00092 0.00057
Br23 -0.00019 0.00321 -0.00101
Br24 0.00155 0.00226 0.00370
Br25 -0.00003 0.00026 0.00015
Br26 -0.00089 -0.00198 -0.00317
Br27 -0.00023 0.00002 -0.00015
Br28 0.00048 0.00017 -0.00069
Br29 0.00032 0.00024 0.00059
Br30 -0.00021 0.00056 0.00009
Br31 -0.00023 0.00094 0.00032
Br32 0.02664 -0.03762 0.00384
Pb1 -0.00096 -0.00084 -0.00065
Pb2 -0.00352 0.00718 0.00224
Pb3 -0.00163 -0.00150 0.00123
Pb4 -0.00054 -0.00091 0.00222
Pb5 0.00080 -0.00110 -0.00226
Pb6 0.00228 0.00241 0.00273
Pb7 0.00171 0.00306 0.00118
Pb8 -0.00063 0.00004 -0.00024
Pb9 -0.00052 -0.00032 -0.00049
Pb10 0.00002 -0.00146 -0.00196
Pb11 -0.00101 -0.00040 -0.00039

Br32 moved by 0.00646 -0.01354 0.00000; energy -249274.180337
O1 0.00405 0.00372 -0.00011
O2 0.00109 0.00306 0.00085
O3 -0.00027 -0.00104 0.00142
O4 -0.00082 0.00350 0.00211
K1 -0.00072 -0.00070 -0.00099
K2 0.00135 -0.00062 -0.00091
K3 0.00018 0.00033 0.00088
K4 0.00005 0.00104 0.00161
K5 -0.00075 -0.00082 -0.00033
K6 -0.00067 -0.00241 -0.00130
K7 0.00022 0.00156 -0.00010
K8 -0.00059 0.00097 -0.00016
K9 0.00038 -0.00048 -0.00051
K10 0.00061 -0.00017 0.00070
K11 0.00125 -0.00087 0.00023
K12 0.00154 -0.00296 -0.00055
K13 0.00175 -0.00141 -0.00256
K14 -0.00091 -0.00097 -0.00041
K15 0.00016 -0.00122 0.00048
K16 0.00340 -0.00171 0.00249
Ca1 0.01264 -0.01300 0.00585
Br1 -0.00007 -0.00002 0.00056
Br2 -0.00094 0.00077 -0.00052
Br3 0.00090 -0.00042 -0.00072
Br4 0.00024 0.00052 0.00028
Br5 -0.00050 0.00101 0.00100
Br6 0.00223 -0.00049 -0.00074
Br7 0.00082 0.00018 0.00022
Br8 -0.00018 0.00043 0.00037
Br9 0.00166 0.00012 -0.00023
Br10 0.00008 0.00039 -0.00190
Br11 -0.00221 -0.00198 0.00113
Br12 -0.00130 -0.00061 -0.00234
Br13 -0.00065 0.00028 -0.00016
Br14 -0.00104 0.00014 0.00047
Br15 0.00067 -0.00003 -0.00078
Br16 -0.00003 -0.00079 -0.00021
Br17 0.00358 -0.00156 -0.00240
Br18 0.00032 0.00107 0.00026
Br19 0.00079 -0.00093 0.00058
Br20 0.00005 -0.00528 0.00302
Br21 0.00035 0.00154 -0.00010
Br22 -0.00020 -0.00094 0.00070
Br23 0.00133 -0.00052 -0.00117
Br24 -0.00191 0.00034 -0.00127
Br25 -0.00022 0.00049 0.00004
Br26 0.00071 -0.00070 0.00043
Br27 -0.00064 0.00038 -0.00065
Br28 0.00037 -0.00007 -0.00068
Br29 0.00059 -0.00003 0.00061
Br30 -0.00029 0.00062 0.00015
Br31 -0.00016 0.00137 0.00038
Br32 -0.02391 0.03431 -0.00361
Pb1 0.00069 0.00007 -0.00110
Pb2 -0.00104 -0.00666 -0.00138
Pb3 -0.00144 -0.00161 0.00090
Pb4 -0.00340 -0.00518 0.00318
Pb5 0.00204 -0.00214 -0.00132
Pb6 -0.00109 -0.00091 0.00160
Pb7 0.00212 0.00170 0.00114
Pb8 -0.00028 -0.00006 -0.00029
Pb9 -0.00065 -0.00043 -0.00146
Pb10 -0.00033 0.00010 -0.00244
Pb11 -0.00103 -0.00029 -0.00026

Br32 moved by -0.00284 -0.00416 0.01413; energy -249274.180480
O1 0.00012 0.00032 -0.00296
O2 0.00109 0.00275 0.00150
O3 -0.00046 -0.00131 0.00181
O4 0.00121 0.00216 -0.00182
K1 -0.00071 -0.00088 -0.00148
K2 0.00110 0.00004 -0.00130
K3 0.00026 -0.00092 0.00101
K4 0.00007 0.00107 0.00135
K5 -0.00048 -0.00083 -0.00094
K6 -0.00115 -0.00145 -0.00005
K7 0.00046 0.00104 0.00012
K8 -0.00042 0.00100 -0.00060
K9 0.00058 -0.00108 -0.00005
K10 0.00058 -0.00011 0.00068
K11 0.00034 -0.00003 0.00043
K12 0.00161 -0.00301 -0.00098
K13 -0.00465 0.00411 0.00733
K14 -0.00071 -0.00153 -0.00030
K15 0.00016 -0.00121 0.00012
K16 0.00226 -0.00078 0.00315
Ca1 0.00257 -0.00449 0.00634
Br1 -0.00011 0.00009 0.00092
Br2 -0.00060 0.00045 -0.00039
Br3 0.00106 -0.00019 -0.00026
Br4 0.00044 0.00089 -0.00031
Br5 -0.00052 0.00076 0.00066
Br6 -0.00036 -0.00064 -0.00106
Br7 0.00066 0.00021 0.00057
Br8 -0.00018 0.00039 0.00047
Br9 0.00004 0.00067 -0.00092
Br10 -0.00022 0.00002 -0.00179
Br11 -0.00232 -0.00357 0.00135
Br12 -0.00040 -0.00083 -0.00127
Br13 -0.00065 0.00051 -0.00011
Br14 -0.00058 0.00062 0.00060
Br15 0.00044 0.00007 -0.00102
Br16 0.00006 -0.00092 0.00007
Br17 -0.00065 0.00069 -0.00048
Br18 -0.00057 0.00022 0.00068
Br19 -0.00007 -0.00011 0.00124
Br20 0.00066 -0.00315 0.00108
Br21 0.00027 0.00178 0.00046
Br22 -0.00012 -0.00084 0.00100
Br23 0.00085 0.00110 -0.00183
Br24 0.00108 0.00353 0.00285
Br25 0.00012 0.00025 0.00043
Br26 0.00148 -0.00139 0.00021
Br27 -0.00021 0.00033 0.00027
Br28 0.00048 0.00018 -0.00027
Br29 0.00043 0.00005 0.00080
Br30 -0.00033 0.00084 0.00075
Br31 -0.00007 0.00125 0.00062
Br32 -0.00163 0.00718 -0.02029
Pb1 0.00126 -0.00028 -0.00017
Pb2 -0.00166 0.00014 0.00376
Pb3 -0.00145 -0.00133 0.00023
Pb4 -0.00098 -0.00304 0.00387
Pb5 0.00075 -0.00163 -0.00274
Pb6 0.00033 -0.00013 0.00270
Pb7 0.00149 0.00185 0.00017
Pb8 -0.00047 -0.00003 -0.00107
Pb9 -0.00060 -0.00037 -0.00202
Pb10 -0.00003 0.00003 -0.00214
Pb11 -0.00096 -0.00056 -0.00101

Br32 moved by 0.00284 0.00416 -0.01413; energy -249274.180478
O1 -0.00033 -0.00258 0.00075
O2 0.00134 0.00297 0.00009
O3 0.00019 -0.00087 0.00081
O4 0.00059 0.00222 0.00133
K1 -0.00073 -0.00067 -0.00081
K2 0.00088 -0.00105 0.00069
K3 0.00029 -0.00062 -0.00012
K4 0.00020 0.00080 0.00248
K5 -0.00056 -0.00084 -0.00045
K6 0.00097 0.00036 -0.00274
K7 0.00008 0.00035 -0.00052
K8 -0.00068 0.00105 0.00022
K9 0.00065 -0.00159 -0.00100
K10 0.00083 -0.00025 0.00110
K11 0.00037 0.00062 -0.00011
K12 0.00145 -0.00311 -0.00049
K13 0.00175 -0.00110 -0.00417
K14 -0.00017 -0.00188 -0.00015
K15 0.00014 -0.00119 0.00098
K16 -0.00094 0.00272 -0.00221
Ca1 -0.00486 0.00522 -0.00450
Br1 -0.00004 0.00011 -0.00020
Br2 -0.00125 0.00029 -0.00150
Br3 0.00064 -0.00008 -0.00097
Br4 0.00060 0.00181 0.00095
Br5 -0.00084 0.00069 0.00096
Br6 0.00069 -0.00080 0.00019
Br7 0.00091 0.00020 -0.00004
Br8 -0.00025 0.00071 -0.00004
Br9 -0.00118 0.00114 -0.00066
Br10 0.00046 0.00006 -0.00237
Br11 0.00067 0.00378 -0.00270
Br12 0.00208 -0.00095 0.00091
Br13 -0.00052 0.00075 -0.00048
Br14 -0.00104 0.00055 0.00075
Br15 0.00036 0.00004 -0.00052
Br16 0.00002 -0.00076 -0.00058
Br17 0.00216 -0.00160 0.00009
Br18 0.00124 0.00144 -0.00014
Br19 0.00098 -0.00071 0.00054
Br20 -0.00081 0.00464 0.00041
Br21 0.00047 0.00134 -0.00042
Br22 -0.00057 -0.00102 0.00027
Br23 0.00027 0.00160 -0.00036
Br24 -0.00144 -0.00091 -0.00043
Br25 -0.00037 0.00050 -0.00024
Br26 -0.00169 -0.00127 -0.00295
Br27 -0.00066 0.00006 -0.00107
Br28 0.00037 -0.00008 -0.00110
Br29 0.00049 0.00017 0.00040
Br30 -0.00017 0.00034 -0.00051
Br31 -0.00032 0.00106 0.00009
Br32 0.00321 -0.00978 0.01986
Pb1 -0.00151 -0.00049 -0.00157
Pb2 -0.00279 0.00043 -0.00284
Pb3 -0.00162 -0.00178 0.00190
Pb4 -0.00295 -0.00307 0.00156
Pb5 0.00208 -0.00161 -0.00085
Pb6 0.00086 0.00162 0.00162
Pb7 0.00234 0.00290 0.00216
Pb8 -0.00044 0.00001 0.00055
Pb9 -0.00056 -0.00038 0.00007
Pb10 -0.00029 -0.00139 -0.00227
Pb11 -0.00108 -0.00014 0.00035

Pb1 moved by 0.01500 -0.00001 0.00000; energy -249274.180200
O1 0.00194 -0.00182 -0.00365
O2 0.00136 0.00290 0.00114
O3 0.00022 -0.00103 0.00224
O4 0.01549 0.00057 -0.00241
K1 -0.00068 -0.00079 -0.00108
K2 0.00087 -0.00049 -0.00029
K3 0.00306 0.00287 0.00100
K4 0.00182 0.00017 0.00602
K5 0.00010 -0.00160 -0.00060
K6 -0.00007 -0.00123 -0.00131
K7 0.00058 0.00135 0.00337
K8 -0.00050 0.00096 -0.00009
K9 0.00413 -0.00593 -0.00262
K10 0.00218 -0.00203 -0.00277
K11 -0.00033 0.00385 0.00095
K12 0.00147 -0.00306 -0.00074
K13 -0.00116 0.00152 0.00154
K14 -0.00031 -0.00167 -0.00028
K15 0.00015 -0.00112 0.00085
K16 0.00722 0.00086 -0.00025
Ca1 -0.00174 0.00049 0.00068
Br1 -0.00019 0.00011 0.00069
Br2 -0.00253 -0.00039 -0.00167
Br3 -0.00100 0.00016 -0.00114
Br4 0.00565 0.00062 -0.00049
Br5 -0.00097 0.00223 0.00142
Br6 0.00018 0.00042 -0.00176
Br7 -0.00012 0.00028 0.00016
Br8 -0.00007 0.00051 0.00030
Br9 -0.00071 0.00130 -0.00054
Br10 0.00323 0.00162 -0.00083
Br11 0.01881 0.00510 -0.00219
Br12 0.00178 -0.00091 0.00034
Br13 0.00336 0.00098 -0.00005
Br14 -0.00088 0.00031 0.00065
Br15 0.01047 -0.00021 0.00119
Br16 0.00069 -0.00089 -0.00064
Br17 0.00102 0.00006 -0.00002
Br18 0.00023 0.00120 0.00025
Br19 0.00031 -0.00040 0.00064
Br20 0.00001 0.00018 0.00043
Br21 0.00052 0.00138 -0.00010
Br22 -0.00106 -0.00078 0.00068
Br23 -0.00269 0.00123 -0.00089
Br24 0.00036 -0.00024 0.00200
Br25 -0.00036 0.00078 0.00005
Br26 0.00018 -0.00122 -0.00142
Br27 -0.00038 0.00020 -0.00031
Br28 0.00114 -0.00065 0.00125
Br29 0.00012 0.00033 0.00101
Br30 -0.00010 0.00032 0.00014
Br31 -0.00020 0.00110 0.00031
Br32 0.00094 -0.00228 0.00110
Pb1 -0.05806 0.00231 0.00029
Pb2 -0.00753 0.00498 -0.00471
Pb3 -0.00163 -0.00174 0.00016
Pb4 -0.00666 -0.01131 0.00809
Pb5 -0.00047 -0.00297 -0.00270
Pb6 -0.00006 0.00039 0.00293
Pb7 0.00186 0.00260 0.00103
Pb8 -0.00275 -0.00025 -0.00149
Pb9 -0.00006 -0.00050 -0.00146
Pb10 0.00034 -0.00093 -0.00347
Pb11 0.00146 0.00017 -0.00092

Pb1 moved by -0.01500 0.00001 0.00000; energy -249274.180207
O1 -0.00221 -0.00038 0.00140
O2 0.00107 0.00283 0.00044
O3 -0.00050 -0.00116 0.00037
O4 -0.01371 0.00349 0.00240
K1 -0.00076 -0.00076 -0.00121
K2 0.00112 -0.00051 -0.00032
K3 -0.00254 -0.00447 -0.00012
K4 -0.00154 0.00169 -0.00215
K5 -0.00113 -0.00008 -0.00079
K6 -0.00013 0.00014 -0.00150
K7 -0.00002 0.00004 -0.00381
K8 -0.00059 0.00109 -0.00027
K9 -0.00288 0.00320 0.00153
K10 -0.00077 0.00170 0.00460
K11 0.00108 -0.00325 -0.00082
K12 0.00160 -0.00306 -0.00072
K13 -0.00191 0.00167 0.00182
K14 -0.00058 -0.00175 -0.00018
K15 0.00015 -0.00128 0.00027
K16 -0.00601 0.00117 0.00113
Ca1 -0.00051 0.00022 0.00110
Br1 0.00003 0.00008 0.00004
Br2 0.00066 0.00111 -0.00024
Br3 0.00270 -0.00041 -0.00011
Br4 -0.00460 0.00205 0.00107
Br5 -0.00040 -0.00079 0.00022
Br6 0.00012 -0.00188 0.00090
Br7 0.00169 0.00013 0.00036
Br8 -0.00037 0.00060 0.00012
Br9 -0.00043 0.00052 -0.00104
Br10 -0.00301 -0.00160 -0.00334
Br11 -0.01857 -0.00418 0.00071
Br12 -0.00013 -0.00086 -0.00073
Br13 -0.00449 0.00021 -0.00049
Br14 -0.00073 0.00086 0.00070
Br15 -0.01084 0.00064 -0.00291
Br16 -0.00060 -0.00079 0.00013
Br17 0.00050 -0.00097 -0.00036
Br18 0.00043 0.00044 0.00029
Br19 0.00059 -0.00041 0.00114
Br20 -0.00015 0.00127 0.00106
Br21 0.00023 0.00175 0.00013
Br22 0.00037 -0.00108 0.00058
Br23 0.00382 0.00148 -0.00126
Br24 -0.00074 0.00284 0.00042
Br25 0.00011 -0.00004 0.00014
Br26 -0.00035 -0.00145 -0.00132
Br27 -0.00050 0.00020 -0.00049
Br28 -0.00034 0.00075 -0.00261
Br29 0.00080 -0.00013 0.00017
Br30 -0.00039 0.00086 0.00008
Br31 -0.00019 0.00121 0.00038
Br32 0.00086 -0.00049 -0.00133
Pb1 0.05709 -0.00345 -0.00225
Pb2 0.00293 -0.00448 0.00568
Pb3 -0.00143 -0.00136 0.00195
Pb4 0.00292 0.00513 -0.00274
Pb5 0.00331 -0.00026 -0.00090
Pb6 0.00128 0.00109 0.00142
Pb7 0.00197 0.00214 0.00131
Pb8 0.00185 0.00024 0.00098
Pb9 -0.00110 -0.00025 -0.00048
Pb10 -0.00067 -0.00042 -0.00088
Pb11 -0.00350 -0.00087 0.00030

Pb1 moved by -0.00646 0.01354 0.00000; energy -249274.179927
O1 -0.00169 -0.00410 0.00463
O2 0.00054 0.00291 0.00181
O3 0.00047 0.00173 -0.00032
O4 -0.00894 0.05343 -0.04513
K1 -0.00087 -0.00053 -0.00145
K2 0.00135 -0.00047 -0.00013
K3 0.00104 -0.00256 0.00057
K4 -0.00100 -0.00014 0.00014
K5 -0.00217 0.00179 -0.00046
K6 0.00020 0.00254 -0.00078
K7 0.00032 -0.00130 -0.00199
K8 -0.00052 0.00104 -0.00032
K9 -0.00494 0.00105 0.00095
K10 -0.00152 -0.00007 0.00344
K11 0.00321 0.00051 0.00000
K12 0.00166 -0.00282 -0.00092
K13 -0.00149 0.00166 0.00124
K14 -0.00066 -0.00186 -0.00009
K15 0.00029 -0.00116 0.00049
K16 -0.00234 0.00161 0.00109
Ca1 -0.00003 0.00257 0.00022
Br1 0.00083 0.00017 -0.00163
Br2 -0.00077 -0.00084 -0.00078
Br3 0.00178 -0.00009 -0.00072
Br4 -0.00099 0.00634 0.00004
Br5 0.00129 -0.00210 -0.00089
Br6 0.00220 -0.00118 0.00140
Br7 0.00097 -0.00011 0.00091
Br8 -0.00110 0.00090 -0.00051
Br9 0.00041 -0.00048 -0.00095
Br10 -0.00113 0.00685 -0.00352
Br11 0.00165 0.00600 -0.00147
Br12 0.00149 0.00011 0.00135
Br13 -0.00299 -0.00217 0.00121
Br14 -0.00061 0.00197 0.00130
Br15 -0.01014 0.00548 -0.00282
Br16 -0.00072 -0.00006 -0.00035
Br17 -0.00012 -0.00273 -0.00025
Br18 0.00037 -0.00013 0.00013
Br19 0.00066 -0.00039 0.00126
Br20 -0.00108 0.00041 0.00062
Br21 -0.00007 0.00045 -0.00033
Br22 0.00021 -0.00087 0.00075
Br23 0.00221 0.00202 -0.00102
Br24 -0.00138 -0.00031 0.00157
Br25 0.00123 -0.00085 0.00025
Br26 -0.00049 -0.00166 -0.00071
Br27 -0.00047 0.00022 -0.00014
Br28 -0.00149 0.00043 0.00090
Br29 0.00192 -0.00076 -0.00105
Br30 -0.00040 0.00074 0.00068
Br31 -0.00023 0.00136 0.00116
Br32 -0.00027 -0.00200 -0.00108
Pb1 0.02733 -0.09184 0.05483
Pb2 0.00875 -0.00448 -0.01151
Pb3 -0.00316 -0.00204 0.00793
Pb4 -0.01107 0.01937 -0.00525
Pb5 0.00343 0.00501 -0.00254
Pb6 -0.00024 0.00226 -0.00087
Pb7 0.00216 0.00233 0.00006
Pb8 0.00091 -0.00254 -0.00211
Pb9 -0.00158 -0.00096 -0.00065
Pb10 -0.00194 -0.00004 0.00296
Pb11 -0.00029 0.00038 -0.00117

Pb1 moved by 0.00646 -0.01354 0.00000; energy -249274.179949
O1 0.00140 0.00191 -0.00687
O2 0.00188 0.00282 -0.00022
O3 -0.00072 -0.00390 0.00294
O4 0.01091 -0.04683 0.04154
K1 -0.00057 -0.00102 -0.00083
K2 0.00064 -0.00053 -0.00048
K3 -0.00048 0.00104 0.00032
K4 0.00128 0.00204 0.00368
K5 0.00116 -0.00348 -0.00094
K6 -0.00041 -0.00366 -0.00204
K7 0.00023 0.00269 0.00160
K8 -0.00057 0.00101 -0.00005
K9 0.00624 -0.00371 -0.00204
K10 0.00294 -0.00030 -0.00164
K11 -0.00245 0.00004 0.00012
K12 0.00142 -0.00330 -0.00054
K13 -0.00158 0.00152 0.00212
K14 -0.00023 -0.00155 -0.00036
K15 0.00001 -0.00124 0.00062
K16 0.00355 0.00038 -0.00020
Ca1 -0.00220 -0.00183 0.00156
Br1 -0.00097 0.00002 0.00234
Br2 -0.00108 0.00161 -0.00110
Br3 -0.00008 -0.00018 -0.00051
Br4 0.00213 -0.00389 0.00019
Br5 -0.00265 0.00357 0.00252
Br6 -0.00186 -0.00025 -0.00226
Br7 0.00059 0.00051 -0.00039
Br8 0.00067 0.00021 0.00093
Br9 -0.00156 0.00230 -0.00063
Br10 0.00134 -0.00621 -0.00034
Br11 -0.00327 -0.00574 0.00006
Br12 0.00016 -0.00189 -0.00174
Br13 0.00189 0.00338 -0.00179
Br14 -0.00100 -0.00079 0.00005
Br15 0.01036 -0.00525 0.00119
Br16 0.00080 -0.00161 -0.00016
Br17 0.00163 0.00181 -0.00013
Br18 0.00030 0.00178 0.00041
Br19 0.00025 -0.00043 0.00051
Br20 0.00095 0.00103 0.00086
Br21 0.00081 0.00267 0.00037
Br22 -0.00090 -0.00098 0.00052
Br23 -0.00109 0.00067 -0.00117
Br24 0.00103 0.00292 0.00085
Br25 -0.00148 0.00160 -0.00006
Br26 0.00031 -0.00101 -0.00203
Br27 -0.00040 0.00018 -0.00066
Br28 0.00234 -0.00035 -0.00226
Br29 -0.00100 0.00097 0.00225
Br30 -0.00009 0.00044 -0.00045
Br31 -0.00016 0.00096 -0.00046
Br32 0.00206 -0.00076 0.00082
Pb1 -0.02735 0.08828 -0.05304
Pb2 -0.01321 0.00498 0.01246
Pb3 0.00010 -0.00106 -0.00578
Pb4 0.00711 -0.02525 0.01043
Pb5 -0.00065 -0.00833 -0.00102
Pb6 0.00144 -0.00078 0.00521
Pb7 0.00166 0.00244 0.00227
Pb8 -0.00185 0.00251 0.00158
Pb9 0.00042 0.00019 -0.00129
Pb10 0.00163 -0.00132 -0.00733
Pb11 -0.00173 -0.00107 0.00051

Pb1 moved by -0.00284 -0.00416 0.01413; energy -249274.179610
O1 -0.00315 0.00500 -0.00500
O2 0.00332 0.00379 -0.00369
O3 0.00132 -0.00181 -0.00113
O4 -0.00052 -0.05462 0.07395
K1 -0.00091 -0.00088 0.00015
K2 0.00119 -0.00045 0.00072
K3 -0.00069 -0.00124 -0.00148
K4 0.00199 0.00193 0.00194
K5 0.00027 -0.00093 -0.00127
K6 0.00040 0.00052 -0.00259
K7 0.00326 0.00112 0.00065
K8 -0.00038 0.00124 0.00103
K9 -0.00041 -0.00042 -0.00337
K10 -0.00136 0.00100 0.00145
K11 0.00055 -0.00028 -0.00198
K12 0.00187 -0.00312 0.00066
K13 -0.00197 0.00161 0.00249
K14 -0.00072 -0.00173 0.00041
K15 0.00019 -0.00118 0.00142
K16 -0.00014 0.00104 -0.00060
Ca1 -0.00221 -0.00174 0.00096
Br1 0.00022 -0.00017 -0.00152
Br2 -0.00030 0.00185 -0.00027
Br3 0.00105 -0.00030 0.00036
Br4 -0.00272 0.00630 0.01702
Br5 -0.00242 0.00260 0.00444
Br6 -0.00152 -0.00116 -0.00082
Br7 0.00163 0.00043 -0.00099
Br8 -0.00095 0.00057 -0.00140
Br9 -0.00027 0.00140 -0.00121
Br10 0.00025 -0.00490 -0.00083
Br11 -0.01135 -0.00485 0.00525
Br12 -0.00085 -0.00048 -0.00339
Br13 -0.00104 0.00520 -0.00133
Br14 -0.00010 0.00038 -0.00104
Br15 0.00463 -0.00339 0.00387
Br16 -0.00081 -0.00114 -0.00126
Br17 0.00166 0.00102 0.00173
Br18 0.00009 0.00065 -0.00055
Br19 0.00013 -0.00055 -0.00022
Br20 -0.00050 0.00063 0.00064
Br21 0.00005 0.00168 -0.00026
Br22 -0.00030 -0.00148 -0.00017
Br23 0.00112 0.00141 -0.00028
Br24 0.00053 0.00240 0.00311
Br25 0.00020 0.00050 -0.00046
Br26 0.00044 -0.00125 -0.00327
Br27 -0.00049 0.00036 -0.00175
Br28 0.00265 0.00117 -0.00432
Br29 0.00140 -0.00058 -0.00128
Br30 -0.00006 0.00070 -0.00144
Br31 0.00000 0.00107 -0.00207
Br32 0.00267 0.00001 0.00103
Pb1 0.01126 0.08053 -0.11714
Pb2 -0.01350 -0.00835 0.02205
Pb3 -0.00164 -0.00115 0.00489
Pb4 0.01281 -0.02274 -0.00363
Pb5 -0.00085 -0.00795 -0.00305
Pb6 0.00223 -0.00089 0.00625
Pb7 0.00158 0.00106 0.00546
Pb8 -0.00095 0.00093 0.00635
Pb9 -0.00209 0.00016 0.00212
Pb10 -0.00079 0.00026 0.00222
Pb11 -0.00501 -0.00077 0.00246

Pb1 moved by 0.00284 0.00416 -0.01413; energy -249274.179595
O1 0.00291 -0.00724 0.00273
O2 -0.00088 0.00193 0.00525
O3 -0.00157 -0.00039 0.00375
O4 0.00184 0.06460 -0.07965
K1 -0.00054 -0.00067 -0.00243
K2 0.00081 -0.00055 -0.00133
K3 0.00124 -0.00027 0.00236
K4 -0.00171 -0.00004 0.00187
K5 -0.00130 -0.00075 -0.00013
K6 -0.00061 -0.00162 -0.00021
K7 -0.00274 0.00027 -0.00105
K8 -0.00072 0.00082 -0.00140
K9 0.00162 -0.00222 0.00233
K10 0.00278 -0.00134 0.00034
K11 0.00022 0.00083 0.00211
K12 0.00119 -0.00300 -0.00212
K13 -0.00109 0.00157 0.00088
K14 -0.00017 -0.00168 -0.00086
K15 0.00011 -0.00122 -0.00031
K16 0.00136 0.00094 0.00151
Ca1 -0.00001 0.00248 0.00083
Br1 -0.00037 0.00036 0.00224
Br2 -0.00155 -0.00109 -0.00161
Br3 0.00066 0.00003 -0.00157
Br4 0.00391 -0.00407 -0.01713
Br5 0.00107 -0.00114 -0.00281
Br6 0.00187 -0.00027 -0.00005
Br7 -0.00004 -0.00002 0.00151
Br8 0.00051 0.00054 0.00181
Br9 -0.00088 0.00041 -0.00037
Br10 -0.00002 0.00499 -0.00327
Br11 0.00987 0.00521 -0.00661
Br12 0.00252 -0.00130 0.00302
Br13 -0.00015 -0.00394 0.00076
Br14 -0.00152 0.00081 0.00239
Br15 -0.00380 0.00351 -0.00537
Br16 0.00088 -0.00055 0.00075
Br17 -0.00015 -0.00195 -0.00211
Br18 0.00058 0.00100 0.00109
Br19 0.00077 -0.00027 0.00200
Br20 0.00036 0.00081 0.00085
Br21 0.00068 0.00146 0.00030
Br22 -0.00039 -0.00039 0.00143
Br23 0.00000 0.00129 -0.00192
Br24 -0.00089 0.00020 -0.00068
Br25 -0.00045 0.00026 0.00066
Br26 -0.00061 -0.00143 0.00052
Br27 -0.00039 0.00004 0.00094
Br28 -0.00177 -0.00106 0.00291
Br29 -0.00047 0.00078 0.00246
Br30 -0.00044 0.00049 0.00166
Br31 -0.00038 0.00124 0.00276
Br32 -0.00090 -0.00279 -0.00129
Pb1 -0.01140 -0.08687 0.12154
Pb2 0.00918 0.00908 -0.02148
Pb3 -0.00140 -0.00192 -0.00279
Pb4 -0.01685 0.01676 0.00907
Pb5 0.00367 0.00466 -0.00056
Pb6 -0.00104 0.00240 -0.00191
Pb7 0.00226 0.00371 -0.00312
Pb8 0.00003 -0.00094 -0.00678
Pb9 0.00091 -0.00092 -0.00404
Pb10 0.00046 -0.00163 -0.00655
Pb11 0.00290 0.00006 -0.00308

Pb2 moved by 0.01500 -0.00001 0.00000; energy -249274.179570
O1 0.02623 -0.01331 -0.00304
O2 0.00134 0.00283 0.00094
O3 -0.00025 -0.00137 0.00158
O4 0.06350 0.00394 -0.05316
K1 -0.00021 -0.00073 -0.00183
K2 0.00100 -0.00014 -0.00078
K3 0.00052 -0.00049 0.00093
K4 0.00019 0.00065 0.00267
K5 -0.00052 -0.00106 -0.00081
K6 0.00230 0.00056 -0.00145
K7 0.00445 0.00299 0.00001
K8 -0.00020 0.00093 -0.00017
K9 0.00051 -0.00323 -0.00006
K10 0.00110 -0.00027 0.00060
K11 -0.00091 0.00086 0.00183
K12 0.00207 -0.00282 -0.00015
K13 0.00364 0.00187 -0.00130
K14 0.00004 -0.00253 -0.00051
K15 0.00002 -0.00122 0.00065
K16 0.00367 0.00052 0.00190
Ca1 -0.01202 -0.00031 -0.00006
Br1 -0.00035 0.00017 0.00093
Br2 -0.00140 0.00001 -0.00148
Br3 0.00047 0.00013 -0.00110
Br4 0.00461 0.00330 -0.00150
Br5 -0.00214 0.00141 0.00180
Br6 -0.00403 -0.00062 -0.00071
Br7 0.00053 0.00022 0.00026
Br8 0.00034 -0.00032 0.00009
Br9 -0.00057 0.00356 -0.00056
Br10 0.00066 0.00058 0.00056
Br11 0.00261 0.00193 -0.00491
Br12 0.02402 0.00691 0.01724
Br13 0.00012 0.00001 0.00017
Br14 -0.00017 0.00347 0.00346
Br15 -0.00077 -0.00086 -0.00009
Br16 0.00021 -0.00100 -0.00029
Br17 0.00245 0.00068 0.00009
Br18 -0.00047 0.00147 0.00062
Br19 -0.00091 -0.00043 0.00104
Br20 0.00036 -0.00026 0.00126
Br21 0.00052 0.00146 -0.00014
Br22 -0.00051 -0.00074 0.00050
Br23 -0.00222 0.00295 -0.00159
Br24 -0.00107 0.00051 -0.00038
Br25 -0.00048 0.00055 0.00012
Br26 0.00220 -0.00120 -0.00154
Br27 0.00013 0.00010 0.00035
Br28 0.00019 -0.00028 -0.00029
Br29 0.00062 0.00088 0.00068
Br30 -0.00010 0.00040 0.00029
Br31 0.00028 0.00136 -0.00140
Br32 0.00209 -0.00217 0.00048
Pb1 -0.00537 0.00931 -0.01115
Pb2 -0.13916 0.01113 0.05658
Pb3 -0.00126 -0.00156 -0.00013
Pb4 0.01653 -0.01898 -0.01311
Pb5 0.00287 -0.00161 -0.00158
Pb6 0.00837 -0.00900 0.01021
Pb7 -0.00085 0.00279 0.00090
Pb8 -0.00075 0.00020 -0.00071
Pb9 -0.00057 -0.00074 -0.00107
Pb10 -0.00290 -0.00316 -0.00207
Pb11 -0.00065 -0.00023 0.00038

Pb2 moved by -0.01500 0.00001 0.00000; energy -249274.179617
O1 -0.02728 0.01238 0.00082
O2 0.00109 0.00289 0.00065
O3 0.00000 -0.00080 0.00104
O4 -0.06392 0.00023 0.05641
K1 -0.00122 -0.00082 -0.00047
K2 0.00099 -0.00086 0.00016
K3 0.00003 -0.00105 -0.00003
K4 0.00009 0.00122 0.00117
K5 -0.00051 -0.00061 -0.00058
K6 -0.00248 -0.00164 -0.00135
K7 -0.00392 -0.00161 -0.00044
K8 -0.00090 0.00112 -0.00020
K9 0.00070 0.00054 -0.00099
K10 0.00033 -0.00009 0.00120
K11 0.00166 -0.00029 -0.00168
K12 0.00101 -0.00329 -0.00129
K13 -0.00663 0.00132 0.00460
K14 -0.00093 -0.00089 0.00006
K15 0.00028 -0.00118 0.00046
K16 -0.00241 0.00148 -0.00098
Ca1 0.00968 0.00095 0.00181
Br1 0.00020 0.00002 -0.00021
Br2 -0.00047 0.00073 -0.00042
Br3 0.00123 -0.00039 -0.00014
Br4 -0.00360 -0.00071 0.00219
Br5 0.00078 0.00004 -0.00017
Br6 0.00434 -0.00083 -0.00015
Br7 0.00104 0.00019 0.00026
Br8 -0.00076 0.00143 0.00033
Br9 -0.00058 -0.00172 -0.00102
Br10 -0.00042 -0.00049 -0.00471
Br11 -0.00421 -0.00160 0.00343
Br12 -0.02319 -0.00895 -0.01860
Br13 -0.00129 0.00123 -0.00076
Br14 -0.00144 -0.00225 -0.00205
Br15 0.00153 0.00096 -0.00145
Br16 -0.00013 -0.00067 -0.00022
Br17 -0.00092 -0.00160 -0.00047
Br18 0.00112 0.00017 -0.00007
Br19 0.00178 -0.00039 0.00075
Br20 -0.00050 0.00169 0.00024
Br21 0.00021 0.00166 0.00018
Br22 -0.00018 -0.00112 0.00076
Br23 0.00330 -0.00021 -0.00060
Br24 0.00069 0.00208 0.00278
Br25 0.00023 0.00020 0.00007
Br26 -0.00238 -0.00146 -0.00119
Br27 -0.00100 0.00030 -0.00114
Br28 0.00067 0.00037 -0.00109
Br29 0.00030 -0.00066 0.00052
Br30 -0.00039 0.00078 -0.00006
Br31 -0.00066 0.00096 0.00208
Br32 -0.00018 -0.00051 -0.00069
Pb1 0.00509 -0.01005 0.00932
Pb2 0.13866 -0.01174 -0.05858
Pb3 -0.00179 -0.00153 0.00225
Pb4 -0.02057 0.01306 0.01875
Pb5 -0.00003 -0.00162 -0.00200
Pb6 -0.00718 0.01053 -0.00594
Pb7 0.00465 0.00198 0.00144
Pb8 -0.00017 -0.00023 0.00020
Pb9 -0.00060 -0.00003 -0.00086
Pb10 0.00255 0.00181 -0.00228
Pb11 -0.00139 -0.00047 -0.00102

Pb2 moved by -0.00646 0.01354 0.00000; energy -249274.179964
O1 -0.01712 0.03056 0.00206
O2 0.00098 0.00333 0.00065
O3 -0.00028 -0.00085 0.00123
O4 -0.02490 0.01487 0.01923
K1 -0.00116 -0.00086 -0.00049
K2 0.00154 -0.00022 -0.00046
K3 0.00062 -0.00026 0.00013
K4 -0.00005 0.00113 0.00124
K5 -0.00074 -0.00063 -0.00029
K6 0.00000 0.00173 -0.00108
K7 0.00048 -0.00065 -0.00036
K8 -0.00081 0.00115 -0.00041
K9 -0.00134 0.00098 -0.00166
K10 0.00055 -0.00018 0.00105
K11 0.00120 -0.00031 0.00079
K12 0.00156 -0.00315 -0.00046
K13 -0.00359 -0.00002 0.00185
K14 -0.00108 -0.00052 -0.00023
K15 0.00019 -0.00116 0.00071
K16 -0.00048 0.00016 0.00064
Ca1 0.00642 0.01862 0.00043
Br1 0.00002 -0.00018 0.00028
Br2 -0.00066 0.00065 -0.00082
Br3 0.00119 -0.00052 -0.00039
Br4 -0.00194 -0.00146 0.00360
Br5 0.00045 -0.00021 -0.00006
Br6 0.00352 -0.00032 -0.00076
Br7 0.00097 0.00021 0.00026
Br8 -0.00076 0.00078 0.00000
Br9 0.00174 -0.00286 -0.00023
Br10 -0.00063 0.00138 -0.00337
Br11 -0.00161 0.00080 0.00250
Br12 -0.00791 0.00156 -0.00601
Br13 -0.00099 0.00048 -0.00003
Br14 -0.00092 -0.00066 -0.00104
Br15 0.00065 0.00213 -0.00126
Br16 -0.00012 -0.00079 -0.00025
Br17 0.00090 -0.00239 -0.00196
Br18 0.00055 -0.00103 0.00013
Br19 0.00069 -0.00009 0.00078
Br20 -0.00169 -0.00098 0.00073
Br21 0.00029 0.00161 -0.00009
Br22 -0.00004 -0.00099 0.00074
Br23 0.00278 0.00074 -0.00076
Br24 -0.00038 0.00090 0.00180
Br25 0.00004 0.00029 0.00002
Br26 -0.00131 -0.00215 0.00190
Br27 -0.00068 0.00065 -0.00048
Br28 0.00034 0.00009 -0.00076
Br29 0.00135 -0.00129 -0.00041
Br30 -0.00040 0.00080 0.00002
Br31 -0.00086 0.00238 0.00217
Br32 0.00343 0.00734 0.00255
Pb1 0.00637 -0.00715 -0.00478
Pb2 0.06932 -0.06838 -0.02959
Pb3 -0.00161 -0.00148 0.00158
Pb4 -0.02298 0.00049 0.02685
Pb5 0.00092 -0.00114 -0.00147
Pb6 -0.01326 0.00288 -0.01580
Pb7 0.00325 -0.00007 0.00171
Pb8 -0.00018 -0.00022 -0.00026
Pb9 -0.00083 -0.00005 -0.00190
Pb10 0.00012 0.00486 0.00112
Pb11 -0.00114 -0.00037 -0.00087

Pb2 moved by 0.00646 -0.01354 0.00000; energy -249274.179953
O1 0.01410 -0.02895 -0.00441
O2 0.00145 0.00240 0.00093
O3 0.00001 -0.00132 0.00139
O4 0.02679 -0.01069 -0.01970
K1 -0.00028 -0.00068 -0.00181
K2 0.00045 -0.00078 -0.00016
K3 -0.00007 -0.00128 0.00076
K4 0.00032 0.00074 0.00259
K5 -0.00029 -0.00104 -0.00111
K6 -0.00022 -0.00287 -0.00172
K7 0.00009 0.00206 -0.00004
K8 -0.00029 0.00090 0.00003
K9 0.00259 -0.00366 0.00063
K10 0.00086 -0.00018 0.00073
K11 -0.00044 0.00087 -0.00067
K12 0.00151 -0.00297 -0.00099
K13 0.00051 0.00323 0.00152
K14 0.00020 -0.00289 -0.00023
K15 0.00010 -0.00123 0.00039
K16 0.00170 0.00185 0.00025
Ca1 -0.00856 -0.01764 0.00134
Br1 -0.00018 0.00038 0.00044
Br2 -0.00120 0.00008 -0.00107
Br3 0.00052 0.00025 -0.00084
Br4 0.00300 0.00410 -0.00299
Br5 -0.00180 0.00165 0.00168
Br6 -0.00318 -0.00112 -0.00012
Br7 0.00059 0.00020 0.00027
Br8 0.00035 0.00031 0.00044
Br9 -0.00289 0.00470 -0.00135
Br10 0.00086 -0.00130 -0.00077
Br11 0.00001 -0.00053 -0.00391
Br12 0.00969 -0.00334 0.00572
Br13 -0.00018 0.00077 -0.00056
Br14 -0.00069 0.00183 0.00240
Br15 0.00011 -0.00202 -0.00027
Br16 0.00020 -0.00089 -0.00026
Br17 0.00063 0.00147 0.00156
Br18 0.00013 0.00269 0.00041
Br19 0.00021 -0.00073 0.00099
Br20 0.00154 0.00241 0.00077
Br21 0.00045 0.00152 0.00013
Br22 -0.00064 -0.00086 0.00054
Br23 -0.00168 0.00196 -0.00143
Br24 0.00002 0.00170 0.00061
Br25 -0.00028 0.00045 0.00017
Br26 0.00111 -0.00051 -0.00461
Br27 -0.00019 -0.00025 -0.00032
Br28 0.00051 0.00001 -0.00061
Br29 -0.00045 0.00151 0.00163
Br30 -0.00010 0.00037 0.00022
Br31 0.00047 -0.00005 -0.00147
Br32 -0.00150 -0.01003 -0.00276
Pb1 -0.00666 0.00658 0.00295
Pb2 -0.07098 0.06480 0.03042
Pb3 -0.00146 -0.00163 0.00054
Pb4 0.01879 -0.00665 -0.02110
Pb5 0.00191 -0.00209 -0.00212
Pb6 0.01428 -0.00136 0.01996
Pb7 0.00056 0.00481 0.00064
Pb8 -0.00074 0.00019 -0.00027
Pb9 -0.00033 -0.00071 -0.00006
Pb10 -0.00044 -0.00625 -0.00557
Pb11 -0.00090 -0.00033 0.00022

Pb2 moved by -0.00284 -0.00416 0.01413; energy -249274.179588
O1 -0.00580 -0.00472 0.01772
O2 0.00195 0.00497 -0.00284
O3 0.00101 -0.00007 -0.00058
O4 -0.06493 -0.00791 0.08121
K1 -0.00117 -0.00068 0.00022
K2 0.00078 -0.00076 -0.00002
K3 -0.00012 -0.00133 -0.00016
K4 0.00059 0.00068 0.00375
K5 -0.00030 -0.00068 -0.00012
K6 -0.00081 -0.00171 -0.00232
K7 -0.00030 0.00061 -0.00390
K8 -0.00043 0.00092 0.00056
K9 0.00196 -0.00264 -0.00142
K10 0.00043 -0.00017 0.00202
K11 0.00133 0.00210 0.00065
K12 0.00212 -0.00277 0.00104
K13 -0.00448 0.00102 0.00156
K14 -0.00104 -0.00138 -0.00077
K15 0.00014 -0.00102 0.00166
K16 0.00084 0.00189 -0.00084
Ca1 -0.00129 -0.00598 -0.00339
Br1 0.00039 0.00004 -0.00144
Br2 -0.00119 0.00007 -0.00169
Br3 0.00014 0.00032 -0.00200
Br4 -0.00129 0.00209 0.00512
Br5 0.00048 0.00024 -0.00025
Br6 0.00103 -0.00059 0.00323
Br7 0.00107 0.00032 -0.00078
Br8 0.00008 -0.00035 -0.00038
Br9 -0.00105 0.00277 0.00099
Br10 0.00093 -0.00202 -0.00575
Br11 -0.00324 0.00068 -0.00185
Br12 0.00771 0.00423 0.01194
Br13 -0.00092 0.00259 -0.00183
Br14 -0.00062 -0.00183 -0.00011
Br15 0.00399 -0.00029 -0.00145
Br16 -0.00026 -0.00071 -0.00119
Br17 -0.00048 -0.00162 0.00109
Br18 -0.00013 0.00019 0.00078
Br19 -0.00033 -0.00056 0.00072
Br20 0.00053 0.00141 0.00165
Br21 0.00029 0.00127 -0.00072
Br22 -0.00082 -0.00111 -0.00042
Br23 0.00070 0.00121 0.00091
Br24 0.00008 0.00175 0.00154
Br25 -0.00022 0.00044 -0.00082
Br26 -0.00071 0.00048 -0.00282
Br27 0.00014 0.00067 -0.00143
Br28 0.00101 0.00045 -0.00252
Br29 0.00014 -0.00020 0.00040
Br30 0.00017 -0.00018 -0.00239
Br31 -0.00049 0.00164 -0.00168
Br32 0.00170 -0.00096 0.00338
Pb1 -0.00545 -0.01635 0.02021
Pb2 0.07832 0.01184 -0.13116
Pb3 -0.00200 -0.00204 0.00471
Pb4 -0.01863 0.02180 -0.00008
Pb5 0.00039 -0.00190 0.00004
Pb6 0.00893 -0.00852 0.00195
Pb7 0.00120 0.00040 0.00783
Pb8 -0.00102 -0.00019 0.00274
Pb9 -0.00097 -0.00115 0.00165
Pb10 0.00139 0.00344 -0.00474
Pb11 -0.00146 -0.00013 0.00257

Pb2 moved by 0.00284 0.00416 -0.01413; energy -249274.179598
O1 0.00537 0.00249 -0.01992
O2 0.00048 0.00074 0.00444
O3 -0.00127 -0.00210 0.00320
O4 0.06135 0.01203 -0.07604
K1 -0.00027 -0.00087 -0.00251
K2 0.00121 -0.00024 -0.00059
K3 0.00066 -0.00021 0.00104
K4 -0.00031 0.00119 0.00009
K5 -0.00074 -0.00099 -0.00128
K6 0.00058 0.00058 -0.00048
K7 0.00084 0.00079 0.00348
K8 -0.00067 0.00113 -0.00092
K9 -0.00071 -0.00004 0.00036
K10 0.00099 -0.00019 -0.00023
K11 -0.00055 -0.00151 -0.00053
K12 0.00095 -0.00335 -0.00249
K13 0.00142 0.00217 0.00183
K14 0.00016 -0.00203 0.00033
K15 0.00016 -0.00138 -0.00055
K16 0.00038 0.00013 0.00171
Ca1 -0.00093 0.00663 0.00523
Br1 -0.00053 0.00016 0.00215
Br2 -0.00067 0.00067 -0.00020
Br3 0.00156 -0.00058 0.00077
Br4 0.00228 0.00055 -0.00443
Br5 -0.00182 0.00121 0.00187
Br6 -0.00069 -0.00085 -0.00409
Br7 0.00050 0.00008 0.00130
Br8 -0.00051 0.00145 0.00080
Br9 -0.00012 -0.00093 -0.00258
Br10 -0.00068 0.00208 0.00159
Br11 0.00161 -0.00039 0.00053
Br12 -0.00644 -0.00617 -0.01265
Br13 -0.00026 -0.00132 0.00122
Br14 -0.00099 0.00300 0.00142
Br15 -0.00320 0.00038 -0.00008
Br16 0.00034 -0.00096 0.00068
Br17 0.00199 0.00071 -0.00146
Br18 0.00080 0.00147 -0.00024
Br19 0.00123 -0.00026 0.00106
Br20 -0.00066 0.00005 -0.00017
Br21 0.00045 0.00185 0.00075
Br22 0.00013 -0.00074 0.00169
Br23 0.00044 0.00148 -0.00309
Br24 -0.00044 0.00085 0.00090
Br25 -0.00003 0.00031 0.00101
Br26 0.00054 -0.00317 0.00008
Br27 -0.00102 -0.00027 0.00063
Br28 -0.00015 -0.00034 0.00114
Br29 0.00078 0.00042 0.00080
Br30 -0.00067 0.00136 0.00263
Br31 0.00010 0.00067 0.00235
Br32 0.00016 -0.00173 -0.00361
Pb1 0.00500 0.01536 -0.02159
Pb2 -0.07653 -0.01089 0.12623
Pb3 -0.00106 -0.00107 -0.00257
Pb4 0.01456 -0.02763 0.00537
Pb5 0.00243 -0.00134 -0.00364
Pb6 -0.00774 0.01003 0.00251
Pb7 0.00262 0.00437 -0.00554
Pb8 0.00010 0.00016 -0.00325
Pb9 -0.00020 0.00039 -0.00359
Pb10 -0.00171 -0.00482 0.00036
Pb11 -0.00058 -0.00057 -0.00321

Pb3 moved by 0.01500 -0.00001 0.00000; energy -249274.179997
O1 -0.00054 -0.00125 -0.00058
O2 0.00258 -0.00295 0.00197
O3 0.04394 0.04198 0.00237
O4 0.00086 0.00229 0.00045
K1 -0.00055 -0.00279 -0.00339
K2 -0.00073 -0.00032 0.00177
K3 0.00057 -0.00085 0.00034
K4 0.00162 -0.00108 -0.00039
K5 -0.00410 -0.00153 -0.00009
K6 -0.00017 -0.00057 -0.00093
K7 0.00018 0.00065 -0.00027
K8 0.00158 -0.00073 0.00145
K9 0.00045 -0.00152 -0.00045
K10 0.00514 0.00365 0.00667
K11 0.00143 0.00055 -0.00192
K12 0.00037 -0.00120 0.00171
K13 -0.00152 0.00146 0.00171
K14 -0.00001 -0.00178 -0.00086
K15 0.00488 0.00064 0.00055
K16 0.00084 0.00123 0.00057
Ca1 -0.00083 0.00043 0.00040
Br1 0.00588 -0.00030 -0.00760
Br2 -0.00323 -0.00046 -0.00075
Br3 0.00092 -0.00035 -0.00019
Br4 0.00049 0.00163 0.00064
Br5 -0.00065 0.00064 -0.00056
Br6 0.00050 -0.00065 -0.00026
Br7 0.00171 0.00112 0.00015
Br8 -0.00161 0.00017 -0.00205
Br9 -0.00088 0.00105 -0.00082
Br10 0.00327 0.00154 0.00238
Br11 -0.00073 0.00033 -0.00027
Br12 0.00082 -0.00109 -0.00010
Br13 0.00001 0.00166 -0.00095
Br14 -0.00104 0.00028 0.00106
Br15 0.00090 0.00004 -0.00104
Br16 0.00900 -0.00328 0.00192
Br17 0.00078 -0.00058 0.00009
Br18 0.00019 0.00077 -0.00025
Br19 0.00064 0.00022 0.00115
Br20 0.00001 0.00069 0.00079
Br21 0.00191 -0.00171 -0.00073
Br22 -0.00318 -0.00305 -0.00013
Br23 0.00050 0.00138 -0.00097
Br24 -0.00204 0.00149 -0.00088
Br25 0.01236 -0.00010 -0.00056
Br26 -0.00003 -0.00151 -0.00043
Br27 0.00099 0.00172 -0.00056
Br28 0.00003 -0.00090 -0.00016
Br29 -0.00104 0.00048 0.00155
Br30 -0.00207 0.00045 0.00092
Br31 -0.00099 0.00013 0.00021
Br32 0.00078 -0.00154 -0.00011
Pb1 -0.00023 -0.00221 -0.00156
Pb2 -0.00196 0.00031 0.00002
Pb3 -0.08349 -0.05482 0.00620
Pb4 -0.00266 -0.00258 0.00141
Pb5 0.00680 -0.00367 0.00379
Pb6 0.00092 0.00087 0.00173
Pb7 0.00124 0.00341 -0.00112
Pb8 -0.01282 0.00630 -0.00029
Pb9 0.01099 0.01063 -0.01189
Pb10 0.00175 -0.00093 -0.00165
Pb11 -0.00074 0.00614 0.00075

Pb3 moved by -0.01500 0.00001 0.00000; energy -249274.180037
O1 0.00029 -0.00101 -0.00164
O2 -0.00016 0.00862 -0.00032
O3 -0.04496 -0.04659 0.00040
O4 0.00093 0.00209 -0.00092
K1 -0.00089 0.00125 0.00112
K2 0.00269 -0.00067 -0.00238
K3 -0.00002 -0.00068 0.00054
K4 -0.00134 0.00293 0.00420
K5 0.00307 -0.00018 -0.00128
K6 -0.00004 -0.00053 -0.00187
K7 0.00036 0.00074 -0.00014
K8 -0.00266 0.00276 -0.00181
K9 0.00078 -0.00115 -0.00060
K10 -0.00374 -0.00407 -0.00494
K11 -0.00067 0.00001 0.00203
K12 0.00267 -0.00492 -0.00316
K13 -0.00154 0.00173 0.00165
K14 -0.00086 -0.00163 0.00040
K15 -0.00454 -0.00303 0.00056
K16 0.00038 0.00078 0.00032
Ca1 -0.00140 0.00030 0.00138
Br1 -0.00600 0.00049 0.00840
Br2 0.00135 0.00119 -0.00114
Br3 0.00078 0.00009 -0.00103
Br4 0.00054 0.00105 -0.00001
Br5 -0.00072 0.00081 0.00220
Br6 -0.00017 -0.00078 -0.00062
Br7 -0.00015 -0.00070 0.00037
Br8 0.00117 0.00093 0.00244
Br9 -0.00027 0.00076 -0.00077
Br10 -0.00300 -0.00146 -0.00649
Br11 -0.00088 -0.00004 -0.00114
Br12 0.00084 -0.00069 -0.00028
Br13 -0.00118 -0.00041 0.00036
Br14 -0.00058 0.00090 0.00030
Br15 -0.00012 0.00007 -0.00049
Br16 -0.00820 0.00109 -0.00219
Br17 0.00074 -0.00033 -0.00047
Br18 0.00048 0.00088 0.00078
Br19 0.00026 -0.00103 0.00063
Br20 -0.00015 0.00075 0.00070
Br21 -0.00111 0.00483 0.00076
Br22 0.00248 0.00119 0.00138
Br23 0.00062 0.00133 -0.00121
Br24 0.00167 0.00111 0.00329
Br25 -0.01377 0.00129 0.00057
Br26 -0.00015 -0.00116 -0.00231
Br27 -0.00186 -0.00132 -0.00024
Br28 0.00080 0.00098 -0.00122
Br29 0.00194 -0.00027 -0.00035
Br30 0.00157 0.00072 -0.00070
Br31 0.00060 0.00218 0.00048
Br32 0.00100 -0.00123 -0.00015
Pb1 -0.00003 0.00149 -0.00018
Pb2 -0.00250 0.00022 0.00087
Pb3 0.08158 0.05430 -0.00442
Pb4 -0.00126 -0.00353 0.00402
Pb5 -0.00396 0.00045 -0.00738
Pb6 0.00027 0.00062 0.00261
Pb7 0.00258 0.00138 0.00345
Pb8 0.01181 -0.00617 -0.00022
Pb9 -0.01209 -0.01151 0.00996
Pb10 -0.00204 -0.00043 -0.00272
Pb11 -0.00130 -0.00676 -0.00140

Pb3 moved by -0.00646 0.01354 0.00000; energy -249274.179913
O1 0.00016 -0.00113 -0.00081
O2 -0.00237 -0.00038 0.00517
O3 0.02605 0.06714 0.00502
O4 0.00071 0.00232 -0.00001
K1 -0.00205 0.00181 0.00153
K2 0.00216 -0.00153 -0.00252
K3 0.00024 -0.00042 0.00054
K4 -0.00166 0.00274 0.00405
K5 0.00001 0.00359 -0.00562
K6 0.00000 -0.00056 -0.00201
K7 0.00041 0.00079 -0.00012
K8 -0.00207 0.00279 -0.00124
K9 0.00063 -0.00114 -0.00074
K10 0.00269 -0.00372 0.00151
K11 -0.00007 -0.00067 -0.00004
K12 0.00360 -0.00086 0.00197
K13 -0.00170 0.00183 0.00137
K14 -0.00111 -0.00162 0.00053
K15 -0.00275 -0.00368 0.00146
K16 0.00057 0.00074 0.00022
Ca1 -0.00133 0.00004 0.00031
Br1 -0.00088 0.00472 0.00127
Br2 0.00042 0.00162 -0.00071
Br3 0.00054 -0.00087 -0.00063
Br4 0.00042 0.00128 0.00067
Br5 -0.00056 0.00084 0.00220
Br6 -0.00018 -0.00077 -0.00032
Br7 0.00015 -0.00326 0.00006
Br8 -0.00026 0.00143 0.00087
Br9 -0.00038 0.00095 -0.00057
Br10 -0.00114 0.00479 0.00345
Br11 -0.00072 0.00016 -0.00099
Br12 0.00076 -0.00085 0.00008
Br13 -0.00057 -0.00128 -0.00048
Br14 -0.00034 0.00041 0.00072
Br15 0.00027 0.00011 -0.00090
Br16 -0.01149 0.01003 -0.00449
Br17 0.00077 -0.00018 0.00023
Br18 0.00042 0.00092 0.00078
Br19 0.00051 -0.00103 0.00042
Br20 -0.00011 0.00088 0.00077
Br21 -0.00081 -0.00083 -0.00005
Br22 -0.00007 -0.00208 -0.00011
Br23 0.00062 0.00127 -0.00112
Br24 0.00135 0.00073 0.00341
Br25 -0.00430 0.00236 0.00122
Br26 0.00004 -0.00115 -0.00044
Br27 -0.00066 -0.00133 0.00069
Br28 -0.00257 -0.00202 -0.00249
Br29 0.00021 0.00108 0.00133
Br30 0.00058 -0.00209 -0.00123
Br31 -0.00103 -0.00007 0.00031
Br32 0.00102 -0.00122 0.00013
Pb1 -0.00026 -0.00012 -0.00041
Pb2 -0.00236 0.00032 0.00020
Pb3 -0.01433 -0.11244 0.00355
Pb4 -0.00151 -0.00349 0.00305
Pb5 -0.00313 0.00218 -0.00720
Pb6 0.00076 0.00086 0.00162
Pb7 0.00213 0.00543 -0.00007
Pb8 0.00346 0.02287 0.00007
Pb9 0.01056 -0.00195 -0.01223
Pb10 -0.00055 -0.00081 -0.00302
Pb11 0.00108 0.00454 -0.00019

Pb3 moved by 0.00646 -0.01354 0.00000; energy -249274.179925
O1 -0.00041 -0.00113 -0.00142
O2 0.00485 0.00605 -0.00358
O3 -0.02853 -0.07168 -0.00225
O4 0.00108 0.00205 -0.00046
K1 0.00060 -0.00334 -0.00379
K2 -0.00018 0.00054 0.00191
K3 0.00030 -0.00112 0.00035
K4 0.00194 -0.00087 -0.00023
K5 -0.00103 -0.00521 0.00414
K6 -0.00021 -0.00055 -0.00080
K7 0.00014 0.00060 -0.00028
K8 0.00097 -0.00073 0.00087
K9 0.00061 -0.00153 -0.00032
K10 -0.00123 0.00336 0.00030
K11 0.00082 0.00124 0.00018
K12 -0.00051 -0.00527 -0.00341
K13 -0.00136 0.00136 0.00199
K14 0.00023 -0.00179 -0.00098
K15 0.00304 0.00128 -0.00035
K16 0.00066 0.00127 0.00067
Ca1 -0.00090 0.00069 0.00148
Br1 0.00075 -0.00454 -0.00063
Br2 -0.00228 -0.00087 -0.00118
Br3 0.00116 0.00061 -0.00059
Br4 0.00062 0.00140 -0.00003
Br5 -0.00080 0.00061 -0.00055
Br6 0.00051 -0.00067 -0.00055
Br7 0.00140 0.00362 0.00046
Br8 -0.00016 -0.00033 -0.00045
Br9 -0.00077 0.00086 -0.00101
Br10 0.00134 -0.00470 -0.00765
Br11 -0.00090 0.00013 -0.00042
Br12 0.00090 -0.00093 -0.00046
Br13 -0.00060 0.00252 -0.00011
Br14 -0.00128 0.00077 0.00063
Br15 0.00051 0.00000 -0.00063
Br16 0.01258 -0.01241 0.00435
Br17 0.00074 -0.00073 -0.00061
Br18 0.00025 0.00073 -0.00024
Br19 0.00039 0.00022 0.00135
Br20 -0.00003 0.00056 0.00072
Br21 0.00151 0.00397 0.00010
Br22 -0.00063 0.00023 0.00138
Br23 0.00050 0.00143 -0.00107
Br24 -0.00171 0.00187 -0.00098
Br25 0.00342 -0.00136 -0.00112
Br26 -0.00022 -0.00153 -0.00230
Br27 -0.00022 0.00173 -0.00150
Br28 0.00344 0.00211 0.00112
Br29 0.00070 -0.00086 -0.00012
Br30 -0.00106 0.00326 0.00146
Br31 0.00064 0.00238 0.00039
Br32 0.00077 -0.00155 -0.00038
Pb1 0.00000 -0.00058 -0.00134
Pb2 -0.00211 0.00021 0.00070
Pb3 0.01317 0.11235 -0.00170
Pb4 -0.00241 -0.00262 0.00240
Pb5 0.00594 -0.00540 0.00357
Pb6 0.00044 0.00063 0.00273
Pb7 0.00170 -0.00066 0.00241
Pb8 -0.00451 -0.02315 -0.00056
Pb9 -0.01170 0.00125 0.01025
Pb10 0.00023 -0.00055 -0.00137
Pb11 -0.00310 -0.00524 -0.00047

Pb3 moved by -0.00284 -0.00416 0.01413; energy -249274.180037
O1 0.00102 -0.00031 -0.00526
O2 -0.00031 0.00766 0.00053
O3 -0.02553 -0.03694 0.01275
O4 0.00220 0.00192 -0.00485
K1 -0.00232 0.00099 -0.00255
K2 0.00343 -0.00245 0.00260
K3 0.00023 -0.00076 0.00080
K4 -0.00039 0.00129 0.00025
K5 0.00125 -0.00653 0.00110
K6 0.00005 -0.00056 -0.00053
K7 0.00065 0.00104 0.00114
K8 -0.00034 0.00070 -0.00026
K9 0.00046 -0.00125 -0.00001
K10 0.00377 0.00248 -0.00139
K11 -0.00254 -0.00091 0.00168
K12 0.00350 -0.00051 -0.00256
K13 -0.00168 0.00178 0.00279
K14 -0.00191 -0.00138 0.00295
K15 0.00022 -0.00030 -0.00087
K16 0.00061 0.00100 0.00092
Ca1 -0.00166 -0.00044 0.00351
Br1 -0.00596 0.00140 0.02334
Br2 -0.00052 0.00009 -0.00045
Br3 0.00124 0.00039 0.00012
Br4 0.00116 -0.00013 -0.00287
Br5 -0.00179 0.00132 0.00096
Br6 -0.00106 -0.00091 -0.00256
Br7 0.00017 0.00084 0.00170
Br8 -0.00178 0.00034 -0.00065
Br9 -0.00074 0.00134 -0.00192
Br10 -0.00072 0.00000 0.00718
Br11 0.00045 -0.00072 -0.00154
Br12 0.00032 -0.00116 -0.00144
Br13 -0.00082 0.00085 0.00065
Br14 -0.00036 0.00037 -0.00006
Br15 -0.00076 -0.00061 -0.00159
Br16 0.00426 -0.00623 0.00585
Br17 0.00106 0.00040 -0.00188
Br18 -0.00001 0.00118 -0.00053
Br19 0.00025 -0.00257 -0.00075
Br20 -0.00009 0.00096 -0.00085
Br21 -0.00063 0.00396 0.00244
Br22 0.00146 0.00100 0.00302
Br23 0.00066 0.00111 -0.00231
Br24 0.00002 0.00167 0.00115
Br25 -0.00211 -0.00018 0.00416
Br26 0.00082 -0.00002 -0.00336
Br27 -0.00054 0.00070 -0.00068
Br28 0.00199 0.00124 0.00149
Br29 0.00203 -0.00025 -0.00066
Br30 -0.00012 0.00230 0.00175
Br31 0.00041 0.00204 0.00047
Br32 0.00101 -0.00116 -0.00095
Pb1 -0.00089 0.00687 0.00484
Pb2 -0.00339 0.00024 0.00407
Pb3 0.03474 0.05620 -0.06305
Pb4 -0.00058 -0.00421 0.01069
Pb5 0.00183 -0.00266 -0.00317
Pb6 0.00030 0.00016 0.00528
Pb7 0.00167 -0.00002 0.00205
Pb8 0.00247 -0.01141 -0.00486
Pb9 -0.01486 -0.01457 0.00400
Pb10 -0.00028 -0.00055 0.00097
Pb11 -0.00108 -0.00609 -0.00281

Pb3 moved by 0.00284 0.00416 -0.01413; energy -249274.179988
O1 -0.00128 -0.00196 0.00307
O2 0.00270 -0.00197 0.00113
O3 0.02480 0.03390 -0.01052
O4 -0.00042 0.00246 0.00441
K1 0.00087 -0.00253 0.00024
K2 -0.00142 0.00144 -0.00320
K3 0.00032 -0.00077 0.00009
K4 0.00066 0.00058 0.00361
K5 -0.00233 0.00495 -0.00251
K6 -0.00027 -0.00055 -0.00227
K7 -0.00011 0.00035 -0.00155
K8 -0.00077 0.00136 -0.00013
K9 0.00078 -0.00142 -0.00103
K10 -0.00235 -0.00285 0.00324
K11 0.00334 0.00150 -0.00157
K12 -0.00043 -0.00562 0.00107
K13 -0.00138 0.00141 0.00056
K14 0.00102 -0.00203 -0.00340
K15 0.00007 -0.00211 0.00198
K16 0.00062 0.00101 -0.00002
Ca1 -0.00056 0.00117 -0.00174
Br1 0.00528 -0.00103 -0.02101
Br2 -0.00135 0.00065 -0.00146
Br3 0.00046 -0.00065 -0.00136
Br4 -0.00014 0.00283 0.00354
Br5 0.00045 0.00012 0.00065
Br6 0.00140 -0.00053 0.00170
Br7 0.00141 -0.00043 -0.00118
Br8 0.00135 0.00077 0.00109
Br9 -0.00041 0.00047 0.00034
Br10 0.00098 -0.00019 -0.01249
Br11 -0.00209 0.00103 0.00013
Br12 0.00135 -0.00062 0.00107
Br13 -0.00035 0.00041 -0.00126
Br14 -0.00126 0.00080 0.00142
Br15 0.00156 0.00073 0.00006
Br16 -0.00410 0.00451 -0.00639
Br17 0.00045 -0.00133 0.00151
Br18 0.00067 0.00047 0.00108
Br19 0.00066 0.00174 0.00252
Br20 -0.00005 0.00048 0.00234
Br21 0.00139 -0.00084 -0.00243
Br22 -0.00213 -0.00287 -0.00175
Br23 0.00046 0.00160 0.00013
Br24 -0.00040 0.00093 0.00125
Br25 0.00191 0.00093 -0.00400
Br26 -0.00100 -0.00264 0.00063
Br27 -0.00034 -0.00031 -0.00011
Br28 -0.00116 -0.00116 -0.00288
Br29 -0.00112 0.00047 0.00188
Br30 -0.00039 -0.00112 -0.00151
Br31 -0.00081 0.00028 0.00023
Br32 0.00078 -0.00162 0.00070
Pb1 0.00064 -0.00768 -0.00664
Pb2 -0.00106 0.00029 -0.00320
Pb3 -0.03684 -0.05827 0.06526
Pb4 -0.00336 -0.00188 -0.00533
Pb5 0.00103 -0.00058 -0.00037
Pb6 0.00089 0.00134 -0.00097
Pb7 0.00217 0.00481 0.00025
Pb8 -0.00341 0.01152 0.00431
Pb9 0.01361 0.01366 -0.00603
Pb10 -0.00003 -0.00082 -0.00537
Pb11 -0.00096 0.00543 0.00217

Pb4 moved by 0.01500 -0.00001 0.00000; energy -249274.179839
O1 0.02343 -0.00323 -0.00732
O2 0.00097 0.00284 0.00129
O3 0.00006 -0.00077 0.00134
O4 0.03556 -0.03514 -0.01024
K1 -0.00062 -0.00076 -0.00128
K2 0.00134 -0.00056 -0.00034
K3 0.00133 0.00123 0.00067
K4 0.00032 0.00090 0.00224
K5 -0.00210 -0.00115 -0.00069
K6 0.00224 -0.00299 -0.00072
K7 -0.00148 0.00343 0.00129
K8 -0.00076 0.00102 -0.00009
K9 0.00024 -0.00181 -0.00045
K10 0.00030 0.00029 -0.00116
K11 0.00335 0.00100 0.00244
K12 0.00122 -0.00306 -0.00082
K13 0.00122 0.00194 0.00247
K14 -0.00032 -0.00134 -0.00011
K15 0.00030 -0.00113 0.00021
K16 0.00489 0.00196 -0.00028
Ca1 0.00574 0.01030 -0.00520
Br1 0.00016 -0.00012 0.00000
Br2 -0.00221 -0.00007 -0.00045
Br3 0.00050 -0.00076 -0.00090
Br4 0.00038 0.00476 0.00083
Br5 0.00140 0.00013 0.00119
Br6 0.01426 0.00185 0.00537
Br7 0.00090 0.00026 0.00027
Br8 -0.00014 0.00085 0.00046
Br9 0.00147 0.00039 -0.00100
Br10 0.00375 -0.00142 -0.00052
Br11 -0.00200 0.00127 -0.00193
Br12 0.00322 -0.00006 0.00224
Br13 -0.00058 0.00311 -0.00064
Br14 -0.00123 0.00116 0.00129
Br15 0.00450 -0.00398 -0.00027
Br16 0.00001 -0.00075 -0.00021
Br17 0.00895 0.00441 0.00055
Br18 0.00059 0.00249 -0.00093
Br19 0.00048 -0.00115 -0.00024
Br20 -0.00081 -0.00049 0.00093
Br21 0.00019 0.00140 -0.00021
Br22 -0.00024 -0.00112 0.00089
Br23 -0.00079 0.00018 -0.00117
Br24 -0.00166 0.00157 0.00064
Br25 0.00054 0.00013 0.00098
Br26 0.00074 -0.00136 0.00043
Br27 -0.00078 0.00019 -0.00042
Br28 0.00088 0.00018 -0.00021
Br29 0.00042 0.00024 0.00089
Br30 -0.00059 0.00110 0.00156
Br31 -0.00036 0.00128 0.00118
Br32 -0.00338 -0.00184 -0.00007
Pb1 -0.00492 -0.01271 0.01024
Pb2 0.01636 -0.01412 -0.01776
Pb3 -0.00222 -0.00140 0.00241
Pb4 -0.10441 0.04682 0.02344
Pb5 0.00502 -0.00488 -0.00649
Pb6 -0.01578 0.00067 0.00031
Pb7 0.00261 0.00203 -0.00014
Pb8 -0.00046 -0.00060 -0.00057
Pb9 -0.00064 -0.00022 -0.00166
Pb10 -0.00059 -0.00223 -0.00298
Pb11 -0.00081 -0.00015 -0.00062

Pb4 moved by -0.01500 0.00001 0.00000; energy -249274.179904
O1 -0.02309 0.00103 0.00390
O2 0.00146 0.00287 0.00030
O3 -0.00035 -0.00143 0.00130
O4 -0.03289 0.03717 0.00944
K1 -0.00082 -0.00079 -0.00101
K2 0.00064 -0.00044 -0.00028
K3 -0.00081 -0.00280 0.00021
K4 -0.00005 0.00097 0.00159
K5 0.00110 -0.00053 -0.00072
K6 -0.00248 0.00193 -0.00209
K7 0.00205 -0.00206 -0.00171
K8 -0.00034 0.00103 -0.00029
K9 0.00100 -0.00086 -0.00060
K10 0.00113 -0.00066 0.00297
K11 -0.00260 -0.00041 -0.00229
K12 0.00185 -0.00306 -0.00064
K13 -0.00431 0.00124 0.00087
K14 -0.00057 -0.00208 -0.00034
K15 0.00000 -0.00127 0.00090
K16 -0.00372 0.00001 0.00119
Ca1 -0.00800 -0.00951 0.00695
Br1 -0.00032 0.00032 0.00074
Br2 0.00036 0.00082 -0.00145
Br3 0.00120 0.00050 -0.00033
Br4 0.00066 -0.00212 -0.00021
Br5 -0.00281 0.00136 0.00046
Br6 -0.01463 -0.00337 -0.00678
Br7 0.00067 0.00015 0.00026
Br8 -0.00028 0.00025 -0.00004
Br9 -0.00263 0.00142 -0.00059
Br10 -0.00348 0.00145 -0.00342
Br11 0.00041 -0.00096 0.00052
Br12 -0.00157 -0.00172 -0.00263
Br13 -0.00060 -0.00188 0.00004
Br14 -0.00039 0.00002 0.00007
Br15 -0.00377 0.00412 -0.00126
Br16 0.00007 -0.00093 -0.00029
Br17 -0.00714 -0.00491 -0.00087
Br18 0.00007 -0.00086 0.00150
Br19 0.00042 0.00035 0.00204
Br20 0.00068 0.00194 0.00055
Br21 0.00056 0.00174 0.00025
Br22 -0.00045 -0.00073 0.00038
Br23 0.00193 0.00254 -0.00101
Br24 0.00132 0.00102 0.00178
Br25 -0.00081 0.00063 -0.00080
Br26 -0.00093 -0.00131 -0.00318
Br27 -0.00009 0.00021 -0.00037
Br28 -0.00004 -0.00009 -0.00117
Br29 0.00049 -0.00002 0.00031
Br30 0.00010 0.00007 -0.00134
Br31 -0.00003 0.00103 -0.00047
Br32 0.00518 -0.00092 -0.00016
Pb1 0.00466 0.01204 -0.01207
Pb2 -0.02074 0.01444 0.01847
Pb3 -0.00081 -0.00172 -0.00036
Pb4 0.09935 -0.05086 -0.01604
Pb5 -0.00225 0.00169 0.00299
Pb6 0.01712 0.00082 0.00409
Pb7 0.00121 0.00273 0.00247
Pb8 -0.00046 0.00060 0.00004
Pb9 -0.00051 -0.00053 -0.00030
Pb10 0.00028 0.00089 -0.00141
Pb11 -0.00123 -0.00055 -0.00003

Pb4 moved by -0.00646 0.01354 0.00000; energy -249274.179431
O1 -0.01281 0.01596 0.00231
O2 0.00112 0.00295 0.00083
O3 -0.00024 -0.00121 0.00163
O4 -0.04714 0.08326 0.01269
K1 -0.00075 -0.00074 -0.00091
K2 0.00090 -0.00044 -0.00043
K3 0.00164 0.00208 0.00042
K4 -0.00023 0.00112 0.00123
K5 -0.00008 -0.00007 0.00201
K6 -0.00221 0.00122 -0.00253
K7 0.00343 0.00149 0.00197
K8 -0.00050 0.00100 -0.00032
K9 -0.00066 0.00219 -0.00043
K10 0.00138 -0.00145 0.00040
K11 0.00005 -0.00241 -0.00028
K12 0.00170 -0.00303 -0.00047
K13 -0.00338 0.00125 0.00140
K14 -0.00021 -0.00120 -0.00061
K15 0.00003 -0.00134 0.00080
K16 -0.00074 -0.00108 0.00095
Ca1 0.00307 -0.00323 -0.00415
Br1 -0.00042 0.00021 0.00103
Br2 0.00006 0.00157 -0.00123
Br3 0.00063 -0.00118 -0.00119
Br4 0.00192 -0.00310 -0.00177
Br5 -0.00084 0.00114 -0.00113
Br6 -0.00159 0.00221 0.00162
Br7 0.00054 0.00000 0.00019
Br8 0.00004 0.00025 0.00040
Br9 -0.00088 -0.00042 0.00252
Br10 -0.00247 0.00447 -0.00335
Br11 0.00356 -0.00041 0.00117
Br12 -0.00150 0.00037 -0.00341
Br13 0.00017 -0.00318 0.00054
Br14 -0.00036 -0.00048 -0.00025
Br15 -0.00086 0.00511 -0.00062
Br16 0.00016 -0.00080 -0.00021
Br17 -0.00099 0.00095 0.00142
Br18 0.00033 0.00013 0.00076
Br19 0.00021 0.00012 0.00133
Br20 -0.00073 0.00031 0.00109
Br21 0.00046 0.00161 -0.00035
Br22 -0.00048 -0.00087 0.00053
Br23 0.00061 0.00087 -0.00156
Br24 0.00035 0.00054 0.00150
Br25 -0.00083 0.00097 -0.00088
Br26 -0.00078 -0.00103 -0.00127
Br27 -0.00026 0.00028 -0.00033
Br28 -0.00023 -0.00093 0.00045
Br29 0.00083 -0.00029 0.00054
Br30 0.00007 -0.00007 -0.00138
Br31 -0.00021 0.00140 0.00017
Br32 0.00279 0.00096 0.00052
Pb1 -0.00541 0.02351 -0.02044
Pb2 -0.02450 0.00310 0.02780
Pb3 -0.00079 -0.00186 -0.00064
Pb4 0.08333 -0.13427 -0.02087
Pb5 -0.00220 0.00241 0.00417
Pb6 0.00704 -0.00374 -0.00157
Pb7 0.00148 0.00230 0.00226
Pb8 -0.00069 0.00030 -0.00079
Pb9 -0.00031 -0.00056 -0.00110
Pb10 -0.00139 0.00174 -0.00205
Pb11 -0.00022 0.00001 -0.00016

Pb4 moved by 0.00646 -0.01354 0.00000; energy -249274.179439
O1 0.01269 -0.01830 -0.00469
O2 0.00131 0.00277 0.00075
O3 -0.00002 -0.00097 0.00099
O4 0.05389 -0.08663 -0.01416
K1 -0.00069 -0.00081 -0.00138
K2 0.00109 -0.00056 -0.00018
K3 -0.00110 -0.00361 0.00046
K4 0.00051 0.00075 0.00261
K5 -0.00094 -0.00160 -0.00339
K6 0.00199 -0.00234 -0.00030
K7 -0.00292 -0.00009 -0.00239
K8 -0.00059 0.00104 -0.00004
K9 0.00191 -0.00484 -0.00063
K10 0.00005 0.00109 0.00139
K11 0.00070 0.00299 0.00041
K12 0.00137 -0.00308 -0.00099
K13 0.00035 0.00195 0.00197
K14 -0.00067 -0.00221 0.00016
K15 0.00027 -0.00106 0.00031
K16 0.00198 0.00309 -0.00008
Ca1 -0.00536 0.00385 0.00595
Br1 0.00027 -0.00001 -0.00031
Br2 -0.00191 -0.00083 -0.00068
Br3 0.00106 0.00092 -0.00004
Br4 -0.00090 0.00577 0.00243
Br5 -0.00064 0.00038 0.00285
Br6 0.00181 -0.00365 -0.00255
Br7 0.00102 0.00040 0.00033
Br8 -0.00046 0.00086 0.00003
Br9 -0.00030 0.00222 -0.00405
Br10 0.00273 -0.00441 -0.00075
Br11 -0.00521 0.00071 -0.00258
Br12 0.00318 -0.00219 0.00304
Br13 -0.00135 0.00445 -0.00116
Br14 -0.00126 0.00166 0.00161
Br15 0.00159 -0.00518 -0.00088
Br16 -0.00008 -0.00087 -0.00030
Br17 0.00258 -0.00171 -0.00176
Br18 0.00034 0.00155 -0.00023
Br19 0.00069 -0.00095 0.00044
Br20 0.00060 0.00114 0.00040
Br21 0.00028 0.00152 0.00038
Br22 -0.00021 -0.00099 0.00073
Br23 0.00051 0.00182 -0.00062
Br24 -0.00070 0.00206 0.00092
Br25 0.00057 -0.00021 0.00105
Br26 0.00063 -0.00162 -0.00151
Br27 -0.00061 0.00012 -0.00047
Br28 0.00109 0.00103 -0.00184
Br29 0.00008 0.00051 0.00067
Br30 -0.00056 0.00124 0.00159
Br31 -0.00017 0.00090 0.00051
Br32 -0.00100 -0.00375 -0.00076
Pb1 0.00527 -0.02469 0.01894
Pb2 0.02039 -0.00254 -0.02738
Pb3 -0.00226 -0.00126 0.00275
Pb4 -0.09256 0.13651 0.02729
Pb5 0.00499 -0.00563 -0.00771
Pb6 -0.00579 0.00517 0.00611
Pb7 0.00235 0.00249 0.00008
Pb8 -0.00024 -0.00032 0.00029
Pb9 -0.00084 -0.00021 -0.00083
Pb10 0.00106 -0.00311 -0.00236
Pb11 -0.00183 -0.00070 -0.00048

Pb4 moved by -0.00284 -0.00416 0.01413; energy -249274.180072
O1 -0.01362 -0.00588 0.02432
O2 0.00224 0.00401 -0.00209
O3 0.00166 0.00100 -0.00187
O4 -0.00201 -0.00743 0.01646
K1 -0.00082 -0.00051 -0.00011
K2 0.00095 -0.00085 0.00060
K3 -0.00053 -0.00241 -0.00061
K4 0.00056 0.00057 0.00225
K5 0.00011 0.00112 0.00019
K6 0.00006 -0.00140 -0.00347
K7 0.00105 0.00221 -0.00229
K8 -0.00017 0.00096 0.00110
K9 0.00095 -0.00162 -0.00213
K10 -0.00094 -0.00103 0.00376
K11 0.00191 0.00128 -0.00117
K12 0.00193 -0.00264 0.00050
K13 -0.00110 0.00210 0.00234
K14 -0.00090 -0.00229 0.00033
K15 0.00014 -0.00115 0.00165
K16 -0.00120 0.00154 -0.00193
Ca1 -0.01347 -0.01324 0.00214
Br1 0.00079 0.00016 -0.00282
Br2 -0.00040 0.00053 -0.00133
Br3 0.00078 0.00037 -0.00124
Br4 -0.00075 0.00137 0.00369
Br5 -0.00234 0.00138 0.00237
Br6 0.00685 0.00118 0.01030
Br7 0.00089 0.00006 -0.00058
Br8 -0.00071 0.00042 -0.00124
Br9 -0.00172 0.00456 -0.00149
Br10 -0.00021 0.00042 -0.00381
Br11 -0.00215 -0.00001 0.00116
Br12 0.00150 -0.00409 -0.00184
Br13 -0.00076 -0.00018 -0.00047
Br14 -0.00045 0.00080 0.00011
Br15 -0.00038 0.00320 0.00149
Br16 -0.00082 -0.00034 -0.00139
Br17 -0.00214 -0.00248 0.00379
Br18 -0.00049 0.00165 -0.00016
Br19 0.00010 -0.00096 0.00016
Br20 0.00102 0.00217 0.00113
Br21 0.00008 0.00064 -0.00063
Br22 -0.00048 -0.00100 -0.00034
Br23 0.00125 0.00134 0.00056
Br24 0.00065 0.00114 0.00226
Br25 0.00031 0.00004 -0.00100
Br26 0.00205 -0.00037 -0.00543
Br27 -0.00023 0.00019 -0.00141
Br28 0.00048 0.00050 -0.00188
Br29 0.00062 0.00030 -0.00054
Br30 0.00022 -0.00009 -0.00213
Br31 0.00039 0.00041 -0.00304
Br32 0.00319 -0.00174 0.00118
Pb1 0.00819 -0.00956 -0.00554
Pb2 -0.01626 0.02176 -0.00262
Pb3 -0.00277 -0.00176 0.00886
Pb4 0.02150 0.00634 -0.07687
Pb5 -0.00109 0.00021 0.00129
Pb6 0.00923 -0.00186 0.02828
Pb7 0.00081 0.00273 0.00487
Pb8 -0.00066 -0.00113 0.00233
Pb9 -0.00193 -0.00133 0.00266
Pb10 0.00067 -0.00150 -0.00082
Pb11 -0.00163 0.00018 0.00211

Pb4 moved by 0.00284 0.00416 -0.01413; energy -249274.179940
O1 0.01560 0.00392 -0.02987
O2 0.00019 0.00172 0.00367
O3 -0.00191 -0.00315 0.00448
O4 0.00361 0.01222 -0.01694
K1 -0.00062 -0.00104 -0.00218
K2 0.00104 -0.00015 -0.00121
K3 0.00107 0.00086 0.00150
K4 -0.00028 0.00129 0.00157
K5 -0.00114 -0.00277 -0.00159
K6 -0.00026 0.00028 0.00067
K7 -0.00050 -0.00080 0.00190
K8 -0.00093 0.00109 -0.00147
K9 0.00029 -0.00106 0.00108
K10 0.00234 0.00066 -0.00193
K11 -0.00114 -0.00070 0.00127
K12 0.00113 -0.00348 -0.00195
K13 -0.00194 0.00110 0.00103
K14 0.00002 -0.00112 -0.00078
K15 0.00016 -0.00124 -0.00055
K16 0.00242 0.00048 0.00280
Ca1 0.01140 0.01409 -0.00038
Br1 -0.00093 0.00003 0.00352
Br2 -0.00146 0.00020 -0.00056
Br3 0.00093 -0.00063 0.00002
Br4 0.00179 0.00130 -0.00305
Br5 0.00086 0.00016 -0.00065
Br6 -0.00681 -0.00270 -0.01134
Br7 0.00067 0.00035 0.00110
Br8 0.00028 0.00069 0.00167
Br9 0.00059 -0.00277 -0.00010
Br10 0.00050 -0.00038 -0.00012
Br11 0.00054 0.00031 -0.00255
Br12 0.00014 0.00233 0.00145
Br13 -0.00041 0.00143 -0.00012
Br14 -0.00117 0.00037 0.00124
Br15 0.00110 -0.00316 -0.00295
Br16 0.00089 -0.00133 0.00088
Br17 0.00366 0.00156 -0.00417
Br18 0.00116 0.00001 0.00069
Br19 0.00080 0.00013 0.00160
Br20 -0.00117 -0.00074 0.00035
Br21 0.00065 0.00248 0.00067
Br22 -0.00021 -0.00086 0.00161
Br23 -0.00012 0.00136 -0.00274
Br24 -0.00101 0.00146 0.00016
Br25 -0.00055 0.00070 0.00119
Br26 -0.00223 -0.00228 0.00268
Br27 -0.00065 0.00021 0.00061
Br28 0.00037 -0.00040 0.00051
Br29 0.00030 -0.00009 0.00174
Br30 -0.00072 0.00128 0.00237
Br31 -0.00079 0.00192 0.00375
Br32 -0.00142 -0.00102 -0.00144
Pb1 -0.00837 0.00880 0.00357
Pb2 0.01188 -0.02143 0.00365
Pb3 -0.00030 -0.00133 -0.00667
Pb4 -0.02726 -0.01299 0.08590
Pb5 0.00393 -0.00344 -0.00491
Pb6 -0.00815 0.00336 -0.02438
Pb7 0.00303 0.00203 -0.00255
Pb8 -0.00026 0.00108 -0.00283
Pb9 0.00076 0.00056 -0.00459
Pb10 -0.00099 0.00013 -0.00357
Pb11 -0.00041 -0.00088 -0.00277

Pb5 moved by 0.01500 -0.00001 0.00000; energy -249274.180211
O1 -0.00140 -0.00166 0.00048
O2 0.00158 0.00426 0.00032
O3 -0.00017 0.00084 0.00128
O4 -0.00061 0.00296 0.00148
K1 -0.00131 0.00011 0.00028
K2 0.00107 -0.00057 0.00001
K3 0.00249 -0.00293 0.00122
K4 0.00227 0.00364 0.00236
K5 0.00677 -0.00063 -0.00037
K6 -0.00318 0.00052 -0.00066
K7 0.00021 0.00014 -0.00012
K8 -0.00043 0.00119 -0.00010
K9 0.00212 -0.00044 -0.00226
K10 -0.00050 -0.00292 0.00079
K11 0.00489 0.00316 0.00123
K12 0.00213 -0.00300 -0.00096
K13 -0.00185 0.00173 0.00181
K14 -0.00035 -0.00175 0.00006
K15 -0.00026 -0.00022 -0.00182
K16 -0.00109 0.00105 0.00160
Ca1 0.00049 0.00087 0.00137
Br1 -0.00045 0.00063 -0.00052
Br2 0.00245 -0.00079 -0.00127
Br3 -0.00077 -0.00038 -0.00086
Br4 0.00121 0.00178 0.00087
Br5 0.01852 -0.00845 -0.01615
Br6 -0.00002 -0.00032 0.00054
Br7 -0.00147 -0.00036 -0.00009
Br8 -0.00026 0.00044 0.00053
Br9 -0.00089 0.00089 -0.00053
Br10 -0.00084 0.00040 -0.00192
Br11 -0.00185 -0.00167 -0.00045
Br12 0.00064 -0.00078 -0.00013
Br13 0.01173 0.00988 -0.00300
Br14 -0.00076 0.00052 0.00075
Br15 0.00108 0.00123 -0.00072
Br16 -0.00133 -0.00010 -0.00051
Br17 -0.00134 -0.00083 -0.00002
Br18 0.00052 0.00073 0.00013
Br19 0.00043 -0.00040 0.00078
Br20 -0.00054 0.00088 -0.00029
Br21 -0.00299 0.00192 0.00167
Br22 0.00014 -0.00090 0.00154
Br23 0.00026 0.00144 -0.00118
Br24 0.01607 -0.00122 0.01742
Br25 0.00058 0.00183 -0.00057
Br26 -0.00046 -0.00116 -0.00122
Br27 -0.00012 0.00028 -0.00038
Br28 0.00049 0.00283 0.00138
Br29 0.00067 0.00011 0.00061
Br30 0.00120 0.00150 0.00088
Br31 -0.00046 0.00133 0.00063
Br32 0.00005 -0.00247 -0.00132
Pb1 -0.00201 0.00098 -0.00326
Pb2 -0.00078 0.00041 -0.00030
Pb3 0.00384 -0.00403 0.00185
Pb4 0.00167 -0.00529 0.00011
Pb5 -0.05813 -0.00287 0.00130
Pb6 0.00098 0.00080 0.00130
Pb7 0.00256 0.00090 0.00021
Pb8 -0.00368 -0.00147 -0.00073
Pb9 -0.00111 -0.00240 -0.00068
Pb10 -0.00040 -0.00055 -0.00240
Pb11 0.00262 -0.00164 -0.00201

Pb5 moved by -0.01500 0.00001 0.00000; energy -249274.180171
O1 0.00115 -0.00060 -0.00271
O2 0.00085 0.00149 0.00125
O3 -0.00010 -0.00299 0.00133
O4 0.00240 0.00139 -0.00192
K1 -0.00014 -0.00165 -0.00256
K2 0.00091 -0.00044 -0.00063
K3 -0.00195 0.00139 -0.00034
K4 -0.00199 -0.00176 0.00147
K5 -0.00770 -0.00103 -0.00103
K6 0.00297 -0.00163 -0.00214
K7 0.00033 0.00126 -0.00028
K8 -0.00067 0.00086 -0.00027
K9 -0.00089 -0.00223 0.00121
K10 0.00191 0.00256 0.00098
K11 -0.00415 -0.00263 -0.00112
K12 0.00094 -0.00312 -0.00049
K13 -0.00122 0.00146 0.00155
K14 -0.00054 -0.00166 -0.00051
K15 0.00057 -0.00218 0.00292
K16 0.00231 0.00095 -0.00070
Ca1 -0.00273 -0.00015 0.00041
Br1 0.00030 -0.00043 0.00123
Br2 -0.00438 0.00141 -0.00064
Br3 0.00247 0.00011 -0.00036
Br4 -0.00018 0.00091 -0.00022
Br5 -0.01941 0.00946 0.01696
Br6 0.00035 -0.00112 -0.00141
Br7 0.00303 0.00075 0.00060
Br8 -0.00017 0.00067 -0.00011
Br9 -0.00026 0.00093 -0.00105
Br10 0.00107 -0.00031 -0.00223
Br11 0.00023 0.00197 -0.00095
Br12 0.00102 -0.00100 -0.00025
Br13 -0.01253 -0.00805 0.00226
Br14 -0.00086 0.00065 0.00061
Br15 -0.00029 -0.00112 -0.00081
Br16 0.00140 -0.00157 0.00001
Br17 0.00285 -0.00009 -0.00035
Br18 0.00015 0.00092 0.00041
Br19 0.00048 -0.00042 0.00100
Br20 0.00040 0.00056 0.00178
Br21 0.00377 0.00120 -0.00167
Br22 -0.00082 -0.00096 -0.00028
Br23 0.00086 0.00126 -0.00100
Br24 -0.01696 0.00399 -0.01592
Br25 -0.00062 -0.00120 0.00090
Br26 0.00028 -0.00149 -0.00150
Br27 -0.00075 0.00012 -0.00042
Br28 0.00034 -0.00274 -0.00276
Br29 0.00024 0.00010 0.00059
Br30 -0.00172 -0.00028 -0.00054
Br31 0.00006 0.00099 0.00006
Br32 0.00174 -0.00030 0.00107
Pb1 0.00176 -0.00174 0.00148
Pb2 -0.00368 0.00011 0.00119
Pb3 -0.00691 0.00090 0.00029
Pb4 -0.00561 -0.00079 0.00530
Pb5 0.06043 -0.00042 -0.00315
Pb6 0.00022 0.00069 0.00303
Pb7 0.00128 0.00380 0.00209
Pb8 0.00277 0.00142 0.00022
Pb9 -0.00005 0.00164 -0.00126
Pb10 0.00008 -0.00080 -0.00200
Pb11 -0.00466 0.00098 0.00137

Pb5 moved by -0.00646 0.01354 0.00000; energy -249274.180256
O1 0.00119 -0.00112 -0.00268
O2 0.00297 0.00149 -0.00105
O3 0.00082 -0.00607 0.00114
O4 0.00244 -0.00202 0.00107
K1 -0.00010 -0.00216 -0.00201
K2 0.00095 -0.00030 -0.00057
K3 -0.00129 0.00065 -0.00062
K4 0.00187 0.00449 0.00247
K5 -0.00294 -0.00419 -0.00076
K6 0.00216 -0.00202 -0.00148
K7 0.00017 0.00116 -0.00024
K8 -0.00046 0.00135 -0.00029
K9 0.00107 -0.00205 -0.00188
K10 -0.00167 0.00479 0.00051
K11 0.00112 -0.00232 0.00156
K12 0.00119 -0.00349 -0.00060
K13 -0.00123 0.00156 0.00181
K14 -0.00047 -0.00173 -0.00048
K15 0.00149 -0.00188 -0.00229
K16 0.00157 0.00279 0.00298
Ca1 -0.00208 -0.00008 0.00068
Br1 0.00030 -0.00036 0.00125
Br2 -0.00113 0.00924 -0.00051
Br3 0.00081 -0.00045 -0.00080
Br4 0.00022 0.00093 0.00096
Br5 -0.01598 0.01461 0.01729
Br6 0.00064 -0.00113 -0.00148
Br7 0.00172 0.00102 -0.00041
Br8 -0.00017 0.00072 0.00031
Br9 -0.00036 0.00106 -0.00091
Br10 0.00081 -0.00121 -0.00259
Br11 -0.00223 -0.00176 -0.00092
Br12 0.00105 -0.00106 -0.00026
Br13 0.00110 0.00744 -0.00125
Br14 -0.00089 0.00083 0.00053
Br15 0.00140 -0.00178 -0.00081
Br16 0.00028 -0.00278 0.00027
Br17 0.00208 0.00031 -0.00033
Br18 0.00021 0.00093 0.00029
Br19 0.00045 -0.00033 0.00085
Br20 0.00024 0.00066 0.00139
Br21 0.00120 0.00305 -0.00031
Br22 0.00060 -0.00287 0.00098
Br23 0.00053 0.00085 -0.00107
Br24 -0.00960 0.00699 -0.01043
Br25 0.00091 0.00194 0.00043
Br26 0.00027 -0.00165 -0.00167
Br27 -0.00085 0.00005 -0.00084
Br28 0.00303 -0.00368 -0.00417
Br29 0.00027 0.00015 0.00104
Br30 -0.00066 0.00140 -0.00064
Br31 0.00021 0.00067 -0.00013
Br32 0.00104 -0.00050 0.00046
Pb1 -0.00052 0.00512 -0.00436
Pb2 -0.00285 0.00067 0.00064
Pb3 -0.00569 0.00241 0.00021
Pb4 -0.00650 0.00054 0.00574
Pb5 0.02548 -0.04145 -0.00585
Pb6 0.00006 0.00071 0.00319
Pb7 0.00139 0.00342 0.00275
Pb8 -0.00033 0.00543 0.00485
Pb9 -0.00179 0.00238 -0.00120
Pb10 0.00005 -0.00111 -0.00266
Pb11 -0.00562 -0.00024 0.00288

Pb5 moved by 0.00646 -0.01354 0.00000; energy -249274.180313
O1 -0.00144 -0.00115 0.00045
O2 -0.00054 0.00426 0.00260
O3 -0.00110 0.00389 0.00146
O4 -0.00065 0.00637 -0.00151
K1 -0.00136 0.00062 -0.00028
K2 0.00104 -0.00070 -0.00004
K3 0.00184 -0.00221 0.00150
K4 -0.00160 -0.00263 0.00135
K5 0.00190 0.00253 -0.00065
K6 -0.00238 0.00092 -0.00131
K7 0.00037 0.00023 -0.00016
K8 -0.00064 0.00070 -0.00008
K9 0.00016 -0.00062 0.00083
K10 0.00310 -0.00517 0.00127
K11 -0.00035 0.00292 -0.00144
K12 0.00189 -0.00263 -0.00086
K13 -0.00184 0.00163 0.00155
K14 -0.00042 -0.00168 0.00003
K15 -0.00120 -0.00050 0.00341
K16 -0.00035 -0.00079 -0.00211
Ca1 -0.00015 0.00081 0.00111
Br1 -0.00046 0.00056 -0.00054
Br2 -0.00094 -0.00905 -0.00141
Br3 0.00091 0.00019 -0.00041
Br4 0.00081 0.00177 -0.00031
Br5 0.01530 -0.01353 -0.01659
Br6 -0.00031 -0.00031 0.00060
Br7 -0.00014 -0.00061 0.00093
Br8 -0.00026 0.00038 0.00011
Br9 -0.00078 0.00076 -0.00067
Br10 -0.00059 0.00129 -0.00155
Br11 0.00061 0.00207 -0.00049
Br12 0.00061 -0.00072 -0.00013
Br13 -0.00204 -0.00594 0.00057
Br14 -0.00073 0.00035 0.00083
Br15 -0.00062 0.00189 -0.00071
Br16 -0.00020 0.00110 -0.00078
Br17 -0.00057 -0.00123 -0.00005
Br18 0.00045 0.00072 0.00025
Br19 0.00046 -0.00049 0.00092
Br20 -0.00038 0.00079 0.00008
Br21 -0.00047 0.00009 0.00035
Br22 -0.00128 0.00102 0.00028
Br23 0.00059 0.00186 -0.00112
Br24 0.00900 -0.00442 0.01244
Br25 -0.00096 -0.00136 -0.00008
Br26 -0.00045 -0.00101 -0.00107
Br27 -0.00002 0.00036 0.00004
Br28 -0.00214 0.00375 0.00274
Br29 0.00064 0.00006 0.00015
Br30 0.00014 -0.00019 0.00096
Br31 -0.00061 0.00165 0.00082
Br32 0.00075 -0.00227 -0.00071
Pb1 0.00029 -0.00588 0.00258
Pb2 -0.00161 -0.00015 0.00026
Pb3 0.00265 -0.00552 0.00192
Pb4 0.00256 -0.00661 -0.00033
Pb5 -0.02334 0.03907 0.00350
Pb6 0.00114 0.00077 0.00116
Pb7 0.00245 0.00128 -0.00043
Pb8 -0.00055 -0.00544 -0.00531
Pb9 0.00062 -0.00314 -0.00073
Pb10 -0.00037 -0.00024 -0.00173
Pb11 0.00352 -0.00049 -0.00349

Pb5 moved by -0.00284 -0.00416 0.01413; energy -249274.180100
O1 0.00024 -0.00070 -0.00495
O2 0.00096 0.00063 0.00190
O3 0.00024 0.00082 0.00136
O4 0.00295 0.00064 -0.00124
K1 0.00083 -0.00020 0.00114
K2 0.00109 -0.00043 0.00075
K3 0.00198 -0.00282 0.00070
K4 -0.00129 -0.00137 0.00058
K5 -0.00245 0.00011 -0.00448
K6 -0.00028 -0.00039 0.00323
K7 0.00039 0.00059 0.00066
K8 -0.00041 0.00092 0.00042
K9 -0.00061 -0.00263 0.00047
K10 0.00175 -0.00088 -0.00188
K11 0.00045 0.00266 -0.00274
K12 0.00140 -0.00279 -0.00011
K13 -0.00137 0.00182 0.00297
K14 -0.00029 -0.00178 0.00092
K15 -0.00195 -0.00432 0.00365
K16 0.00185 0.00281 -0.00064
Ca1 -0.00052 0.00031 0.00337
Br1 -0.00061 0.00032 -0.00058
Br2 -0.00110 0.00090 0.00446
Br3 0.00184 0.00017 0.00157
Br4 0.00098 0.00233 -0.00116
Br5 -0.01558 0.00885 0.02440
Br6 0.00077 -0.00109 -0.00212
Br7 0.00044 -0.00049 0.00113
Br8 -0.00046 0.00098 -0.00142
Br9 -0.00072 0.00111 -0.00207
Br10 0.00031 0.00054 0.00107
Br11 0.00053 0.00121 -0.00004
Br12 0.00073 -0.00107 -0.00170
Br13 -0.00940 -0.00935 0.00752
Br14 -0.00065 0.00103 -0.00071
Br15 0.00026 -0.00033 -0.00025
Br16 -0.00110 0.00055 -0.00065
Br17 0.00034 -0.00070 -0.00058
Br18 0.00044 0.00115 -0.00100
Br19 0.00019 -0.00058 -0.00028
Br20 -0.00047 0.00082 -0.00079
Br21 0.00212 0.00065 0.00102
Br22 -0.00047 -0.00009 0.00073
Br23 0.00039 0.00159 -0.00178
Br24 0.01386 -0.00423 0.02682
Br25 -0.00573 0.00232 0.00143
Br26 0.00061 -0.00248 -0.00392
Br27 -0.00126 -0.00056 -0.00118
Br28 0.00055 -0.00060 0.00237
Br29 0.00106 0.00005 -0.00112
Br30 0.00037 -0.00299 -0.00246
Br31 0.00076 0.00095 -0.00021
Br32 0.00006 -0.00231 -0.00138
Pb1 -0.00025 -0.00371 -0.00082
Pb2 -0.00231 0.00052 0.00265
Pb3 0.00329 -0.00510 -0.00019
Pb4 -0.00622 0.00067 0.00602
Pb5 0.01499 0.00739 -0.06876
Pb6 -0.00001 0.00061 0.00564
Pb7 -0.00048 0.00782 0.00704
Pb8 0.00035 0.00157 -0.00332
Pb9 -0.00114 -0.00109 0.00050
Pb10 -0.00047 -0.00128 0.00107
Pb11 -0.00179 0.00094 -0.00304

Pb5 moved by 0.00284 0.00416 -0.01413; energy -249274.180137
O1 -0.00049 -0.00156 0.00269
O2 0.00148 0.00505 -0.00029
O3 -0.00050 -0.00299 0.00126
O4 -0.00114 0.00371 0.00078
K1 -0.00225 -0.00135 -0.00342
K2 0.00090 -0.00057 -0.00135
K3 -0.00143 0.00128 0.00018
K4 0.00157 0.00324 0.00323
K5 0.00139 -0.00177 0.00307
K6 0.00007 -0.00072 -0.00604
K7 0.00015 0.00080 -0.00105
K8 -0.00068 0.00113 -0.00079
K9 0.00184 -0.00004 -0.00151
K10 -0.00034 0.00052 0.00364
K11 0.00033 -0.00208 0.00287
K12 0.00166 -0.00333 -0.00135
K13 -0.00169 0.00137 0.00040
K14 -0.00060 -0.00163 -0.00136
K15 0.00221 0.00185 -0.00251
K16 -0.00062 -0.00081 0.00154
Ca1 -0.00171 0.00041 -0.00157
Br1 0.00046 -0.00012 0.00129
Br2 -0.00079 -0.00021 -0.00632
Br3 -0.00013 -0.00044 -0.00278
Br4 0.00006 0.00035 0.00180
Br5 0.01515 -0.00814 -0.02378
Br6 -0.00043 -0.00035 0.00123
Br7 0.00112 0.00089 -0.00059
Br8 0.00004 0.00013 0.00184
Br9 -0.00043 0.00071 0.00049
Br10 -0.00008 -0.00046 -0.00520
Br11 -0.00215 -0.00090 -0.00137
Br12 0.00093 -0.00072 0.00131
Br13 0.00854 0.01102 -0.00814
Br14 -0.00097 0.00015 0.00205
Br15 0.00054 0.00044 -0.00128
Br16 0.00116 -0.00221 0.00015
Br17 0.00118 -0.00021 0.00020
Br18 0.00022 0.00050 0.00153
Br19 0.00071 -0.00024 0.00205
Br20 0.00033 0.00062 0.00226
Br21 -0.00136 0.00246 -0.00097
Br22 -0.00021 -0.00177 0.00055
Br23 0.00073 0.00112 -0.00041
Br24 -0.01518 0.00702 -0.02542
Br25 0.00550 -0.00160 -0.00117
Br26 -0.00078 -0.00020 0.00116
Br27 0.00037 0.00094 0.00037
Br28 0.00029 0.00073 -0.00371
Br29 -0.00015 0.00017 0.00231
Br30 -0.00091 0.00417 0.00285
Br31 -0.00114 0.00136 0.00091
Br32 0.00173 -0.00047 0.00111
Pb1 -0.00001 0.00295 -0.00094
Pb2 -0.00215 0.00001 -0.00173
Pb3 -0.00633 0.00197 0.00231
Pb4 0.00226 -0.00673 -0.00059
Pb5 -0.01235 -0.01043 0.06687
Pb6 0.00120 0.00088 -0.00128
Pb7 0.00427 -0.00300 -0.00463
Pb8 -0.00126 -0.00157 0.00274
Pb9 -0.00003 0.00034 -0.00245
Pb10 0.00016 -0.00008 -0.00544
Pb11 -0.00025 -0.00161 0.00235

Pb6 moved by 0.01500 -0.00001 0.00000; energy -249274.180068
O1 0.03775 -0.00337 0.02252
O2 0.00174 0.00277 0.00254
O3 -0.00098 -0.00146 0.00190
O4 0.00345 0.00399 -0.00549
K1 -0.00031 -0.00078 -0.00064
K2 0.00430 0.00028 -0.00029
K3 0.00016 -0.00026 0.00046
K4 0.00024 0.00087 0.00196
K5 -0.00065 -0.00076 -0.00060
K6 0.00176 -0.00269 -0.00302
K7 -0.00139 0.00387 -0.00021
K8 0.00050 0.00091 0.00258
K9 0.00091 -0.00146 -0.00088
K10 0.00055 -0.00019 0.00060
K11 0.00058 0.00031 0.00034
K12 0.00115 -0.00255 -0.00049
K13 0.00213 0.00204 0.00241
K14 -0.00084 0.00001 0.00017
K15 0.00015 -0.00136 0.00076
K16 0.00250 0.00147 -0.00139
Ca1 0.00891 0.01265 0.01215
Br1 -0.00019 -0.00105 0.00083
Br2 -0.00105 0.00048 -0.00074
Br3 0.00063 -0.00016 -0.00102
Br4 0.00069 0.00275 0.00021
Br5 -0.00008 0.00091 0.00171
Br6 0.00918 0.00190 -0.00162
Br7 0.00080 0.00017 0.00001
Br8 -0.00065 0.00137 -0.00009
Br9 0.00442 0.00325 0.00081
Br10 0.00012 0.00003 -0.00209
Br11 -0.00116 0.00034 -0.00116
Br12 0.00765 -0.00960 -0.00130
Br13 -0.00073 0.00092 -0.00031
Br14 -0.00071 0.00217 0.00063
Br15 0.00202 -0.00026 0.00027
Br16 -0.00034 -0.00079 -0.00042
Br17 0.00163 -0.00073 -0.00151
Br18 -0.00212 0.00500 -0.00045
Br19 -0.00060 -0.00312 -0.00051
Br20 -0.00154 -0.00118 0.00020
Br21 0.00036 0.00133 -0.00005
Br22 0.00054 -0.00063 0.00096
Br23 -0.00005 0.00043 -0.00071
Br24 -0.00032 0.00129 0.00137
Br25 -0.00006 0.00030 0.00025
Br26 0.01106 0.00204 -0.00177
Br27 -0.00226 0.00062 -0.00023
Br28 0.00089 0.00016 -0.00054
Br29 0.00141 0.00098 -0.00009
Br30 -0.00075 0.00154 0.00174
Br31 0.00289 -0.00065 -0.00362
Br32 -0.00240 -0.00109 -0.00100
Pb1 -0.00080 -0.00163 0.00035
Pb2 0.00554 -0.01133 0.00749
Pb3 -0.00121 -0.00123 0.00091
Pb4 -0.01838 -0.00378 0.00837
Pb5 0.00180 -0.00204 -0.00249
Pb6 -0.07665 0.00490 -0.02801
Pb7 0.00278 -0.00168 -0.00498
Pb8 0.00012 -0.00005 -0.00101
Pb9 -0.00234 0.00013 -0.00455
Pb10 -0.00148 -0.00592 -0.00191
Pb11 -0.00129 -0.00042 0.00067

Pb6 moved by -0.01500 0.00001 0.00000; energy -249274.180059
O1 -0.03661 0.00085 -0.02257
O2 0.00070 0.00296 -0.00095
O3 0.00071 -0.00072 0.00072
O4 -0.00167 0.00037 0.00506
K1 -0.00114 -0.00077 -0.00166
K2 -0.00232 -0.00127 -0.00034
K3 0.00038 -0.00128 0.00043
K4 0.00003 0.00099 0.00187
K5 -0.00038 -0.00091 -0.00079
K6 -0.00197 0.00160 0.00025
K7 0.00196 -0.00249 -0.00020
K8 -0.00158 0.00114 -0.00298
K9 0.00033 -0.00122 -0.00017
K10 0.00086 -0.00017 0.00119
K11 0.00018 0.00026 -0.00021
K12 0.00193 -0.00356 -0.00097
K13 -0.00522 0.00113 0.00095
K14 -0.00006 -0.00343 -0.00061
K15 0.00015 -0.00103 0.00035
K16 -0.00128 0.00052 0.00230
Ca1 -0.01107 -0.01181 -0.01018
Br1 0.00004 0.00124 -0.00009
Br2 -0.00081 0.00026 -0.00116
Br3 0.00107 -0.00010 -0.00023
Br4 0.00034 -0.00007 0.00044
Br5 -0.00128 0.00053 -0.00009
Br6 -0.00937 -0.00352 0.00122
Br7 0.00076 0.00023 0.00052
Br8 0.00023 -0.00028 0.00052
Br9 -0.00560 -0.00149 -0.00241
Br10 0.00011 0.00005 -0.00207
Br11 -0.00046 -0.00004 -0.00025
Br12 -0.00596 0.00763 0.00096
Br13 -0.00045 0.00034 -0.00029
Br14 -0.00091 -0.00101 0.00073
Br15 -0.00124 0.00038 -0.00182
Br16 0.00042 -0.00088 -0.00008
Br17 -0.00011 -0.00020 0.00112
Br18 0.00278 -0.00342 0.00100
Br19 0.00151 0.00234 0.00231
Br20 0.00141 0.00261 0.00128
Br21 0.00038 0.00179 0.00009
Br22 -0.00122 -0.00121 0.00031
Br23 0.00118 0.00228 -0.00147
Br24 -0.00004 0.00131 0.00104
Br25 -0.00018 0.00045 -0.00006
Br26 -0.01029 -0.00435 -0.00126
Br27 0.00140 -0.00021 -0.00056
Br28 -0.00003 -0.00006 -0.00084
Br29 -0.00051 -0.00075 0.00129
Br30 0.00025 -0.00036 -0.00150
Br31 -0.00329 0.00293 0.00423
Br32 0.00421 -0.00167 0.00073
Pb1 0.00054 0.00087 -0.00212
Pb2 -0.01001 0.01177 -0.00655
Pb3 -0.00186 -0.00188 0.00121
Pb4 0.01452 -0.00231 -0.00303
Pb5 0.00104 -0.00120 -0.00110
Pb6 0.07589 -0.00310 0.02990
Pb7 0.00100 0.00640 0.00727
Pb8 -0.00105 0.00003 0.00049
Pb9 0.00114 -0.00090 0.00259
Pb10 0.00121 0.00464 -0.00248
Pb11 -0.00075 -0.00027 -0.00127

Pb6 moved by -0.00646 0.01354 0.00000; energy -249274.180203
O1 -0.02138 0.01604 -0.01557
O2 0.00093 0.00477 -0.00052
O3 -0.00032 -0.00094 0.00152
O4 -0.00155 0.00178 0.00519
K1 -0.00051 -0.00049 -0.00106
K2 0.00004 -0.00002 -0.00085
K3 0.00074 -0.00060 0.00068
K4 0.00006 0.00095 0.00178
K5 -0.00055 -0.00088 -0.00053
K6 -0.00184 -0.00032 0.00020
K7 0.00395 0.00250 -0.00266
K8 -0.00100 0.00012 -0.00207
K9 -0.00002 0.00027 0.00190
K10 0.00080 -0.00021 0.00080
K11 0.00040 0.00003 -0.00010
K12 0.00212 -0.00249 0.00073
K13 -0.00243 0.00078 0.00160
K14 0.00148 0.00030 -0.00170
K15 -0.00013 -0.00095 0.00005
K16 0.00008 0.00111 0.00095
Ca1 0.00373 -0.00814 0.00297
Br1 -0.00023 0.00003 0.00064
Br2 -0.00089 0.00039 -0.00094
Br3 0.00077 -0.00014 -0.00080
Br4 0.00173 -0.00113 0.00049
Br5 -0.00101 0.00112 0.00072
Br6 -0.00068 0.00261 -0.00237
Br7 0.00066 0.00030 0.00016
Br8 0.00197 -0.00194 0.00134
Br9 -0.00209 0.00307 0.00072
Br10 0.00019 0.00020 -0.00148
Br11 -0.00026 -0.00024 -0.00004
Br12 -0.00282 0.02164 0.00533
Br13 -0.00034 0.00040 -0.00034
Br14 -0.00029 -0.00210 0.00057
Br15 -0.00059 0.00000 -0.00077
Br16 0.00024 -0.00089 -0.00006
Br17 0.00015 0.00103 -0.00084
Br18 0.00289 -0.00113 0.00085
Br19 -0.00149 -0.00045 0.00053
Br20 -0.00055 0.00057 0.00060
Br21 0.00037 0.00154 -0.00003
Br22 -0.00056 -0.00054 0.00064
Br23 -0.00018 0.00003 -0.00138
Br24 -0.00021 0.00135 0.00110
Br25 -0.00014 0.00031 0.00016
Br26 -0.00343 0.00125 -0.00052
Br27 0.00071 0.00111 0.00007
Br28 0.00034 0.00003 -0.00062
Br29 0.00135 -0.00217 0.00208
Br30 -0.00005 0.00005 -0.00059
Br31 -0.00134 0.00402 0.00343
Br32 0.00287 0.00041 0.00008
Pb1 -0.00016 0.00153 -0.00264
Pb2 -0.01433 0.00318 -0.01375
Pb3 -0.00156 -0.00153 0.00063
Pb4 0.00506 -0.00720 -0.00365
Pb5 0.00131 -0.00144 -0.00162
Pb6 0.03645 -0.04662 0.02001
Pb7 -0.00146 0.00038 0.00587
Pb8 -0.00083 -0.00017 -0.00015
Pb9 0.00051 -0.00183 -0.00179
Pb10 -0.00576 0.00971 -0.00510
Pb11 -0.00090 -0.00035 0.00014

Pb6 moved by 0.00646 -0.01354 0.00000; energy -249274.180182
O1 0.02156 -0.01820 0.01400
O2 0.00151 0.00095 0.00211
O3 0.00006 -0.00124 0.00109
O4 0.00336 0.00255 -0.00566
K1 -0.00092 -0.00105 -0.00124
K2 0.00192 -0.00098 0.00023
K3 -0.00020 -0.00094 0.00021
K4 0.00022 0.00092 0.00205
K5 -0.00048 -0.00080 -0.00087
K6 0.00162 -0.00080 -0.00298
K7 -0.00343 -0.00111 0.00228
K8 -0.00009 0.00191 0.00169
K9 0.00126 -0.00293 -0.00292
K10 0.00062 -0.00014 0.00098
K11 0.00036 0.00055 0.00023
K12 0.00094 -0.00362 -0.00221
K13 -0.00062 0.00241 0.00177
K14 -0.00234 -0.00370 0.00124
K15 0.00043 -0.00144 0.00104
K16 0.00115 0.00090 -0.00007
Ca1 -0.00602 0.00872 -0.00125
Br1 0.00008 0.00017 0.00008
Br2 -0.00098 0.00035 -0.00095
Br3 0.00092 -0.00012 -0.00044
Br4 -0.00070 0.00381 0.00013
Br5 -0.00035 0.00034 0.00091
Br6 0.00105 -0.00401 0.00147
Br7 0.00090 0.00010 0.00037
Br8 -0.00238 0.00304 -0.00090
Br9 0.00093 -0.00074 -0.00204
Br10 0.00005 -0.00013 -0.00266
Br11 -0.00136 0.00054 -0.00137
Br12 0.00511 -0.02548 -0.00590
Br13 -0.00083 0.00086 -0.00026
Br14 -0.00134 0.00325 0.00079
Br15 0.00139 0.00009 -0.00076
Br16 -0.00015 -0.00078 -0.00044
Br17 0.00137 -0.00192 0.00045
Br18 -0.00220 0.00279 -0.00029
Br19 0.00240 -0.00039 0.00125
Br20 0.00041 0.00089 0.00089
Br21 0.00037 0.00158 0.00007
Br22 -0.00013 -0.00131 0.00063
Br23 0.00129 0.00265 -0.00081
Br24 -0.00016 0.00125 0.00131
Br25 -0.00010 0.00044 0.00003
Br26 0.00324 -0.00391 -0.00221
Br27 -0.00157 -0.00072 -0.00087
Br28 0.00052 0.00008 -0.00075
Br29 -0.00044 0.00237 -0.00084
Br30 -0.00045 0.00113 0.00083
Br31 0.00096 -0.00173 -0.00281
Br32 -0.00108 -0.00319 -0.00034
Pb1 -0.00011 -0.00228 0.00089
Pb2 0.00999 -0.00259 0.01483
Pb3 -0.00151 -0.00158 0.00149
Pb4 -0.00898 0.00114 0.00892
Pb5 0.00153 -0.00180 -0.00198
Pb6 -0.03641 0.04956 -0.01634
Pb7 0.00527 0.00443 -0.00357
Pb8 -0.00010 0.00014 -0.00038
Pb9 -0.00167 0.00105 -0.00014
Pb10 0.00541 -0.01098 0.00069
Pb11 -0.00113 -0.00034 -0.00076

Pb6 moved by -0.00284 -0.00416 0.01413; energy -249274.180043
O1 0.01650 -0.00647 0.03730
O2 0.00380 0.00327 -0.00192
O3 0.00196 0.00002 -0.00131
O4 -0.00143 0.00827 -0.00363
K1 -0.00085 -0.00060 -0.00127
K2 -0.00058 -0.00170 -0.00030
K3 0.00032 -0.00095 0.00088
K4 0.00049 0.00071 0.00304
K5 -0.00031 -0.00037 0.00062
K6 -0.00125 0.00143 -0.00172
K7 -0.00007 -0.00309 -0.00118
K8 0.00187 0.00036 0.00111
K9 0.00066 -0.00129 -0.00009
K10 0.00049 -0.00051 0.00246
K11 0.00075 0.00047 0.00117
K12 0.00195 -0.00156 -0.00096
K13 -0.00318 0.00169 -0.00124
K14 -0.00036 -0.00297 -0.00180
K15 0.00039 -0.00133 0.00128
K16 -0.00067 0.00041 0.00244
Ca1 0.00675 0.00928 -0.00640
Br1 0.00051 0.00105 -0.00073
Br2 -0.00082 0.00055 -0.00206
Br3 -0.00029 0.00010 -0.00354
Br4 0.00065 0.00278 0.00124
Br5 0.00099 -0.00082 -0.00216
Br6 -0.01067 -0.00605 0.01133
Br7 0.00034 -0.00019 -0.00091
Br8 0.00011 0.00082 0.00124
Br9 -0.00038 0.00219 0.00489
Br10 -0.00036 0.00006 -0.00584
Br11 -0.00139 0.00039 -0.00167
Br12 0.00269 -0.00838 0.00501
Br13 -0.00074 0.00068 -0.00132
Br14 -0.00084 0.00088 0.00255
Br15 0.00053 0.00190 -0.00232
Br16 -0.00023 -0.00042 -0.00081
Br17 -0.00005 -0.00270 -0.00111
Br18 -0.00114 0.00104 0.00293
Br19 0.00028 -0.00063 0.00328
Br20 -0.00034 0.00108 0.00282
Br21 0.00039 0.00057 -0.00082
Br22 -0.00095 -0.00074 -0.00083
Br23 0.00096 0.00254 -0.00077
Br24 -0.00041 0.00118 0.00020
Br25 -0.00049 0.00069 -0.00102
Br26 -0.00096 -0.00209 0.00301
Br27 0.00121 -0.00008 -0.00071
Br28 0.00119 0.00033 -0.00250
Br29 -0.00110 0.00300 0.00140
Br30 0.00050 -0.00064 -0.00250
Br31 0.00187 -0.00046 -0.00001
Br32 0.00026 -0.00196 0.00043
Pb1 0.00081 -0.00341 0.00264
Pb2 0.00662 -0.01194 -0.00063
Pb3 -0.00205 -0.00244 0.00405
Pb4 -0.00055 -0.00641 0.02750
Pb5 0.00051 -0.00087 0.00186
Pb6 -0.01408 0.02048 -0.08292
Pb7 -0.00447 0.00755 0.00397
Pb8 -0.00138 0.00004 0.00239
Pb9 -0.00307 -0.00309 0.00446
Pb10 0.00045 -0.00232 -0.00661
Pb11 -0.00136 0.00063 0.00608

Pb6 moved by 0.00284 0.00416 -0.01413; energy -249274.180003
O1 -0.01476 0.00399 -0.03747
O2 -0.00140 0.00245 0.00351
O3 -0.00225 -0.00220 0.00395
O4 0.00316 -0.00389 0.00323
K1 -0.00059 -0.00094 -0.00101
K2 0.00258 0.00071 -0.00030
K3 0.00022 -0.00059 -0.00001
K4 -0.00022 0.00116 0.00078
K5 -0.00073 -0.00131 -0.00202
K6 0.00104 -0.00254 -0.00108
K7 0.00062 0.00447 0.00076
K8 -0.00300 0.00170 -0.00148
K9 0.00058 -0.00139 -0.00099
K10 0.00092 0.00015 -0.00068
K11 0.00002 0.00010 -0.00105
K12 0.00111 -0.00458 -0.00049
K13 0.00012 0.00150 0.00460
K14 -0.00054 -0.00045 0.00137
K15 -0.00010 -0.00106 -0.00018
K16 0.00190 0.00159 -0.00155
Ca1 -0.00908 -0.00860 0.00815
Br1 -0.00067 -0.00086 0.00144
Br2 -0.00104 0.00019 0.00017
Br3 0.00200 -0.00036 0.00233
Br4 0.00038 -0.00009 -0.00059
Br5 -0.00234 0.00227 0.00380
Br6 0.01013 0.00432 -0.01144
Br7 0.00124 0.00060 0.00145
Br8 -0.00054 0.00028 -0.00085
Br9 -0.00075 -0.00031 -0.00647
Br10 0.00059 0.00002 0.00169
Br11 -0.00023 -0.00009 0.00027
Br12 -0.00100 0.00664 -0.00542
Br13 -0.00043 0.00057 0.00073
Br14 -0.00077 0.00031 -0.00121
Br15 0.00027 -0.00179 0.00080
Br16 0.00031 -0.00126 0.00030
Br17 0.00156 0.00177 0.00074
Br18 0.00179 0.00061 -0.00240
Br19 0.00062 -0.00020 -0.00152
Br20 0.00020 0.00036 -0.00134
Br21 0.00035 0.00257 0.00086
Br22 0.00027 -0.00112 0.00211
Br23 0.00018 0.00017 -0.00141
Br24 0.00004 0.00141 0.00222
Br25 0.00025 0.00006 0.00122
Br26 0.00105 -0.00049 -0.00587
Br27 -0.00210 0.00047 -0.00010
Br28 -0.00035 -0.00023 0.00114
Br29 0.00204 -0.00283 -0.00022
Br30 -0.00100 0.00183 0.00274
Br31 -0.00229 0.00273 0.00051
Br32 0.00154 -0.00080 -0.00068
Pb1 -0.00106 0.00264 -0.00442
Pb2 -0.01105 0.01248 0.00146
Pb3 -0.00102 -0.00066 -0.00193
Pb4 -0.00326 0.00028 -0.02177
Pb5 0.00232 -0.00237 -0.00546
Pb6 0.01378 -0.01849 0.08457
Pb7 0.00840 -0.00285 -0.00163
Pb8 0.00048 -0.00007 -0.00292
Pb9 0.00195 0.00238 -0.00646
Pb10 -0.00078 0.00096 0.00228
Pb11 -0.00067 -0.00134 -0.00679

Pb7 moved by 0.01500 -0.00001 0.00000; energy -249274.180217
O1 0.00164 -0.00127 0.00135
O2 0.01556 -0.00137 0.00155
O3 0.00283 -0.00123 -0.00142
O4 0.00093 0.00208 0.00021
K1 0.00348 -0.00513 -0.00279
K2 0.00021 0.00283 0.00073
K3 0.00013 -0.00073 0.00057
K4 0.00060 0.00072 0.00170
K5 -0.00027 -0.00061 -0.00074
K6 -0.00008 -0.00053 -0.00113
K7 0.00092 0.00093 -0.00036
K8 0.00572 0.00069 -0.00095
K9 0.00072 -0.00137 -0.00041
K10 0.00056 -0.00044 0.00104
K11 0.00024 0.00031 0.00007
K12 0.00413 0.00021 -0.00025
K13 0.00008 0.00092 0.00534
K14 0.00015 -0.00253 0.00002
K15 -0.00003 -0.00217 0.00060
K16 0.00068 0.00094 0.00048
Ca1 -0.00157 -0.00010 0.00020
Br1 0.00010 0.00051 0.00067
Br2 -0.00094 0.00080 -0.00088
Br3 -0.00010 0.00012 -0.00237
Br4 0.00066 0.00100 0.00035
Br5 -0.00127 0.00113 0.00156
Br6 -0.00123 -0.00090 0.00016
Br7 -0.00195 -0.00013 0.00007
Br8 0.00039 -0.00098 0.00099
Br9 -0.00075 0.00210 -0.00050
Br10 0.00015 0.00010 -0.00189
Br11 -0.00077 0.00018 -0.00060
Br12 0.00307 -0.00028 0.00054
Br13 -0.00088 0.00019 -0.00023
Br14 0.00332 0.00046 0.00129
Br15 0.00036 0.00000 -0.00070
Br16 0.00009 -0.00191 0.00107
Br17 0.00079 -0.00046 -0.00012
Br18 -0.00101 0.00029 -0.00052
Br19 -0.00220 0.00003 0.00076
Br20 0.00027 0.00094 0.00074
Br21 0.00085 0.00042 -0.00023
Br22 -0.00078 -0.00001 -0.00033
Br23 0.00029 0.00157 -0.00156
Br24 0.00019 0.00120 0.00155
Br25 -0.00032 0.00065 0.00044
Br26 0.00241 0.00035 -0.00019
Br27 0.01737 0.00501 -0.00109
Br28 0.00243 0.00042 -0.00028
Br29 0.00017 0.00139 0.00109
Br30 0.00512 -0.00130 -0.00271
Br31 0.01234 -0.00010 0.00165
Br32 0.00165 -0.00126 -0.00039
Pb1 -0.00019 -0.00013 -0.00117
Pb2 -0.00498 0.00044 -0.00081
Pb3 -0.00222 -0.00164 0.00063
Pb4 -0.00126 -0.00320 0.00164
Pb5 0.00205 -0.00189 -0.00424
Pb6 0.00150 -0.00254 -0.00542
Pb7 -0.05776 0.00927 0.00304
Pb8 -0.00684 0.00525 -0.00586
Pb9 -0.00434 -0.00777 0.00357
Pb10 -0.00193 -0.00243 -0.00289
Pb11 -0.00054 0.00094 0.00731

Pb7 moved by -0.01500 0.00001 0.00000; energy -249274.180162
O1 -0.00192 -0.00099 -0.00359
O2 -0.01309 0.00683 0.00044
O3 -0.00308 -0.00086 0.00402
O4 0.00086 0.00231 -0.00067
K1 -0.00490 0.00352 0.00046
K2 0.00177 -0.00381 -0.00134
K3 0.00042 -0.00081 0.00032
K4 -0.00033 0.00115 0.00213
K5 -0.00078 -0.00107 -0.00066
K6 -0.00013 -0.00058 -0.00166
K7 -0.00037 0.00046 -0.00004
K8 -0.00684 0.00138 0.00056
K9 0.00051 -0.00130 -0.00064
K10 0.00087 0.00008 0.00077
K11 0.00052 0.00026 0.00006
K12 -0.00109 -0.00637 -0.00123
K13 -0.00313 0.00226 -0.00195
K14 -0.00104 -0.00089 -0.00047
K15 0.00034 -0.00020 0.00050
K16 0.00055 0.00107 0.00042
Ca1 -0.00066 0.00083 0.00157
Br1 -0.00024 -0.00030 0.00006
Br2 -0.00093 -0.00007 -0.00102
Br3 0.00181 -0.00039 0.00116
Br4 0.00037 0.00169 0.00029
Br5 -0.00007 0.00031 0.00004
Br6 0.00156 -0.00053 -0.00105
Br7 0.00351 0.00054 0.00048
Br8 -0.00083 0.00208 -0.00056
Br9 -0.00041 -0.00030 -0.00109
Br10 0.00009 -0.00001 -0.00227
Br11 -0.00085 0.00012 -0.00081
Br12 -0.00147 -0.00152 -0.00088
Br13 -0.00029 0.00107 -0.00038
Br14 -0.00490 0.00064 0.00014
Br15 0.00043 0.00011 -0.00084
Br16 0.00000 0.00023 -0.00156
Br17 0.00073 -0.00047 -0.00027
Br18 0.00167 0.00134 0.00105
Br19 0.00311 -0.00083 0.00101
Br20 -0.00040 0.00051 0.00074
Br21 -0.00012 0.00271 0.00027
Br22 0.00007 -0.00187 0.00160
Br23 0.00083 0.00113 -0.00062
Br24 -0.00057 0.00140 0.00085
Br25 0.00009 0.00010 -0.00025
Br26 -0.00261 -0.00308 -0.00257
Br27 -0.01658 -0.00396 0.00024
Br28 -0.00160 -0.00033 -0.00110
Br29 0.00072 -0.00117 0.00013
Br30 -0.00561 0.00243 0.00281
Br31 -0.01397 0.00277 -0.00111
Br32 0.00014 -0.00152 0.00013
Pb1 -0.00007 -0.00063 -0.00058
Pb2 0.00053 0.00009 0.00171
Pb3 -0.00087 -0.00147 0.00149
Pb4 -0.00267 -0.00290 0.00379
Pb5 0.00077 -0.00133 0.00072
Pb6 -0.00028 0.00407 0.00984
Pb7 0.06113 -0.00496 -0.00090
Pb8 0.00578 -0.00532 0.00542
Pb9 0.00334 0.00690 -0.00556
Pb10 0.00163 0.00107 -0.00151
Pb11 -0.00145 -0.00164 -0.00805

Pb7 moved by -0.00646 0.01354 0.00000; energy -249274.179926
O1 -0.00045 0.00125 -0.00386
O2 -0.01126 0.05199 -0.04367
O3 -0.00411 -0.00557 0.00579
O4 0.00020 0.00218 0.00088
K1 -0.00656 0.00115 -0.00021
K2 0.00349 -0.00024 -0.00039
K3 0.00032 -0.00076 0.00017
K4 0.00020 0.00113 0.00145
K5 -0.00080 -0.00107 -0.00078
K6 0.00002 -0.00049 -0.00142
K7 0.00036 0.00082 -0.00040
K8 -0.00318 0.00184 0.00049
K9 0.00046 -0.00119 -0.00082
K10 0.00046 0.00049 0.00010
K11 0.00064 0.00037 0.00012
K12 0.00239 -0.00472 -0.00051
K13 -0.00266 0.00058 0.00032
K14 -0.00209 0.00035 -0.00020
K15 0.00062 0.00214 0.00133
K16 0.00059 0.00104 0.00043
Ca1 -0.00139 0.00083 0.00528
Br1 -0.00091 -0.00192 0.00012
Br2 -0.00104 -0.00051 -0.00108
Br3 0.00160 -0.00020 0.00075
Br4 0.00034 0.00153 0.00085
Br5 0.00077 -0.00020 -0.00085
Br6 0.00152 -0.00033 -0.00133
Br7 0.00245 0.00095 0.00047
Br8 -0.00150 -0.00105 0.00078
Br9 0.00077 -0.00044 -0.00106
Br10 0.00004 -0.00006 -0.00137
Br11 -0.00084 0.00013 -0.00048
Br12 -0.00097 0.00084 0.00113
Br13 -0.00020 0.00202 0.00017
Br14 -0.00370 -0.00150 0.00172
Br15 0.00038 0.00006 -0.00055
Br16 -0.00083 -0.00159 -0.00129
Br17 0.00092 -0.00049 -0.00055
Br18 0.00019 -0.00071 0.00045
Br19 0.00191 -0.00010 0.00045
Br20 -0.00078 -0.00031 0.00012
Br21 -0.00110 0.00255 -0.00024
Br22 0.00190 -0.00076 0.00215
Br23 0.00112 0.00111 -0.00031
Br24 -0.00121 0.00173 0.00032
Br25 0.00164 -0.00106 -0.00004
Br26 0.00044 0.00511 -0.00252
Br27 0.00274 0.00657 -0.00131
Br28 0.00055 0.00132 0.00082
Br29 0.00222 -0.00248 -0.00106
Br30 -0.00358 0.00884 0.00561
Br31 -0.01199 0.00635 -0.00103
Br32 0.00040 -0.00084 -0.00038
Pb1 0.00010 -0.00044 -0.00197
Pb2 -0.00068 -0.00207 -0.00150
Pb3 -0.00033 0.00196 0.00014
Pb4 -0.00258 -0.00324 0.00338
Pb5 -0.00017 -0.00105 0.00433
Pb6 -0.00344 -0.00162 0.00859
Pb7 0.03407 -0.09043 0.04937
Pb8 0.01165 -0.00330 -0.01144
Pb9 -0.00873 0.02178 -0.00743
Pb10 0.00172 0.00606 -0.00295
Pb11 -0.00213 -0.00430 -0.00508

Pb7 moved by 0.00646 -0.01354 0.00000; energy -249274.179899
O1 0.00021 -0.00351 0.00164
O2 0.01367 -0.04402 0.04208
O3 0.00383 0.00348 -0.00315
O4 0.00159 0.00220 -0.00134
K1 0.00518 -0.00269 -0.00211
K2 -0.00150 -0.00078 -0.00023
K3 0.00022 -0.00078 0.00072
K4 0.00007 0.00074 0.00238
K5 -0.00024 -0.00061 -0.00062
K6 -0.00023 -0.00062 -0.00138
K7 0.00019 0.00058 0.00000
K8 0.00206 0.00020 -0.00086
K9 0.00077 -0.00148 -0.00022
K10 0.00097 -0.00085 0.00169
K11 0.00012 0.00020 0.00002
K12 0.00069 -0.00139 -0.00095
K13 -0.00040 0.00263 0.00303
K14 0.00123 -0.00378 -0.00024
K15 -0.00033 -0.00455 -0.00025
K16 0.00064 0.00097 0.00046
Ca1 -0.00084 -0.00010 -0.00348
Br1 0.00075 0.00211 0.00060
Br2 -0.00082 0.00124 -0.00081
Br3 0.00010 -0.00006 -0.00198
Br4 0.00069 0.00116 -0.00021
Br5 -0.00213 0.00164 0.00247
Br6 -0.00118 -0.00110 0.00045
Br7 -0.00088 -0.00055 0.00005
Br8 0.00110 0.00217 -0.00036
Br9 -0.00192 0.00226 -0.00053
Br10 0.00019 0.00014 -0.00279
Br11 -0.00078 0.00017 -0.00093
Br12 0.00263 -0.00263 -0.00148
Br13 -0.00098 -0.00077 -0.00077
Br14 0.00217 0.00262 -0.00032
Br15 0.00041 0.00005 -0.00098
Br16 0.00090 -0.00007 0.00078
Br17 0.00060 -0.00043 0.00016
Br18 0.00049 0.00240 0.00010
Br19 -0.00101 -0.00072 0.00133
Br20 0.00064 0.00175 0.00137
Br21 0.00185 0.00058 0.00028
Br22 -0.00257 -0.00109 -0.00088
Br23 -0.00001 0.00159 -0.00189
Br24 0.00084 0.00087 0.00209
Br25 -0.00188 0.00181 0.00024
Br26 -0.00065 -0.00736 0.00001
Br27 -0.00361 -0.00622 0.00049
Br28 0.00029 -0.00122 -0.00221
Br29 -0.00131 0.00271 0.00227
Br30 0.00327 -0.00802 -0.00605
Br31 0.01101 -0.00391 0.00165
Br32 0.00139 -0.00193 0.00012
Pb1 -0.00036 -0.00032 0.00021
Pb2 -0.00380 0.00260 0.00238
Pb3 -0.00273 -0.00507 0.00198
Pb4 -0.00135 -0.00286 0.00204
Pb5 0.00300 -0.00218 -0.00790
Pb6 0.00463 0.00307 -0.00426
Pb7 -0.02988 0.09270 -0.04320
Pb8 -0.01257 0.00324 0.01097
Pb9 0.00754 -0.02233 0.00528
Pb10 -0.00208 -0.00751 -0.00141
Pb11 0.00010 0.00360 0.00443

Pb7 moved by -0.00284 -0.00416 0.01413; energy -249274.179623
O1 0.00095 -0.00217 -0.00432
O2 0.00306 -0.04966 0.07261
O3 -0.00069 0.00698 -0.00079
O4 0.00319 0.00308 -0.00522
K1 -0.00168 0.00004 -0.00435
K2 0.00109 -0.00096 -0.00222
K3 0.00052 -0.00085 0.00191
K4 -0.00031 0.00080 0.00274
K5 -0.00064 -0.00080 0.00006
K6 -0.00012 -0.00050 -0.00046
K7 -0.00064 0.00039 0.00073
K8 -0.00144 0.00103 -0.00141
K9 0.00054 -0.00142 0.00091
K10 0.00106 -0.00059 0.00229
K11 0.00052 0.00045 0.00117
K12 0.00039 -0.00366 -0.00286
K13 0.00013 0.00260 0.00153
K14 0.00070 -0.00190 -0.00083
K15 0.00076 -0.00004 -0.00072
K16 0.00071 0.00117 0.00166
Ca1 -0.00087 0.00083 0.00427
Br1 0.00087 0.00151 0.00263
Br2 -0.00104 0.00007 -0.00181
Br3 0.00019 -0.00009 -0.00212
Br4 0.00063 0.00158 -0.00128
Br5 0.00027 -0.00006 -0.00111
Br6 0.00084 -0.00078 -0.00190
Br7 0.00039 0.00009 0.00137
Br8 0.00068 0.00184 0.00206
Br9 -0.00018 0.00025 -0.00175
Br10 0.00021 -0.00020 -0.00415
Br11 -0.00095 0.00032 -0.00199
Br12 0.00085 -0.00281 -0.00280
Br13 0.00001 0.00050 -0.00193
Br14 -0.00084 0.00498 -0.00030
Br15 0.00060 0.00041 -0.00206
Br16 0.00156 0.00024 0.00106
Br17 0.00078 -0.00081 -0.00156
Br18 0.00132 0.00242 0.00090
Br19 0.00071 -0.00059 0.00234
Br20 -0.00062 0.00034 -0.00002
Br21 -0.00005 0.00128 -0.00045
Br22 -0.00215 -0.00144 0.00056
Br23 0.00019 0.00142 -0.00237
Br24 -0.00086 0.00125 -0.00056
Br25 0.00037 0.00057 -0.00058
Br26 0.00063 -0.00480 -0.00085
Br27 -0.00987 -0.00477 0.00558
Br28 -0.00170 -0.00059 -0.00336
Br29 -0.00125 0.00189 0.00429
Br30 -0.00659 0.00962 0.02262
Br31 0.00406 -0.00159 0.00504
Br32 0.00003 -0.00195 -0.00122
Pb1 -0.00031 -0.00167 0.00346
Pb2 -0.00207 0.00137 0.00826
Pb3 -0.00384 -0.00492 0.00126
Pb4 -0.00324 -0.00238 0.00648
Pb5 0.00081 -0.00046 0.00318
Pb6 -0.00424 0.00475 0.00491
Pb7 0.01323 0.07499 -0.11745
Pb8 -0.01200 -0.00997 0.01943
Pb9 0.01283 -0.01976 -0.00736
Pb10 -0.00253 -0.00738 -0.00355
Pb11 0.00502 0.00053 0.00040

Pb7 moved by 0.00284 0.00416 -0.01413; energy -249274.179586
O1 -0.00119 -0.00013 0.00209
O2 -0.00142 0.06065 -0.07607
O3 0.00047 -0.00912 0.00339
O4 -0.00138 0.00130 0.00473
K1 0.00021 -0.00155 0.00205
K2 0.00090 -0.00007 0.00160
K3 0.00002 -0.00069 -0.00102
K4 0.00059 0.00106 0.00109
K5 -0.00040 -0.00087 -0.00145
K6 -0.00009 -0.00061 -0.00234
K7 0.00117 0.00100 -0.00112
K8 0.00033 0.00100 0.00104
K9 0.00070 -0.00125 -0.00195
K10 0.00036 0.00023 -0.00049
K11 0.00025 0.00013 -0.00104
K12 0.00269 -0.00244 0.00139
K13 -0.00318 0.00061 0.00181
K14 -0.00157 -0.00152 0.00037
K15 -0.00046 -0.00234 0.00182
K16 0.00052 0.00084 -0.00075
Ca1 -0.00135 -0.00008 -0.00249
Br1 -0.00102 -0.00132 -0.00191
Br2 -0.00082 0.00066 -0.00009
Br3 0.00151 -0.00017 0.00088
Br4 0.00040 0.00112 0.00192
Br5 -0.00161 0.00150 0.00271
Br6 -0.00050 -0.00066 0.00102
Br7 0.00119 0.00031 -0.00086
Br8 -0.00110 -0.00073 -0.00161
Br9 -0.00098 0.00155 0.00017
Br10 0.00002 0.00027 -0.00001
Br11 -0.00068 -0.00002 0.00057
Br12 0.00079 0.00097 0.00241
Br13 -0.00118 0.00078 0.00133
Br14 -0.00078 -0.00380 0.00169
Br15 0.00019 -0.00030 0.00052
Br16 -0.00150 -0.00191 -0.00158
Br17 0.00073 -0.00011 0.00117
Br18 -0.00064 -0.00075 -0.00035
Br19 0.00020 -0.00024 -0.00054
Br20 0.00049 0.00111 0.00151
Br21 0.00079 0.00185 0.00048
Br22 0.00147 -0.00041 0.00071
Br23 0.00093 0.00128 0.00018
Br24 0.00048 0.00136 0.00296
Br25 -0.00061 0.00017 0.00077
Br26 -0.00082 0.00211 -0.00184
Br27 0.00914 0.00524 -0.00634
Br28 0.00257 0.00070 0.00198
Br29 0.00217 -0.00167 -0.00308
Br30 0.00637 -0.00909 -0.02331
Br31 -0.00442 0.00392 -0.00430
Br32 0.00175 -0.00083 0.00096
Pb1 0.00006 0.00090 -0.00520
Pb2 -0.00237 -0.00082 -0.00727
Pb3 0.00078 0.00183 0.00086
Pb4 -0.00071 -0.00370 -0.00105
Pb5 0.00202 -0.00277 -0.00670
Pb6 0.00539 -0.00316 -0.00060
Pb7 -0.00908 -0.07527 0.12584
Pb8 0.01119 0.01016 -0.02024
Pb9 -0.01408 0.01909 0.00544
Pb10 0.00220 0.00595 -0.00084
Pb11 -0.00710 -0.00124 -0.00102

Pb8 moved by 0.01500 -0.00001 0.00000; energy -249274.179494
O1 -0.00010 -0.00139 -0.00056
O2 0.06963 0.00883 -0.04816
O3 0.03919 -0.02716 -0.00157
O4 0.00095 0.00193 0.00016
K1 -0.00040 -0.00246 -0.00073
K2 -0.00017 0.00029 0.00103
K3 0.00076 -0.00058 0.00122
K4 0.00545 0.00116 -0.00076
K5 0.00021 -0.00139 -0.00056
K6 -0.00024 -0.00056 -0.00130
K7 0.00032 0.00072 -0.00008
K8 0.00213 0.00049 0.00082
K9 0.00113 -0.00129 -0.00107
K10 0.00246 -0.00266 0.00278
K11 0.00039 0.00077 -0.00011
K12 0.00154 -0.00288 -0.00079
K13 -0.00139 0.00123 0.00253
K14 -0.00042 -0.00189 -0.00039
K15 0.00194 -0.00032 0.00050
K16 0.00084 0.00092 0.00039
Ca1 -0.00114 0.00026 0.00027
Br1 0.00111 0.00144 0.00125
Br2 -0.00134 0.00071 -0.00067
Br3 -0.00054 0.00008 -0.00160
Br4 0.00062 0.00127 0.00065
Br5 -0.00042 0.00130 0.00087
Br6 -0.00012 -0.00065 -0.00036
Br7 -0.00335 0.00087 0.00075
Br8 -0.00089 -0.00013 -0.00109
Br9 -0.00085 0.00115 -0.00067
Br10 0.00112 -0.00045 -0.00233
Br11 -0.00045 0.00003 0.00001
Br12 0.00063 -0.00112 0.00041
Br13 -0.00036 0.00333 0.00225
Br14 -0.00002 -0.00011 0.00133
Br15 0.00082 0.00045 -0.00137
Br16 0.00137 -0.00468 0.00033
Br17 0.00062 -0.00048 -0.00007
Br18 -0.00016 0.00042 -0.00019
Br19 0.00002 0.00006 0.00081
Br20 0.00012 0.00076 0.00069
Br21 0.00104 0.00061 -0.00014
Br22 -0.00391 -0.00088 -0.00003
Br23 0.00040 0.00143 -0.00108
Br24 0.00047 0.00033 0.00103
Br25 0.00076 0.00092 -0.00001
Br26 0.00018 -0.00106 0.00052
Br27 0.00287 0.00218 -0.00521
Br28 0.02191 0.00594 0.01672
Br29 -0.00071 0.00065 0.00146
Br30 0.00346 0.00265 -0.00214
Br31 -0.00106 0.00047 0.00115
Br32 0.00105 -0.00150 -0.00015
Pb1 -0.00244 0.00004 -0.00171
Pb2 -0.00252 0.00044 -0.00016
Pb3 -0.01392 -0.00308 0.00127
Pb4 -0.00196 -0.00329 0.00242
Pb5 -0.00183 -0.00302 -0.00199
Pb6 0.00119 0.00061 0.00126
Pb7 -0.00441 0.01279 -0.00937
Pb8 -0.15096 0.02098 0.06048
Pb9 0.01965 -0.01854 -0.01617
Pb10 0.00115 -0.00057 -0.00219
Pb11 0.00860 0.00366 -0.00059

Pb8 moved by -0.01500 0.00001 0.00000; energy -249274.179484
O1 -0.00015 -0.00088 -0.00166
O2 -0.07018 -0.00369 0.05370
O3 -0.04013 0.02668 0.00436
O4 0.00084 0.00246 -0.00062
K1 -0.00105 0.00089 -0.00156
K2 0.00215 -0.00128 -0.00163
K3 -0.00021 -0.00095 -0.00031
K4 -0.00510 0.00071 0.00453
K5 -0.00125 -0.00029 -0.00084
K6 0.00003 -0.00054 -0.00149
K7 0.00023 0.00067 -0.00032
K8 -0.00319 0.00155 -0.00117
K9 0.00011 -0.00138 0.00002
K10 -0.00103 0.00230 -0.00099
K11 0.00037 -0.00019 0.00024
K12 0.00153 -0.00323 -0.00067
K13 -0.00167 0.00195 0.00084
K14 -0.00046 -0.00152 -0.00006
K15 -0.00162 -0.00205 0.00060
K16 0.00039 0.00109 0.00050
Ca1 -0.00108 0.00049 0.00151
Br1 -0.00125 -0.00124 -0.00052
Br2 -0.00053 0.00002 -0.00122
Br3 0.00221 -0.00035 0.00038
Br4 0.00041 0.00141 -0.00001
Br5 -0.00093 0.00016 0.00075
Br6 0.00046 -0.00078 -0.00051
Br7 0.00487 -0.00044 -0.00022
Br8 0.00045 0.00122 0.00150
Br9 -0.00030 0.00067 -0.00091
Br10 -0.00087 0.00055 -0.00183
Br11 -0.00117 0.00027 -0.00140
Br12 0.00104 -0.00066 -0.00080
Br13 -0.00081 -0.00203 -0.00280
Br14 -0.00160 0.00129 0.00003
Br15 -0.00002 -0.00033 -0.00018
Br16 -0.00122 0.00300 -0.00082
Br17 0.00090 -0.00044 -0.00032
Br18 0.00082 0.00122 0.00072
Br19 0.00088 -0.00087 0.00097
Br20 -0.00025 0.00068 0.00080
Br21 -0.00030 0.00251 0.00019
Br22 0.00321 -0.00097 0.00129
Br23 0.00072 0.00127 -0.00110
Br24 -0.00083 0.00226 0.00138
Br25 -0.00100 -0.00016 0.00020
Br26 -0.00035 -0.00160 -0.00325
Br27 -0.00372 -0.00176 0.00432
Br28 -0.02192 -0.00623 -0.01901
Br29 0.00162 -0.00044 -0.00025
Br30 -0.00395 -0.00154 0.00240
Br31 0.00063 0.00183 -0.00045
Br32 0.00073 -0.00127 -0.00011
Pb1 0.00216 -0.00081 -0.00001
Pb2 -0.00194 0.00010 0.00105
Pb3 0.01071 -0.00013 0.00083
Pb4 -0.00197 -0.00281 0.00298
Pb5 0.00463 -0.00019 -0.00157
Pb6 0.00001 0.00087 0.00308
Pb7 0.00822 -0.00802 0.01165
Pb8 0.15478 -0.02193 -0.06436
Pb9 -0.02097 0.01803 0.01449
Pb10 -0.00145 -0.00079 -0.00219
Pb11 -0.01061 -0.00438 -0.00014

Pb8 moved by -0.00646 0.01354 0.00000; energy -249274.179723
O1 -0.00033 -0.00089 -0.00129
O2 -0.02376 0.01697 0.01624
O3 -0.04259 0.05274 -0.00135
O4 0.00084 0.00288 -0.00030
K1 -0.00273 0.00154 -0.00216
K2 0.00197 -0.00141 0.00069
K3 0.00042 -0.00069 0.00094
K4 -0.00199 -0.00070 0.00206
K5 -0.00123 0.00076 -0.00129
K6 -0.00007 -0.00053 -0.00119
K7 0.00026 0.00071 -0.00012
K8 -0.00162 0.00025 0.00002
K9 0.00026 -0.00141 0.00015
K10 -0.00275 0.00054 -0.00289
K11 0.00101 0.00051 -0.00022
K12 0.00212 -0.00201 -0.00053
K13 -0.00178 0.00185 0.00100
K14 -0.00077 -0.00143 0.00041
K15 0.00043 0.00074 0.00076
K16 0.00057 0.00105 0.00046
Ca1 -0.00106 0.00043 0.00124
Br1 0.00057 -0.00190 -0.00273
Br2 -0.00107 -0.00092 -0.00090
Br3 0.00058 -0.00018 -0.00041
Br4 0.00041 0.00152 0.00015
Br5 0.00013 -0.00045 -0.00002
Br6 0.00059 -0.00066 -0.00043
Br7 0.00240 -0.00044 0.00039
Br8 -0.00055 0.00027 0.00053
Br9 -0.00049 0.00087 -0.00093
Br10 -0.00057 0.00003 0.00184
Br11 -0.00099 0.00065 -0.00082
Br12 0.00075 -0.00084 -0.00031
Br13 -0.00034 -0.00076 -0.00211
Br14 -0.00119 0.00033 0.00085
Br15 0.00034 0.00069 -0.00071
Br16 0.00120 0.00650 0.00181
Br17 0.00078 -0.00076 -0.00015
Br18 0.00061 0.00119 0.00035
Br19 0.00086 -0.00119 0.00077
Br20 -0.00015 0.00073 0.00049
Br21 -0.00194 -0.00085 0.00035
Br22 0.00199 0.00003 0.00150
Br23 0.00065 0.00132 -0.00122
Br24 -0.00056 0.00131 0.00108
Br25 0.00341 -0.00304 0.00101
Br26 -0.00059 -0.00017 -0.00227
Br27 -0.00117 0.00099 0.00309
Br28 -0.00758 0.00039 -0.00474
Br29 0.00159 -0.00079 -0.00034
Br30 -0.00272 -0.00228 0.00333
Br31 -0.00018 0.00316 0.00004
Br32 0.00071 -0.00134 -0.00017
Pb1 0.00064 -0.00321 -0.00043
Pb2 -0.00191 0.00007 0.00054
Pb3 0.00946 0.02499 -0.00133
Pb4 -0.00251 -0.00289 0.00166
Pb5 0.00150 0.00380 0.00093
Pb6 0.00031 0.00063 0.00255
Pb7 0.00938 -0.00299 -0.00331
Pb8 0.08663 -0.09505 -0.03272
Pb9 -0.02737 0.00121 0.02368
Pb10 -0.00055 -0.00026 -0.00152
Pb11 -0.00027 -0.00159 -0.00198

Pb8 moved by 0.00646 -0.01354 0.00000; energy -249274.179754
O1 0.00007 -0.00138 -0.00092
O2 0.02636 -0.01134 -0.01472
O3 0.03857 -0.04905 0.00414
O4 0.00094 0.00152 -0.00015
K1 0.00130 -0.00309 -0.00011
K2 0.00002 0.00040 -0.00130
K3 0.00013 -0.00084 -0.00004
K4 0.00225 0.00258 0.00177
K5 0.00020 -0.00243 -0.00011
K6 -0.00014 -0.00057 -0.00161
K7 0.00028 0.00068 -0.00029
K8 0.00051 0.00180 -0.00039
K9 0.00098 -0.00126 -0.00120
K10 0.00413 -0.00089 0.00464
K11 -0.00024 0.00007 0.00035
K12 0.00095 -0.00410 -0.00093
K13 -0.00128 0.00134 0.00236
K14 -0.00012 -0.00198 -0.00086
K15 -0.00015 -0.00317 0.00035
K16 0.00066 0.00095 0.00043
Ca1 -0.00117 0.00030 0.00055
Br1 -0.00070 0.00208 0.00343
Br2 -0.00079 0.00166 -0.00099
Br3 0.00110 -0.00008 -0.00082
Br4 0.00062 0.00117 0.00049
Br5 -0.00150 0.00191 0.00166
Br6 -0.00026 -0.00078 -0.00044
Br7 -0.00087 0.00084 0.00014
Br8 0.00013 0.00085 -0.00011
Br9 -0.00066 0.00094 -0.00065
Br10 0.00079 0.00006 -0.00597
Br11 -0.00063 -0.00035 -0.00059
Br12 0.00091 -0.00094 -0.00006
Br13 -0.00083 0.00200 0.00152
Br14 -0.00042 0.00083 0.00051
Br15 0.00045 -0.00057 -0.00082
Br16 -0.00105 -0.00812 -0.00229
Br17 0.00073 -0.00016 -0.00023
Br18 0.00005 0.00046 0.00020
Br19 0.00005 0.00037 0.00101
Br20 0.00001 0.00071 0.00099
Br21 0.00267 0.00395 -0.00030
Br22 -0.00267 -0.00188 -0.00023
Br23 0.00046 0.00138 -0.00097
Br24 0.00021 0.00127 0.00135
Br25 -0.00365 0.00380 -0.00082
Br26 0.00041 -0.00250 -0.00046
Br27 0.00031 -0.00062 -0.00389
Br28 0.00849 -0.00031 0.00346
Br29 -0.00067 0.00100 0.00154
Br30 0.00226 0.00345 -0.00316
Br31 -0.00024 -0.00084 0.00068
Br32 0.00108 -0.00143 -0.00009
Pb1 -0.00091 0.00244 -0.00132
Pb2 -0.00254 0.00045 0.00035
Pb3 -0.01243 -0.02768 0.00344
Pb4 -0.00142 -0.00321 0.00373
Pb5 0.00132 -0.00705 -0.00458
Pb6 0.00089 0.00086 0.00178
Pb7 -0.00559 0.00797 0.00558
Pb8 -0.08380 0.08873 0.03178
Pb9 0.02585 -0.00202 -0.02524
Pb10 0.00024 -0.00110 -0.00285
Pb11 -0.00168 0.00093 0.00129

Pb8 moved by -0.00284 -0.00416 0.01413; energy -249274.179647
O1 0.00004 -0.00045 -0.00380
O2 -0.06611 -0.01204 0.07189
O3 -0.00469 -0.00676 0.01879
O4 0.00175 0.00411 -0.00360
K1 0.00050 -0.00198 -0.00198
K2 0.00167 0.00122 0.00026
K3 0.00088 -0.00059 0.00194
K4 -0.00286 0.00042 0.00205
K5 -0.00081 -0.00064 -0.00102
K6 -0.00015 -0.00038 -0.00042
K7 0.00030 0.00067 0.00069
K8 -0.00007 0.00173 -0.00132
K9 0.00024 -0.00129 0.00057
K10 0.00296 -0.00220 0.00089
K11 0.00016 0.00013 0.00038
K12 0.00128 -0.00343 -0.00165
K13 -0.00115 0.00134 0.00342
K14 -0.00022 -0.00173 0.00022
K15 -0.00062 -0.00214 -0.00024
K16 0.00069 0.00094 0.00108
Ca1 -0.00110 0.00043 0.00311
Br1 -0.00145 -0.00074 0.00226
Br2 -0.00110 -0.00017 -0.00061
Br3 0.00044 -0.00043 0.00058
Br4 0.00085 0.00076 -0.00175
Br5 -0.00087 0.00040 0.00055
Br6 0.00009 -0.00060 -0.00174
Br7 -0.00045 -0.00009 0.00191
Br8 0.00011 0.00093 0.00068
Br9 -0.00054 0.00074 -0.00159
Br10 -0.00015 0.00186 -0.00304
Br11 -0.00022 0.00050 -0.00155
Br12 0.00099 -0.00080 -0.00180
Br13 -0.00056 -0.00117 -0.00082
Br14 -0.00113 0.00247 -0.00087
Br15 0.00012 0.00063 -0.00184
Br16 0.00119 0.00038 0.00271
Br17 0.00087 -0.00051 -0.00112
Br18 0.00004 0.00060 -0.00037
Br19 -0.00003 0.00017 0.00039
Br20 -0.00021 0.00050 -0.00006
Br21 0.00080 0.00193 0.00069
Br22 0.00156 0.00022 0.00295
Br23 0.00049 0.00142 -0.00205
Br24 0.00021 0.00045 0.00063
Br25 -0.00106 0.00066 0.00120
Br26 0.00115 -0.00231 -0.00392
Br27 -0.00222 0.00061 0.00007
Br28 0.00428 0.00060 0.01198
Br29 0.00127 -0.00017 -0.00022
Br30 -0.00188 0.00134 0.00459
Br31 0.00301 0.00094 0.00058
Br32 0.00073 -0.00141 -0.00097
Pb1 -0.00079 -0.00212 0.00484
Pb2 -0.00265 0.00007 0.00347
Pb3 -0.00098 -0.00893 -0.00274
Pb4 -0.00209 -0.00373 0.00543
Pb5 0.00198 0.00225 -0.00419
Pb6 -0.00021 0.00061 0.00479
Pb7 -0.00377 -0.01364 0.02066
Pb8 0.08434 0.01628 -0.11915
Pb9 -0.01572 0.02413 -0.00132
Pb10 -0.00109 -0.00109 -0.00098
Pb11 0.00200 -0.00086 -0.00951

Pb8 moved by 0.00284 0.00416 -0.01413; energy -249274.179681
O1 -0.00029 -0.00182 0.00158
O2 0.06325 0.01703 -0.06576
O3 0.00442 0.00448 -0.01604
O4 0.00003 0.00026 0.00315
K1 -0.00193 0.00042 -0.00033
K2 0.00033 -0.00220 -0.00088
K3 -0.00033 -0.00095 -0.00105
K4 0.00314 0.00145 0.00181
K5 -0.00022 -0.00103 -0.00036
K6 -0.00007 -0.00072 -0.00237
K7 0.00024 0.00072 -0.00109
K8 -0.00103 0.00033 0.00093
K9 0.00100 -0.00138 -0.00161
K10 -0.00154 0.00185 0.00093
K11 0.00061 0.00045 -0.00024
K12 0.00178 -0.00269 0.00018
K13 -0.00190 0.00184 -0.00005
K14 -0.00066 -0.00168 -0.00067
K15 0.00090 -0.00027 0.00134
K16 0.00054 0.00107 -0.00018
Ca1 -0.00112 0.00031 -0.00131
Br1 0.00129 0.00094 -0.00152
Br2 -0.00076 0.00091 -0.00130
Br3 0.00126 0.00017 -0.00182
Br4 0.00018 0.00194 0.00240
Br5 -0.00048 0.00106 0.00107
Br6 0.00025 -0.00083 0.00087
Br7 0.00202 0.00049 -0.00138
Br8 -0.00053 0.00018 -0.00024
Br9 -0.00060 0.00107 0.00001
Br10 0.00039 -0.00181 -0.00113
Br11 -0.00140 -0.00021 0.00014
Br12 0.00068 -0.00098 0.00141
Br13 -0.00060 0.00241 0.00018
Br14 -0.00049 -0.00128 0.00222
Br15 0.00067 -0.00052 0.00030
Br16 -0.00106 -0.00199 -0.00321
Br17 0.00064 -0.00041 0.00073
Br18 0.00062 0.00105 0.00091
Br19 0.00093 -0.00098 0.00139
Br20 0.00007 0.00094 0.00155
Br21 -0.00004 0.00122 -0.00066
Br22 -0.00224 -0.00207 -0.00167
Br23 0.00063 0.00128 -0.00014
Br24 -0.00058 0.00214 0.00178
Br25 0.00078 0.00012 -0.00102
Br26 -0.00132 -0.00037 0.00117
Br27 0.00136 -0.00023 -0.00072
Br28 -0.00375 -0.00066 -0.01356
Br29 -0.00035 0.00038 0.00142
Br30 0.00135 -0.00019 -0.00432
Br31 -0.00340 0.00135 0.00013
Br32 0.00105 -0.00136 0.00071
Pb1 0.00053 0.00137 -0.00664
Pb2 -0.00180 0.00046 -0.00257
Pb3 -0.00211 0.00569 0.00494
Pb4 -0.00184 -0.00237 -0.00002
Pb5 0.00085 -0.00550 0.00061
Pb6 0.00140 0.00089 -0.00045
Pb7 0.00740 0.01817 -0.01799
Pb8 -0.07934 -0.01520 0.11373
Pb9 0.01445 -0.02463 -0.00074
Pb10 0.00077 -0.00028 -0.00342
Pb11 -0.00405 0.00016 0.00884

Pb9 moved by 0.01500 -0.00001 0.00000; energy -249274.179793
O1 0.00069 -0.00114 -0.00025
O2 0.03248 -0.03052 -0.01083
O3 0.02501 -0.00403 -0.02362
O4 0.00059 0.00217 0.00068
K1 -0.00100 -0.00110 -0.00104
K2 0.00360 0.00014 0.00213
K3 -0.00010 -0.00074 0.00040
K4 0.00311 0.00121 0.00273
K5 -0.00040 -0.00001 -0.00089
K6 0.00004 -0.00050 -0.00171
K7 0.00039 0.00074 -0.00024
K8 0.00350 0.00205 -0.00124
K9 0.00077 -0.00134 -0.00064
K10 -0.00339 -0.00052 0.00154
K11 0.00089 0.00037 0.00005
K12 0.00255 -0.00122 -0.00040
K13 -0.00142 0.00156 0.00210
K14 -0.00178 -0.00205 -0.00003
K15 0.00230 -0.00368 0.00119
K16 0.00053 0.00098 0.00066
Ca1 -0.00148 0.00041 0.00141
Br1 0.00832 0.00608 0.00240
Br2 -0.00093 0.00215 -0.00190
Br3 0.00076 -0.00103 -0.00196
Br4 0.00016 0.00189 0.00182
Br5 -0.00069 0.00094 0.00112
Br6 0.00018 -0.00085 -0.00007
Br7 0.00003 -0.00117 0.00017
Br8 -0.00172 0.00083 -0.00050
Br9 -0.00003 0.00072 -0.00014
Br10 -0.00033 0.00000 0.00129
Br11 -0.00126 0.00021 -0.00070
Br12 0.00158 -0.00094 0.00009
Br13 -0.00101 0.00111 0.00027
Br14 -0.00076 0.00291 0.00020
Br15 0.00061 0.00001 -0.00055
Br16 -0.00475 -0.00085 -0.00044
Br17 0.00082 -0.00077 -0.00009
Br18 -0.00075 0.00027 0.00062
Br19 -0.00013 -0.00133 0.00055
Br20 -0.00012 0.00069 0.00046
Br21 -0.00094 -0.00271 -0.00011
Br22 0.00985 -0.00357 0.00736
Br23 0.00065 0.00140 -0.00113
Br24 -0.00004 0.00155 0.00160
Br25 0.00263 0.00017 0.00000
Br26 0.00324 -0.00230 0.00023
Br27 -0.00163 0.00142 -0.00178
Br28 0.00424 0.00183 0.00096
Br29 0.00215 -0.00051 0.00101
Br30 -0.00034 0.00354 0.00035
Br31 0.00322 -0.00296 0.00048
Br32 0.00095 -0.00129 -0.00010
Pb1 0.00039 -0.00123 -0.00263
Pb2 -0.00221 0.00000 -0.00004
Pb3 0.01002 0.01635 -0.00650
Pb4 -0.00202 -0.00280 0.00134
Pb5 0.00089 -0.00320 -0.00295
Pb6 -0.00111 0.00112 -0.00073
Pb7 -0.00193 -0.00842 0.01144
Pb8 0.01991 -0.01995 -0.01814
Pb9 -0.11197 0.04193 0.03683
Pb10 0.00347 -0.00367 -0.00666
Pb11 -0.00629 0.00965 0.00457

Pb9 moved by -0.01500 0.00001 0.00000; energy -249274.179818
O1 -0.00097 -0.00114 -0.00194
O2 -0.02951 0.03435 0.01204
O3 -0.02401 0.00212 0.02422
O4 0.00119 0.00221 -0.00112
K1 -0.00044 -0.00045 -0.00126
K2 -0.00163 -0.00113 -0.00272
K3 0.00064 -0.00079 0.00048
K4 -0.00286 0.00065 0.00109
K5 -0.00064 -0.00167 -0.00051
K6 -0.00025 -0.00061 -0.00109
K7 0.00015 0.00065 -0.00017
K8 -0.00465 -0.00002 0.00089
K9 0.00047 -0.00133 -0.00041
K10 0.00486 0.00016 0.00027
K11 -0.00013 0.00020 0.00007
K12 0.00050 -0.00493 -0.00105
K13 -0.00165 0.00164 0.00126
K14 0.00092 -0.00137 -0.00042
K15 -0.00202 0.00132 -0.00010
K16 0.00070 0.00103 0.00023
Ca1 -0.00074 0.00029 0.00032
Br1 -0.00819 -0.00547 -0.00158
Br2 -0.00093 -0.00144 0.00002
Br3 0.00094 0.00078 0.00074
Br4 0.00087 0.00080 -0.00119
Br5 -0.00068 0.00051 0.00051
Br6 0.00015 -0.00059 -0.00079
Br7 0.00154 0.00160 0.00036
Br8 0.00132 0.00026 0.00094
Br9 -0.00114 0.00110 -0.00145
Br10 0.00057 0.00009 -0.00548
Br11 -0.00036 0.00009 -0.00070
Br12 0.00007 -0.00084 -0.00048
Br13 -0.00016 0.00015 -0.00087
Br14 -0.00086 -0.00177 0.00116
Br15 0.00018 0.00010 -0.00098
Br16 0.00485 -0.00083 -0.00004
Br17 0.00069 -0.00015 -0.00028
Br18 0.00144 0.00139 -0.00009
Br19 0.00104 0.00053 0.00123
Br20 -0.00001 0.00076 0.00104
Br21 0.00168 0.00587 0.00016
Br22 -0.01120 0.00167 -0.00659
Br23 0.00048 0.00130 -0.00105
Br24 -0.00033 0.00104 0.00081
Br25 -0.00289 0.00058 0.00019
Br26 -0.00341 -0.00042 -0.00278
Br27 0.00077 -0.00101 0.00098
Br28 -0.00341 -0.00174 -0.00233
Br29 -0.00126 0.00075 0.00020
Br30 -0.00015 -0.00241 -0.00015
Br31 -0.00365 0.00533 0.00020
Br32 0.00084 -0.00149 -0.00014
Pb1 -0.00065 0.00049 0.00086
Pb2 -0.00224 0.00054 0.00093
Pb3 -0.01307 -0.01935 0.00857
Pb4 -0.00189 -0.00331 0.00407
Pb5 0.00196 -0.00002 -0.00062
Pb6 0.00237 0.00037 0.00507
Pb7 0.00575 0.01331 -0.00921
Pb8 -0.02071 0.01963 0.01741
Pb9 0.10928 -0.04132 -0.03582
Pb10 -0.00385 0.00236 0.00235
Pb11 0.00432 -0.01045 -0.00525

Pb9 moved by -0.00646 0.01354 0.00000; energy -249274.179480
O1 -0.00005 -0.00120 -0.00047
O2 -0.04062 0.08263 0.01662
O3 -0.01272 0.01797 0.00898
O4 0.00081 0.00231 -0.00014
K1 -0.00187 0.00241 -0.00106
K2 0.00091 -0.00302 -0.00062
K3 0.00042 -0.00067 0.00091
K4 -0.00153 0.00052 0.00158
K5 -0.00009 -0.00036 -0.00102
K6 -0.00021 -0.00069 -0.00113
K7 0.00040 0.00090 -0.00005
K8 -0.00192 -0.00082 0.00024
K9 0.00066 -0.00127 -0.00022
K10 0.00205 -0.00152 -0.00136
K11 0.00030 0.00038 0.00004
K12 0.00274 -0.00079 -0.00113
K13 -0.00188 0.00177 0.00110
K14 -0.00031 -0.00084 0.00200
K15 -0.00193 0.00058 -0.00059
K16 0.00063 0.00096 0.00031
Ca1 -0.00097 -0.00021 0.00001
Br1 -0.00288 0.00110 0.00368
Br2 -0.00072 -0.00032 -0.00050
Br3 -0.00009 0.00063 -0.00144
Br4 0.00081 0.00072 -0.00104
Br5 -0.00031 0.00032 0.00079
Br6 -0.00021 -0.00071 -0.00028
Br7 -0.00019 -0.00002 0.00026
Br8 0.00034 -0.00020 0.00063
Br9 -0.00116 0.00184 -0.00135
Br10 0.00008 0.00075 -0.00113
Br11 -0.00067 0.00025 -0.00067
Br12 0.00027 -0.00126 0.00106
Br13 -0.00024 -0.00032 -0.00098
Br14 -0.00006 -0.00311 0.00178
Br15 0.00035 0.00032 -0.00084
Br16 0.00138 0.00135 0.00019
Br17 0.00066 -0.00037 -0.00019
Br18 0.00116 0.00190 0.00001
Br19 0.00043 -0.00211 0.00054
Br20 0.00011 0.00112 0.00049
Br21 0.00046 0.00168 0.00002
Br22 -0.00150 0.00420 0.00128
Br23 0.00057 0.00121 -0.00129
Br24 0.00011 0.00092 0.00133
Br25 -0.00082 -0.00245 0.00302
Br26 -0.00241 0.00174 -0.00235
Br27 0.00374 -0.00021 0.00153
Br28 -0.00185 -0.00092 -0.00318
Br29 -0.00022 0.00086 -0.00064
Br30 0.00132 -0.00355 -0.00217
Br31 -0.00137 0.00576 0.00023
Br32 0.00102 -0.00131 -0.00006
Pb1 -0.00046 -0.00063 0.00018
Pb2 -0.00256 0.00056 -0.00009
Pb3 0.00345 -0.00618 -0.00626
Pb4 -0.00179 -0.00327 0.00239
Pb5 -0.00018 0.00095 -0.00180
Pb6 0.00182 -0.00064 0.00053
Pb7 -0.00299 0.02576 -0.01754
Pb8 -0.02552 0.00229 0.02537
Pb9 0.08231 -0.12959 -0.03183
Pb10 -0.00359 0.00309 0.00342
Pb11 0.00660 -0.00118 0.00293

Pb9 moved by 0.00646 -0.01354 0.00000; energy -249274.179435
O1 -0.00021 -0.00107 -0.00175
O2 0.04735 -0.08472 -0.01628
O3 0.01265 -0.02017 -0.00639
O4 0.00098 0.00207 -0.00032
K1 0.00045 -0.00395 -0.00124
K2 0.00106 0.00202 0.00000
K3 0.00012 -0.00087 -0.00002
K4 0.00183 0.00136 0.00226
K5 -0.00094 -0.00131 -0.00037
K6 -0.00001 -0.00041 -0.00166
K7 0.00014 0.00050 -0.00035
K8 0.00083 0.00287 -0.00064
K9 0.00058 -0.00140 -0.00083
K10 -0.00062 0.00113 0.00320
K11 0.00046 0.00019 0.00010
K12 0.00032 -0.00534 -0.00034
K13 -0.00117 0.00142 0.00227
K14 -0.00056 -0.00257 -0.00245
K15 0.00220 -0.00299 0.00167
K16 0.00059 0.00104 0.00059
Ca1 -0.00125 0.00093 0.00177
Br1 0.00279 -0.00076 -0.00289
Br2 -0.00114 0.00108 -0.00140
Br3 0.00180 -0.00091 0.00022
Br4 0.00022 0.00197 0.00167
Br5 -0.00105 0.00114 0.00084
Br6 0.00054 -0.00073 -0.00060
Br7 0.00176 0.00042 0.00026
Br8 -0.00075 0.00131 -0.00020
Br9 0.00000 -0.00003 -0.00024
Br10 0.00016 -0.00066 -0.00307
Br11 -0.00095 0.00004 -0.00074
Br12 0.00140 -0.00052 -0.00144
Br13 -0.00094 0.00158 0.00039
Br14 -0.00157 0.00430 -0.00044
Br15 0.00045 -0.00021 -0.00070
Br16 -0.00129 -0.00303 -0.00069
Br17 0.00085 -0.00055 -0.00020
Br18 -0.00048 -0.00024 0.00053
Br19 0.00047 0.00130 0.00125
Br20 -0.00024 0.00032 0.00100
Br21 0.00029 0.00145 0.00001
Br22 0.00070 -0.00609 -0.00006
Br23 0.00055 0.00149 -0.00090
Br24 -0.00047 0.00168 0.00108
Br25 0.00053 0.00318 -0.00278
Br26 0.00225 -0.00443 -0.00032
Br27 -0.00465 0.00061 -0.00234
Br28 0.00272 0.00101 0.00183
Br29 0.00102 -0.00058 0.00195
Br30 -0.00182 0.00471 0.00242
Br31 0.00093 -0.00358 0.00050
Br32 0.00077 -0.00147 -0.00019
Pb1 0.00021 -0.00011 -0.00194
Pb2 -0.00190 -0.00002 0.00100
Pb3 -0.00658 0.00286 0.00842
Pb4 -0.00213 -0.00284 0.00303
Pb5 0.00300 -0.00420 -0.00181
Pb6 -0.00061 0.00213 0.00380
Pb7 0.00693 -0.02139 0.02010
Pb8 0.02500 -0.00225 -0.02632
Pb9 -0.08810 0.13719 0.03112
Pb10 0.00323 -0.00443 -0.00775
Pb11 -0.00871 0.00052 -0.00361

Pb9 moved by -0.00284 -0.00416 0.01413; energy -249274.179930
O1 0.00046 0.00039 -0.00547
O2 -0.00293 -0.00661 0.01602
O3 -0.02138 -0.00481 0.04849
O4 0.00183 0.00306 -0.00304
K1 -0.00051 -0.00093 -0.00276
K2 0.00227 0.00028 -0.00154
K3 0.00054 -0.00068 0.00143
K4 0.00007 0.00130 0.00269
K5 -0.00071 -0.00169 0.00027
K6 -0.00014 -0.00049 -0.00042
K7 0.00016 0.00072 0.00040
K8 -0.00246 0.00132 -0.00214
K9 0.00050 -0.00121 0.00041
K10 0.00313 -0.00129 0.00843
K11 0.00021 0.00018 0.00099
K12 0.00087 -0.00455 -0.00235
K13 -0.00127 0.00136 0.00181
K14 0.00016 -0.00040 0.00023
K15 -0.00007 -0.00168 -0.00126
K16 0.00073 0.00102 0.00144
Ca1 -0.00117 0.00123 0.00571
Br1 -0.00312 -0.00191 0.00466
Br2 -0.00127 0.00044 -0.00139
Br3 0.00095 -0.00031 -0.00036
Br4 0.00088 0.00083 -0.00165
Br5 -0.00049 0.00065 -0.00035
Br6 0.00088 -0.00038 -0.00225
Br7 0.00082 0.00025 0.00158
Br8 0.00079 0.00039 0.00143
Br9 -0.00014 0.00042 -0.00190
Br10 0.00081 -0.00005 -0.00570
Br11 -0.00068 0.00010 -0.00154
Br12 0.00019 -0.00023 -0.00100
Br13 -0.00034 0.00083 -0.00101
Br14 -0.00100 -0.00024 0.00065
Br15 0.00055 0.00010 -0.00202
Br16 0.00347 -0.00158 0.00109
Br17 0.00090 -0.00054 -0.00166
Br18 0.00085 0.00110 0.00007
Br19 0.00090 0.00014 0.00100
Br20 -0.00058 -0.00004 -0.00010
Br21 0.00190 0.00333 -0.00029
Br22 0.00770 0.00058 0.01076
Br23 0.00052 0.00124 -0.00179
Br24 -0.00065 0.00125 -0.00025
Br25 -0.00218 0.00358 -0.00075
Br26 0.00123 -0.00034 -0.00268
Br27 -0.00149 -0.00003 0.00162
Br28 -0.00066 -0.00204 -0.00150
Br29 -0.00116 0.00096 0.00152
Br30 -0.00151 0.00061 0.00336
Br31 -0.00093 0.00434 0.00307
Br32 0.00028 -0.00119 -0.00124
Pb1 -0.00065 0.00010 0.00238
Pb2 -0.00223 -0.00075 0.00309
Pb3 -0.01697 -0.02246 0.00376
Pb4 -0.00263 -0.00352 0.00662
Pb5 0.00235 -0.00201 0.00008
Pb6 -0.00260 -0.00144 0.00769
Pb7 0.00902 -0.00594 -0.00336
Pb8 -0.01361 0.02420 -0.00013
Pb9 0.04151 0.01031 -0.08698
Pb10 -0.00288 0.00109 0.00065
Pb11 0.00098 0.00166 -0.00453

Pb9 moved by 0.00284 0.00416 -0.01413; energy -249274.179928
O1 -0.00071 -0.00264 0.00322
O2 0.00521 0.01276 -0.01441
O3 0.02448 0.00316 -0.04971
O4 -0.00004 0.00133 0.00257
K1 -0.00093 -0.00062 0.00047
K2 -0.00028 -0.00127 0.00091
K3 0.00000 -0.00085 -0.00054
K4 0.00022 0.00057 0.00116
K5 -0.00032 0.00002 -0.00167
K6 -0.00007 -0.00062 -0.00237
K7 0.00039 0.00068 -0.00081
K8 0.00136 0.00074 0.00175
K9 0.00073 -0.00146 -0.00145
K10 -0.00176 0.00095 -0.00675
K11 0.00055 0.00039 -0.00085
K12 0.00219 -0.00158 0.00089
K13 -0.00178 0.00182 0.00154
K14 -0.00104 -0.00299 -0.00069
K15 0.00037 -0.00073 0.00236
K16 0.00049 0.00098 -0.00054
Ca1 -0.00106 -0.00048 -0.00387
Br1 0.00295 0.00205 -0.00395
Br2 -0.00059 0.00031 -0.00052
Br3 0.00075 0.00004 -0.00088
Br4 0.00015 0.00187 0.00229
Br5 -0.00086 0.00079 0.00198
Br6 -0.00054 -0.00105 0.00136
Br7 0.00074 0.00014 -0.00104
Br8 -0.00121 0.00072 -0.00100
Br9 -0.00100 0.00138 0.00031
Br10 -0.00058 0.00014 0.00152
Br11 -0.00094 0.00020 0.00012
Br12 0.00147 -0.00154 0.00062
Br13 -0.00083 0.00042 0.00040
Br14 -0.00062 0.00141 0.00071
Br15 0.00024 0.00001 0.00049
Br16 -0.00342 -0.00008 -0.00160
Br17 0.00062 -0.00038 0.00126
Br18 -0.00018 0.00055 0.00048
Br19 0.00001 -0.00095 0.00079
Br20 0.00043 0.00147 0.00158
Br21 -0.00117 -0.00024 0.00033
Br22 -0.00869 -0.00256 -0.00962
Br23 0.00060 0.00146 -0.00039
Br24 0.00028 0.00135 0.00266
Br25 0.00195 -0.00284 0.00092
Br26 -0.00134 -0.00236 0.00007
Br27 0.00062 0.00042 -0.00240
Br28 0.00151 0.00215 0.00011
Br29 0.00198 -0.00068 -0.00026
Br30 0.00102 0.00055 -0.00312
Br31 0.00049 -0.00204 -0.00231
Br32 0.00149 -0.00157 0.00097
Pb1 0.00040 -0.00086 -0.00414
Pb2 -0.00223 0.00126 -0.00218
Pb3 0.01414 0.01954 -0.00170
Pb4 -0.00130 -0.00258 -0.00119
Pb5 0.00048 -0.00122 -0.00366
Pb6 0.00374 0.00289 -0.00330
Pb7 -0.00511 0.01072 0.00549
Pb8 0.01278 -0.02444 -0.00027
Pb9 -0.04581 -0.01191 0.08898
Pb10 0.00256 -0.00245 -0.00504
Pb11 -0.00302 -0.00226 0.00391

Pb10 moved by 0.01500 -0.00001 0.00000; energy -249274.180137
O1 -0.00026 0.00124 -0.00059
O2 -0.00010 0.00340 0.00252
O3 -0.00195 -0.00205 0.00275
O4 0.00133 0.00354 -0.00121
K1 0.00073 0.00012 -0.00273
K2 0.00558 0.00216 0.00081
K3 0.00081 -0.00086 0.00038
K4 -0.00016 0.00106 0.00203
K5 -0.00047 -0.00087 -0.00051
K6 -0.00021 0.00042 -0.00392
K7 0.00160 0.00012 -0.00085
K8 -0.00230 0.00114 0.00113
K9 -0.00020 -0.00068 0.00083
K10 0.00081 -0.00015 0.00066
K11 0.00048 0.00022 0.00025
K12 0.00389 -0.00525 0.00010
K13 0.00050 0.00447 0.00201
K14 0.00675 -0.00112 0.00021
K15 -0.00296 -0.00014 0.00121
K16 0.00068 0.00132 0.00058
Ca1 0.00304 -0.00075 0.00139
Br1 -0.00223 -0.00014 0.00053
Br2 -0.00079 0.00028 -0.00103
Br3 0.00083 -0.00004 -0.00071
Br4 0.00218 0.00255 0.00152
Br5 -0.00052 0.00072 0.00090
Br6 0.00142 -0.00098 0.00012
Br7 0.00064 0.00036 0.00012
Br8 0.01970 -0.00285 0.01961
Br9 0.00087 0.00354 0.00008
Br10 -0.00001 0.00045 -0.00193
Br11 -0.00044 0.00020 -0.00075
Br12 0.00093 0.00316 0.00055
Br13 -0.00052 0.00056 -0.00022
Br14 0.00965 0.00906 -0.00193
Br15 0.00009 0.00013 -0.00071
Br16 -0.00090 -0.00179 -0.00169
Br17 0.00022 0.00006 -0.00119
Br18 0.00393 0.00117 0.00011
Br19 -0.00122 -0.00092 0.00118
Br20 -0.00286 0.00019 0.00158
Br21 0.00017 0.00225 -0.00065
Br22 -0.00035 0.00005 0.00148
Br23 -0.00061 0.00081 -0.00215
Br24 -0.00027 0.00120 0.00159
Br25 -0.00058 0.00036 0.00043
Br26 -0.00065 -0.00079 -0.00129
Br27 -0.00138 -0.00146 -0.00028
Br28 0.00028 0.00005 -0.00061
Br29 0.02329 -0.01109 -0.02184
Br30 0.00030 0.00096 0.00070
Br31 0.00035 0.00211 0.00065
Br32 0.00034 -0.00145 -0.00012
Pb1 0.00037 -0.00214 -0.00197
Pb2 -0.00494 -0.00074 0.00125
Pb3 0.00036 -0.00108 0.00145
Pb4 -0.00240 -0.00462 0.00304
Pb5 0.00118 -0.00150 -0.00215
Pb6 -0.00075 -0.00610 0.00053
Pb7 0.00014 0.00363 -0.00134
Pb8 0.00084 0.00017 -0.00093
Pb9 0.00307 -0.00240 -0.00372
Pb10 -0.06640 0.00055 0.00322
Pb11 -0.00095 -0.00182 -0.00048

Pb10 moved by -0.01500 0.00001 0.00000; energy -249274.180142
O1 0.00000 -0.00349 -0.00163
O2 0.00254 0.00230 -0.00092
O3 0.00169 -0.00012 -0.00014
O4 0.00045 0.00087 0.00075
K1 -0.00217 -0.00166 0.00043
K2 -0.00362 -0.00320 -0.00144
K3 -0.00026 -0.00068 0.00051
K4 0.00043 0.00081 0.00180
K5 -0.00056 -0.00081 -0.00088
K6 0.00002 -0.00152 0.00113
K7 -0.00106 0.00128 0.00046
K8 0.00120 0.00091 -0.00149
K9 0.00142 -0.00198 -0.00187
K10 0.00060 -0.00021 0.00113
K11 0.00028 0.00035 -0.00012
K12 -0.00083 -0.00086 -0.00157
K13 -0.00356 -0.00127 0.00135
K14 -0.00754 -0.00227 -0.00066
K15 0.00325 -0.00226 -0.00010
K16 0.00055 0.00068 0.00031
Ca1 -0.00527 0.00145 0.00040
Br1 0.00207 0.00034 0.00020
Br2 -0.00107 0.00046 -0.00086
Br3 0.00087 -0.00022 -0.00052
Br4 -0.00119 0.00018 -0.00079
Br5 -0.00084 0.00073 0.00073
Br6 -0.00108 -0.00045 -0.00099
Br7 0.00093 0.00005 0.00040
Br8 -0.02082 0.00420 -0.02028
Br9 -0.00183 -0.00183 -0.00156
Br10 0.00024 -0.00036 -0.00222
Br11 -0.00117 0.00010 -0.00066
Br12 0.00072 -0.00496 -0.00094
Br13 -0.00065 0.00069 -0.00037
Br14 -0.01101 -0.00739 0.00316
Br15 0.00069 -0.00002 -0.00083
Br16 0.00099 0.00012 0.00119
Br17 0.00130 -0.00098 0.00079
Br18 -0.00333 0.00034 0.00041
Br19 0.00213 0.00009 0.00060
Br20 0.00274 0.00127 -0.00011
Br21 0.00057 0.00088 0.00069
Br22 -0.00034 -0.00191 -0.00020
Br23 0.00174 0.00188 -0.00004
Br24 -0.00010 0.00140 0.00082
Br25 0.00033 0.00039 -0.00024
Br26 0.00047 -0.00187 -0.00144
Br27 0.00051 0.00186 -0.00053
Br28 0.00057 0.00005 -0.00076
Br29 -0.02189 0.01082 0.02208
Br30 -0.00079 0.00022 -0.00046
Br31 -0.00074 0.00020 0.00006
Br32 0.00144 -0.00132 -0.00013
Pb1 -0.00063 0.00134 0.00019
Pb2 0.00050 0.00124 -0.00036
Pb3 -0.00343 -0.00203 0.00067
Pb4 -0.00152 -0.00149 0.00238
Pb5 0.00166 -0.00173 -0.00145
Pb6 0.00194 0.00757 0.00380
Pb7 0.00369 0.00112 0.00366
Pb8 -0.00176 -0.00019 0.00041
Pb9 -0.00425 0.00166 0.00178
Pb10 0.06586 -0.00189 -0.00555
Pb11 -0.00109 0.00112 -0.00018

Pb10 moved by -0.00646 0.01354 0.00000; energy -249274.180233
O1 0.00209 -0.00560 -0.00039
O2 0.00258 -0.00115 0.00225
O3 0.00147 -0.00087 0.00006
O4 0.00280 0.00076 -0.00188
K1 -0.00015 -0.00153 -0.00256
K2 0.00161 -0.00306 0.00126
K3 -0.00002 -0.00111 0.00042
K4 0.00043 0.00090 0.00202
K5 -0.00051 -0.00086 -0.00092
K6 0.00113 -0.00129 -0.00421
K7 -0.00090 0.00097 0.00062
K8 0.00029 0.00296 0.00220
K9 0.00135 -0.00261 -0.00124
K10 0.00056 -0.00016 0.00112
K11 0.00030 0.00049 -0.00012
K12 -0.00007 -0.00162 -0.00174
K13 0.00039 0.00510 0.00233
K14 -0.00201 -0.00529 -0.00021
K15 0.00242 -0.00266 0.00048
K16 0.00080 0.00126 0.00031
Ca1 -0.00439 0.00256 0.00045
Br1 0.00130 0.00076 0.00013
Br2 -0.00103 0.00045 -0.00094
Br3 0.00084 -0.00016 -0.00060
Br4 0.00002 0.00204 -0.00071
Br5 -0.00085 0.00079 0.00125
Br6 0.00104 -0.00185 0.00021
Br7 0.00077 -0.00020 0.00034
Br8 -0.01218 0.00675 -0.01412
Br9 -0.00057 0.00032 -0.00218
Br10 0.00026 -0.00052 -0.00227
Br11 -0.00115 0.00003 -0.00098
Br12 0.00250 -0.00796 -0.00161
Br13 -0.00067 0.00086 -0.00041
Br14 0.00178 0.00832 -0.00078
Br15 0.00079 -0.00032 -0.00075
Br16 0.00021 0.00007 0.00050
Br17 0.00126 -0.00088 0.00098
Br18 0.00117 0.01056 0.00088
Br19 0.00001 -0.00105 0.00086
Br20 0.00064 0.00170 0.00065
Br21 0.00054 0.00109 0.00048
Br22 -0.00009 -0.00189 -0.00014
Br23 0.00023 0.00207 -0.00159
Br24 -0.00012 0.00146 0.00137
Br25 0.00013 0.00059 -0.00004
Br26 0.00059 -0.00256 -0.00195
Br27 -0.00175 -0.00158 -0.00056
Br28 0.00066 0.00005 -0.00067
Br29 -0.01850 0.01603 0.02250
Br30 -0.00053 0.00028 0.00089
Br31 0.00078 -0.00040 0.00022
Br32 0.00027 -0.00255 0.00003
Pb1 -0.00057 0.00088 0.00060
Pb2 -0.00328 0.00517 0.00495
Pb3 -0.00257 -0.00200 0.00092
Pb4 -0.00318 -0.00063 0.00203
Pb5 0.00163 -0.00205 -0.00231
Pb6 -0.00357 0.01176 0.00272
Pb7 0.00111 0.00786 -0.00270
Pb8 -0.00092 0.00039 -0.00020
Pb9 -0.00489 0.00298 0.00208
Pb10 0.02910 -0.04475 -0.00916
Pb11 -0.00134 0.00090 -0.00021

Pb10 moved by 0.00646 -0.01354 0.00000; energy -249274.180245
O1 -0.00235 0.00333 -0.00186
O2 -0.00014 0.00684 -0.00065
O3 -0.00173 -0.00130 0.00254
O4 -0.00102 0.00365 0.00140
K1 -0.00130 -0.00002 0.00027
K2 0.00039 0.00209 -0.00188
K3 0.00056 -0.00042 0.00047
K4 -0.00015 0.00097 0.00181
K5 -0.00052 -0.00081 -0.00047
K6 -0.00134 0.00021 0.00141
K7 0.00143 0.00042 -0.00101
K8 -0.00139 -0.00091 -0.00259
K9 -0.00012 -0.00005 0.00019
K10 0.00085 -0.00020 0.00067
K11 0.00046 0.00008 0.00025
K12 0.00315 -0.00452 0.00027
K13 -0.00346 -0.00191 0.00102
K14 0.00112 0.00189 -0.00025
K15 -0.00214 0.00026 0.00064
K16 0.00043 0.00074 0.00059
Ca1 0.00219 -0.00185 0.00133
Br1 -0.00146 -0.00056 0.00059
Br2 -0.00083 0.00029 -0.00096
Br3 0.00086 -0.00011 -0.00063
Br4 0.00099 0.00069 0.00143
Br5 -0.00050 0.00066 0.00037
Br6 -0.00070 0.00041 -0.00109
Br7 0.00080 0.00061 0.00019
Br8 0.01143 -0.00567 0.01403
Br9 -0.00040 0.00135 0.00073
Br10 -0.00003 0.00061 -0.00189
Br11 -0.00046 0.00028 -0.00043
Br12 -0.00082 0.00611 0.00120
Br13 -0.00050 0.00040 -0.00019
Br14 -0.00313 -0.00682 0.00204
Br15 0.00000 0.00044 -0.00079
Br16 -0.00013 -0.00175 -0.00101
Br17 0.00025 -0.00004 -0.00138
Br18 -0.00075 -0.00945 -0.00036
Br19 0.00090 0.00024 0.00093
Br20 -0.00079 -0.00027 0.00084
Br21 0.00020 0.00204 -0.00045
Br22 -0.00060 0.00003 0.00141
Br23 0.00090 0.00063 -0.00060
Br24 -0.00025 0.00114 0.00104
Br25 -0.00038 0.00016 0.00023
Br26 -0.00079 -0.00011 -0.00076
Br27 0.00088 0.00198 -0.00024
Br28 0.00019 0.00005 -0.00070
Br29 0.02013 -0.01615 -0.02234
Br30 0.00003 0.00090 -0.00065
Br31 -0.00118 0.00272 0.00050
Br32 0.00151 -0.00022 -0.00028
Pb1 0.00032 -0.00168 -0.00236
Pb2 -0.00114 -0.00464 -0.00400
Pb3 -0.00049 -0.00111 0.00122
Pb4 -0.00074 -0.00548 0.00341
Pb5 0.00120 -0.00118 -0.00128
Pb6 0.00479 -0.01028 0.00162
Pb7 0.00274 -0.00312 0.00500
Pb8 0.00000 -0.00040 -0.00032
Pb9 0.00371 -0.00370 -0.00403
Pb10 -0.03002 0.04411 0.00626
Pb11 -0.00069 -0.00161 -0.00044

Pb10 moved by -0.00284 -0.00416 0.01413; energy -249274.180036
O1 0.00009 0.00075 -0.00027
O2 0.00282 0.00130 -0.00016
O3 0.00157 -0.00053 -0.00114
O4 0.00033 -0.00006 0.00053
K1 -0.00184 -0.00203 -0.00029
K2 0.00067 0.00181 -0.00304
K3 0.00001 -0.00065 0.00118
K4 0.00037 0.00110 0.00305
K5 -0.00040 -0.00084 0.00034
K6 -0.00222 -0.00353 0.00185
K7 -0.00069 0.00127 -0.00124
K8 0.00077 0.00267 -0.00158
K9 0.00219 -0.00088 0.00177
K10 0.00054 -0.00025 0.00206
K11 0.00054 0.00035 0.00093
K12 0.00298 -0.00494 -0.00017
K13 -0.00298 -0.00078 0.00061
K14 -0.00224 -0.00073 -0.00385
K15 0.00024 -0.00117 0.00498
K16 0.00059 0.00098 0.00093
Ca1 0.00200 -0.00173 0.00020
Br1 0.00006 -0.00019 -0.00049
Br2 -0.00084 0.00059 -0.00210
Br3 0.00043 -0.00016 -0.00201
Br4 0.00078 -0.00240 -0.00281
Br5 -0.00012 0.00063 -0.00077
Br6 -0.00051 -0.00010 -0.00018
Br7 0.00085 0.00044 -0.00030
Br8 0.01667 -0.00598 0.02852
Br9 -0.00475 0.00384 0.00166
Br10 0.00026 -0.00159 -0.00486
Br11 -0.00167 -0.00048 -0.00144
Br12 0.00065 0.00010 0.00181
Br13 -0.00046 0.00103 -0.00154
Br14 -0.00928 -0.01002 0.00833
Br15 0.00111 -0.00010 -0.00129
Br16 -0.00084 -0.00150 -0.00139
Br17 0.00030 -0.00021 -0.00147
Br18 0.00020 0.00116 0.00530
Br19 0.00090 0.00043 0.00206
Br20 0.00087 0.00065 0.00152
Br21 0.00019 0.00167 -0.00110
Br22 -0.00032 -0.00196 -0.00051
Br23 0.00037 0.00062 -0.00028
Br24 -0.00039 0.00173 -0.00048
Br25 -0.00042 0.00089 -0.00120
Br26 -0.00069 -0.00106 0.00121
Br27 0.00074 0.00121 0.00031
Br28 0.00052 0.00009 -0.00206
Br29 -0.01995 0.01139 0.03140
Br30 0.00010 0.00155 -0.00119
Br31 -0.00043 0.00107 0.00126
Br32 0.00077 -0.00099 -0.00020
Pb1 -0.00138 0.00461 0.00460
Pb2 -0.00092 0.00263 -0.00270
Pb3 -0.00132 -0.00220 0.00409
Pb4 -0.00219 -0.00348 0.00398
Pb5 0.00124 -0.00210 0.00154
Pb6 0.00258 -0.00336 -0.00275
Pb7 0.00209 -0.00083 0.00134
Pb8 -0.00074 0.00051 0.00137
Pb9 -0.00469 0.00308 0.00210
Pb10 0.01603 0.00671 -0.07738
Pb11 -0.00115 -0.00002 0.00137

Pb10 moved by 0.00284 0.00416 -0.01413; energy -249274.180082
O1 -0.00033 -0.00301 -0.00192
O2 -0.00036 0.00438 0.00173
O3 -0.00182 -0.00163 0.00372
O4 0.00145 0.00441 -0.00097
K1 0.00040 0.00049 -0.00199
K2 0.00134 -0.00280 0.00243
K3 0.00053 -0.00089 -0.00029
K4 -0.00009 0.00077 0.00079
K5 -0.00063 -0.00083 -0.00173
K6 0.00197 0.00236 -0.00462
K7 0.00122 0.00013 0.00082
K8 -0.00186 -0.00061 0.00121
K9 -0.00093 -0.00179 -0.00279
K10 0.00088 -0.00011 -0.00027
K11 0.00023 0.00022 -0.00079
K12 0.00009 -0.00119 -0.00129
K13 -0.00008 0.00397 0.00273
K14 0.00133 -0.00268 0.00339
K15 0.00005 -0.00124 -0.00389
K16 0.00064 0.00103 -0.00004
Ca1 -0.00421 0.00244 0.00158
Br1 -0.00021 0.00039 0.00120
Br2 -0.00103 0.00015 0.00020
Br3 0.00127 -0.00010 0.00077
Br4 0.00021 0.00507 0.00356
Br5 -0.00123 0.00082 0.00238
Br6 0.00085 -0.00134 -0.00067
Br7 0.00072 -0.00003 0.00082
Br8 -0.01811 0.00730 -0.02904
Br9 0.00360 -0.00203 -0.00318
Br10 -0.00003 0.00165 0.00068
Br11 0.00004 0.00077 0.00003
Br12 0.00101 -0.00185 -0.00218
Br13 -0.00072 0.00023 0.00093
Br14 0.00793 0.01159 -0.00698
Br15 -0.00031 0.00021 -0.00025
Br16 0.00091 -0.00018 0.00087
Br17 0.00122 -0.00071 0.00108
Br18 0.00043 0.00044 -0.00472
Br19 0.00001 -0.00125 -0.00027
Br20 -0.00100 0.00079 -0.00002
Br21 0.00055 0.00146 0.00112
Br22 -0.00036 0.00009 0.00177
Br23 0.00075 0.00208 -0.00189
Br24 0.00002 0.00087 0.00288
Br25 0.00017 -0.00014 0.00138
Br26 0.00051 -0.00160 -0.00392
Br27 -0.00161 -0.00080 -0.00112
Br28 0.00033 0.00001 0.00068
Br29 0.02199 -0.01205 -0.03145
Br30 -0.00059 -0.00038 0.00142
Br31 0.00003 0.00124 -0.00056
Br32 0.00102 -0.00178 -0.00005
Pb1 0.00110 -0.00530 -0.00629
Pb2 -0.00353 -0.00207 0.00353
Pb3 -0.00175 -0.00092 -0.00193
Pb4 -0.00175 -0.00262 0.00142
Pb5 0.00159 -0.00115 -0.00510
Pb6 -0.00139 0.00481 0.00703
Pb7 0.00174 0.00557 0.00099
Pb8 -0.00019 -0.00052 -0.00187
Pb9 0.00349 -0.00379 -0.00402
Pb10 -0.01662 -0.00771 0.07495
Pb11 -0.00089 -0.00068 -0.00201

Pb11 moved by 0.01500 -0.00001 0.00000; energy -249274.180267
O1 -0.00018 -0.00151 -0.00079
O2 -0.00095 -0.00116 -0.00661
O3 0.00019 -0.00522 -0.00050
O4 0.00081 0.00081 0.00112
K1 0.00230 0.00080 -0.00267
K2 0.00111 -0.00042 -0.00023
K3 -0.00194 -0.00065 0.00025
K4 0.00358 -0.00264 0.00362
K5 0.00129 0.00314 0.00251
K6 0.00001 -0.00063 -0.00173
K7 0.00000 0.00065 -0.00057
K8 0.00009 -0.00163 -0.00316
K9 0.00166 -0.00121 0.00036
K10 -0.00127 0.00235 0.00104
K11 0.00030 0.00008 -0.00014
K12 -0.00097 -0.00030 -0.00331
K13 -0.00129 0.00142 0.00155
K14 -0.00033 -0.00146 -0.00027
K15 0.00050 -0.00247 0.00039
K16 0.00040 0.00046 0.00065
Ca1 -0.00123 0.00064 0.00141
Br1 -0.00001 -0.00075 -0.00019
Br2 -0.00080 0.00140 -0.00123
Br3 0.01289 -0.00244 0.01257
Br4 0.00022 0.00166 0.00095
Br5 -0.00154 0.00100 0.00141
Br6 0.00024 -0.00073 -0.00017
Br7 0.01183 0.00073 0.00024
Br8 0.00014 0.00054 0.00018
Br9 -0.00061 0.00081 -0.00087
Br10 -0.00001 -0.00061 -0.00199
Br11 -0.00238 0.00014 -0.00109
Br12 0.00112 -0.00090 -0.00012
Br13 -0.00348 0.00074 -0.00078
Br14 -0.00121 0.00091 0.00049
Br15 0.00092 -0.00049 0.00019
Br16 -0.00193 -0.00124 -0.00050
Br17 0.00090 -0.00148 -0.00094
Br18 0.00029 0.00103 0.00062
Br19 0.00040 -0.00066 0.00209
Br20 0.00003 0.00061 0.00075
Br21 0.00473 0.00339 -0.00014
Br22 0.00687 -0.00620 0.00042
Br23 0.00063 0.00158 -0.00143
Br24 -0.00043 0.00235 0.00191
Br25 -0.00100 -0.00074 -0.00041
Br26 0.00007 -0.00176 -0.00176
Br27 -0.00278 0.00060 -0.00085
Br28 0.00827 0.00102 -0.01303
Br29 0.00064 0.00027 0.00072
Br30 -0.00292 0.00188 -0.00192
Br31 0.00336 0.00109 0.00048
Br32 0.00100 -0.00132 -0.00002
Pb1 0.00235 0.00160 -0.00400
Pb2 -0.00186 0.00031 0.00006
Pb3 -0.00124 0.00091 0.00177
Pb4 -0.00175 -0.00205 0.00239
Pb5 0.00506 -0.00497 -0.00288
Pb6 0.00032 0.00074 0.00172
Pb7 0.00234 0.00135 0.00742
Pb8 0.00920 0.00539 0.00647
Pb9 -0.00593 0.00558 0.00183
Pb10 -0.00009 -0.00101 -0.00242
Pb11 -0.04797 -0.00132 -0.00085

Pb11 moved by -0.01500 0.00001 0.00000; energy -249274.180295
O1 -0.00005 -0.00077 -0.00140
O2 0.00337 0.00684 0.00811
O3 -0.00046 0.00299 0.00310
O4 0.00096 0.00357 -0.00157
K1 -0.00375 -0.00236 0.00040
K2 0.00088 -0.00057 -0.00037
K3 0.00247 -0.00089 0.00064
K4 -0.00332 0.00455 0.00017
K5 -0.00231 -0.00484 -0.00394
K6 -0.00021 -0.00047 -0.00107
K7 0.00055 0.00074 0.00016
K8 -0.00117 0.00371 0.00281
K9 -0.00041 -0.00146 -0.00140
K10 0.00266 -0.00270 0.00074
K11 0.00045 0.00049 0.00029
K12 0.00409 -0.00581 0.00183
K13 -0.00177 0.00177 0.00181
K14 -0.00056 -0.00195 -0.00017
K15 -0.00022 0.00006 0.00071
K16 0.00082 0.00154 0.00024
Ca1 -0.00101 0.00008 0.00038
Br1 -0.00014 0.00095 0.00091
Br2 -0.00105 -0.00065 -0.00067
Br3 -0.01133 0.00227 -0.01431
Br4 0.00081 0.00103 -0.00030
Br5 0.00018 0.00045 0.00022
Br6 0.00009 -0.00072 -0.00069
Br7 -0.01153 -0.00055 0.00062
Br8 -0.00057 0.00057 0.00025
Br9 -0.00053 0.00101 -0.00071
Br10 0.00024 0.00069 -0.00216
Br11 0.00075 0.00016 -0.00031
Br12 0.00054 -0.00089 -0.00026
Br13 0.00231 0.00052 0.00020
Br14 -0.00041 0.00027 0.00086
Br15 -0.00012 0.00060 -0.00172
Br16 0.00200 -0.00045 0.00000
Br17 0.00061 0.00055 0.00055
Br18 0.00038 0.00062 -0.00008
Br19 0.00050 -0.00016 -0.00032
Br20 -0.00017 0.00083 0.00074
Br21 -0.00399 -0.00021 0.00017
Br22 -0.00753 0.00440 0.00088
Br23 0.00050 0.00113 -0.00075
Br24 0.00007 0.00025 0.00051
Br25 0.00076 0.00150 0.00061
Br26 -0.00025 -0.00091 -0.00097
Br27 0.00191 -0.00021 0.00003
Br28 -0.00657 -0.00063 0.01094
Br29 0.00028 -0.00005 0.00048
Br30 0.00240 -0.00067 0.00212
Br31 -0.00374 0.00125 0.00030
Br32 0.00079 -0.00145 -0.00023
Pb1 -0.00260 -0.00236 0.00223
Pb2 -0.00260 0.00022 0.00083
Pb3 -0.00179 -0.00399 0.00034
Pb4 -0.00217 -0.00405 0.00301
Pb5 -0.00222 0.00170 -0.00074
Pb6 0.00086 0.00074 0.00257
Pb7 0.00144 0.00339 -0.00502
Pb8 -0.01001 -0.00534 -0.00698
Pb9 0.00468 -0.00631 -0.00377
Pb10 -0.00022 -0.00035 -0.00198
Pb11 0.04647 0.00029 0.00109

Pb11 moved by -0.00646 0.01354 0.00000; energy -249274.180197
O1 -0.00016 -0.00094 -0.00176
O2 -0.00141 0.00720 0.00248
O3 -0.00540 -0.00523 0.00344
O4 0.00098 0.00242 -0.00088
K1 -0.00173 -0.00091 -0.00109
K2 0.00113 -0.00033 -0.00035
K3 0.00129 -0.00134 0.00031
K4 -0.00430 0.00228 -0.00007
K5 0.00239 -0.00256 0.00031
K6 -0.00021 -0.00051 -0.00107
K7 0.00035 0.00070 -0.00017
K8 -0.00291 0.00099 0.00257
K9 -0.00001 -0.00144 -0.00110
K10 0.00391 0.00174 -0.00166
K11 -0.00044 0.00202 0.00321
K12 0.00449 -0.00306 -0.00515
K13 -0.00159 0.00163 0.00173
K14 -0.00031 -0.00163 -0.00014
K15 -0.00338 0.00355 -0.00008
K16 0.00056 0.00138 0.00024
Ca1 -0.00105 0.00040 0.00133
Br1 -0.00145 -0.00119 0.00139
Br2 0.00066 -0.00236 -0.00023
Br3 -0.00685 0.00679 -0.01117
Br4 0.00071 0.00117 -0.00024
Br5 -0.00031 0.00034 0.00032
Br6 0.00016 -0.00074 -0.00070
Br7 -0.00447 0.00496 0.00079
Br8 0.00051 -0.00014 0.00145
Br9 -0.00056 0.00087 -0.00099
Br10 -0.00076 -0.00112 -0.00282
Br11 -0.00022 -0.00018 -0.00053
Br12 0.00060 -0.00068 -0.00055
Br13 0.00030 0.00124 -0.00021
Br14 -0.00077 0.00039 0.00072
Br15 -0.00021 0.00012 -0.00079
Br16 0.00179 -0.00243 0.00022
Br17 0.00047 0.00043 -0.00055
Br18 0.00050 0.00065 -0.00003
Br19 0.00030 -0.00019 0.00088
Br20 -0.00014 0.00076 0.00069
Br21 -0.00338 0.01769 0.00411
Br22 -0.00953 0.01428 -0.00113
Br23 0.00055 0.00122 -0.00088
Br24 0.00058 0.00137 0.00059
Br25 -0.00079 -0.00005 0.00042
Br26 -0.00033 -0.00082 -0.00202
Br27 -0.00010 0.00035 -0.00015
Br28 -0.00021 0.00383 0.00089
Br29 0.00096 -0.00093 -0.00109
Br30 0.00258 0.00116 0.00234
Br31 -0.00227 0.00395 0.00050
Br32 0.00083 -0.00148 -0.00039
Pb1 -0.00073 -0.00030 0.00045
Pb2 -0.00228 0.00028 0.00085
Pb3 0.00417 0.00505 -0.00134
Pb4 -0.00187 -0.00304 0.00351
Pb5 -0.00132 -0.00061 -0.00050
Pb6 0.00064 0.00071 0.00326
Pb7 0.00286 -0.00056 -0.00144
Pb8 -0.00099 -0.00187 -0.00280
Pb9 0.01082 0.00051 0.00256
Pb10 -0.00151 0.00009 -0.00186
Pb11 0.01887 -0.05592 0.00432

Pb11 moved by 0.00646 -0.01354 0.00000; energy -249274.180194
O1 -0.00009 -0.00133 -0.00044
O2 0.00388 -0.00142 -0.00084
O3 0.00512 0.00310 -0.00082
O4 0.00080 0.00197 0.00042
K1 0.00030 -0.00062 -0.00120
K2 0.00086 -0.00067 -0.00026
K3 -0.00076 -0.00019 0.00059
K4 0.00453 -0.00042 0.00386
K5 -0.00343 0.00092 -0.00171
K6 0.00001 -0.00059 -0.00172
K7 0.00020 0.00069 -0.00023
K8 0.00180 0.00104 -0.00291
K9 0.00125 -0.00123 0.00006
K10 -0.00246 -0.00209 0.00341
K11 0.00120 -0.00146 -0.00310
K12 -0.00145 -0.00302 0.00371
K13 -0.00147 0.00156 0.00163
K14 -0.00057 -0.00178 -0.00031
K15 0.00367 -0.00595 0.00120
K16 0.00067 0.00062 0.00065
Ca1 -0.00119 0.00032 0.00046
Br1 0.00130 0.00138 -0.00068
Br2 -0.00252 0.00308 -0.00165
Br3 0.00846 -0.00710 0.00970
Br4 0.00032 0.00152 0.00088
Br5 -0.00106 0.00110 0.00132
Br6 0.00017 -0.00070 -0.00017
Br7 0.00602 -0.00457 -0.00025
Br8 -0.00094 0.00125 -0.00104
Br9 -0.00059 0.00094 -0.00059
Br10 0.00099 0.00121 -0.00132
Br11 -0.00140 0.00049 -0.00087
Br12 0.00107 -0.00110 0.00017
Br13 -0.00148 0.00000 -0.00039
Br14 -0.00085 0.00077 0.00063
Br15 0.00101 0.00000 -0.00075
Br16 -0.00169 0.00077 -0.00073
Br17 0.00106 -0.00136 0.00017
Br18 0.00016 0.00100 0.00057
Br19 0.00060 -0.00064 0.00089
Br20 0.00001 0.00068 0.00080
Br21 0.00412 -0.01623 -0.00440
Br22 0.00839 -0.01469 0.00262
Br23 0.00058 0.00149 -0.00131
Br24 -0.00095 0.00121 0.00183
Br25 0.00054 0.00079 -0.00023
Br26 0.00016 -0.00184 -0.00072
Br27 -0.00076 0.00005 -0.00065
Br28 0.00107 -0.00373 -0.00224
Br29 -0.00005 0.00114 0.00227
Br30 -0.00312 0.00000 -0.00214
Br31 0.00188 -0.00160 0.00024
Br32 0.00096 -0.00129 0.00014
Pb1 0.00046 -0.00049 -0.00219
Pb2 -0.00218 0.00025 0.00004
Pb3 -0.00724 -0.00818 0.00346
Pb4 -0.00205 -0.00307 0.00189
Pb5 0.00418 -0.00259 -0.00312
Pb6 0.00054 0.00077 0.00105
Pb7 0.00092 0.00535 0.00376
Pb8 0.00003 0.00181 0.00223
Pb9 -0.01189 -0.00132 -0.00447
Pb10 0.00120 -0.00144 -0.00252
Pb11 -0.02030 0.05544 -0.00472

Pb11 moved by -0.00284 -0.00416 0.01413; energy -249274.180201
O1 -0.00200 -0.00064 -0.00494
O2 -0.00449 -0.00014 0.00511
O3 -0.00082 0.00156 0.00468
O4 0.00178 0.00382 -0.00297
K1 -0.00204 -0.00199 -0.00024
K2 0.00095 -0.00034 -0.00011
K3 -0.00099 -0.00018 0.00437
K4 0.00228 0.00018 -0.00141
K5 0.00079 0.00109 -0.00391
K6 -0.00031 -0.00037 -0.00050
K7 0.00009 0.00043 0.00112
K8 -0.00232 0.00378 0.00088
K9 0.00218 -0.00090 0.00193
K10 0.00029 -0.00409 0.00010
K11 0.00054 0.00045 -0.00079
K12 0.00005 -0.00907 0.00407
K13 -0.00172 0.00156 0.00265
K14 -0.00044 -0.00181 0.00054
K15 0.00035 -0.00175 0.00007
K16 0.00067 0.00002 0.00136
Ca1 -0.00081 0.00091 0.00312
Br1 -0.00019 0.00074 0.00095
Br2 -0.00135 0.00043 0.00006
Br3 0.00954 -0.00494 0.02374
Br4 0.00062 0.00107 -0.00121
Br5 -0.00044 0.00050 0.00061
Br6 0.00078 -0.00032 -0.00214
Br7 0.00100 -0.00078 0.00379
Br8 -0.00091 0.00126 -0.00053
Br9 -0.00093 0.00015 -0.00196
Br10 0.00037 0.00088 -0.00106
Br11 -0.00141 0.00106 -0.00130
Br12 -0.00003 -0.00068 -0.00212
Br13 -0.00084 -0.00030 0.00072
Br14 -0.00084 0.00093 -0.00007
Br15 0.00135 0.00128 -0.00207
Br16 0.00103 -0.00010 0.00062
Br17 0.00072 -0.00223 -0.00178
Br18 0.00049 0.00064 -0.00052
Br19 0.00113 0.00018 -0.00082
Br20 -0.00006 0.00053 -0.00029
Br21 -0.00042 0.00006 0.00496
Br22 -0.00047 -0.00446 0.00346
Br23 0.00054 0.00180 -0.00286
Br24 0.00093 0.00003 0.00116
Br25 0.00057 0.00099 0.00152
Br26 -0.00041 -0.00196 -0.00253
Br27 -0.00074 -0.00077 -0.00006
Br28 -0.00800 -0.00268 0.01649
Br29 0.00058 -0.00027 0.00039
Br30 -0.00141 0.00079 0.00238
Br31 -0.00415 -0.00142 0.00000
Br32 0.00061 -0.00157 -0.00087
Pb1 -0.00132 -0.00220 0.00204
Pb2 -0.00167 -0.00001 0.00340
Pb3 -0.00234 -0.00373 -0.00054
Pb4 -0.00234 -0.00334 0.00495
Pb5 -0.00050 0.00170 -0.00410
Pb6 0.00159 0.00166 0.00887
Pb7 0.00875 0.00209 0.00167
Pb8 -0.00361 -0.00297 -0.01139
Pb9 0.00226 0.00306 -0.00462
Pb10 0.00010 -0.00076 -0.00055
Pb11 0.00737 0.02116 -0.05355

Pb11 moved by 0.00284 0.00416 -0.01413; energy -249274.180194
O1 0.00174 -0.00162 0.00271
O2 0.00692 0.00586 -0.00347
O3 0.00053 -0.00377 -0.00206
O4 0.00000 0.00058 0.00251
K1 0.00060 0.00044 -0.00206
K2 0.00104 -0.00066 -0.00050
K3 0.00152 -0.00135 -0.00351
K4 -0.00199 0.00169 0.00525
K5 -0.00180 -0.00276 0.00254
K6 0.00010 -0.00074 -0.00230
K7 0.00045 0.00096 -0.00152
K8 0.00120 -0.00171 -0.00126
K9 -0.00094 -0.00177 -0.00297
K10 0.00113 0.00376 0.00169
K11 0.00022 0.00013 0.00095
K12 0.00297 0.00284 -0.00547
K13 -0.00135 0.00163 0.00071
K14 -0.00044 -0.00161 -0.00099
K15 -0.00006 -0.00064 0.00103
K16 0.00055 0.00199 -0.00046
Ca1 -0.00142 -0.00018 -0.00134
Br1 0.00004 -0.00054 -0.00022
Br2 -0.00050 0.00030 -0.00196
Br3 -0.00874 0.00492 -0.02652
Br4 0.00041 0.00162 0.00185
Br5 -0.00092 0.00095 0.00101
Br6 -0.00044 -0.00112 0.00126
Br7 0.00033 0.00114 -0.00317
Br8 0.00048 -0.00015 0.00096
Br9 -0.00022 0.00165 0.00038
Br10 -0.00015 -0.00081 -0.00311
Br11 -0.00021 -0.00076 -0.00011
Br12 0.00168 -0.00110 0.00173
Br13 -0.00033 0.00156 -0.00132
Br14 -0.00078 0.00025 0.00142
Br15 -0.00057 -0.00117 0.00054
Br16 -0.00096 -0.00159 -0.00112
Br17 0.00080 0.00131 0.00139
Br18 0.00018 0.00101 0.00106
Br19 -0.00021 -0.00099 0.00259
Br20 -0.00008 0.00091 0.00178
Br21 0.00115 0.00307 -0.00492
Br22 -0.00017 0.00249 -0.00218
Br23 0.00059 0.00091 0.00067
Br24 -0.00131 0.00258 0.00125
Br25 -0.00082 -0.00023 -0.00133
Br26 0.00023 -0.00071 -0.00020
Br27 -0.00015 0.00116 -0.00074
Br28 0.00971 0.00304 -0.01843
Br29 0.00033 0.00049 0.00082
Br30 0.00092 0.00040 -0.00212
Br31 0.00369 0.00377 0.00104
Br32 0.00118 -0.00120 0.00061
Pb1 0.00106 0.00144 -0.00378
Pb2 -0.00278 0.00053 -0.00249
Pb3 -0.00069 0.00066 0.00265
Pb4 -0.00159 -0.00276 0.00047
Pb5 0.00333 -0.00496 0.00053
Pb6 -0.00039 -0.00017 -0.00450
Pb7 -0.00483 0.00265 0.00064
Pb8 0.00269 0.00296 0.01090
Pb9 -0.00343 -0.00380 0.00261
Pb10 -0.00041 -0.00060 -0.00385
Pb11 -0.00913 -0.02218 0.05444
```

The force constants are Φ(iα, jβ) = −ΔF(jβ)/Δu(iα), with the forces at rest taken off. In the first cell the force on O1 changes by -0.10403 eV/Å along its shift, so its spring that way is 0.10403/0.015 = 6.935 eV/Å² from this one sense. The two senses are averaged, and symmetry supplies the other atoms.

An exact Φ is symmetric, and each row sums to zero over the atoms, since moving the whole crystal costs nothing. The raw one is asymmetric by 0.00014 eV/Å² in root mean square and 0.004 at most, and its sums miss zero by up to 0.0016. Both faults were taken out. That repair, weighted by the masses and applied to a mode's eigenvector, measures the mode's noise, which is taken as no less than the root-mean-square asymmetry divided by the mode's mean mass, weighted by the squared displacements. For the lowest mode its size is 3.04e-05 eV/Å²/amu, which is worth 521.47 × √3.04e-05 = 2.9 cm⁻¹. A mode whose frequency is under its own noise can't be told from zero.

Each site's own block of Φ gives the springs that hold it when all other atoms stand still, and the frequencies at which it would rattle alone:

| Site | Atoms | Principal springs (eV/Å²) | Lone frequencies (cm⁻¹) |
| --- | --- | --- | --- |
| O1 | 1 | 5.76 8.27 9.36 | 313 375 399 |
| O2 | 1 | 1.80 11.59 15.52 | 175 444 514 |
| O3 | 1 | 3.92 7.27 13.70 | 258 352 483 |
| O4 | 1 | 1.55 12.21 15.72 | 162 456 517 |
| K1 | 1 | 0.93 1.79 1.98 | 81 112 117 |
| K2 | 1 | 0.80 1.72 3.08 | 75 109 146 |
| K3 | 1 | 1.41 2.11 2.90 | 99 121 142 |
| K4 | 1 | 0.81 1.70 2.57 | 75 109 134 |
| K5 | 1 | 1.22 1.46 1.89 | 92 101 115 |
| K6 | 1 | 0.57 1.68 2.30 | 63 108 126 |
| K7 | 1 | 1.11 1.85 2.73 | 88 114 138 |
| K8 | 1 | 0.84 1.51 2.29 | 76 103 126 |
| K9 | 1 | 1.21 1.26 1.83 | 92 94 113 |
| K10 | 1 | 1.28 1.85 2.70 | 95 113 137 |
| K11 | 1 | 0.96 1.95 2.91 | 82 117 142 |
| K12 | 1 | 1.36 2.19 2.86 | 97 123 141 |
| K13 | 1 | 0.75 1.38 2.87 | 72 98 141 |
| K14 | 1 | 1.32 1.91 2.12 | 96 115 121 |
| K15 | 1 | 0.69 1.82 1.98 | 69 113 117 |
| K16 | 1 | 1.02 1.70 2.07 | 84 109 120 |
| Ca1 | 1 | 4.13 4.99 8.72 | 167 184 243 |
| Br1 | 1 | 1.95 2.19 3.54 | 81 86 110 |
| Br2 | 1 | 1.72 2.06 2.72 | 76 84 96 |
| Br3 | 1 | 1.34 2.72 3.80 | 67 96 114 |
| Br4 | 1 | 0.98 1.34 2.91 | 58 67 99 |
| Br5 | 1 | 0.85 1.18 5.15 | 54 63 132 |
| Br6 | 1 | 1.88 2.59 3.11 | 80 94 103 |
| Br7 | 1 | 1.37 1.98 2.43 | 68 82 91 |
| Br8 | 1 | 1.26 1.82 5.23 | 65 79 133 |
| Br9 | 1 | 1.38 2.19 2.88 | 69 86 99 |
| Br10 | 1 | 0.91 2.12 3.24 | 56 85 105 |
| Br11 | 1 | 1.57 1.95 3.32 | 73 82 106 |
| Br12 | 1 | 2.18 2.61 4.09 | 86 94 118 |
| Br13 | 1 | 1.05 1.68 3.30 | 60 76 106 |
| Br14 | 1 | 1.02 2.06 3.22 | 59 84 105 |
| Br15 | 1 | 2.32 2.43 3.39 | 89 91 107 |
| Br16 | 1 | 1.20 1.94 2.60 | 64 81 94 |
| Br17 | 1 | 1.97 2.28 3.66 | 82 88 112 |
| Br18 | 1 | 1.62 2.18 2.78 | 74 86 97 |
| Br19 | 1 | 1.15 1.72 3.71 | 63 77 112 |
| Br20 | 1 | 1.16 1.38 3.57 | 63 69 110 |
| Br21 | 1 | 0.82 1.15 2.94 | 53 62 100 |
| Br22 | 1 | 1.87 2.58 3.26 | 80 94 105 |
| Br23 | 1 | 1.13 1.90 2.21 | 62 80 87 |
| Br24 | 1 | 1.42 2.22 4.76 | 70 87 127 |
| Br25 | 1 | 1.27 2.22 2.49 | 66 87 92 |
| Br26 | 1 | 0.92 2.46 3.63 | 56 92 111 |
| Br27 | 1 | 1.32 1.99 3.35 | 67 82 107 |
| Br28 | 1 | 1.17 2.71 3.51 | 63 96 109 |
| Br29 | 1 | 0.72 1.12 5.83 | 49 62 141 |
| Br30 | 1 | 1.20 1.48 3.73 | 64 71 113 |
| Br31 | 1 | 1.75 2.57 3.73 | 77 93 113 |
| Br32 | 1 | 1.27 2.09 3.26 | 66 84 105 |
| Pb1 | 1 | 2.82 3.88 10.95 | 61 71 120 |
| Pb2 | 1 | 4.39 5.08 12.80 | 76 82 130 |
| Pb3 | 1 | 3.46 4.35 12.09 | 67 76 126 |
| Pb4 | 1 | 4.17 5.40 11.50 | 74 84 123 |
| Pb5 | 1 | 2.96 3.94 4.91 | 62 72 80 |
| Pb6 | 1 | 3.36 3.64 7.70 | 66 69 101 |
| Pb7 | 1 | 3.25 4.23 10.58 | 65 75 118 |
| Pb8 | 1 | 4.31 6.02 13.49 | 75 89 133 |
| Pb9 | 1 | 4.02 6.12 11.85 | 73 90 125 |
| Pb10 | 1 | 3.16 4.33 5.61 | 64 75 86 |
| Pb11 | 1 | 3.13 3.60 4.31 | 64 69 75 |

#### The modes

Dividing Φ by the square roots of the two masses gives the dynamical matrix, whose eigenvalues are the squared frequencies. Three are the crystal's rigid translations, which leaves 189 optical modes. The matrix was first split by the point group's representations, so that each mode has a label however close two frequencies lie. By symmetry the optical modes are 189A, allowed in both Raman and infrared spectra.

For the highest mode the eigenvalue is 1.0991 eV/Å²/amu, and 521.47 × √1.0991 = 546.7 cm⁻¹. These are transverse frequencies, without the field of a long polar wave. The number of atoms that take part is the inverse of the sum of the squares of their shares of the kinetic energy.

| Mode | cm⁻¹ | THz | Symmetry | Allowed in | Atoms taking part | Kinetic energy and motion |
| --- | --- | --- | --- | --- | --- | --- |
| 1 | 13.5 | 0.40 | A | Raman and infrared | 16.6 | Pb 46%, Br 39% |
| 2 | 19.2 | 0.58 | A | Raman and infrared | 35.1 | Br 48%, Pb 37% |
| 3 | 19.7 | 0.59 | A | Raman and infrared | 7.0 | Br 69%, Pb 22% |
| 4 | 21.9 | 0.66 | A | Raman and infrared | 20.0 | Br 50%, Pb 40% |
| 5 | 23.0 | 0.69 | A | Raman and infrared | 17.4 | Br 53%, Pb 37% |
| 6 | 25.1 | 0.75 | A | Raman and infrared | 14.7 | Pb 60%, Br 32% |
| 7 | 25.5 | 0.76 | A | Raman and infrared | 27.2 | Br 51%, Pb 37% |
| 8 | 27.7 | 0.83 | A | Raman and infrared | 25.0 | Br 46%, Pb 44% |
| 9 | 29.0 | 0.87 | A | Raman and infrared | 26.3 | Br 46%, Pb 41% |
| 10 | 30.1 | 0.90 | A | Raman and infrared | 23.4 | Pb 49%, Br 43% |
| 11 | 31.5 | 0.95 | A | Raman and infrared | 21.1 | Br 48%, Pb 41% |
| 12 | 32.1 | 0.96 | A | Raman and infrared | 22.9 | Br 50%, Pb 35% |
| 13 | 32.3 | 0.97 | A | Raman and infrared | 27.1 | Br 52%, Pb 36% |
| 14 | 33.9 | 1.02 | A | Raman and infrared | 22.8 | Br 47%, Pb 43% |
| 15 | 34.9 | 1.05 | A | Raman and infrared | 27.0 | Br 51%, Pb 29%, K 19% |
| 16 | 36.5 | 1.09 | A | Raman and infrared | 26.2 | Br 49%, Pb 38% |
| 17 | 37.0 | 1.11 | A | Raman and infrared | 28.3 | Br 54%, Pb 33% |
| 18 | 37.5 | 1.12 | A | Raman and infrared | 30.7 | Br 48%, Pb 38% |
| 19 | 39.1 | 1.17 | A | Raman and infrared | 26.6 | Br 50%, Pb 40% |
| 20 | 39.6 | 1.19 | A | Raman and infrared | 24.5 | Br 57%, Pb 30% |
| 21 | 39.9 | 1.20 | A | Raman and infrared | 26.7 | Br 65%, Pb 22% |
| 22 | 40.4 | 1.21 | A | Raman and infrared | 30.7 | Br 62%, Pb 24% |
| 23 | 41.0 | 1.23 | A | Raman and infrared | 31.2 | Br 55%, Pb 31% |
| 24 | 41.5 | 1.24 | A | Raman and infrared | 27.9 | Br 56%, Pb 34% |
| 25 | 42.0 | 1.26 | A | Raman and infrared | 20.8 | Br 47%, Pb 43% |
| 26 | 42.8 | 1.28 | A | Raman and infrared | 24.2 | Br 65%, K 23% |
| 27 | 43.7 | 1.31 | A | Raman and infrared | 27.1 | Br 47%, Pb 37% |
| 28 | 44.2 | 1.32 | A | Raman and infrared | 17.6 | Br 52%, Pb 35% |
| 29 | 44.4 | 1.33 | A | Raman and infrared | 29.1 | Br 45%, Pb 36%, K 18% |
| 30 | 45.1 | 1.35 | A | Raman and infrared | 29.3 | Br 48%, Pb 29%, K 22% |
| 31 | 45.7 | 1.37 | A | Raman and infrared | 25.0 | Br 56%, Pb 29% |
| 32 | 45.9 | 1.38 | A | Raman and infrared | 28.8 | Br 55%, Pb 32% |
| 33 | 46.6 | 1.40 | A | Raman and infrared | 24.5 | Br 54%, Pb 36% |
| 34 | 47.8 | 1.43 | A | Raman and infrared | 34.9 | Br 55%, Pb 32% |
| 35 | 47.8 | 1.43 | A | Raman and infrared | 28.1 | Br 67%, Pb 20% |
| 36 | 49.1 | 1.47 | A | Raman and infrared | 26.4 | Br 59%, K 21%, Pb 19% |
| 37 | 49.5 | 1.48 | A | Raman and infrared | 23.4 | Br 68%, Pb 19% |
| 38 | 49.9 | 1.50 | A | Raman and infrared | 29.3 | Br 62%, Pb 20%, K 18% |
| 39 | 50.9 | 1.53 | A | Raman and infrared | 25.0 | Br 71% |
| 40 | 51.5 | 1.54 | A | Raman and infrared | 26.5 | Br 68%, Pb 21% |
| 41 | 52.3 | 1.57 | A | Raman and infrared | 29.2 | Br 63%, K 19%, Pb 18% |
| 42 | 53.7 | 1.61 | A | Raman and infrared | 30.2 | Br 65%, K 21% |
| 43 | 54.1 | 1.62 | A | Raman and infrared | 32.1 | Br 57%, Pb 26%, K 17% |
| 44 | 54.8 | 1.64 | A | Raman and infrared | 32.4 | Br 66%, Pb 20% |
| 45 | 55.3 | 1.66 | A | Raman and infrared | 33.2 | Br 57%, Pb 25%, K 17% |
| 46 | 55.8 | 1.67 | A | Raman and infrared | 33.3 | Br 62%, Pb 21%, K 17% |
| 47 | 56.7 | 1.70 | A | Raman and infrared | 26.9 | Br 61%, Pb 20%, K 18% |
| 48 | 57.1 | 1.71 | A | Raman and infrared | 32.3 | Br 65%, Pb 20% |
| 49 | 57.7 | 1.73 | A | Raman and infrared | 31.2 | Br 68%, K 18% |
| 50 | 58.7 | 1.76 | A | Raman and infrared | 23.1 | Br 63%, Pb 24% |
| 51 | 59.4 | 1.78 | A | Raman and infrared | 30.5 | Br 58%, Pb 29% |
| 52 | 59.8 | 1.79 | A | Raman and infrared | 27.1 | Br 71% |
| 53 | 61.4 | 1.84 | A | Raman and infrared | 30.4 | Br 61%, Pb 20%, K 18% |
| 54 | 61.6 | 1.85 | A | Raman and infrared | 30.3 | Br 62%, K 23% |
| 55 | 62.2 | 1.87 | A | Raman and infrared | 33.0 | Br 72%, K 18% |
| 56 | 62.4 | 1.87 | A | Raman and infrared | 32.0 | Br 65%, K 26% |
| 57 | 63.2 | 1.90 | A | Raman and infrared | 23.5 | Br 61%, Pb 28% |
| 58 | 63.6 | 1.91 | A | Raman and infrared | 36.1 | Br 60%, K 21%, Pb 19% |
| 59 | 64.0 | 1.92 | A | Raman and infrared | 36.4 | Br 70%, Pb 18% |
| 60 | 64.8 | 1.94 | A | Raman and infrared | 24.6 | Br 71%, K 16% |
| 61 | 65.5 | 1.96 | A | Raman and infrared | 34.6 | Br 52%, Pb 25%, K 23% |
| 62 | 66.1 | 1.98 | A | Raman and infrared | 27.0 | Br 62%, Pb 25% |
| 63 | 66.3 | 1.99 | A | Raman and infrared | 29.9 | Br 61%, Pb 25% |
| 64 | 68.2 | 2.04 | A | Raman and infrared | 34.1 | Br 48%, Pb 28%, K 23% |
| 65 | 68.7 | 2.06 | A | Raman and infrared | 31.4 | Br 68%, K 21% |
| 66 | 69.1 | 2.07 | A | Raman and infrared | 30.0 | Br 65%, K 18%, Pb 17% |
| 67 | 69.9 | 2.10 | A | Raman and infrared | 23.5 | Br 68%, K 21% |
| 68 | 70.1 | 2.10 | A | Raman and infrared | 27.4 | Br 59%, K 27% |
| 69 | 70.6 | 2.12 | A | Raman and infrared | 29.6 | Br 53%, Pb 26%, K 20% |
| 70 | 71.5 | 2.14 | A | Raman and infrared | 27.0 | Br 55%, Pb 31% |
| 71 | 71.9 | 2.16 | A | Raman and infrared | 26.5 | Br 55%, K 24%, Pb 21% |
| 72 | 72.3 | 2.17 | A | Raman and infrared | 37.1 | Br 63%, Pb 19%, K 17% |
| 73 | 72.5 | 2.17 | A | Raman and infrared | 26.4 | Br 68%, K 25% |
| 74 | 72.9 | 2.19 | A | Raman and infrared | 22.7 | Br 65%, K 23% |
| 75 | 73.2 | 2.19 | A | Raman and infrared | 27.8 | Br 63%, Pb 24% |
| 76 | 74.7 | 2.24 | A | Raman and infrared | 26.5 | Br 63%, K 25% |
| 77 | 75.5 | 2.26 | A | Raman and infrared | 30.0 | Br 61%, K 23%, Pb 16% |
| 78 | 75.6 | 2.27 | A | Raman and infrared | 28.5 | Br 72%, K 18% |
| 79 | 76.7 | 2.30 | A | Raman and infrared | 29.2 | Br 70%, K 18% |
| 80 | 77.1 | 2.31 | A | Raman and infrared | 30.1 | Br 63%, K 27% |
| 81 | 77.5 | 2.32 | A | Raman and infrared | 27.3 | Br 65%, Pb 18%, K 16% |
| 82 | 78.4 | 2.35 | A | Raman and infrared | 38.0 | Br 62%, K 19%, Pb 19% |
| 83 | 78.6 | 2.36 | A | Raman and infrared | 17.7 | Br 76% |
| 84 | 79.6 | 2.39 | A | Raman and infrared | 32.5 | Br 51%, K 29%, Pb 19% |
| 85 | 79.9 | 2.40 | A | Raman and infrared | 34.5 | Br 60%, K 23%, Pb 16% |
| 86 | 80.9 | 2.42 | A | Raman and infrared | 16.2 | Br 73%, K 19% |
| 87 | 81.1 | 2.43 | A | Raman and infrared | 28.8 | Br 59%, Pb 24%, K 16% |
| 88 | 81.6 | 2.45 | A | Raman and infrared | 31.1 | Br 66%, K 27% |
| 89 | 82.3 | 2.47 | A | Raman and infrared | 28.3 | Br 67%, K 20% |
| 90 | 83.1 | 2.49 | A | Raman and infrared | 20.5 | Br 57%, K 28% |
| 91 | 83.7 | 2.51 | A | Raman and infrared | 29.5 | Br 68%, K 17% |
| 92 | 84.1 | 2.52 | A | Raman and infrared | 34.8 | Br 68%, Pb 16% |
| 93 | 84.7 | 2.54 | A | Raman and infrared | 33.3 | Br 62%, K 19%, Pb 18% |
| 94 | 84.8 | 2.54 | A | Raman and infrared | 32.4 | Br 66%, Pb 16%, K 16% |
| 95 | 85.7 | 2.57 | A | Raman and infrared | 32.2 | Br 57%, K 30% |
| 96 | 87.1 | 2.61 | A | Raman and infrared | 30.0 | Br 62%, K 27% |
| 97 | 88.1 | 2.64 | A | Raman and infrared | 27.8 | Br 69%, K 18% |
| 98 | 88.4 | 2.65 | A | Raman and infrared | 25.7 | Br 69%, K 16% |
| 99 | 89.6 | 2.69 | A | Raman and infrared | 30.9 | Br 52%, K 26%, Pb 20% |
| 100 | 90.3 | 2.71 | A | Raman and infrared | 29.4 | Br 63%, K 23% |
| 101 | 90.6 | 2.72 | A | Raman and infrared | 33.4 | Br 61%, K 22%, Pb 16% |
| 102 | 91.6 | 2.75 | A | Raman and infrared | 32.2 | Br 64%, K 24% |
| 103 | 92.4 | 2.77 | A | Raman and infrared | 32.0 | Br 65%, K 23% |
| 104 | 93.2 | 2.79 | A | Raman and infrared | 28.7 | Br 68%, K 21% |
| 105 | 93.5 | 2.80 | A | Raman and infrared | 32.0 | Br 56%, K 33% |
| 106 | 93.9 | 2.82 | A | Raman and infrared | 24.3 | Br 69%, K 20% |
| 107 | 95.0 | 2.85 | A | Raman and infrared | 13.1 | Br 74% |
| 108 | 95.9 | 2.87 | A | Raman and infrared | 26.9 | Br 64%, K 25% |
| 109 | 97.4 | 2.92 | A | Raman and infrared | 27.8 | Br 58%, K 32% |
| 110 | 97.7 | 2.93 | A | Raman and infrared | 19.3 | K 47%, Br 42% |
| 111 | 99.6 | 2.99 | A | Raman and infrared | 20.6 | Br 50%, K 41% |
| 112 | 100.8 | 3.02 | A | Raman and infrared | 28.0 | Br 68%, K 21%; stretches Pb–Br |
| 113 | 101.0 | 3.03 | A | Raman and infrared | 31.5 | Br 54%, K 30%, Pb 16%; stretches Pb–Br |
| 114 | 101.4 | 3.04 | A | Raman and infrared | 23.8 | Br 67%, K 22%; stretches Pb–Br |
| 115 | 102.1 | 3.06 | A | Raman and infrared | 21.6 | Br 65%, K 22%; stretches Pb–Br |
| 116 | 102.8 | 3.08 | A | Raman and infrared | 19.5 | Br 47%, K 37% |
| 117 | 103.6 | 3.10 | A | Raman and infrared | 28.6 | Br 60%, K 22%, Pb 16% |
| 118 | 104.3 | 3.13 | A | Raman and infrared | 24.5 | Br 45%, K 37%, Pb 18% |
| 119 | 104.9 | 3.14 | A | Raman and infrared | 33.0 | Br 56%, K 29% |
| 120 | 106.0 | 3.18 | A | Raman and infrared | 23.5 | Br 67%, K 25% |
| 121 | 106.7 | 3.20 | A | Raman and infrared | 20.5 | Br 64%, K 23% |
| 122 | 107.9 | 3.23 | A | Raman and infrared | 21.1 | Br 52%, K 41% |
| 123 | 108.5 | 3.25 | A | Raman and infrared | 27.6 | Br 54%, K 30%; stretches Pb–Br |
| 124 | 109.1 | 3.27 | A | Raman and infrared | 34.1 | Br 47%, K 31%, Pb 20% |
| 125 | 109.6 | 3.29 | A | Raman and infrared | 20.1 | Br 55%, K 37% |
| 126 | 109.8 | 3.29 | A | Raman and infrared | 21.9 | Br 54%, K 38% |
| 127 | 110.9 | 3.33 | A | Raman and infrared | 22.5 | Br 51%, K 42% |
| 128 | 111.9 | 3.35 | A | Raman and infrared | 29.3 | Br 49%, K 39% |
| 129 | 112.8 | 3.38 | A | Raman and infrared | 27.1 | Br 53%, K 37% |
| 130 | 113.2 | 3.39 | A | Raman and infrared | 18.8 | Br 65%, K 29% |
| 131 | 113.4 | 3.40 | A | Raman and infrared | 19.5 | Br 53%, K 39% |
| 132 | 115.0 | 3.45 | A | Raman and infrared | 22.7 | Br 59%, K 35% |
| 133 | 115.5 | 3.46 | A | Raman and infrared | 12.7 | Br 57%, K 34% |
| 134 | 115.8 | 3.47 | A | Raman and infrared | 26.2 | K 54%, Br 37% |
| 135 | 116.7 | 3.50 | A | Raman and infrared | 25.7 | Br 53%, K 39% |
| 136 | 117.4 | 3.52 | A | Raman and infrared | 29.1 | K 45%, Br 44% |
| 137 | 117.9 | 3.54 | A | Raman and infrared | 22.8 | Br 49%, K 43% |
| 138 | 119.6 | 3.59 | A | Raman and infrared | 16.0 | K 56%, Br 39% |
| 139 | 120.2 | 3.60 | A | Raman and infrared | 12.1 | K 50%, Br 40% |
| 140 | 120.5 | 3.61 | A | Raman and infrared | 21.5 | Br 50%, K 43% |
| 141 | 121.8 | 3.65 | A | Raman and infrared | 26.3 | K 47%, Br 45% |
| 142 | 122.2 | 3.66 | A | Raman and infrared | 21.6 | K 45%, Br 45% |
| 143 | 123.7 | 3.71 | A | Raman and infrared | 16.9 | K 55%, Br 36% |
| 144 | 124.1 | 3.72 | A | Raman and infrared | 20.1 | K 51%, Br 40% |
| 145 | 124.4 | 3.73 | A | Raman and infrared | 19.8 | K 56%, Br 36% |
| 146 | 125.0 | 3.75 | A | Raman and infrared | 16.5 | K 61%, Br 32% |
| 147 | 125.8 | 3.77 | A | Raman and infrared | 20.8 | K 55%, Br 38% |
| 148 | 126.2 | 3.78 | A | Raman and infrared | 23.4 | K 54%, Br 38% |
| 149 | 127.6 | 3.82 | A | Raman and infrared | 10.9 | K 58%, Br 34% |
| 150 | 127.9 | 3.83 | A | Raman and infrared | 18.3 | Br 44%, K 42% |
| 151 | 129.0 | 3.87 | A | Raman and infrared | 11.8 | Br 50%, K 36% |
| 152 | 130.3 | 3.91 | A | Raman and infrared | 18.0 | K 53%, Br 34% |
| 153 | 130.8 | 3.92 | A | Raman and infrared | 17.6 | Br 48%, K 44% |
| 154 | 130.9 | 3.92 | A | Raman and infrared | 22.6 | Br 46%, K 42% |
| 155 | 133.1 | 3.99 | A | Raman and infrared | 23.8 | K 45%, Br 36%, Pb 17% |
| 156 | 133.7 | 4.01 | A | Raman and infrared | 19.2 | K 49%, Br 41% |
| 157 | 134.2 | 4.02 | A | Raman and infrared | 18.8 | K 65%, Br 28% |
| 158 | 137.4 | 4.12 | A | Raman and infrared | 16.4 | Br 46%, K 37%, Pb 16% |
| 159 | 138.2 | 4.14 | A | Raman and infrared | 19.1 | K 50%, Br 33%, Pb 16% |
| 160 | 139.1 | 4.17 | A | Raman and infrared | 16.8 | Pb 36%, K 35%, Br 25% |
| 161 | 140.2 | 4.20 | A | Raman and infrared | 7.8 | K 51%, Br 37% |
| 162 | 141.4 | 4.24 | A | Raman and infrared | 15.5 | K 47%, Br 36%, Pb 15% |
| 163 | 141.4 | 4.24 | A | Raman and infrared | 11.1 | K 48%, Br 33%, Pb 18% |
| 164 | 144.7 | 4.34 | A | Raman and infrared | 8.9 | K 55%, Br 29%, Pb 16% |
| 165 | 146.9 | 4.40 | A | Raman and infrared | 7.9 | K 59%, Br 28% |
| 166 | 147.9 | 4.44 | A | Raman and infrared | 5.8 | K 73%, Br 24% |
| 167 | 151.4 | 4.54 | A | Raman and infrared | 10.5 | K 56%, Br 37% |
| 168 | 153.7 | 4.61 | A | Raman and infrared | 10.4 | K 57%, Br 38% |
| 169 | 154.0 | 4.62 | A | Raman and infrared | 5.5 | K 45%, Br 44%; stretches Pb–Br |
| 170 | 156.6 | 4.70 | A | Raman and infrared | 3.5 | K 77%, Br 20% |
| 171 | 158.9 | 4.76 | A | Raman and infrared | 4.5 | K 73%, Br 25% |
| 172 | 160.8 | 4.82 | A | Raman and infrared | 8.2 | K 62%, Br 34% |
| 173 | 163.5 | 4.90 | A | Raman and infrared | 8.6 | K 53%, Br 41% |
| 174 | 167.9 | 5.03 | A | Raman and infrared | 11.0 | Br 53%, K 34%; stretches Pb–Br |
| 175 | 181.8 | 5.45 | A | Raman and infrared | 3.1 | Ca 53%, O 19% |
| 176 | 185.6 | 5.56 | A | Raman and infrared | 3.7 | O 47%, Ca 21%, Pb 17% |
| 177 | 195.8 | 5.87 | A | Raman and infrared | 3.8 | O 38%, Ca 35%, Pb 16% |
| 178 | 200.7 | 6.02 | A | Raman and infrared | 3.5 | Ca 43%, O 32% |
| 179 | 222.2 | 6.66 | A | Raman and infrared | 1.7 | Ca 75% |
| 180 | 270.1 | 8.10 | A | Raman and infrared | 1.3 | O 90%; stretches Pb–O |
| 181 | 311.3 | 9.33 | A | Raman and infrared | 1.2 | O 96%; stretches Pb–O out of phase |
| 182 | 345.6 | 10.36 | A | Raman and infrared | 1.3 | O 97%; stretches Pb–O out of phase |
| 183 | 380.8 | 11.42 | A | Raman and infrared | 1.2 | O 95%; stretches Pb–O |
| 184 | 408.2 | 12.24 | A | Raman and infrared | 1.4 | O 87%; stretches Pb–O |
| 185 | 459.8 | 13.79 | A | Raman and infrared | 2.2 | O 95%; stretches Pb–O |
| 186 | 466.5 | 13.99 | A | Raman and infrared | 2.9 | O 95%; stretches Pb–O |
| 187 | 473.4 | 14.19 | A | Raman and infrared | 2.1 | O 95%; stretches Pb–O |
| 188 | 534.8 | 16.03 | A | Raman and infrared | 1.4 | O 97%; stretches Pb–O |
| 189 | 546.7 | 16.39 | A | Raman and infrared | 2.0 | O 97%; stretches Pb–O symmetrically |

The eigenvectors of the lowest and highest modes follow, weighted by mass and of unit length, with one partner of any degenerate set:

| Atom | 13 cm⁻¹ (A) | 19 cm⁻¹ (A) | 20 cm⁻¹ (A) | 535 cm⁻¹ (A) | 547 cm⁻¹ (A) |
| --- | --- | --- | --- | --- | --- |
| O1 | -0.002 0.010 -0.003 | 0.030 0.036 0.001 | 0.007 0.014 -0.020 | 0.025 -0.225 0.153 | 0.005 -0.052 0.025 |
| O2 | -0.152 -0.103 -0.100 | 0.008 -0.029 0.015 | 0.041 0.018 0.012 | 0.012 0.135 -0.109 | -0.123 -0.559 0.558 |
| O3 | 0.002 -0.023 0.041 | -0.039 -0.033 0.001 | 0.002 0.006 -0.012 | -0.058 -0.147 0.048 | 0.150 0.491 -0.127 |
| O4 | 0.091 0.058 0.054 | 0.041 0.049 0.016 | 0.078 0.061 0.031 | 0.157 0.568 -0.701 | 0.044 0.135 -0.176 |
| K1 | -0.018 0.034 -0.054 | -0.059 -0.093 0.040 | 0.030 0.062 -0.049 | 0.001 0.000 -0.003 | 0.002 0.000 -0.003 |
| K2 | -0.032 0.050 -0.020 | 0.049 -0.018 -0.055 | -0.046 -0.008 -0.050 | 0.000 0.000 -0.001 | -0.001 0.001 -0.002 |
| K3 | 0.038 0.009 -0.002 | 0.059 0.036 0.047 | 0.032 0.029 -0.022 | 0.003 0.003 0.001 | 0.002 0.001 0.003 |
| K4 | 0.067 -0.071 0.041 | -0.094 -0.022 0.030 | -0.017 -0.052 0.060 | -0.001 -0.001 -0.003 | -0.004 -0.002 0.002 |
| K5 | 0.056 0.003 0.027 | -0.051 -0.038 -0.047 | 0.004 0.007 -0.024 | -0.001 0.000 0.002 | -0.002 0.004 -0.002 |
| K6 | 0.016 0.038 -0.008 | 0.054 0.049 -0.024 | 0.025 0.009 0.076 | 0.001 0.004 0.001 | 0.000 0.001 0.001 |
| K7 | -0.123 0.032 -0.056 | 0.044 0.035 -0.012 | -0.015 0.012 -0.055 | -0.002 -0.004 0.004 | -0.001 -0.001 0.003 |
| K8 | -0.077 -0.029 -0.002 | -0.022 -0.127 0.011 | 0.042 -0.001 0.092 | 0.000 -0.001 -0.001 | 0.000 0.002 -0.004 |
| K9 | 0.010 -0.017 0.022 | 0.062 0.078 -0.022 | 0.034 0.055 -0.004 | -0.003 0.002 0.003 | -0.002 0.000 0.003 |
| K10 | 0.026 -0.023 -0.012 | -0.047 -0.035 0.011 | 0.001 0.023 -0.029 | 0.002 0.000 -0.004 | 0.002 -0.007 0.004 |
| K11 | 0.013 -0.027 0.021 | -0.016 0.002 -0.006 | -0.001 -0.002 -0.002 | 0.000 -0.002 0.004 | 0.001 -0.001 0.001 |
| K12 | -0.062 0.009 0.002 | -0.066 -0.063 -0.108 | -0.014 -0.025 -0.052 | -0.001 -0.001 -0.004 | -0.001 0.000 0.000 |
| K13 | -0.079 0.104 -0.059 | 0.080 0.037 0.005 | -0.049 -0.096 0.034 | 0.005 0.000 -0.003 | 0.002 0.001 0.001 |
| K14 | -0.053 0.052 -0.011 | 0.052 0.056 0.032 | -0.003 -0.018 0.001 | 0.002 -0.001 0.001 | 0.001 -0.002 0.000 |
| K15 | -0.015 -0.037 -0.016 | -0.071 -0.042 0.034 | -0.001 -0.028 0.074 | 0.000 0.001 -0.002 | 0.000 -0.004 -0.001 |
| K16 | 0.037 0.028 -0.018 | 0.044 0.070 0.027 | 0.044 0.034 0.038 | 0.001 -0.004 0.004 | 0.000 -0.001 0.002 |
| Ca1 | -0.013 0.020 -0.021 | 0.058 0.047 -0.015 | 0.012 0.020 -0.011 | 0.022 0.046 -0.003 | 0.005 0.011 0.002 |
| Br1 | -0.066 0.050 0.028 | -0.061 -0.089 0.036 | -0.100 0.020 0.000 | -0.003 -0.001 0.005 | 0.006 0.005 -0.005 |
| Br2 | 0.073 -0.020 -0.004 | -0.078 -0.006 0.074 | -0.037 0.036 0.089 | 0.000 0.000 0.000 | 0.000 0.000 0.000 |
| Br3 | 0.158 -0.044 0.087 | -0.125 0.035 -0.060 | -0.005 0.038 -0.065 | 0.001 -0.001 0.000 | 0.000 -0.001 0.000 |
| Br4 | 0.037 0.064 0.031 | 0.061 0.089 -0.008 | -0.002 0.067 0.045 | 0.007 -0.007 -0.017 | 0.001 -0.001 -0.004 |
| Br5 | 0.048 0.040 -0.042 | -0.055 -0.160 0.048 | -0.053 -0.125 0.040 | 0.008 -0.006 -0.009 | 0.002 -0.002 -0.002 |
| Br6 | -0.040 0.054 -0.009 | 0.085 0.063 -0.023 | 0.042 0.006 -0.027 | 0.003 0.000 0.003 | 0.001 0.000 -0.001 |
| Br7 | 0.074 0.025 -0.008 | -0.144 -0.052 -0.061 | -0.014 0.062 -0.036 | -0.001 0.000 0.001 | -0.001 -0.002 0.002 |
| Br8 | -0.015 0.076 -0.044 | -0.006 0.119 0.058 | -0.055 -0.007 0.071 | 0.000 0.001 0.001 | 0.000 0.002 0.000 |
| Br9 | -0.012 0.028 -0.020 | 0.078 0.076 -0.025 | -0.022 0.004 0.050 | -0.002 0.001 -0.001 | 0.000 0.000 -0.001 |
| Br10 | -0.001 0.031 0.053 | -0.017 0.010 0.039 | -0.010 0.088 0.021 | -0.002 0.010 0.004 | -0.001 0.004 0.007 |
| Br11 | 0.123 -0.027 0.102 | 0.056 0.055 0.026 | 0.105 0.023 0.100 | 0.015 0.004 -0.002 | 0.004 0.002 -0.002 |
| Br12 | -0.066 -0.013 0.071 | 0.074 0.076 0.043 | 0.012 0.046 -0.005 | 0.009 0.000 0.013 | 0.005 0.000 -0.003 |
| Br13 | 0.053 -0.009 0.038 | -0.044 -0.054 -0.118 | 0.009 -0.041 -0.077 | 0.005 -0.012 0.008 | 0.003 -0.008 -0.003 |
| Br14 | -0.062 0.056 -0.057 | 0.043 0.073 0.154 | -0.017 -0.226 -0.192 | -0.001 0.004 0.008 | -0.005 0.013 -0.005 |
| Br15 | 0.088 0.022 -0.077 | 0.067 0.055 -0.018 | 0.096 0.024 -0.070 | -0.020 0.003 0.003 | -0.005 0.002 -0.001 |
| Br16 | 0.034 -0.038 -0.019 | -0.080 -0.075 0.136 | -0.016 -0.013 0.077 | 0.002 -0.003 0.001 | -0.001 0.010 0.002 |
| Br17 | 0.029 0.003 -0.005 | 0.056 0.065 -0.020 | 0.027 0.037 -0.016 | -0.002 -0.005 -0.002 | 0.000 -0.002 -0.001 |
| Br18 | -0.077 0.038 -0.035 | 0.088 0.033 -0.058 | -0.232 -0.051 0.138 | 0.000 0.000 0.001 | 0.000 0.000 0.000 |
| Br19 | -0.127 0.127 -0.056 | 0.059 0.021 -0.058 | 0.007 0.030 -0.052 | 0.000 0.001 0.001 | 0.000 0.001 0.000 |
| Br20 | -0.044 0.038 -0.061 | 0.083 0.052 -0.022 | -0.020 0.038 -0.005 | -0.001 -0.001 0.000 | 0.000 0.000 -0.001 |
| Br21 | 0.029 -0.016 0.062 | -0.128 -0.036 -0.028 | -0.036 0.003 -0.009 | 0.002 0.003 0.000 | -0.005 -0.009 0.002 |
| Br22 | 0.083 -0.013 0.035 | -0.102 -0.043 0.032 | 0.013 -0.008 -0.035 | 0.002 0.002 0.002 | -0.006 -0.003 -0.002 |
| Br23 | -0.053 0.016 0.006 | 0.107 0.090 0.029 | -0.008 0.097 -0.044 | -0.001 0.001 -0.003 | -0.001 0.000 -0.002 |
| Br24 | 0.006 -0.053 -0.003 | 0.026 -0.053 -0.031 | -0.026 -0.002 0.051 | -0.001 -0.002 -0.002 | 0.001 -0.002 -0.001 |
| Br25 | 0.048 -0.012 -0.033 | -0.020 -0.050 0.011 | 0.021 0.017 0.001 | -0.002 0.001 0.000 | 0.005 -0.003 0.002 |
| Br26 | 0.023 -0.105 -0.022 | 0.074 -0.033 -0.018 | -0.012 0.037 -0.016 | 0.000 0.001 -0.001 | 0.002 -0.006 -0.001 |
| Br27 | -0.220 0.062 -0.164 | -0.005 -0.104 0.016 | 0.038 -0.028 0.052 | 0.002 0.000 0.001 | -0.010 -0.005 0.004 |
| Br28 | 0.064 -0.009 -0.098 | -0.107 -0.065 -0.002 | 0.009 0.048 -0.013 | -0.002 0.000 0.009 | -0.011 -0.009 -0.008 |
| Br29 | -0.035 0.025 -0.002 | 0.079 0.205 -0.051 | -0.253 -0.511 0.109 | 0.003 -0.001 -0.002 | -0.009 0.007 0.010 |
| Br30 | -0.010 -0.090 -0.068 | -0.033 -0.082 -0.010 | -0.026 -0.010 -0.010 | 0.002 -0.002 -0.001 | -0.007 0.007 0.014 |
| Br31 | -0.144 0.012 0.137 | -0.007 -0.118 -0.053 | 0.059 -0.077 -0.094 | -0.002 0.000 0.003 | 0.016 -0.003 -0.002 |
| Br32 | -0.017 0.038 0.007 | 0.080 0.060 -0.029 | -0.001 0.021 0.026 | -0.006 -0.007 -0.004 | -0.002 -0.002 -0.002 |
| Pb1 | 0.195 0.094 0.074 | 0.075 0.133 0.013 | 0.162 0.157 0.062 | -0.003 -0.076 0.086 | -0.001 -0.021 0.023 |
| Pb2 | 0.059 0.087 -0.021 | 0.143 0.125 0.038 | 0.067 0.095 -0.047 | -0.062 -0.008 0.067 | -0.015 -0.001 0.020 |
| Pb3 | 0.015 -0.083 0.103 | -0.140 -0.114 0.056 | 0.002 0.027 0.016 | 0.012 0.022 -0.004 | -0.036 -0.069 0.002 |
| Pb4 | 0.061 0.052 0.018 | 0.106 0.147 -0.019 | 0.060 0.104 -0.044 | 0.009 -0.030 0.009 | 0.001 -0.007 0.003 |
| Pb5 | 0.080 -0.051 -0.031 | -0.057 -0.081 0.011 | -0.023 -0.042 0.057 | 0.001 0.004 0.003 | 0.000 0.005 -0.002 |
| Pb6 | -0.056 0.017 0.017 | 0.151 0.085 -0.021 | 0.016 0.037 -0.063 | -0.012 0.008 -0.016 | -0.003 0.004 -0.002 |
| Pb7 | -0.303 -0.181 -0.165 | -0.001 -0.168 0.004 | 0.075 0.003 -0.005 | 0.001 -0.013 0.011 | -0.002 0.064 -0.072 |
| Pb8 | -0.115 -0.152 0.043 | -0.106 -0.096 -0.037 | 0.043 0.053 -0.039 | -0.010 0.002 0.005 | 0.053 -0.003 -0.049 |
| Pb9 | -0.078 -0.133 0.069 | -0.087 -0.174 0.053 | 0.003 -0.008 -0.044 | 0.006 -0.007 -0.004 | -0.014 0.025 0.001 |
| Pb10 | -0.070 0.089 -0.050 | 0.086 0.100 0.006 | -0.137 -0.264 0.099 | -0.002 -0.002 0.002 | 0.000 -0.005 -0.002 |
| Pb11 | 0.332 -0.021 0.125 | -0.279 -0.049 -0.094 | -0.024 0.021 -0.095 | 0.001 -0.002 -0.002 | 0.004 0.007 -0.004 |

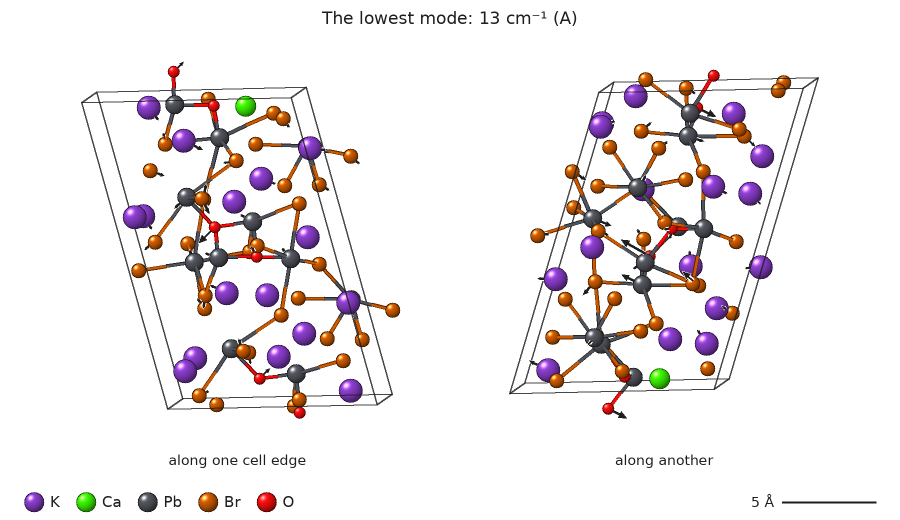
The lowest mode of ordering F1-1 (P1), at 13 cm⁻¹ (A). Its kinetic energy and motion: Pb 46%, Br 39%. The arrows give the atoms' displacements, much enlarged and seen along two edges of the cell. Those under 15% of the largest are left out.

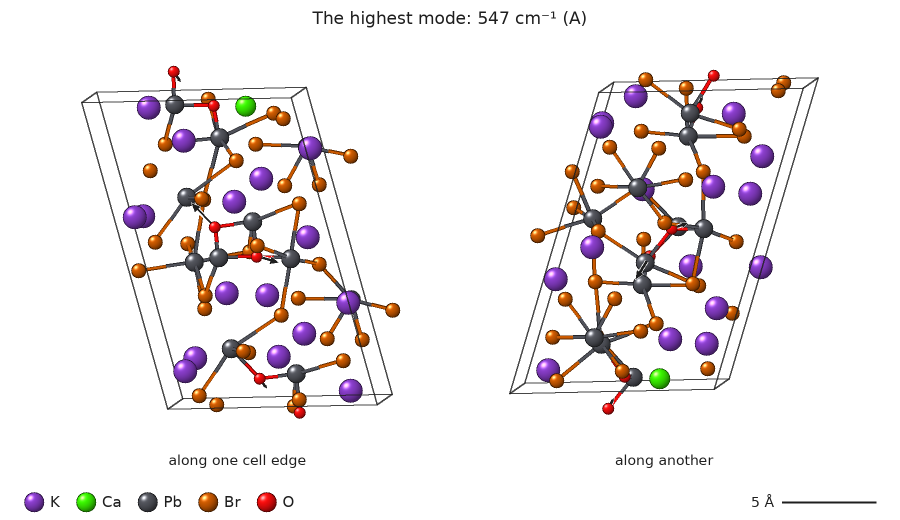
The highest mode of ordering F1-1 (P1), at 547 cm⁻¹ (A). Its kinetic energy and motion: O 97%; stretches Pb–O symmetrically. The arrows give the atoms' displacements, much enlarged and seen along two edges of the cell. Those under 15% of the largest are left out.

#### Convergence and error bars

To test the settings, a mode was frozen in, by 0.03 Å for the atom that moves most, in both senses. The table has its normal coordinate Q in Å √amu, and the returned forces projected on it, in eV/(Å √amu). The frequency is 521.47 times the root of (F₋ − F₊)/2Q.

| Mode | k-mesh | Cutoff (eV) | Q | F₊ | F₋ | cm⁻¹ |
| --- | --- | --- | --- | --- | --- | --- |
| 64 cm⁻¹ (A) | 3×3×2 | 500 | 1.18686 | -0.017737 | 0.018040 | 64.02 |
| 64 cm⁻¹ (A) | 4×4×2 | 500 | 1.18686 | -0.017737 | 0.018040 | 64.02 |
| 64 cm⁻¹ (A) | 3×3×2 | 650 | 1.18686 | -0.017715 | 0.018071 | 64.03 |
| 547 cm⁻¹ (A) | 3×3×2 | 500 | 0.15004 | -0.167073 | 0.163173 | 547.06 |
| 547 cm⁻¹ (A) | 4×4×2 | 500 | 0.15004 | -0.167073 | 0.163173 | 547.06 |
| 547 cm⁻¹ (A) | 3×3×2 | 650 | 0.15004 | -0.167348 | 0.163050 | 547.19 |

So the mode at 64 cm⁻¹ (A) moves by 0.00 for the finer mesh, 0.01 for the higher cutoff, 0.02 for freezing the mode in place of single atoms and 0.02 for the noise in the force constants, which add in quadrature to ±0.1 cm⁻¹.

So the mode at 547 cm⁻¹ (A) moves by 0.00 for the finer mesh, 0.13 for the higher cutoff, 0.36 for freezing the mode in place of single atoms and 0.01 for the noise in the force constants, which add in quadrature to ±0.4 cm⁻¹.

The error bars are numerical, and rounded up. They leave out the functional's own error, which is usually the larger, and all effects of temperature.

#### Against the learned potential

The search for structures calculated the same modes in its learned interatomic potential, which is neither PET-MAD nor PET-OMat, and returned the frequencies in the last column.

| Place | DFT (cm⁻¹) | Potential (cm⁻¹) |
| --- | --- | --- |
| 1 | 13 | 15 |
| 2 | 19 | 19 |
| 3 | 20 | 20 |
| 4 | 22 | 22 |
| 5 | 23 | 23 |
| 6 | 25 | 25 |
| 7 | 25 | 25 |
| 8 | 28 | 27 |
| 9 | 29 | 29 |
| 10 | 30 | 30 |
| 11 | 32 | 31 |
| 12 | 32 | 32 |
| 13 | 32 | 32 |
| 14 | 34 | 33 |
| 15 | 35 | 35 |
| 16 | 36 | 36 |
| 17 | 37 | 37 |
| 18 | 38 | 37 |
| 19 | 39 | 38 |
| 20 | 40 | 39 |
| 21 | 40 | 39 |
| 22 | 40 | 40 |
| 23 | 41 | 41 |
| 24 | 41 | 41 |
| 25 | 42 | 42 |
| 26 | 43 | 42 |
| 27 | 44 | 43 |
| 28 | 44 | 44 |
| 29 | 44 | 44 |
| 30 | 45 | 45 |
| 31 | 46 | 45 |
| 32 | 46 | 46 |
| 33 | 47 | 47 |
| 34 | 48 | 47 |
| 35 | 48 | 48 |
| 36 | 49 | 48 |
| 37 | 49 | 49 |
| 38 | 50 | 50 |
| 39 | 51 | 51 |
| 40 | 51 | 51 |
| 41 | 52 | 52 |
| 42 | 54 | 53 |
| 43 | 54 | 53 |
| 44 | 55 | 55 |
| 45 | 55 | 55 |
| 46 | 56 | 55 |
| 47 | 57 | 56 |
| 48 | 57 | 57 |
| 49 | 58 | 57 |
| 50 | 59 | 59 |
| 51 | 59 | 59 |
| 52 | 60 | 60 |
| 53 | 61 | 61 |
| 54 | 62 | 61 |
| 55 | 62 | 62 |
| 56 | 62 | 62 |
| 57 | 63 | 63 |
| 58 | 64 | 63 |
| 59 | 64 | 64 |
| 60 | 65 | 64 |
| 61 | 65 | 65 |
| 62 | 66 | 66 |
| 63 | 66 | 66 |
| 64 | 68 | 67 |
| 65 | 69 | 68 |
| 66 | 69 | 69 |
| 67 | 70 | 69 |
| 68 | 70 | 70 |
| 69 | 71 | 70 |
| 70 | 72 | 71 |
| 71 | 72 | 71 |
| 72 | 72 | 72 |
| 73 | 72 | 72 |
| 74 | 73 | 73 |
| 75 | 73 | 73 |
| 76 | 75 | 73 |
| 77 | 75 | 75 |
| 78 | 76 | 75 |
| 79 | 77 | 75 |
| 80 | 77 | 76 |
| 81 | 78 | 77 |
| 82 | 78 | 77 |
| 83 | 79 | 78 |
| 84 | 80 | 79 |
| 85 | 80 | 79 |
| 86 | 81 | 80 |
| 87 | 81 | 80 |
| 88 | 82 | 81 |
| 89 | 82 | 81 |
| 90 | 83 | 83 |
| 91 | 84 | 84 |
| 92 | 84 | 84 |
| 93 | 85 | 84 |
| 94 | 85 | 85 |
| 95 | 86 | 86 |
| 96 | 87 | 87 |
| 97 | 88 | 87 |
| 98 | 88 | 88 |
| 99 | 90 | 89 |
| 100 | 90 | 90 |
| 101 | 91 | 91 |
| 102 | 92 | 91 |
| 103 | 92 | 93 |
| 104 | 93 | 93 |
| 105 | 94 | 94 |
| 106 | 94 | 94 |
| 107 | 95 | 95 |
| 108 | 96 | 96 |
| 109 | 97 | 97 |
| 110 | 98 | 98 |
| 111 | 100 | 100 |
| 112 | 101 | 101 |
| 113 | 101 | 101 |
| 114 | 101 | 102 |
| 115 | 102 | 102 |
| 116 | 103 | 104 |
| 117 | 104 | 104 |
| 118 | 104 | 105 |
| 119 | 105 | 105 |
| 120 | 106 | 107 |
| 121 | 107 | 107 |
| 122 | 108 | 109 |
| 123 | 109 | 109 |
| 124 | 109 | 110 |
| 125 | 110 | 110 |
| 126 | 110 | 111 |
| 127 | 111 | 112 |
| 128 | 112 | 112 |
| 129 | 113 | 113 |
| 130 | 113 | 113 |
| 131 | 113 | 114 |
| 132 | 115 | 115 |
| 133 | 115 | 116 |
| 134 | 116 | 116 |
| 135 | 117 | 117 |
| 136 | 117 | 118 |
| 137 | 118 | 119 |
| 138 | 120 | 120 |
| 139 | 120 | 121 |
| 140 | 120 | 122 |
| 141 | 122 | 122 |
| 142 | 122 | 123 |
| 143 | 124 | 124 |
| 144 | 124 | 124 |
| 145 | 124 | 125 |
| 146 | 125 | 126 |
| 147 | 126 | 127 |
| 148 | 126 | 128 |
| 149 | 128 | 128 |
| 150 | 128 | 129 |
| 151 | 129 | 130 |
| 152 | 130 | 131 |
| 153 | 131 | 132 |
| 154 | 131 | 132 |
| 155 | 133 | 135 |
| 156 | 134 | 136 |
| 157 | 134 | 136 |
| 158 | 137 | 138 |
| 159 | 138 | 141 |
| 160 | 139 | 141 |
| 161 | 140 | 142 |
| 162 | 141 | 143 |
| 163 | 141 | 145 |
| 164 | 145 | 147 |
| 165 | 147 | 149 |
| 166 | 148 | 150 |
| 167 | 151 | 154 |
| 168 | 154 | 156 |
| 169 | 154 | 157 |
| 170 | 157 | 158 |
| 171 | 159 | 160 |
| 172 | 161 | 163 |
| 173 | 163 | 167 |
| 174 | 168 | 172 |
| 175 | 182 | 187 |
| 176 | 186 | 191 |
| 177 | 196 | 196 |
| 178 | 201 | 206 |
| 179 | 222 | 227 |
| 180 | 270 | 272 |
| 181 | 311 | 318 |
| 182 | 346 | 349 |
| 183 | 381 | 392 |
| 184 | 408 | 404 |
| 185 | 460 | 466 |
| 186 | 467 | 476 |
| 187 | 473 | 482 |
| 188 | 535 | 545 |
| 189 | 547 | 557 |

Paired in order of frequency, the learned potential's 189 optical modes differ from DFT's by 2 cm⁻¹ in root mean square, and by 11 at most. Above 100 cm⁻¹ the potential is 0.9% higher at the median. Its lowest is 15 cm⁻¹ and its highest 557. Each method is on its own relaxed cell.

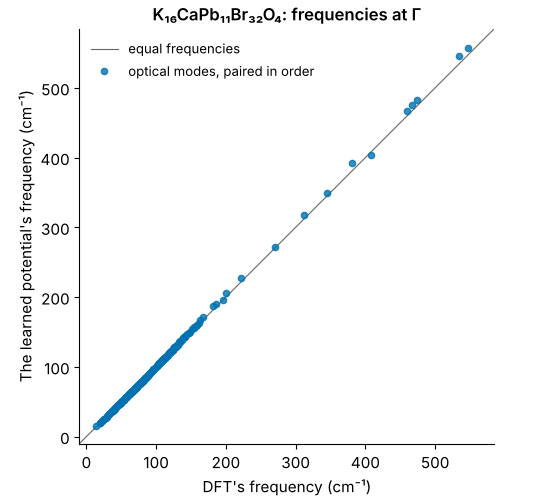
The optical frequencies at Γ of ordering F1-1 (P1), in the learned potential against DFT, paired in order of frequency and not by symmetry. An imaginary frequency is drawn as negative.

### Ordering F1-40 (P1)

#### The relaxed cell

Frequencies are curvatures of the energy at its minimum, and a low one moves a lot with a small error in the structure. So the cell and the atoms were relaxed again with the settings that give the forces: r²SCAN+rVV10 in our DFT code, with projector-augmented waves up to 500 eV and a mesh of 3×3×2 k-points through Γ. All the runs here are without spin polarisation or spin–orbit coupling. Our DFT code's steps follow, between which the energy can also shift slightly as the basis follows the cell. The aim was forces under 0.004 eV/Å and stresses under 0.01 GPa.

| Step | Energy above the lowest (meV/atom) | Largest force component (eV/Å) | Pressure (GPa) |
| --- | --- | --- | --- |
| 1 | 0.041 | 0.0570 | -0.067 |
| 2 | 0.009 | 0.0362 | 0.021 |
| 3 | 0.003 | 0.0091 | 0.002 |
| 4 | 0.001 | 0.0060 | -0.002 |
| 5 | 0.000 | 0.0029 | -0.001 |
| 6 | 0.007 | 0.0029 | -0.001 |

The volume went from 31.647 to 31.592 Å³ per atom. The total energy at rest is -3894.9061 eV per atom, which compares only with runs of the same build and settings. The space group is P1 and the point group 1. The gap on this mesh is 3.50 eV. The primitive cell that it returned, averaged over that symmetry, has these vectors, as rows in Å. They fix the Cartesian axes x, y and z of every tensor below:

```
11.6323  -0.0038  -0.0015
-5.1809  10.6559   0.0045
-3.6580  -4.3858  16.3132
```

| Atom | Fractional coordinates in the primitive cell |
| --- | --- |
| O1 | 0.52953 0.59394 0.98009 |
| O2 | 0.42723 0.40945 0.56699 |
| O3 | 0.53617 0.59706 0.48410 |
| O4 | 0.42648 0.40990 0.06674 |
| Pb1 | 0.44550 0.31977 0.16920 |
| Pb2 | 0.53675 0.40220 0.97638 |
| Pb3 | 0.70616 0.76654 0.47086 |
| Pb4 | 0.44779 0.60866 0.08716 |
| Pb5 | 0.33426 0.96935 0.31491 |
| Pb6 | 0.02359 0.13422 0.18262 |
| Pb7 | 0.44358 0.31629 0.66818 |
| Pb8 | 0.54064 0.40403 0.47798 |
| Pb9 | 0.69890 0.76301 0.96661 |
| Pb10 | 0.44958 0.60849 0.58872 |
| Pb11 | 0.33151 0.97280 0.81275 |
| K1 | 0.62699 0.08673 0.62116 |
| K2 | 0.32311 0.55653 0.84614 |
| K3 | 0.87818 0.72529 0.71653 |
| K4 | 0.86094 0.46817 0.35076 |
| K5 | 0.71714 0.98801 0.33557 |
| K6 | 0.16824 0.81577 0.99607 |
| K7 | 0.13817 0.23353 0.97185 |
| K8 | 0.99644 0.46769 0.61328 |
| K9 | 0.62158 0.08497 0.12188 |
| K10 | 0.32904 0.56026 0.34907 |
| K11 | 0.88039 0.72750 0.21520 |
| K12 | 0.86387 0.46398 0.85105 |
| K13 | 0.71472 0.98943 0.83355 |
| K14 | 0.17099 0.81606 0.50004 |
| K15 | 0.14177 0.23018 0.47097 |
| K16 | 0.00020 0.47994 0.11491 |
| Br1 | 0.75678 0.89389 0.65216 |
| Br2 | 0.11682 0.67804 0.29908 |
| Br3 | 0.92705 0.24392 0.29203 |
| Br4 | 0.37373 0.11071 0.01659 |
| Br5 | 0.40550 0.84542 0.19452 |
| Br6 | 0.16880 0.53322 0.98319 |
| Br7 | 0.87202 0.14867 0.53544 |
| Br8 | 0.13286 0.96466 0.65944 |
| Br9 | 0.49012 0.86943 0.93211 |
| Br10 | 0.60778 0.59988 0.28961 |
| Br11 | 0.72176 0.40178 0.15498 |
| Br12 | 0.28126 0.24943 0.83495 |
| Br13 | 0.58847 0.19364 0.31943 |
| Br14 | 0.58721 0.19422 0.82134 |
| Br15 | 0.21636 0.39088 0.16554 |
| Br16 | 0.86723 0.62825 0.51873 |
| Br17 | 0.74542 0.88672 0.14808 |
| Br18 | 0.11572 0.67800 0.79510 |
| Br19 | 0.92900 0.24291 0.79105 |
| Br20 | 0.96974 0.92346 0.89017 |
| Br21 | 0.97173 0.92139 0.38830 |
| Br22 | 0.17061 0.52997 0.48453 |
| Br23 | 0.86409 0.16106 0.03244 |
| Br24 | 0.14071 0.94936 0.16355 |
| Br25 | 0.49631 0.86834 0.43743 |
| Br26 | 0.60376 0.60023 0.78758 |
| Br27 | 0.72263 0.40130 0.65639 |
| Br28 | 0.28970 0.25613 0.33511 |
| Br29 | 0.39888 0.85179 0.68830 |
| Br30 | 0.37632 0.11067 0.51658 |
| Br31 | 0.21214 0.37755 0.66495 |
| Br32 | 0.86129 0.62787 0.01470 |
| Ca1 | 0.02495 0.13326 0.68727 |

#### Displaced cells and force constants

Each atom that symmetry doesn't relate to an earlier one was moved by 0.015 Å, in as many directions as its site's symmetry needs, and in both senses unless symmetry turns one into the other. That takes 384 cells, where there would be 384 without symmetry. Our DFT code returned these energies in eV (at zero smearing) and forces along x, y and z in eV/Å, with the shifts in Å:

```
at rest; energy -249273.989881
O1 0.00068 0.00003 0.00021
O2 0.00197 0.00278 -0.00075
O3 0.00070 0.00051 0.00058
O4 0.00086 0.00255 -0.00126
Pb1 -0.00056 -0.00045 -0.00190
Pb2 -0.00127 0.00007 0.00124
Pb3 -0.00102 -0.00293 0.00041
Pb4 0.00027 -0.00145 -0.00062
Pb5 -0.00037 0.00007 0.00032
Pb6 -0.00009 -0.00027 0.00092
Pb7 -0.00041 0.00012 -0.00078
Pb8 -0.00208 -0.00011 0.00107
Pb9 -0.00004 -0.00241 0.00028
Pb10 -0.00008 -0.00073 -0.00219
Pb11 0.00000 -0.00275 -0.00069
K1 0.00044 0.00052 0.00071
K2 0.00065 -0.00012 0.00027
K3 -0.00002 -0.00039 0.00002
K4 -0.00023 0.00034 0.00002
K5 0.00011 0.00017 0.00003
K6 0.00117 -0.00074 0.00085
K7 0.00005 0.00019 0.00008
K8 -0.00010 -0.00010 -0.00009
K9 0.00027 0.00018 0.00052
K10 0.00080 -0.00001 0.00035
K11 -0.00009 -0.00008 -0.00021
K12 -0.00021 -0.00033 0.00027
K13 -0.00026 0.00057 -0.00051
K14 0.00061 -0.00023 -0.00006
K15 0.00015 0.00015 0.00040
K16 0.00011 -0.00020 0.00011
Br1 -0.00025 -0.00024 -0.00021
Br2 -0.00014 0.00040 -0.00008
Br3 -0.00030 -0.00002 -0.00066
Br4 0.00009 0.00041 0.00034
Br5 0.00002 -0.00084 -0.00046
Br6 -0.00035 -0.00021 0.00005
Br7 0.00003 -0.00003 -0.00072
Br8 0.00049 0.00079 -0.00011
Br9 -0.00100 0.00045 -0.00010
Br10 0.00018 0.00085 0.00098
Br11 -0.00030 -0.00014 -0.00037
Br12 -0.00002 0.00074 0.00068
Br13 -0.00055 -0.00057 -0.00051
Br14 0.00013 0.00106 -0.00038
Br15 0.00006 -0.00054 0.00026
Br16 -0.00025 0.00045 -0.00006
Br17 -0.00017 0.00004 0.00011
Br18 0.00019 0.00082 -0.00042
Br19 -0.00033 -0.00036 -0.00074
Br20 -0.00021 0.00027 -0.00046
Br21 0.00032 0.00047 -0.00067
Br22 0.00040 0.00006 0.00045
Br23 0.00039 -0.00043 -0.00018
Br24 0.00035 0.00116 0.00020
Br25 -0.00068 0.00012 -0.00006
Br26 0.00001 0.00020 0.00090
Br27 -0.00021 -0.00013 -0.00027
Br28 0.00028 0.00040 0.00034
Br29 -0.00049 -0.00021 0.00099
Br30 0.00019 0.00007 0.00016
Br31 -0.00012 -0.00023 -0.00006
Br32 -0.00060 0.00035 0.00003
Ca1 0.00082 -0.00009 0.00141

O1 moved by 0.01500 0.00000 0.00000; energy -249273.989111
O1 -0.10342 -0.02997 0.03890
O2 0.00222 0.00295 -0.00204
O3 0.00146 0.00094 -0.00049
O4 -0.01029 0.01672 -0.00054
Pb1 0.00277 -0.00391 -0.00221
Pb2 0.03368 -0.02138 -0.00410
Pb3 -0.00143 -0.00263 0.00249
Pb4 0.02757 -0.00276 -0.02484
Pb5 -0.00239 0.00046 0.00191
Pb6 -0.00133 -0.00237 -0.00033
Pb7 -0.00013 0.00114 0.00136
Pb8 -0.00244 -0.00033 0.00238
Pb9 0.03942 0.04235 -0.00674
Pb10 0.00003 -0.00087 -0.00057
Pb11 -0.00046 -0.00141 -0.00021
K1 0.00030 0.00055 0.00109
K2 0.00481 -0.00008 0.00015
K3 -0.00059 -0.00032 0.00084
K4 0.00009 0.00029 -0.00009
K5 0.00053 0.00054 0.00030
K6 -0.00051 0.00006 0.00041
K7 0.00005 -0.00212 -0.00090
K8 -0.00020 -0.00013 -0.00006
K9 0.00038 0.00090 0.00003
K10 0.00037 -0.00021 0.00122
K11 0.00025 -0.00012 -0.00173
K12 -0.00188 -0.00006 0.00054
K13 0.00056 -0.00086 0.00065
K14 0.00061 -0.00024 0.00022
K15 0.00014 0.00018 0.00061
K16 -0.00187 -0.00007 -0.00025
Br1 -0.00014 -0.00018 -0.00113
Br2 0.00030 0.00061 0.00000
Br3 -0.00009 0.00002 -0.00061
Br4 -0.00165 -0.00278 0.00296
Br5 0.00333 -0.00394 -0.00314
Br6 0.00595 0.00033 0.00096
Br7 0.00000 0.00002 -0.00102
Br8 0.00058 0.00083 -0.00029
Br9 -0.00395 -0.00290 0.00092
Br10 -0.00159 0.00216 -0.00266
Br11 -0.00096 -0.00068 0.00197
Br12 -0.00306 0.00149 -0.00117
Br13 -0.00083 -0.00087 -0.00102
Br14 0.00059 0.00016 -0.00172
Br15 0.00133 0.00387 -0.00022
Br16 -0.00042 0.00057 -0.00047
Br17 -0.00273 -0.00063 0.00331
Br18 0.00098 -0.00020 -0.00034
Br19 -0.00026 0.00021 -0.00051
Br20 0.00351 0.00256 -0.00235
Br21 0.00028 0.00037 -0.00071
Br22 0.00008 -0.00001 0.00006
Br23 0.00066 0.00085 0.00118
Br24 0.00076 0.00140 0.00120
Br25 -0.00061 0.00012 -0.00051
Br26 0.00051 -0.00007 -0.00471
Br27 -0.00001 -0.00022 -0.00076
Br28 0.00032 0.00055 -0.00014
Br29 -0.00045 -0.00051 0.00070
Br30 0.00048 -0.00027 -0.00103
Br31 -0.00063 0.00032 0.00024
Br32 0.00822 0.00014 0.00081
Ca1 0.00120 -0.00054 0.00221

O1 moved by -0.01500 0.00000 0.00000; energy -249273.989088
O1 0.10512 0.02939 -0.03984
O2 0.00172 0.00261 0.00054
O3 -0.00007 0.00008 0.00165
O4 0.01210 -0.01156 -0.00201
Pb1 -0.00389 0.00301 -0.00157
Pb2 -0.03591 0.02033 0.00651
Pb3 -0.00061 -0.00323 -0.00169
Pb4 -0.02827 -0.00044 0.02555
Pb5 0.00165 -0.00033 -0.00128
Pb6 0.00115 0.00184 0.00217
Pb7 -0.00068 -0.00089 -0.00294
Pb8 -0.00173 0.00011 -0.00023
Pb9 -0.03885 -0.04511 0.00701
Pb10 -0.00019 -0.00060 -0.00382
Pb11 0.00046 -0.00411 -0.00116
K1 0.00057 0.00049 0.00032
K2 -0.00371 -0.00013 0.00014
K3 0.00054 -0.00046 -0.00081
K4 -0.00055 0.00039 0.00012
K5 -0.00032 -0.00021 -0.00023
K6 0.00287 -0.00156 0.00131
K7 0.00005 0.00251 0.00106
K8 0.00000 -0.00007 -0.00011
K9 0.00015 -0.00055 0.00101
K10 0.00122 0.00020 -0.00053
K11 -0.00042 -0.00004 0.00130
K12 0.00148 -0.00060 0.00001
K13 -0.00108 0.00201 -0.00166
K14 0.00062 -0.00023 -0.00035
K15 0.00016 0.00012 0.00019
K16 0.00209 -0.00031 0.00045
Br1 -0.00036 -0.00030 0.00073
Br2 -0.00057 0.00018 -0.00016
Br3 -0.00051 -0.00007 -0.00070
Br4 0.00183 0.00360 -0.00228
Br5 -0.00328 0.00225 0.00221
Br6 -0.00674 -0.00078 -0.00082
Br7 0.00005 -0.00007 -0.00041
Br8 0.00040 0.00074 0.00008
Br9 0.00192 0.00383 -0.00114
Br10 0.00197 -0.00047 0.00465
Br11 0.00035 0.00040 -0.00274
Br12 0.00302 0.00000 0.00251
Br13 -0.00028 -0.00026 0.00000
Br14 -0.00034 0.00197 0.00098
Br15 -0.00121 -0.00495 0.00073
Br16 -0.00007 0.00033 0.00036
Br17 0.00239 0.00070 -0.00311
Br18 -0.00060 0.00185 -0.00050
Br19 -0.00039 -0.00093 -0.00097
Br20 -0.00398 -0.00205 0.00147
Br21 0.00036 0.00057 -0.00063
Br22 0.00072 0.00012 0.00084
Br23 0.00012 -0.00172 -0.00155
Br24 -0.00006 0.00092 -0.00079
Br25 -0.00075 0.00011 0.00039
Br26 -0.00050 0.00047 0.00649
Br27 -0.00042 -0.00004 0.00022
Br28 0.00024 0.00024 0.00082
Br29 -0.00053 0.00010 0.00127
Br30 -0.00010 0.00041 0.00135
Br31 0.00040 -0.00078 -0.00036
Br32 -0.00919 0.00058 -0.00070
Ca1 0.00044 0.00037 0.00062

O1 moved by -0.00656 0.01349 0.00001; energy -249273.988895
O1 0.01739 -0.13650 0.00324
O2 0.00206 0.00232 -0.00079
O3 0.00080 0.00039 0.00046
O4 0.01484 0.01344 -0.02155
Pb1 -0.00248 -0.00249 0.00513
Pb2 -0.03446 0.04076 0.00456
Pb3 -0.00102 -0.00291 0.00069
Pb4 -0.01371 0.01651 0.01055
Pb5 -0.00040 -0.00044 0.00001
Pb6 -0.00195 -0.00225 -0.00050
Pb7 -0.00034 0.00212 -0.00124
Pb8 -0.00222 0.00001 0.00133
Pb9 0.01472 0.05316 -0.00173
Pb10 0.00012 -0.00072 -0.00157
Pb11 0.00188 -0.00832 -0.00004
K1 0.00063 0.00045 0.00037
K2 -0.00140 0.00360 -0.00008
K3 -0.00027 -0.00022 0.00080
K4 -0.00002 0.00037 0.00078
K5 0.00056 0.00005 -0.00062
K6 0.00130 -0.00122 0.00013
K7 -0.00196 -0.00090 -0.00014
K8 -0.00013 0.00000 0.00008
K9 0.00187 -0.00159 0.00026
K10 0.00083 0.00004 0.00027
K11 -0.00055 0.00123 0.00007
K12 0.00057 0.00046 0.00002
K13 0.00036 -0.00144 0.00104
K14 0.00060 -0.00020 -0.00003
K15 0.00012 0.00010 0.00036
K16 0.00126 -0.00013 -0.00008
Br1 -0.00019 -0.00006 -0.00059
Br2 -0.00036 0.00017 -0.00021
Br3 -0.00074 0.00071 -0.00032
Br4 0.00211 0.00791 -0.00127
Br5 -0.00036 -0.00040 -0.00036
Br6 -0.00145 -0.00080 -0.00012
Br7 0.00005 -0.00006 -0.00055
Br8 -0.00004 0.00163 -0.00020
Br9 -0.00631 0.00803 -0.00333
Br10 0.00121 -0.00073 0.00117
Br11 -0.00175 0.00031 -0.00520
Br12 0.00419 0.00401 0.00666
Br13 -0.00077 0.00041 -0.00119
Br14 -0.00153 0.00389 0.00324
Br15 0.00118 -0.00180 0.00020
Br16 -0.00015 0.00043 -0.00015
Br17 0.00010 0.00294 0.00522
Br18 0.00011 0.00128 -0.00070
Br19 -0.00003 -0.00028 -0.00085
Br20 0.00584 0.00434 -0.00331
Br21 0.00049 0.00030 -0.00040
Br22 0.00025 0.00002 0.00038
Br23 0.00009 0.00111 0.00057
Br24 0.00110 0.00117 0.00011
Br25 -0.00076 0.00015 -0.00006
Br26 0.00063 -0.00316 -0.00231
Br27 -0.00019 -0.00054 -0.00035
Br28 0.00086 0.00063 0.00026
Br29 -0.00094 0.00051 0.00116
Br30 0.00031 -0.00001 -0.00003
Br31 -0.00001 -0.00106 0.00000
Br32 -0.00137 -0.00600 0.00095
Ca1 -0.00055 -0.00073 -0.00025

O1 moved by 0.00656 -0.01349 -0.00001; energy -249273.988877
O1 -0.02041 0.14036 -0.00239
O2 0.00187 0.00325 -0.00073
O3 0.00060 0.00063 0.00069
O4 -0.01332 -0.00857 0.01934
Pb1 0.00139 0.00156 -0.00897
Pb2 0.03487 -0.04570 -0.00233
Pb3 -0.00103 -0.00295 0.00014
Pb4 0.01430 -0.01953 -0.01190
Pb5 -0.00036 0.00058 0.00066
Pb6 0.00177 0.00171 0.00235
Pb7 -0.00048 -0.00189 -0.00032
Pb8 -0.00196 -0.00023 0.00083
Pb9 -0.01310 -0.05634 0.00199
Pb10 -0.00027 -0.00074 -0.00282
Pb11 -0.00186 0.00285 -0.00127
K1 0.00024 0.00059 0.00105
K2 0.00266 -0.00384 0.00054
K3 0.00023 -0.00056 -0.00076
K4 -0.00044 0.00031 -0.00075
K5 -0.00034 0.00028 0.00070
K6 0.00104 -0.00025 0.00157
K7 0.00209 0.00127 0.00030
K8 -0.00008 -0.00019 -0.00026
K9 -0.00135 0.00197 0.00077
K10 0.00076 -0.00005 0.00042
K11 0.00039 -0.00140 -0.00049
K12 -0.00100 -0.00113 0.00051
K13 -0.00089 0.00261 -0.00207
K14 0.00063 -0.00027 -0.00008
K15 0.00017 0.00020 0.00045
K16 -0.00107 -0.00027 0.00030
Br1 -0.00031 -0.00043 0.00018
Br2 0.00009 0.00063 0.00005
Br3 0.00015 -0.00076 -0.00100
Br4 -0.00197 -0.00717 0.00199
Br5 0.00046 -0.00133 -0.00061
Br6 0.00081 0.00038 0.00027
Br7 0.00000 0.00001 -0.00089
Br8 0.00101 -0.00006 -0.00003
Br9 0.00424 -0.00699 0.00306
Br10 -0.00087 0.00246 0.00077
Br11 0.00116 -0.00058 0.00451
Br12 -0.00430 -0.00256 -0.00540
Br13 -0.00033 -0.00156 0.00017
Br14 0.00181 -0.00179 -0.00403
Br15 -0.00108 0.00077 0.00031
Br16 -0.00034 0.00047 0.00004
Br17 -0.00042 -0.00285 -0.00496
Br18 0.00028 0.00035 -0.00013
Br19 -0.00063 -0.00044 -0.00062
Br20 -0.00630 -0.00381 0.00241
Br21 0.00015 0.00064 -0.00094
Br22 0.00055 0.00009 0.00051
Br23 0.00070 -0.00199 -0.00094
Br24 -0.00040 0.00114 0.00030
Br25 -0.00059 0.00008 -0.00007
Br26 -0.00062 0.00355 0.00412
Br27 -0.00023 0.00028 -0.00019
Br28 -0.00031 0.00016 0.00041
Br29 -0.00003 -0.00093 0.00079
Br30 0.00008 0.00014 0.00033
Br31 -0.00022 0.00062 -0.00011
Br32 0.00021 0.00671 -0.00086
Ca1 0.00222 0.00055 0.00310

O1 moved by -0.00317 -0.00381 0.01416; energy -249273.988969
O1 0.06919 0.07000 -0.09535
O2 0.00120 0.00258 0.00148
O3 -0.00067 -0.00016 0.00242
O4 0.00433 -0.02200 0.00458
Pb1 -0.00408 0.00470 -0.00541
Pb2 -0.00660 -0.00915 0.01770
Pb3 -0.00054 -0.00296 -0.00263
Pb4 -0.03367 -0.00967 0.05678
Pb5 0.00190 -0.00026 -0.00252
Pb6 0.00108 0.00161 0.00230
Pb7 0.00030 -0.00225 -0.00411
Pb8 -0.00148 -0.00006 -0.00143
Pb9 -0.01875 -0.03335 0.01660
Pb10 -0.00007 -0.00029 -0.00548
Pb11 -0.00029 -0.00163 -0.00141
K1 0.00050 0.00048 0.00029
K2 -0.00013 -0.00144 0.00463
K3 0.00076 -0.00017 -0.00097
K4 -0.00060 0.00034 -0.00047
K5 -0.00033 -0.00012 -0.00067
K6 0.00209 -0.00143 0.00208
K7 0.00038 0.00192 0.00202
K8 -0.00024 -0.00008 -0.00062
K9 -0.00014 -0.00005 0.00166
K10 0.00121 0.00021 -0.00099
K11 -0.00106 -0.00044 -0.00027
K12 0.00096 -0.00087 0.00085
K13 -0.00069 0.00230 -0.00141
K14 0.00062 -0.00020 -0.00077
K15 0.00020 0.00005 -0.00038
K16 0.00146 -0.00017 0.00059
Br1 -0.00042 -0.00041 0.00115
Br2 -0.00045 0.00016 0.00019
Br3 -0.00050 0.00008 -0.00030
Br4 0.00130 0.00009 -0.00217
Br5 -0.00431 0.00302 0.00331
Br6 -0.00606 -0.00062 -0.00544
Br7 0.00022 0.00005 0.00001
Br8 0.00066 0.00068 0.00064
Br9 0.00287 -0.00233 -0.00017
Br10 0.00148 0.00025 0.00492
Br11 0.00065 0.00018 -0.00213
Br12 -0.00080 0.00170 -0.00029
Br13 -0.00021 -0.00041 0.00055
Br14 0.00033 0.00028 -0.00107
Br15 -0.00200 -0.00519 0.00093
Br16 0.00002 0.00027 0.00071
Br17 0.00263 0.00361 -0.00328
Br18 0.00056 0.00103 -0.00055
Br19 -0.00017 -0.00068 -0.00110
Br20 -0.00403 -0.00233 0.00120
Br21 0.00029 0.00059 -0.00015
Br22 0.00105 0.00012 0.00140
Br23 0.00003 -0.00185 -0.00216
Br24 -0.00006 0.00100 -0.00046
Br25 -0.00053 -0.00005 0.00081
Br26 -0.00380 -0.00120 0.00945
Br27 -0.00068 0.00020 0.00059
Br28 0.00032 0.00036 0.00156
Br29 -0.00043 -0.00044 0.00140
Br30 -0.00032 0.00067 0.00220
Br31 -0.00012 0.00034 0.00075
Br32 -0.00457 0.00342 -0.00240
Ca1 0.00016 -0.00003 0.00078

O1 moved by 0.00317 0.00381 -0.01416; energy -249273.988990
O1 -0.06440 -0.07010 0.09189
O2 0.00273 0.00297 -0.00299
O3 0.00206 0.00119 -0.00125
O4 -0.00265 0.02661 -0.00697
Pb1 0.00291 -0.00558 0.00161
Pb2 0.00389 0.00941 -0.01526
Pb3 -0.00151 -0.00290 0.00344
Pb4 0.03070 0.00615 -0.05410
Pb5 -0.00261 0.00039 0.00314
Pb6 -0.00126 -0.00212 -0.00046
Pb7 -0.00111 0.00253 0.00254
Pb8 -0.00269 -0.00016 0.00357
Pb9 0.01929 0.02956 -0.01573
Pb10 -0.00007 -0.00117 0.00110
Pb11 0.00028 -0.00391 0.00001
K1 0.00038 0.00056 0.00112
K2 0.00120 0.00122 -0.00435
K3 -0.00082 -0.00062 0.00100
K4 0.00014 0.00034 0.00051
K5 0.00054 0.00044 0.00073
K6 0.00027 -0.00007 -0.00037
K7 -0.00029 -0.00154 -0.00184
K8 0.00004 -0.00012 0.00045
K9 0.00067 0.00040 -0.00060
K10 0.00038 -0.00022 0.00167
K11 0.00088 0.00028 -0.00015
K12 -0.00136 0.00022 -0.00033
K13 0.00017 -0.00114 0.00038
K14 0.00060 -0.00026 0.00064
K15 0.00009 0.00026 0.00119
K16 -0.00122 -0.00023 -0.00036
Br1 -0.00008 -0.00007 -0.00155
Br2 0.00017 0.00063 -0.00035
Br3 -0.00010 -0.00012 -0.00101
Br4 -0.00108 0.00077 0.00281
Br5 0.00432 -0.00467 -0.00421
Br6 0.00528 0.00019 0.00546
Br7 -0.00017 -0.00011 -0.00144
Br8 0.00033 0.00089 -0.00084
Br9 -0.00485 0.00323 -0.00002
Br10 -0.00110 0.00145 -0.00295
Br11 -0.00124 -0.00045 0.00133
Br12 0.00079 -0.00021 0.00170
Br13 -0.00090 -0.00072 -0.00156
Br14 -0.00008 0.00185 0.00034
Br15 0.00209 0.00405 -0.00041
Br16 -0.00051 0.00063 -0.00081
Br17 -0.00298 -0.00349 0.00351
Br18 -0.00018 0.00063 -0.00029
Br19 -0.00048 -0.00004 -0.00038
Br20 0.00356 0.00285 -0.00209
Br21 0.00035 0.00034 -0.00119
Br22 -0.00027 -0.00001 -0.00050
Br23 0.00074 0.00098 0.00178
Br24 0.00076 0.00131 0.00085
Br25 -0.00083 0.00028 -0.00093
Br26 0.00392 0.00165 -0.00784
Br27 0.00026 -0.00047 -0.00113
Br28 0.00023 0.00043 -0.00088
Br29 -0.00055 0.00004 0.00058
Br30 0.00070 -0.00054 -0.00188
Br31 -0.00012 -0.00080 -0.00086
Br32 0.00331 -0.00275 0.00248
Ca1 0.00147 -0.00015 0.00202

O2 moved by 0.01500 0.00000 0.00000; energy -249273.989128
O1 0.00094 0.00027 -0.00049
O2 -0.10279 0.03391 0.04517
O3 -0.01060 0.01087 0.00467
O4 0.00110 0.00293 -0.00215
Pb1 -0.00055 -0.00086 -0.00007
Pb2 -0.00130 0.00009 0.00212
Pb3 0.00024 -0.00562 -0.00154
Pb4 0.00009 -0.00149 0.00023
Pb5 0.00007 0.00243 0.00089
Pb6 0.00148 -0.00023 0.00228
Pb7 0.01662 -0.01149 0.00843
Pb8 0.05988 0.00577 -0.03810
Pb9 -0.00008 -0.00239 0.00120
Pb10 0.02270 -0.02365 -0.01110
Pb11 -0.00104 -0.00214 0.00103
K1 -0.00027 0.00203 0.00042
K2 0.00063 0.00017 0.00159
K3 0.00029 -0.00158 -0.00072
K4 -0.00203 -0.00015 0.00011
K5 -0.00033 0.00027 -0.00043
K6 0.00115 -0.00078 0.00116
K7 0.00000 0.00018 0.00044
K8 -0.00300 0.00013 -0.00015
K9 0.00007 0.00019 0.00101
K10 0.00174 0.00013 -0.00073
K11 -0.00018 -0.00013 -0.00016
K12 -0.00029 -0.00026 -0.00048
K13 -0.00022 0.00078 0.00017
K14 -0.00011 0.00059 -0.00035
K15 0.00108 -0.00240 -0.00245
K16 0.00013 -0.00025 0.00018
Br1 -0.00317 -0.00274 -0.00032
Br2 -0.00017 -0.00030 0.00022
Br3 -0.00039 0.00011 -0.00003
Br4 0.00025 0.00021 -0.00058
Br5 0.00020 -0.00138 -0.00089
Br6 -0.00040 -0.00021 -0.00031
Br7 0.00123 0.00017 0.00002
Br8 0.00002 0.00107 0.00017
Br9 -0.00110 0.00050 -0.00055
Br10 -0.00003 0.00172 0.00063
Br11 -0.00021 0.00002 -0.00070
Br12 -0.00106 0.00070 0.00017
Br13 0.00079 -0.00324 -0.00323
Br14 -0.00004 0.00042 -0.00063
Br15 -0.00005 -0.00035 0.00007
Br16 0.00216 0.00355 0.00145
Br17 -0.00026 -0.00020 -0.00023
Br18 0.00086 0.00110 -0.00042
Br19 0.00081 -0.00050 -0.00128
Br20 -0.00025 0.00034 -0.00074
Br21 0.00009 0.00122 -0.00029
Br22 0.00419 -0.00141 0.00165
Br23 0.00005 -0.00019 -0.00095
Br24 0.00025 0.00108 -0.00008
Br25 -0.00071 -0.00051 0.00082
Br26 -0.00117 0.00078 -0.00044
Br27 0.00624 -0.00340 0.00520
Br28 -0.00496 -0.00164 -0.00292
Br29 0.00225 -0.00190 -0.00150
Br30 -0.00012 -0.00600 -0.00024
Br31 0.00935 0.00576 -0.00817
Br32 -0.00080 0.00043 -0.00017
Ca1 0.00073 -0.00249 0.00208

O2 moved by -0.01500 0.00000 0.00000; energy -249273.989080
O1 0.00043 -0.00020 0.00090
O2 0.10457 -0.02971 -0.04361
O3 0.01188 -0.00987 -0.00346
O4 0.00064 0.00217 -0.00038
Pb1 -0.00057 -0.00006 -0.00368
Pb2 -0.00123 0.00007 0.00037
Pb3 -0.00227 -0.00025 0.00235
Pb4 0.00045 -0.00139 -0.00146
Pb5 -0.00080 -0.00228 -0.00026
Pb6 -0.00164 -0.00030 -0.00040
Pb7 -0.01761 0.01198 -0.01027
Pb8 -0.06130 -0.00528 0.03719
Pb9 -0.00002 -0.00244 -0.00060
Pb10 -0.02286 0.02297 0.00681
Pb11 0.00100 -0.00339 -0.00238
K1 0.00116 -0.00099 0.00099
K2 0.00066 -0.00041 -0.00107
K3 -0.00034 0.00079 0.00075
K4 0.00155 0.00082 -0.00006
K5 0.00054 0.00006 0.00051
K6 0.00120 -0.00070 0.00055
K7 0.00010 0.00020 -0.00026
K8 0.00280 -0.00033 -0.00002
K9 0.00046 0.00017 0.00004
K10 -0.00014 -0.00015 0.00141
K11 0.00001 -0.00004 -0.00026
K12 -0.00011 -0.00039 0.00101
K13 -0.00029 0.00037 -0.00118
K14 0.00133 -0.00106 0.00022
K15 -0.00093 0.00261 0.00316
K16 0.00008 -0.00014 0.00004
Br1 0.00267 0.00227 -0.00008
Br2 -0.00011 0.00109 -0.00038
Br3 -0.00020 -0.00016 -0.00129
Br4 -0.00006 0.00061 0.00125
Br5 -0.00016 -0.00029 -0.00003
Br6 -0.00031 -0.00021 0.00042
Br7 -0.00118 -0.00023 -0.00146
Br8 0.00099 0.00050 -0.00038
Br9 -0.00089 0.00040 0.00034
Br10 0.00039 0.00000 0.00132
Br11 -0.00039 -0.00029 -0.00006
Br12 0.00105 0.00079 0.00117
Br13 -0.00189 0.00208 0.00220
Br14 0.00027 0.00173 -0.00018
Br15 0.00017 -0.00073 0.00044
Br16 -0.00265 -0.00265 -0.00155
Br17 -0.00009 0.00028 0.00043
Br18 -0.00047 0.00056 -0.00041
Br19 -0.00147 -0.00023 -0.00019
Br20 -0.00017 0.00020 -0.00017
Br21 0.00054 -0.00029 -0.00106
Br22 -0.00341 0.00158 -0.00073
Br23 0.00072 -0.00067 0.00056
Br24 0.00045 0.00124 0.00049
Br25 -0.00066 0.00074 -0.00094
Br26 0.00120 -0.00043 0.00218
Br27 -0.00649 0.00307 -0.00559
Br28 0.00546 0.00239 0.00354
Br29 -0.00319 0.00146 0.00343
Br30 0.00045 0.00609 0.00059
Br31 -0.00984 -0.00634 0.00825
Br32 -0.00040 0.00027 0.00023
Ca1 0.00090 0.00234 0.00075

O2 moved by -0.00656 0.01349 0.00001; energy -249273.988518
O1 0.00072 -0.00046 0.00026
O2 0.07721 -0.16756 0.02338
O3 0.01919 0.01420 -0.01712
O4 0.00115 0.00261 -0.00195
Pb1 -0.00050 -0.00009 -0.00172
Pb2 -0.00140 0.00064 0.00268
Pb3 -0.00720 -0.00793 0.00305
Pb4 0.00031 -0.00138 -0.00023
Pb5 0.00092 -0.00169 -0.00184
Pb6 -0.00097 -0.00014 0.00081
Pb7 -0.01449 0.04653 -0.03697
Pb8 -0.02360 0.01600 0.01123
Pb9 0.00000 -0.00245 0.00018
Pb10 -0.03319 0.08384 0.01377
Pb11 0.00182 -0.00649 -0.00394
K1 0.00253 -0.00202 0.00083
K2 0.00059 0.00040 -0.00002
K3 -0.00116 0.00071 -0.00041
K4 0.00104 0.00059 0.00063
K5 0.00017 -0.00021 0.00051
K6 0.00120 -0.00064 0.00082
K7 -0.00011 0.00007 0.00031
K8 0.00183 0.00072 -0.00125
K9 0.00034 0.00017 0.00055
K10 0.00070 -0.00008 0.00276
K11 -0.00008 -0.00018 -0.00002
K12 0.00024 0.00005 0.00126
K13 0.00001 -0.00013 -0.00167
K14 0.00130 -0.00278 -0.00002
K15 -0.00229 0.00310 0.00011
K16 0.00012 -0.00017 0.00039
Br1 0.00391 0.00438 0.00133
Br2 -0.00024 0.00124 -0.00056
Br3 0.00010 -0.00050 -0.00138
Br4 -0.00001 0.00071 0.00072
Br5 -0.00059 -0.00044 -0.00006
Br6 -0.00042 -0.00028 -0.00005
Br7 -0.00018 0.00079 -0.00061
Br8 0.00128 0.00203 -0.00038
Br9 -0.00101 0.00051 0.00013
Br10 0.00071 0.00008 -0.00035
Br11 -0.00037 -0.00021 -0.00071
Br12 0.00172 0.00183 -0.00114
Br13 -0.00103 0.00003 0.00001
Br14 -0.00158 0.00572 -0.00329
Br15 0.00018 -0.00078 0.00011
Br16 -0.00130 -0.00185 -0.00053
Br17 -0.00011 0.00004 -0.00007
Br18 -0.00023 0.00046 -0.00042
Br19 -0.00092 0.00040 -0.00027
Br20 -0.00017 0.00023 -0.00020
Br21 0.00181 0.00135 -0.00091
Br22 -0.00759 -0.00132 -0.00356
Br23 0.00037 -0.00039 -0.00027
Br24 0.00057 0.00111 0.00032
Br25 -0.00231 0.00253 -0.00122
Br26 0.00137 -0.00440 0.00234
Br27 -0.00783 -0.00149 -0.00224
Br28 0.00200 0.00036 0.00179
Br29 -0.00724 0.00443 0.00722
Br30 -0.00636 0.01469 0.00613
Br31 0.00091 -0.00492 0.00154
Br32 -0.00055 0.00018 -0.00003
Ca1 -0.00129 -0.00175 0.00022

O2 moved by 0.00656 -0.01349 -0.00001; energy -249273.988500
O1 0.00064 0.00053 0.00017
O2 -0.07067 0.16755 -0.02885
O3 -0.01753 -0.01295 0.01802
O4 0.00058 0.00247 -0.00055
Pb1 -0.00061 -0.00080 -0.00211
Pb2 -0.00112 -0.00050 -0.00022
Pb3 0.00510 0.00209 -0.00222
Pb4 0.00024 -0.00151 -0.00102
Pb5 -0.00166 0.00176 0.00252
Pb6 0.00075 -0.00040 0.00099
Pb7 0.01385 -0.04816 0.03839
Pb8 0.01933 -0.01599 -0.00916
Pb9 -0.00009 -0.00238 0.00037
Pb10 0.03000 -0.07793 -0.01666
Pb11 -0.00180 0.00096 0.00252
K1 -0.00165 0.00302 0.00057
K2 0.00071 -0.00063 0.00055
K3 0.00110 -0.00147 0.00046
K4 -0.00148 0.00010 -0.00059
K5 0.00005 0.00053 -0.00043
K6 0.00115 -0.00084 0.00089
K7 0.00022 0.00030 -0.00015
K8 -0.00201 -0.00091 0.00107
K9 0.00020 0.00018 0.00048
K10 0.00088 0.00008 -0.00204
K11 -0.00009 0.00002 -0.00041
K12 -0.00066 -0.00071 -0.00072
K13 -0.00052 0.00127 0.00064
K14 -0.00005 0.00231 -0.00010
K15 0.00254 -0.00282 0.00068
K16 0.00010 -0.00022 -0.00018
Br1 -0.00436 -0.00482 -0.00173
Br2 -0.00004 -0.00043 0.00039
Br3 -0.00069 0.00045 0.00006
Br4 0.00019 0.00012 -0.00002
Br5 0.00063 -0.00123 -0.00086
Br6 -0.00028 -0.00015 0.00015
Br7 0.00024 -0.00084 -0.00083
Br8 -0.00029 -0.00045 0.00017
Br9 -0.00098 0.00038 -0.00032
Br10 -0.00034 0.00161 0.00229
Br11 -0.00023 -0.00008 -0.00004
Br12 -0.00176 -0.00034 0.00250
Br13 -0.00009 -0.00111 -0.00098
Br14 0.00183 -0.00358 0.00251
Br15 -0.00007 -0.00031 0.00041
Br16 0.00078 0.00268 0.00039
Br17 -0.00024 0.00006 0.00030
Br18 0.00061 0.00118 -0.00041
Br19 0.00026 -0.00111 -0.00121
Br20 -0.00025 0.00031 -0.00071
Br21 -0.00118 -0.00040 -0.00044
Br22 0.00826 0.00142 0.00440
Br23 0.00041 -0.00047 -0.00008
Br24 0.00012 0.00121 0.00008
Br25 0.00097 -0.00227 0.00106
Br26 -0.00133 0.00479 -0.00053
Br27 0.00745 0.00128 0.00171
Br28 -0.00139 0.00046 -0.00102
Br29 0.00622 -0.00483 -0.00520
Br30 0.00691 -0.01500 -0.00599
Br31 -0.00114 0.00445 -0.00169
Br32 -0.00065 0.00051 0.00009
Ca1 0.00292 0.00153 0.00261

O2 moved by -0.00317 -0.00381 0.01416; energy -249273.988576
O1 -0.00063 -0.00053 0.00223
O2 0.05516 0.08908 -0.14641
O3 -0.00022 -0.02726 0.00388
O4 -0.00015 0.00130 0.00202
Pb1 -0.00001 0.00046 -0.00655
Pb2 -0.00072 -0.00019 -0.00282
Pb3 0.00127 0.00402 0.00141
Pb4 0.00102 -0.00125 -0.00319
Pb5 -0.00112 -0.00254 0.00056
Pb6 -0.00277 -0.00087 -0.00297
Pb7 0.00372 -0.05322 0.06870
Pb8 -0.04345 -0.01118 0.04584
Pb9 0.00067 -0.00262 -0.00385
Pb10 -0.00951 0.00260 0.01603
Pb11 0.00076 0.00067 -0.00064
K1 -0.00051 0.00123 0.00215
K2 0.00123 -0.00072 -0.00105
K3 -0.00024 -0.00091 0.00131
K4 0.00123 0.00078 -0.00086
K5 0.00037 0.00019 -0.00006
K6 0.00118 -0.00080 0.00000
K7 0.00040 0.00026 -0.00107
K8 0.00096 -0.00125 0.00180
K9 0.00047 0.00011 -0.00065
K10 -0.00046 0.00109 -0.00079
K11 -0.00003 -0.00003 -0.00101
K12 -0.00095 -0.00079 -0.00052
K13 -0.00079 0.00081 -0.00053
K14 0.00112 0.00060 0.00084
K15 -0.00195 -0.00157 0.00375
K16 -0.00004 -0.00007 -0.00067
Br1 0.00001 -0.00101 -0.00199
Br2 -0.00004 0.00071 0.00022
Br3 -0.00034 0.00008 -0.00018
Br4 -0.00022 0.00058 0.00215
Br5 -0.00004 -0.00030 0.00028
Br6 -0.00008 -0.00020 0.00098
Br7 -0.00043 -0.00080 -0.00280
Br8 -0.00025 -0.00113 -0.00103
Br9 -0.00093 0.00026 0.00061
Br10 0.00011 0.00032 0.00290
Br11 -0.00046 -0.00047 0.00085
Br12 -0.00123 -0.00025 0.00382
Br13 -0.00216 0.00264 0.00311
Br14 0.00270 -0.00359 0.00427
Br15 0.00008 -0.00091 0.00118
Br16 -0.00401 -0.00352 -0.00305
Br17 -0.00022 0.00082 0.00208
Br18 -0.00006 0.00067 -0.00037
Br19 -0.00067 -0.00099 -0.00063
Br20 -0.00012 0.00042 0.00000
Br21 -0.00053 -0.00006 -0.00036
Br22 0.00036 -0.00111 -0.00140
Br23 0.00122 -0.00095 0.00186
Br24 0.00028 0.00166 0.00108
Br25 0.00040 -0.00061 -0.00054
Br26 -0.00062 0.00458 0.00663
Br27 0.00537 0.00237 -0.00427
Br28 0.00267 0.00309 0.00732
Br29 0.00046 -0.00122 -0.00032
Br30 0.00204 0.00125 -0.00798
Br31 -0.01212 -0.00331 0.00479
Br32 -0.00009 0.00025 0.00091
Ca1 0.00290 0.00334 0.00297

O2 moved by 0.00317 0.00381 -0.01416; energy -249273.988635
O1 0.00199 0.00059 -0.00181
O2 -0.05638 -0.07987 0.14379
O3 0.00170 0.02878 -0.00278
O4 0.00188 0.00379 -0.00453
Pb1 -0.00111 -0.00137 0.00277
Pb2 -0.00180 0.00035 0.00528
Pb3 -0.00328 -0.00985 -0.00062
Pb4 -0.00047 -0.00163 0.00194
Pb5 0.00037 0.00270 0.00008
Pb6 0.00262 0.00033 0.00483
Pb7 -0.00338 0.04911 -0.06599
Pb8 0.04321 0.01157 -0.04659
Pb9 -0.00075 -0.00221 0.00439
Pb10 0.00951 -0.00446 -0.02061
Pb11 -0.00080 -0.00613 -0.00069
K1 0.00137 -0.00017 -0.00074
K2 0.00007 0.00048 0.00158
K3 0.00021 0.00013 -0.00126
K4 -0.00172 -0.00011 0.00090
K5 -0.00015 0.00014 0.00012
K6 0.00116 -0.00069 0.00171
K7 -0.00029 0.00011 0.00124
K8 -0.00118 0.00104 -0.00196
K9 0.00006 0.00025 0.00169
K10 0.00206 -0.00111 0.00146
K11 -0.00014 -0.00013 0.00058
K12 0.00052 0.00013 0.00105
K13 0.00027 0.00035 -0.00047
K14 0.00009 -0.00105 -0.00096
K15 0.00222 0.00182 -0.00298
K16 0.00026 -0.00033 0.00088
Br1 -0.00056 0.00047 0.00157
Br2 -0.00024 0.00008 -0.00038
Br3 -0.00026 -0.00012 -0.00112
Br4 0.00040 0.00023 -0.00147
Br5 0.00009 -0.00138 -0.00120
Br6 -0.00062 -0.00023 -0.00088
Br7 0.00048 0.00074 0.00136
Br8 0.00123 0.00269 0.00081
Br9 -0.00107 0.00064 -0.00081
Br10 0.00025 0.00139 -0.00094
Br11 -0.00014 0.00019 -0.00160
Br12 0.00119 0.00173 -0.00247
Br13 0.00105 -0.00379 -0.00413
Br14 -0.00243 0.00567 -0.00499
Br15 0.00003 -0.00017 -0.00066
Br16 0.00354 0.00444 0.00295
Br17 -0.00014 -0.00073 -0.00185
Br18 0.00044 0.00098 -0.00048
Br19 0.00001 0.00026 -0.00086
Br20 -0.00029 0.00013 -0.00092
Br21 0.00117 0.00101 -0.00098
Br22 0.00052 0.00124 0.00236
Br23 -0.00044 0.00009 -0.00223
Br24 0.00043 0.00066 -0.00067
Br25 -0.00176 0.00082 0.00043
Br26 0.00064 -0.00411 -0.00472
Br27 -0.00577 -0.00259 0.00370
Br28 -0.00212 -0.00233 -0.00675
Br29 -0.00135 0.00075 0.00220
Br30 -0.00166 -0.00111 0.00823
Br31 0.01156 0.00280 -0.00483
Br32 -0.00111 0.00045 -0.00085
Ca1 -0.00124 -0.00348 -0.00014

O3 moved by 0.01500 0.00000 0.00000; energy -249273.989097
O1 0.00145 0.00052 -0.00093
O2 -0.00923 0.01776 -0.00028
O3 -0.10520 -0.02906 0.04195
O4 0.00112 0.00277 -0.00256
Pb1 -0.00032 0.00057 0.00027
Pb2 -0.00162 -0.00024 0.00257
Pb3 0.03822 0.04021 -0.00664
Pb4 0.00033 -0.00161 0.00092
Pb5 -0.00084 0.00135 0.00066
Pb6 0.00060 -0.00073 0.00193
Pb7 0.00311 -0.00361 -0.00094
Pb8 0.03303 -0.02184 -0.00453
Pb9 -0.00055 -0.00199 0.00268
Pb10 0.03048 -0.00178 -0.02867
Pb11 -0.00189 -0.00242 0.00080
K1 0.00070 0.00123 0.00028
K2 0.00013 -0.00036 0.00121
K3 0.00034 -0.00032 -0.00160
K4 -0.00188 0.00061 0.00033
K5 0.00098 -0.00120 0.00125
K6 0.00117 -0.00074 0.00111
K7 0.00000 0.00020 0.00028
K8 -0.00212 -0.00007 -0.00044
K9 0.00016 0.00023 0.00089
K10 0.00458 0.00011 -0.00034
K11 -0.00063 -0.00002 0.00060
K12 0.00015 -0.00041 0.00016
K13 0.00020 0.00104 -0.00025
K14 -0.00109 0.00053 -0.00052
K15 0.00008 -0.00216 -0.00061
K16 0.00003 -0.00026 0.00013
Br1 -0.00301 -0.00110 0.00285
Br2 0.00064 -0.00057 0.00003
Br3 -0.00025 0.00047 -0.00041
Br4 0.00037 0.00010 -0.00081
Br5 0.00005 -0.00115 -0.00069
Br6 -0.00061 -0.00025 -0.00029
Br7 0.00009 0.00192 0.00071
Br8 0.00107 0.00102 0.00082
Br9 -0.00089 0.00041 -0.00052
Br10 0.00062 0.00046 -0.00448
Br11 -0.00010 -0.00022 -0.00087
Br12 -0.00002 0.00090 0.00016
Br13 -0.00017 -0.00141 -0.00179
Br14 -0.00018 0.00085 -0.00094
Br15 -0.00036 0.00003 0.00059
Br16 0.00839 0.00013 0.00064
Br17 -0.00007 0.00003 -0.00086
Br18 0.00065 0.00102 -0.00031
Br19 -0.00012 -0.00018 -0.00060
Br20 -0.00026 0.00011 -0.00045
Br21 0.00394 0.00272 -0.00265
Br22 0.00690 0.00074 0.00177
Br23 0.00020 -0.00028 -0.00073
Br24 0.00043 0.00120 0.00009
Br25 -0.00368 -0.00379 0.00113
Br26 -0.00205 0.00165 -0.00356
Br27 -0.00097 -0.00067 0.00202
Br28 -0.00295 0.00113 -0.00171
Br29 0.00258 -0.00308 -0.00121
Br30 -0.00158 -0.00302 0.00277
Br31 0.00078 0.00361 -0.00039
Br32 -0.00082 0.00049 -0.00043
Ca1 -0.00011 -0.00162 0.00039

O3 moved by -0.01500 0.00000 0.00000; energy -249273.989074
O1 -0.00009 -0.00046 0.00136
O2 0.01325 -0.01214 -0.00126
O3 0.10708 0.02952 -0.04233
O4 0.00061 0.00232 0.00006
Pb1 -0.00081 -0.00149 -0.00407
Pb2 -0.00090 0.00040 -0.00011
Pb3 -0.03962 -0.04403 0.00718
Pb4 0.00022 -0.00127 -0.00217
Pb5 0.00011 -0.00123 -0.00002
Pb6 -0.00079 0.00020 -0.00009
Pb7 -0.00393 0.00386 -0.00060
Pb8 -0.03693 0.02044 0.00660
Pb9 0.00047 -0.00284 -0.00213
Pb10 -0.03206 -0.00005 0.02639
Pb11 0.00188 -0.00310 -0.00218
K1 0.00018 -0.00019 0.00113
K2 0.00117 0.00013 -0.00069
K3 -0.00039 -0.00046 0.00165
K4 0.00142 0.00007 -0.00028
K5 -0.00077 0.00153 -0.00117
K6 0.00118 -0.00075 0.00060
K7 0.00011 0.00018 -0.00011
K8 0.00192 -0.00011 0.00025
K9 0.00037 0.00012 0.00015
K10 -0.00318 -0.00009 0.00080
K11 0.00046 -0.00015 -0.00104
K12 -0.00056 -0.00025 0.00037
K13 -0.00072 0.00011 -0.00076
K14 0.00233 -0.00102 0.00040
K15 0.00021 0.00248 0.00142
K16 0.00019 -0.00013 0.00009
Br1 0.00252 0.00061 -0.00327
Br2 -0.00092 0.00137 -0.00020
Br3 -0.00034 -0.00052 -0.00091
Br4 -0.00019 0.00072 0.00150
Br5 -0.00001 -0.00053 -0.00023
Br6 -0.00010 -0.00018 0.00040
Br7 -0.00004 -0.00198 -0.00215
Br8 -0.00009 0.00056 -0.00103
Br9 -0.00111 0.00049 0.00033
Br10 -0.00027 0.00126 0.00641
Br11 -0.00051 -0.00006 0.00012
Br12 -0.00002 0.00058 0.00120
Br13 -0.00095 0.00028 0.00080
Br14 0.00044 0.00126 0.00018
Br15 0.00048 -0.00112 -0.00007
Br16 -0.00866 0.00079 -0.00072
Br17 -0.00028 0.00006 0.00109
Br18 -0.00027 0.00063 -0.00053
Br19 -0.00054 -0.00055 -0.00088
Br20 -0.00015 0.00044 -0.00046
Br21 -0.00335 -0.00183 0.00134
Br22 -0.00619 -0.00064 -0.00083
Br23 0.00058 -0.00058 0.00036
Br24 0.00027 0.00112 0.00032
Br25 0.00230 0.00405 -0.00129
Br26 0.00209 -0.00127 0.00539
Br27 0.00054 0.00040 -0.00259
Br28 0.00350 -0.00033 0.00238
Br29 -0.00355 0.00265 0.00317
Br30 0.00197 0.00315 -0.00246
Br31 -0.00102 -0.00408 0.00028
Br32 -0.00038 0.00020 0.00049
Ca1 0.00176 0.00145 0.00244

O3 moved by -0.00656 0.01349 0.00001; energy -249273.988892
O1 0.00074 -0.00010 0.00017
O2 0.01610 0.01424 -0.02055
O3 0.01859 -0.13692 0.00228
O4 0.00095 0.00216 -0.00128
Pb1 -0.00046 0.00149 -0.00229
Pb2 -0.00138 0.00022 0.00150
Pb3 0.01327 0.05038 -0.00155
Pb4 0.00043 -0.00145 -0.00010
Pb5 0.00144 -0.00510 0.00129
Pb6 -0.00205 -0.00097 -0.00121
Pb7 -0.00232 -0.00200 0.00594
Pb8 -0.03586 0.04205 0.00483
Pb9 0.00006 -0.00247 0.00033
Pb10 -0.01475 0.01698 0.00912
Pb11 -0.00012 -0.00328 -0.00106
K1 0.00209 -0.00128 0.00032
K2 0.00071 -0.00004 0.00019
K3 -0.00051 0.00096 0.00033
K4 0.00055 0.00117 -0.00026
K5 0.00066 -0.00179 0.00169
K6 0.00114 -0.00069 0.00091
K7 0.00008 0.00016 0.00001
K8 0.00107 -0.00010 -0.00030
K9 0.00038 0.00008 0.00022
K10 -0.00101 0.00372 0.00040
K11 -0.00027 0.00009 0.00059
K12 0.00000 -0.00029 0.00097
K13 0.00024 0.00042 -0.00125
K14 0.00077 -0.00071 -0.00075
K15 -0.00187 -0.00096 0.00014
K16 0.00007 -0.00005 0.00032
Br1 0.00006 0.00243 0.00450
Br2 -0.00023 0.00080 -0.00039
Br3 -0.00007 0.00008 -0.00084
Br4 0.00022 0.00036 0.00015
Br5 -0.00041 -0.00013 -0.00044
Br6 -0.00047 -0.00025 0.00001
Br7 -0.00034 0.00201 0.00003
Br8 0.00148 0.00087 -0.00004
Br9 -0.00106 0.00049 -0.00006
Br10 0.00077 -0.00243 -0.00208
Br11 -0.00028 -0.00055 -0.00049
Br12 0.00039 0.00091 0.00051
Br13 -0.00208 0.00209 0.00291
Br14 -0.00004 0.00201 -0.00098
Br15 0.00015 -0.00122 0.00021
Br16 -0.00110 -0.00563 0.00076
Br17 0.00004 0.00051 -0.00019
Br18 -0.00001 0.00060 -0.00053
Br19 -0.00077 0.00049 -0.00028
Br20 -0.00006 0.00013 -0.00012
Br21 0.00600 0.00433 -0.00358
Br22 -0.00079 -0.00055 0.00009
Br23 0.00077 -0.00077 0.00052
Br24 -0.00020 0.00188 -0.00037
Br25 -0.00622 0.00842 -0.00344
Br26 0.00114 -0.00138 0.00153
Br27 -0.00159 0.00034 -0.00495
Br28 0.00474 0.00351 0.00689
Br29 -0.00086 0.00021 0.00107
Br30 0.00215 0.00749 -0.00138
Br31 0.00121 -0.00161 -0.00014
Br32 -0.00052 0.00028 -0.00005
Ca1 -0.00077 -0.00166 0.00022

O3 moved by 0.00656 -0.01349 -0.00001; energy -249273.988860
O1 0.00063 0.00017 0.00024
O2 -0.01239 -0.00891 0.01934
O3 -0.02154 0.14187 -0.00056
O4 0.00078 0.00294 -0.00125
Pb1 -0.00066 -0.00241 -0.00149
Pb2 -0.00116 -0.00009 0.00098
Pb3 -0.01365 -0.05463 0.00208
Pb4 0.00011 -0.00144 -0.00114
Pb5 -0.00214 0.00527 -0.00060
Pb6 0.00190 0.00043 0.00308
Pb7 0.00154 0.00223 -0.00756
Pb8 0.03461 -0.04746 -0.00304
Pb9 -0.00014 -0.00235 0.00025
Pb10 0.01466 -0.01860 -0.01363
Pb11 0.00010 -0.00222 -0.00028
K1 -0.00123 0.00234 0.00107
K2 0.00059 -0.00019 0.00036
K3 0.00048 -0.00175 -0.00028
K4 -0.00103 -0.00051 0.00029
K5 -0.00047 0.00214 -0.00164
K6 0.00121 -0.00079 0.00080
K7 0.00002 0.00022 0.00015
K8 -0.00130 -0.00011 0.00012
K9 0.00015 0.00027 0.00083
K10 0.00257 -0.00373 0.00022
K11 0.00010 -0.00025 -0.00102
K12 -0.00041 -0.00037 -0.00044
K13 -0.00076 0.00074 0.00025
K14 0.00045 0.00026 0.00063
K15 0.00218 0.00125 0.00066
K16 0.00014 -0.00035 -0.00011
Br1 -0.00053 -0.00291 -0.00487
Br2 -0.00005 -0.00003 0.00023
Br3 -0.00052 -0.00012 -0.00047
Br4 -0.00004 0.00046 0.00052
Br5 0.00046 -0.00156 -0.00049
Br6 -0.00023 -0.00018 0.00009
Br7 0.00041 -0.00209 -0.00147
Br8 -0.00050 0.00070 -0.00016
Br9 -0.00094 0.00041 -0.00014
Br10 -0.00043 0.00414 0.00406
Br11 -0.00032 0.00027 -0.00026
Br12 -0.00043 0.00057 0.00084
Br13 0.00099 -0.00324 -0.00397
Br14 0.00029 0.00009 0.00022
Br15 -0.00004 0.00015 0.00030
Br16 0.00064 0.00654 -0.00084
Br17 -0.00039 -0.00043 0.00040
Br18 0.00040 0.00105 -0.00031
Br19 0.00011 -0.00122 -0.00121
Br20 -0.00036 0.00041 -0.00080
Br21 -0.00541 -0.00341 0.00225
Br22 0.00166 0.00067 0.00086
Br23 0.00000 -0.00008 -0.00090
Br24 0.00089 0.00044 0.00075
Br25 0.00477 -0.00802 0.00324
Br26 -0.00114 0.00180 0.00024
Br27 0.00118 -0.00060 0.00446
Br28 -0.00426 -0.00276 -0.00630
Br29 -0.00006 -0.00068 0.00086
Br30 -0.00180 -0.00744 0.00173
Br31 -0.00147 0.00120 0.00003
Br32 -0.00068 0.00041 0.00011
Ca1 0.00242 0.00148 0.00262

O3 moved by -0.00317 -0.00381 0.01416; energy -249273.988975
O1 -0.00060 -0.00070 0.00205
O2 0.00552 -0.02231 0.00449
O3 0.07220 0.07047 -0.09406
O4 0.00015 0.00226 0.00096
Pb1 0.00000 -0.00280 -0.00528
Pb2 -0.00069 0.00022 -0.00119
Pb3 -0.01986 -0.03265 0.01661
Pb4 0.00033 -0.00101 -0.00366
Pb5 -0.00073 0.00101 -0.00045
Pb6 -0.00104 -0.00028 0.00017
Pb7 -0.00405 0.00553 -0.00421
Pb8 -0.00778 -0.00901 0.01748
Pb9 0.00053 -0.00251 -0.00297
Pb10 -0.03735 -0.00933 0.05706
Pb11 0.00205 -0.00303 -0.00332
K1 -0.00009 0.00033 0.00184
K2 0.00115 0.00013 -0.00110
K3 -0.00112 -0.00084 -0.00015
K4 0.00099 -0.00022 0.00062
K5 -0.00030 0.00178 -0.00092
K6 0.00118 -0.00072 0.00018
K7 0.00012 0.00009 -0.00064
K8 0.00129 0.00007 0.00035
K9 0.00033 0.00013 0.00012
K10 -0.00042 -0.00133 0.00416
K11 0.00066 0.00015 -0.00119
K12 -0.00060 -0.00029 -0.00019
K13 -0.00070 0.00020 -0.00116
K14 0.00154 -0.00093 0.00113
K15 0.00052 0.00193 0.00232
K16 -0.00001 -0.00015 -0.00039
Br1 0.00294 0.00338 -0.00354
Br2 0.00021 0.00066 -0.00024
Br3 -0.00012 -0.00037 -0.00108
Br4 -0.00038 0.00097 0.00228
Br5 0.00011 -0.00108 -0.00005
Br6 0.00020 -0.00020 0.00091
Br7 -0.00017 -0.00207 -0.00275
Br8 -0.00010 0.00064 -0.00076
Br9 -0.00090 0.00033 0.00072
Br10 -0.00345 -0.00014 0.00932
Br11 -0.00077 0.00018 0.00047
Br12 0.00008 0.00071 0.00186
Br13 -0.00038 -0.00123 -0.00108
Br14 0.00049 0.00114 0.00067
Br15 0.00011 0.00003 0.00103
Br16 -0.00402 0.00340 -0.00236
Br17 -0.00032 -0.00005 0.00150
Br18 -0.00013 0.00063 -0.00017
Br19 -0.00054 -0.00034 -0.00046
Br20 -0.00023 0.00045 0.00001
Br21 -0.00322 -0.00199 0.00099
Br22 -0.00566 -0.00051 -0.00552
Br23 0.00061 -0.00041 0.00059
Br24 0.00059 0.00101 0.00100
Br25 0.00328 -0.00272 -0.00027
Br26 0.00151 -0.00053 0.00533
Br27 0.00076 0.00014 -0.00210
Br28 -0.00040 0.00156 -0.00045
Br29 -0.00441 0.00330 0.00404
Br30 0.00151 -0.00020 -0.00237
Br31 -0.00177 -0.00426 0.00046
Br32 -0.00029 0.00014 0.00080
Ca1 0.00157 0.00121 0.00253

O3 moved by 0.00317 0.00381 -0.01416; energy -249273.988988
O1 0.00196 0.00076 -0.00162
O2 -0.00164 0.02740 -0.00590
O3 -0.06721 -0.06953 0.09136
O4 0.00157 0.00282 -0.00347
Pb1 -0.00112 0.00193 0.00147
Pb2 -0.00185 -0.00008 0.00365
Pb3 0.01842 0.02779 -0.01549
Pb4 0.00024 -0.00188 0.00243
Pb5 -0.00001 -0.00090 0.00106
Pb6 0.00083 -0.00025 0.00164
Pb7 0.00319 -0.00526 0.00265
Pb8 0.00342 0.00892 -0.01537
Pb9 -0.00062 -0.00232 0.00351
Pb10 0.03352 0.00717 -0.05754
Pb11 -0.00204 -0.00248 0.00193
K1 0.00097 0.00070 -0.00041
K2 0.00015 -0.00036 0.00162
K3 0.00106 0.00006 0.00019
K4 -0.00144 0.00090 -0.00059
K5 0.00052 -0.00144 0.00098
K6 0.00117 -0.00076 0.00152
K7 -0.00001 0.00029 0.00080
K8 -0.00146 -0.00027 -0.00052
K9 0.00020 0.00023 0.00092
K10 0.00181 0.00134 -0.00370
K11 -0.00084 -0.00033 0.00075
K12 0.00018 -0.00037 0.00072
K13 0.00018 0.00094 0.00014
K14 -0.00031 0.00045 -0.00125
K15 -0.00024 -0.00162 -0.00149
K16 0.00022 -0.00024 0.00060
Br1 -0.00343 -0.00383 0.00316
Br2 -0.00048 0.00015 0.00008
Br3 -0.00047 0.00032 -0.00023
Br4 0.00056 -0.00015 -0.00159
Br5 -0.00008 -0.00059 -0.00086
Br6 -0.00092 -0.00023 -0.00081
Br7 0.00021 0.00200 0.00130
Br8 0.00108 0.00093 0.00054
Br9 -0.00110 0.00057 -0.00091
Br10 0.00390 0.00190 -0.00755
Br11 0.00018 -0.00046 -0.00122
Br12 -0.00012 0.00078 -0.00050
Br13 -0.00074 0.00010 0.00010
Br14 -0.00023 0.00098 -0.00143
Br15 0.00000 -0.00111 -0.00052
Br16 0.00347 -0.00252 0.00226
Br17 -0.00002 0.00014 -0.00128
Br18 0.00050 0.00101 -0.00067
Br19 -0.00012 -0.00038 -0.00102
Br20 -0.00019 0.00010 -0.00092
Br21 0.00381 0.00289 -0.00230
Br22 0.00638 0.00061 0.00633
Br23 0.00017 -0.00046 -0.00094
Br24 0.00011 0.00130 -0.00058
Br25 -0.00464 0.00296 0.00015
Br26 -0.00147 0.00092 -0.00353
Br27 -0.00118 -0.00040 0.00152
Br28 0.00098 -0.00075 0.00119
Br29 0.00341 -0.00369 -0.00206
Br30 -0.00109 0.00038 0.00265
Br31 0.00152 0.00376 -0.00057
Br32 -0.00090 0.00055 -0.00073
Ca1 0.00008 -0.00138 0.00030

O4 moved by 0.01500 0.00000 0.00000; energy -249273.989117
O1 -0.01057 0.01022 0.00418
O2 0.00220 0.00322 -0.00167
O3 0.00095 0.00073 -0.00007
O4 -0.10315 0.03522 0.04524
Pb1 0.01590 -0.01177 0.00723
Pb2 0.06021 0.00572 -0.03903
Pb3 -0.00099 -0.00300 0.00113
Pb4 0.02307 -0.02444 -0.00859
Pb5 -0.00155 0.00074 0.00204
Pb6 -0.00019 -0.00315 0.00157
Pb7 -0.00042 -0.00034 0.00113
Pb8 -0.00217 -0.00006 0.00197
Pb9 0.00117 -0.00516 -0.00177
Pb10 -0.00024 -0.00081 -0.00135
Pb11 0.00041 -0.00022 -0.00001
K1 0.00018 0.00051 0.00123
K2 0.00158 -0.00002 -0.00074
K3 -0.00009 -0.00043 0.00011
K4 -0.00033 0.00043 -0.00076
K5 0.00016 0.00028 0.00067
K6 0.00048 0.00007 0.00054
K7 0.00074 -0.00238 -0.00288
K8 -0.00008 -0.00010 0.00004
K9 -0.00047 0.00172 0.00017
K10 0.00085 0.00024 0.00162
K11 0.00016 -0.00135 -0.00097
K12 -0.00195 -0.00076 0.00030
K13 -0.00072 0.00068 -0.00093
K14 0.00059 -0.00027 0.00029
K15 0.00016 0.00016 0.00077
K16 -0.00272 -0.00001 -0.00001
Br1 -0.00025 -0.00029 -0.00049
Br2 0.00055 0.00066 -0.00009
Br3 0.00085 -0.00028 -0.00119
Br4 -0.00027 -0.00569 -0.00008
Br5 0.00279 -0.00255 -0.00321
Br6 0.00311 -0.00148 0.00116
Br7 -0.00008 0.00001 -0.00110
Br8 0.00045 0.00066 -0.00051
Br9 -0.00095 -0.00016 0.00074
Br10 -0.00096 0.00149 0.00000
Br11 0.00641 -0.00346 0.00537
Br12 -0.00508 -0.00129 -0.00229
Br13 -0.00069 -0.00122 -0.00072
Br14 0.00165 -0.00183 -0.00324
Br15 0.01028 0.00529 -0.00795
Br16 -0.00043 0.00050 -0.00025
Br17 -0.00329 -0.00270 0.00004
Br18 0.00015 0.00011 -0.00016
Br19 -0.00036 -0.00021 -0.00018
Br20 -0.00046 0.00100 -0.00007
Br21 0.00028 0.00059 -0.00097
Br22 0.00032 0.00004 0.00006
Br23 0.00152 -0.00028 0.00036
Br24 -0.00016 0.00146 0.00063
Br25 -0.00078 0.00018 -0.00052
Br26 -0.00019 0.00104 0.00059
Br27 -0.00010 0.00002 -0.00063
Br28 -0.00096 0.00022 -0.00003
Br29 -0.00028 -0.00077 0.00044
Br30 0.00038 -0.00016 -0.00081
Br31 -0.00025 0.00002 -0.00030
Br32 0.00175 0.00347 0.00147
Ca1 0.00185 -0.00005 0.00246

O4 moved by -0.01500 0.00000 0.00000; energy -249273.989101
O1 0.01182 -0.01019 -0.00370
O2 0.00173 0.00235 0.00014
O3 0.00045 0.00029 0.00121
O4 0.10283 -0.03147 -0.04469
Pb1 -0.01721 0.01108 -0.01129
Pb2 -0.06005 -0.00490 0.03840
Pb3 -0.00107 -0.00286 -0.00028
Pb4 -0.02252 0.02237 0.00744
Pb5 0.00077 -0.00063 -0.00138
Pb6 0.00000 0.00266 0.00026
Pb7 -0.00040 0.00058 -0.00266
Pb8 -0.00201 -0.00016 0.00021
Pb9 -0.00125 0.00032 0.00233
Pb10 0.00008 -0.00065 -0.00302
Pb11 -0.00041 -0.00527 -0.00137
K1 0.00070 0.00053 0.00019
K2 -0.00028 -0.00022 0.00125
K3 0.00004 -0.00035 -0.00006
K4 -0.00012 0.00025 0.00079
K5 0.00007 0.00005 -0.00060
K6 0.00187 -0.00156 0.00115
K7 -0.00077 0.00268 0.00296
K8 -0.00012 -0.00010 -0.00021
K9 0.00102 -0.00136 0.00087
K10 0.00073 -0.00026 -0.00094
K11 -0.00033 0.00118 0.00053
K12 0.00152 0.00010 0.00024
K13 0.00021 0.00047 -0.00008
K14 0.00064 -0.00021 -0.00041
K15 0.00013 0.00014 0.00004
K16 0.00294 -0.00039 0.00023
Br1 -0.00025 -0.00019 0.00007
Br2 -0.00083 0.00015 -0.00006
Br3 -0.00145 0.00022 -0.00012
Br4 0.00039 0.00646 0.00080
Br5 -0.00270 0.00085 0.00224
Br6 -0.00382 0.00111 -0.00103
Br7 0.00013 -0.00006 -0.00034
Br8 0.00053 0.00091 0.00029
Br9 -0.00106 0.00106 -0.00093
Br10 0.00133 0.00018 0.00191
Br11 -0.00684 0.00311 -0.00597
Br12 0.00498 0.00274 0.00359
Br13 -0.00045 0.00012 -0.00035
Br14 -0.00139 0.00392 0.00247
Br15 -0.01044 -0.00651 0.00867
Br16 -0.00006 0.00039 0.00013
Br17 0.00294 0.00280 0.00019
Br18 0.00023 0.00153 -0.00068
Br19 -0.00030 -0.00050 -0.00130
Br20 0.00004 -0.00046 -0.00084
Br21 0.00036 0.00034 -0.00038
Br22 0.00047 0.00007 0.00084
Br23 -0.00074 -0.00058 -0.00073
Br24 0.00088 0.00086 -0.00021
Br25 -0.00058 0.00006 0.00039
Br26 0.00022 -0.00064 0.00119
Br27 -0.00032 -0.00029 0.00008
Br28 0.00154 0.00058 0.00069
Br29 -0.00070 0.00035 0.00153
Br30 0.00001 0.00029 0.00111
Br31 0.00001 -0.00047 0.00018
Br32 -0.00295 -0.00278 -0.00140
Ca1 -0.00019 -0.00013 0.00039

O4 moved by -0.00656 0.01349 0.00001; energy -249273.988534
O1 0.01842 0.01286 -0.01733
O2 0.00220 0.00283 -0.00139
O3 0.00079 0.00012 0.00056
O4 0.07720 -0.16559 0.02320
Pb1 -0.01458 0.04498 -0.03727
Pb2 -0.02267 0.01595 0.01172
Pb3 -0.00111 -0.00289 0.00060
Pb4 -0.03315 0.08232 0.01317
Pb5 0.00174 -0.00356 -0.00290
Pb6 -0.00274 -0.00269 -0.00072
Pb7 -0.00032 0.00049 -0.00073
Pb8 -0.00215 0.00032 0.00241
Pb9 -0.00607 -0.00709 0.00301
Pb10 -0.00005 -0.00068 -0.00179
Pb11 0.00135 -0.00455 -0.00285
K1 0.00053 0.00053 0.00072
K2 0.00054 -0.00015 0.00258
K3 -0.00003 -0.00050 0.00020
K4 0.00026 0.00069 0.00104
K5 0.00030 -0.00042 -0.00107
K6 0.00183 -0.00327 0.00088
K7 -0.00239 0.00311 -0.00016
K8 -0.00009 -0.00009 0.00018
K9 0.00237 -0.00238 0.00072
K10 0.00066 0.00045 0.00000
K11 -0.00108 0.00108 -0.00062
K12 0.00106 -0.00009 0.00089
K13 -0.00017 0.00022 -0.00008
K14 0.00065 -0.00013 -0.00013
K15 -0.00002 0.00003 0.00059
K16 0.00213 0.00059 -0.00096
Br1 -0.00018 -0.00031 -0.00046
Br2 -0.00061 0.00002 -0.00011
Br3 -0.00104 0.00064 -0.00015
Br4 -0.00633 0.01513 0.00626
Br5 -0.00695 0.00391 0.00652
Br6 -0.00812 -0.00166 -0.00393
Br7 -0.00001 0.00003 -0.00086
Br8 0.00060 0.00081 0.00001
Br9 -0.00272 0.00275 -0.00114
Br10 0.00154 -0.00393 0.00174
Br11 -0.00819 -0.00154 -0.00248
Br12 0.00166 0.00079 0.00214
Br13 -0.00234 0.00416 -0.00342
Br14 -0.00041 0.00172 0.00020
Br15 0.00051 -0.00452 0.00208
Br16 -0.00020 0.00033 -0.00014
Br17 0.00467 0.00561 0.00185
Br18 0.00009 0.00166 -0.00087
Br19 -0.00008 -0.00084 -0.00135
Br20 0.00131 0.00114 -0.00067
Br21 0.00031 0.00035 -0.00043
Br22 0.00034 -0.00001 0.00038
Br23 0.00019 0.00006 0.00008
Br24 0.00080 0.00212 -0.00025
Br25 -0.00063 0.00012 0.00023
Br26 0.00055 -0.00052 -0.00046
Br27 -0.00029 -0.00020 -0.00057
Br28 0.00258 0.00167 -0.00150
Br29 -0.00110 0.00018 0.00144
Br30 0.00005 0.00039 0.00065
Br31 0.00002 -0.00052 -0.00017
Br32 -0.00165 -0.00203 -0.00044
Ca1 0.00019 -0.00001 0.00129

O4 moved by 0.00656 -0.01349 -0.00001; energy -249273.988508
O1 -0.01681 -0.01258 0.01748
O2 0.00173 0.00273 -0.00010
O3 0.00060 0.00090 0.00060
O4 -0.07284 0.16501 -0.02953
Pb1 0.01364 -0.04764 0.03641
Pb2 0.02004 -0.01557 -0.00934
Pb3 -0.00094 -0.00296 0.00020
Pb4 0.03066 -0.07786 -0.01302
Pb5 -0.00245 0.00367 0.00349
Pb6 0.00253 0.00210 0.00255
Pb7 -0.00049 -0.00022 -0.00087
Pb8 -0.00201 -0.00055 -0.00028
Pb9 0.00593 0.00228 -0.00244
Pb10 -0.00011 -0.00078 -0.00260
Pb11 -0.00137 -0.00103 0.00152
K1 0.00035 0.00051 0.00068
K2 0.00075 -0.00007 -0.00202
K3 -0.00002 -0.00028 -0.00015
K4 -0.00072 -0.00001 -0.00100
K5 -0.00008 0.00075 0.00112
K6 0.00054 0.00178 0.00083
K7 0.00245 -0.00276 0.00031
K8 -0.00011 -0.00011 -0.00035
K9 -0.00184 0.00270 0.00031
K10 0.00094 -0.00047 0.00069
K11 0.00090 -0.00123 0.00020
K12 -0.00145 -0.00056 -0.00036
K13 -0.00034 0.00092 -0.00093
K14 0.00058 -0.00034 0.00001
K15 0.00032 0.00027 0.00021
K16 -0.00190 -0.00098 0.00117
Br1 -0.00032 -0.00017 0.00005
Br2 0.00033 0.00077 -0.00006
Br3 0.00045 -0.00068 -0.00116
Br4 0.00666 -0.01476 -0.00576
Br5 0.00695 -0.00557 -0.00739
Br6 0.00730 0.00122 0.00397
Br7 0.00006 -0.00009 -0.00057
Br8 0.00038 0.00077 -0.00021
Br9 0.00073 -0.00183 0.00092
Br10 -0.00116 0.00564 0.00023
Br11 0.00764 0.00132 0.00174
Br12 -0.00165 0.00072 -0.00070
Br13 0.00122 -0.00526 0.00237
Br14 0.00064 0.00045 -0.00090
Br15 -0.00038 0.00343 -0.00160
Br16 -0.00029 0.00057 0.00003
Br17 -0.00497 -0.00547 -0.00162
Br18 0.00029 -0.00001 0.00002
Br19 -0.00057 0.00011 -0.00014
Br20 -0.00172 -0.00058 -0.00025
Br21 0.00033 0.00058 -0.00091
Br22 0.00046 0.00012 0.00052
Br23 0.00059 -0.00091 -0.00045
Br24 -0.00011 0.00020 0.00065
Br25 -0.00072 0.00011 -0.00034
Br26 -0.00051 0.00090 0.00224
Br27 -0.00014 -0.00007 0.00004
Br28 -0.00203 -0.00087 0.00218
Br29 0.00012 -0.00058 0.00053
Br30 0.00033 -0.00025 -0.00032
Br31 -0.00026 0.00006 0.00006
Br32 0.00042 0.00266 0.00048
Ca1 0.00144 -0.00017 0.00152

O4 moved by -0.00317 -0.00381 0.01416; energy -249273.988556
O1 0.00019 -0.02785 0.00401
O2 0.00098 0.00148 0.00251
O3 -0.00065 -0.00007 0.00257
O4 0.05401 0.08820 -0.14950
Pb1 0.00424 -0.05360 0.06802
Pb2 -0.04327 -0.01092 0.04780
Pb3 -0.00035 -0.00317 -0.00360
Pb4 -0.00901 0.00179 0.01726
Pb5 0.00042 0.00331 0.00047
Pb6 0.00264 0.00431 0.00332
Pb7 0.00017 0.00108 -0.00543
Pb8 -0.00160 -0.00031 -0.00297
Pb9 0.00231 0.00449 0.00128
Pb10 0.00065 -0.00047 -0.00477
Pb11 -0.00073 -0.00571 -0.00062
K1 0.00074 0.00047 -0.00054
K2 -0.00065 0.00098 -0.00092
K3 0.00000 -0.00035 -0.00082
K4 -0.00103 -0.00014 -0.00077
K5 -0.00040 0.00043 0.00007
K6 0.00170 0.00003 0.00175
K7 -0.00223 -0.00154 0.00340
K8 -0.00025 -0.00004 -0.00095
K9 -0.00064 0.00092 0.00201
K10 0.00136 -0.00056 -0.00090
K11 -0.00032 -0.00060 0.00111
K12 0.00122 0.00006 -0.00053
K13 0.00004 0.00060 -0.00060
K14 0.00062 -0.00031 -0.00097
K15 0.00040 0.00020 -0.00072
K16 0.00107 -0.00133 0.00197
Br1 -0.00046 0.00021 0.00172
Br2 -0.00038 0.00026 0.00002
Br3 -0.00037 -0.00054 -0.00069
Br4 0.00187 0.00161 -0.00786
Br5 0.00119 -0.00199 -0.00195
Br6 -0.00061 -0.00132 -0.00183
Br7 0.00034 -0.00009 0.00061
Br8 0.00041 0.00143 0.00116
Br9 0.00004 -0.00025 -0.00057
Br10 -0.00035 0.00514 0.00668
Br11 0.00544 0.00252 -0.00455
Br12 0.00223 0.00347 0.00691
Br13 0.00214 -0.00540 0.00415
Br14 -0.00170 0.00457 0.00347
Br15 -0.01247 -0.00405 0.00515
Br16 0.00024 0.00037 0.00085
Br17 -0.00026 -0.00137 -0.00190
Br18 0.00032 0.00121 -0.00008
Br19 -0.00010 -0.00033 -0.00026
Br20 -0.00107 -0.00027 -0.00014
Br21 0.00047 0.00062 -0.00020
Br22 0.00068 0.00010 0.00140
Br23 -0.00019 -0.00078 -0.00245
Br24 -0.00001 -0.00049 -0.00076
Br25 -0.00067 -0.00003 0.00061
Br26 -0.00007 -0.00036 0.00286
Br27 -0.00037 -0.00045 0.00100
Br28 -0.00148 -0.00076 0.00356
Br29 -0.00061 0.00037 0.00189
Br30 -0.00014 0.00023 0.00195
Br31 -0.00010 -0.00075 0.00101
Br32 -0.00445 -0.00371 -0.00291
Ca1 -0.00113 -0.00059 -0.00177

O4 moved by 0.00317 0.00381 -0.01416; energy -249273.988620
O1 0.00126 0.02843 -0.00367
O2 0.00295 0.00408 -0.00402
O3 0.00204 0.00109 -0.00141
O4 -0.05755 -0.07950 0.14591
Pb1 -0.00416 0.04835 -0.06740
Pb2 0.04477 0.01166 -0.04839
Pb3 -0.00168 -0.00269 0.00439
Pb4 0.00972 -0.00504 -0.01868
Pb5 -0.00119 -0.00313 0.00021
Pb6 -0.00280 -0.00479 -0.00147
Pb7 -0.00099 -0.00083 0.00387
Pb8 -0.00257 0.00009 0.00511
Pb9 -0.00237 -0.00929 -0.00075
Pb10 -0.00080 -0.00101 0.00039
Pb11 0.00071 0.00023 -0.00076
K1 0.00013 0.00057 0.00195
K2 0.00196 -0.00122 0.00143
K3 -0.00005 -0.00043 0.00086
K4 0.00055 0.00081 0.00080
K5 0.00061 -0.00010 0.00001
K6 0.00063 -0.00150 -0.00004
K7 0.00232 0.00187 -0.00326
K8 0.00005 -0.00016 0.00077
K9 0.00116 -0.00054 -0.00097
K10 0.00024 0.00054 0.00160
K11 0.00016 0.00043 -0.00153
K12 -0.00166 -0.00073 0.00106
K13 -0.00056 0.00055 -0.00042
K14 0.00060 -0.00016 0.00085
K15 -0.00012 0.00009 0.00153
K16 -0.00086 0.00093 -0.00175
Br1 -0.00004 -0.00069 -0.00212
Br2 0.00011 0.00054 -0.00018
Br3 -0.00022 0.00049 -0.00062
Br4 -0.00170 -0.00078 0.00848
Br5 -0.00105 0.00025 0.00093
Br6 0.00000 0.00092 0.00200
Br7 -0.00029 0.00003 -0.00204
Br8 0.00058 0.00014 -0.00138
Br9 -0.00204 0.00113 0.00039
Br10 0.00071 -0.00336 -0.00460
Br11 -0.00601 -0.00274 0.00378
Br12 -0.00227 -0.00201 -0.00566
Br13 -0.00323 0.00421 -0.00513
Br14 0.00196 -0.00247 -0.00423
Br15 0.01225 0.00291 -0.00456
Br16 -0.00074 0.00052 -0.00096
Br17 -0.00015 0.00139 0.00210
Br18 0.00007 0.00043 -0.00075
Br19 -0.00055 -0.00038 -0.00120
Br20 0.00066 0.00083 -0.00077
Br21 0.00018 0.00032 -0.00115
Br22 0.00011 0.00001 -0.00050
Br23 0.00096 -0.00008 0.00207
Br24 0.00072 0.00279 0.00117
Br25 -0.00069 0.00027 -0.00074
Br26 0.00010 0.00075 -0.00107
Br27 -0.00006 0.00019 -0.00154
Br28 0.00203 0.00155 -0.00288
Br29 -0.00037 -0.00079 0.00008
Br30 0.00053 -0.00010 -0.00164
Br31 -0.00014 0.00030 -0.00113
Br32 0.00328 0.00443 0.00299
Ca1 0.00279 0.00040 0.00460

Pb1 moved by 0.01500 0.00000 0.00000; energy -249273.989420
O1 0.00402 -0.00046 -0.00289
O2 0.00198 0.00285 -0.00016
O3 0.00094 0.00073 0.00129
O4 0.01750 -0.00516 0.00496
Pb1 -0.06106 0.00553 -0.00787
Pb2 -0.00965 0.00635 -0.00502
Pb3 -0.00092 -0.00324 -0.00012
Pb4 -0.00231 -0.00829 0.00354
Pb5 -0.00312 -0.00092 -0.00077
Pb6 0.00748 0.00960 0.00042
Pb7 -0.00034 0.00037 -0.00132
Pb8 -0.00405 -0.00052 -0.00058
Pb9 -0.00104 -0.00228 0.00059
Pb10 0.00032 -0.00099 -0.00280
Pb11 0.00088 -0.00314 -0.00278
K1 0.00047 0.00055 0.00070
K2 0.00047 -0.00024 0.00052
K3 -0.00009 -0.00044 -0.00007
K4 0.00137 0.00068 0.00393
K5 0.00074 -0.00025 0.00000
K6 0.00106 -0.00176 0.00106
K7 0.00064 0.00107 0.00541
K8 -0.00006 -0.00012 -0.00004
K9 0.00419 -0.00452 -0.00042
K10 0.00165 -0.00165 -0.00266
K11 -0.00051 0.00326 0.00086
K12 0.00016 -0.00040 0.00016
K13 -0.00011 0.00072 -0.00031
K14 0.00059 -0.00014 -0.00001
K15 0.00065 0.00034 -0.00013
K16 0.00626 -0.00041 0.00002
Br1 -0.00024 -0.00016 0.00001
Br2 -0.00178 0.00004 -0.00051
Br3 -0.00354 0.00076 0.00031
Br4 0.00427 -0.00057 -0.00083
Br5 0.00011 0.00028 -0.00029
Br6 -0.00106 0.00072 -0.00095
Br7 -0.00010 0.00001 -0.00075
Br8 0.00073 0.00068 0.00024
Br9 -0.00139 0.00069 0.00003
Br10 0.00358 0.00266 0.00248
Br11 0.01906 0.00489 -0.00139
Br12 0.00130 0.00096 0.00164
Br13 0.00257 0.00078 -0.00034
Br14 0.00001 0.00074 -0.00034
Br15 0.00862 -0.00729 0.00187
Br16 0.00028 0.00045 -0.00022
Br17 -0.00135 -0.00148 -0.00054
Br18 0.00020 0.00118 -0.00043
Br19 -0.00030 -0.00039 -0.00102
Br20 0.00045 -0.00006 -0.00052
Br21 0.00047 0.00028 -0.00063
Br22 -0.00009 0.00014 0.00062
Br23 -0.00245 -0.00081 -0.00149
Br24 0.00168 -0.00062 0.00074
Br25 -0.00074 0.00045 -0.00003
Br26 0.00009 0.00021 0.00094
Br27 -0.00011 -0.00020 0.00001
Br28 0.00266 0.00006 0.00116
Br29 -0.00108 -0.00002 0.00162
Br30 0.00039 -0.00017 0.00050
Br31 -0.00015 -0.00033 0.00007
Br32 -0.00061 -0.00096 0.00126
Ca1 0.00042 0.00000 0.00124

Pb1 moved by -0.01500 0.00000 0.00000; energy -249273.989441
O1 -0.00264 0.00059 0.00330
O2 0.00196 0.00272 -0.00136
O3 0.00045 0.00028 -0.00013
O4 -0.01561 0.01016 -0.00722
Pb1 0.05919 -0.00704 0.00417
Pb2 0.00696 -0.00623 0.00752
Pb3 -0.00112 -0.00262 0.00091
Pb4 0.00300 0.00529 -0.00484
Pb5 0.00239 0.00106 0.00139
Pb6 -0.00771 -0.01029 0.00143
Pb7 -0.00048 -0.00012 -0.00024
Pb8 -0.00012 0.00032 0.00274
Pb9 0.00094 -0.00256 -0.00004
Pb10 -0.00046 -0.00048 -0.00158
Pb11 -0.00091 -0.00235 0.00145
K1 0.00040 0.00048 0.00072
K2 0.00083 0.00000 0.00001
K3 0.00005 -0.00034 0.00011
K4 -0.00183 0.00000 -0.00385
K5 -0.00053 0.00057 0.00008
K6 0.00130 0.00029 0.00065
K7 -0.00050 -0.00069 -0.00530
K8 -0.00015 -0.00008 -0.00013
K9 -0.00365 0.00482 0.00143
K10 -0.00006 0.00165 0.00339
K11 0.00033 -0.00340 -0.00129
K12 -0.00058 -0.00025 0.00037
K13 -0.00041 0.00043 -0.00071
K14 0.00063 -0.00033 -0.00010
K15 -0.00036 -0.00004 0.00095
K16 -0.00605 0.00005 0.00017
Br1 -0.00026 -0.00032 -0.00041
Br2 0.00151 0.00074 0.00033
Br3 0.00295 -0.00079 -0.00164
Br4 -0.00406 0.00135 0.00140
Br5 -0.00008 -0.00195 -0.00061
Br6 0.00033 -0.00116 0.00106
Br7 0.00016 -0.00007 -0.00069
Br8 0.00025 0.00089 -0.00047
Br9 -0.00059 0.00021 -0.00023
Br10 -0.00324 -0.00103 -0.00055
Br11 -0.01795 -0.00452 0.00044
Br12 -0.00134 0.00053 -0.00030
Br13 -0.00363 -0.00194 -0.00064
Br14 0.00026 0.00138 -0.00042
Br15 -0.00957 0.00661 -0.00144
Br16 -0.00077 0.00044 0.00010
Br17 0.00102 0.00161 0.00078
Br18 0.00018 0.00045 -0.00041
Br19 -0.00036 -0.00033 -0.00046
Br20 -0.00087 0.00061 -0.00039
Br21 0.00017 0.00066 -0.00072
Br22 0.00088 -0.00003 0.00027
Br23 0.00324 -0.00003 0.00115
Br24 -0.00101 0.00293 -0.00032
Br25 -0.00062 -0.00022 -0.00010
Br26 -0.00006 0.00019 0.00086
Br27 -0.00031 -0.00007 -0.00055
Br28 -0.00218 0.00072 -0.00043
Br29 0.00012 -0.00040 0.00034
Br30 0.00000 0.00030 -0.00019
Br31 -0.00009 -0.00012 -0.00019
Br32 -0.00058 0.00164 -0.00117
Ca1 0.00124 -0.00018 0.00159

Pb1 moved by -0.00656 0.01349 0.00001; energy -249273.989204
O1 -0.00390 -0.00323 0.00482
O2 0.00160 0.00294 -0.00018
O3 0.00151 0.00281 -0.00114
O4 -0.01677 0.04819 -0.04516
Pb1 0.03167 -0.08539 0.04851
Pb2 0.01229 -0.00458 -0.00880
Pb3 -0.00315 -0.00179 0.00659
Pb4 -0.00686 0.01967 -0.00748
Pb5 0.00098 0.00602 -0.00095
Pb6 0.00117 -0.00664 0.00226
Pb7 -0.00023 -0.00017 -0.00144
Pb8 -0.00114 -0.00276 -0.00008
Pb9 0.00153 0.00062 -0.00073
Pb10 -0.00091 -0.00102 -0.00175
Pb11 -0.00197 -0.00243 0.00445
K1 0.00021 0.00058 0.00050
K2 0.00052 0.00040 -0.00060
K3 0.00016 -0.00037 0.00027
K4 -0.00043 -0.00131 -0.00118
K5 -0.00127 0.00191 0.00017
K6 0.00136 0.00224 0.00158
K7 -0.00004 -0.00303 -0.00247
K8 -0.00011 -0.00016 -0.00018
K9 -0.00541 0.00297 0.00119
K10 -0.00104 0.00015 0.00248
K11 0.00225 0.00021 -0.00076
K12 -0.00038 -0.00020 -0.00012
K13 -0.00049 0.00045 -0.00054
K14 0.00087 -0.00015 0.00000
K15 0.00031 0.00031 0.00027
K16 -0.00261 0.00035 0.00039
Br1 0.00027 -0.00047 -0.00182
Br2 0.00014 -0.00079 -0.00002
Br3 0.00093 0.00004 -0.00114
Br4 -0.00113 0.00509 0.00003
Br5 0.00167 -0.00333 -0.00156
Br6 0.00245 -0.00074 0.00162
Br7 0.00031 -0.00044 -0.00037
Br8 -0.00028 0.00118 -0.00067
Br9 0.00060 -0.00077 -0.00026
Br10 -0.00069 0.00974 0.00144
Br11 0.00199 0.00561 -0.00198
Br12 -0.00009 0.00207 0.00165
Br13 -0.00161 -0.00347 0.00157
Br14 0.00020 0.00235 0.00017
Br15 -0.00997 0.00802 -0.00088
Br16 -0.00082 0.00105 -0.00041
Br17 -0.00034 -0.00089 0.00017
Br18 0.00014 0.00015 -0.00046
Br19 -0.00029 -0.00032 -0.00042
Br20 -0.00163 0.00014 -0.00096
Br21 -0.00045 -0.00050 -0.00096
Br22 0.00073 0.00014 0.00050
Br23 0.00157 0.00043 0.00003
Br24 -0.00238 -0.00023 0.00116
Br25 0.00065 -0.00113 0.00037
Br26 -0.00015 0.00016 0.00151
Br27 -0.00020 -0.00008 -0.00010
Br28 -0.00186 0.00116 0.00146
Br29 0.00093 -0.00056 -0.00030
Br30 -0.00003 0.00019 0.00061
Br31 -0.00021 -0.00015 0.00003
Br32 -0.00132 -0.00020 -0.00094
Ca1 0.00112 -0.00003 0.00100

Pb1 moved by 0.00656 -0.01349 -0.00001; energy -249273.989222
O1 0.00524 0.00336 -0.00438
O2 0.00233 0.00264 -0.00132
O3 -0.00012 -0.00179 0.00229
O4 0.01823 -0.04115 0.03959
Pb1 -0.03215 0.08187 -0.04905
Pb2 -0.01481 0.00470 0.01132
Pb3 0.00111 -0.00405 -0.00579
Pb4 0.00738 -0.02234 0.00603
Pb5 -0.00177 -0.00595 0.00162
Pb6 -0.00134 0.00612 -0.00040
Pb7 -0.00059 0.00041 -0.00012
Pb8 -0.00305 0.00254 0.00221
Pb9 -0.00162 -0.00546 0.00129
Pb10 0.00076 -0.00044 -0.00264
Pb11 0.00196 -0.00308 -0.00581
K1 0.00066 0.00046 0.00092
K2 0.00077 -0.00063 0.00113
K3 -0.00021 -0.00041 -0.00023
K4 -0.00004 0.00200 0.00119
K5 0.00150 -0.00159 -0.00010
K6 0.00098 -0.00374 0.00011
K7 0.00017 0.00340 0.00266
K8 -0.00009 -0.00004 0.00001
K9 0.00602 -0.00262 -0.00017
K10 0.00263 -0.00016 -0.00179
K11 -0.00243 -0.00039 0.00033
K12 -0.00004 -0.00046 0.00066
K13 -0.00002 0.00070 -0.00048
K14 0.00036 -0.00032 -0.00012
K15 -0.00001 -0.00001 0.00054
K16 0.00280 -0.00074 -0.00017
Br1 -0.00077 -0.00001 0.00142
Br2 -0.00041 0.00161 -0.00014
Br3 -0.00152 -0.00010 -0.00017
Br4 0.00143 -0.00446 0.00027
Br5 -0.00163 0.00167 0.00063
Br6 -0.00315 0.00032 -0.00151
Br7 -0.00026 0.00039 -0.00107
Br8 0.00126 0.00039 0.00045
Br9 -0.00259 0.00166 0.00006
Br10 0.00104 -0.00746 0.00093
Br11 -0.00259 -0.00592 0.00122
Br12 0.00005 -0.00059 -0.00031
Br13 0.00053 0.00233 -0.00259
Br14 0.00006 -0.00024 -0.00093
Br15 0.00953 -0.00897 0.00136
Br16 0.00033 -0.00016 0.00030
Br17 -0.00002 0.00098 0.00005
Br18 0.00024 0.00149 -0.00038
Br19 -0.00037 -0.00040 -0.00106
Br20 0.00122 0.00041 0.00005
Br21 0.00110 0.00144 -0.00038
Br22 0.00006 -0.00002 0.00040
Br23 -0.00078 -0.00130 -0.00039
Br24 0.00311 0.00256 -0.00076
Br25 -0.00201 0.00137 -0.00050
Br26 0.00018 0.00023 0.00029
Br27 -0.00023 -0.00019 -0.00044
Br28 0.00241 -0.00039 -0.00077
Br29 -0.00190 0.00015 0.00227
Br30 0.00042 -0.00007 -0.00030
Br31 -0.00003 -0.00030 -0.00014
Br32 0.00012 0.00090 0.00100
Ca1 0.00053 -0.00015 0.00183

Pb1 moved by -0.00317 -0.00381 0.01416; energy -249273.988960
O1 0.00058 0.00840 -0.00169
O2 0.00378 0.00375 -0.00512
O3 0.00244 0.00035 -0.00194
O4 0.00840 -0.03970 0.06666
Pb1 0.00522 0.06724 -0.10818
Pb2 -0.01433 -0.01091 0.02169
Pb3 -0.00180 -0.00225 0.00592
Pb4 0.01211 -0.02176 -0.00795
Pb5 -0.00121 -0.00712 -0.00168
Pb6 -0.00579 -0.00292 -0.00434
Pb7 -0.00103 -0.00090 0.00385
Pb8 -0.00243 0.00072 0.00825
Pb9 -0.00245 -0.00591 0.00022
Pb10 -0.00162 -0.00029 0.00097
Pb11 -0.00120 -0.00142 0.00485
K1 0.00026 0.00039 0.00200
K2 0.00104 -0.00053 0.00171
K3 0.00014 -0.00026 0.00130
K4 0.00203 0.00130 -0.00065
K5 0.00082 0.00028 -0.00046
K6 0.00186 0.00062 0.00001
K7 0.00564 0.00137 0.00253
K8 0.00012 -0.00004 0.00104
K9 -0.00090 0.00139 -0.00264
K10 -0.00139 0.00121 0.00126
K11 0.00031 -0.00096 -0.00257
K12 -0.00041 -0.00037 0.00122
K13 -0.00051 0.00043 0.00004
K14 0.00072 -0.00027 0.00081
K15 -0.00078 -0.00002 0.00180
K16 -0.00140 -0.00004 -0.00100
Br1 0.00002 -0.00084 -0.00265
Br2 0.00062 0.00189 0.00084
Br3 -0.00005 -0.00027 0.00052
Br4 -0.00369 0.00480 0.01493
Br5 -0.00228 0.00074 0.00350
Br6 -0.00245 -0.00050 -0.00001
Br7 -0.00029 0.00005 -0.00215
Br8 -0.00013 0.00077 -0.00199
Br9 -0.00025 0.00055 -0.00087
Br10 0.00051 -0.00394 0.00139
Br11 -0.01006 -0.00509 0.00623
Br12 -0.00144 -0.00013 -0.00328
Br13 -0.00125 0.00395 -0.00184
Br14 0.00106 0.00064 -0.00219
Br15 0.00366 -0.00212 0.00291
Br16 -0.00115 0.00039 -0.00112
Br17 0.00133 0.00226 0.00249
Br18 -0.00001 0.00036 -0.00135
Br19 -0.00049 -0.00048 -0.00183
Br20 -0.00087 -0.00012 -0.00146
Br21 -0.00019 0.00015 -0.00105
Br22 0.00046 -0.00009 -0.00034
Br23 0.00174 -0.00080 0.00231
Br24 0.00119 0.00270 0.00234
Br25 -0.00038 0.00025 -0.00066
Br26 0.00020 -0.00002 -0.00120
Br27 -0.00035 0.00017 -0.00199
Br28 0.00165 0.00143 -0.00078
Br29 0.00091 -0.00078 -0.00119
Br30 0.00042 0.00033 -0.00171
Br31 0.00013 0.00019 -0.00128
Br32 0.00089 0.00164 0.00112
Ca1 0.00227 0.00014 0.00447

Pb1 moved by 0.00317 0.00381 -0.01416; energy -249273.988974
O1 0.00083 -0.00831 0.00209
O2 0.00016 0.00181 0.00358
O3 -0.00104 0.00064 0.00309
O4 -0.00790 0.04932 -0.07399
Pb1 -0.00566 -0.07277 0.11013
Pb2 0.01196 0.01129 -0.01952
Pb3 -0.00022 -0.00358 -0.00513
Pb4 -0.01164 0.01896 0.00673
Pb5 0.00046 0.00717 0.00228
Pb6 0.00559 0.00242 0.00610
Pb7 0.00021 0.00113 -0.00541
Pb8 -0.00173 -0.00091 -0.00601
Pb9 0.00237 0.00111 0.00035
Pb10 0.00146 -0.00115 -0.00534
Pb11 0.00117 -0.00409 -0.00618
K1 0.00062 0.00065 -0.00059
K2 0.00026 0.00030 -0.00117
K3 -0.00019 -0.00052 -0.00125
K4 -0.00248 -0.00061 0.00066
K5 -0.00059 0.00004 0.00052
K6 0.00048 -0.00210 0.00170
K7 -0.00557 -0.00100 -0.00236
K8 -0.00032 -0.00016 -0.00121
K9 0.00140 -0.00100 0.00368
K10 0.00296 -0.00120 -0.00058
K11 -0.00048 0.00078 0.00213
K12 0.00000 -0.00028 -0.00068
K13 -0.00001 0.00072 -0.00105
K14 0.00050 -0.00020 -0.00093
K15 0.00105 0.00030 -0.00098
K16 0.00160 -0.00036 0.00123
Br1 -0.00052 0.00036 0.00225
Br2 -0.00089 -0.00107 -0.00099
Br3 -0.00055 0.00022 -0.00182
Br4 0.00411 -0.00443 -0.01505
Br5 0.00232 -0.00242 -0.00441
Br6 0.00174 0.00007 0.00011
Br7 0.00035 -0.00010 0.00072
Br8 0.00110 0.00081 0.00177
Br9 -0.00175 0.00034 0.00067
Br10 -0.00017 0.00570 0.00069
Br11 0.00974 0.00494 -0.00697
Br12 0.00140 0.00162 0.00464
Br13 0.00013 -0.00506 0.00085
Br14 -0.00080 0.00149 0.00143
Br15 -0.00353 0.00102 -0.00237
Br16 0.00065 0.00049 0.00101
Br17 -0.00169 -0.00218 -0.00227
Br18 0.00039 0.00128 0.00051
Br19 -0.00017 -0.00024 0.00035
Br20 0.00046 0.00067 0.00055
Br21 0.00083 0.00079 -0.00030
Br22 0.00034 0.00019 0.00125
Br23 -0.00095 -0.00008 -0.00267
Br24 -0.00049 -0.00039 -0.00190
Br25 -0.00098 -0.00001 0.00053
Br26 -0.00017 0.00041 0.00298
Br27 -0.00007 -0.00043 0.00144
Br28 -0.00110 -0.00064 0.00148
Br29 -0.00187 0.00036 0.00314
Br30 -0.00004 -0.00019 0.00202
Br31 -0.00037 -0.00064 0.00116
Br32 -0.00210 -0.00095 -0.00107
Ca1 -0.00062 -0.00033 -0.00164

Pb2 moved by 0.01500 0.00000 0.00000; energy -249273.988901
O1 0.03523 -0.02087 -0.00325
O2 0.00193 0.00261 -0.00024
O3 0.00034 0.00022 0.00103
O4 0.05945 0.00775 -0.03126
Pb1 -0.00887 0.01059 -0.01473
Pb2 -0.12876 0.01700 0.04724
Pb3 -0.00072 -0.00300 -0.00053
Pb4 0.01966 -0.02153 -0.01560
Pb5 0.00076 0.00045 0.00012
Pb6 0.00028 0.00054 0.00119
Pb7 -0.00253 0.00035 -0.00175
Pb8 -0.00219 0.00001 0.00032
Pb9 -0.01287 -0.00437 0.00127
Pb10 0.00008 -0.00096 -0.00268
Pb11 -0.00466 -0.00522 -0.00124
K1 0.00096 0.00049 -0.00009
K2 0.00286 -0.00312 0.00320
K3 0.00005 -0.00001 -0.00018
K4 -0.00033 0.00024 0.00118
K5 0.00006 0.00000 -0.00014
K6 0.00286 -0.00010 0.00073
K7 0.00527 0.00386 0.00049
K8 0.00011 -0.00020 -0.00013
K9 0.00041 -0.00162 0.00089
K10 0.00114 -0.00013 -0.00004
K11 -0.00124 0.00106 0.00145
K12 0.00342 0.00048 -0.00183
K13 0.00070 -0.00013 -0.00026
K14 0.00045 -0.00015 0.00002
K15 0.00016 0.00014 0.00047
K16 0.00360 -0.00062 0.00118
Br1 -0.00055 -0.00035 0.00012
Br2 -0.00074 -0.00009 -0.00062
Br3 -0.00083 0.00041 -0.00070
Br4 0.00441 0.00424 -0.00222
Br5 -0.00118 -0.00014 0.00057
Br6 -0.00489 0.00017 -0.00090
Br7 -0.00017 0.00000 -0.00082
Br8 0.00115 -0.00040 -0.00079
Br9 -0.00030 0.00123 -0.00036
Br10 0.00096 0.00130 0.00316
Br11 0.00407 0.00190 -0.00427
Br12 0.01440 0.00511 0.01177
Br13 0.00030 -0.00086 0.00023
Br14 0.00137 0.00448 0.00213
Br15 -0.00127 -0.00193 0.00113
Br16 -0.00007 0.00024 -0.00008
Br17 0.00097 0.00144 0.00082
Br18 -0.00015 0.00152 -0.00029
Br19 -0.00163 -0.00035 -0.00080
Br20 0.00065 -0.00058 -0.00060
Br21 0.00053 0.00039 -0.00080
Br22 0.00033 0.00021 0.00043
Br23 -0.00111 0.00034 -0.00062
Br24 0.00008 0.00011 -0.00088
Br25 -0.00092 0.00016 0.00002
Br26 0.00143 -0.00089 0.00117
Br27 0.00016 -0.00028 0.00034
Br28 0.00000 0.00004 0.00091
Br29 -0.00009 0.00065 0.00125
Br30 0.00025 0.00006 0.00050
Br31 0.00017 0.00025 -0.00079
Br32 0.00196 -0.00249 0.00098
Ca1 0.00309 0.00035 0.00319

Pb2 moved by -0.01500 0.00000 0.00000; energy -249273.988918
O1 -0.03435 0.02235 0.00387
O2 0.00200 0.00296 -0.00128
O3 0.00106 0.00081 0.00012
O4 -0.06081 -0.00324 0.03210
Pb1 0.00774 -0.01151 0.01091
Pb2 0.13047 -0.01755 -0.04792
Pb3 -0.00133 -0.00286 0.00136
Pb4 -0.01926 0.01893 0.01459
Pb5 -0.00148 -0.00032 0.00052
Pb6 -0.00047 -0.00107 0.00066
Pb7 0.00168 -0.00009 0.00020
Pb8 -0.00198 -0.00023 0.00184
Pb9 0.01263 -0.00055 -0.00072
Pb10 -0.00023 -0.00051 -0.00170
Pb11 0.00458 -0.00029 -0.00011
K1 -0.00008 0.00054 0.00149
K2 -0.00154 0.00290 -0.00269
K3 -0.00010 -0.00077 0.00022
K4 -0.00013 0.00044 -0.00113
K5 0.00016 0.00033 0.00021
K6 -0.00050 -0.00135 0.00097
K7 -0.00522 -0.00354 -0.00035
K8 -0.00031 0.00000 -0.00004
K9 0.00011 0.00196 0.00015
K10 0.00045 0.00011 0.00073
K11 0.00105 -0.00121 -0.00186
K12 -0.00379 -0.00113 0.00232
K13 -0.00120 0.00127 -0.00076
K14 0.00077 -0.00032 -0.00014
K15 0.00013 0.00015 0.00034
K16 -0.00334 0.00022 -0.00094
Br1 0.00005 -0.00014 -0.00054
Br2 0.00046 0.00088 0.00045
Br3 0.00024 -0.00046 -0.00062
Br4 -0.00421 -0.00350 0.00294
Br5 0.00122 -0.00154 -0.00149
Br6 0.00418 -0.00061 0.00100
Br7 0.00022 -0.00006 -0.00063
Br8 -0.00015 0.00196 0.00057
Br9 -0.00169 -0.00031 0.00016
Br10 -0.00060 0.00041 -0.00120
Br11 -0.00463 -0.00216 0.00346
Br12 -0.01492 -0.00393 -0.01112
Br13 -0.00140 -0.00028 -0.00125
Br14 -0.00110 -0.00230 -0.00283
Br15 0.00135 0.00084 -0.00061
Br16 -0.00043 0.00065 -0.00004
Br17 -0.00132 -0.00135 -0.00059
Br18 0.00053 0.00012 -0.00054
Br19 0.00093 -0.00037 -0.00067
Br20 -0.00107 0.00111 -0.00031
Br21 0.00011 0.00055 -0.00054
Br22 0.00046 -0.00010 0.00046
Br23 0.00188 -0.00119 0.00025
Br24 0.00062 0.00219 0.00128
Br25 -0.00044 0.00007 -0.00015
Br26 -0.00138 0.00129 0.00062
Br27 -0.00057 0.00002 -0.00088
Br28 0.00055 0.00075 -0.00024
Br29 -0.00088 -0.00106 0.00072
Br30 0.00014 0.00007 -0.00019
Br31 -0.00041 -0.00068 0.00066
Br32 -0.00304 0.00320 -0.00088
Ca1 -0.00139 -0.00052 -0.00029

Pb2 moved by -0.00656 0.01349 0.00001; energy -249273.989044
O1 -0.03490 0.04632 -0.00198
O2 0.00199 0.00344 -0.00107
O3 0.00057 0.00066 0.00047
O4 -0.02065 0.01820 0.00781
Pb1 0.00870 -0.00708 -0.00613
Pb2 0.07265 -0.09076 -0.02572
Pb3 -0.00104 -0.00275 0.00079
Pb4 -0.02715 0.00201 0.02440
Pb5 -0.00083 0.00029 0.00087
Pb6 0.00079 0.00085 0.00129
Pb7 0.00011 -0.00282 -0.00029
Pb8 -0.00192 -0.00025 0.00129
Pb9 0.01259 0.02404 -0.00371
Pb10 -0.00064 -0.00053 -0.00304
Pb11 -0.00002 0.00388 0.00282
K1 0.00004 0.00048 0.00148
K2 -0.00357 0.00107 -0.00476
K3 0.00052 -0.00015 -0.00034
K4 -0.00034 0.00037 -0.00099
K5 -0.00015 0.00033 0.00063
K6 0.00153 0.00185 0.00125
K7 0.00132 -0.00160 -0.00050
K8 -0.00010 -0.00011 -0.00010
K9 -0.00196 0.00260 -0.00069
K10 0.00066 0.00001 0.00063
K11 0.00109 -0.00099 0.00112
K12 -0.00121 -0.00195 -0.00019
K13 -0.00120 0.00226 -0.00132
K14 0.00066 -0.00028 0.00016
K15 0.00010 0.00016 0.00052
K16 -0.00162 -0.00119 0.00052
Br1 -0.00027 -0.00058 -0.00024
Br2 0.00022 0.00081 -0.00003
Br3 0.00026 -0.00067 -0.00086
Br4 -0.00207 -0.00152 0.00354
Br5 0.00119 -0.00208 -0.00121
Br6 0.00292 0.00012 0.00107
Br7 0.00001 0.00003 -0.00099
Br8 0.00024 0.00080 -0.00031
Br9 0.00287 -0.00334 0.00115
Br10 -0.00074 0.00243 0.00029
Br11 -0.00194 0.00111 0.00227
Br12 -0.00456 0.00122 -0.00269
Br13 -0.00100 -0.00095 -0.00056
Br14 -0.00039 -0.00024 -0.00192
Br15 -0.00015 0.00115 -0.00029
Br16 -0.00046 0.00050 -0.00007
Br17 -0.00028 -0.00284 -0.00278
Br18 0.00019 -0.00062 -0.00024
Br19 -0.00040 -0.00011 -0.00059
Br20 -0.00329 -0.00177 0.00030
Br21 0.00019 0.00055 -0.00102
Br22 0.00077 0.00010 0.00051
Br23 0.00148 -0.00161 0.00003
Br24 -0.00036 0.00074 0.00072
Br25 -0.00059 0.00010 -0.00022
Br26 -0.00125 0.00088 0.00508
Br27 -0.00040 0.00043 -0.00032
Br28 0.00010 0.00039 0.00002
Br29 0.00041 -0.00129 -0.00010
Br30 0.00008 0.00022 0.00010
Br31 -0.00023 0.00088 -0.00026
Br32 -0.00049 0.00637 0.00143
Ca1 0.00184 0.00041 0.00299

Pb2 moved by 0.00656 -0.01349 -0.00001; energy -249273.989059
O1 0.03308 -0.04080 0.00267
O2 0.00194 0.00213 -0.00043
O3 0.00082 0.00036 0.00069
O4 0.02239 -0.01317 -0.01023
Pb1 -0.00986 0.00637 0.00227
Pb2 -0.07180 0.08510 0.02754
Pb3 -0.00101 -0.00311 0.00002
Pb4 0.02730 -0.00493 -0.02524
Pb5 0.00009 -0.00015 -0.00023
Pb6 -0.00095 -0.00136 0.00057
Pb7 -0.00095 0.00306 -0.00126
Pb8 -0.00225 0.00002 0.00085
Pb9 -0.01255 -0.02848 0.00425
Pb10 0.00049 -0.00095 -0.00135
Pb11 -0.00002 -0.00940 -0.00427
K1 0.00084 0.00056 -0.00008
K2 0.00482 -0.00130 0.00524
K3 -0.00056 -0.00063 0.00038
K4 -0.00013 0.00031 0.00102
K5 0.00036 0.00000 -0.00055
K6 0.00080 -0.00337 0.00046
K7 -0.00118 0.00200 0.00066
K8 -0.00011 -0.00009 -0.00008
K9 0.00250 -0.00225 0.00176
K10 0.00094 -0.00002 0.00006
K11 -0.00126 0.00082 -0.00155
K12 0.00078 0.00130 0.00073
K13 0.00069 -0.00110 0.00030
K14 0.00056 -0.00019 -0.00028
K15 0.00019 0.00014 0.00029
K16 0.00182 0.00081 -0.00030
Br1 -0.00023 0.00010 -0.00017
Br2 -0.00049 -0.00002 -0.00014
Br3 -0.00085 0.00062 -0.00046
Br4 0.00226 0.00221 -0.00288
Br5 -0.00114 0.00040 0.00028
Br6 -0.00361 -0.00055 -0.00096
Br7 0.00003 -0.00009 -0.00045
Br8 0.00076 0.00075 0.00009
Br9 -0.00487 0.00425 -0.00135
Br10 0.00110 -0.00072 0.00168
Br11 0.00138 -0.00144 -0.00296
Br12 0.00452 0.00024 0.00403
Br13 -0.00010 -0.00020 -0.00045
Br14 0.00068 0.00233 0.00115
Br15 0.00023 -0.00223 0.00082
Br16 -0.00004 0.00040 -0.00004
Br17 -0.00007 0.00291 0.00298
Br18 0.00020 0.00227 -0.00060
Br19 -0.00028 -0.00061 -0.00089
Br20 0.00287 0.00231 -0.00119
Br21 0.00045 0.00039 -0.00033
Br22 0.00003 0.00001 0.00039
Br23 -0.00072 0.00074 -0.00041
Br24 0.00107 0.00158 -0.00032
Br25 -0.00076 0.00013 0.00009
Br26 0.00125 -0.00046 -0.00326
Br27 -0.00002 -0.00069 -0.00022
Br28 0.00045 0.00039 0.00066
Br29 -0.00140 0.00088 0.00208
Br30 0.00031 -0.00008 0.00021
Br31 -0.00001 -0.00132 0.00014
Br32 -0.00066 -0.00562 -0.00135
Ca1 -0.00015 -0.00058 -0.00012

Pb2 moved by -0.00317 -0.00381 0.01416; energy -249273.989050
O1 -0.00641 -0.00384 0.01777
O2 0.00279 0.00457 -0.00419
O3 0.00211 0.00145 -0.00144
O4 -0.05189 -0.01077 0.04651
Pb1 -0.00642 -0.01582 0.01942
Pb2 0.06904 0.01354 -0.10063
Pb3 -0.00161 -0.00294 0.00402
Pb4 -0.01358 0.02340 0.00002
Pb5 -0.00124 -0.00045 0.00210
Pb6 -0.00064 -0.00200 0.00040
Pb7 -0.00148 -0.00110 0.00560
Pb8 -0.00280 -0.00025 0.00447
Pb9 0.00146 -0.00905 -0.00376
Pb10 -0.00046 -0.00140 0.00060
Pb11 0.00028 0.00309 -0.00256
K1 0.00009 0.00067 0.00192
K2 0.00371 -0.00243 -0.00005
K3 -0.00029 -0.00056 0.00046
K4 0.00020 0.00043 0.00223
K5 0.00033 0.00011 0.00071
K6 0.00032 -0.00161 -0.00014
K7 -0.00177 -0.00116 -0.00439
K8 0.00008 -0.00029 0.00062
K9 0.00132 -0.00141 -0.00002
K10 0.00054 0.00007 0.00151
K11 0.00076 0.00187 0.00020
K12 -0.00269 -0.00120 0.00022
K13 -0.00080 0.00090 -0.00120
K14 0.00058 -0.00010 0.00108
K15 0.00011 0.00020 0.00163
K16 0.00055 0.00084 -0.00124
Br1 -0.00013 -0.00064 -0.00177
Br2 -0.00048 -0.00006 -0.00082
Br3 -0.00076 0.00058 -0.00120
Br4 -0.00214 -0.00101 0.00564
Br5 0.00105 -0.00111 -0.00159
Br6 0.00207 -0.00021 0.00243
Br7 -0.00034 0.00002 -0.00215
Br8 0.00098 -0.00028 -0.00136
Br9 -0.00153 0.00037 0.00150
Br10 0.00106 -0.00118 -0.00293
Br11 0.00005 -0.00071 0.00508
Br12 0.00388 0.00122 0.00701
Br13 -0.00076 0.00093 -0.00235
Br14 -0.00078 -0.00103 -0.00015
Br15 0.00298 -0.00012 -0.00058
Br16 -0.00051 0.00055 -0.00106
Br17 -0.00112 -0.00018 0.00182
Br18 -0.00004 0.00005 -0.00013
Br19 -0.00109 -0.00029 -0.00061
Br20 -0.00001 0.00043 0.00076
Br21 0.00033 0.00027 -0.00161
Br22 -0.00025 0.00007 -0.00076
Br23 0.00043 -0.00011 0.00133
Br24 0.00052 0.00198 0.00048
Br25 -0.00089 0.00027 -0.00104
Br26 -0.00008 0.00284 -0.00076
Br27 0.00029 0.00031 -0.00143
Br28 0.00040 0.00058 -0.00164
Br29 -0.00044 -0.00082 0.00030
Br30 0.00070 -0.00048 -0.00217
Br31 -0.00030 0.00053 -0.00125
Br32 0.00072 0.00179 0.00316
Ca1 0.00397 0.00068 0.00599

Pb2 moved by 0.00317 0.00381 -0.01416; energy -249273.989032
O1 0.00775 0.00387 -0.01728
O2 0.00114 0.00098 0.00269
O3 -0.00072 -0.00043 0.00260
O4 0.04937 0.01520 -0.04582
Pb1 0.00511 0.01468 -0.02285
Pb2 -0.06686 -0.01229 0.09947
Pb3 -0.00043 -0.00290 -0.00319
Pb4 0.01404 -0.02602 -0.00138
Pb5 0.00050 0.00058 -0.00147
Pb6 0.00044 0.00145 0.00143
Pb7 0.00066 0.00135 -0.00722
Pb8 -0.00137 0.00003 -0.00232
Pb9 -0.00160 0.00408 0.00443
Pb10 0.00031 -0.00007 -0.00499
Pb11 -0.00030 -0.00863 0.00120
K1 0.00079 0.00036 -0.00051
K2 -0.00241 0.00221 0.00062
K3 0.00024 -0.00022 -0.00041
K4 -0.00066 0.00024 -0.00218
K5 -0.00012 0.00022 -0.00064
K6 0.00201 0.00011 0.00185
K7 0.00188 0.00154 0.00454
K8 -0.00029 0.00010 -0.00079
K9 -0.00078 0.00175 0.00105
K10 0.00105 -0.00008 -0.00082
K11 -0.00093 -0.00202 -0.00064
K12 0.00229 0.00056 0.00034
K13 0.00029 0.00025 0.00020
K14 0.00065 -0.00037 -0.00120
K15 0.00017 0.00009 -0.00083
K16 -0.00034 -0.00122 0.00143
Br1 -0.00037 0.00015 0.00136
Br2 0.00020 0.00085 0.00066
Br3 0.00016 -0.00063 -0.00011
Br4 0.00229 0.00178 -0.00494
Br5 -0.00100 -0.00057 0.00066
Br6 -0.00278 -0.00022 -0.00232
Br7 0.00039 -0.00007 0.00072
Br8 0.00000 0.00185 0.00114
Br9 -0.00050 0.00056 -0.00171
Br10 -0.00069 0.00286 0.00488
Br11 -0.00051 0.00035 -0.00546
Br12 -0.00421 0.00009 -0.00593
Br13 -0.00035 -0.00205 0.00132
Br14 0.00109 0.00312 -0.00067
Br15 -0.00288 -0.00098 0.00110
Br16 0.00002 0.00034 0.00095
Br17 0.00076 0.00028 -0.00158
Br18 0.00042 0.00160 -0.00071
Br19 0.00043 -0.00043 -0.00087
Br20 -0.00039 0.00013 -0.00169
Br21 0.00031 0.00066 0.00027
Br22 0.00105 0.00004 0.00167
Br23 0.00035 -0.00075 -0.00169
Br24 0.00018 0.00034 -0.00006
Br25 -0.00046 -0.00004 0.00092
Br26 0.00011 -0.00250 0.00256
Br27 -0.00072 -0.00057 0.00089
Br28 0.00016 0.00022 0.00232
Br29 -0.00053 0.00041 0.00167
Br30 -0.00032 0.00062 0.00249
Br31 0.00007 -0.00098 0.00113
Br32 -0.00185 -0.00105 -0.00310
Ca1 -0.00231 -0.00086 -0.00314

Pb3 moved by 0.01500 0.00000 0.00000; energy -249273.989332
O1 0.00027 -0.00016 0.00058
O2 0.00321 -0.00347 0.00028
O3 0.03918 0.03326 -0.00171
O4 0.00091 0.00247 -0.00057
Pb1 -0.00047 -0.00277 -0.00332
Pb2 -0.00096 0.00021 0.00071
Pb3 -0.07215 -0.04253 0.00614
Pb4 -0.00045 -0.00085 -0.00156
Pb5 0.00550 -0.00321 0.00672
Pb6 0.00102 0.00026 0.00034
Pb7 -0.00120 0.00157 -0.00326
Pb8 -0.01461 0.00781 0.00206
Pb9 0.00047 -0.00240 -0.00066
Pb10 0.01140 0.00880 -0.01248
Pb11 0.00200 -0.00291 -0.00017
K1 0.00095 -0.00135 -0.00155
K2 0.00087 -0.00012 0.00003
K3 -0.00207 -0.00020 0.00265
K4 0.00187 -0.00148 -0.00267
K5 -0.00442 -0.00029 0.00038
K6 0.00109 -0.00072 0.00123
K7 -0.00006 0.00010 -0.00002
K8 0.00213 -0.00213 0.00125
K9 0.00008 -0.00006 0.00068
K10 0.00508 0.00427 0.00618
K11 0.00091 -0.00039 -0.00228
K12 -0.00030 -0.00048 0.00032
K13 0.00009 0.00052 -0.00115
K14 0.00609 0.00114 0.00004
K15 0.00075 0.00235 0.00136
K16 0.00026 -0.00006 0.00021
Br1 0.00484 0.00046 -0.00400
Br2 -0.00256 -0.00013 -0.00033
Br3 -0.00051 -0.00021 -0.00031
Br4 -0.00008 0.00080 0.00099
Br5 0.00027 -0.00062 -0.00187
Br6 -0.00001 -0.00013 0.00017
Br7 0.00191 -0.00047 -0.00142
Br8 -0.00039 -0.00014 -0.00241
Br9 -0.00136 0.00061 -0.00017
Br10 0.00348 0.00289 0.00454
Br11 -0.00031 0.00006 -0.00004
Br12 0.00003 0.00050 0.00062
Br13 0.00031 0.00080 -0.00120
Br14 -0.00006 0.00081 -0.00005
Br15 0.00053 -0.00070 -0.00009
Br16 0.00931 -0.00210 0.00242
Br17 -0.00011 -0.00022 0.00084
Br18 -0.00005 0.00076 -0.00115
Br19 -0.00031 0.00020 -0.00050
Br20 0.00011 0.00005 -0.00027
Br21 -0.00005 -0.00215 0.00076
Br22 -0.00398 -0.00069 -0.00026
Br23 0.00035 -0.00044 -0.00010
Br24 -0.00163 0.00162 -0.00188
Br25 0.00760 0.00127 -0.00187
Br26 0.00037 0.00010 0.00211
Br27 0.00145 0.00128 -0.00021
Br28 -0.00003 -0.00036 -0.00004
Br29 -0.00213 0.00021 0.00210
Br30 -0.00167 -0.00040 0.00082
Br31 -0.00066 -0.00092 0.00008
Br32 -0.00072 0.00021 0.00016
Ca1 -0.00141 -0.00014 0.00278

Pb3 moved by -0.01500 0.00000 0.00000; energy -249273.989357
O1 0.00109 0.00023 -0.00016
O2 0.00071 0.00898 -0.00174
O3 -0.03865 -0.03448 0.00317
O4 0.00082 0.00263 -0.00195
Pb1 -0.00065 0.00189 -0.00044
Pb2 -0.00157 -0.00006 0.00175
Pb3 0.07118 0.03926 -0.00581
Pb4 0.00101 -0.00204 0.00033
Pb5 -0.00625 0.00336 -0.00610
Pb6 -0.00120 -0.00078 0.00149
Pb7 0.00037 -0.00129 0.00169
Pb8 0.01037 -0.00788 0.00009
Pb9 -0.00055 -0.00243 0.00121
Pb10 -0.01149 -0.01037 0.00809
Pb11 -0.00200 -0.00260 -0.00119
K1 -0.00006 0.00240 0.00299
K2 0.00043 -0.00012 0.00049
K3 0.00199 -0.00057 -0.00260
K4 -0.00232 0.00214 0.00269
K5 0.00464 0.00056 -0.00026
K6 0.00125 -0.00077 0.00047
K7 0.00018 0.00027 0.00018
K8 -0.00232 0.00191 -0.00141
K9 0.00045 0.00041 0.00035
K10 -0.00352 -0.00435 -0.00556
K11 -0.00109 0.00021 0.00183
K12 -0.00011 -0.00018 0.00022
K13 -0.00059 0.00063 0.00012
K14 -0.00482 -0.00160 -0.00014
K15 -0.00047 -0.00203 -0.00053
K16 -0.00004 -0.00034 -0.00001
Br1 -0.00533 -0.00093 0.00366
Br2 0.00228 0.00092 0.00017
Br3 -0.00007 0.00016 -0.00100
Br4 0.00026 0.00002 -0.00031
Br5 -0.00024 -0.00106 0.00097
Br6 -0.00070 -0.00029 -0.00006
Br7 -0.00186 0.00045 -0.00002
Br8 0.00137 0.00170 0.00216
Br9 -0.00064 0.00029 -0.00003
Br10 -0.00308 -0.00119 -0.00257
Br11 -0.00027 -0.00034 -0.00071
Br12 -0.00007 0.00099 0.00073
Br13 -0.00141 -0.00195 0.00018
Br14 0.00032 0.00130 -0.00071
Br15 -0.00042 -0.00038 0.00061
Br16 -0.00907 0.00242 -0.00230
Br17 -0.00023 0.00031 -0.00061
Br18 0.00043 0.00089 0.00031
Br19 -0.00035 -0.00091 -0.00097
Br20 -0.00052 0.00049 -0.00063
Br21 0.00076 0.00309 -0.00211
Br22 0.00475 0.00081 0.00115
Br23 0.00042 -0.00042 -0.00026
Br24 0.00233 0.00069 0.00230
Br25 -0.00995 -0.00071 0.00158
Br26 -0.00034 0.00028 -0.00030
Br27 -0.00186 -0.00154 -0.00034
Br28 0.00057 0.00114 0.00072
Br29 0.00114 -0.00063 -0.00013
Br30 0.00205 0.00051 -0.00052
Br31 0.00043 0.00047 -0.00019
Br32 -0.00048 0.00049 -0.00009
Ca1 0.00301 -0.00006 0.00005

Pb3 moved by -0.00656 0.01349 0.00001; energy -249273.989218
O1 0.00113 0.00027 0.00013
O2 -0.00099 -0.00072 0.00321
O3 0.02067 0.05570 0.00058
O4 0.00079 0.00259 -0.00181
Pb1 -0.00089 0.00157 -0.00040
Pb2 -0.00146 0.00017 0.00147
Pb3 -0.00586 -0.09850 0.01154
Pb4 0.00099 -0.00226 0.00049
Pb5 -0.00449 0.00502 -0.00537
Pb6 0.00033 0.00091 0.00156
Pb7 0.00010 0.00275 -0.00210
Pb8 0.00161 0.02193 0.00133
Pb9 -0.00024 -0.00305 -0.00042
Pb10 0.00973 -0.00168 -0.01191
Pb11 -0.00016 -0.00291 -0.00091
K1 -0.00175 0.00242 0.00330
K2 0.00070 0.00002 0.00012
K3 0.00109 -0.00174 -0.00324
K4 -0.00226 0.00158 0.00275
K5 0.00046 0.00627 -0.00651
K6 0.00129 -0.00084 0.00036
K7 0.00020 0.00035 0.00029
K8 -0.00191 0.00303 -0.00098
K9 0.00031 0.00054 0.00026
K10 0.00323 -0.00316 0.00132
K11 -0.00085 -0.00114 -0.00057
K12 -0.00041 -0.00009 -0.00005
K13 -0.00103 0.00050 0.00041
K14 -0.00225 -0.00301 0.00107
K15 0.00153 0.00201 0.00057
K16 0.00010 -0.00040 -0.00013
Br1 -0.00090 0.00276 -0.00103
Br2 0.00098 0.00173 0.00047
Br3 -0.00040 -0.00084 -0.00056
Br4 0.00012 0.00007 0.00013
Br5 -0.00002 -0.00099 0.00104
Br6 -0.00082 -0.00030 -0.00012
Br7 -0.00063 -0.00361 -0.00308
Br8 -0.00062 0.00205 -0.00001
Br9 -0.00087 0.00050 0.00000
Br10 -0.00160 0.00547 0.00354
Br11 0.00001 -0.00024 -0.00070
Br12 -0.00039 0.00062 0.00063
Br13 -0.00048 -0.00312 -0.00085
Br14 0.00045 0.00087 -0.00022
Br15 -0.00036 -0.00087 0.00007
Br16 -0.01202 0.01121 -0.00449
Br17 -0.00039 0.00015 0.00075
Br18 0.00040 0.00099 0.00027
Br19 -0.00007 -0.00109 -0.00153
Br20 -0.00057 0.00069 -0.00082
Br21 -0.00370 0.00040 0.00110
Br22 0.00046 -0.00002 -0.00021
Br23 0.00027 -0.00039 -0.00042
Br24 0.00190 0.00029 0.00224
Br25 -0.00161 0.00083 0.00168
Br26 0.00013 0.00031 0.00205
Br27 -0.00034 -0.00194 0.00097
Br28 -0.00146 -0.00183 -0.00247
Br29 -0.00034 0.00071 0.00110
Br30 0.00102 -0.00284 -0.00097
Br31 -0.00159 -0.00193 -0.00026
Br32 -0.00047 0.00050 0.00024
Ca1 0.00417 0.00172 0.00507

Pb3 moved by 0.00656 -0.01349 -0.00001; energy -249273.989275
O1 0.00023 -0.00020 0.00029
O2 0.00495 0.00621 -0.00470
O3 -0.02109 -0.05653 0.00090
O4 0.00094 0.00251 -0.00072
Pb1 -0.00024 -0.00244 -0.00335
Pb2 -0.00107 -0.00002 0.00101
Pb3 0.00509 0.09522 -0.01105
Pb4 -0.00042 -0.00064 -0.00172
Pb5 0.00371 -0.00486 0.00598
Pb6 -0.00051 -0.00145 0.00028
Pb7 -0.00092 -0.00249 0.00053
Pb8 -0.00592 -0.02234 0.00084
Pb9 0.00015 -0.00178 0.00099
Pb10 -0.00982 0.00027 0.00746
Pb11 0.00015 -0.00260 -0.00046
K1 0.00261 -0.00138 -0.00186
K2 0.00060 -0.00025 0.00041
K3 -0.00115 0.00097 0.00329
K4 0.00181 -0.00091 -0.00272
K5 -0.00023 -0.00585 0.00645
K6 0.00106 -0.00064 0.00134
K7 -0.00008 0.00003 -0.00012
K8 0.00171 -0.00322 0.00082
K9 0.00022 -0.00018 0.00077
K10 -0.00160 0.00316 -0.00061
K11 0.00066 0.00097 0.00015
K12 -0.00001 -0.00056 0.00058
K13 0.00052 0.00064 -0.00143
K14 0.00347 0.00254 -0.00119
K15 -0.00122 -0.00172 0.00023
K16 0.00011 0.00001 0.00034
Br1 0.00040 -0.00322 0.00059
Br2 -0.00124 -0.00093 -0.00062
Br3 -0.00019 0.00079 -0.00075
Br4 0.00007 0.00074 0.00054
Br5 0.00006 -0.00069 -0.00194
Br6 0.00011 -0.00013 0.00022
Br7 0.00066 0.00354 0.00161
Br8 0.00160 -0.00047 -0.00021
Br9 -0.00112 0.00040 -0.00020
Br10 0.00197 -0.00384 -0.00176
Br11 -0.00060 -0.00004 -0.00005
Br12 0.00035 0.00086 0.00072
Br13 -0.00062 0.00197 -0.00015
Br14 -0.00019 0.00125 -0.00054
Br15 0.00046 -0.00021 0.00044
Br16 0.01260 -0.01112 0.00476
Br17 0.00004 -0.00006 -0.00053
Br18 -0.00002 0.00066 -0.00111
Br19 -0.00059 0.00038 0.00004
Br20 0.00016 -0.00014 -0.00009
Br21 0.00431 0.00058 -0.00243
Br22 0.00032 0.00013 0.00110
Br23 0.00051 -0.00047 0.00005
Br24 -0.00119 0.00203 -0.00182
Br25 -0.00024 -0.00041 -0.00189
Br26 -0.00009 0.00008 -0.00025
Br27 -0.00008 0.00167 -0.00152
Br28 0.00202 0.00262 0.00317
Br29 -0.00064 -0.00112 0.00087
Br30 -0.00062 0.00297 0.00128
Br31 0.00134 0.00147 0.00013
Br32 -0.00073 0.00020 -0.00018
Ca1 -0.00251 -0.00193 -0.00220

Pb3 moved by -0.00317 -0.00381 0.01416; energy -249273.989355
O1 0.00266 0.00128 -0.00214
O2 0.00053 0.00770 -0.00107
O3 -0.02511 -0.03237 0.01453
O4 0.00153 0.00309 -0.00503
Pb1 -0.00098 0.00600 0.00524
Pb2 -0.00220 -0.00003 0.00473
Pb3 0.03069 0.05334 -0.05475
Pb4 0.00118 -0.00255 0.00459
Pb5 -0.00069 -0.00080 -0.00101
Pb6 -0.00027 -0.00069 0.00119
Pb7 -0.00024 -0.00185 0.00007
Pb8 0.00192 -0.01235 -0.00422
Pb9 -0.00108 -0.00345 0.00361
Pb10 -0.01254 -0.01156 0.00343
Pb11 -0.00027 -0.00252 0.00260
K1 -0.00139 0.00212 -0.00048
K2 0.00066 -0.00016 0.00130
K3 0.00269 -0.00257 0.00308
K4 -0.00180 0.00141 -0.00173
K5 0.00244 -0.00680 0.00268
K6 0.00141 -0.00076 0.00180
K7 0.00042 0.00056 0.00141
K8 -0.00006 -0.00040 -0.00011
K9 0.00011 0.00032 0.00096
K10 0.00332 0.00219 -0.00239
K11 -0.00208 -0.00068 0.00180
K12 -0.00026 -0.00022 0.00129
K13 -0.00166 0.00053 0.00234
K14 0.00001 0.00091 -0.00194
K15 -0.00013 -0.00183 -0.00124
K16 0.00001 -0.00026 0.00061
Br1 -0.00594 -0.00169 0.01614
Br2 0.00056 0.00009 0.00025
Br3 -0.00022 0.00055 -0.00044
Br4 0.00094 -0.00089 -0.00318
Br5 -0.00081 -0.00042 -0.00045
Br6 -0.00170 -0.00047 -0.00148
Br7 -0.00057 -0.00011 0.00277
Br8 -0.00137 0.00038 -0.00057
Br9 -0.00127 0.00088 -0.00126
Br10 -0.00046 -0.00168 0.00239
Br11 0.00083 -0.00081 -0.00175
Br12 -0.00083 0.00022 -0.00107
Br13 -0.00085 -0.00028 0.00071
Br14 0.00042 0.00086 -0.00119
Br15 -0.00091 -0.00115 -0.00009
Br16 0.00432 -0.00562 0.00619
Br17 0.00019 0.00061 -0.00179
Br18 -0.00021 0.00093 -0.00110
Br19 -0.00009 -0.00235 -0.00234
Br20 -0.00051 0.00065 -0.00269
Br21 0.00128 0.00183 0.00064
Br22 0.00276 0.00030 0.00257
Br23 0.00039 -0.00054 -0.00125
Br24 0.00051 0.00132 0.00014
Br25 -0.00238 -0.00069 0.00392
Br26 0.00025 0.00080 -0.00144
Br27 -0.00037 0.00028 -0.00051
Br28 0.00144 0.00156 0.00311
Br29 0.00124 -0.00063 -0.00016
Br30 0.00040 0.00198 0.00192
Br31 0.00010 0.00010 -0.00004
Br32 -0.00064 0.00071 -0.00089
Ca1 0.00466 0.00563 0.00183

Pb3 moved by 0.00317 0.00381 -0.01416; energy -249273.989318
O1 -0.00131 -0.00122 0.00257
O2 0.00337 -0.00218 -0.00038
O3 0.02579 0.03216 -0.01364
O4 0.00019 0.00200 0.00253
Pb1 -0.00014 -0.00696 -0.00908
Pb2 -0.00032 0.00018 -0.00229
Pb3 -0.03171 -0.05796 0.05533
Pb4 -0.00063 -0.00032 -0.00586
Pb5 -0.00002 0.00092 0.00170
Pb6 0.00010 0.00016 0.00066
Pb7 -0.00058 0.00211 -0.00166
Pb8 -0.00611 0.01225 0.00636
Pb9 0.00100 -0.00138 -0.00307
Pb10 0.01233 0.00997 -0.00790
Pb11 0.00027 -0.00299 -0.00399
K1 0.00225 -0.00107 0.00188
K2 0.00064 -0.00007 -0.00078
K3 -0.00271 0.00176 -0.00301
K4 0.00134 -0.00075 0.00179
K5 -0.00228 0.00725 -0.00265
K6 0.00093 -0.00073 -0.00009
K7 -0.00031 -0.00019 -0.00124
K8 -0.00015 0.00021 -0.00008
K9 0.00042 0.00004 0.00008
K10 -0.00172 -0.00220 0.00314
K11 0.00193 0.00052 -0.00225
K12 -0.00015 -0.00044 -0.00076
K13 0.00114 0.00062 -0.00335
K14 0.00122 -0.00139 0.00183
K15 0.00042 0.00214 0.00207
K16 0.00021 -0.00013 -0.00039
Br1 0.00505 0.00139 -0.01526
Br2 -0.00085 0.00071 -0.00042
Br3 -0.00037 -0.00060 -0.00088
Br4 -0.00076 0.00172 0.00389
Br5 0.00086 -0.00127 -0.00048
Br6 0.00101 0.00005 0.00159
Br7 0.00062 0.00006 -0.00420
Br8 0.00234 0.00119 0.00037
Br9 -0.00072 0.00002 0.00107
Br10 0.00089 0.00314 -0.00108
Br11 -0.00144 0.00054 0.00101
Br12 0.00079 0.00127 0.00244
Br13 -0.00025 -0.00085 -0.00173
Br14 -0.00016 0.00125 0.00044
Br15 0.00104 0.00007 0.00061
Br16 -0.00476 0.00649 -0.00636
Br17 -0.00054 -0.00053 0.00203
Br18 0.00059 0.00071 0.00027
Br19 -0.00056 0.00162 0.00086
Br20 0.00009 -0.00010 0.00178
Br21 -0.00061 -0.00088 -0.00201
Br22 -0.00196 -0.00020 -0.00166
Br23 0.00038 -0.00032 0.00089
Br24 0.00017 0.00099 0.00025
Br25 0.00104 0.00094 -0.00408
Br26 -0.00022 -0.00040 0.00325
Br27 -0.00006 -0.00054 -0.00002
Br28 -0.00090 -0.00078 -0.00245
Br29 -0.00222 0.00022 0.00215
Br30 -0.00003 -0.00185 -0.00161
Br31 -0.00033 -0.00056 -0.00007
Br32 -0.00057 -0.00002 0.00095
Ca1 -0.00299 -0.00579 0.00098

Pb4 moved by 0.01500 0.00000 0.00000; energy -249273.989112
O1 0.02928 -0.00180 -0.02928
O2 0.00179 0.00273 -0.00001
O3 0.00075 0.00072 0.00070
O4 0.02373 -0.02239 -0.01278
Pb1 -0.00324 -0.00961 0.00758
Pb2 0.01823 -0.02087 -0.01473
Pb3 -0.00174 -0.00251 0.00129
Pb4 -0.10297 0.03239 0.04056
Pb5 0.00311 -0.00202 -0.00351
Pb6 0.00306 0.00498 0.00115
Pb7 0.00006 -0.00060 -0.00255
Pb8 -0.00190 -0.00066 0.00056
Pb9 0.01152 0.01390 -0.00613
Pb10 -0.00035 -0.00057 -0.00316
Pb11 0.00003 -0.00441 -0.00181
K1 0.00062 0.00057 0.00058
K2 -0.00404 -0.00039 0.00100
K3 0.00052 -0.00051 -0.00015
K4 0.00006 0.00026 0.00043
K5 -0.00111 -0.00001 -0.00016
K6 0.00364 -0.00397 0.00158
K7 -0.00272 0.00328 0.00108
K8 -0.00017 -0.00008 0.00014
K9 -0.00025 -0.00104 0.00092
K10 0.00054 0.00034 -0.00112
K11 0.00278 0.00073 0.00205
K12 0.00281 -0.00027 0.00176
K13 -0.00031 0.00144 -0.00075
K14 0.00081 -0.00023 -0.00036
K15 0.00019 0.00020 0.00022
K16 0.00448 0.00119 -0.00128
Br1 -0.00007 -0.00052 -0.00043
Br2 -0.00128 0.00014 0.00033
Br3 -0.00106 -0.00028 -0.00049
Br4 -0.00009 0.00337 0.00038
Br5 0.00075 -0.00150 0.00040
Br6 0.01138 0.00256 0.00985
Br7 0.00021 -0.00011 -0.00064
Br8 0.00053 0.00096 0.00033
Br9 0.00140 0.00035 -0.00040
Br10 0.00300 -0.00045 0.00091
Br11 -0.00179 0.00111 -0.00183
Br12 0.00201 0.00195 0.00304
Br13 -0.00067 0.00142 -0.00058
Br14 -0.00050 0.00160 0.00040
Br15 0.00201 -0.00584 0.00022
Br16 -0.00025 0.00052 -0.00003
Br17 0.00410 0.00202 0.00010
Br18 0.00021 0.00248 -0.00162
Br19 0.00010 -0.00152 -0.00219
Br20 -0.00170 -0.00072 0.00010
Br21 0.00004 0.00029 -0.00102
Br22 0.00064 0.00002 0.00081
Br23 -0.00021 -0.00206 -0.00044
Br24 -0.00038 0.00143 -0.00029
Br25 -0.00024 -0.00016 0.00081
Br26 -0.00072 0.00055 0.00396
Br27 -0.00068 -0.00007 -0.00024
Br28 0.00091 0.00055 0.00083
Br29 -0.00060 -0.00001 0.00132
Br30 -0.00018 0.00048 0.00141
Br31 0.00018 -0.00034 0.00013
Br32 -0.00557 0.00073 0.00006
Ca1 -0.00066 0.00023 0.00103

Pb4 moved by -0.01500 0.00000 0.00000; energy -249273.989109
O1 -0.02655 0.00219 0.02742
O2 0.00214 0.00283 -0.00149
O3 0.00064 0.00030 0.00047
O4 -0.02186 0.02636 0.00996
Pb1 0.00208 0.00883 -0.01146
Pb2 -0.02069 0.02074 0.01701
Pb3 -0.00028 -0.00337 -0.00053
Pb4 0.10256 -0.03450 -0.03839
Pb5 -0.00390 0.00219 0.00421
Pb6 -0.00330 -0.00561 0.00069
Pb7 -0.00088 0.00086 0.00098
Pb8 -0.00227 0.00045 0.00158
Pb9 -0.01159 -0.01866 0.00662
Pb10 0.00021 -0.00090 -0.00123
Pb11 -0.00003 -0.00109 0.00044
K1 0.00026 0.00047 0.00083
K2 0.00537 0.00016 -0.00046
K3 -0.00057 -0.00027 0.00019
K4 -0.00053 0.00042 -0.00040
K5 0.00135 0.00033 0.00023
K6 -0.00132 0.00253 0.00012
K7 0.00287 -0.00292 -0.00091
K8 -0.00004 -0.00012 -0.00032
K9 0.00079 0.00140 0.00011
K10 0.00107 -0.00035 0.00183
K11 -0.00296 -0.00089 -0.00245
K12 -0.00325 -0.00039 -0.00124
K13 -0.00020 -0.00029 -0.00027
K14 0.00041 -0.00024 0.00025
K15 0.00010 0.00009 0.00059
K16 -0.00432 -0.00161 0.00151
Br1 -0.00043 0.00005 0.00003
Br2 0.00102 0.00066 -0.00051
Br3 0.00047 0.00023 -0.00082
Br4 0.00029 -0.00261 0.00028
Br5 -0.00070 -0.00016 -0.00135
Br6 -0.01296 -0.00313 -0.01045
Br7 -0.00016 0.00005 -0.00079
Br8 0.00045 0.00061 -0.00054
Br9 -0.00341 0.00054 0.00021
Br10 -0.00259 0.00210 0.00122
Br11 0.00122 -0.00137 0.00108
Br12 -0.00205 -0.00047 -0.00169
Br13 -0.00044 -0.00260 -0.00043
Br14 0.00076 0.00052 -0.00115
Br15 -0.00190 0.00486 0.00028
Br16 -0.00023 0.00037 -0.00007
Br17 -0.00424 -0.00161 0.00020
Br18 0.00018 -0.00085 0.00080
Br19 -0.00076 0.00081 0.00073
Br20 0.00129 0.00126 -0.00101
Br21 0.00061 0.00065 -0.00031
Br22 0.00016 0.00009 0.00009
Br23 0.00098 0.00122 0.00006
Br24 0.00110 0.00088 0.00070
Br25 -0.00113 0.00040 -0.00094
Br26 0.00076 -0.00016 -0.00218
Br27 0.00026 -0.00020 -0.00029
Br28 -0.00036 0.00024 -0.00014
Br29 -0.00037 -0.00041 0.00065
Br30 0.00057 -0.00035 -0.00111
Br31 -0.00042 -0.00011 -0.00024
Br32 0.00440 -0.00005 0.00002
Ca1 0.00232 -0.00042 0.00179

Pb4 moved by -0.00656 0.01349 0.00001; energy -249273.988759
O1 -0.01250 0.01841 0.00953
O2 0.00200 0.00284 -0.00090
O3 0.00053 0.00035 0.00089
O4 -0.02857 0.07922 0.02024
Pb1 -0.00544 0.02143 -0.02185
Pb2 -0.02775 0.00384 0.02597
Pb3 -0.00017 -0.00367 -0.00108
Pb4 0.07355 -0.12739 -0.03725
Pb5 -0.00502 0.00336 0.00565
Pb6 0.00266 0.00645 0.00190
Pb7 -0.00087 0.00004 0.00034
Pb8 -0.00234 0.00033 0.00079
Pb9 0.00321 -0.00678 -0.00459
Pb10 0.00016 -0.00083 -0.00211
Pb11 -0.00190 0.00003 -0.00054
K1 0.00041 0.00054 0.00094
K2 0.00246 -0.00165 -0.00154
K3 -0.00023 -0.00023 0.00006
K4 -0.00066 0.00040 -0.00073
K5 0.00071 0.00077 0.00200
K6 -0.00103 0.00126 -0.00021
K7 0.00428 0.00271 0.00275
K8 -0.00007 -0.00012 -0.00022
K9 -0.00060 0.00394 0.00040
K10 0.00124 -0.00087 0.00025
K11 -0.00043 -0.00223 -0.00079
K12 -0.00178 -0.00043 -0.00031
K13 0.00019 0.00071 -0.00069
K14 0.00046 -0.00039 0.00020
K15 0.00021 0.00028 0.00048
K16 -0.00165 -0.00162 0.00104
Br1 -0.00053 -0.00011 0.00025
Br2 0.00065 0.00136 -0.00018
Br3 -0.00009 -0.00099 -0.00095
Br4 0.00186 -0.00347 -0.00164
Br5 0.00065 0.00010 -0.00248
Br6 -0.00145 0.00343 -0.00015
Br7 -0.00011 0.00003 -0.00097
Br8 0.00080 0.00040 -0.00027
Br9 -0.00137 -0.00207 0.00269
Br10 -0.00208 0.00466 0.00180
Br11 0.00401 -0.00073 0.00116
Br12 -0.00135 -0.00048 -0.00261
Br13 0.00011 -0.00383 0.00025
Br14 0.00080 -0.00010 -0.00129
Br15 -0.00194 0.00042 0.00042
Br16 -0.00021 0.00044 -0.00002
Br17 -0.00375 -0.00163 0.00135
Br18 0.00041 0.00011 0.00015
Br19 -0.00080 0.00035 -0.00007
Br20 -0.00008 -0.00011 -0.00078
Br21 0.00041 0.00089 -0.00107
Br22 0.00025 0.00012 0.00031
Br23 -0.00003 -0.00110 -0.00008
Br24 0.00122 0.00009 0.00070
Br25 -0.00117 0.00064 -0.00108
Br26 -0.00003 0.00082 0.00100
Br27 -0.00001 -0.00010 -0.00023
Br28 -0.00044 -0.00080 0.00092
Br29 -0.00013 -0.00056 0.00083
Br30 0.00052 -0.00047 -0.00103
Br31 -0.00024 0.00010 -0.00023
Br32 0.00109 0.00206 0.00027
Ca1 0.00195 -0.00015 0.00241

Pb4 moved by 0.00656 -0.01349 -0.00001; energy -249273.988757
O1 0.01401 -0.01835 -0.00917
O2 0.00193 0.00272 -0.00062
O3 0.00087 0.00067 0.00027
O4 0.03349 -0.08181 -0.02434
Pb1 0.00443 -0.02272 0.01830
Pb2 0.02564 -0.00362 -0.02394
Pb3 -0.00186 -0.00219 0.00189
Pb4 -0.07649 0.13272 0.03762
Pb5 0.00422 -0.00320 -0.00496
Pb6 -0.00287 -0.00699 -0.00008
Pb7 0.00005 0.00022 -0.00190
Pb8 -0.00184 -0.00055 0.00138
Pb9 -0.00338 0.00174 0.00519
Pb10 -0.00030 -0.00064 -0.00226
Pb11 0.00187 -0.00555 -0.00085
K1 0.00047 0.00050 0.00047
K2 -0.00115 0.00140 0.00212
K3 0.00018 -0.00055 -0.00001
K4 0.00019 0.00028 0.00078
K5 -0.00048 -0.00044 -0.00192
K6 0.00336 -0.00276 0.00190
K7 -0.00422 -0.00236 -0.00261
K8 -0.00014 -0.00008 0.00005
K9 0.00115 -0.00355 0.00064
K10 0.00035 0.00085 0.00044
K11 0.00023 0.00207 0.00035
K12 0.00138 -0.00022 0.00086
K13 -0.00069 0.00044 -0.00032
K14 0.00077 -0.00008 -0.00032
K15 0.00008 0.00002 0.00033
K16 0.00188 0.00124 -0.00085
Br1 0.00003 -0.00037 -0.00066
Br2 -0.00091 -0.00056 0.00002
Br3 -0.00050 0.00095 -0.00036
Br4 -0.00168 0.00425 0.00234
Br5 -0.00072 -0.00168 0.00164
Br6 0.00063 -0.00388 0.00023
Br7 0.00016 -0.00008 -0.00047
Br8 0.00018 0.00117 0.00006
Br9 -0.00066 0.00295 -0.00284
Br10 0.00247 -0.00299 0.00023
Br11 -0.00465 0.00046 -0.00191
Br12 0.00132 0.00196 0.00398
Br13 -0.00122 0.00269 -0.00129
Br14 -0.00055 0.00222 0.00054
Br15 0.00203 -0.00159 0.00011
Br16 -0.00028 0.00045 -0.00010
Br17 0.00341 0.00182 -0.00109
Br18 -0.00002 0.00155 -0.00099
Br19 0.00015 -0.00108 -0.00142
Br20 -0.00032 0.00067 -0.00013
Br21 0.00023 0.00004 -0.00028
Br22 0.00054 -0.00001 0.00059
Br23 0.00080 0.00024 -0.00028
Br24 -0.00050 0.00222 -0.00028
Br25 -0.00019 -0.00040 0.00093
Br26 0.00007 -0.00044 0.00075
Br27 -0.00041 -0.00017 -0.00032
Br28 0.00101 0.00158 -0.00024
Br29 -0.00085 0.00015 0.00114
Br30 -0.00013 0.00060 0.00133
Br31 0.00001 -0.00055 0.00011
Br32 -0.00228 -0.00138 -0.00020
Ca1 -0.00031 -0.00002 0.00042

Pb4 moved by -0.00317 -0.00381 0.01416; energy -249273.989111
O1 -0.02682 -0.00400 0.05510
O2 0.00281 0.00358 -0.00314
O3 0.00219 0.00175 -0.00194
O4 -0.00562 -0.00173 0.01530
Pb1 0.00570 -0.00875 -0.00737
Pb2 -0.01445 0.02500 0.00221
Pb3 -0.00191 -0.00212 0.00577
Pb4 0.04898 0.00248 -0.09597
Pb5 -0.00312 0.00125 0.00320
Pb6 -0.00259 -0.00465 -0.00039
Pb7 -0.00109 0.00061 0.00259
Pb8 -0.00256 -0.00101 0.00377
Pb9 -0.01500 -0.02203 0.00339
Pb10 -0.00085 -0.00117 0.00061
Pb11 0.00076 -0.00325 0.00134
K1 0.00031 0.00061 0.00157
K2 0.00294 -0.00079 0.00853
K3 -0.00009 -0.00049 0.00104
K4 0.00048 0.00001 0.00019
K5 0.00074 0.00130 0.00097
K6 0.00111 -0.00140 -0.00065
K7 0.00084 0.00132 -0.00184
K8 0.00005 -0.00015 0.00077
K9 0.00055 0.00057 -0.00106
K10 -0.00044 -0.00061 0.00258
K11 0.00099 0.00033 -0.00186
K12 -0.00036 -0.00004 0.00104
K13 -0.00047 -0.00033 0.00018
K14 0.00062 -0.00021 0.00086
K15 0.00003 0.00023 0.00123
K16 -0.00147 0.00039 -0.00193
Br1 0.00001 -0.00057 -0.00223
Br2 0.00048 0.00063 -0.00016
Br3 0.00023 0.00010 -0.00084
Br4 -0.00117 -0.00035 0.00350
Br5 0.00002 -0.00051 -0.00059
Br6 0.00840 0.00195 0.01278
Br7 -0.00019 -0.00019 -0.00174
Br8 0.00011 0.00075 -0.00145
Br9 -0.00302 0.00364 -0.00118
Br10 -0.00097 0.00236 -0.00180
Br11 -0.00098 -0.00058 0.00215
Br12 -0.00041 -0.00077 -0.00105
Br13 -0.00055 -0.00141 -0.00081
Br14 0.00044 0.00119 -0.00105
Br15 0.00003 0.00419 0.00149
Br16 -0.00084 0.00077 -0.00117
Br17 -0.00215 -0.00046 0.00365
Br18 -0.00026 0.00079 -0.00099
Br19 -0.00044 -0.00047 -0.00117
Br20 0.00143 0.00154 -0.00124
Br21 0.00010 0.00000 -0.00117
Br22 0.00014 0.00012 -0.00043
Br23 0.00129 0.00012 0.00216
Br24 0.00052 0.00134 0.00127
Br25 -0.00047 -0.00001 -0.00112
Br26 0.00094 -0.00025 -0.00244
Br27 -0.00010 -0.00010 -0.00133
Br28 -0.00009 0.00062 -0.00045
Br29 -0.00011 -0.00026 -0.00015
Br30 0.00065 -0.00037 -0.00184
Br31 0.00008 -0.00034 -0.00111
Br32 0.00273 -0.00045 0.00116
Ca1 0.00186 0.00024 0.00328

Pb4 moved by 0.00317 0.00381 -0.01416; energy -249273.989093
O1 0.03201 0.00463 -0.05895
O2 0.00112 0.00199 0.00163
O3 -0.00079 -0.00071 0.00308
O4 0.00728 0.00725 -0.01771
Pb1 -0.00677 0.00785 0.00336
Pb2 0.01200 -0.02509 0.00036
Pb3 -0.00015 -0.00372 -0.00490
Pb4 -0.05211 -0.00623 0.09923
Pb5 0.00238 -0.00111 -0.00257
Pb6 0.00238 0.00406 0.00222
Pb7 0.00027 -0.00036 -0.00415
Pb8 -0.00161 0.00077 -0.00161
Pb9 0.01513 0.01736 -0.00291
Pb10 0.00069 -0.00030 -0.00498
Pb11 -0.00077 -0.00226 -0.00271
K1 0.00057 0.00043 -0.00016
K2 -0.00169 0.00056 -0.00813
K3 0.00004 -0.00029 -0.00099
K4 -0.00093 0.00065 -0.00016
K5 -0.00052 -0.00096 -0.00090
K6 0.00125 -0.00011 0.00236
K7 -0.00073 -0.00090 0.00202
K8 -0.00025 -0.00005 -0.00094
K9 -0.00002 -0.00022 0.00210
K10 0.00200 0.00059 -0.00186
K11 -0.00116 -0.00049 0.00141
K12 -0.00003 -0.00062 -0.00048
K13 -0.00004 0.00148 -0.00119
K14 0.00061 -0.00026 -0.00098
K15 0.00026 0.00007 -0.00042
K16 0.00170 -0.00076 0.00211
Br1 -0.00051 0.00008 0.00180
Br2 -0.00076 0.00016 0.00000
Br3 -0.00082 -0.00015 -0.00047
Br4 0.00136 0.00115 -0.00281
Br5 -0.00002 -0.00113 -0.00030
Br6 -0.00947 -0.00247 -0.01282
Br7 0.00024 0.00014 0.00030
Br8 0.00087 0.00083 0.00123
Br9 0.00104 -0.00275 0.00097
Br10 0.00133 -0.00065 0.00382
Br11 0.00040 0.00030 -0.00288
Br12 0.00037 0.00227 0.00240
Br13 -0.00055 0.00027 -0.00019
Br14 -0.00019 0.00092 0.00029
Br15 0.00007 -0.00524 -0.00096
Br16 0.00034 0.00013 0.00104
Br17 0.00180 0.00052 -0.00343
Br18 0.00065 0.00086 0.00014
Br19 -0.00021 -0.00026 -0.00033
Br20 -0.00186 -0.00101 0.00033
Br21 0.00053 0.00093 -0.00017
Br22 0.00066 -0.00001 0.00133
Br23 -0.00050 -0.00098 -0.00252
Br24 0.00017 0.00098 -0.00085
Br25 -0.00088 0.00023 0.00099
Br26 -0.00092 0.00065 0.00422
Br27 -0.00033 -0.00016 0.00079
Br28 0.00064 0.00017 0.00114
Br29 -0.00087 -0.00016 0.00211
Br30 -0.00026 0.00051 0.00215
Br31 -0.00031 -0.00010 0.00099
Br32 -0.00396 0.00116 -0.00108
Ca1 -0.00022 -0.00042 -0.00043

Pb5 moved by 0.01500 0.00000 0.00000; energy -249273.989452
O1 -0.00134 -0.00097 0.00188
O2 0.00240 0.00443 -0.00101
O3 0.00022 0.00227 0.00056
O4 -0.00029 0.00430 -0.00018
Pb1 -0.00332 -0.00027 -0.00336
Pb2 -0.00014 0.00011 0.00057
Pb3 0.00484 -0.00463 0.00092
Pb4 0.00378 -0.00487 -0.00367
Pb5 -0.05708 -0.00519 0.01037
Pb6 0.00807 -0.00498 0.00153
Pb7 0.00047 -0.00154 -0.00210
Pb8 -0.00616 -0.00205 0.00003
Pb9 0.00184 -0.00172 0.00048
Pb10 -0.00020 -0.00274 -0.00186
Pb11 -0.00036 -0.00243 -0.00088
K1 -0.00041 0.00131 0.00211
K2 0.00077 -0.00013 0.00001
K3 0.00002 -0.00045 0.00026
K4 0.00210 0.00301 -0.00018
K5 0.00759 0.00043 0.00097
K6 -0.00141 0.00013 0.00091
K7 -0.00012 -0.00046 0.00036
K8 0.00005 0.00013 0.00019
K9 0.00228 0.00205 -0.00145
K10 -0.00014 -0.00288 -0.00033
K11 0.00336 0.00225 0.00122
K12 -0.00049 -0.00025 0.00034
K13 -0.00016 0.00060 -0.00020
K14 0.00016 0.00129 -0.00243
K15 0.00147 -0.00038 -0.00080
K16 -0.00061 -0.00021 0.00116
Br1 -0.00061 -0.00006 -0.00079
Br2 0.00188 -0.00257 -0.00050
Br3 -0.00360 -0.00012 0.00117
Br4 0.00081 0.00060 0.00062
Br5 0.02337 -0.00847 -0.01952
Br6 0.00004 0.00050 0.00069
Br7 -0.00125 -0.00011 -0.00151
Br8 0.00028 0.00069 0.00025
Br9 -0.00143 0.00030 0.00037
Br10 -0.00040 0.00128 0.00116
Br11 -0.00070 -0.00117 -0.00004
Br12 -0.00010 0.00075 0.00079
Br13 0.01353 0.01065 -0.00038
Br14 0.00011 0.00094 -0.00036
Br15 0.00114 0.00079 -0.00031
Br16 -0.00111 0.00109 -0.00033
Br17 -0.00235 -0.00055 0.00012
Br18 0.00032 0.00075 -0.00045
Br19 -0.00029 -0.00034 -0.00087
Br20 -0.00035 0.00036 -0.00122
Br21 -0.00487 -0.00065 0.00101
Br22 0.00075 0.00015 0.00113
Br23 -0.00049 -0.00009 -0.00140
Br24 0.00482 0.00286 0.00791
Br25 0.00145 0.00111 -0.00030
Br26 -0.00017 0.00067 0.00119
Br27 0.00026 -0.00002 -0.00010
Br28 0.00104 0.00420 0.00213
Br29 -0.00018 -0.00027 0.00088
Br30 0.00135 0.00127 0.00237
Br31 -0.00062 -0.00027 -0.00005
Br32 -0.00135 -0.00036 -0.00094
Ca1 0.00154 -0.00007 0.00186

Pb5 moved by -0.01500 0.00000 0.00000; energy -249273.989470
O1 0.00270 0.00104 -0.00146
O2 0.00154 0.00115 -0.00051
O3 0.00118 -0.00123 0.00060
O4 0.00203 0.00077 -0.00233
Pb1 0.00220 -0.00064 -0.00046
Pb2 -0.00239 0.00003 0.00190
Pb3 -0.00691 -0.00123 -0.00009
Pb4 -0.00324 0.00199 0.00244
Pb5 0.05501 0.00521 -0.00833
Pb6 -0.00826 0.00445 0.00028
Pb7 -0.00128 0.00176 0.00052
Pb8 0.00201 0.00180 0.00213
Pb9 -0.00192 -0.00311 0.00007
Pb10 0.00004 0.00127 -0.00252
Pb11 0.00035 -0.00307 -0.00049
K1 0.00127 -0.00027 -0.00069
K2 0.00053 -0.00010 0.00053
K3 -0.00007 -0.00033 -0.00021
K4 -0.00255 -0.00233 0.00021
K5 -0.00729 -0.00009 -0.00090
K6 0.00375 -0.00162 0.00080
K7 0.00023 0.00083 -0.00020
K8 -0.00025 -0.00032 -0.00037
K9 -0.00174 -0.00169 0.00249
K10 0.00172 0.00287 0.00103
K11 -0.00354 -0.00245 -0.00167
K12 0.00008 -0.00041 0.00019
K13 -0.00036 0.00055 -0.00081
K14 0.00108 -0.00176 0.00231
K15 -0.00118 0.00070 0.00162
K16 0.00082 -0.00017 -0.00094
Br1 0.00012 -0.00042 0.00038
Br2 -0.00220 0.00331 0.00032
Br3 0.00300 0.00006 -0.00248
Br4 -0.00063 0.00022 0.00006
Br5 -0.02246 0.00637 0.01747
Br6 -0.00075 -0.00092 -0.00058
Br7 0.00130 0.00005 0.00006
Br8 0.00070 0.00089 -0.00046
Br9 -0.00056 0.00061 -0.00057
Br10 0.00076 0.00044 0.00081
Br11 0.00009 0.00090 -0.00071
Br12 0.00006 0.00073 0.00056
Br13 -0.01423 -0.01111 -0.00063
Br14 0.00015 0.00117 -0.00040
Br15 -0.00102 -0.00187 0.00082
Br16 0.00062 -0.00019 0.00022
Br17 0.00200 0.00064 0.00011
Br18 0.00006 0.00089 -0.00039
Br19 -0.00036 -0.00038 -0.00061
Br20 -0.00006 0.00018 0.00031
Br21 0.00557 0.00161 -0.00239
Br22 0.00005 -0.00004 -0.00023
Br23 0.00127 -0.00078 0.00104
Br24 -0.00434 -0.00046 -0.00795
Br25 -0.00255 -0.00105 0.00036
Br26 0.00020 -0.00027 0.00061
Br27 -0.00068 -0.00024 -0.00044
Br28 -0.00052 -0.00341 -0.00146
Br29 -0.00079 -0.00014 0.00109
Br30 -0.00100 -0.00111 -0.00198
Br31 0.00038 -0.00018 -0.00007
Br32 0.00016 0.00105 0.00101
Ca1 0.00011 -0.00011 0.00098

Pb5 moved by -0.00656 0.01349 0.00001; energy -249273.989584
O1 0.00193 0.00013 -0.00085
O2 0.00390 0.00138 -0.00286
O3 0.00207 -0.00488 0.00051
O4 0.00200 -0.00156 0.00060
Pb1 -0.00023 0.00502 -0.00680
Pb2 -0.00141 0.00044 0.00122
Pb3 -0.00653 0.00132 -0.00035
Pb4 -0.00317 0.00243 0.00206
Pb5 0.01901 -0.03493 -0.00494
Pb6 -0.00619 0.00161 -0.00250
Pb7 -0.00120 0.00108 0.00094
Pb8 -0.00236 0.00585 0.00756
Pb9 -0.00101 -0.00288 0.00037
Pb10 -0.00150 0.00207 -0.00262
Pb11 0.00042 -0.00328 -0.00104
K1 0.00126 -0.00087 -0.00045
K2 0.00049 -0.00006 0.00048
K3 -0.00007 -0.00018 -0.00014
K4 0.00197 0.00408 -0.00012
K5 -0.00247 -0.00292 -0.00043
K6 0.00303 -0.00166 0.00120
K7 0.00002 0.00062 -0.00018
K8 0.00020 0.00011 -0.00010
K9 0.00006 -0.00191 -0.00026
K10 -0.00166 0.00521 0.00023
K11 0.00125 -0.00201 0.00105
K12 0.00004 -0.00033 0.00044
K13 -0.00031 0.00050 -0.00084
K14 0.00251 -0.00093 -0.00274
K15 -0.00152 0.00002 0.00179
K16 0.00033 0.00147 0.00225
Br1 0.00021 -0.00027 0.00054
Br2 -0.00216 0.00571 0.00058
Br3 0.00002 -0.00046 -0.00071
Br4 -0.00044 0.00047 0.00092
Br5 -0.01464 0.00968 0.01275
Br6 -0.00020 -0.00078 -0.00052
Br7 0.00051 0.00082 -0.00056
Br8 0.00064 0.00103 -0.00015
Br9 -0.00075 0.00069 -0.00042
Br10 0.00072 -0.00086 0.00032
Br11 -0.00182 -0.00155 -0.00038
Br12 0.00011 0.00079 0.00072
Br13 0.00265 0.00781 -0.00053
Br14 0.00012 0.00131 -0.00039
Br15 0.00079 -0.00282 0.00075
Br16 0.00032 -0.00155 0.00030
Br17 0.00154 0.00105 -0.00014
Br18 0.00007 0.00085 -0.00043
Br19 -0.00036 -0.00031 -0.00068
Br20 -0.00011 0.00026 0.00006
Br21 0.00122 0.00248 -0.00107
Br22 0.00107 -0.00129 0.00122
Br23 0.00129 -0.00114 0.00110
Br24 -0.00254 0.00427 -0.00653
Br25 -0.00004 0.00171 0.00020
Br26 0.00020 -0.00038 0.00051
Br27 -0.00071 -0.00012 -0.00102
Br28 0.00201 -0.00341 -0.00129
Br29 -0.00081 -0.00008 0.00149
Br30 -0.00006 0.00085 -0.00155
Br31 0.00053 -0.00036 -0.00006
Br32 -0.00054 0.00108 0.00033
Ca1 0.00033 -0.00044 0.00115

Pb5 moved by 0.00656 -0.01349 -0.00001; energy -249273.989574
O1 -0.00055 -0.00006 0.00126
O2 0.00003 0.00420 0.00132
O3 -0.00068 0.00589 0.00063
O4 -0.00026 0.00661 -0.00310
Pb1 -0.00086 -0.00592 0.00296
Pb2 -0.00112 -0.00029 0.00126
Pb3 0.00451 -0.00717 0.00117
Pb4 0.00370 -0.00528 -0.00328
Pb5 -0.02063 0.03548 0.00637
Pb6 0.00600 -0.00221 0.00425
Pb7 0.00039 -0.00087 -0.00250
Pb8 -0.00175 -0.00606 -0.00534
Pb9 0.00093 -0.00194 0.00020
Pb10 0.00134 -0.00353 -0.00174
Pb11 -0.00043 -0.00223 -0.00033
K1 -0.00039 0.00192 0.00187
K2 0.00081 -0.00018 0.00005
K3 0.00002 -0.00060 0.00019
K4 -0.00245 -0.00343 0.00015
K5 0.00268 0.00327 0.00048
K6 -0.00068 0.00018 0.00052
K7 0.00009 -0.00024 0.00034
K8 -0.00041 -0.00031 -0.00007
K9 0.00047 0.00226 0.00131
K10 0.00326 -0.00524 0.00046
K11 -0.00142 0.00187 -0.00148
K12 -0.00045 -0.00033 0.00010
K13 -0.00021 0.00065 -0.00018
K14 -0.00130 0.00049 0.00262
K15 0.00180 0.00027 -0.00096
K16 -0.00012 -0.00186 -0.00205
Br1 -0.00071 -0.00022 -0.00095
Br2 0.00176 -0.00540 -0.00081
Br3 -0.00061 0.00042 -0.00058
Br4 0.00063 0.00036 -0.00023
Br5 0.01529 -0.01150 -0.01437
Br6 -0.00052 0.00034 0.00062
Br7 -0.00046 -0.00088 -0.00088
Br8 0.00035 0.00055 -0.00006
Br9 -0.00124 0.00021 0.00022
Br10 -0.00036 0.00256 0.00165
Br11 0.00122 0.00128 -0.00036
Br12 -0.00015 0.00070 0.00063
Br13 -0.00345 -0.00862 -0.00050
Br14 0.00014 0.00080 -0.00037
Br15 -0.00067 0.00175 -0.00022
Br16 -0.00082 0.00244 -0.00041
Br17 -0.00189 -0.00096 0.00036
Br18 0.00031 0.00079 -0.00041
Br19 -0.00030 -0.00041 -0.00080
Br20 -0.00030 0.00029 -0.00099
Br21 -0.00059 -0.00154 -0.00027
Br22 -0.00027 0.00140 -0.00033
Br23 -0.00050 0.00028 -0.00146
Br24 0.00308 -0.00192 0.00667
Br25 -0.00104 -0.00170 -0.00009
Br26 -0.00017 0.00078 0.00128
Br27 0.00028 -0.00013 0.00047
Br28 -0.00148 0.00425 0.00195
Br29 -0.00016 -0.00034 0.00047
Br30 0.00043 -0.00069 0.00191
Br31 -0.00077 -0.00009 -0.00006
Br32 -0.00066 -0.00040 -0.00027
Ca1 0.00132 0.00026 0.00168

Pb5 moved by -0.00317 -0.00381 0.01416; energy -249273.989424
O1 0.00252 0.00074 -0.00244
O2 0.00182 0.00058 -0.00025
O3 0.00079 0.00260 0.00024
O4 0.00256 0.00053 -0.00234
Pb1 -0.00074 -0.00390 -0.00273
Pb2 -0.00179 0.00044 0.00335
Pb3 0.00463 -0.00658 -0.00035
Pb4 -0.00358 0.00242 0.00275
Pb5 0.02127 0.01027 -0.05722
Pb6 0.00590 -0.00645 -0.00282
Pb7 -0.00272 0.00497 0.00546
Pb8 -0.00110 0.00214 -0.00189
Pb9 0.00000 -0.00279 0.00364
Pb10 -0.00071 -0.00139 -0.00056
Pb11 -0.00026 -0.00310 0.00308
K1 0.00164 0.00079 0.00325
K2 0.00047 -0.00007 0.00155
K3 0.00007 -0.00032 0.00101
K4 -0.00108 -0.00150 -0.00082
K5 -0.00135 0.00123 -0.00393
K6 0.00113 -0.00057 0.00458
K7 0.00015 0.00002 0.00100
K8 -0.00007 -0.00009 0.00024
K9 -0.00132 -0.00192 0.00163
K10 0.00143 -0.00126 -0.00200
K11 0.00010 0.00165 -0.00264
K12 0.00000 -0.00011 0.00159
K13 -0.00018 0.00049 0.00073
K14 -0.00181 -0.00367 0.00256
K15 -0.00115 0.00106 -0.00041
K16 0.00084 0.00050 -0.00086
Br1 -0.00073 -0.00043 -0.00122
Br2 -0.00008 0.00150 0.00459
Br3 -0.00237 0.00096 0.00236
Br4 0.00046 0.00148 -0.00112
Br5 -0.01933 0.00568 0.02444
Br6 -0.00056 -0.00092 -0.00118
Br7 -0.00042 -0.00059 -0.00080
Br8 0.00055 0.00119 -0.00176
Br9 -0.00137 0.00106 -0.00169
Br10 0.00012 0.00193 0.00412
Br11 0.00047 0.00055 0.00014
Br12 -0.00031 0.00052 -0.00118
Br13 -0.00826 -0.00968 0.00492
Br14 0.00015 0.00124 -0.00157
Br15 0.00033 0.00035 0.00091
Br16 -0.00164 0.00193 -0.00029
Br17 0.00042 -0.00006 -0.00062
Br18 0.00020 0.00085 -0.00156
Br19 -0.00027 -0.00052 -0.00188
Br20 -0.00039 0.00043 -0.00214
Br21 0.00282 0.00021 0.00112
Br22 0.00064 0.00084 0.00069
Br23 0.00020 -0.00006 -0.00141
Br24 0.00465 0.00031 0.02017
Br25 -0.00597 0.00193 0.00184
Br26 0.00028 -0.00180 -0.00240
Br27 -0.00081 -0.00097 -0.00101
Br28 0.00168 -0.00030 0.00440
Br29 0.00036 -0.00013 -0.00102
Br30 0.00159 -0.00366 -0.00376
Br31 0.00065 -0.00031 -0.00061
Br32 -0.00136 -0.00039 -0.00104
Ca1 0.00083 0.00014 0.00314

Pb5 moved by 0.00317 0.00381 -0.01416; energy -249273.989404
O1 -0.00115 -0.00066 0.00285
O2 0.00211 0.00494 -0.00123
O3 0.00061 -0.00157 0.00093
O4 -0.00082 0.00454 -0.00019
Pb1 -0.00038 0.00300 -0.00105
Pb2 -0.00074 -0.00029 -0.00085
Pb3 -0.00665 0.00070 0.00116
Pb4 0.00411 -0.00528 -0.00397
Pb5 -0.02273 -0.00983 0.05957
Pb6 -0.00607 0.00591 0.00467
Pb7 0.00187 -0.00465 -0.00695
Pb8 -0.00306 -0.00233 0.00395
Pb9 -0.00008 -0.00204 -0.00306
Pb10 0.00054 -0.00006 -0.00383
Pb11 0.00025 -0.00242 -0.00443
K1 -0.00074 0.00024 -0.00181
K2 0.00083 -0.00017 -0.00101
K3 -0.00012 -0.00046 -0.00096
K4 0.00062 0.00216 0.00084
K5 0.00154 -0.00088 0.00399
K6 0.00121 -0.00091 -0.00288
K7 -0.00004 0.00035 -0.00083
K8 -0.00013 -0.00011 -0.00042
K9 0.00186 0.00228 -0.00058
K10 0.00015 0.00123 0.00268
K11 -0.00026 -0.00181 0.00222
K12 -0.00042 -0.00055 -0.00105
K13 -0.00034 0.00066 -0.00173
K14 0.00300 0.00313 -0.00266
K15 0.00144 -0.00075 0.00120
K16 -0.00063 -0.00090 0.00108
Br1 0.00023 -0.00006 0.00081
Br2 -0.00020 -0.00070 -0.00472
Br3 0.00178 -0.00101 -0.00367
Br4 -0.00027 -0.00067 0.00180
Br5 0.02066 -0.00795 -0.02654
Br6 -0.00015 0.00049 0.00128
Br7 0.00047 0.00053 -0.00063
Br8 0.00044 0.00038 0.00153
Br9 -0.00063 -0.00015 0.00148
Br10 0.00024 -0.00021 -0.00214
Br11 -0.00108 -0.00082 -0.00090
Br12 0.00027 0.00096 0.00251
Br13 0.00727 0.00871 -0.00586
Br14 0.00011 0.00088 0.00080
Br15 -0.00022 -0.00143 -0.00041
Br16 0.00113 -0.00102 0.00019
Br17 -0.00077 0.00014 0.00083
Br18 0.00019 0.00080 0.00072
Br19 -0.00038 -0.00020 0.00039
Br20 -0.00003 0.00011 0.00122
Br21 -0.00216 0.00073 -0.00244
Br22 0.00016 -0.00072 0.00022
Br23 0.00057 -0.00080 0.00104
Br24 -0.00463 0.00219 -0.02073
Br25 0.00469 -0.00177 -0.00184
Br26 -0.00025 0.00216 0.00417
Br27 0.00038 0.00070 0.00047
Br28 -0.00114 0.00113 -0.00368
Br29 -0.00134 -0.00028 0.00297
Br30 -0.00124 0.00377 0.00419
Br31 -0.00087 -0.00015 0.00049
Br32 0.00016 0.00108 0.00110
Ca1 0.00081 -0.00031 -0.00030

Pb6 moved by 0.01500 0.00000 0.00000; energy -249273.989331
O1 -0.00055 -0.00265 0.00045
O2 0.00353 0.00259 -0.00331
O3 0.00139 -0.00135 -0.00075
O4 0.00079 -0.00044 0.00080
Pb1 0.00703 0.00469 -0.00487
Pb2 -0.00090 0.00122 0.00106
Pb3 0.00008 -0.00193 0.00074
Pb4 0.00343 0.00316 -0.00128
Pb5 0.00783 -0.00276 0.00776
Pb6 -0.07315 0.01044 0.01830
Pb7 -0.00101 0.00020 0.00123
Pb8 0.00025 0.00278 0.00714
Pb9 -0.00259 0.00093 0.00531
Pb10 -0.00214 0.00001 -0.00094
Pb11 0.00107 -0.00293 -0.00043
K1 0.00080 0.00049 0.00116
K2 0.00077 0.00011 0.00046
K3 -0.00005 -0.00032 0.00024
K4 0.00238 -0.00196 -0.00106
K5 0.00289 0.00344 -0.00185
K6 0.00250 -0.00141 -0.00156
K7 -0.00165 0.00082 -0.00214
K8 0.00028 -0.00027 -0.00034
K9 0.00720 0.00104 0.00219
K10 -0.00083 0.00043 0.00112
K11 -0.00293 -0.00112 -0.00044
K12 -0.00007 -0.00086 0.00055
K13 -0.00037 0.00121 0.00157
K14 0.00051 -0.00063 0.00012
K15 -0.00308 0.00026 -0.00056
K16 -0.00082 -0.00398 -0.00023
Br1 -0.00018 -0.00056 -0.00071
Br2 0.00045 0.00264 -0.00050
Br3 0.02778 -0.00993 -0.02113
Br4 -0.00161 -0.00005 0.00145
Br5 -0.00335 -0.00066 0.00017
Br6 -0.00080 -0.00017 0.00031
Br7 -0.00005 -0.00054 0.00012
Br8 0.00050 0.00078 -0.00040
Br9 -0.00208 0.00018 -0.00096
Br10 -0.00044 -0.00051 0.00093
Br11 -0.00390 0.00000 -0.00042
Br12 0.00003 0.00069 0.00072
Br13 -0.00413 -0.00222 -0.00036
Br14 -0.00050 0.00123 -0.00096
Br15 0.00449 0.00492 -0.00070
Br16 -0.00147 -0.00005 -0.00005
Br17 0.00734 0.00233 -0.00181
Br18 -0.00006 0.00071 -0.00039
Br19 0.00000 -0.00012 -0.00135
Br20 0.00108 0.00007 0.00022
Br21 0.00194 -0.00028 -0.00031
Br22 0.00183 0.00118 0.00177
Br23 0.01033 -0.00329 0.00454
Br24 0.01090 -0.00711 -0.00620
Br25 -0.00243 0.00095 -0.00119
Br26 0.00032 -0.00081 -0.00077
Br27 -0.00060 0.00014 -0.00152
Br28 0.00064 -0.00157 -0.00215
Br29 -0.00059 -0.00017 0.00071
Br30 0.00045 0.00027 -0.00161
Br31 0.00036 -0.00019 -0.00014
Br32 0.00086 0.00070 0.00091
Ca1 0.00028 0.00022 0.00136

Pb6 moved by -0.01500 0.00000 0.00000; energy -249273.989329
O1 0.00193 0.00271 -0.00004
O2 0.00040 0.00298 0.00179
O3 0.00000 0.00236 0.00191
O4 0.00098 0.00551 -0.00331
Pb1 -0.00816 -0.00550 0.00103
Pb2 -0.00164 -0.00107 0.00141
Pb3 -0.00212 -0.00393 0.00008
Pb4 -0.00292 -0.00606 0.00007
Pb5 -0.00850 0.00286 -0.00708
Pb6 0.07394 -0.01109 -0.01733
Pb7 0.00020 0.00004 -0.00278
Pb8 -0.00440 -0.00299 -0.00497
Pb9 0.00250 -0.00573 -0.00475
Pb10 0.00199 -0.00147 -0.00344
Pb11 -0.00107 -0.00258 -0.00094
K1 0.00007 0.00055 0.00026
K2 0.00053 -0.00034 0.00008
K3 0.00001 -0.00046 -0.00019
K4 -0.00285 0.00264 0.00110
K5 -0.00268 -0.00312 0.00193
K6 -0.00013 -0.00008 0.00325
K7 0.00172 -0.00044 0.00232
K8 -0.00049 0.00007 0.00017
K9 -0.00673 -0.00068 -0.00119
K10 0.00243 -0.00045 -0.00045
K11 0.00274 0.00096 0.00002
K12 -0.00034 0.00019 -0.00001
K13 -0.00015 -0.00005 -0.00256
K14 0.00071 0.00017 -0.00024
K15 0.00337 0.00004 0.00137
K16 0.00106 0.00357 0.00043
Br1 -0.00032 0.00007 0.00030
Br2 -0.00073 -0.00184 0.00034
Br3 -0.02968 0.01043 0.02115
Br4 0.00178 0.00085 -0.00076
Br5 0.00338 -0.00101 -0.00107
Br6 0.00008 -0.00025 -0.00022
Br7 0.00010 0.00048 -0.00156
Br8 0.00048 0.00080 0.00019
Br9 0.00008 0.00072 0.00077
Br10 0.00081 0.00221 0.00104
Br11 0.00330 -0.00029 -0.00032
Br12 -0.00007 0.00079 0.00063
Br13 0.00301 0.00107 -0.00066
Br14 0.00075 0.00089 0.00019
Br15 -0.00428 -0.00573 0.00118
Br16 0.00097 0.00094 -0.00006
Br17 -0.00792 -0.00256 0.00198
Br18 0.00044 0.00093 -0.00045
Br19 -0.00066 -0.00060 -0.00013
Br20 -0.00149 0.00047 -0.00113
Br21 -0.00130 0.00121 -0.00103
Br22 -0.00104 -0.00108 -0.00088
Br23 -0.00982 0.00263 -0.00533
Br24 -0.00955 0.00884 0.00650
Br25 0.00107 -0.00071 0.00106
Br26 -0.00029 0.00120 0.00257
Br27 0.00017 -0.00040 0.00097
Br28 0.00003 0.00237 0.00297
Br29 -0.00039 -0.00025 0.00126
Br30 -0.00006 -0.00014 0.00191
Br31 -0.00059 -0.00027 0.00002
Br32 -0.00205 0.00000 -0.00083
Ca1 0.00136 -0.00040 0.00147

Pb6 moved by -0.00656 0.01349 0.00001; energy -249273.989338
O1 -0.00066 -0.00170 0.00067
O2 0.00131 0.00301 -0.00016
O3 -0.00003 0.00044 0.00081
O4 -0.00171 0.00017 0.00061
Pb1 0.00506 -0.00471 -0.00169
Pb2 -0.00071 0.00103 0.00022
Pb3 -0.00104 -0.00197 0.00035
Pb4 0.00365 0.00559 -0.00096
Pb5 -0.00813 0.00115 -0.00974
Pb6 0.04166 -0.06018 -0.00821
Pb7 -0.00003 0.00021 -0.00134
Pb8 -0.00270 -0.00074 -0.00041
Pb9 0.00094 -0.00149 0.00545
Pb10 0.00124 -0.00099 -0.00215
Pb11 -0.00045 -0.00318 -0.00064
K1 0.00019 0.00048 0.00035
K2 0.00093 0.00002 0.00020
K3 -0.00009 -0.00041 0.00009
K4 -0.00214 0.00233 0.00099
K5 -0.00012 -0.00259 -0.00088
K6 -0.00037 -0.00003 0.00352
K7 0.00239 -0.00055 -0.00207
K8 -0.00039 0.00001 0.00020
K9 -0.00263 -0.00286 -0.00024
K10 0.00190 0.00187 0.00314
K11 0.00043 0.00528 -0.00108
K12 -0.00057 0.00026 0.00020
K13 -0.00017 -0.00037 -0.00217
K14 0.00033 0.00036 -0.00037
K15 0.00190 -0.00093 0.00126
K16 -0.00255 0.00529 -0.00112
Br1 -0.00032 -0.00004 0.00004
Br2 0.00049 -0.00262 -0.00005
Br3 -0.01990 0.01090 0.01368
Br4 0.00078 0.00170 0.00051
Br5 0.00209 -0.00177 -0.00009
Br6 -0.00116 -0.00181 0.00014
Br7 -0.00003 0.00052 -0.00121
Br8 0.00045 0.00083 0.00011
Br9 -0.00112 0.00154 -0.00034
Br10 -0.00070 -0.00010 0.00024
Br11 0.00052 -0.00137 0.00001
Br12 -0.00028 0.00077 0.00088
Br13 0.00204 0.00200 -0.00078
Br14 0.00061 0.00106 0.00010
Br15 -0.00041 0.01938 -0.00100
Br16 0.00032 0.00024 -0.00010
Br17 -0.00107 0.00262 -0.00223
Br18 0.00040 0.00075 -0.00052
Br19 -0.00053 -0.00053 -0.00012
Br20 -0.00079 0.00135 -0.00127
Br21 -0.00090 -0.00058 0.00186
Br22 -0.00034 -0.00079 -0.00079
Br23 -0.00865 0.00812 -0.00762
Br24 -0.00987 0.01225 0.00757
Br25 0.00104 -0.00131 0.00114
Br26 -0.00004 -0.00016 -0.00009
Br27 0.00002 -0.00027 0.00010
Br28 0.00039 0.00419 0.00257
Br29 -0.00040 -0.00021 0.00105
Br30 -0.00007 0.00048 0.00124
Br31 -0.00044 -0.00024 -0.00009
Br32 -0.00091 -0.00119 -0.00105
Ca1 0.00134 -0.00049 0.00124

Pb6 moved by 0.00656 -0.01349 -0.00001; energy -249273.989345
O1 0.00204 0.00175 -0.00026
O2 0.00262 0.00255 -0.00133
O3 0.00142 0.00062 0.00034
O4 0.00343 0.00490 -0.00312
Pb1 -0.00618 0.00381 -0.00210
Pb2 -0.00183 -0.00088 0.00225
Pb3 -0.00101 -0.00391 0.00048
Pb4 -0.00310 -0.00846 -0.00025
Pb5 0.00749 -0.00101 0.01051
Pb6 -0.04198 0.05925 0.01002
Pb7 -0.00078 0.00004 -0.00023
Pb8 -0.00147 0.00049 0.00251
Pb9 -0.00106 -0.00332 -0.00489
Pb10 -0.00140 -0.00049 -0.00224
Pb11 0.00045 -0.00232 -0.00075
K1 0.00068 0.00056 0.00107
K2 0.00037 -0.00025 0.00033
K3 0.00004 -0.00037 -0.00005
K4 0.00169 -0.00168 -0.00095
K5 0.00034 0.00295 0.00094
K6 0.00274 -0.00147 -0.00185
K7 -0.00230 0.00091 0.00224
K8 0.00019 -0.00021 -0.00038
K9 0.00319 0.00322 0.00129
K10 -0.00030 -0.00190 -0.00243
K11 -0.00063 -0.00551 0.00066
K12 0.00016 -0.00092 0.00033
K13 -0.00035 0.00153 0.00116
K14 0.00089 -0.00084 0.00026
K15 -0.00161 0.00125 -0.00048
K16 0.00275 -0.00565 0.00130
Br1 -0.00017 -0.00044 -0.00045
Br2 -0.00076 0.00343 -0.00013
Br3 0.01846 -0.01076 -0.01424
Br4 -0.00061 -0.00089 0.00019
Br5 -0.00207 0.00010 -0.00083
Br6 0.00044 0.00139 -0.00004
Br7 0.00009 -0.00059 -0.00023
Br8 0.00054 0.00074 -0.00032
Br9 -0.00087 -0.00064 0.00015
Br10 0.00107 0.00181 0.00171
Br11 -0.00112 0.00110 -0.00076
Br12 0.00025 0.00071 0.00048
Br13 -0.00317 -0.00318 -0.00025
Br14 -0.00036 0.00105 -0.00086
Br15 0.00091 -0.01944 0.00143
Br16 -0.00082 0.00067 -0.00001
Br17 0.00062 -0.00275 0.00239
Br18 -0.00002 0.00089 -0.00032
Br19 -0.00012 -0.00019 -0.00136
Br20 0.00038 -0.00081 0.00037
Br21 0.00156 0.00152 -0.00324
Br22 0.00115 0.00092 0.00170
Br23 0.00917 -0.00885 0.00681
Br24 0.01145 -0.01059 -0.00735
Br25 -0.00242 0.00156 -0.00129
Br26 0.00007 0.00055 0.00190
Br27 -0.00044 0.00000 -0.00063
Br28 0.00019 -0.00341 -0.00189
Br29 -0.00058 -0.00021 0.00092
Br30 0.00046 -0.00036 -0.00093
Br31 0.00020 -0.00021 -0.00003
Br32 -0.00027 0.00190 0.00114
Ca1 0.00030 0.00032 0.00158

Pb6 moved by -0.00317 -0.00381 0.01416; energy -249273.989413
O1 0.00031 -0.00065 0.00055
O2 0.00289 0.00330 -0.00353
O3 0.00162 -0.00061 -0.00004
O4 0.00225 0.00279 -0.00032
Pb1 -0.00517 0.00020 -0.00598
Pb2 -0.00130 -0.00008 0.00126
Pb3 -0.00194 -0.00314 0.00057
Pb4 -0.00153 -0.00381 -0.00123
Pb5 -0.00033 -0.00255 -0.00386
Pb6 0.03034 0.01102 -0.05746
Pb7 -0.00048 -0.00063 0.00219
Pb8 -0.00114 0.00192 0.00615
Pb9 0.00170 0.00093 -0.00054
Pb10 -0.00012 0.00007 -0.00017
Pb11 0.00036 -0.00254 0.00137
K1 0.00044 0.00030 0.00154
K2 0.00043 -0.00006 0.00097
K3 -0.00004 -0.00007 0.00117
K4 -0.00192 0.00205 0.00024
K5 -0.00223 -0.00240 0.00044
K6 0.00076 -0.00053 0.00077
K7 -0.00338 -0.00261 0.00396
K8 -0.00019 -0.00007 0.00092
K9 0.00090 0.00105 -0.00321
K10 0.00137 0.00191 -0.00109
K11 0.00054 -0.00132 -0.00171
K12 0.00002 -0.00076 0.00121
K13 0.00000 0.00140 0.00238
K14 0.00104 -0.00024 0.00053
K15 0.00035 -0.00008 0.00447
K16 0.00166 -0.00247 -0.00200
Br1 -0.00026 -0.00057 -0.00135
Br2 -0.00055 0.00019 0.00111
Br3 -0.03034 0.00940 0.02800
Br4 0.00058 0.00063 0.00065
Br5 -0.00009 -0.00026 0.00112
Br6 0.00046 0.00073 0.00013
Br7 0.00026 0.00036 -0.00223
Br8 0.00024 0.00096 -0.00126
Br9 -0.00183 -0.00025 -0.00068
Br10 0.00073 0.00161 0.00296
Br11 0.00041 -0.00005 0.00119
Br12 0.00027 0.00088 -0.00032
Br13 0.00077 0.00039 0.00031
Br14 -0.00059 0.00120 -0.00155
Br15 -0.00208 -0.01092 0.00435
Br16 -0.00040 -0.00011 -0.00069
Br17 -0.00226 -0.00160 0.00399
Br18 0.00021 0.00060 -0.00119
Br19 0.00007 -0.00003 -0.00232
Br20 0.00056 -0.00102 -0.00275
Br21 0.00038 0.00387 -0.00261
Br22 -0.00021 -0.00085 -0.00091
Br23 0.00773 -0.00673 0.01724
Br24 0.00056 0.00056 0.00451
Br25 -0.00005 -0.00013 0.00019
Br26 -0.00001 -0.00031 -0.00050
Br27 -0.00055 0.00015 -0.00182
Br28 -0.00087 -0.00078 0.00295
Br29 -0.00013 -0.00052 -0.00023
Br30 -0.00009 0.00036 -0.00073
Br31 0.00008 -0.00005 -0.00092
Br32 -0.00089 0.00030 0.00023
Ca1 0.00071 -0.00034 0.00359

Pb6 moved by 0.00317 0.00381 -0.01416; energy -249273.989385
O1 0.00107 0.00072 -0.00014
O2 0.00104 0.00226 0.00203
O3 -0.00023 0.00165 0.00120
O4 -0.00051 0.00228 -0.00220
Pb1 0.00404 -0.00112 0.00219
Pb2 -0.00123 0.00023 0.00122
Pb3 -0.00013 -0.00273 0.00025
Pb4 0.00207 0.00096 0.00002
Pb5 -0.00045 0.00269 0.00437
Pb6 -0.02893 -0.01272 0.05912
Pb7 -0.00033 0.00088 -0.00376
Pb8 -0.00303 -0.00216 -0.00402
Pb9 -0.00179 -0.00578 0.00115
Pb10 -0.00003 -0.00154 -0.00422
Pb11 -0.00036 -0.00297 -0.00274
K1 0.00043 0.00073 -0.00012
K2 0.00088 -0.00018 -0.00043
K3 -0.00001 -0.00071 -0.00113
K4 0.00144 -0.00136 -0.00019
K5 0.00241 0.00270 -0.00038
K6 0.00158 -0.00096 0.00097
K7 0.00353 0.00303 -0.00385
K8 -0.00002 -0.00013 -0.00109
K9 -0.00038 -0.00072 0.00426
K10 0.00023 -0.00191 0.00179
K11 -0.00070 0.00119 0.00126
K12 -0.00043 0.00010 -0.00068
K13 -0.00052 -0.00025 -0.00341
K14 0.00019 -0.00023 -0.00065
K15 -0.00004 0.00039 -0.00361
K16 -0.00145 0.00210 0.00222
Br1 -0.00023 0.00009 0.00094
Br2 0.00027 0.00058 -0.00126
Br3 0.02850 -0.00889 -0.02854
Br4 -0.00040 0.00019 0.00003
Br5 0.00015 -0.00142 -0.00202
Br6 -0.00117 -0.00117 -0.00004
Br7 -0.00020 -0.00042 0.00079
Br8 0.00074 0.00061 0.00104
Br9 -0.00017 0.00117 0.00048
Br10 -0.00037 0.00010 -0.00099
Br11 -0.00099 -0.00024 -0.00194
Br12 -0.00031 0.00059 0.00167
Br13 -0.00186 -0.00151 -0.00132
Br14 0.00084 0.00092 0.00079
Br15 0.00223 0.01000 -0.00377
Br16 -0.00008 0.00101 0.00058
Br17 0.00189 0.00169 -0.00380
Br18 0.00017 0.00104 0.00034
Br19 -0.00073 -0.00070 0.00084
Br20 -0.00099 0.00159 0.00186
Br21 0.00025 -0.00287 0.00124
Br22 0.00100 0.00096 0.00180
Br23 -0.00758 0.00623 -0.01849
Br24 0.00029 0.00167 -0.00407
Br25 -0.00129 0.00035 -0.00031
Br26 0.00004 0.00070 0.00229
Br27 0.00013 -0.00041 0.00129
Br28 0.00158 0.00165 -0.00202
Br29 -0.00084 0.00011 0.00220
Br30 0.00047 -0.00022 0.00106
Br31 -0.00032 -0.00040 0.00081
Br32 -0.00032 0.00038 -0.00018
Ca1 0.00094 0.00016 -0.00075

Pb7 moved by 0.01500 0.00000 0.00000; energy -249273.989399
O1 0.00095 0.00023 0.00108
O2 0.01915 -0.00473 0.00496
O3 0.00422 0.00011 -0.00260
O4 0.00086 0.00264 -0.00062
Pb1 -0.00050 -0.00024 -0.00245
Pb2 -0.00336 -0.00034 -0.00049
Pb3 -0.00182 -0.00275 0.00046
Pb4 0.00074 -0.00172 -0.00131
Pb5 0.00049 -0.00038 -0.00201
Pb6 -0.00068 -0.00015 0.00074
Pb7 -0.06400 0.00746 -0.00698
Pb8 -0.01042 0.00643 -0.00539
Pb9 0.00003 -0.00278 -0.00040
Pb10 -0.00308 -0.00802 0.00204
Pb11 -0.00326 -0.00362 -0.00176
K1 0.00445 -0.00405 -0.00031
K2 0.00163 -0.00190 -0.00313
K3 -0.00042 0.00295 0.00109
K4 0.00012 0.00027 -0.00008
K5 0.00029 0.00031 0.00031
K6 0.00117 -0.00064 0.00091
K7 0.00063 0.00036 -0.00042
K8 0.00651 -0.00062 -0.00012
K9 0.00028 0.00021 0.00050
K10 0.00059 -0.00015 0.00062
K11 -0.00016 -0.00013 -0.00028
K12 0.00139 -0.00001 0.00409
K13 0.00033 0.00007 -0.00046
K14 0.00039 -0.00130 0.00021
K15 0.00054 0.00104 0.00631
K16 0.00014 -0.00020 0.00016
Br1 -0.00060 -0.00059 -0.00032
Br2 -0.00011 0.00078 -0.00011
Br3 -0.00018 -0.00007 -0.00102
Br4 0.00030 0.00016 0.00072
Br5 -0.00063 -0.00061 0.00022
Br6 -0.00092 -0.00016 0.00020
Br7 -0.00316 -0.00093 -0.00235
Br8 0.00181 -0.00201 0.00062
Br9 -0.00103 0.00081 -0.00005
Br10 0.00024 0.00088 0.00105
Br11 -0.00019 -0.00020 -0.00008
Br12 0.00240 0.00015 0.00253
Br13 -0.00069 -0.00091 -0.00044
Br14 0.00338 0.00251 -0.00012
Br15 0.00001 -0.00063 0.00038
Br16 -0.00035 -0.00090 0.00113
Br17 -0.00016 0.00018 0.00037
Br18 -0.00153 0.00043 -0.00083
Br19 -0.00343 -0.00018 -0.00015
Br20 -0.00010 0.00011 -0.00045
Br21 0.00100 0.00010 -0.00076
Br22 -0.00015 0.00113 -0.00057
Br23 0.00030 -0.00041 -0.00017
Br24 0.00069 0.00101 0.00065
Br25 -0.00113 0.00036 0.00008
Br26 0.00336 0.00183 0.00227
Br27 0.01783 0.00470 -0.00078
Br28 0.00168 0.00064 0.00140
Br29 -0.00032 0.00093 0.00101
Br30 0.00466 -0.00110 -0.00125
Br31 0.01269 -0.00491 0.00216
Br32 -0.00002 0.00034 -0.00012
Ca1 0.00712 0.00821 0.00016

Pb7 moved by -0.01500 0.00000 0.00000; energy -249273.989413
O1 0.00040 -0.00018 -0.00066
O2 -0.01508 0.01018 -0.00620
O3 -0.00281 0.00098 0.00373
O4 0.00088 0.00245 -0.00190
Pb1 -0.00063 -0.00068 -0.00132
Pb2 0.00084 0.00051 0.00296
Pb3 -0.00026 -0.00313 0.00035
Pb4 -0.00019 -0.00116 0.00008
Pb5 -0.00125 0.00053 0.00270
Pb6 0.00052 -0.00039 0.00111
Pb7 0.06283 -0.00781 0.00551
Pb8 0.00607 -0.00668 0.00757
Pb9 -0.00011 -0.00204 0.00094
Pb10 0.00307 0.00644 -0.00648
Pb11 0.00326 -0.00189 0.00036
K1 -0.00356 0.00503 0.00169
K2 -0.00033 0.00169 0.00370
K3 0.00037 -0.00370 -0.00104
K4 -0.00058 0.00040 0.00011
K5 -0.00008 0.00001 -0.00024
K6 0.00118 -0.00084 0.00081
K7 -0.00052 0.00001 0.00060
K8 -0.00672 0.00044 -0.00008
K9 0.00025 0.00014 0.00055
K10 0.00100 0.00013 0.00007
K11 -0.00002 -0.00003 -0.00014
K12 -0.00180 -0.00064 -0.00352
K13 -0.00084 0.00107 -0.00055
K14 0.00084 0.00085 -0.00033
K15 -0.00021 -0.00074 -0.00556
K16 0.00007 -0.00019 0.00006
Br1 0.00012 0.00013 -0.00008
Br2 -0.00017 0.00000 -0.00006
Br3 -0.00041 0.00002 -0.00029
Br4 -0.00012 0.00066 -0.00004
Br5 0.00069 -0.00107 -0.00116
Br6 0.00021 -0.00027 -0.00011
Br7 0.00323 0.00090 0.00095
Br8 -0.00086 0.00358 -0.00083
Br9 -0.00097 0.00009 -0.00015
Br10 0.00012 0.00082 0.00091
Br11 -0.00041 -0.00007 -0.00067
Br12 -0.00251 0.00132 -0.00116
Br13 -0.00041 -0.00023 -0.00058
Br14 -0.00309 -0.00042 -0.00059
Br15 0.00011 -0.00045 0.00013
Br16 -0.00013 0.00179 -0.00122
Br17 -0.00019 -0.00009 -0.00014
Br18 0.00191 0.00120 -0.00002
Br19 0.00278 -0.00051 -0.00135
Br20 -0.00031 0.00044 -0.00047
Br21 -0.00037 0.00084 -0.00058
Br22 0.00092 -0.00104 0.00148
Br23 0.00048 -0.00044 -0.00021
Br24 0.00000 0.00130 -0.00025
Br25 -0.00021 -0.00013 -0.00021
Br26 -0.00336 -0.00150 -0.00050
Br27 -0.01663 -0.00434 0.00008
Br28 -0.00113 0.00015 -0.00073
Br29 -0.00067 -0.00134 0.00098
Br30 -0.00423 0.00119 0.00144
Br31 -0.01428 0.00487 -0.00236
Br32 -0.00117 0.00035 0.00018
Ca1 -0.00553 -0.00852 0.00269

Pb7 moved by -0.00656 0.01349 0.00001; energy -249273.989195
O1 0.00148 0.00238 -0.00158
O2 -0.01620 0.04928 -0.04446
O3 -0.00421 -0.00301 0.00535
O4 0.00046 0.00266 -0.00068
Pb1 -0.00037 -0.00073 -0.00260
Pb2 -0.00015 -0.00258 0.00009
Pb3 0.00060 0.00023 -0.00034
Pb4 -0.00059 -0.00172 -0.00011
Pb5 -0.00223 0.00052 0.00567
Pb6 0.00024 -0.00021 0.00033
Pb7 0.03450 -0.08588 0.04994
Pb8 0.01181 -0.00459 -0.00913
Pb9 -0.00223 -0.00142 0.00671
Pb10 -0.00701 0.02083 -0.00920
Pb11 0.00141 0.00333 -0.00238
K1 -0.00519 0.00309 0.00134
K2 -0.00123 0.00013 0.00255
K3 0.00234 0.00003 -0.00052
K4 -0.00037 0.00050 -0.00039
K5 -0.00012 0.00004 -0.00005
K6 0.00141 -0.00064 0.00089
K7 0.00020 0.00032 -0.00008
K8 -0.00299 0.00054 0.00019
K9 0.00004 0.00023 0.00032
K10 0.00067 0.00054 -0.00055
K11 0.00011 -0.00005 0.00004
K12 -0.00052 -0.00183 -0.00091
K13 -0.00162 0.00229 -0.00045
K14 0.00077 0.00283 0.00075
K15 0.00019 -0.00322 -0.00242
K16 0.00010 -0.00024 0.00005
Br1 -0.00103 -0.00163 -0.00044
Br2 -0.00020 -0.00030 -0.00012
Br3 -0.00043 0.00007 -0.00021
Br4 -0.00014 0.00056 0.00084
Br5 0.00151 -0.00125 -0.00180
Br6 -0.00001 -0.00015 0.00009
Br7 0.00154 0.00088 0.00010
Br8 -0.00203 -0.00056 0.00085
Br9 0.00042 -0.00094 0.00045
Br10 0.00002 0.00080 0.00157
Br11 -0.00029 -0.00008 -0.00020
Br12 -0.00195 0.00173 0.00158
Br13 -0.00046 0.00070 0.00003
Br14 -0.00113 -0.00168 0.00139
Br15 -0.00001 -0.00051 0.00033
Br16 -0.00096 -0.00017 -0.00109
Br17 0.00040 -0.00016 -0.00162
Br18 0.00052 -0.00036 -0.00035
Br19 0.00107 -0.00002 -0.00138
Br20 -0.00099 -0.00069 -0.00068
Br21 -0.00112 0.00036 -0.00118
Br22 0.00325 -0.00052 0.00206
Br23 0.00077 -0.00086 0.00031
Br24 -0.00057 0.00157 -0.00065
Br25 0.00090 -0.00111 -0.00018
Br26 -0.00082 0.00800 0.00069
Br27 0.00248 0.00557 -0.00190
Br28 0.00024 0.00170 0.00150
Br29 0.00119 -0.00278 0.00011
Br30 -0.00133 0.00525 0.00082
Br31 -0.01303 0.00729 -0.00151
Br32 -0.00120 0.00097 -0.00034
Ca1 0.00205 -0.00532 0.00257

Pb7 moved by 0.00656 -0.01349 -0.00001; energy -249273.989199
O1 -0.00012 -0.00233 0.00200
O2 0.01985 -0.04167 0.03985
O3 0.00558 0.00410 -0.00417
O4 0.00127 0.00244 -0.00183
Pb1 -0.00075 -0.00018 -0.00118
Pb2 -0.00239 0.00274 0.00236
Pb3 -0.00265 -0.00609 0.00115
Pb4 0.00114 -0.00116 -0.00114
Pb5 0.00149 -0.00038 -0.00502
Pb6 -0.00042 -0.00033 0.00152
Pb7 -0.03461 0.08349 -0.04813
Pb8 -0.01597 0.00433 0.01132
Pb9 0.00214 -0.00340 -0.00616
Pb10 0.00682 -0.02207 0.00460
Pb11 -0.00146 -0.00891 0.00105
K1 0.00614 -0.00205 0.00004
K2 0.00252 -0.00037 -0.00202
K3 -0.00239 -0.00083 0.00056
K4 -0.00009 0.00018 0.00043
K5 0.00033 0.00030 0.00012
K6 0.00094 -0.00084 0.00082
K7 -0.00009 0.00006 0.00024
K8 0.00277 -0.00075 -0.00036
K9 0.00049 0.00013 0.00072
K10 0.00092 -0.00055 0.00124
K11 -0.00028 -0.00011 -0.00046
K12 0.00010 0.00119 0.00142
K13 0.00112 -0.00116 -0.00056
K14 0.00046 -0.00331 -0.00088
K15 0.00012 0.00352 0.00324
K16 0.00012 -0.00015 0.00017
Br1 0.00052 0.00115 0.00003
Br2 -0.00008 0.00109 -0.00004
Br3 -0.00016 -0.00012 -0.00110
Br4 0.00033 0.00025 -0.00016
Br5 -0.00146 -0.00043 0.00088
Br6 -0.00070 -0.00027 0.00001
Br7 -0.00148 -0.00094 -0.00153
Br8 0.00304 0.00213 -0.00107
Br9 -0.00242 0.00185 -0.00066
Br10 0.00034 0.00090 0.00039
Br11 -0.00031 -0.00019 -0.00054
Br12 0.00190 -0.00027 -0.00022
Br13 -0.00065 -0.00184 -0.00105
Br14 0.00142 0.00379 -0.00215
Br15 0.00013 -0.00057 0.00018
Br16 0.00047 0.00108 0.00097
Br17 -0.00076 0.00025 0.00185
Br18 -0.00013 0.00202 -0.00048
Br19 -0.00173 -0.00070 -0.00010
Br20 0.00058 0.00124 -0.00024
Br21 0.00177 0.00058 -0.00017
Br22 -0.00244 0.00064 -0.00115
Br23 0.00001 0.00000 -0.00068
Br24 0.00126 0.00075 0.00106
Br25 -0.00226 0.00134 0.00006
Br26 0.00083 -0.00706 0.00148
Br27 -0.00291 -0.00588 0.00134
Br28 0.00031 -0.00092 -0.00083
Br29 -0.00216 0.00239 0.00185
Br30 0.00185 -0.00533 -0.00093
Br31 0.01218 -0.00764 0.00136
Br32 0.00000 -0.00028 0.00040
Ca1 -0.00040 0.00516 0.00027

Pb7 moved by -0.00317 -0.00381 0.01416; energy -249273.988966
O1 0.00240 -0.00021 -0.00231
O2 0.00957 -0.04059 0.06677
O3 0.00076 0.00868 -0.00130
O4 0.00278 0.00343 -0.00563
Pb1 -0.00115 -0.00140 0.00277
Pb2 -0.00179 0.00104 0.00839
Pb3 -0.00356 -0.00640 0.00027
Pb4 -0.00131 -0.00089 0.00257
Pb5 -0.00137 0.00130 0.00588
Pb6 0.00191 0.00000 0.00464
Pb7 0.00548 0.06787 -0.10803
Pb8 -0.01518 -0.01124 0.02115
Pb9 -0.00078 -0.00185 0.00564
Pb10 0.01142 -0.02019 -0.00930
Pb11 -0.00061 -0.01028 -0.00254
K1 -0.00071 0.00164 -0.00238
K2 -0.00144 0.00110 0.00127
K3 0.00028 -0.00129 -0.00223
K4 -0.00046 0.00027 0.00096
K5 -0.00013 0.00004 0.00061
K6 0.00126 -0.00080 0.00169
K7 -0.00093 0.00005 0.00150
K8 -0.00168 0.00014 -0.00126
K9 0.00017 0.00006 0.00176
K10 0.00117 -0.00039 0.00174
K11 0.00007 0.00006 0.00100
K12 0.00184 0.00061 -0.00035
K13 0.00049 0.00067 -0.00098
K14 0.00137 0.00109 -0.00101
K15 0.00581 0.00134 0.00306
K16 0.00034 -0.00019 0.00115
Br1 0.00088 0.00126 0.00197
Br2 -0.00034 -0.00002 -0.00097
Br3 -0.00013 -0.00021 -0.00173
Br4 0.00032 0.00066 -0.00157
Br5 0.00137 -0.00142 -0.00252
Br6 -0.00030 -0.00032 -0.00074
Br7 0.00093 0.00030 0.00115
Br8 0.00140 0.00281 0.00207
Br9 -0.00083 0.00069 -0.00075
Br10 0.00036 0.00059 -0.00104
Br11 -0.00044 0.00017 -0.00206
Br12 0.00091 0.00167 -0.00129
Br13 0.00028 -0.00088 -0.00229
Br14 -0.00019 0.00524 -0.00147
Br15 0.00032 -0.00019 -0.00082
Br16 0.00121 0.00168 0.00110
Br17 -0.00003 -0.00078 -0.00228
Br18 0.00094 0.00232 0.00045
Br19 0.00027 -0.00058 0.00039
Br20 -0.00057 0.00005 -0.00084
Br21 -0.00032 0.00006 -0.00165
Br22 -0.00176 -0.00019 0.00039
Br23 -0.00040 0.00005 -0.00224
Br24 -0.00037 0.00120 -0.00161
Br25 0.00008 0.00024 -0.00080
Br26 0.00040 -0.00478 0.00125
Br27 -0.00976 -0.00502 0.00592
Br28 -0.00140 -0.00052 -0.00411
Br29 -0.00283 0.00131 0.00491
Br30 -0.00418 0.00528 0.01650
Br31 0.00331 -0.00232 0.00251
Br32 -0.00152 0.00026 -0.00101
Ca1 -0.00363 -0.00230 -0.00232

Pb7 moved by 0.00317 0.00381 -0.01416; energy -249273.988955
O1 -0.00103 0.00024 0.00273
O2 -0.00682 0.05070 -0.07297
O3 0.00068 -0.00763 0.00243
O4 -0.00103 0.00166 0.00309
Pb1 0.00003 0.00049 -0.00654
Pb2 -0.00073 -0.00086 -0.00584
Pb3 0.00151 0.00055 0.00056
Pb4 0.00185 -0.00197 -0.00380
Pb5 0.00062 -0.00117 -0.00520
Pb6 -0.00209 -0.00055 -0.00280
Pb7 -0.00568 -0.07217 0.11214
Pb8 0.01114 0.01125 -0.01929
Pb9 0.00071 -0.00295 -0.00511
Pb10 -0.01163 0.01879 0.00493
Pb11 0.00059 0.00469 0.00113
K1 0.00156 -0.00057 0.00379
K2 0.00273 -0.00132 -0.00075
K3 -0.00032 0.00049 0.00226
K4 0.00000 0.00041 -0.00092
K5 0.00034 0.00029 -0.00053
K6 0.00109 -0.00068 0.00002
K7 0.00102 0.00032 -0.00132
K8 0.00147 -0.00035 0.00110
K9 0.00036 0.00029 -0.00071
K10 0.00042 0.00037 -0.00104
K11 -0.00024 -0.00022 -0.00143
K12 -0.00225 -0.00126 0.00086
K13 -0.00099 0.00047 -0.00004
K14 -0.00015 -0.00156 0.00089
K15 -0.00557 -0.00106 -0.00226
K16 -0.00012 -0.00020 -0.00094
Br1 -0.00138 -0.00175 -0.00238
Br2 0.00006 0.00081 0.00080
Br3 -0.00046 0.00016 0.00041
Br4 -0.00014 0.00017 0.00224
Br5 -0.00132 -0.00026 0.00158
Br6 -0.00040 -0.00012 0.00085
Br7 -0.00088 -0.00037 -0.00259
Br8 -0.00041 -0.00124 -0.00225
Br9 -0.00117 0.00022 0.00055
Br10 0.00000 0.00110 0.00299
Br11 -0.00016 -0.00045 0.00130
Br12 -0.00094 -0.00019 0.00265
Br13 -0.00139 -0.00025 0.00128
Br14 0.00044 -0.00310 0.00075
Br15 -0.00020 -0.00089 0.00133
Br16 -0.00171 -0.00078 -0.00123
Br17 -0.00032 0.00087 0.00250
Br18 -0.00055 -0.00065 -0.00128
Br19 -0.00092 -0.00015 -0.00185
Br20 0.00016 0.00051 -0.00006
Br21 0.00096 0.00088 0.00030
Br22 0.00256 0.00031 0.00051
Br23 0.00117 -0.00091 0.00187
Br24 0.00107 0.00112 0.00201
Br25 -0.00143 -0.00001 0.00067
Br26 -0.00039 0.00520 0.00065
Br27 0.00957 0.00486 -0.00645
Br28 0.00195 0.00131 0.00479
Br29 0.00185 -0.00172 -0.00293
Br30 0.00484 -0.00564 -0.01705
Br31 -0.00352 0.00186 -0.00259
Br32 0.00032 0.00042 0.00107
Ca1 0.00527 0.00216 0.00509

Pb8 moved by 0.01500 0.00000 0.00000; energy -249273.988878
O1 0.00033 -0.00028 0.00068
O2 0.06097 0.00806 -0.02992
O3 0.03545 -0.02096 -0.00336
O4 0.00079 0.00243 -0.00079
Pb1 -0.00254 -0.00035 -0.00267
Pb2 -0.00137 0.00020 0.00050
Pb3 -0.01359 -0.00487 0.00135
Pb4 0.00046 -0.00163 -0.00113
Pb5 -0.00448 -0.00227 -0.00018
Pb6 0.00228 0.00018 0.00261
Pb7 -0.00866 0.01156 -0.01350
Pb8 -0.13096 0.01692 0.04528
Pb9 0.00025 -0.00248 -0.00075
Pb10 0.01940 -0.02074 -0.01692
Pb11 0.00100 -0.00222 -0.00093
K1 0.00059 -0.00132 0.00105
K2 0.00104 -0.00024 -0.00012
K3 -0.00129 0.00077 0.00168
K4 0.00340 0.00125 -0.00227
K5 0.00101 -0.00050 0.00028
K6 0.00105 -0.00067 0.00094
K7 0.00007 0.00019 0.00014
K8 0.00351 -0.00062 0.00097
K9 0.00079 0.00016 -0.00028
K10 0.00298 -0.00305 0.00328
K11 -0.00002 0.00027 -0.00039
K12 -0.00027 -0.00045 0.00144
K13 -0.00031 0.00039 -0.00065
K14 0.00232 0.00043 -0.00018
K15 0.00525 0.00395 0.00092
K16 0.00028 -0.00029 0.00005
Br1 0.00094 0.00113 0.00049
Br2 -0.00048 0.00104 0.00005
Br3 -0.00140 0.00003 -0.00060
Br4 0.00013 0.00038 0.00066
Br5 0.00034 0.00000 -0.00023
Br6 -0.00046 -0.00007 0.00000
Br7 -0.00139 0.00070 -0.00104
Br8 0.00035 -0.00038 -0.00099
Br9 -0.00124 0.00047 -0.00002
Br10 0.00161 -0.00025 0.00139
Br11 0.00011 -0.00027 0.00022
Br12 -0.00023 0.00039 0.00121
Br13 0.00046 0.00267 0.00219
Br14 0.00098 0.00075 0.00038
Br15 0.00024 -0.00031 -0.00037
Br16 0.00211 -0.00233 0.00081
Br17 -0.00055 -0.00019 0.00045
Br18 -0.00043 0.00030 -0.00102
Br19 -0.00095 0.00010 -0.00080
Br20 0.00002 0.00019 -0.00058
Br21 0.00113 -0.00034 -0.00084
Br22 -0.00421 0.00042 -0.00052
Br23 0.00011 -0.00030 -0.00045
Br24 0.00082 0.00033 -0.00011
Br25 0.00006 0.00093 -0.00034
Br26 0.00076 0.00067 0.00322
Br27 0.00408 0.00189 -0.00411
Br28 0.01519 0.00471 0.01195
Br29 -0.00167 0.00044 0.00186
Br30 0.00451 0.00380 -0.00241
Br31 -0.00134 -0.00148 0.00087
Br32 -0.00039 0.00016 0.00003
Ca1 0.00100 0.00057 0.00149

Pb8 moved by -0.01500 0.00000 0.00000; energy -249273.988919
O1 0.00104 0.00035 -0.00026
O2 -0.06021 -0.00312 0.03173
O3 -0.03450 0.02335 0.00473
O4 0.00095 0.00266 -0.00172
Pb1 0.00140 -0.00055 -0.00110
Pb2 -0.00116 -0.00006 0.00198
Pb3 0.01139 -0.00108 -0.00054
Pb4 0.00009 -0.00125 -0.00010
Pb5 0.00369 0.00239 0.00083
Pb6 -0.00237 -0.00071 -0.00067
Pb7 0.00783 -0.01134 0.01192
Pb8 0.13107 -0.01776 -0.04624
Pb9 -0.00033 -0.00234 0.00132
Pb10 -0.01971 0.01956 0.01278
Pb11 -0.00100 -0.00328 -0.00043
K1 0.00027 0.00234 0.00036
K2 0.00026 0.00000 0.00067
K3 0.00122 -0.00155 -0.00162
K4 -0.00382 -0.00056 0.00226
K5 -0.00079 0.00082 -0.00022
K6 0.00129 -0.00081 0.00077
K7 0.00004 0.00019 0.00003
K8 -0.00367 0.00041 -0.00112
K9 -0.00024 0.00020 0.00132
K10 -0.00139 0.00305 -0.00263
K11 -0.00016 -0.00042 -0.00004
K12 -0.00014 -0.00021 -0.00089
K13 -0.00020 0.00076 -0.00036
K14 -0.00107 -0.00087 0.00006
K15 -0.00502 -0.00371 -0.00014
K16 -0.00006 -0.00010 0.00016
Br1 -0.00143 -0.00161 -0.00089
Br2 0.00020 -0.00025 -0.00021
Br3 0.00077 -0.00007 -0.00070
Br4 0.00005 0.00044 0.00001
Br5 -0.00030 -0.00167 -0.00069
Br6 -0.00026 -0.00035 0.00010
Br7 0.00143 -0.00075 -0.00040
Br8 0.00063 0.00194 0.00077
Br9 -0.00076 0.00043 -0.00018
Br10 -0.00123 0.00196 0.00056
Br11 -0.00071 -0.00001 -0.00096
Br12 0.00019 0.00109 0.00013
Br13 -0.00155 -0.00376 -0.00314
Br14 -0.00072 0.00137 -0.00114
Br15 -0.00012 -0.00075 0.00087
Br16 -0.00249 0.00323 -0.00089
Br17 0.00018 0.00026 -0.00023
Br18 0.00081 0.00134 0.00017
Br19 0.00029 -0.00082 -0.00069
Br20 -0.00043 0.00035 -0.00034
Br21 -0.00049 0.00127 -0.00049
Br22 0.00500 -0.00032 0.00142
Br23 0.00064 -0.00054 0.00004
Br24 -0.00011 0.00197 0.00052
Br25 -0.00140 -0.00069 0.00021
Br26 -0.00073 -0.00027 -0.00143
Br27 -0.00447 -0.00213 0.00351
Br28 -0.01514 -0.00422 -0.01201
Br29 0.00069 -0.00086 0.00011
Br30 -0.00411 -0.00374 0.00276
Br31 0.00107 0.00101 -0.00097
Br32 -0.00081 0.00053 0.00003
Ca1 0.00064 -0.00075 0.00135

Pb8 moved by -0.00656 0.01349 0.00001; energy -249273.989038
O1 0.00064 0.00019 0.00001
O2 -0.01954 0.01872 0.00799
O3 -0.03523 0.04849 -0.00072
O4 0.00093 0.00306 -0.00152
Pb1 -0.00008 -0.00334 -0.00161
Pb2 -0.00111 -0.00007 0.00143
Pb3 0.01156 0.02366 -0.00328
Pb4 -0.00031 -0.00116 -0.00131
Pb5 -0.00032 0.00619 0.00362
Pb6 0.00152 0.00019 0.00294
Pb7 0.00906 -0.00638 -0.00508
Pb8 0.07250 -0.09202 -0.02532
Pb9 -0.00014 -0.00218 0.00088
Pb10 -0.02760 0.00204 0.02241
Pb11 -0.00030 -0.00255 -0.00012
K1 -0.00180 0.00297 -0.00040
K2 0.00048 -0.00013 0.00058
K3 0.00124 -0.00133 0.00144
K4 -0.00122 -0.00129 -0.00039
K5 -0.00078 0.00180 -0.00084
K6 0.00121 -0.00079 0.00103
K7 -0.00005 0.00019 0.00021
K8 -0.00193 -0.00109 0.00029
K9 -0.00005 0.00016 0.00126
K10 -0.00344 0.00128 -0.00476
K11 0.00041 0.00017 -0.00061
K12 -0.00033 -0.00032 -0.00071
K13 -0.00056 0.00080 0.00015
K14 0.00095 0.00231 0.00029
K15 0.00151 -0.00158 -0.00012
K16 0.00013 -0.00026 0.00005
Br1 -0.00039 -0.00294 -0.00301
Br2 -0.00016 -0.00097 0.00013
Br3 -0.00031 0.00016 -0.00045
Br4 -0.00004 0.00056 0.00034
Br5 0.00090 -0.00193 -0.00137
Br6 -0.00003 -0.00017 0.00009
Br7 0.00104 -0.00146 -0.00062
Br8 -0.00039 0.00043 0.00032
Br9 -0.00094 0.00043 -0.00026
Br10 -0.00107 0.00165 0.00514
Br11 -0.00051 0.00042 -0.00038
Br12 -0.00015 0.00076 0.00041
Br13 -0.00086 -0.00184 -0.00227
Br14 -0.00035 0.00069 -0.00050
Br15 -0.00002 0.00043 0.00016
Br16 -0.00007 0.00628 0.00139
Br17 -0.00031 -0.00053 0.00003
Br18 0.00052 0.00126 -0.00040
Br19 0.00027 -0.00111 -0.00101
Br20 -0.00031 0.00033 -0.00086
Br21 -0.00262 -0.00149 0.00012
Br22 0.00377 0.00048 0.00160
Br23 0.00004 -0.00008 -0.00096
Br24 0.00005 0.00121 0.00008
Br25 0.00315 -0.00369 0.00114
Br26 -0.00093 0.00175 -0.00014
Br27 -0.00191 0.00114 0.00208
Br28 -0.00469 0.00104 -0.00353
Br29 0.00059 -0.00144 0.00043
Br30 -0.00200 -0.00185 0.00332
Br31 -0.00052 0.00157 -0.00064
Br32 -0.00081 0.00042 0.00000
Ca1 0.00168 0.00077 0.00185

Pb8 moved by 0.00656 -0.01349 -0.00001; energy -249273.989047
O1 0.00072 -0.00013 0.00042
O2 0.02352 -0.01321 -0.00941
O3 0.03343 -0.04191 0.00226
O4 0.00079 0.00204 -0.00100
Pb1 -0.00106 0.00242 -0.00217
Pb2 -0.00142 0.00022 0.00104
Pb3 -0.01349 -0.02913 0.00407
Pb4 0.00086 -0.00173 0.00006
Pb5 -0.00044 -0.00607 -0.00305
Pb6 -0.00163 -0.00072 -0.00103
Pb7 -0.00992 0.00683 0.00345
Pb8 -0.07329 0.08589 0.02668
Pb9 0.00005 -0.00264 -0.00031
Pb10 0.02705 -0.00353 -0.02640
Pb11 0.00029 -0.00295 -0.00124
K1 0.00269 -0.00193 0.00184
K2 0.00082 -0.00011 -0.00005
K3 -0.00129 0.00053 -0.00140
K4 0.00074 0.00197 0.00043
K5 0.00100 -0.00147 0.00090
K6 0.00113 -0.00069 0.00068
K7 0.00015 0.00018 -0.00004
K8 0.00172 0.00090 -0.00046
K9 0.00059 0.00020 -0.00022
K10 0.00498 -0.00128 0.00539
K11 -0.00058 -0.00033 0.00018
K12 -0.00009 -0.00034 0.00124
K13 0.00004 0.00035 -0.00116
K14 0.00026 -0.00281 -0.00041
K15 -0.00118 0.00191 0.00093
K16 0.00009 -0.00014 0.00016
Br1 -0.00010 0.00245 0.00258
Br2 -0.00011 0.00177 -0.00028
Br3 -0.00029 -0.00021 -0.00086
Br4 0.00022 0.00025 0.00034
Br5 -0.00087 0.00026 0.00047
Br6 -0.00068 -0.00026 0.00001
Br7 -0.00100 0.00140 -0.00082
Br8 0.00138 0.00115 -0.00054
Br9 -0.00106 0.00047 0.00006
Br10 0.00141 0.00009 -0.00316
Br11 -0.00009 -0.00069 -0.00037
Br12 0.00011 0.00072 0.00095
Br13 -0.00022 0.00068 0.00125
Br14 0.00062 0.00142 -0.00025
Br15 0.00014 -0.00149 0.00035
Br16 -0.00037 -0.00534 -0.00148
Br17 -0.00004 0.00061 0.00019
Br18 -0.00014 0.00039 -0.00044
Br19 -0.00093 0.00038 -0.00048
Br20 -0.00010 0.00022 -0.00006
Br21 0.00325 0.00241 -0.00144
Br22 -0.00296 -0.00036 -0.00069
Br23 0.00072 -0.00077 0.00057
Br24 0.00066 0.00109 0.00033
Br25 -0.00451 0.00393 -0.00127
Br26 0.00096 -0.00136 0.00194
Br27 0.00153 -0.00145 -0.00257
Br28 0.00525 -0.00027 0.00419
Br29 -0.00156 0.00102 0.00153
Br30 0.00240 0.00186 -0.00303
Br31 0.00026 -0.00203 0.00053
Br32 -0.00039 0.00027 0.00006
Ca1 -0.00002 -0.00093 0.00100

Pb8 moved by -0.00317 -0.00381 0.01416; energy -249273.989063
O1 0.00204 0.00095 -0.00188
O2 -0.04988 -0.01051 0.04512
O3 -0.00660 -0.00327 0.01806
O4 0.00171 0.00425 -0.00470
Pb1 -0.00160 -0.00163 0.00452
Pb2 -0.00199 -0.00005 0.00463
Pb3 0.00052 -0.00911 -0.00371
Pb4 -0.00011 -0.00200 0.00217
Pb5 0.00000 0.00538 -0.00190
Pb6 0.00441 0.00070 0.00652
Pb7 -0.00655 -0.01568 0.02001
Pb8 0.06675 0.01348 -0.09949
Pb9 -0.00071 -0.00237 0.00415
Pb10 -0.01419 0.02396 -0.00116
Pb11 -0.00079 -0.00333 0.00121
K1 0.00152 -0.00110 0.00017
K2 0.00040 -0.00002 0.00150
K3 0.00083 0.00165 0.00060
K4 -0.00278 -0.00059 -0.00002
K5 -0.00039 0.00048 -0.00075
K6 0.00115 -0.00063 0.00195
K7 -0.00009 0.00020 0.00136
K8 0.00037 0.00090 -0.00141
K9 0.00005 0.00037 0.00165
K10 0.00382 -0.00233 -0.00014
K11 -0.00040 -0.00027 0.00016
K12 0.00025 -0.00027 0.00255
K13 -0.00005 0.00058 0.00032
K14 -0.00021 -0.00109 -0.00103
K15 -0.00167 -0.00121 -0.00408
K16 0.00029 -0.00050 0.00070
Br1 -0.00120 -0.00056 0.00131
Br2 -0.00036 -0.00030 0.00028
Br3 -0.00076 -0.00003 -0.00046
Br4 0.00055 -0.00013 -0.00195
Br5 -0.00002 -0.00141 -0.00092
Br6 -0.00101 -0.00016 -0.00118
Br7 0.00008 0.00040 0.00076
Br8 0.00075 0.00169 0.00004
Br9 -0.00128 0.00061 -0.00113
Br10 0.00012 0.00350 -0.00070
Br11 0.00020 0.00031 -0.00147
Br12 -0.00004 0.00087 -0.00125
Br13 -0.00119 -0.00269 -0.00043
Br14 -0.00009 0.00251 -0.00228
Br15 -0.00016 0.00002 -0.00076
Br16 0.00094 0.00171 0.00309
Br17 -0.00034 -0.00087 -0.00154
Br18 -0.00016 0.00032 -0.00116
Br19 -0.00072 0.00034 -0.00149
Br20 -0.00014 0.00005 -0.00142
Br21 0.00053 0.00065 0.00057
Br22 0.00284 0.00003 0.00282
Br23 -0.00068 0.00025 -0.00267
Br24 0.00080 0.00027 -0.00047
Br25 -0.00120 0.00005 0.00152
Br26 0.00097 -0.00185 -0.00308
Br27 0.00022 -0.00068 0.00541
Br28 0.00425 0.00084 0.00691
Br29 0.00058 -0.00048 -0.00011
Br30 -0.00204 -0.00127 0.00536
Br31 0.00291 0.00001 -0.00097
Br32 -0.00086 0.00049 -0.00096
Ca1 0.00043 -0.00147 0.00123

Pb8 moved by 0.00317 0.00381 -0.01416; energy -249273.989041
O1 -0.00068 -0.00089 0.00231
O2 0.04965 0.01540 -0.04359
O3 0.00798 0.00423 -0.01683
O4 0.00003 0.00083 0.00220
Pb1 0.00048 0.00072 -0.00836
Pb2 -0.00053 0.00019 -0.00216
Pb3 -0.00263 0.00309 0.00463
Pb4 0.00065 -0.00088 -0.00342
Pb5 -0.00073 -0.00528 0.00255
Pb6 -0.00458 -0.00123 -0.00466
Pb7 0.00552 0.01570 -0.02124
Pb8 -0.06629 -0.01253 0.09822
Pb9 0.00063 -0.00244 -0.00358
Pb10 0.01397 -0.02518 -0.00335
Pb11 0.00078 -0.00218 -0.00260
K1 -0.00063 0.00212 0.00124
K2 0.00090 -0.00022 -0.00096
K3 -0.00087 -0.00241 -0.00057
K4 0.00233 0.00127 0.00008
K5 0.00061 -0.00016 0.00083
K6 0.00120 -0.00086 -0.00024
K7 0.00019 0.00017 -0.00119
K8 -0.00058 -0.00108 0.00122
K9 0.00048 -0.00001 -0.00061
K10 -0.00224 0.00232 0.00086
K11 0.00023 0.00011 -0.00059
K12 -0.00066 -0.00039 -0.00201
K13 -0.00046 0.00057 -0.00134
K14 0.00142 0.00060 0.00091
K15 0.00195 0.00151 0.00487
K16 -0.00007 0.00010 -0.00049
Br1 0.00070 0.00009 -0.00171
Br2 0.00008 0.00110 -0.00045
Br3 0.00017 -0.00001 -0.00086
Br4 -0.00037 0.00096 0.00264
Br5 0.00006 -0.00026 0.00000
Br6 0.00030 -0.00027 0.00128
Br7 -0.00003 -0.00045 -0.00219
Br8 0.00024 -0.00011 -0.00024
Br9 -0.00071 0.00029 0.00094
Br10 0.00025 -0.00185 0.00265
Br11 -0.00081 -0.00059 0.00072
Br12 0.00001 0.00062 0.00260
Br13 0.00012 0.00154 -0.00065
Br14 0.00034 -0.00039 0.00151
Br15 0.00028 -0.00109 0.00127
Br16 -0.00137 -0.00076 -0.00320
Br17 -0.00001 0.00095 0.00176
Br18 0.00054 0.00133 0.00032
Br19 0.00006 -0.00105 0.00001
Br20 -0.00028 0.00050 0.00052
Br21 0.00012 0.00030 -0.00193
Br22 -0.00204 0.00007 -0.00192
Br23 0.00145 -0.00111 0.00229
Br24 -0.00009 0.00204 0.00088
Br25 -0.00019 0.00021 -0.00167
Br26 -0.00093 0.00223 0.00487
Br27 -0.00050 0.00033 -0.00557
Br28 -0.00402 -0.00024 -0.00657
Br29 -0.00155 0.00007 0.00208
Br30 0.00240 0.00136 -0.00503
Br31 -0.00316 -0.00049 0.00087
Br32 -0.00034 0.00020 0.00103
Ca1 0.00121 0.00128 0.00159

Pb9 moved by 0.01500 0.00000 0.00000; energy -249273.989345
O1 0.03939 0.03337 -0.00173
O2 0.00193 0.00282 -0.00001
O3 0.00019 0.00037 0.00104
O4 0.00207 -0.00357 -0.00012
Pb1 -0.00155 0.00083 -0.00433
Pb2 -0.01404 0.00791 0.00209
Pb3 -0.00051 -0.00289 -0.00057
Pb4 0.01186 0.00780 -0.01148
Pb5 0.00152 -0.00010 0.00074
Pb6 -0.00266 -0.00041 0.00216
Pb7 -0.00034 -0.00226 -0.00219
Pb8 -0.00180 -0.00008 0.00044
Pb9 -0.07142 -0.04305 0.00599
Pb10 -0.00076 -0.00023 -0.00339
Pb11 0.00580 -0.00634 0.00533
K1 0.00021 0.00030 0.00084
K2 0.00509 0.00416 0.00618
K3 0.00105 -0.00068 -0.00209
K4 -0.00035 0.00023 0.00005
K5 0.00041 0.00009 -0.00062
K6 0.00654 0.00059 0.00098
K7 0.00065 0.00238 0.00108
K8 0.00004 0.00004 0.00003
K9 0.00077 -0.00152 -0.00159
K10 0.00100 -0.00001 0.00007
K11 -0.00197 0.00014 0.00245
K12 0.00195 -0.00211 -0.00231
K13 -0.00470 0.00025 -0.00026
K14 0.00056 -0.00020 0.00030
K15 0.00006 0.00005 0.00031
K16 0.00243 -0.00215 0.00156
Br1 -0.00016 -0.00041 0.00066
Br2 -0.00036 0.00032 -0.00070
Br3 0.00006 0.00034 -0.00072
Br4 -0.00176 -0.00008 0.00101
Br5 -0.00151 -0.00034 0.00074
Br6 -0.00467 -0.00087 -0.00059
Br7 -0.00004 -0.00005 -0.00057
Br8 -0.00125 0.00125 -0.00171
Br9 0.00573 0.00216 -0.00216
Br10 0.00052 0.00081 0.00213
Br11 0.00142 0.00131 -0.00032
Br12 -0.00046 0.00001 0.00037
Br13 -0.00069 -0.00076 -0.00016
Br14 0.00106 0.00249 -0.00111
Br15 -0.00049 -0.00091 0.00041
Br16 -0.00036 0.00034 0.00008
Br17 0.00471 0.00092 -0.00360
Br18 -0.00220 0.00028 -0.00065
Br19 -0.00039 -0.00066 -0.00055
Br20 -0.00028 -0.00212 0.00069
Br21 0.00061 0.00026 -0.00052
Br22 0.00081 0.00015 0.00062
Br23 0.00183 -0.00044 -0.00067
Br24 -0.00033 -0.00003 -0.00196
Br25 -0.00098 0.00024 -0.00009
Br26 0.00336 0.00211 0.00422
Br27 -0.00022 0.00007 0.00010
Br28 0.00038 0.00023 0.00055
Br29 -0.00015 -0.00004 -0.00037
Br30 0.00003 0.00046 0.00081
Br31 0.00040 -0.00023 -0.00039
Br32 0.01022 -0.00305 0.00272
Ca1 0.00176 0.00052 0.00078

Pb9 moved by -0.01500 0.00000 0.00000; energy -249273.989341
O1 -0.03888 -0.03558 0.00248
O2 0.00200 0.00275 -0.00151
O3 0.00121 0.00065 0.00012
O4 -0.00035 0.00860 -0.00234
Pb1 0.00043 -0.00171 0.00053
Pb2 0.01144 -0.00762 0.00038
Pb3 -0.00154 -0.00297 0.00138
Pb4 -0.01125 -0.01079 0.01024
Pb5 -0.00224 0.00023 -0.00010
Pb6 0.00242 -0.00015 -0.00033
Pb7 -0.00048 0.00254 0.00065
Pb8 -0.00237 -0.00014 0.00171
Pb9 0.07224 0.04093 -0.00597
Pb10 0.00062 -0.00125 -0.00099
Pb11 -0.00582 0.00085 -0.00672
K1 0.00066 0.00074 0.00057
K2 -0.00382 -0.00446 -0.00571
K3 -0.00110 -0.00012 0.00210
K4 -0.00011 0.00045 -0.00002
K5 -0.00019 0.00024 0.00067
K6 -0.00415 -0.00207 0.00074
K7 -0.00054 -0.00198 -0.00090
K8 -0.00025 -0.00025 -0.00021
K9 -0.00023 0.00188 0.00266
K10 0.00059 0.00000 0.00062
K11 0.00177 -0.00030 -0.00287
K12 -0.00236 0.00144 0.00283
K13 0.00419 0.00085 -0.00072
K14 0.00066 -0.00027 -0.00042
K15 0.00024 0.00025 0.00050
K16 -0.00220 0.00174 -0.00134
Br1 -0.00034 -0.00007 -0.00105
Br2 0.00009 0.00047 0.00054
Br3 -0.00065 -0.00038 -0.00059
Br4 0.00194 0.00088 -0.00034
Br5 0.00153 -0.00134 -0.00166
Br6 0.00394 0.00045 0.00068
Br7 0.00009 -0.00001 -0.00085
Br8 0.00223 0.00032 0.00150
Br9 -0.00861 -0.00097 0.00182
Br10 -0.00016 0.00089 -0.00017
Br11 -0.00201 -0.00157 -0.00043
Br12 0.00041 0.00145 0.00098
Br13 -0.00041 -0.00039 -0.00086
Br14 -0.00080 -0.00039 0.00035
Br15 0.00060 -0.00016 0.00010
Br16 -0.00013 0.00056 -0.00019
Br17 -0.00505 -0.00081 0.00389
Br18 0.00258 0.00137 -0.00018
Br19 -0.00026 -0.00006 -0.00093
Br20 -0.00006 0.00268 -0.00161
Br21 0.00003 0.00068 -0.00082
Br22 -0.00002 -0.00003 0.00028
Br23 -0.00105 -0.00040 0.00030
Br24 0.00103 0.00233 0.00234
Br25 -0.00038 -0.00001 -0.00004
Br26 -0.00330 -0.00172 -0.00240
Br27 -0.00020 -0.00033 -0.00064
Br28 0.00018 0.00056 0.00014
Br29 -0.00083 -0.00038 0.00235
Br30 0.00036 -0.00033 -0.00050
Br31 -0.00064 -0.00022 0.00028
Br32 -0.01062 0.00311 -0.00239
Ca1 -0.00011 -0.00068 0.00204

Pb9 moved by -0.00656 0.01349 0.00001; energy -249273.989200
O1 0.02198 0.05789 0.00001
O2 0.00200 0.00274 -0.00130
O3 0.00131 0.00070 0.00040
O4 -0.00211 -0.00071 0.00269
Pb1 0.00000 0.00210 -0.00332
Pb2 0.00254 0.02200 0.00107
Pb3 -0.00123 -0.00357 -0.00032
Pb4 0.00988 -0.00263 -0.01061
Pb5 -0.00056 -0.00003 -0.00013
Pb6 0.00403 0.00214 0.00491
Pb7 -0.00077 0.00202 0.00053
Pb8 -0.00228 0.00007 0.00144
Pb9 -0.00583 -0.10116 0.01092
Pb10 0.00049 -0.00146 -0.00086
Pb11 -0.00420 0.00271 -0.00608
K1 0.00048 0.00087 0.00047
K2 0.00310 -0.00315 0.00132
K3 -0.00078 -0.00146 -0.00031
K4 -0.00039 0.00054 -0.00032
K5 -0.00058 0.00012 0.00087
K6 -0.00160 -0.00350 0.00202
K7 0.00121 0.00197 0.00031
K8 -0.00007 -0.00029 -0.00030
K9 -0.00162 0.00197 0.00293
K10 0.00082 0.00012 0.00024
K11 0.00098 -0.00136 -0.00332
K12 -0.00220 0.00093 0.00290
K13 0.00014 0.00682 -0.00663
K14 0.00071 -0.00033 -0.00055
K15 0.00025 0.00031 0.00059
K16 -0.00168 0.00250 -0.00098
Br1 -0.00031 0.00003 0.00049
Br2 0.00005 0.00057 0.00053
Br3 0.00000 -0.00063 -0.00115
Br4 0.00089 -0.00250 -0.00084
Br5 0.00000 0.00010 -0.00020
Br6 -0.00019 -0.00024 -0.00049
Br7 0.00001 -0.00011 -0.00080
Br8 0.00185 -0.00020 0.00142
Br9 -0.00085 0.00028 0.00195
Br10 0.00024 0.00100 0.00202
Br11 -0.00049 -0.00188 0.00090
Br12 -0.00160 -0.00162 -0.00195
Br13 -0.00024 -0.00072 -0.00033
Br14 0.00014 -0.00157 -0.00081
Br15 -0.00132 -0.00266 0.00028
Br16 -0.00015 0.00055 0.00015
Br17 -0.00108 0.00241 -0.00125
Br18 0.00129 0.00219 0.00014
Br19 -0.00051 -0.00124 -0.00064
Br20 -0.00436 -0.00001 0.00127
Br21 -0.00004 0.00085 -0.00091
Br22 -0.00013 -0.00005 0.00025
Br23 -0.00054 -0.00357 -0.00304
Br24 -0.00031 0.00252 0.00076
Br25 -0.00051 0.00013 0.00008
Br26 -0.00196 0.00562 0.00503
Br27 0.00006 -0.00022 -0.00063
Br28 -0.00040 0.00012 -0.00014
Br29 -0.00059 -0.00037 0.00239
Br30 0.00020 -0.00022 0.00004
Br31 -0.00042 -0.00044 -0.00029
Br32 -0.01373 0.01207 -0.00472
Ca1 0.00102 0.00092 0.00186

Pb9 moved by 0.00656 -0.01349 -0.00001; energy -249273.989255
O1 -0.02248 -0.05972 0.00074
O2 0.00193 0.00282 -0.00023
O3 0.00010 0.00032 0.00075
O4 0.00388 0.00574 -0.00520
Pb1 -0.00112 -0.00300 -0.00047
Pb2 -0.00519 -0.02205 0.00143
Pb3 -0.00081 -0.00229 0.00114
Pb4 -0.00928 -0.00021 0.00930
Pb5 -0.00018 0.00017 0.00076
Pb6 -0.00418 -0.00272 -0.00302
Pb7 -0.00005 -0.00172 -0.00207
Pb8 -0.00190 -0.00031 0.00073
Pb9 0.00694 0.09902 -0.01071
Pb10 -0.00063 -0.00003 -0.00350
Pb11 0.00415 -0.00819 0.00467
K1 0.00040 0.00017 0.00094
K2 -0.00175 0.00292 -0.00077
K3 0.00072 0.00067 0.00035
K4 -0.00007 0.00013 0.00036
K5 0.00079 0.00021 -0.00081
K6 0.00393 0.00201 -0.00031
K7 -0.00109 -0.00159 -0.00015
K8 -0.00013 0.00009 0.00013
K9 0.00213 -0.00161 -0.00186
K10 0.00078 -0.00013 0.00046
K11 -0.00116 0.00121 0.00290
K12 0.00179 -0.00158 -0.00237
K13 -0.00064 -0.00558 0.00548
K14 0.00052 -0.00014 0.00043
K15 0.00004 -0.00002 0.00022
K16 0.00190 -0.00289 0.00120
Br1 -0.00019 -0.00051 -0.00090
Br2 -0.00033 0.00023 -0.00070
Br3 -0.00058 0.00059 -0.00017
Br4 -0.00069 0.00332 0.00152
Br5 0.00003 -0.00177 -0.00072
Br6 -0.00053 -0.00019 0.00059
Br7 0.00004 0.00005 -0.00063
Br8 -0.00086 0.00177 -0.00163
Br9 -0.00156 0.00079 -0.00222
Br10 0.00012 0.00070 -0.00006
Br11 -0.00010 0.00160 -0.00166
Br12 0.00158 0.00310 0.00332
Br13 -0.00087 -0.00042 -0.00069
Br14 0.00012 0.00368 0.00007
Br15 0.00143 0.00158 0.00022
Br16 -0.00034 0.00035 -0.00026
Br17 0.00073 -0.00230 0.00142
Br18 -0.00089 -0.00054 -0.00097
Br19 -0.00015 0.00052 -0.00084
Br20 0.00391 0.00060 -0.00217
Br21 0.00068 0.00008 -0.00043
Br22 0.00092 0.00016 0.00065
Br23 0.00129 0.00268 0.00262
Br24 0.00100 -0.00021 -0.00035
Br25 -0.00084 0.00010 -0.00021
Br26 0.00199 -0.00529 -0.00343
Br27 -0.00048 -0.00005 0.00008
Br28 0.00095 0.00066 0.00081
Br29 -0.00039 -0.00005 -0.00040
Br30 0.00019 0.00035 0.00026
Br31 0.00018 -0.00002 0.00017
Br32 0.01368 -0.01221 0.00519
Ca1 0.00063 -0.00110 0.00097

Pb9 moved by -0.00317 -0.00381 0.01416; energy -249273.989335
O1 -0.02556 -0.03385 0.01423
O2 0.00282 0.00310 -0.00469
O3 0.00296 0.00165 -0.00194
O4 -0.00065 0.00739 -0.00161
Pb1 -0.00008 -0.00251 -0.00094
Pb2 0.00284 -0.01241 -0.00390
Pb3 -0.00202 -0.00393 0.00376
Pb4 -0.01236 -0.01235 0.00542
Pb5 -0.00074 0.00033 0.00373
Pb6 0.00436 0.00684 0.00168
Pb7 -0.00096 0.00683 0.00628
Pb8 -0.00310 -0.00003 0.00486
Pb9 0.03199 0.05470 -0.05644
Pb10 0.00083 -0.00185 0.00372
Pb11 -0.00026 -0.00373 -0.00199
K1 0.00030 0.00065 0.00114
K2 0.00328 0.00214 -0.00264
K3 -0.00221 -0.00103 0.00201
K4 -0.00026 0.00044 0.00108
K5 -0.00108 0.00011 0.00286
K6 0.00055 0.00048 -0.00099
K7 -0.00018 -0.00182 -0.00167
K8 -0.00017 -0.00016 0.00039
K9 -0.00152 0.00172 -0.00057
K10 0.00078 -0.00002 0.00155
K11 0.00248 -0.00197 0.00267
K12 -0.00169 0.00064 -0.00155
K13 0.00198 -0.00639 0.00188
K14 0.00084 -0.00025 0.00090
K15 0.00047 0.00051 0.00176
K16 0.00004 -0.00043 0.00012
Br1 0.00013 0.00032 -0.00213
Br2 -0.00046 0.00051 -0.00083
Br3 -0.00018 -0.00147 -0.00200
Br4 0.00033 0.00239 0.00213
Br5 0.00189 -0.00131 -0.00185
Br6 0.00197 -0.00006 0.00216
Br7 -0.00003 -0.00009 -0.00188
Br8 0.00064 0.00092 -0.00014
Br9 -0.00264 -0.00025 0.00370
Br10 0.00035 0.00137 -0.00136
Br11 -0.00050 0.00024 -0.00068
Br12 0.00125 0.00205 0.00339
Br13 -0.00027 -0.00074 -0.00136
Br14 -0.00018 0.00142 0.00092
Br15 -0.00020 -0.00157 0.00030
Br16 -0.00029 0.00076 -0.00098
Br17 -0.00645 -0.00264 0.01598
Br18 0.00086 0.00052 -0.00007
Br19 -0.00028 0.00029 -0.00042
Br20 0.00072 0.00164 0.00099
Br21 0.00004 0.00080 -0.00279
Br22 -0.00114 -0.00026 -0.00121
Br23 0.00000 -0.00052 0.00275
Br24 -0.00094 0.00099 -0.00044
Br25 -0.00099 0.00055 -0.00127
Br26 -0.00094 -0.00130 0.00429
Br27 0.00094 -0.00084 -0.00167
Br28 -0.00072 -0.00015 -0.00189
Br29 -0.00133 0.00023 0.00107
Br30 0.00110 -0.00126 -0.00345
Br31 -0.00114 -0.00096 -0.00038
Br32 0.00415 -0.00583 0.00640
Ca1 0.00061 -0.00054 0.00158

Pb9 moved by 0.00317 0.00381 -0.01416; energy -249273.989311
O1 0.02619 0.03266 -0.01407
O2 0.00111 0.00246 0.00319
O3 -0.00158 -0.00063 0.00312
O4 0.00234 -0.00234 -0.00083
Pb1 -0.00103 0.00161 -0.00288
Pb2 -0.00539 0.01267 0.00635
Pb3 -0.00002 -0.00192 -0.00296
Pb4 0.01283 0.00932 -0.00674
Pb5 0.00001 -0.00020 -0.00312
Pb6 -0.00453 -0.00735 0.00014
Pb7 0.00015 -0.00662 -0.00788
Pb8 -0.00106 -0.00020 -0.00273
Pb9 -0.03104 -0.05815 0.05693
Pb10 -0.00099 0.00039 -0.00813
Pb11 0.00029 -0.00180 0.00068
K1 0.00057 0.00039 0.00028
K2 -0.00197 -0.00237 0.00323
K3 0.00219 0.00025 -0.00200
K4 -0.00021 0.00023 -0.00105
K5 0.00129 0.00022 -0.00279
K6 0.00180 -0.00198 0.00271
K7 0.00028 0.00221 0.00184
K8 -0.00003 -0.00003 -0.00057
K9 0.00204 -0.00136 0.00160
K10 0.00082 0.00000 -0.00087
K11 -0.00262 0.00179 -0.00308
K12 0.00128 -0.00131 0.00211
K13 -0.00255 0.00766 -0.00292
K14 0.00039 -0.00022 -0.00102
K15 -0.00017 -0.00021 -0.00096
K16 0.00017 0.00005 0.00008
Br1 -0.00063 -0.00081 0.00173
Br2 0.00018 0.00028 0.00068
Br3 -0.00042 0.00142 0.00069
Br4 -0.00016 -0.00157 -0.00145
Br5 -0.00185 -0.00036 0.00094
Br6 -0.00267 -0.00037 -0.00205
Br7 0.00009 0.00003 0.00045
Br8 0.00033 0.00066 -0.00009
Br9 0.00064 0.00117 -0.00394
Br10 0.00002 0.00034 0.00333
Br11 -0.00010 -0.00052 -0.00005
Br12 -0.00130 -0.00058 -0.00206
Br13 -0.00083 -0.00040 0.00035
Br14 0.00044 0.00070 -0.00169
Br15 0.00030 0.00048 0.00021
Br16 -0.00020 0.00013 0.00088
Br17 0.00571 0.00288 -0.01450
Br18 -0.00050 0.00112 -0.00078
Br19 -0.00038 -0.00101 -0.00107
Br20 -0.00111 -0.00108 -0.00194
Br21 0.00060 0.00014 0.00145
Br22 0.00194 0.00037 0.00212
Br23 0.00078 -0.00034 -0.00311
Br24 0.00164 0.00133 0.00086
Br25 -0.00036 -0.00032 0.00115
Br26 0.00107 0.00138 -0.00329
Br27 -0.00137 0.00058 0.00114
Br28 0.00127 0.00095 0.00258
Br29 0.00036 -0.00065 0.00089
Br30 -0.00072 0.00140 0.00378
Br31 0.00092 0.00052 0.00027
Br32 -0.00529 0.00650 -0.00639
Ca1 0.00105 0.00037 0.00125

Pb10 moved by 0.01500 0.00000 0.00000; energy -249273.989089
O1 0.00078 0.00029 0.00032
O2 0.02481 -0.02180 -0.01234
O3 0.03274 -0.00044 -0.03148
O4 0.00070 0.00250 -0.00054
Pb1 -0.00017 -0.00118 -0.00363
Pb2 -0.00110 -0.00047 0.00071
Pb3 0.01043 0.01354 -0.00581
Pb4 0.00000 -0.00132 -0.00147
Pb5 -0.00048 -0.00157 -0.00081
Pb6 -0.00215 0.00019 0.00052
Pb7 -0.00350 -0.00901 0.00823
Pb8 0.01751 -0.02113 -0.01518
Pb9 -0.00071 -0.00214 0.00113
Pb10 -0.10578 0.03325 0.04075
Pb11 0.00327 -0.00481 -0.00448
K1 -0.00015 -0.00063 0.00103
K2 0.00046 0.00024 -0.00130
K3 0.00294 0.00028 0.00240
K4 0.00274 0.00037 0.00145
K5 0.00002 0.00098 -0.00020
K6 0.00137 -0.00073 0.00059
K7 0.00015 0.00025 -0.00004
K8 0.00431 0.00141 -0.00151
K9 0.00040 0.00021 0.00040
K10 -0.00394 -0.00035 0.00110
K11 0.00046 -0.00018 -0.00036
K12 0.00000 -0.00035 0.00068
K13 -0.00150 0.00033 -0.00071
K14 0.00311 -0.00346 0.00064
K15 -0.00259 0.00317 0.00141
K16 0.00006 -0.00014 0.00037
Br1 0.00347 0.00139 -0.00032
Br2 -0.00013 0.00207 -0.00132
Br3 0.00042 -0.00117 -0.00232
Br4 -0.00025 0.00080 0.00154
Br5 -0.00003 -0.00065 -0.00019
Br6 -0.00018 -0.00028 0.00035
Br7 -0.00059 -0.00200 -0.00094
Br8 -0.00045 0.00096 -0.00048
Br9 -0.00057 0.00021 0.00074
Br10 -0.00052 0.00126 0.00392
Br11 -0.00074 -0.00009 -0.00034
Br12 0.00055 0.00089 0.00134
Br13 -0.00110 -0.00004 0.00022
Br14 0.00012 0.00298 -0.00038
Br15 0.00033 -0.00057 0.00041
Br16 -0.00516 0.00090 0.00001
Br17 0.00005 -0.00010 -0.00011
Br18 -0.00101 0.00060 0.00002
Br19 -0.00081 -0.00100 -0.00089
Br20 -0.00048 0.00017 -0.00088
Br21 -0.00114 -0.00050 -0.00010
Br22 0.01213 0.00299 0.01029
Br23 0.00065 -0.00059 0.00010
Br24 0.00060 0.00116 0.00061
Br25 0.00191 0.00002 -0.00040
Br26 0.00325 -0.00134 0.00171
Br27 -0.00160 0.00114 -0.00164
Br28 0.00242 0.00162 0.00295
Br29 -0.00023 -0.00047 0.00247
Br30 0.00002 0.00299 0.00021
Br31 0.00230 -0.00470 0.00003
Br32 -0.00059 0.00042 0.00007
Ca1 0.00320 0.00364 0.00142

Pb10 moved by -0.01500 0.00000 0.00000; energy -249273.989097
O1 0.00056 -0.00025 0.00012
O2 -0.02075 0.02628 0.01052
O3 -0.02980 0.00185 0.03017
O4 0.00102 0.00259 -0.00197
Pb1 -0.00096 0.00028 -0.00016
Pb2 -0.00142 0.00065 0.00175
Pb3 -0.01246 -0.01932 0.00656
Pb4 0.00057 -0.00156 0.00021
Pb5 -0.00025 0.00172 0.00145
Pb6 0.00199 -0.00074 0.00131
Pb7 0.00266 0.00938 -0.00988
Pb8 -0.02160 0.02062 0.01713
Pb9 0.00065 -0.00272 -0.00064
Pb10 0.10453 -0.03393 -0.04152
Pb11 -0.00333 -0.00066 0.00316
K1 0.00104 0.00167 0.00038
K2 0.00085 -0.00047 0.00183
K3 -0.00300 -0.00106 -0.00233
K4 -0.00323 0.00031 -0.00144
K5 0.00019 -0.00065 0.00027
K6 0.00097 -0.00076 0.00112
K7 -0.00004 0.00012 0.00020
K8 -0.00456 -0.00164 0.00135
K9 0.00013 0.00014 0.00064
K10 0.00557 0.00033 -0.00040
K11 -0.00064 0.00002 -0.00007
K12 -0.00043 -0.00030 -0.00014
K13 0.00101 0.00081 -0.00031
K14 -0.00191 0.00304 -0.00077
K15 0.00292 -0.00288 -0.00060
K16 0.00016 -0.00025 -0.00016
Br1 -0.00380 -0.00163 -0.00003
Br2 -0.00014 -0.00129 0.00117
Br3 -0.00101 0.00114 0.00103
Br4 0.00043 0.00002 -0.00087
Br5 0.00007 -0.00103 -0.00073
Br6 -0.00053 -0.00015 -0.00024
Br7 0.00064 0.00196 -0.00050
Br8 0.00145 0.00061 0.00027
Br9 -0.00144 0.00070 -0.00094
Br10 0.00089 0.00044 -0.00198
Br11 0.00015 -0.00019 -0.00041
Br12 -0.00059 0.00059 0.00001
Br13 0.00000 -0.00110 -0.00123
Br14 0.00014 -0.00089 -0.00038
Br15 -0.00022 -0.00051 0.00011
Br16 0.00469 0.00000 -0.00011
Br17 -0.00040 0.00019 0.00035
Br18 0.00140 0.00104 -0.00087
Br19 0.00015 0.00029 -0.00059
Br20 0.00008 0.00038 -0.00003
Br21 0.00178 0.00144 -0.00124
Br22 -0.01221 -0.00303 -0.01010
Br23 0.00012 -0.00027 -0.00046
Br24 0.00010 0.00116 -0.00020
Br25 -0.00327 0.00020 0.00027
Br26 -0.00318 0.00168 0.00028
Br27 0.00119 -0.00139 0.00109
Br28 -0.00187 -0.00083 -0.00227
Br29 -0.00074 0.00006 -0.00053
Br30 0.00039 -0.00291 0.00008
Br31 -0.00256 0.00432 -0.00016
Br32 -0.00060 0.00027 0.00001
Ca1 -0.00159 -0.00388 0.00141

Pb10 moved by -0.00656 0.01349 0.00001; energy -249273.988776
O1 0.00051 -0.00013 0.00055
O2 -0.02738 0.08012 0.02108
O3 -0.01370 0.01842 0.01069
O4 0.00086 0.00258 -0.00132
Pb1 -0.00096 -0.00053 -0.00088
Pb2 -0.00154 0.00043 0.00082
Pb3 0.00255 -0.00701 -0.00432
Pb4 0.00054 -0.00152 -0.00063
Pb5 -0.00212 0.00270 0.00028
Pb6 0.00147 -0.00039 0.00203
Pb7 -0.00550 0.02226 -0.01974
Pb8 -0.02856 0.00303 0.02565
Pb9 0.00073 -0.00304 -0.00121
Pb10 0.07438 -0.12541 -0.03960
Pb11 -0.00427 0.00049 0.00479
K1 -0.00037 0.00420 0.00068
K2 0.00110 -0.00102 0.00008
K3 -0.00035 -0.00253 -0.00057
K4 -0.00179 0.00022 -0.00054
K5 0.00059 0.00034 -0.00021
K6 0.00103 -0.00091 0.00106
K7 0.00010 0.00032 0.00012
K8 -0.00170 -0.00157 0.00096
K9 0.00028 0.00022 0.00072
K10 0.00260 -0.00155 -0.00167
K11 -0.00031 0.00006 -0.00022
K12 -0.00058 -0.00031 -0.00046
K13 0.00026 0.00125 0.00152
K14 -0.00162 0.00176 -0.00116
K15 0.00417 0.00262 0.00317
K16 0.00013 -0.00025 -0.00008
Br1 -0.00349 -0.00155 0.00093
Br2 0.00009 -0.00030 0.00053
Br3 -0.00085 0.00065 0.00016
Br4 0.00038 -0.00011 -0.00074
Br5 0.00033 -0.00119 -0.00048
Br6 -0.00049 -0.00014 -0.00005
Br7 -0.00058 -0.00089 -0.00069
Br8 0.00064 -0.00046 0.00023
Br9 -0.00149 0.00097 -0.00106
Br10 0.00011 0.00148 0.00112
Br11 -0.00010 -0.00010 -0.00028
Br12 -0.00031 -0.00042 0.00150
Br13 0.00004 -0.00166 -0.00134
Br14 0.00070 -0.00212 0.00030
Br15 -0.00007 -0.00028 0.00017
Br16 0.00138 0.00214 0.00018
Br17 -0.00052 0.00004 0.00062
Br18 0.00093 0.00177 -0.00055
Br19 -0.00032 -0.00154 -0.00093
Br20 -0.00011 0.00066 -0.00087
Br21 0.00041 0.00005 -0.00097
Br22 0.00018 0.00395 0.00084
Br23 0.00011 -0.00025 -0.00068
Br24 0.00057 0.00091 0.00027
Br25 -0.00130 -0.00252 0.00286
Br26 -0.00267 0.00435 0.00061
Br27 0.00403 -0.00072 0.00113
Br28 -0.00117 -0.00075 -0.00318
Br29 0.00072 0.00034 -0.00166
Br30 0.00203 -0.00381 -0.00194
Br31 -0.00216 0.00170 0.00035
Br32 -0.00054 0.00037 0.00007
Ca1 0.00300 0.00462 0.00199

Pb10 moved by 0.00656 -0.01349 -0.00001; energy -249273.988750
O1 0.00085 0.00019 -0.00012
O2 0.03450 -0.08229 -0.02427
O3 0.01521 -0.01740 -0.00958
O4 0.00087 0.00252 -0.00119
Pb1 -0.00016 -0.00036 -0.00290
Pb2 -0.00099 -0.00028 0.00166
Pb3 -0.00468 0.00093 0.00518
Pb4 0.00001 -0.00136 -0.00060
Pb5 0.00138 -0.00258 0.00034
Pb6 -0.00167 -0.00014 -0.00019
Pb7 0.00479 -0.02238 0.01839
Pb8 0.02479 -0.00317 -0.02392
Pb9 -0.00079 -0.00180 0.00176
Pb10 -0.07802 0.13220 0.03690
Pb11 0.00420 -0.00597 -0.00610
K1 0.00127 -0.00314 0.00073
K2 0.00021 0.00078 0.00046
K3 0.00027 0.00176 0.00059
K4 0.00134 0.00046 0.00059
K5 -0.00037 -0.00002 0.00028
K6 0.00131 -0.00058 0.00065
K7 0.00001 0.00006 0.00005
K8 0.00151 0.00138 -0.00116
K9 0.00026 0.00014 0.00033
K10 -0.00100 0.00152 0.00242
K11 0.00013 -0.00022 -0.00020
K12 0.00016 -0.00035 0.00100
K13 -0.00075 -0.00010 -0.00253
K14 0.00283 -0.00224 0.00101
K15 -0.00392 -0.00235 -0.00240
K16 0.00008 -0.00014 0.00030
Br1 0.00301 0.00115 -0.00130
Br2 -0.00036 0.00111 -0.00070
Br3 0.00026 -0.00071 -0.00148
Br4 -0.00020 0.00093 0.00140
Br5 -0.00029 -0.00048 -0.00044
Br6 -0.00022 -0.00029 0.00015
Br7 0.00063 0.00085 -0.00074
Br8 0.00037 0.00203 -0.00043
Br9 -0.00051 -0.00006 0.00085
Br10 0.00027 0.00022 0.00080
Br11 -0.00050 -0.00018 -0.00047
Br12 0.00028 0.00190 -0.00015
Br13 -0.00115 0.00052 0.00033
Br14 -0.00045 0.00423 -0.00108
Br15 0.00019 -0.00080 0.00034
Br16 -0.00187 -0.00125 -0.00028
Br17 0.00017 0.00005 -0.00040
Br18 -0.00054 -0.00011 -0.00029
Br19 -0.00034 0.00083 -0.00055
Br20 -0.00030 -0.00011 -0.00004
Br21 0.00025 0.00090 -0.00038
Br22 0.00053 -0.00385 0.00005
Br23 0.00067 -0.00061 0.00031
Br24 0.00014 0.00140 0.00015
Br25 -0.00009 0.00273 -0.00294
Br26 0.00273 -0.00400 0.00127
Br27 -0.00449 0.00046 -0.00167
Br28 0.00174 0.00153 0.00388
Br29 -0.00178 -0.00066 0.00368
Br30 -0.00164 0.00391 0.00227
Br31 0.00191 -0.00223 -0.00046
Br32 -0.00066 0.00032 0.00000
Ca1 -0.00137 -0.00480 0.00084

Pb10 moved by -0.00317 -0.00381 0.01416; energy -249273.989061
O1 0.00223 0.00140 -0.00249
O2 -0.00542 -0.00001 0.01636
O3 -0.02971 -0.00455 0.05721
O4 0.00172 0.00337 -0.00367
Pb1 -0.00115 0.00000 0.00149
Pb2 -0.00170 -0.00096 0.00393
Pb3 -0.01548 -0.02212 0.00328
Pb4 -0.00063 -0.00183 0.00217
Pb5 0.00047 -0.00045 0.00233
Pb6 0.00133 0.00023 0.00320
Pb7 0.00612 -0.00839 -0.00618
Pb8 -0.01507 0.02470 0.00254
Pb9 -0.00116 -0.00148 0.00634
Pb10 0.05056 0.00269 -0.10091
Pb11 -0.00238 -0.00170 0.00184
K1 0.00084 0.00081 -0.00083
K2 -0.00079 -0.00077 0.00256
K3 0.00121 0.00018 -0.00168
K4 -0.00039 0.00061 0.00079
K5 -0.00012 -0.00070 0.00079
K6 0.00118 -0.00071 0.00173
K7 -0.00013 0.00025 0.00087
K8 -0.00164 0.00045 -0.00208
K9 0.00017 0.00029 0.00134
K10 0.00299 -0.00074 0.00880
K11 -0.00014 -0.00018 0.00079
K12 0.00054 -0.00071 0.00043
K13 0.00033 0.00187 0.00039
K14 0.00054 -0.00093 -0.00155
K15 0.00079 0.00124 -0.00143
K16 0.00027 -0.00029 0.00092
Br1 -0.00271 -0.00145 0.00296
Br2 -0.00057 0.00038 -0.00064
Br3 -0.00021 -0.00014 -0.00109
Br4 0.00051 0.00001 -0.00155
Br5 0.00036 -0.00088 -0.00154
Br6 -0.00055 -0.00011 -0.00078
Br7 0.00090 0.00094 0.00159
Br8 0.00091 0.00101 0.00084
Br9 -0.00068 0.00023 -0.00108
Br10 0.00106 0.00031 -0.00222
Br11 -0.00019 -0.00009 -0.00141
Br12 -0.00044 0.00097 -0.00023
Br13 -0.00029 -0.00045 -0.00119
Br14 0.00007 0.00035 -0.00070
Br15 0.00021 -0.00073 -0.00072
Br16 0.00290 -0.00037 0.00100
Br17 0.00004 -0.00048 -0.00208
Br18 0.00080 0.00101 -0.00047
Br19 0.00011 0.00002 -0.00077
Br20 -0.00046 -0.00030 -0.00091
Br21 0.00188 0.00169 -0.00149
Br22 0.00900 0.00226 0.01352
Br23 -0.00006 -0.00036 -0.00151
Br24 -0.00006 0.00114 -0.00111
Br25 -0.00263 0.00332 -0.00107
Br26 -0.00063 0.00115 -0.00145
Br27 -0.00102 -0.00053 0.00219
Br28 -0.00029 -0.00119 -0.00175
Br29 0.00015 -0.00042 0.00055
Br30 -0.00114 -0.00055 0.00333
Br31 -0.00029 0.00409 0.00101
Br32 -0.00126 0.00072 -0.00112
Ca1 -0.00083 -0.00307 0.00060

Pb10 moved by 0.00317 0.00381 -0.01416; energy -249273.989091
O1 -0.00085 -0.00132 0.00289
O2 0.00929 0.00601 -0.01773
O3 0.03510 0.00621 -0.06029
O4 0.00002 0.00173 0.00114
Pb1 0.00004 -0.00091 -0.00527
Pb2 -0.00082 0.00109 -0.00145
Pb3 0.01365 0.01642 -0.00253
Pb4 0.00117 -0.00105 -0.00339
Pb5 -0.00122 0.00057 -0.00169
Pb6 -0.00153 -0.00076 -0.00135
Pb7 -0.00688 0.00863 0.00439
Pb8 0.01099 -0.02515 -0.00030
Pb9 0.00107 -0.00332 -0.00570
Pb10 -0.05459 -0.00505 0.10096
Pb11 0.00237 -0.00381 -0.00323
K1 0.00004 0.00023 0.00223
K2 0.00206 0.00053 -0.00200
K3 -0.00125 -0.00096 0.00171
K4 -0.00005 0.00007 -0.00073
K5 0.00033 0.00104 -0.00072
K6 0.00117 -0.00077 -0.00002
K7 0.00024 0.00012 -0.00070
K8 0.00144 -0.00063 0.00188
K9 0.00036 0.00007 -0.00030
K10 -0.00146 0.00074 -0.00825
K11 -0.00003 0.00001 -0.00121
K12 -0.00095 0.00004 0.00010
K13 -0.00084 -0.00070 -0.00141
K14 0.00070 0.00043 0.00142
K15 -0.00049 -0.00091 0.00226
K16 -0.00005 -0.00010 -0.00070
Br1 0.00219 0.00093 -0.00337
Br2 0.00030 0.00043 0.00046
Br3 -0.00037 0.00008 -0.00025
Br4 -0.00033 0.00081 0.00224
Br5 -0.00032 -0.00080 0.00061
Br6 -0.00016 -0.00031 0.00088
Br7 -0.00084 -0.00100 -0.00301
Br8 0.00007 0.00057 -0.00104
Br9 -0.00131 0.00067 0.00088
Br10 -0.00070 0.00141 0.00416
Br11 -0.00042 -0.00018 0.00065
Br12 0.00039 0.00052 0.00159
Br13 -0.00082 -0.00069 0.00017
Br14 0.00019 0.00176 -0.00005
Br15 -0.00010 -0.00035 0.00123
Br16 -0.00342 0.00128 -0.00111
Br17 -0.00039 0.00056 0.00228
Br18 -0.00042 0.00063 -0.00037
Br19 -0.00076 -0.00074 -0.00071
Br20 0.00004 0.00084 0.00000
Br21 -0.00126 -0.00077 0.00015
Br22 -0.00859 -0.00225 -0.01279
Br23 0.00084 -0.00050 0.00113
Br24 0.00077 0.00117 0.00152
Br25 0.00129 -0.00310 0.00093
Br26 0.00068 -0.00077 0.00334
Br27 0.00061 0.00026 -0.00271
Br28 0.00084 0.00199 0.00242
Br29 -0.00115 0.00002 0.00144
Br30 0.00154 0.00067 -0.00302
Br31 0.00004 -0.00449 -0.00111
Br32 0.00006 -0.00002 0.00117
Ca1 0.00246 0.00285 0.00223

Pb11 moved by 0.01500 0.00000 0.00000; energy -249273.989464
O1 0.00022 0.00189 0.00030
O2 0.00095 0.00429 0.00026
O3 -0.00119 -0.00052 0.00205
O4 0.00128 0.00427 -0.00147
Pb1 0.00034 -0.00221 -0.00343
Pb2 -0.00587 -0.00218 -0.00010
Pb3 0.00098 -0.00213 0.00078
Pb4 0.00030 -0.00352 -0.00036
Pb5 -0.00072 0.00037 0.00005
Pb6 0.00098 -0.00025 0.00155
Pb7 -0.00366 0.00013 -0.00215
Pb8 -0.00108 0.00005 0.00051
Pb9 0.00574 -0.00424 0.00081
Pb10 0.00322 -0.00382 -0.00479
Pb11 -0.05594 -0.01096 0.01222
K1 0.00251 0.00229 -0.00117
K2 -0.00018 -0.00305 -0.00050
K3 0.00335 0.00204 0.00142
K4 -0.00052 0.00042 0.00006
K5 0.00024 0.00016 0.00029
K6 0.00067 0.00093 -0.00153
K7 0.00155 -0.00032 -0.00115
K8 -0.00068 -0.00011 0.00094
K9 -0.00061 0.00100 0.00190
K10 0.00094 -0.00002 0.00008
K11 -0.00006 -0.00016 0.00001
K12 0.00207 0.00240 0.00008
K13 0.00715 0.00069 0.00038
K14 -0.00217 0.00071 -0.00032
K15 -0.00001 -0.00060 0.00080
K16 0.00022 0.00001 0.00037
Br1 -0.00266 -0.00076 -0.00026
Br2 0.00000 0.00033 -0.00006
Br3 -0.00027 -0.00001 -0.00070
Br4 0.00116 0.00180 0.00350
Br5 0.00025 -0.00088 -0.00055
Br6 -0.00011 -0.00012 0.00066
Br7 -0.00084 0.00023 -0.00126
Br8 0.00288 0.00252 0.00322
Br9 0.00187 0.00134 -0.00016
Br10 0.00001 0.00138 0.00133
Br11 0.00021 -0.00001 -0.00013
Br12 0.00119 0.00483 0.00323
Br13 -0.00055 -0.00071 -0.00045
Br14 0.01663 0.01436 0.00027
Br15 -0.00045 -0.00064 0.00029
Br16 -0.00084 -0.00025 -0.00099
Br17 -0.00057 0.00021 -0.00049
Br18 0.00222 -0.00282 -0.00092
Br19 -0.00279 -0.00073 -0.00011
Br20 -0.00529 -0.00083 0.00129
Br21 0.00022 0.00056 -0.00148
Br22 0.00068 0.00086 0.00108
Br23 -0.00094 -0.00042 -0.00124
Br24 0.00009 0.00113 0.00065
Br25 -0.00125 -0.00001 0.00045
Br26 -0.00053 0.00063 0.00109
Br27 -0.00050 -0.00115 0.00006
Br28 0.00008 0.00033 0.00034
Br29 0.02233 -0.00721 -0.01795
Br30 0.00095 0.00009 0.00046
Br31 0.00070 0.00113 -0.00065
Br32 -0.00141 0.00104 -0.00027
Ca1 0.00749 -0.00377 0.00189

Pb11 moved by -0.01500 0.00000 0.00000; energy -249273.989471
O1 0.00114 -0.00183 0.00011
O2 0.00299 0.00125 -0.00176
O3 0.00259 0.00155 -0.00089
O4 0.00045 0.00084 -0.00105
Pb1 -0.00145 0.00128 -0.00039
Pb2 0.00336 0.00231 0.00259
Pb3 -0.00302 -0.00373 0.00003
Pb4 0.00024 0.00063 -0.00088
Pb5 -0.00001 -0.00024 0.00059
Pb6 -0.00116 -0.00029 0.00030
Pb7 0.00286 0.00011 0.00057
Pb8 -0.00309 -0.00028 0.00164
Pb9 -0.00587 -0.00059 -0.00024
Pb10 -0.00339 0.00238 0.00042
Pb11 0.05453 0.00523 -0.01242
K1 -0.00163 -0.00125 0.00258
K2 0.00147 0.00283 0.00104
K3 -0.00340 -0.00286 -0.00140
K4 0.00005 0.00025 -0.00002
K5 -0.00003 0.00017 -0.00022
K6 0.00170 -0.00241 0.00324
K7 -0.00145 0.00071 0.00133
K8 0.00048 -0.00009 -0.00110
K9 0.00114 -0.00064 -0.00086
K10 0.00065 0.00001 0.00061
K11 -0.00011 -0.00001 -0.00044
K12 -0.00248 -0.00306 0.00045
K13 -0.00759 0.00047 -0.00139
K14 0.00340 -0.00118 0.00019
K15 0.00031 0.00090 0.00000
K16 -0.00001 -0.00040 -0.00015
Br1 0.00216 0.00028 -0.00013
Br2 -0.00028 0.00046 -0.00010
Br3 -0.00032 -0.00004 -0.00061
Br4 -0.00101 -0.00096 -0.00276
Br5 -0.00021 -0.00080 -0.00036
Br6 -0.00059 -0.00032 -0.00055
Br7 0.00089 -0.00029 -0.00017
Br8 -0.00208 -0.00088 -0.00372
Br9 -0.00356 -0.00065 0.00018
Br10 0.00035 0.00033 0.00064
Br11 -0.00081 -0.00026 -0.00062
Br12 -0.00127 -0.00335 -0.00190
Br13 -0.00056 -0.00043 -0.00057
Br14 -0.01590 -0.01147 -0.00100
Br15 0.00056 -0.00044 0.00022
Br16 0.00035 0.00115 0.00088
Br17 0.00022 -0.00012 0.00070
Br18 -0.00189 0.00441 0.00007
Br19 0.00215 -0.00001 -0.00137
Br20 0.00494 0.00141 -0.00224
Br21 0.00042 0.00038 0.00014
Br22 0.00012 -0.00075 -0.00018
Br23 0.00172 -0.00044 0.00086
Br24 0.00061 0.00119 -0.00024
Br25 -0.00011 0.00025 -0.00057
Br26 0.00056 -0.00023 0.00071
Br27 0.00007 0.00088 -0.00061
Br28 0.00047 0.00046 0.00034
Br29 -0.02250 0.00642 0.01883
Br30 -0.00057 0.00004 -0.00014
Br31 -0.00094 -0.00159 0.00054
Br32 0.00022 -0.00036 0.00034
Ca1 -0.00587 0.00361 0.00091

Pb11 moved by -0.00656 0.01349 0.00001; energy -249273.989555
O1 0.00209 -0.00579 0.00018
O2 0.00298 -0.00136 0.00125
O3 0.00183 0.00059 -0.00037
O4 0.00295 0.00115 -0.00367
Pb1 -0.00130 0.00046 0.00001
Pb2 -0.00143 0.00663 0.00844
Pb3 -0.00203 -0.00349 0.00038
Pb4 -0.00123 0.00152 -0.00097
Pb5 0.00008 -0.00045 0.00008
Pb6 -0.00072 -0.00078 0.00068
Pb7 0.00026 0.00586 -0.00597
Pb8 -0.00205 0.00025 0.00100
Pb9 -0.00581 0.00226 -0.00055
Pb10 -0.00340 0.00297 0.00017
Pb11 0.01643 -0.03749 -0.00819
K1 0.00011 -0.00152 -0.00013
K2 -0.00183 0.00532 0.00021
K3 0.00158 -0.00232 0.00121
K4 0.00000 0.00034 0.00025
K5 0.00002 0.00012 -0.00022
K6 0.00325 -0.00141 -0.00193
K7 -0.00175 0.00003 0.00163
K8 -0.00003 0.00167 0.00190
K9 0.00110 -0.00125 -0.00075
K10 0.00062 0.00007 0.00058
K11 -0.00012 0.00014 -0.00035
K12 0.00200 0.00347 0.00010
K13 -0.00289 -0.00261 -0.00090
K14 0.00266 -0.00129 0.00057
K15 0.00006 0.00061 0.00008
K16 0.00042 0.00002 0.00008
Br1 0.00150 0.00065 -0.00032
Br2 -0.00026 0.00043 -0.00015
Br3 -0.00028 0.00000 -0.00067
Br4 -0.00010 0.00132 -0.00202
Br5 -0.00027 -0.00075 -0.00003
Br6 0.00035 -0.00162 0.00084
Br7 0.00064 -0.00042 -0.00012
Br8 -0.00103 0.00357 -0.00348
Br9 -0.00025 0.00199 0.00038
Br10 0.00036 0.00025 0.00051
Br11 -0.00084 -0.00011 -0.00123
Br12 0.00092 -0.00282 -0.00190
Br13 -0.00061 -0.00031 -0.00058
Br14 0.00369 0.01001 0.00008
Br15 0.00072 -0.00057 0.00020
Br16 -0.00043 0.00115 0.00003
Br17 0.00036 0.00004 0.00092
Br18 -0.00201 0.00554 0.00037
Br19 0.00005 -0.00091 -0.00045
Br20 0.00066 0.00234 -0.00084
Br21 0.00040 0.00046 -0.00012
Br22 0.00065 -0.00057 -0.00010
Br23 0.00085 0.00042 -0.00006
Br24 0.00043 0.00139 0.00016
Br25 -0.00034 0.00035 -0.00047
Br26 0.00056 -0.00154 0.00021
Br27 -0.00186 -0.00160 -0.00026
Br28 0.00043 0.00044 0.00037
Br29 -0.01401 0.00977 0.01354
Br30 -0.00045 0.00028 0.00077
Br31 0.00073 -0.00258 0.00063
Br32 0.00005 -0.00187 0.00042
Ca1 -0.00448 0.00153 -0.00141

Pb11 moved by 0.00656 -0.01349 -0.00001; energy -249273.989626
O1 -0.00073 0.00583 0.00023
O2 0.00097 0.00688 -0.00274
O3 -0.00043 0.00044 0.00151
O4 -0.00123 0.00396 0.00113
Pb1 0.00019 -0.00138 -0.00380
Pb2 -0.00104 -0.00646 -0.00589
Pb3 -0.00001 -0.00236 0.00045
Pb4 0.00178 -0.00442 -0.00025
Pb5 -0.00081 0.00059 0.00057
Pb6 0.00053 0.00025 0.00116
Pb7 -0.00104 -0.00561 0.00437
Pb8 -0.00212 -0.00047 0.00115
Pb9 0.00574 -0.00708 0.00111
Pb10 0.00322 -0.00439 -0.00453
Pb11 -0.01729 0.03228 0.00746
K1 0.00076 0.00254 0.00155
K2 0.00314 -0.00556 0.00033
K3 -0.00163 0.00156 -0.00117
K4 -0.00046 0.00034 -0.00021
K5 0.00019 0.00021 0.00029
K6 -0.00092 -0.00005 0.00364
K7 0.00184 0.00034 -0.00144
K8 -0.00018 -0.00187 -0.00209
K9 -0.00057 0.00162 0.00180
K10 0.00097 -0.00008 0.00012
K11 -0.00005 -0.00030 -0.00007
K12 -0.00243 -0.00416 0.00043
K13 0.00237 0.00377 -0.00013
K14 -0.00143 0.00082 -0.00067
K15 0.00023 -0.00031 0.00073
K16 -0.00021 -0.00041 0.00014
Br1 -0.00199 -0.00113 -0.00009
Br2 -0.00002 0.00036 -0.00001
Br3 -0.00031 -0.00005 -0.00065
Br4 0.00026 -0.00047 0.00274
Br5 0.00031 -0.00093 -0.00090
Br6 -0.00105 0.00120 -0.00075
Br7 -0.00059 0.00037 -0.00132
Br8 0.00186 -0.00192 0.00306
Br9 -0.00142 -0.00137 -0.00030
Br10 0.00001 0.00146 0.00144
Br11 0.00024 -0.00016 0.00047
Br12 -0.00103 0.00440 0.00323
Br13 -0.00050 -0.00083 -0.00044
Br14 -0.00313 -0.00755 -0.00083
Br15 -0.00061 -0.00051 0.00030
Br16 -0.00006 -0.00026 -0.00014
Br17 -0.00071 0.00005 -0.00071
Br18 0.00229 -0.00437 -0.00128
Br19 -0.00069 0.00019 -0.00102
Br20 -0.00109 -0.00179 -0.00007
Br21 0.00023 0.00048 -0.00123
Br22 0.00014 0.00068 0.00100
Br23 -0.00007 -0.00129 -0.00031
Br24 0.00027 0.00093 0.00025
Br25 -0.00102 -0.00012 0.00034
Br26 -0.00054 0.00193 0.00160
Br27 0.00144 0.00134 -0.00028
Br28 0.00012 0.00034 0.00031
Br29 0.01358 -0.01029 -0.01223
Br30 0.00084 -0.00014 -0.00045
Br31 -0.00098 0.00213 -0.00072
Br32 -0.00126 0.00255 -0.00036
Ca1 0.00611 -0.00175 0.00417

Pb11 moved by -0.00317 -0.00381 0.01416; energy -249273.989463
O1 0.00089 0.00192 -0.00018
O2 0.00364 0.00082 -0.00198
O3 0.00243 0.00112 -0.00189
O4 0.00078 0.00036 -0.00082
Pb1 -0.00266 0.00432 0.00436
Pb2 -0.00019 0.00245 -0.00145
Pb3 -0.00092 -0.00304 0.00370
Pb4 -0.00037 -0.00194 0.00108
Pb5 -0.00056 -0.00035 0.00408
Pb6 -0.00004 0.00005 0.00293
Pb7 -0.00050 -0.00378 -0.00153
Pb8 -0.00267 0.00020 0.00328
Pb9 0.00533 -0.00600 -0.00050
Pb10 -0.00386 0.00324 0.00082
Pb11 0.02486 0.00746 -0.05139
K1 -0.00134 -0.00174 0.00165
K2 0.00121 -0.00126 -0.00194
K3 0.00003 0.00120 -0.00231
K4 -0.00002 0.00059 0.00134
K5 0.00019 0.00002 0.00123
K6 -0.00124 -0.00422 0.00342
K7 -0.00118 0.00099 -0.00054
K8 0.00057 0.00052 -0.00106
K9 0.00148 0.00037 0.00298
K10 0.00059 0.00007 0.00162
K11 0.00002 0.00003 0.00076
K12 -0.00113 -0.00196 -0.00054
K13 -0.00183 0.00152 -0.00445
K14 0.00078 0.00000 0.00397
K15 0.00028 -0.00013 0.00138
K16 0.00015 -0.00021 0.00049
Br1 -0.00024 -0.00061 -0.00073
Br2 -0.00013 0.00043 -0.00124
Br3 0.00002 -0.00025 -0.00186
Br4 0.00165 -0.00341 -0.00426
Br5 0.00085 -0.00081 -0.00233
Br6 -0.00016 0.00051 0.00020
Br7 -0.00035 0.00052 -0.00146
Br8 0.00190 0.00042 0.01323
Br9 -0.00554 0.00167 0.00268
Br10 0.00042 -0.00121 -0.00231
Br11 -0.00091 -0.00095 -0.00114
Br12 0.00136 -0.00010 0.00455
Br13 -0.00049 -0.00033 -0.00169
Br14 -0.00758 -0.00748 0.00452
Br15 0.00073 -0.00058 -0.00024
Br16 -0.00096 -0.00032 -0.00098
Br17 -0.00072 -0.00020 -0.00085
Br18 0.00000 0.00173 0.00407
Br19 -0.00053 0.00029 0.00075
Br20 0.00221 0.00006 0.00117
Br21 0.00010 0.00063 -0.00239
Br22 0.00025 -0.00077 -0.00080
Br23 -0.00022 -0.00081 -0.00052
Br24 0.00042 0.00151 -0.00152
Br25 -0.00093 0.00070 -0.00170
Br26 -0.00012 0.00128 0.00409
Br27 0.00063 0.00059 0.00025
Br28 -0.00010 0.00018 -0.00172
Br29 -0.01939 0.00591 0.02660
Br30 0.00058 0.00124 -0.00132
Br31 -0.00044 0.00024 0.00093
Br32 -0.00205 0.00175 -0.00024
Ca1 0.00505 -0.00448 -0.00228

Pb11 moved by 0.00317 0.00381 -0.01416; energy -249273.989453
O1 0.00048 -0.00185 0.00062
O2 0.00031 0.00473 0.00046
O3 -0.00102 -0.00009 0.00304
O4 0.00095 0.00468 -0.00167
Pb1 0.00151 -0.00515 -0.00810
Pb2 -0.00233 -0.00228 0.00384
Pb3 -0.00112 -0.00281 -0.00287
Pb4 0.00091 -0.00094 -0.00233
Pb5 -0.00018 0.00048 -0.00342
Pb6 -0.00016 -0.00058 -0.00109
Pb7 -0.00032 0.00403 -0.00001
Pb8 -0.00150 -0.00043 -0.00111
Pb9 -0.00540 0.00116 0.00105
Pb10 0.00369 -0.00468 -0.00518
Pb11 -0.02588 -0.01256 0.05151
K1 0.00222 0.00278 -0.00023
K2 0.00009 0.00101 0.00246
K3 -0.00006 -0.00198 0.00236
K4 -0.00044 0.00008 -0.00129
K5 0.00002 0.00031 -0.00115
K6 0.00355 0.00266 -0.00169
K7 0.00128 -0.00060 0.00068
K8 -0.00077 -0.00072 0.00089
K9 -0.00092 -0.00002 -0.00192
K10 0.00100 -0.00009 -0.00092
K11 -0.00019 -0.00019 -0.00119
K12 0.00072 0.00129 0.00106
K13 0.00129 -0.00035 0.00343
K14 0.00044 -0.00047 -0.00410
K15 0.00002 0.00043 -0.00057
K16 0.00007 -0.00018 -0.00028
Br1 -0.00026 0.00012 0.00032
Br2 -0.00014 0.00036 0.00108
Br3 -0.00061 0.00020 0.00054
Br4 -0.00149 0.00420 0.00504
Br5 -0.00080 -0.00087 0.00140
Br6 -0.00054 -0.00094 -0.00008
Br7 0.00040 -0.00058 0.00001
Br8 -0.00137 0.00132 -0.01410
Br9 0.00367 -0.00088 -0.00272
Br10 -0.00005 0.00289 0.00424
Br11 0.00030 0.00066 0.00039
Br12 -0.00143 0.00163 -0.00317
Br13 -0.00062 -0.00081 0.00067
Br14 0.00792 0.00971 -0.00520
Br15 -0.00060 -0.00050 0.00075
Br16 0.00047 0.00121 0.00087
Br17 0.00037 0.00028 0.00108
Br18 0.00038 -0.00007 -0.00488
Br19 -0.00012 -0.00101 -0.00223
Br20 -0.00260 0.00048 -0.00206
Br21 0.00054 0.00031 0.00104
Br22 0.00054 0.00088 0.00169
Br23 0.00099 -0.00006 0.00016
Br24 0.00029 0.00081 0.00192
Br25 -0.00043 -0.00046 0.00156
Br26 0.00015 -0.00089 -0.00228
Br27 -0.00106 -0.00084 -0.00080
Br28 0.00065 0.00061 0.00238
Br29 0.01974 -0.00692 -0.02591
Br30 -0.00019 -0.00112 0.00163
Br31 0.00020 -0.00069 -0.00105
Br32 0.00084 -0.00105 0.00031
Ca1 -0.00340 0.00431 0.00513

K1 moved by 0.01500 0.00000 0.00000; energy -249273.989653
O1 0.00055 0.00018 0.00029
O2 0.00125 0.00476 -0.00137
O3 0.00096 0.00249 0.00061
O4 0.00060 0.00252 -0.00100
Pb1 -0.00053 -0.00069 -0.00215
Pb2 -0.00075 -0.00013 0.00092
Pb3 -0.00052 -0.00511 -0.00200
Pb4 0.00045 -0.00139 -0.00071
Pb5 -0.00120 0.00057 0.00153
Pb6 0.00027 -0.00036 0.00098
Pb7 0.00359 -0.00420 -0.00225
Pb8 -0.00192 -0.00253 0.00160
Pb9 -0.00027 -0.00248 0.00007
Pb10 -0.00067 -0.00193 -0.00223
Pb11 0.00207 -0.00211 -0.00193
K1 -0.03090 0.00698 -0.00379
K2 0.00084 0.00025 0.00028
K3 0.00050 -0.00094 0.00018
K4 -0.00027 0.00046 -0.00007
K5 0.00006 -0.00003 -0.00090
K6 0.00125 -0.00069 0.00083
K7 0.00036 0.00011 0.00047
K8 -0.00011 0.00142 0.00023
K9 0.00021 0.00016 0.00040
K10 0.00080 -0.00012 0.00030
K11 -0.00004 -0.00007 -0.00027
K12 -0.00092 -0.00020 0.00023
K13 -0.00155 -0.00010 0.00038
K14 0.00168 0.00096 0.00089
K15 0.00149 0.00025 0.00028
K16 0.00005 -0.00018 0.00011
Br1 0.00520 -0.00427 0.00207
Br2 -0.00008 0.00032 -0.00011
Br3 -0.00048 -0.00008 -0.00039
Br4 -0.00008 0.00051 0.00069
Br5 0.00037 -0.00096 -0.00068
Br6 -0.00047 -0.00045 -0.00021
Br7 0.00531 0.00203 -0.00317
Br8 -0.00099 0.00107 -0.00016
Br9 -0.00081 0.00026 0.00022
Br10 0.00013 0.00123 0.00159
Br11 -0.00028 -0.00011 -0.00030
Br12 -0.00080 0.00076 0.00047
Br13 -0.00023 -0.00052 -0.00043
Br14 0.00028 0.00088 0.00027
Br15 0.00001 -0.00050 0.00020
Br16 -0.00042 0.00073 -0.00009
Br17 -0.00021 0.00005 0.00026
Br18 -0.00005 0.00029 -0.00042
Br19 0.00050 -0.00046 -0.00131
Br20 -0.00039 0.00057 -0.00078
Br21 -0.00047 0.00055 -0.00059
Br22 0.00043 -0.00029 0.00046
Br23 0.00048 -0.00037 -0.00030
Br24 0.00020 0.00122 0.00011
Br25 0.00069 -0.00023 -0.00027
Br26 -0.00003 0.00099 0.00128
Br27 0.00091 -0.00134 -0.00047
Br28 0.00002 0.00052 -0.00005
Br29 0.00072 0.00133 0.00122
Br30 0.00869 -0.00117 0.00577
Br31 -0.00167 -0.00068 -0.00032
Br32 -0.00053 0.00034 0.00006
Ca1 0.00674 -0.00005 0.00344

K1 moved by -0.01500 0.00000 0.00000; energy -249273.989641
O1 0.00082 -0.00011 0.00013
O2 0.00268 0.00080 -0.00012
O3 0.00044 -0.00146 0.00055
O4 0.00112 0.00258 -0.00151
Pb1 -0.00059 -0.00022 -0.00166
Pb2 -0.00178 0.00027 0.00155
Pb3 -0.00153 -0.00075 0.00280
Pb4 0.00009 -0.00150 -0.00054
Pb5 0.00048 -0.00044 -0.00089
Pb6 -0.00046 -0.00017 0.00086
Pb7 -0.00443 0.00450 0.00069
Pb8 -0.00224 0.00231 0.00055
Pb9 0.00018 -0.00235 0.00049
Pb10 0.00052 0.00048 -0.00216
Pb11 -0.00207 -0.00340 0.00056
K1 0.03159 -0.00594 0.00555
K2 0.00046 -0.00049 0.00025
K3 -0.00054 0.00016 -0.00014
K4 -0.00020 0.00022 0.00010
K5 0.00015 0.00036 0.00096
K6 0.00110 -0.00080 0.00088
K7 -0.00025 0.00026 -0.00031
K8 -0.00010 -0.00161 -0.00041
K9 0.00032 0.00020 0.00065
K10 0.00079 0.00011 0.00040
K11 -0.00013 -0.00009 -0.00016
K12 0.00050 -0.00047 0.00030
K13 0.00102 0.00125 -0.00140
K14 -0.00046 -0.00144 -0.00102
K15 -0.00119 0.00005 0.00052
K16 0.00017 -0.00021 0.00010
Br1 -0.00545 0.00354 -0.00242
Br2 -0.00019 0.00048 -0.00005
Br3 -0.00011 0.00004 -0.00092
Br4 0.00026 0.00031 -0.00001
Br5 -0.00033 -0.00072 -0.00024
Br6 -0.00024 0.00002 0.00031
Br7 -0.00489 -0.00194 0.00154
Br8 0.00198 0.00050 -0.00005
Br9 -0.00119 0.00064 -0.00041
Br10 0.00023 0.00048 0.00037
Br11 -0.00032 -0.00016 -0.00045
Br12 0.00076 0.00072 0.00088
Br13 -0.00088 -0.00062 -0.00058
Br14 -0.00004 0.00124 -0.00100
Br15 0.00010 -0.00058 0.00031
Br16 -0.00007 0.00017 -0.00002
Br17 -0.00014 0.00004 -0.00005
Br18 0.00043 0.00135 -0.00041
Br19 -0.00110 -0.00024 -0.00013
Br20 -0.00002 -0.00002 -0.00013
Br21 0.00110 0.00039 -0.00075
Br22 0.00037 0.00040 0.00044
Br23 0.00030 -0.00049 -0.00006
Br24 0.00050 0.00109 0.00030
Br25 -0.00205 0.00047 0.00017
Br26 0.00006 -0.00060 0.00051
Br27 -0.00133 0.00107 -0.00007
Br28 0.00053 0.00027 0.00073
Br29 -0.00174 -0.00182 0.00079
Br30 -0.00876 0.00145 -0.00580
Br31 0.00143 0.00022 0.00020
Br32 -0.00067 0.00035 0.00001
Ca1 -0.00501 -0.00013 -0.00057

K1 moved by -0.00656 0.01349 0.00001; energy -249273.989641
O1 0.00077 -0.00009 0.00013
O2 0.00363 0.00006 0.00000
O3 0.00122 -0.00185 0.00013
O4 0.00097 0.00257 -0.00141
Pb1 -0.00054 -0.00027 -0.00189
Pb2 -0.00151 0.00011 0.00150
Pb3 -0.00292 -0.00089 0.00288
Pb4 0.00024 -0.00142 -0.00047
Pb5 0.00071 -0.00121 -0.00007
Pb6 -0.00028 -0.00028 0.00067
Pb7 -0.00627 0.00262 0.00016
Pb8 -0.00380 0.00260 -0.00062
Pb9 -0.00014 -0.00213 0.00052
Pb10 -0.00085 0.00295 -0.00129
Pb11 0.00068 -0.00429 -0.00228
K1 0.01988 -0.02637 0.00350
K2 0.00059 -0.00001 0.00032
K3 -0.00055 0.00093 0.00000
K4 -0.00012 0.00044 -0.00003
K5 -0.00009 -0.00012 0.00024
K6 0.00118 -0.00066 0.00088
K7 0.00003 0.00012 0.00007
K8 0.00119 0.00079 -0.00031
K9 0.00027 0.00014 0.00048
K10 0.00077 0.00041 0.00054
K11 -0.00009 -0.00012 -0.00018
K12 0.00011 -0.00005 0.00146
K13 -0.00023 0.00091 -0.00289
K14 0.00117 -0.00077 0.00021
K15 -0.00037 0.00032 0.00026
K16 0.00013 -0.00019 0.00018
Br1 -0.00629 0.00575 -0.00283
Br2 -0.00029 0.00045 -0.00019
Br3 -0.00025 -0.00003 -0.00069
Br4 0.00009 0.00052 0.00050
Br5 -0.00026 -0.00064 -0.00046
Br6 -0.00041 -0.00021 0.00004
Br7 -0.00089 0.00099 -0.00067
Br8 0.00099 0.00112 -0.00017
Br9 -0.00100 0.00034 0.00012
Br10 0.00032 0.00046 0.00035
Br11 -0.00029 -0.00017 -0.00042
Br12 0.00013 0.00099 0.00060
Br13 -0.00057 -0.00041 -0.00017
Br14 0.00037 0.00258 -0.00064
Br15 0.00007 -0.00061 0.00026
Br16 0.00011 -0.00044 0.00024
Br17 -0.00011 0.00006 0.00001
Br18 -0.00016 0.00038 -0.00053
Br19 -0.00088 0.00104 -0.00044
Br20 -0.00006 0.00007 -0.00015
Br21 0.00074 0.00073 -0.00057
Br22 0.00011 -0.00023 0.00030
Br23 0.00041 -0.00042 -0.00005
Br24 0.00026 0.00120 0.00010
Br25 -0.00129 0.00220 0.00172
Br26 0.00050 -0.00086 0.00031
Br27 -0.00059 0.00831 0.00130
Br28 0.00069 0.00050 0.00100
Br29 -0.00069 0.00260 0.00129
Br30 -0.00566 0.00176 -0.00347
Br31 0.00093 -0.00038 -0.00004
Br32 -0.00053 0.00027 -0.00006
Ca1 -0.00126 -0.00218 0.00073

K1 moved by 0.00656 -0.01349 -0.00001; energy -249273.989633
O1 0.00060 0.00016 0.00030
O2 0.00030 0.00551 -0.00150
O3 0.00017 0.00287 0.00103
O4 0.00076 0.00253 -0.00110
Pb1 -0.00058 -0.00063 -0.00191
Pb2 -0.00102 0.00003 0.00097
Pb3 0.00089 -0.00496 -0.00209
Pb4 0.00031 -0.00147 -0.00077
Pb5 -0.00144 0.00134 0.00071
Pb6 0.00009 -0.00025 0.00117
Pb7 0.00539 -0.00236 -0.00172
Pb8 -0.00038 -0.00282 0.00275
Pb9 0.00006 -0.00269 0.00004
Pb10 0.00069 -0.00443 -0.00310
Pb11 -0.00068 -0.00121 0.00090
K1 -0.01905 0.02727 -0.00216
K2 0.00071 -0.00023 0.00022
K3 0.00050 -0.00171 0.00004
K4 -0.00034 0.00024 0.00007
K5 0.00030 0.00045 -0.00017
K6 0.00117 -0.00083 0.00083
K7 0.00007 0.00025 0.00009
K8 -0.00138 -0.00098 0.00013
K9 0.00026 0.00022 0.00056
K10 0.00082 -0.00042 0.00016
K11 -0.00008 -0.00004 -0.00024
K12 -0.00052 -0.00061 -0.00092
K13 -0.00029 0.00025 0.00188
K14 0.00006 0.00030 -0.00033
K15 0.00066 -0.00002 0.00055
K16 0.00009 -0.00020 0.00004
Br1 0.00626 -0.00663 0.00253
Br2 0.00002 0.00034 0.00003
Br3 -0.00034 -0.00002 -0.00063
Br4 0.00009 0.00030 0.00018
Br5 0.00029 -0.00104 -0.00045
Br6 -0.00029 -0.00022 0.00007
Br7 0.00092 -0.00105 -0.00074
Br8 -0.00001 0.00045 -0.00004
Br9 -0.00099 0.00056 -0.00032
Br10 0.00005 0.00124 0.00161
Br11 -0.00031 -0.00011 -0.00033
Br12 -0.00017 0.00049 0.00075
Br13 -0.00053 -0.00073 -0.00084
Br14 -0.00012 -0.00046 -0.00011
Br15 0.00004 -0.00046 0.00025
Br16 -0.00060 0.00133 -0.00035
Br17 -0.00024 0.00003 0.00020
Br18 0.00054 0.00126 -0.00031
Br19 0.00022 -0.00176 -0.00105
Br20 -0.00036 0.00047 -0.00077
Br21 -0.00010 0.00020 -0.00077
Br22 0.00069 0.00034 0.00061
Br23 0.00037 -0.00044 -0.00032
Br24 0.00044 0.00111 0.00031
Br25 -0.00006 -0.00200 -0.00192
Br26 -0.00047 0.00125 0.00148
Br27 0.00007 -0.00798 -0.00172
Br28 -0.00014 0.00030 -0.00031
Br29 -0.00035 -0.00310 0.00072
Br30 0.00585 -0.00161 0.00365
Br31 -0.00116 -0.00007 -0.00008
Br32 -0.00067 0.00043 0.00013
Ca1 0.00290 0.00202 0.00210

K1 moved by -0.00317 -0.00381 0.01416; energy -249273.989761
O1 0.00107 -0.00016 -0.00017
O2 0.00147 0.00290 0.00063
O3 0.00006 -0.00007 0.00157
O4 0.00141 0.00281 -0.00236
Pb1 -0.00059 -0.00065 -0.00059
Pb2 -0.00212 0.00058 0.00243
Pb3 -0.00279 -0.00111 -0.00069
Pb4 0.00011 -0.00128 0.00025
Pb5 0.00093 -0.00032 0.00269
Pb6 0.00026 -0.00040 0.00185
Pb7 -0.00103 0.00110 -0.00380
Pb8 -0.00133 -0.00109 0.00064
Pb9 0.00019 -0.00266 0.00069
Pb10 0.00064 -0.00125 -0.00386
Pb11 -0.00267 -0.00429 0.00025
K1 0.00097 0.00687 -0.01543
K2 0.00088 -0.00015 0.00028
K3 -0.00011 -0.00058 -0.00027
K4 -0.00026 0.00019 0.00017
K5 -0.00049 0.00015 0.00106
K6 0.00112 -0.00076 0.00131
K7 0.00018 0.00013 0.00060
K8 -0.00041 -0.00110 -0.00104
K9 0.00018 0.00009 0.00106
K10 0.00075 0.00054 0.00066
K11 -0.00001 -0.00003 0.00013
K12 -0.00025 0.00070 0.00068
K13 0.00100 -0.00149 0.00234
K14 0.00090 0.00020 -0.00087
K15 -0.00017 -0.00023 0.00048
K16 0.00013 -0.00012 0.00055
Br1 0.00063 -0.00130 0.00146
Br2 -0.00043 0.00010 -0.00042
Br3 -0.00004 0.00002 -0.00106
Br4 0.00032 0.00026 -0.00050
Br5 0.00025 -0.00092 -0.00127
Br6 -0.00058 -0.00034 -0.00044
Br7 -0.00348 -0.00223 0.00307
Br8 0.00103 0.00039 0.00063
Br9 -0.00114 0.00085 -0.00066
Br10 0.00029 0.00061 0.00055
Br11 -0.00035 -0.00009 -0.00082
Br12 0.00001 0.00049 0.00069
Br13 -0.00073 -0.00015 -0.00125
Br14 0.00156 0.00133 -0.00042
Br15 0.00011 -0.00049 -0.00005
Br16 0.00017 0.00019 0.00037
Br17 -0.00018 -0.00007 -0.00036
Br18 0.00053 0.00149 -0.00027
Br19 -0.00110 -0.00048 0.00093
Br20 -0.00031 0.00050 -0.00062
Br21 0.00043 0.00025 -0.00094
Br22 0.00056 0.00017 0.00089
Br23 0.00012 -0.00025 -0.00105
Br24 -0.00011 0.00134 -0.00058
Br25 -0.00055 0.00168 0.00400
Br26 -0.00005 0.00046 0.00131
Br27 -0.00027 -0.00063 0.00074
Br28 0.00014 0.00047 -0.00002
Br29 -0.00127 -0.00237 0.00220
Br30 0.00385 -0.00058 0.00402
Br31 0.00019 -0.00005 0.00063
Br32 -0.00066 0.00029 -0.00029
Ca1 0.00107 0.00049 -0.00173

K1 moved by 0.00317 0.00381 -0.01416; energy -249273.989747
O1 0.00030 0.00022 0.00060
O2 0.00247 0.00267 -0.00214
O3 0.00134 0.00110 -0.00041
O4 0.00032 0.00228 -0.00015
Pb1 -0.00053 -0.00025 -0.00321
Pb2 -0.00042 -0.00044 0.00004
Pb3 0.00075 -0.00475 0.00152
Pb4 0.00044 -0.00161 -0.00150
Pb5 -0.00167 0.00045 -0.00206
Pb6 -0.00045 -0.00013 -0.00001
Pb7 0.00025 -0.00086 0.00222
Pb8 -0.00284 0.00086 0.00151
Pb9 -0.00027 -0.00217 -0.00013
Pb10 -0.00080 -0.00021 -0.00052
Pb11 0.00265 -0.00124 -0.00163
K1 -0.00018 -0.00562 0.01699
K2 0.00043 -0.00008 0.00026
K3 0.00006 -0.00021 0.00031
K4 -0.00020 0.00049 -0.00013
K5 0.00071 0.00017 -0.00100
K6 0.00123 -0.00072 0.00040
K7 -0.00008 0.00024 -0.00044
K8 0.00020 0.00090 0.00087
K9 0.00035 0.00026 -0.00002
K10 0.00084 -0.00056 0.00004
K11 -0.00017 -0.00013 -0.00056
K12 -0.00016 -0.00135 -0.00015
K13 -0.00150 0.00261 -0.00332
K14 0.00033 -0.00066 0.00075
K15 0.00047 0.00052 0.00033
K16 0.00009 -0.00028 -0.00034
Br1 -0.00115 0.00085 -0.00189
Br2 0.00016 0.00069 0.00026
Br3 -0.00055 -0.00007 -0.00026
Br4 -0.00013 0.00056 0.00118
Br5 -0.00021 -0.00075 0.00035
Br6 -0.00013 -0.00009 0.00054
Br7 0.00376 0.00225 -0.00460
Br8 -0.00004 0.00118 -0.00083
Br9 -0.00086 0.00005 0.00046
Br10 0.00008 0.00109 0.00140
Br11 -0.00024 -0.00019 0.00007
Br12 -0.00005 0.00099 0.00067
Br13 -0.00037 -0.00099 0.00024
Br14 -0.00134 0.00079 -0.00023
Br15 0.00000 -0.00058 0.00056
Br16 -0.00066 0.00070 -0.00049
Br17 -0.00017 0.00016 0.00058
Br18 -0.00015 0.00016 -0.00057
Br19 0.00048 -0.00023 -0.00235
Br20 -0.00010 0.00004 -0.00029
Br21 0.00020 0.00068 -0.00041
Br22 0.00023 -0.00005 0.00001
Br23 0.00066 -0.00062 0.00068
Br24 0.00081 0.00097 0.00099
Br25 -0.00078 -0.00159 -0.00437
Br26 0.00008 -0.00007 0.00049
Br27 -0.00016 0.00033 -0.00128
Br28 0.00042 0.00032 0.00069
Br29 0.00022 0.00184 -0.00019
Br30 -0.00355 0.00072 -0.00372
Br31 -0.00043 -0.00040 -0.00075
Br32 -0.00054 0.00040 0.00035
Ca1 0.00055 -0.00067 0.00456

K2 moved by 0.01500 0.00000 0.00000; energy -249273.989684
O1 0.00505 -0.00017 0.00055
O2 0.00195 0.00271 -0.00017
O3 0.00017 0.00033 0.00094
O4 0.00179 0.00288 -0.00233
Pb1 -0.00074 -0.00068 -0.00159
Pb2 0.00094 -0.00354 0.00402
Pb3 -0.00081 -0.00276 0.00051
Pb4 -0.00443 -0.00172 0.00069
Pb5 -0.00025 -0.00005 0.00012
Pb6 0.00002 0.00010 0.00081
Pb7 0.00057 -0.00150 -0.00322
Pb8 -0.00170 -0.00012 0.00089
Pb9 0.00444 0.00248 0.00541
Pb10 -0.00028 -0.00034 -0.00364
Pb11 -0.00082 -0.00591 -0.00112
K1 0.00063 0.00055 0.00099
K2 -0.02699 0.00152 -0.00017
K3 0.00126 -0.00035 0.00011
K4 -0.00024 0.00035 0.00008
K5 0.00005 0.00017 0.00011
K6 0.00206 -0.00160 -0.00009
K7 -0.00064 0.00097 -0.00007
K8 0.00013 0.00015 0.00160
K9 0.00027 0.00014 0.00046
K10 0.00077 0.00000 0.00027
K11 -0.00001 -0.00009 -0.00009
K12 0.00184 -0.00009 0.00024
K13 -0.00021 0.00148 -0.00054
K14 0.00058 -0.00031 0.00004
K15 0.00009 0.00011 0.00036
K16 0.00066 -0.00004 -0.00029
Br1 -0.00032 -0.00062 -0.00036
Br2 -0.00019 0.00042 -0.00003
Br3 -0.00034 -0.00006 -0.00064
Br4 0.00017 0.00084 0.00031
Br5 0.00010 -0.00077 -0.00023
Br6 0.00690 0.00201 -0.00481
Br7 0.00020 -0.00004 -0.00083
Br8 0.00040 0.00120 -0.00007
Br9 0.00030 0.00028 0.00009
Br10 0.00021 0.00081 0.00099
Br11 -0.00041 -0.00005 -0.00065
Br12 0.00124 -0.00005 0.00094
Br13 -0.00057 -0.00050 -0.00052
Br14 0.00024 0.00184 -0.00029
Br15 0.00030 -0.00080 0.00047
Br16 -0.00045 0.00051 -0.00025
Br17 0.00011 -0.00015 -0.00073
Br18 0.00573 -0.00038 0.00119
Br19 -0.00048 -0.00196 -0.00140
Br20 -0.00096 0.00000 -0.00034
Br21 0.00031 0.00048 -0.00073
Br22 0.00085 0.00011 0.00057
Br23 0.00043 -0.00072 0.00004
Br24 0.00030 0.00116 0.00026
Br25 -0.00071 0.00011 -0.00006
Br26 0.00319 0.00113 0.00057
Br27 -0.00115 -0.00013 -0.00033
Br28 0.00032 0.00039 0.00043
Br29 -0.00001 -0.00011 0.00087
Br30 -0.00004 0.00033 0.00068
Br31 0.00036 -0.00086 -0.00167
Br32 -0.00174 0.00061 -0.00014
Ca1 -0.00047 0.00029 0.00177

K2 moved by -0.01500 0.00000 0.00000; energy -249273.989664
O1 -0.00347 0.00021 0.00015
O2 0.00199 0.00285 -0.00134
O3 0.00122 0.00070 0.00022
O4 -0.00006 0.00221 -0.00018
Pb1 -0.00038 -0.00022 -0.00221
Pb2 -0.00346 0.00365 -0.00152
Pb3 -0.00124 -0.00309 0.00031
Pb4 0.00498 -0.00117 -0.00196
Pb5 -0.00048 0.00018 0.00052
Pb6 -0.00021 -0.00064 0.00103
Pb7 -0.00139 0.00173 0.00163
Pb8 -0.00247 -0.00011 0.00125
Pb9 -0.00448 -0.00725 -0.00476
Pb10 0.00011 -0.00113 -0.00075
Pb11 0.00083 0.00042 -0.00025
K1 0.00025 0.00049 0.00042
K2 0.02832 -0.00190 0.00024
K3 -0.00131 -0.00043 -0.00007
K4 -0.00022 0.00033 -0.00004
K5 0.00017 0.00016 -0.00004
K6 0.00028 0.00012 0.00181
K7 0.00075 -0.00059 0.00023
K8 -0.00033 -0.00036 -0.00179
K9 0.00026 0.00021 0.00058
K10 0.00082 -0.00002 0.00043
K11 -0.00016 -0.00007 -0.00033
K12 -0.00227 -0.00057 0.00030
K13 -0.00031 -0.00033 -0.00047
K14 0.00064 -0.00015 -0.00016
K15 0.00020 0.00019 0.00045
K16 -0.00044 -0.00035 0.00050
Br1 -0.00018 0.00014 -0.00004
Br2 -0.00009 0.00037 -0.00014
Br3 -0.00025 0.00001 -0.00067
Br4 0.00001 -0.00002 0.00037
Br5 -0.00006 -0.00090 -0.00069
Br6 -0.00783 -0.00254 0.00520
Br7 -0.00015 -0.00002 -0.00061
Br8 0.00058 0.00037 -0.00014
Br9 -0.00230 0.00057 -0.00032
Br10 0.00015 0.00090 0.00097
Br11 -0.00019 -0.00022 -0.00010
Br12 -0.00127 0.00150 0.00041
Br13 -0.00053 -0.00064 -0.00050
Br14 0.00001 0.00028 -0.00047
Br15 -0.00019 -0.00028 0.00004
Br16 -0.00004 0.00039 0.00014
Br17 -0.00046 0.00024 0.00094
Br18 -0.00571 0.00223 -0.00214
Br19 -0.00018 0.00125 -0.00007
Br20 0.00054 0.00054 -0.00057
Br21 0.00033 0.00045 -0.00062
Br22 -0.00005 0.00000 0.00033
Br23 0.00035 -0.00014 -0.00040
Br24 0.00040 0.00115 0.00014
Br25 -0.00065 0.00012 -0.00007
Br26 -0.00284 -0.00067 0.00114
Br27 0.00073 -0.00013 -0.00021
Br28 0.00023 0.00040 0.00025
Br29 -0.00097 -0.00029 0.00110
Br30 0.00042 -0.00020 -0.00036
Br31 -0.00060 0.00042 0.00163
Br32 0.00054 0.00008 0.00020
Ca1 0.00213 -0.00046 0.00106

K2 moved by -0.00656 0.01349 0.00001; energy -249273.989679
O1 -0.00112 0.00385 -0.00010
O2 0.00224 0.00345 -0.00134
O3 0.00071 0.00056 0.00060
O4 0.00055 0.00240 0.00028
Pb1 -0.00059 0.00011 -0.00233
Pb2 -0.00491 0.00152 -0.00280
Pb3 -0.00112 -0.00287 0.00036
Pb4 0.00208 -0.00296 -0.00235
Pb5 -0.00043 0.00017 0.00046
Pb6 0.00006 -0.00019 0.00113
Pb7 -0.00245 0.00030 0.00092
Pb8 -0.00236 -0.00017 0.00121
Pb9 0.00188 -0.00571 0.00076
Pb10 0.00033 -0.00165 -0.00230
Pb11 -0.00229 0.00279 -0.00105
K1 0.00069 0.00078 0.00070
K2 0.01430 -0.02267 -0.00611
K3 -0.00083 -0.00018 -0.00021
K4 -0.00024 0.00032 -0.00004
K5 0.00012 0.00019 0.00012
K6 0.00016 -0.00045 0.00183
K7 0.00092 0.00126 -0.00100
K8 -0.00002 -0.00090 -0.00105
K9 0.00017 0.00053 0.00113
K10 0.00081 -0.00003 0.00035
K11 -0.00011 -0.00015 -0.00024
K12 -0.00069 -0.00100 0.00035
K13 0.00062 0.00123 -0.00070
K14 0.00051 -0.00016 -0.00030
K15 0.00008 0.00021 0.00066
K16 0.00000 -0.00019 0.00020
Br1 -0.00034 -0.00046 -0.00022
Br2 -0.00012 0.00042 -0.00009
Br3 -0.00027 -0.00004 -0.00072
Br4 0.00051 -0.00038 0.00025
Br5 0.00004 -0.00077 -0.00062
Br6 -0.00145 0.00029 0.00007
Br7 -0.00021 -0.00009 -0.00103
Br8 0.00132 -0.00022 0.00001
Br9 -0.00161 0.00866 0.00406
Br10 0.00018 0.00088 0.00107
Br11 -0.00009 -0.00028 -0.00001
Br12 -0.00063 0.00419 0.00087
Br13 -0.00052 -0.00065 -0.00051
Br14 -0.00003 -0.00017 -0.00044
Br15 -0.00017 -0.00057 0.00026
Br16 -0.00010 0.00041 0.00011
Br17 -0.00032 0.00025 0.00012
Br18 -0.00487 0.00307 -0.00188
Br19 -0.00144 -0.00065 -0.00089
Br20 0.00010 -0.00017 -0.00050
Br21 0.00034 0.00042 -0.00070
Br22 0.00022 0.00027 0.00042
Br23 0.00002 -0.00061 -0.00042
Br24 0.00036 0.00114 0.00013
Br25 -0.00071 0.00008 -0.00005
Br26 -0.00073 0.00102 0.00111
Br27 0.00045 0.00023 -0.00013
Br28 0.00025 0.00036 0.00029
Br29 -0.00033 -0.00133 0.00149
Br30 0.00034 -0.00016 -0.00012
Br31 -0.00038 0.00187 0.00565
Br32 -0.00049 0.00097 -0.00008
Ca1 0.00163 0.00157 0.00337

K2 moved by 0.00656 -0.01349 -0.00001; energy -249273.989692
O1 0.00255 -0.00378 0.00059
O2 0.00170 0.00211 -0.00016
O3 0.00069 0.00046 0.00056
O4 0.00118 0.00268 -0.00280
Pb1 -0.00053 -0.00101 -0.00147
Pb2 0.00242 -0.00137 0.00533
Pb3 -0.00093 -0.00299 0.00046
Pb4 -0.00154 0.00009 0.00108
Pb5 -0.00030 -0.00004 0.00017
Pb6 -0.00025 -0.00034 0.00071
Pb7 0.00164 -0.00004 -0.00249
Pb8 -0.00180 -0.00005 0.00094
Pb9 -0.00198 0.00084 -0.00022
Pb10 -0.00049 0.00018 -0.00208
Pb11 0.00227 -0.00827 -0.00032
K1 0.00019 0.00026 0.00072
K2 -0.01294 0.02226 0.00656
K3 0.00078 -0.00060 0.00026
K4 -0.00022 0.00035 0.00008
K5 0.00009 0.00014 -0.00005
K6 0.00218 -0.00104 -0.00011
K7 -0.00082 -0.00090 0.00118
K8 -0.00018 0.00069 0.00088
K9 0.00036 -0.00017 -0.00009
K10 0.00078 0.00001 0.00035
K11 -0.00006 -0.00001 -0.00019
K12 0.00028 0.00034 0.00019
K13 -0.00113 -0.00008 -0.00032
K14 0.00071 -0.00031 0.00018
K15 0.00022 0.00009 0.00015
K16 0.00022 -0.00020 0.00001
Br1 -0.00016 -0.00003 -0.00019
Br2 -0.00015 0.00038 -0.00007
Br3 -0.00032 0.00000 -0.00059
Br4 -0.00033 0.00120 0.00043
Br5 -0.00001 -0.00090 -0.00029
Br6 0.00078 -0.00070 -0.00001
Br7 0.00026 0.00003 -0.00041
Br8 -0.00033 0.00179 -0.00021
Br9 -0.00037 -0.00732 -0.00402
Br10 0.00019 0.00083 0.00089
Br11 -0.00051 0.00001 -0.00074
Br12 0.00074 -0.00313 0.00046
Br13 -0.00058 -0.00049 -0.00051
Br14 0.00028 0.00228 -0.00032
Br15 0.00028 -0.00051 0.00025
Br16 -0.00039 0.00049 -0.00022
Br17 -0.00003 -0.00016 0.00010
Br18 0.00494 -0.00128 0.00095
Br19 0.00079 -0.00008 -0.00059
Br20 -0.00051 0.00072 -0.00042
Br21 0.00030 0.00051 -0.00065
Br22 0.00057 -0.00016 0.00049
Br23 0.00075 -0.00026 0.00006
Br24 0.00034 0.00118 0.00028
Br25 -0.00065 0.00015 -0.00008
Br26 0.00077 -0.00063 0.00069
Br27 -0.00087 -0.00049 -0.00041
Br28 0.00031 0.00043 0.00039
Br29 -0.00065 0.00091 0.00049
Br30 0.00005 0.00030 0.00044
Br31 0.00013 -0.00232 -0.00583
Br32 -0.00071 -0.00027 0.00014
Ca1 0.00000 -0.00175 -0.00056

K2 moved by -0.00317 -0.00381 0.01416; energy -249273.989604
O1 -0.00011 -0.00131 0.00479
O2 0.00315 0.00293 -0.00174
O3 0.00176 0.00090 -0.00061
O4 -0.00031 0.00444 -0.00219
Pb1 -0.00025 -0.00133 -0.00060
Pb2 0.00182 -0.00303 0.00068
Pb3 -0.00128 -0.00325 0.00131
Pb4 0.00205 -0.00251 0.00755
Pb5 -0.00063 0.00018 0.00159
Pb6 0.00000 -0.00039 0.00164
Pb7 -0.00337 0.00143 0.00006
Pb8 -0.00251 0.00005 0.00228
Pb9 0.00352 0.00070 -0.00222
Pb10 -0.00160 -0.00153 0.00002
Pb11 0.00018 -0.00368 -0.00291
K1 0.00032 0.00050 0.00064
K2 0.00591 -0.00081 -0.03837
K3 -0.00015 -0.00068 0.00000
K4 -0.00014 0.00035 0.00048
K5 0.00015 0.00020 0.00053
K6 0.00047 0.00013 0.00064
K7 -0.00003 -0.00159 0.00009
K8 0.00131 -0.00017 0.00107
K9 0.00026 0.00025 0.00068
K10 0.00072 -0.00004 0.00093
K11 0.00002 -0.00002 0.00015
K12 -0.00097 -0.00013 -0.00086
K13 -0.00039 0.00023 -0.00120
K14 0.00074 -0.00032 0.00029
K15 -0.00001 0.00034 0.00129
K16 -0.00042 -0.00045 0.00074
Br1 -0.00012 -0.00008 -0.00030
Br2 -0.00012 0.00040 -0.00051
Br3 -0.00012 -0.00010 -0.00113
Br4 0.00006 0.00073 0.00068
Br5 0.00049 -0.00123 -0.00135
Br6 -0.00802 -0.00332 0.00779
Br7 -0.00039 -0.00045 -0.00123
Br8 0.00065 0.00065 0.00044
Br9 -0.00073 0.00140 0.00199
Br10 0.00011 0.00078 -0.00015
Br11 -0.00042 -0.00008 -0.00067
Br12 0.00039 0.00027 0.00256
Br13 -0.00058 -0.00061 -0.00094
Br14 0.00023 0.00123 0.00034
Br15 0.00009 0.00001 -0.00020
Br16 -0.00040 0.00062 -0.00031
Br17 -0.00055 -0.00050 0.00005
Br18 0.00097 0.00047 0.00127
Br19 -0.00060 -0.00034 0.00046
Br20 -0.00047 0.00045 0.00027
Br21 0.00036 0.00040 -0.00109
Br22 0.00021 0.00026 -0.00023
Br23 0.00035 -0.00020 -0.00032
Br24 0.00026 0.00116 -0.00013
Br25 -0.00085 0.00025 -0.00052
Br26 -0.00135 -0.00009 0.00312
Br27 0.00028 -0.00003 -0.00040
Br28 0.00007 0.00028 -0.00052
Br29 -0.00103 0.00105 0.00130
Br30 0.00040 -0.00022 -0.00069
Br31 -0.00027 0.00339 0.01312
Br32 -0.00060 0.00016 0.00024
Ca1 0.00150 0.00189 0.00031

K2 moved by 0.00317 0.00381 -0.01416; energy -249273.989601
O1 0.00169 0.00136 -0.00408
O2 0.00078 0.00264 0.00023
O3 -0.00037 0.00012 0.00178
O4 0.00201 0.00067 -0.00033
Pb1 -0.00086 0.00042 -0.00320
Pb2 -0.00433 0.00317 0.00177
Pb3 -0.00076 -0.00260 -0.00049
Pb4 -0.00146 -0.00039 -0.00866
Pb5 -0.00010 -0.00005 -0.00096
Pb6 -0.00019 -0.00014 0.00019
Pb7 0.00257 -0.00120 -0.00162
Pb8 -0.00166 -0.00028 -0.00013
Pb9 -0.00362 -0.00553 0.00276
Pb10 0.00146 0.00007 -0.00442
Pb11 -0.00020 -0.00184 0.00155
K1 0.00056 0.00054 0.00077
K2 -0.00453 0.00112 0.03877
K3 0.00010 -0.00010 0.00005
K4 -0.00033 0.00033 -0.00045
K5 0.00007 0.00014 -0.00046
K6 0.00188 -0.00161 0.00107
K7 0.00013 0.00195 0.00007
K8 -0.00153 -0.00004 -0.00126
K9 0.00028 0.00011 0.00036
K10 0.00087 0.00003 -0.00024
K11 -0.00019 -0.00014 -0.00058
K12 0.00056 -0.00053 0.00139
K13 -0.00013 0.00092 0.00019
K14 0.00049 -0.00015 -0.00041
K15 0.00030 -0.00004 -0.00048
K16 0.00064 0.00006 -0.00052
Br1 -0.00038 -0.00040 -0.00011
Br2 -0.00016 0.00039 0.00035
Br3 -0.00047 0.00005 -0.00019
Br4 0.00012 0.00009 0.00001
Br5 -0.00045 -0.00045 0.00043
Br6 0.00685 0.00272 -0.00726
Br7 0.00044 0.00040 -0.00021
Br8 0.00034 0.00093 -0.00066
Br9 -0.00126 -0.00052 -0.00221
Br10 0.00025 0.00093 0.00211
Br11 -0.00018 -0.00019 -0.00008
Br12 -0.00043 0.00123 -0.00121
Br13 -0.00053 -0.00053 -0.00008
Br14 0.00003 0.00088 -0.00110
Br15 0.00003 -0.00109 0.00071
Br16 -0.00009 0.00027 0.00020
Br17 0.00020 0.00059 0.00017
Br18 -0.00058 0.00116 -0.00209
Br19 -0.00006 -0.00038 -0.00194
Br20 0.00006 0.00010 -0.00118
Br21 0.00028 0.00053 -0.00025
Br22 0.00058 -0.00014 0.00113
Br23 0.00043 -0.00066 -0.00004
Br24 0.00044 0.00116 0.00054
Br25 -0.00051 -0.00002 0.00040
Br26 0.00147 0.00049 -0.00135
Br27 -0.00071 -0.00023 -0.00014
Br28 0.00048 0.00051 0.00120
Br29 0.00006 -0.00148 0.00067
Br30 -0.00001 0.00035 0.00101
Br31 0.00009 -0.00416 -0.01385
Br32 -0.00060 0.00053 -0.00017
Ca1 0.00015 -0.00207 0.00254

K3 moved by 0.01500 0.00000 0.00000; energy -249273.989597
O1 0.00012 -0.00052 0.00077
O2 0.00228 0.00168 -0.00122
O3 0.00106 0.00014 -0.00059
O4 0.00080 0.00251 -0.00125
Pb1 -0.00063 -0.00028 -0.00169
Pb2 -0.00119 0.00071 0.00114
Pb3 -0.00305 -0.00267 0.00288
Pb4 0.00082 -0.00141 -0.00056
Pb5 -0.00032 0.00004 0.00042
Pb6 -0.00012 -0.00036 0.00087
Pb7 -0.00080 0.00256 0.00010
Pb8 -0.00333 0.00068 0.00190
Pb9 0.00104 -0.00272 -0.00189
Pb10 0.00288 0.00036 0.00006
Pb11 0.00338 0.00069 0.00104
K1 0.00096 0.00019 0.00064
K2 0.00194 -0.00039 0.00035
K3 -0.03791 0.01624 -0.00926
K4 -0.00007 0.00025 -0.00017
K5 0.00010 0.00013 0.00007
K6 0.00078 -0.00047 0.00184
K7 0.00004 -0.00008 0.00004
K8 0.00158 -0.00215 -0.00178
K9 0.00031 0.00019 0.00063
K10 0.00088 0.00000 0.00049
K11 -0.00011 -0.00006 -0.00027
K12 -0.00126 -0.00122 0.00079
K13 0.00095 -0.00027 -0.00127
K14 0.00109 -0.00011 -0.00066
K15 0.00016 0.00032 0.00036
K16 0.00004 -0.00022 0.00018
Br1 0.01009 -0.01055 0.00395
Br2 -0.00020 0.00039 -0.00005
Br3 -0.00031 0.00000 -0.00067
Br4 0.00026 0.00023 0.00002
Br5 0.00001 -0.00084 -0.00056
Br6 -0.00072 0.00008 -0.00043
Br7 0.00011 0.00051 -0.00085
Br8 0.00232 0.00085 -0.00062
Br9 -0.00209 0.00072 -0.00053
Br10 0.00033 0.00058 0.00054
Br11 -0.00029 -0.00017 -0.00037
Br12 0.00000 0.00031 0.00035
Br13 -0.00051 -0.00053 -0.00053
Br14 -0.00061 0.00002 -0.00037
Br15 0.00005 -0.00049 0.00021
Br16 0.00199 -0.00002 -0.00111
Br17 -0.00035 0.00008 0.00052
Br18 0.01637 -0.00544 0.00693
Br19 -0.00041 0.00034 -0.00054
Br20 0.00141 -0.00102 -0.00241
Br21 0.00055 0.00043 -0.00053
Br22 -0.00078 -0.00007 0.00007
Br23 0.00032 -0.00037 -0.00018
Br24 0.00040 0.00114 0.00017
Br25 -0.00072 0.00020 -0.00023
Br26 0.00274 0.00096 0.00018
Br27 0.00106 0.00003 -0.00011
Br28 0.00032 0.00036 0.00033
Br29 -0.00172 -0.00027 0.00144
Br30 0.00023 -0.00028 -0.00006
Br31 -0.00051 -0.00037 -0.00003
Br32 -0.00033 0.00019 0.00011
Ca1 -0.00139 -0.00078 0.00138

K3 moved by -0.01500 0.00000 0.00000; energy -249273.989600
O1 0.00125 0.00058 -0.00035
O2 0.00165 0.00389 -0.00028
O3 0.00033 0.00089 0.00176
O4 0.00093 0.00258 -0.00126
Pb1 -0.00049 -0.00062 -0.00211
Pb2 -0.00134 -0.00057 0.00133
Pb3 0.00102 -0.00319 -0.00206
Pb4 -0.00027 -0.00149 -0.00068
Pb5 -0.00041 0.00010 0.00021
Pb6 -0.00006 -0.00018 0.00097
Pb7 -0.00001 -0.00232 -0.00167
Pb8 -0.00082 -0.00091 0.00024
Pb9 -0.00112 -0.00211 0.00246
Pb10 -0.00306 -0.00183 -0.00448
Pb11 -0.00337 -0.00616 -0.00240
K1 -0.00008 0.00085 0.00077
K2 -0.00064 0.00015 0.00018
K3 0.03747 -0.01710 0.00904
K4 -0.00039 0.00043 0.00021
K5 0.00012 0.00020 0.00000
K6 0.00156 -0.00101 -0.00013
K7 0.00007 0.00045 0.00012
K8 -0.00177 0.00193 0.00158
K9 0.00022 0.00016 0.00042
K10 0.00072 -0.00002 0.00020
K11 -0.00006 -0.00010 -0.00016
K12 0.00084 0.00058 -0.00027
K13 -0.00147 0.00144 0.00027
K14 0.00014 -0.00035 0.00053
K15 0.00013 -0.00002 0.00045
K16 0.00018 -0.00017 0.00004
Br1 -0.01088 0.01050 -0.00457
Br2 -0.00008 0.00040 -0.00011
Br3 -0.00028 -0.00004 -0.00064
Br4 -0.00008 0.00059 0.00066
Br5 0.00003 -0.00084 -0.00035
Br6 0.00001 -0.00050 0.00053
Br7 -0.00006 -0.00056 -0.00058
Br8 -0.00128 0.00079 0.00039
Br9 0.00009 0.00018 0.00033
Br10 0.00003 0.00113 0.00142
Br11 -0.00031 -0.00011 -0.00038
Br12 -0.00003 0.00117 0.00100
Br13 -0.00059 -0.00061 -0.00048
Br14 0.00086 0.00208 -0.00039
Br15 0.00006 -0.00059 0.00031
Br16 -0.00248 0.00091 0.00096
Br17 0.00000 0.00001 -0.00031
Br18 -0.01518 0.00677 -0.00731
Br19 -0.00025 -0.00106 -0.00094
Br20 -0.00180 0.00155 0.00145
Br21 0.00009 0.00050 -0.00081
Br22 0.00158 0.00018 0.00085
Br23 0.00046 -0.00050 -0.00019
Br24 0.00030 0.00117 0.00024
Br25 -0.00063 0.00003 0.00011
Br26 -0.00292 -0.00069 0.00171
Br27 -0.00149 -0.00026 -0.00042
Br28 0.00024 0.00043 0.00034
Br29 0.00075 -0.00014 0.00053
Br30 0.00016 0.00041 0.00038
Br31 0.00027 -0.00008 -0.00009
Br32 -0.00087 0.00050 -0.00005
Ca1 0.00303 0.00059 0.00146

K3 moved by -0.00656 0.01349 0.00001; energy -249273.989525
O1 0.00099 0.00047 0.00025
O2 0.00076 0.00384 -0.00113
O3 0.00060 0.00206 0.00104
O4 0.00086 0.00243 -0.00126
Pb1 -0.00057 -0.00053 -0.00188
Pb2 -0.00096 0.00020 0.00130
Pb3 0.00004 -0.00432 -0.00304
Pb4 -0.00007 -0.00136 -0.00074
Pb5 -0.00044 0.00027 0.00038
Pb6 -0.00002 -0.00022 0.00126
Pb7 0.00275 0.00094 -0.00084
Pb8 -0.00049 -0.00088 0.00276
Pb9 -0.00076 -0.00347 0.00024
Pb10 -0.00077 -0.00307 -0.00300
Pb11 0.00072 -0.00513 0.00034
K1 -0.00028 0.00174 0.00074
K2 0.00012 0.00023 0.00002
K3 0.03159 -0.03720 0.00582
K4 -0.00033 0.00037 0.00020
K5 0.00009 0.00025 -0.00005
K6 0.00159 -0.00131 0.00026
K7 0.00000 0.00073 0.00035
K8 -0.00254 0.00124 0.00157
K9 0.00026 0.00014 0.00051
K10 0.00075 -0.00009 0.00031
K11 -0.00005 -0.00010 -0.00026
K12 -0.00050 0.00236 -0.00202
K13 -0.00169 0.00111 0.00032
K14 0.00065 -0.00047 -0.00025
K15 0.00027 0.00027 0.00046
K16 0.00013 -0.00012 0.00001
Br1 -0.01456 0.01431 -0.00585
Br2 -0.00011 0.00041 -0.00007
Br3 -0.00028 -0.00005 -0.00069
Br4 -0.00009 0.00037 0.00028
Br5 0.00005 -0.00086 -0.00043
Br6 0.00001 -0.00043 0.00042
Br7 0.00031 -0.00093 -0.00042
Br8 -0.00056 0.00198 -0.00076
Br9 -0.00069 0.00072 -0.00001
Br10 0.00007 0.00120 0.00155
Br11 -0.00035 -0.00015 -0.00040
Br12 -0.00043 0.00034 0.00044
Br13 -0.00055 -0.00066 -0.00060
Br14 0.00023 0.00084 -0.00023
Br15 0.00008 -0.00059 0.00024
Br16 -0.00155 0.00162 0.00023
Br17 -0.00017 0.00005 0.00011
Br18 -0.01051 0.00582 -0.00515
Br19 0.00036 -0.00159 -0.00104
Br20 -0.00180 0.00420 0.00492
Br21 0.00012 0.00041 -0.00058
Br22 0.00097 0.00018 0.00057
Br23 0.00050 -0.00048 -0.00039
Br24 0.00031 0.00120 0.00012
Br25 -0.00048 -0.00002 0.00018
Br26 -0.00030 0.00155 0.00112
Br27 -0.00268 0.00578 0.00086
Br28 -0.00007 0.00022 -0.00013
Br29 -0.00010 0.00011 0.00076
Br30 -0.00008 -0.00042 -0.00017
Br31 -0.00051 -0.00057 -0.00011
Br32 -0.00092 0.00051 0.00032
Ca1 0.00109 0.00454 0.00124

K3 moved by 0.00656 -0.01349 -0.00001; energy -249273.989537
O1 0.00037 -0.00041 0.00018
O2 0.00317 0.00173 -0.00037
O3 0.00080 -0.00103 0.00011
O4 0.00087 0.00266 -0.00125
Pb1 -0.00055 -0.00037 -0.00193
Pb2 -0.00158 -0.00005 0.00117
Pb3 -0.00208 -0.00155 0.00385
Pb4 0.00062 -0.00153 -0.00051
Pb5 -0.00029 -0.00013 0.00025
Pb6 -0.00017 -0.00032 0.00058
Pb7 -0.00358 -0.00070 -0.00072
Pb8 -0.00368 0.00066 -0.00062
Pb9 0.00068 -0.00136 0.00031
Pb10 0.00062 0.00160 -0.00138
Pb11 -0.00074 -0.00039 -0.00171
K1 0.00116 -0.00071 0.00067
K2 0.00118 -0.00046 0.00051
K3 -0.03133 0.03614 -0.00558
K4 -0.00013 0.00031 -0.00017
K5 0.00012 0.00008 0.00012
K6 0.00076 -0.00017 0.00145
K7 0.00010 -0.00036 -0.00019
K8 0.00237 -0.00145 -0.00176
K9 0.00027 0.00022 0.00053
K10 0.00085 0.00008 0.00038
K11 -0.00012 -0.00006 -0.00016
K12 0.00009 -0.00304 0.00258
K13 0.00116 0.00004 -0.00133
K14 0.00058 0.00000 0.00013
K15 0.00002 0.00003 0.00035
K16 0.00009 -0.00027 0.00020
Br1 0.01331 -0.01411 0.00503
Br2 -0.00016 0.00038 -0.00010
Br3 -0.00032 0.00000 -0.00062
Br4 0.00028 0.00045 0.00041
Br5 -0.00001 -0.00082 -0.00049
Br6 -0.00072 0.00000 -0.00032
Br7 -0.00026 0.00088 -0.00102
Br8 0.00156 -0.00036 0.00054
Br9 -0.00131 0.00018 -0.00019
Br10 0.00029 0.00051 0.00041
Br11 -0.00025 -0.00013 -0.00035
Br12 0.00038 0.00114 0.00091
Br13 -0.00056 -0.00048 -0.00041
Br14 0.00004 0.00128 -0.00053
Br15 0.00004 -0.00049 0.00027
Br16 0.00105 -0.00073 -0.00032
Br17 -0.00018 0.00004 0.00011
Br18 0.01130 -0.00422 0.00452
Br19 -0.00102 0.00087 -0.00044
Br20 0.00136 -0.00362 -0.00567
Br21 0.00051 0.00052 -0.00076
Br22 -0.00017 -0.00008 0.00033
Br23 0.00028 -0.00038 0.00002
Br24 0.00039 0.00112 0.00029
Br25 -0.00088 0.00025 -0.00030
Br26 0.00035 -0.00115 0.00067
Br27 0.00226 -0.00647 -0.00154
Br28 0.00063 0.00057 0.00081
Br29 -0.00087 -0.00052 0.00121
Br30 0.00047 0.00055 0.00048
Br31 0.00028 0.00011 -0.00001
Br32 -0.00028 0.00018 -0.00025
Ca1 0.00056 -0.00466 0.00158

K3 moved by -0.00317 -0.00381 0.01416; energy -249273.989689
O1 0.00156 0.00129 -0.00047
O2 0.00150 0.00206 0.00042
O3 -0.00092 -0.00022 0.00022
O4 0.00097 0.00281 -0.00202
Pb1 -0.00062 -0.00026 -0.00067
Pb2 -0.00157 -0.00065 0.00152
Pb3 0.00182 -0.00483 0.00354
Pb4 0.00003 -0.00153 0.00035
Pb5 -0.00014 -0.00004 0.00129
Pb6 0.00010 -0.00008 0.00207
Pb7 -0.00016 -0.00100 -0.00311
Pb8 -0.00055 0.00208 0.00186
Pb9 -0.00218 -0.00332 0.00223
Pb10 0.00135 0.00003 -0.00378
Pb11 -0.00002 -0.00134 -0.00308
K1 0.00062 0.00034 0.00048
K2 0.00045 -0.00033 0.00024
K3 -0.00486 0.00599 -0.02682
K4 -0.00057 0.00063 0.00089
K5 0.00012 0.00001 0.00043
K6 0.00207 -0.00088 0.00210
K7 0.00010 0.00092 0.00045
K8 -0.00133 0.00111 -0.00073
K9 0.00022 0.00019 0.00081
K10 0.00090 0.00005 0.00071
K11 -0.00014 -0.00015 0.00037
K12 0.00066 -0.00316 0.00085
K13 -0.00118 0.00122 -0.00107
K14 -0.00014 -0.00068 0.00023
K15 0.00014 0.00007 0.00043
K16 0.00017 -0.00026 0.00048
Br1 0.00516 -0.00557 0.00252
Br2 -0.00006 0.00045 -0.00048
Br3 -0.00005 -0.00015 -0.00109
Br4 -0.00009 0.00014 -0.00006
Br5 0.00017 -0.00091 -0.00092
Br6 -0.00064 -0.00015 -0.00018
Br7 0.00001 0.00019 -0.00064
Br8 0.00026 0.00009 0.00195
Br9 -0.00044 0.00001 0.00010
Br10 0.00010 0.00053 -0.00020
Br11 -0.00027 -0.00010 -0.00082
Br12 -0.00001 0.00092 0.00140
Br13 -0.00061 -0.00072 -0.00084
Br14 0.00012 0.00106 -0.00007
Br15 0.00004 -0.00054 -0.00004
Br16 -0.00284 0.00064 0.00392
Br17 -0.00006 -0.00016 -0.00069
Br18 0.00466 -0.00115 0.00258
Br19 -0.00056 -0.00018 0.00005
Br20 -0.00177 0.00481 0.01009
Br21 0.00040 0.00087 -0.00119
Br22 0.00080 -0.00002 0.00046
Br23 0.00046 -0.00049 -0.00081
Br24 0.00018 0.00116 -0.00048
Br25 -0.00156 0.00056 -0.00044
Br26 -0.00166 -0.00048 0.00314
Br27 -0.00052 -0.00008 0.00097
Br28 -0.00014 0.00014 -0.00050
Br29 -0.00067 -0.00028 0.00184
Br30 0.00011 0.00027 0.00061
Br31 -0.00002 0.00007 0.00039
Br32 -0.00031 0.00077 -0.00071
Ca1 0.00138 -0.00177 -0.00011

K3 moved by 0.00317 0.00381 -0.01416; energy -249273.989685
O1 -0.00020 -0.00123 0.00090
O2 0.00243 0.00351 -0.00194
O3 0.00233 0.00125 0.00095
O4 0.00076 0.00228 -0.00049
Pb1 -0.00050 -0.00064 -0.00314
Pb2 -0.00097 0.00079 0.00095
Pb3 -0.00390 -0.00100 -0.00275
Pb4 0.00052 -0.00136 -0.00160
Pb5 -0.00059 0.00018 -0.00065
Pb6 -0.00029 -0.00045 -0.00024
Pb7 -0.00064 0.00125 0.00154
Pb8 -0.00362 -0.00233 0.00029
Pb9 0.00208 -0.00151 -0.00167
Pb10 -0.00151 -0.00150 -0.00059
Pb11 0.00000 -0.00418 0.00170
K1 0.00026 0.00070 0.00093
K2 0.00084 0.00010 0.00029
K3 0.00491 -0.00712 0.02674
K4 0.00011 0.00005 -0.00086
K5 0.00009 0.00032 -0.00036
K6 0.00028 -0.00060 -0.00039
K7 0.00000 -0.00055 -0.00029
K8 0.00112 -0.00131 0.00057
K9 0.00031 0.00017 0.00023
K10 0.00069 -0.00006 -0.00002
K11 -0.00003 -0.00002 -0.00079
K12 -0.00106 0.00248 -0.00032
K13 0.00066 -0.00006 0.00005
K14 0.00138 0.00022 -0.00035
K15 0.00015 0.00023 0.00038
K16 0.00004 -0.00013 -0.00027
Br1 -0.00572 0.00512 -0.00289
Br2 -0.00022 0.00034 0.00032
Br3 -0.00054 0.00010 -0.00022
Br4 0.00027 0.00068 0.00075
Br5 -0.00013 -0.00077 0.00000
Br6 -0.00007 -0.00028 0.00029
Br7 0.00004 -0.00024 -0.00080
Br8 0.00077 0.00156 -0.00219
Br9 -0.00155 0.00089 -0.00029
Br10 0.00026 0.00117 0.00216
Br11 -0.00033 -0.00018 0.00007
Br12 -0.00003 0.00057 -0.00005
Br13 -0.00050 -0.00042 -0.00018
Br14 0.00014 0.00106 -0.00068
Br15 0.00007 -0.00054 0.00055
Br16 0.00249 0.00022 -0.00443
Br17 -0.00029 0.00024 0.00090
Br18 -0.00426 0.00281 -0.00345
Br19 -0.00010 -0.00054 -0.00153
Br20 0.00125 -0.00396 -0.01051
Br21 0.00023 0.00007 -0.00016
Br22 -0.00001 0.00013 0.00044
Br23 0.00031 -0.00037 0.00044
Br24 0.00052 0.00115 0.00089
Br25 0.00021 -0.00033 0.00031
Br26 0.00157 0.00080 -0.00129
Br27 0.00008 -0.00016 -0.00151
Br28 0.00069 0.00065 0.00118
Br29 -0.00031 -0.00014 0.00013
Br30 0.00028 -0.00014 -0.00030
Br31 -0.00022 -0.00053 -0.00051
Br32 -0.00088 -0.00008 0.00077
Ca1 0.00026 0.00159 0.00294

K4 moved by 0.01500 0.00000 0.00000; energy -249273.989730
O1 0.00100 0.00042 0.00000
O2 0.00018 0.00331 0.00054
O3 -0.00096 0.00058 0.00151
O4 0.00075 0.00304 -0.00198
Pb1 0.00105 0.00011 0.00098
Pb2 -0.00136 -0.00010 0.00163
Pb3 0.00108 -0.00417 -0.00111
Pb4 0.00057 -0.00177 0.00010
Pb5 0.00196 0.00365 0.00090
Pb6 0.00252 -0.00113 -0.00051
Pb7 -0.00006 0.00013 -0.00094
Pb8 0.00152 0.00056 -0.00063
Pb9 -0.00016 -0.00265 0.00017
Pb10 0.00291 -0.00102 -0.00178
Pb11 -0.00029 -0.00263 -0.00050
K1 0.00040 0.00062 0.00069
K2 0.00064 -0.00013 0.00036
K3 0.00014 -0.00043 -0.00032
K4 -0.02001 0.00076 0.00653
K5 -0.00042 -0.00052 0.00009
K6 0.00123 -0.00069 0.00079
K7 0.00022 0.00025 0.00002
K8 -0.00105 -0.00011 0.00035
K9 -0.00039 0.00020 0.00040
K10 0.00275 0.00039 0.00014
K11 -0.00123 -0.00087 0.00019
K12 -0.00021 -0.00031 0.00020
K13 -0.00023 0.00058 -0.00058
K14 -0.00014 0.00092 0.00097
K15 0.00079 -0.00055 0.00074
K16 0.00023 0.00002 -0.00114
Br1 -0.00059 -0.00030 0.00016
Br2 0.00317 0.00233 -0.00154
Br3 0.00588 -0.00714 -0.00311
Br4 0.00023 0.00017 -0.00016
Br5 -0.00033 -0.00124 -0.00056
Br6 -0.00064 -0.00031 -0.00001
Br7 0.00015 0.00027 -0.00092
Br8 0.00057 0.00095 -0.00001
Br9 -0.00091 0.00045 -0.00010
Br10 -0.00146 0.00174 0.00025
Br11 0.00062 -0.00024 0.00167
Br12 -0.00012 0.00075 0.00055
Br13 0.00103 0.00222 0.00019
Br14 0.00016 0.00098 -0.00040
Br15 -0.00089 -0.00078 0.00036
Br16 0.00205 -0.00144 -0.00543
Br17 -0.00011 0.00060 0.00039
Br18 0.00028 0.00081 -0.00038
Br19 -0.00030 -0.00036 -0.00074
Br20 -0.00026 0.00030 -0.00038
Br21 0.00059 0.00125 -0.00072
Br22 0.00013 -0.00015 0.00020
Br23 0.00049 -0.00047 0.00021
Br24 -0.00026 0.00142 0.00000
Br25 -0.00147 0.00003 -0.00013
Br26 -0.00010 0.00033 0.00073
Br27 -0.00033 -0.00035 0.00002
Br28 -0.00075 0.00014 -0.00018
Br29 -0.00038 -0.00036 0.00068
Br30 0.00003 -0.00023 0.00023
Br31 -0.00035 0.00005 -0.00025
Br32 -0.00048 0.00043 0.00006
Ca1 0.00090 -0.00033 0.00152

K4 moved by -0.01500 0.00000 0.00000; energy -249273.989739
O1 0.00036 -0.00035 0.00043
O2 0.00377 0.00225 -0.00206
O3 0.00235 0.00043 -0.00036
O4 0.00097 0.00205 -0.00053
Pb1 -0.00216 -0.00101 -0.00482
Pb2 -0.00116 0.00023 0.00085
Pb3 -0.00312 -0.00168 0.00195
Pb4 -0.00002 -0.00112 -0.00135
Pb5 -0.00269 -0.00351 -0.00027
Pb6 -0.00271 0.00058 0.00235
Pb7 -0.00076 0.00011 -0.00062
Pb8 -0.00571 -0.00079 0.00280
Pb9 0.00008 -0.00218 0.00040
Pb10 -0.00306 -0.00043 -0.00260
Pb11 0.00028 -0.00287 -0.00088
K1 0.00047 0.00041 0.00072
K2 0.00066 -0.00010 0.00017
K3 -0.00018 -0.00036 0.00036
K4 0.01914 0.00018 -0.00648
K5 0.00063 0.00086 -0.00002
K6 0.00112 -0.00080 0.00092
K7 -0.00011 0.00012 0.00014
K8 0.00084 -0.00009 -0.00053
K9 0.00091 0.00016 0.00065
K10 -0.00115 -0.00039 0.00056
K11 0.00107 0.00069 -0.00061
K12 -0.00020 -0.00034 0.00033
K13 -0.00029 0.00057 -0.00044
K14 0.00135 -0.00139 -0.00110
K15 -0.00049 0.00084 0.00006
K16 -0.00002 -0.00041 0.00134
Br1 0.00009 -0.00018 -0.00057
Br2 -0.00333 -0.00137 0.00132
Br3 -0.00623 0.00676 0.00163
Br4 -0.00005 0.00065 0.00085
Br5 0.00037 -0.00044 -0.00036
Br6 -0.00006 -0.00012 0.00012
Br7 -0.00009 -0.00032 -0.00051
Br8 0.00041 0.00062 -0.00020
Br9 -0.00108 0.00045 -0.00009
Br10 0.00179 -0.00003 0.00171
Br11 -0.00120 -0.00004 -0.00240
Br12 0.00007 0.00073 0.00080
Br13 -0.00218 -0.00353 -0.00124
Br14 0.00009 0.00113 -0.00036
Br15 0.00100 -0.00030 0.00015
Br16 -0.00256 0.00239 0.00544
Br17 -0.00024 -0.00051 -0.00017
Br18 0.00010 0.00084 -0.00045
Br19 -0.00035 -0.00036 -0.00074
Br20 -0.00015 0.00025 -0.00053
Br21 0.00005 -0.00031 -0.00062
Br22 0.00079 0.00026 0.00080
Br23 0.00029 -0.00039 -0.00057
Br24 0.00097 0.00089 0.00041
Br25 0.00011 0.00020 0.00001
Br26 0.00013 0.00006 0.00107
Br27 -0.00010 0.00008 -0.00056
Br28 0.00131 0.00066 0.00087
Br29 -0.00059 -0.00005 0.00129
Br30 0.00036 0.00036 0.00009
Br31 0.00011 -0.00050 0.00014
Br32 -0.00072 0.00027 0.00000
Ca1 0.00075 0.00015 0.00131

K4 moved by -0.00656 0.01349 0.00001; energy -249273.989705
O1 0.00050 -0.00013 0.00030
O2 0.00231 0.00258 -0.00099
O3 0.00167 0.00144 -0.00005
O4 0.00099 0.00272 -0.00127
Pb1 -0.00094 -0.00220 -0.00260
Pb2 -0.00130 0.00013 0.00114
Pb3 -0.00357 -0.00193 0.00188
Pb4 0.00007 -0.00128 -0.00126
Pb5 0.00102 0.00341 0.00018
Pb6 -0.00330 0.00110 0.00297
Pb7 -0.00062 0.00025 -0.00076
Pb8 -0.00285 -0.00164 0.00079
Pb9 -0.00009 -0.00215 0.00045
Pb10 -0.00136 -0.00071 -0.00214
Pb11 0.00020 -0.00277 -0.00050
K1 0.00056 0.00063 0.00064
K2 0.00066 -0.00012 0.00023
K3 -0.00018 -0.00039 0.00042
K4 0.00833 -0.02238 -0.00853
K5 -0.00017 0.00183 -0.00003
K6 0.00117 -0.00071 0.00095
K7 -0.00008 0.00010 0.00019
K8 0.00028 -0.00059 -0.00103
K9 0.00062 0.00049 0.00159
K10 0.00016 -0.00069 0.00053
K11 -0.00029 0.00262 -0.00275
K12 -0.00019 -0.00037 0.00028
K13 -0.00026 0.00061 -0.00036
K14 0.00200 0.00100 0.00157
K15 -0.00052 0.00076 -0.00004
K16 0.00030 -0.00078 0.00007
Br1 -0.00002 -0.00042 -0.00059
Br2 0.00076 0.00219 -0.00073
Br3 -0.00823 0.00883 0.00218
Br4 0.00001 0.00062 0.00055
Br5 0.00000 -0.00139 -0.00052
Br6 -0.00022 -0.00015 0.00010
Br7 0.00036 -0.00081 -0.00006
Br8 0.00052 0.00058 -0.00038
Br9 -0.00106 0.00044 -0.00020
Br10 0.00192 0.00090 0.00177
Br11 -0.00063 0.00067 -0.00183
Br12 0.00003 0.00070 0.00067
Br13 0.00099 0.00317 0.00015
Br14 0.00008 0.00104 -0.00041
Br15 0.00055 0.00014 0.00029
Br16 -0.00241 0.00271 0.00570
Br17 -0.00005 -0.00074 -0.00012
Br18 0.00012 0.00087 -0.00049
Br19 -0.00034 -0.00038 -0.00073
Br20 -0.00014 0.00022 -0.00059
Br21 0.00105 -0.00166 -0.00084
Br22 0.00033 0.00098 0.00049
Br23 0.00023 -0.00023 -0.00073
Br24 0.00102 0.00027 0.00043
Br25 -0.00026 -0.00038 0.00003
Br26 0.00008 0.00014 0.00093
Br27 -0.00016 0.00012 -0.00032
Br28 0.00084 0.00064 0.00083
Br29 -0.00056 -0.00015 0.00097
Br30 0.00011 -0.00008 0.00019
Br31 0.00003 -0.00026 0.00004
Br32 -0.00058 0.00029 0.00017
Ca1 0.00054 0.00026 0.00117

K4 moved by 0.00656 -0.01349 -0.00001; energy -249273.989689
O1 0.00087 0.00020 0.00013
O2 0.00162 0.00298 -0.00052
O3 -0.00027 -0.00041 0.00120
O4 0.00073 0.00237 -0.00124
Pb1 -0.00016 0.00129 -0.00121
Pb2 -0.00122 0.00001 0.00134
Pb3 0.00152 -0.00393 -0.00104
Pb4 0.00047 -0.00161 0.00001
Pb5 -0.00175 -0.00329 0.00046
Pb6 0.00313 -0.00165 -0.00114
Pb7 -0.00020 0.00000 -0.00081
Pb8 -0.00131 0.00142 0.00136
Pb9 0.00001 -0.00267 0.00011
Pb10 0.00119 -0.00076 -0.00225
Pb11 -0.00020 -0.00274 -0.00088
K1 0.00031 0.00041 0.00078
K2 0.00064 -0.00011 0.00030
K3 0.00013 -0.00039 -0.00038
K4 -0.00930 0.02367 0.00874
K5 0.00038 -0.00152 0.00009
K6 0.00118 -0.00077 0.00076
K7 0.00019 0.00027 -0.00002
K8 -0.00049 0.00040 0.00086
K9 -0.00009 -0.00014 -0.00056
K10 0.00143 0.00068 0.00016
K11 0.00013 -0.00276 0.00229
K12 -0.00022 -0.00029 0.00025
K13 -0.00025 0.00054 -0.00066
K14 -0.00076 -0.00147 -0.00168
K15 0.00082 -0.00046 0.00086
K16 -0.00009 0.00039 0.00015
Br1 -0.00048 -0.00006 0.00017
Br2 -0.00097 -0.00135 0.00055
Br3 0.00821 -0.00938 -0.00378
Br4 0.00017 0.00020 0.00013
Br5 0.00004 -0.00029 -0.00040
Br6 -0.00048 -0.00028 0.00000
Br7 -0.00031 0.00076 -0.00139
Br8 0.00047 0.00100 0.00017
Br9 -0.00093 0.00046 0.00001
Br10 -0.00157 0.00083 0.00018
Br11 0.00003 -0.00097 0.00113
Br12 -0.00007 0.00078 0.00068
Br13 -0.00221 -0.00444 -0.00119
Br14 0.00017 0.00107 -0.00035
Br15 -0.00044 -0.00122 0.00023
Br16 0.00185 -0.00181 -0.00566
Br17 -0.00030 0.00083 0.00034
Br18 0.00026 0.00078 -0.00035
Br19 -0.00031 -0.00034 -0.00075
Br20 -0.00027 0.00033 -0.00032
Br21 -0.00040 0.00257 -0.00051
Br22 0.00049 -0.00087 0.00043
Br23 0.00054 -0.00063 0.00037
Br24 -0.00033 0.00204 -0.00003
Br25 -0.00109 0.00061 -0.00016
Br26 -0.00005 0.00025 0.00087
Br27 -0.00026 -0.00038 -0.00022
Br28 -0.00029 0.00015 -0.00015
Br29 -0.00041 -0.00026 0.00100
Br30 0.00028 0.00021 0.00013
Br31 -0.00027 -0.00019 -0.00016
Br32 -0.00062 0.00041 -0.00010
Ca1 0.00111 -0.00045 0.00167

K4 moved by -0.00317 -0.00381 0.01416; energy -249273.989640
O1 0.00053 0.00070 -0.00005
O2 0.00255 0.00334 -0.00180
O3 0.00127 0.00007 0.00107
O4 0.00014 0.00304 -0.00177
Pb1 0.00267 0.00039 -0.00236
Pb2 -0.00013 -0.00042 0.00344
Pb3 -0.00354 -0.00115 -0.00138
Pb4 0.00062 -0.00198 -0.00059
Pb5 -0.00172 -0.00231 -0.00078
Pb6 -0.00109 0.00015 0.00095
Pb7 -0.00056 -0.00039 0.00006
Pb8 -0.00523 -0.00137 0.00080
Pb9 0.00004 -0.00275 0.00125
Pb10 0.00064 -0.00057 -0.00126
Pb11 0.00008 -0.00253 0.00059
K1 0.00033 0.00036 0.00084
K2 0.00071 -0.00015 0.00071
K3 -0.00021 -0.00027 0.00088
K4 0.01011 0.00045 -0.03164
K5 0.00037 0.00019 -0.00066
K6 0.00111 -0.00074 0.00113
K7 0.00010 0.00021 0.00045
K8 0.00058 -0.00077 0.00252
K9 0.00034 0.00127 0.00092
K10 0.00033 0.00015 -0.00070
K11 0.00081 -0.00280 0.00052
K12 -0.00026 -0.00035 0.00083
K13 -0.00027 0.00057 -0.00007
K14 0.00144 0.00130 -0.00042
K15 0.00029 -0.00020 -0.00016
K16 -0.00117 -0.00069 0.00161
Br1 -0.00023 -0.00044 -0.00035
Br2 -0.00236 -0.00144 0.00250
Br3 -0.00256 0.00229 0.00047
Br4 -0.00009 0.00000 -0.00037
Br5 0.00002 -0.00049 -0.00013
Br6 -0.00033 -0.00012 -0.00028
Br7 -0.00035 0.00063 -0.00100
Br8 0.00029 0.00054 -0.00069
Br9 -0.00126 0.00058 -0.00055
Br10 -0.00049 0.00119 0.00283
Br11 -0.00071 -0.00116 0.00995
Br12 -0.00049 0.00045 -0.00033
Br13 -0.00087 -0.00152 0.00003
Br14 0.00012 0.00097 -0.00081
Br15 -0.00007 -0.00050 0.00029
Br16 -0.00339 0.00349 0.01130
Br17 -0.00020 0.00004 -0.00017
Br18 0.00013 0.00069 -0.00100
Br19 -0.00028 -0.00034 -0.00116
Br20 -0.00015 0.00025 -0.00092
Br21 0.00000 0.00037 0.00030
Br22 -0.00069 -0.00028 0.00128
Br23 0.00071 -0.00072 -0.00047
Br24 0.00061 0.00126 0.00048
Br25 0.00044 -0.00025 0.00069
Br26 0.00007 0.00007 -0.00003
Br27 0.00021 0.00023 -0.00075
Br28 0.00102 0.00078 0.00181
Br29 -0.00028 -0.00041 0.00043
Br30 0.00025 0.00035 0.00042
Br31 -0.00021 -0.00002 -0.00035
Br32 -0.00074 0.00079 -0.00060
Ca1 0.00100 -0.00007 0.00224

K4 moved by 0.00317 0.00381 -0.01416; energy -249273.989640
O1 0.00084 -0.00063 0.00048
O2 0.00139 0.00222 0.00029
O3 0.00014 0.00095 0.00009
O4 0.00160 0.00205 -0.00074
Pb1 -0.00381 -0.00130 -0.00143
Pb2 -0.00240 0.00056 -0.00097
Pb3 0.00149 -0.00470 0.00219
Pb4 -0.00008 -0.00091 -0.00065
Pb5 0.00099 0.00245 0.00141
Pb6 0.00089 -0.00069 0.00090
Pb7 -0.00026 0.00063 -0.00162
Pb8 0.00103 0.00115 0.00134
Pb9 -0.00013 -0.00207 -0.00069
Pb10 -0.00081 -0.00089 -0.00312
Pb11 -0.00008 -0.00298 -0.00197
K1 0.00054 0.00068 0.00057
K2 0.00060 -0.00009 -0.00018
K3 0.00017 -0.00051 -0.00084
K4 -0.01029 -0.00021 0.03183
K5 -0.00016 0.00014 0.00073
K6 0.00124 -0.00074 0.00058
K7 0.00001 0.00016 -0.00029
K8 -0.00077 0.00057 -0.00266
K9 0.00019 -0.00093 0.00012
K10 0.00126 -0.00017 0.00140
K11 -0.00099 0.00266 -0.00094
K12 -0.00015 -0.00031 -0.00029
K13 -0.00024 0.00058 -0.00094
K14 -0.00021 -0.00177 0.00029
K15 0.00000 0.00050 0.00097
K16 0.00141 0.00030 -0.00142
Br1 -0.00027 -0.00004 -0.00006
Br2 0.00219 0.00236 -0.00268
Br3 0.00198 -0.00235 -0.00177
Br4 0.00027 0.00082 0.00105
Br5 0.00003 -0.00119 -0.00079
Br6 -0.00038 -0.00031 0.00039
Br7 0.00040 -0.00068 -0.00044
Br8 0.00070 0.00103 0.00048
Br9 -0.00073 0.00032 0.00035
Br10 0.00085 0.00052 -0.00088
Br11 -0.00003 0.00090 -0.01138
Br12 0.00045 0.00104 0.00168
Br13 -0.00023 0.00040 -0.00106
Br14 0.00014 0.00114 0.00005
Br15 0.00019 -0.00057 0.00022
Br16 0.00262 -0.00235 -0.01089
Br17 -0.00014 0.00004 0.00038
Br18 0.00026 0.00096 0.00015
Br19 -0.00038 -0.00038 -0.00032
Br20 -0.00027 0.00030 0.00001
Br21 0.00064 0.00057 -0.00164
Br22 0.00152 0.00039 -0.00035
Br23 0.00006 -0.00014 0.00010
Br24 0.00009 0.00105 -0.00007
Br25 -0.00179 0.00048 -0.00082
Br26 -0.00004 0.00032 0.00183
Br27 -0.00063 -0.00049 0.00021
Br28 -0.00046 0.00001 -0.00112
Br29 -0.00070 -0.00001 0.00154
Br30 0.00014 -0.00021 -0.00010
Br31 -0.00003 -0.00044 0.00024
Br32 -0.00046 -0.00011 0.00067
Ca1 0.00064 -0.00011 0.00059

K5 moved by 0.01500 0.00000 0.00000; energy -249273.989696
O1 0.00111 0.00074 0.00003
O2 0.00153 0.00264 -0.00061
O3 0.00157 0.00157 0.00063
O4 0.00091 0.00278 -0.00172
Pb1 0.00007 -0.00168 -0.00134
Pb2 -0.00132 -0.00024 0.00138
Pb3 -0.00556 -0.00474 0.00140
Pb4 -0.00095 -0.00138 -0.00021
Pb5 0.00703 0.00082 0.00065
Pb6 0.00269 0.00084 -0.00062
Pb7 -0.00022 -0.00004 -0.00104
Pb8 -0.00118 -0.00066 0.00059
Pb9 0.00026 -0.00303 -0.00107
Pb10 -0.00016 -0.00023 -0.00232
Pb11 0.00013 -0.00279 -0.00058
K1 0.00039 0.00028 -0.00001
K2 0.00059 -0.00013 0.00029
K3 -0.00003 -0.00041 0.00003
K4 -0.00075 -0.00022 0.00003
K5 -0.02480 -0.00356 0.00005
K6 0.00143 -0.00079 0.00132
K7 0.00016 0.00025 0.00008
K8 -0.00016 -0.00007 -0.00011
K9 -0.00088 -0.00046 0.00151
K10 0.00083 0.00099 0.00050
K11 0.00110 -0.00106 -0.00126
K12 -0.00018 -0.00032 0.00027
K13 -0.00028 0.00059 -0.00061
K14 0.00161 -0.00048 0.00018
K15 0.00155 0.00175 0.00195
K16 0.00023 0.00018 0.00014
Br1 0.00000 -0.00025 -0.00033
Br2 -0.00118 -0.00036 -0.00008
Br3 0.00129 0.00361 -0.00079
Br4 0.00005 0.00059 0.00022
Br5 0.00189 -0.00002 0.00146
Br6 -0.00020 -0.00039 -0.00005
Br7 0.00109 -0.00003 -0.00063
Br8 0.00038 0.00085 -0.00037
Br9 -0.00077 0.00042 -0.00010
Br10 0.00074 0.00165 0.00121
Br11 -0.00014 0.00012 -0.00048
Br12 -0.00006 0.00073 0.00060
Br13 0.00206 -0.00301 -0.00045
Br14 0.00013 0.00104 -0.00034
Br15 -0.00028 -0.00106 0.00024
Br16 0.00004 0.00063 -0.00010
Br17 0.00094 0.00004 -0.00061
Br18 0.00019 0.00083 -0.00046
Br19 -0.00030 -0.00037 -0.00081
Br20 -0.00035 0.00024 -0.00046
Br21 0.00614 -0.00014 0.00033
Br22 0.00025 -0.00031 0.00038
Br23 0.00048 -0.00067 0.00010
Br24 -0.00119 0.00171 -0.00054
Br25 0.00415 0.00221 -0.00221
Br26 -0.00002 0.00044 0.00134
Br27 -0.00021 -0.00007 -0.00020
Br28 -0.00057 0.00034 0.00024
Br29 -0.00060 -0.00023 0.00110
Br30 -0.00054 0.00019 0.00061
Br31 -0.00013 -0.00025 -0.00011
Br32 -0.00081 0.00043 0.00006
Ca1 0.00081 -0.00009 0.00172

K5 moved by -0.01500 0.00000 0.00000; energy -249273.989693
O1 0.00025 -0.00068 0.00039
O2 0.00240 0.00292 -0.00089
O3 -0.00018 -0.00054 0.00053
O4 0.00082 0.00231 -0.00079
Pb1 -0.00119 0.00078 -0.00246
Pb2 -0.00121 0.00038 0.00109
Pb3 0.00350 -0.00109 -0.00060
Pb4 0.00151 -0.00151 -0.00103
Pb5 -0.00785 -0.00069 -0.00003
Pb6 -0.00288 -0.00136 0.00245
Pb7 -0.00059 0.00029 -0.00052
Pb8 -0.00299 0.00044 0.00155
Pb9 -0.00034 -0.00180 0.00164
Pb10 0.00001 -0.00123 -0.00207
Pb11 -0.00014 -0.00272 -0.00080
K1 0.00048 0.00076 0.00142
K2 0.00071 -0.00010 0.00024
K3 -0.00001 -0.00037 0.00001
K4 0.00029 0.00089 0.00001
K5 0.02510 0.00397 0.00002
K6 0.00092 -0.00069 0.00039
K7 -0.00005 0.00013 0.00008
K8 -0.00004 -0.00013 -0.00006
K9 0.00142 0.00081 -0.00045
K10 0.00076 -0.00101 0.00020
K11 -0.00126 0.00088 0.00082
K12 -0.00023 -0.00034 0.00027
K13 -0.00023 0.00056 -0.00040
K14 -0.00038 0.00001 -0.00030
K15 -0.00124 -0.00143 -0.00112
K16 -0.00001 -0.00057 0.00008
Br1 -0.00050 -0.00023 -0.00008
Br2 0.00090 0.00116 -0.00008
Br3 -0.00187 -0.00359 -0.00055
Br4 0.00013 0.00023 0.00046
Br5 -0.00199 -0.00171 -0.00251
Br6 -0.00051 -0.00004 0.00015
Br7 -0.00104 -0.00004 -0.00083
Br8 0.00061 0.00072 0.00015
Br9 -0.00123 0.00048 -0.00010
Br10 -0.00037 0.00005 0.00074
Br11 -0.00046 -0.00040 -0.00027
Br12 0.00002 0.00075 0.00075
Br13 -0.00335 0.00206 -0.00059
Br14 0.00013 0.00108 -0.00042
Br15 0.00039 -0.00002 0.00027
Br16 -0.00053 0.00027 -0.00001
Br17 -0.00127 0.00004 0.00076
Br18 0.00019 0.00081 -0.00038
Br19 -0.00036 -0.00035 -0.00067
Br20 -0.00006 0.00031 -0.00045
Br21 -0.00505 0.00093 -0.00155
Br22 0.00054 0.00042 0.00052
Br23 0.00030 -0.00020 -0.00046
Br24 0.00190 0.00060 0.00096
Br25 -0.00569 -0.00214 0.00224
Br26 0.00005 -0.00005 0.00046
Br27 -0.00021 -0.00019 -0.00034
Br28 0.00113 0.00044 0.00044
Br29 -0.00038 -0.00018 0.00087
Br30 0.00093 -0.00006 -0.00030
Br31 -0.00010 -0.00020 0.00000
Br32 -0.00039 0.00026 0.00001
Ca1 0.00083 -0.00009 0.00110

K5 moved by -0.00656 0.01349 0.00001; energy -249273.989723
O1 0.00083 -0.00023 0.00011
O2 0.00225 0.00252 -0.00086
O3 -0.00091 -0.00250 0.00113
O4 0.00095 0.00191 -0.00092
Pb1 -0.00121 0.00165 -0.00170
Pb2 -0.00139 0.00030 0.00111
Pb3 0.00056 0.00371 -0.00517
Pb4 0.00066 -0.00094 0.00038
Pb5 -0.00339 -0.00327 0.00042
Pb6 0.00164 -0.00209 -0.00053
Pb7 -0.00035 0.00013 -0.00078
Pb8 -0.00307 0.00147 0.00182
Pb9 -0.00024 -0.00221 0.00079
Pb10 0.00069 -0.00041 -0.00266
Pb11 -0.00007 -0.00279 -0.00089
K1 0.00028 0.00025 0.00087
K2 0.00068 -0.00009 0.00029
K3 -0.00005 -0.00031 -0.00012
K4 -0.00062 0.00196 0.00026
K5 0.00759 -0.01996 0.00627
K6 0.00116 -0.00076 0.00070
K7 0.00011 0.00023 -0.00001
K8 -0.00019 0.00023 0.00017
K9 0.00018 0.00049 -0.00184
K10 0.00156 0.00059 0.00043
K11 -0.00137 0.00045 0.00074
K12 -0.00022 -0.00030 0.00026
K13 -0.00022 0.00050 -0.00066
K14 0.00019 0.00000 -0.00022
K15 0.00083 -0.00055 0.00061
K16 0.00010 0.00000 -0.00009
Br1 -0.00054 0.00018 0.00076
Br2 0.00028 0.00076 -0.00019
Br3 0.00107 0.00770 -0.00109
Br4 0.00030 0.00021 0.00021
Br5 -0.00041 0.00011 -0.00039
Br6 -0.00063 -0.00026 -0.00002
Br7 -0.00052 0.00122 0.00000
Br8 0.00051 0.00086 0.00010
Br9 -0.00106 0.00052 -0.00002
Br10 0.00057 -0.00169 -0.00002
Br11 0.00010 -0.00070 -0.00024
Br12 -0.00004 0.00077 0.00072
Br13 -0.00328 0.00447 -0.00060
Br14 0.00017 0.00110 -0.00034
Br15 -0.00013 -0.00086 0.00025
Br16 0.00068 -0.00064 0.00020
Br17 -0.00073 0.00094 0.00085
Br18 0.00021 0.00079 -0.00039
Br19 -0.00029 -0.00029 -0.00078
Br20 -0.00016 0.00033 -0.00033
Br21 -0.00352 0.00222 -0.00142
Br22 0.00005 -0.00026 0.00010
Br23 0.00040 -0.00040 0.00017
Br24 0.00013 0.00165 0.00020
Br25 -0.00053 0.00179 -0.00092
Br26 0.00003 0.00007 0.00074
Br27 -0.00017 -0.00020 -0.00033
Br28 0.00029 0.00022 0.00006
Br29 -0.00053 -0.00019 0.00106
Br30 0.00045 0.00022 0.00007
Br31 -0.00025 -0.00034 -0.00014
Br32 -0.00048 0.00027 0.00006
Ca1 0.00109 -0.00055 0.00174

K5 moved by 0.00656 -0.01349 -0.00001; energy -249273.989722
O1 0.00053 0.00029 0.00031
O2 0.00169 0.00305 -0.00065
O3 0.00232 0.00354 0.00002
O4 0.00078 0.00318 -0.00159
Pb1 0.00009 -0.00256 -0.00212
Pb2 -0.00114 -0.00016 0.00136
Pb3 -0.00263 -0.00965 0.00610
Pb4 -0.00011 -0.00194 -0.00163
Pb5 0.00266 0.00336 0.00021
Pb6 -0.00183 0.00154 0.00237
Pb7 -0.00046 0.00012 -0.00079
Pb8 -0.00110 -0.00170 0.00033
Pb9 0.00015 -0.00261 -0.00022
Pb10 -0.00085 -0.00105 -0.00173
Pb11 0.00006 -0.00272 -0.00049
K1 0.00060 0.00079 0.00054
K2 0.00062 -0.00014 0.00024
K3 0.00001 -0.00047 0.00016
K4 0.00016 -0.00127 -0.00023
K5 -0.00744 0.01987 -0.00622
K6 0.00119 -0.00073 0.00101
K7 -0.00001 0.00014 0.00017
K8 -0.00001 -0.00043 -0.00034
K9 0.00036 -0.00014 0.00286
K10 0.00003 -0.00060 0.00027
K11 0.00121 -0.00061 -0.00117
K12 -0.00020 -0.00036 0.00027
K13 -0.00030 0.00065 -0.00035
K14 0.00104 -0.00047 0.00010
K15 -0.00054 0.00084 0.00019
K16 0.00012 -0.00039 0.00030
Br1 0.00004 -0.00067 -0.00118
Br2 -0.00055 0.00004 0.00003
Br3 -0.00151 -0.00750 -0.00029
Br4 -0.00012 0.00062 0.00048
Br5 0.00045 -0.00178 -0.00051
Br6 -0.00007 -0.00017 0.00012
Br7 0.00058 -0.00129 -0.00143
Br8 0.00047 0.00071 -0.00031
Br9 -0.00094 0.00038 -0.00018
Br10 -0.00020 0.00340 0.00198
Br11 -0.00070 0.00042 -0.00051
Br12 0.00000 0.00072 0.00064
Br13 0.00184 -0.00529 -0.00046
Br14 0.00009 0.00102 -0.00042
Br15 0.00025 -0.00022 0.00026
Br16 -0.00118 0.00153 -0.00031
Br17 0.00038 -0.00084 -0.00065
Br18 0.00017 0.00085 -0.00045
Br19 -0.00037 -0.00043 -0.00070
Br20 -0.00025 0.00022 -0.00058
Br21 0.00439 -0.00133 0.00014
Br22 0.00074 0.00037 0.00080
Br23 0.00038 -0.00046 -0.00054
Br24 0.00057 0.00067 0.00021
Br25 -0.00081 -0.00154 0.00079
Br26 0.00000 0.00032 0.00106
Br27 -0.00025 -0.00006 -0.00021
Br28 0.00027 0.00058 0.00062
Br29 -0.00044 -0.00023 0.00092
Br30 -0.00006 -0.00008 0.00025
Br31 0.00002 -0.00011 0.00003
Br32 -0.00072 0.00042 0.00001
Ca1 0.00055 0.00037 0.00108

K5 moved by -0.00317 -0.00381 0.01416; energy -249273.989677
O1 0.00074 -0.00070 -0.00050
O2 0.00159 0.00319 -0.00088
O3 0.00201 0.00332 0.00033
O4 0.00143 0.00179 -0.00127
Pb1 -0.00063 -0.00051 -0.00261
Pb2 -0.00138 0.00065 0.00200
Pb3 0.00035 -0.01091 0.00262
Pb4 0.00039 0.00035 0.00038
Pb5 -0.00111 0.00071 -0.00360
Pb6 -0.00329 -0.00193 0.00137
Pb7 -0.00023 0.00021 -0.00006
Pb8 -0.00187 -0.00118 0.00007
Pb9 -0.00069 -0.00168 0.00343
Pb10 -0.00049 -0.00135 -0.00141
Pb11 0.00021 -0.00288 0.00053
K1 -0.00038 0.00046 0.00168
K2 0.00073 0.00001 0.00080
K3 0.00002 -0.00048 0.00044
K4 0.00010 0.00003 -0.00075
K5 0.00637 0.01365 -0.02384
K6 0.00127 -0.00081 0.00123
K7 -0.00002 0.00016 0.00047
K8 -0.00016 0.00059 0.00034
K9 0.00152 -0.00167 0.00316
K10 0.00055 -0.00074 -0.00056
K11 -0.00085 0.00057 -0.00070
K12 -0.00027 -0.00024 0.00073
K13 -0.00037 0.00040 0.00014
K14 0.00039 -0.00023 -0.00015
K15 0.00102 0.00076 -0.00040
K16 0.00019 -0.00033 0.00013
Br1 -0.00010 0.00012 -0.00098
Br2 -0.00001 0.00049 0.00061
Br3 -0.00195 -0.00507 0.00078
Br4 -0.00011 0.00048 0.00005
Br5 0.00035 -0.00046 0.00264
Br6 -0.00067 -0.00030 -0.00046
Br7 -0.00026 0.00138 0.00361
Br8 0.00000 0.00100 -0.00059
Br9 -0.00145 0.00072 -0.00084
Br10 -0.00006 0.00112 0.00263
Br11 -0.00057 0.00008 -0.00032
Br12 -0.00035 0.00058 -0.00005
Br13 -0.00060 -0.00119 0.00083
Br14 0.00017 0.00106 -0.00074
Br15 0.00046 0.00011 0.00034
Br16 -0.00128 0.00135 -0.00017
Br17 -0.00100 -0.00008 0.00230
Br18 0.00016 0.00075 -0.00084
Br19 -0.00012 -0.00042 -0.00158
Br20 -0.00002 0.00043 -0.00096
Br21 0.00075 -0.00002 0.00116
Br22 0.00051 0.00017 0.00087
Br23 0.00053 -0.00004 -0.00072
Br24 0.00110 0.00086 0.00104
Br25 -0.00482 -0.00319 0.00412
Br26 0.00011 -0.00031 -0.00052
Br27 0.00010 -0.00029 -0.00048
Br28 0.00085 0.00069 0.00142
Br29 -0.00019 -0.00023 0.00044
Br30 0.00047 -0.00004 0.00034
Br31 -0.00077 -0.00061 -0.00055
Br32 -0.00042 0.00020 -0.00019
Ca1 0.00204 -0.00056 0.00371

K5 moved by 0.00317 0.00381 -0.01416; energy -249273.989678
O1 0.00062 0.00077 0.00092
O2 0.00234 0.00238 -0.00062
O3 -0.00060 -0.00228 0.00083
O4 0.00030 0.00331 -0.00125
Pb1 -0.00049 -0.00039 -0.00118
Pb2 -0.00115 -0.00050 0.00047
Pb3 -0.00238 0.00494 -0.00178
Pb4 0.00015 -0.00325 -0.00163
Pb5 0.00040 -0.00057 0.00423
Pb6 0.00312 0.00142 0.00048
Pb7 -0.00059 0.00004 -0.00151
Pb8 -0.00229 0.00094 0.00207
Pb9 0.00061 -0.00315 -0.00288
Pb10 0.00033 -0.00011 -0.00297
Pb11 -0.00022 -0.00262 -0.00191
K1 0.00125 0.00058 -0.00026
K2 0.00057 -0.00024 -0.00026
K3 -0.00006 -0.00030 -0.00039
K4 -0.00057 0.00064 0.00078
K5 -0.00614 -0.01326 0.02377
K6 0.00108 -0.00068 0.00048
K7 0.00013 0.00021 -0.00031
K8 -0.00004 -0.00078 -0.00051
K9 -0.00101 0.00205 -0.00215
K10 0.00104 0.00072 0.00126
K11 0.00068 -0.00073 0.00028
K12 -0.00015 -0.00042 -0.00019
K13 -0.00015 0.00075 -0.00115
K14 0.00084 -0.00024 0.00003
K15 -0.00073 -0.00047 0.00119
K16 0.00003 -0.00006 0.00009
Br1 -0.00040 -0.00060 0.00057
Br2 -0.00026 0.00030 -0.00078
Br3 0.00143 0.00519 -0.00210
Br4 0.00029 0.00034 0.00063
Br5 -0.00037 -0.00124 -0.00360
Br6 -0.00003 -0.00013 0.00056
Br7 0.00035 -0.00134 -0.00470
Br8 0.00098 0.00057 0.00038
Br9 -0.00054 0.00018 0.00065
Br10 0.00043 0.00058 -0.00067
Br11 -0.00003 -0.00035 -0.00043
Br12 0.00031 0.00090 0.00141
Br13 -0.00049 0.00003 -0.00184
Br14 0.00009 0.00105 -0.00002
Br15 -0.00035 -0.00119 0.00017
Br16 0.00078 -0.00044 0.00006
Br17 0.00081 0.00013 -0.00238
Br18 0.00023 0.00089 0.00000
Br19 -0.00053 -0.00030 0.00010
Br20 -0.00040 0.00012 0.00005
Br21 -0.00013 0.00096 -0.00252
Br22 0.00028 -0.00006 0.00003
Br23 0.00024 -0.00083 0.00036
Br24 -0.00040 0.00145 -0.00063
Br25 0.00321 0.00324 -0.00409
Br26 -0.00008 0.00070 0.00232
Br27 -0.00053 0.00002 -0.00006
Br28 -0.00030 0.00010 -0.00074
Br29 -0.00078 -0.00019 0.00153
Br30 -0.00009 0.00017 -0.00002
Br31 0.00053 0.00016 0.00043
Br32 -0.00078 0.00049 0.00026
Ca1 -0.00039 0.00038 -0.00087

K6 moved by 0.01500 0.00000 0.00000; energy -249273.989784
O1 -0.00101 -0.00063 0.00062
O2 0.00194 0.00280 -0.00074
O3 0.00069 0.00047 0.00058
O4 0.00017 0.00293 -0.00074
Pb1 -0.00068 -0.00030 -0.00116
Pb2 0.00042 0.00128 0.00105
Pb3 -0.00110 -0.00284 0.00067
Pb4 0.00275 -0.00270 -0.00047
Pb5 -0.00295 0.00088 -0.00009
Pb6 0.00122 -0.00136 0.00049
Pb7 -0.00041 0.00038 -0.00063
Pb8 -0.00220 -0.00013 0.00102
Pb9 0.00530 -0.00289 0.00069
Pb10 0.00012 -0.00079 -0.00216
Pb11 -0.00053 -0.00069 -0.00279
K1 0.00051 0.00056 0.00067
K2 0.00154 -0.00081 -0.00047
K3 -0.00041 -0.00012 0.00095
K4 -0.00018 0.00036 -0.00004
K5 0.00036 0.00027 0.00022
K6 -0.01411 -0.00321 0.00563
K7 0.00008 -0.00104 -0.00022
K8 -0.00010 -0.00021 -0.00027
K9 0.00134 0.00135 0.00145
K10 0.00076 -0.00013 0.00044
K11 0.00036 0.00013 -0.00081
K12 -0.00102 0.00082 0.00120
K13 0.00078 0.00059 -0.00050
K14 0.00058 -0.00022 -0.00018
K15 0.00016 0.00015 0.00034
K16 -0.00074 0.00017 0.00003
Br1 -0.00033 -0.00021 -0.00055
Br2 0.00008 0.00035 0.00006
Br3 -0.00066 0.00003 -0.00038
Br4 0.00134 0.00438 0.00061
Br5 0.00115 -0.00099 -0.00209
Br6 0.00148 -0.00333 -0.00061
Br7 0.00001 0.00002 -0.00073
Br8 0.00096 0.00064 0.00017
Br9 -0.00374 0.00025 0.00082
Br10 0.00006 0.00079 0.00071
Br11 -0.00057 -0.00057 -0.00024
Br12 -0.00006 0.00071 0.00051
Br13 -0.00041 -0.00062 -0.00072
Br14 -0.00018 0.00045 -0.00039
Br15 0.00013 -0.00010 0.00015
Br16 -0.00016 0.00044 -0.00004
Br17 -0.00081 -0.00001 0.00023
Br18 0.00153 0.00042 -0.00125
Br19 -0.00040 -0.00003 -0.00067
Br20 0.00186 -0.00070 0.00048
Br21 0.00023 0.00046 -0.00053
Br22 0.00034 0.00006 0.00049
Br23 -0.00009 -0.00029 -0.00033
Br24 0.00379 0.00002 -0.00378
Br25 -0.00041 -0.00003 -0.00010
Br26 -0.00043 -0.00001 0.00054
Br27 -0.00013 -0.00017 -0.00031
Br28 0.00037 0.00060 0.00058
Br29 -0.00073 -0.00026 0.00142
Br30 0.00022 0.00001 0.00009
Br31 -0.00022 -0.00015 0.00001
Br32 0.00142 0.00321 -0.00066
Ca1 0.00070 -0.00044 0.00175

K6 moved by -0.01500 0.00000 0.00000; energy -249273.989747
O1 0.00237 0.00072 -0.00020
O2 0.00199 0.00277 -0.00076
O3 0.00070 0.00055 0.00058
O4 0.00156 0.00218 -0.00177
Pb1 -0.00044 -0.00061 -0.00265
Pb2 -0.00294 -0.00116 0.00143
Pb3 -0.00094 -0.00302 0.00015
Pb4 -0.00220 -0.00022 -0.00077
Pb5 0.00221 -0.00074 0.00072
Pb6 -0.00141 0.00082 0.00136
Pb7 -0.00040 -0.00014 -0.00094
Pb8 -0.00196 -0.00010 0.00113
Pb9 -0.00540 -0.00195 -0.00013
Pb10 -0.00028 -0.00067 -0.00223
Pb11 0.00050 -0.00482 0.00141
K1 0.00036 0.00048 0.00074
K2 -0.00024 0.00056 0.00099
K3 0.00037 -0.00066 -0.00091
K4 -0.00029 0.00032 0.00007
K5 -0.00015 0.00006 -0.00015
K6 0.01685 0.00186 -0.00400
K7 0.00002 0.00143 0.00038
K8 -0.00011 0.00002 0.00010
K9 -0.00081 -0.00098 -0.00040
K10 0.00084 0.00011 0.00025
K11 -0.00053 -0.00029 0.00039
K12 0.00062 -0.00147 -0.00066
K13 -0.00129 0.00057 -0.00052
K14 0.00064 -0.00025 0.00006
K15 0.00013 0.00015 0.00047
K16 0.00096 -0.00056 0.00018
Br1 -0.00017 -0.00027 0.00014
Br2 -0.00036 0.00044 -0.00022
Br3 0.00006 -0.00008 -0.00093
Br4 -0.00120 -0.00355 0.00008
Br5 -0.00108 -0.00069 0.00120
Br6 -0.00215 0.00280 0.00071
Br7 0.00004 -0.00007 -0.00070
Br8 0.00002 0.00093 -0.00038
Br9 0.00177 0.00065 -0.00101
Br10 0.00031 0.00092 0.00125
Br11 -0.00003 0.00030 -0.00051
Br12 0.00002 0.00077 0.00084
Br13 -0.00069 -0.00052 -0.00030
Br14 0.00045 0.00166 -0.00037
Br15 -0.00002 -0.00098 0.00036
Br16 -0.00033 0.00046 -0.00007
Br17 0.00046 0.00010 -0.00001
Br18 -0.00115 0.00123 0.00040
Br19 -0.00026 -0.00069 -0.00081
Br20 -0.00244 0.00136 -0.00151
Br21 0.00041 0.00048 -0.00081
Br22 0.00045 0.00005 0.00041
Br23 0.00087 -0.00058 -0.00004
Br24 -0.00313 0.00233 0.00434
Br25 -0.00095 0.00026 -0.00002
Br26 0.00046 0.00041 0.00127
Br27 -0.00030 -0.00010 -0.00023
Br28 0.00019 0.00019 0.00010
Br29 -0.00024 -0.00016 0.00055
Br30 0.00017 0.00013 0.00023
Br31 -0.00002 -0.00030 -0.00013
Br32 -0.00285 -0.00271 0.00076
Ca1 0.00094 0.00026 0.00108

K6 moved by -0.00656 0.01349 0.00001; energy -249273.989642
O1 0.00214 0.00020 -0.00048
O2 0.00194 0.00286 -0.00079
O3 0.00071 0.00058 0.00062
O4 0.00189 0.00022 -0.00117
Pb1 -0.00143 0.00203 -0.00046
Pb2 -0.00143 0.00242 0.00140
Pb3 -0.00097 -0.00305 0.00026
Pb4 -0.00372 -0.00032 -0.00180
Pb5 0.00155 -0.00082 0.00068
Pb6 -0.00126 0.00064 0.00130
Pb7 -0.00031 0.00016 -0.00085
Pb8 -0.00197 -0.00013 0.00122
Pb9 -0.00118 -0.00438 0.00096
Pb10 -0.00015 -0.00086 -0.00222
Pb11 0.00172 -0.00362 -0.00270
K1 0.00045 0.00061 0.00074
K2 -0.00051 0.00010 0.00122
K3 0.00039 -0.00096 -0.00058
K4 -0.00021 0.00038 0.00007
K5 -0.00005 0.00008 -0.00013
K6 0.00550 -0.03149 -0.00542
K7 -0.00085 0.00235 0.00023
K8 -0.00014 0.00000 0.00018
K9 0.00090 -0.00036 0.00079
K10 0.00075 0.00008 0.00022
K11 -0.00019 -0.00031 -0.00041
K12 0.00119 0.00105 0.00205
K13 -0.00093 0.00072 -0.00053
K14 0.00063 -0.00027 -0.00010
K15 0.00012 0.00016 0.00046
K16 0.00100 0.00140 -0.00100
Br1 -0.00017 -0.00030 0.00008
Br2 -0.00030 0.00054 0.00016
Br3 -0.00010 -0.00007 -0.00085
Br4 0.00349 0.01223 0.00119
Br5 -0.00059 0.00013 0.00076
Br6 -0.00188 0.00701 0.00158
Br7 0.00005 -0.00010 -0.00074
Br8 0.00045 0.00075 0.00004
Br9 -0.00072 0.00145 -0.00047
Br10 0.00035 0.00027 0.00099
Br11 -0.00068 -0.00060 -0.00050
Br12 0.00003 0.00023 0.00074
Br13 -0.00065 -0.00040 -0.00049
Br14 -0.00010 0.00076 -0.00036
Br15 0.00043 -0.00133 0.00050
Br16 -0.00034 0.00051 -0.00008
Br17 0.00024 0.00048 0.00011
Br18 -0.00042 0.00239 0.00012
Br19 -0.00011 -0.00101 -0.00111
Br20 -0.00172 0.00258 -0.00146
Br21 0.00036 0.00049 -0.00072
Br22 0.00045 0.00005 0.00045
Br23 0.00067 -0.00082 -0.00013
Br24 -0.00231 0.00234 0.00336
Br25 -0.00087 0.00024 -0.00003
Br26 0.00018 0.00047 0.00085
Br27 -0.00040 -0.00015 -0.00048
Br28 0.00028 0.00028 0.00020
Br29 -0.00081 0.00007 0.00132
Br30 0.00017 0.00007 0.00018
Br31 0.00001 -0.00036 -0.00012
Br32 -0.00119 0.00189 -0.00012
Ca1 0.00060 0.00042 0.00125

K6 moved by 0.00656 -0.01349 -0.00001; energy -249273.989677
O1 -0.00079 -0.00013 0.00091
O2 0.00199 0.00270 -0.00071
O3 0.00069 0.00044 0.00054
O4 -0.00018 0.00489 -0.00134
Pb1 0.00031 -0.00292 -0.00334
Pb2 -0.00108 -0.00228 0.00107
Pb3 -0.00108 -0.00280 0.00056
Pb4 0.00430 -0.00258 0.00056
Pb5 -0.00228 0.00095 -0.00006
Pb6 0.00108 -0.00118 0.00055
Pb7 -0.00050 0.00009 -0.00072
Pb8 -0.00220 -0.00010 0.00093
Pb9 0.00110 -0.00045 -0.00040
Pb10 0.00000 -0.00060 -0.00216
Pb11 -0.00173 -0.00191 0.00132
K1 0.00042 0.00043 0.00067
K2 0.00182 -0.00033 -0.00069
K3 -0.00043 0.00018 0.00063
K4 -0.00025 0.00029 -0.00003
K5 0.00026 0.00025 0.00020
K6 -0.00346 0.02995 0.00713
K7 0.00095 -0.00196 -0.00007
K8 -0.00006 -0.00020 -0.00035
K9 -0.00037 0.00071 0.00025
K10 0.00084 -0.00009 0.00048
K11 0.00002 0.00015 -0.00002
K12 -0.00162 -0.00171 -0.00153
K13 0.00041 0.00043 -0.00049
K14 0.00059 -0.00020 -0.00002
K15 0.00017 0.00014 0.00035
K16 -0.00079 -0.00181 0.00123
Br1 -0.00032 -0.00018 -0.00049
Br2 0.00003 0.00025 -0.00032
Br3 -0.00050 0.00002 -0.00046
Br4 -0.00309 -0.01086 -0.00043
Br5 0.00063 -0.00182 -0.00167
Br6 0.00146 -0.00802 -0.00153
Br7 0.00000 0.00004 -0.00069
Br8 0.00053 0.00082 -0.00025
Br9 -0.00127 -0.00056 0.00027
Br10 0.00001 0.00143 0.00097
Br11 0.00008 0.00032 -0.00025
Br12 -0.00007 0.00125 0.00061
Br13 -0.00045 -0.00074 -0.00052
Br14 0.00036 0.00136 -0.00040
Br15 -0.00032 0.00026 0.00000
Br16 -0.00016 0.00039 -0.00003
Br17 -0.00059 -0.00040 0.00010
Br18 0.00081 -0.00074 -0.00097
Br19 -0.00055 0.00030 -0.00037
Br20 0.00113 -0.00192 0.00042
Br21 0.00028 0.00044 -0.00063
Br22 0.00034 0.00006 0.00045
Br23 0.00011 -0.00004 -0.00024
Br24 0.00298 -0.00004 -0.00287
Br25 -0.00048 -0.00001 -0.00009
Br26 -0.00015 -0.00008 0.00095
Br27 -0.00002 -0.00011 -0.00006
Br28 0.00027 0.00051 0.00048
Br29 -0.00017 -0.00048 0.00065
Br30 0.00021 0.00007 0.00014
Br31 -0.00025 -0.00009 0.00001
Br32 -0.00002 -0.00119 0.00019
Ca1 0.00105 -0.00060 0.00158

K6 moved by -0.00317 -0.00381 0.01416; energy -249273.989737
O1 0.00041 -0.00075 0.00114
O2 0.00227 0.00286 -0.00150
O3 0.00094 0.00068 0.00001
O4 0.00052 0.00297 -0.00065
Pb1 -0.00008 -0.00034 -0.00314
Pb2 -0.00189 -0.00064 0.00033
Pb3 -0.00065 -0.00326 0.00130
Pb4 0.00126 -0.00212 -0.00190
Pb5 0.00001 0.00043 0.00420
Pb6 -0.00248 0.00156 0.00081
Pb7 -0.00039 0.00008 0.00005
Pb8 -0.00200 0.00012 0.00222
Pb9 -0.00140 -0.00043 -0.00153
Pb10 -0.00037 -0.00058 -0.00135
Pb11 -0.00255 -0.00720 0.00154
K1 0.00038 0.00049 0.00116
K2 -0.00021 0.00063 -0.00001
K3 0.00091 -0.00049 0.00128
K4 -0.00032 0.00039 0.00030
K5 0.00050 0.00021 0.00050
K6 0.00980 0.00436 -0.01784
K7 0.00016 -0.00027 -0.00055
K8 -0.00020 0.00028 0.00084
K9 0.00062 0.00063 -0.00023
K10 0.00092 -0.00019 0.00068
K11 -0.00076 -0.00053 0.00007
K12 0.00057 0.00111 -0.00015
K13 -0.00021 0.00045 -0.00058
K14 0.00052 -0.00032 0.00063
K15 0.00009 0.00017 0.00083
K16 -0.00002 -0.00181 0.00010
Br1 -0.00033 -0.00028 -0.00083
Br2 0.00006 0.00087 -0.00065
Br3 0.00025 -0.00017 -0.00128
Br4 -0.00101 -0.00271 0.00100
Br5 -0.00035 -0.00110 -0.00150
Br6 -0.00029 -0.00089 0.00108
Br7 -0.00003 -0.00008 -0.00121
Br8 0.00013 0.00125 -0.00073
Br9 0.00078 0.00019 0.00058
Br10 0.00015 0.00101 0.00081
Br11 -0.00008 0.00003 -0.00007
Br12 0.00024 0.00121 0.00120
Br13 -0.00073 -0.00135 -0.00078
Br14 0.00083 0.00224 -0.00024
Br15 -0.00029 -0.00076 0.00048
Br16 -0.00052 0.00056 -0.00059
Br17 -0.00006 0.00019 0.00080
Br18 -0.00031 0.00188 0.00328
Br19 -0.00024 -0.00040 -0.00075
Br20 -0.00010 -0.00051 0.00162
Br21 0.00053 0.00056 -0.00115
Br22 0.00034 0.00008 -0.00004
Br23 0.00062 -0.00043 0.00098
Br24 -0.00458 0.00269 0.00818
Br25 -0.00134 0.00063 -0.00103
Br26 -0.00011 0.00000 0.00108
Br27 -0.00063 -0.00033 -0.00081
Br28 0.00013 -0.00017 -0.00039
Br29 0.00030 -0.00013 0.00009
Br30 0.00040 -0.00018 -0.00085
Br31 0.00010 -0.00035 -0.00030
Br32 -0.00125 -0.00171 0.00162
Ca1 0.00103 -0.00034 0.00180

K6 moved by 0.00317 0.00381 -0.01416; energy -249273.989716
O1 0.00095 0.00082 -0.00072
O2 0.00166 0.00271 0.00000
O3 0.00046 0.00034 0.00116
O4 0.00121 0.00213 -0.00186
Pb1 -0.00104 -0.00057 -0.00068
Pb2 -0.00064 0.00078 0.00215
Pb3 -0.00139 -0.00259 -0.00048
Pb4 -0.00072 -0.00077 0.00065
Pb5 -0.00074 -0.00029 -0.00355
Pb6 0.00228 -0.00209 0.00103
Pb7 -0.00043 0.00016 -0.00161
Pb8 -0.00217 -0.00034 -0.00008
Pb9 0.00132 -0.00440 0.00209
Pb10 0.00022 -0.00089 -0.00303
Pb11 0.00258 0.00174 -0.00294
K1 0.00049 0.00055 0.00026
K2 0.00152 -0.00087 0.00055
K3 -0.00097 -0.00029 -0.00125
K4 -0.00014 0.00029 -0.00027
K5 -0.00029 0.00013 -0.00043
K6 -0.00713 -0.00593 0.01944
K7 -0.00006 0.00065 0.00071
K8 0.00000 -0.00048 -0.00102
K9 -0.00010 -0.00028 0.00127
K10 0.00068 0.00018 0.00002
K11 0.00058 0.00037 -0.00050
K12 -0.00098 -0.00176 0.00070
K13 -0.00030 0.00070 -0.00044
K14 0.00070 -0.00015 -0.00075
K15 0.00020 0.00013 -0.00003
K16 0.00024 0.00140 0.00011
Br1 -0.00017 -0.00021 0.00041
Br2 -0.00034 -0.00007 0.00048
Br3 -0.00084 0.00012 -0.00004
Br4 0.00117 0.00350 -0.00029
Br5 0.00041 -0.00059 0.00063
Br6 -0.00042 0.00050 -0.00098
Br7 0.00008 0.00002 -0.00022
Br8 0.00086 0.00032 0.00052
Br9 -0.00277 0.00072 -0.00079
Br10 0.00021 0.00070 0.00116
Br11 -0.00052 -0.00030 -0.00068
Br12 -0.00028 0.00027 0.00015
Br13 -0.00038 0.00021 -0.00023
Br14 -0.00058 -0.00014 -0.00053
Br15 0.00040 -0.00032 0.00003
Br16 0.00003 0.00033 0.00048
Br17 -0.00029 -0.00010 -0.00058
Br18 0.00077 -0.00032 -0.00448
Br19 -0.00042 -0.00032 -0.00073
Br20 -0.00037 0.00109 -0.00257
Br21 0.00011 0.00037 -0.00019
Br22 0.00045 0.00003 0.00094
Br23 0.00016 -0.00044 -0.00135
Br24 0.00498 -0.00022 -0.00732
Br25 -0.00002 -0.00040 0.00090
Br26 0.00014 0.00039 0.00071
Br27 0.00021 0.00007 0.00027
Br28 0.00042 0.00096 0.00107
Br29 -0.00129 -0.00028 0.00189
Br30 -0.00001 0.00031 0.00116
Br31 -0.00033 -0.00010 0.00019
Br32 0.00000 0.00237 -0.00156
Ca1 0.00061 0.00016 0.00104

K7 moved by 0.01500 0.00000 0.00000; energy -249273.989687
O1 0.00068 -0.00223 -0.00004
O2 0.00191 0.00258 -0.00045
O3 0.00064 0.00052 0.00064
O4 0.00171 0.00027 -0.00407
Pb1 0.00001 -0.00030 0.00426
Pb2 0.00403 0.00406 0.00153
Pb3 -0.00116 -0.00285 0.00080
Pb4 -0.00253 0.00193 0.00049
Pb5 -0.00055 -0.00005 0.00035
Pb6 -0.00176 0.00152 -0.00263
Pb7 0.00016 0.00057 -0.00157
Pb8 -0.00208 -0.00021 0.00090
Pb9 0.00056 -0.00085 0.00059
Pb10 0.00003 -0.00064 -0.00235
Pb11 0.00150 -0.00402 -0.00200
K1 0.00074 0.00065 0.00095
K2 -0.00005 0.00051 0.00019
K3 -0.00004 -0.00045 0.00005
K4 -0.00007 0.00027 0.00009
K5 0.00021 0.00028 0.00001
K6 0.00120 -0.00173 0.00071
K7 -0.02595 -0.00539 0.01102
K8 -0.00019 -0.00028 0.00004
K9 0.00152 0.00025 0.00057
K10 0.00074 -0.00012 0.00017
K11 -0.00005 0.00010 -0.00016
K12 0.00053 -0.00086 0.00046
K13 0.00112 0.00202 0.00099
K14 0.00064 -0.00027 -0.00017
K15 0.00009 0.00016 0.00023
K16 0.00131 -0.00131 -0.00102
Br1 -0.00011 -0.00047 -0.00055
Br2 -0.00021 0.00050 0.00003
Br3 -0.00076 0.00009 -0.00015
Br4 0.00058 0.00001 -0.00021
Br5 0.00020 -0.00078 -0.00060
Br6 0.00228 -0.00170 0.00041
Br7 0.00017 -0.00006 -0.00087
Br8 0.00062 0.00100 0.00033
Br9 -0.00161 0.00045 -0.00021
Br10 0.00037 0.00025 0.00035
Br11 -0.00130 -0.00022 -0.00080
Br12 0.00808 0.00414 -0.00820
Br13 -0.00070 -0.00036 -0.00076
Br14 -0.00075 0.00100 -0.00032
Br15 0.00151 -0.00094 -0.00090
Br16 -0.00021 0.00053 -0.00005
Br17 -0.00039 -0.00069 -0.00005
Br18 0.00032 0.00125 -0.00051
Br19 0.00135 -0.00046 -0.00131
Br20 0.00089 0.00011 -0.00046
Br21 0.00034 0.00036 -0.00062
Br22 0.00044 0.00008 0.00057
Br23 0.00691 0.00056 0.00004
Br24 0.00104 0.00098 -0.00006
Br25 -0.00068 0.00012 -0.00008
Br26 -0.00007 -0.00001 0.00092
Br27 -0.00057 -0.00013 -0.00032
Br28 0.00091 0.00056 0.00086
Br29 -0.00102 -0.00011 0.00140
Br30 0.00012 0.00008 0.00029
Br31 0.00015 -0.00047 0.00030
Br32 -0.00120 0.00007 -0.00003
Ca1 -0.00162 0.00012 0.00099

K7 moved by -0.01500 0.00000 0.00000; energy -249273.989686
O1 0.00068 0.00228 0.00046
O2 0.00201 0.00299 -0.00106
O3 0.00075 0.00051 0.00052
O4 0.00018 0.00490 0.00165
Pb1 -0.00114 -0.00061 -0.00799
Pb2 -0.00648 -0.00384 0.00093
Pb3 -0.00090 -0.00302 0.00003
Pb4 0.00305 -0.00481 -0.00173
Pb5 -0.00019 0.00019 0.00029
Pb6 0.00160 -0.00206 0.00448
Pb7 -0.00098 -0.00032 0.00000
Pb8 -0.00210 -0.00001 0.00125
Pb9 -0.00063 -0.00397 -0.00004
Pb10 -0.00017 -0.00083 -0.00204
Pb11 -0.00150 -0.00149 0.00061
K1 0.00013 0.00039 0.00046
K2 0.00134 -0.00075 0.00034
K3 -0.00001 -0.00033 -0.00001
K4 -0.00040 0.00041 -0.00005
K5 0.00000 0.00005 0.00006
K6 0.00114 0.00024 0.00099
K7 0.02592 0.00561 -0.01074
K8 -0.00002 0.00008 -0.00021
K9 -0.00099 0.00010 0.00047
K10 0.00085 0.00011 0.00052
K11 -0.00012 -0.00026 -0.00027
K12 -0.00094 0.00021 0.00007
K13 -0.00163 -0.00088 -0.00202
K14 0.00058 -0.00020 0.00005
K15 0.00020 0.00013 0.00058
K16 -0.00110 0.00093 0.00125
Br1 -0.00039 -0.00001 0.00014
Br2 -0.00006 0.00029 -0.00019
Br3 0.00017 -0.00014 -0.00116
Br4 -0.00026 0.00075 0.00092
Br5 -0.00015 -0.00090 -0.00032
Br6 -0.00300 0.00132 -0.00030
Br7 -0.00012 0.00000 -0.00057
Br8 0.00037 0.00058 -0.00054
Br9 -0.00038 0.00045 0.00002
Br10 -0.00001 0.00144 0.00161
Br11 0.00071 -0.00006 0.00005
Br12 -0.00786 -0.00252 0.00918
Br13 -0.00041 -0.00077 -0.00026
Br14 0.00101 0.00112 -0.00043
Br15 -0.00138 -0.00015 0.00139
Br16 -0.00029 0.00037 -0.00007
Br17 0.00004 0.00078 0.00027
Br18 0.00007 0.00040 -0.00033
Br19 -0.00205 -0.00025 -0.00022
Br20 -0.00131 0.00048 -0.00043
Br21 0.00030 0.00058 -0.00073
Br22 0.00036 0.00003 0.00033
Br23 -0.00657 -0.00157 -0.00026
Br24 -0.00034 0.00133 0.00048
Br25 -0.00067 0.00011 -0.00005
Br26 0.00010 0.00040 0.00088
Br27 0.00015 -0.00013 -0.00022
Br28 -0.00036 0.00023 -0.00019
Br29 0.00004 -0.00031 0.00058
Br30 0.00026 0.00005 0.00002
Br31 -0.00039 0.00002 -0.00041
Br32 0.00000 0.00061 0.00009
Ca1 0.00327 -0.00030 0.00186

K7 moved by -0.00656 0.01349 0.00001; energy -249273.989717
O1 -0.00140 -0.00107 0.00094
O2 0.00198 0.00275 -0.00085
O3 0.00073 0.00048 0.00045
O4 -0.00174 0.00540 -0.00164
Pb1 -0.00003 -0.00334 -0.00404
Pb2 -0.00025 -0.00184 0.00051
Pb3 -0.00105 -0.00285 0.00061
Pb4 0.00431 0.00098 0.00164
Pb5 -0.00087 0.00027 0.00006
Pb6 0.00121 -0.00149 -0.00021
Pb7 -0.00050 0.00013 -0.00048
Pb8 -0.00209 -0.00007 0.00116
Pb9 0.00166 -0.00037 -0.00060
Pb10 -0.00006 -0.00062 -0.00201
Pb11 -0.00112 -0.00258 0.00043
K1 0.00024 0.00036 0.00051
K2 0.00166 0.00103 -0.00085
K3 -0.00026 0.00007 0.00077
K4 -0.00025 0.00031 0.00001
K5 0.00011 0.00019 0.00005
K6 0.00005 0.00130 0.00066
K7 0.00654 -0.02140 -0.00718
K8 -0.00011 0.00005 -0.00021
K9 -0.00024 0.00037 0.00027
K10 0.00079 0.00007 0.00062
K11 0.00003 0.00000 -0.00021
K12 -0.00122 0.00021 -0.00025
K13 0.00056 -0.00009 -0.00030
K14 0.00060 -0.00022 0.00002
K15 0.00017 0.00014 0.00042
K16 -0.00142 0.00000 0.00128
Br1 -0.00037 0.00002 -0.00045
Br2 -0.00004 0.00024 -0.00021
Br3 -0.00046 0.00012 -0.00049
Br4 0.00010 0.00177 0.00108
Br5 0.00021 -0.00122 -0.00077
Br6 -0.00361 0.00507 -0.00053
Br7 -0.00003 0.00002 -0.00054
Br8 0.00046 0.00100 -0.00030
Br9 -0.00090 0.00006 -0.00006
Br10 -0.00002 0.00125 0.00086
Br11 -0.00019 0.00016 -0.00027
Br12 -0.00073 0.00069 0.00175
Br13 -0.00056 -0.00059 -0.00050
Br14 0.00047 0.00143 -0.00037
Br15 -0.00091 0.00110 0.00255
Br16 -0.00024 0.00041 -0.00013
Br17 -0.00042 -0.00015 0.00028
Br18 0.00058 0.00007 -0.00025
Br19 -0.00136 0.00092 -0.00056
Br20 -0.00086 0.00911 0.00356
Br21 0.00030 0.00049 -0.00068
Br22 0.00037 0.00003 0.00040
Br23 -0.00083 0.00037 -0.00003
Br24 0.00030 0.00082 0.00113
Br25 -0.00061 0.00006 -0.00006
Br26 -0.00023 -0.00017 0.00076
Br27 -0.00003 -0.00025 -0.00021
Br28 0.00014 0.00058 0.00015
Br29 -0.00023 -0.00028 0.00070
Br30 0.00024 0.00007 0.00007
Br31 -0.00039 -0.00016 -0.00005
Br32 -0.00013 -0.00015 0.00015
Ca1 0.00196 -0.00109 0.00140

K7 moved by 0.00656 -0.01349 -0.00001; energy -249273.989713
O1 0.00276 0.00115 -0.00052
O2 0.00195 0.00281 -0.00066
O3 0.00067 0.00054 0.00071
O4 0.00348 -0.00028 -0.00085
Pb1 -0.00111 0.00246 0.00022
Pb2 -0.00231 0.00197 0.00196
Pb3 -0.00100 -0.00301 0.00020
Pb4 -0.00372 -0.00387 -0.00285
Pb5 0.00014 -0.00013 0.00058
Pb6 -0.00140 0.00098 0.00204
Pb7 -0.00031 0.00011 -0.00108
Pb8 -0.00207 -0.00016 0.00098
Pb9 -0.00174 -0.00446 0.00116
Pb10 -0.00010 -0.00085 -0.00238
Pb11 0.00112 -0.00292 -0.00182
K1 0.00064 0.00068 0.00091
K2 -0.00035 -0.00126 0.00137
K3 0.00021 -0.00085 -0.00073
K4 -0.00022 0.00036 0.00002
K5 0.00010 0.00015 0.00002
K6 0.00230 -0.00279 0.00105
K7 -0.00625 0.02181 0.00750
K8 -0.00010 -0.00026 0.00003
K9 0.00078 -0.00001 0.00077
K10 0.00081 -0.00009 0.00008
K11 -0.00020 -0.00016 -0.00022
K12 0.00080 -0.00086 0.00078
K13 -0.00107 0.00125 -0.00072
K14 0.00063 -0.00025 -0.00014
K15 0.00013 0.00016 0.00039
K16 0.00163 -0.00040 -0.00105
Br1 -0.00013 -0.00050 0.00004
Br2 -0.00023 0.00056 0.00004
Br3 -0.00013 -0.00017 -0.00082
Br4 0.00018 -0.00101 -0.00038
Br5 -0.00018 -0.00046 -0.00015
Br6 0.00271 -0.00501 0.00066
Br7 0.00009 -0.00008 -0.00090
Br8 0.00052 0.00057 0.00009
Br9 -0.00110 0.00084 -0.00014
Br10 0.00038 0.00046 0.00110
Br11 -0.00040 -0.00044 -0.00047
Br12 0.00063 0.00077 -0.00033
Br13 -0.00055 -0.00055 -0.00052
Br14 -0.00021 0.00068 -0.00039
Br15 0.00102 -0.00218 -0.00202
Br16 -0.00025 0.00049 0.00002
Br17 0.00007 0.00023 -0.00006
Br18 -0.00020 0.00157 -0.00059
Br19 0.00067 -0.00163 -0.00096
Br20 0.00041 -0.00908 -0.00474
Br21 0.00034 0.00045 -0.00067
Br22 0.00042 0.00008 0.00050
Br23 0.00164 -0.00124 -0.00034
Br24 0.00040 0.00150 -0.00073
Br25 -0.00075 0.00017 -0.00007
Br26 0.00026 0.00057 0.00104
Br27 -0.00039 -0.00001 -0.00034
Br28 0.00042 0.00021 0.00053
Br29 -0.00075 -0.00013 0.00128
Br30 0.00015 0.00007 0.00024
Br31 0.00015 -0.00029 -0.00007
Br32 -0.00106 0.00084 -0.00008
Ca1 -0.00031 0.00091 0.00144

K7 moved by -0.00317 -0.00381 0.01416; energy -249273.989614
O1 0.00035 0.00041 0.00163
O2 0.00231 0.00327 -0.00180
O3 0.00090 0.00054 -0.00008
O4 -0.00140 0.00094 0.00211
Pb1 0.00418 0.00009 0.00016
Pb2 -0.00292 -0.00113 -0.00314
Pb3 -0.00107 -0.00281 0.00157
Pb4 0.00102 0.00001 -0.00247
Pb5 0.00010 -0.00010 0.00131
Pb6 -0.00203 -0.00383 0.00500
Pb7 -0.00106 -0.00043 0.00059
Pb8 -0.00203 0.00006 0.00244
Pb9 0.00022 -0.00281 -0.00093
Pb10 -0.00022 -0.00081 -0.00144
Pb11 -0.00136 -0.00134 -0.00115
K1 0.00076 0.00069 0.00133
K2 0.00045 -0.00186 0.00026
K3 0.00001 -0.00024 0.00024
K4 -0.00034 0.00045 0.00037
K5 0.00007 0.00003 0.00040
K6 0.00120 -0.00097 0.00027
K7 0.01702 0.00525 -0.03247
K8 -0.00005 -0.00039 0.00035
K9 -0.00014 -0.00008 0.00049
K10 0.00080 0.00025 0.00119
K11 -0.00014 -0.00015 -0.00024
K12 0.00025 -0.00073 -0.00024
K13 0.00054 0.00130 -0.00122
K14 0.00056 -0.00019 0.00038
K15 0.00006 0.00009 0.00102
K16 -0.00089 0.00084 0.00005
Br1 -0.00030 -0.00080 -0.00100
Br2 -0.00002 0.00027 -0.00041
Br3 0.00065 -0.00017 -0.00159
Br4 -0.00016 0.00023 0.00193
Br5 -0.00001 -0.00086 -0.00048
Br6 -0.00005 -0.00129 0.00135
Br7 -0.00005 0.00003 -0.00160
Br8 0.00095 0.00028 -0.00052
Br9 -0.00067 0.00052 0.00057
Br10 0.00003 0.00036 0.00030
Br11 -0.00065 -0.00061 0.00017
Br12 -0.00930 -0.00297 0.01340
Br13 -0.00058 -0.00049 -0.00080
Br14 0.00019 0.00093 -0.00012
Br15 -0.00200 0.00200 0.00761
Br16 -0.00038 0.00043 -0.00040
Br17 0.00018 0.00097 0.00073
Br18 0.00016 0.00084 -0.00028
Br19 -0.00057 -0.00056 -0.00028
Br20 -0.00054 0.00145 0.00147
Br21 0.00039 0.00053 -0.00109
Br22 0.00028 0.00008 -0.00006
Br23 -0.00303 -0.00124 0.00126
Br24 -0.00030 0.00190 -0.00033
Br25 -0.00092 0.00018 -0.00052
Br26 0.00002 0.00042 0.00116
Br27 -0.00036 0.00014 -0.00072
Br28 -0.00041 0.00035 -0.00092
Br29 -0.00029 -0.00031 0.00071
Br30 0.00028 -0.00004 -0.00057
Br31 0.00022 0.00028 -0.00069
Br32 -0.00037 0.00042 0.00050
Ca1 0.00046 0.00037 0.00522

K7 moved by 0.00317 0.00381 -0.01416; energy -249273.989612
O1 0.00102 -0.00035 -0.00121
O2 0.00162 0.00230 0.00029
O3 0.00050 0.00049 0.00124
O4 0.00314 0.00416 -0.00459
Pb1 -0.00525 -0.00098 -0.00397
Pb2 0.00038 0.00126 0.00563
Pb3 -0.00098 -0.00304 -0.00076
Pb4 -0.00047 -0.00292 0.00121
Pb5 -0.00082 0.00023 -0.00068
Pb6 0.00180 0.00326 -0.00312
Pb7 0.00024 0.00067 -0.00215
Pb8 -0.00213 -0.00029 -0.00029
Pb9 -0.00029 -0.00201 0.00149
Pb10 0.00007 -0.00065 -0.00294
Pb11 0.00135 -0.00417 -0.00022
K1 0.00011 0.00035 0.00008
K2 0.00085 0.00164 0.00028
K3 -0.00006 -0.00055 -0.00019
K4 -0.00013 0.00023 -0.00034
K5 0.00015 0.00030 -0.00033
K6 0.00115 -0.00052 0.00143
K7 -0.01729 -0.00523 0.03278
K8 -0.00016 0.00019 -0.00053
K9 0.00067 0.00043 0.00055
K10 0.00079 -0.00026 -0.00050
K11 -0.00003 -0.00002 -0.00019
K12 -0.00066 0.00007 0.00078
K13 -0.00104 -0.00015 0.00021
K14 0.00067 -0.00028 -0.00050
K15 0.00024 0.00021 -0.00021
K16 0.00110 -0.00123 0.00016
Br1 -0.00020 0.00032 0.00059
Br2 -0.00026 0.00053 0.00025
Br3 -0.00123 0.00012 0.00027
Br4 0.00035 0.00060 -0.00125
Br5 0.00005 -0.00082 -0.00044
Br6 -0.00065 0.00084 -0.00123
Br7 0.00011 -0.00009 0.00017
Br8 0.00003 0.00129 0.00031
Br9 -0.00133 0.00038 -0.00077
Br10 0.00033 0.00134 0.00166
Br11 0.00004 0.00033 -0.00091
Br12 0.00989 0.00466 -0.01264
Br13 -0.00052 -0.00065 -0.00021
Br14 0.00007 0.00119 -0.00064
Br15 0.00201 -0.00291 -0.00664
Br16 -0.00012 0.00047 0.00029
Br17 -0.00053 -0.00087 -0.00051
Br18 0.00023 0.00080 -0.00056
Br19 -0.00014 -0.00013 -0.00131
Br20 0.00013 -0.00088 -0.00236
Br21 0.00024 0.00041 -0.00026
Br22 0.00051 0.00003 0.00096
Br23 0.00366 0.00034 -0.00159
Br24 0.00100 0.00042 0.00074
Br25 -0.00043 0.00005 0.00040
Br26 0.00000 -0.00003 0.00063
Br27 -0.00006 -0.00040 0.00018
Br28 0.00096 0.00044 0.00160
Br29 -0.00068 -0.00010 0.00126
Br30 0.00011 0.00017 0.00089
Br31 -0.00046 -0.00073 0.00058
Br32 -0.00083 0.00027 -0.00043
Ca1 0.00119 -0.00055 -0.00243

K8 moved by 0.01500 0.00000 0.00000; energy -249273.989567
O1 0.00058 -0.00005 0.00002
O2 -0.00094 0.00351 -0.00008
O3 -0.00133 0.00084 0.00168
O4 0.00089 0.00257 -0.00140
Pb1 -0.00051 -0.00044 -0.00166
Pb2 -0.00106 0.00018 0.00151
Pb3 0.00121 -0.00385 0.00071
Pb4 0.00021 -0.00144 -0.00047
Pb5 -0.00021 0.00048 0.00050
Pb6 0.00029 -0.00040 0.00088
Pb7 0.00620 0.00013 -0.00095
Pb8 0.00150 -0.00039 0.00230
Pb9 0.00010 -0.00231 0.00027
Pb10 0.00437 -0.00036 -0.00274
Pb11 -0.00059 -0.00296 -0.00016
K1 0.00044 0.00194 0.00076
K2 0.00088 0.00008 0.00188
K3 0.00165 -0.00230 -0.00141
K4 -0.00117 0.00031 0.00052
K5 0.00005 0.00004 -0.00007
K6 0.00118 -0.00078 0.00074
K7 -0.00003 0.00014 0.00010
K8 -0.04190 0.00673 0.00201
K9 0.00021 0.00017 0.00053
K10 0.00135 0.00015 -0.00006
K11 -0.00015 -0.00009 -0.00018
K12 -0.00008 -0.00008 -0.00100
K13 -0.00013 0.00066 -0.00042
K14 -0.00022 0.00030 -0.00019
K15 0.00145 -0.00096 -0.00079
K16 0.00010 -0.00019 0.00002
Br1 -0.00053 -0.00009 -0.00016
Br2 -0.00002 0.00005 0.00016
Br3 -0.00037 0.00014 -0.00026
Br4 0.00010 0.00043 0.00019
Br5 0.00004 -0.00091 -0.00050
Br6 -0.00020 -0.00025 0.00007
Br7 0.00141 -0.00038 -0.00077
Br8 0.00040 0.00134 -0.00002
Br9 -0.00089 0.00042 -0.00016
Br10 0.00003 0.00084 0.00073
Br11 -0.00028 -0.00013 -0.00045
Br12 -0.00044 0.00109 0.00007
Br13 -0.00067 -0.00083 -0.00081
Br14 -0.00006 0.00069 -0.00037
Br15 -0.00001 -0.00051 0.00029
Br16 0.00214 -0.00252 0.00176
Br17 -0.00020 0.00007 0.00014
Br18 0.00146 0.00088 -0.00077
Br19 0.00057 -0.00054 -0.00085
Br20 -0.00027 0.00038 -0.00028
Br21 0.00030 0.00085 -0.00073
Br22 0.00459 0.00230 -0.00472
Br23 0.00036 -0.00041 -0.00018
Br24 0.00028 0.00118 0.00017
Br25 -0.00117 0.00014 -0.00008
Br26 -0.00087 0.00033 0.00085
Br27 0.00891 0.00265 -0.00333
Br28 -0.00046 0.00020 -0.00018
Br29 -0.00047 -0.00111 0.00037
Br30 -0.00025 -0.00020 0.00009
Br31 0.01276 -0.00526 0.00473
Br32 -0.00072 0.00034 0.00011
Ca1 0.00020 -0.00281 0.00208

K8 moved by -0.01500 0.00000 0.00000; energy -249273.989570
O1 0.00078 0.00011 0.00040
O2 0.00487 0.00206 -0.00143
O3 0.00272 0.00017 -0.00051
O4 0.00084 0.00253 -0.00111
Pb1 -0.00060 -0.00046 -0.00215
Pb2 -0.00147 -0.00004 0.00096
Pb3 -0.00324 -0.00199 0.00011
Pb4 0.00034 -0.00145 -0.00077
Pb5 -0.00052 -0.00035 0.00014
Pb6 -0.00048 -0.00013 0.00096
Pb7 -0.00702 0.00010 -0.00059
Pb8 -0.00569 0.00017 -0.00017
Pb9 -0.00019 -0.00251 0.00029
Pb10 -0.00450 -0.00110 -0.00166
Pb11 0.00057 -0.00256 -0.00122
K1 0.00044 -0.00091 0.00065
K2 0.00042 -0.00032 -0.00134
K3 -0.00170 0.00154 0.00147
K4 0.00071 0.00037 -0.00047
K5 0.00017 0.00029 0.00015
K6 0.00117 -0.00070 0.00097
K7 0.00014 0.00023 0.00006
K8 0.04160 -0.00658 -0.00231
K9 0.00032 0.00018 0.00051
K10 0.00025 -0.00017 0.00076
K11 -0.00002 -0.00007 -0.00025
K12 -0.00033 -0.00058 0.00154
K13 -0.00038 0.00049 -0.00059
K14 0.00144 -0.00077 0.00008
K15 -0.00115 0.00125 0.00159
K16 0.00012 -0.00020 0.00020
Br1 0.00003 -0.00040 -0.00025
Br2 -0.00026 0.00074 -0.00032
Br3 -0.00022 -0.00019 -0.00106
Br4 0.00008 0.00039 0.00049
Br5 0.00000 -0.00077 -0.00042
Br6 -0.00051 -0.00018 0.00004
Br7 -0.00136 0.00036 -0.00065
Br8 0.00058 0.00023 -0.00020
Br9 -0.00111 0.00048 -0.00003
Br10 0.00033 0.00087 0.00123
Br11 -0.00032 -0.00015 -0.00030
Br12 0.00040 0.00040 0.00128
Br13 -0.00043 -0.00031 -0.00021
Br14 0.00033 0.00143 -0.00038
Br15 0.00012 -0.00057 0.00022
Br16 -0.00276 0.00358 -0.00198
Br17 -0.00015 0.00002 0.00008
Br18 -0.00107 0.00076 -0.00009
Br19 -0.00123 -0.00018 -0.00062
Br20 -0.00014 0.00017 -0.00063
Br21 0.00034 0.00008 -0.00061
Br22 -0.00359 -0.00206 0.00540
Br23 0.00042 -0.00045 -0.00019
Br24 0.00042 0.00113 0.00024
Br25 -0.00020 0.00009 -0.00005
Br26 0.00090 0.00007 0.00095
Br27 -0.01008 -0.00317 0.00299
Br28 0.00102 0.00059 0.00087
Br29 -0.00051 0.00069 0.00160
Br30 0.00063 0.00034 0.00023
Br31 -0.01223 0.00443 -0.00459
Br32 -0.00048 0.00035 -0.00005
Ca1 0.00143 0.00262 0.00075

K8 moved by -0.00656 0.01349 0.00001; energy -249273.989654
O1 0.00070 0.00015 0.00033
O2 0.00344 0.00338 -0.00185
O3 0.00160 0.00038 0.00027
O4 0.00085 0.00255 -0.00114
Pb1 -0.00060 -0.00052 -0.00198
Pb2 -0.00144 -0.00003 0.00090
Pb3 -0.00381 -0.00028 0.00018
Pb4 0.00032 -0.00146 -0.00073
Pb5 -0.00023 0.00019 0.00037
Pb6 -0.00042 -0.00018 0.00094
Pb7 -0.00377 0.00053 -0.00047
Pb8 -0.00412 -0.00121 0.00105
Pb9 0.00002 -0.00258 0.00022
Pb10 -0.00065 -0.00170 -0.00136
Pb11 0.00025 -0.00091 0.00015
K1 0.00180 0.00144 0.00045
K2 0.00078 -0.00088 -0.00063
K3 -0.00261 0.00090 0.00152
K4 0.00017 -0.00015 -0.00097
K5 0.00016 0.00056 0.00083
K6 0.00107 -0.00068 0.00125
K7 -0.00007 0.00028 -0.00022
K8 0.02398 -0.02189 0.00207
K9 0.00031 0.00019 0.00062
K10 0.00070 0.00002 0.00033
K11 -0.00008 0.00000 -0.00026
K12 -0.00004 -0.00099 0.00028
K13 0.00005 0.00094 -0.00052
K14 0.00130 0.00128 -0.00093
K15 -0.00149 0.00026 0.00162
K16 0.00012 -0.00024 0.00009
Br1 -0.00015 -0.00133 -0.00036
Br2 -0.00027 0.00032 -0.00001
Br3 -0.00016 0.00011 -0.00096
Br4 0.00014 0.00028 0.00027
Br5 -0.00002 -0.00086 -0.00052
Br6 -0.00046 0.00006 0.00005
Br7 -0.00067 0.00488 0.00145
Br8 0.00126 -0.00053 -0.00020
Br9 -0.00134 0.00050 -0.00030
Br10 0.00034 0.00079 0.00123
Br11 -0.00029 -0.00012 -0.00025
Br12 0.00061 0.00038 0.00127
Br13 -0.00073 -0.00042 -0.00065
Br14 -0.00022 0.00048 -0.00039
Br15 0.00009 -0.00049 0.00028
Br16 -0.00314 0.00539 -0.00310
Br17 -0.00016 0.00001 0.00006
Br18 -0.00073 0.00251 0.00234
Br19 -0.00084 -0.00146 0.00073
Br20 0.00010 -0.00005 -0.00061
Br21 0.00068 -0.00025 -0.00077
Br22 0.00021 0.00118 -0.00026
Br23 0.00038 -0.00051 -0.00009
Br24 0.00041 0.00111 0.00017
Br25 -0.00033 -0.00047 -0.00013
Br26 0.00037 0.00047 0.00108
Br27 -0.00110 0.00006 0.00022
Br28 0.00066 0.00059 0.00063
Br29 -0.00113 -0.00086 0.00057
Br30 0.00028 -0.00001 -0.00007
Br31 -0.01006 0.00420 -0.00361
Br32 -0.00053 0.00042 0.00001
Ca1 -0.00155 0.00424 -0.00050

K8 moved by 0.00656 -0.01349 -0.00001; energy -249273.989654
O1 0.00066 -0.00008 0.00010
O2 0.00049 0.00218 0.00034
O3 -0.00020 0.00065 0.00089
O4 0.00088 0.00254 -0.00138
Pb1 -0.00052 -0.00038 -0.00183
Pb2 -0.00109 0.00017 0.00158
Pb3 0.00176 -0.00557 0.00063
Pb4 0.00023 -0.00143 -0.00051
Pb5 -0.00050 -0.00006 0.00026
Pb6 0.00023 -0.00036 0.00090
Pb7 0.00297 -0.00029 -0.00109
Pb8 -0.00005 0.00098 0.00111
Pb9 -0.00011 -0.00225 0.00034
Pb10 0.00048 0.00023 -0.00304
Pb11 -0.00025 -0.00461 -0.00152
K1 -0.00093 -0.00041 0.00097
K2 0.00052 0.00065 0.00116
K3 0.00253 -0.00168 -0.00146
K4 -0.00063 0.00082 0.00101
K5 0.00005 -0.00023 -0.00077
K6 0.00128 -0.00081 0.00045
K7 0.00018 0.00009 0.00039
K8 -0.02448 0.02200 -0.00210
K9 0.00022 0.00016 0.00042
K10 0.00089 -0.00003 0.00037
K11 -0.00009 -0.00016 -0.00017
K12 -0.00037 0.00034 0.00025
K13 -0.00057 0.00021 -0.00050
K14 -0.00007 -0.00173 0.00080
K15 0.00180 0.00004 -0.00083
K16 0.00009 -0.00015 0.00012
Br1 -0.00034 0.00086 -0.00005
Br2 0.00000 0.00048 -0.00015
Br3 -0.00043 -0.00016 -0.00035
Br4 0.00004 0.00054 0.00042
Br5 0.00005 -0.00082 -0.00039
Br6 -0.00025 -0.00050 0.00006
Br7 0.00078 -0.00535 -0.00306
Br8 -0.00028 0.00209 -0.00002
Br9 -0.00065 0.00040 0.00010
Br10 0.00003 0.00092 0.00073
Br11 -0.00031 -0.00016 -0.00050
Br12 -0.00065 0.00110 0.00008
Br13 -0.00037 -0.00072 -0.00036
Br14 0.00048 0.00163 -0.00037
Br15 0.00002 -0.00059 0.00023
Br16 0.00233 -0.00420 0.00274
Br17 -0.00019 0.00007 0.00016
Br18 0.00111 -0.00084 -0.00307
Br19 0.00020 0.00074 -0.00223
Br20 -0.00052 0.00060 -0.00030
Br21 -0.00004 0.00118 -0.00057
Br22 0.00055 -0.00110 0.00120
Br23 0.00039 -0.00035 -0.00028
Br24 0.00029 0.00120 0.00024
Br25 -0.00103 0.00070 0.00000
Br26 -0.00035 -0.00007 0.00071
Br27 0.00072 -0.00032 -0.00077
Br28 -0.00011 0.00020 0.00005
Br29 0.00014 0.00045 0.00140
Br30 0.00010 0.00014 0.00038
Br31 0.01033 -0.00481 0.00365
Br32 -0.00067 0.00027 0.00006
Ca1 0.00323 -0.00448 0.00335

K8 moved by -0.00317 -0.00381 0.01416; energy -249273.989693
O1 0.00073 0.00022 -0.00024
O2 0.00246 0.00113 0.00086
O3 0.00079 0.00006 0.00056
O4 0.00097 0.00288 -0.00199
Pb1 -0.00053 -0.00052 -0.00085
Pb2 -0.00133 0.00003 0.00192
Pb3 0.00028 -0.00369 0.00055
Pb4 0.00050 -0.00149 0.00025
Pb5 -0.00019 0.00000 0.00066
Pb6 -0.00037 -0.00006 0.00193
Pb7 -0.00169 0.00028 -0.00192
Pb8 -0.00173 0.00116 -0.00019
Pb9 0.00000 -0.00257 0.00076
Pb10 -0.00275 -0.00012 -0.00441
Pb11 0.00108 -0.00065 -0.00117
K1 0.00036 -0.00030 -0.00015
K2 0.00215 -0.00020 0.00144
K3 -0.00145 0.00086 -0.00067
K4 0.00038 -0.00030 0.00258
K5 0.00009 0.00035 0.00034
K6 0.00103 -0.00055 0.00172
K7 0.00023 0.00011 0.00061
K8 0.00905 0.00678 -0.02274
K9 0.00028 0.00024 0.00096
K10 0.00028 -0.00015 0.00100
K11 0.00000 -0.00015 0.00015
K12 -0.00150 -0.00075 0.00184
K13 -0.00039 0.00019 -0.00056
K14 0.00063 -0.00192 -0.00017
K15 -0.00098 0.00114 0.00039
K16 0.00003 -0.00025 0.00060
Br1 -0.00015 0.00017 0.00068
Br2 -0.00010 0.00076 -0.00061
Br3 0.00025 -0.00040 -0.00159
Br4 0.00015 0.00023 -0.00017
Br5 0.00016 -0.00094 -0.00086
Br6 -0.00076 -0.00013 -0.00074
Br7 -0.00012 0.00061 0.00155
Br8 0.00060 0.00082 0.00057
Br9 -0.00139 0.00032 -0.00043
Br10 0.00013 0.00074 0.00042
Br11 -0.00043 -0.00010 -0.00088
Br12 -0.00025 0.00067 0.00061
Br13 -0.00098 -0.00087 -0.00098
Br14 -0.00002 0.00077 -0.00039
Br15 0.00012 -0.00044 -0.00005
Br16 0.00093 -0.00225 0.00272
Br17 -0.00021 -0.00017 -0.00035
Br18 -0.00083 0.00192 0.00567
Br19 -0.00072 0.00171 -0.00132
Br20 0.00010 0.00021 -0.00070
Br21 0.00033 0.00057 -0.00081
Br22 -0.00353 -0.00322 0.00810
Br23 0.00026 -0.00030 -0.00084
Br24 0.00038 0.00110 -0.00015
Br25 -0.00101 0.00048 -0.00014
Br26 0.00029 -0.00002 0.00123
Br27 -0.00544 -0.00189 0.00199
Br28 0.00043 0.00031 0.00009
Br29 -0.00089 -0.00001 0.00205
Br30 0.00025 0.00032 0.00090
Br31 0.00265 -0.00142 0.00096
Br32 -0.00048 0.00038 -0.00034
Ca1 0.00181 -0.00169 -0.00026

K8 moved by 0.00317 0.00381 -0.01416; energy -249273.989692
O1 0.00063 -0.00015 0.00066
O2 0.00147 0.00445 -0.00237
O3 0.00060 0.00096 0.00060
O4 0.00075 0.00222 -0.00053
Pb1 -0.00060 -0.00038 -0.00295
Pb2 -0.00120 0.00011 0.00054
Pb3 -0.00232 -0.00215 0.00027
Pb4 0.00005 -0.00141 -0.00149
Pb5 -0.00054 0.00013 -0.00003
Pb6 0.00019 -0.00048 -0.00009
Pb7 0.00087 -0.00003 0.00036
Pb8 -0.00244 -0.00139 0.00234
Pb9 -0.00009 -0.00225 -0.00020
Pb10 0.00260 -0.00135 0.00003
Pb11 -0.00109 -0.00486 -0.00021
K1 0.00052 0.00134 0.00156
K2 -0.00083 -0.00003 -0.00090
K3 0.00140 -0.00164 0.00070
K4 -0.00085 0.00099 -0.00258
K5 0.00013 -0.00002 -0.00026
K6 0.00132 -0.00093 -0.00002
K7 -0.00013 0.00027 -0.00044
K8 -0.00932 -0.00752 0.02268
K9 0.00025 0.00011 0.00008
K10 0.00132 0.00013 -0.00030
K11 -0.00018 -0.00001 -0.00058
K12 0.00106 0.00009 -0.00128
K13 -0.00013 0.00096 -0.00046
K14 0.00060 0.00147 0.00005
K15 0.00128 -0.00085 0.00042
K16 0.00019 -0.00014 -0.00039
Br1 -0.00035 -0.00065 -0.00109
Br2 -0.00018 0.00003 0.00044
Br3 -0.00085 0.00035 0.00028
Br4 0.00003 0.00059 0.00086
Br5 -0.00012 -0.00074 -0.00006
Br6 0.00005 -0.00030 0.00084
Br7 0.00017 -0.00067 -0.00297
Br8 0.00038 0.00075 -0.00077
Br9 -0.00060 0.00058 0.00024
Br10 0.00023 0.00096 0.00153
Br11 -0.00017 -0.00018 0.00014
Br12 0.00021 0.00082 0.00075
Br13 -0.00013 -0.00026 -0.00003
Br14 0.00028 0.00134 -0.00037
Br15 -0.00001 -0.00064 0.00056
Br16 -0.00152 0.00323 -0.00286
Br17 -0.00014 0.00026 0.00057
Br18 0.00117 -0.00009 -0.00619
Br19 0.00006 -0.00240 -0.00015
Br20 -0.00052 0.00034 -0.00021
Br21 0.00031 0.00036 -0.00054
Br22 0.00472 0.00355 -0.00754
Br23 0.00052 -0.00056 0.00047
Br24 0.00032 0.00122 0.00056
Br25 -0.00036 -0.00025 0.00001
Br26 -0.00026 0.00042 0.00057
Br27 0.00484 0.00159 -0.00254
Br28 0.00012 0.00048 0.00059
Br29 -0.00008 -0.00040 -0.00008
Br30 0.00013 -0.00019 -0.00059
Br31 -0.00293 0.00100 -0.00112
Br32 -0.00072 0.00031 0.00041
Ca1 -0.00016 0.00152 0.00307

K9 moved by 0.01500 0.00000 0.00000; energy -249273.989654
O1 0.00080 0.00188 0.00031
O2 0.00177 0.00276 -0.00059
O3 0.00059 0.00059 0.00064
O4 0.00012 0.00452 -0.00184
Pb1 0.00335 -0.00487 -0.00343
Pb2 -0.00111 -0.00234 0.00174
Pb3 -0.00121 -0.00297 0.00019
Pb4 -0.00025 -0.00267 -0.00077
Pb5 0.00165 0.00081 -0.00071
Pb6 0.00691 -0.00012 0.00322
Pb7 -0.00039 -0.00012 -0.00094
Pb8 -0.00157 -0.00022 0.00093
Pb9 0.00046 -0.00425 -0.00199
Pb10 0.00006 -0.00066 -0.00224
Pb11 -0.00088 -0.00225 0.00052
K1 0.00038 0.00049 0.00060
K2 0.00066 -0.00022 0.00023
K3 0.00003 -0.00037 -0.00001
K4 -0.00088 0.00042 -0.00003
K5 -0.00105 -0.00049 0.00094
K6 0.00225 0.00048 0.00180
K7 0.00131 0.00023 -0.00005
K8 -0.00016 -0.00008 -0.00008
K9 -0.03057 0.00714 -0.00404
K10 0.00096 0.00037 0.00037
K11 0.00039 -0.00061 -0.00006
K12 -0.00025 -0.00020 0.00018
K13 -0.00029 0.00040 -0.00131
K14 0.00068 -0.00019 -0.00007
K15 0.00040 0.00006 0.00079
K16 0.00003 0.00106 0.00040
Br1 -0.00029 -0.00022 -0.00007
Br2 -0.00035 -0.00009 -0.00011
Br3 -0.00002 0.00002 -0.00060
Br4 0.00896 -0.00104 0.00625
Br5 0.00097 0.00032 -0.00027
Br6 -0.00030 -0.00057 0.00010
Br7 0.00012 0.00002 -0.00080
Br8 0.00040 0.00081 -0.00020
Br9 0.00038 0.00014 -0.00018
Br10 0.00013 0.00166 0.00142
Br11 0.00076 -0.00105 -0.00049
Br12 -0.00026 0.00087 0.00031
Br13 -0.00019 -0.00080 -0.00014
Br14 0.00046 0.00112 -0.00033
Br15 -0.00135 -0.00130 0.00005
Br16 -0.00022 0.00042 -0.00003
Br17 0.00513 -0.00471 0.00213
Br18 0.00025 0.00073 -0.00045
Br19 -0.00047 -0.00043 -0.00053
Br20 -0.00094 0.00033 -0.00041
Br21 0.00015 0.00076 -0.00097
Br22 0.00030 -0.00016 0.00020
Br23 0.00497 0.00207 -0.00353
Br24 -0.00136 0.00171 0.00020
Br25 -0.00051 -0.00005 0.00022
Br26 -0.00003 0.00053 0.00147
Br27 -0.00021 -0.00010 -0.00024
Br28 -0.00073 0.00022 -0.00024
Br29 -0.00014 -0.00032 0.00074
Br30 0.00003 0.00017 0.00045
Br31 -0.00016 -0.00017 -0.00012
Br32 -0.00074 0.00062 0.00002
Ca1 0.00108 -0.00014 0.00148

K9 moved by -0.01500 0.00000 0.00000; energy -249273.989647
O1 0.00057 -0.00181 0.00012
O2 0.00216 0.00280 -0.00092
O3 0.00080 0.00044 0.00052
O4 0.00161 0.00056 -0.00066
Pb1 -0.00449 0.00402 -0.00036
Pb2 -0.00141 0.00248 0.00073
Pb3 -0.00083 -0.00289 0.00063
Pb4 0.00080 -0.00021 -0.00048
Pb5 -0.00237 -0.00069 0.00136
Pb6 -0.00702 -0.00041 -0.00134
Pb7 -0.00043 0.00037 -0.00062
Pb8 -0.00260 -0.00001 0.00121
Pb9 -0.00055 -0.00058 0.00254
Pb10 -0.00021 -0.00081 -0.00214
Pb11 0.00088 -0.00326 -0.00189
K1 0.00050 0.00055 0.00082
K2 0.00064 -0.00001 0.00030
K3 -0.00007 -0.00041 0.00005
K4 0.00042 0.00026 0.00006
K5 0.00125 0.00083 -0.00088
K6 0.00009 -0.00198 -0.00010
K7 -0.00120 0.00014 0.00021
K8 -0.00005 -0.00012 -0.00009
K9 0.03097 -0.00681 0.00545
K10 0.00064 -0.00039 0.00032
K11 -0.00057 0.00044 -0.00037
K12 -0.00016 -0.00046 0.00035
K13 -0.00023 0.00075 0.00029
K14 0.00055 -0.00028 -0.00005
K15 -0.00010 0.00024 0.00002
K16 0.00018 -0.00145 -0.00018
Br1 -0.00021 -0.00026 -0.00034
Br2 0.00008 0.00088 -0.00005
Br3 -0.00052 -0.00005 -0.00067
Br4 -0.00924 0.00201 -0.00593
Br5 -0.00096 -0.00205 -0.00062
Br6 -0.00040 0.00014 0.00001
Br7 -0.00007 -0.00007 -0.00064
Br8 0.00059 0.00076 -0.00001
Br9 -0.00238 0.00077 0.00000
Br10 0.00023 0.00004 0.00054
Br11 -0.00136 0.00075 -0.00026
Br12 0.00022 0.00061 0.00105
Br13 -0.00094 -0.00034 -0.00083
Br14 -0.00020 0.00099 -0.00043
Br15 0.00147 0.00021 0.00046
Br16 -0.00028 0.00048 -0.00008
Br17 -0.00524 0.00453 -0.00186
Br18 0.00013 0.00091 -0.00039
Br19 -0.00019 -0.00029 -0.00095
Br20 0.00052 0.00022 -0.00050
Br21 0.00049 0.00017 -0.00038
Br22 0.00050 0.00027 0.00070
Br23 -0.00387 -0.00278 0.00298
Br24 0.00207 0.00061 0.00020
Br25 -0.00084 0.00028 -0.00034
Br26 0.00007 -0.00014 0.00033
Br27 -0.00022 -0.00016 -0.00030
Br28 0.00128 0.00057 0.00092
Br29 -0.00084 -0.00009 0.00123
Br30 0.00035 -0.00004 -0.00013
Br31 -0.00008 -0.00028 0.00001
Br32 -0.00046 0.00007 0.00005
Ca1 0.00057 -0.00004 0.00134

K9 moved by -0.00656 0.01349 0.00001; energy -249273.989643
O1 0.00128 -0.00224 -0.00029
O2 0.00206 0.00279 -0.00089
O3 0.00079 0.00041 0.00050
O4 0.00257 -0.00018 -0.00049
Pb1 -0.00650 0.00226 -0.00083
Pb2 -0.00294 0.00277 -0.00042
Pb3 -0.00115 -0.00266 0.00066
Pb4 -0.00059 0.00229 0.00043
Pb5 0.00044 -0.00152 -0.00120
Pb6 -0.00237 -0.00299 0.00022
Pb7 -0.00039 0.00030 -0.00080
Pb8 -0.00233 -0.00010 0.00130
Pb9 -0.00179 -0.00056 0.00266
Pb10 -0.00011 -0.00071 -0.00205
Pb11 0.00111 -0.00405 -0.00115
K1 0.00044 0.00048 0.00066
K2 0.00062 0.00027 0.00044
K3 -0.00003 -0.00043 0.00004
K4 0.00007 0.00062 0.00118
K5 0.00004 0.00050 -0.00224
K6 0.00176 -0.00130 0.00110
K7 -0.00043 0.00039 -0.00003
K8 -0.00008 -0.00010 -0.00002
K9 0.01995 -0.02575 0.00425
K10 0.00073 0.00011 0.00034
K11 -0.00057 0.00116 -0.00023
K12 -0.00009 -0.00024 0.00022
K13 -0.00046 0.00030 -0.00035
K14 0.00062 -0.00016 -0.00005
K15 0.00013 0.00009 0.00039
K16 0.00131 0.00059 -0.00008
Br1 -0.00019 -0.00025 -0.00029
Br2 -0.00053 0.00000 -0.00019
Br3 -0.00075 0.00117 -0.00042
Br4 -0.00611 0.00223 -0.00354
Br5 -0.00039 0.00175 -0.00010
Br6 -0.00064 -0.00048 -0.00012
Br7 0.00001 0.00000 -0.00062
Br8 0.00040 0.00085 -0.00015
Br9 -0.00163 0.00218 0.00082
Br10 0.00069 -0.00022 0.00033
Br11 -0.00046 0.00756 0.00094
Br12 0.00035 0.00084 0.00128
Br13 -0.00048 0.00100 -0.00061
Br14 0.00010 0.00122 -0.00006
Br15 0.00116 -0.00025 0.00021
Br16 -0.00018 0.00038 -0.00015
Br17 -0.00617 0.00672 -0.00222
Br18 0.00003 0.00088 -0.00052
Br19 -0.00028 -0.00038 -0.00076
Br20 0.00019 0.00054 -0.00033
Br21 0.00047 0.00027 -0.00041
Br22 0.00034 0.00006 0.00045
Br23 -0.00019 0.00053 -0.00022
Br24 0.00055 0.00144 0.00011
Br25 -0.00068 0.00002 0.00017
Br26 0.00015 -0.00018 0.00027
Br27 -0.00020 -0.00016 -0.00030
Br28 0.00054 0.00064 0.00034
Br29 -0.00077 -0.00002 0.00102
Br30 0.00019 0.00017 0.00033
Br31 -0.00010 -0.00031 -0.00004
Br32 -0.00026 -0.00050 0.00032
Ca1 0.00070 -0.00010 0.00120

K9 moved by 0.00656 -0.01349 -0.00001; energy -249273.989642
O1 0.00008 0.00230 0.00072
O2 0.00187 0.00278 -0.00061
O3 0.00060 0.00062 0.00066
O4 -0.00085 0.00528 -0.00201
Pb1 0.00532 -0.00314 -0.00296
Pb2 0.00040 -0.00262 0.00287
Pb3 -0.00090 -0.00320 0.00016
Pb4 0.00114 -0.00521 -0.00169
Pb5 -0.00117 0.00167 0.00183
Pb6 0.00217 0.00248 0.00162
Pb7 -0.00043 -0.00005 -0.00077
Pb8 -0.00184 -0.00013 0.00084
Pb9 0.00172 -0.00426 -0.00212
Pb10 -0.00005 -0.00075 -0.00234
Pb11 -0.00112 -0.00146 -0.00022
K1 0.00043 0.00055 0.00076
K2 0.00068 -0.00050 0.00010
K3 -0.00001 -0.00035 0.00001
K4 -0.00053 0.00005 -0.00114
K5 0.00017 -0.00016 0.00233
K6 0.00060 -0.00018 0.00061
K7 0.00053 -0.00002 0.00019
K8 -0.00012 -0.00010 -0.00015
K9 -0.01948 0.02603 -0.00327
K10 0.00086 -0.00013 0.00036
K11 0.00040 -0.00133 -0.00020
K12 -0.00032 -0.00042 0.00031
K13 -0.00006 0.00085 -0.00066
K14 0.00060 -0.00031 -0.00007
K15 0.00016 0.00021 0.00041
K16 -0.00109 -0.00098 0.00030
Br1 -0.00030 -0.00024 -0.00012
Br2 0.00025 0.00079 0.00002
Br3 0.00016 -0.00122 -0.00090
Br4 0.00609 -0.00139 0.00408
Br5 0.00038 -0.00352 -0.00077
Br6 -0.00007 0.00005 0.00023
Br7 0.00004 -0.00006 -0.00081
Br8 0.00058 0.00073 -0.00006
Br9 -0.00035 -0.00130 -0.00107
Br10 -0.00033 0.00193 0.00162
Br11 -0.00023 -0.00728 -0.00159
Br12 -0.00039 0.00064 0.00008
Br13 -0.00063 -0.00214 -0.00040
Br14 0.00016 0.00089 -0.00070
Br15 -0.00104 -0.00083 0.00030
Br16 -0.00032 0.00051 0.00004
Br17 0.00629 -0.00705 0.00254
Br18 0.00035 0.00076 -0.00031
Br19 -0.00038 -0.00034 -0.00072
Br20 -0.00061 0.00001 -0.00058
Br21 0.00017 0.00066 -0.00093
Br22 0.00045 0.00005 0.00045
Br23 0.00094 -0.00141 -0.00012
Br24 0.00016 0.00087 0.00030
Br25 -0.00068 0.00021 -0.00030
Br26 -0.00012 0.00057 0.00153
Br27 -0.00023 -0.00010 -0.00024
Br28 0.00001 0.00015 0.00034
Br29 -0.00021 -0.00039 0.00095
Br30 0.00020 -0.00004 -0.00001
Br31 -0.00014 -0.00015 -0.00008
Br32 -0.00094 0.00118 -0.00025
Ca1 0.00095 -0.00008 0.00163

K9 moved by -0.00317 -0.00381 0.01416; energy -249273.989766
O1 0.00001 -0.00043 0.00122
O2 0.00247 0.00304 -0.00177
O3 0.00105 0.00037 0.00022
O4 0.00030 0.00271 0.00016
Pb1 -0.00107 0.00057 -0.00497
Pb2 -0.00050 -0.00100 0.00077
Pb3 -0.00077 -0.00318 0.00083
Pb4 0.00108 -0.00203 -0.00235
Pb5 -0.00314 -0.00148 0.00131
Pb6 -0.00020 0.00043 -0.00304
Pb7 -0.00044 -0.00006 0.00045
Pb8 -0.00294 0.00033 0.00213
Pb9 -0.00172 -0.00078 -0.00075
Pb10 -0.00023 -0.00061 -0.00138
Pb11 0.00127 -0.00326 0.00159
K1 0.00034 0.00043 0.00125
K2 0.00060 0.00042 0.00055
K3 0.00006 -0.00035 0.00035
K4 -0.00022 0.00130 0.00036
K5 0.00145 -0.00174 0.00271
K6 0.00152 -0.00029 0.00010
K7 -0.00019 -0.00013 0.00007
K8 -0.00008 0.00000 0.00036
K9 0.00050 0.00699 -0.01479
K10 0.00099 -0.00011 0.00041
K11 -0.00019 -0.00026 -0.00048
K12 -0.00024 -0.00047 0.00040
K13 -0.00084 0.00052 0.00038
K14 0.00056 -0.00025 0.00039
K15 0.00029 0.00012 0.00083
K16 -0.00018 -0.00105 -0.00074
Br1 -0.00024 -0.00032 -0.00067
Br2 0.00025 0.00109 0.00006
Br3 -0.00161 0.00010 0.00120
Br4 0.00402 -0.00033 0.00436
Br5 -0.00050 -0.00265 0.00068
Br6 -0.00018 -0.00013 0.00050
Br7 -0.00015 0.00007 -0.00139
Br8 0.00009 0.00099 -0.00080
Br9 -0.00083 0.00138 0.00271
Br10 0.00009 0.00112 0.00137
Br11 -0.00039 -0.00071 0.00061
Br12 -0.00010 0.00087 0.00045
Br13 0.00043 -0.00030 0.00007
Br14 -0.00002 0.00147 -0.00104
Br15 0.00026 -0.00058 0.00084
Br16 -0.00030 0.00042 -0.00037
Br17 0.00061 -0.00093 0.00153
Br18 -0.00012 0.00051 -0.00076
Br19 -0.00018 -0.00027 -0.00110
Br20 -0.00013 0.00007 -0.00068
Br21 0.00022 0.00066 -0.00081
Br22 0.00019 -0.00005 0.00000
Br23 -0.00261 -0.00313 0.00432
Br24 0.00098 0.00089 0.00078
Br25 -0.00083 0.00050 -0.00063
Br26 0.00012 -0.00002 0.00050
Br27 -0.00026 -0.00010 -0.00069
Br28 0.00063 0.00030 0.00069
Br29 -0.00024 -0.00027 0.00017
Br30 0.00043 -0.00009 -0.00067
Br31 -0.00008 -0.00021 -0.00037
Br32 -0.00020 0.00012 0.00045
Ca1 0.00106 -0.00020 0.00210

K9 moved by 0.00317 0.00381 -0.01416; energy -249273.989754
O1 0.00135 0.00050 -0.00080
O2 0.00147 0.00252 0.00026
O3 0.00034 0.00066 0.00094
O4 0.00143 0.00238 -0.00267
Pb1 -0.00003 -0.00147 0.00115
Pb2 -0.00204 0.00114 0.00171
Pb3 -0.00128 -0.00267 -0.00002
Pb4 -0.00053 -0.00086 0.00111
Pb5 0.00239 0.00159 -0.00068
Pb6 -0.00001 -0.00097 0.00487
Pb7 -0.00037 0.00031 -0.00201
Pb8 -0.00123 -0.00055 0.00002
Pb9 0.00164 -0.00405 0.00132
Pb10 0.00007 -0.00085 -0.00301
Pb11 -0.00129 -0.00225 -0.00297
K1 0.00054 0.00060 0.00017
K2 0.00070 -0.00066 -0.00001
K3 -0.00011 -0.00044 -0.00031
K4 -0.00024 -0.00062 -0.00033
K5 -0.00121 0.00204 -0.00261
K6 0.00083 -0.00119 0.00161
K7 0.00029 0.00050 0.00009
K8 -0.00012 -0.00020 -0.00053
K9 -0.00003 -0.00650 0.01590
K10 0.00060 0.00010 0.00029
K11 0.00002 0.00010 0.00005
K12 -0.00018 -0.00018 0.00014
K13 0.00033 0.00063 -0.00140
K14 0.00066 -0.00021 -0.00052
K15 0.00001 0.00019 -0.00002
K16 0.00039 0.00066 0.00096
Br1 -0.00026 -0.00016 0.00026
Br2 -0.00052 -0.00029 -0.00021
Br3 0.00105 -0.00014 -0.00246
Br4 -0.00393 0.00116 -0.00369
Br5 0.00047 0.00086 -0.00155
Br6 -0.00053 -0.00030 -0.00040
Br7 0.00020 -0.00013 -0.00004
Br8 0.00090 0.00058 0.00059
Br9 -0.00115 -0.00059 -0.00312
Br10 0.00027 0.00059 0.00059
Br11 -0.00022 0.00040 -0.00136
Br12 0.00006 0.00061 0.00090
Br13 -0.00160 -0.00082 -0.00093
Br14 0.00028 0.00064 0.00028
Br15 -0.00015 -0.00049 -0.00033
Br16 -0.00019 0.00048 0.00025
Br17 -0.00098 0.00105 -0.00133
Br18 0.00050 0.00113 -0.00008
Br19 -0.00048 -0.00045 -0.00038
Br20 -0.00029 0.00047 -0.00023
Br21 0.00042 0.00028 -0.00053
Br22 0.00060 0.00016 0.00090
Br23 0.00363 0.00236 -0.00478
Br24 -0.00027 0.00143 -0.00036
Br25 -0.00053 -0.00027 0.00050
Br26 -0.00009 0.00041 0.00129
Br27 -0.00016 -0.00016 0.00015
Br28 -0.00007 0.00049 -0.00001
Br29 -0.00074 -0.00014 0.00180
Br30 -0.00004 0.00023 0.00099
Br31 -0.00016 -0.00024 0.00025
Br32 -0.00101 0.00057 -0.00038
Ca1 0.00058 0.00002 0.00073

K10 moved by 0.01500 0.00000 0.00000; energy -249273.989693
O1 0.00026 -0.00013 0.00052
O2 0.00291 0.00314 -0.00178
O3 0.00468 0.00040 0.00037
O4 0.00093 0.00242 -0.00068
Pb1 0.00029 -0.00208 -0.00446
Pb2 -0.00092 0.00008 0.00105
Pb3 0.00330 0.00188 0.00537
Pb4 0.00000 -0.00108 -0.00188
Pb5 -0.00129 -0.00312 -0.00007
Pb6 -0.00172 0.00017 0.00127
Pb7 -0.00061 -0.00011 -0.00049
Pb8 0.00010 -0.00375 0.00382
Pb9 0.00016 -0.00229 0.00034
Pb10 -0.00483 -0.00104 -0.00100
Pb11 0.00014 -0.00288 -0.00091
K1 0.00044 0.00049 0.00065
K2 0.00063 -0.00011 0.00018
K3 0.00006 -0.00041 0.00014
K4 0.00171 0.00058 0.00003
K5 0.00014 0.00103 0.00002
K6 0.00114 -0.00081 0.00095
K7 0.00000 0.00015 0.00007
K8 0.00045 0.00007 -0.00047
K9 0.00043 0.00019 0.00077
K10 -0.02589 0.00154 0.00034
K11 0.00118 -0.00002 -0.00011
K12 -0.00021 -0.00032 0.00032
K13 -0.00033 0.00057 -0.00044
K14 0.00149 -0.00107 -0.00101
K15 -0.00051 0.00091 0.00030
K16 0.00036 0.00003 0.00173
Br1 0.00004 -0.00043 -0.00098
Br2 0.00521 -0.00067 0.00137
Br3 -0.00015 -0.00152 -0.00151
Br4 -0.00012 0.00068 0.00087
Br5 0.00058 -0.00077 -0.00058
Br6 0.00005 -0.00017 0.00015
Br7 0.00006 -0.00033 -0.00056
Br8 0.00041 0.00079 -0.00006
Br9 -0.00103 0.00045 -0.00008
Br10 0.00340 0.00190 0.00068
Br11 -0.00120 -0.00014 -0.00039
Br12 0.00002 0.00073 0.00076
Br13 -0.00042 0.00023 -0.00045
Br14 0.00011 0.00113 -0.00038
Br15 0.00040 -0.00097 -0.00110
Br16 -0.00134 0.00069 -0.00021
Br17 -0.00020 -0.00022 0.00002
Br18 0.00014 0.00085 -0.00037
Br19 -0.00035 -0.00043 -0.00075
Br20 -0.00022 0.00029 -0.00052
Br21 -0.00045 0.00022 -0.00057
Br22 0.00757 0.00242 -0.00423
Br23 0.00055 -0.00049 -0.00019
Br24 0.00037 0.00148 0.00019
Br25 0.00050 0.00000 0.00014
Br26 0.00004 0.00016 0.00094
Br27 -0.00031 -0.00004 -0.00053
Br28 0.00172 -0.00077 0.00063
Br29 -0.00044 -0.00012 0.00125
Br30 0.00027 0.00049 0.00014
Br31 0.00014 -0.00044 0.00015
Br32 -0.00079 0.00039 -0.00013
Ca1 0.00095 0.00020 0.00133

K10 moved by -0.01500 0.00000 0.00000; energy -249273.989669
O1 0.00111 0.00020 -0.00009
O2 0.00103 0.00243 0.00028
O3 -0.00309 0.00061 0.00105
O4 0.00080 0.00267 -0.00183
Pb1 -0.00142 0.00116 0.00064
Pb2 -0.00161 0.00006 0.00142
Pb3 -0.00531 -0.00768 -0.00447
Pb4 0.00054 -0.00181 0.00063
Pb5 0.00057 0.00326 0.00071
Pb6 0.00155 -0.00069 0.00057
Pb7 -0.00021 0.00036 -0.00107
Pb8 -0.00427 0.00349 -0.00164
Pb9 -0.00025 -0.00253 0.00022
Pb10 0.00468 -0.00041 -0.00341
Pb11 -0.00015 -0.00263 -0.00047
K1 0.00043 0.00055 0.00076
K2 0.00067 -0.00012 0.00035
K3 -0.00010 -0.00037 -0.00010
K4 -0.00219 0.00009 0.00001
K5 0.00007 -0.00070 0.00005
K6 0.00121 -0.00067 0.00075
K7 0.00011 0.00023 0.00010
K8 -0.00065 -0.00027 0.00030
K9 0.00010 0.00017 0.00027
K10 0.02751 -0.00166 -0.00007
K11 -0.00135 -0.00014 -0.00032
K12 -0.00020 -0.00034 0.00021
K13 -0.00019 0.00058 -0.00057
K14 -0.00027 0.00061 0.00089
K15 0.00081 -0.00060 0.00050
K16 -0.00014 -0.00042 -0.00152
Br1 -0.00053 -0.00005 0.00056
Br2 -0.00585 0.00166 -0.00164
Br3 -0.00045 0.00149 0.00020
Br4 0.00030 0.00014 -0.00018
Br5 -0.00054 -0.00090 -0.00034
Br6 -0.00076 -0.00026 -0.00005
Br7 0.00000 0.00027 -0.00088
Br8 0.00057 0.00079 -0.00016
Br9 -0.00097 0.00045 -0.00011
Br10 -0.00271 -0.00012 0.00119
Br11 0.00060 -0.00013 -0.00035
Br12 -0.00005 0.00075 0.00059
Br13 -0.00069 -0.00137 -0.00057
Br14 0.00014 0.00098 -0.00038
Br15 -0.00030 -0.00009 0.00168
Br16 0.00084 0.00021 0.00009
Br17 -0.00015 0.00030 0.00020
Br18 0.00024 0.00080 -0.00047
Br19 -0.00030 -0.00029 -0.00073
Br20 -0.00019 0.00026 -0.00039
Br21 0.00109 0.00071 -0.00077
Br22 -0.00700 -0.00242 0.00541
Br23 0.00023 -0.00038 -0.00017
Br24 0.00033 0.00083 0.00022
Br25 -0.00186 0.00017 -0.00030
Br26 -0.00001 0.00024 0.00085
Br27 -0.00012 -0.00022 -0.00001
Br28 -0.00116 0.00152 0.00006
Br29 -0.00054 -0.00029 0.00072
Br30 0.00012 -0.00036 0.00018
Br31 -0.00038 -0.00001 -0.00026
Br32 -0.00041 0.00030 0.00020
Ca1 0.00070 -0.00038 0.00150

K10 moved by -0.00656 0.01349 0.00001; energy -249273.989670
O1 0.00068 0.00006 0.00023
O2 0.00168 0.00261 0.00076
O3 -0.00087 0.00433 0.00053
O4 0.00106 0.00317 -0.00183
Pb1 -0.00242 -0.00030 -0.00013
Pb2 -0.00152 0.00003 0.00136
Pb3 0.00096 -0.00632 0.00086
Pb4 0.00070 -0.00232 -0.00076
Pb5 -0.00255 0.00544 -0.00022
Pb6 0.00101 0.00163 0.00322
Pb7 -0.00045 0.00071 -0.00117
Pb8 -0.00576 0.00142 -0.00293
Pb9 -0.00014 -0.00234 0.00028
Pb10 0.00169 -0.00227 -0.00397
Pb11 -0.00008 -0.00263 -0.00050
K1 0.00033 0.00090 0.00133
K2 0.00067 -0.00014 0.00027
K3 -0.00005 -0.00047 0.00000
K4 -0.00073 -0.00028 0.00011
K5 0.00099 0.00082 -0.00017
K6 0.00108 -0.00068 0.00062
K7 -0.00003 0.00024 0.00032
K8 -0.00020 -0.00008 0.00000
K9 0.00054 0.00046 0.00047
K10 0.01391 -0.02422 -0.00703
K11 -0.00088 0.00012 -0.00047
K12 -0.00022 -0.00035 0.00022
K13 -0.00025 0.00061 -0.00038
K14 -0.00036 0.00003 0.00090
K15 0.00098 0.00127 -0.00063
K16 0.00015 -0.00093 -0.00090
Br1 -0.00038 -0.00003 -0.00022
Br2 -0.00487 0.00247 -0.00132
Br3 -0.00103 -0.00031 -0.00091
Br4 0.00022 0.00018 0.00008
Br5 0.00015 -0.00207 0.00021
Br6 -0.00053 0.00000 0.00001
Br7 -0.00035 -0.00023 -0.00094
Br8 0.00049 0.00076 -0.00018
Br9 -0.00104 0.00042 -0.00010
Br10 -0.00059 0.00165 0.00121
Br11 0.00035 0.00020 -0.00023
Br12 -0.00003 0.00071 0.00064
Br13 -0.00067 -0.00177 -0.00055
Br14 0.00014 0.00097 -0.00040
Br15 -0.00023 0.00085 0.00564
Br16 -0.00017 0.00108 -0.00017
Br17 -0.00044 -0.00036 0.00008
Br18 0.00021 0.00084 -0.00044
Br19 -0.00032 -0.00038 -0.00082
Br20 -0.00018 0.00023 -0.00049
Br21 0.00064 0.00005 -0.00070
Br22 -0.00054 0.00063 0.00033
Br23 0.00000 -0.00029 -0.00068
Br24 0.00129 0.00018 0.00065
Br25 -0.00135 0.00981 0.00497
Br26 0.00001 0.00021 0.00097
Br27 0.00000 -0.00028 0.00008
Br28 -0.00104 0.00479 0.00037
Br29 -0.00043 -0.00015 0.00077
Br30 0.00059 -0.00071 0.00004
Br31 -0.00034 -0.00025 -0.00006
Br32 -0.00047 0.00032 0.00018
Ca1 0.00093 -0.00003 0.00161

K10 moved by 0.00656 -0.01349 -0.00001; energy -249273.989681
O1 0.00068 0.00001 0.00020
O2 0.00225 0.00295 -0.00228
O3 0.00233 -0.00331 0.00070
O4 0.00067 0.00192 -0.00068
Pb1 0.00130 -0.00059 -0.00368
Pb2 -0.00101 0.00011 0.00111
Pb3 -0.00303 0.00042 -0.00007
Pb4 -0.00015 -0.00058 -0.00048
Pb5 0.00180 -0.00528 0.00085
Pb6 -0.00121 -0.00215 -0.00141
Pb7 -0.00037 -0.00046 -0.00039
Pb8 0.00163 -0.00164 0.00514
Pb9 0.00005 -0.00248 0.00028
Pb10 -0.00186 0.00083 -0.00045
Pb11 0.00007 -0.00288 -0.00088
K1 0.00055 0.00014 0.00008
K2 0.00063 -0.00010 0.00026
K3 0.00000 -0.00032 0.00004
K4 0.00027 0.00096 -0.00007
K5 -0.00077 -0.00049 0.00024
K6 0.00126 -0.00080 0.00109
K7 0.00014 0.00014 -0.00015
K8 0.00000 -0.00012 -0.00018
K9 -0.00001 -0.00010 0.00058
K10 -0.01230 0.02404 0.00758
K11 0.00070 -0.00028 0.00005
K12 -0.00020 -0.00031 0.00031
K13 -0.00027 0.00054 -0.00064
K14 0.00158 -0.00050 -0.00101
K15 -0.00070 -0.00098 0.00145
K16 0.00007 0.00053 0.00111
Br1 -0.00012 -0.00045 -0.00018
Br2 0.00430 -0.00155 0.00108
Br3 0.00044 0.00026 -0.00040
Br4 -0.00004 0.00064 0.00061
Br5 -0.00012 0.00039 -0.00112
Br6 -0.00018 -0.00042 0.00010
Br7 0.00040 0.00017 -0.00049
Br8 0.00049 0.00082 -0.00003
Br9 -0.00096 0.00048 -0.00010
Br10 0.00096 0.00006 0.00075
Br11 -0.00095 -0.00048 -0.00052
Br12 -0.00001 0.00077 0.00072
Br13 -0.00044 0.00063 -0.00046
Br14 0.00011 0.00114 -0.00036
Br15 0.00033 -0.00192 -0.00517
Br16 -0.00033 -0.00018 0.00006
Br17 0.00009 0.00045 0.00014
Br18 0.00017 0.00080 -0.00040
Br19 -0.00034 -0.00034 -0.00066
Br20 -0.00024 0.00032 -0.00042
Br21 0.00000 0.00089 -0.00064
Br22 0.00138 -0.00050 0.00053
Br23 0.00078 -0.00058 0.00031
Br24 -0.00058 0.00213 -0.00024
Br25 0.00002 -0.00910 -0.00482
Br26 0.00002 0.00018 0.00083
Br27 -0.00042 0.00002 -0.00062
Br28 0.00177 -0.00447 0.00027
Br29 -0.00055 -0.00026 0.00120
Br30 -0.00021 0.00084 0.00027
Br31 0.00010 -0.00020 -0.00005
Br32 -0.00073 0.00037 -0.00011
Ca1 0.00071 -0.00015 0.00122

K10 moved by -0.00317 -0.00381 0.01416; energy -249273.989603
O1 0.00164 0.00041 -0.00095
O2 0.00071 0.00475 -0.00165
O3 -0.00059 -0.00071 0.00461
O4 0.00200 0.00264 -0.00221
Pb1 -0.00317 0.00090 -0.00104
Pb2 -0.00167 0.00020 0.00238
Pb3 0.00250 0.00013 -0.00191
Pb4 -0.00114 -0.00210 0.00152
Pb5 -0.00009 -0.00082 -0.00199
Pb6 0.00088 0.00233 -0.00024
Pb7 -0.00007 -0.00078 0.00046
Pb8 0.00103 -0.00330 0.00035
Pb9 -0.00034 -0.00271 0.00135
Pb10 0.00174 -0.00201 0.00617
Pb11 -0.00028 -0.00263 0.00058
K1 0.00042 0.00060 0.00089
K2 0.00058 -0.00015 0.00085
K3 0.00009 -0.00034 0.00039
K4 -0.00094 0.00053 -0.00108
K5 -0.00001 -0.00015 -0.00073
K6 0.00130 -0.00083 0.00121
K7 -0.00007 0.00039 0.00088
K8 -0.00065 -0.00037 0.00052
K9 0.00016 0.00010 0.00052
K10 0.00628 -0.00102 -0.03843
K11 -0.00024 -0.00033 -0.00023
K12 -0.00010 -0.00033 0.00072
K13 -0.00022 0.00061 -0.00003
K14 -0.00011 0.00063 -0.00027
K15 0.00011 -0.00157 0.00031
K16 0.00137 -0.00030 0.00116
Br1 -0.00061 -0.00073 -0.00031
Br2 0.00054 0.00007 0.00154
Br3 -0.00079 0.00018 0.00057
Br4 0.00027 0.00014 -0.00047
Br5 -0.00052 0.00057 -0.00021
Br6 -0.00057 -0.00003 -0.00061
Br7 0.00005 0.00010 -0.00073
Br8 0.00041 0.00080 -0.00043
Br9 -0.00117 0.00060 -0.00057
Br10 -0.00121 0.00048 0.00312
Br11 0.00014 -0.00005 -0.00052
Br12 -0.00017 0.00065 -0.00007
Br13 -0.00050 -0.00040 0.00021
Br14 0.00010 0.00100 -0.00081
Br15 -0.00028 0.00228 0.01441
Br16 -0.00024 0.00030 0.00015
Br17 -0.00027 -0.00014 -0.00022
Br18 0.00021 0.00082 -0.00085
Br19 -0.00026 -0.00040 -0.00118
Br20 -0.00017 0.00021 -0.00087
Br21 0.00006 0.00062 0.00008
Br22 -0.00706 -0.00317 0.00793
Br23 0.00019 -0.00087 -0.00047
Br24 0.00058 0.00115 0.00066
Br25 -0.00042 0.00163 0.00216
Br26 -0.00006 0.00015 -0.00034
Br27 -0.00034 -0.00008 -0.00054
Br28 0.00077 -0.00008 0.00229
Br29 -0.00001 -0.00060 0.00011
Br30 0.00016 0.00040 0.00054
Br31 -0.00012 0.00030 -0.00052
Br32 -0.00074 0.00052 -0.00022
Ca1 0.00089 -0.00020 0.00200

K10 moved by 0.00317 0.00381 -0.01416; energy -249273.989599
O1 -0.00029 -0.00034 0.00138
O2 0.00320 0.00083 0.00014
O3 0.00219 0.00171 -0.00318
O4 -0.00027 0.00246 -0.00031
Pb1 0.00207 -0.00181 -0.00277
Pb2 -0.00086 -0.00006 0.00009
Pb3 -0.00457 -0.00599 0.00270
Pb4 0.00171 -0.00080 -0.00279
Pb5 -0.00065 0.00094 0.00264
Pb6 -0.00107 -0.00287 0.00209
Pb7 -0.00075 0.00102 -0.00202
Pb8 -0.00517 0.00308 0.00178
Pb9 0.00026 -0.00211 -0.00079
Pb10 -0.00186 0.00052 -0.01041
Pb11 0.00027 -0.00288 -0.00196
K1 0.00045 0.00044 0.00052
K2 0.00072 -0.00008 -0.00032
K3 -0.00014 -0.00045 -0.00035
K4 0.00048 0.00015 0.00112
K5 0.00023 0.00049 0.00081
K6 0.00104 -0.00065 0.00050
K7 0.00017 -0.00002 -0.00072
K8 0.00044 0.00017 -0.00070
K9 0.00037 0.00026 0.00052
K10 -0.00459 0.00155 0.03908
K11 0.00007 0.00017 -0.00019
K12 -0.00031 -0.00033 -0.00019
K13 -0.00029 0.00054 -0.00098
K14 0.00133 -0.00110 0.00014
K15 0.00019 0.00185 0.00050
K16 -0.00117 -0.00010 -0.00096
Br1 0.00011 0.00024 -0.00010
Br2 -0.00081 0.00071 -0.00169
Br3 0.00019 -0.00024 -0.00189
Br4 -0.00009 0.00068 0.00115
Br5 0.00057 -0.00226 -0.00072
Br6 -0.00014 -0.00039 0.00071
Br7 0.00001 -0.00016 -0.00070
Br8 0.00058 0.00077 0.00022
Br9 -0.00083 0.00030 0.00037
Br10 0.00166 0.00123 -0.00119
Br11 -0.00074 -0.00023 -0.00023
Br12 0.00013 0.00084 0.00142
Br13 -0.00061 -0.00074 -0.00122
Br14 0.00016 0.00111 0.00005
Br15 0.00043 -0.00366 -0.01458
Br16 -0.00025 0.00060 -0.00026
Br17 -0.00008 0.00023 0.00044
Br18 0.00017 0.00083 0.00001
Br19 -0.00040 -0.00032 -0.00030
Br20 -0.00025 0.00033 -0.00004
Br21 0.00058 0.00032 -0.00142
Br22 0.00740 0.00311 -0.00662
Br23 0.00058 0.00001 0.00010
Br24 0.00012 0.00117 -0.00025
Br25 -0.00092 -0.00141 -0.00232
Br26 0.00009 0.00025 0.00213
Br27 -0.00009 -0.00018 0.00000
Br28 -0.00022 0.00089 -0.00162
Br29 -0.00096 0.00018 0.00186
Br30 0.00022 -0.00026 -0.00022
Br31 -0.00011 -0.00075 0.00040
Br32 -0.00046 0.00017 0.00029
Ca1 0.00075 0.00002 0.00083

K11 moved by 0.01500 0.00000 0.00000; energy -249273.989612
O1 0.00101 -0.00032 -0.00083
O2 0.00187 0.00275 -0.00073
O3 0.00015 0.00004 0.00113
O4 0.00110 0.00157 -0.00172
Pb1 -0.00097 0.00194 -0.00094
Pb2 -0.00240 0.00082 0.00207
Pb3 -0.00002 -0.00328 -0.00159
Pb4 0.00313 -0.00042 0.00142
Pb5 0.00310 0.00324 0.00214
Pb6 -0.00293 -0.00107 0.00073
Pb7 -0.00048 0.00030 -0.00059
Pb8 -0.00202 0.00047 0.00091
Pb9 -0.00191 -0.00214 0.00264
Pb10 0.00047 -0.00071 -0.00212
Pb11 0.00002 -0.00278 -0.00058
K1 0.00048 0.00053 0.00081
K2 0.00073 -0.00011 0.00040
K3 -0.00005 -0.00037 -0.00003
K4 -0.00139 -0.00045 0.00050
K5 0.00128 -0.00069 -0.00074
K6 0.00162 -0.00065 0.00026
K7 0.00009 0.00033 0.00007
K8 -0.00017 -0.00013 -0.00001
K9 0.00075 -0.00013 0.00043
K10 0.00206 -0.00027 0.00040
K11 -0.03586 0.01399 -0.00789
K12 -0.00006 -0.00041 0.00010
K13 -0.00027 0.00053 -0.00049
K14 0.00023 0.00002 0.00083
K15 0.00016 -0.00010 0.00036
K16 0.00201 -0.00240 -0.00174
Br1 -0.00042 -0.00021 0.00018
Br2 0.01347 -0.00521 0.00649
Br3 -0.00006 0.00047 -0.00080
Br4 0.00011 0.00004 0.00011
Br5 -0.00121 -0.00086 0.00002
Br6 -0.00146 -0.00030 -0.00028
Br7 -0.00005 0.00005 -0.00071
Br8 0.00055 0.00077 -0.00012
Br9 -0.00105 0.00054 -0.00026
Br10 0.00252 0.00134 0.00035
Br11 0.00098 0.00001 -0.00024
Br12 0.00001 0.00071 0.00066
Br13 -0.00121 -0.00156 -0.00046
Br14 0.00017 0.00109 -0.00040
Br15 -0.00035 -0.00029 0.00029
Br16 0.00002 0.00032 0.00001
Br17 0.01018 -0.00881 0.00423
Br18 0.00014 0.00082 -0.00039
Br19 -0.00035 -0.00034 -0.00074
Br20 0.00001 0.00024 -0.00031
Br21 0.00187 -0.00095 -0.00301
Br22 0.00003 0.00032 -0.00002
Br23 0.00049 -0.00001 -0.00006
Br24 0.00322 0.00226 -0.00080
Br25 -0.00171 0.00038 -0.00046
Br26 0.00016 -0.00007 0.00044
Br27 -0.00020 -0.00016 -0.00026
Br28 0.00035 0.00001 0.00020
Br29 -0.00049 -0.00021 0.00087
Br30 0.00037 -0.00012 -0.00015
Br31 -0.00013 -0.00019 -0.00010
Br32 0.00148 -0.00010 -0.00083
Ca1 0.00081 -0.00016 0.00138

K11 moved by -0.01500 0.00000 0.00000; energy -249273.989616
O1 0.00034 0.00039 0.00126
O2 0.00206 0.00282 -0.00078
O3 0.00124 0.00099 0.00003
O4 0.00062 0.00353 -0.00079
Pb1 -0.00013 -0.00285 -0.00287
Pb2 -0.00011 -0.00068 0.00040
Pb3 -0.00202 -0.00257 0.00241
Pb4 -0.00260 -0.00248 -0.00270
Pb5 -0.00381 -0.00308 -0.00149
Pb6 0.00274 0.00052 0.00111
Pb7 -0.00034 -0.00006 -0.00098
Pb8 -0.00215 -0.00069 0.00124
Pb9 0.00184 -0.00269 -0.00207
Pb10 -0.00063 -0.00075 -0.00226
Pb11 -0.00003 -0.00273 -0.00079
K1 0.00039 0.00050 0.00061
K2 0.00057 -0.00013 0.00013
K3 0.00000 -0.00041 0.00008
K4 0.00092 0.00114 -0.00047
K5 -0.00108 0.00103 0.00082
K6 0.00073 -0.00083 0.00144
K7 0.00002 0.00004 0.00009
K8 -0.00003 -0.00007 -0.00016
K9 -0.00021 0.00049 0.00061
K10 -0.00047 0.00026 0.00030
K11 0.03538 -0.01431 0.00728
K12 -0.00036 -0.00025 0.00043
K13 -0.00025 0.00062 -0.00052
K14 0.00099 -0.00049 -0.00095
K15 0.00014 0.00040 0.00044
K16 -0.00179 0.00198 0.00194
Br1 -0.00008 -0.00028 -0.00059
Br2 -0.01305 0.00573 -0.00624
Br3 -0.00053 -0.00052 -0.00051
Br4 0.00006 0.00078 0.00057
Br5 0.00125 -0.00083 -0.00094
Br6 0.00076 -0.00013 0.00039
Br7 0.00010 -0.00010 -0.00072
Br8 0.00044 0.00081 -0.00009
Br9 -0.00094 0.00036 0.00007
Br10 -0.00235 0.00025 0.00170
Br11 -0.00159 -0.00026 -0.00050
Br12 -0.00005 0.00077 0.00069
Br13 0.00010 0.00041 -0.00055
Br14 0.00008 0.00103 -0.00035
Br15 0.00046 -0.00079 0.00022
Br16 -0.00051 0.00057 -0.00012
Br17 -0.01084 0.00931 -0.00423
Br18 0.00025 0.00083 -0.00045
Br19 -0.00031 -0.00038 -0.00074
Br20 -0.00042 0.00031 -0.00060
Br21 -0.00120 0.00186 0.00162
Br22 0.00076 -0.00021 0.00092
Br23 0.00029 -0.00085 -0.00030
Br24 -0.00243 0.00017 0.00118
Br25 0.00035 -0.00015 0.00033
Br26 -0.00014 0.00047 0.00136
Br27 -0.00023 -0.00010 -0.00028
Br28 0.00020 0.00078 0.00048
Br29 -0.00049 -0.00021 0.00110
Br30 0.00002 0.00025 0.00047
Br31 -0.00011 -0.00027 -0.00001
Br32 -0.00268 0.00079 0.00087
Ca1 0.00084 -0.00003 0.00145

K11 moved by -0.00656 0.01349 0.00001; energy -249273.989553
O1 0.00050 0.00148 0.00066
O2 0.00197 0.00268 -0.00076
O3 0.00099 0.00092 0.00064
O4 -0.00038 0.00358 -0.00164
Pb1 0.00261 0.00025 -0.00201
Pb2 0.00025 -0.00066 0.00284
Pb3 -0.00173 -0.00395 0.00033
Pb4 -0.00025 -0.00370 -0.00145
Pb5 0.00023 -0.00224 0.00140
Pb6 0.00021 0.00504 0.00092
Pb7 -0.00042 0.00005 -0.00074
Pb8 -0.00180 0.00003 0.00114
Pb9 0.00098 -0.00373 -0.00282
Pb10 -0.00041 -0.00064 -0.00231
Pb11 -0.00008 -0.00256 -0.00059
K1 0.00043 0.00048 0.00071
K2 0.00061 -0.00020 0.00024
K3 0.00001 -0.00041 -0.00001
K4 -0.00043 0.00302 -0.00230
K5 -0.00129 0.00065 0.00083
K6 0.00117 -0.00092 0.00069
K7 0.00020 0.00028 0.00010
K8 -0.00008 -0.00001 -0.00017
K9 -0.00042 0.00133 0.00055
K10 0.00030 0.00034 0.00016
K11 0.02834 -0.03492 0.00400
K12 -0.00031 -0.00029 0.00044
K13 -0.00027 0.00064 -0.00059
K14 0.00101 -0.00076 -0.00060
K15 0.00012 0.00068 0.00069
K16 -0.00265 0.00124 0.00190
Br1 -0.00023 -0.00022 -0.00021
Br2 -0.00929 0.00521 -0.00441
Br3 0.00044 -0.00101 -0.00104
Br4 -0.00014 -0.00004 0.00001
Br5 0.00039 -0.00052 -0.00070
Br6 0.00019 -0.00012 0.00016
Br7 0.00017 -0.00010 -0.00089
Br8 0.00044 0.00083 -0.00024
Br9 -0.00082 0.00033 0.00011
Br10 -0.00023 0.00216 0.00123
Br11 -0.00275 0.00526 0.00068
Br12 -0.00033 0.00057 0.00026
Br13 -0.00043 -0.00078 -0.00036
Br14 0.00015 0.00096 -0.00046
Br15 -0.00054 -0.00152 0.00025
Br16 -0.00054 0.00059 0.00021
Br17 -0.01388 0.01184 -0.00524
Br18 0.00021 0.00083 -0.00041
Br19 -0.00034 -0.00038 -0.00077
Br20 -0.00040 0.00024 -0.00039
Br21 -0.00137 0.00462 0.00567
Br22 0.00073 -0.00016 0.00079
Br23 0.00078 -0.00124 0.00020
Br24 0.00072 0.00315 -0.00093
Br25 -0.00038 0.00036 0.00002
Br26 -0.00010 0.00052 0.00145
Br27 -0.00026 -0.00014 -0.00031
Br28 -0.00014 0.00003 0.00010
Br29 -0.00045 -0.00022 0.00101
Br30 0.00003 0.00003 0.00008
Br31 -0.00010 -0.00027 -0.00008
Br32 -0.00183 0.00151 0.00024
Ca1 0.00087 -0.00006 0.00168

K11 moved by 0.00656 -0.01349 -0.00001; energy -249273.989556
O1 0.00086 -0.00142 -0.00024
O2 0.00197 0.00288 -0.00074
O3 0.00040 0.00010 0.00053
O4 0.00210 0.00151 -0.00087
Pb1 -0.00374 -0.00116 -0.00179
Pb2 -0.00279 0.00081 -0.00038
Pb3 -0.00032 -0.00190 0.00048
Pb4 0.00081 0.00080 0.00021
Pb5 -0.00098 0.00236 -0.00077
Pb6 -0.00039 -0.00553 0.00091
Pb7 -0.00039 0.00019 -0.00082
Pb8 -0.00236 -0.00025 0.00100
Pb9 -0.00105 -0.00111 0.00337
Pb10 0.00025 -0.00082 -0.00208
Pb11 0.00007 -0.00295 -0.00078
K1 0.00045 0.00056 0.00071
K2 0.00069 -0.00004 0.00029
K3 -0.00006 -0.00037 0.00006
K4 -0.00003 -0.00237 0.00237
K5 0.00149 -0.00032 -0.00075
K6 0.00118 -0.00056 0.00102
K7 -0.00009 0.00009 0.00006
K8 -0.00012 -0.00019 -0.00001
K9 0.00095 -0.00098 0.00049
K10 0.00129 -0.00035 0.00054
K11 -0.02824 0.03458 -0.00427
K12 -0.00011 -0.00036 0.00010
K13 -0.00025 0.00051 -0.00043
K14 0.00021 0.00029 0.00047
K15 0.00018 -0.00038 0.00012
K16 0.00290 -0.00164 -0.00171
Br1 -0.00026 -0.00027 -0.00020
Br2 0.00939 -0.00447 0.00445
Br3 -0.00103 0.00097 -0.00028
Br4 0.00032 0.00086 0.00067
Br5 -0.00035 -0.00116 -0.00021
Br6 -0.00090 -0.00032 -0.00005
Br7 -0.00012 0.00004 -0.00055
Br8 0.00055 0.00074 0.00003
Br9 -0.00117 0.00057 -0.00031
Br10 0.00061 -0.00045 0.00072
Br11 0.00215 -0.00596 -0.00157
Br12 0.00029 0.00091 0.00109
Br13 -0.00067 -0.00036 -0.00066
Br14 0.00011 0.00115 -0.00029
Br15 0.00065 0.00043 0.00026
Br16 0.00005 0.00030 -0.00032
Br17 0.01284 -0.01119 0.00508
Br18 0.00017 0.00081 -0.00043
Br19 -0.00032 -0.00034 -0.00071
Br20 -0.00002 0.00031 -0.00053
Br21 0.00199 -0.00366 -0.00684
Br22 0.00006 0.00027 0.00011
Br23 0.00000 0.00038 -0.00056
Br24 0.00002 -0.00079 0.00132
Br25 -0.00097 -0.00013 -0.00015
Br26 0.00012 -0.00013 0.00035
Br27 -0.00016 -0.00012 -0.00023
Br28 0.00069 0.00076 0.00057
Br29 -0.00052 -0.00019 0.00097
Br30 0.00036 0.00011 0.00024
Br31 -0.00014 -0.00018 -0.00003
Br32 0.00062 -0.00081 -0.00017
Ca1 0.00077 -0.00012 0.00115

K11 moved by -0.00317 -0.00381 0.01416; energy -249273.989673
O1 -0.00081 -0.00066 -0.00005
O2 0.00204 0.00305 -0.00148
O3 0.00157 0.00178 -0.00008
O4 0.00042 0.00181 -0.00004
Pb1 -0.00029 -0.00153 -0.00434
Pb2 0.00025 0.00217 0.00186
Pb3 -0.00311 -0.00384 0.00234
Pb4 0.00159 -0.00073 -0.00211
Pb5 -0.00033 0.00164 -0.00219
Pb6 0.00055 -0.00251 -0.00082
Pb7 -0.00045 0.00031 0.00040
Pb8 -0.00236 -0.00084 0.00131
Pb9 0.00279 -0.00417 0.00323
Pb10 -0.00030 -0.00084 -0.00124
Pb11 0.00022 -0.00285 0.00026
K1 0.00037 0.00053 0.00101
K2 0.00075 -0.00007 0.00063
K3 -0.00008 -0.00047 0.00060
K4 0.00060 -0.00263 0.00067
K5 -0.00088 0.00084 -0.00050
K6 0.00046 -0.00120 0.00113
K7 0.00005 0.00014 0.00008
K8 -0.00005 -0.00015 0.00028
K9 0.00044 0.00001 0.00032
K10 0.00061 -0.00024 0.00033
K11 -0.00326 0.00566 -0.02855
K12 -0.00056 -0.00004 0.00110
K13 -0.00025 0.00043 -0.00013
K14 0.00145 -0.00038 0.00112
K15 0.00021 0.00092 0.00076
K16 -0.00127 0.00113 -0.00054
Br1 -0.00010 -0.00039 -0.00101
Br2 0.00396 -0.00168 0.00307
Br3 -0.00088 0.00019 0.00037
Br4 -0.00002 0.00061 0.00083
Br5 -0.00017 -0.00094 0.00037
Br6 0.00005 -0.00029 0.00006
Br7 0.00024 -0.00020 -0.00122
Br8 0.00030 0.00082 -0.00079
Br9 -0.00183 0.00090 -0.00048
Br10 -0.00120 0.00041 0.00319
Br11 -0.00063 -0.00016 0.00088
Br12 -0.00035 0.00052 -0.00002
Br13 -0.00059 -0.00059 -0.00018
Br14 0.00006 0.00089 -0.00070
Br15 0.00031 -0.00007 0.00064
Br16 0.00000 0.00086 -0.00075
Br17 0.00494 -0.00423 0.00279
Br18 0.00026 0.00087 -0.00082
Br19 -0.00021 -0.00046 -0.00113
Br20 -0.00013 0.00068 -0.00095
Br21 -0.00153 0.00574 0.01153
Br22 0.00013 0.00012 0.00022
Br23 0.00049 -0.00037 -0.00006
Br24 -0.00108 -0.00052 0.00279
Br25 -0.00011 -0.00031 0.00013
Br26 -0.00007 -0.00010 -0.00029
Br27 -0.00019 -0.00010 -0.00070
Br28 0.00040 0.00062 0.00114
Br29 -0.00035 -0.00027 0.00051
Br30 0.00001 -0.00020 -0.00023
Br31 -0.00014 -0.00023 -0.00037
Br32 -0.00292 0.00055 0.00350
Ca1 0.00094 0.00003 0.00234

K11 moved by 0.00317 0.00381 -0.01416; energy -249273.989678
O1 0.00218 0.00073 0.00048
O2 0.00189 0.00252 -0.00002
O3 -0.00018 -0.00075 0.00125
O4 0.00130 0.00328 -0.00248
Pb1 -0.00081 0.00063 0.00054
Pb2 -0.00279 -0.00205 0.00062
Pb3 0.00104 -0.00202 -0.00152
Pb4 -0.00104 -0.00217 0.00088
Pb5 -0.00041 -0.00152 0.00282
Pb6 -0.00075 0.00197 0.00266
Pb7 -0.00037 -0.00006 -0.00197
Pb8 -0.00181 0.00061 0.00083
Pb9 -0.00291 -0.00063 -0.00270
Pb10 0.00015 -0.00062 -0.00315
Pb11 -0.00023 -0.00266 -0.00164
K1 0.00050 0.00051 0.00041
K2 0.00055 -0.00016 -0.00009
K3 0.00003 -0.00031 -0.00056
K4 -0.00105 0.00328 -0.00064
K5 0.00109 -0.00051 0.00057
K6 0.00189 -0.00028 0.00058
K7 0.00005 0.00023 0.00009
K8 -0.00015 -0.00005 -0.00045
K9 0.00009 0.00035 0.00072
K10 0.00098 0.00023 0.00037
K11 0.00315 -0.00620 0.02789
K12 0.00015 -0.00062 -0.00057
K13 -0.00027 0.00072 -0.00088
K14 -0.00021 -0.00009 -0.00124
K15 0.00008 -0.00062 0.00004
K16 0.00148 -0.00153 0.00077
Br1 -0.00040 -0.00010 0.00060
Br2 -0.00420 0.00248 -0.00325
Br3 0.00029 -0.00023 -0.00168
Br4 0.00020 0.00021 -0.00015
Br5 0.00021 -0.00074 -0.00129
Br6 -0.00076 -0.00014 0.00004
Br7 -0.00019 0.00015 -0.00022
Br8 0.00068 0.00075 0.00058
Br9 -0.00016 -0.00001 0.00028
Br10 0.00144 0.00123 -0.00118
Br11 0.00002 -0.00009 -0.00162
Br12 0.00031 0.00096 0.00138
Br13 -0.00052 -0.00055 -0.00083
Br14 0.00020 0.00123 -0.00006
Br15 -0.00020 -0.00100 -0.00013
Br16 -0.00049 0.00003 0.00063
Br17 -0.00535 0.00435 -0.00254
Br18 0.00012 0.00078 -0.00002
Br19 -0.00045 -0.00026 -0.00035
Br20 -0.00029 -0.00013 0.00004
Br21 0.00206 -0.00447 -0.01231
Br22 0.00066 -0.00001 0.00068
Br23 0.00029 -0.00050 -0.00031
Br24 0.00185 0.00293 -0.00240
Br25 -0.00124 0.00054 -0.00025
Br26 0.00010 0.00049 0.00209
Br27 -0.00024 -0.00016 0.00016
Br28 0.00016 0.00017 -0.00046
Br29 -0.00063 -0.00014 0.00146
Br30 0.00038 0.00033 0.00054
Br31 -0.00010 -0.00022 0.00026
Br32 0.00185 0.00011 -0.00381
Ca1 0.00071 -0.00020 0.00049

K12 moved by 0.01500 0.00000 0.00000; energy -249273.989714
O1 -0.00100 0.00008 0.00108
O2 0.00187 0.00324 -0.00143
O3 0.00105 0.00092 0.00036
O4 -0.00086 0.00310 0.00002
Pb1 -0.00019 -0.00047 -0.00204
Pb2 0.00233 0.00072 -0.00041
Pb3 -0.00112 -0.00319 0.00026
Pb4 0.00331 -0.00172 -0.00019
Pb5 -0.00065 0.00020 0.00051
Pb6 0.00004 -0.00061 0.00109
Pb7 0.00119 0.00055 0.00184
Pb8 -0.00214 -0.00028 0.00149
Pb9 0.00212 -0.00358 -0.00111
Pb10 0.00014 -0.00104 -0.00144
Pb11 0.00228 0.00082 -0.00020
K1 -0.00028 0.00053 0.00050
K2 0.00271 0.00035 0.00004
K3 -0.00107 -0.00124 0.00048
K4 -0.00024 0.00035 -0.00004
K5 0.00013 0.00017 -0.00002
K6 0.00035 0.00042 0.00180
K7 0.00079 -0.00058 0.00052
K8 0.00002 0.00014 -0.00135
K9 0.00022 0.00028 0.00051
K10 0.00079 -0.00002 0.00045
K11 0.00006 -0.00012 -0.00057
K12 -0.02225 0.00215 0.00635
K13 -0.00087 -0.00020 -0.00043
K14 0.00066 -0.00018 -0.00009
K15 0.00030 0.00019 0.00039
K16 -0.00090 -0.00019 0.00052
Br1 -0.00021 0.00040 0.00017
Br2 -0.00005 0.00038 -0.00007
Br3 -0.00026 -0.00004 -0.00067
Br4 -0.00009 0.00013 0.00043
Br5 0.00012 -0.00101 -0.00078
Br6 0.00045 -0.00035 0.00061
Br7 -0.00001 -0.00002 -0.00027
Br8 0.00016 0.00082 -0.00017
Br9 -0.00175 0.00031 -0.00014
Br10 0.00007 0.00098 0.00084
Br11 -0.00043 -0.00036 -0.00009
Br12 -0.00111 0.00053 0.00020
Br13 -0.00052 -0.00064 -0.00053
Br14 0.00188 0.00398 0.00028
Br15 -0.00015 -0.00021 0.00003
Br16 -0.00014 0.00053 -0.00003
Br17 -0.00052 -0.00004 0.00048
Br18 0.00298 0.00199 -0.00164
Br19 0.00781 -0.00869 -0.00441
Br20 -0.00001 0.00109 -0.00051
Br21 0.00026 0.00050 -0.00062
Br22 0.00010 -0.00005 0.00037
Br23 0.00052 -0.00011 -0.00049
Br24 0.00043 0.00134 0.00033
Br25 -0.00059 0.00012 -0.00007
Br26 -0.00178 0.00119 0.00021
Br27 0.00074 -0.00033 0.00201
Br28 0.00015 0.00039 0.00015
Br29 -0.00075 -0.00063 0.00086
Br30 0.00034 -0.00016 -0.00033
Br31 -0.00113 -0.00032 0.00013
Br32 0.00192 -0.00172 -0.00544
Ca1 0.00279 -0.00079 0.00025

K12 moved by -0.01500 0.00000 0.00000; energy -249273.989722
O1 0.00236 -0.00002 -0.00066
O2 0.00205 0.00233 -0.00007
O3 0.00034 0.00011 0.00080
O4 0.00260 0.00199 -0.00255
Pb1 -0.00093 -0.00044 -0.00176
Pb2 -0.00488 -0.00058 0.00290
Pb3 -0.00093 -0.00266 0.00056
Pb4 -0.00276 -0.00116 -0.00105
Pb5 -0.00008 -0.00007 0.00012
Pb6 -0.00023 0.00007 0.00074
Pb7 -0.00200 -0.00031 -0.00344
Pb8 -0.00202 0.00005 0.00066
Pb9 -0.00219 -0.00123 0.00169
Pb10 -0.00029 -0.00043 -0.00295
Pb11 -0.00228 -0.00632 -0.00118
K1 0.00115 0.00051 0.00092
K2 -0.00139 -0.00058 0.00049
K3 0.00103 0.00044 -0.00043
K4 -0.00023 0.00033 0.00007
K5 0.00008 0.00016 0.00009
K6 0.00198 -0.00191 -0.00010
K7 -0.00068 0.00095 -0.00036
K8 -0.00023 -0.00034 0.00117
K9 0.00031 0.00007 0.00053
K10 0.00080 0.00000 0.00024
K11 -0.00023 -0.00004 0.00014
K12 0.02138 -0.00246 -0.00585
K13 0.00036 0.00136 -0.00058
K14 0.00057 -0.00029 -0.00003
K15 0.00000 0.00011 0.00042
K16 0.00111 -0.00020 -0.00032
Br1 -0.00028 -0.00088 -0.00058
Br2 -0.00022 0.00041 -0.00009
Br3 -0.00033 -0.00001 -0.00065
Br4 0.00027 0.00069 0.00025
Br5 -0.00008 -0.00067 -0.00014
Br6 -0.00099 -0.00007 -0.00037
Br7 0.00006 -0.00004 -0.00117
Br8 0.00082 0.00075 -0.00004
Br9 -0.00025 0.00059 -0.00005
Br10 0.00029 0.00072 0.00111
Br11 -0.00018 0.00009 -0.00066
Br12 0.00107 0.00096 0.00116
Br13 -0.00058 -0.00050 -0.00049
Br14 -0.00169 -0.00204 -0.00107
Br15 0.00026 -0.00086 0.00048
Br16 -0.00036 0.00037 -0.00008
Br17 0.00017 0.00013 -0.00027
Br18 -0.00250 -0.00020 0.00075
Br19 -0.00819 0.00759 0.00275
Br20 -0.00041 -0.00054 -0.00040
Br21 0.00038 0.00044 -0.00073
Br22 0.00069 0.00016 0.00053
Br23 0.00026 -0.00076 0.00013
Br24 0.00028 0.00097 0.00008
Br25 -0.00076 0.00011 -0.00006
Br26 0.00180 -0.00080 0.00159
Br27 -0.00115 0.00006 -0.00253
Br28 0.00041 0.00040 0.00052
Br29 -0.00022 0.00022 0.00110
Br30 0.00004 0.00029 0.00065
Br31 0.00089 -0.00013 -0.00024
Br32 -0.00316 0.00247 0.00566
Ca1 -0.00114 0.00060 0.00257

K12 moved by -0.00656 0.01349 0.00001; energy -249273.989679
O1 0.00166 0.00093 -0.00039
O2 0.00206 0.00300 -0.00077
O3 0.00047 0.00034 0.00070
O4 0.00123 0.00235 -0.00151
Pb1 -0.00079 -0.00034 -0.00187
Pb2 -0.00211 -0.00148 0.00094
Pb3 -0.00111 -0.00264 0.00060
Pb4 -0.00100 -0.00140 -0.00054
Pb5 -0.00017 0.00004 0.00047
Pb6 -0.00062 0.00024 0.00043
Pb7 -0.00081 -0.00144 -0.00135
Pb8 -0.00216 -0.00008 0.00091
Pb9 -0.00259 -0.00142 0.00161
Pb10 -0.00019 -0.00059 -0.00288
Pb11 0.00146 0.00069 -0.00056
K1 0.00087 0.00086 0.00189
K2 -0.00004 -0.00088 0.00045
K3 -0.00037 0.00229 -0.00244
K4 -0.00022 0.00030 0.00002
K5 0.00010 0.00020 0.00016
K6 0.00257 0.00063 0.00255
K7 -0.00075 0.00082 -0.00052
K8 0.00007 -0.00076 -0.00003
K9 0.00040 0.00028 0.00046
K10 0.00081 -0.00002 0.00030
K11 -0.00022 -0.00006 0.00020
K12 0.01111 -0.02427 -0.00902
K13 -0.00041 0.00245 -0.00058
K14 0.00063 -0.00020 -0.00001
K15 0.00005 0.00011 0.00044
K16 0.00055 -0.00073 -0.00074
Br1 -0.00007 -0.00112 -0.00056
Br2 -0.00021 0.00044 -0.00012
Br3 -0.00034 -0.00002 -0.00064
Br4 0.00002 0.00026 0.00036
Br5 -0.00003 -0.00078 -0.00044
Br6 -0.00087 0.00070 -0.00017
Br7 0.00010 0.00004 -0.00130
Br8 0.00073 0.00041 -0.00012
Br9 -0.00063 -0.00007 -0.00002
Br10 0.00024 0.00080 0.00100
Br11 -0.00025 0.00012 -0.00043
Br12 0.00067 0.00093 0.00116
Br13 -0.00059 -0.00058 -0.00052
Br14 0.00151 0.00443 0.00021
Br15 0.00018 -0.00060 0.00037
Br16 -0.00019 0.00040 0.00011
Br17 0.00005 -0.00014 -0.00029
Br18 0.00073 0.00244 -0.00102
Br19 -0.01067 0.01008 0.00378
Br20 0.00055 -0.00177 -0.00063
Br21 0.00039 0.00041 -0.00077
Br22 0.00053 0.00013 0.00052
Br23 0.00079 -0.00134 0.00082
Br24 0.00045 0.00087 -0.00014
Br25 -0.00073 0.00009 -0.00016
Br26 0.00188 0.00003 0.00166
Br27 -0.00064 0.00072 -0.00198
Br28 0.00042 0.00041 0.00048
Br29 -0.00061 -0.00074 0.00088
Br30 0.00011 0.00026 0.00036
Br31 0.00047 0.00027 -0.00015
Br32 -0.00299 0.00277 0.00587
Ca1 -0.00149 0.00093 0.00298

K12 moved by 0.00656 -0.01349 -0.00001; energy -249273.989681
O1 -0.00030 -0.00086 0.00081
O2 0.00187 0.00257 -0.00073
O3 0.00093 0.00068 0.00046
O4 0.00049 0.00274 -0.00100
Pb1 -0.00033 -0.00056 -0.00193
Pb2 -0.00041 0.00163 0.00153
Pb3 -0.00093 -0.00321 0.00021
Pb4 0.00155 -0.00149 -0.00070
Pb5 -0.00056 0.00009 0.00017
Pb6 0.00044 -0.00078 0.00142
Pb7 0.00002 0.00168 -0.00022
Pb8 -0.00200 -0.00015 0.00124
Pb9 0.00249 -0.00341 -0.00102
Pb10 0.00004 -0.00087 -0.00151
Pb11 -0.00146 -0.00621 -0.00082
K1 0.00000 0.00018 -0.00049
K2 0.00133 0.00065 0.00008
K3 0.00033 -0.00305 0.00245
K4 -0.00025 0.00038 0.00002
K5 0.00011 0.00013 -0.00009
K6 -0.00021 -0.00212 -0.00083
K7 0.00086 -0.00045 0.00069
K8 -0.00028 0.00056 -0.00014
K9 0.00012 0.00008 0.00059
K10 0.00078 0.00000 0.00039
K11 0.00005 -0.00010 -0.00063
K12 -0.01211 0.02426 0.00975
K13 -0.00011 -0.00132 -0.00044
K14 0.00060 -0.00027 -0.00011
K15 0.00025 0.00019 0.00037
K16 -0.00034 0.00035 0.00095
Br1 -0.00043 0.00063 0.00015
Br2 -0.00007 0.00036 -0.00004
Br3 -0.00025 -0.00003 -0.00067
Br4 0.00016 0.00056 0.00033
Br5 0.00007 -0.00090 -0.00048
Br6 0.00018 -0.00112 0.00028
Br7 -0.00004 -0.00010 -0.00013
Br8 0.00025 0.00117 -0.00009
Br9 -0.00136 0.00097 -0.00018
Br10 0.00012 0.00090 0.00096
Br11 -0.00035 -0.00040 -0.00032
Br12 -0.00072 0.00056 0.00019
Br13 -0.00052 -0.00056 -0.00049
Br14 -0.00136 -0.00243 -0.00099
Br15 -0.00007 -0.00048 0.00014
Br16 -0.00030 0.00050 -0.00023
Br17 -0.00040 0.00023 0.00051
Br18 -0.00028 -0.00074 0.00016
Br19 0.01067 -0.01137 -0.00560
Br20 -0.00096 0.00229 -0.00029
Br21 0.00025 0.00053 -0.00057
Br22 0.00026 -0.00002 0.00038
Br23 -0.00002 0.00048 -0.00121
Br24 0.00026 0.00144 0.00055
Br25 -0.00062 0.00014 0.00003
Br26 -0.00186 0.00038 0.00014
Br27 0.00022 -0.00101 0.00148
Br28 0.00013 0.00038 0.00020
Br29 -0.00036 0.00032 0.00109
Br30 0.00028 -0.00013 -0.00004
Br31 -0.00071 -0.00072 0.00004
Br32 0.00171 -0.00206 -0.00563
Ca1 0.00315 -0.00112 -0.00016

K12 moved by -0.00317 -0.00381 0.01416; energy -249273.989649
O1 0.00122 -0.00038 0.00070
O2 0.00127 0.00327 -0.00127
O3 0.00054 0.00112 0.00033
O4 0.00137 0.00308 -0.00222
Pb1 -0.00072 -0.00093 -0.00106
Pb2 -0.00421 -0.00115 0.00099
Pb3 -0.00092 -0.00323 0.00136
Pb4 0.00103 -0.00129 0.00031
Pb5 -0.00026 0.00024 0.00160
Pb6 0.00028 -0.00024 0.00202
Pb7 0.00275 0.00094 -0.00116
Pb8 -0.00093 -0.00056 0.00337
Pb9 -0.00247 -0.00071 -0.00157
Pb10 0.00027 -0.00125 -0.00215
Pb11 -0.00135 -0.00518 -0.00180
K1 0.00052 0.00165 0.00118
K2 0.00013 0.00002 -0.00082
K3 0.00092 -0.00302 0.00068
K4 -0.00030 0.00033 0.00058
K5 0.00010 0.00015 0.00048
K6 0.00193 0.00078 0.00044
K7 0.00021 -0.00019 -0.00049
K8 -0.00138 -0.00056 0.00145
K9 0.00016 0.00003 0.00063
K10 0.00085 -0.00002 0.00079
K11 -0.00025 0.00003 0.00062
K12 0.00972 -0.00150 -0.03138
K13 0.00003 0.00063 -0.00121
K14 0.00055 -0.00024 0.00021
K15 0.00018 0.00017 0.00080
K16 0.00075 -0.00077 0.00281
Br1 -0.00028 -0.00029 -0.00048
Br2 -0.00019 0.00027 -0.00064
Br3 -0.00011 -0.00005 -0.00111
Br4 0.00015 0.00067 0.00059
Br5 0.00023 -0.00103 -0.00100
Br6 -0.00086 -0.00045 0.00132
Br7 0.00029 -0.00027 -0.00113
Br8 0.00067 0.00087 0.00015
Br9 0.00010 0.00007 0.00069
Br10 0.00023 0.00072 0.00009
Br11 0.00014 0.00021 -0.00084
Br12 0.00070 0.00112 0.00198
Br13 -0.00055 -0.00063 -0.00093
Br14 -0.00026 0.00009 0.00007
Br15 -0.00005 -0.00033 -0.00001
Br16 -0.00039 0.00088 -0.00070
Br17 -0.00019 -0.00020 0.00000
Br18 -0.00161 -0.00053 0.00208
Br19 -0.00329 0.00252 0.00096
Br20 -0.00051 0.00014 0.00049
Br21 0.00038 0.00045 -0.00114
Br22 0.00043 0.00015 0.00011
Br23 -0.00016 0.00047 -0.00076
Br24 0.00009 0.00094 -0.00039
Br25 -0.00095 0.00023 -0.00052
Br26 -0.00068 0.00056 0.00263
Br27 -0.00036 -0.00120 0.01031
Br28 -0.00031 0.00006 -0.00084
Br29 -0.00051 0.00014 0.00133
Br30 0.00001 -0.00034 -0.00056
Br31 -0.00026 -0.00019 -0.00002
Br32 -0.00386 0.00340 0.01061
Ca1 -0.00003 0.00031 0.00146

K12 moved by 0.00317 0.00381 -0.01416; energy -249273.989637
O1 0.00015 0.00044 -0.00027
O2 0.00266 0.00230 -0.00023
O3 0.00085 -0.00009 0.00083
O4 0.00036 0.00200 -0.00029
Pb1 -0.00040 0.00003 -0.00274
Pb2 0.00165 0.00129 0.00148
Pb3 -0.00113 -0.00263 -0.00054
Pb4 -0.00049 -0.00160 -0.00156
Pb5 -0.00048 -0.00011 -0.00097
Pb6 -0.00046 -0.00029 -0.00018
Pb7 -0.00359 -0.00070 -0.00039
Pb8 -0.00323 0.00033 -0.00123
Pb9 0.00239 -0.00411 0.00213
Pb10 -0.00042 -0.00021 -0.00223
Pb11 0.00135 -0.00032 0.00042
K1 0.00035 -0.00062 0.00023
K2 0.00117 -0.00025 0.00136
K3 -0.00098 0.00226 -0.00063
K4 -0.00017 0.00034 -0.00055
K5 0.00012 0.00018 -0.00041
K6 0.00041 -0.00227 0.00125
K7 -0.00011 0.00056 0.00065
K8 0.00120 0.00037 -0.00165
K9 0.00037 0.00033 0.00041
K10 0.00075 0.00001 -0.00009
K11 0.00008 -0.00019 -0.00104
K12 -0.00985 0.00041 0.03214
K13 -0.00055 0.00052 0.00019
K14 0.00068 -0.00023 -0.00033
K15 0.00012 0.00013 0.00001
K16 -0.00052 0.00037 -0.00256
Br1 -0.00021 -0.00020 0.00007
Br2 -0.00008 0.00052 0.00047
Br3 -0.00048 0.00001 -0.00020
Br4 0.00003 0.00015 0.00010
Br5 -0.00019 -0.00064 0.00008
Br6 0.00021 0.00002 -0.00119
Br7 -0.00024 0.00022 -0.00031
Br8 0.00032 0.00070 -0.00037
Br9 -0.00209 0.00082 -0.00088
Br10 0.00013 0.00099 0.00187
Br11 -0.00073 -0.00049 0.00009
Br12 -0.00073 0.00037 -0.00062
Br13 -0.00055 -0.00051 -0.00008
Br14 0.00052 0.00203 -0.00085
Br15 0.00016 -0.00075 0.00052
Br16 -0.00010 0.00001 0.00059
Br17 -0.00016 0.00030 0.00022
Br18 0.00209 0.00230 -0.00295
Br19 0.00263 -0.00326 -0.00241
Br20 0.00010 0.00041 -0.00140
Br21 0.00025 0.00048 -0.00020
Br22 0.00036 -0.00004 0.00079
Br23 0.00093 -0.00132 0.00039
Br24 0.00061 0.00138 0.00080
Br25 -0.00040 0.00000 0.00039
Br26 0.00071 -0.00017 -0.00084
Br27 -0.00022 0.00097 -0.01154
Br28 0.00086 0.00073 0.00151
Br29 -0.00047 -0.00056 0.00064
Br30 0.00037 0.00047 0.00088
Br31 0.00002 -0.00026 -0.00009
Br32 0.00237 -0.00247 -0.01008
Ca1 0.00167 -0.00049 0.00137

K13 moved by 0.01500 0.00000 0.00000; energy -249273.989689
O1 0.00150 0.00113 0.00023
O2 0.00200 0.00310 -0.00122
O3 0.00116 0.00129 0.00043
O4 0.00040 0.00242 -0.00108
Pb1 -0.00041 -0.00064 -0.00218
Pb2 -0.00031 -0.00051 0.00071
Pb3 -0.00068 -0.00362 -0.00118
Pb4 0.00022 -0.00098 -0.00074
Pb5 -0.00027 0.00006 0.00042
Pb6 -0.00021 -0.00022 0.00118
Pb7 0.00018 -0.00111 -0.00020
Pb8 -0.00214 -0.00047 0.00118
Pb9 -0.00449 -0.00413 0.00121
Pb10 -0.00133 -0.00078 -0.00187
Pb11 0.00732 -0.00210 -0.00052
K1 -0.00084 -0.00008 0.00159
K2 0.00071 0.00088 0.00041
K3 0.00119 -0.00140 -0.00096
K4 -0.00020 0.00035 0.00001
K5 0.00008 0.00019 -0.00008
K6 0.00221 -0.00098 0.00107
K7 0.00143 0.00177 0.00166
K8 0.00002 0.00030 -0.00009
K9 0.00024 -0.00006 -0.00017
K10 0.00073 -0.00003 0.00036
K11 -0.00009 -0.00010 -0.00021
K12 -0.00082 -0.00080 0.00031
K13 -0.02545 -0.00281 0.00146
K14 0.00090 -0.00029 0.00046
K15 0.00026 0.00020 0.00043
K16 0.00007 -0.00018 0.00010
Br1 0.00134 0.00007 -0.00123
Br2 -0.00013 0.00041 -0.00013
Br3 -0.00026 -0.00004 -0.00073
Br4 -0.00066 0.00054 0.00081
Br5 -0.00006 -0.00087 -0.00035
Br6 -0.00051 -0.00059 -0.00004
Br7 0.00001 -0.00031 -0.00034
Br8 -0.00090 0.00118 -0.00058
Br9 0.00410 0.00278 -0.00240
Br10 0.00015 0.00113 0.00146
Br11 -0.00029 -0.00008 -0.00031
Br12 -0.00098 0.00071 0.00061
Br13 -0.00055 -0.00059 -0.00047
Br14 0.00321 -0.00187 -0.00033
Br15 0.00006 -0.00054 0.00021
Br16 -0.00049 0.00055 -0.00002
Br17 0.00006 0.00000 0.00001
Br18 -0.00084 0.00002 -0.00042
Br19 0.00208 0.00312 -0.00133
Br20 0.00527 -0.00023 0.00055
Br21 0.00015 0.00042 -0.00067
Br22 0.00058 -0.00012 0.00036
Br23 0.00135 -0.00049 -0.00027
Br24 0.00028 0.00117 -0.00003
Br25 -0.00039 0.00007 -0.00004
Br26 0.00059 0.00098 0.00110
Br27 -0.00002 0.00011 -0.00035
Br28 0.00027 0.00040 0.00031
Br29 0.00055 0.00024 0.00203
Br30 0.00017 0.00026 0.00003
Br31 -0.00046 -0.00045 -0.00004
Br32 -0.00027 0.00053 -0.00002
Ca1 0.00323 0.00109 -0.00010

K13 moved by -0.01500 0.00000 0.00000; energy -249273.989696
O1 -0.00014 -0.00106 0.00019
O2 0.00193 0.00247 -0.00028
O3 0.00024 -0.00027 0.00073
O4 0.00133 0.00267 -0.00144
Pb1 -0.00071 -0.00026 -0.00162
Pb2 -0.00222 0.00066 0.00176
Pb3 -0.00137 -0.00223 0.00200
Pb4 0.00033 -0.00191 -0.00051
Pb5 -0.00047 0.00008 0.00021
Pb6 0.00001 -0.00031 0.00065
Pb7 -0.00099 0.00136 -0.00136
Pb8 -0.00203 0.00025 0.00096
Pb9 0.00440 -0.00066 -0.00067
Pb10 0.00118 -0.00068 -0.00252
Pb11 -0.00742 -0.00341 -0.00087
K1 0.00173 0.00111 -0.00016
K2 0.00060 -0.00112 0.00012
K3 -0.00123 0.00060 0.00099
K4 -0.00026 0.00033 0.00002
K5 0.00013 0.00014 0.00015
K6 0.00014 -0.00050 0.00064
K7 -0.00132 -0.00138 -0.00148
K8 -0.00023 -0.00050 -0.00009
K9 0.00029 0.00041 0.00122
K10 0.00086 0.00001 0.00033
K11 -0.00008 -0.00007 -0.00022
K12 0.00041 0.00014 0.00022
K13 0.02503 0.00398 -0.00249
K14 0.00033 -0.00018 -0.00058
K15 0.00004 0.00010 0.00038
K16 0.00015 -0.00021 0.00012
Br1 -0.00180 -0.00056 0.00074
Br2 -0.00014 0.00038 -0.00004
Br3 -0.00033 -0.00001 -0.00058
Br4 0.00084 0.00028 -0.00014
Br5 0.00010 -0.00081 -0.00057
Br6 -0.00019 0.00017 0.00015
Br7 0.00005 0.00025 -0.00109
Br8 0.00188 0.00039 0.00038
Br9 -0.00630 -0.00205 0.00236
Br10 0.00022 0.00057 0.00050
Br11 -0.00032 -0.00019 -0.00044
Br12 0.00094 0.00077 0.00074
Br13 -0.00056 -0.00055 -0.00055
Br14 -0.00316 0.00420 -0.00044
Br15 0.00005 -0.00054 0.00030
Br16 0.00000 0.00035 -0.00009
Br17 -0.00041 0.00008 0.00021
Br18 0.00122 0.00164 -0.00042
Br19 -0.00272 -0.00375 -0.00018
Br20 -0.00525 0.00064 -0.00132
Br21 0.00049 0.00052 -0.00067
Br22 0.00021 0.00023 0.00054
Br23 -0.00057 -0.00039 -0.00012
Br24 0.00042 0.00114 0.00044
Br25 -0.00096 0.00016 -0.00008
Br26 -0.00056 -0.00060 0.00070
Br27 -0.00041 -0.00038 -0.00019
Br28 0.00028 0.00039 0.00037
Br29 -0.00164 -0.00069 -0.00017
Br30 0.00021 -0.00012 0.00029
Br31 0.00023 -0.00001 -0.00008
Br32 -0.00093 0.00016 0.00008
Ca1 -0.00158 -0.00124 0.00292

K13 moved by -0.00656 0.01349 0.00001; energy -249273.989726
O1 -0.00096 -0.00309 0.00083
O2 0.00213 0.00203 -0.00045
O3 0.00091 0.00021 0.00040
O4 0.00116 0.00230 -0.00137
Pb1 -0.00050 -0.00043 -0.00190
Pb2 -0.00231 0.00170 0.00201
Pb3 -0.00122 -0.00271 0.00103
Pb4 0.00107 -0.00113 -0.00112
Pb5 -0.00039 0.00001 0.00017
Pb6 0.00052 -0.00096 0.00154
Pb7 -0.00112 0.00216 -0.00065
Pb8 -0.00222 0.00019 0.00103
Pb9 0.00162 0.00437 -0.00520
Pb10 0.00025 -0.00013 -0.00101
Pb11 -0.00313 -0.00621 -0.00070
K1 0.00040 0.00081 -0.00176
K2 0.00144 0.00050 0.00034
K3 -0.00131 0.00021 0.00092
K4 -0.00024 0.00037 0.00003
K5 0.00014 0.00009 -0.00009
K6 0.00073 -0.00048 0.00069
K7 0.00075 -0.00054 0.00036
K8 -0.00008 0.00012 -0.00033
K9 0.00012 -0.00007 0.00064
K10 0.00082 0.00003 0.00039
K11 -0.00012 -0.00003 -0.00035
K12 -0.00064 0.00142 0.00056
K13 0.00771 -0.02009 0.00505
K14 0.00057 -0.00024 -0.00019
K15 0.00018 0.00017 0.00037
K16 0.00001 0.00010 0.00031
Br1 -0.00106 0.00054 0.00080
Br2 -0.00012 0.00037 -0.00006
Br3 -0.00021 0.00000 -0.00071
Br4 0.00034 0.00058 0.00027
Br5 -0.00005 -0.00082 -0.00040
Br6 -0.00070 -0.00055 -0.00032
Br7 -0.00011 0.00017 -0.00040
Br8 0.00068 0.00094 0.00001
Br9 -0.00082 0.00215 -0.00100
Br10 0.00020 0.00072 0.00080
Br11 -0.00027 -0.00021 -0.00043
Br12 -0.00007 0.00061 0.00038
Br13 -0.00052 -0.00053 -0.00048
Br14 -0.00312 0.00684 -0.00046
Br15 -0.00006 -0.00059 0.00016
Br16 -0.00014 0.00035 -0.00005
Br17 -0.00045 0.00045 0.00113
Br18 0.00058 0.00116 -0.00051
Br19 0.00158 0.00696 -0.00161
Br20 -0.00381 0.00198 -0.00120
Br21 0.00038 0.00054 -0.00059
Br22 0.00006 0.00000 0.00034
Br23 -0.00031 0.00103 0.00051
Br24 0.00023 0.00132 0.00045
Br25 -0.00077 0.00021 0.00000
Br26 0.00038 -0.00231 -0.00004
Br27 0.00021 -0.00070 -0.00011
Br28 0.00013 0.00034 0.00020
Br29 -0.00085 0.00077 0.00111
Br30 0.00041 -0.00012 0.00002
Br31 -0.00038 -0.00059 0.00001
Br32 0.00038 -0.00076 0.00030
Ca1 0.00198 -0.00151 0.00034

K13 moved by 0.00656 -0.01349 -0.00001; energy -249273.989709
O1 0.00234 0.00317 -0.00041
O2 0.00180 0.00353 -0.00105
O3 0.00048 0.00080 0.00076
O4 0.00057 0.00280 -0.00114
Pb1 -0.00062 -0.00047 -0.00190
Pb2 -0.00022 -0.00156 0.00047
Pb3 -0.00083 -0.00314 -0.00021
Pb4 -0.00053 -0.00176 -0.00012
Pb5 -0.00034 0.00013 0.00046
Pb6 -0.00072 0.00043 0.00029
Pb7 0.00030 -0.00193 -0.00093
Pb8 -0.00194 -0.00041 0.00111
Pb9 -0.00173 -0.00928 0.00587
Pb10 -0.00041 -0.00132 -0.00338
Pb11 0.00312 0.00065 -0.00068
K1 0.00048 0.00022 0.00316
K2 -0.00014 -0.00073 0.00019
K3 0.00128 -0.00099 -0.00089
K4 -0.00022 0.00030 0.00001
K5 0.00008 0.00024 0.00016
K6 0.00162 -0.00100 0.00102
K7 -0.00066 0.00091 -0.00021
K8 -0.00012 -0.00032 0.00016
K9 0.00041 0.00043 0.00040
K10 0.00077 -0.00005 0.00031
K11 -0.00005 -0.00014 -0.00008
K12 0.00023 -0.00207 -0.00002
K13 -0.00824 0.02081 -0.00610
K14 0.00066 -0.00023 0.00007
K15 0.00012 0.00013 0.00043
K16 0.00021 -0.00050 -0.00010
Br1 0.00057 -0.00102 -0.00123
Br2 -0.00015 0.00042 -0.00010
Br3 -0.00038 -0.00005 -0.00060
Br4 -0.00016 0.00025 0.00042
Br5 0.00009 -0.00086 -0.00052
Br6 0.00000 0.00011 0.00042
Br7 0.00016 -0.00022 -0.00103
Br8 0.00031 0.00063 -0.00022
Br9 -0.00116 -0.00123 0.00079
Br10 0.00017 0.00099 0.00116
Br11 -0.00033 -0.00007 -0.00032
Br12 0.00003 0.00087 0.00098
Br13 -0.00058 -0.00061 -0.00054
Br14 0.00301 -0.00439 -0.00033
Br15 0.00017 -0.00048 0.00035
Br16 -0.00035 0.00054 -0.00006
Br17 0.00011 -0.00037 -0.00092
Br18 -0.00020 0.00048 -0.00033
Br19 -0.00208 -0.00745 0.00006
Br20 0.00362 -0.00148 0.00036
Br21 0.00026 0.00040 -0.00075
Br22 0.00073 0.00011 0.00056
Br23 0.00110 -0.00190 -0.00086
Br24 0.00048 0.00099 -0.00004
Br25 -0.00058 0.00003 -0.00013
Br26 -0.00034 0.00271 0.00184
Br27 -0.00064 0.00044 -0.00043
Br28 0.00042 0.00046 0.00049
Br29 -0.00013 -0.00118 0.00087
Br30 -0.00003 0.00025 0.00030
Br31 0.00015 0.00014 -0.00012
Br32 -0.00158 0.00146 -0.00024
Ca1 -0.00034 0.00132 0.00250

K13 moved by -0.00317 -0.00381 0.01416; energy -249273.989666
O1 0.00197 0.00272 -0.00004
O2 0.00255 0.00199 -0.00081
O3 0.00072 -0.00033 -0.00009
O4 0.00054 0.00291 -0.00139
Pb1 -0.00044 -0.00033 -0.00120
Pb2 -0.00105 -0.00093 0.00035
Pb3 -0.00168 -0.00208 0.00366
Pb4 -0.00016 -0.00200 0.00011
Pb5 -0.00011 -0.00012 0.00156
Pb6 0.00172 -0.00089 0.00378
Pb7 -0.00036 0.00004 -0.00144
Pb8 -0.00216 0.00054 0.00201
Pb9 0.00120 -0.01007 0.00231
Pb10 0.00006 0.00114 -0.00123
Pb11 -0.00075 -0.00200 -0.00450
K1 0.00171 -0.00145 0.00354
K2 0.00038 -0.00084 -0.00057
K3 -0.00079 0.00029 -0.00049
K4 -0.00030 0.00045 0.00047
K5 0.00001 -0.00003 0.00067
K6 0.00096 -0.00075 0.00076
K7 0.00081 0.00077 -0.00068
K8 -0.00007 -0.00027 -0.00004
K9 -0.00044 0.00012 0.00138
K10 0.00087 0.00015 0.00086
K11 -0.00006 -0.00017 0.00018
K12 0.00019 -0.00070 -0.00052
K13 0.00780 0.01427 -0.02432
K14 0.00072 -0.00030 0.00035
K15 0.00005 0.00011 0.00079
K16 0.00008 0.00039 0.00047
Br1 -0.00191 -0.00076 0.00259
Br2 -0.00017 0.00034 -0.00049
Br3 0.00011 -0.00016 -0.00144
Br4 0.00037 0.00029 0.00049
Br5 0.00026 -0.00085 -0.00098
Br6 -0.00021 -0.00007 0.00050
Br7 0.00024 0.00048 -0.00143
Br8 0.00127 0.00069 0.00055
Br9 -0.00537 -0.00314 0.00414
Br10 0.00027 0.00033 -0.00037
Br11 0.00002 -0.00028 -0.00058
Br12 0.00052 0.00099 0.00156
Br13 -0.00050 -0.00054 -0.00086
Br14 0.00003 0.00042 0.00082
Br15 -0.00049 -0.00087 -0.00014
Br16 -0.00008 0.00026 -0.00029
Br17 -0.00008 0.00027 -0.00057
Br18 0.00036 0.00095 0.00026
Br19 -0.00244 -0.00504 0.00115
Br20 0.00033 -0.00027 0.00143
Br21 0.00053 0.00066 -0.00119
Br22 0.00007 -0.00006 -0.00007
Br23 -0.00050 0.00144 0.00326
Br24 -0.00024 0.00146 -0.00016
Br25 -0.00114 0.00036 -0.00083
Br26 -0.00026 0.00042 0.00254
Br27 -0.00053 0.00012 -0.00028
Br28 -0.00033 0.00008 -0.00077
Br29 -0.00082 -0.00007 0.00359
Br30 -0.00002 0.00016 -0.00016
Br31 0.00021 -0.00001 0.00002
Br32 -0.00165 0.00122 -0.00008
Ca1 -0.00184 -0.00149 0.00186

K13 moved by 0.00317 0.00381 -0.01416; energy -249273.989683
O1 -0.00060 -0.00264 0.00046
O2 0.00139 0.00358 -0.00070
O3 0.00067 0.00136 0.00126
O4 0.00119 0.00218 -0.00112
Pb1 -0.00068 -0.00057 -0.00260
Pb2 -0.00148 0.00106 0.00212
Pb3 -0.00037 -0.00377 -0.00285
Pb4 0.00071 -0.00090 -0.00135
Pb5 -0.00063 0.00025 -0.00093
Pb6 -0.00191 0.00036 -0.00193
Pb7 -0.00045 0.00020 -0.00011
Pb8 -0.00200 -0.00077 0.00014
Pb9 -0.00126 0.00513 -0.00173
Pb10 -0.00022 -0.00262 -0.00315
Pb11 0.00076 -0.00350 0.00312
K1 -0.00086 0.00251 -0.00216
K2 0.00093 0.00060 0.00110
K3 0.00074 -0.00107 0.00054
K4 -0.00016 0.00023 -0.00043
K5 0.00020 0.00036 -0.00060
K6 0.00139 -0.00073 0.00095
K7 -0.00071 -0.00040 0.00083
K8 -0.00014 0.00007 -0.00013
K9 0.00097 0.00024 -0.00034
K10 0.00072 -0.00017 -0.00017
K11 -0.00011 0.00001 -0.00061
K12 -0.00061 0.00004 0.00105
K13 -0.00834 -0.01307 0.02324
K14 0.00051 -0.00017 -0.00046
K15 0.00024 0.00019 0.00002
K16 0.00014 -0.00078 -0.00025
Br1 0.00161 0.00024 -0.00333
Br2 -0.00011 0.00045 0.00032
Br3 -0.00070 0.00011 0.00012
Br4 -0.00019 0.00053 0.00019
Br5 -0.00022 -0.00083 0.00006
Br6 -0.00049 -0.00036 -0.00039
Br7 -0.00019 -0.00054 0.00000
Br8 -0.00029 0.00089 -0.00077
Br9 0.00312 0.00385 -0.00419
Br10 0.00009 0.00137 0.00233
Br11 -0.00062 0.00000 -0.00016
Br12 -0.00056 0.00049 -0.00021
Br13 -0.00060 -0.00060 -0.00016
Br14 0.00025 0.00167 -0.00157
Br15 0.00060 -0.00021 0.00065
Br16 -0.00042 0.00064 0.00018
Br17 -0.00027 -0.00018 0.00079
Br18 0.00003 0.00070 -0.00110
Br19 0.00186 0.00448 -0.00264
Br20 -0.00077 0.00082 -0.00235
Br21 0.00011 0.00028 -0.00016
Br22 0.00072 0.00017 0.00097
Br23 0.00129 -0.00219 -0.00331
Br24 0.00094 0.00086 0.00057
Br25 -0.00022 -0.00013 0.00071
Br26 0.00029 -0.00004 -0.00074
Br27 0.00011 -0.00038 -0.00027
Br28 0.00089 0.00071 0.00145
Br29 -0.00020 -0.00036 -0.00166
Br30 0.00041 -0.00003 0.00047
Br31 -0.00045 -0.00044 -0.00014
Br32 0.00044 -0.00052 0.00015
Ca1 0.00350 0.00133 0.00097

K14 moved by 0.01500 0.00000 0.00000; energy -249273.989771
O1 0.00068 0.00001 0.00022
O2 0.00124 0.00319 -0.00026
O3 -0.00101 -0.00013 0.00100
O4 0.00084 0.00257 -0.00124
Pb1 -0.00058 -0.00018 -0.00172
Pb2 -0.00143 0.00005 0.00115
Pb3 0.00442 -0.00346 0.00085
Pb4 0.00047 -0.00152 -0.00060
Pb5 -0.00084 0.00196 -0.00183
Pb6 -0.00019 -0.00062 0.00125
Pb7 -0.00063 0.00018 -0.00002
Pb8 -0.00039 0.00108 0.00092
Pb9 -0.00009 -0.00234 0.00053
Pb10 0.00243 -0.00200 -0.00205
Pb11 -0.00279 -0.00184 -0.00089
K1 0.00151 0.00167 0.00156
K2 0.00062 -0.00024 0.00036
K3 0.00045 -0.00012 -0.00060
K4 -0.00097 0.00152 0.00104
K5 0.00110 0.00018 0.00002
K6 0.00114 -0.00074 0.00075
K7 0.00008 0.00018 0.00002
K8 -0.00093 0.00026 -0.00016
K9 0.00033 0.00022 0.00049
K10 0.00167 -0.00067 -0.00040
K11 -0.00046 0.00018 0.00065
K12 -0.00016 -0.00029 0.00022
K13 0.00003 0.00066 -0.00031
K14 -0.01532 -0.00359 0.00365
K15 0.00017 -0.00108 0.00013
K16 0.00011 -0.00030 -0.00007
Br1 -0.00097 -0.00032 -0.00011
Br2 0.00119 0.00001 -0.00095
Br3 -0.00033 0.00025 -0.00062
Br4 0.00014 0.00033 0.00022
Br5 -0.00021 -0.00088 -0.00004
Br6 -0.00041 -0.00021 0.00008
Br7 -0.00050 0.00013 -0.00076
Br8 0.00419 -0.00079 -0.00360
Br9 -0.00075 0.00033 -0.00017
Br10 -0.00026 0.00063 0.00061
Br11 -0.00022 -0.00018 -0.00042
Br12 0.00013 0.00099 0.00107
Br13 -0.00085 -0.00115 -0.00051
Br14 0.00028 0.00096 -0.00061
Br15 -0.00002 -0.00042 0.00032
Br16 0.00237 0.00381 -0.00086
Br17 -0.00024 0.00010 -0.00018
Br18 0.00045 0.00081 -0.00026
Br19 -0.00052 -0.00034 -0.00065
Br20 -0.00030 0.00026 -0.00030
Br21 0.00189 -0.00014 -0.00008
Br22 0.00201 -0.00245 -0.00018
Br23 0.00034 -0.00037 -0.00024
Br24 0.00083 0.00101 0.00058
Br25 -0.00360 -0.00003 0.00079
Br26 -0.00011 0.00015 0.00062
Br27 -0.00046 -0.00057 -0.00013
Br28 0.00017 0.00036 0.00015
Br29 0.00142 -0.00056 0.00031
Br30 0.00146 0.00391 0.00032
Br31 -0.00011 0.00021 -0.00013
Br32 -0.00053 0.00035 0.00003
Ca1 0.00199 -0.00099 0.00100

K14 moved by -0.01500 0.00000 0.00000; energy -249273.989750
O1 0.00069 0.00005 0.00021
O2 0.00269 0.00239 -0.00124
O3 0.00241 0.00118 0.00016
O4 0.00089 0.00252 -0.00127
Pb1 -0.00054 -0.00073 -0.00209
Pb2 -0.00110 0.00010 0.00132
Pb3 -0.00649 -0.00241 -0.00003
Pb4 0.00007 -0.00137 -0.00065
Pb5 0.00008 -0.00183 0.00245
Pb6 0.00000 0.00009 0.00059
Pb7 -0.00018 0.00006 -0.00156
Pb8 -0.00378 -0.00133 0.00123
Pb9 0.00001 -0.00249 0.00003
Pb10 -0.00258 0.00051 -0.00233
Pb11 0.00278 -0.00367 -0.00049
K1 -0.00063 -0.00061 -0.00014
K2 0.00068 0.00001 0.00017
K3 -0.00050 -0.00066 0.00065
K4 0.00052 -0.00084 -0.00100
K5 -0.00089 0.00016 0.00004
K6 0.00121 -0.00075 0.00096
K7 0.00002 0.00019 0.00014
K8 0.00073 -0.00045 -0.00002
K9 0.00020 0.00013 0.00055
K10 -0.00008 0.00064 0.00108
K11 0.00030 -0.00034 -0.00108
K12 -0.00025 -0.00037 0.00032
K13 -0.00054 0.00049 -0.00071
K14 0.01695 0.00328 -0.00390
K15 0.00012 0.00139 0.00068
K16 0.00010 -0.00009 0.00028
Br1 0.00047 -0.00016 -0.00031
Br2 -0.00147 0.00078 0.00077
Br3 -0.00026 -0.00030 -0.00069
Br4 0.00005 0.00049 0.00046
Br5 0.00025 -0.00080 -0.00087
Br6 -0.00030 -0.00022 0.00002
Br7 0.00055 -0.00019 -0.00068
Br8 -0.00328 0.00241 0.00355
Br9 -0.00125 0.00057 -0.00003
Br10 0.00062 0.00108 0.00136
Br11 -0.00038 -0.00010 -0.00033
Br12 -0.00017 0.00049 0.00029
Br13 -0.00025 0.00001 -0.00051
Br14 -0.00002 0.00115 -0.00015
Br15 0.00014 -0.00066 0.00019
Br16 -0.00311 -0.00313 0.00079
Br17 -0.00011 -0.00001 0.00040
Br18 -0.00007 0.00084 -0.00058
Br19 -0.00014 -0.00038 -0.00083
Br20 -0.00012 0.00029 -0.00061
Br21 -0.00139 0.00117 -0.00137
Br22 -0.00118 0.00247 0.00107
Br23 0.00044 -0.00049 -0.00013
Br24 -0.00013 0.00130 -0.00017
Br25 0.00227 0.00026 -0.00091
Br26 0.00014 0.00025 0.00118
Br27 0.00004 0.00031 -0.00041
Br28 0.00038 0.00043 0.00053
Br29 -0.00237 0.00014 0.00172
Br30 -0.00111 -0.00376 0.00000
Br31 -0.00013 -0.00067 0.00001
Br32 -0.00067 0.00035 0.00003
Ca1 -0.00034 0.00081 0.00184

K14 moved by -0.00656 0.01349 0.00001; energy -249273.989666
O1 0.00068 0.00008 0.00025
O2 0.00302 0.00043 -0.00060
O3 0.00213 0.00066 -0.00014
O4 0.00085 0.00263 -0.00132
Pb1 -0.00047 -0.00044 -0.00196
Pb2 -0.00112 0.00008 0.00142
Pb3 -0.00217 -0.00487 0.00100
Pb4 0.00019 -0.00156 -0.00065
Pb5 0.00121 -0.00081 -0.00169
Pb6 -0.00041 0.00031 0.00081
Pb7 -0.00127 0.00270 0.00063
Pb8 -0.00223 0.00220 0.00123
Pb9 0.00001 -0.00253 0.00014
Pb10 -0.00408 0.00039 -0.00340
Pb11 0.00206 -0.00380 -0.00036
K1 0.00105 0.00001 0.00099
K2 0.00059 -0.00002 0.00014
K3 -0.00012 -0.00069 -0.00016
K4 0.00113 0.00157 0.00174
K5 -0.00055 0.00029 0.00003
K6 0.00120 -0.00078 0.00081
K7 0.00001 0.00020 0.00014
K8 0.00074 0.00148 -0.00109
K9 0.00028 0.00025 0.00055
K10 -0.00034 0.00017 0.00129
K11 0.00031 -0.00061 -0.00079
K12 -0.00017 -0.00029 0.00031
K13 -0.00043 0.00051 -0.00067
K14 0.00444 -0.02930 -0.00560
K15 -0.00075 0.00232 0.00053
K16 0.00007 -0.00011 0.00036
Br1 0.00026 0.00019 -0.00016
Br2 -0.00074 0.00192 0.00052
Br3 -0.00002 -0.00060 -0.00106
Br4 0.00006 0.00043 0.00038
Br5 -0.00028 -0.00056 -0.00014
Br6 -0.00029 -0.00022 0.00006
Br7 0.00037 -0.00040 -0.00072
Br8 -0.00261 0.00248 0.00290
Br9 -0.00120 0.00058 -0.00008
Br10 0.00034 0.00113 0.00094
Br11 -0.00048 -0.00015 -0.00057
Br12 -0.00008 0.00056 0.00041
Br13 -0.00076 -0.00086 -0.00049
Br14 0.00002 0.00126 -0.00033
Br15 0.00015 -0.00071 0.00019
Br16 -0.00059 0.00213 -0.00023
Br17 -0.00014 -0.00005 0.00035
Br18 0.00001 0.00094 -0.00013
Br19 -0.00024 -0.00039 -0.00081
Br20 -0.00016 0.00032 -0.00052
Br21 -0.00069 0.00243 -0.00135
Br22 -0.00053 0.00606 0.00193
Br23 0.00042 -0.00050 -0.00018
Br24 0.00041 0.00111 0.00038
Br25 -0.00032 0.00107 -0.00040
Br26 0.00019 -0.00039 0.00098
Br27 -0.00061 -0.00059 -0.00039
Br28 0.00036 -0.00009 0.00041
Br29 -0.00160 0.00093 0.00153
Br30 0.00350 0.01138 0.00067
Br31 0.00034 -0.00103 0.00016
Br32 -0.00069 0.00039 0.00002
Ca1 -0.00028 0.00075 0.00179

K14 moved by 0.00656 -0.01349 -0.00001; energy -249273.989680
O1 0.00068 -0.00001 0.00018
O2 0.00090 0.00515 -0.00090
O3 -0.00075 0.00037 0.00131
O4 0.00088 0.00247 -0.00119
Pb1 -0.00065 -0.00046 -0.00184
Pb2 -0.00141 0.00006 0.00105
Pb3 0.00013 -0.00099 -0.00018
Pb4 0.00036 -0.00133 -0.00060
Pb5 -0.00194 0.00093 0.00232
Pb6 0.00022 -0.00085 0.00103
Pb7 0.00046 -0.00245 -0.00219
Pb8 -0.00192 -0.00243 0.00091
Pb9 -0.00010 -0.00229 0.00042
Pb10 0.00396 -0.00186 -0.00098
Pb11 -0.00207 -0.00171 -0.00102
K1 -0.00018 0.00102 0.00043
K2 0.00071 -0.00022 0.00040
K3 0.00008 -0.00009 0.00020
K4 -0.00161 -0.00089 -0.00171
K5 0.00076 0.00004 0.00004
K6 0.00115 -0.00071 0.00090
K7 0.00009 0.00018 0.00002
K8 -0.00095 -0.00169 0.00093
K9 0.00025 0.00010 0.00049
K10 0.00194 -0.00019 -0.00061
K11 -0.00048 0.00045 0.00036
K12 -0.00024 -0.00037 0.00022
K13 -0.00009 0.00064 -0.00034
K14 -0.00347 0.02871 0.00544
K15 0.00104 -0.00201 0.00027
K16 0.00014 -0.00028 -0.00015
Br1 -0.00076 -0.00068 -0.00025
Br2 0.00046 -0.00112 -0.00069
Br3 -0.00057 0.00055 -0.00025
Br4 0.00012 0.00039 0.00030
Br5 0.00032 -0.00111 -0.00078
Br6 -0.00042 -0.00021 0.00004
Br7 -0.00032 0.00034 -0.00071
Br8 0.00353 -0.00090 -0.00299
Br9 -0.00080 0.00032 -0.00011
Br10 0.00003 0.00057 0.00102
Br11 -0.00012 -0.00012 -0.00018
Br12 0.00004 0.00092 0.00095
Br13 -0.00035 -0.00028 -0.00053
Br14 0.00024 0.00085 -0.00043
Br15 -0.00004 -0.00037 0.00032
Br16 0.00009 -0.00123 0.00011
Br17 -0.00021 0.00013 -0.00013
Br18 0.00037 0.00070 -0.00071
Br19 -0.00042 -0.00032 -0.00067
Br20 -0.00025 0.00023 -0.00039
Br21 0.00118 -0.00140 -0.00011
Br22 0.00158 -0.00646 -0.00108
Br23 0.00036 -0.00037 -0.00019
Br24 0.00029 0.00120 0.00003
Br25 -0.00103 -0.00084 0.00027
Br26 -0.00016 0.00078 0.00081
Br27 0.00018 0.00032 -0.00015
Br28 0.00019 0.00088 0.00027
Br29 0.00063 -0.00135 0.00046
Br30 -0.00291 -0.01070 -0.00030
Br31 -0.00058 0.00058 -0.00027
Br32 -0.00051 0.00030 0.00004
Ca1 0.00192 -0.00094 0.00104

K14 moved by -0.00317 -0.00381 0.01416; energy -249273.989728
O1 0.00095 0.00019 -0.00040
O2 0.00164 0.00323 -0.00014
O3 0.00043 -0.00024 0.00148
O4 0.00121 0.00260 -0.00206
Pb1 -0.00054 -0.00047 -0.00104
Pb2 -0.00118 0.00034 0.00244
Pb3 -0.00244 -0.00098 -0.00144
Pb4 -0.00006 -0.00126 0.00027
Pb5 -0.00287 -0.00420 0.00264
Pb6 0.00020 -0.00056 0.00140
Pb7 0.00017 0.00036 -0.00208
Pb8 -0.00272 -0.00086 0.00018
Pb9 0.00030 -0.00276 0.00117
Pb10 0.00088 -0.00145 -0.00346
Pb11 0.00011 -0.00223 0.00342
K1 0.00081 0.00100 -0.00007
K2 0.00077 -0.00031 0.00059
K3 -0.00072 -0.00087 0.00032
K4 0.00061 0.00178 -0.00035
K5 0.00018 0.00007 -0.00002
K6 0.00106 -0.00083 0.00154
K7 -0.00005 0.00022 0.00051
K8 -0.00019 -0.00164 -0.00018
K9 0.00023 0.00015 0.00098
K10 -0.00007 0.00072 0.00008
K11 0.00077 -0.00017 0.00098
K12 -0.00026 -0.00032 0.00055
K13 0.00019 0.00067 0.00001
K14 0.00858 0.00501 -0.01835
K15 0.00024 -0.00032 -0.00024
K16 0.00002 0.00014 0.00105
Br1 -0.00001 -0.00008 0.00049
Br2 -0.00067 0.00152 0.00374
Br3 -0.00020 -0.00007 -0.00067
Br4 0.00029 0.00016 -0.00070
Br5 0.00079 -0.00079 -0.00132
Br6 -0.00040 -0.00016 -0.00043
Br7 0.00017 0.00002 0.00014
Br8 -0.00399 0.00257 0.00602
Br9 -0.00166 0.00097 -0.00106
Br10 0.00005 0.00064 0.00115
Br11 -0.00072 -0.00033 -0.00091
Br12 -0.00022 0.00007 -0.00022
Br13 0.00009 0.00058 -0.00042
Br14 -0.00009 0.00020 -0.00072
Br15 0.00031 -0.00064 0.00001
Br16 -0.00126 -0.00185 0.00158
Br17 -0.00023 0.00000 -0.00052
Br18 0.00042 0.00133 -0.00105
Br19 -0.00017 -0.00045 -0.00094
Br20 0.00001 0.00036 -0.00093
Br21 0.00016 -0.00016 0.00120
Br22 0.00036 -0.00041 0.00158
Br23 0.00028 -0.00046 -0.00075
Br24 -0.00007 0.00166 -0.00054
Br25 0.00113 -0.00017 0.00062
Br26 -0.00001 0.00034 0.00072
Br27 -0.00002 0.00004 0.00004
Br28 0.00052 0.00080 0.00081
Br29 -0.00001 -0.00074 0.00130
Br30 -0.00100 -0.00326 0.00091
Br31 -0.00031 -0.00038 0.00014
Br32 -0.00088 0.00046 -0.00048
Ca1 -0.00091 0.00121 0.00142

K14 moved by 0.00317 0.00381 -0.01416; energy -249273.989732
O1 0.00041 -0.00012 0.00083
O2 0.00229 0.00234 -0.00136
O3 0.00096 0.00127 -0.00032
O4 0.00052 0.00249 -0.00046
Pb1 -0.00058 -0.00043 -0.00276
Pb2 -0.00135 -0.00020 0.00003
Pb3 0.00040 -0.00488 0.00226
Pb4 0.00061 -0.00163 -0.00151
Pb5 0.00218 0.00438 -0.00204
Pb6 -0.00039 0.00003 0.00044
Pb7 -0.00098 -0.00011 0.00049
Pb8 -0.00145 0.00063 0.00198
Pb9 -0.00038 -0.00207 -0.00062
Pb10 -0.00104 -0.00002 -0.00094
Pb11 -0.00011 -0.00327 -0.00478
K1 0.00006 0.00004 0.00148
K2 0.00053 0.00008 -0.00005
K3 0.00066 0.00009 -0.00028
K4 -0.00107 -0.00110 0.00040
K5 0.00003 0.00026 0.00009
K6 0.00128 -0.00066 0.00017
K7 0.00015 0.00015 -0.00034
K8 -0.00001 0.00143 0.00000
K9 0.00030 0.00020 0.00006
K10 0.00167 -0.00074 0.00062
K11 -0.00095 0.00001 -0.00142
K12 -0.00015 -0.00034 -0.00001
K13 -0.00070 0.00048 -0.00103
K14 -0.00712 -0.00555 0.01819
K15 0.00006 0.00062 0.00105
K16 0.00019 -0.00053 -0.00083
Br1 -0.00049 -0.00040 -0.00090
Br2 0.00048 -0.00080 -0.00426
Br3 -0.00039 0.00002 -0.00065
Br4 -0.00011 0.00066 0.00138
Br5 -0.00076 -0.00089 0.00041
Br6 -0.00031 -0.00027 0.00054
Br7 -0.00012 -0.00008 -0.00157
Br8 0.00471 -0.00085 -0.00590
Br9 -0.00034 -0.00007 0.00087
Br10 0.00031 0.00106 0.00081
Br11 0.00012 0.00005 0.00016
Br12 0.00018 0.00141 0.00158
Br13 -0.00121 -0.00174 -0.00059
Br14 0.00035 0.00191 -0.00004
Br15 -0.00019 -0.00044 0.00050
Br16 0.00071 0.00272 -0.00170
Br17 -0.00012 0.00009 0.00074
Br18 -0.00003 0.00032 0.00020
Br19 -0.00049 -0.00027 -0.00054
Br20 -0.00043 0.00019 0.00002
Br21 0.00042 0.00113 -0.00258
Br22 0.00043 0.00055 -0.00067
Br23 0.00049 -0.00040 0.00038
Br24 0.00078 0.00065 0.00095
Br25 -0.00248 0.00041 -0.00076
Br26 0.00004 0.00005 0.00108
Br27 -0.00041 -0.00030 -0.00058
Br28 0.00004 -0.00001 -0.00014
Br29 -0.00090 0.00031 0.00078
Br30 0.00137 0.00337 -0.00056
Br31 0.00007 -0.00008 -0.00025
Br32 -0.00032 0.00024 0.00054
Ca1 0.00255 -0.00139 0.00142

K15 moved by 0.01500 0.00000 0.00000; energy -249273.989685
O1 0.00067 0.00001 0.00026
O2 0.00305 0.00063 -0.00329
O3 0.00063 -0.00178 0.00035
O4 0.00088 0.00237 -0.00102
Pb1 -0.00006 -0.00004 -0.00264
Pb2 -0.00125 0.00003 0.00120
Pb3 -0.00041 -0.00110 0.00074
Pb4 0.00032 -0.00136 -0.00071
Pb5 0.00096 -0.00114 -0.00109
Pb6 -0.00332 0.00012 0.00051
Pb7 -0.00003 0.00035 0.00542
Pb8 0.00309 0.00391 0.00138
Pb9 -0.00013 -0.00235 0.00062
Pb10 -0.00284 0.00242 -0.00129
Pb11 -0.00017 -0.00293 -0.00063
K1 0.00178 0.00060 0.00069
K2 0.00060 -0.00022 0.00006
K3 -0.00001 -0.00024 0.00006
K4 0.00041 -0.00009 0.00020
K5 0.00150 0.00160 0.00165
K6 0.00119 -0.00076 0.00079
K7 0.00000 0.00018 -0.00003
K8 0.00119 -0.00129 -0.00130
K9 0.00052 0.00028 0.00075
K10 0.00014 0.00061 0.00033
K11 -0.00008 -0.00011 -0.00015
K12 -0.00006 -0.00037 0.00032
K13 -0.00015 0.00066 -0.00056
K14 0.00064 -0.00122 -0.00023
K15 -0.02642 -0.00588 0.01061
K16 0.00005 -0.00033 0.00024
Br1 -0.00043 -0.00103 -0.00020
Br2 -0.00001 0.00077 -0.00018
Br3 0.00169 -0.00026 -0.00169
Br4 0.00004 0.00044 0.00044
Br5 -0.00046 -0.00075 -0.00010
Br6 -0.00032 -0.00020 0.00015
Br7 0.00619 0.00159 -0.00147
Br8 0.00108 0.00069 -0.00019
Br9 -0.00099 0.00047 -0.00011
Br10 0.00010 0.00062 0.00094
Br11 -0.00065 -0.00015 -0.00046
Br12 0.00033 0.00072 0.00089
Br13 -0.00137 -0.00058 -0.00049
Br14 0.00002 0.00127 -0.00059
Br15 0.00031 -0.00060 0.00057
Br16 -0.00078 0.00019 -0.00010
Br17 0.00002 -0.00001 -0.00019
Br18 0.00011 0.00095 -0.00030
Br19 -0.00061 -0.00037 -0.00022
Br20 -0.00019 0.00021 -0.00042
Br21 0.00140 0.00035 -0.00065
Br22 0.00308 -0.00142 0.00078
Br23 0.00059 -0.00055 -0.00008
Br24 0.00078 0.00105 0.00061
Br25 -0.00129 0.00005 -0.00017
Br26 0.00022 -0.00037 0.00035
Br27 -0.00115 -0.00021 -0.00066
Br28 0.00805 0.00399 -0.00753
Br29 -0.00037 -0.00011 0.00085
Br30 0.00117 -0.00058 -0.00030
Br31 0.00157 -0.00038 -0.00134
Br32 -0.00059 0.00039 0.00002
Ca1 -0.00020 0.00126 -0.00144

K15 moved by -0.01500 0.00000 0.00000; energy -249273.989681
O1 0.00069 0.00006 0.00016
O2 0.00103 0.00502 0.00187
O3 0.00076 0.00279 0.00080
O4 0.00086 0.00274 -0.00149
Pb1 -0.00107 -0.00088 -0.00114
Pb2 -0.00127 0.00012 0.00127
Pb3 -0.00164 -0.00476 0.00007
Pb4 0.00023 -0.00152 -0.00054
Pb5 -0.00170 0.00127 0.00171
Pb6 0.00314 -0.00066 0.00134
Pb7 -0.00079 -0.00009 -0.00694
Pb8 -0.00720 -0.00407 0.00077
Pb9 0.00005 -0.00248 -0.00005
Pb10 0.00268 -0.00390 -0.00311
Pb11 0.00016 -0.00258 -0.00074
K1 -0.00090 0.00044 0.00072
K2 0.00070 -0.00001 0.00046
K3 -0.00004 -0.00054 -0.00001
K4 -0.00088 0.00078 -0.00016
K5 -0.00129 -0.00128 -0.00160
K6 0.00116 -0.00072 0.00091
K7 0.00012 0.00019 0.00020
K8 -0.00140 0.00110 0.00115
K9 0.00002 0.00008 0.00029
K10 0.00145 -0.00062 0.00036
K11 -0.00010 -0.00005 -0.00027
K12 -0.00036 -0.00029 0.00021
K13 -0.00036 0.00049 -0.00045
K14 0.00059 0.00075 0.00010
K15 0.02657 0.00605 -0.00976
K16 0.00017 -0.00006 -0.00002
Br1 -0.00007 0.00055 -0.00021
Br2 -0.00026 0.00002 0.00002
Br3 -0.00232 0.00023 0.00033
Br4 0.00014 0.00037 0.00024
Br5 0.00050 -0.00093 -0.00081
Br6 -0.00039 -0.00022 -0.00005
Br7 -0.00657 -0.00182 0.00021
Br8 -0.00010 0.00088 -0.00002
Br9 -0.00100 0.00043 -0.00009
Br10 0.00026 0.00109 0.00102
Br11 0.00005 -0.00013 -0.00029
Br12 -0.00037 0.00077 0.00046
Br13 0.00026 -0.00056 -0.00053
Br14 0.00024 0.00085 -0.00017
Br15 -0.00020 -0.00048 -0.00006
Br16 0.00029 0.00070 -0.00001
Br17 -0.00037 0.00009 0.00041
Br18 0.00027 0.00070 -0.00054
Br19 -0.00005 -0.00035 -0.00127
Br20 -0.00022 0.00034 -0.00049
Br21 -0.00076 0.00064 -0.00066
Br22 -0.00230 0.00158 0.00013
Br23 0.00019 -0.00031 -0.00029
Br24 -0.00007 0.00126 -0.00020
Br25 -0.00006 0.00019 0.00005
Br26 -0.00019 0.00076 0.00144
Br27 0.00073 -0.00006 0.00011
Br28 -0.00726 -0.00306 0.00787
Br29 -0.00060 -0.00030 0.00112
Br30 -0.00062 0.00064 0.00064
Br31 -0.00179 -0.00008 0.00120
Br32 -0.00061 0.00030 0.00004
Ca1 0.00186 -0.00144 0.00427

K15 moved by -0.00656 0.01349 0.00001; energy -249273.989714
O1 0.00071 0.00001 0.00009
O2 -0.00072 0.00562 -0.00124
O3 -0.00137 -0.00060 0.00133
O4 0.00086 0.00251 -0.00133
Pb1 -0.00061 -0.00039 -0.00162
Pb2 -0.00127 0.00010 0.00131
Pb3 0.00068 -0.00090 -0.00043
Pb4 0.00031 -0.00133 -0.00046
Pb5 -0.00143 0.00023 0.00158
Pb6 0.00142 -0.00148 0.00063
Pb7 0.00021 -0.00294 -0.00297
Pb8 -0.00090 -0.00194 0.00040
Pb9 -0.00009 -0.00232 0.00049
Pb10 0.00387 0.00170 0.00009
Pb11 -0.00060 -0.00254 -0.00109
K1 -0.00006 0.00070 0.00043
K2 0.00064 -0.00003 0.00054
K3 0.00012 -0.00026 0.00002
K4 -0.00114 0.00084 -0.00045
K5 0.00093 -0.00046 0.00023
K6 0.00117 -0.00072 0.00091
K7 0.00009 0.00019 0.00008
K8 -0.00167 0.00005 0.00108
K9 0.00008 0.00004 0.00034
K10 0.00177 0.00118 -0.00074
K11 -0.00032 0.00035 0.00055
K12 -0.00024 -0.00033 0.00026
K13 -0.00026 0.00058 -0.00050
K14 -0.00051 0.00181 -0.00025
K15 0.00645 -0.02172 -0.00653
K16 0.00009 -0.00006 0.00002
Br1 -0.00056 -0.00043 -0.00008
Br2 0.00026 -0.00034 0.00008
Br3 -0.00160 0.00122 -0.00014
Br4 0.00012 0.00041 0.00027
Br5 0.00025 -0.00092 -0.00076
Br6 -0.00038 -0.00024 0.00000
Br7 -0.00109 0.00084 -0.00053
Br8 0.00069 0.00013 0.00107
Br9 -0.00089 0.00036 -0.00006
Br10 -0.00007 0.00046 0.00083
Br11 -0.00014 -0.00026 -0.00032
Br12 -0.00016 0.00098 0.00052
Br13 -0.00027 -0.00022 -0.00051
Br14 0.00015 0.00108 -0.00038
Br15 -0.00014 -0.00049 0.00026
Br16 0.00019 -0.00006 0.00004
Br17 -0.00024 0.00031 -0.00012
Br18 0.00029 0.00065 -0.00053
Br19 -0.00026 -0.00026 -0.00076
Br20 -0.00024 0.00029 -0.00043
Br21 -0.00027 0.00964 0.00358
Br22 -0.00285 0.00517 -0.00007
Br23 0.00037 -0.00041 -0.00007
Br24 0.00007 0.00157 -0.00008
Br25 -0.00061 -0.00028 -0.00005
Br26 -0.00019 0.00058 0.00070
Br27 -0.00014 0.00017 -0.00018
Br28 -0.00017 0.00047 0.00093
Br29 -0.00025 -0.00061 0.00072
Br30 -0.00023 0.00165 0.00085
Br31 -0.00120 0.00127 0.00225
Br32 -0.00058 0.00031 -0.00004
Ca1 0.00192 -0.00093 0.00026

K15 moved by 0.00656 -0.01349 -0.00001; energy -249273.989712
O1 0.00065 0.00006 0.00034
O2 0.00467 -0.00003 -0.00025
O3 0.00276 0.00164 -0.00017
O4 0.00086 0.00258 -0.00118
Pb1 -0.00051 -0.00051 -0.00218
Pb2 -0.00126 0.00004 0.00116
Pb3 -0.00273 -0.00495 0.00125
Pb4 0.00024 -0.00156 -0.00079
Pb5 0.00070 -0.00010 -0.00096
Pb6 -0.00160 0.00095 0.00122
Pb7 -0.00106 0.00321 0.00138
Pb8 -0.00330 0.00170 0.00175
Pb9 0.00001 -0.00250 0.00007
Pb10 -0.00398 -0.00316 -0.00444
Pb11 0.00060 -0.00296 -0.00028
K1 0.00094 0.00034 0.00098
K2 0.00067 -0.00021 -0.00001
K3 -0.00017 -0.00052 0.00003
K4 0.00067 -0.00016 0.00048
K5 -0.00072 0.00080 -0.00016
K6 0.00118 -0.00076 0.00080
K7 0.00001 0.00019 0.00009
K8 0.00145 -0.00025 -0.00124
K9 0.00045 0.00032 0.00070
K10 -0.00016 -0.00119 0.00142
K11 0.00014 -0.00051 -0.00098
K12 -0.00018 -0.00033 0.00027
K13 -0.00025 0.00057 -0.00051
K14 0.00174 -0.00229 0.00013
K15 -0.00598 0.02207 0.00751
K16 0.00013 -0.00034 0.00020
Br1 0.00006 -0.00006 -0.00033
Br2 -0.00054 0.00113 -0.00023
Br3 0.00098 -0.00125 -0.00121
Br4 0.00006 0.00041 0.00041
Br5 -0.00022 -0.00075 -0.00015
Br6 -0.00033 -0.00019 0.00010
Br7 0.00117 -0.00089 -0.00091
Br8 0.00030 0.00144 -0.00129
Br9 -0.00111 0.00054 -0.00014
Br10 0.00043 0.00125 0.00113
Br11 -0.00046 -0.00002 -0.00042
Br12 0.00012 0.00050 0.00083
Br13 -0.00084 -0.00093 -0.00051
Br14 0.00010 0.00103 -0.00038
Br15 0.00025 -0.00059 0.00025
Br16 -0.00068 0.00096 -0.00015
Br17 -0.00011 -0.00022 0.00034
Br18 0.00009 0.00100 -0.00031
Br19 -0.00040 -0.00046 -0.00072
Br20 -0.00018 0.00026 -0.00048
Br21 0.00086 -0.00923 -0.00520
Br22 0.00345 -0.00458 0.00101
Br23 0.00041 -0.00045 -0.00030
Br24 0.00063 0.00074 0.00049
Br25 -0.00074 0.00050 -0.00008
Br26 0.00022 -0.00019 0.00109
Br27 -0.00029 -0.00044 -0.00036
Br28 0.00066 0.00030 -0.00019
Br29 -0.00073 0.00020 0.00124
Br30 0.00074 -0.00158 -0.00051
Br31 0.00097 -0.00173 -0.00235
Br32 -0.00062 0.00038 0.00011
Ca1 -0.00028 0.00077 0.00256

K15 moved by -0.00317 -0.00381 0.01416; energy -249273.989620
O1 0.00088 0.00010 -0.00049
O2 -0.00025 0.00114 0.00261
O3 0.00035 0.00085 0.00193
O4 0.00120 0.00298 -0.00227
Pb1 -0.00123 -0.00100 -0.00056
Pb2 -0.00121 0.00022 0.00252
Pb3 -0.00081 -0.00350 -0.00076
Pb4 0.00008 -0.00151 0.00014
Pb5 -0.00165 0.00130 -0.00039
Pb6 -0.00035 0.00041 0.00508
Pb7 0.00492 0.00068 0.00162
Pb8 -0.00365 -0.00124 -0.00327
Pb9 -0.00008 -0.00231 0.00149
Pb10 0.00069 0.00090 -0.00387
Pb11 0.00060 -0.00292 0.00043
K1 0.00002 0.00024 0.00078
K2 0.00063 0.00014 0.00120
K3 -0.00011 -0.00045 0.00004
K4 0.00013 0.00003 -0.00049
K5 0.00086 0.00078 -0.00078
K6 0.00111 -0.00071 0.00128
K7 -0.00010 0.00012 0.00068
K8 -0.00122 0.00100 -0.00007
K9 0.00059 0.00035 0.00104
K10 0.00065 -0.00168 0.00024
K11 -0.00006 0.00009 -0.00002
K12 -0.00026 -0.00028 0.00065
K13 -0.00027 0.00052 -0.00011
K14 0.00066 -0.00047 -0.00065
K15 0.01673 0.00547 -0.03198
K16 0.00018 -0.00048 0.00045
Br1 -0.00010 0.00036 0.00015
Br2 -0.00016 0.00040 0.00011
Br3 0.00013 -0.00043 -0.00072
Br4 0.00018 0.00030 -0.00038
Br5 0.00020 -0.00093 -0.00062
Br6 -0.00045 -0.00015 -0.00044
Br7 -0.00314 -0.00130 0.00148
Br8 -0.00023 0.00197 -0.00107
Br9 -0.00129 0.00054 -0.00059
Br10 0.00021 0.00110 0.00129
Br11 -0.00040 0.00011 -0.00074
Br12 -0.00056 0.00082 -0.00049
Br13 -0.00045 -0.00069 -0.00022
Br14 0.00000 0.00109 -0.00073
Br15 0.00033 0.00000 -0.00024
Br16 -0.00002 0.00052 0.00040
Br17 -0.00030 -0.00057 -0.00060
Br18 0.00032 0.00069 -0.00078
Br19 0.00017 -0.00020 -0.00144
Br20 -0.00011 0.00028 -0.00088
Br21 0.00000 0.00185 0.00130
Br22 0.00058 -0.00097 0.00171
Br23 0.00000 -0.00014 -0.00131
Br24 0.00096 0.00055 0.00012
Br25 -0.00033 0.00025 0.00061
Br26 -0.00014 -0.00034 0.00015
Br27 -0.00063 -0.00062 0.00022
Br28 -0.00881 -0.00366 0.01189
Br29 -0.00051 -0.00023 0.00095
Br30 0.00000 -0.00012 0.00177
Br31 -0.00269 0.00121 0.00769
Br32 -0.00074 0.00036 -0.00030
Ca1 -0.00102 -0.00287 0.00519

K15 moved by 0.00317 0.00381 -0.01416; energy -249273.989610
O1 0.00049 -0.00003 0.00092
O2 0.00420 0.00444 -0.00409
O3 0.00105 0.00017 -0.00077
O4 0.00052 0.00211 -0.00025
Pb1 0.00011 0.00010 -0.00324
Pb2 -0.00132 -0.00008 -0.00004
Pb3 -0.00123 -0.00235 0.00157
Pb4 0.00047 -0.00138 -0.00139
Pb5 0.00092 -0.00118 0.00103
Pb6 0.00016 -0.00095 -0.00329
Pb7 -0.00568 -0.00042 -0.00318
Pb8 -0.00053 0.00101 0.00544
Pb9 0.00000 -0.00252 -0.00093
Pb10 -0.00085 -0.00238 -0.00054
Pb11 -0.00060 -0.00259 -0.00180
K1 0.00086 0.00080 0.00063
K2 0.00067 -0.00037 -0.00067
K3 0.00007 -0.00034 0.00000
K4 -0.00059 0.00065 0.00053
K5 -0.00064 -0.00045 0.00086
K6 0.00124 -0.00077 0.00042
K7 0.00021 0.00025 -0.00052
K8 0.00101 -0.00120 -0.00011
K9 -0.00007 0.00001 0.00000
K10 0.00094 0.00168 0.00046
K11 -0.00011 -0.00025 -0.00040
K12 -0.00015 -0.00037 -0.00011
K13 -0.00024 0.00062 -0.00091
K14 0.00057 0.00000 0.00053
K15 -0.01675 -0.00552 0.03280
K16 0.00004 0.00009 -0.00023
Br1 -0.00039 -0.00084 -0.00056
Br2 -0.00012 0.00039 -0.00028
Br3 -0.00077 0.00041 -0.00068
Br4 0.00001 0.00052 0.00106
Br5 -0.00016 -0.00075 -0.00030
Br6 -0.00026 -0.00028 0.00054
Br7 0.00303 0.00119 -0.00286
Br8 0.00121 -0.00039 0.00085
Br9 -0.00070 0.00036 0.00039
Br10 0.00015 0.00061 0.00066
Br11 -0.00020 -0.00039 -0.00001
Br12 0.00052 0.00066 0.00183
Br13 -0.00065 -0.00045 -0.00080
Br14 0.00025 0.00103 -0.00003
Br15 -0.00022 -0.00108 0.00075
Br16 -0.00047 0.00038 -0.00051
Br17 -0.00005 0.00066 0.00082
Br18 0.00006 0.00096 -0.00006
Br19 -0.00082 -0.00052 -0.00004
Br20 -0.00031 0.00027 -0.00003
Br21 0.00064 -0.00089 -0.00262
Br22 0.00022 0.00105 -0.00081
Br23 0.00078 -0.00072 0.00095
Br24 -0.00026 0.00176 0.00029
Br25 -0.00103 -0.00002 -0.00074
Br26 0.00017 0.00073 0.00164
Br27 0.00020 0.00035 -0.00076
Br28 0.00997 0.00468 -0.01177
Br29 -0.00047 -0.00019 0.00103
Br30 0.00039 0.00026 -0.00146
Br31 0.00234 -0.00153 -0.00731
Br32 -0.00046 0.00033 0.00036
Ca1 0.00263 0.00265 -0.00231

K16 moved by 0.01500 0.00000 0.00000; energy -249273.989568
O1 -0.00130 0.00036 0.00128
O2 0.00199 0.00280 -0.00090
O3 0.00062 0.00044 0.00042
O4 -0.00197 0.00342 -0.00064
Pb1 0.00559 -0.00047 -0.00211
Pb2 0.00219 -0.00015 0.00242
Pb3 -0.00087 -0.00286 0.00035
Pb4 0.00469 -0.00127 -0.00128
Pb5 -0.00109 -0.00004 0.00091
Pb6 -0.00105 -0.00368 0.00144
Pb7 -0.00037 0.00013 -0.00053
Pb8 -0.00191 0.00000 0.00133
Pb9 0.00228 -0.00328 0.00049
Pb10 -0.00013 -0.00073 -0.00203
Pb11 0.00011 -0.00235 -0.00051
K1 0.00038 0.00051 0.00071
K2 0.00120 0.00002 -0.00013
K3 -0.00009 -0.00040 0.00007
K4 -0.00011 0.00062 -0.00124
K5 0.00023 0.00022 0.00016
K6 0.00032 -0.00017 0.00069
K7 0.00126 -0.00093 -0.00101
K8 -0.00011 -0.00009 -0.00017
K9 0.00019 0.00147 0.00055
K10 0.00104 0.00016 0.00180
K11 0.00181 -0.00222 -0.00182
K12 -0.00121 -0.00033 0.00072
K13 -0.00030 0.00044 -0.00058
K14 0.00062 -0.00027 -0.00016
K15 0.00009 0.00010 0.00045
K16 -0.04193 0.00693 0.00208
Br1 -0.00027 -0.00019 -0.00017
Br2 0.00110 0.00044 -0.00056
Br3 0.00059 -0.00036 -0.00085
Br4 -0.00030 0.00011 0.00023
Br5 -0.00002 -0.00183 -0.00118
Br6 0.00395 0.00195 -0.00530
Br7 0.00001 -0.00001 -0.00069
Br8 0.00046 0.00078 -0.00014
Br9 -0.00147 0.00047 -0.00010
Br10 -0.00070 0.00103 0.00102
Br11 0.00832 0.00284 -0.00311
Br12 -0.00072 0.00056 0.00020
Br13 -0.00070 -0.00098 -0.00048
Br14 0.00003 0.00080 -0.00064
Br15 0.01421 -0.00512 0.00516
Br16 -0.00036 0.00044 0.00002
Br17 -0.00022 0.00055 0.00038
Br18 0.00031 0.00048 -0.00018
Br19 -0.00032 -0.00019 -0.00039
Br20 -0.00022 0.00065 -0.00053
Br21 0.00025 0.00061 -0.00049
Br22 0.00052 0.00001 0.00044
Br23 0.00155 -0.00066 -0.00033
Br24 0.00023 0.00166 0.00039
Br25 -0.00058 0.00009 -0.00015
Br26 -0.00014 0.00018 0.00064
Br27 -0.00019 -0.00013 -0.00035
Br28 -0.00014 0.00067 -0.00015
Br29 -0.00046 -0.00028 0.00094
Br30 0.00022 0.00008 0.00000
Br31 -0.00020 -0.00019 -0.00003
Br32 0.00201 -0.00266 0.00221
Ca1 0.00109 -0.00020 0.00140

K16 moved by -0.01500 0.00000 0.00000; energy -249273.989566
O1 0.00266 -0.00030 -0.00085
O2 0.00194 0.00276 -0.00061
O3 0.00078 0.00059 0.00074
O4 0.00369 0.00169 -0.00188
Pb1 -0.00672 -0.00044 -0.00168
Pb2 -0.00475 0.00030 0.00004
Pb3 -0.00117 -0.00299 0.00047
Pb4 -0.00412 -0.00161 0.00002
Pb5 0.00035 0.00016 -0.00027
Pb6 0.00084 0.00313 0.00039
Pb7 -0.00044 0.00011 -0.00104
Pb8 -0.00226 -0.00022 0.00081
Pb9 -0.00235 -0.00154 0.00006
Pb10 -0.00003 -0.00073 -0.00235
Pb11 -0.00012 -0.00316 -0.00087
K1 0.00050 0.00053 0.00070
K2 0.00010 -0.00026 0.00067
K3 0.00005 -0.00038 -0.00003
K4 -0.00035 0.00006 0.00129
K5 -0.00002 0.00011 -0.00009
K6 0.00203 -0.00132 0.00103
K7 -0.00115 0.00129 0.00116
K8 -0.00009 -0.00011 -0.00001
K9 0.00034 -0.00112 0.00049
K10 0.00055 -0.00017 -0.00109
K11 -0.00199 0.00209 0.00141
K12 0.00079 -0.00034 -0.00018
K13 -0.00022 0.00071 -0.00043
K14 0.00061 -0.00020 0.00004
K15 0.00021 0.00020 0.00035
K16 0.04199 -0.00694 -0.00196
Br1 -0.00022 -0.00029 -0.00024
Br2 -0.00137 0.00034 0.00036
Br3 -0.00118 0.00031 -0.00047
Br4 0.00049 0.00071 0.00045
Br5 0.00007 0.00015 0.00025
Br6 -0.00446 -0.00227 0.00517
Br7 0.00004 -0.00004 -0.00075
Br8 0.00052 0.00079 -0.00007
Br9 -0.00052 0.00043 -0.00010
Br10 0.00106 0.00068 0.00093
Br11 -0.00962 -0.00339 0.00254
Br12 0.00069 0.00093 0.00116
Br13 -0.00040 -0.00016 -0.00054
Br14 0.00023 0.00131 -0.00011
Br15 -0.01329 0.00366 -0.00439
Br16 -0.00014 0.00046 -0.00013
Br17 -0.00013 -0.00047 -0.00016
Br18 0.00007 0.00117 -0.00065
Br19 -0.00034 -0.00053 -0.00109
Br20 -0.00020 -0.00011 -0.00039
Br21 0.00039 0.00032 -0.00085
Br22 0.00028 0.00010 0.00046
Br23 -0.00077 -0.00017 -0.00002
Br24 0.00047 0.00066 0.00002
Br25 -0.00078 0.00014 0.00002
Br26 0.00017 0.00021 0.00116
Br27 -0.00024 -0.00013 -0.00019
Br28 0.00070 0.00012 0.00084
Br29 -0.00052 -0.00013 0.00104
Br30 0.00017 0.00006 0.00031
Br31 -0.00004 -0.00027 -0.00008
Br32 -0.00334 0.00352 -0.00227
Ca1 0.00055 0.00001 0.00143

K16 moved by -0.00656 0.01349 0.00001; energy -249273.989654
O1 0.00166 0.00001 -0.00017
O2 0.00191 0.00278 -0.00057
O3 0.00068 0.00067 0.00071
O4 0.00227 0.00304 -0.00233
Pb1 -0.00345 0.00000 -0.00158
Pb2 -0.00317 -0.00102 0.00129
Pb3 -0.00096 -0.00310 0.00036
Pb4 -0.00040 -0.00234 0.00026
Pb5 -0.00007 0.00176 0.00117
Pb6 -0.00306 0.00502 -0.00121
Pb7 -0.00043 0.00007 -0.00090
Pb8 -0.00224 -0.00026 0.00063
Pb9 -0.00280 -0.00019 0.00006
Pb10 -0.00001 -0.00076 -0.00235
Pb11 0.00013 -0.00263 -0.00065
K1 0.00048 0.00054 0.00079
K2 0.00055 -0.00010 0.00025
K3 -0.00002 -0.00032 -0.00005
K4 -0.00009 -0.00027 0.00001
K5 0.00039 0.00050 0.00003
K6 0.00188 0.00078 -0.00006
K7 -0.00147 0.00038 0.00123
K8 -0.00009 -0.00015 -0.00011
K9 0.00142 0.00095 0.00031
K10 0.00089 -0.00071 -0.00051
K11 -0.00290 0.00134 0.00146
K12 0.00024 -0.00087 -0.00061
K13 -0.00023 0.00094 0.00016
K14 0.00052 -0.00018 0.00029
K15 0.00005 0.00025 0.00010
K16 0.02453 -0.02152 0.00208
Br1 -0.00024 -0.00028 -0.00024
Br2 -0.00106 0.00200 0.00305
Br3 -0.00053 -0.00097 0.00024
Br4 0.00016 0.00033 0.00013
Br5 -0.00056 -0.00143 -0.00085
Br6 -0.00069 0.00079 -0.00049
Br7 0.00002 -0.00009 -0.00066
Br8 0.00052 0.00078 -0.00012
Br9 -0.00066 -0.00007 -0.00015
Br10 0.00054 0.00110 0.00115
Br11 -0.00076 0.00011 -0.00007
Br12 0.00033 0.00091 0.00092
Br13 -0.00087 -0.00111 -0.00051
Br14 -0.00004 0.00117 -0.00050
Br15 -0.01102 0.00330 -0.00334
Br16 -0.00016 0.00054 -0.00007
Br17 -0.00025 -0.00115 -0.00022
Br18 0.00006 0.00077 -0.00035
Br19 -0.00025 -0.00021 -0.00099
Br20 0.00011 -0.00041 -0.00052
Br21 0.00061 0.00013 -0.00083
Br22 0.00031 0.00031 0.00046
Br23 0.00025 0.00451 0.00310
Br24 0.00150 -0.00066 -0.00017
Br25 -0.00100 0.00019 -0.00025
Br26 0.00017 0.00015 0.00119
Br27 -0.00020 -0.00012 -0.00012
Br28 0.00106 0.00022 0.00115
Br29 -0.00053 -0.00022 0.00094
Br30 0.00024 -0.00006 0.00010
Br31 -0.00009 -0.00019 -0.00003
Br32 -0.00382 0.00510 -0.00346
Ca1 0.00061 -0.00003 0.00142

K16 moved by 0.00656 -0.01349 -0.00001; energy -249273.989658
O1 -0.00029 0.00006 0.00059
O2 0.00203 0.00279 -0.00093
O3 0.00072 0.00035 0.00045
O4 -0.00055 0.00206 -0.00019
Pb1 0.00234 -0.00090 -0.00222
Pb2 0.00063 0.00116 0.00118
Pb3 -0.00108 -0.00275 0.00046
Pb4 0.00094 -0.00055 -0.00152
Pb5 -0.00066 -0.00164 -0.00053
Pb6 0.00290 -0.00560 0.00307
Pb7 -0.00039 0.00018 -0.00066
Pb8 -0.00192 0.00004 0.00152
Pb9 0.00272 -0.00464 0.00050
Pb10 -0.00015 -0.00070 -0.00204
Pb11 -0.00014 -0.00288 -0.00072
K1 0.00040 0.00050 0.00062
K2 0.00075 -0.00013 0.00029
K3 -0.00003 -0.00046 0.00009
K4 -0.00037 0.00095 0.00002
K5 -0.00018 -0.00017 0.00004
K6 0.00048 -0.00225 0.00175
K7 0.00159 -0.00001 -0.00108
K8 -0.00011 -0.00005 -0.00006
K9 -0.00090 -0.00059 0.00074
K10 0.00070 0.00070 0.00120
K11 0.00270 -0.00150 -0.00186
K12 -0.00065 0.00021 0.00115
K13 -0.00029 0.00021 -0.00118
K14 0.00071 -0.00029 -0.00041
K15 0.00024 0.00005 0.00071
K16 -0.02462 0.02145 -0.00170
Br1 -0.00026 -0.00020 -0.00017
Br2 0.00079 -0.00119 -0.00312
Br3 -0.00005 0.00092 -0.00157
Br4 0.00002 0.00049 0.00055
Br5 0.00060 -0.00024 -0.00007
Br6 -0.00005 -0.00124 0.00064
Br7 0.00004 0.00004 -0.00077
Br8 0.00046 0.00080 -0.00010
Br9 -0.00134 0.00098 -0.00005
Br10 -0.00017 0.00061 0.00081
Br11 0.00021 -0.00038 -0.00070
Br12 -0.00037 0.00057 0.00043
Br13 -0.00023 -0.00003 -0.00050
Br14 0.00030 0.00094 -0.00026
Br15 0.01167 -0.00452 0.00401
Br16 -0.00033 0.00036 -0.00004
Br17 -0.00010 0.00124 0.00044
Br18 0.00032 0.00088 -0.00049
Br19 -0.00041 -0.00051 -0.00049
Br20 -0.00053 0.00095 -0.00039
Br21 0.00003 0.00081 -0.00051
Br22 0.00048 -0.00021 0.00044
Br23 0.00057 -0.00577 -0.00366
Br24 -0.00080 0.00296 0.00057
Br25 -0.00036 0.00005 0.00012
Br26 -0.00013 0.00024 0.00061
Br27 -0.00023 -0.00014 -0.00042
Br28 -0.00051 0.00057 -0.00047
Br29 -0.00045 -0.00019 0.00103
Br30 0.00015 0.00020 0.00022
Br31 -0.00015 -0.00026 -0.00008
Br32 0.00230 -0.00414 0.00326
Ca1 0.00103 -0.00015 0.00141

K16 moved by -0.00317 -0.00381 0.01416; energy -249273.989683
O1 0.00074 -0.00044 0.00027
O2 0.00204 0.00311 -0.00142
O3 0.00075 0.00073 0.00017
O4 0.00130 0.00095 0.00035
Pb1 -0.00188 -0.00031 -0.00298
Pb2 -0.00089 0.00136 -0.00004
Pb3 -0.00099 -0.00310 0.00091
Pb4 -0.00232 -0.00090 -0.00287
Pb5 0.00078 0.00236 -0.00013
Pb6 0.00075 -0.00204 -0.00123
Pb7 -0.00037 0.00009 0.00021
Pb8 -0.00215 -0.00020 0.00167
Pb9 0.00134 -0.00323 0.00047
Pb10 0.00017 -0.00080 -0.00136
Pb11 0.00017 -0.00284 -0.00030
K1 0.00045 0.00059 0.00115
K2 0.00012 -0.00025 0.00093
K3 0.00006 -0.00047 0.00039
K4 -0.00149 -0.00020 0.00154
K5 0.00001 -0.00014 -0.00003
K6 0.00119 -0.00256 0.00082
K7 -0.00099 0.00120 0.00002
K8 -0.00019 -0.00015 0.00041
K9 0.00024 -0.00054 -0.00024
K10 0.00223 -0.00017 0.00143
K11 -0.00167 0.00130 -0.00091
K12 0.00040 -0.00087 0.00294
K13 -0.00026 0.00073 -0.00026
K14 0.00047 -0.00005 0.00083
K15 0.00032 0.00010 0.00083
K16 0.00910 0.00618 -0.02445
Br1 -0.00026 -0.00043 -0.00069
Br2 -0.00135 0.00173 0.00720
Br3 -0.00116 0.00195 -0.00073
Br4 0.00015 0.00067 0.00109
Br5 -0.00043 -0.00069 0.00059
Br6 -0.00439 -0.00338 0.00799
Br7 0.00000 0.00000 -0.00124
Br8 0.00044 0.00080 -0.00049
Br9 -0.00133 0.00085 -0.00021
Br10 0.00047 0.00067 0.00124
Br11 -0.00516 -0.00197 0.00171
Br12 0.00019 0.00067 0.00050
Br13 -0.00075 -0.00091 -0.00050
Br14 -0.00027 0.00075 -0.00078
Br15 0.00297 -0.00154 0.00113
Br16 -0.00012 0.00051 -0.00043
Br17 0.00003 0.00058 0.00094
Br18 0.00023 0.00119 -0.00096
Br19 -0.00001 -0.00071 -0.00153
Br20 -0.00021 0.00040 -0.00059
Br21 0.00067 0.00033 -0.00091
Br22 0.00000 0.00018 -0.00030
Br23 0.00045 0.00019 0.00228
Br24 0.00033 0.00124 0.00088
Br25 -0.00108 0.00000 -0.00039
Br26 -0.00003 0.00009 0.00033
Br27 -0.00035 -0.00010 -0.00078
Br28 0.00025 0.00040 0.00046
Br29 -0.00036 -0.00029 0.00056
Br30 0.00026 -0.00012 -0.00035
Br31 -0.00005 -0.00017 -0.00039
Br32 0.00079 -0.00239 0.00308
Ca1 0.00062 0.00004 0.00219

K16 moved by 0.00317 0.00381 -0.01416; energy -249273.989678
O1 0.00063 0.00050 0.00016
O2 0.00189 0.00246 -0.00008
O3 0.00064 0.00029 0.00099
O4 0.00043 0.00415 -0.00287
Pb1 0.00076 -0.00059 -0.00082
Pb2 -0.00163 -0.00122 0.00252
Pb3 -0.00106 -0.00276 -0.00010
Pb4 0.00288 -0.00200 0.00163
Pb5 -0.00151 -0.00222 0.00076
Pb6 -0.00093 0.00152 0.00304
Pb7 -0.00045 0.00015 -0.00178
Pb8 -0.00202 -0.00003 0.00047
Pb9 -0.00141 -0.00159 0.00009
Pb10 -0.00033 -0.00066 -0.00302
Pb11 -0.00018 -0.00267 -0.00108
K1 0.00042 0.00044 0.00027
K2 0.00118 0.00002 -0.00040
K3 -0.00011 -0.00031 -0.00035
K4 0.00101 0.00087 -0.00148
K5 0.00020 0.00047 0.00010
K6 0.00116 0.00109 0.00089
K7 0.00110 -0.00083 0.00015
K8 -0.00002 -0.00005 -0.00058
K9 0.00029 0.00090 0.00127
K10 -0.00062 0.00016 -0.00073
K11 0.00150 -0.00145 0.00048
K12 -0.00082 0.00022 -0.00244
K13 -0.00025 0.00042 -0.00075
K14 0.00075 -0.00042 -0.00095
K15 -0.00002 0.00020 -0.00002
K16 -0.00895 -0.00713 0.02475
Br1 -0.00024 -0.00005 0.00028
Br2 0.00103 -0.00073 -0.00698
Br3 0.00056 -0.00197 -0.00057
Br4 0.00003 0.00014 -0.00041
Br5 0.00047 -0.00099 -0.00151
Br6 0.00410 0.00316 -0.00824
Br7 0.00005 -0.00006 -0.00019
Br8 0.00054 0.00077 0.00028
Br9 -0.00067 0.00005 0.00001
Br10 -0.00011 0.00104 0.00072
Br11 0.00440 0.00166 -0.00247
Br12 -0.00023 0.00081 0.00085
Br13 -0.00036 -0.00023 -0.00052
Br14 0.00053 0.00136 0.00002
Br15 -0.00291 0.00049 -0.00066
Br16 -0.00037 0.00039 0.00032
Br17 -0.00038 -0.00050 -0.00072
Br18 0.00015 0.00045 0.00012
Br19 -0.00065 -0.00001 0.00006
Br20 -0.00021 0.00015 -0.00033
Br21 -0.00003 0.00060 -0.00043
Br22 0.00080 -0.00007 0.00120
Br23 0.00033 -0.00106 -0.00263
Br24 0.00037 0.00108 -0.00047
Br25 -0.00028 0.00023 0.00027
Br26 0.00006 0.00030 0.00147
Br27 -0.00007 -0.00016 0.00024
Br28 0.00031 0.00039 0.00023
Br29 -0.00062 -0.00012 0.00141
Br30 0.00013 0.00026 0.00066
Br31 -0.00019 -0.00028 0.00027
Br32 -0.00210 0.00317 -0.00306
Ca1 0.00102 -0.00022 0.00064

Br1 moved by 0.01500 0.00000 0.00000; energy -249273.989600
O1 0.00079 0.00015 0.00009
O2 -0.00093 0.00595 -0.00025
O3 -0.00205 -0.00048 0.00307
O4 0.00086 0.00263 -0.00146
Pb1 -0.00055 0.00013 -0.00146
Pb2 -0.00157 -0.00010 0.00124
Pb3 0.00405 -0.00119 -0.00383
Pb4 0.00045 -0.00167 -0.00037
Pb5 -0.00073 0.00040 -0.00018
Pb6 -0.00002 -0.00032 0.00091
Pb7 -0.00077 -0.00092 0.00005
Pb8 -0.00090 0.00029 0.00045
Pb9 0.00005 -0.00244 0.00070
Pb10 0.00350 -0.00260 -0.00446
Pb11 -0.00241 -0.00199 -0.00103
K1 0.00564 -0.00373 0.00164
K2 0.00058 -0.00025 0.00035
K3 0.01060 -0.01101 0.00546
K4 -0.00057 0.00043 -0.00001
K5 0.00036 -0.00003 0.00019
K6 0.00109 -0.00070 0.00076
K7 0.00020 0.00012 0.00004
K8 -0.00038 -0.00013 -0.00005
K9 0.00023 0.00022 0.00053
K10 0.00108 -0.00001 0.00003
K11 -0.00025 -0.00015 -0.00011
K12 -0.00017 -0.00011 0.00029
K13 0.00129 0.00044 -0.00201
K14 -0.00011 -0.00002 0.00010
K15 -0.00003 -0.00028 0.00040
K16 0.00008 -0.00019 0.00009
Br1 -0.03738 0.00605 -0.00290
Br2 0.00002 0.00035 0.00003
Br3 -0.00029 0.00006 -0.00058
Br4 0.00021 0.00029 0.00009
Br5 -0.00006 -0.00085 -0.00027
Br6 -0.00045 -0.00026 -0.00003
Br7 -0.00119 0.00147 -0.00165
Br8 0.00670 0.00153 0.00117
Br9 -0.00062 0.00043 -0.00015
Br10 0.00035 -0.00037 -0.00130
Br11 -0.00016 -0.00021 -0.00041
Br12 0.00044 0.00104 0.00125
Br13 -0.00064 -0.00068 -0.00044
Br14 0.00053 0.00106 -0.00062
Br15 -0.00007 -0.00058 0.00028
Br16 0.00002 0.00003 -0.00078
Br17 -0.00015 0.00011 0.00001
Br18 0.00084 0.00079 -0.00027
Br19 -0.00172 -0.00129 -0.00107
Br20 -0.00054 0.00003 0.00055
Br21 0.00066 0.00074 -0.00076
Br22 0.00251 0.00033 0.00188
Br23 0.00031 -0.00044 -0.00039
Br24 0.00046 0.00112 0.00042
Br25 -0.00095 -0.00019 0.00209
Br26 -0.00012 0.00070 0.00052
Br27 -0.00034 -0.00067 -0.00046
Br28 0.00027 0.00041 0.00047
Br29 0.00311 -0.00011 -0.00013
Br30 0.00055 0.00036 0.00038
Br31 0.00055 0.00148 -0.00034
Br32 -0.00061 0.00038 0.00000
Ca1 0.00832 0.00443 0.00226

Br1 moved by -0.01500 0.00000 0.00000; energy -249273.989608
O1 0.00057 -0.00009 0.00034
O2 0.00491 -0.00042 -0.00127
O3 0.00348 0.00156 -0.00189
O4 0.00086 0.00247 -0.00105
Pb1 -0.00057 -0.00104 -0.00236
Pb2 -0.00096 0.00024 0.00122
Pb3 -0.00612 -0.00469 0.00458
Pb4 0.00010 -0.00122 -0.00088
Pb5 0.00000 -0.00027 0.00082
Pb6 -0.00017 -0.00022 0.00093
Pb7 -0.00005 0.00116 -0.00162
Pb8 -0.00327 -0.00054 0.00171
Pb9 -0.00013 -0.00239 -0.00014
Pb10 -0.00376 0.00109 0.00009
Pb11 0.00241 -0.00352 -0.00038
K1 -0.00501 0.00504 -0.00029
K2 0.00072 0.00002 0.00018
K3 -0.01037 0.00979 -0.00519
K4 0.00011 0.00025 0.00005
K5 -0.00015 0.00037 -0.00013
K6 0.00126 -0.00079 0.00094
K7 -0.00009 0.00025 0.00012
K8 0.00018 -0.00007 -0.00012
K9 0.00030 0.00013 0.00051
K10 0.00051 0.00000 0.00066
K11 0.00008 -0.00002 -0.00031
K12 -0.00024 -0.00054 0.00024
K13 -0.00184 0.00072 0.00108
K14 0.00134 -0.00045 -0.00021
K15 0.00033 0.00058 0.00041
K16 0.00013 -0.00020 0.00012
Br1 0.03669 -0.00665 0.00220
Br2 -0.00030 0.00044 -0.00019
Br3 -0.00030 -0.00011 -0.00073
Br4 -0.00004 0.00053 0.00060
Br5 0.00010 -0.00083 -0.00064
Br6 -0.00026 -0.00017 0.00014
Br7 0.00122 -0.00156 0.00024
Br8 -0.00557 0.00007 -0.00136
Br9 -0.00137 0.00046 -0.00004
Br10 0.00001 0.00210 0.00330
Br11 -0.00044 -0.00007 -0.00034
Br12 -0.00048 0.00045 0.00011
Br13 -0.00046 -0.00046 -0.00057
Br14 -0.00027 0.00106 -0.00013
Br15 0.00018 -0.00050 0.00023
Br16 -0.00052 0.00087 0.00065
Br17 -0.00020 -0.00003 0.00021
Br18 -0.00046 0.00085 -0.00057
Br19 0.00107 0.00054 -0.00043
Br20 0.00012 0.00052 -0.00147
Br21 -0.00004 0.00018 -0.00058
Br22 -0.00173 -0.00022 -0.00099
Br23 0.00047 -0.00042 0.00002
Br24 0.00024 0.00119 -0.00001
Br25 -0.00041 0.00043 -0.00225
Br26 0.00016 -0.00030 0.00128
Br27 -0.00008 0.00041 -0.00008
Br28 0.00028 0.00038 0.00021
Br29 -0.00418 -0.00032 0.00213
Br30 -0.00016 -0.00023 -0.00007
Br31 -0.00079 -0.00193 0.00023
Br32 -0.00059 0.00031 0.00006
Ca1 -0.00646 -0.00423 0.00066

Br1 moved by -0.00656 0.01349 0.00001; energy -249273.989512
O1 0.00069 0.00019 0.00018
O2 0.00099 0.00490 -0.00124
O3 0.00114 0.00325 0.00334
O4 0.00082 0.00242 -0.00077
Pb1 -0.00050 -0.00091 -0.00271
Pb2 -0.00123 -0.00024 0.00073
Pb3 -0.00263 -0.00041 0.00181
Pb4 -0.00006 -0.00134 -0.00111
Pb5 -0.00005 -0.00002 0.00041
Pb6 -0.00041 -0.00019 0.00056
Pb7 -0.00057 -0.00097 -0.00021
Pb8 -0.00137 -0.00239 0.00075
Pb9 -0.00024 -0.00221 0.00065
Pb10 -0.00033 -0.00062 -0.00221
Pb11 0.00058 -0.00243 -0.00082
K1 -0.00563 0.00712 -0.00037
K2 0.00034 -0.00044 0.00020
K3 -0.01370 0.01343 -0.00673
K4 -0.00014 0.00009 -0.00022
K5 -0.00001 0.00068 0.00042
K6 0.00124 -0.00081 0.00085
K7 -0.00022 0.00038 -0.00044
K8 0.00016 -0.00111 0.00004
K9 0.00030 0.00016 0.00044
K10 0.00050 0.00012 0.00002
K11 0.00002 -0.00001 -0.00038
K12 0.00035 -0.00102 0.00018
K13 -0.00066 0.00155 0.00001
K14 0.00086 0.00007 0.00012
K15 -0.00048 -0.00019 0.00068
K16 0.00016 -0.00022 -0.00006
Br1 0.02144 -0.04422 0.00142
Br2 -0.00023 0.00026 0.00001
Br3 -0.00025 0.00010 -0.00069
Br4 -0.00001 0.00050 0.00072
Br5 -0.00001 -0.00082 -0.00044
Br6 -0.00006 0.00007 0.00054
Br7 0.00156 0.00650 -0.00554
Br8 -0.00023 -0.00042 -0.00043
Br9 -0.00104 0.00030 0.00003
Br10 0.00002 0.00186 0.00302
Br11 -0.00039 -0.00009 -0.00015
Br12 0.00070 0.00096 0.00128
Br13 -0.00070 -0.00042 -0.00053
Br14 -0.00041 0.00099 -0.00029
Br15 0.00013 -0.00050 0.00040
Br16 -0.00089 0.00079 0.00070
Br17 -0.00011 0.00003 0.00013
Br18 -0.00065 0.00100 -0.00074
Br19 -0.00065 0.00492 0.00365
Br20 -0.00004 -0.00025 -0.00098
Br21 -0.00011 -0.00020 -0.00062
Br22 0.00215 0.00048 0.00156
Br23 0.00049 -0.00056 0.00026
Br24 0.00034 0.00116 0.00022
Br25 -0.00025 -0.00035 -0.00135
Br26 0.00044 0.00102 0.00024
Br27 -0.00058 0.00082 -0.00040
Br28 0.00048 0.00068 0.00068
Br29 -0.00164 -0.00075 0.00111
Br30 -0.00023 0.00049 -0.00008
Br31 0.00082 0.00129 -0.00027
Br32 -0.00065 0.00042 0.00010
Ca1 0.00061 0.00512 0.00232

Br1 moved by 0.00656 -0.01349 -0.00001; energy -249273.989514
O1 0.00068 -0.00013 0.00025
O2 0.00294 0.00067 -0.00026
O3 0.00026 -0.00223 -0.00225
O4 0.00091 0.00267 -0.00174
Pb1 -0.00062 0.00000 -0.00109
Pb2 -0.00130 0.00038 0.00174
Pb3 0.00057 -0.00547 -0.00100
Pb4 0.00061 -0.00155 -0.00014
Pb5 -0.00069 0.00016 0.00022
Pb6 0.00022 -0.00035 0.00128
Pb7 -0.00023 0.00122 -0.00136
Pb8 -0.00280 0.00217 0.00140
Pb9 0.00015 -0.00262 -0.00009
Pb10 0.00014 -0.00086 -0.00218
Pb11 -0.00058 -0.00309 -0.00055
K1 0.00605 -0.00569 0.00168
K2 0.00096 0.00020 0.00033
K3 0.01440 -0.01488 0.00720
K4 -0.00032 0.00058 0.00026
K5 0.00022 -0.00035 -0.00035
K6 0.00111 -0.00068 0.00085
K7 0.00032 0.00000 0.00060
K8 -0.00037 0.00091 -0.00022
K9 0.00023 0.00019 0.00060
K10 0.00109 -0.00014 0.00068
K11 -0.00019 -0.00015 -0.00005
K12 -0.00077 0.00036 0.00035
K13 0.00015 -0.00041 -0.00101
K14 0.00037 -0.00054 -0.00024
K15 0.00077 0.00049 0.00013
K16 0.00005 -0.00018 0.00028
Br1 -0.02235 0.04369 -0.00215
Br2 -0.00005 0.00054 -0.00017
Br3 -0.00034 -0.00015 -0.00062
Br4 0.00018 0.00032 -0.00003
Br5 0.00005 -0.00086 -0.00048
Br6 -0.00064 -0.00050 -0.00043
Br7 -0.00146 -0.00645 0.00402
Br8 0.00119 0.00199 0.00021
Br9 -0.00095 0.00060 -0.00022
Br10 0.00035 -0.00014 -0.00103
Br11 -0.00022 -0.00018 -0.00060
Br12 -0.00074 0.00052 0.00007
Br13 -0.00041 -0.00072 -0.00048
Br14 0.00066 0.00112 -0.00046
Br15 -0.00002 -0.00058 0.00011
Br16 0.00041 0.00011 -0.00083
Br17 -0.00024 0.00005 0.00009
Br18 0.00105 0.00065 -0.00010
Br19 0.00000 -0.00554 -0.00504
Br20 -0.00038 0.00081 0.00006
Br21 0.00074 0.00113 -0.00072
Br22 -0.00137 -0.00037 -0.00067
Br23 0.00029 -0.00030 -0.00062
Br24 0.00037 0.00115 0.00019
Br25 -0.00111 0.00058 0.00122
Br26 -0.00041 -0.00064 0.00157
Br27 0.00016 -0.00108 -0.00014
Br28 0.00007 0.00011 0.00000
Br29 0.00066 0.00034 0.00086
Br30 0.00061 -0.00036 0.00039
Br31 -0.00106 -0.00175 0.00016
Br32 -0.00056 0.00027 -0.00003
Ca1 0.00120 -0.00512 0.00057

Br1 moved by -0.00317 -0.00381 0.01416; energy -249273.989589
O1 -0.00023 -0.00088 0.00119
O2 0.00310 0.00268 -0.00217
O3 0.00437 0.00639 -0.00201
O4 0.00061 0.00216 0.00042
Pb1 -0.00039 -0.00211 -0.00465
Pb2 -0.00086 0.00033 -0.00008
Pb3 -0.00575 -0.00693 0.01505
Pb4 0.00009 -0.00103 -0.00253
Pb5 -0.00089 0.00049 -0.00054
Pb6 -0.00051 -0.00025 -0.00022
Pb7 -0.00035 0.00048 0.00084
Pb8 -0.00203 -0.00222 0.00232
Pb9 0.00079 -0.00134 -0.00141
Pb10 -0.00136 0.00096 0.00201
Pb11 0.00058 -0.00326 -0.00111
K1 0.00242 -0.00160 0.00236
K2 0.00061 -0.00007 0.00011
K3 0.00449 -0.00468 0.00279
K4 0.00019 0.00014 -0.00003
K5 -0.00006 0.00105 -0.00067
K6 0.00086 -0.00060 0.00023
K7 -0.00024 -0.00026 -0.00074
K8 -0.00004 0.00005 0.00072
K9 0.00039 0.00014 0.00009
K10 0.00006 -0.00042 0.00018
K11 0.00030 0.00009 -0.00088
K12 -0.00003 -0.00041 0.00003
K13 -0.00170 0.00098 0.00296
K14 0.00088 -0.00030 0.00058
K15 0.00039 0.00052 0.00072
K16 0.00013 -0.00021 -0.00032
Br1 0.00350 0.01082 -0.03747
Br2 -0.00014 0.00052 0.00010
Br3 -0.00050 -0.00007 -0.00034
Br4 -0.00011 0.00094 0.00170
Br5 0.00002 -0.00086 0.00003
Br6 0.00016 -0.00007 0.00078
Br7 -0.00060 -0.00602 0.00112
Br8 -0.00037 0.00093 -0.00135
Br9 -0.00131 0.00028 0.00035
Br10 -0.00037 0.00469 0.00849
Br11 -0.00063 0.00000 0.00026
Br12 0.00029 0.00094 0.00085
Br13 -0.00053 -0.00059 -0.00040
Br14 -0.00033 0.00133 -0.00035
Br15 0.00030 -0.00041 0.00061
Br16 -0.00148 0.00145 -0.00122
Br17 -0.00026 0.00007 0.00094
Br18 0.00058 0.00070 -0.00039
Br19 -0.00022 0.00371 0.00067
Br20 0.00112 -0.00071 0.00306
Br21 -0.00137 -0.00075 -0.00027
Br22 -0.00063 -0.00012 -0.00046
Br23 0.00052 -0.00045 0.00095
Br24 0.00062 0.00106 0.00089
Br25 0.00177 -0.00093 0.00098
Br26 -0.00040 -0.00149 0.00120
Br27 -0.00029 -0.00019 -0.00103
Br28 0.00040 0.00052 0.00054
Br29 -0.00234 -0.00044 0.00093
Br30 0.00037 -0.00012 -0.00079
Br31 -0.00011 -0.00016 -0.00045
Br32 -0.00055 0.00006 0.00051
Ca1 -0.00296 -0.00454 0.00432

Br1 moved by 0.00317 0.00381 -0.01416; energy -249273.989587
O1 0.00160 0.00095 -0.00077
O2 0.00082 0.00290 0.00067
O3 -0.00301 -0.00540 0.00324
O4 0.00112 0.00293 -0.00295
Pb1 -0.00074 0.00124 0.00087
Pb2 -0.00167 -0.00019 0.00257
Pb3 0.00399 0.00090 -0.01534
Pb4 0.00046 -0.00187 0.00130
Pb5 0.00016 -0.00036 0.00117
Pb6 0.00032 -0.00028 0.00206
Pb7 -0.00046 -0.00023 -0.00240
Pb8 -0.00214 0.00200 -0.00019
Pb9 -0.00087 -0.00348 0.00198
Pb10 0.00122 -0.00243 -0.00639
Pb11 -0.00058 -0.00225 -0.00024
K1 -0.00155 0.00263 -0.00092
K2 0.00069 -0.00016 0.00043
K3 -0.00446 0.00384 -0.00278
K4 -0.00066 0.00053 0.00006
K5 0.00027 -0.00073 0.00074
K6 0.00149 -0.00088 0.00148
K7 0.00035 0.00063 0.00091
K8 -0.00016 -0.00025 -0.00090
K9 0.00013 0.00021 0.00095
K10 0.00154 0.00040 0.00051
K11 -0.00048 -0.00025 0.00045
K12 -0.00039 -0.00025 0.00051
K13 0.00098 0.00021 -0.00362
K14 0.00034 -0.00017 -0.00071
K15 -0.00009 -0.00022 0.00008
K16 0.00008 -0.00018 0.00053
Br1 -0.00415 -0.01116 0.03783
Br2 -0.00013 0.00027 -0.00026
Br3 -0.00009 0.00002 -0.00097
Br4 0.00029 -0.00012 -0.00103
Br5 0.00002 -0.00082 -0.00095
Br6 -0.00087 -0.00036 -0.00068
Br7 0.00066 0.00610 -0.00258
Br8 0.00132 0.00065 0.00113
Br9 -0.00069 0.00062 -0.00055
Br10 0.00074 -0.00306 -0.00667
Br11 0.00003 -0.00028 -0.00101
Br12 -0.00034 0.00054 0.00049
Br13 -0.00058 -0.00055 -0.00061
Br14 0.00059 0.00079 -0.00042
Br15 -0.00019 -0.00067 -0.00010
Br16 0.00100 -0.00056 0.00113
Br17 -0.00008 0.00002 -0.00073
Br18 -0.00020 0.00094 -0.00045
Br19 -0.00043 -0.00442 -0.00218
Br20 -0.00151 0.00125 -0.00392
Br21 0.00202 0.00171 -0.00107
Br22 0.00143 0.00023 0.00138
Br23 0.00026 -0.00042 -0.00132
Br24 0.00008 0.00125 -0.00048
Br25 -0.00316 0.00118 -0.00112
Br26 0.00043 0.00186 0.00060
Br27 -0.00013 -0.00007 0.00049
Br28 0.00015 0.00028 0.00015
Br29 0.00136 0.00003 0.00104
Br30 0.00002 0.00026 0.00111
Br31 -0.00014 -0.00031 0.00034
Br32 -0.00065 0.00063 -0.00045
Ca1 0.00462 0.00438 -0.00145

Br2 moved by 0.01500 0.00000 0.00000; energy -249273.989610
O1 0.00112 0.00000 -0.00003
O2 0.00193 0.00266 -0.00068
O3 0.00148 0.00079 0.00120
O4 0.00155 0.00236 -0.00141
Pb1 -0.00220 -0.00094 -0.00160
Pb2 -0.00186 0.00017 0.00077
Pb3 -0.00344 -0.00287 0.00062
Pb4 -0.00088 -0.00114 -0.00014
Pb5 0.00169 -0.00110 0.00052
Pb6 0.00049 0.00072 0.00088
Pb7 -0.00038 0.00007 -0.00101
Pb8 -0.00242 -0.00030 0.00071
Pb9 -0.00027 -0.00231 -0.00008
Pb10 -0.00007 -0.00048 -0.00259
Pb11 0.00013 -0.00282 -0.00067
K1 0.00049 0.00037 0.00037
K2 0.00060 -0.00012 0.00027
K3 -0.00009 -0.00039 0.00009
K4 0.00297 0.00279 -0.00095
K5 -0.00093 0.00012 -0.00008
K6 0.00140 -0.00082 0.00109
K7 -0.00002 0.00026 0.00021
K8 0.00002 -0.00019 -0.00004
K9 0.00005 -0.00036 0.00074
K10 0.00651 -0.00252 0.00172
K11 0.01284 -0.00389 0.00582
K12 -0.00012 -0.00036 0.00022
K13 -0.00025 0.00059 -0.00054
K14 0.00194 -0.00026 -0.00038
K15 0.00027 0.00066 0.00055
K16 0.00134 -0.00062 -0.00098
Br1 -0.00009 -0.00026 -0.00018
Br2 -0.03600 0.00156 -0.00748
Br3 -0.00056 0.00002 -0.00049
Br4 0.00017 0.00062 0.00043
Br5 0.00245 0.00206 -0.00189
Br6 -0.00027 -0.00023 -0.00006
Br7 0.00042 0.00001 -0.00073
Br8 0.00050 0.00074 -0.00027
Br9 -0.00090 0.00045 -0.00014
Br10 0.00118 0.00101 0.00078
Br11 0.00158 0.00151 0.00097
Br12 0.00011 0.00078 0.00080
Br13 0.00143 0.00214 -0.00042
Br14 0.00011 0.00106 -0.00032
Br15 0.00086 -0.00157 -0.00022
Br16 0.00062 0.00036 -0.00042
Br17 0.00042 -0.00063 0.00042
Br18 0.00017 0.00086 -0.00045
Br19 -0.00031 -0.00036 -0.00075
Br20 -0.00020 0.00022 -0.00045
Br21 0.00307 -0.00163 -0.00199
Br22 -0.00033 -0.00063 0.00128
Br23 0.00028 -0.00052 -0.00023
Br24 -0.00055 0.00039 -0.00022
Br25 0.00289 0.00144 0.00259
Br26 0.00004 0.00027 0.00108
Br27 -0.00016 -0.00005 -0.00023
Br28 0.00010 0.00050 0.00038
Br29 -0.00062 -0.00019 0.00102
Br30 -0.00017 0.00003 0.00066
Br31 -0.00010 -0.00029 -0.00001
Br32 -0.00067 0.00026 0.00048
Ca1 0.00064 -0.00001 0.00142

Br2 moved by -0.01500 0.00000 0.00000; energy -249273.989612
O1 0.00025 0.00007 0.00046
O2 0.00200 0.00291 -0.00082
O3 -0.00008 0.00023 -0.00003
O4 0.00018 0.00273 -0.00110
Pb1 0.00108 0.00005 -0.00220
Pb2 -0.00067 -0.00003 0.00170
Pb3 0.00139 -0.00298 0.00019
Pb4 0.00143 -0.00175 -0.00110
Pb5 -0.00239 0.00129 0.00011
Pb6 -0.00069 -0.00125 0.00096
Pb7 -0.00043 0.00018 -0.00056
Pb8 -0.00175 0.00008 0.00143
Pb9 0.00018 -0.00252 0.00065
Pb10 -0.00008 -0.00098 -0.00180
Pb11 -0.00014 -0.00269 -0.00071
K1 0.00038 0.00066 0.00104
K2 0.00070 -0.00011 0.00026
K3 0.00004 -0.00039 -0.00005
K4 -0.00354 -0.00230 0.00104
K5 0.00115 0.00021 0.00015
K6 0.00095 -0.00067 0.00061
K7 0.00013 0.00012 -0.00005
K8 -0.00022 -0.00001 -0.00013
K9 0.00048 0.00071 0.00030
K10 -0.00456 0.00230 -0.00090
K11 -0.01368 0.00400 -0.00666
K12 -0.00029 -0.00030 0.00031
K13 -0.00026 0.00055 -0.00048
K14 -0.00071 -0.00021 0.00027
K15 0.00002 -0.00036 0.00026
K16 -0.00113 0.00024 0.00123
Br1 -0.00041 -0.00022 -0.00023
Br2 0.03608 -0.00079 0.00749
Br3 -0.00004 -0.00006 -0.00082
Br4 0.00001 0.00020 0.00025
Br5 -0.00236 -0.00367 0.00094
Br6 -0.00044 -0.00021 0.00016
Br7 -0.00037 -0.00006 -0.00071
Br8 0.00048 0.00083 0.00006
Br9 -0.00109 0.00045 -0.00006
Br10 -0.00082 0.00070 0.00118
Br11 -0.00220 -0.00180 -0.00173
Br12 -0.00015 0.00071 0.00055
Br13 -0.00257 -0.00331 -0.00060
Br14 0.00015 0.00106 -0.00044
Br15 -0.00074 0.00048 0.00073
Br16 -0.00111 0.00053 0.00031
Br17 -0.00078 0.00072 -0.00021
Br18 0.00021 0.00079 -0.00039
Br19 -0.00034 -0.00035 -0.00073
Br20 -0.00021 0.00033 -0.00046
Br21 -0.00247 0.00260 0.00066
Br22 0.00111 0.00075 -0.00039
Br23 0.00050 -0.00034 -0.00014
Br24 0.00126 0.00190 0.00064
Br25 -0.00419 -0.00117 -0.00266
Br26 -0.00001 0.00012 0.00072
Br27 -0.00026 -0.00021 -0.00031
Br28 0.00045 0.00028 0.00030
Br29 -0.00036 -0.00023 0.00095
Br30 0.00056 0.00010 -0.00034
Br31 -0.00013 -0.00016 -0.00010
Br32 -0.00053 0.00043 -0.00041
Ca1 0.00100 -0.00017 0.00141

Br2 moved by -0.00656 0.01349 0.00001; energy -249273.989641
O1 0.00069 -0.00008 0.00011
O2 0.00135 0.00337 -0.00048
O3 -0.00051 0.00039 0.00036
O4 0.00080 0.00237 -0.00134
Pb1 -0.00016 -0.00159 -0.00105
Pb2 -0.00145 0.00023 0.00096
Pb3 -0.00044 -0.00185 0.00021
Pb4 0.00055 -0.00073 -0.00044
Pb5 -0.00383 0.00508 0.00187
Pb6 0.00166 -0.00273 0.00066
Pb7 -0.00007 -0.00038 -0.00115
Pb8 -0.00136 -0.00112 0.00040
Pb9 -0.00001 -0.00232 0.00057
Pb10 0.00143 -0.00081 -0.00170
Pb11 -0.00012 -0.00272 -0.00067
K1 0.00034 0.00060 0.00056
K2 0.00069 -0.00009 0.00028
K3 0.00000 -0.00038 0.00005
K4 -0.00002 0.00177 -0.00029
K5 -0.00012 0.00022 0.00003
K6 0.00104 -0.00058 0.00122
K7 0.00018 0.00004 -0.00010
K8 -0.00046 -0.00029 0.00011
K9 -0.00008 -0.00020 0.00082
K10 -0.00252 0.00249 -0.00032
K11 -0.01099 0.00412 -0.00547
K12 -0.00026 -0.00028 0.00018
K13 -0.00025 0.00055 -0.00055
K14 -0.00031 0.00112 0.00149
K15 0.00043 -0.00064 0.00027
K16 -0.00038 0.00160 0.00216
Br1 -0.00036 -0.00039 -0.00015
Br2 0.01665 -0.02801 0.00469
Br3 -0.00061 0.00177 -0.00028
Br4 0.00023 0.00067 0.00030
Br5 0.00133 -0.00186 -0.00176
Br6 -0.00070 -0.00047 0.00017
Br7 -0.00002 0.00010 -0.00049
Br8 0.00046 0.00075 0.00006
Br9 -0.00096 0.00046 -0.00015
Br10 -0.00018 0.00062 0.00099
Br11 0.00123 0.00049 0.00021
Br12 -0.00002 0.00082 0.00073
Br13 0.00445 0.00615 -0.00068
Br14 0.00014 0.00105 -0.00034
Br15 -0.00113 0.00088 0.00077
Br16 0.00008 0.00025 -0.00015
Br17 -0.00035 0.00052 -0.00012
Br18 0.00023 0.00077 -0.00045
Br19 -0.00032 -0.00034 -0.00067
Br20 -0.00025 0.00034 -0.00053
Br21 -0.00247 0.00176 0.00041
Br22 -0.00108 0.00210 -0.00354
Br23 0.00026 0.00008 -0.00024
Br24 -0.00105 0.00374 -0.00149
Br25 -0.00038 -0.00114 0.00008
Br26 -0.00005 0.00034 0.00080
Br27 -0.00017 -0.00007 -0.00017
Br28 -0.00050 0.00159 0.00039
Br29 -0.00042 -0.00033 0.00092
Br30 -0.00007 0.00032 0.00100
Br31 -0.00028 0.00011 -0.00021
Br32 -0.00038 -0.00001 -0.00009
Ca1 0.00084 -0.00022 0.00123

Br2 moved by 0.00656 -0.01349 -0.00001; energy -249273.989630
O1 0.00068 0.00015 0.00032
O2 0.00258 0.00220 -0.00102
O3 0.00191 0.00064 0.00080
O4 0.00093 0.00273 -0.00118
Pb1 -0.00097 0.00068 -0.00274
Pb2 -0.00109 -0.00008 0.00151
Pb3 -0.00161 -0.00401 0.00061
Pb4 0.00000 -0.00216 -0.00081
Pb5 0.00325 -0.00449 -0.00117
Pb6 -0.00185 0.00221 0.00119
Pb7 -0.00075 0.00063 -0.00042
Pb8 -0.00281 0.00089 0.00174
Pb9 -0.00007 -0.00250 -0.00001
Pb10 -0.00159 -0.00065 -0.00269
Pb11 0.00011 -0.00279 -0.00070
K1 0.00053 0.00043 0.00085
K2 0.00061 -0.00015 0.00025
K3 -0.00004 -0.00041 0.00000
K4 -0.00051 -0.00116 0.00034
K5 0.00033 0.00012 0.00004
K6 0.00131 -0.00090 0.00049
K7 -0.00008 0.00033 0.00027
K8 0.00026 0.00009 -0.00028
K9 0.00061 0.00055 0.00022
K10 0.00441 -0.00263 0.00110
K11 0.01043 -0.00423 0.00483
K12 -0.00015 -0.00038 0.00036
K13 -0.00027 0.00060 -0.00047
K14 0.00154 -0.00160 -0.00157
K15 -0.00014 0.00094 0.00054
K16 0.00061 -0.00201 -0.00204
Br1 -0.00014 -0.00009 -0.00026
Br2 -0.01695 0.02845 -0.00478
Br3 0.00002 -0.00185 -0.00104
Br4 -0.00005 0.00015 0.00038
Br5 -0.00130 0.00016 0.00084
Br6 -0.00001 0.00004 -0.00006
Br7 0.00007 -0.00015 -0.00095
Br8 0.00052 0.00082 -0.00028
Br9 -0.00103 0.00044 -0.00005
Br10 0.00055 0.00109 0.00097
Br11 -0.00182 -0.00075 -0.00095
Br12 -0.00002 0.00067 0.00062
Br13 -0.00549 -0.00721 -0.00034
Br14 0.00011 0.00106 -0.00042
Br15 0.00125 -0.00197 -0.00027
Br16 -0.00057 0.00065 0.00004
Br17 0.00000 -0.00044 0.00033
Br18 0.00015 0.00088 -0.00039
Br19 -0.00034 -0.00037 -0.00081
Br20 -0.00016 0.00021 -0.00038
Br21 0.00306 -0.00081 -0.00173
Br22 0.00188 -0.00201 0.00450
Br23 0.00051 -0.00094 -0.00013
Br24 0.00174 -0.00139 0.00187
Br25 -0.00100 0.00136 -0.00022
Br26 0.00008 0.00006 0.00100
Br27 -0.00026 -0.00019 -0.00037
Br28 0.00105 -0.00080 0.00029
Br29 -0.00056 -0.00009 0.00105
Br30 0.00046 -0.00019 -0.00068
Br31 0.00004 -0.00057 0.00009
Br32 -0.00082 0.00070 0.00016
Ca1 0.00080 0.00004 0.00160

Br2 moved by -0.00317 -0.00381 0.01416; energy -249273.989676
O1 0.00061 -0.00002 0.00059
O2 0.00244 0.00230 -0.00058
O3 0.00089 0.00018 0.00022
O4 0.00064 0.00262 -0.00109
Pb1 -0.00052 -0.00009 -0.00145
Pb2 -0.00152 -0.00019 0.00056
Pb3 -0.00061 -0.00279 0.00080
Pb4 0.00098 -0.00166 -0.00081
Pb5 -0.00043 -0.00033 0.00454
Pb6 -0.00118 -0.00005 0.00206
Pb7 -0.00054 0.00023 -0.00151
Pb8 -0.00205 0.00051 0.00185
Pb9 -0.00056 -0.00211 -0.00047
Pb10 -0.00169 -0.00072 -0.00299
Pb11 0.00001 -0.00280 -0.00187
K1 0.00042 0.00041 0.00048
K2 0.00071 -0.00011 -0.00016
K3 0.00002 -0.00037 -0.00040
K4 -0.00280 -0.00232 0.00238
K5 0.00052 0.00005 0.00074
K6 0.00127 -0.00045 0.00022
K7 0.00014 0.00013 -0.00024
K8 0.00019 0.00017 -0.00058
K9 0.00041 0.00034 0.00046
K10 0.00134 -0.00049 0.00189
K11 0.00448 -0.00167 0.00321
K12 -0.00021 -0.00037 -0.00025
K13 -0.00030 0.00057 -0.00090
K14 -0.00043 -0.00033 0.00367
K15 -0.00007 0.00032 0.00060
K16 -0.00058 0.00236 0.00749
Br1 -0.00017 -0.00004 0.00001
Br2 0.00020 0.00966 -0.02629
Br3 0.00034 -0.00040 -0.00167
Br4 0.00004 0.00037 0.00068
Br5 -0.00223 -0.00356 -0.00025
Br6 -0.00086 -0.00030 0.00044
Br7 -0.00002 -0.00002 -0.00057
Br8 0.00040 0.00090 0.00054
Br9 -0.00071 0.00024 0.00034
Br10 0.00011 0.00062 0.00005
Br11 0.00047 0.00031 -0.00055
Br12 0.00016 0.00088 0.00129
Br13 -0.00174 -0.00231 -0.00089
Br14 0.00018 0.00118 -0.00007
Br15 -0.00054 0.00003 0.00022
Br16 -0.00109 0.00026 0.00027
Br17 -0.00016 -0.00009 0.00016
Br18 0.00016 0.00078 -0.00002
Br19 -0.00042 -0.00030 -0.00037
Br20 -0.00024 0.00022 -0.00006
Br21 -0.00129 0.00178 -0.00103
Br22 0.00295 -0.00329 0.00473
Br23 0.00022 0.00005 -0.00004
Br24 0.00086 -0.00128 0.00036
Br25 0.00082 0.00123 -0.00012
Br26 0.00006 0.00029 0.00168
Br27 -0.00024 -0.00017 -0.00008
Br28 0.00027 -0.00002 -0.00055
Br29 -0.00063 -0.00006 0.00173
Br30 0.00045 0.00039 -0.00030
Br31 -0.00001 -0.00055 0.00035
Br32 0.00016 0.00003 0.00071
Ca1 0.00093 -0.00013 0.00083

Br2 moved by 0.00317 0.00381 -0.01416; energy -249273.989681
O1 0.00075 0.00009 -0.00016
O2 0.00150 0.00326 -0.00092
O3 0.00051 0.00085 0.00093
O4 0.00109 0.00247 -0.00142
Pb1 -0.00060 -0.00081 -0.00236
Pb2 -0.00101 0.00034 0.00191
Pb3 -0.00143 -0.00307 0.00003
Pb4 -0.00043 -0.00123 -0.00044
Pb5 -0.00028 0.00049 -0.00390
Pb6 0.00100 -0.00049 -0.00023
Pb7 -0.00028 0.00002 -0.00005
Pb8 -0.00211 -0.00073 0.00030
Pb9 0.00048 -0.00272 0.00103
Pb10 0.00152 -0.00074 -0.00139
Pb11 -0.00001 -0.00271 0.00049
K1 0.00045 0.00062 0.00094
K2 0.00059 -0.00013 0.00069
K3 -0.00006 -0.00042 0.00044
K4 0.00222 0.00287 -0.00233
K5 -0.00031 0.00028 -0.00067
K6 0.00108 -0.00104 0.00149
K7 -0.00004 0.00025 0.00040
K8 -0.00039 -0.00036 0.00041
K9 0.00012 0.00001 0.00058
K10 0.00025 0.00048 -0.00120
K11 -0.00469 0.00151 -0.00360
K12 -0.00020 -0.00029 0.00079
K13 -0.00021 0.00058 -0.00011
K14 0.00157 -0.00006 -0.00344
K15 0.00036 -0.00002 0.00021
K16 0.00083 -0.00296 -0.00767
Br1 -0.00033 -0.00044 -0.00042
Br2 -0.00034 -0.00859 0.02605
Br3 -0.00094 0.00036 0.00036
Br4 0.00014 0.00045 0.00001
Br5 0.00232 0.00193 -0.00068
Br6 0.00015 -0.00013 -0.00033
Br7 0.00007 -0.00004 -0.00087
Br8 0.00058 0.00067 -0.00075
Br9 -0.00129 0.00066 -0.00053
Br10 0.00026 0.00109 0.00190
Br11 -0.00106 -0.00058 -0.00019
Br12 -0.00020 0.00060 0.00007
Br13 0.00060 0.00113 -0.00013
Br14 0.00008 0.00094 -0.00068
Br15 0.00065 -0.00111 0.00029
Br16 0.00059 0.00063 -0.00038
Br17 -0.00018 0.00017 0.00006
Br18 0.00022 0.00086 -0.00082
Br19 -0.00023 -0.00042 -0.00111
Br20 -0.00018 0.00033 -0.00085
Br21 0.00193 -0.00084 -0.00032
Br22 -0.00210 0.00331 -0.00373
Br23 0.00056 -0.00091 -0.00033
Br24 -0.00017 0.00364 0.00004
Br25 -0.00218 -0.00099 -0.00003
Br26 -0.00003 0.00010 0.00011
Br27 -0.00018 -0.00009 -0.00046
Br28 0.00029 0.00081 0.00122
Br29 -0.00035 -0.00035 0.00024
Br30 -0.00006 -0.00026 0.00061
Br31 -0.00022 0.00009 -0.00047
Br32 -0.00137 0.00067 -0.00064
Ca1 0.00072 -0.00005 0.00200

Br3 moved by 0.01500 0.00000 0.00000; energy -249273.989480
O1 0.00089 -0.00036 -0.00006
O2 0.00187 0.00318 -0.00071
O3 0.00074 0.00079 0.00085
O4 0.00201 0.00228 -0.00116
Pb1 -0.00381 -0.00067 -0.00242
Pb2 -0.00180 0.00042 0.00073
Pb3 -0.00125 -0.00315 0.00038
Pb4 -0.00050 -0.00160 -0.00028
Pb5 -0.00367 -0.00117 -0.00296
Pb6 0.02922 -0.00787 -0.02646
Pb7 -0.00029 0.00003 -0.00061
Pb8 -0.00316 -0.00066 0.00018
Pb9 0.00031 -0.00192 0.00062
Pb10 0.00065 -0.00100 -0.00202
Pb11 0.00002 -0.00272 -0.00033
K1 0.00025 0.00048 0.00092
K2 0.00060 -0.00011 0.00044
K3 -0.00003 -0.00037 0.00028
K4 0.00570 -0.00569 -0.00262
K5 0.00168 0.00232 -0.00080
K6 0.00081 -0.00069 0.00136
K7 -0.00042 -0.00023 0.00087
K8 -0.00018 0.00002 0.00052
K9 0.00049 -0.00022 -0.00097
K10 0.00095 -0.00075 -0.00034
K11 0.00015 0.00085 -0.00053
K12 -0.00017 -0.00036 0.00046
K13 -0.00022 0.00069 -0.00004
K14 0.00058 0.00006 0.00011
K15 0.00218 -0.00032 0.00124
K16 0.00099 -0.00002 -0.00057
Br1 -0.00025 -0.00020 -0.00041
Br2 -0.00040 -0.00009 0.00041
Br3 -0.05336 0.01456 0.02988
Br4 0.00056 0.00053 0.00043
Br5 0.00106 -0.00059 0.00009
Br6 -0.00033 -0.00006 -0.00011
Br7 -0.00016 0.00045 -0.00178
Br8 0.00039 0.00081 -0.00027
Br9 -0.00120 0.00048 -0.00011
Br10 0.00060 0.00095 0.00132
Br11 0.00211 -0.00130 0.00135
Br12 0.00009 0.00080 0.00058
Br13 0.00766 0.00226 -0.00119
Br14 0.00000 0.00105 -0.00057
Br15 0.00174 0.00257 0.00022
Br16 0.00038 0.00032 -0.00054
Br17 -0.00199 -0.00060 0.00057
Br18 0.00023 0.00080 -0.00064
Br19 -0.00021 -0.00034 -0.00110
Br20 -0.00015 0.00016 -0.00092
Br21 0.00000 -0.00004 -0.00027
Br22 -0.00100 -0.00002 0.00037
Br23 -0.00340 0.00146 -0.00219
Br24 0.00810 -0.00532 0.00312
Br25 -0.00013 0.00008 0.00008
Br26 -0.00002 0.00015 0.00055
Br27 -0.00008 -0.00016 -0.00025
Br28 0.00534 0.00068 0.00234
Br29 -0.00041 -0.00028 0.00076
Br30 0.00027 0.00001 0.00033
Br31 -0.00029 -0.00021 -0.00021
Br32 -0.00086 0.00007 -0.00002
Ca1 0.00106 -0.00021 0.00208

Br3 moved by -0.01500 0.00000 0.00000; energy -249273.989493
O1 0.00047 0.00043 0.00049
O2 0.00205 0.00239 -0.00080
O3 0.00065 0.00024 0.00032
O4 -0.00029 0.00282 -0.00136
Pb1 0.00269 -0.00024 -0.00138
Pb2 -0.00073 -0.00028 0.00175
Pb3 -0.00080 -0.00271 0.00044
Pb4 0.00104 -0.00130 -0.00096
Pb5 0.00293 0.00134 0.00359
Pb6 -0.02824 0.00684 0.02697
Pb7 -0.00052 0.00021 -0.00096
Pb8 -0.00099 0.00042 0.00194
Pb9 -0.00039 -0.00291 -0.00006
Pb10 -0.00078 -0.00047 -0.00237
Pb11 -0.00003 -0.00279 -0.00104
K1 0.00063 0.00056 0.00049
K2 0.00070 -0.00012 0.00009
K3 -0.00001 -0.00041 -0.00024
K4 -0.00641 0.00670 0.00281
K5 -0.00148 -0.00208 0.00089
K6 0.00153 -0.00079 0.00035
K7 0.00052 0.00060 -0.00070
K8 -0.00003 -0.00022 -0.00069
K9 -0.00002 0.00055 0.00194
K10 0.00066 0.00075 0.00104
K11 -0.00032 -0.00101 0.00010
K12 -0.00024 -0.00030 0.00007
K13 -0.00030 0.00046 -0.00097
K14 0.00065 -0.00052 -0.00023
K15 -0.00184 0.00060 -0.00036
K16 -0.00078 -0.00036 0.00077
Br1 -0.00025 -0.00029 0.00000
Br2 0.00012 0.00086 -0.00057
Br3 0.05197 -0.01433 -0.03007
Br4 -0.00038 0.00030 0.00025
Br5 -0.00101 -0.00109 -0.00101
Br6 -0.00038 -0.00037 0.00021
Br7 0.00021 -0.00050 0.00034
Br8 0.00060 0.00076 0.00006
Br9 -0.00079 0.00042 -0.00009
Br10 -0.00023 0.00076 0.00064
Br11 -0.00273 0.00104 -0.00212
Br12 -0.00013 0.00069 0.00077
Br13 -0.00898 -0.00346 0.00020
Br14 0.00026 0.00107 -0.00019
Br15 -0.00161 -0.00362 0.00028
Br16 -0.00087 0.00058 0.00044
Br17 0.00161 0.00071 -0.00032
Br18 0.00015 0.00084 -0.00020
Br19 -0.00044 -0.00038 -0.00038
Br20 -0.00027 0.00039 0.00000
Br21 0.00063 0.00098 -0.00107
Br22 0.00178 0.00010 0.00049
Br23 0.00413 -0.00230 0.00182
Br24 -0.00736 0.00761 -0.00268
Br25 -0.00122 0.00015 -0.00020
Br26 0.00005 0.00024 0.00125
Br27 -0.00035 -0.00011 -0.00029
Br28 -0.00466 0.00012 -0.00162
Br29 -0.00057 -0.00014 0.00120
Br30 0.00011 0.00012 -0.00001
Br31 0.00005 -0.00024 0.00009
Br32 -0.00034 0.00063 0.00009
Ca1 0.00059 0.00003 0.00076

Br3 moved by -0.00656 0.01349 0.00001; energy -249273.989545
O1 0.00063 0.00096 0.00064
O2 0.00213 0.00219 -0.00076
O3 0.00112 0.00071 0.00032
O4 0.00013 0.00321 -0.00169
Pb1 0.00156 0.00006 -0.00164
Pb2 -0.00063 -0.00054 0.00200
Pb3 -0.00109 -0.00373 0.00069
Pb4 0.00038 -0.00247 -0.00099
Pb5 0.00100 0.00013 0.00255
Pb6 -0.02147 0.00931 0.02066
Pb7 -0.00050 0.00024 -0.00103
Pb8 -0.00156 0.00034 0.00152
Pb9 0.00012 -0.00308 -0.00129
Pb10 -0.00143 -0.00044 -0.00256
Pb11 0.00000 -0.00273 -0.00104
K1 0.00047 0.00051 0.00064
K2 0.00064 -0.00015 0.00010
K3 0.00000 -0.00042 -0.00022
K4 -0.00941 0.00936 0.00379
K5 0.00257 0.00825 -0.00125
K6 0.00138 -0.00079 0.00050
K7 0.00036 0.00056 -0.00032
K8 0.00008 0.00006 -0.00062
K9 0.00018 0.00156 0.00160
K10 -0.00063 -0.00062 0.00029
K11 0.00026 -0.00127 0.00002
K12 -0.00023 -0.00032 0.00015
K13 -0.00029 0.00054 -0.00084
K14 0.00087 -0.00082 -0.00025
K15 -0.00093 0.00147 -0.00006
K16 -0.00058 -0.00136 0.00191
Br1 -0.00017 -0.00010 -0.00010
Br2 0.00001 0.00245 -0.00016
Br3 0.03577 -0.03272 -0.02594
Br4 -0.00013 0.00020 0.00022
Br5 -0.00014 -0.00086 -0.00082
Br6 -0.00019 -0.00021 0.00018
Br7 0.00018 -0.00029 -0.00064
Br8 0.00052 0.00082 -0.00002
Br9 -0.00076 0.00038 0.00007
Br10 -0.00015 0.00115 0.00083
Br11 -0.00318 0.00102 -0.00234
Br12 -0.00017 0.00066 0.00065
Br13 -0.00354 -0.00247 -0.00042
Br14 0.00023 0.00105 -0.00025
Br15 0.00060 -0.00396 -0.00089
Br16 -0.00094 0.00077 0.00045
Br17 -0.00045 0.00318 0.00323
Br18 0.00017 0.00085 -0.00023
Br19 -0.00039 -0.00037 -0.00057
Br20 -0.00033 0.00028 -0.00012
Br21 -0.00029 0.00206 -0.00151
Br22 0.00218 0.00159 0.00367
Br23 0.00352 -0.00234 0.00102
Br24 -0.00448 0.00554 -0.00195
Br25 -0.00066 0.00050 -0.00034
Br26 0.00002 0.00038 0.00160
Br27 -0.00029 -0.00015 -0.00024
Br28 -0.00180 -0.00039 -0.00083
Br29 -0.00056 -0.00007 0.00129
Br30 0.00012 0.00004 0.00004
Br31 -0.00004 -0.00040 0.00004
Br32 -0.00063 0.00074 0.00001
Ca1 0.00083 -0.00005 0.00126

Br3 moved by 0.00656 -0.01349 -0.00001; energy -249273.989543
O1 0.00073 -0.00089 -0.00022
O2 0.00180 0.00337 -0.00075
O3 0.00027 0.00031 0.00084
O4 0.00159 0.00188 -0.00082
Pb1 -0.00267 -0.00095 -0.00217
Pb2 -0.00189 0.00068 0.00048
Pb3 -0.00095 -0.00213 0.00013
Pb4 0.00017 -0.00043 -0.00025
Pb5 -0.00173 -0.00001 -0.00190
Pb6 0.02196 -0.00988 -0.01947
Pb7 -0.00032 0.00001 -0.00054
Pb8 -0.00260 -0.00055 0.00063
Pb9 -0.00021 -0.00175 0.00186
Pb10 0.00127 -0.00102 -0.00182
Pb11 0.00000 -0.00277 -0.00033
K1 0.00041 0.00053 0.00077
K2 0.00066 -0.00008 0.00043
K3 -0.00005 -0.00036 0.00026
K4 0.00838 -0.00819 -0.00348
K5 -0.00253 -0.00818 0.00140
K6 0.00097 -0.00070 0.00121
K7 -0.00026 -0.00019 0.00049
K8 -0.00028 -0.00025 0.00044
K9 0.00034 -0.00120 -0.00057
K10 0.00221 0.00061 0.00040
K11 -0.00043 0.00109 -0.00044
K12 -0.00018 -0.00034 0.00038
K13 -0.00023 0.00061 -0.00017
K14 0.00035 0.00035 0.00012
K15 0.00126 -0.00118 0.00092
K16 0.00079 0.00097 -0.00168
Br1 -0.00033 -0.00038 -0.00031
Br2 -0.00028 -0.00162 0.00000
Br3 -0.03625 0.03245 0.02491
Br4 0.00031 0.00062 0.00047
Br5 0.00018 -0.00081 -0.00010
Br6 -0.00052 -0.00022 -0.00007
Br7 -0.00013 0.00024 -0.00080
Br8 0.00047 0.00075 -0.00019
Br9 -0.00124 0.00052 -0.00026
Br10 0.00050 0.00056 0.00113
Br11 0.00253 -0.00127 0.00156
Br12 0.00013 0.00082 0.00070
Br13 0.00245 0.00131 -0.00060
Br14 0.00002 0.00106 -0.00051
Br15 -0.00049 0.00290 0.00141
Br16 0.00044 0.00013 -0.00055
Br17 0.00011 -0.00315 -0.00308
Br18 0.00022 0.00080 -0.00061
Br19 -0.00026 -0.00035 -0.00091
Br20 -0.00009 0.00027 -0.00079
Br21 0.00093 -0.00114 0.00018
Br22 -0.00137 -0.00148 -0.00274
Br23 -0.00277 0.00148 -0.00138
Br24 0.00513 -0.00320 0.00236
Br25 -0.00069 -0.00027 0.00021
Br26 0.00001 0.00001 0.00020
Br27 -0.00014 -0.00011 -0.00030
Br28 0.00235 0.00119 0.00150
Br29 -0.00041 -0.00034 0.00069
Br30 0.00027 0.00010 0.00028
Br31 -0.00020 -0.00005 -0.00016
Br32 -0.00057 -0.00005 0.00005
Ca1 0.00082 -0.00013 0.00158

Br3 moved by -0.00317 -0.00381 0.01416; energy -249273.989571
O1 0.00067 0.00028 0.00065
O2 0.00255 0.00235 -0.00029
O3 0.00080 0.00028 0.00017
O4 0.00018 0.00273 -0.00124
Pb1 0.00084 -0.00059 -0.00044
Pb2 -0.00130 -0.00011 0.00057
Pb3 -0.00060 -0.00236 0.00070
Pb4 0.00065 -0.00134 -0.00084
Pb5 0.00208 0.00124 0.00439
Pb6 -0.02294 0.00420 0.02893
Pb7 -0.00077 0.00042 -0.00184
Pb8 -0.00182 0.00018 0.00152
Pb9 -0.00027 -0.00294 -0.00090
Pb10 -0.00152 -0.00063 -0.00289
Pb11 -0.00006 -0.00280 -0.00192
K1 0.00075 0.00063 0.00033
K2 0.00068 -0.00017 -0.00023
K3 -0.00004 -0.00043 -0.00045
K4 -0.00199 0.00198 0.00106
K5 -0.00129 -0.00345 0.00198
K6 0.00150 -0.00082 0.00020
K7 0.00059 0.00062 -0.00078
K8 0.00025 -0.00032 -0.00103
K9 0.00021 0.00017 0.00258
K10 0.00035 -0.00024 0.00147
K11 -0.00039 -0.00052 0.00070
K12 -0.00022 -0.00031 -0.00022
K13 -0.00033 0.00046 -0.00139
K14 0.00059 -0.00057 -0.00018
K15 -0.00115 0.00001 0.00011
K16 -0.00017 0.00095 -0.00007
Br1 -0.00020 -0.00030 0.00016
Br2 0.00006 0.00045 -0.00108
Br3 0.03486 -0.00823 -0.03754
Br4 -0.00001 0.00023 0.00057
Br5 -0.00075 -0.00092 -0.00150
Br6 -0.00040 -0.00038 0.00036
Br7 -0.00010 -0.00090 0.00125
Br8 0.00075 0.00065 0.00041
Br9 -0.00066 0.00042 0.00038
Br10 0.00003 0.00045 -0.00008
Br11 0.00056 -0.00075 -0.00049
Br12 0.00016 0.00081 0.00138
Br13 -0.00484 -0.00220 -0.00127
Br14 0.00025 0.00109 0.00007
Br15 -0.00170 -0.00297 0.00014
Br16 -0.00074 0.00054 0.00024
Br17 0.00054 0.00214 0.00057
Br18 0.00016 0.00090 0.00005
Br19 -0.00053 -0.00042 0.00000
Br20 -0.00036 0.00043 0.00025
Br21 0.00121 -0.00095 -0.00090
Br22 0.00234 0.00302 0.00399
Br23 0.00109 -0.00099 0.00275
Br24 -0.00787 0.00784 -0.00244
Br25 -0.00147 0.00029 -0.00047
Br26 0.00005 0.00041 0.00192
Br27 -0.00029 -0.00010 -0.00002
Br28 0.00023 0.00000 -0.00179
Br29 -0.00073 0.00001 0.00169
Br30 0.00037 0.00003 0.00002
Br31 0.00010 -0.00025 0.00049
Br32 -0.00034 0.00045 0.00033
Ca1 0.00037 0.00026 -0.00011

Br3 moved by 0.00317 0.00381 -0.01416; energy -249273.989583
O1 0.00069 -0.00022 -0.00022
O2 0.00139 0.00321 -0.00122
O3 0.00060 0.00074 0.00098
O4 0.00155 0.00236 -0.00127
Pb1 -0.00198 -0.00032 -0.00336
Pb2 -0.00123 0.00025 0.00189
Pb3 -0.00145 -0.00349 0.00012
Pb4 -0.00011 -0.00155 -0.00040
Pb5 -0.00282 -0.00111 -0.00377
Pb6 0.02395 -0.00521 -0.02790
Pb7 -0.00005 -0.00017 0.00027
Pb8 -0.00235 -0.00041 0.00063
Pb9 0.00019 -0.00189 0.00145
Pb10 0.00136 -0.00083 -0.00149
Pb11 0.00005 -0.00271 0.00054
K1 0.00013 0.00041 0.00108
K2 0.00062 -0.00007 0.00076
K3 -0.00001 -0.00035 0.00049
K4 0.00152 -0.00129 -0.00104
K5 0.00143 0.00361 -0.00190
K6 0.00085 -0.00066 0.00151
K7 -0.00049 -0.00025 0.00094
K8 -0.00045 0.00012 0.00085
K9 0.00027 0.00016 -0.00160
K10 0.00126 0.00024 -0.00076
K11 0.00022 0.00036 -0.00112
K12 -0.00019 -0.00035 0.00075
K13 -0.00018 0.00069 0.00037
K14 0.00064 0.00011 0.00006
K15 0.00149 0.00026 0.00079
K16 0.00039 -0.00133 0.00027
Br1 -0.00030 -0.00019 -0.00057
Br2 -0.00034 0.00033 0.00091
Br3 -0.03667 0.00888 0.03705
Br4 0.00019 0.00059 0.00012
Br5 0.00080 -0.00075 0.00058
Br6 -0.00030 -0.00005 -0.00026
Br7 0.00015 0.00083 -0.00265
Br8 0.00024 0.00092 -0.00062
Br9 -0.00133 0.00048 -0.00057
Br10 0.00034 0.00125 0.00204
Br11 -0.00116 0.00047 -0.00025
Br12 -0.00020 0.00068 -0.00002
Br13 0.00372 0.00106 0.00023
Br14 0.00000 0.00103 -0.00083
Br15 0.00183 0.00190 0.00036
Br16 0.00024 0.00036 -0.00036
Br17 -0.00090 -0.00206 -0.00034
Br18 0.00023 0.00074 -0.00088
Br19 -0.00012 -0.00030 -0.00148
Br20 -0.00005 0.00011 -0.00116
Br21 -0.00057 0.00188 -0.00045
Br22 -0.00152 -0.00286 -0.00306
Br23 -0.00028 0.00011 -0.00317
Br24 0.00863 -0.00558 0.00286
Br25 0.00011 -0.00006 0.00034
Br26 -0.00002 -0.00002 -0.00011
Br27 -0.00014 -0.00016 -0.00052
Br28 0.00029 0.00079 0.00247
Br29 -0.00025 -0.00042 0.00028
Br30 0.00002 0.00010 0.00029
Br31 -0.00034 -0.00020 -0.00060
Br32 -0.00086 0.00024 -0.00026
Ca1 0.00127 -0.00044 0.00294

Br4 moved by 0.01500 0.00000 0.00000; energy -249273.989704
O1 -0.00105 0.00144 0.00146
O2 0.00212 0.00275 -0.00106
O3 0.00097 0.00079 0.00022
O4 0.00055 -0.00484 -0.00142
Pb1 0.00361 0.00016 -0.00493
Pb2 0.00303 -0.00023 -0.00023
Pb3 -0.00119 -0.00298 0.00126
Pb4 0.00008 0.00044 -0.00150
Pb5 0.00035 -0.00018 0.00080
Pb6 -0.00179 -0.00032 0.00104
Pb7 -0.00019 -0.00003 -0.00053
Pb8 -0.00204 -0.00024 0.00153
Pb9 -0.00189 -0.00243 0.00012
Pb10 -0.00042 -0.00058 -0.00179
Pb11 0.00109 -0.00243 0.00130
K1 0.00027 0.00044 0.00089
K2 0.00073 0.00038 0.00039
K3 0.00015 -0.00051 -0.00017
K4 -0.00009 0.00032 -0.00014
K5 0.00007 0.00038 -0.00013
K6 0.00246 0.00353 0.00113
K7 0.00040 0.00038 -0.00007
K8 -0.00009 -0.00004 0.00000
K9 0.00959 -0.00226 0.00632
K10 0.00058 0.00003 0.00050
K11 -0.00006 -0.00032 -0.00039
K12 -0.00039 -0.00049 0.00024
K13 -0.00101 0.00049 -0.00040
K14 0.00066 -0.00024 0.00016
K15 0.00010 0.00016 0.00049
K16 -0.00029 -0.00031 0.00005
Br1 -0.00012 -0.00029 -0.00040
Br2 -0.00006 0.00059 -0.00006
Br3 0.00018 -0.00004 -0.00066
Br4 -0.02387 0.00370 -0.00307
Br5 -0.00016 -0.00118 -0.00018
Br6 -0.00017 -0.00036 0.00024
Br7 0.00002 -0.00006 -0.00077
Br8 -0.00028 0.00116 -0.00083
Br9 0.00277 -0.00248 -0.00193
Br10 0.00026 -0.00146 -0.00077
Br11 -0.00069 0.00215 0.00215
Br12 -0.00021 -0.00048 0.00228
Br13 -0.00094 -0.00034 -0.00049
Br14 0.00026 0.00144 -0.00087
Br15 0.00039 -0.00040 0.00022
Br16 -0.00041 0.00050 -0.00016
Br17 0.00018 -0.00021 0.00030
Br18 -0.00017 0.00037 -0.00036
Br19 -0.00015 -0.00043 -0.00062
Br20 0.00214 0.00162 0.00125
Br21 0.00026 0.00038 -0.00080
Br22 0.00042 0.00002 0.00038
Br23 0.00128 -0.00035 -0.00002
Br24 0.00131 0.00247 -0.00144
Br25 -0.00068 0.00016 -0.00019
Br26 0.00019 0.00025 0.00076
Br27 -0.00024 -0.00007 -0.00042
Br28 0.00045 0.00053 0.00003
Br29 0.00047 -0.00048 -0.00007
Br30 0.00022 0.00010 -0.00004
Br31 -0.00011 -0.00035 0.00002
Br32 0.00013 0.00047 0.00022
Ca1 0.00098 -0.00020 0.00111

Br4 moved by -0.01500 0.00000 0.00000; energy -249273.989703
O1 0.00242 -0.00139 -0.00104
O2 0.00181 0.00282 -0.00045
O3 0.00042 0.00023 0.00094
O4 0.00121 0.00994 -0.00108
Pb1 -0.00472 -0.00105 0.00113
Pb2 -0.00558 0.00039 0.00270
Pb3 -0.00085 -0.00287 -0.00044
Pb4 0.00047 -0.00332 0.00026
Pb5 -0.00109 0.00031 -0.00016
Pb6 0.00160 -0.00022 0.00079
Pb7 -0.00062 0.00028 -0.00103
Pb8 -0.00212 0.00002 0.00061
Pb9 0.00181 -0.00239 0.00044
Pb10 0.00027 -0.00089 -0.00260
Pb11 -0.00109 -0.00308 -0.00269
K1 0.00061 0.00060 0.00053
K2 0.00057 -0.00062 0.00015
K3 -0.00020 -0.00027 0.00021
K4 -0.00037 0.00036 0.00018
K5 0.00014 -0.00005 0.00020
K6 -0.00008 -0.00501 0.00058
K7 -0.00044 0.00006 0.00020
K8 -0.00012 -0.00016 -0.00017
K9 -0.00861 0.00246 -0.00492
K10 0.00101 -0.00005 0.00019
K11 -0.00011 0.00016 -0.00004
K12 -0.00003 -0.00017 0.00029
K13 0.00050 0.00066 -0.00061
K14 0.00057 -0.00023 -0.00028
K15 0.00020 0.00014 0.00032
K16 0.00050 -0.00009 0.00016
Br1 -0.00037 -0.00020 -0.00001
Br2 -0.00022 0.00020 -0.00010
Br3 -0.00077 -0.00001 -0.00065
Br4 0.02362 -0.00273 0.00347
Br5 0.00020 -0.00050 -0.00074
Br6 -0.00054 -0.00006 -0.00014
Br7 0.00003 0.00000 -0.00066
Br8 0.00127 0.00041 0.00062
Br9 -0.00470 0.00331 0.00170
Br10 0.00010 0.00316 0.00272
Br11 0.00010 -0.00239 -0.00288
Br12 0.00018 0.00196 -0.00093
Br13 -0.00016 -0.00080 -0.00053
Br14 0.00000 0.00068 0.00010
Br15 -0.00026 -0.00067 0.00029
Br16 -0.00009 0.00039 0.00004
Br17 -0.00053 0.00029 -0.00009
Br18 0.00055 0.00128 -0.00048
Br19 -0.00051 -0.00028 -0.00086
Br20 -0.00259 -0.00110 -0.00220
Br21 0.00038 0.00055 -0.00054
Br22 0.00037 0.00009 0.00053
Br23 -0.00050 -0.00051 -0.00034
Br24 -0.00062 -0.00018 0.00187
Br25 -0.00068 0.00007 0.00007
Br26 -0.00016 0.00014 0.00104
Br27 -0.00019 -0.00019 -0.00013
Br28 0.00011 0.00027 0.00065
Br29 -0.00146 0.00007 0.00205
Br30 0.00016 0.00003 0.00036
Br31 -0.00013 -0.00010 -0.00014
Br32 -0.00133 0.00022 -0.00016
Ca1 0.00066 0.00002 0.00172

Br4 moved by -0.00656 0.01349 0.00001; energy -249273.989539
O1 -0.00144 0.00557 0.00035
O2 0.00172 0.00301 -0.00044
O3 0.00029 0.00020 0.00116
O4 -0.00453 0.01826 0.00211
Pb1 -0.00330 0.00373 0.00502
Pb2 0.00039 0.00017 0.00124
Pb3 -0.00060 -0.00306 -0.00117
Pb4 0.00305 -0.00482 -0.00104
Pb5 -0.00050 0.00031 0.00121
Pb6 0.00024 0.00085 0.00128
Pb7 -0.00073 0.00024 -0.00070
Pb8 -0.00213 0.00008 0.00038
Pb9 0.00032 -0.00553 0.00130
Pb10 0.00042 -0.00115 -0.00276
Pb11 0.00077 -0.00141 -0.00452
K1 0.00060 0.00071 0.00055
K2 0.00101 -0.00093 0.00045
K3 -0.00026 -0.00046 -0.00022
K4 -0.00051 0.00046 -0.00032
K5 0.00028 -0.00006 0.00017
K6 0.00408 0.01039 0.00210
K7 -0.00052 0.00138 0.00020
K8 -0.00009 -0.00025 -0.00032
K9 -0.00498 0.00234 -0.00257
K10 0.00113 -0.00013 0.00005
K11 -0.00043 -0.00059 -0.00018
K12 -0.00038 -0.00053 0.00040
K13 0.00019 0.00084 -0.00058
K14 0.00052 -0.00025 -0.00041
K15 0.00020 0.00016 0.00028
K16 0.00001 -0.00036 0.00026
Br1 -0.00041 -0.00019 0.00037
Br2 0.00001 0.00066 0.00001
Br3 -0.00040 -0.00017 -0.00085
Br4 0.01341 -0.04470 -0.00778
Br5 -0.00032 0.00010 -0.00125
Br6 -0.00149 0.00035 -0.00050
Br7 0.00000 -0.00001 -0.00063
Br8 0.00155 0.00014 0.00084
Br9 -0.00636 0.00375 0.00182
Br10 -0.00006 0.00417 0.00376
Br11 0.00196 0.00077 0.00055
Br12 -0.00116 0.00195 -0.00302
Br13 -0.00021 -0.00136 -0.00042
Br14 -0.00022 -0.00017 -0.00055
Br15 -0.00142 -0.00087 0.00014
Br16 -0.00007 0.00041 0.00020
Br17 -0.00017 0.00067 0.00005
Br18 0.00031 0.00127 -0.00006
Br19 -0.00054 -0.00038 -0.00080
Br20 0.00065 -0.00009 -0.00035
Br21 0.00049 0.00065 -0.00049
Br22 0.00037 0.00014 0.00059
Br23 -0.00018 -0.00071 -0.00043
Br24 0.00137 0.00132 -0.00077
Br25 -0.00090 0.00025 -0.00007
Br26 -0.00002 0.00050 0.00076
Br27 -0.00008 -0.00012 -0.00009
Br28 -0.00013 -0.00008 0.00090
Br29 -0.00219 0.00023 0.00279
Br30 0.00022 -0.00007 0.00027
Br31 -0.00019 0.00003 -0.00027
Br32 0.00041 0.00198 0.00004
Ca1 0.00091 0.00039 0.00193

Br4 moved by 0.00656 -0.01349 -0.00001; energy -249273.989531
O1 0.00277 -0.00548 0.00008
O2 0.00221 0.00256 -0.00107
O3 0.00110 0.00082 0.00000
O4 0.00611 -0.01278 -0.00447
Pb1 0.00207 -0.00446 -0.00837
Pb2 -0.00280 0.00026 0.00114
Pb3 -0.00145 -0.00280 0.00199
Pb4 -0.00249 0.00195 -0.00022
Pb5 -0.00023 -0.00018 -0.00057
Pb6 -0.00043 -0.00139 0.00057
Pb7 -0.00009 0.00002 -0.00088
Pb8 -0.00205 -0.00031 0.00176
Pb9 -0.00043 0.00070 -0.00074
Pb10 -0.00057 -0.00032 -0.00162
Pb11 -0.00076 -0.00413 0.00312
K1 0.00028 0.00033 0.00086
K2 0.00029 0.00071 0.00008
K3 0.00021 -0.00033 0.00026
K4 0.00004 0.00022 0.00036
K5 -0.00007 0.00038 -0.00010
K6 -0.00195 -0.01243 -0.00048
K7 0.00051 -0.00094 -0.00006
K8 -0.00011 0.00005 0.00015
K9 0.00572 -0.00200 0.00376
K10 0.00046 0.00012 0.00064
K11 0.00025 0.00043 -0.00024
K12 -0.00003 -0.00012 0.00014
K13 -0.00071 0.00031 -0.00044
K14 0.00071 -0.00022 0.00029
K15 0.00009 0.00013 0.00053
K16 0.00021 -0.00003 -0.00005
Br1 -0.00008 -0.00030 -0.00078
Br2 -0.00029 0.00013 -0.00017
Br3 -0.00019 0.00013 -0.00047
Br4 -0.01309 0.04523 0.00803
Br5 0.00035 -0.00178 0.00035
Br6 0.00078 -0.00079 0.00061
Br7 0.00005 -0.00005 -0.00080
Br8 -0.00057 0.00143 -0.00105
Br9 0.00449 -0.00292 -0.00207
Br10 0.00042 -0.00247 -0.00180
Br11 -0.00255 -0.00107 -0.00130
Br12 0.00111 -0.00045 0.00431
Br13 -0.00090 0.00022 -0.00060
Br14 0.00048 0.00229 -0.00020
Br15 0.00154 -0.00022 0.00037
Br16 -0.00042 0.00049 -0.00031
Br17 -0.00018 -0.00058 0.00017
Br18 0.00008 0.00038 -0.00078
Br19 -0.00011 -0.00034 -0.00068
Br20 -0.00104 0.00065 -0.00055
Br21 0.00015 0.00028 -0.00085
Br22 0.00042 -0.00003 0.00031
Br23 0.00096 -0.00015 0.00006
Br24 -0.00066 0.00101 0.00117
Br25 -0.00046 -0.00002 -0.00006
Br26 0.00006 -0.00011 0.00103
Br27 -0.00035 -0.00014 -0.00045
Br28 0.00068 0.00087 -0.00022
Br29 0.00121 -0.00064 -0.00081
Br30 0.00017 0.00020 0.00004
Br31 -0.00005 -0.00048 0.00015
Br32 -0.00160 -0.00129 0.00003
Ca1 0.00073 -0.00057 0.00090

Br4 moved by -0.00317 -0.00381 0.01416; energy -249273.989697
O1 0.00432 -0.00250 -0.00231
O2 0.00113 0.00269 0.00087
O3 -0.00036 -0.00022 0.00203
O4 0.00208 0.00667 -0.00879
Pb1 -0.00236 -0.00222 0.01216
Pb2 -0.00558 0.00243 0.00702
Pb3 -0.00047 -0.00279 -0.00281
Pb4 -0.00040 -0.00318 0.00240
Pb5 -0.00030 0.00081 -0.00129
Pb6 0.00142 0.00011 0.00151
Pb7 -0.00003 0.00084 -0.00253
Pb8 -0.00178 0.00003 -0.00107
Pb9 0.00111 -0.00246 0.00173
Pb10 0.00103 -0.00123 -0.00396
Pb11 0.00237 -0.00431 -0.00463
K1 0.00078 0.00081 0.00001
K2 0.00050 -0.00016 0.00047
K3 -0.00031 -0.00055 -0.00038
K4 -0.00068 0.00030 -0.00065
K5 -0.00004 -0.00004 -0.00032
K6 0.00015 -0.00442 0.00134
K7 -0.00049 0.00032 0.00169
K8 -0.00025 -0.00022 -0.00064
K9 0.00453 -0.00086 0.00454
K10 0.00127 -0.00002 -0.00033
K11 -0.00022 -0.00031 0.00016
K12 -0.00001 -0.00016 0.00051
K13 0.00031 0.00067 -0.00024
K14 0.00051 -0.00024 -0.00110
K15 0.00024 0.00012 -0.00029
K16 0.00016 -0.00038 0.00073
Br1 -0.00048 0.00003 0.00109
Br2 -0.00012 0.00025 0.00024
Br3 -0.00034 -0.00007 -0.00039
Br4 0.00124 0.00198 -0.02555
Br5 0.00002 -0.00131 -0.00014
Br6 -0.00062 -0.00014 -0.00078
Br7 0.00018 -0.00001 0.00001
Br8 0.00228 0.00005 0.00202
Br9 -0.00367 0.00241 -0.00024
Br10 -0.00026 0.00708 0.00603
Br11 0.00193 0.00163 -0.00092
Br12 0.00150 -0.00246 0.00383
Br13 -0.00046 -0.00117 0.00013
Br14 -0.00071 -0.00024 -0.00017
Br15 -0.00235 -0.00029 -0.00045
Br16 0.00016 0.00035 0.00059
Br17 -0.00012 -0.00033 -0.00096
Br18 0.00070 0.00196 -0.00056
Br19 -0.00025 -0.00036 -0.00072
Br20 0.00112 0.00074 -0.00056
Br21 0.00049 0.00070 0.00001
Br22 0.00055 0.00014 0.00112
Br23 0.00015 -0.00049 -0.00138
Br24 -0.00142 -0.00054 0.00181
Br25 -0.00064 -0.00004 0.00068
Br26 -0.00005 0.00018 0.00099
Br27 -0.00022 -0.00032 0.00033
Br28 -0.00022 0.00006 0.00159
Br29 -0.00459 0.00104 0.00511
Br30 -0.00002 0.00011 0.00127
Br31 -0.00012 -0.00060 0.00064
Br32 -0.00181 0.00011 -0.00091
Ca1 -0.00048 -0.00003 0.00041

Br4 moved by 0.00317 0.00381 -0.01416; energy -249273.989691
O1 -0.00297 0.00258 0.00275
O2 0.00281 0.00286 -0.00238
O3 0.00176 0.00124 -0.00087
O4 -0.00031 -0.00174 0.00620
Pb1 0.00102 0.00178 -0.01525
Pb2 0.00308 -0.00216 -0.00460
Pb3 -0.00157 -0.00307 0.00361
Pb4 0.00095 0.00031 -0.00364
Pb5 -0.00043 -0.00068 0.00195
Pb6 -0.00161 -0.00064 0.00035
Pb7 -0.00078 -0.00061 0.00096
Pb8 -0.00239 -0.00025 0.00322
Pb9 -0.00119 -0.00237 -0.00117
Pb10 -0.00119 -0.00022 -0.00042
Pb11 -0.00237 -0.00120 0.00309
K1 0.00010 0.00022 0.00141
K2 0.00080 -0.00007 0.00005
K3 0.00027 -0.00024 0.00041
K4 0.00021 0.00037 0.00069
K5 0.00026 0.00037 0.00039
K6 0.00220 0.00294 0.00033
K7 0.00057 0.00007 -0.00154
K8 0.00005 0.00003 0.00046
K9 -0.00388 0.00120 -0.00347
K10 0.00033 0.00001 0.00103
K11 0.00004 0.00015 -0.00058
K12 -0.00040 -0.00050 0.00001
K13 -0.00084 0.00048 -0.00079
K14 0.00072 -0.00023 0.00099
K15 0.00005 0.00018 0.00111
K16 0.00006 -0.00001 -0.00052
Br1 -0.00002 -0.00052 -0.00149
Br2 -0.00015 0.00054 -0.00040
Br3 -0.00025 0.00002 -0.00094
Br4 -0.00101 -0.00168 0.02595
Br5 0.00002 -0.00037 -0.00079
Br6 -0.00008 -0.00029 0.00089
Br7 -0.00013 -0.00004 -0.00144
Br8 -0.00133 0.00154 -0.00226
Br9 0.00167 -0.00153 0.00007
Br10 0.00062 -0.00532 -0.00403
Br11 -0.00253 -0.00192 0.00014
Br12 -0.00160 0.00403 -0.00256
Br13 -0.00064 0.00003 -0.00116
Br14 0.00099 0.00238 -0.00060
Br15 0.00245 -0.00079 0.00095
Br16 -0.00065 0.00055 -0.00071
Br17 -0.00024 0.00042 0.00117
Br18 -0.00033 -0.00034 -0.00026
Br19 -0.00041 -0.00036 -0.00075
Br20 -0.00152 -0.00018 -0.00032
Br21 0.00015 0.00024 -0.00136
Br22 0.00024 -0.00003 -0.00023
Br23 0.00062 -0.00037 0.00101
Br24 0.00208 0.00281 -0.00138
Br25 -0.00072 0.00027 -0.00082
Br26 0.00008 0.00022 0.00082
Br27 -0.00020 0.00006 -0.00087
Br28 0.00077 0.00072 -0.00092
Br29 0.00371 -0.00148 -0.00322
Br30 0.00041 0.00002 -0.00096
Br31 -0.00012 0.00015 -0.00075
Br32 0.00062 0.00059 0.00098
Ca1 0.00214 -0.00016 0.00241

Br5 moved by 0.01500 0.00000 0.00000; energy -249273.989557
O1 0.00401 0.00119 -0.00333
O2 0.00215 0.00219 -0.00094
O3 0.00072 0.00004 0.00056
O4 0.00363 -0.00390 -0.00117
Pb1 -0.00047 0.00144 -0.00382
Pb2 -0.00247 0.00079 0.00225
Pb3 -0.00076 -0.00285 -0.00040
Pb4 0.00103 -0.00037 -0.00018
Pb5 0.02214 -0.00522 -0.01667
Pb6 -0.00345 0.00040 0.00021
Pb7 -0.00107 0.00145 0.00085
Pb8 -0.00177 0.00102 0.00141
Pb9 -0.00156 -0.00317 0.00173
Pb10 -0.00013 -0.00041 -0.00176
Pb11 0.00023 -0.00296 0.00018
K1 0.00079 0.00039 0.00099
K2 0.00073 -0.00005 0.00080
K3 -0.00003 -0.00036 0.00019
K4 -0.00058 0.00015 -0.00012
K5 0.00212 0.00066 0.00105
K6 0.00227 -0.00087 0.00064
K7 0.00023 0.00049 0.00017
K8 -0.00008 -0.00013 0.00006
K9 0.00125 0.00025 0.00022
K10 0.00135 0.00041 0.00001
K11 -0.00132 -0.00026 -0.00074
K12 -0.00011 -0.00034 0.00051
K13 -0.00034 0.00046 -0.00031
K14 0.00038 -0.00068 0.00059
K15 -0.00033 0.00018 0.00050
K16 0.00006 -0.00087 -0.00056
Br1 -0.00033 -0.00031 -0.00024
Br2 0.00225 0.00301 -0.00123
Br3 0.00074 0.00031 -0.00115
Br4 -0.00009 -0.00006 0.00018
Br5 -0.04311 0.01096 0.02279
Br6 -0.00163 -0.00026 -0.00010
Br7 0.00004 0.00003 -0.00052
Br8 0.00050 0.00088 -0.00053
Br9 -0.00102 0.00080 -0.00086
Br10 0.00058 0.00028 0.00175
Br11 -0.00002 0.00001 0.00001
Br12 -0.00010 0.00062 0.00019
Br13 -0.00310 -0.00143 0.00032
Br14 0.00018 0.00112 -0.00069
Br15 -0.00037 -0.00103 0.00066
Br16 -0.00022 0.00037 -0.00011
Br17 0.00435 0.00084 -0.00131
Br18 0.00008 0.00083 -0.00060
Br19 -0.00033 -0.00039 -0.00094
Br20 0.00002 0.00031 -0.00052
Br21 0.00156 0.00049 -0.00050
Br22 0.00024 0.00014 0.00023
Br23 0.00090 -0.00041 0.00043
Br24 0.00988 -0.00302 0.00188
Br25 -0.00232 0.00046 0.00043
Br26 0.00023 -0.00048 -0.00035
Br27 -0.00040 -0.00028 -0.00055
Br28 0.00113 -0.00137 0.00052
Br29 -0.00038 -0.00019 0.00056
Br30 0.00121 -0.00142 -0.00446
Br31 0.00017 -0.00022 -0.00022
Br32 -0.00004 0.00039 0.00028
Ca1 0.00075 -0.00007 0.00171

Br5 moved by -0.01500 0.00000 0.00000; energy -249273.989553
O1 -0.00261 -0.00111 0.00372
O2 0.00179 0.00338 -0.00057
O3 0.00067 0.00098 0.00060
O4 -0.00185 0.00889 -0.00134
Pb1 -0.00066 -0.00232 0.00000
Pb2 -0.00007 -0.00064 0.00023
Pb3 -0.00127 -0.00301 0.00121
Pb4 -0.00042 -0.00259 -0.00114
Pb5 -0.02368 0.00578 0.01839
Pb6 0.00327 -0.00096 0.00161
Pb7 0.00026 -0.00121 -0.00242
Pb8 -0.00241 -0.00125 0.00074
Pb9 0.00148 -0.00165 -0.00115
Pb10 -0.00003 -0.00105 -0.00263
Pb11 -0.00024 -0.00255 -0.00156
K1 0.00008 0.00065 0.00042
K2 0.00058 -0.00018 -0.00027
K3 -0.00002 -0.00042 -0.00014
K4 0.00012 0.00053 0.00015
K5 -0.00176 -0.00027 -0.00083
K6 0.00004 -0.00060 0.00102
K7 -0.00012 -0.00012 -0.00001
K8 -0.00012 -0.00007 -0.00023
K9 -0.00068 0.00017 0.00079
K10 0.00024 -0.00044 0.00069
K11 0.00114 0.00011 0.00031
K12 -0.00031 -0.00032 0.00003
K13 -0.00018 0.00069 -0.00071
K14 0.00084 0.00021 -0.00071
K15 0.00062 0.00012 0.00031
K16 0.00015 0.00046 0.00077
Br1 -0.00017 -0.00017 -0.00017
Br2 -0.00256 -0.00225 0.00110
Br3 -0.00134 -0.00035 -0.00015
Br4 0.00028 0.00086 0.00051
Br5 0.04387 -0.01310 -0.02470
Br6 0.00090 -0.00015 0.00022
Br7 0.00001 -0.00009 -0.00091
Br8 0.00048 0.00069 0.00032
Br9 -0.00098 0.00010 0.00066
Br10 -0.00021 0.00142 0.00022
Br11 -0.00058 -0.00029 -0.00076
Br12 0.00005 0.00086 0.00116
Br13 0.00201 0.00023 -0.00137
Br14 0.00008 0.00100 -0.00007
Br15 0.00048 -0.00004 -0.00015
Br16 -0.00028 0.00052 0.00000
Br17 -0.00457 -0.00073 0.00149
Br18 0.00030 0.00081 -0.00024
Br19 -0.00033 -0.00033 -0.00054
Br20 -0.00043 0.00024 -0.00040
Br21 -0.00092 0.00045 -0.00084
Br22 0.00055 -0.00003 0.00067
Br23 -0.00013 -0.00045 -0.00080
Br24 -0.00944 0.00546 -0.00150
Br25 0.00097 -0.00022 -0.00059
Br26 -0.00020 0.00087 0.00214
Br27 -0.00002 0.00001 0.00001
Br28 -0.00058 0.00216 0.00017
Br29 -0.00060 -0.00022 0.00141
Br30 -0.00083 0.00156 0.00480
Br31 -0.00041 -0.00024 0.00010
Br32 -0.00115 0.00030 -0.00021
Ca1 0.00090 -0.00011 0.00112

Br5 moved by -0.00656 0.01349 0.00001; energy -249273.989591
O1 -0.00351 -0.00134 0.00451
O2 0.00140 0.00320 -0.00023
O3 0.00041 0.00130 0.00045
O4 -0.00184 0.00929 -0.00162
Pb1 0.00040 -0.00327 0.00012
Pb2 -0.00012 -0.00117 0.00043
Pb3 -0.00093 -0.00302 0.00119
Pb4 -0.00058 -0.00138 -0.00057
Pb5 -0.01734 0.00985 0.01530
Pb6 0.00154 -0.00142 0.00158
Pb7 0.00009 -0.00077 -0.00209
Pb8 -0.00147 -0.00133 0.00035
Pb9 0.00107 -0.00094 -0.00040
Pb10 0.00011 -0.00115 -0.00246
Pb11 -0.00014 -0.00259 -0.00103
K1 0.00018 0.00072 0.00052
K2 0.00068 -0.00005 -0.00030
K3 -0.00002 -0.00042 -0.00012
K4 -0.00044 -0.00031 0.00013
K5 0.00002 0.00127 0.00052
K6 0.00054 0.00023 0.00089
K7 0.00003 -0.00030 -0.00006
K8 -0.00018 -0.00014 -0.00027
K9 0.00095 0.00337 0.00004
K10 0.00061 -0.00139 0.00152
K11 0.00044 0.00031 0.00000
K12 -0.00040 -0.00034 -0.00006
K13 -0.00025 0.00063 -0.00061
K14 0.00068 0.00022 -0.00024
K15 0.00044 0.00009 0.00028
K16 -0.00076 -0.00094 0.00006
Br1 -0.00023 -0.00020 -0.00021
Br2 0.00139 -0.00051 -0.00155
Br3 -0.00053 -0.00009 -0.00045
Br4 -0.00013 0.00139 0.00011
Br5 0.03005 -0.02765 -0.02520
Br6 0.00023 0.00043 0.00124
Br7 0.00007 -0.00015 -0.00061
Br8 0.00047 0.00072 0.00018
Br9 -0.00083 0.00005 0.00020
Br10 -0.00045 0.00160 0.00036
Br11 -0.00055 0.00020 -0.00067
Br12 -0.00001 0.00093 0.00106
Br13 -0.00045 0.00671 0.00448
Br14 0.00011 0.00106 -0.00014
Br15 0.00006 0.00076 0.00006
Br16 -0.00028 0.00064 -0.00002
Br17 -0.00176 -0.00076 0.00035
Br18 0.00026 0.00071 -0.00023
Br19 -0.00033 -0.00026 -0.00046
Br20 -0.00041 0.00021 -0.00042
Br21 -0.00029 0.00021 -0.00077
Br22 0.00048 0.00015 0.00047
Br23 0.00036 -0.00022 -0.00071
Br24 -0.00724 0.00334 -0.00105
Br25 0.00038 -0.00050 -0.00165
Br26 -0.00017 0.00063 0.00183
Br27 -0.00005 -0.00004 0.00003
Br28 -0.00041 0.00160 0.00012
Br29 -0.00053 -0.00022 0.00120
Br30 -0.00054 0.00110 0.00353
Br31 -0.00037 -0.00019 0.00009
Br32 -0.00075 0.00020 -0.00010
Ca1 0.00089 -0.00008 0.00105

Br5 moved by 0.00656 -0.01349 -0.00001; energy -249273.989615
O1 0.00495 0.00144 -0.00417
O2 0.00253 0.00236 -0.00128
O3 0.00099 -0.00027 0.00071
O4 0.00361 -0.00431 -0.00088
Pb1 -0.00153 0.00240 -0.00394
Pb2 -0.00243 0.00132 0.00205
Pb3 -0.00110 -0.00284 -0.00038
Pb4 0.00126 -0.00160 -0.00078
Pb5 0.01604 -0.00965 -0.01398
Pb6 -0.00172 0.00089 0.00025
Pb7 -0.00090 0.00102 0.00053
Pb8 -0.00269 0.00111 0.00179
Pb9 -0.00116 -0.00391 0.00096
Pb10 -0.00027 -0.00032 -0.00193
Pb11 0.00013 -0.00291 -0.00035
K1 0.00070 0.00031 0.00090
K2 0.00063 -0.00018 0.00084
K3 -0.00003 -0.00036 0.00016
K4 -0.00003 0.00098 -0.00010
K5 0.00020 -0.00095 -0.00046
K6 0.00179 -0.00171 0.00078
K7 0.00008 0.00068 0.00022
K8 -0.00003 -0.00006 0.00010
K9 -0.00034 -0.00291 0.00095
K10 0.00099 0.00138 -0.00084
K11 -0.00062 -0.00047 -0.00043
K12 -0.00002 -0.00032 0.00060
K13 -0.00026 0.00051 -0.00041
K14 0.00055 -0.00068 0.00012
K15 -0.00014 0.00021 0.00053
K16 0.00098 0.00054 0.00015
Br1 -0.00027 -0.00028 -0.00020
Br2 -0.00166 0.00131 0.00138
Br3 -0.00007 0.00004 -0.00087
Br4 0.00032 -0.00058 0.00057
Br5 -0.02961 0.02583 0.02382
Br6 -0.00096 -0.00086 -0.00116
Br7 -0.00002 0.00010 -0.00083
Br8 0.00052 0.00085 -0.00039
Br9 -0.00117 0.00085 -0.00040
Br10 0.00083 0.00009 0.00161
Br11 -0.00004 -0.00048 -0.00008
Br12 -0.00003 0.00055 0.00029
Br13 -0.00064 -0.00771 -0.00536
Br14 0.00015 0.00105 -0.00062
Br15 0.00006 -0.00186 0.00045
Br16 -0.00021 0.00025 -0.00010
Br17 0.00141 0.00087 -0.00013
Br18 0.00012 0.00093 -0.00061
Br19 -0.00032 -0.00046 -0.00102
Br20 -0.00001 0.00034 -0.00050
Br21 0.00092 0.00073 -0.00058
Br22 0.00031 -0.00003 0.00043
Br23 0.00042 -0.00064 0.00034
Br24 0.00780 -0.00101 0.00145
Br25 -0.00174 0.00074 0.00150
Br26 0.00020 -0.00023 -0.00004
Br27 -0.00037 -0.00023 -0.00057
Br28 0.00097 -0.00082 0.00056
Br29 -0.00045 -0.00019 0.00077
Br30 0.00092 -0.00097 -0.00322
Br31 0.00013 -0.00026 -0.00021
Br32 -0.00044 0.00050 0.00017
Ca1 0.00075 -0.00010 0.00178

Br5 moved by -0.00317 -0.00381 0.01416; energy -249273.989581
O1 -0.00177 -0.00105 0.00307
O2 0.00166 0.00308 -0.00014
O3 0.00055 0.00036 0.00095
O4 -0.00184 0.00878 -0.00157
Pb1 -0.00071 -0.00136 0.00185
Pb2 -0.00022 -0.00013 0.00014
Pb3 -0.00247 -0.00201 0.00042
Pb4 0.00113 -0.00362 -0.00126
Pb5 -0.02139 0.00520 0.02570
Pb6 0.00115 0.00051 0.00285
Pb7 0.00033 -0.00116 -0.00316
Pb8 -0.00215 -0.00101 0.00052
Pb9 0.00128 -0.00176 -0.00093
Pb10 0.00014 -0.00062 -0.00325
Pb11 -0.00013 -0.00232 -0.00265
K1 0.00019 0.00040 -0.00022
K2 0.00083 -0.00023 -0.00061
K3 -0.00012 -0.00041 -0.00048
K4 -0.00015 0.00048 0.00031
K5 0.00139 0.00069 0.00341
K6 -0.00058 -0.00044 -0.00040
K7 -0.00013 -0.00016 -0.00007
K8 -0.00012 -0.00016 -0.00052
K9 -0.00005 -0.00023 0.00198
K10 0.00055 0.00088 0.00054
K11 0.00063 -0.00017 0.00083
K12 -0.00049 -0.00045 -0.00036
K13 -0.00013 0.00071 -0.00101
K14 0.00106 0.00031 -0.00086
K15 0.00056 0.00000 0.00028
K16 -0.00031 -0.00051 0.00104
Br1 -0.00005 -0.00012 0.00037
Br2 -0.00273 -0.00226 0.00010
Br3 -0.00006 -0.00025 -0.00151
Br4 0.00048 -0.00042 0.00065
Br5 0.02909 -0.01243 -0.03927
Br6 -0.00027 0.00121 0.00143
Br7 0.00022 0.00004 -0.00027
Br8 0.00065 0.00062 0.00068
Br9 -0.00131 -0.00005 0.00120
Br10 0.00038 0.00039 -0.00054
Br11 -0.00052 -0.00040 -0.00113
Br12 0.00010 0.00085 0.00154
Br13 0.00061 0.00343 -0.00106
Br14 0.00005 0.00090 0.00015
Br15 0.00023 -0.00041 -0.00042
Br16 0.00002 0.00027 0.00020
Br17 -0.00276 -0.00055 0.00027
Br18 0.00026 0.00079 0.00025
Br19 -0.00037 -0.00019 -0.00008
Br20 -0.00011 0.00015 0.00000
Br21 -0.00044 0.00036 -0.00092
Br22 0.00045 -0.00013 0.00071
Br23 -0.00015 -0.00042 -0.00055
Br24 0.00078 0.00129 -0.00315
Br25 0.00022 -0.00119 0.00495
Br26 -0.00019 0.00095 0.00245
Br27 0.00001 0.00005 0.00027
Br28 -0.00101 0.00235 -0.00037
Br29 -0.00092 -0.00019 0.00199
Br30 -0.00098 0.00173 0.00507
Br31 -0.00041 -0.00023 0.00034
Br32 -0.00067 0.00037 -0.00014
Ca1 0.00067 -0.00014 0.00040

Br5 moved by 0.00317 0.00381 -0.01416; energy -249273.989593
O1 0.00312 0.00113 -0.00264
O2 0.00228 0.00249 -0.00137
O3 0.00085 0.00066 0.00020
O4 0.00360 -0.00377 -0.00095
Pb1 -0.00040 0.00046 -0.00569
Pb2 -0.00232 0.00026 0.00234
Pb3 0.00042 -0.00384 0.00040
Pb4 -0.00055 0.00071 0.00000
Pb5 0.01944 -0.00448 -0.02403
Pb6 -0.00135 -0.00104 -0.00101
Pb7 -0.00114 0.00140 0.00160
Pb8 -0.00203 0.00078 0.00163
Pb9 -0.00137 -0.00306 0.00149
Pb10 -0.00030 -0.00084 -0.00113
Pb11 0.00013 -0.00319 0.00129
K1 0.00069 0.00064 0.00164
K2 0.00047 -0.00001 0.00115
K3 0.00008 -0.00037 0.00053
K4 -0.00031 0.00020 -0.00028
K5 -0.00111 -0.00032 -0.00329
K6 0.00292 -0.00103 0.00206
K7 0.00024 0.00054 0.00023
K8 -0.00008 -0.00004 0.00034
K9 0.00064 0.00071 -0.00099
K10 0.00104 -0.00091 0.00017
K11 -0.00081 0.00000 -0.00125
K12 0.00007 -0.00021 0.00090
K13 -0.00039 0.00044 0.00000
K14 0.00016 -0.00078 0.00074
K15 -0.00026 0.00030 0.00053
K16 0.00052 0.00011 -0.00083
Br1 -0.00044 -0.00036 -0.00078
Br2 0.00241 0.00302 -0.00025
Br3 -0.00053 0.00019 0.00019
Br4 -0.00030 0.00125 0.00003
Br5 -0.02803 0.01017 0.03728
Br6 -0.00044 -0.00167 -0.00134
Br7 -0.00017 -0.00010 -0.00117
Br8 0.00033 0.00095 -0.00090
Br9 -0.00067 0.00095 -0.00141
Br10 -0.00003 0.00132 0.00251
Br11 -0.00008 0.00013 0.00039
Br12 -0.00014 0.00063 -0.00019
Br13 -0.00170 -0.00459 0.00001
Br14 0.00021 0.00121 -0.00091
Br15 -0.00013 -0.00067 0.00094
Br16 -0.00052 0.00062 -0.00031
Br17 0.00243 0.00065 -0.00003
Br18 0.00012 0.00085 -0.00109
Br19 -0.00029 -0.00053 -0.00140
Br20 -0.00031 0.00040 -0.00091
Br21 0.00107 0.00058 -0.00042
Br22 0.00035 0.00024 0.00019
Br23 0.00093 -0.00045 0.00019
Br24 -0.00002 0.00100 0.00355
Br25 -0.00157 0.00140 -0.00493
Br26 0.00022 -0.00056 -0.00065
Br27 -0.00043 -0.00032 -0.00082
Br28 0.00156 -0.00155 0.00104
Br29 -0.00006 -0.00022 -0.00002
Br30 0.00136 -0.00159 -0.00474
Br31 0.00017 -0.00022 -0.00045
Br32 -0.00053 0.00032 0.00021
Ca1 0.00098 -0.00003 0.00243

Br6 moved by 0.01500 0.00000 0.00000; energy -249273.989599
O1 0.00705 0.00187 -0.00389
O2 0.00192 0.00268 -0.00050
O3 0.00044 0.00025 0.00105
O4 0.00434 -0.00436 -0.00265
Pb1 -0.00124 0.00234 -0.00353
Pb2 -0.00580 0.00151 0.00318
Pb3 -0.00067 -0.00328 -0.00105
Pb4 0.01289 0.00338 0.01321
Pb5 0.00002 0.00044 0.00028
Pb6 -0.00054 -0.00139 0.00139
Pb7 -0.00097 0.00024 -0.00082
Pb8 -0.00218 0.00020 0.00044
Pb9 -0.00434 -0.00433 0.00127
Pb10 0.00010 -0.00080 -0.00238
Pb11 0.00024 -0.00185 -0.00019
K1 0.00032 0.00040 0.00041
K2 0.00814 0.00229 -0.00548
K3 -0.00039 -0.00017 -0.00030
K4 -0.00052 0.00034 -0.00002
K5 0.00026 -0.00007 -0.00033
K6 0.00297 -0.00166 0.00107
K7 0.00270 -0.00208 0.00039
K8 0.00005 -0.00014 -0.00050
K9 0.00032 -0.00011 0.00064
K10 0.00120 0.00000 0.00021
K11 -0.00119 -0.00002 -0.00001
K12 0.00042 -0.00056 -0.00027
K13 -0.00042 0.00010 -0.00052
K14 0.00056 -0.00019 -0.00011
K15 0.00018 0.00014 0.00031
K16 0.00421 0.00143 -0.00286
Br1 -0.00035 0.00004 0.00039
Br2 -0.00005 0.00005 -0.00069
Br3 -0.00027 0.00018 -0.00065
Br4 0.00028 -0.00076 -0.00022
Br5 -0.00125 -0.00080 -0.00065
Br6 -0.03749 -0.00194 -0.00429
Br7 -0.00007 0.00001 -0.00043
Br8 0.00047 0.00062 -0.00013
Br9 -0.00080 0.00126 -0.00050
Br10 0.00089 -0.00015 0.00392
Br11 0.00104 0.00002 -0.00037
Br12 0.00012 0.00007 -0.00007
Br13 -0.00052 -0.00085 -0.00034
Br14 0.00064 0.00130 -0.00040
Br15 -0.00109 -0.00088 0.00099
Br16 -0.00006 0.00033 0.00027
Br17 0.00221 0.00368 0.00036
Br18 -0.00053 -0.00111 0.00153
Br19 -0.00138 0.00089 0.00106
Br20 0.00034 0.00001 -0.00054
Br21 0.00048 0.00051 -0.00048
Br22 0.00032 0.00009 0.00051
Br23 0.00012 0.00110 -0.00105
Br24 0.00051 0.00083 -0.00021
Br25 -0.00085 0.00018 0.00000
Br26 0.00063 0.00014 0.00046
Br27 0.00026 -0.00014 0.00039
Br28 0.00029 0.00031 0.00053
Br29 -0.00061 -0.00021 0.00102
Br30 0.00023 0.00007 0.00034
Br31 -0.00020 -0.00042 -0.00023
Br32 0.00481 -0.00091 -0.00012
Ca1 0.00181 -0.00012 0.00116

Br6 moved by -0.01500 0.00000 0.00000; energy -249273.989613
O1 -0.00564 -0.00179 0.00430
O2 0.00201 0.00288 -0.00100
O3 0.00095 0.00077 0.00011
O4 -0.00259 0.00941 0.00014
Pb1 0.00014 -0.00322 -0.00027
Pb2 0.00327 -0.00134 -0.00069
Pb3 -0.00137 -0.00258 0.00185
Pb4 -0.01145 -0.00612 -0.01374
Pb5 -0.00077 -0.00030 0.00035
Pb6 0.00034 0.00082 0.00045
Pb7 0.00016 0.00001 -0.00074
Pb8 -0.00198 -0.00043 0.00171
Pb9 0.00428 -0.00052 -0.00069
Pb10 -0.00025 -0.00067 -0.00201
Pb11 -0.00024 -0.00364 -0.00118
K1 0.00055 0.00064 0.00100
K2 -0.00660 -0.00240 0.00570
K3 0.00034 -0.00062 0.00034
K4 0.00006 0.00034 0.00005
K5 -0.00005 0.00040 0.00040
K6 -0.00066 0.00029 0.00064
K7 -0.00258 0.00238 -0.00023
K8 -0.00026 -0.00006 0.00032
K9 0.00022 0.00047 0.00041
K10 0.00040 -0.00001 0.00049
K11 0.00102 -0.00015 -0.00042
K12 -0.00102 -0.00010 0.00066
K13 -0.00010 0.00104 -0.00049
K14 0.00067 -0.00028 -0.00001
K15 0.00011 0.00016 0.00050
K16 -0.00420 -0.00195 0.00333
Br1 -0.00015 -0.00051 -0.00080
Br2 -0.00022 0.00074 0.00053
Br3 -0.00032 -0.00022 -0.00066
Br4 -0.00010 0.00158 0.00090
Br5 0.00128 -0.00089 -0.00029
Br6 0.03604 0.00131 0.00386
Br7 0.00012 -0.00007 -0.00100
Br8 0.00051 0.00096 -0.00008
Br9 -0.00121 -0.00036 0.00030
Br10 -0.00053 0.00184 -0.00193
Br11 -0.00165 -0.00031 -0.00038
Br12 -0.00017 0.00141 0.00141
Br13 -0.00058 -0.00029 -0.00067
Br14 -0.00039 0.00080 -0.00037
Br15 0.00118 -0.00015 -0.00052
Br16 -0.00043 0.00057 -0.00037
Br17 -0.00254 -0.00356 -0.00014
Br18 0.00093 0.00273 -0.00234
Br19 0.00074 -0.00159 -0.00251
Br20 -0.00075 0.00054 -0.00037
Br21 0.00015 0.00042 -0.00086
Br22 0.00048 0.00002 0.00040
Br23 0.00067 -0.00196 0.00068
Br24 0.00019 0.00148 0.00062
Br25 -0.00050 0.00005 -0.00013
Br26 -0.00061 0.00025 0.00133
Br27 -0.00068 -0.00013 -0.00094
Br28 0.00026 0.00049 0.00014
Br29 -0.00037 -0.00020 0.00095
Br30 0.00016 0.00007 -0.00002
Br31 -0.00004 -0.00003 0.00011
Br32 -0.00608 0.00163 0.00019
Ca1 -0.00015 -0.00006 0.00167

Br6 moved by -0.00656 0.01349 0.00001; energy -249273.989669
O1 -0.00160 -0.00112 0.00165
O2 0.00199 0.00276 -0.00087
O3 0.00078 0.00057 0.00037
O4 -0.00180 0.00357 -0.00249
Pb1 0.00059 -0.00179 -0.00131
Pb2 0.00107 -0.00005 0.00061
Pb3 -0.00110 -0.00283 0.00080
Pb4 -0.00248 0.00137 -0.00254
Pb5 0.00010 -0.00034 -0.00027
Pb6 0.00014 -0.00136 0.00120
Pb7 -0.00011 0.00015 -0.00083
Pb8 -0.00191 -0.00014 0.00146
Pb9 0.00126 -0.00188 -0.00022
Pb10 -0.00022 -0.00065 -0.00202
Pb11 -0.00002 -0.00451 -0.00056
K1 0.00028 0.00048 0.00065
K2 -0.00055 0.00034 0.00072
K3 0.00040 -0.00058 0.00026
K4 -0.00019 0.00036 0.00011
K5 -0.00012 0.00015 0.00005
K6 -0.00253 0.00614 0.00116
K7 -0.00236 0.00529 -0.00021
K8 -0.00020 0.00018 0.00024
K9 -0.00008 -0.00011 0.00037
K10 0.00066 0.00022 0.00065
K11 0.00032 -0.00005 -0.00037
K12 -0.00065 0.00062 0.00044
K13 -0.00053 0.00028 -0.00057
K14 0.00064 -0.00026 0.00001
K15 0.00014 0.00013 0.00050
K16 0.00018 0.00102 -0.00072
Br1 -0.00025 -0.00010 -0.00026
Br2 -0.00018 0.00029 0.00003
Br3 -0.00017 -0.00004 -0.00076
Br4 -0.00013 0.00143 0.00076
Br5 0.00053 -0.00023 0.00116
Br6 0.01432 -0.02447 0.00628
Br7 0.00004 -0.00007 -0.00064
Br8 0.00025 0.00114 -0.00018
Br9 -0.00017 0.00128 -0.00045
Br10 -0.00003 0.00103 0.00021
Br11 -0.00082 -0.00024 -0.00041
Br12 -0.00070 0.00111 0.00119
Br13 -0.00058 -0.00020 -0.00053
Br14 0.00021 0.00133 -0.00035
Br15 -0.00036 0.00238 -0.00361
Br16 -0.00038 0.00048 -0.00024
Br17 -0.00092 -0.00093 0.00011
Br18 -0.00005 0.00334 -0.00402
Br19 0.00042 0.00062 0.00157
Br20 -0.00079 0.00117 -0.00037
Br21 0.00024 0.00049 -0.00074
Br22 0.00046 0.00001 0.00037
Br23 0.00085 0.00006 -0.00038
Br24 -0.00019 0.00161 0.00062
Br25 -0.00058 0.00002 0.00005
Br26 -0.00015 0.00018 0.00097
Br27 -0.00042 -0.00025 -0.00056
Br28 -0.00002 0.00066 -0.00016
Br29 -0.00033 -0.00008 0.00085
Br30 0.00016 0.00013 0.00015
Br31 -0.00014 -0.00035 -0.00002
Br32 -0.00334 0.00058 0.00017
Ca1 0.00114 -0.00035 0.00089

Br6 moved by 0.00656 -0.01349 -0.00001; energy -249273.989671
O1 0.00294 0.00118 -0.00120
O2 0.00195 0.00280 -0.00064
O3 0.00061 0.00045 0.00079
O4 0.00356 0.00155 0.00003
Pb1 -0.00171 0.00088 -0.00250
Pb2 -0.00359 0.00018 0.00186
Pb3 -0.00094 -0.00303 0.00002
Pb4 0.00303 -0.00427 0.00124
Pb5 -0.00083 0.00048 0.00090
Pb6 -0.00032 0.00083 0.00064
Pb7 -0.00070 0.00009 -0.00074
Pb8 -0.00225 -0.00009 0.00068
Pb9 -0.00132 -0.00293 0.00077
Pb10 0.00006 -0.00081 -0.00237
Pb11 0.00001 -0.00100 -0.00081
K1 0.00060 0.00056 0.00077
K2 0.00181 -0.00059 -0.00015
K3 -0.00044 -0.00020 -0.00021
K4 -0.00027 0.00031 -0.00007
K5 0.00034 0.00019 0.00002
K6 0.00458 -0.00706 0.00059
K7 0.00266 -0.00541 0.00035
K8 0.00000 -0.00038 -0.00041
K9 0.00061 0.00047 0.00067
K10 0.00093 -0.00024 0.00005
K11 -0.00049 -0.00011 -0.00005
K12 0.00023 -0.00128 0.00008
K13 0.00001 0.00087 -0.00045
K14 0.00058 -0.00021 -0.00013
K15 0.00015 0.00017 0.00031
K16 0.00007 -0.00138 0.00090
Br1 -0.00025 -0.00038 -0.00015
Br2 -0.00009 0.00050 -0.00020
Br3 -0.00042 -0.00001 -0.00055
Br4 0.00031 -0.00060 -0.00008
Br5 -0.00049 -0.00144 -0.00206
Br6 -0.01490 0.02394 -0.00620
Br7 0.00001 0.00001 -0.00079
Br8 0.00073 0.00043 -0.00003
Br9 -0.00181 -0.00038 0.00025
Br10 0.00039 0.00069 0.00173
Br11 0.00023 -0.00004 -0.00034
Br12 0.00067 0.00037 0.00016
Br13 -0.00052 -0.00094 -0.00048
Br14 0.00005 0.00078 -0.00041
Br15 0.00047 -0.00350 0.00419
Br16 -0.00011 0.00041 0.00012
Br17 0.00056 0.00100 0.00011
Br18 0.00043 -0.00167 0.00312
Br19 -0.00109 -0.00133 -0.00306
Br20 0.00036 -0.00063 -0.00055
Br21 0.00039 0.00045 -0.00061
Br22 0.00033 0.00010 0.00054
Br23 -0.00008 -0.00092 0.00001
Br24 0.00089 0.00071 -0.00021
Br25 -0.00078 0.00022 -0.00018
Br26 0.00018 0.00021 0.00083
Br27 -0.00001 -0.00001 0.00002
Br28 0.00058 0.00013 0.00084
Br29 -0.00065 -0.00033 0.00112
Br30 0.00023 0.00000 0.00017
Br31 -0.00010 -0.00010 -0.00009
Br32 0.00211 0.00011 -0.00010
Ca1 0.00051 0.00017 0.00194

Br6 moved by -0.00317 -0.00381 0.01416; energy -249273.989587
O1 0.00003 -0.00006 -0.00402
O2 0.00163 0.00255 -0.00002
O3 0.00044 0.00038 0.00121
O4 0.00148 0.00094 -0.00310
Pb1 -0.00160 0.00017 -0.00147
Pb2 -0.00129 0.00025 0.00310
Pb3 -0.00101 -0.00296 -0.00075
Pb4 0.00664 0.00063 0.01154
Pb5 -0.00003 -0.00024 -0.00068
Pb6 0.00024 0.00064 0.00089
Pb7 -0.00016 0.00019 -0.00149
Pb8 -0.00214 -0.00019 -0.00006
Pb9 0.00044 -0.00277 0.00183
Pb10 0.00018 -0.00070 -0.00294
Pb11 0.00049 -0.00145 -0.00032
K1 0.00028 0.00044 0.00024
K2 -0.00598 -0.00320 0.00768
K3 -0.00047 -0.00024 -0.00023
K4 -0.00020 0.00036 -0.00034
K5 0.00002 0.00013 -0.00041
K6 0.00096 -0.00097 0.00195
K7 0.00021 -0.00103 0.00129
K8 -0.00011 -0.00017 -0.00082
K9 0.00039 0.00019 0.00094
K10 0.00080 -0.00007 -0.00033
K11 -0.00015 -0.00015 -0.00031
K12 0.00012 -0.00054 0.00171
K13 -0.00022 0.00038 -0.00018
K14 0.00065 -0.00022 -0.00053
K15 0.00023 0.00015 -0.00006
K16 -0.00646 -0.00421 0.00775
Br1 -0.00029 0.00010 0.00045
Br2 -0.00026 0.00061 0.00047
Br3 -0.00049 -0.00003 -0.00034
Br4 0.00027 0.00002 -0.00051
Br5 0.00016 0.00017 0.00082
Br6 0.00392 0.01190 -0.03774
Br7 0.00007 0.00002 -0.00014
Br8 0.00049 0.00070 0.00016
Br9 -0.00189 -0.00032 -0.00044
Br10 0.00039 0.00068 0.00213
Br11 -0.00059 -0.00018 -0.00058
Br12 -0.00076 0.00096 0.00031
Br13 -0.00053 -0.00037 -0.00022
Br14 0.00005 0.00075 -0.00053
Br15 0.00147 -0.00529 0.00457
Br16 -0.00005 0.00037 0.00037
Br17 0.00063 0.00116 -0.00015
Br18 0.00125 -0.00298 0.00325
Br19 0.00019 0.00229 0.00213
Br20 0.00003 0.00024 -0.00085
Br21 0.00026 0.00047 -0.00031
Br22 0.00046 0.00000 0.00088
Br23 0.00024 -0.00090 -0.00079
Br24 0.00053 0.00111 0.00011
Br25 -0.00050 0.00004 0.00038
Br26 -0.00021 0.00008 0.00060
Br27 0.00006 -0.00014 0.00022
Br28 0.00068 0.00029 0.00127
Br29 -0.00068 -0.00033 0.00124
Br30 0.00012 0.00017 0.00080
Br31 -0.00050 -0.00001 0.00046
Br32 -0.00125 0.00072 -0.00066
Ca1 0.00134 -0.00053 0.00061

Br6 moved by 0.00317 0.00381 -0.01416; energy -249273.989581
O1 0.00132 0.00012 0.00445
O2 0.00230 0.00302 -0.00148
O3 0.00096 0.00065 -0.00006
O4 0.00023 0.00418 0.00059
Pb1 0.00048 -0.00108 -0.00231
Pb2 -0.00123 -0.00012 -0.00064
Pb3 -0.00104 -0.00289 0.00158
Pb4 -0.00593 -0.00349 -0.01279
Pb5 -0.00070 0.00038 0.00132
Pb6 -0.00042 -0.00116 0.00096
Pb7 -0.00066 0.00006 -0.00008
Pb8 -0.00203 -0.00004 0.00221
Pb9 -0.00052 -0.00204 -0.00128
Pb10 -0.00034 -0.00076 -0.00144
Pb11 -0.00050 -0.00407 -0.00106
K1 0.00060 0.00060 0.00117
K2 0.00774 0.00314 -0.00755
K3 0.00043 -0.00054 0.00027
K4 -0.00026 0.00032 0.00037
K5 0.00019 0.00020 0.00048
K6 0.00141 -0.00055 -0.00024
K7 -0.00011 0.00142 -0.00114
K8 -0.00009 -0.00003 0.00065
K9 0.00014 0.00016 0.00010
K10 0.00080 0.00005 0.00103
K11 -0.00002 -0.00001 -0.00012
K12 -0.00057 -0.00013 -0.00120
K13 -0.00030 0.00077 -0.00084
K14 0.00057 -0.00025 0.00041
K15 0.00006 0.00015 0.00087
K16 0.00627 0.00360 -0.00719
Br1 -0.00020 -0.00059 -0.00086
Br2 -0.00002 0.00018 -0.00064
Br3 -0.00010 -0.00002 -0.00098
Br4 -0.00009 0.00080 0.00120
Br5 -0.00011 -0.00183 -0.00173
Br6 -0.00479 -0.01224 0.03793
Br7 -0.00002 -0.00008 -0.00129
Br8 0.00049 0.00088 -0.00037
Br9 -0.00010 0.00122 0.00025
Br10 -0.00003 0.00103 -0.00018
Br11 -0.00001 -0.00009 -0.00016
Br12 0.00073 0.00052 0.00105
Br13 -0.00057 -0.00077 -0.00080
Br14 0.00021 0.00137 -0.00022
Br15 -0.00132 0.00408 -0.00393
Br16 -0.00044 0.00052 -0.00048
Br17 -0.00099 -0.00108 0.00037
Br18 -0.00090 0.00472 -0.00418
Br19 -0.00086 -0.00305 -0.00365
Br20 -0.00045 0.00031 -0.00005
Br21 0.00037 0.00046 -0.00103
Br22 0.00034 0.00011 0.00002
Br23 0.00054 0.00004 0.00042
Br24 0.00017 0.00120 0.00029
Br25 -0.00086 0.00019 -0.00051
Br26 0.00025 0.00032 0.00120
Br27 -0.00049 -0.00012 -0.00076
Br28 -0.00012 0.00050 -0.00059
Br29 -0.00030 -0.00008 0.00073
Br30 0.00026 -0.00004 -0.00048
Br31 0.00026 -0.00044 -0.00058
Br32 0.00005 -0.00003 0.00073
Ca1 0.00030 0.00036 0.00222

Br7 moved by 0.01500 0.00000 0.00000; energy -249273.989645
O1 0.00066 0.00005 0.00042
O2 0.00317 0.00314 -0.00087
O3 0.00076 0.00013 0.00029
O4 0.00076 0.00246 -0.00097
Pb1 -0.00069 -0.00020 -0.00220
Pb2 -0.00146 -0.00003 0.00078
Pb3 0.00086 -0.00273 0.00025
Pb4 0.00046 -0.00150 -0.00082
Pb5 -0.00164 -0.00001 -0.00046
Pb6 -0.00017 -0.00037 0.00112
Pb7 -0.00360 0.00024 -0.00051
Pb8 -0.00349 0.00033 0.00094
Pb9 -0.00011 -0.00246 0.00019
Pb10 -0.00069 -0.00171 -0.00168
Pb11 -0.00087 -0.00249 -0.00121
K1 0.00536 0.00192 -0.00149
K2 0.00083 -0.00030 -0.00018
K3 0.00006 -0.00004 0.00012
K4 -0.00011 0.00077 -0.00024
K5 0.00117 0.00007 -0.00007
K6 0.00116 -0.00072 0.00080
K7 0.00020 0.00019 0.00003
K8 0.00128 -0.00024 0.00003
K9 0.00036 0.00021 0.00037
K10 0.00083 -0.00041 0.00027
K11 -0.00016 0.00005 0.00003
K12 -0.00024 -0.00027 0.00056
K13 -0.00028 0.00042 -0.00033
K14 0.00009 -0.00011 0.00001
K15 0.00674 0.00209 -0.00102
K16 0.00009 -0.00021 0.00008
Br1 -0.00145 0.00087 -0.00086
Br2 0.00026 0.00054 0.00000
Br3 -0.00048 0.00006 -0.00080
Br4 0.00009 0.00038 0.00050
Br5 0.00003 -0.00079 -0.00023
Br6 -0.00045 -0.00025 0.00007
Br7 -0.03154 -0.00796 -0.00916
Br8 0.00169 -0.00020 0.00066
Br9 -0.00088 0.00040 0.00001
Br10 0.00008 0.00078 0.00094
Br11 -0.00027 -0.00022 -0.00024
Br12 0.00058 0.00093 0.00150
Br13 0.00004 -0.00063 0.00024
Br14 0.00045 0.00119 -0.00056
Br15 0.00007 -0.00051 0.00028
Br16 -0.00021 0.00017 0.00000
Br17 -0.00025 0.00009 0.00014
Br18 0.00007 0.00065 -0.00058
Br19 -0.00160 0.00009 -0.00152
Br20 -0.00026 0.00024 -0.00044
Br21 0.00175 -0.00106 -0.00271
Br22 0.00016 0.00048 0.00037
Br23 0.00038 -0.00040 -0.00022
Br24 0.00062 0.00111 0.00043
Br25 0.00121 0.00299 0.00178
Br26 0.00051 0.00033 0.00095
Br27 0.00168 -0.00062 -0.00094
Br28 0.00083 0.00055 0.00014
Br29 -0.00006 0.00007 0.00072
Br30 0.00112 -0.00014 0.00008
Br31 0.00541 0.00538 0.00582
Br32 -0.00049 0.00036 0.00004
Ca1 0.00956 -0.00316 0.00933

Br7 moved by -0.01500 0.00000 0.00000; energy -249273.989645
O1 0.00070 0.00002 0.00000
O2 0.00076 0.00243 -0.00063
O3 0.00064 0.00091 0.00087
O4 0.00097 0.00264 -0.00155
Pb1 -0.00043 -0.00070 -0.00160
Pb2 -0.00107 0.00018 0.00169
Pb3 -0.00292 -0.00314 0.00056
Pb4 0.00009 -0.00139 -0.00042
Pb5 0.00091 0.00014 0.00110
Pb6 -0.00002 -0.00017 0.00072
Pb7 0.00280 0.00000 -0.00106
Pb8 -0.00067 -0.00057 0.00121
Pb9 0.00002 -0.00236 0.00037
Pb10 0.00054 0.00024 -0.00271
Pb11 0.00086 -0.00302 -0.00017
K1 -0.00485 -0.00103 0.00311
K2 0.00047 0.00006 0.00071
K3 -0.00011 -0.00075 -0.00008
K4 -0.00035 -0.00010 0.00027
K5 -0.00096 0.00027 0.00016
K6 0.00119 -0.00076 0.00091
K7 -0.00009 0.00018 0.00013
K8 -0.00149 0.00003 -0.00021
K9 0.00017 0.00015 0.00067
K10 0.00077 0.00039 0.00043
K11 -0.00001 -0.00021 -0.00046
K12 -0.00017 -0.00039 -0.00003
K13 -0.00024 0.00073 -0.00069
K14 0.00114 -0.00036 -0.00013
K15 -0.00602 -0.00160 0.00167
K16 0.00013 -0.00018 0.00014
Br1 0.00096 -0.00131 0.00043
Br2 -0.00053 0.00025 -0.00016
Br3 -0.00011 -0.00011 -0.00050
Br4 0.00009 0.00044 0.00019
Br5 0.00001 -0.00089 -0.00068
Br6 -0.00026 -0.00018 0.00003
Br7 0.03143 0.00792 0.00733
Br8 -0.00070 0.00177 -0.00086
Br9 -0.00112 0.00050 -0.00021
Br10 0.00029 0.00093 0.00102
Br11 -0.00033 -0.00006 -0.00051
Br12 -0.00062 0.00055 -0.00015
Br13 -0.00114 -0.00050 -0.00127
Br14 -0.00020 0.00092 -0.00020
Br15 0.00004 -0.00057 0.00023
Br16 -0.00028 0.00073 -0.00012
Br17 -0.00010 0.00000 0.00008
Br18 0.00031 0.00099 -0.00026
Br19 0.00095 -0.00080 0.00003
Br20 -0.00016 0.00030 -0.00048
Br21 -0.00110 0.00198 0.00134
Br22 0.00063 -0.00037 0.00053
Br23 0.00040 -0.00046 -0.00015
Br24 0.00008 0.00121 -0.00002
Br25 -0.00259 -0.00281 -0.00194
Br26 -0.00048 0.00006 0.00084
Br27 -0.00212 0.00037 0.00041
Br28 -0.00027 0.00024 0.00054
Br29 -0.00092 -0.00048 0.00125
Br30 -0.00074 0.00028 0.00023
Br31 -0.00560 -0.00574 -0.00583
Br32 -0.00071 0.00033 0.00003
Ca1 -0.00785 0.00287 -0.00619

Br7 moved by -0.00656 0.01349 0.00001; energy -249273.989716
O1 0.00073 0.00001 0.00021
O2 0.00161 0.00352 -0.00115
O3 0.00241 0.00357 -0.00005
O4 0.00094 0.00266 -0.00141
Pb1 -0.00047 -0.00096 -0.00180
Pb2 -0.00115 0.00019 0.00150
Pb3 -0.00225 -0.00682 -0.00073
Pb4 0.00012 -0.00140 -0.00070
Pb5 0.00012 0.00091 0.00032
Pb6 -0.00052 0.00011 0.00119
Pb7 0.00018 0.00058 -0.00063
Pb8 -0.00081 -0.00141 0.00139
Pb9 -0.00003 -0.00248 0.00023
Pb10 -0.00159 -0.00204 -0.00237
Pb11 0.00061 -0.00315 0.00004
K1 0.00000 0.00177 0.00048
K2 0.00056 -0.00010 0.00004
K3 0.00042 -0.00122 0.00011
K4 -0.00002 -0.00051 0.00064
K5 -0.00036 0.00148 0.00172
K6 0.00122 -0.00080 0.00083
K7 -0.00004 0.00022 0.00016
K8 -0.00107 0.00513 0.00183
K9 0.00026 0.00021 0.00070
K10 0.00051 -0.00016 0.00036
K11 0.00001 -0.00017 -0.00048
K12 -0.00018 -0.00028 -0.00007
K13 -0.00050 0.00072 -0.00014
K14 0.00098 -0.00059 -0.00009
K15 -0.00112 0.00096 0.00058
K16 0.00013 -0.00025 0.00014
Br1 0.00162 0.00636 -0.00343
Br2 -0.00028 0.00048 -0.00006
Br3 0.00021 -0.00012 -0.00133
Br4 0.00006 0.00043 0.00028
Br5 0.00007 -0.00096 -0.00050
Br6 -0.00028 -0.00023 0.00010
Br7 0.00663 -0.02128 0.00394
Br8 -0.00091 0.00154 -0.00089
Br9 -0.00109 0.00059 -0.00020
Br10 0.00014 0.00140 0.00195
Br11 -0.00040 -0.00001 -0.00049
Br12 -0.00065 0.00024 -0.00003
Br13 -0.00128 -0.00080 -0.00130
Br14 0.00004 0.00086 -0.00024
Br15 0.00011 -0.00046 0.00024
Br16 -0.00154 0.00167 -0.00044
Br17 -0.00016 -0.00008 0.00014
Br18 0.00011 0.00138 0.00013
Br19 0.00063 -0.00137 -0.00051
Br20 -0.00026 0.00039 -0.00071
Br21 -0.00139 0.00131 0.00128
Br22 0.00183 0.00096 0.00066
Br23 0.00038 -0.00043 -0.00031
Br24 0.00040 0.00101 0.00023
Br25 0.00077 0.00026 0.00060
Br26 -0.00003 0.00061 0.00110
Br27 -0.00187 0.00028 0.00032
Br28 0.00015 0.00035 0.00024
Br29 -0.00053 -0.00017 0.00105
Br30 -0.00011 -0.00011 -0.00004
Br31 0.00283 -0.00085 0.00153
Br32 -0.00069 0.00034 0.00005
Ca1 -0.00525 0.00670 -0.00625

Br7 moved by 0.00656 -0.01349 -0.00001; energy -249273.989718
O1 0.00063 0.00006 0.00022
O2 0.00231 0.00203 -0.00035
O3 -0.00105 -0.00258 0.00123
O4 0.00079 0.00243 -0.00110
Pb1 -0.00065 0.00006 -0.00200
Pb2 -0.00138 -0.00005 0.00097
Pb3 0.00024 0.00092 0.00152
Pb4 0.00043 -0.00149 -0.00054
Pb5 -0.00085 -0.00078 0.00031
Pb6 0.00033 -0.00064 0.00065
Pb7 -0.00097 -0.00034 -0.00094
Pb8 -0.00335 0.00120 0.00076
Pb9 -0.00005 -0.00234 0.00033
Pb10 0.00144 0.00058 -0.00203
Pb11 -0.00062 -0.00236 -0.00141
K1 0.00089 -0.00072 0.00092
K2 0.00074 -0.00013 0.00050
K3 -0.00047 0.00043 -0.00007
K4 -0.00044 0.00118 -0.00060
K5 0.00056 -0.00113 -0.00165
K6 0.00113 -0.00068 0.00088
K7 0.00015 0.00016 0.00000
K8 0.00081 -0.00490 -0.00181
K9 0.00027 0.00014 0.00034
K10 0.00108 0.00015 0.00034
K11 -0.00019 0.00001 0.00005
K12 -0.00023 -0.00038 0.00061
K13 -0.00001 0.00043 -0.00088
K14 0.00024 0.00012 -0.00003
K15 0.00139 -0.00065 0.00023
K16 0.00009 -0.00015 0.00008
Br1 -0.00216 -0.00696 0.00311
Br2 0.00000 0.00032 -0.00010
Br3 -0.00080 0.00007 0.00002
Br4 0.00012 0.00039 0.00040
Br5 -0.00003 -0.00072 -0.00041
Br6 -0.00043 -0.00020 0.00001
Br7 -0.00660 0.02101 -0.00592
Br8 0.00189 0.00003 0.00069
Br9 -0.00090 0.00031 0.00001
Br10 0.00023 0.00030 -0.00001
Br11 -0.00020 -0.00027 -0.00026
Br12 0.00060 0.00125 0.00138
Br13 0.00017 -0.00035 0.00027
Br14 0.00022 0.00126 -0.00052
Br15 0.00000 -0.00062 0.00027
Br16 0.00105 -0.00077 0.00032
Br17 -0.00019 0.00017 0.00008
Br18 0.00027 0.00027 -0.00096
Br19 -0.00129 0.00065 -0.00099
Br20 -0.00015 0.00016 -0.00020
Br21 0.00204 -0.00038 -0.00265
Br22 -0.00102 -0.00084 0.00025
Br23 0.00040 -0.00043 -0.00006
Br24 0.00031 0.00130 0.00018
Br25 -0.00212 -0.00001 -0.00072
Br26 0.00006 -0.00022 0.00070
Br27 0.00142 -0.00054 -0.00085
Br28 0.00040 0.00044 0.00044
Br29 -0.00045 -0.00024 0.00092
Br30 0.00050 0.00024 0.00036
Br31 -0.00311 0.00034 -0.00169
Br32 -0.00051 0.00035 0.00001
Ca1 0.00703 -0.00691 0.00942

Br7 moved by -0.00317 -0.00381 0.01416; energy -249273.989562
O1 0.00039 0.00008 0.00082
O2 0.00236 0.00291 -0.00240
O3 0.00154 0.00122 -0.00048
O4 0.00052 0.00221 -0.00015
Pb1 -0.00057 -0.00004 -0.00318
Pb2 -0.00132 -0.00026 -0.00023
Pb3 -0.00197 -0.00470 0.00336
Pb4 0.00033 -0.00167 -0.00160
Pb5 -0.00082 -0.00033 0.00026
Pb6 0.00084 -0.00046 -0.00059
Pb7 -0.00105 0.00004 0.00063
Pb8 -0.00227 0.00006 0.00242
Pb9 0.00011 -0.00240 -0.00081
Pb10 0.00035 -0.00011 -0.00009
Pb11 -0.00040 -0.00235 -0.00146
K1 -0.00349 -0.00142 0.00463
K2 0.00051 -0.00044 -0.00015
K3 -0.00031 -0.00002 0.00009
K4 -0.00052 0.00104 -0.00023
K5 -0.00004 0.00058 0.00381
K6 0.00115 -0.00077 0.00038
K7 -0.00011 0.00030 -0.00081
K8 -0.00036 0.00087 0.00223
K9 0.00016 0.00022 -0.00015
K10 0.00102 0.00001 0.00034
K11 -0.00009 -0.00027 -0.00077
K12 0.00022 -0.00078 -0.00016
K13 0.00017 0.00109 -0.00117
K14 0.00065 -0.00020 0.00077
K15 -0.00234 -0.00085 0.00273
K16 0.00014 -0.00010 -0.00039
Br1 -0.00128 -0.00800 0.00114
Br2 -0.00024 0.00056 0.00010
Br3 -0.00137 -0.00042 0.00119
Br4 0.00005 0.00048 0.00104
Br5 0.00018 -0.00062 0.00002
Br6 -0.00007 0.00001 0.00072
Br7 0.00063 0.01032 -0.04157
Br8 0.00214 -0.00020 -0.00043
Br9 -0.00081 0.00031 0.00033
Br10 0.00027 0.00100 0.00099
Br11 -0.00012 -0.00027 0.00016
Br12 0.00136 0.00141 0.00224
Br13 0.00044 -0.00072 0.00022
Br14 -0.00018 0.00099 -0.00020
Br15 -0.00010 -0.00079 0.00054
Br16 -0.00032 0.00057 -0.00069
Br17 -0.00032 0.00033 0.00107
Br18 0.00023 0.00086 -0.00034
Br19 -0.00147 -0.00047 0.00342
Br20 -0.00019 -0.00004 0.00011
Br21 -0.00176 0.00243 0.00043
Br22 -0.00062 -0.00073 -0.00048
Br23 0.00051 -0.00066 0.00078
Br24 0.00018 0.00129 0.00049
Br25 -0.00001 0.00119 -0.00062
Br26 0.00000 0.00019 0.00120
Br27 -0.00063 0.00027 -0.00076
Br28 -0.00020 0.00013 0.00037
Br29 -0.00054 -0.00046 0.00085
Br30 0.00003 -0.00006 -0.00090
Br31 0.00375 0.00292 0.00058
Br32 -0.00053 0.00039 0.00042
Ca1 0.00616 -0.00567 0.01995

Br7 moved by 0.00317 0.00381 -0.01416; energy -249273.989586
O1 0.00097 -0.00001 -0.00039
O2 0.00157 0.00266 0.00090
O3 -0.00014 -0.00018 0.00163
O4 0.00121 0.00288 -0.00236
Pb1 -0.00055 -0.00086 -0.00063
Pb2 -0.00121 0.00040 0.00270
Pb3 -0.00008 -0.00118 -0.00255
Pb4 0.00022 -0.00122 0.00035
Pb5 0.00009 0.00047 0.00035
Pb6 -0.00104 -0.00007 0.00243
Pb7 0.00025 0.00020 -0.00219
Pb8 -0.00190 -0.00029 -0.00028
Pb9 -0.00019 -0.00242 0.00138
Pb10 -0.00051 -0.00135 -0.00430
Pb11 0.00039 -0.00316 0.00009
K1 0.00412 0.00237 -0.00314
K2 0.00079 0.00020 0.00069
K3 0.00026 -0.00076 -0.00004
K4 0.00006 -0.00037 0.00027
K5 0.00022 -0.00035 -0.00409
K6 0.00120 -0.00072 0.00133
K7 0.00021 0.00008 0.00097
K8 0.00016 -0.00107 -0.00242
K9 0.00037 0.00014 0.00120
K10 0.00058 -0.00002 0.00035
K11 -0.00009 0.00011 0.00034
K12 -0.00064 0.00011 0.00070
K13 -0.00068 0.00006 0.00016
K14 0.00058 -0.00027 -0.00089
K15 0.00281 0.00121 -0.00196
K16 0.00008 -0.00029 0.00061
Br1 0.00077 0.00738 -0.00151
Br2 -0.00004 0.00023 -0.00026
Br3 0.00079 0.00038 -0.00253
Br4 0.00013 0.00034 -0.00035
Br5 -0.00015 -0.00106 -0.00094
Br6 -0.00063 -0.00044 -0.00062
Br7 -0.00114 -0.00975 0.03941
Br8 -0.00115 0.00177 0.00020
Br9 -0.00119 0.00059 -0.00052
Br10 0.00009 0.00071 0.00098
Br11 -0.00049 -0.00001 -0.00091
Br12 -0.00139 0.00008 -0.00088
Br13 -0.00156 -0.00042 -0.00124
Br14 0.00043 0.00112 -0.00056
Br15 0.00022 -0.00028 -0.00003
Br16 -0.00018 0.00032 0.00058
Br17 -0.00003 -0.00025 -0.00086
Br18 0.00015 0.00078 -0.00050
Br19 0.00081 -0.00026 -0.00483
Br20 -0.00023 0.00058 -0.00102
Br21 0.00242 -0.00152 -0.00178
Br22 0.00141 0.00085 0.00138
Br23 0.00027 -0.00020 -0.00114
Br24 0.00053 0.00102 -0.00008
Br25 -0.00133 -0.00094 0.00051
Br26 0.00003 0.00020 0.00059
Br27 0.00021 -0.00054 0.00022
Br28 0.00075 0.00066 0.00031
Br29 -0.00044 0.00005 0.00111
Br30 0.00036 0.00020 0.00122
Br31 -0.00401 -0.00339 -0.00075
Br32 -0.00067 0.00030 -0.00036
Ca1 -0.00389 0.00515 -0.01611

Br8 moved by 0.01500 0.00000 0.00000; energy -249273.989527
O1 0.00077 -0.00051 0.00026
O2 0.00149 0.00341 -0.00148
O3 0.00128 0.00189 0.00045
O4 0.00082 0.00265 -0.00133
Pb1 -0.00032 -0.00119 -0.00270
Pb2 -0.00061 0.00010 0.00191
Pb3 -0.00191 -0.00458 -0.00219
Pb4 0.00032 -0.00108 -0.00092
Pb5 -0.00057 0.00013 0.00035
Pb6 -0.00009 -0.00031 0.00064
Pb7 0.00094 -0.00203 -0.00011
Pb8 -0.00223 -0.00116 0.00103
Pb9 -0.00178 -0.00175 0.00023
Pb10 -0.00103 -0.00103 -0.00203
Pb11 0.00257 -0.00319 0.00163
K1 -0.00104 0.00035 0.00090
K2 0.00056 0.00075 0.00064
K3 0.00175 -0.00074 0.00009
K4 -0.00015 0.00040 -0.00016
K5 -0.00001 0.00013 -0.00052
K6 0.00164 -0.00055 0.00062
K7 0.00018 0.00022 0.00061
K8 -0.00019 0.00071 0.00023
K9 0.00017 0.00003 0.00003
K10 0.00072 -0.00005 0.00023
K11 -0.00003 -0.00011 -0.00041
K12 -0.00053 -0.00023 0.00041
K13 -0.00165 0.00011 -0.00012
K14 0.00439 -0.00186 -0.00436
K15 0.00073 0.00066 -0.00009
K16 0.00008 -0.00018 0.00005
Br1 0.00581 0.00193 0.00086
Br2 -0.00013 0.00037 -0.00018
Br3 -0.00040 -0.00005 -0.00042
Br4 -0.00069 0.00121 0.00230
Br5 0.00003 -0.00087 -0.00029
Br6 -0.00037 -0.00049 -0.00002
Br7 0.00122 -0.00100 0.00102
Br8 -0.04758 0.02418 0.00492
Br9 0.00272 -0.00235 0.00248
Br10 0.00015 0.00137 0.00181
Br11 -0.00029 -0.00001 -0.00036
Br12 -0.00239 -0.00056 -0.00183
Br13 -0.00041 -0.00053 -0.00033
Br14 0.00130 0.00318 -0.00062
Br15 0.00000 -0.00054 0.00028
Br16 -0.00073 0.00202 0.00097
Br17 -0.00005 0.00006 0.00040
Br18 -0.00055 -0.00065 -0.00067
Br19 0.00244 -0.00117 -0.00323
Br20 0.00010 0.00090 -0.00161
Br21 -0.00006 0.00053 0.00011
Br22 0.00063 -0.00034 0.00055
Br23 0.00067 -0.00037 -0.00011
Br24 0.00027 0.00115 0.00031
Br25 -0.00002 0.00004 0.00019
Br26 0.00016 0.00046 0.00073
Br27 0.00021 0.00010 -0.00042
Br28 0.00024 0.00045 0.00049
Br29 0.00702 -0.00310 0.00197
Br30 0.00137 0.00163 -0.00115
Br31 -0.00121 -0.00212 -0.00016
Br32 -0.00030 -0.00002 0.00013
Ca1 0.02459 -0.01641 -0.00202

Br8 moved by -0.01500 0.00000 0.00000; energy -249273.989508
O1 0.00059 0.00057 0.00016
O2 0.00246 0.00214 -0.00003
O3 0.00013 -0.00087 0.00070
O4 0.00090 0.00245 -0.00119
Pb1 -0.00079 0.00029 -0.00110
Pb2 -0.00191 0.00004 0.00057
Pb3 -0.00016 -0.00126 0.00303
Pb4 0.00023 -0.00181 -0.00032
Pb5 -0.00016 0.00000 0.00029
Pb6 -0.00010 -0.00022 0.00120
Pb7 -0.00174 0.00231 -0.00145
Pb8 -0.00195 0.00094 0.00112
Pb9 0.00170 -0.00307 0.00032
Pb10 0.00087 -0.00041 -0.00233
Pb11 -0.00239 -0.00238 -0.00271
K1 0.00193 0.00068 0.00052
K2 0.00074 -0.00099 -0.00011
K3 -0.00185 -0.00012 -0.00002
K4 -0.00031 0.00027 0.00020
K5 0.00022 0.00020 0.00059
K6 0.00071 -0.00093 0.00108
K7 -0.00008 0.00016 -0.00045
K8 -0.00001 -0.00092 -0.00040
K9 0.00036 0.00033 0.00101
K10 0.00087 0.00003 0.00046
K11 -0.00014 -0.00005 -0.00002
K12 0.00012 -0.00044 0.00013
K13 0.00113 0.00104 -0.00090
K14 -0.00308 0.00133 0.00405
K15 -0.00044 -0.00035 0.00089
K16 0.00014 -0.00021 0.00016
Br1 -0.00646 -0.00245 -0.00128
Br2 -0.00015 0.00042 0.00002
Br3 -0.00019 0.00000 -0.00090
Br4 0.00086 -0.00039 -0.00161
Br5 0.00001 -0.00081 -0.00062
Br6 -0.00033 0.00006 0.00013
Br7 -0.00117 0.00095 -0.00248
Br8 0.04946 -0.02344 -0.00558
Br9 -0.00471 0.00324 -0.00267
Br10 0.00021 0.00033 0.00015
Br11 -0.00031 -0.00027 -0.00039
Br12 0.00236 0.00199 0.00311
Br13 -0.00070 -0.00061 -0.00068
Br14 -0.00105 -0.00107 -0.00013
Br15 0.00011 -0.00054 0.00023
Br16 0.00026 -0.00110 -0.00106
Br17 -0.00030 0.00003 -0.00019
Br18 0.00092 0.00230 -0.00018
Br19 -0.00312 0.00045 0.00178
Br20 -0.00051 -0.00036 0.00070
Br21 0.00071 0.00040 -0.00145
Br22 0.00016 0.00045 0.00035
Br23 0.00011 -0.00049 -0.00025
Br24 0.00043 0.00116 0.00010
Br25 -0.00133 0.00019 -0.00032
Br26 -0.00013 -0.00008 0.00107
Br27 -0.00064 -0.00036 -0.00012
Br28 0.00031 0.00034 0.00020
Br29 -0.00779 0.00259 0.00005
Br30 -0.00097 -0.00148 0.00144
Br31 0.00099 0.00167 0.00004
Br32 -0.00090 0.00071 -0.00007
Ca1 -0.02417 0.01739 0.00515

Br8 moved by -0.00656 0.01349 0.00001; energy -249273.989490
O1 0.00068 0.00113 0.00033
O2 0.00244 0.00387 -0.00183
O3 0.00065 0.00009 0.00059
O4 0.00076 0.00246 -0.00065
Pb1 -0.00076 0.00022 -0.00150
Pb2 -0.00262 -0.00044 -0.00044
Pb3 -0.00147 -0.00134 0.00121
Pb4 0.00041 -0.00191 -0.00058
Pb5 -0.00036 0.00024 0.00072
Pb6 -0.00011 -0.00021 0.00121
Pb7 -0.00352 -0.00148 -0.00040
Pb8 -0.00306 -0.00051 0.00149
Pb9 0.00114 -0.00349 0.00031
Pb10 0.00049 -0.00177 -0.00232
Pb11 0.00051 0.00089 -0.00070
K1 0.00135 0.00105 0.00043
K2 0.00106 -0.00132 -0.00017
K3 -0.00081 0.00089 -0.00037
K4 -0.00012 0.00017 -0.00014
K5 0.00022 0.00028 0.00053
K6 0.00084 -0.00092 0.00134
K7 0.00018 0.00049 -0.00051
K8 0.00044 -0.00153 -0.00036
K9 0.00033 0.00031 0.00095
K10 0.00083 -0.00002 0.00041
K11 -0.00013 -0.00003 -0.00009
K12 -0.00003 -0.00074 0.00019
K13 0.00071 0.00111 -0.00061
K14 -0.00242 0.00145 0.00328
K15 -0.00020 -0.00077 0.00154
K16 0.00012 -0.00021 0.00014
Br1 -0.00226 -0.00209 -0.00063
Br2 -0.00018 0.00036 0.00005
Br3 -0.00023 0.00003 -0.00087
Br4 0.00077 -0.00042 -0.00127
Br5 0.00010 -0.00085 -0.00068
Br6 -0.00050 0.00018 0.00004
Br7 -0.00139 0.00072 -0.00255
Br8 0.04389 -0.03753 -0.01376
Br9 -0.00413 0.00284 -0.00231
Br10 0.00024 0.00052 0.00066
Br11 -0.00024 -0.00028 -0.00017
Br12 0.00141 0.00506 0.00887
Br13 -0.00061 -0.00052 -0.00067
Br14 -0.00125 -0.00192 0.00012
Br15 0.00007 -0.00053 0.00025
Br16 0.00174 0.00312 0.00301
Br17 -0.00028 0.00005 -0.00011
Br18 -0.00004 0.00292 -0.00135
Br19 -0.00343 0.00039 0.00201
Br20 0.00010 -0.00021 -0.00038
Br21 0.00053 0.00012 -0.00145
Br22 0.00007 0.00055 0.00035
Br23 0.00019 -0.00054 -0.00028
Br24 0.00037 0.00118 0.00003
Br25 -0.00086 -0.00006 -0.00015
Br26 0.00014 0.00093 0.00150
Br27 0.00057 0.00046 -0.00017
Br28 0.00042 0.00045 0.00027
Br29 -0.00671 0.00146 0.00023
Br30 0.00109 0.00001 -0.00042
Br31 0.00054 0.00259 0.00030
Br32 -0.00069 0.00084 -0.00008
Ca1 -0.02701 0.02217 0.00557

Br8 moved by 0.00656 -0.01349 -0.00001; energy -249273.989484
O1 0.00068 -0.00106 0.00009
O2 0.00150 0.00169 0.00032
O3 0.00075 0.00093 0.00056
O4 0.00096 0.00263 -0.00186
Pb1 -0.00036 -0.00112 -0.00230
Pb2 0.00008 0.00058 0.00291
Pb3 -0.00059 -0.00451 -0.00040
Pb4 0.00013 -0.00098 -0.00067
Pb5 -0.00037 -0.00010 -0.00009
Pb6 -0.00008 -0.00032 0.00062
Pb7 0.00268 0.00176 -0.00117
Pb8 -0.00111 0.00029 0.00066
Pb9 -0.00122 -0.00135 0.00026
Pb10 -0.00066 0.00030 -0.00205
Pb11 -0.00039 -0.00644 -0.00052
K1 -0.00046 -0.00001 0.00099
K2 0.00023 0.00108 0.00070
K3 0.00072 -0.00174 0.00043
K4 -0.00034 0.00051 0.00018
K5 0.00000 0.00005 -0.00045
K6 0.00151 -0.00057 0.00036
K7 -0.00008 -0.00011 0.00067
K8 -0.00064 0.00132 0.00019
K9 0.00020 0.00004 0.00009
K10 0.00076 0.00000 0.00029
K11 -0.00004 -0.00013 -0.00034
K12 -0.00038 0.00008 0.00034
K13 -0.00122 0.00005 -0.00041
K14 0.00372 -0.00193 -0.00354
K15 0.00048 0.00106 -0.00073
K16 0.00010 -0.00018 0.00008
Br1 0.00179 0.00160 0.00022
Br2 -0.00009 0.00044 -0.00021
Br3 -0.00036 -0.00008 -0.00045
Br4 -0.00059 0.00124 0.00195
Br5 -0.00006 -0.00083 -0.00024
Br6 -0.00021 -0.00061 0.00007
Br7 0.00143 -0.00077 0.00109
Br8 -0.04134 0.03806 0.01300
Br9 0.00212 -0.00192 0.00210
Br10 0.00012 0.00118 0.00129
Br11 -0.00036 0.00000 -0.00058
Br12 -0.00143 -0.00355 -0.00742
Br13 -0.00050 -0.00062 -0.00035
Br14 0.00150 0.00403 -0.00088
Br15 0.00005 -0.00055 0.00026
Br16 -0.00226 -0.00225 -0.00317
Br17 -0.00007 0.00004 0.00033
Br18 0.00043 -0.00130 0.00055
Br19 0.00273 -0.00110 -0.00345
Br20 -0.00050 0.00076 -0.00054
Br21 0.00011 0.00081 0.00011
Br22 0.00073 -0.00043 0.00055
Br23 0.00059 -0.00032 -0.00009
Br24 0.00033 0.00114 0.00038
Br25 -0.00050 0.00029 0.00003
Br26 -0.00011 -0.00054 0.00030
Br27 -0.00099 -0.00072 -0.00037
Br28 0.00014 0.00034 0.00041
Br29 0.00587 -0.00189 0.00177
Br30 -0.00071 0.00011 0.00075
Br31 -0.00077 -0.00301 -0.00041
Br32 -0.00051 -0.00014 0.00014
Ca1 0.02686 -0.02121 -0.00238

Br8 moved by -0.00317 -0.00381 0.01416; energy -249273.989639
O1 0.00048 -0.00028 0.00082
O2 0.00225 0.00210 -0.00110
O3 0.00139 0.00066 0.00030
O4 0.00053 0.00247 -0.00024
Pb1 -0.00025 -0.00082 -0.00366
Pb2 -0.00175 -0.00031 -0.00005
Pb3 -0.00276 -0.00376 -0.00016
Pb4 0.00063 -0.00141 -0.00178
Pb5 0.00004 0.00012 -0.00134
Pb6 -0.00037 -0.00018 -0.00026
Pb7 0.00071 0.00265 0.00155
Pb8 -0.00259 0.00039 0.00094
Pb9 -0.00131 -0.00146 0.00016
Pb10 -0.00028 -0.00016 -0.00130
Pb11 0.00254 -0.00557 0.01279
K1 0.00062 0.00033 0.00141
K2 0.00060 0.00007 0.00086
K3 -0.00092 -0.00162 0.00184
K4 -0.00020 0.00012 -0.00051
K5 -0.00013 0.00024 -0.00043
K6 0.00137 -0.00047 0.00030
K7 0.00038 0.00009 -0.00025
K8 -0.00014 -0.00002 0.00056
K9 0.00019 0.00010 -0.00018
K10 0.00086 -0.00005 0.00004
K11 -0.00011 -0.00024 -0.00091
K12 -0.00021 -0.00029 0.00047
K13 -0.00052 0.00048 -0.00008
K14 -0.00302 0.00120 0.00582
K15 -0.00003 0.00143 -0.00040
K16 0.00008 -0.00022 -0.00029
Br1 -0.00052 -0.00020 -0.00135
Br2 -0.00028 0.00052 0.00055
Br3 -0.00044 -0.00002 -0.00019
Br4 -0.00053 0.00103 0.00230
Br5 -0.00040 -0.00073 0.00028
Br6 -0.00033 -0.00033 0.00032
Br7 0.00074 -0.00040 -0.00107
Br8 0.00924 -0.00801 -0.03389
Br9 0.00292 -0.00251 0.00259
Br10 0.00022 0.00135 0.00192
Br11 -0.00015 -0.00010 0.00020
Br12 -0.00009 0.00610 0.00576
Br13 -0.00060 -0.00071 -0.00009
Br14 0.00147 0.00383 -0.00149
Br15 -0.00008 -0.00062 0.00056
Br16 0.00075 0.00277 0.00100
Br17 0.00001 0.00020 0.00079
Br18 0.00019 -0.00051 -0.00070
Br19 0.00014 -0.00045 -0.00148
Br20 -0.00090 -0.00006 0.00016
Br21 0.00080 0.00038 0.00133
Br22 0.00009 0.00019 0.00035
Br23 0.00063 -0.00045 0.00040
Br24 0.00049 0.00103 0.00086
Br25 -0.00056 0.00006 0.00016
Br26 0.00002 -0.00054 -0.00026
Br27 -0.00080 -0.00043 -0.00087
Br28 0.00046 0.00039 0.00114
Br29 -0.00033 -0.00004 -0.00171
Br30 -0.00213 -0.00205 0.00150
Br31 0.00028 -0.00105 -0.00088
Br32 -0.00014 0.00010 0.00037
Ca1 -0.00825 0.00563 0.00651

Br8 moved by 0.00317 0.00381 -0.01416; energy -249273.989651
O1 0.00089 0.00033 -0.00039
O2 0.00167 0.00347 -0.00039
O3 0.00000 0.00037 0.00087
O4 0.00120 0.00262 -0.00228
Pb1 -0.00087 -0.00009 -0.00014
Pb2 -0.00078 0.00046 0.00253
Pb3 0.00072 -0.00209 0.00096
Pb4 -0.00008 -0.00148 0.00053
Pb5 -0.00078 0.00001 0.00198
Pb6 0.00018 -0.00036 0.00210
Pb7 -0.00151 -0.00240 -0.00314
Pb8 -0.00157 -0.00063 0.00120
Pb9 0.00122 -0.00335 0.00041
Pb10 0.00012 -0.00131 -0.00310
Pb11 -0.00210 -0.00008 -0.01361
K1 0.00025 0.00071 -0.00001
K2 0.00071 -0.00029 -0.00032
K3 0.00082 0.00075 -0.00178
K4 -0.00026 0.00055 0.00054
K5 0.00035 0.00009 0.00050
K6 0.00098 -0.00101 0.00141
K7 -0.00028 0.00028 0.00042
K8 -0.00007 -0.00017 -0.00074
K9 0.00034 0.00026 0.00122
K10 0.00073 0.00003 0.00066
K11 -0.00006 0.00007 0.00049
K12 -0.00021 -0.00036 0.00006
K13 0.00000 0.00067 -0.00093
K14 0.00450 -0.00182 -0.00626
K15 0.00033 -0.00114 0.00121
K16 0.00014 -0.00017 0.00050
Br1 0.00006 -0.00027 0.00095
Br2 0.00001 0.00027 -0.00072
Br3 -0.00015 -0.00003 -0.00112
Br4 0.00070 -0.00021 -0.00162
Br5 0.00044 -0.00095 -0.00119
Br6 -0.00038 -0.00011 -0.00021
Br7 -0.00069 0.00034 -0.00035
Br8 -0.00910 0.00985 0.03354
Br9 -0.00487 0.00338 -0.00275
Br10 0.00014 0.00036 0.00004
Br11 -0.00045 -0.00018 -0.00095
Br12 0.00004 -0.00452 -0.00436
Br13 -0.00051 -0.00043 -0.00093
Br14 -0.00120 -0.00169 0.00072
Br15 0.00020 -0.00046 -0.00005
Br16 -0.00124 -0.00188 -0.00110
Br17 -0.00036 -0.00011 -0.00057
Br18 0.00019 0.00214 -0.00014
Br19 -0.00077 -0.00028 -0.00002
Br20 0.00048 0.00060 -0.00106
Br21 -0.00017 0.00056 -0.00270
Br22 0.00071 -0.00008 0.00056
Br23 0.00015 -0.00041 -0.00077
Br24 0.00021 0.00129 -0.00045
Br25 -0.00079 0.00017 -0.00028
Br26 0.00001 0.00093 0.00205
Br27 0.00038 0.00016 0.00033
Br28 0.00009 0.00040 -0.00045
Br29 -0.00068 -0.00037 0.00366
Br30 0.00258 0.00223 -0.00122
Br31 -0.00053 0.00058 0.00077
Br32 -0.00106 0.00058 -0.00030
Ca1 0.00999 -0.00583 -0.00380

Br9 moved by 0.01500 0.00000 0.00000; energy -249273.989637
O1 -0.00230 -0.00728 0.00168
O2 0.00186 0.00272 -0.00072
O3 0.00081 0.00050 0.00071
O4 0.00091 0.00066 -0.00065
Pb1 -0.00096 0.00113 -0.00077
Pb2 -0.00056 0.00473 0.00209
Pb3 -0.00139 -0.00296 0.00003
Pb4 0.00269 -0.00069 -0.00203
Pb5 -0.00081 0.00013 -0.00015
Pb6 -0.00117 -0.00094 -0.00038
Pb7 -0.00044 0.00169 -0.00019
Pb8 -0.00232 -0.00016 0.00070
Pb9 0.00749 0.00134 0.00127
Pb10 0.00036 -0.00107 -0.00185
Pb11 0.00258 -0.00068 -0.00453
K1 0.00063 0.00061 0.00062
K2 0.00195 -0.00018 0.00083
K3 -0.00111 -0.00057 0.00031
K4 -0.00014 0.00031 -0.00025
K5 0.00034 0.00021 -0.00039
K6 -0.00161 -0.00178 0.00184
K7 -0.00056 0.00000 0.00024
K8 0.00001 -0.00043 -0.00057
K9 0.00164 0.00014 0.00099
K10 0.00077 -0.00006 0.00015
K11 -0.00014 0.00009 -0.00107
K12 -0.00096 -0.00028 0.00127
K13 0.00506 0.00339 -0.00320
K14 0.00086 -0.00033 -0.00073
K15 0.00015 0.00027 0.00012
K16 -0.00037 -0.00004 -0.00031
Br1 0.00012 -0.00011 -0.00041
Br2 -0.00004 0.00048 0.00027
Br3 -0.00050 0.00014 -0.00030
Br4 0.00380 -0.00377 -0.00275
Br5 0.00000 -0.00066 -0.00076
Br6 -0.00014 0.00080 -0.00057
Br7 0.00015 -0.00007 -0.00050
Br8 0.00419 -0.00088 0.00439
Br9 -0.03174 0.00303 -0.00462
Br10 0.00019 0.00046 0.00112
Br11 -0.00080 -0.00064 -0.00017
Br12 0.00026 -0.00093 -0.00038
Br13 -0.00056 -0.00054 -0.00045
Br14 -0.00161 -0.00074 -0.00096
Br15 0.00053 -0.00032 0.00042
Br16 0.00003 0.00059 0.00031
Br17 -0.00035 0.00045 0.00268
Br18 0.00405 0.00327 0.00285
Br19 -0.00005 0.00005 -0.00108
Br20 0.00192 0.00149 -0.00160
Br21 0.00039 0.00038 -0.00004
Br22 0.00020 0.00008 0.00060
Br23 0.00212 0.00174 0.00164
Br24 0.00093 0.00127 0.00044
Br25 -0.00056 0.00004 0.00013
Br26 0.00042 -0.00113 -0.00178
Br27 0.00018 -0.00013 -0.00022
Br28 0.00060 0.00055 0.00084
Br29 -0.00239 0.00027 0.00178
Br30 0.00018 -0.00017 0.00018
Br31 -0.00029 -0.00045 -0.00002
Br32 0.00618 -0.00568 0.00194
Ca1 -0.00071 0.00072 0.00195

Br9 moved by -0.01500 0.00000 0.00000; energy -249273.989669
O1 0.00357 0.00731 -0.00126
O2 0.00207 0.00285 -0.00078
O3 0.00059 0.00052 0.00046
O4 0.00080 0.00445 -0.00185
Pb1 -0.00016 -0.00203 -0.00303
Pb2 -0.00196 -0.00456 0.00038
Pb3 -0.00066 -0.00289 0.00079
Pb4 -0.00212 -0.00225 0.00079
Pb5 0.00006 0.00001 0.00079
Pb6 0.00099 0.00039 0.00222
Pb7 -0.00038 -0.00144 -0.00138
Pb8 -0.00185 -0.00007 0.00144
Pb9 -0.00684 -0.00641 -0.00056
Pb10 -0.00051 -0.00040 -0.00254
Pb11 -0.00285 -0.00463 0.00295
K1 0.00025 0.00043 0.00079
K2 -0.00064 -0.00005 -0.00029
K3 0.00106 -0.00021 -0.00027
K4 -0.00032 0.00037 0.00029
K5 -0.00012 0.00012 0.00046
K6 0.00390 0.00029 -0.00013
K7 0.00067 0.00037 -0.00008
K8 -0.00021 0.00023 0.00040
K9 -0.00111 0.00023 0.00007
K10 0.00082 0.00005 0.00055
K11 -0.00003 -0.00025 0.00064
K12 0.00054 -0.00037 -0.00073
K13 -0.00535 -0.00204 0.00199
K14 0.00036 -0.00013 0.00061
K15 0.00014 0.00003 0.00068
K16 0.00058 -0.00034 0.00052
Br1 -0.00062 -0.00037 0.00000
Br2 -0.00023 0.00031 -0.00043
Br3 -0.00009 -0.00019 -0.00101
Br4 -0.00368 0.00466 0.00349
Br5 0.00004 -0.00101 -0.00016
Br6 -0.00056 -0.00123 0.00067
Br7 -0.00009 0.00002 -0.00094
Br8 -0.00323 0.00246 -0.00463
Br9 0.02917 -0.00220 0.00458
Br10 0.00017 0.00124 0.00084
Br11 0.00020 0.00036 -0.00058
Br12 -0.00031 0.00243 0.00174
Br13 -0.00054 -0.00060 -0.00056
Br14 0.00189 0.00284 0.00022
Br15 -0.00042 -0.00076 0.00009
Br16 -0.00052 0.00031 -0.00042
Br17 -0.00002 -0.00035 -0.00243
Br18 -0.00373 -0.00167 -0.00377
Br19 -0.00061 -0.00077 -0.00040
Br20 -0.00234 -0.00093 0.00068
Br21 0.00025 0.00055 -0.00130
Br22 0.00060 0.00003 0.00030
Br23 -0.00134 -0.00256 -0.00200
Br24 -0.00023 0.00105 -0.00002
Br25 -0.00080 0.00019 -0.00026
Br26 -0.00039 0.00152 0.00355
Br27 -0.00061 -0.00013 -0.00032
Br28 -0.00005 0.00024 -0.00016
Br29 0.00143 -0.00070 0.00023
Br30 0.00021 0.00030 0.00013
Br31 0.00005 0.00000 -0.00009
Br32 -0.00727 0.00627 -0.00184
Ca1 0.00236 -0.00090 0.00088

Br9 moved by -0.00656 0.01349 0.00001; energy -249273.989662
O1 -0.00103 0.00919 -0.00212
O2 0.00205 0.00290 -0.00092
O3 0.00061 0.00054 0.00041
O4 0.00028 0.00539 -0.00175
Pb1 -0.00017 -0.00225 -0.00255
Pb2 -0.00088 -0.00541 -0.00001
Pb3 -0.00072 -0.00279 0.00105
Pb4 -0.00085 -0.00435 0.00233
Pb5 -0.00032 0.00021 0.00112
Pb6 0.00014 0.00099 0.00102
Pb7 -0.00007 -0.00181 -0.00108
Pb8 -0.00196 -0.00010 0.00139
Pb9 -0.00155 -0.00375 -0.00032
Pb10 -0.00049 -0.00019 -0.00250
Pb11 -0.00045 -0.00138 0.00281
K1 0.00018 0.00029 0.00104
K2 -0.00005 0.00760 0.00292
K3 0.00069 0.00008 -0.00037
K4 -0.00027 0.00034 0.00025
K5 -0.00002 0.00020 0.00049
K6 0.00218 0.00063 0.00038
K7 0.00032 -0.00012 -0.00003
K8 -0.00018 0.00008 0.00000
K9 -0.00062 0.00182 0.00167
K10 0.00081 -0.00002 0.00057
K11 0.00002 -0.00024 0.00059
K12 -0.00001 -0.00093 -0.00071
K13 -0.00036 0.00213 -0.00148
K14 0.00039 -0.00011 0.00072
K15 0.00016 0.00002 0.00060
K16 0.00033 -0.00077 0.00053
Br1 -0.00043 -0.00045 -0.00032
Br2 -0.00018 0.00037 -0.00043
Br3 -0.00018 -0.00016 -0.00085
Br4 -0.00420 0.00435 0.00359
Br5 0.00035 -0.00116 -0.00081
Br6 0.00028 0.00053 0.00007
Br7 -0.00007 0.00011 -0.00093
Br8 -0.00367 0.00269 -0.00517
Br9 0.01459 -0.02633 -0.00074
Br10 0.00012 0.00126 0.00060
Br11 -0.00003 0.00040 -0.00062
Br12 -0.00051 0.00291 0.00189
Br13 -0.00061 -0.00068 -0.00058
Br14 0.00083 0.00419 -0.00079
Br15 -0.00001 -0.00033 0.00023
Br16 -0.00046 0.00026 -0.00035
Br17 -0.00045 -0.00072 -0.00232
Br18 -0.00002 -0.00093 -0.00048
Br19 -0.00031 -0.00016 -0.00046
Br20 -0.00179 -0.00123 0.00070
Br21 0.00025 0.00054 -0.00132
Br22 0.00055 -0.00002 0.00031
Br23 0.00199 -0.00006 0.00101
Br24 0.00012 0.00086 -0.00010
Br25 -0.00080 0.00023 -0.00038
Br26 -0.00068 0.00134 0.00337
Br27 -0.00040 0.00011 -0.00024
Br28 0.00015 0.00031 0.00001
Br29 0.00083 -0.00092 -0.00069
Br30 0.00025 0.00033 0.00003
Br31 -0.00021 0.00033 0.00027
Br32 -0.00571 0.00513 -0.00143
Ca1 0.00223 -0.00128 0.00084

Br9 moved by 0.00656 -0.01349 -0.00001; energy -249273.989634
O1 0.00246 -0.00927 0.00258
O2 0.00188 0.00267 -0.00059
O3 0.00079 0.00048 0.00075
O4 0.00143 -0.00030 -0.00075
Pb1 -0.00095 0.00135 -0.00126
Pb2 -0.00165 0.00558 0.00247
Pb3 -0.00132 -0.00306 -0.00023
Pb4 0.00143 0.00143 -0.00358
Pb5 -0.00042 -0.00008 -0.00048
Pb6 -0.00031 -0.00153 0.00083
Pb7 -0.00074 0.00204 -0.00048
Pb8 -0.00221 -0.00012 0.00076
Pb9 0.00190 -0.00122 0.00096
Pb10 0.00034 -0.00128 -0.00189
Pb11 0.00014 -0.00388 -0.00442
K1 0.00069 0.00075 0.00038
K2 0.00133 -0.00830 -0.00263
K3 -0.00074 -0.00085 0.00041
K4 -0.00019 0.00034 -0.00022
K5 0.00024 0.00013 -0.00042
K6 0.00013 -0.00211 0.00134
K7 -0.00021 0.00050 0.00018
K8 -0.00002 -0.00028 -0.00018
K9 0.00115 -0.00143 -0.00054
K10 0.00078 0.00000 0.00012
K11 -0.00019 0.00008 -0.00102
K12 -0.00041 0.00027 0.00125
K13 -0.00014 -0.00098 0.00046
K14 0.00083 -0.00035 -0.00084
K15 0.00013 0.00028 0.00022
K16 -0.00012 0.00039 -0.00032
Br1 -0.00008 -0.00003 -0.00009
Br2 -0.00010 0.00043 0.00027
Br3 -0.00041 0.00011 -0.00047
Br4 0.00427 -0.00348 -0.00284
Br5 -0.00030 -0.00051 -0.00012
Br6 -0.00100 -0.00095 0.00003
Br7 0.00012 -0.00017 -0.00051
Br8 0.00460 -0.00109 0.00489
Br9 -0.01672 0.02766 0.00078
Br10 0.00024 0.00045 0.00136
Br11 -0.00057 -0.00068 -0.00012
Br12 0.00047 -0.00142 -0.00053
Br13 -0.00049 -0.00046 -0.00044
Br14 -0.00056 -0.00203 0.00001
Br15 0.00012 -0.00075 0.00028
Br16 -0.00004 0.00063 0.00024
Br17 0.00009 0.00082 0.00255
Br18 0.00045 0.00258 -0.00033
Br19 -0.00035 -0.00056 -0.00102
Br20 0.00138 0.00178 -0.00162
Br21 0.00039 0.00039 -0.00002
Br22 0.00024 0.00014 0.00059
Br23 -0.00122 -0.00082 -0.00139
Br24 0.00059 0.00145 0.00051
Br25 -0.00056 0.00000 0.00025
Br26 0.00072 -0.00095 -0.00158
Br27 -0.00002 -0.00037 -0.00030
Br28 0.00040 0.00048 0.00066
Br29 -0.00178 0.00048 0.00269
Br30 0.00014 -0.00019 0.00028
Br31 -0.00003 -0.00078 -0.00039
Br32 0.00456 -0.00449 0.00152
Ca1 -0.00057 0.00109 0.00199

Br9 moved by -0.00317 -0.00381 0.01416; energy -249273.989719
O1 0.00315 -0.00300 -0.00026
O2 0.00156 0.00280 -0.00009
O3 0.00028 0.00035 0.00127
O4 0.00180 0.00168 -0.00181
Pb1 -0.00041 -0.00058 -0.00287
Pb2 -0.00186 0.00125 0.00317
Pb3 -0.00106 -0.00288 -0.00080
Pb4 -0.00051 0.00189 -0.00137
Pb5 0.00021 -0.00012 -0.00127
Pb6 -0.00061 -0.00106 0.00039
Pb7 -0.00045 0.00074 -0.00138
Pb8 -0.00197 -0.00023 0.00006
Pb9 -0.00385 -0.00209 0.00392
Pb10 0.00068 -0.00139 -0.00319
Pb11 -0.00108 -0.00342 0.00221
K1 0.00074 0.00093 0.00025
K2 0.00060 0.00199 0.00262
K3 -0.00027 -0.00056 0.00011
K4 -0.00025 0.00024 -0.00044
K5 0.00007 0.00023 -0.00067
K6 0.00267 -0.00075 0.00155
K7 0.00007 0.00033 0.00070
K8 -0.00018 -0.00028 -0.00036
K9 -0.00004 0.00074 0.00331
K10 0.00081 0.00002 -0.00011
K11 -0.00025 0.00006 -0.00053
K12 -0.00005 -0.00011 0.00100
K13 -0.00408 -0.00271 0.00368
K14 0.00053 -0.00025 -0.00104
K15 0.00013 0.00018 -0.00004
K16 0.00020 -0.00014 0.00000
Br1 -0.00038 -0.00012 0.00037
Br2 -0.00019 0.00031 0.00031
Br3 -0.00027 0.00013 -0.00020
Br4 -0.00168 0.00193 0.00026
Br5 -0.00078 -0.00084 0.00088
Br6 -0.00099 -0.00132 -0.00033
Br7 0.00012 -0.00011 -0.00030
Br8 0.00284 -0.00032 0.00271
Br9 0.00044 0.00405 -0.02177
Br10 0.00017 0.00101 0.00188
Br11 -0.00039 0.00011 -0.00031
Br12 0.00013 -0.00037 -0.00046
Br13 -0.00068 -0.00047 -0.00001
Br14 -0.00001 -0.00088 -0.00051
Br15 0.00010 -0.00051 0.00038
Br16 -0.00004 0.00053 0.00033
Br17 0.00197 -0.00021 0.00135
Br18 0.00180 0.00213 -0.00045
Br19 -0.00048 -0.00074 -0.00098
Br20 0.00007 0.00079 -0.00143
Br21 0.00037 0.00037 0.00002
Br22 0.00047 0.00022 0.00093
Br23 0.00103 0.00017 -0.00075
Br24 0.00040 0.00120 0.00052
Br25 -0.00052 -0.00011 0.00060
Br26 -0.00057 0.00039 -0.00021
Br27 -0.00018 -0.00021 0.00000
Br28 0.00049 0.00057 0.00104
Br29 0.00022 -0.00150 0.00553
Br30 0.00005 -0.00002 0.00090
Br31 -0.00015 -0.00028 0.00000
Br32 -0.00001 -0.00033 0.00005
Ca1 0.00004 0.00055 0.00165

Br9 moved by 0.00317 0.00381 -0.01416; energy -249273.989717
O1 -0.00175 0.00308 0.00066
O2 0.00238 0.00276 -0.00141
O3 0.00111 0.00067 -0.00011
O4 -0.00006 0.00341 -0.00071
Pb1 -0.00071 -0.00032 -0.00093
Pb2 -0.00068 -0.00112 -0.00070
Pb3 -0.00099 -0.00297 0.00162
Pb4 0.00103 -0.00475 0.00015
Pb5 -0.00093 0.00025 0.00190
Pb6 0.00043 0.00051 0.00146
Pb7 -0.00037 -0.00050 -0.00019
Pb8 -0.00220 0.00000 0.00209
Pb9 0.00373 -0.00276 -0.00332
Pb10 -0.00084 -0.00006 -0.00119
Pb11 0.00090 -0.00195 -0.00373
K1 0.00013 0.00010 0.00116
K2 0.00069 -0.00222 -0.00206
K3 0.00022 -0.00022 -0.00007
K4 -0.00021 0.00044 0.00047
K5 0.00014 0.00011 0.00074
K6 -0.00032 -0.00074 0.00017
K7 0.00003 0.00005 -0.00054
K8 -0.00003 0.00008 0.00019
K9 0.00055 -0.00028 -0.00207
K10 0.00078 -0.00004 0.00081
K11 0.00008 -0.00022 0.00011
K12 -0.00036 -0.00055 -0.00047
K13 0.00384 0.00406 -0.00483
K14 0.00070 -0.00022 0.00092
K15 0.00016 0.00012 0.00084
K16 0.00002 -0.00026 0.00022
Br1 -0.00012 -0.00036 -0.00078
Br2 -0.00008 0.00049 -0.00047
Br3 -0.00032 -0.00018 -0.00111
Br4 0.00186 -0.00110 0.00041
Br5 0.00081 -0.00084 -0.00178
Br6 0.00027 0.00088 0.00043
Br7 -0.00007 0.00005 -0.00114
Br8 -0.00187 0.00189 -0.00293
Br9 -0.00244 -0.00364 0.02171
Br10 0.00019 0.00069 0.00008
Br11 -0.00021 -0.00038 -0.00044
Br12 -0.00017 0.00186 0.00182
Br13 -0.00043 -0.00066 -0.00100
Br14 0.00027 0.00301 -0.00025
Br15 0.00001 -0.00057 0.00013
Br16 -0.00045 0.00037 -0.00044
Br17 -0.00227 0.00029 -0.00110
Br18 -0.00142 -0.00049 -0.00037
Br19 -0.00017 0.00003 -0.00050
Br20 -0.00049 -0.00026 0.00053
Br21 0.00027 0.00057 -0.00136
Br22 0.00033 -0.00011 -0.00002
Br23 -0.00027 -0.00105 0.00036
Br24 0.00030 0.00111 -0.00011
Br25 -0.00083 0.00034 -0.00073
Br26 0.00060 0.00000 0.00202
Br27 -0.00024 -0.00005 -0.00054
Br28 0.00006 0.00022 -0.00036
Br29 -0.00121 0.00112 -0.00370
Br30 0.00033 0.00015 -0.00058
Br31 -0.00009 -0.00017 -0.00011
Br32 -0.00124 0.00106 0.00000
Ca1 0.00160 -0.00073 0.00118

Br10 moved by 0.01500 0.00000 0.00000; energy -249273.989741
O1 -0.00110 0.00033 0.00126
O2 0.00176 0.00327 -0.00074
O3 0.00115 0.00140 -0.00297
O4 -0.00028 0.00349 -0.00181
Pb1 0.00287 0.00027 -0.00059
Pb2 -0.00048 -0.00057 0.00217
Pb3 0.00226 -0.00333 0.00030
Pb4 0.00306 -0.00261 -0.00154
Pb5 -0.00095 0.00038 0.00021
Pb6 -0.00072 -0.00155 0.00101
Pb7 -0.00035 -0.00003 -0.00062
Pb8 -0.00067 -0.00081 0.00114
Pb9 0.00030 -0.00218 0.00059
Pb10 -0.00079 -0.00116 -0.00153
Pb11 -0.00017 -0.00264 -0.00045
K1 0.00039 0.00065 0.00084
K2 0.00068 -0.00011 0.00020
K3 0.00013 -0.00044 -0.00004
K4 -0.00184 0.00148 -0.00075
K5 0.00066 0.00086 0.00008
K6 0.00105 -0.00062 0.00083
K7 0.00024 0.00006 -0.00007
K8 -0.00025 0.00000 -0.00015
K9 0.00022 0.00073 0.00056
K10 0.00369 0.00058 -0.00027
K11 0.00244 0.00069 -0.00092
K12 -0.00032 -0.00031 0.00030
K13 -0.00029 0.00058 -0.00042
K14 0.00018 -0.00027 -0.00031
K15 0.00007 -0.00016 0.00033
K16 -0.00077 -0.00023 0.00021
Br1 -0.00008 -0.00034 -0.00079
Br2 0.00086 0.00048 0.00009
Br3 0.00012 -0.00019 -0.00077
Br4 0.00016 0.00018 -0.00016
Br5 0.00042 -0.00135 -0.00029
Br6 0.00036 -0.00010 0.00047
Br7 -0.00008 -0.00013 -0.00067
Br8 0.00046 0.00084 -0.00006
Br9 -0.00099 0.00039 -0.00013
Br10 -0.01891 -0.00422 0.00498
Br11 0.00243 -0.00287 -0.00427
Br12 -0.00021 0.00069 0.00046
Br13 -0.00079 -0.00124 -0.00048
Br14 0.00015 0.00104 -0.00046
Br15 0.00189 0.00218 0.00208
Br16 -0.00073 0.00074 0.00138
Br17 -0.00020 0.00060 -0.00014
Br18 0.00022 0.00076 -0.00038
Br19 -0.00034 -0.00038 -0.00074
Br20 -0.00027 0.00031 -0.00052
Br21 0.00090 0.00268 0.00073
Br22 0.00103 0.00018 0.00038
Br23 0.00085 -0.00032 -0.00008
Br24 0.00053 0.00137 0.00031
Br25 -0.00034 -0.00043 -0.00074
Br26 -0.00005 0.00020 0.00078
Br27 -0.00028 -0.00020 -0.00028
Br28 0.00037 0.00122 0.00039
Br29 -0.00029 -0.00029 0.00082
Br30 0.00035 0.00011 0.00014
Br31 -0.00012 -0.00013 -0.00007
Br32 -0.00062 0.00049 -0.00033
Ca1 0.00105 -0.00003 0.00146

Br10 moved by -0.01500 0.00000 0.00000; energy -249273.989735
O1 0.00246 -0.00026 -0.00083
O2 0.00218 0.00230 -0.00077
O3 0.00026 -0.00037 0.00414
O4 0.00200 0.00160 -0.00068
Pb1 -0.00395 -0.00111 -0.00321
Pb2 -0.00204 0.00072 0.00030
Pb3 -0.00430 -0.00255 0.00046
Pb4 -0.00253 -0.00027 0.00027
Pb5 0.00021 -0.00026 0.00042
Pb6 0.00053 0.00102 0.00082
Pb7 -0.00047 0.00027 -0.00095
Pb8 -0.00350 0.00058 0.00101
Pb9 -0.00038 -0.00264 -0.00003
Pb10 0.00062 -0.00030 -0.00286
Pb11 0.00017 -0.00287 -0.00093
K1 0.00049 0.00039 0.00057
K2 0.00062 -0.00012 0.00033
K3 -0.00018 -0.00035 0.00008
K4 0.00141 -0.00082 0.00079
K5 -0.00045 -0.00053 -0.00001
K6 0.00130 -0.00087 0.00088
K7 -0.00014 0.00032 0.00023
K8 0.00005 -0.00020 -0.00003
K9 0.00031 -0.00037 0.00048
K10 -0.00242 -0.00067 0.00107
K11 -0.00243 -0.00073 0.00041
K12 -0.00009 -0.00034 0.00024
K13 -0.00022 0.00057 -0.00059
K14 0.00105 -0.00020 0.00018
K15 0.00023 0.00047 0.00048
K16 0.00099 -0.00016 0.00001
Br1 -0.00042 -0.00014 0.00036
Br2 -0.00114 0.00032 -0.00025
Br3 -0.00071 0.00013 -0.00054
Br4 0.00001 0.00065 0.00088
Br5 -0.00038 -0.00032 -0.00063
Br6 -0.00106 -0.00033 -0.00036
Br7 0.00013 0.00007 -0.00076
Br8 0.00052 0.00073 -0.00015
Br9 -0.00101 0.00051 -0.00007
Br10 0.01933 0.00591 -0.00293
Br11 -0.00297 0.00254 0.00343
Br12 0.00017 0.00079 0.00089
Br13 -0.00032 0.00010 -0.00054
Br14 0.00011 0.00108 -0.00030
Br15 -0.00183 -0.00331 -0.00162
Br16 0.00023 0.00015 -0.00148
Br17 -0.00015 -0.00051 0.00036
Br18 0.00017 0.00088 -0.00046
Br19 -0.00032 -0.00034 -0.00074
Br20 -0.00014 0.00024 -0.00039
Br21 -0.00026 -0.00172 -0.00206
Br22 -0.00023 -0.00007 0.00053
Br23 -0.00007 -0.00055 -0.00029
Br24 0.00018 0.00095 0.00009
Br25 -0.00102 0.00066 0.00063
Br26 0.00008 0.00019 0.00102
Br27 -0.00014 -0.00007 -0.00026
Br28 0.00019 -0.00044 0.00029
Br29 -0.00069 -0.00012 0.00115
Br30 0.00003 0.00003 0.00018
Br31 -0.00011 -0.00032 -0.00004
Br32 -0.00058 0.00020 0.00039
Ca1 0.00060 -0.00015 0.00137

Br10 moved by -0.00656 0.01349 0.00001; energy -249273.989769
O1 0.00264 -0.00111 -0.00082
O2 0.00283 0.00218 -0.00120
O3 0.00015 -0.00333 0.00012
O4 0.00195 -0.00234 0.00197
Pb1 -0.00041 0.00843 -0.00431
Pb2 -0.00120 0.00211 -0.00053
Pb3 -0.00063 0.00282 0.00012
Pb4 -0.00210 0.00234 0.00180
Pb5 0.00027 -0.00160 0.00105
Pb6 -0.00105 -0.00126 0.00091
Pb7 -0.00041 0.00015 -0.00110
Pb8 -0.00369 0.00047 0.00345
Pb9 -0.00022 -0.00238 0.00066
Pb10 0.00059 0.00027 -0.00270
Pb11 0.00054 -0.00317 -0.00273
K1 0.00079 0.00024 0.00043
K2 0.00060 -0.00012 0.00022
K3 -0.00034 -0.00014 -0.00025
K4 0.00129 0.00024 0.00097
K5 0.00058 -0.00233 -0.00016
K6 0.00117 -0.00141 0.00084
K7 -0.00056 0.00038 -0.00040
K8 -0.00005 -0.00022 -0.00019
K9 0.00101 -0.00078 0.00072
K10 0.00036 0.00095 0.00082
K11 -0.00065 0.00115 0.00021
K12 -0.00004 -0.00033 0.00015
K13 0.00001 0.00056 -0.00099
K14 0.00060 -0.00004 -0.00015
K15 -0.00003 -0.00021 0.00049
K16 0.00065 0.00014 0.00001
Br1 -0.00143 0.00026 0.00361
Br2 -0.00044 0.00020 -0.00039
Br3 -0.00039 0.00038 -0.00088
Br4 -0.00200 0.00281 0.00660
Br5 -0.00068 -0.00010 -0.00096
Br6 -0.00156 -0.00053 -0.00056
Br7 0.00001 0.00053 -0.00047
Br8 0.00097 0.00066 0.00042
Br9 -0.00135 0.00071 0.00005
Br10 0.00395 -0.01543 -0.01062
Br11 -0.00377 0.00107 0.00276
Br12 0.00034 0.00078 0.00138
Br13 -0.00057 0.00081 -0.00113
Br14 -0.00006 0.00102 -0.00010
Br15 0.00127 -0.00127 -0.00010
Br16 0.00076 -0.00083 -0.00116
Br17 0.00033 0.00107 -0.00100
Br18 0.00025 0.00102 -0.00028
Br19 -0.00034 -0.00014 -0.00044
Br20 0.00013 0.00035 0.00001
Br21 0.00232 0.00202 0.00023
Br22 0.00006 -0.00005 0.00035
Br23 0.00022 -0.00013 -0.00010
Br24 0.00038 0.00180 -0.00033
Br25 -0.00202 0.00088 0.00035
Br26 0.00004 0.00008 0.00100
Br27 -0.00031 -0.00009 -0.00034
Br28 0.00077 0.00096 -0.00022
Br29 -0.00118 -0.00004 0.00171
Br30 0.00018 0.00038 0.00026
Br31 0.00006 -0.00019 0.00008
Br32 -0.00057 0.00003 0.00019
Ca1 0.00001 -0.00072 0.00065

Br10 moved by 0.00656 -0.01349 -0.00001; energy -249273.989747
O1 -0.00128 0.00119 0.00125
O2 0.00110 0.00339 -0.00030
O3 0.00127 0.00437 0.00098
O4 -0.00023 0.00749 -0.00447
Pb1 -0.00075 -0.00978 0.00021
Pb2 -0.00132 -0.00199 0.00300
Pb3 -0.00144 -0.00863 0.00083
Pb4 0.00263 -0.00522 -0.00311
Pb5 -0.00099 0.00174 -0.00043
Pb6 0.00086 0.00072 0.00093
Pb7 -0.00041 0.00010 -0.00046
Pb8 -0.00046 -0.00072 -0.00130
Pb9 0.00014 -0.00244 -0.00010
Pb10 -0.00076 -0.00174 -0.00168
Pb11 -0.00056 -0.00233 0.00138
K1 0.00008 0.00080 0.00098
K2 0.00070 -0.00012 0.00032
K3 0.00029 -0.00064 0.00030
K4 -0.00172 0.00040 -0.00092
K5 -0.00038 0.00267 0.00023
K6 0.00118 -0.00007 0.00087
K7 0.00067 -0.00001 0.00057
K8 -0.00015 0.00002 0.00002
K9 -0.00048 0.00114 0.00032
K10 0.00122 -0.00098 -0.00012
K11 0.00049 -0.00131 -0.00064
K12 -0.00037 -0.00033 0.00038
K13 -0.00052 0.00059 -0.00003
K14 0.00063 -0.00043 0.00003
K15 0.00033 0.00051 0.00032
K16 -0.00043 -0.00053 0.00020
Br1 0.00094 -0.00075 -0.00403
Br2 0.00016 0.00059 0.00023
Br3 -0.00020 -0.00043 -0.00044
Br4 0.00221 -0.00202 -0.00599
Br5 0.00070 -0.00157 0.00004
Br6 0.00085 0.00010 0.00067
Br7 0.00005 -0.00059 -0.00096
Br8 0.00001 0.00092 -0.00063
Br9 -0.00064 0.00019 -0.00025
Br10 -0.00366 0.01752 0.01293
Br11 0.00324 -0.00136 -0.00357
Br12 -0.00038 0.00070 -0.00003
Br13 -0.00054 -0.00196 0.00011
Br14 0.00032 0.00109 -0.00066
Br15 -0.00114 0.00022 0.00063
Br16 -0.00125 0.00172 0.00104
Br17 -0.00067 -0.00097 0.00121
Br18 0.00013 0.00062 -0.00056
Br19 -0.00031 -0.00058 -0.00104
Br20 -0.00055 0.00020 -0.00092
Br21 -0.00167 -0.00109 -0.00157
Br22 0.00074 0.00016 0.00055
Br23 0.00057 -0.00074 -0.00026
Br24 0.00031 0.00050 0.00074
Br25 0.00067 -0.00065 -0.00045
Br26 -0.00001 0.00031 0.00079
Br27 -0.00011 -0.00018 -0.00020
Br28 -0.00022 -0.00018 0.00090
Br29 0.00021 -0.00038 0.00025
Br30 0.00021 -0.00025 0.00006
Br31 -0.00030 -0.00026 -0.00019
Br32 -0.00063 0.00066 -0.00013
Ca1 0.00164 0.00054 0.00219

Br10 moved by -0.00317 -0.00381 0.01416; energy -249273.989686
O1 -0.00271 -0.00121 0.00291
O2 0.00147 0.00124 0.00081
O3 -0.00448 -0.00445 0.00770
O4 0.00004 0.00392 0.00352
Pb1 -0.00031 -0.00234 -0.00086
Pb2 0.00051 -0.00001 -0.00195
Pb3 0.00110 0.00015 0.00452
Pb4 -0.00017 -0.00133 -0.00370
Pb5 -0.00018 -0.00019 0.00315
Pb6 0.00033 -0.00036 0.00264
Pb7 -0.00036 0.00082 -0.00257
Pb8 -0.00171 0.00450 0.00003
Pb9 0.00098 -0.00088 -0.00160
Pb10 0.00277 0.00066 -0.00442
Pb11 0.00023 -0.00300 -0.00349
K1 0.00093 0.00018 0.00034
K2 0.00067 -0.00002 -0.00080
K3 -0.00041 -0.00005 -0.00105
K4 -0.00078 0.00047 0.00185
K5 0.00001 -0.00030 0.00152
K6 0.00096 -0.00071 0.00060
K7 -0.00043 -0.00024 -0.00066
K8 -0.00030 0.00005 -0.00060
K9 0.00049 -0.00021 0.00080
K10 -0.00040 -0.00037 0.00259
K11 -0.00131 -0.00067 0.00189
K12 -0.00034 -0.00038 -0.00064
K13 0.00014 0.00061 -0.00165
K14 0.00041 -0.00050 0.00008
K15 0.00019 0.00018 0.00067
K16 0.00029 -0.00008 0.00042
Br1 -0.00215 0.00072 0.00633
Br2 -0.00058 0.00034 -0.00104
Br3 -0.00009 -0.00008 -0.00154
Br4 -0.00100 0.00193 0.00400
Br5 0.00080 -0.00117 -0.00182
Br6 0.00248 0.00037 0.00199
Br7 0.00003 0.00086 -0.00053
Br8 0.00115 0.00086 0.00086
Br9 -0.00077 0.00007 0.00071
Br10 0.00929 -0.00342 -0.02728
Br11 -0.00377 0.00205 0.00157
Br12 0.00051 0.00113 0.00224
Br13 -0.00067 -0.00056 -0.00177
Br14 -0.00004 0.00116 0.00035
Br15 0.00163 0.00019 -0.00004
Br16 0.00171 -0.00076 0.00146
Br17 -0.00060 -0.00128 0.00066
Br18 0.00035 0.00081 0.00033
Br19 -0.00045 0.00019 0.00024
Br20 -0.00012 0.00018 0.00056
Br21 0.00117 0.00125 -0.00194
Br22 -0.00014 -0.00009 0.00006
Br23 0.00008 -0.00018 -0.00014
Br24 0.00003 0.00134 -0.00074
Br25 -0.00287 0.00136 -0.00115
Br26 -0.00008 0.00027 0.00267
Br27 -0.00028 -0.00034 0.00039
Br28 -0.00056 -0.00084 -0.00149
Br29 -0.00147 0.00016 0.00220
Br30 0.00002 -0.00024 0.00011
Br31 -0.00018 -0.00049 0.00044
Br32 -0.00075 -0.00001 0.00038
Ca1 -0.00029 -0.00125 -0.00015

Br10 moved by 0.00317 0.00381 -0.01416; energy -249273.989668
O1 0.00411 0.00127 -0.00250
O2 0.00246 0.00431 -0.00231
O3 0.00578 0.00542 -0.00640
O4 0.00170 0.00107 -0.00610
Pb1 -0.00080 0.00135 -0.00312
Pb2 -0.00306 0.00017 0.00442
Pb3 -0.00318 -0.00571 -0.00308
Pb4 0.00067 -0.00150 0.00236
Pb5 -0.00055 0.00031 -0.00251
Pb6 -0.00053 -0.00019 -0.00080
Pb7 -0.00045 -0.00057 0.00101
Pb8 -0.00246 -0.00472 0.00215
Pb9 -0.00107 -0.00395 0.00215
Pb10 -0.00290 -0.00211 0.00004
Pb11 -0.00023 -0.00251 0.00210
K1 -0.00005 0.00086 0.00108
K2 0.00063 -0.00021 0.00134
K3 0.00035 -0.00073 0.00109
K4 0.00035 0.00019 -0.00180
K5 0.00020 0.00065 -0.00144
K6 0.00139 -0.00078 0.00110
K7 0.00054 0.00062 0.00081
K8 0.00010 -0.00025 0.00043
K9 0.00005 0.00057 0.00024
K10 0.00188 0.00034 -0.00186
K11 0.00128 0.00059 -0.00237
K12 -0.00007 -0.00028 0.00117
K13 -0.00065 0.00054 0.00062
K14 0.00082 0.00003 -0.00020
K15 0.00010 0.00012 0.00015
K16 -0.00008 -0.00031 -0.00022
Br1 0.00163 -0.00120 -0.00666
Br2 0.00030 0.00045 0.00088
Br3 -0.00050 0.00004 0.00023
Br4 0.00116 -0.00109 -0.00326
Br5 -0.00076 -0.00051 0.00091
Br6 -0.00324 -0.00081 -0.00191
Br7 0.00002 -0.00091 -0.00090
Br8 -0.00016 0.00072 -0.00107
Br9 -0.00122 0.00084 -0.00090
Br10 -0.00883 0.00496 0.02871
Br11 0.00322 -0.00237 -0.00233
Br12 -0.00054 0.00035 -0.00088
Br13 -0.00043 -0.00057 0.00075
Br14 0.00029 0.00096 -0.00111
Br15 -0.00149 -0.00126 0.00057
Br16 -0.00217 0.00164 -0.00155
Br17 0.00026 0.00139 -0.00044
Br18 0.00003 0.00084 -0.00116
Br19 -0.00021 -0.00091 -0.00172
Br20 -0.00029 0.00037 -0.00146
Br21 -0.00055 -0.00034 0.00056
Br22 0.00093 0.00020 0.00084
Br23 0.00070 -0.00068 -0.00022
Br24 0.00067 0.00098 0.00115
Br25 0.00149 -0.00112 0.00100
Br26 0.00011 0.00012 -0.00086
Br27 -0.00015 0.00007 -0.00093
Br28 0.00111 0.00162 0.00217
Br29 0.00049 -0.00057 -0.00022
Br30 0.00036 0.00037 0.00020
Br31 -0.00006 0.00004 -0.00056
Br32 -0.00045 0.00070 -0.00031
Ca1 0.00192 0.00105 0.00297

Br11 moved by 0.01500 0.00000 0.00000; energy -249273.989478
O1 0.00004 -0.00192 0.00054
O2 0.00206 0.00275 -0.00091
O3 0.00090 0.00063 0.00015
O4 0.00742 -0.00299 0.00474
Pb1 0.01715 0.01075 -0.00506
Pb2 0.00305 0.00037 0.00251
Pb3 -0.00105 -0.00260 0.00169
Pb4 -0.00125 0.00262 -0.00059
Pb5 -0.00077 -0.00182 0.00054
Pb6 -0.00368 -0.00108 0.00063
Pb7 -0.00030 0.00019 -0.00089
Pb8 -0.00168 -0.00015 0.00169
Pb9 0.00167 -0.00179 0.00062
Pb10 -0.00052 -0.00072 -0.00217
Pb11 0.00051 -0.00311 -0.00131
K1 0.00045 0.00054 0.00066
K2 0.00054 0.00007 0.00016
K3 -0.00001 -0.00044 0.00005
K4 0.00068 0.00041 -0.00013
K5 0.00027 0.00069 -0.00007
K6 0.00091 -0.00130 0.00088
K7 -0.00095 -0.00018 -0.00060
K8 -0.00008 -0.00008 -0.00022
K9 0.00133 0.00056 0.00077
K10 -0.00011 0.00027 0.00068
K11 0.00121 -0.00218 -0.00084
K12 -0.00033 -0.00033 0.00070
K13 -0.00024 0.00062 -0.00015
K14 0.00069 -0.00039 -0.00053
K15 -0.00020 0.00015 0.00022
K16 0.00944 0.00377 -0.00201
Br1 -0.00011 -0.00027 -0.00053
Br2 0.00175 0.00302 0.00187
Br3 0.00213 -0.00204 0.00027
Br4 -0.00029 0.00272 0.00322
Br5 0.00030 -0.00098 -0.00067
Br6 0.00100 -0.00014 0.00006
Br7 0.00006 -0.00012 -0.00054
Br8 0.00050 0.00085 0.00007
Br9 -0.00149 0.00051 -0.00029
Br10 0.00286 -0.00171 -0.00278
Br11 -0.05332 -0.01051 -0.00155
Br12 0.00062 0.00111 0.00157
Br13 -0.00085 0.00001 -0.00090
Br14 -0.00025 0.00115 -0.00030
Br15 0.00717 -0.00247 0.00050
Br16 -0.00070 0.00061 0.00016
Br17 -0.00021 -0.00020 -0.00004
Br18 0.00024 0.00090 -0.00043
Br19 -0.00017 -0.00038 -0.00079
Br20 0.00007 0.00051 -0.00054
Br21 0.00008 0.00043 -0.00045
Br22 0.00084 0.00004 0.00081
Br23 0.00263 -0.00168 -0.00048
Br24 0.00084 0.00188 -0.00001
Br25 -0.00029 0.00007 0.00005
Br26 -0.00006 0.00006 0.00078
Br27 -0.00029 -0.00015 -0.00034
Br28 0.00147 0.00112 -0.00093
Br29 -0.00068 -0.00013 0.00122
Br30 0.00016 0.00021 0.00019
Br31 -0.00009 -0.00031 0.00005
Br32 -0.00164 0.00266 -0.00209
Ca1 0.00056 -0.00006 0.00109

Br11 moved by -0.01500 0.00000 0.00000; energy -249273.989481
O1 0.00135 0.00195 -0.00013
O2 0.00187 0.00282 -0.00059
O3 0.00049 0.00040 0.00101
O4 -0.00583 0.00817 -0.00737
Pb1 -0.01986 -0.01235 0.00143
Pb2 -0.00566 -0.00018 -0.00018
Pb3 -0.00101 -0.00325 -0.00088
Pb4 0.00176 -0.00554 -0.00065
Pb5 0.00002 0.00194 0.00009
Pb6 0.00351 0.00059 0.00121
Pb7 -0.00051 0.00006 -0.00068
Pb8 -0.00250 -0.00008 0.00045
Pb9 -0.00176 -0.00302 -0.00006
Pb10 0.00037 -0.00074 -0.00222
Pb11 -0.00051 -0.00240 -0.00007
K1 0.00042 0.00050 0.00076
K2 0.00076 -0.00030 0.00037
K3 -0.00004 -0.00034 0.00000
K4 -0.00114 0.00026 0.00015
K5 -0.00005 -0.00036 0.00014
K6 0.00144 -0.00019 0.00083
K7 0.00106 0.00056 0.00078
K8 -0.00012 -0.00012 0.00004
K9 -0.00079 -0.00021 0.00027
K10 0.00170 -0.00029 0.00000
K11 -0.00136 0.00202 0.00041
K12 -0.00008 -0.00033 -0.00016
K13 -0.00027 0.00053 -0.00086
K14 0.00054 -0.00007 0.00041
K15 0.00050 0.00015 0.00059
K16 -0.00850 -0.00388 0.00205
Br1 -0.00039 -0.00021 0.00012
Br2 -0.00203 -0.00220 -0.00201
Br3 -0.00271 0.00196 -0.00156
Br4 0.00049 -0.00192 -0.00257
Br5 -0.00026 -0.00069 -0.00025
Br6 -0.00170 -0.00028 0.00003
Br7 0.00000 0.00007 -0.00089
Br8 0.00048 0.00072 -0.00028
Br9 -0.00050 0.00039 0.00010
Br10 -0.00254 0.00346 0.00481
Br11 0.05384 0.01053 0.00099
Br12 -0.00064 0.00039 -0.00019
Br13 -0.00023 -0.00112 -0.00012
Br14 0.00051 0.00097 -0.00046
Br15 -0.00715 0.00142 0.00001
Br16 0.00022 0.00029 -0.00028
Br17 -0.00014 0.00027 0.00026
Br18 0.00014 0.00074 -0.00041
Br19 -0.00048 -0.00034 -0.00069
Br20 -0.00049 0.00004 -0.00037
Br21 0.00056 0.00050 -0.00090
Br22 -0.00005 0.00007 0.00009
Br23 -0.00184 0.00080 0.00010
Br24 -0.00014 0.00042 0.00042
Br25 -0.00107 0.00017 -0.00017
Br26 0.00009 0.00033 0.00102
Br27 -0.00013 -0.00012 -0.00020
Br28 -0.00092 -0.00033 0.00164
Br29 -0.00029 -0.00029 0.00075
Br30 0.00023 -0.00008 0.00013
Br31 -0.00015 -0.00014 -0.00016
Br32 0.00041 -0.00199 0.00217
Ca1 0.00108 -0.00012 0.00174

Br11 moved by -0.00656 0.01349 0.00001; energy -249273.989675
O1 0.00048 0.00108 0.00031
O2 0.00207 0.00280 -0.00096
O3 0.00054 0.00002 0.00094
O4 -0.00502 0.00209 -0.00284
Pb1 -0.00438 0.00233 -0.00222
Pb2 -0.00135 0.00212 0.00112
Pb3 -0.00084 -0.00309 -0.00077
Pb4 0.00205 -0.00327 -0.00082
Pb5 -0.00112 -0.00098 0.00016
Pb6 0.00160 -0.00108 0.00085
Pb7 -0.00051 0.00012 -0.00045
Pb8 -0.00238 0.00040 0.00134
Pb9 0.00050 -0.00379 0.00049
Pb10 0.00016 -0.00067 -0.00213
Pb11 -0.00011 -0.00252 -0.00114
K1 0.00045 0.00049 0.00077
K2 0.00077 -0.00030 0.00035
K3 -0.00005 -0.00039 0.00004
K4 -0.00072 0.00109 -0.00073
K5 0.00027 -0.00051 0.00022
K6 0.00090 -0.00115 0.00074
K7 0.00042 0.00062 -0.00001
K8 -0.00011 -0.00009 0.00001
K9 -0.00097 0.00676 0.00154
K10 0.00119 0.00021 0.00037
K11 -0.00051 0.00671 0.00165
K12 -0.00035 -0.00017 0.00041
K13 -0.00021 0.00051 -0.00079
K14 0.00055 -0.00020 -0.00005
K15 0.00029 0.00002 0.00069
K16 -0.00104 -0.00027 0.00033
Br1 -0.00037 -0.00022 0.00006
Br2 0.00052 0.00059 0.00019
Br3 -0.00239 0.00147 -0.00169
Br4 0.00230 0.00131 0.00174
Br5 0.00003 -0.00037 -0.00048
Br6 -0.00079 -0.00028 0.00003
Br7 -0.00006 0.00011 -0.00091
Br8 0.00061 0.00068 -0.00014
Br9 -0.00123 0.00075 0.00020
Br10 -0.00346 0.00203 0.00424
Br11 0.01363 -0.02400 0.00008
Br12 -0.00110 0.00001 -0.00055
Br13 0.00090 0.00125 -0.00185
Br14 0.00033 0.00077 -0.00049
Br15 -0.00026 -0.00087 0.00029
Br16 -0.00005 0.00025 -0.00013
Br17 -0.00058 0.00093 0.00024
Br18 0.00023 0.00087 -0.00042
Br19 -0.00044 -0.00038 -0.00071
Br20 -0.00015 0.00055 -0.00031
Br21 0.00024 0.00087 -0.00033
Br22 0.00020 -0.00006 0.00025
Br23 -0.00114 0.00024 0.00030
Br24 0.00029 0.00156 0.00027
Br25 -0.00085 0.00035 -0.00012
Br26 -0.00001 0.00027 0.00073
Br27 -0.00019 -0.00013 -0.00036
Br28 -0.00005 0.00021 0.00021
Br29 -0.00053 -0.00022 0.00103
Br30 0.00026 0.00004 -0.00001
Br31 -0.00012 -0.00017 -0.00016
Br32 0.00059 0.00275 -0.00242
Ca1 0.00107 -0.00012 0.00179

Br11 moved by 0.00656 -0.01349 -0.00001; energy -249273.989674
O1 0.00089 -0.00103 0.00011
O2 0.00187 0.00276 -0.00054
O3 0.00086 0.00101 0.00022
O4 0.00669 0.00295 0.00031
Pb1 0.00333 -0.00321 -0.00160
Pb2 -0.00119 -0.00197 0.00131
Pb3 -0.00121 -0.00277 0.00158
Pb4 -0.00149 0.00039 -0.00043
Pb5 0.00039 0.00111 0.00047
Pb6 -0.00181 0.00053 0.00099
Pb7 -0.00030 0.00012 -0.00112
Pb8 -0.00179 -0.00063 0.00080
Pb9 -0.00058 -0.00103 0.00008
Pb10 -0.00032 -0.00079 -0.00225
Pb11 0.00011 -0.00299 -0.00024
K1 0.00042 0.00055 0.00064
K2 0.00053 0.00007 0.00018
K3 0.00001 -0.00039 0.00001
K4 0.00025 -0.00040 0.00072
K5 -0.00006 0.00084 -0.00015
K6 0.00145 -0.00034 0.00097
K7 -0.00032 -0.00024 0.00017
K8 -0.00010 -0.00011 -0.00019
K9 0.00157 -0.00696 -0.00060
K10 0.00041 -0.00022 0.00033
K11 0.00036 -0.00645 -0.00193
K12 -0.00006 -0.00049 0.00012
K13 -0.00030 0.00064 -0.00022
K14 0.00068 -0.00027 -0.00007
K15 0.00000 0.00027 0.00012
K16 0.00120 -0.00013 -0.00011
Br1 -0.00012 -0.00027 -0.00047
Br2 -0.00080 0.00019 -0.00036
Br3 0.00183 -0.00155 0.00040
Br4 -0.00213 -0.00049 -0.00105
Br5 0.00000 -0.00131 -0.00043
Br6 0.00009 -0.00016 0.00008
Br7 0.00011 -0.00017 -0.00052
Br8 0.00038 0.00089 -0.00007
Br9 -0.00077 0.00015 -0.00040
Br10 0.00376 -0.00030 -0.00222
Br11 -0.01429 0.02387 -0.00081
Br12 0.00106 0.00147 0.00190
Br13 -0.00202 -0.00241 0.00085
Br14 -0.00007 0.00135 -0.00027
Br15 0.00041 -0.00022 0.00022
Br16 -0.00044 0.00065 0.00002
Br17 0.00024 -0.00085 -0.00002
Br18 0.00015 0.00077 -0.00042
Br19 -0.00022 -0.00034 -0.00077
Br20 -0.00027 0.00000 -0.00060
Br21 0.00040 0.00006 -0.00101
Br22 0.00059 0.00017 0.00065
Br23 0.00194 -0.00111 -0.00067
Br24 0.00042 0.00076 0.00014
Br25 -0.00051 -0.00011 0.00000
Br26 0.00004 0.00012 0.00107
Br27 -0.00023 -0.00014 -0.00018
Br28 0.00061 0.00059 0.00046
Br29 -0.00045 -0.00020 0.00094
Br30 0.00012 0.00009 0.00033
Br31 -0.00012 -0.00028 0.00004
Br32 -0.00175 -0.00203 0.00245
Ca1 0.00057 -0.00006 0.00104

Br11 moved by -0.00317 -0.00381 0.01416; energy -249273.989631
O1 0.00316 -0.00360 -0.00222
O2 0.00160 0.00229 0.00038
O3 0.00021 0.00027 0.00127
O4 0.00567 0.00491 -0.00566
Pb1 -0.00664 -0.00723 0.00508
Pb2 -0.00637 0.00040 0.00537
Pb3 -0.00075 -0.00318 -0.00104
Pb4 -0.00109 -0.00135 0.00187
Pb5 0.00031 0.00114 0.00092
Pb6 0.00059 0.00062 0.00269
Pb7 -0.00014 0.00041 -0.00237
Pb8 -0.00158 0.00002 -0.00011
Pb9 -0.00072 -0.00087 0.00017
Pb10 0.00004 -0.00063 -0.00321
Pb11 0.00009 -0.00348 -0.00128
K1 0.00050 0.00051 0.00027
K2 0.00040 0.00013 -0.00001
K3 -0.00002 -0.00040 -0.00044
K4 0.00161 -0.00053 0.01155
K5 -0.00009 0.00027 0.00008
K6 0.00147 -0.00051 0.00119
K7 -0.00012 0.00010 0.00076
K8 -0.00018 -0.00002 -0.00057
K9 0.00016 -0.00060 0.00144
K10 0.00097 -0.00002 0.00012
K11 -0.00027 0.00000 0.00110
K12 0.00014 -0.00031 -0.00030
K13 -0.00021 0.00055 -0.00075
K14 0.00056 -0.00042 -0.00051
K15 0.00015 0.00020 0.00001
K16 -0.00516 -0.00240 0.00196
Br1 -0.00029 -0.00002 0.00051
Br2 0.00031 0.00068 -0.00038
Br3 0.00113 -0.00103 -0.00076
Br4 0.00197 0.00151 -0.00044
Br5 0.00028 -0.00106 -0.00110
Br6 -0.00068 -0.00026 -0.00016
Br7 0.00017 -0.00009 -0.00018
Br8 0.00047 0.00101 0.00048
Br9 -0.00057 0.00018 -0.00005
Br10 -0.00336 0.00296 0.00290
Br11 0.01251 0.00998 -0.02974
Br12 0.00283 0.00246 0.00411
Br13 -0.00210 -0.00349 0.00089
Br14 -0.00001 0.00149 0.00009
Br15 -0.00326 0.00079 -0.00025
Br16 -0.00051 0.00059 0.00065
Br17 -0.00026 -0.00042 -0.00072
Br18 0.00020 0.00092 -0.00017
Br19 -0.00019 -0.00034 -0.00046
Br20 -0.00024 0.00008 -0.00023
Br21 0.00035 0.00056 -0.00061
Br22 0.00086 0.00009 0.00096
Br23 -0.00092 0.00033 -0.00089
Br24 0.00014 0.00080 -0.00034
Br25 -0.00074 0.00012 0.00019
Br26 0.00004 0.00014 0.00164
Br27 -0.00026 -0.00025 0.00021
Br28 -0.00014 0.00015 0.00077
Br29 -0.00070 -0.00005 0.00147
Br30 0.00004 0.00015 0.00078
Br31 -0.00015 -0.00046 0.00036
Br32 -0.00125 -0.00358 0.00275
Ca1 0.00007 -0.00024 -0.00003

Br11 moved by 0.00317 0.00381 -0.01416; energy -249273.989640
O1 -0.00183 0.00373 0.00269
O2 0.00233 0.00328 -0.00189
O3 0.00119 0.00076 -0.00011
O4 -0.00390 0.00015 0.00323
Pb1 0.00530 0.00628 -0.00894
Pb2 0.00379 -0.00021 -0.00321
Pb3 -0.00130 -0.00268 0.00187
Pb4 0.00164 -0.00153 -0.00313
Pb5 -0.00103 -0.00100 -0.00027
Pb6 -0.00077 -0.00116 -0.00086
Pb7 -0.00068 -0.00017 0.00082
Pb8 -0.00259 -0.00025 0.00226
Pb9 0.00064 -0.00397 0.00038
Pb10 -0.00020 -0.00083 -0.00117
Pb11 -0.00010 -0.00202 -0.00010
K1 0.00038 0.00053 0.00115
K2 0.00091 -0.00037 0.00054
K3 -0.00003 -0.00038 0.00049
K4 -0.00191 0.00119 -0.01082
K5 0.00030 0.00006 0.00000
K6 0.00088 -0.00097 0.00051
K7 0.00022 0.00028 -0.00060
K8 -0.00002 -0.00018 0.00040
K9 0.00037 0.00098 -0.00040
K10 0.00062 0.00000 0.00058
K11 0.00010 -0.00017 -0.00154
K12 -0.00056 -0.00035 0.00084
K13 -0.00030 0.00060 -0.00027
K14 0.00066 -0.00005 0.00039
K15 0.00015 0.00010 0.00081
K16 0.00554 0.00205 -0.00174
Br1 -0.00020 -0.00047 -0.00093
Br2 -0.00060 0.00009 0.00020
Br3 -0.00172 0.00098 -0.00056
Br4 -0.00179 -0.00069 0.00115
Br5 -0.00024 -0.00062 0.00018
Br6 -0.00003 -0.00017 0.00027
Br7 -0.00012 0.00003 -0.00126
Br8 0.00052 0.00056 -0.00069
Br9 -0.00142 0.00072 -0.00014
Br10 0.00368 -0.00123 -0.00093
Br11 -0.01309 -0.01037 0.02861
Br12 -0.00292 -0.00101 -0.00282
Br13 0.00097 0.00229 -0.00186
Br14 0.00028 0.00062 -0.00085
Br15 0.00338 -0.00187 0.00077
Br16 0.00001 0.00031 -0.00076
Br17 -0.00009 0.00052 0.00094
Br18 0.00018 0.00072 -0.00066
Br19 -0.00047 -0.00038 -0.00102
Br20 -0.00018 0.00047 -0.00068
Br21 0.00029 0.00037 -0.00074
Br22 -0.00006 0.00002 -0.00006
Br23 0.00170 -0.00120 0.00053
Br24 0.00056 0.00152 0.00075
Br25 -0.00062 0.00011 -0.00032
Br26 -0.00001 0.00026 0.00015
Br27 -0.00016 -0.00002 -0.00075
Br28 0.00070 0.00064 -0.00010
Br29 -0.00028 -0.00037 0.00050
Br30 0.00035 -0.00002 -0.00047
Br31 -0.00008 0.00001 -0.00048
Br32 0.00008 0.00438 -0.00275
Ca1 0.00159 0.00006 0.00287

Br12 moved by 0.01500 0.00000 0.00000; energy -249273.989612
O1 -0.00238 0.00326 -0.00047
O2 0.00091 0.00421 -0.00190
O3 0.00070 0.00097 0.00081
O4 -0.00420 0.00193 -0.00019
Pb1 0.00076 0.00011 -0.00295
Pb2 0.01356 0.00224 0.00960
Pb3 -0.00098 -0.00331 -0.00054
Pb4 0.00230 -0.00194 -0.00071
Pb5 -0.00044 0.00018 0.00003
Pb6 -0.00005 -0.00054 0.00116
Pb7 0.00207 -0.00081 0.00046
Pb8 -0.00230 -0.00036 0.00094
Pb9 -0.00047 -0.00439 0.00100
Pb10 0.00049 -0.00078 -0.00252
Pb11 0.00126 -0.00111 0.00152
K1 -0.00034 0.00031 0.00051
K2 0.00190 -0.00024 0.00095
K3 -0.00001 -0.00084 -0.00009
K4 -0.00033 0.00035 -0.00050
K5 0.00007 0.00013 -0.00033
K6 0.00114 -0.00070 0.00113
K7 0.00789 0.00324 -0.00726
K8 -0.00052 0.00039 -0.00030
K9 0.00003 0.00047 0.00047
K10 0.00083 0.00000 0.00020
K11 -0.00006 -0.00042 -0.00065
K12 -0.00129 -0.00009 0.00084
K13 -0.00121 0.00006 -0.00029
K14 0.00077 -0.00022 -0.00024
K15 0.00050 0.00016 -0.00009
K16 -0.00060 -0.00014 0.00018
Br1 0.00021 0.00078 0.00050
Br2 -0.00001 0.00046 0.00015
Br3 -0.00019 -0.00014 -0.00047
Br4 -0.00011 -0.00095 0.00157
Br5 -0.00005 -0.00086 -0.00035
Br6 -0.00020 -0.00090 -0.00089
Br7 0.00062 -0.00043 0.00076
Br8 -0.00188 0.00123 -0.00056
Br9 -0.00071 0.00004 0.00002
Br10 -0.00001 0.00116 0.00157
Br11 0.00033 -0.00104 0.00258
Br12 -0.03594 -0.00252 -0.00832
Br13 -0.00055 -0.00076 -0.00024
Br14 0.00549 0.00001 -0.00111
Br15 -0.00038 -0.00062 0.00005
Br16 -0.00020 0.00050 0.00013
Br17 -0.00015 0.00023 0.00021
Br18 -0.00005 -0.00031 -0.00067
Br19 0.00703 -0.00055 0.00060
Br20 0.00049 0.00228 -0.00125
Br21 0.00021 0.00056 -0.00038
Br22 0.00040 -0.00026 0.00077
Br23 0.00095 -0.00029 -0.00064
Br24 0.00030 0.00130 0.00039
Br25 -0.00045 0.00009 0.00016
Br26 0.00005 0.00058 0.00032
Br27 0.00068 -0.00003 -0.00023
Br28 0.00020 0.00042 0.00055
Br29 0.00045 -0.00051 -0.00041
Br30 0.00031 -0.00024 -0.00026
Br31 -0.00131 -0.00375 0.00399
Br32 0.00130 0.00266 0.00009
Ca1 0.00316 -0.00026 0.00054

Br12 moved by -0.01500 0.00000 0.00000; energy -249273.989612
O1 0.00370 -0.00321 0.00085
O2 0.00302 0.00137 0.00039
O3 0.00069 0.00006 0.00035
O4 0.00587 0.00315 -0.00237
Pb1 -0.00188 -0.00101 -0.00084
Pb2 -0.01576 -0.00190 -0.00665
Pb3 -0.00107 -0.00254 0.00136
Pb4 -0.00176 -0.00095 -0.00053
Pb5 -0.00029 -0.00004 0.00061
Pb6 -0.00014 0.00001 0.00067
Pb7 -0.00283 0.00108 -0.00208
Pb8 -0.00187 0.00014 0.00121
Pb9 0.00040 -0.00043 -0.00044
Pb10 -0.00064 -0.00068 -0.00187
Pb11 -0.00119 -0.00448 -0.00290
K1 0.00122 0.00073 0.00091
K2 -0.00061 0.00006 -0.00041
K3 -0.00004 0.00005 0.00013
K4 -0.00014 0.00033 0.00054
K5 0.00014 0.00021 0.00040
K6 0.00121 -0.00078 0.00058
K7 -0.00805 -0.00301 0.00781
K8 0.00031 -0.00060 0.00012
K9 0.00050 -0.00012 0.00058
K10 0.00076 -0.00002 0.00050
K11 -0.00011 0.00025 0.00022
K12 0.00088 -0.00058 -0.00031
K13 0.00070 0.00110 -0.00073
K14 0.00046 -0.00025 0.00011
K15 -0.00020 0.00014 0.00089
K16 0.00081 -0.00025 0.00003
Br1 -0.00071 -0.00127 -0.00091
Br2 -0.00027 0.00034 -0.00031
Br3 -0.00041 0.00009 -0.00084
Br4 0.00028 0.00177 -0.00090
Br5 0.00010 -0.00082 -0.00057
Br6 -0.00050 0.00048 0.00100
Br7 -0.00057 0.00038 -0.00221
Br8 0.00286 0.00038 0.00041
Br9 -0.00128 0.00085 -0.00021
Br10 0.00038 0.00054 0.00038
Br11 -0.00093 0.00075 -0.00331
Br12 0.03593 0.00406 0.00917
Br13 -0.00056 -0.00038 -0.00078
Br14 -0.00504 0.00207 0.00034
Br15 0.00050 -0.00045 0.00046
Br16 -0.00029 0.00040 -0.00024
Br17 -0.00020 -0.00015 0.00001
Br18 0.00043 0.00195 -0.00017
Br19 -0.00787 -0.00016 -0.00213
Br20 -0.00090 -0.00174 0.00034
Br21 0.00043 0.00038 -0.00096
Br22 0.00040 0.00036 0.00013
Br23 -0.00017 -0.00058 0.00028
Br24 0.00040 0.00102 0.00002
Br25 -0.00091 0.00014 -0.00029
Br26 -0.00002 -0.00019 0.00147
Br27 -0.00110 -0.00023 -0.00031
Br28 0.00035 0.00037 0.00013
Br29 -0.00143 0.00010 0.00237
Br30 0.00008 0.00037 0.00057
Br31 0.00111 0.00327 -0.00407
Br32 -0.00249 -0.00196 -0.00003
Ca1 -0.00170 0.00001 0.00202

Br12 moved by -0.00656 0.01349 0.00001; energy -249273.989719
O1 0.00269 0.00223 0.00254
O2 0.00239 0.00321 -0.00091
O3 0.00084 0.00056 0.00054
O4 0.00126 0.00196 0.00024
Pb1 -0.00094 0.00072 -0.00184
Pb2 -0.00364 0.00161 -0.00024
Pb3 -0.00127 -0.00299 0.00021
Pb4 0.00047 -0.00192 -0.00197
Pb5 -0.00032 0.00007 0.00025
Pb6 -0.00016 -0.00014 0.00094
Pb7 -0.00200 0.00129 -0.00038
Pb8 -0.00230 -0.00014 0.00115
Pb9 -0.00051 -0.00421 0.00035
Pb10 -0.00020 -0.00180 -0.00210
Pb11 0.00318 -0.00539 -0.00213
K1 0.00080 0.00087 0.00063
K2 -0.00067 0.00349 0.00026
K3 -0.00041 -0.00078 -0.00001
K4 -0.00018 0.00030 -0.00004
K5 0.00011 0.00020 0.00004
K6 0.00117 -0.00128 0.00103
K7 -0.00042 0.00024 0.00077
K8 0.00039 -0.00052 -0.00005
K9 0.00048 0.00020 0.00074
K10 0.00077 -0.00005 0.00031
K11 -0.00013 -0.00012 -0.00029
K12 0.00008 -0.00034 0.00035
K13 0.00013 0.00066 -0.00041
K14 0.00077 -0.00031 -0.00059
K15 -0.00003 0.00038 0.00075
K16 0.00025 -0.00013 0.00000
Br1 -0.00018 -0.00034 -0.00017
Br2 -0.00016 0.00046 -0.00002
Br3 -0.00029 -0.00003 -0.00068
Br4 -0.00092 0.00166 -0.00332
Br5 -0.00006 -0.00069 -0.00039
Br6 -0.00102 0.00017 0.00056
Br7 -0.00006 -0.00027 -0.00080
Br8 0.00037 0.00433 0.00586
Br9 -0.00261 0.00205 -0.00115
Br10 0.00022 0.00074 0.00109
Br11 -0.00025 -0.00032 -0.00010
Br12 0.01270 -0.01871 0.00521
Br13 -0.00054 -0.00060 -0.00050
Br14 -0.00320 0.00057 -0.00031
Br15 0.00007 -0.00070 0.00036
Br16 -0.00008 0.00073 0.00018
Br17 -0.00017 0.00025 0.00021
Br18 0.00043 0.00274 -0.00032
Br19 -0.00340 -0.00121 -0.00162
Br20 0.00079 0.00120 -0.00094
Br21 0.00038 0.00037 -0.00053
Br22 0.00032 0.00048 0.00026
Br23 0.00026 -0.00051 -0.00023
Br24 0.00043 0.00117 0.00013
Br25 -0.00069 0.00007 0.00002
Br26 0.00061 0.00078 0.00054
Br27 -0.00008 -0.00006 -0.00028
Br28 0.00034 0.00038 0.00038
Br29 -0.00280 0.00035 0.00358
Br30 0.00022 -0.00022 0.00003
Br31 -0.00136 0.00419 -0.00842
Br32 -0.00073 0.00051 -0.00004
Ca1 -0.00114 0.00259 0.00127

Br12 moved by 0.00656 -0.01349 -0.00001; energy -249273.989699
O1 -0.00131 -0.00217 -0.00210
O2 0.00155 0.00233 -0.00058
O3 0.00055 0.00047 0.00061
O4 0.00048 0.00312 -0.00277
Pb1 -0.00018 -0.00164 -0.00195
Pb2 0.00104 -0.00151 0.00264
Pb3 -0.00078 -0.00287 0.00061
Pb4 0.00007 -0.00096 0.00073
Pb5 -0.00041 0.00006 0.00038
Pb6 -0.00003 -0.00040 0.00090
Pb7 0.00119 -0.00103 -0.00120
Pb8 -0.00186 -0.00009 0.00100
Pb9 0.00041 -0.00059 0.00021
Pb10 0.00003 0.00035 -0.00228
Pb11 -0.00311 -0.00027 0.00078
K1 0.00007 0.00016 0.00078
K2 0.00182 -0.00328 0.00029
K3 0.00037 0.00000 0.00005
K4 -0.00028 0.00038 0.00008
K5 0.00010 0.00013 0.00003
K6 0.00119 -0.00020 0.00068
K7 0.00057 0.00014 -0.00066
K8 -0.00059 0.00033 -0.00012
K9 0.00005 0.00015 0.00030
K10 0.00082 0.00003 0.00038
K11 -0.00005 -0.00004 -0.00013
K12 -0.00049 -0.00031 0.00018
K13 -0.00066 0.00048 -0.00061
K14 0.00045 -0.00016 0.00047
K15 0.00032 -0.00007 0.00006
K16 -0.00003 -0.00026 0.00022
Br1 -0.00031 -0.00014 -0.00024
Br2 -0.00011 0.00033 -0.00014
Br3 -0.00030 -0.00001 -0.00064
Br4 0.00111 -0.00086 0.00407
Br5 0.00010 -0.00099 -0.00053
Br6 0.00031 -0.00060 -0.00045
Br7 0.00012 0.00021 -0.00062
Br8 0.00059 -0.00280 -0.00619
Br9 0.00066 -0.00117 0.00099
Br10 0.00014 0.00097 0.00087
Br11 -0.00035 0.00005 -0.00066
Br12 -0.01279 0.02005 -0.00355
Br13 -0.00057 -0.00054 -0.00052
Br14 0.00351 0.00156 -0.00044
Br15 0.00004 -0.00038 0.00015
Br16 -0.00042 0.00017 -0.00029
Br17 -0.00017 -0.00016 0.00001
Br18 -0.00007 -0.00114 -0.00053
Br19 0.00275 0.00047 0.00014
Br20 -0.00122 -0.00066 0.00003
Br21 0.00025 0.00057 -0.00081
Br22 0.00048 -0.00037 0.00064
Br23 0.00052 -0.00035 -0.00014
Br24 0.00027 0.00114 0.00028
Br25 -0.00066 0.00016 -0.00015
Br26 -0.00057 -0.00039 0.00126
Br27 -0.00035 -0.00021 -0.00026
Br28 0.00022 0.00041 0.00030
Br29 0.00188 -0.00077 -0.00168
Br30 0.00017 0.00036 0.00029
Br31 0.00110 -0.00460 0.00816
Br32 -0.00047 0.00017 0.00011
Ca1 0.00281 -0.00280 0.00155

Br12 moved by -0.00317 -0.00381 0.01416; energy -249273.989526
O1 -0.00060 0.00381 -0.00014
O2 0.00172 0.00007 0.00212
O3 0.00017 -0.00006 0.00147
O4 -0.00032 0.00306 0.00368
Pb1 0.00002 0.00051 -0.00492
Pb2 0.00540 0.00073 0.00839
Pb3 -0.00102 -0.00286 -0.00101
Pb4 0.00177 -0.00352 -0.00207
Pb5 -0.00024 0.00013 -0.00136
Pb6 -0.00005 0.00002 -0.00010
Pb7 0.00100 0.00191 -0.00245
Pb8 -0.00145 -0.00006 -0.00072
Pb9 -0.00005 -0.00415 0.00190
Pb10 0.00039 0.00075 -0.00257
Pb11 0.00113 -0.00412 0.00297
K1 0.00041 0.00032 0.00072
K2 0.00083 -0.00068 0.00208
K3 -0.00023 -0.00053 0.00061
K4 -0.00033 0.00028 -0.00084
K5 0.00004 0.00017 -0.00059
K6 0.00103 -0.00061 0.00120
K7 -0.01100 -0.00388 0.01310
K8 -0.00067 0.00020 -0.00013
K9 -0.00007 0.00053 0.00030
K10 0.00087 0.00000 -0.00032
K11 -0.00010 -0.00040 -0.00087
K12 -0.00038 -0.00012 0.00132
K13 -0.00011 0.00038 0.00017
K14 0.00088 -0.00032 -0.00069
K15 0.00028 0.00002 -0.00066
K16 -0.00015 -0.00020 -0.00015
Br1 0.00012 0.00034 0.00010
Br2 -0.00006 0.00048 0.00049
Br3 -0.00042 -0.00005 -0.00005
Br4 0.00198 -0.00264 0.00371
Br5 -0.00039 -0.00070 0.00030
Br6 -0.00091 0.00011 -0.00025
Br7 0.00063 -0.00018 0.00045
Br8 -0.00101 0.00699 0.00485
Br9 -0.00163 0.00092 -0.00099
Br10 0.00004 0.00142 0.00244
Br11 0.00031 -0.00067 0.00197
Br12 0.00043 0.00793 -0.04858
Br13 -0.00056 -0.00078 0.00017
Br14 -0.00114 0.00111 -0.00142
Br15 -0.00041 -0.00064 0.00085
Br16 0.00004 0.00057 0.00049
Br17 -0.00006 0.00029 0.00021
Br18 0.00029 0.00084 -0.00110
Br19 0.00060 -0.00035 -0.00219
Br20 -0.00047 -0.00033 -0.00135
Br21 0.00030 0.00054 0.00002
Br22 0.00052 -0.00038 0.00121
Br23 0.00017 -0.00072 -0.00003
Br24 0.00049 0.00113 0.00089
Br25 -0.00041 -0.00002 0.00048
Br26 -0.00014 -0.00064 -0.00052
Br27 -0.00161 -0.00078 -0.00021
Br28 0.00052 0.00054 0.00153
Br29 -0.00031 -0.00033 0.00031
Br30 -0.00026 0.00060 0.00167
Br31 0.00265 -0.00833 0.00916
Br32 0.00092 0.00250 0.00010
Ca1 0.00060 -0.00016 0.00486

Br12 moved by 0.00317 0.00381 -0.01416; energy -249273.989514
O1 0.00196 -0.00375 0.00054
O2 0.00219 0.00555 -0.00367
O3 0.00123 0.00110 -0.00031
O4 0.00207 0.00205 -0.00614
Pb1 -0.00114 -0.00141 0.00112
Pb2 -0.00770 -0.00044 -0.00569
Pb3 -0.00102 -0.00300 0.00182
Pb4 -0.00122 0.00062 0.00084
Pb5 -0.00049 0.00000 0.00200
Pb6 -0.00014 -0.00055 0.00194
Pb7 -0.00174 -0.00165 0.00083
Pb8 -0.00273 -0.00017 0.00288
Pb9 -0.00003 -0.00068 -0.00133
Pb10 -0.00055 -0.00224 -0.00183
Pb11 -0.00112 -0.00141 -0.00437
K1 0.00047 0.00072 0.00069
K2 0.00047 0.00045 -0.00155
K3 0.00018 -0.00025 -0.00057
K4 -0.00013 0.00039 0.00088
K5 0.00017 0.00016 0.00066
K6 0.00132 -0.00088 0.00051
K7 0.01046 0.00404 -0.01234
K8 0.00047 -0.00040 -0.00005
K9 0.00060 -0.00018 0.00074
K10 0.00072 -0.00001 0.00102
K11 -0.00007 0.00024 0.00044
K12 -0.00004 -0.00054 -0.00079
K13 -0.00040 0.00077 -0.00119
K14 0.00034 -0.00015 0.00057
K15 0.00001 0.00028 0.00147
K16 0.00037 -0.00019 0.00037
Br1 -0.00062 -0.00082 -0.00050
Br2 -0.00022 0.00032 -0.00065
Br3 -0.00017 0.00000 -0.00127
Br4 -0.00175 0.00338 -0.00294
Br5 0.00043 -0.00098 -0.00122
Br6 0.00020 -0.00054 0.00035
Br7 -0.00058 0.00013 -0.00188
Br8 0.00200 -0.00554 -0.00514
Br9 -0.00037 -0.00001 0.00079
Br10 0.00033 0.00028 -0.00048
Br11 -0.00091 0.00039 -0.00272
Br12 0.00006 -0.00642 0.04962
Br13 -0.00055 -0.00036 -0.00119
Br14 0.00138 0.00101 0.00067
Br15 0.00052 -0.00044 -0.00034
Br16 -0.00054 0.00033 -0.00060
Br17 -0.00029 -0.00020 0.00000
Br18 0.00009 0.00081 0.00027
Br19 -0.00121 -0.00037 0.00073
Br20 0.00005 0.00089 0.00043
Br21 0.00034 0.00039 -0.00137
Br22 0.00027 0.00049 -0.00031
Br23 0.00061 -0.00014 -0.00034
Br24 0.00021 0.00118 -0.00048
Br25 -0.00095 0.00025 -0.00061
Br26 0.00017 0.00103 0.00233
Br27 0.00121 0.00052 -0.00033
Br28 0.00003 0.00025 -0.00085
Br29 -0.00068 -0.00007 0.00168
Br30 0.00065 -0.00048 -0.00137
Br31 -0.00301 0.00811 -0.00952
Br32 -0.00211 -0.00180 -0.00003
Ca1 0.00086 -0.00009 -0.00226

Br13 moved by 0.01500 0.00000 0.00000; energy -249273.989612
O1 0.00041 -0.00035 0.00042
O2 0.00331 0.00291 -0.00212
O3 0.00109 -0.00101 0.00045
O4 0.00074 0.00050 0.00102
Pb1 0.00252 -0.00009 -0.00190
Pb2 -0.00041 -0.00001 0.00119
Pb3 -0.00016 -0.00242 0.00042
Pb4 0.00016 -0.00076 -0.00046
Pb5 0.01333 0.00988 -0.00208
Pb6 -0.00368 0.00090 0.00184
Pb7 -0.00054 0.00016 0.00009
Pb8 -0.00111 0.00004 0.00068
Pb9 -0.00018 -0.00213 0.00062
Pb10 -0.00063 -0.00033 -0.00193
Pb11 0.00000 -0.00281 -0.00063
K1 0.00076 0.00065 0.00062
K2 0.00063 -0.00009 0.00024
K3 0.00001 -0.00036 -0.00002
K4 0.00141 0.00297 0.00074
K5 0.00290 -0.00146 0.00019
K6 0.00131 -0.00078 0.00069
K7 -0.00009 0.00011 0.00000
K8 -0.00022 -0.00036 -0.00063
K9 0.00066 0.00044 0.00173
K10 0.00093 -0.00007 0.00042
K11 -0.00074 -0.00027 -0.00044
K12 -0.00018 -0.00035 0.00027
K13 -0.00025 0.00061 -0.00044
K14 0.00031 -0.00061 0.00046
K15 -0.00067 0.00007 0.00030
K16 -0.00004 -0.00062 -0.00024
Br1 -0.00034 -0.00044 -0.00025
Br2 0.00186 0.00687 0.00087
Br3 0.00813 0.00071 -0.00316
Br4 -0.00030 0.00060 0.00040
Br5 -0.00253 -0.00195 -0.00011
Br6 -0.00033 -0.00023 0.00008
Br7 0.00062 -0.00055 0.00034
Br8 0.00064 0.00079 -0.00012
Br9 -0.00101 0.00038 -0.00025
Br10 -0.00005 0.00071 0.00076
Br11 -0.00062 0.00133 -0.00167
Br12 -0.00001 0.00076 0.00068
Br13 -0.03535 -0.01453 0.00007
Br14 0.00008 0.00112 -0.00043
Br15 0.00073 -0.00032 0.00037
Br16 -0.00090 0.00079 0.00024
Br17 0.00013 -0.00030 -0.00032
Br18 0.00017 0.00084 -0.00037
Br19 -0.00038 -0.00034 -0.00064
Br20 -0.00017 0.00024 -0.00040
Br21 0.00132 0.00022 -0.00065
Br22 0.00087 0.00037 0.00054
Br23 0.00058 -0.00031 -0.00029
Br24 0.00213 -0.00016 0.00200
Br25 -0.00227 0.00000 -0.00057
Br26 0.00004 0.00001 0.00068
Br27 -0.00057 -0.00010 -0.00046
Br28 0.00582 -0.00082 0.00007
Br29 -0.00046 -0.00020 0.00091
Br30 0.00030 -0.00027 -0.00071
Br31 0.00026 -0.00008 -0.00004
Br32 -0.00047 0.00047 0.00005
Ca1 0.00049 0.00005 0.00089

Br13 moved by -0.01500 0.00000 0.00000; energy -249273.989628
O1 0.00095 0.00041 0.00001
O2 0.00063 0.00265 0.00061
O3 0.00031 0.00202 0.00071
O4 0.00098 0.00458 -0.00353
Pb1 -0.00368 -0.00073 -0.00199
Pb2 -0.00212 0.00016 0.00128
Pb3 -0.00188 -0.00342 0.00040
Pb4 0.00039 -0.00213 -0.00079
Pb5 -0.01442 -0.01040 0.00269
Pb6 0.00347 -0.00142 0.00003
Pb7 -0.00027 0.00009 -0.00165
Pb8 -0.00312 -0.00022 0.00154
Pb9 0.00010 -0.00269 -0.00006
Pb10 0.00047 -0.00113 -0.00246
Pb11 -0.00001 -0.00270 -0.00074
K1 0.00011 0.00038 0.00079
K2 0.00067 -0.00014 0.00029
K3 -0.00006 -0.00042 0.00007
K4 -0.00181 -0.00214 -0.00068
K5 -0.00250 0.00160 -0.00009
K6 0.00103 -0.00070 0.00102
K7 0.00019 0.00026 0.00016
K8 0.00002 0.00016 0.00046
K9 -0.00010 -0.00009 -0.00073
K10 0.00066 0.00005 0.00028
K11 0.00057 0.00011 0.00002
K12 -0.00024 -0.00030 0.00027
K13 -0.00026 0.00054 -0.00057
K14 0.00092 0.00014 -0.00058
K15 0.00096 0.00023 0.00049
K16 0.00026 0.00023 0.00046
Br1 -0.00016 -0.00004 -0.00016
Br2 -0.00214 -0.00612 -0.00104
Br3 -0.00851 -0.00073 0.00179
Br4 0.00048 0.00022 0.00029
Br5 0.00258 0.00033 -0.00079
Br6 -0.00038 -0.00020 0.00003
Br7 -0.00056 0.00049 -0.00176
Br8 0.00035 0.00078 -0.00009
Br9 -0.00099 0.00052 0.00005
Br10 0.00042 0.00098 0.00120
Br11 0.00001 -0.00161 0.00093
Br12 -0.00002 0.00072 0.00068
Br13 0.03441 0.01389 -0.00109
Br14 0.00018 0.00100 -0.00033
Br15 -0.00060 -0.00075 0.00013
Br16 0.00041 0.00011 -0.00036
Br17 -0.00048 0.00038 0.00053
Br18 0.00021 0.00081 -0.00047
Br19 -0.00028 -0.00037 -0.00084
Br20 -0.00025 0.00031 -0.00051
Br21 -0.00068 0.00071 -0.00069
Br22 -0.00007 -0.00025 0.00037
Br23 0.00020 -0.00055 -0.00008
Br24 -0.00142 0.00246 -0.00158
Br25 0.00093 0.00023 0.00045
Br26 -0.00001 0.00039 0.00111
Br27 0.00014 -0.00017 -0.00008
Br28 -0.00546 0.00165 0.00063
Br29 -0.00052 -0.00021 0.00106
Br30 0.00008 0.00041 0.00103
Br31 -0.00049 -0.00037 -0.00008
Br32 -0.00073 0.00022 0.00002
Ca1 0.00115 -0.00023 0.00193

Br13 moved by -0.00656 0.01349 0.00001; energy -249273.989650
O1 0.00053 0.00105 0.00044
O2 -0.00103 0.00213 0.00223
O3 -0.00023 0.00348 0.00045
O4 0.00031 0.00788 -0.00580
Pb1 -0.00073 -0.00288 0.00201
Pb2 -0.00191 -0.00039 0.00249
Pb3 -0.00016 -0.00509 0.00043
Pb4 0.00213 -0.00413 -0.00173
Pb5 0.00320 0.00846 -0.00172
Pb6 -0.00001 0.00109 0.00159
Pb7 -0.00066 0.00123 -0.00123
Pb8 0.00037 0.00000 -0.00004
Pb9 -0.00015 -0.00277 -0.00013
Pb10 0.00064 -0.00177 -0.00232
Pb11 -0.00013 -0.00252 -0.00046
K1 0.00034 0.00064 0.00121
K2 0.00072 -0.00017 0.00024
K3 -0.00001 -0.00048 -0.00012
K4 0.00171 0.00435 0.00075
K5 -0.00318 0.00445 -0.00008
K6 0.00107 -0.00058 0.00021
K7 0.00030 0.00029 0.00025
K8 -0.00028 0.00005 -0.00018
K9 -0.00010 0.00154 0.00057
K10 0.00146 -0.00083 0.00041
K11 -0.00069 -0.00064 -0.00050
K12 -0.00029 -0.00036 0.00018
K13 -0.00028 0.00059 -0.00050
K14 0.00022 -0.00061 0.00056
K15 0.00049 0.00053 0.00042
K16 -0.00020 -0.00073 -0.00034
Br1 -0.00031 -0.00006 -0.00020
Br2 0.00145 0.00544 0.00053
Br3 -0.00138 -0.00098 -0.00072
Br4 0.00048 -0.00037 -0.00040
Br5 0.00038 0.00643 0.00483
Br6 -0.00062 0.00004 0.00024
Br7 -0.00029 -0.00005 -0.00140
Br8 0.00046 0.00085 -0.00021
Br9 -0.00097 0.00038 0.00004
Br10 -0.00032 0.00201 0.00123
Br11 0.00035 0.00130 -0.00190
Br12 -0.00020 0.00062 0.00040
Br13 0.00191 -0.03306 -0.00442
Br14 0.00020 0.00093 -0.00042
Br15 -0.00180 -0.00013 0.00031
Br16 -0.00058 0.00102 0.00007
Br17 -0.00046 0.00006 0.00056
Br18 0.00021 0.00081 -0.00034
Br19 -0.00031 -0.00038 -0.00079
Br20 -0.00020 0.00024 -0.00037
Br21 0.00045 0.00071 -0.00095
Br22 0.00037 0.00027 0.00025
Br23 0.00031 -0.00052 -0.00016
Br24 0.00193 -0.00052 0.00260
Br25 -0.00153 0.00202 -0.00122
Br26 -0.00001 0.00022 0.00105
Br27 0.00001 -0.00040 0.00015
Br28 -0.00333 0.00013 0.00010
Br29 -0.00043 -0.00018 0.00085
Br30 0.00048 -0.00086 -0.00090
Br31 -0.00045 -0.00038 -0.00003
Br32 -0.00039 0.00070 0.00011
Ca1 0.00110 -0.00010 0.00184

Br13 moved by 0.00656 -0.01349 -0.00001; energy -249273.989656
O1 0.00084 -0.00097 -0.00002
O2 0.00493 0.00343 -0.00370
O3 0.00162 -0.00244 0.00071
O4 0.00142 -0.00273 0.00324
Pb1 -0.00046 0.00201 -0.00584
Pb2 -0.00063 0.00054 -0.00001
Pb3 -0.00188 -0.00077 0.00038
Pb4 -0.00158 0.00123 0.00048
Pb5 -0.00423 -0.00862 0.00234
Pb6 -0.00017 -0.00163 0.00024
Pb7 -0.00016 -0.00098 -0.00034
Pb8 -0.00454 -0.00019 0.00223
Pb9 0.00006 -0.00206 0.00069
Pb10 -0.00079 0.00030 -0.00206
Pb11 0.00012 -0.00298 -0.00092
K1 0.00054 0.00040 0.00021
K2 0.00058 -0.00006 0.00029
K3 -0.00004 -0.00030 0.00016
K4 -0.00205 -0.00354 -0.00068
K5 0.00374 -0.00443 0.00019
K6 0.00128 -0.00091 0.00149
K7 -0.00019 0.00009 -0.00009
K8 0.00008 -0.00024 0.00001
K9 0.00064 -0.00118 0.00044
K10 0.00014 0.00082 0.00028
K11 0.00051 0.00047 0.00007
K12 -0.00013 -0.00030 0.00035
K13 -0.00024 0.00056 -0.00051
K14 0.00100 0.00014 -0.00068
K15 -0.00020 -0.00023 0.00039
K16 0.00041 0.00034 0.00055
Br1 -0.00019 -0.00043 -0.00021
Br2 -0.00171 -0.00461 -0.00068
Br3 0.00075 0.00093 -0.00058
Br4 -0.00029 0.00118 0.00108
Br5 -0.00037 -0.00826 -0.00587
Br6 -0.00009 -0.00047 -0.00014
Br7 0.00034 0.00000 -0.00003
Br8 0.00052 0.00072 -0.00001
Br9 -0.00102 0.00052 -0.00023
Br10 0.00068 -0.00029 0.00072
Br11 -0.00093 -0.00156 0.00113
Br12 0.00016 0.00086 0.00095
Br13 -0.00301 0.03241 0.00354
Br14 0.00006 0.00119 -0.00034
Br15 0.00190 -0.00095 0.00020
Br16 0.00008 -0.00013 -0.00018
Br17 0.00011 0.00003 -0.00034
Br18 0.00018 0.00083 -0.00050
Br19 -0.00034 -0.00034 -0.00069
Br20 -0.00022 0.00031 -0.00054
Br21 0.00020 0.00023 -0.00039
Br22 0.00043 -0.00016 0.00065
Br23 0.00046 -0.00034 -0.00020
Br24 -0.00122 0.00283 -0.00220
Br25 0.00016 -0.00181 0.00109
Br26 0.00004 0.00017 0.00074
Br27 -0.00044 0.00013 -0.00069
Br28 0.00383 0.00065 0.00058
Br29 -0.00055 -0.00023 0.00112
Br30 -0.00009 0.00099 0.00121
Br31 0.00021 -0.00007 -0.00009
Br32 -0.00081 -0.00001 -0.00004
Ca1 0.00055 -0.00008 0.00099

Br13 moved by -0.00317 -0.00381 0.01416; energy -249273.989770
O1 0.00033 -0.00107 0.00077
O2 -0.00021 0.00219 0.00173
O3 -0.00040 0.00322 0.00060
O4 0.00089 -0.00137 0.00299
Pb1 -0.00144 0.00239 -0.00375
Pb2 -0.00067 0.00051 -0.00070
Pb3 -0.00221 -0.00317 0.00129
Pb4 -0.00028 -0.00015 -0.00049
Pb5 -0.00598 -0.00575 0.00707
Pb6 0.00122 -0.00125 0.00121
Pb7 -0.00023 0.00040 -0.00256
Pb8 -0.00062 -0.00079 0.00207
Pb9 0.00036 -0.00205 -0.00040
Pb10 0.00059 -0.00111 -0.00291
Pb11 0.00009 -0.00284 -0.00195
K1 0.00043 0.00082 -0.00003
K2 0.00063 -0.00012 -0.00015
K3 -0.00006 -0.00048 -0.00029
K4 -0.00063 -0.00061 0.00055
K5 0.00024 -0.00061 0.00136
K6 0.00096 -0.00085 0.00075
K7 -0.00020 0.00008 -0.00031
K8 -0.00029 -0.00034 -0.00049
K9 0.00061 -0.00025 0.00060
K10 0.00062 0.00022 0.00103
K11 0.00034 0.00031 0.00032
K12 -0.00022 -0.00034 -0.00015
K13 -0.00021 0.00061 -0.00086
K14 0.00082 0.00002 -0.00031
K15 0.00034 0.00008 0.00073
K16 0.00027 0.00010 0.00037
Br1 -0.00014 -0.00022 -0.00007
Br2 -0.00116 -0.00332 -0.00096
Br3 -0.00343 -0.00022 -0.00076
Br4 0.00013 0.00067 0.00121
Br5 0.00157 0.00302 -0.00093
Br6 -0.00013 -0.00023 0.00033
Br7 0.00063 -0.00032 -0.00012
Br8 0.00062 0.00068 0.00036
Br9 -0.00095 0.00044 0.00040
Br10 0.00043 -0.00006 -0.00044
Br11 -0.00073 -0.00260 0.00133
Br12 0.00028 0.00090 0.00152
Br13 0.01104 0.00950 -0.01049
Br14 0.00007 0.00102 0.00005
Br15 0.00166 -0.00085 0.00002
Br16 0.00002 0.00046 -0.00024
Br17 -0.00046 0.00012 0.00012
Br18 0.00025 0.00091 -0.00012
Br19 -0.00035 -0.00037 -0.00035
Br20 -0.00022 0.00031 -0.00017
Br21 0.00008 0.00045 -0.00102
Br22 0.00026 -0.00008 0.00034
Br23 0.00003 -0.00034 -0.00014
Br24 -0.00088 0.00261 -0.00233
Br25 -0.00041 -0.00096 0.00001
Br26 -0.00006 0.00049 0.00173
Br27 -0.00011 -0.00014 0.00017
Br28 -0.00142 0.00064 -0.00090
Br29 -0.00082 -0.00011 0.00157
Br30 -0.00036 0.00007 0.00076
Br31 -0.00032 -0.00027 0.00027
Br32 -0.00074 -0.00003 0.00022
Ca1 0.00054 0.00004 0.00054

Br13 moved by 0.00317 0.00381 -0.01416; energy -249273.989775
O1 0.00103 0.00114 -0.00034
O2 0.00413 0.00337 -0.00322
O3 0.00178 -0.00216 0.00056
O4 0.00084 0.00651 -0.00555
Pb1 0.00028 -0.00328 -0.00008
Pb2 -0.00186 -0.00037 0.00318
Pb3 0.00016 -0.00269 -0.00047
Pb4 0.00084 -0.00276 -0.00077
Pb5 0.00518 0.00577 -0.00652
Pb6 -0.00141 0.00072 0.00062
Pb7 -0.00059 -0.00015 0.00099
Pb8 -0.00360 0.00060 0.00013
Pb9 -0.00045 -0.00277 0.00096
Pb10 -0.00074 -0.00035 -0.00147
Pb11 -0.00009 -0.00267 0.00058
K1 0.00045 0.00022 0.00144
K2 0.00067 -0.00012 0.00069
K3 0.00002 -0.00030 0.00033
K4 0.00016 0.00127 -0.00051
K5 -0.00003 0.00095 -0.00130
K6 0.00139 -0.00063 0.00096
K7 0.00031 0.00029 0.00047
K8 0.00009 0.00014 0.00032
K9 0.00000 0.00060 0.00029
K10 0.00097 -0.00024 -0.00033
K11 -0.00052 -0.00048 -0.00075
K12 -0.00020 -0.00032 0.00068
K13 -0.00030 0.00054 -0.00016
K14 0.00040 -0.00049 0.00020
K15 -0.00004 0.00022 0.00008
K16 -0.00006 -0.00050 -0.00016
Br1 -0.00036 -0.00026 -0.00034
Br2 0.00090 0.00415 0.00081
Br3 0.00285 0.00017 -0.00054
Br4 0.00005 0.00015 -0.00053
Br5 -0.00153 -0.00469 0.00005
Br6 -0.00058 -0.00020 -0.00022
Br7 -0.00058 0.00027 -0.00132
Br8 0.00036 0.00090 -0.00057
Br9 -0.00105 0.00046 -0.00060
Br10 -0.00006 0.00177 0.00241
Br11 0.00015 0.00239 -0.00212
Br12 -0.00032 0.00058 -0.00018
Br13 -0.01204 -0.01069 0.00971
Br14 0.00019 0.00109 -0.00081
Br15 -0.00157 -0.00023 0.00049
Br16 -0.00051 0.00043 0.00013
Br17 0.00011 -0.00004 0.00011
Br18 0.00013 0.00073 -0.00072
Br19 -0.00030 -0.00035 -0.00113
Br20 -0.00020 0.00024 -0.00074
Br21 0.00056 0.00049 -0.00033
Br22 0.00053 0.00019 0.00056
Br23 0.00075 -0.00053 -0.00023
Br24 0.00158 -0.00030 0.00275
Br25 -0.00095 0.00118 -0.00014
Br26 0.00009 -0.00010 0.00006
Br27 -0.00032 -0.00013 -0.00071
Br28 0.00199 0.00015 0.00158
Br29 -0.00015 -0.00030 0.00040
Br30 0.00073 0.00005 -0.00043
Br31 0.00008 -0.00018 -0.00038
Br32 -0.00046 0.00073 -0.00016
Ca1 0.00111 -0.00022 0.00229

Br14 moved by 0.01500 0.00000 0.00000; energy -249273.989608
O1 0.00115 -0.00160 0.00009
O2 0.00181 0.00081 0.00140
O3 0.00039 0.00018 0.00081
O4 0.00239 0.00270 -0.00282
Pb1 -0.00068 -0.00043 -0.00094
Pb2 -0.00007 0.00010 0.00057
Pb3 -0.00122 -0.00267 0.00075
Pb4 -0.00036 -0.00100 -0.00031
Pb5 -0.00039 0.00004 0.00033
Pb6 -0.00072 -0.00003 0.00008
Pb7 0.00281 0.00031 -0.00040
Pb8 -0.00123 -0.00024 0.00100
Pb9 0.00089 -0.00195 0.00028
Pb10 -0.00009 -0.00010 -0.00209
Pb11 0.01605 0.00858 -0.00212
K1 0.00061 0.00086 0.00236
K2 0.00076 -0.00023 0.00036
K3 -0.00075 -0.00064 -0.00022
K4 -0.00020 0.00030 0.00001
K5 0.00011 0.00021 0.00009
K6 0.00086 -0.00116 0.00142
K7 -0.00083 0.00014 -0.00007
K8 -0.00030 -0.00058 -0.00041
K9 0.00059 0.00030 0.00047
K10 0.00078 0.00000 0.00032
K11 -0.00004 -0.00004 -0.00027
K12 0.00161 0.00222 0.00093
K13 0.00303 -0.00139 -0.00040
K14 0.00076 -0.00029 -0.00028
K15 0.00004 0.00012 0.00024
K16 0.00001 -0.00044 -0.00040
Br1 0.00015 -0.00064 -0.00072
Br2 -0.00016 0.00040 -0.00003
Br3 -0.00043 0.00003 -0.00054
Br4 0.00022 0.00008 -0.00062
Br5 0.00007 -0.00084 -0.00053
Br6 0.00016 0.00012 0.00018
Br7 0.00035 0.00003 -0.00096
Br8 0.00167 -0.00018 0.00131
Br9 -0.00274 0.00038 -0.00066
Br10 0.00020 0.00066 0.00076
Br11 -0.00068 -0.00010 -0.00060
Br12 0.00515 -0.00041 0.00022
Br13 -0.00060 -0.00051 -0.00056
Br14 -0.03650 -0.01416 -0.00082
Br15 0.00044 -0.00039 0.00026
Br16 -0.00008 0.00060 -0.00002
Br17 -0.00026 -0.00014 0.00003
Br18 0.00202 0.00760 0.00047
Br19 0.00696 0.00072 -0.00228
Br20 0.00085 0.00001 -0.00045
Br21 0.00036 0.00043 -0.00058
Br22 0.00042 0.00004 0.00049
Br23 0.00119 -0.00111 0.00128
Br24 0.00059 0.00109 0.00014
Br25 -0.00068 0.00002 -0.00020
Br26 -0.00023 0.00011 0.00071
Br27 -0.00053 0.00138 -0.00163
Br28 0.00041 0.00048 0.00050
Br29 -0.00333 -0.00115 0.00143
Br30 -0.00022 0.00025 0.00025
Br31 0.00059 -0.00022 0.00001
Br32 -0.00134 0.00071 0.00035
Ca1 -0.00182 0.00060 0.00201

Br14 moved by -0.01500 0.00000 0.00000; energy -249273.989604
O1 0.00022 0.00166 0.00033
O2 0.00212 0.00475 -0.00290
O3 0.00100 0.00084 0.00036
O4 -0.00065 0.00239 0.00030
Pb1 -0.00044 -0.00048 -0.00287
Pb2 -0.00254 0.00009 0.00199
Pb3 -0.00083 -0.00318 0.00007
Pb4 0.00091 -0.00189 -0.00093
Pb5 -0.00034 0.00009 0.00030
Pb6 0.00053 -0.00050 0.00175
Pb7 -0.00366 0.00001 -0.00126
Pb8 -0.00293 0.00001 0.00114
Pb9 -0.00097 -0.00287 0.00028
Pb10 -0.00006 -0.00136 -0.00230
Pb11 -0.01648 -0.01482 0.00071
K1 0.00029 0.00017 -0.00097
K2 0.00053 -0.00001 0.00017
K3 0.00071 -0.00014 0.00027
K4 -0.00027 0.00037 0.00003
K5 0.00010 0.00012 -0.00002
K6 0.00149 -0.00033 0.00028
K7 0.00093 0.00023 0.00022
K8 0.00009 0.00038 0.00024
K9 -0.00006 0.00005 0.00057
K10 0.00081 -0.00002 0.00038
K11 -0.00013 -0.00012 -0.00016
K12 -0.00195 -0.00271 -0.00037
K13 -0.00334 0.00233 -0.00060
K14 0.00046 -0.00018 0.00015
K15 0.00025 0.00017 0.00057
K16 0.00021 0.00005 0.00062
Br1 -0.00065 0.00015 0.00030
Br2 -0.00012 0.00039 -0.00013
Br3 -0.00017 -0.00008 -0.00078
Br4 -0.00004 0.00074 0.00131
Br5 -0.00003 -0.00083 -0.00038
Br6 -0.00087 -0.00055 -0.00007
Br7 -0.00030 -0.00008 -0.00048
Br8 -0.00068 0.00174 -0.00152
Br9 0.00075 0.00053 0.00047
Br10 0.00016 0.00105 0.00120
Br11 0.00008 -0.00018 -0.00015
Br12 -0.00538 0.00193 0.00115
Br13 -0.00051 -0.00063 -0.00045
Br14 0.03696 0.01687 0.00006
Br15 -0.00032 -0.00068 0.00025
Br16 -0.00041 0.00029 -0.00009
Br17 -0.00009 0.00023 0.00019
Br18 -0.00165 -0.00600 -0.00131
Br19 -0.00743 -0.00141 0.00076
Br20 -0.00126 0.00053 -0.00046
Br21 0.00028 0.00051 -0.00077
Br22 0.00037 0.00007 0.00041
Br23 -0.00041 0.00024 -0.00164
Br24 0.00011 0.00122 0.00027
Br25 -0.00068 0.00021 0.00007
Br26 0.00026 0.00027 0.00109
Br27 0.00009 -0.00165 0.00109
Br28 0.00015 0.00031 0.00018
Br29 0.00237 0.00080 0.00057
Br30 0.00060 -0.00012 0.00007
Br31 -0.00081 -0.00023 -0.00013
Br32 0.00014 -0.00002 -0.00028
Ca1 0.00345 -0.00077 0.00084

Br14 moved by -0.00656 0.01349 0.00001; energy -249273.989662
O1 -0.00034 0.00320 -0.00001
O2 0.00145 0.00804 -0.00509
O3 0.00065 0.00153 0.00074
O4 -0.00241 0.00185 0.00205
Pb1 -0.00080 0.00070 -0.00248
Pb2 0.00124 0.00029 0.00033
Pb3 -0.00116 -0.00334 -0.00005
Pb4 0.00104 -0.00257 -0.00077
Pb5 -0.00046 0.00028 0.00051
Pb6 0.00033 -0.00029 0.00148
Pb7 -0.00054 -0.00203 0.00271
Pb8 -0.00274 -0.00056 0.00229
Pb9 0.00085 -0.00461 0.00037
Pb10 0.00167 -0.00334 -0.00315
Pb11 0.00434 0.00642 -0.00179
K1 0.00021 0.00181 0.00057
K2 0.00131 -0.00095 0.00031
K3 -0.00063 -0.00095 -0.00025
K4 -0.00031 0.00031 -0.00008
K5 0.00009 0.00018 0.00002
K6 0.00077 -0.00113 0.00147
K7 0.00038 0.00055 0.00010
K8 -0.00035 -0.00063 -0.00049
K9 0.00018 0.00032 0.00101
K10 0.00087 -0.00006 0.00031
K11 -0.00008 -0.00018 -0.00037
K12 0.00178 0.00340 0.00096
K13 -0.00419 0.00551 -0.00059
K14 0.00046 -0.00005 -0.00076
K15 0.00039 0.00028 0.00058
K16 -0.00008 -0.00009 -0.00001
Br1 -0.00043 -0.00013 0.00026
Br2 -0.00013 0.00039 0.00001
Br3 -0.00025 -0.00006 -0.00069
Br4 0.00038 -0.00051 -0.00070
Br5 0.00005 -0.00081 -0.00055
Br6 -0.00036 0.00002 -0.00014
Br7 0.00001 -0.00019 -0.00068
Br8 0.00189 -0.00084 0.00178
Br9 -0.00185 0.00280 -0.00143
Br10 0.00015 0.00089 0.00116
Br11 -0.00005 -0.00041 0.00009
Br12 -0.00328 0.00030 0.00046
Br13 -0.00048 -0.00070 -0.00053
Br14 0.00223 -0.03240 -0.00473
Br15 -0.00030 -0.00070 0.00031
Br16 -0.00002 0.00078 0.00004
Br17 -0.00026 0.00021 0.00012
Br18 0.00155 0.00575 0.00009
Br19 -0.00141 -0.00127 -0.00072
Br20 -0.00007 0.00049 -0.00078
Br21 0.00033 0.00043 -0.00057
Br22 0.00010 0.00035 0.00065
Br23 -0.00003 -0.00041 -0.00103
Br24 0.00030 0.00125 0.00015
Br25 -0.00066 0.00005 0.00009
Br26 -0.00044 0.00124 0.00110
Br27 0.00042 0.00120 -0.00172
Br28 0.00003 0.00024 -0.00001
Br29 0.00005 0.00663 0.00658
Br30 0.00061 -0.00075 -0.00065
Br31 -0.00194 0.00031 -0.00003
Br32 -0.00094 0.00095 0.00012
Ca1 0.00086 0.00099 0.00201

Br14 moved by 0.00656 -0.01349 -0.00001; energy -249273.989633
O1 0.00170 -0.00312 0.00043
O2 0.00249 -0.00241 0.00353
O3 0.00075 -0.00050 0.00041
O4 0.00409 0.00323 -0.00453
Pb1 -0.00033 -0.00159 -0.00132
Pb2 -0.00378 -0.00011 0.00219
Pb3 -0.00089 -0.00252 0.00087
Pb4 -0.00048 -0.00033 -0.00047
Pb5 -0.00027 -0.00015 0.00012
Pb6 -0.00052 -0.00025 0.00037
Pb7 -0.00034 0.00230 -0.00431
Pb8 -0.00144 0.00033 -0.00014
Pb9 -0.00093 -0.00022 0.00018
Pb10 -0.00182 0.00186 -0.00124
Pb11 -0.00466 -0.01221 0.00039
K1 0.00068 -0.00077 0.00081
K2 0.00000 0.00071 0.00022
K3 0.00058 0.00017 0.00030
K4 -0.00015 0.00037 0.00012
K5 0.00013 0.00015 0.00005
K6 0.00158 -0.00036 0.00024
K7 -0.00028 -0.00018 0.00006
K8 0.00015 0.00043 0.00031
K9 0.00035 0.00004 0.00004
K10 0.00072 0.00005 0.00039
K11 -0.00009 0.00002 -0.00006
K12 -0.00208 -0.00394 -0.00039
K13 0.00406 -0.00469 -0.00039
K14 0.00077 -0.00042 0.00064
K15 -0.00009 0.00003 0.00023
K16 0.00029 -0.00030 0.00023
Br1 -0.00007 -0.00035 -0.00067
Br2 -0.00015 0.00040 -0.00017
Br3 -0.00034 0.00001 -0.00063
Br4 -0.00019 0.00133 0.00137
Br5 -0.00001 -0.00087 -0.00036
Br6 -0.00035 -0.00045 0.00024
Br7 0.00004 0.00013 -0.00075
Br8 -0.00090 0.00241 -0.00199
Br9 -0.00016 -0.00193 0.00125
Br10 0.00021 0.00081 0.00080
Br11 -0.00055 0.00013 -0.00084
Br12 0.00319 0.00117 0.00089
Br13 -0.00063 -0.00044 -0.00049
Br14 -0.00197 0.03503 0.00411
Br15 0.00041 -0.00038 0.00020
Br16 -0.00047 0.00011 -0.00015
Br17 -0.00009 -0.00012 0.00010
Br18 -0.00116 -0.00407 -0.00092
Br19 0.00072 0.00055 -0.00075
Br20 -0.00034 0.00006 -0.00013
Br21 0.00031 0.00050 -0.00078
Br22 0.00069 -0.00024 0.00025
Br23 0.00081 -0.00045 0.00066
Br24 0.00041 0.00106 0.00026
Br25 -0.00069 0.00018 -0.00022
Br26 0.00046 -0.00084 0.00069
Br27 -0.00083 -0.00146 0.00116
Br28 0.00052 0.00055 0.00068
Br29 -0.00106 -0.00717 -0.00473
Br30 -0.00021 0.00087 0.00095
Br31 0.00169 -0.00076 -0.00008
Br32 -0.00026 -0.00026 -0.00006
Ca1 0.00079 -0.00117 0.00081

Br14 moved by -0.00317 -0.00381 0.01416; energy -249273.989764
O1 -0.00047 0.00290 0.00018
O2 0.00195 -0.00116 0.00345
O3 0.00029 -0.00055 0.00115
O4 -0.00143 0.00195 0.00139
Pb1 -0.00042 -0.00018 -0.00370
Pb2 -0.00008 -0.00044 0.00243
Pb3 -0.00061 -0.00258 -0.00023
Pb4 0.00100 -0.00188 -0.00135
Pb5 -0.00031 0.00001 -0.00092
Pb6 -0.00055 -0.00010 -0.00018
Pb7 -0.00126 0.00266 -0.00246
Pb8 -0.00147 0.00027 -0.00092
Pb9 -0.00129 -0.00275 0.00119
Pb10 -0.00056 0.00051 -0.00209
Pb11 -0.00615 -0.00858 0.00525
K1 0.00107 0.00004 0.00017
K2 0.00052 0.00013 0.00096
K3 0.00040 0.00001 0.00053
K4 -0.00024 0.00032 -0.00039
K5 0.00015 0.00021 -0.00032
K6 0.00138 -0.00048 0.00064
K7 0.00030 0.00013 0.00041
K8 0.00004 0.00020 0.00012
K9 0.00022 0.00045 -0.00015
K10 0.00078 -0.00002 -0.00006
K11 -0.00013 -0.00017 -0.00050
K12 -0.00072 -0.00126 0.00072
K13 -0.00011 -0.00027 0.00068
K14 0.00039 -0.00032 -0.00020
K15 -0.00008 0.00003 -0.00001
K16 -0.00006 -0.00040 -0.00021
Br1 -0.00056 -0.00016 -0.00019
Br2 -0.00008 0.00046 0.00021
Br3 -0.00044 0.00002 -0.00027
Br4 -0.00050 0.00037 0.00097
Br5 -0.00030 -0.00074 0.00009
Br6 -0.00054 -0.00037 -0.00009
Br7 -0.00025 0.00006 -0.00049
Br8 -0.00053 0.00198 -0.00215
Br9 -0.00073 -0.00089 0.00003
Br10 0.00011 0.00116 0.00178
Br11 -0.00016 -0.00015 0.00004
Br12 -0.00155 0.00099 -0.00038
Br13 -0.00061 -0.00062 -0.00008
Br14 0.01149 0.01089 -0.01038
Br15 -0.00017 -0.00061 0.00054
Br16 -0.00037 0.00010 0.00012
Br17 -0.00004 0.00010 0.00021
Br18 -0.00065 -0.00270 -0.00120
Br19 -0.00310 -0.00061 -0.00110
Br20 -0.00046 0.00028 -0.00078
Br21 0.00030 0.00049 -0.00039
Br22 0.00061 0.00005 0.00076
Br23 0.00120 -0.00085 0.00071
Br24 0.00053 0.00102 0.00063
Br25 -0.00063 0.00012 0.00042
Br26 0.00027 -0.00065 -0.00046
Br27 -0.00062 -0.00246 0.00140
Br28 0.00069 0.00061 0.00137
Br29 0.00127 0.00408 0.00094
Br30 0.00018 0.00037 0.00102
Br31 0.00154 -0.00057 -0.00029
Br32 -0.00028 0.00034 -0.00018
Ca1 0.00179 -0.00083 0.00165

Br14 moved by 0.00317 0.00381 -0.01416; energy -249273.989783
O1 0.00182 -0.00280 0.00024
O2 0.00198 0.00677 -0.00501
O3 0.00111 0.00158 0.00001
O4 0.00314 0.00314 -0.00389
Pb1 -0.00070 -0.00072 -0.00010
Pb2 -0.00251 0.00063 0.00011
Pb3 -0.00144 -0.00328 0.00105
Pb4 -0.00045 -0.00101 0.00011
Pb5 -0.00042 0.00012 0.00156
Pb6 0.00036 -0.00044 0.00203
Pb7 0.00040 -0.00240 0.00087
Pb8 -0.00270 -0.00050 0.00307
Pb9 0.00121 -0.00209 -0.00063
Pb10 0.00041 -0.00199 -0.00230
Pb11 0.00610 0.00298 -0.00672
K1 -0.00014 0.00099 0.00114
K2 0.00079 -0.00037 -0.00042
K3 -0.00045 -0.00080 -0.00049
K4 -0.00023 0.00036 0.00043
K5 0.00007 0.00012 0.00039
K6 0.00096 -0.00100 0.00107
K7 -0.00020 0.00024 -0.00024
K8 -0.00024 -0.00040 -0.00030
K9 0.00030 -0.00010 0.00119
K10 0.00081 0.00000 0.00076
K11 -0.00005 0.00001 0.00008
K12 0.00029 0.00058 -0.00018
K13 -0.00041 0.00144 -0.00170
K14 0.00084 -0.00015 0.00007
K15 0.00038 0.00027 0.00082
K16 0.00027 0.00000 0.00043
Br1 0.00007 -0.00032 -0.00022
Br2 -0.00020 0.00033 -0.00037
Br3 -0.00015 -0.00007 -0.00105
Br4 0.00066 0.00044 -0.00028
Br5 0.00034 -0.00094 -0.00101
Br6 -0.00017 -0.00006 0.00019
Br7 0.00030 -0.00012 -0.00094
Br8 0.00152 -0.00041 0.00195
Br9 -0.00127 0.00177 -0.00022
Br10 0.00026 0.00055 0.00017
Br11 -0.00043 -0.00012 -0.00079
Br12 0.00152 0.00049 0.00173
Br13 -0.00050 -0.00052 -0.00094
Br14 -0.01111 -0.00886 0.00982
Br15 0.00028 -0.00047 -0.00003
Br16 -0.00012 0.00080 -0.00024
Br17 -0.00031 -0.00001 0.00001
Br18 0.00104 0.00438 0.00038
Br19 0.00245 -0.00011 -0.00036
Br20 0.00005 0.00027 -0.00013
Br21 0.00033 0.00044 -0.00096
Br22 0.00018 0.00006 0.00015
Br23 -0.00042 -0.00002 -0.00108
Br24 0.00017 0.00129 -0.00022
Br25 -0.00072 0.00011 -0.00055
Br26 -0.00024 0.00105 0.00227
Br27 0.00021 0.00226 -0.00198
Br28 -0.00014 0.00018 -0.00069
Br29 -0.00225 -0.00450 0.00105
Br30 0.00020 -0.00024 -0.00071
Br31 -0.00180 0.00012 0.00018
Br32 -0.00092 0.00034 0.00024
Ca1 -0.00015 0.00065 0.00117

Br15 moved by 0.01500 0.00000 0.00000; energy -249273.989479
O1 0.00194 0.00191 -0.00116
O2 0.00186 0.00287 -0.00073
O3 0.00028 0.00041 0.00052
O4 0.01133 0.00813 -0.01066
Pb1 0.00904 -0.00708 0.00228
Pb2 -0.00257 -0.00079 0.00383
Pb3 -0.00054 -0.00315 -0.00058
Pb4 0.00226 -0.00266 -0.00057
Pb5 0.00072 0.00141 0.00121
Pb6 0.00426 0.00105 0.00001
Pb7 -0.00046 0.00002 -0.00054
Pb8 -0.00189 -0.00011 0.00089
Pb9 -0.00058 -0.00421 -0.00059
Pb10 0.00020 -0.00074 -0.00197
Pb11 -0.00051 -0.00226 0.00004
K1 0.00039 0.00052 0.00076
K2 0.00090 -0.00025 0.00032
K3 -0.00003 -0.00037 0.00001
K4 -0.00118 0.00042 -0.00031
K5 -0.00023 -0.00021 0.00029
K6 0.00124 -0.00029 0.00063
K7 0.00150 -0.00019 -0.00183
K8 -0.00017 -0.00010 -0.00003
K9 -0.00115 0.00073 0.00057
K10 0.00116 -0.00016 -0.00001
K11 -0.00049 -0.00094 -0.00027
K12 -0.00041 -0.00029 0.00013
K13 -0.00025 0.00045 -0.00112
K14 0.00053 -0.00017 0.00021
K15 0.00040 0.00005 0.00073
K16 0.01344 -0.00593 0.00457
Br1 -0.00037 -0.00022 0.00003
Br2 0.00066 -0.00053 -0.00078
Br3 0.00138 0.00137 -0.00177
Br4 0.00042 -0.00108 -0.00256
Br5 -0.00040 -0.00105 -0.00042
Br6 -0.00148 -0.00125 0.00103
Br7 0.00004 0.00004 -0.00087
Br8 0.00044 0.00077 -0.00027
Br9 -0.00052 0.00061 0.00010
Br10 0.00206 0.00312 0.00368
Br11 0.00693 0.00301 -0.00146
Br12 -0.00047 0.00054 0.00003
Br13 0.00012 -0.00232 0.00090
Br14 0.00051 0.00084 -0.00059
Br15 -0.05382 -0.00225 -0.00307
Br16 -0.00017 0.00041 0.00001
Br17 0.00219 0.00349 0.00151
Br18 0.00020 0.00067 -0.00035
Br19 -0.00046 -0.00035 -0.00061
Br20 -0.00051 0.00028 -0.00038
Br21 0.00051 0.00085 -0.00084
Br22 0.00029 0.00002 0.00007
Br23 0.00436 0.00391 0.00430
Br24 -0.00247 0.00234 0.00023
Br25 -0.00093 0.00006 -0.00024
Br26 0.00002 0.00042 0.00093
Br27 -0.00018 -0.00011 -0.00030
Br28 -0.00055 -0.00168 0.00241
Br29 -0.00022 -0.00033 0.00071
Br30 0.00023 -0.00005 0.00009
Br31 -0.00017 -0.00014 -0.00016
Br32 0.00026 0.00064 0.00036
Ca1 0.00112 -0.00015 0.00166

Br15 moved by -0.01500 0.00000 0.00000; energy -249273.989480
O1 -0.00059 -0.00183 0.00159
O2 0.00208 0.00270 -0.00078
O3 0.00112 0.00061 0.00064
O4 -0.00938 -0.00294 0.00791
Pb1 -0.00914 0.00578 -0.00596
Pb2 0.00005 0.00092 -0.00134
Pb3 -0.00150 -0.00270 0.00139
Pb4 -0.00164 -0.00015 -0.00073
Pb5 -0.00144 -0.00127 -0.00057
Pb6 -0.00450 -0.00172 0.00186
Pb7 -0.00036 0.00022 -0.00102
Pb8 -0.00226 -0.00011 0.00127
Pb9 0.00051 -0.00062 0.00115
Pb10 -0.00035 -0.00072 -0.00241
Pb11 0.00050 -0.00324 -0.00140
K1 0.00048 0.00052 0.00066
K2 0.00041 0.00002 0.00021
K3 -0.00002 -0.00041 0.00003
K4 0.00071 0.00025 0.00033
K5 0.00044 0.00054 -0.00022
K6 0.00110 -0.00119 0.00108
K7 -0.00140 0.00055 0.00197
K8 -0.00003 -0.00010 -0.00014
K9 0.00166 -0.00035 0.00047
K10 0.00045 0.00013 0.00066
K11 0.00032 0.00076 -0.00016
K12 -0.00001 -0.00037 0.00041
K13 -0.00026 0.00070 0.00010
K14 0.00069 -0.00030 -0.00033
K15 -0.00011 0.00025 0.00008
K16 -0.01407 0.00594 -0.00464
Br1 -0.00013 -0.00027 -0.00044
Br2 -0.00094 0.00133 0.00062
Br3 -0.00197 -0.00148 0.00045
Br4 -0.00024 0.00188 0.00318
Br5 0.00044 -0.00064 -0.00050
Br6 0.00079 0.00078 -0.00088
Br7 0.00001 -0.00009 -0.00057
Br8 0.00054 0.00080 0.00006
Br9 -0.00148 0.00029 -0.00030
Br10 -0.00166 -0.00136 -0.00166
Br11 -0.00740 -0.00322 0.00069
Br12 0.00042 0.00094 0.00132
Br13 -0.00122 0.00115 -0.00189
Br14 -0.00025 0.00127 -0.00018
Br15 0.05337 0.00114 0.00412
Br16 -0.00033 0.00048 -0.00012
Br17 -0.00251 -0.00336 -0.00127
Br18 0.00018 0.00097 -0.00049
Br19 -0.00020 -0.00037 -0.00087
Br20 0.00009 0.00028 -0.00053
Br21 0.00013 0.00010 -0.00050
Br22 0.00051 0.00009 0.00083
Br23 -0.00361 -0.00485 -0.00476
Br24 0.00316 -0.00003 0.00018
Br25 -0.00043 0.00017 0.00011
Br26 0.00001 -0.00003 0.00087
Br27 -0.00024 -0.00015 -0.00024
Br28 0.00106 0.00249 -0.00177
Br29 -0.00075 -0.00009 0.00125
Br30 0.00016 0.00019 0.00022
Br31 -0.00007 -0.00031 0.00004
Br32 -0.00146 0.00007 -0.00031
Ca1 0.00053 -0.00003 0.00117

Br15 moved by -0.00656 0.01349 0.00001; energy -249273.989529
O1 0.00411 -0.00015 -0.00255
O2 0.00218 0.00259 -0.00112
O3 0.00140 0.00012 0.00115
O4 0.00157 -0.00129 0.00034
Pb1 -0.01047 0.00776 -0.00512
Pb2 -0.00193 0.00153 0.00052
Pb3 -0.00138 -0.00323 0.00012
Pb4 -0.00540 -0.00219 0.00242
Pb5 0.00036 -0.00223 0.00058
Pb6 0.00258 0.02036 -0.00167
Pb7 -0.00047 0.00015 -0.00058
Pb8 -0.00197 0.00094 0.00202
Pb9 -0.00014 -0.00392 -0.00100
Pb10 -0.00023 -0.00048 -0.00241
Pb11 0.00012 -0.00305 -0.00108
K1 0.00049 0.00046 0.00072
K2 0.00031 -0.00020 0.00068
K3 0.00003 -0.00042 0.00003
K4 -0.00003 0.00088 0.00030
K5 -0.00022 -0.00022 0.00028
K6 0.00154 -0.00155 0.00067
K7 -0.00094 0.00182 0.00354
K8 -0.00005 -0.00003 0.00001
K9 0.00020 -0.00010 0.00030
K10 0.00025 0.00124 0.00359
K11 0.00032 -0.00057 0.00007
K12 0.00017 -0.00027 0.00062
K13 -0.00026 0.00057 -0.00057
K14 0.00075 -0.00038 -0.00028
K15 -0.00002 0.00021 0.00077
K16 -0.01013 0.00447 -0.00331
Br1 -0.00023 -0.00023 -0.00019
Br2 -0.00142 0.00179 0.00083
Br3 0.00175 -0.00270 -0.00242
Br4 0.00006 0.00079 0.00180
Br5 -0.00024 0.00036 -0.00016
Br6 -0.00019 0.00302 -0.00420
Br7 0.00005 0.00004 -0.00086
Br8 0.00052 0.00080 -0.00011
Br9 -0.00101 0.00069 -0.00003
Br10 0.00182 0.00032 0.00117
Br11 -0.00516 -0.00266 0.00065
Br12 0.00009 0.00063 0.00079
Br13 -0.00065 0.00069 -0.00123
Br14 0.00009 0.00105 -0.00035
Br15 0.02217 -0.04080 0.00745
Br16 -0.00029 0.00029 -0.00008
Br17 0.00429 0.00627 0.00276
Br18 0.00013 0.00121 -0.00070
Br19 -0.00029 -0.00054 -0.00091
Br20 -0.00014 0.00037 -0.00031
Br21 0.00023 0.00096 -0.00096
Br22 0.00016 -0.00021 0.00067
Br23 0.00139 -0.00178 0.00069
Br24 -0.00210 0.00201 0.00000
Br25 -0.00072 0.00063 0.00005
Br26 0.00008 0.00032 0.00090
Br27 -0.00030 -0.00012 -0.00047
Br28 -0.00183 0.00349 -0.00623
Br29 -0.00058 -0.00013 0.00109
Br30 0.00009 0.00024 -0.00010
Br31 -0.00002 -0.00032 -0.00013
Br32 -0.00123 0.00071 0.00002
Ca1 0.00071 -0.00005 0.00153

Br15 moved by 0.00656 -0.01349 -0.00001; energy -249273.989542
O1 -0.00271 0.00020 0.00293
O2 0.00175 0.00297 -0.00039
O3 0.00000 0.00090 0.00001
O4 0.00002 0.00634 -0.00278
Pb1 0.00996 -0.00878 0.00134
Pb2 -0.00059 -0.00138 0.00194
Pb3 -0.00067 -0.00262 0.00070
Pb4 0.00593 -0.00062 -0.00362
Pb5 -0.00108 0.00235 0.00004
Pb6 -0.00318 -0.02190 0.00362
Pb7 -0.00035 0.00009 -0.00099
Pb8 -0.00220 -0.00117 0.00014
Pb9 0.00006 -0.00092 0.00157
Pb10 0.00007 -0.00098 -0.00197
Pb11 -0.00013 -0.00246 -0.00029
K1 0.00038 0.00058 0.00069
K2 0.00099 -0.00003 -0.00015
K3 -0.00007 -0.00036 0.00001
K4 -0.00043 -0.00020 -0.00026
K5 0.00043 0.00055 -0.00022
K6 0.00081 0.00006 0.00104
K7 0.00104 -0.00143 -0.00343
K8 -0.00016 -0.00016 -0.00018
K9 0.00033 0.00045 0.00075
K10 0.00135 -0.00127 -0.00283
K11 -0.00049 0.00041 -0.00050
K12 -0.00059 -0.00039 -0.00008
K13 -0.00025 0.00057 -0.00045
K14 0.00047 -0.00009 0.00016
K15 0.00031 0.00008 0.00004
K16 0.00979 -0.00471 0.00334
Br1 -0.00026 -0.00025 -0.00022
Br2 0.00113 -0.00098 -0.00098
Br3 -0.00235 0.00270 0.00112
Br4 0.00011 0.00003 -0.00111
Br5 0.00028 -0.00202 -0.00076
Br6 -0.00053 -0.00342 0.00421
Br7 0.00000 -0.00009 -0.00057
Br8 0.00047 0.00077 -0.00010
Br9 -0.00099 0.00021 -0.00017
Br10 -0.00149 0.00137 0.00077
Br11 0.00461 0.00241 -0.00141
Br12 -0.00014 0.00086 0.00056
Br13 -0.00045 -0.00184 0.00022
Br14 0.00017 0.00107 -0.00040
Br15 -0.02160 0.04058 -0.00704
Br16 -0.00020 0.00060 -0.00004
Br17 -0.00467 -0.00622 -0.00256
Br18 0.00026 0.00044 -0.00014
Br19 -0.00037 -0.00019 -0.00057
Br20 -0.00027 0.00018 -0.00060
Br21 0.00041 -0.00003 -0.00038
Br22 0.00064 0.00032 0.00023
Br23 -0.00056 0.00096 -0.00102
Br24 0.00279 0.00032 0.00041
Br25 -0.00063 -0.00040 -0.00018
Br26 -0.00005 0.00007 0.00089
Br27 -0.00013 -0.00014 -0.00008
Br28 0.00240 -0.00275 0.00705
Br29 -0.00040 -0.00028 0.00088
Br30 0.00030 -0.00011 0.00042
Br31 -0.00021 -0.00013 0.00001
Br32 0.00002 -0.00001 0.00004
Ca1 0.00094 -0.00013 0.00130

Br15 moved by -0.00317 -0.00381 0.01416; energy -249273.989517
O1 -0.00114 -0.00083 0.00192
O2 0.00177 0.00257 0.00016
O3 0.00096 0.00077 0.00131
O4 -0.01054 -0.00011 0.00396
Pb1 0.00082 -0.00103 0.00049
Pb2 0.00018 -0.00023 -0.00013
Pb3 -0.00142 -0.00312 0.00031
Pb4 0.00120 -0.00061 -0.00024
Pb5 -0.00147 0.00051 0.00055
Pb6 -0.00330 -0.00850 0.00534
Pb7 -0.00026 0.00029 -0.00193
Pb8 -0.00277 -0.00080 -0.00038
Pb9 0.00031 -0.00129 0.00104
Pb10 0.00001 -0.00082 -0.00316
Pb11 0.00016 -0.00287 -0.00132
K1 0.00039 0.00052 0.00037
K2 0.00087 0.00005 -0.00024
K3 -0.00008 -0.00043 -0.00029
K4 0.00013 0.00024 0.00013
K5 0.00029 0.00039 -0.00004
K6 0.00095 -0.00045 0.00124
K7 -0.00119 0.00165 0.00690
K8 -0.00006 -0.00008 -0.00042
K9 0.00056 -0.00007 0.00107
K10 -0.00049 0.00487 0.01545
K11 -0.00003 0.00036 0.00012
K12 -0.00046 -0.00035 -0.00009
K13 -0.00030 0.00050 -0.00073
K14 0.00067 -0.00025 -0.00033
K15 0.00041 0.00031 -0.00020
K16 0.00285 -0.00119 0.00098
Br1 -0.00019 -0.00009 0.00011
Br2 -0.00050 0.00065 -0.00015
Br3 -0.00147 -0.00098 -0.00023
Br4 -0.00005 0.00067 0.00016
Br5 0.00062 -0.00112 -0.00115
Br6 0.00067 -0.00447 0.00426
Br7 0.00004 -0.00008 -0.00034
Br8 0.00053 0.00079 0.00026
Br9 -0.00100 0.00038 -0.00001
Br10 0.00083 0.00071 0.00023
Br11 -0.00111 -0.00033 -0.00071
Br12 -0.00010 0.00085 0.00142
Br13 -0.00063 -0.00023 -0.00095
Br14 0.00002 0.00119 -0.00001
Br15 0.00829 0.01748 -0.04532
Br16 -0.00009 0.00055 0.00012
Br17 -0.00290 -0.00372 -0.00168
Br18 0.00025 0.00062 0.00001
Br19 -0.00029 -0.00030 -0.00028
Br20 -0.00016 0.00064 -0.00024
Br21 0.00021 0.00021 -0.00051
Br22 0.00032 0.00006 0.00093
Br23 0.00252 0.00216 -0.00023
Br24 0.00236 0.00038 -0.00011
Br25 -0.00053 0.00035 0.00015
Br26 -0.00002 0.00017 0.00135
Br27 -0.00011 -0.00019 0.00017
Br28 0.00415 -0.00573 0.00802
Br29 -0.00070 -0.00011 0.00142
Br30 0.00025 -0.00008 0.00086
Br31 -0.00022 -0.00033 0.00026
Br32 -0.00074 0.00000 -0.00026
Ca1 0.00073 -0.00013 0.00062

Br15 moved by 0.00317 0.00381 -0.01416; energy -249273.989507
O1 0.00253 0.00089 -0.00153
O2 0.00216 0.00300 -0.00167
O3 0.00044 0.00026 -0.00015
O4 0.01252 0.00522 -0.00656
Pb1 -0.00198 0.00016 -0.00433
Pb2 -0.00272 0.00039 0.00260
Pb3 -0.00063 -0.00273 0.00052
Pb4 -0.00063 -0.00219 -0.00100
Pb5 0.00073 -0.00038 0.00009
Pb6 0.00304 0.00778 -0.00358
Pb7 -0.00056 -0.00004 0.00037
Pb8 -0.00140 0.00056 0.00252
Pb9 -0.00040 -0.00354 -0.00048
Pb10 -0.00017 -0.00064 -0.00123
Pb11 -0.00017 -0.00264 -0.00006
K1 0.00049 0.00052 0.00105
K2 0.00043 -0.00029 0.00078
K3 0.00004 -0.00036 0.00033
K4 -0.00059 0.00044 -0.00009
K5 -0.00008 -0.00005 0.00011
K6 0.00140 -0.00103 0.00046
K7 0.00138 -0.00142 -0.00719
K8 -0.00014 -0.00012 0.00025
K9 -0.00003 0.00042 -0.00003
K10 0.00205 -0.00458 -0.01408
K11 -0.00014 -0.00052 -0.00055
K12 0.00005 -0.00031 0.00063
K13 -0.00022 0.00065 -0.00029
K14 0.00056 -0.00022 0.00021
K15 -0.00011 -0.00001 0.00101
K16 -0.00257 0.00077 -0.00072
Br1 -0.00031 -0.00039 -0.00052
Br2 0.00022 0.00014 -0.00001
Br3 0.00087 0.00089 -0.00108
Br4 0.00023 0.00016 0.00055
Br5 -0.00058 -0.00056 0.00024
Br6 -0.00142 0.00417 -0.00429
Br7 0.00001 0.00002 -0.00110
Br8 0.00046 0.00078 -0.00048
Br9 -0.00099 0.00052 -0.00018
Br10 -0.00048 0.00098 0.00171
Br11 0.00048 0.00003 -0.00002
Br12 0.00006 0.00063 -0.00007
Br13 -0.00047 -0.00090 -0.00007
Br14 0.00024 0.00092 -0.00075
Br15 -0.00847 -0.01856 0.04566
Br16 -0.00040 0.00034 -0.00024
Br17 0.00256 0.00382 0.00191
Br18 0.00013 0.00103 -0.00085
Br19 -0.00036 -0.00042 -0.00120
Br20 -0.00026 -0.00009 -0.00067
Br21 0.00043 0.00073 -0.00084
Br22 0.00047 0.00005 -0.00003
Br23 -0.00174 -0.00302 -0.00011
Br24 -0.00166 0.00194 0.00052
Br25 -0.00083 -0.00012 -0.00028
Br26 0.00005 0.00022 0.00044
Br27 -0.00032 -0.00007 -0.00071
Br28 -0.00348 0.00634 -0.00714
Br29 -0.00028 -0.00030 0.00055
Br30 0.00013 0.00021 -0.00054
Br31 -0.00002 -0.00013 -0.00038
Br32 -0.00046 0.00069 0.00033
Ca1 0.00092 -0.00005 0.00221

Br16 moved by 0.01500 0.00000 0.00000; energy -249273.989588
O1 0.00051 0.00005 0.00047
O2 0.00438 0.00280 -0.00421
O3 0.00913 0.00368 -0.00063
O4 0.00068 0.00250 -0.00079
Pb1 -0.00003 -0.00084 -0.00284
Pb2 -0.00108 -0.00007 0.00096
Pb3 0.00782 -0.01183 0.00466
Pb4 0.00026 -0.00141 -0.00124
Pb5 -0.00123 0.00027 -0.00128
Pb6 -0.00131 -0.00023 0.00049
Pb7 -0.00053 -0.00073 0.00050
Pb8 0.00011 0.00106 0.00313
Pb9 -0.00016 -0.00236 0.00022
Pb10 -0.00501 -0.00132 -0.00014
Pb11 -0.00059 -0.00325 -0.00171
K1 0.00026 0.00083 0.00119
K2 0.00045 -0.00005 0.00008
K3 0.00221 -0.00074 -0.00237
K4 0.00209 -0.00094 -0.00306
K5 0.00039 0.00134 -0.00067
K6 0.00126 -0.00080 0.00056
K7 0.00009 0.00022 -0.00004
K8 0.00242 -0.00204 0.00132
K9 0.00029 0.00027 0.00050
K10 -0.00029 -0.00045 0.00000
K11 0.00018 -0.00028 0.00005
K12 -0.00010 -0.00021 0.00018
K13 -0.00050 0.00058 -0.00038
K14 0.00348 0.00083 -0.00025
K15 -0.00039 0.00038 0.00059
K16 0.00000 -0.00015 0.00023
Br1 0.00002 -0.00082 -0.00161
Br2 0.00072 0.00118 -0.00057
Br3 0.00033 -0.00049 -0.00116
Br4 -0.00007 0.00053 0.00077
Br5 0.00005 -0.00087 -0.00018
Br6 -0.00017 -0.00027 0.00029
Br7 0.00006 -0.00144 -0.00116
Br8 -0.00001 0.00275 0.00136
Br9 -0.00072 0.00035 0.00015
Br10 -0.00029 0.00173 0.00316
Br11 -0.00076 -0.00014 -0.00075
Br12 0.00003 0.00095 0.00105
Br13 -0.00120 -0.00125 -0.00055
Br14 0.00029 0.00139 -0.00038
Br15 0.00014 -0.00055 0.00043
Br16 -0.03882 0.00578 -0.00253
Br17 -0.00013 0.00011 0.00018
Br18 0.00011 0.00103 0.00057
Br19 -0.00042 -0.00063 -0.00076
Br20 -0.00037 0.00028 -0.00052
Br21 -0.00104 0.00122 -0.00107
Br22 0.00591 -0.00032 0.00088
Br23 0.00058 -0.00056 0.00009
Br24 0.00074 0.00113 0.00080
Br25 0.00607 -0.00213 0.00129
Br26 0.00000 0.00023 0.00076
Br27 -0.00111 0.00082 -0.00103
Br28 0.00220 0.00115 0.00277
Br29 0.00009 -0.00005 0.00122
Br30 0.00092 0.00153 -0.00050
Br31 0.00069 -0.00037 -0.00011
Br32 -0.00060 0.00040 0.00007
Ca1 0.00198 0.00021 0.00151

Br16 moved by -0.01500 0.00000 0.00000; energy -249273.989592
O1 0.00085 0.00001 -0.00004
O2 -0.00043 0.00277 0.00271
O3 -0.00792 -0.00268 0.00178
O4 0.00105 0.00259 -0.00172
Pb1 -0.00109 -0.00007 -0.00096
Pb2 -0.00145 0.00021 0.00151
Pb3 -0.01056 0.00661 -0.00414
Pb4 0.00028 -0.00148 -0.00001
Pb5 0.00050 -0.00015 0.00193
Pb6 0.00113 -0.00031 0.00135
Pb7 -0.00031 0.00097 -0.00208
Pb8 -0.00449 -0.00151 -0.00105
Pb9 0.00007 -0.00246 0.00034
Pb10 0.00484 -0.00013 -0.00429
Pb11 0.00060 -0.00226 0.00034
K1 0.00062 0.00020 0.00022
K2 0.00085 -0.00018 0.00046
K3 -0.00226 -0.00003 0.00247
K4 -0.00252 0.00156 0.00295
K5 -0.00018 -0.00102 0.00075
K6 0.00109 -0.00068 0.00115
K7 0.00001 0.00016 0.00020
K8 -0.00248 0.00166 -0.00137
K9 0.00024 0.00009 0.00055
K10 0.00189 0.00043 0.00071
K11 -0.00035 0.00012 -0.00048
K12 -0.00032 -0.00045 0.00036
K13 -0.00001 0.00057 -0.00063
K14 -0.00199 -0.00108 0.00010
K15 0.00068 -0.00007 0.00022
K16 0.00022 -0.00024 -0.00001
Br1 -0.00052 0.00035 0.00121
Br2 -0.00100 -0.00039 0.00041
Br3 -0.00092 0.00044 -0.00015
Br4 0.00025 0.00029 -0.00009
Br5 -0.00001 -0.00081 -0.00075
Br6 -0.00054 -0.00016 -0.00018
Br7 -0.00001 0.00139 -0.00026
Br8 0.00098 -0.00120 -0.00159
Br9 -0.00128 0.00055 -0.00035
Br10 0.00067 -0.00003 -0.00121
Br11 0.00016 -0.00013 0.00001
Br12 -0.00007 0.00053 0.00030
Br13 0.00010 0.00012 -0.00046
Br14 -0.00004 0.00073 -0.00037
Br15 -0.00002 -0.00053 0.00007
Br16 0.03899 -0.00528 0.00283
Br17 -0.00022 -0.00002 0.00004
Br18 0.00027 0.00061 -0.00141
Br19 -0.00024 -0.00009 -0.00072
Br20 -0.00005 0.00026 -0.00040
Br21 0.00168 -0.00030 -0.00026
Br22 -0.00504 0.00041 0.00003
Br23 0.00020 -0.00030 -0.00046
Br24 -0.00005 0.00119 -0.00039
Br25 -0.00749 0.00238 -0.00143
Br26 0.00003 0.00016 0.00104
Br27 0.00073 -0.00105 0.00047
Br28 -0.00166 -0.00036 -0.00211
Br29 -0.00107 -0.00037 0.00076
Br30 -0.00054 -0.00140 0.00083
Br31 -0.00092 -0.00009 -0.00001
Br32 -0.00060 0.00029 0.00000
Ca1 -0.00035 -0.00039 0.00132

Br16 moved by -0.00656 0.01349 0.00001; energy -249273.989608
O1 0.00086 0.00006 -0.00004
O2 0.00371 0.00186 -0.00266
O3 -0.00331 -0.00714 0.00219
O4 0.00100 0.00247 -0.00155
Pb1 -0.00079 0.00033 -0.00137
Pb2 -0.00153 0.00009 0.00140
Pb3 -0.00751 0.01160 -0.00518
Pb4 0.00035 -0.00143 -0.00003
Pb5 0.00060 -0.00175 0.00210
Pb6 -0.00001 -0.00072 0.00035
Pb7 -0.00157 -0.00072 -0.00077
Pb8 -0.00562 0.00391 0.00200
Pb9 -0.00009 -0.00238 0.00060
Pb10 0.00248 0.00142 -0.00329
Pb11 -0.00037 -0.00214 -0.00100
K1 0.00077 -0.00038 0.00010
K2 0.00080 -0.00016 0.00052
K3 -0.00143 0.00073 0.00146
K4 -0.00293 0.00230 0.00403
K5 0.00014 -0.00136 0.00097
K6 0.00113 -0.00066 0.00111
K7 0.00011 0.00017 0.00013
K8 -0.00376 0.00402 -0.00284
K9 0.00022 0.00006 0.00048
K10 0.00149 0.00093 0.00061
K11 -0.00031 0.00010 0.00006
K12 -0.00019 -0.00040 0.00074
K13 -0.00006 0.00052 -0.00074
K14 0.00256 0.00255 -0.00060
K15 0.00015 -0.00057 0.00017
K16 0.00015 -0.00013 0.00013
Br1 -0.00075 0.00017 0.00134
Br2 -0.00060 -0.00018 -0.00012
Br3 -0.00068 0.00045 -0.00030
Br4 0.00021 0.00034 0.00007
Br5 -0.00006 -0.00067 -0.00072
Br6 -0.00054 -0.00021 -0.00015
Br7 -0.00024 0.00169 -0.00016
Br8 0.00213 0.00330 0.00271
Br9 -0.00099 0.00037 -0.00014
Br10 0.00067 -0.00069 -0.00138
Br11 0.00004 -0.00027 -0.00008
Br12 0.00000 0.00095 0.00071
Br13 0.00004 0.00046 -0.00021
Br14 0.00020 0.00131 -0.00057
Br15 -0.00001 -0.00071 0.00022
Br16 0.02202 -0.03047 0.00275
Br17 -0.00009 0.00022 -0.00013
Br18 0.00016 0.00033 -0.00127
Br19 -0.00048 0.00009 -0.00067
Br20 -0.00012 0.00019 -0.00037
Br21 0.00103 0.00210 -0.00155
Br22 -0.00317 -0.00013 0.00028
Br23 0.00045 -0.00049 -0.00007
Br24 -0.00021 0.00147 -0.00046
Br25 -0.00926 0.00321 -0.00185
Br26 0.00015 -0.00004 0.00063
Br27 0.00239 0.00297 -0.00236
Br28 0.00153 0.00114 0.00225
Br29 -0.00070 -0.00040 0.00096
Br30 -0.00001 0.00110 0.00071
Br31 -0.00026 0.00022 -0.00014
Br32 -0.00055 0.00030 -0.00008
Ca1 0.00065 -0.00132 0.00104

Br16 moved by 0.00656 -0.01349 -0.00001; energy -249273.989595
O1 0.00050 0.00001 0.00046
O2 0.00024 0.00369 0.00114
O3 0.00474 0.00810 -0.00101
O4 0.00073 0.00262 -0.00097
Pb1 -0.00033 -0.00123 -0.00243
Pb2 -0.00100 0.00005 0.00107
Pb3 0.00459 -0.01681 0.00563
Pb4 0.00020 -0.00146 -0.00122
Pb5 -0.00131 0.00187 -0.00145
Pb6 -0.00018 0.00018 0.00148
Pb7 0.00075 0.00096 -0.00079
Pb8 0.00139 -0.00416 0.00013
Pb9 0.00001 -0.00245 -0.00003
Pb10 -0.00264 -0.00288 -0.00110
Pb11 0.00037 -0.00336 -0.00036
K1 0.00011 0.00141 0.00130
K2 0.00051 -0.00008 0.00001
K3 0.00137 -0.00152 -0.00140
K4 0.00253 -0.00164 -0.00416
K5 0.00007 0.00168 -0.00089
K6 0.00122 -0.00082 0.00061
K7 0.00000 0.00020 0.00003
K8 0.00387 -0.00453 0.00292
K9 0.00031 0.00030 0.00057
K10 0.00010 -0.00093 0.00009
K11 0.00014 -0.00026 -0.00049
K12 -0.00023 -0.00026 -0.00020
K13 -0.00045 0.00063 -0.00028
K14 -0.00129 -0.00301 0.00048
K15 0.00014 0.00087 0.00064
K16 0.00007 -0.00026 0.00008
Br1 0.00024 -0.00065 -0.00172
Br2 0.00031 0.00097 -0.00004
Br3 0.00009 -0.00049 -0.00101
Br4 -0.00003 0.00048 0.00061
Br5 0.00010 -0.00101 -0.00020
Br6 -0.00016 -0.00022 0.00026
Br7 0.00030 -0.00174 -0.00127
Br8 -0.00111 -0.00170 -0.00287
Br9 -0.00100 0.00053 -0.00006
Br10 -0.00029 0.00237 0.00332
Br11 -0.00064 -0.00001 -0.00067
Br12 -0.00004 0.00053 0.00064
Br13 -0.00114 -0.00159 -0.00081
Br14 0.00006 0.00080 -0.00019
Br15 0.00012 -0.00037 0.00029
Br16 -0.02194 0.03107 -0.00270
Br17 -0.00026 -0.00013 0.00034
Br18 0.00022 0.00132 0.00043
Br19 -0.00018 -0.00081 -0.00081
Br20 -0.00029 0.00035 -0.00055
Br21 -0.00038 -0.00114 0.00019
Br22 0.00398 0.00024 0.00063
Br23 0.00033 -0.00037 -0.00029
Br24 0.00090 0.00084 0.00086
Br25 0.00777 -0.00292 0.00170
Br26 -0.00011 0.00043 0.00116
Br27 -0.00284 -0.00326 0.00186
Br28 -0.00097 -0.00034 -0.00155
Br29 -0.00028 -0.00001 0.00101
Br30 0.00039 -0.00096 -0.00039
Br31 0.00003 -0.00067 0.00003
Br32 -0.00065 0.00039 0.00014
Ca1 0.00098 0.00116 0.00179

Br16 moved by -0.00317 -0.00381 0.01416; energy -249273.989653
O1 0.00029 -0.00027 0.00079
O2 0.00209 0.00324 -0.00170
O3 -0.00036 0.00275 -0.00134
O4 0.00071 0.00241 -0.00051
Pb1 -0.00082 -0.00099 -0.00296
Pb2 -0.00127 0.00009 0.00026
Pb3 -0.00019 -0.00763 0.00624
Pb4 0.00028 -0.00141 -0.00167
Pb5 -0.00061 0.00075 0.00011
Pb6 0.00029 -0.00020 0.00057
Pb7 0.00107 0.00010 0.00006
Pb8 -0.00106 0.00022 0.00396
Pb9 0.00014 -0.00216 -0.00062
Pb10 0.00090 -0.00087 -0.00143
Pb11 -0.00058 -0.00310 -0.00147
K1 0.00037 0.00096 0.00122
K2 0.00049 -0.00004 -0.00001
K3 -0.00142 -0.00076 0.00453
K4 -0.00522 0.00354 0.01049
K5 -0.00004 0.00045 -0.00005
K6 0.00117 -0.00076 0.00034
K7 0.00003 0.00011 -0.00026
K8 0.00196 -0.00293 0.00288
K9 0.00029 0.00010 0.00021
K10 0.00082 -0.00031 0.00051
K11 -0.00005 0.00024 -0.00098
K12 -0.00022 -0.00016 -0.00042
K13 -0.00020 0.00061 -0.00071
K14 -0.00160 -0.00188 0.00148
K15 0.00028 0.00035 0.00088
K16 0.00021 -0.00021 -0.00030
Br1 -0.00088 0.00032 -0.00136
Br2 -0.00064 0.00003 0.00027
Br3 -0.00086 0.00030 -0.00031
Br4 0.00002 0.00061 0.00096
Br5 -0.00002 -0.00086 -0.00023
Br6 -0.00006 -0.00024 0.00051
Br7 0.00015 -0.00041 -0.00145
Br8 0.00116 0.00313 0.00087
Br9 -0.00074 0.00036 0.00025
Br10 0.00154 0.00050 0.00257
Br11 -0.00004 -0.00008 0.00042
Br12 0.00013 0.00094 0.00121
Br13 -0.00022 -0.00036 -0.00062
Br14 0.00008 0.00098 -0.00011
Br15 0.00011 -0.00048 0.00040
Br16 0.00392 0.00907 -0.02891
Br17 -0.00023 0.00005 0.00063
Br18 0.00070 0.00096 0.00045
Br19 -0.00021 -0.00046 -0.00058
Br20 -0.00046 0.00055 0.00029
Br21 0.00075 -0.00154 -0.00023
Br22 -0.00062 0.00030 -0.00035
Br23 0.00038 -0.00040 0.00016
Br24 0.00044 0.00104 0.00052
Br25 0.00124 -0.00062 0.00018
Br26 -0.00038 0.00026 0.00127
Br27 -0.00271 -0.00498 0.00193
Br28 -0.00058 -0.00008 -0.00083
Br29 -0.00037 -0.00020 0.00079
Br30 0.00020 -0.00060 -0.00065
Br31 -0.00014 -0.00017 -0.00020
Br32 -0.00058 0.00024 0.00039
Ca1 0.00115 -0.00042 0.00161

Br16 moved by 0.00317 0.00381 -0.01416; energy -249273.989656
O1 0.00107 0.00034 -0.00036
O2 0.00186 0.00233 0.00016
O3 0.00180 -0.00171 0.00247
O4 0.00102 0.00269 -0.00200
Pb1 -0.00029 0.00009 -0.00085
Pb2 -0.00126 0.00006 0.00221
Pb3 -0.00189 0.00176 -0.00537
Pb4 0.00027 -0.00148 0.00043
Pb5 -0.00013 -0.00062 0.00051
Pb6 -0.00049 -0.00034 0.00126
Pb7 -0.00187 0.00014 -0.00160
Pb8 -0.00310 -0.00043 -0.00178
Pb9 -0.00022 -0.00266 0.00118
Pb10 -0.00107 -0.00059 -0.00293
Pb11 0.00057 -0.00241 0.00010
K1 0.00050 0.00008 0.00020
K2 0.00081 -0.00019 0.00055
K3 0.00124 0.00001 -0.00409
K4 0.00504 -0.00311 -0.01096
K5 0.00026 -0.00011 0.00012
K6 0.00118 -0.00072 0.00136
K7 0.00007 0.00027 0.00042
K8 -0.00208 0.00265 -0.00303
K9 0.00024 0.00026 0.00083
K10 0.00077 0.00030 0.00018
K11 -0.00013 -0.00041 0.00055
K12 -0.00019 -0.00050 0.00095
K13 -0.00031 0.00054 -0.00031
K14 0.00288 0.00145 -0.00158
K15 0.00001 -0.00005 -0.00007
K16 0.00001 -0.00019 0.00051
Br1 0.00037 -0.00079 0.00095
Br2 0.00037 0.00076 -0.00043
Br3 0.00027 -0.00035 -0.00100
Br4 0.00017 0.00021 -0.00028
Br5 0.00006 -0.00081 -0.00068
Br6 -0.00065 -0.00019 -0.00041
Br7 -0.00009 0.00035 0.00001
Br8 -0.00017 -0.00155 -0.00109
Br9 -0.00125 0.00054 -0.00045
Br10 -0.00121 0.00122 -0.00064
Br11 -0.00057 -0.00020 -0.00117
Br12 -0.00017 0.00054 0.00014
Br13 -0.00089 -0.00078 -0.00039
Br14 0.00017 0.00113 -0.00065
Br15 0.00000 -0.00060 0.00011
Br16 -0.00470 -0.00788 0.02877
Br17 -0.00012 0.00004 -0.00041
Br18 -0.00031 0.00068 -0.00128
Br19 -0.00044 -0.00026 -0.00090
Br20 0.00004 0.00000 -0.00119
Br21 -0.00012 0.00251 -0.00112
Br22 0.00141 -0.00019 0.00125
Br23 0.00040 -0.00047 -0.00053
Br24 0.00027 0.00127 -0.00011
Br25 -0.00256 0.00084 -0.00031
Br26 0.00041 0.00013 0.00052
Br27 0.00224 0.00459 -0.00241
Br28 0.00115 0.00088 0.00153
Br29 -0.00060 -0.00022 0.00117
Br30 0.00018 0.00074 0.00096
Br31 -0.00010 -0.00028 0.00009
Br32 -0.00062 0.00045 -0.00032
Ca1 0.00050 0.00024 0.00123

Br17 moved by 0.01500 0.00000 0.00000; energy -249273.989606
O1 -0.00186 -0.00089 0.00236
O2 0.00188 0.00281 -0.00080
O3 0.00081 0.00081 0.00053
O4 -0.00222 0.00637 -0.00098
Pb1 -0.00175 -0.00120 -0.00077
Pb2 -0.00012 0.00050 0.00062
Pb3 -0.00096 -0.00313 0.00075
Pb4 0.00438 -0.00344 -0.00230
Pb5 -0.00253 0.00092 0.00067
Pb6 0.00763 0.00266 0.00121
Pb7 -0.00039 0.00077 -0.00045
Pb8 -0.00245 -0.00044 0.00072
Pb9 0.00483 -0.00106 -0.00474
Pb10 0.00014 -0.00101 -0.00199
Pb11 -0.00040 -0.00235 -0.00124
K1 0.00040 0.00057 0.00071
K2 0.00093 -0.00014 -0.00007
K3 -0.00020 -0.00047 0.00008
K4 -0.00017 0.00051 0.00004
K5 0.00120 0.00009 -0.00067
K6 0.00054 -0.00060 0.00087
K7 -0.00016 -0.00018 0.00031
K8 -0.00013 -0.00010 -0.00013
K9 0.00534 -0.00409 0.00132
K10 0.00077 -0.00031 0.00016
K11 0.01058 -0.01004 0.00509
K12 -0.00055 -0.00025 0.00020
K13 -0.00002 0.00038 -0.00040
K14 0.00055 -0.00022 -0.00014
K15 0.00034 0.00018 0.00032
K16 0.00007 -0.00030 0.00029
Br1 -0.00022 -0.00016 -0.00027
Br2 0.00046 0.00049 0.00009
Br3 -0.00210 -0.00123 -0.00062
Br4 0.00045 0.00059 0.00053
Br5 0.00442 -0.00044 -0.00208
Br6 0.00201 0.00012 0.00152
Br7 -0.00005 -0.00005 -0.00090
Br8 0.00061 0.00073 0.00010
Br9 -0.00117 0.00007 0.00200
Br10 0.00016 0.00140 0.00066
Br11 -0.00034 -0.00061 -0.00060
Br12 0.00000 0.00075 0.00081
Br13 -0.00025 -0.00073 -0.00079
Br14 0.00004 0.00092 -0.00030
Br15 0.00242 0.00559 -0.00047
Br16 -0.00020 0.00057 -0.00007
Br17 -0.03660 0.00403 -0.00257
Br18 0.00035 0.00080 -0.00028
Br19 -0.00032 -0.00027 -0.00064
Br20 0.00008 0.00050 -0.00046
Br21 0.00005 0.00036 0.00002
Br22 0.00027 0.00002 0.00040
Br23 -0.00064 -0.00009 -0.00076
Br24 0.00282 0.00128 0.00118
Br25 -0.00045 0.00021 -0.00020
Br26 0.00022 -0.00100 -0.00140
Br27 -0.00006 -0.00023 -0.00021
Br28 0.00148 0.00080 0.00198
Br29 -0.00058 -0.00021 0.00121
Br30 0.00034 -0.00013 -0.00011
Br31 -0.00026 -0.00028 -0.00001
Br32 -0.00029 -0.00004 -0.00073
Ca1 0.00085 -0.00012 0.00138

Br17 moved by -0.01500 0.00000 0.00000; energy -249273.989612
O1 0.00326 0.00102 -0.00192
O2 0.00205 0.00275 -0.00069
O3 0.00059 0.00022 0.00064
O4 0.00400 -0.00132 -0.00154
Pb1 0.00062 0.00030 -0.00304
Pb2 -0.00241 -0.00038 0.00186
Pb3 -0.00109 -0.00272 0.00006
Pb4 -0.00396 0.00047 0.00107
Pb5 0.00181 -0.00079 -0.00007
Pb6 -0.00762 -0.00287 0.00070
Pb7 -0.00042 -0.00054 -0.00112
Pb8 -0.00172 0.00021 0.00141
Pb9 -0.00493 -0.00379 0.00522
Pb10 -0.00030 -0.00045 -0.00240
Pb11 0.00039 -0.00316 -0.00013
K1 0.00048 0.00046 0.00070
K2 0.00036 -0.00010 0.00061
K3 0.00016 -0.00031 -0.00004
K4 -0.00030 0.00017 -0.00001
K5 -0.00101 0.00025 0.00080
K6 0.00181 -0.00089 0.00084
K7 0.00027 0.00056 -0.00014
K8 -0.00008 -0.00010 -0.00005
K9 -0.00504 0.00472 -0.00033
K10 0.00082 0.00030 0.00053
K11 -0.01044 0.00946 -0.00528
K12 0.00013 -0.00041 0.00034
K13 -0.00050 0.00077 -0.00061
K14 0.00068 -0.00024 0.00001
K15 -0.00004 0.00013 0.00048
K16 0.00015 -0.00009 -0.00007
Br1 -0.00028 -0.00033 -0.00014
Br2 -0.00074 0.00030 -0.00025
Br3 0.00150 0.00115 -0.00070
Br4 -0.00026 0.00023 0.00015
Br5 -0.00450 -0.00125 0.00121
Br6 -0.00273 -0.00055 -0.00144
Br7 0.00010 -0.00001 -0.00054
Br8 0.00037 0.00085 -0.00032
Br9 -0.00083 0.00084 -0.00222
Br10 0.00021 0.00032 0.00130
Br11 -0.00026 0.00034 -0.00015
Br12 -0.00004 0.00073 0.00054
Br13 -0.00086 -0.00040 -0.00023
Br14 0.00022 0.00119 -0.00046
Br15 -0.00229 -0.00664 0.00097
Br16 -0.00029 0.00033 -0.00004
Br17 0.03615 -0.00401 0.00253
Br18 0.00003 0.00085 -0.00056
Br19 -0.00034 -0.00045 -0.00084
Br20 -0.00051 0.00004 -0.00045
Br21 0.00059 0.00058 -0.00138
Br22 0.00053 0.00009 0.00051
Br23 0.00140 -0.00080 0.00040
Br24 -0.00206 0.00105 -0.00075
Br25 -0.00090 0.00002 0.00008
Br26 -0.00019 0.00141 0.00324
Br27 -0.00037 -0.00003 -0.00033
Br28 -0.00093 -0.00001 -0.00129
Br29 -0.00040 -0.00020 0.00076
Br30 0.00005 0.00026 0.00043
Br31 0.00002 -0.00017 -0.00010
Br32 -0.00091 0.00073 0.00078
Ca1 0.00079 -0.00006 0.00145

Br17 moved by -0.00656 0.01349 0.00001; energy -249273.989557
O1 0.00120 0.00305 0.00319
O2 0.00178 0.00265 -0.00007
O3 0.00064 0.00085 0.00064
O4 -0.00025 0.00520 -0.00208
Pb1 -0.00143 -0.00173 -0.00102
Pb2 -0.00051 -0.00239 0.00096
Pb3 -0.00129 -0.00285 0.00074
Pb4 0.00006 -0.00154 -0.00024
Pb5 0.00005 0.00044 0.00014
Pb6 -0.00118 0.00235 0.00076
Pb7 -0.00029 -0.00032 -0.00173
Pb8 -0.00213 -0.00064 0.00012
Pb9 -0.00141 -0.00029 0.00073
Pb10 -0.00031 -0.00067 -0.00283
Pb11 0.00031 -0.00286 -0.00062
K1 0.00046 0.00051 0.00060
K2 0.00035 0.00001 -0.00011
K3 0.00009 -0.00033 -0.00018
K4 0.00024 -0.00028 -0.00003
K5 -0.00038 0.00109 0.00050
K6 0.00140 -0.00039 0.00109
K7 -0.00052 -0.00016 0.00057
K8 -0.00007 -0.00012 -0.00028
K9 -0.00639 0.00718 -0.00045
K10 0.00057 -0.00040 0.00006
K11 -0.01249 0.01146 -0.00618
K12 -0.00013 -0.00059 -0.00002
K13 -0.00040 0.00106 -0.00024
K14 0.00069 -0.00030 -0.00008
K15 0.00002 0.00039 -0.00009
K16 0.00058 -0.00112 0.00038
Br1 -0.00020 -0.00026 -0.00014
Br2 -0.00100 0.00054 -0.00036
Br3 -0.00008 0.00341 0.00200
Br4 -0.00029 0.00085 -0.00001
Br5 -0.00123 -0.00149 -0.00028
Br6 0.00186 0.00025 0.00136
Br7 0.00010 -0.00012 -0.00038
Br8 0.00045 0.00083 -0.00004
Br9 -0.00056 0.00001 -0.00134
Br10 0.00069 0.00187 0.00030
Br11 -0.00050 0.00086 -0.00056
Br12 0.00014 0.00103 0.00096
Br13 -0.00100 -0.00063 -0.00041
Br14 0.00000 0.00120 -0.00038
Br15 0.00211 0.00452 -0.00025
Br16 -0.00021 0.00060 0.00002
Br17 0.01919 -0.03895 0.00064
Br18 0.00010 0.00067 -0.00031
Br19 -0.00029 -0.00023 -0.00072
Br20 -0.00070 -0.00039 -0.00042
Br21 0.00042 0.00002 -0.00127
Br22 0.00065 0.00030 0.00092
Br23 0.00150 0.00375 -0.00267
Br24 0.00020 -0.00045 -0.00013
Br25 -0.00068 0.00000 0.00008
Br26 -0.00019 0.00128 0.00315
Br27 -0.00027 -0.00011 0.00008
Br28 0.00172 0.00093 0.00216
Br29 -0.00053 -0.00018 0.00104
Br30 0.00009 0.00012 0.00060
Br31 -0.00007 -0.00019 0.00012
Br32 -0.00137 0.00074 0.00086
Ca1 0.00064 -0.00004 0.00111

Br17 moved by 0.00656 -0.01349 -0.00001; energy -249273.989553
O1 0.00016 -0.00299 -0.00283
O2 0.00215 0.00291 -0.00143
O3 0.00076 0.00017 0.00052
O4 0.00197 -0.00010 -0.00043
Pb1 0.00032 0.00083 -0.00278
Pb2 -0.00201 0.00253 0.00152
Pb3 -0.00076 -0.00301 0.00007
Pb4 0.00045 -0.00139 -0.00101
Pb5 -0.00078 -0.00031 0.00049
Pb6 0.00110 -0.00274 0.00111
Pb7 -0.00052 0.00056 0.00016
Pb8 -0.00204 0.00042 0.00202
Pb9 0.00131 -0.00456 -0.00018
Pb10 0.00015 -0.00079 -0.00156
Pb11 -0.00032 -0.00264 -0.00075
K1 0.00042 0.00052 0.00082
K2 0.00095 -0.00024 0.00064
K3 -0.00013 -0.00045 0.00022
K4 -0.00070 0.00096 0.00006
K5 0.00059 -0.00076 -0.00042
K6 0.00095 -0.00109 0.00062
K7 0.00062 0.00054 -0.00041
K8 -0.00014 -0.00008 0.00010
K9 0.00645 -0.00641 0.00140
K10 0.00102 0.00038 0.00063
K11 0.01300 -0.01217 0.00614
K12 -0.00028 -0.00007 0.00055
K13 -0.00012 0.00010 -0.00077
K14 0.00053 -0.00017 -0.00004
K15 0.00028 -0.00008 0.00090
K16 -0.00037 0.00073 -0.00017
Br1 -0.00030 -0.00022 -0.00027
Br2 0.00074 0.00025 0.00021
Br3 -0.00049 -0.00338 -0.00325
Br4 0.00047 -0.00003 0.00069
Br5 0.00127 -0.00019 -0.00064
Br6 -0.00258 -0.00068 -0.00127
Br7 -0.00005 0.00006 -0.00105
Br8 0.00053 0.00075 -0.00017
Br9 -0.00143 0.00088 0.00114
Br10 -0.00033 -0.00018 0.00167
Br11 -0.00011 -0.00113 -0.00019
Br12 -0.00018 0.00046 0.00038
Br13 -0.00011 -0.00051 -0.00060
Br14 0.00025 0.00091 -0.00038
Br15 -0.00200 -0.00561 0.00076
Br16 -0.00029 0.00030 -0.00013
Br17 -0.01983 0.03896 -0.00070
Br18 0.00028 0.00097 -0.00053
Br19 -0.00037 -0.00049 -0.00076
Br20 0.00027 0.00093 -0.00050
Br21 0.00021 0.00092 -0.00009
Br22 0.00014 -0.00019 -0.00002
Br23 -0.00069 -0.00452 0.00225
Br24 0.00050 0.00275 0.00054
Br25 -0.00067 0.00023 -0.00021
Br26 0.00021 -0.00087 -0.00131
Br27 -0.00016 -0.00015 -0.00062
Br28 -0.00116 -0.00014 -0.00148
Br29 -0.00044 -0.00023 0.00093
Br30 0.00030 0.00001 -0.00028
Br31 -0.00017 -0.00026 -0.00023
Br32 0.00018 -0.00005 -0.00082
Ca1 0.00100 -0.00014 0.00172

Br17 moved by -0.00317 -0.00381 0.01416; energy -249273.989617
O1 0.00440 0.00629 -0.00220
O2 0.00174 0.00246 0.00086
O3 -0.00024 -0.00044 0.00156
O4 0.00214 0.00231 -0.00264
Pb1 -0.00053 -0.00007 -0.00035
Pb2 -0.00119 -0.00208 0.00264
Pb3 -0.00028 -0.00188 -0.00129
Pb4 -0.00111 0.00048 0.00369
Pb5 0.00025 -0.00059 -0.00054
Pb6 -0.00410 -0.00518 0.00353
Pb7 -0.00021 -0.00166 -0.00341
Pb8 -0.00163 0.00023 -0.00009
Pb9 -0.00468 -0.00666 0.01489
Pb10 -0.00030 -0.00023 -0.00418
Pb11 -0.00052 -0.00228 -0.00146
K1 0.00059 0.00047 0.00029
K2 -0.00014 -0.00052 0.00015
K3 0.00039 -0.00019 -0.00060
K4 -0.00013 0.00034 -0.00022
K5 -0.00086 0.00042 0.00263
K6 0.00144 -0.00083 0.00151
K7 0.00014 0.00051 0.00048
K8 -0.00008 -0.00013 -0.00049
K9 0.00222 -0.00185 0.00195
K10 0.00079 0.00013 0.00013
K11 0.00401 -0.00364 0.00240
K12 0.00024 -0.00053 0.00027
K13 -0.00039 0.00153 -0.00105
K14 0.00033 -0.00010 -0.00069
K15 -0.00016 -0.00031 -0.00030
K16 0.00024 -0.00012 0.00080
Br1 -0.00037 -0.00029 0.00060
Br2 0.00020 0.00023 0.00003
Br3 0.00068 0.00294 0.00008
Br4 0.00026 0.00025 -0.00063
Br5 -0.00246 -0.00118 -0.00022
Br6 -0.00154 -0.00035 -0.00099
Br7 0.00006 0.00005 0.00023
Br8 0.00074 0.00070 0.00053
Br9 0.00133 -0.00068 0.00093
Br10 -0.00019 -0.00091 0.00144
Br11 -0.00037 -0.00019 -0.00109
Br12 0.00002 0.00081 0.00072
Br13 -0.00093 -0.00022 -0.00046
Br14 0.00012 0.00104 -0.00033
Br15 -0.00001 -0.00062 0.00006
Br16 -0.00021 0.00015 0.00040
Br17 0.00400 0.00932 -0.03397
Br18 0.00020 0.00096 -0.00027
Br19 -0.00040 -0.00044 -0.00054
Br20 -0.00180 -0.00097 -0.00022
Br21 0.00156 -0.00032 0.00233
Br22 0.00094 0.00019 0.00116
Br23 -0.00056 -0.00379 -0.00019
Br24 0.00020 0.00124 -0.00036
Br25 -0.00090 -0.00010 0.00044
Br26 -0.00063 0.00418 0.00897
Br27 -0.00055 0.00003 0.00030
Br28 0.00007 0.00036 0.00002
Br29 -0.00049 -0.00024 0.00144
Br30 -0.00005 0.00062 0.00154
Br31 0.00016 -0.00007 0.00029
Br32 -0.00198 0.00144 -0.00113
Ca1 0.00053 -0.00005 0.00060

Br17 moved by 0.00317 0.00381 -0.01416; energy -249273.989610
O1 -0.00308 -0.00627 0.00270
O2 0.00220 0.00310 -0.00239
O3 0.00164 0.00147 -0.00041
O4 -0.00044 0.00280 0.00014
Pb1 -0.00057 -0.00083 -0.00345
Pb2 -0.00133 0.00223 -0.00019
Pb3 -0.00176 -0.00397 0.00211
Pb4 0.00168 -0.00337 -0.00494
Pb5 -0.00098 0.00072 0.00120
Pb6 0.00394 0.00470 -0.00162
Pb7 -0.00061 0.00194 0.00187
Pb8 -0.00254 -0.00045 0.00226
Pb9 0.00490 0.00170 -0.01542
Pb10 0.00015 -0.00124 -0.00018
Pb11 0.00052 -0.00323 0.00008
K1 0.00029 0.00057 0.00112
K2 0.00145 0.00029 0.00038
K3 -0.00045 -0.00059 0.00064
K4 -0.00034 0.00034 0.00026
K5 0.00091 -0.00005 -0.00224
K6 0.00091 -0.00066 0.00019
K7 -0.00003 -0.00014 -0.00033
K8 -0.00013 -0.00007 0.00031
K9 -0.00169 0.00219 -0.00088
K10 0.00081 -0.00014 0.00058
K11 -0.00412 0.00344 -0.00285
K12 -0.00066 -0.00013 0.00026
K13 -0.00012 -0.00039 0.00002
K14 0.00089 -0.00036 0.00057
K15 0.00046 0.00060 0.00112
K16 -0.00003 -0.00027 -0.00059
Br1 -0.00013 -0.00019 -0.00101
Br2 -0.00048 0.00056 -0.00020
Br3 -0.00126 -0.00298 -0.00141
Br4 -0.00008 0.00057 0.00133
Br5 0.00248 -0.00049 -0.00071
Br6 0.00084 -0.00008 0.00110
Br7 0.00000 -0.00011 -0.00166
Br8 0.00024 0.00087 -0.00074
Br9 -0.00336 0.00159 -0.00115
Br10 0.00055 0.00258 0.00052
Br11 -0.00023 -0.00009 0.00034
Br12 -0.00006 0.00067 0.00064
Br13 -0.00017 -0.00092 -0.00057
Br14 0.00014 0.00107 -0.00042
Br15 0.00010 -0.00052 0.00046
Br16 -0.00029 0.00075 -0.00052
Br17 -0.00455 -0.00905 0.03495
Br18 0.00018 0.00068 -0.00056
Br19 -0.00025 -0.00028 -0.00094
Br20 0.00141 0.00154 -0.00068
Br21 -0.00089 0.00125 -0.00363
Br22 -0.00015 -0.00008 -0.00027
Br23 0.00135 0.00301 -0.00019
Br24 0.00048 0.00108 0.00077
Br25 -0.00046 0.00033 -0.00057
Br26 0.00068 -0.00386 -0.00732
Br27 0.00014 -0.00029 -0.00085
Br28 0.00046 0.00042 0.00062
Br29 -0.00049 -0.00018 0.00053
Br30 0.00044 -0.00049 -0.00124
Br31 -0.00040 -0.00039 -0.00041
Br32 0.00080 -0.00076 0.00122
Ca1 0.00111 -0.00013 0.00223

Br18 moved by 0.01500 0.00000 0.00000; energy -249273.989599
O1 0.00147 0.00032 0.00087
O2 0.00263 0.00264 -0.00091
O3 0.00116 0.00051 0.00035
O4 0.00083 0.00241 -0.00117
Pb1 -0.00055 -0.00050 -0.00213
Pb2 -0.00161 -0.00009 0.00087
Pb3 -0.00126 -0.00281 -0.00004
Pb4 0.00030 -0.00120 -0.00103
Pb5 -0.00023 0.00000 0.00033
Pb6 -0.00035 -0.00016 0.00091
Pb7 -0.00213 -0.00035 -0.00050
Pb8 -0.00270 -0.00005 0.00058
Pb9 -0.00243 -0.00236 0.00048
Pb10 -0.00128 -0.00050 -0.00175
Pb11 0.00207 -0.00412 -0.00080
K1 0.00020 0.00001 0.00088
K2 0.00655 -0.00291 0.00171
K3 0.01535 -0.00471 0.00686
K4 -0.00014 0.00030 -0.00004
K5 0.00011 0.00019 0.00000
K6 0.00251 -0.00077 0.00058
K7 0.00018 0.00068 0.00021
K8 0.00116 -0.00051 -0.00096
K9 0.00033 0.00003 0.00017
K10 0.00074 -0.00001 0.00036
K11 -0.00014 -0.00008 -0.00015
K12 0.00249 0.00149 -0.00054
K13 -0.00128 0.00051 -0.00058
K14 0.00087 -0.00031 0.00021
K15 0.00007 0.00022 0.00054
K16 0.00023 -0.00028 0.00015
Br1 0.00040 -0.00087 0.00019
Br2 -0.00016 0.00043 -0.00011
Br3 -0.00026 -0.00003 -0.00069
Br4 -0.00027 0.00036 0.00079
Br5 -0.00009 -0.00082 -0.00040
Br6 -0.00109 -0.00084 0.00085
Br7 -0.00010 -0.00018 -0.00074
Br8 -0.00024 0.00016 -0.00044
Br9 0.00293 0.00211 0.00296
Br10 0.00021 0.00093 0.00117
Br11 -0.00025 -0.00007 -0.00033
Br12 -0.00026 0.00089 0.00077
Br13 -0.00057 -0.00056 -0.00045
Br14 0.00194 0.00343 -0.00022
Br15 0.00007 -0.00061 0.00030
Br16 -0.00032 0.00038 0.00044
Br17 -0.00001 0.00002 0.00015
Br18 -0.03775 0.00296 -0.00952
Br19 -0.00054 -0.00041 -0.00066
Br20 0.00228 -0.00155 -0.00175
Br21 0.00032 0.00041 -0.00066
Br22 0.00052 0.00006 0.00034
Br23 0.00077 -0.00039 -0.00013
Br24 0.00039 0.00109 0.00002
Br25 -0.00055 0.00011 -0.00010
Br26 0.00102 0.00036 0.00067
Br27 0.00171 0.00159 0.00115
Br28 0.00043 0.00044 0.00051
Br29 0.00178 0.00271 -0.00038
Br30 0.00028 0.00029 0.00023
Br31 0.00075 -0.00105 -0.00050
Br32 0.00028 0.00027 -0.00030
Ca1 0.00126 0.00077 0.00137

Br18 moved by -0.01500 0.00000 0.00000; energy -249273.989591
O1 -0.00011 -0.00026 -0.00043
O2 0.00130 0.00293 -0.00060
O3 0.00024 0.00052 0.00081
O4 0.00090 0.00268 -0.00134
Pb1 -0.00057 -0.00040 -0.00167
Pb2 -0.00092 0.00024 0.00161
Pb3 -0.00079 -0.00304 0.00086
Pb4 0.00026 -0.00169 -0.00021
Pb5 -0.00050 0.00013 0.00030
Pb6 0.00016 -0.00038 0.00093
Pb7 0.00131 0.00061 -0.00106
Pb8 -0.00147 -0.00018 0.00157
Pb9 0.00235 -0.00246 0.00008
Pb10 0.00113 -0.00096 -0.00263
Pb11 -0.00204 -0.00133 -0.00057
K1 0.00068 0.00102 0.00053
K2 -0.00489 0.00245 -0.00105
K3 -0.01620 0.00422 -0.00727
K4 -0.00032 0.00037 0.00007
K5 0.00010 0.00015 0.00007
K6 -0.00016 -0.00071 0.00114
K7 -0.00007 -0.00031 -0.00005
K8 -0.00137 0.00031 0.00081
K9 0.00020 0.00032 0.00087
K10 0.00085 0.00000 0.00034
K11 -0.00003 -0.00008 -0.00028
K12 -0.00299 -0.00230 0.00113
K13 0.00077 0.00063 -0.00043
K14 0.00036 -0.00016 -0.00034
K15 0.00023 0.00008 0.00027
K16 -0.00001 -0.00011 0.00006
Br1 -0.00090 0.00039 -0.00060
Br2 -0.00011 0.00036 -0.00006
Br3 -0.00033 -0.00001 -0.00063
Br4 0.00045 0.00045 -0.00012
Br5 0.00013 -0.00086 -0.00052
Br6 0.00037 0.00042 -0.00076
Br7 0.00015 0.00012 -0.00069
Br8 0.00123 0.00140 0.00023
Br9 -0.00485 -0.00116 -0.00308
Br10 0.00016 0.00078 0.00079
Br11 -0.00035 -0.00021 -0.00042
Br12 0.00022 0.00058 0.00058
Br13 -0.00053 -0.00058 -0.00057
Br14 -0.00172 -0.00136 -0.00054
Br15 0.00005 -0.00047 0.00021
Br16 -0.00016 0.00052 -0.00055
Br17 -0.00034 0.00007 0.00007
Br18 0.03858 -0.00138 0.00889
Br19 -0.00011 -0.00030 -0.00082
Br20 -0.00272 0.00213 0.00085
Br21 0.00032 0.00053 -0.00068
Br22 0.00027 0.00005 0.00056
Br23 0.00001 -0.00047 -0.00023
Br24 0.00031 0.00122 0.00039
Br25 -0.00080 0.00012 -0.00003
Br26 -0.00099 0.00003 0.00112
Br27 -0.00214 -0.00187 -0.00170
Br28 0.00012 0.00035 0.00017
Br29 -0.00272 -0.00306 0.00231
Br30 0.00010 -0.00016 0.00008
Br31 -0.00099 0.00059 0.00038
Br32 -0.00148 0.00042 0.00037
Ca1 0.00038 -0.00095 0.00146

Br18 moved by -0.00656 0.01349 0.00001; energy -249273.989646
O1 -0.00058 -0.00007 -0.00008
O2 0.00192 0.00260 -0.00085
O3 0.00067 0.00037 0.00050
O4 0.00024 0.00313 -0.00092
Pb1 -0.00024 -0.00094 -0.00231
Pb2 -0.00049 -0.00100 0.00048
Pb3 -0.00098 -0.00284 0.00073
Pb4 0.00177 -0.00154 -0.00014
Pb5 -0.00049 0.00010 0.00032
Pb6 -0.00008 -0.00044 0.00066
Pb7 -0.00001 -0.00103 0.00008
Pb8 -0.00228 0.00007 0.00076
Pb9 0.00051 -0.00131 0.00010
Pb10 0.00025 0.00001 -0.00202
Pb11 -0.00409 0.00145 0.00043
K1 0.00007 0.00007 0.00098
K2 -0.00286 0.00259 -0.00045
K3 -0.01262 0.00393 -0.00567
K4 -0.00029 0.00039 -0.00008
K5 0.00012 0.00013 -0.00003
K6 0.00023 0.00066 0.00234
K7 0.00038 -0.00059 -0.00002
K8 -0.00060 0.00176 0.00167
K9 0.00016 0.00026 0.00037
K10 0.00084 0.00003 0.00035
K11 -0.00007 -0.00007 -0.00020
K12 -0.00046 0.00087 0.00007
K13 -0.00054 0.00059 -0.00052
K14 0.00049 -0.00008 0.00032
K15 0.00029 0.00000 0.00021
K16 -0.00025 -0.00036 0.00032
Br1 -0.00056 0.00019 -0.00045
Br2 -0.00010 0.00034 -0.00011
Br3 -0.00033 0.00000 -0.00057
Br4 -0.00016 0.00067 0.00121
Br5 0.00007 -0.00095 -0.00054
Br6 -0.00176 0.00172 -0.00388
Br7 -0.00008 0.00052 -0.00057
Br8 -0.00051 0.00254 -0.00113
Br9 -0.00049 -0.00095 0.00014
Br10 0.00012 0.00099 0.00092
Br11 -0.00025 -0.00008 -0.00026
Br12 -0.00093 0.00212 0.00081
Br13 -0.00053 -0.00058 -0.00045
Br14 0.00548 0.00793 -0.00033
Br15 -0.00008 -0.00019 0.00009
Br16 -0.00002 0.00008 -0.00020
Br17 -0.00027 -0.00010 0.00018
Br18 0.01882 -0.02649 0.00463
Br19 -0.00027 0.00150 -0.00072
Br20 -0.00270 0.00138 0.00059
Br21 0.00027 0.00054 -0.00074
Br22 0.00002 -0.00023 0.00057
Br23 0.00040 -0.00032 0.00005
Br24 0.00030 0.00113 0.00038
Br25 -0.00063 0.00013 -0.00012
Br26 -0.00040 -0.00006 0.00088
Br27 0.00147 0.00053 0.00038
Br28 0.00030 0.00047 0.00044
Br29 0.00100 -0.00109 -0.00040
Br30 0.00033 0.00032 0.00015
Br31 -0.00143 0.00098 0.00042
Br32 -0.00025 0.00015 -0.00004
Ca1 0.00215 -0.00197 0.00125

Br18 moved by 0.00656 -0.01349 -0.00001; energy -249273.989628
O1 0.00195 0.00014 0.00051
O2 0.00202 0.00297 -0.00066
O3 0.00072 0.00065 0.00066
O4 0.00149 0.00196 -0.00158
Pb1 -0.00088 0.00004 -0.00150
Pb2 -0.00204 0.00113 0.00197
Pb3 -0.00107 -0.00301 0.00008
Pb4 -0.00121 -0.00135 -0.00111
Pb5 -0.00024 0.00003 0.00031
Pb6 -0.00011 -0.00010 0.00118
Pb7 -0.00082 0.00127 -0.00163
Pb8 -0.00189 -0.00030 0.00138
Pb9 -0.00060 -0.00352 0.00046
Pb10 -0.00041 -0.00147 -0.00236
Pb11 0.00421 -0.00651 -0.00174
K1 0.00081 0.00097 0.00044
K2 0.00448 -0.00296 0.00108
K3 0.01215 -0.00467 0.00548
K4 -0.00018 0.00029 0.00011
K5 0.00010 0.00020 0.00010
K6 0.00212 -0.00215 -0.00059
K7 -0.00027 0.00097 0.00018
K8 0.00040 -0.00200 -0.00195
K9 0.00037 0.00009 0.00067
K10 0.00075 -0.00004 0.00034
K11 -0.00010 -0.00009 -0.00023
K12 -0.00002 -0.00160 0.00048
K13 0.00002 0.00056 -0.00049
K14 0.00074 -0.00038 -0.00045
K15 0.00000 0.00030 0.00060
K16 0.00047 -0.00003 -0.00010
Br1 0.00006 -0.00068 0.00004
Br2 -0.00018 0.00045 -0.00005
Br3 -0.00026 -0.00004 -0.00075
Br4 0.00034 0.00014 -0.00053
Br5 -0.00004 -0.00072 -0.00038
Br6 0.00105 -0.00217 0.00404
Br7 0.00013 -0.00058 -0.00086
Br8 0.00149 -0.00094 0.00090
Br9 -0.00153 0.00183 -0.00035
Br10 0.00025 0.00071 0.00104
Br11 -0.00035 -0.00019 -0.00049
Br12 0.00089 -0.00064 0.00054
Br13 -0.00057 -0.00056 -0.00056
Br14 -0.00515 -0.00574 -0.00042
Br15 0.00020 -0.00089 0.00042
Br16 -0.00047 0.00082 0.00010
Br17 -0.00008 0.00019 0.00004
Br18 -0.01843 0.02785 -0.00539
Br19 -0.00038 -0.00225 -0.00076
Br20 0.00225 -0.00083 -0.00149
Br21 0.00037 0.00039 -0.00060
Br22 0.00077 0.00034 0.00034
Br23 0.00038 -0.00055 -0.00042
Br24 0.00040 0.00118 0.00003
Br25 -0.00072 0.00010 0.00000
Br26 0.00044 0.00046 0.00091
Br27 -0.00188 -0.00078 -0.00092
Br28 0.00026 0.00032 0.00024
Br29 -0.00198 0.00065 0.00236
Br30 0.00006 -0.00019 0.00017
Br31 0.00120 -0.00144 -0.00054
Br32 -0.00094 0.00055 0.00010
Ca1 -0.00051 0.00179 0.00159

Br18 moved by -0.00317 -0.00381 0.01416; energy -249273.989686
O1 0.00085 -0.00029 -0.00011
O2 0.00176 0.00287 -0.00062
O3 0.00065 0.00049 0.00093
O4 0.00130 0.00208 -0.00108
Pb1 -0.00066 -0.00034 -0.00266
Pb2 -0.00125 0.00068 0.00196
Pb3 -0.00165 -0.00260 -0.00027
Pb4 -0.00130 -0.00146 -0.00143
Pb5 -0.00041 0.00005 -0.00084
Pb6 0.00002 -0.00035 0.00021
Pb7 -0.00033 0.00049 -0.00037
Pb8 -0.00238 -0.00043 0.00039
Pb9 0.00039 -0.00227 0.00070
Pb10 0.00065 -0.00095 -0.00233
Pb11 0.00002 -0.00276 0.00359
K1 0.00062 0.00070 0.00069
K2 0.00133 -0.00072 0.00185
K3 0.00489 -0.00193 0.00329
K4 -0.00021 0.00028 -0.00052
K5 0.00006 0.00018 -0.00036
K6 0.00017 -0.00090 0.00446
K7 -0.00017 0.00038 0.00023
K8 -0.00069 0.00209 0.00612
K9 0.00025 0.00008 0.00030
K10 0.00085 -0.00001 -0.00007
K11 -0.00005 -0.00006 -0.00062
K12 -0.00224 -0.00254 0.00257
K13 0.00017 0.00050 0.00018
K14 0.00071 0.00012 -0.00075
K15 0.00025 0.00011 0.00006
K16 0.00039 0.00006 -0.00041
Br1 -0.00024 -0.00042 -0.00028
Br2 -0.00017 0.00035 0.00031
Br3 -0.00051 0.00007 -0.00023
Br4 0.00034 0.00076 -0.00009
Br5 -0.00013 -0.00070 0.00021
Br6 0.00213 -0.00346 0.00431
Br7 -0.00005 0.00037 -0.00057
Br8 0.00079 -0.00060 -0.00034
Br9 0.00067 0.00173 -0.00014
Br10 0.00023 0.00096 0.00173
Br11 -0.00034 -0.00018 -0.00018
Br12 0.00008 0.00029 -0.00013
Br13 -0.00051 -0.00047 -0.00021
Br14 -0.00116 -0.00075 -0.00079
Br15 0.00016 -0.00088 0.00066
Br16 0.00065 0.00014 0.00078
Br17 -0.00007 0.00028 0.00030
Br18 -0.00091 0.00895 -0.02484
Br19 -0.00008 -0.00066 -0.00148
Br20 -0.00171 0.00146 -0.00074
Br21 0.00029 0.00040 -0.00027
Br22 -0.00012 -0.00002 0.00082
Br23 0.00041 -0.00049 0.00005
Br24 0.00025 0.00130 0.00095
Br25 -0.00038 -0.00009 0.00037
Br26 -0.00004 -0.00002 -0.00002
Br27 0.00053 0.00030 -0.00050
Br28 0.00050 0.00054 0.00101
Br29 -0.00279 -0.00307 0.00118
Br30 0.00016 0.00002 0.00048
Br31 -0.00062 0.00020 -0.00016
Br32 -0.00144 0.00019 0.00035
Ca1 0.00008 -0.00002 0.00238

Br18 moved by 0.00317 0.00381 -0.01416; energy -249273.989706
O1 0.00052 0.00036 0.00053
O2 0.00218 0.00269 -0.00088
O3 0.00074 0.00053 0.00023
O4 0.00043 0.00301 -0.00143
Pb1 -0.00046 -0.00056 -0.00114
Pb2 -0.00128 -0.00053 0.00052
Pb3 -0.00040 -0.00326 0.00109
Pb4 0.00183 -0.00144 0.00019
Pb5 -0.00033 0.00008 0.00147
Pb6 -0.00020 -0.00019 0.00163
Pb7 -0.00049 -0.00024 -0.00120
Pb8 -0.00179 0.00021 0.00175
Pb9 -0.00046 -0.00256 -0.00013
Pb10 -0.00081 -0.00051 -0.00206
Pb11 -0.00001 -0.00272 -0.00496
K1 0.00026 0.00034 0.00072
K2 -0.00004 0.00049 -0.00133
K3 -0.00496 0.00113 -0.00320
K4 -0.00025 0.00040 0.00055
K5 0.00015 0.00015 0.00043
K6 0.00209 -0.00051 -0.00241
K7 0.00028 0.00000 -0.00006
K8 0.00052 -0.00248 -0.00661
K9 0.00028 0.00027 0.00074
K10 0.00074 -0.00001 0.00077
K11 -0.00012 -0.00011 0.00020
K12 0.00173 0.00176 -0.00201
K13 -0.00068 0.00065 -0.00120
K14 0.00051 -0.00059 0.00063
K15 0.00005 0.00019 0.00074
K16 -0.00017 -0.00045 0.00062
Br1 -0.00026 -0.00006 -0.00013
Br2 -0.00011 0.00044 -0.00048
Br3 -0.00008 -0.00012 -0.00109
Br4 -0.00015 0.00007 0.00077
Br5 0.00017 -0.00098 -0.00112
Br6 -0.00279 0.00294 -0.00410
Br7 0.00011 -0.00043 -0.00087
Br8 0.00019 0.00219 0.00012
Br9 -0.00267 -0.00083 -0.00008
Br10 0.00013 0.00075 0.00023
Br11 -0.00026 -0.00010 -0.00057
Br12 -0.00012 0.00119 0.00148
Br13 -0.00060 -0.00067 -0.00081
Br14 0.00139 0.00283 0.00003
Br15 -0.00004 -0.00020 -0.00015
Br16 -0.00115 0.00076 -0.00089
Br17 -0.00028 -0.00019 -0.00008
Br18 0.00140 -0.00703 0.02384
Br19 -0.00058 -0.00006 0.00000
Br20 0.00129 -0.00091 -0.00018
Br21 0.00035 0.00053 -0.00107
Br22 0.00091 0.00013 0.00008
Br23 0.00037 -0.00038 -0.00042
Br24 0.00045 0.00102 -0.00053
Br25 -0.00098 0.00032 -0.00049
Br26 0.00007 0.00041 0.00182
Br27 -0.00094 -0.00056 -0.00003
Br28 0.00005 0.00025 -0.00033
Br29 0.00188 0.00272 0.00078
Br30 0.00023 0.00011 -0.00016
Br31 0.00038 -0.00065 0.00005
Br32 0.00023 0.00051 -0.00029
Ca1 0.00156 -0.00016 0.00044

Br19 moved by 0.01500 0.00000 0.00000; energy -249273.989447
O1 0.00074 0.00040 0.00049
O2 0.00311 0.00268 -0.00088
O3 0.00091 0.00013 0.00031
O4 0.00082 0.00281 -0.00095
Pb1 -0.00052 -0.00039 -0.00205
Pb2 -0.00254 -0.00063 -0.00006
Pb3 -0.00100 -0.00263 0.00074
Pb4 0.00071 -0.00177 -0.00073
Pb5 -0.00033 0.00005 0.00038
Pb6 0.00024 -0.00034 0.00140
Pb7 -0.00351 0.00016 -0.00083
Pb8 -0.00270 0.00025 0.00062
Pb9 -0.00010 -0.00264 0.00026
Pb10 -0.00056 -0.00096 -0.00190
Pb11 -0.00248 -0.00352 -0.00167
K1 0.00121 0.00028 -0.00005
K2 0.00051 -0.00143 -0.00040
K3 -0.00010 0.00034 -0.00004
K4 -0.00021 0.00033 0.00007
K5 0.00013 0.00022 0.00027
K6 0.00110 -0.00053 0.00099
K7 0.00177 -0.00012 0.00019
K8 0.00080 -0.00023 -0.00034
K9 0.00012 0.00017 0.00065
K10 0.00077 -0.00001 0.00042
K11 -0.00010 -0.00010 -0.00010
K12 0.00765 -0.00811 -0.00313
K13 0.00213 0.00372 -0.00137
K14 0.00043 -0.00023 0.00007
K15 -0.00013 0.00010 0.00085
K16 0.00011 -0.00010 0.00047
Br1 -0.00165 -0.00126 -0.00067
Br2 -0.00012 0.00041 -0.00017
Br3 -0.00018 -0.00004 -0.00085
Br4 0.00027 0.00026 0.00043
Br5 0.00002 -0.00084 -0.00050
Br6 -0.00142 0.00009 0.00044
Br7 -0.00126 0.00042 -0.00208
Br8 0.00328 -0.00129 0.00044
Br9 -0.00071 0.00061 -0.00015
Br10 0.00017 0.00083 0.00085
Br11 -0.00014 -0.00018 -0.00020
Br12 0.00751 0.00094 0.00338
Br13 -0.00060 -0.00058 -0.00055
Br14 0.00724 0.00335 -0.00107
Br15 -0.00008 -0.00056 0.00026
Br16 -0.00033 0.00024 -0.00001
Br17 -0.00017 0.00010 0.00005
Br18 -0.00002 0.00077 -0.00022
Br19 -0.05780 0.01588 0.02991
Br20 -0.00037 -0.00066 0.00001
Br21 0.00039 0.00042 -0.00084
Br22 0.00035 0.00022 0.00031
Br23 0.00010 -0.00005 -0.00109
Br24 0.00026 0.00118 0.00019
Br25 -0.00084 0.00017 0.00001
Br26 0.00038 0.00025 0.00102
Br27 0.00209 -0.00126 0.00124
Br28 0.00033 0.00040 0.00031
Br29 -0.00001 0.00008 0.00118
Br30 0.00055 0.00004 0.00021
Br31 0.00264 0.00167 -0.00128
Br32 -0.00001 0.00028 -0.00039
Ca1 0.03113 -0.00981 -0.02383

Br19 moved by -0.01500 0.00000 0.00000; energy -249273.989461
O1 0.00061 -0.00033 -0.00006
O2 0.00082 0.00289 -0.00063
O3 0.00049 0.00090 0.00086
O4 0.00089 0.00229 -0.00155
Pb1 -0.00059 -0.00052 -0.00176
Pb2 0.00002 0.00075 0.00250
Pb3 -0.00104 -0.00323 0.00007
Pb4 -0.00015 -0.00113 -0.00051
Pb5 -0.00040 0.00008 0.00026
Pb6 -0.00042 -0.00020 0.00044
Pb7 0.00269 0.00007 -0.00072
Pb8 -0.00147 -0.00048 0.00153
Pb9 0.00002 -0.00219 0.00030
Pb10 0.00040 -0.00052 -0.00249
Pb11 0.00247 -0.00194 0.00030
K1 -0.00039 0.00073 0.00139
K2 0.00081 0.00120 0.00094
K3 0.00006 -0.00112 0.00008
K4 -0.00026 0.00034 -0.00004
K5 0.00008 0.00011 -0.00020
K6 0.00124 -0.00096 0.00072
K7 -0.00163 0.00048 0.00004
K8 -0.00100 0.00005 0.00016
K9 0.00040 0.00019 0.00039
K10 0.00082 -0.00001 0.00028
K11 -0.00007 -0.00006 -0.00033
K12 -0.00834 0.00784 0.00385
K13 -0.00267 -0.00268 0.00038
K14 0.00080 -0.00024 -0.00019
K15 0.00043 0.00020 -0.00004
K16 0.00010 -0.00029 -0.00025
Br1 0.00114 0.00082 0.00030
Br2 -0.00015 0.00038 0.00001
Br3 -0.00041 -0.00001 -0.00046
Br4 -0.00009 0.00056 0.00026
Br5 0.00002 -0.00084 -0.00042
Br6 0.00070 -0.00054 -0.00037
Br7 0.00129 -0.00048 0.00067
Br8 -0.00228 0.00285 -0.00065
Br9 -0.00128 0.00029 -0.00004
Br10 0.00019 0.00088 0.00111
Br11 -0.00046 -0.00009 -0.00054
Br12 -0.00739 0.00054 -0.00198
Br13 -0.00051 -0.00056 -0.00047
Br14 -0.00716 -0.00129 0.00034
Br15 0.00019 -0.00052 0.00025
Br16 -0.00016 0.00065 -0.00010
Br17 -0.00018 -0.00001 0.00017
Br18 0.00041 0.00086 -0.00063
Br19 0.05626 -0.01632 -0.03029
Br20 -0.00005 0.00122 -0.00092
Br21 0.00025 0.00052 -0.00051
Br22 0.00044 -0.00011 0.00059
Br23 0.00068 -0.00081 0.00072
Br24 0.00044 0.00113 0.00022
Br25 -0.00051 0.00006 -0.00013
Br26 -0.00035 0.00014 0.00078
Br27 -0.00253 0.00102 -0.00180
Br28 0.00022 0.00039 0.00037
Br29 -0.00096 -0.00049 0.00078
Br30 -0.00017 0.00009 0.00010
Br31 -0.00286 -0.00210 0.00115
Br32 -0.00119 0.00041 0.00046
Ca1 -0.02826 0.00908 0.02531

Br19 moved by -0.00656 0.01349 0.00001; energy -249273.989506
O1 0.00116 0.00020 -0.00001
O2 0.00134 0.00352 -0.00113
O3 0.00077 0.00162 0.00100
O4 0.00101 0.00202 -0.00144
Pb1 -0.00060 -0.00045 -0.00195
Pb2 -0.00069 0.00063 0.00194
Pb3 -0.00053 -0.00355 -0.00164
Pb4 -0.00096 -0.00110 -0.00085
Pb5 -0.00036 0.00013 0.00016
Pb6 -0.00002 -0.00031 0.00106
Pb7 0.00111 0.00052 -0.00082
Pb8 -0.00140 -0.00082 0.00188
Pb9 -0.00028 -0.00333 0.00058
Pb10 -0.00044 -0.00210 -0.00248
Pb11 0.00075 -0.00312 0.00010
K1 -0.00001 0.00197 0.00124
K2 -0.00073 -0.00052 -0.00001
K3 0.00064 -0.00164 0.00011
K4 -0.00024 0.00032 0.00001
K5 0.00008 0.00021 -0.00012
K6 0.00150 -0.00135 0.00068
K7 -0.00077 0.00155 0.00018
K8 -0.00066 -0.00122 0.00163
K9 0.00026 0.00013 0.00052
K10 0.00075 -0.00005 0.00025
K11 -0.00006 -0.00008 -0.00036
K12 -0.01135 0.01060 0.00499
K13 0.00170 0.00776 -0.00159
K14 0.00071 -0.00026 -0.00021
K15 0.00026 0.00027 0.00039
K16 0.00026 -0.00001 -0.00029
Br1 -0.00046 0.00500 0.00495
Br2 -0.00015 0.00040 0.00002
Br3 -0.00033 -0.00002 -0.00062
Br4 -0.00006 0.00042 0.00028
Br5 -0.00001 -0.00075 -0.00026
Br6 0.00124 0.00116 0.00309
Br7 0.00098 -0.00104 -0.00033
Br8 -0.00145 0.00209 -0.00048
Br9 -0.00075 0.00076 -0.00026
Br10 0.00017 0.00107 0.00161
Br11 -0.00039 -0.00015 -0.00045
Br12 -0.00345 -0.00027 -0.00078
Br13 -0.00052 -0.00058 -0.00050
Br14 -0.00205 -0.00041 -0.00022
Br15 0.00012 -0.00070 0.00026
Br16 -0.00045 0.00087 -0.00014
Br17 -0.00010 0.00019 0.00012
Br18 0.00024 0.00271 -0.00031
Br19 0.03914 -0.03642 -0.02764
Br20 -0.00097 0.00236 -0.00149
Br21 0.00018 0.00037 -0.00055
Br22 0.00068 0.00013 0.00055
Br23 0.00056 -0.00058 -0.00043
Br24 0.00034 0.00122 0.00022
Br25 -0.00043 -0.00002 0.00008
Br26 -0.00021 0.00060 0.00094
Br27 -0.00301 0.00106 -0.00213
Br28 0.00012 0.00032 0.00019
Br29 -0.00027 -0.00021 0.00083
Br30 0.00007 -0.00009 0.00001
Br31 0.00058 -0.00125 -0.00058
Br32 -0.00132 0.00068 0.00052
Ca1 -0.02122 0.00951 0.01965

Br19 moved by 0.00656 -0.01349 -0.00001; energy -249273.989513
O1 0.00020 -0.00014 0.00044
O2 0.00258 0.00204 -0.00037
O3 0.00062 -0.00059 0.00015
O4 0.00072 0.00307 -0.00107
Pb1 -0.00051 -0.00045 -0.00185
Pb2 -0.00183 -0.00048 0.00054
Pb3 -0.00151 -0.00231 0.00247
Pb4 0.00151 -0.00179 -0.00039
Pb5 -0.00037 0.00000 0.00047
Pb6 -0.00017 -0.00023 0.00078
Pb7 -0.00190 -0.00027 -0.00075
Pb8 -0.00277 0.00059 0.00027
Pb9 0.00021 -0.00150 -0.00002
Pb10 0.00029 0.00064 -0.00190
Pb11 -0.00076 -0.00240 -0.00148
K1 0.00088 -0.00093 0.00017
K2 0.00203 0.00030 0.00054
K3 -0.00068 0.00085 -0.00007
K4 -0.00022 0.00036 0.00003
K5 0.00013 0.00012 0.00018
K6 0.00084 -0.00014 0.00102
K7 0.00091 -0.00118 0.00004
K8 0.00045 0.00103 -0.00179
K9 0.00027 0.00022 0.00052
K10 0.00084 0.00004 0.00044
K11 -0.00011 -0.00008 -0.00007
K12 0.01029 -0.01070 -0.00413
K13 -0.00238 -0.00685 0.00065
K14 0.00051 -0.00021 0.00008
K15 0.00003 0.00003 0.00042
K16 -0.00004 -0.00037 0.00050
Br1 -0.00004 -0.00556 -0.00545
Br2 -0.00013 0.00039 -0.00018
Br3 -0.00026 -0.00003 -0.00069
Br4 0.00024 0.00040 0.00040
Br5 0.00005 -0.00093 -0.00065
Br6 -0.00193 -0.00159 -0.00296
Br7 -0.00094 0.00098 -0.00108
Br8 0.00243 -0.00051 0.00027
Br9 -0.00124 0.00015 0.00006
Br10 0.00020 0.00063 0.00035
Br11 -0.00021 -0.00013 -0.00030
Br12 0.00341 0.00176 0.00213
Br13 -0.00059 -0.00056 -0.00052
Br14 0.00233 0.00252 -0.00055
Br15 -0.00001 -0.00038 0.00024
Br16 -0.00004 0.00003 0.00002
Br17 -0.00025 -0.00010 0.00010
Br18 0.00015 -0.00103 -0.00053
Br19 -0.03967 0.03541 0.02644
Br20 0.00056 -0.00183 0.00060
Br21 0.00046 0.00057 -0.00079
Br22 0.00011 -0.00002 0.00036
Br23 0.00022 -0.00028 0.00005
Br24 0.00036 0.00109 0.00019
Br25 -0.00092 0.00025 -0.00021
Br26 0.00024 -0.00021 0.00086
Br27 0.00254 -0.00131 0.00156
Br28 0.00043 0.00047 0.00049
Br29 -0.00070 -0.00020 0.00114
Br30 0.00032 0.00022 0.00030
Br31 -0.00084 0.00079 0.00048
Br32 0.00011 0.00002 -0.00045
Ca1 0.02357 -0.00969 -0.01751

Br19 moved by -0.00317 -0.00381 0.01416; energy -249273.989566
O1 0.00074 -0.00015 -0.00014
O2 0.00125 0.00285 -0.00054
O3 0.00074 0.00088 0.00101
O4 0.00136 0.00223 -0.00082
Pb1 -0.00082 -0.00026 -0.00293
Pb2 -0.00106 0.00027 0.00163
Pb3 -0.00095 -0.00357 -0.00088
Pb4 -0.00090 -0.00140 -0.00124
Pb5 -0.00050 0.00006 -0.00082
Pb6 -0.00081 0.00014 -0.00089
Pb7 0.00076 -0.00040 0.00039
Pb8 -0.00212 -0.00034 0.00015
Pb9 0.00023 -0.00188 0.00062
Pb10 0.00004 -0.00054 -0.00234
Pb11 0.00120 -0.00180 0.00120
K1 -0.00029 0.00022 0.00229
K2 0.00047 -0.00001 0.00150
K3 0.00001 -0.00051 0.00079
K4 -0.00024 0.00036 -0.00042
K5 0.00004 0.00006 -0.00088
K6 0.00117 -0.00100 0.00076
K7 -0.00076 -0.00015 0.00048
K8 -0.00035 0.00176 -0.00070
K9 0.00052 0.00028 0.00018
K10 0.00081 -0.00008 -0.00011
K11 -0.00009 -0.00011 -0.00061
K12 -0.00322 0.00263 0.00194
K13 -0.00222 -0.00378 0.00157
K14 0.00073 -0.00026 -0.00025
K15 0.00070 0.00036 -0.00027
K16 0.00039 -0.00039 -0.00065
Br1 -0.00003 0.00303 0.00104
Br2 -0.00015 0.00046 0.00031
Br3 -0.00067 0.00000 0.00007
Br4 0.00019 0.00045 0.00037
Br5 -0.00016 -0.00066 0.00017
Br6 0.00125 0.00256 0.00322
Br7 -0.00054 0.00000 0.00353
Br8 -0.00224 0.00282 -0.00098
Br9 -0.00148 0.00044 -0.00031
Br10 0.00019 0.00112 0.00192
Br11 -0.00038 -0.00011 -0.00014
Br12 -0.00028 0.00067 -0.00107
Br13 -0.00045 -0.00057 -0.00008
Br14 -0.00310 0.00001 -0.00107
Br15 0.00021 -0.00060 0.00071
Br16 -0.00018 0.00046 0.00013
Br17 -0.00011 0.00005 0.00036
Br18 0.00032 0.00036 -0.00122
Br19 0.03547 -0.00982 -0.03849
Br20 0.00052 -0.00102 -0.00066
Br21 0.00006 0.00063 -0.00013
Br22 0.00038 -0.00017 0.00076
Br23 0.00046 -0.00140 0.00205
Br24 0.00065 0.00102 0.00063
Br25 -0.00032 0.00014 0.00042
Br26 -0.00008 -0.00018 -0.00010
Br27 0.00102 -0.00093 -0.00014
Br28 0.00064 0.00057 0.00125
Br29 -0.00051 -0.00034 0.00017
Br30 0.00026 0.00005 0.00042
Br31 -0.00316 -0.00190 0.00064
Br32 -0.00098 0.00040 0.00025
Ca1 -0.02368 0.00700 0.02591

Br19 moved by 0.00317 0.00381 -0.01416; energy -249273.989579
O1 0.00062 0.00022 0.00056
O2 0.00269 0.00272 -0.00096
O3 0.00066 0.00014 0.00015
O4 0.00037 0.00287 -0.00170
Pb1 -0.00030 -0.00064 -0.00087
Pb2 -0.00147 -0.00013 0.00086
Pb3 -0.00110 -0.00228 0.00168
Pb4 0.00145 -0.00149 0.00000
Pb5 -0.00023 0.00007 0.00145
Pb6 0.00061 -0.00067 0.00272
Pb7 -0.00159 0.00065 -0.00195
Pb8 -0.00205 0.00011 0.00198
Pb9 -0.00031 -0.00294 -0.00006
Pb10 -0.00020 -0.00093 -0.00204
Pb11 -0.00121 -0.00371 -0.00258
K1 0.00111 0.00079 -0.00095
K2 0.00084 -0.00021 -0.00096
K3 -0.00005 -0.00027 -0.00075
K4 -0.00023 0.00032 0.00045
K5 0.00017 0.00027 0.00095
K6 0.00118 -0.00048 0.00095
K7 0.00093 0.00049 -0.00021
K8 0.00015 -0.00196 0.00051
K9 0.00002 0.00008 0.00086
K10 0.00078 0.00007 0.00081
K11 -0.00008 -0.00006 0.00018
K12 0.00280 -0.00326 -0.00144
K13 0.00163 0.00476 -0.00258
K14 0.00049 -0.00021 0.00013
K15 -0.00041 -0.00006 0.00107
K16 -0.00017 -0.00001 0.00086
Br1 -0.00048 -0.00351 -0.00143
Br2 -0.00013 0.00034 -0.00047
Br3 0.00007 -0.00004 -0.00138
Br4 -0.00001 0.00037 0.00031
Br5 0.00020 -0.00102 -0.00109
Br6 -0.00194 -0.00294 -0.00308
Br7 0.00061 -0.00007 -0.00504
Br8 0.00325 -0.00127 0.00077
Br9 -0.00051 0.00046 0.00011
Br10 0.00018 0.00059 0.00005
Br11 -0.00023 -0.00017 -0.00061
Br12 0.00020 0.00082 0.00241
Br13 -0.00066 -0.00057 -0.00093
Br14 0.00335 0.00210 0.00030
Br15 -0.00009 -0.00047 -0.00020
Br16 -0.00031 0.00043 -0.00024
Br17 -0.00024 0.00003 -0.00015
Br18 0.00006 0.00127 0.00038
Br19 -0.03729 0.00980 0.03773
Br20 -0.00093 0.00156 -0.00026
Br21 0.00058 0.00031 -0.00121
Br22 0.00041 0.00029 0.00014
Br23 0.00031 0.00052 -0.00238
Br24 0.00005 0.00130 -0.00022
Br25 -0.00104 0.00009 -0.00055
Br26 0.00011 0.00057 0.00189
Br27 -0.00144 0.00067 -0.00040
Br28 -0.00008 0.00022 -0.00056
Br29 -0.00047 -0.00007 0.00180
Br30 0.00013 0.00008 -0.00010
Br31 0.00295 0.00146 -0.00077
Br32 -0.00022 0.00029 -0.00019
Ca1 0.02651 -0.00771 -0.02377

Br20 moved by 0.01500 0.00000 0.00000; energy -249273.989732
O1 0.00440 0.00855 -0.00066
O2 0.00193 0.00281 -0.00066
O3 0.00064 0.00065 0.00059
O4 0.00061 0.00410 -0.00180
Pb1 0.00010 -0.00172 -0.00280
Pb2 -0.00041 -0.00293 0.00083
Pb3 -0.00071 -0.00319 0.00009
Pb4 -0.00121 -0.00203 0.00062
Pb5 -0.00051 0.00010 0.00010
Pb6 0.00119 -0.00029 0.00203
Pb7 -0.00030 -0.00070 -0.00137
Pb8 -0.00186 -0.00012 0.00119
Pb9 -0.00022 -0.00709 0.00002
Pb10 -0.00036 -0.00076 -0.00253
Pb11 -0.00513 -0.00428 0.00032
K1 0.00025 0.00059 0.00058
K2 -0.00010 -0.00014 -0.00019
K3 0.00157 -0.00137 -0.00148
K4 -0.00029 0.00038 0.00008
K5 -0.00004 0.00015 0.00020
K6 0.00341 -0.00134 0.00140
K7 0.00115 0.00000 -0.00008
K8 -0.00017 0.00021 0.00031
K9 -0.00047 0.00027 0.00046
K10 0.00078 0.00002 0.00039
K11 0.00013 -0.00018 -0.00011
K12 -0.00001 0.00060 0.00024
K13 0.00478 -0.00092 0.00076
K14 0.00052 -0.00023 0.00015
K15 0.00016 0.00012 0.00050
K16 0.00010 0.00016 0.00020
Br1 -0.00058 -0.00022 0.00113
Br2 -0.00013 0.00035 -0.00012
Br3 -0.00023 -0.00013 -0.00083
Br4 0.00248 0.00252 0.00285
Br5 0.00024 -0.00095 -0.00033
Br6 0.00019 -0.00060 0.00033
Br7 -0.00002 -0.00012 -0.00073
Br8 0.00079 0.00127 -0.00065
Br9 0.00113 -0.00028 0.00048
Br10 0.00012 0.00120 0.00115
Br11 -0.00002 0.00007 -0.00029
Br12 0.00067 0.00220 0.00095
Br13 -0.00051 -0.00054 -0.00050
Br14 0.00119 0.00173 -0.00023
Br15 -0.00025 -0.00061 0.00022
Br16 -0.00041 0.00047 -0.00035
Br17 0.00012 -0.00034 -0.00162
Br18 0.00270 -0.00073 -0.00187
Br19 -0.00048 -0.00129 -0.00025
Br20 -0.01972 0.00203 -0.00165
Br21 0.00021 0.00052 -0.00083
Br22 0.00058 0.00006 0.00043
Br23 0.00151 -0.00146 -0.00230
Br24 -0.00004 0.00128 0.00074
Br25 -0.00060 0.00008 -0.00001
Br26 0.00051 0.00247 0.00256
Br27 -0.00042 -0.00034 -0.00037
Br28 0.00005 0.00034 0.00013
Br29 0.00071 -0.00027 0.00042
Br30 0.00015 0.00022 0.00032
Br31 0.00002 -0.00016 -0.00014
Br32 -0.00199 0.00048 0.00021
Ca1 0.00210 -0.00066 0.00176

Br20 moved by -0.01500 0.00000 0.00000; energy -249273.989736
O1 -0.00309 -0.00859 0.00109
O2 0.00201 0.00276 -0.00084
O3 0.00075 0.00038 0.00057
O4 0.00111 0.00098 -0.00070
Pb1 -0.00121 0.00081 -0.00101
Pb2 -0.00213 0.00308 0.00165
Pb3 -0.00133 -0.00267 0.00072
Pb4 0.00178 -0.00085 -0.00188
Pb5 -0.00022 0.00003 0.00053
Pb6 -0.00139 -0.00024 -0.00018
Pb7 -0.00051 0.00094 -0.00020
Pb8 -0.00231 -0.00010 0.00095
Pb9 0.00000 0.00221 0.00063
Pb10 0.00020 -0.00070 -0.00186
Pb11 0.00509 -0.00125 -0.00167
K1 0.00062 0.00044 0.00084
K2 0.00140 -0.00009 0.00072
K3 -0.00164 0.00059 0.00153
K4 -0.00017 0.00029 -0.00004
K5 0.00025 0.00019 -0.00013
K6 -0.00089 -0.00026 0.00043
K7 -0.00105 0.00035 0.00023
K8 -0.00004 -0.00041 -0.00048
K9 0.00100 0.00009 0.00058
K10 0.00081 -0.00004 0.00030
K11 -0.00030 0.00002 -0.00032
K12 -0.00040 -0.00126 0.00030
K13 -0.00574 0.00223 -0.00192
K14 0.00071 -0.00024 -0.00027
K15 0.00013 0.00018 0.00030
K16 0.00012 -0.00055 0.00002
Br1 0.00009 -0.00026 -0.00152
Br2 -0.00014 0.00045 -0.00004
Br3 -0.00036 0.00008 -0.00048
Br4 -0.00226 -0.00167 -0.00212
Br5 -0.00021 -0.00073 -0.00059
Br6 -0.00090 0.00016 -0.00023
Br7 0.00008 0.00006 -0.00070
Br8 0.00019 0.00031 0.00043
Br9 -0.00312 0.00118 -0.00068
Br10 0.00024 0.00050 0.00081
Br11 -0.00058 -0.00034 -0.00046
Br12 -0.00072 -0.00071 0.00040
Br13 -0.00059 -0.00060 -0.00051
Br14 -0.00092 0.00040 -0.00053
Br15 0.00036 -0.00047 0.00029
Br16 -0.00009 0.00043 0.00024
Br17 -0.00047 0.00044 0.00186
Br18 -0.00229 0.00234 0.00101
Br19 -0.00017 0.00057 -0.00122
Br20 0.01973 -0.00135 0.00063
Br21 0.00043 0.00042 -0.00051
Br22 0.00022 0.00005 0.00047
Br23 -0.00075 0.00062 0.00195
Br24 0.00074 0.00104 -0.00034
Br25 -0.00075 0.00015 -0.00011
Br26 -0.00048 -0.00210 -0.00078
Br27 0.00000 0.00008 -0.00017
Br28 0.00050 0.00045 0.00055
Br29 -0.00168 -0.00015 0.00154
Br30 0.00024 -0.00009 -0.00001
Br31 -0.00026 -0.00029 0.00002
Br32 0.00081 0.00022 -0.00015
Ca1 -0.00044 0.00050 0.00105

Br20 moved by -0.00656 0.01349 0.00001; energy -249273.989692
O1 0.00113 0.00140 -0.00005
O2 0.00205 0.00276 -0.00064
O3 0.00058 0.00024 0.00066
O4 0.00163 0.00304 -0.00108
Pb1 -0.00115 -0.00018 -0.00202
Pb2 -0.00240 -0.00103 0.00074
Pb3 -0.00136 -0.00250 0.00094
Pb4 0.00003 -0.00201 -0.00037
Pb5 -0.00022 0.00007 0.00058
Pb6 -0.00084 0.00074 -0.00058
Pb7 -0.00060 -0.00055 -0.00105
Pb8 -0.00225 -0.00009 0.00080
Pb9 -0.00216 -0.00176 0.00086
Pb10 -0.00005 -0.00038 -0.00252
Pb11 0.00123 -0.00052 -0.00113
K1 0.00078 0.00042 0.00103
K2 0.00073 -0.00067 0.00042
K3 -0.00187 0.00337 0.00541
K4 -0.00018 0.00028 -0.00004
K5 0.00014 0.00022 0.00012
K6 -0.00060 0.00124 0.00022
K7 -0.00057 0.00954 0.00378
K8 0.00002 -0.00052 -0.00038
K9 0.00064 0.00043 0.00045
K10 0.00082 -0.00006 0.00026
K11 -0.00021 -0.00009 0.00010
K12 0.00044 -0.00240 -0.00013
K13 -0.00306 0.00282 -0.00132
K14 0.00064 -0.00020 -0.00007
K15 0.00008 0.00015 0.00035
K16 0.00045 -0.00086 0.00012
Br1 -0.00032 -0.00089 -0.00194
Br2 -0.00019 0.00046 -0.00011
Br3 -0.00043 -0.00003 -0.00047
Br4 0.00027 -0.00028 0.00002
Br5 -0.00005 -0.00083 -0.00064
Br6 -0.00083 0.00073 0.00005
Br7 0.00002 0.00011 -0.00098
Br8 0.00092 0.00037 -0.00011
Br9 -0.00084 -0.00021 0.00013
Br10 0.00024 0.00079 0.00084
Br11 -0.00021 0.00015 -0.00045
Br12 0.00149 0.00192 0.00087
Br13 -0.00060 -0.00063 -0.00050
Br14 -0.00057 0.00087 -0.00046
Br15 0.00019 -0.00042 0.00064
Br16 -0.00017 0.00036 0.00031
Br17 -0.00010 -0.00034 -0.00043
Br18 -0.00253 0.00179 0.00103
Br19 -0.00111 0.00175 -0.00193
Br20 0.00993 -0.02372 -0.00930
Br21 0.00041 0.00044 -0.00072
Br22 0.00037 0.00010 0.00050
Br23 -0.00125 0.00018 0.00240
Br24 0.00064 0.00081 -0.00028
Br25 -0.00079 0.00018 -0.00019
Br26 0.00162 0.00147 0.00192
Br27 -0.00017 0.00036 -0.00005
Br28 0.00052 0.00041 0.00060
Br29 -0.00101 -0.00041 0.00106
Br30 0.00015 0.00013 0.00030
Br31 0.00011 0.00020 -0.00007
Br32 0.00076 0.00248 -0.00137
Ca1 -0.00036 -0.00118 0.00385

Br20 moved by 0.00656 -0.01349 -0.00001; energy -249273.989684
O1 0.00026 -0.00127 0.00046
O2 0.00188 0.00280 -0.00087
O3 0.00082 0.00079 0.00050
O4 0.00010 0.00206 -0.00144
Pb1 0.00003 -0.00072 -0.00177
Pb2 -0.00012 0.00116 0.00173
Pb3 -0.00069 -0.00336 -0.00013
Pb4 0.00050 -0.00089 -0.00086
Pb5 -0.00051 0.00006 0.00005
Pb6 0.00065 -0.00127 0.00242
Pb7 -0.00021 0.00080 -0.00051
Pb8 -0.00191 -0.00014 0.00135
Pb9 0.00206 -0.00312 -0.00029
Pb10 -0.00011 -0.00108 -0.00186
Pb11 -0.00122 -0.00500 -0.00025
K1 0.00009 0.00062 0.00039
K2 0.00056 0.00044 0.00011
K3 0.00184 -0.00418 -0.00554
K4 -0.00028 0.00040 0.00007
K5 0.00007 0.00012 -0.00005
K6 0.00313 -0.00283 0.00161
K7 0.00072 -0.00865 -0.00336
K8 -0.00022 0.00032 0.00021
K9 -0.00010 -0.00007 0.00060
K10 0.00077 0.00004 0.00043
K11 0.00004 -0.00007 -0.00053
K12 -0.00085 0.00176 0.00067
K13 0.00233 -0.00163 0.00023
K14 0.00059 -0.00027 -0.00005
K15 0.00022 0.00016 0.00046
K16 -0.00024 0.00047 0.00009
Br1 -0.00018 0.00040 0.00153
Br2 -0.00009 0.00033 -0.00005
Br3 -0.00016 -0.00002 -0.00085
Br4 -0.00011 0.00110 0.00065
Br5 0.00009 -0.00084 -0.00028
Br6 0.00012 -0.00116 0.00005
Br7 0.00003 -0.00017 -0.00045
Br8 0.00006 0.00120 -0.00009
Br9 -0.00115 0.00111 -0.00032
Br10 0.00012 0.00092 0.00112
Br11 -0.00039 -0.00043 -0.00030
Br12 -0.00152 -0.00043 0.00048
Br13 -0.00051 -0.00051 -0.00052
Br14 0.00082 0.00124 -0.00029
Br15 -0.00007 -0.00066 -0.00013
Br16 -0.00033 0.00053 -0.00043
Br17 -0.00025 0.00042 0.00064
Br18 0.00296 -0.00016 -0.00190
Br19 0.00044 -0.00244 0.00043
Br20 -0.01035 0.02385 0.00822
Br21 0.00023 0.00050 -0.00062
Br22 0.00042 0.00002 0.00040
Br23 0.00200 -0.00103 -0.00274
Br24 0.00006 0.00151 0.00069
Br25 -0.00056 0.00006 0.00006
Br26 -0.00161 -0.00108 -0.00013
Br27 -0.00026 -0.00062 -0.00050
Br28 0.00003 0.00038 0.00008
Br29 0.00003 0.00000 0.00091
Br30 0.00024 0.00000 0.00002
Br31 -0.00034 -0.00065 -0.00004
Br32 -0.00198 -0.00183 0.00147
Ca1 0.00199 0.00101 -0.00100

Br20 moved by -0.00317 -0.00381 0.01416; energy -249273.989735
O1 -0.00251 -0.00713 0.00078
O2 0.00169 0.00292 -0.00038
O3 0.00075 0.00090 0.00112
O4 0.00109 0.00183 -0.00074
Pb1 -0.00067 -0.00066 -0.00273
Pb2 -0.00137 0.00211 0.00290
Pb3 -0.00086 -0.00325 -0.00191
Pb4 0.00137 -0.00117 -0.00180
Pb5 -0.00108 0.00025 -0.00148
Pb6 0.00033 -0.00110 -0.00134
Pb7 -0.00038 0.00036 -0.00096
Pb8 -0.00222 -0.00059 -0.00001
Pb9 0.00163 0.00127 0.00258
Pb10 -0.00039 -0.00145 -0.00270
Pb11 0.00302 -0.00247 0.00119
K1 0.00010 0.00070 0.00048
K2 0.00099 0.00006 0.00112
K3 -0.00181 0.00339 0.00988
K4 -0.00015 0.00023 -0.00047
K5 0.00014 0.00029 -0.00052
K6 0.00195 -0.00169 0.00307
K7 -0.00015 0.00202 0.00220
K8 0.00005 -0.00017 -0.00037
K9 0.00045 0.00023 0.00039
K10 0.00073 -0.00007 -0.00009
K11 0.00001 0.00009 -0.00077
K12 -0.00050 -0.00026 0.00127
K13 -0.00038 0.00008 0.00124
K14 0.00078 -0.00024 -0.00057
K15 0.00020 0.00020 -0.00002
K16 -0.00005 -0.00023 -0.00010
Br1 0.00082 -0.00015 0.00349
Br2 -0.00012 0.00032 0.00032
Br3 -0.00071 0.00015 -0.00001
Br4 0.00087 0.00080 0.00008
Br5 -0.00009 -0.00079 -0.00001
Br6 -0.00048 -0.00030 -0.00044
Br7 0.00006 -0.00030 -0.00014
Br8 -0.00081 0.00030 0.00032
Br9 -0.00284 0.00158 -0.00140
Br10 0.00013 0.00121 0.00208
Br11 -0.00050 -0.00018 -0.00015
Br12 -0.00143 -0.00095 -0.00076
Br13 -0.00050 -0.00044 -0.00018
Br14 -0.00003 0.00055 -0.00082
Br15 0.00019 -0.00037 0.00043
Br16 -0.00027 0.00053 0.00068
Br17 -0.00030 0.00032 0.00108
Br18 -0.00110 0.00156 -0.00077
Br19 0.00038 -0.00152 -0.00091
Br20 0.00245 -0.00305 -0.02048
Br21 0.00017 0.00031 -0.00008
Br22 0.00055 0.00009 0.00086
Br23 -0.00098 0.00064 0.00070
Br24 0.00099 0.00093 0.00194
Br25 -0.00007 -0.00026 0.00068
Br26 0.00075 0.00060 -0.00054
Br27 0.00005 0.00024 -0.00004
Br28 0.00065 0.00069 0.00126
Br29 -0.00058 -0.00016 0.00097
Br30 0.00009 0.00012 0.00075
Br31 -0.00027 -0.00044 -0.00002
Br32 -0.00092 -0.00151 0.00043
Ca1 0.00112 0.00301 -0.00061

Br20 moved by 0.00317 0.00381 -0.01416; energy -249273.989747
O1 0.00385 0.00712 -0.00034
O2 0.00224 0.00265 -0.00112
O3 0.00064 0.00012 0.00005
O4 0.00063 0.00325 -0.00177
Pb1 -0.00045 -0.00024 -0.00106
Pb2 -0.00116 -0.00195 -0.00043
Pb3 -0.00119 -0.00260 0.00273
Pb4 -0.00081 -0.00171 0.00055
Pb5 0.00034 -0.00012 0.00210
Pb6 -0.00051 0.00055 0.00317
Pb7 -0.00044 -0.00012 -0.00061
Pb8 -0.00194 0.00036 0.00216
Pb9 -0.00181 -0.00613 -0.00198
Pb10 0.00024 -0.00001 -0.00169
Pb11 -0.00303 -0.00303 -0.00258
K1 0.00078 0.00034 0.00093
K2 0.00032 -0.00029 -0.00059
K3 0.00186 -0.00447 -0.01033
K4 -0.00031 0.00044 0.00050
K5 0.00008 0.00004 0.00059
K6 0.00047 0.00017 -0.00133
K7 0.00026 -0.00166 -0.00206
K8 -0.00026 -0.00003 0.00019
K9 0.00008 0.00013 0.00066
K10 0.00086 0.00006 0.00078
K11 -0.00018 -0.00026 0.00034
K12 0.00009 -0.00041 -0.00074
K13 -0.00014 0.00107 -0.00226
K14 0.00044 -0.00023 0.00045
K15 0.00010 0.00009 0.00082
K16 0.00027 -0.00016 0.00032
Br1 -0.00135 -0.00033 -0.00396
Br2 -0.00016 0.00047 -0.00048
Br3 0.00012 -0.00020 -0.00131
Br4 -0.00070 0.00001 0.00059
Br5 0.00013 -0.00089 -0.00091
Br6 -0.00023 -0.00013 0.00054
Br7 -0.00001 0.00025 -0.00130
Br8 0.00182 0.00128 -0.00054
Br9 0.00083 -0.00067 0.00120
Br10 0.00024 0.00049 -0.00012
Br11 -0.00010 -0.00010 -0.00060
Br12 0.00139 0.00244 0.00212
Br13 -0.00060 -0.00069 -0.00083
Br14 0.00029 0.00157 0.00006
Br15 -0.00007 -0.00071 0.00007
Br16 -0.00022 0.00036 -0.00080
Br17 -0.00005 -0.00023 -0.00087
Br18 0.00148 0.00008 -0.00006
Br19 -0.00104 0.00080 -0.00056
Br20 -0.00289 0.00408 0.02004
Br21 0.00046 0.00062 -0.00126
Br22 0.00025 0.00003 0.00004
Br23 0.00174 -0.00148 -0.00107
Br24 -0.00028 0.00138 -0.00151
Br25 -0.00129 0.00049 -0.00081
Br26 -0.00070 -0.00019 0.00235
Br27 -0.00048 -0.00050 -0.00050
Br28 -0.00010 0.00010 -0.00058
Br29 -0.00039 -0.00026 0.00101
Br30 0.00030 0.00002 -0.00043
Br31 0.00003 -0.00001 -0.00009
Br32 -0.00028 0.00217 -0.00036
Ca1 0.00053 -0.00322 0.00346

Br21 moved by 0.01500 0.00000 0.00000; energy -249273.989742
O1 0.00064 0.00020 0.00022
O2 0.00174 0.00433 -0.00128
O3 0.00432 0.00858 -0.00014
O4 0.00082 0.00252 -0.00112
Pb1 -0.00041 -0.00124 -0.00262
Pb2 -0.00105 0.00003 0.00128
Pb3 -0.00150 -0.00761 0.00012
Pb4 -0.00001 -0.00149 -0.00093
Pb5 -0.00560 -0.00148 0.00138
Pb6 0.00153 -0.00084 0.00118
Pb7 0.00028 -0.00115 -0.00165
Pb8 -0.00128 -0.00298 0.00070
Pb9 0.00025 -0.00267 -0.00003
Pb10 -0.00153 -0.00135 -0.00103
Pb11 -0.00010 -0.00271 -0.00093
K1 -0.00035 0.00061 0.00068
K2 0.00064 -0.00010 0.00031
K3 0.00020 -0.00050 0.00013
K4 0.00004 0.00127 -0.00001
K5 0.00547 -0.00144 0.00123
K6 0.00109 -0.00074 0.00106
K7 0.00007 0.00017 0.00016
K8 -0.00012 0.00029 0.00002
K9 0.00009 0.00026 0.00040
K10 0.00003 -0.00003 -0.00010
K11 0.00144 -0.00120 -0.00207
K12 -0.00027 -0.00029 0.00033
K13 -0.00043 0.00056 -0.00033
K14 0.00233 -0.00053 0.00016
K15 0.00123 0.00002 0.00027
K16 0.00004 0.00009 0.00054
Br1 0.00010 -0.00054 -0.00199
Br2 0.00265 -0.00135 -0.00165
Br3 -0.00061 -0.00086 -0.00001
Br4 0.00003 0.00058 0.00055
Br5 0.00126 -0.00091 -0.00100
Br6 -0.00019 -0.00022 0.00003
Br7 0.00144 -0.00123 -0.00293
Br8 0.00010 0.00084 0.00033
Br9 -0.00092 0.00041 -0.00004
Br10 0.00076 0.00334 0.00268
Br11 -0.00054 -0.00034 -0.00045
Br12 -0.00013 0.00076 0.00063
Br13 0.00045 0.00006 -0.00037
Br14 0.00017 0.00109 -0.00038
Br15 0.00025 -0.00055 0.00018
Br16 -0.00160 0.00058 0.00013
Br17 -0.00044 0.00003 0.00135
Br18 0.00019 0.00077 -0.00046
Br19 -0.00026 -0.00048 -0.00103
Br20 -0.00032 0.00032 -0.00062
Br21 -0.01888 0.00259 -0.00051
Br22 0.00091 -0.00027 0.00074
Br23 0.00032 -0.00047 -0.00033
Br24 0.00059 0.00177 -0.00041
Br25 0.00143 -0.00054 0.00051
Br26 -0.00005 0.00055 0.00105
Br27 0.00006 0.00007 -0.00019
Br28 0.00078 0.00161 0.00050
Br29 -0.00025 -0.00031 0.00120
Br30 0.00246 0.00213 0.00265
Br31 -0.00048 -0.00025 -0.00011
Br32 -0.00075 0.00038 -0.00024
Ca1 0.00186 -0.00014 0.00224

Br21 moved by -0.01500 0.00000 0.00000; energy -249273.989730
O1 0.00073 -0.00014 0.00021
O2 0.00219 0.00122 -0.00022
O3 -0.00298 -0.00765 0.00130
O4 0.00091 0.00258 -0.00139
Pb1 -0.00071 0.00033 -0.00118
Pb2 -0.00148 0.00011 0.00119
Pb3 -0.00068 0.00170 0.00080
Pb4 0.00056 -0.00140 -0.00032
Pb5 0.00484 0.00159 -0.00072
Pb6 -0.00171 0.00033 0.00064
Pb7 -0.00108 0.00140 0.00008
Pb8 -0.00290 0.00276 0.00144
Pb9 -0.00033 -0.00215 0.00058
Pb10 0.00139 -0.00011 -0.00337
Pb11 0.00010 -0.00280 -0.00045
K1 0.00122 0.00043 0.00073
K2 0.00066 -0.00014 0.00022
K3 -0.00025 -0.00028 -0.00009
K4 -0.00050 -0.00060 0.00005
K5 -0.00573 0.00193 -0.00131
K6 0.00126 -0.00075 0.00065
K7 0.00004 0.00020 0.00000
K8 -0.00008 -0.00049 -0.00020
K9 0.00043 0.00009 0.00065
K10 0.00157 0.00002 0.00080
K11 -0.00163 0.00105 0.00166
K12 -0.00014 -0.00037 0.00020
K13 -0.00009 0.00059 -0.00069
K14 -0.00096 -0.00004 -0.00017
K15 -0.00093 0.00025 0.00053
K16 0.00018 -0.00048 -0.00032
Br1 -0.00060 0.00007 0.00160
Br2 -0.00289 0.00210 0.00146
Br3 0.00002 0.00080 -0.00130
Br4 0.00015 0.00025 0.00014
Br5 -0.00122 -0.00077 0.00007
Br6 -0.00052 -0.00021 0.00007
Br7 -0.00141 0.00120 0.00152
Br8 0.00088 0.00074 -0.00055
Br9 -0.00107 0.00049 -0.00016
Br10 -0.00039 -0.00166 -0.00074
Br11 -0.00006 0.00007 -0.00030
Br12 0.00009 0.00072 0.00072
Br13 -0.00155 -0.00119 -0.00064
Br14 0.00009 0.00103 -0.00038
Br15 -0.00014 -0.00054 0.00033
Br16 0.00112 0.00033 -0.00025
Br17 0.00010 0.00006 -0.00112
Br18 0.00019 0.00088 -0.00037
Br19 -0.00040 -0.00024 -0.00045
Br20 -0.00010 0.00023 -0.00029
Br21 0.01998 -0.00154 -0.00094
Br22 -0.00012 0.00038 0.00016
Br23 0.00046 -0.00039 -0.00003
Br24 0.00011 0.00055 0.00081
Br25 -0.00278 0.00077 -0.00063
Br26 0.00008 -0.00015 0.00076
Br27 -0.00049 -0.00033 -0.00035
Br28 -0.00024 -0.00082 0.00018
Br29 -0.00073 -0.00010 0.00077
Br30 -0.00204 -0.00196 -0.00228
Br31 0.00024 -0.00020 -0.00001
Br32 -0.00045 0.00031 0.00031
Ca1 -0.00022 -0.00004 0.00060

Br21 moved by -0.00656 0.01349 0.00001; energy -249273.989691
O1 0.00061 -0.00025 0.00025
O2 0.00275 0.00331 -0.00055
O3 0.00117 0.00185 0.00033
O4 0.00099 0.00250 -0.00116
Pb1 -0.00080 -0.00116 -0.00222
Pb2 -0.00143 0.00014 0.00103
Pb3 -0.00321 -0.00215 0.00099
Pb4 0.00024 -0.00108 -0.00088
Pb5 0.00091 0.00225 -0.00021
Pb6 -0.00148 -0.00138 0.00350
Pb7 -0.00104 0.00041 -0.00094
Pb8 -0.00316 -0.00116 0.00062
Pb9 -0.00036 -0.00201 0.00076
Pb10 -0.00032 -0.00131 -0.00195
Pb11 0.00012 -0.00275 -0.00041
K1 0.00085 0.00078 0.00061
K2 0.00067 -0.00016 0.00018
K3 -0.00015 -0.00041 0.00033
K4 0.00035 -0.00183 -0.00038
K5 -0.00293 0.00246 -0.00071
K6 0.00120 -0.00072 0.00086
K7 -0.00005 0.00017 0.00007
K8 0.00025 -0.00081 -0.00011
K9 0.00060 0.00008 0.00080
K10 0.00091 -0.00053 0.00050
K11 -0.00201 0.00392 0.00604
K12 -0.00015 -0.00039 0.00022
K13 -0.00023 0.00063 -0.00040
K14 -0.00062 0.00146 -0.00039
K15 -0.00042 0.00983 0.00440
K16 0.00027 -0.00060 -0.00025
Br1 -0.00015 -0.00065 -0.00068
Br2 -0.00322 0.00150 0.00150
Br3 -0.00062 0.00173 -0.00203
Br4 0.00004 0.00049 0.00049
Br5 -0.00051 -0.00106 -0.00039
Br6 -0.00039 -0.00017 0.00009
Br7 -0.00198 0.00068 0.00189
Br8 0.00072 0.00045 -0.00046
Br9 -0.00111 0.00051 -0.00022
Br10 0.00190 0.00227 0.00210
Br11 -0.00023 0.00034 -0.00015
Br12 0.00011 0.00067 0.00077
Br13 -0.00121 -0.00071 -0.00060
Br14 0.00007 0.00099 -0.00038
Br15 0.00031 0.00012 0.00029
Br16 0.00102 0.00233 -0.00137
Br17 -0.00015 -0.00045 -0.00133
Br18 0.00014 0.00089 -0.00046
Br19 -0.00040 -0.00043 -0.00050
Br20 -0.00012 0.00025 -0.00052
Br21 0.01067 -0.02349 -0.01183
Br22 -0.00005 0.00097 0.00044
Br23 0.00021 -0.00020 -0.00056
Br24 0.00082 0.00058 0.00036
Br25 -0.00049 -0.00055 0.00015
Br26 0.00008 0.00014 0.00077
Br27 -0.00012 0.00015 -0.00034
Br28 0.00150 0.00140 0.00043
Br29 -0.00060 -0.00021 0.00074
Br30 0.00036 -0.00060 -0.00014
Br31 0.00010 0.00000 0.00034
Br32 -0.00053 0.00025 0.00038
Ca1 0.00026 0.00072 0.00027

Br21 moved by 0.00656 -0.01349 -0.00001; energy -249273.989684
O1 0.00075 0.00032 0.00017
O2 0.00119 0.00226 -0.00095
O3 0.00026 -0.00077 0.00082
O4 0.00073 0.00259 -0.00135
Pb1 -0.00032 0.00026 -0.00159
Pb2 -0.00110 0.00001 0.00145
Pb3 0.00115 -0.00375 -0.00017
Pb4 0.00031 -0.00181 -0.00037
Pb5 -0.00163 -0.00213 0.00084
Pb6 0.00127 0.00086 -0.00164
Pb7 0.00022 -0.00016 -0.00063
Pb8 -0.00100 0.00093 0.00153
Pb9 0.00027 -0.00282 -0.00020
Pb10 0.00014 -0.00016 -0.00243
Pb11 -0.00013 -0.00276 -0.00097
K1 0.00003 0.00026 0.00080
K2 0.00063 -0.00007 0.00036
K3 0.00011 -0.00037 -0.00029
K4 -0.00082 0.00253 0.00042
K5 0.00292 -0.00209 0.00072
K6 0.00115 -0.00076 0.00085
K7 0.00016 0.00021 0.00009
K8 -0.00046 0.00062 -0.00007
K9 -0.00007 0.00028 0.00025
K10 0.00068 0.00051 0.00020
K11 0.00185 -0.00411 -0.00664
K12 -0.00026 -0.00026 0.00031
K13 -0.00029 0.00052 -0.00061
K14 0.00199 -0.00202 0.00038
K15 0.00077 -0.00902 -0.00331
K16 -0.00005 0.00020 0.00047
Br1 -0.00035 0.00016 0.00026
Br2 0.00300 -0.00073 -0.00170
Br3 0.00002 -0.00175 0.00069
Br4 0.00014 0.00033 0.00019
Br5 0.00054 -0.00062 -0.00053
Br6 -0.00032 -0.00026 0.00002
Br7 0.00201 -0.00073 -0.00329
Br8 0.00026 0.00112 0.00024
Br9 -0.00089 0.00039 0.00003
Br10 -0.00155 -0.00056 -0.00015
Br11 -0.00038 -0.00062 -0.00060
Br12 -0.00015 0.00081 0.00058
Br13 0.00010 -0.00043 -0.00042
Br14 0.00018 0.00112 -0.00038
Br15 -0.00020 -0.00120 0.00022
Br16 -0.00154 -0.00147 0.00129
Br17 -0.00020 0.00053 0.00155
Br18 0.00024 0.00075 -0.00038
Br19 -0.00025 -0.00029 -0.00098
Br20 -0.00030 0.00030 -0.00039
Br21 -0.01001 0.02399 0.01032
Br22 0.00085 -0.00085 0.00046
Br23 0.00057 -0.00066 0.00019
Br24 -0.00012 0.00173 0.00005
Br25 -0.00086 0.00078 -0.00028
Br26 -0.00005 0.00025 0.00103
Br27 -0.00031 -0.00041 -0.00020
Br28 -0.00094 -0.00061 0.00025
Br29 -0.00038 -0.00020 0.00123
Br30 0.00001 0.00073 0.00044
Br31 -0.00034 -0.00046 -0.00045
Br32 -0.00067 0.00044 -0.00032
Ca1 0.00138 -0.00090 0.00256

Br21 moved by -0.00317 -0.00381 0.01416; energy -249273.989717
O1 0.00068 0.00032 0.00079
O2 0.00218 0.00204 -0.00025
O3 -0.00255 -0.00659 0.00105
O4 0.00056 0.00269 -0.00088
Pb1 -0.00050 -0.00027 -0.00202
Pb2 -0.00141 -0.00036 0.00020
Pb3 0.00103 0.00090 0.00269
Pb4 0.00005 -0.00211 -0.00118
Pb5 0.00263 0.00032 0.00234
Pb6 0.00010 0.00307 -0.00098
Pb7 -0.00054 -0.00010 -0.00159
Pb8 -0.00222 0.00189 0.00274
Pb9 0.00009 -0.00262 -0.00189
Pb10 0.00102 -0.00041 -0.00337
Pb11 -0.00077 -0.00256 -0.00252
K1 0.00066 0.00056 0.00053
K2 0.00060 -0.00016 -0.00017
K3 0.00007 -0.00019 -0.00055
K4 -0.00053 0.00044 0.00105
K5 -0.00006 -0.00030 0.00175
K6 0.00133 -0.00073 0.00034
K7 0.00013 0.00022 -0.00034
K8 -0.00025 -0.00016 -0.00030
K9 -0.00005 0.00032 0.00032
K10 0.00112 0.00016 0.00124
K11 -0.00219 0.00449 0.01126
K12 -0.00015 -0.00040 -0.00022
K13 -0.00021 0.00065 -0.00109
K14 0.00107 -0.00102 0.00194
K15 -0.00003 0.00213 0.00255
K16 0.00026 -0.00026 -0.00016
Br1 -0.00048 -0.00001 0.00092
Br2 -0.00144 0.00118 -0.00050
Br3 0.00027 -0.00094 -0.00082
Br4 0.00000 0.00046 0.00093
Br5 -0.00009 -0.00078 -0.00052
Br6 -0.00022 -0.00021 0.00046
Br7 -0.00181 0.00132 0.00028
Br8 0.00130 0.00040 0.00191
Br9 -0.00039 0.00006 0.00064
Br10 0.00083 0.00122 -0.00044
Br11 -0.00003 0.00025 -0.00018
Br12 0.00026 0.00103 0.00150
Br13 -0.00068 -0.00103 -0.00095
Br14 0.00022 0.00122 -0.00003
Br15 -0.00024 -0.00110 0.00030
Br16 -0.00054 -0.00124 0.00033
Br17 0.00056 -0.00011 0.00313
Br18 0.00022 0.00075 -0.00001
Br19 -0.00049 -0.00025 -0.00019
Br20 -0.00035 0.00014 0.00014
Br21 0.00409 -0.00478 -0.02274
Br22 0.00027 -0.00002 -0.00004
Br23 0.00057 -0.00069 0.00052
Br24 -0.00088 0.00065 0.00049
Br25 -0.00260 0.00120 -0.00136
Br26 -0.00004 0.00052 0.00201
Br27 -0.00040 -0.00017 -0.00004
Br28 -0.00085 -0.00098 -0.00102
Br29 -0.00059 -0.00015 0.00148
Br30 0.00093 0.00046 -0.00009
Br31 -0.00001 -0.00008 0.00017
Br32 -0.00060 0.00039 0.00077
Ca1 0.00110 -0.00066 -0.00031

Br21 moved by 0.00317 0.00381 -0.01416; energy -249273.989739
O1 0.00068 -0.00026 -0.00036
O2 0.00175 0.00351 -0.00125
O3 0.00392 0.00754 0.00012
O4 0.00116 0.00240 -0.00162
Pb1 -0.00062 -0.00063 -0.00180
Pb2 -0.00112 0.00050 0.00227
Pb3 -0.00318 -0.00679 -0.00182
Pb4 0.00051 -0.00078 -0.00007
Pb5 -0.00336 -0.00019 -0.00172
Pb6 -0.00028 -0.00364 0.00282
Pb7 -0.00027 0.00035 0.00003
Pb8 -0.00195 -0.00210 -0.00059
Pb9 -0.00017 -0.00220 0.00246
Pb10 -0.00117 -0.00105 -0.00103
Pb11 0.00076 -0.00295 0.00114
K1 0.00022 0.00048 0.00088
K2 0.00071 -0.00007 0.00071
K3 -0.00012 -0.00059 0.00059
K4 0.00007 0.00023 -0.00102
K5 0.00027 0.00063 -0.00168
K6 0.00102 -0.00075 0.00137
K7 -0.00002 0.00016 0.00050
K8 0.00005 -0.00003 0.00013
K9 0.00058 0.00004 0.00072
K10 0.00048 -0.00018 -0.00054
K11 0.00212 -0.00499 -0.01223
K12 -0.00026 -0.00025 0.00076
K13 -0.00030 0.00050 0.00007
K14 0.00022 0.00051 -0.00202
K15 0.00034 -0.00184 -0.00177
K16 -0.00004 -0.00013 0.00038
Br1 -0.00001 -0.00047 -0.00133
Br2 0.00116 -0.00038 0.00035
Br3 -0.00087 0.00089 -0.00049
Br4 0.00018 0.00036 -0.00024
Br5 0.00013 -0.00090 -0.00040
Br6 -0.00049 -0.00022 -0.00035
Br7 0.00184 -0.00135 -0.00171
Br8 -0.00030 0.00117 -0.00210
Br9 -0.00160 0.00084 -0.00083
Br10 -0.00045 0.00051 0.00240
Br11 -0.00057 -0.00053 -0.00057
Br12 -0.00030 0.00045 -0.00015
Br13 -0.00042 -0.00011 -0.00007
Br14 0.00004 0.00089 -0.00073
Br15 0.00035 0.00003 0.00022
Br16 0.00004 0.00211 -0.00043
Br17 -0.00093 0.00020 -0.00296
Br18 0.00017 0.00089 -0.00083
Br19 -0.00017 -0.00047 -0.00129
Br20 -0.00007 0.00041 -0.00105
Br21 -0.00348 0.00623 0.02189
Br22 0.00052 0.00013 0.00094
Br23 0.00021 -0.00017 -0.00089
Br24 0.00160 0.00167 -0.00010
Br25 0.00123 -0.00096 0.00122
Br26 0.00007 -0.00013 -0.00022
Br27 -0.00003 -0.00010 -0.00050
Br28 0.00141 0.00178 0.00171
Br29 -0.00039 -0.00026 0.00049
Br30 -0.00055 -0.00034 0.00039
Br31 -0.00023 -0.00038 -0.00029
Br32 -0.00060 0.00031 -0.00071
Ca1 0.00055 0.00047 0.00314

Br22 moved by 0.01500 0.00000 0.00000; energy -249273.989617
O1 0.00036 -0.00029 0.00075
O2 0.00577 -0.00420 -0.00185
O3 0.00727 0.00234 -0.00384
O4 0.00079 0.00244 -0.00100
Pb1 -0.00104 -0.00031 -0.00190
Pb2 -0.00133 0.00045 0.00063
Pb3 -0.00538 -0.00499 0.00139
Pb4 0.00051 -0.00149 -0.00085
Pb5 -0.00001 0.00099 0.00090
Pb6 0.00135 -0.00040 0.00056
Pb7 -0.00093 0.00304 -0.00241
Pb8 -0.00668 0.00140 0.00304
Pb9 0.00038 -0.00279 -0.00137
Pb10 0.01255 0.00507 0.01175
Pb11 0.00027 -0.00233 -0.00066
K1 0.00047 0.00021 0.00081
K2 0.00110 -0.00009 0.00018
K3 -0.00120 -0.00033 0.00020
K4 -0.00063 0.00009 -0.00134
K5 -0.00004 -0.00029 0.00000
K6 0.00112 -0.00071 0.00079
K7 0.00009 0.00018 -0.00004
K8 0.00388 0.00163 -0.00293
K9 0.00016 0.00007 0.00025
K10 0.00820 0.00254 -0.00516
K11 -0.00046 0.00011 -0.00052
K12 -0.00050 -0.00032 0.00024
K13 -0.00007 0.00029 -0.00089
K14 0.00219 -0.00058 0.00016
K15 0.00284 -0.00209 0.00061
K16 0.00023 -0.00023 -0.00030
Br1 0.00188 0.00276 -0.00002
Br2 -0.00085 -0.00162 0.00190
Br3 -0.00168 0.00129 0.00144
Br4 0.00011 0.00039 0.00050
Br5 -0.00014 -0.00082 -0.00044
Br6 -0.00043 -0.00018 0.00010
Br7 -0.00020 0.00145 -0.00145
Br8 0.00073 0.00053 -0.00045
Br9 -0.00120 0.00053 -0.00005
Br10 0.00081 0.00078 0.00053
Br11 0.00014 -0.00014 0.00021
Br12 -0.00002 0.00066 0.00079
Br13 -0.00009 -0.00038 -0.00049
Br14 0.00015 0.00074 -0.00023
Br15 -0.00005 -0.00085 0.00007
Br16 0.00519 -0.00086 -0.00026
Br17 -0.00031 0.00027 0.00072
Br18 0.00032 0.00047 -0.00103
Br19 -0.00037 -0.00006 -0.00069
Br20 -0.00003 0.00033 -0.00024
Br21 0.00083 0.00022 -0.00075
Br22 -0.03580 -0.00246 -0.00363
Br23 0.00035 -0.00040 0.00007
Br24 0.00013 0.00117 0.00014
Br25 -0.00045 0.00097 -0.00047
Br26 0.00078 -0.00099 0.00435
Br27 0.00115 -0.00001 -0.00027
Br28 0.00044 -0.00031 -0.00052
Br29 -0.00170 -0.00030 0.00061
Br30 0.00039 -0.00106 -0.00040
Br31 -0.00140 -0.00088 0.00058
Br32 -0.00039 0.00022 0.00037
Ca1 0.00045 -0.00083 0.00180

Br22 moved by -0.01500 0.00000 0.00000; energy -249273.989609
O1 0.00100 0.00036 -0.00032
O2 -0.00182 0.00972 0.00035
O3 -0.00583 -0.00130 0.00499
O4 0.00094 0.00265 -0.00151
Pb1 -0.00008 -0.00059 -0.00190
Pb2 -0.00120 -0.00030 0.00184
Pb3 0.00336 -0.00090 -0.00055
Pb4 0.00004 -0.00140 -0.00039
Pb5 -0.00071 -0.00085 -0.00027
Pb6 -0.00153 -0.00014 0.00127
Pb7 0.00014 -0.00277 0.00084
Pb8 0.00252 -0.00161 -0.00088
Pb9 -0.00045 -0.00204 0.00191
Pb10 -0.01180 -0.00635 -0.01542
Pb11 -0.00029 -0.00318 -0.00071
K1 0.00041 0.00083 0.00061
K2 0.00020 -0.00014 0.00036
K3 0.00115 -0.00045 -0.00016
K4 0.00003 0.00058 0.00129
K5 0.00025 0.00062 0.00007
K6 0.00123 -0.00078 0.00091
K7 0.00001 0.00019 0.00020
K8 -0.00430 -0.00197 0.00300
K9 0.00036 0.00029 0.00079
K10 -0.00637 -0.00242 0.00555
K11 0.00028 -0.00027 0.00010
K12 0.00009 -0.00034 0.00029
K13 -0.00044 0.00086 -0.00013
K14 -0.00101 0.00021 -0.00027
K15 -0.00253 0.00230 0.00020
K16 -0.00001 -0.00016 0.00051
Br1 -0.00236 -0.00322 -0.00039
Br2 0.00060 0.00239 -0.00204
Br3 0.00110 -0.00131 -0.00272
Br4 0.00007 0.00043 0.00018
Br5 0.00018 -0.00085 -0.00048
Br6 -0.00027 -0.00025 0.00000
Br7 0.00026 -0.00150 0.00001
Br8 0.00026 0.00104 0.00023
Br9 -0.00080 0.00038 -0.00015
Br10 -0.00045 0.00092 0.00142
Br11 -0.00074 -0.00014 -0.00096
Br12 -0.00002 0.00083 0.00056
Br13 -0.00102 -0.00077 -0.00053
Br14 0.00011 0.00137 -0.00052
Br15 0.00016 -0.00022 0.00045
Br16 -0.00576 0.00178 0.00015
Br17 -0.00004 -0.00017 -0.00049
Br18 0.00007 0.00118 0.00019
Br19 -0.00028 -0.00065 -0.00079
Br20 -0.00039 0.00022 -0.00067
Br21 -0.00019 0.00072 -0.00059
Br22 0.03580 0.00237 0.00393
Br23 0.00043 -0.00046 -0.00043
Br24 0.00057 0.00115 0.00027
Br25 -0.00092 -0.00073 0.00034
Br26 -0.00075 0.00137 -0.00252
Br27 -0.00158 -0.00025 -0.00027
Br28 0.00011 0.00110 0.00119
Br29 0.00072 -0.00012 0.00134
Br30 -0.00001 0.00119 0.00071
Br31 0.00115 0.00046 -0.00073
Br32 -0.00081 0.00048 -0.00030
Ca1 0.00119 0.00064 0.00103

Br22 moved by -0.00656 0.01349 0.00001; energy -249273.989678
O1 0.00076 0.00012 0.00000
O2 -0.00102 0.00382 -0.00222
O3 -0.00156 -0.00060 0.00205
O4 0.00088 0.00252 -0.00134
Pb1 -0.00027 -0.00039 -0.00199
Pb2 -0.00110 0.00002 0.00157
Pb3 0.00023 -0.00242 -0.00004
Pb4 0.00014 -0.00138 -0.00046
Pb5 -0.00044 -0.00164 0.00047
Pb6 0.00030 -0.00057 0.00034
Pb7 0.00080 -0.00126 -0.00012
Pb8 0.00027 -0.00020 0.00042
Pb9 -0.00014 -0.00231 0.00070
Pb10 -0.00269 0.00198 -0.00399
Pb11 0.00060 -0.00321 -0.00140
K1 0.00011 0.00022 0.00058
K2 0.00050 0.00011 0.00057
K3 0.00038 -0.00034 -0.00013
K4 -0.00028 0.00128 0.00046
K5 -0.00015 -0.00011 -0.00004
K6 0.00120 -0.00075 0.00091
K7 0.00006 0.00018 0.00016
K8 0.00008 0.00122 -0.00103
K9 0.00012 0.00014 0.00047
K10 -0.00024 0.00052 0.00064
K11 0.00032 -0.00027 0.00001
K12 -0.00017 -0.00031 0.00036
K13 -0.00050 0.00057 -0.00052
K14 -0.00243 0.00537 0.00031
K15 -0.00228 0.00509 0.00017
K16 0.00001 0.00006 0.00046
Br1 -0.00094 -0.00102 -0.00026
Br2 -0.00044 0.00305 -0.00378
Br3 0.00025 0.00092 0.00162
Br4 0.00005 0.00048 0.00036
Br5 0.00017 -0.00072 -0.00059
Br6 -0.00029 -0.00026 -0.00002
Br7 0.00051 0.00042 -0.00077
Br8 0.00003 0.00121 0.00018
Br9 -0.00089 0.00035 0.00003
Br10 0.00002 0.00083 0.00105
Br11 -0.00051 -0.00026 -0.00064
Br12 -0.00030 0.00107 0.00023
Br13 -0.00048 -0.00031 -0.00049
Br14 0.00010 0.00148 -0.00037
Br15 0.00007 -0.00068 0.00026
Br16 -0.00298 0.00068 0.00010
Br17 -0.00015 0.00018 0.00003
Br18 0.00014 0.00069 -0.00030
Br19 -0.00016 -0.00034 -0.00091
Br20 -0.00029 0.00029 -0.00051
Br21 -0.00020 0.00134 -0.00057
Br22 0.01392 -0.02332 0.00638
Br23 0.00045 -0.00051 -0.00009
Br24 0.00006 0.00157 0.00002
Br25 0.00016 0.00092 -0.00037
Br26 -0.00019 0.00038 0.00007
Br27 -0.00074 -0.00023 -0.00032
Br28 -0.00039 0.00075 0.00092
Br29 -0.00009 0.00059 0.00285
Br30 -0.00004 0.00104 0.00056
Br31 -0.00058 0.00256 -0.00362
Br32 -0.00072 0.00038 -0.00013
Ca1 0.00095 -0.00099 0.00169

Br22 moved by 0.00656 -0.01349 -0.00001; energy -249273.989682
O1 0.00060 -0.00005 0.00042
O2 0.00499 0.00178 0.00076
O3 0.00293 0.00162 -0.00086
O4 0.00085 0.00257 -0.00117
Pb1 -0.00085 -0.00051 -0.00181
Pb2 -0.00144 0.00012 0.00090
Pb3 -0.00225 -0.00342 0.00085
Pb4 0.00041 -0.00151 -0.00079
Pb5 -0.00030 0.00177 0.00016
Pb6 -0.00048 0.00003 0.00149
Pb7 -0.00161 0.00149 -0.00145
Pb8 -0.00443 -0.00004 0.00171
Pb9 0.00006 -0.00251 -0.00013
Pb10 0.00253 -0.00346 -0.00045
Pb11 -0.00060 -0.00230 0.00002
K1 0.00076 0.00082 0.00083
K2 0.00080 -0.00034 -0.00004
K3 -0.00043 -0.00044 0.00018
K4 -0.00020 -0.00061 -0.00043
K5 0.00037 0.00044 0.00011
K6 0.00114 -0.00073 0.00080
K7 0.00005 0.00020 0.00000
K8 -0.00026 -0.00139 0.00082
K9 0.00041 0.00022 0.00057
K10 0.00179 -0.00055 0.00009
K11 -0.00049 0.00010 -0.00043
K12 -0.00024 -0.00035 0.00018
K13 -0.00002 0.00058 -0.00049
K14 0.00339 -0.00534 -0.00038
K15 0.00277 -0.00527 0.00061
K16 0.00020 -0.00045 -0.00024
Br1 0.00043 0.00052 -0.00016
Br2 0.00016 -0.00222 0.00355
Br3 -0.00086 -0.00097 -0.00295
Br4 0.00013 0.00034 0.00032
Br5 -0.00012 -0.00096 -0.00033
Br6 -0.00042 -0.00017 0.00013
Br7 -0.00046 -0.00047 -0.00066
Br8 0.00095 0.00036 -0.00039
Br9 -0.00110 0.00055 -0.00022
Br10 0.00034 0.00087 0.00091
Br11 -0.00009 -0.00002 -0.00011
Br12 0.00026 0.00042 0.00113
Br13 -0.00063 -0.00083 -0.00053
Br14 0.00016 0.00064 -0.00038
Br15 0.00004 -0.00040 0.00025
Br16 0.00246 0.00022 -0.00021
Br17 -0.00020 -0.00009 0.00019
Br18 0.00025 0.00095 -0.00054
Br19 -0.00050 -0.00038 -0.00057
Br20 -0.00013 0.00026 -0.00040
Br21 0.00083 -0.00041 -0.00078
Br22 -0.01303 0.02338 -0.00550
Br23 0.00033 -0.00035 -0.00028
Br24 0.00064 0.00074 0.00039
Br25 -0.00151 -0.00068 0.00024
Br26 0.00021 0.00002 0.00171
Br27 0.00032 -0.00003 -0.00022
Br28 0.00095 0.00004 -0.00024
Br29 -0.00088 -0.00099 -0.00086
Br30 0.00043 -0.00089 -0.00024
Br31 0.00035 -0.00304 0.00358
Br32 -0.00048 0.00031 0.00019
Ca1 0.00070 0.00081 0.00114

Br22 moved by -0.00317 -0.00381 0.01416; energy -249273.989597
O1 0.00040 -0.00013 0.00089
O2 0.00265 0.00121 -0.00257
O3 0.00036 0.00040 -0.00395
O4 0.00051 0.00233 -0.00052
Pb1 -0.00031 -0.00038 -0.00260
Pb2 -0.00131 0.00001 0.00014
Pb3 -0.00057 -0.00339 0.00190
Pb4 0.00057 -0.00143 -0.00139
Pb5 0.00017 0.00136 0.00076
Pb6 0.00057 -0.00083 -0.00006
Pb7 -0.00154 0.00074 -0.00037
Pb8 -0.00211 0.00016 0.00296
Pb9 0.00001 -0.00245 -0.00095
Pb10 0.00628 0.00169 0.01044
Pb11 0.00033 -0.00306 -0.00168
K1 0.00053 0.00055 0.00111
K2 0.00066 -0.00017 -0.00043
K3 -0.00011 -0.00048 -0.00008
K4 -0.00041 0.00005 0.00105
K5 0.00017 0.00000 0.00037
K6 0.00122 -0.00073 0.00038
K7 0.00015 0.00019 -0.00039
K8 -0.00650 -0.00428 0.00725
K9 0.00011 0.00011 0.00009
K10 -0.00568 -0.00322 0.00750
K11 -0.00052 0.00005 -0.00046
K12 -0.00020 -0.00030 -0.00010
K13 -0.00034 0.00051 -0.00096
K14 0.00031 -0.00034 0.00111
K15 0.00026 -0.00098 0.00161
K16 0.00008 -0.00025 -0.00061
Br1 0.00058 0.00079 -0.00038
Br2 0.00096 -0.00346 0.00362
Br3 -0.00005 0.00259 0.00239
Br4 0.00002 0.00051 0.00097
Br5 -0.00018 -0.00096 -0.00023
Br6 -0.00029 -0.00028 0.00048
Br7 -0.00011 -0.00047 -0.00136
Br8 0.00064 0.00069 -0.00017
Br9 -0.00082 0.00038 0.00034
Br10 -0.00005 0.00075 0.00067
Br11 -0.00005 -0.00015 0.00008
Br12 0.00036 0.00062 0.00158
Br13 -0.00065 -0.00088 -0.00066
Br14 0.00017 0.00127 -0.00005
Br15 -0.00027 -0.00034 0.00072
Br16 -0.00091 0.00083 -0.00074
Br17 -0.00019 0.00040 0.00075
Br18 0.00006 0.00105 0.00012
Br19 -0.00049 -0.00043 -0.00042
Br20 -0.00026 0.00030 -0.00010
Br21 0.00057 0.00043 -0.00107
Br22 0.00494 0.01200 -0.03619
Br23 0.00052 -0.00044 0.00042
Br24 0.00024 0.00110 0.00042
Br25 -0.00160 -0.00062 -0.00046
Br26 0.00022 -0.00001 0.00220
Br27 -0.00049 -0.00016 -0.00047
Br28 -0.00049 0.00066 0.00001
Br29 -0.00043 0.00091 0.00226
Br30 0.00038 -0.00032 -0.00070
Br31 0.00127 -0.00469 0.00377
Br32 -0.00040 0.00026 0.00044
Ca1 0.00104 0.00067 0.00130

Br22 moved by 0.00317 0.00381 -0.01416; energy -249273.989587
O1 0.00097 0.00020 -0.00046
O2 0.00126 0.00438 0.00107
O3 0.00103 0.00061 0.00511
O4 0.00122 0.00276 -0.00199
Pb1 -0.00081 -0.00052 -0.00120
Pb2 -0.00123 0.00013 0.00233
Pb3 -0.00148 -0.00246 -0.00109
Pb4 -0.00002 -0.00146 0.00015
Pb5 -0.00091 -0.00124 -0.00013
Pb6 -0.00076 0.00030 0.00190
Pb7 0.00072 -0.00051 -0.00118
Pb8 -0.00204 -0.00039 -0.00083
Pb9 -0.00009 -0.00238 0.00152
Pb10 -0.00628 -0.00312 -0.01482
Pb11 -0.00034 -0.00245 0.00031
K1 0.00035 0.00049 0.00030
K2 0.00064 -0.00007 0.00097
K3 0.00007 -0.00030 0.00013
K4 -0.00008 0.00063 -0.00103
K5 0.00005 0.00033 -0.00030
K6 0.00113 -0.00075 0.00133
K7 -0.00005 0.00018 0.00055
K8 0.00590 0.00386 -0.00710
K9 0.00043 0.00025 0.00095
K10 0.00773 0.00339 -0.00719
K11 0.00035 -0.00021 0.00004
K12 -0.00022 -0.00036 0.00063
K13 -0.00018 0.00064 -0.00006
K14 0.00093 -0.00016 -0.00124
K15 0.00003 0.00130 -0.00081
K16 0.00013 -0.00014 0.00082
Br1 -0.00109 -0.00128 -0.00003
Br2 -0.00127 0.00435 -0.00388
Br3 -0.00056 -0.00269 -0.00374
Br4 0.00016 0.00031 -0.00029
Br5 0.00022 -0.00072 -0.00068
Br6 -0.00041 -0.00015 -0.00037
Br7 0.00016 0.00041 -0.00008
Br8 0.00034 0.00088 -0.00004
Br9 -0.00118 0.00052 -0.00053
Br10 0.00042 0.00096 0.00129
Br11 -0.00055 -0.00013 -0.00082
Br12 -0.00040 0.00086 -0.00023
Br13 -0.00046 -0.00026 -0.00035
Br14 0.00009 0.00085 -0.00070
Br15 0.00038 -0.00074 -0.00022
Br16 0.00042 0.00006 0.00063
Br17 -0.00016 -0.00031 -0.00054
Br18 0.00032 0.00060 -0.00095
Br19 -0.00016 -0.00029 -0.00106
Br20 -0.00015 0.00025 -0.00082
Br21 0.00007 0.00051 -0.00027
Br22 -0.00432 -0.01183 0.03720
Br23 0.00026 -0.00042 -0.00078
Br24 0.00046 0.00121 -0.00001
Br25 0.00025 0.00085 0.00034
Br26 -0.00019 0.00040 -0.00042
Br27 0.00006 -0.00010 -0.00008
Br28 0.00105 0.00013 0.00067
Br29 -0.00054 -0.00131 -0.00028
Br30 0.00001 0.00046 0.00102
Br31 -0.00148 0.00411 -0.00377
Br32 -0.00080 0.00043 -0.00038
Ca1 0.00061 -0.00084 0.00154

Br23 moved by 0.01500 0.00000 0.00000; energy -249273.989658
O1 0.00095 -0.00017 -0.00016
O2 0.00163 0.00260 0.00000
O3 0.00050 0.00084 0.00086
O4 0.00199 0.00288 -0.00152
Pb1 -0.00340 -0.00053 -0.00114
Pb2 -0.00276 0.00056 0.00108
Pb3 -0.00106 -0.00308 0.00036
Pb4 -0.00032 -0.00220 -0.00001
Pb5 -0.00125 0.00063 0.00008
Pb6 0.01005 -0.00537 0.01011
Pb7 -0.00050 0.00050 -0.00153
Pb8 -0.00234 -0.00062 -0.00025
Pb9 0.00139 -0.00274 0.00010
Pb10 0.00018 -0.00091 -0.00266
Pb11 -0.00133 -0.00288 -0.00166
K1 0.00053 0.00058 0.00046
K2 0.00069 -0.00051 0.00013
K3 -0.00010 -0.00031 0.00011
K4 -0.00013 0.00021 0.00035
K5 0.00020 0.00022 0.00022
K6 0.00070 -0.00066 0.00101
K7 0.00701 0.00218 -0.00152
K8 -0.00013 -0.00012 -0.00023
K9 0.00453 0.00162 -0.00129
K10 0.00096 -0.00036 0.00008
K11 0.00001 0.00040 0.00004
K12 -0.00008 0.00019 -0.00014
K13 0.00070 0.00026 -0.00132
K14 0.00056 -0.00022 -0.00018
K15 0.00035 0.00022 0.00005
K16 0.00127 0.00018 0.00053
Br1 -0.00033 -0.00017 -0.00006
Br2 -0.00025 0.00020 -0.00034
Br3 -0.00407 0.00165 -0.00032
Br4 0.00098 0.00021 0.00024
Br5 0.00053 -0.00063 -0.00086
Br6 -0.00063 0.00016 -0.00007
Br7 0.00002 -0.00005 -0.00060
Br8 0.00077 0.00070 0.00019
Br9 0.00072 0.00305 0.00167
Br10 0.00064 0.00088 0.00077
Br11 0.00192 -0.00076 -0.00142
Br12 0.00054 0.00087 0.00060
Br13 -0.00036 -0.00056 -0.00084
Br14 0.00093 0.00098 0.00063
Br15 0.00407 0.00252 0.00426
Br16 -0.00006 0.00061 0.00003
Br17 -0.00119 0.00077 -0.00095
Br18 0.00057 0.00102 -0.00026
Br19 -0.00062 -0.00031 -0.00071
Br20 0.00093 -0.00099 -0.00199
Br21 0.00024 0.00023 -0.00057
Br22 0.00036 0.00011 0.00059
Br23 -0.03025 -0.00516 -0.00950
Br24 0.00202 0.00007 -0.00045
Br25 -0.00061 0.00010 0.00003
Br26 -0.00009 0.00023 0.00110
Br27 -0.00013 -0.00027 0.00015
Br28 0.00279 0.00158 0.00343
Br29 -0.00053 -0.00011 0.00135
Br30 0.00020 -0.00002 0.00044
Br31 -0.00014 -0.00023 0.00006
Br32 -0.00058 0.00006 0.00005
Ca1 0.00077 -0.00015 0.00138

Br23 moved by -0.01500 0.00000 0.00000; energy -249273.989647
O1 0.00042 0.00025 0.00058
O2 0.00230 0.00297 -0.00151
O3 0.00089 0.00018 0.00030
O4 -0.00027 0.00222 -0.00099
Pb1 0.00229 -0.00037 -0.00267
Pb2 0.00023 -0.00043 0.00140
Pb3 -0.00099 -0.00278 0.00045
Pb4 0.00087 -0.00070 -0.00124
Pb5 0.00052 -0.00050 0.00056
Pb6 -0.01010 0.00467 -0.00791
Pb7 -0.00032 -0.00026 -0.00003
Pb8 -0.00182 0.00039 0.00240
Pb9 -0.00149 -0.00210 0.00045
Pb10 -0.00034 -0.00055 -0.00172
Pb11 0.00132 -0.00262 0.00029
K1 0.00035 0.00046 0.00095
K2 0.00062 0.00027 0.00041
K3 0.00005 -0.00048 -0.00006
K4 -0.00033 0.00046 -0.00032
K5 0.00001 0.00011 -0.00016
K6 0.00165 -0.00082 0.00070
K7 -0.00647 -0.00163 0.00153
K8 -0.00008 -0.00008 0.00006
K9 -0.00431 -0.00142 0.00252
K10 0.00064 0.00035 0.00062
K11 -0.00019 -0.00057 -0.00047
K12 -0.00034 -0.00085 0.00067
K13 -0.00122 0.00089 0.00032
K14 0.00067 -0.00024 0.00006
K15 -0.00006 0.00008 0.00076
K16 -0.00105 -0.00059 -0.00032
Br1 -0.00017 -0.00032 -0.00034
Br2 -0.00002 0.00059 0.00017
Br3 0.00346 -0.00169 -0.00099
Br4 -0.00080 0.00061 0.00044
Br5 -0.00050 -0.00106 -0.00006
Br6 -0.00008 -0.00060 0.00017
Br7 0.00003 -0.00001 -0.00084
Br8 0.00022 0.00087 -0.00040
Br9 -0.00274 -0.00220 -0.00189
Br10 -0.00028 0.00083 0.00120
Br11 -0.00255 0.00050 0.00069
Br12 -0.00058 0.00062 0.00075
Br13 -0.00074 -0.00058 -0.00017
Br14 -0.00068 0.00113 -0.00140
Br15 -0.00390 -0.00352 -0.00366
Br16 -0.00044 0.00028 -0.00014
Br17 0.00085 -0.00066 0.00115
Br18 -0.00019 0.00062 -0.00058
Br19 -0.00004 -0.00041 -0.00077
Br20 -0.00133 0.00152 0.00106
Br21 0.00039 0.00071 -0.00078
Br22 0.00043 0.00000 0.00031
Br23 0.03080 0.00440 0.00868
Br24 -0.00135 0.00227 0.00086
Br25 -0.00074 0.00013 -0.00015
Br26 0.00012 0.00017 0.00070
Br27 -0.00030 0.00000 -0.00069
Br28 -0.00224 -0.00079 -0.00276
Br29 -0.00044 -0.00031 0.00062
Br30 0.00019 0.00015 -0.00013
Br31 -0.00010 -0.00022 -0.00018
Br32 -0.00062 0.00064 0.00002
Ca1 0.00088 -0.00003 0.00145

Br23 moved by -0.00656 0.01349 0.00001; energy -249273.989710
O1 0.00171 0.00222 -0.00014
O2 0.00233 0.00301 -0.00149
O3 0.00092 0.00009 0.00044
O4 0.00050 0.00295 -0.00129
Pb1 0.00034 0.00028 -0.00247
Pb2 0.00008 -0.00098 0.00154
Pb3 -0.00102 -0.00283 0.00033
Pb4 -0.00094 -0.00250 -0.00107
Pb5 0.00033 -0.00074 0.00070
Pb6 -0.00704 0.00908 -0.00765
Pb7 -0.00036 -0.00047 -0.00011
Pb8 -0.00186 0.00051 0.00243
Pb9 -0.00067 -0.00543 -0.00058
Pb10 -0.00034 -0.00055 -0.00193
Pb11 0.00058 -0.00183 -0.00039
K1 0.00045 0.00053 0.00101
K2 0.00038 -0.00025 0.00041
K3 0.00007 -0.00045 -0.00007
K4 -0.00032 0.00057 -0.00037
K5 -0.00015 0.00007 0.00026
K6 0.00151 -0.00111 0.00073
K7 -0.00194 0.00063 0.00055
K8 -0.00007 -0.00016 0.00008
K9 0.00052 0.00155 -0.00023
K10 0.00068 0.00027 0.00007
K11 0.00025 -0.00092 -0.00035
K12 0.00002 -0.00133 0.00116
K13 -0.00073 0.00216 0.00195
K14 0.00069 -0.00028 -0.00003
K15 -0.00005 0.00009 0.00080
K16 -0.00063 0.00487 0.00192
Br1 -0.00023 -0.00041 -0.00032
Br2 -0.00017 0.00096 0.00060
Br3 0.00303 -0.00184 -0.00124
Br4 -0.00023 0.00025 0.00028
Br5 -0.00019 -0.00071 -0.00021
Br6 0.00115 0.00078 0.00028
Br7 0.00006 0.00000 -0.00098
Br8 0.00043 0.00074 -0.00026
Br9 0.00018 0.00063 0.00049
Br10 0.00008 0.00119 0.00143
Br11 -0.00241 0.00027 0.00061
Br12 -0.00014 0.00067 0.00046
Br13 -0.00053 -0.00061 -0.00026
Br14 -0.00083 0.00081 -0.00144
Br15 0.00224 -0.00133 0.00201
Br16 -0.00044 0.00026 -0.00012
Br17 0.00058 0.00398 -0.00142
Br18 0.00006 0.00087 -0.00050
Br19 0.00014 -0.00037 -0.00159
Br20 -0.00162 0.00097 0.00104
Br21 0.00032 0.00079 -0.00092
Br22 0.00044 -0.00003 0.00037
Br23 0.00937 -0.02021 0.00509
Br24 -0.00141 0.00239 0.00086
Br25 -0.00072 0.00020 -0.00014
Br26 -0.00001 0.00054 0.00140
Br27 -0.00038 0.00007 -0.00074
Br28 -0.00258 -0.00122 -0.00311
Br29 -0.00040 -0.00037 0.00076
Br30 0.00016 0.00016 -0.00008
Br31 0.00000 -0.00013 -0.00021
Br32 -0.00172 0.00145 -0.00025
Ca1 0.00052 0.00017 0.00185

Br23 moved by 0.00656 -0.01349 -0.00001; energy -249273.989728
O1 -0.00037 -0.00218 0.00058
O2 0.00160 0.00256 -0.00002
O3 0.00047 0.00093 0.00072
O4 0.00122 0.00213 -0.00121
Pb1 -0.00144 -0.00118 -0.00133
Pb2 -0.00260 0.00113 0.00094
Pb3 -0.00103 -0.00302 0.00049
Pb4 0.00149 -0.00039 -0.00018
Pb5 -0.00106 0.00087 -0.00006
Pb6 0.00708 -0.00970 0.00988
Pb7 -0.00046 0.00071 -0.00145
Pb8 -0.00231 -0.00073 -0.00029
Pb9 0.00062 0.00057 0.00113
Pb10 0.00018 -0.00092 -0.00246
Pb11 -0.00059 -0.00367 -0.00099
K1 0.00042 0.00051 0.00040
K2 0.00093 0.00001 0.00013
K3 -0.00011 -0.00033 0.00011
K4 -0.00015 0.00010 0.00040
K5 0.00036 0.00026 -0.00019
K6 0.00084 -0.00038 0.00097
K7 0.00203 -0.00024 -0.00039
K8 -0.00013 -0.00004 -0.00026
K9 0.00002 -0.00118 0.00126
K10 0.00092 -0.00028 0.00063
K11 -0.00042 0.00076 -0.00008
K12 -0.00044 0.00066 -0.00062
K13 0.00020 -0.00099 -0.00298
K14 0.00054 -0.00019 -0.00009
K15 0.00034 0.00021 0.00001
K16 0.00082 -0.00486 -0.00151
Br1 -0.00027 -0.00007 -0.00009
Br2 -0.00011 -0.00016 -0.00076
Br3 -0.00364 0.00179 -0.00008
Br4 0.00041 0.00057 0.00040
Br5 0.00022 -0.00096 -0.00071
Br6 -0.00184 -0.00121 -0.00018
Br7 0.00000 -0.00005 -0.00046
Br8 0.00056 0.00083 0.00005
Br9 -0.00217 0.00029 -0.00069
Br10 0.00028 0.00051 0.00053
Br11 0.00178 -0.00055 -0.00134
Br12 0.00009 0.00081 0.00090
Br13 -0.00058 -0.00053 -0.00076
Br14 0.00108 0.00130 0.00066
Br15 -0.00216 0.00022 -0.00153
Br16 -0.00005 0.00063 0.00000
Br17 -0.00095 -0.00397 0.00170
Br18 0.00032 0.00077 -0.00034
Br19 -0.00080 -0.00036 0.00011
Br20 0.00123 -0.00043 -0.00198
Br21 0.00032 0.00015 -0.00043
Br22 0.00036 0.00014 0.00053
Br23 -0.00870 0.01909 -0.00605
Br24 0.00209 -0.00005 -0.00045
Br25 -0.00064 0.00003 0.00002
Br26 0.00004 -0.00015 0.00038
Br27 -0.00004 -0.00033 0.00020
Br28 0.00313 0.00201 0.00379
Br29 -0.00058 -0.00004 0.00121
Br30 0.00023 -0.00002 0.00039
Br31 -0.00023 -0.00032 0.00009
Br32 0.00052 -0.00076 0.00031
Ca1 0.00113 -0.00035 0.00098

Br23 moved by -0.00317 -0.00381 0.01416; energy -249273.989601
O1 0.00159 0.00091 -0.00086
O2 0.00126 0.00234 0.00096
O3 0.00019 0.00102 0.00131
O4 0.00110 0.00285 -0.00316
Pb1 -0.00110 -0.00102 0.00012
Pb2 -0.00156 0.00023 0.00262
Pb3 -0.00094 -0.00311 -0.00066
Pb4 0.00058 -0.00090 0.00158
Pb5 -0.00143 0.00089 -0.00098
Pb6 0.00346 -0.00672 0.01829
Pb7 -0.00037 0.00069 -0.00263
Pb8 -0.00230 -0.00103 -0.00165
Pb9 -0.00080 -0.00467 0.00254
Pb10 0.00017 -0.00111 -0.00348
Pb11 -0.00072 -0.00331 -0.00111
K1 0.00029 0.00058 -0.00016
K2 0.00092 -0.00010 0.00014
K3 -0.00002 -0.00062 -0.00066
K4 0.00013 -0.00009 -0.00030
K5 0.00041 0.00068 -0.00043
K6 0.00110 -0.00067 0.00197
K7 -0.00142 -0.00031 0.00196
K8 -0.00010 0.00003 -0.00072
K9 -0.00449 -0.00232 0.00486
K10 0.00077 -0.00049 0.00009
K11 -0.00010 0.00045 0.00001
K12 -0.00061 0.00070 -0.00024
K13 -0.00053 0.00087 0.00236
K14 0.00056 -0.00024 -0.00061
K15 0.00023 0.00031 -0.00065
K16 -0.00022 0.00178 0.00283
Br1 -0.00042 0.00014 0.00097
Br2 -0.00013 0.00023 -0.00007
Br3 -0.00187 0.00026 0.00205
Br4 0.00003 0.00034 -0.00081
Br5 0.00049 -0.00122 -0.00071
Br6 -0.00150 -0.00123 -0.00092
Br7 -0.00001 -0.00017 0.00023
Br8 0.00049 0.00076 0.00043
Br9 -0.00018 0.00162 -0.00045
Br10 0.00016 0.00088 0.00102
Br11 -0.00073 0.00033 -0.00097
Br12 -0.00061 0.00046 0.00075
Br13 -0.00072 -0.00059 -0.00045
Br14 0.00150 0.00094 0.00072
Br15 0.00237 0.00164 0.00011
Br16 0.00001 0.00069 0.00040
Br17 -0.00060 -0.00420 0.00003
Br18 0.00015 0.00101 -0.00013
Br19 -0.00122 -0.00104 0.00132
Br20 -0.00218 0.00221 0.00053
Br21 0.00020 0.00000 -0.00009
Br22 0.00063 0.00028 0.00114
Br23 -0.00080 0.00871 -0.03746
Br24 0.00467 -0.00203 -0.00097
Br25 -0.00040 -0.00007 0.00043
Br26 0.00008 0.00046 0.00121
Br27 0.00009 -0.00037 0.00068
Br28 0.00410 0.00248 0.00531
Br29 -0.00038 0.00004 0.00165
Br30 0.00014 0.00008 0.00109
Br31 -0.00037 -0.00042 0.00038
Br32 -0.00073 0.00035 -0.00070
Ca1 0.00163 -0.00020 -0.00006

Br23 moved by 0.00317 0.00381 -0.01416; energy -249273.989608
O1 -0.00022 -0.00083 0.00128
O2 0.00267 0.00323 -0.00247
O3 0.00121 0.00001 -0.00015
O4 0.00063 0.00224 0.00065
Pb1 -0.00002 0.00011 -0.00392
Pb2 -0.00098 -0.00009 -0.00017
Pb3 -0.00111 -0.00274 0.00149
Pb4 -0.00003 -0.00199 -0.00283
Pb5 0.00069 -0.00075 0.00161
Pb6 -0.00309 0.00585 -0.01558
Pb7 -0.00044 -0.00045 0.00107
Pb8 -0.00188 0.00080 0.00378
Pb9 0.00072 -0.00018 -0.00200
Pb10 -0.00032 -0.00035 -0.00091
Pb11 0.00071 -0.00219 -0.00028
K1 0.00059 0.00045 0.00158
K2 0.00038 -0.00014 0.00039
K3 -0.00003 -0.00017 0.00071
K4 -0.00059 0.00076 0.00034
K5 -0.00020 -0.00034 0.00051
K6 0.00124 -0.00081 -0.00026
K7 0.00168 0.00073 -0.00183
K8 -0.00011 -0.00023 0.00054
K9 0.00476 0.00256 -0.00372
K10 0.00083 0.00047 0.00061
K11 -0.00007 -0.00061 -0.00044
K12 0.00020 -0.00136 0.00077
K13 -0.00001 0.00018 -0.00370
K14 0.00067 -0.00023 0.00049
K15 0.00006 -0.00001 0.00146
K16 0.00044 -0.00216 -0.00263
Br1 -0.00007 -0.00063 -0.00138
Br2 -0.00014 0.00056 -0.00009
Br3 0.00129 -0.00032 -0.00330
Br4 0.00015 0.00048 0.00150
Br5 -0.00044 -0.00046 -0.00021
Br6 0.00080 0.00080 0.00103
Br7 0.00006 0.00012 -0.00167
Br8 0.00050 0.00081 -0.00063
Br9 -0.00179 -0.00071 0.00028
Br10 0.00021 0.00082 0.00093
Br11 0.00014 -0.00061 0.00022
Br12 0.00057 0.00103 0.00061
Br13 -0.00038 -0.00055 -0.00056
Br14 -0.00126 0.00118 -0.00148
Br15 -0.00227 -0.00272 0.00036
Br16 -0.00050 0.00021 -0.00052
Br17 0.00024 0.00422 0.00022
Br18 0.00024 0.00063 -0.00070
Br19 0.00057 0.00033 -0.00283
Br20 0.00178 -0.00168 -0.00144
Br21 0.00043 0.00094 -0.00125
Br22 0.00016 -0.00017 -0.00024
Br23 0.00104 -0.00897 0.03647
Br24 -0.00393 0.00431 0.00137
Br25 -0.00096 0.00030 -0.00056
Br26 -0.00005 -0.00007 0.00060
Br27 -0.00052 0.00010 -0.00122
Br28 -0.00353 -0.00168 -0.00460
Br29 -0.00060 -0.00045 0.00032
Br30 0.00025 0.00005 -0.00078
Br31 0.00013 -0.00003 -0.00050
Br32 -0.00048 0.00034 0.00077
Ca1 0.00000 0.00002 0.00289

Br24 moved by 0.01500 0.00000 0.00000; energy -249273.989585
O1 0.00109 0.00106 0.00014
O2 0.00187 0.00298 -0.00080
O3 0.00077 -0.00006 0.00070
O4 0.00035 0.00279 -0.00169
Pb1 0.00078 -0.00283 -0.00135
Pb2 -0.00154 -0.00085 0.00111
Pb3 -0.00300 -0.00217 0.00035
Pb4 -0.00047 -0.00084 -0.00043
Pb5 0.00434 -0.00087 0.00625
Pb6 0.00984 -0.00686 0.00154
Pb7 -0.00006 -0.00073 -0.00170
Pb8 -0.00161 -0.00023 0.00162
Pb9 -0.00073 -0.00346 -0.00152
Pb10 0.00017 -0.00037 -0.00248
Pb11 -0.00026 -0.00279 -0.00068
K1 0.00029 0.00035 0.00014
K2 0.00060 -0.00013 0.00016
K3 0.00002 -0.00042 -0.00016
K4 -0.00085 0.00079 0.00027
K5 -0.00144 -0.00082 0.00021
K6 0.00466 -0.00202 -0.00387
K7 0.00074 0.00047 -0.00038
K8 -0.00017 -0.00007 -0.00007
K9 -0.00144 -0.00044 0.00063
K10 0.00082 0.00104 0.00087
K11 0.00269 0.00161 -0.00064
K12 -0.00013 -0.00019 0.00005
K13 -0.00033 0.00040 -0.00120
K14 0.00109 0.00006 -0.00032
K15 0.00057 0.00004 0.00112
K16 -0.00001 0.00102 0.00038
Br1 -0.00014 -0.00020 0.00011
Br2 -0.00105 -0.00159 -0.00028
Br3 0.00739 -0.00160 -0.00804
Br4 0.00106 0.00201 -0.00088
Br5 0.00982 -0.00457 0.00118
Br6 -0.00020 -0.00074 0.00013
Br7 0.00030 0.00015 -0.00079
Br8 0.00041 0.00077 0.00002
Br9 -0.00042 0.00047 0.00009
Br10 0.00036 0.00097 0.00071
Br11 0.00019 0.00003 -0.00044
Br12 -0.00007 0.00081 0.00083
Br13 0.00122 0.00203 -0.00070
Br14 0.00037 0.00111 -0.00012
Br15 -0.00274 -0.00459 0.00065
Br16 0.00015 0.00002 0.00001
Br17 0.00223 0.00106 0.00078
Br18 0.00023 0.00079 -0.00053
Br19 -0.00042 -0.00042 -0.00046
Br20 -0.00059 0.00040 0.00017
Br21 0.00056 0.00110 -0.00176
Br22 0.00018 -0.00037 0.00017
Br23 0.00206 -0.00155 0.00442
Br24 -0.03989 0.01751 -0.00265
Br25 0.00338 -0.00288 0.00277
Br26 -0.00002 0.00067 0.00162
Br27 -0.00016 0.00000 -0.00023
Br28 -0.00150 -0.00043 -0.00146
Br29 -0.00049 -0.00023 0.00117
Br30 -0.00076 0.00107 0.00260
Br31 -0.00024 -0.00022 -0.00004
Br32 -0.00077 0.00212 0.00147
Ca1 0.00090 -0.00016 0.00120

Br24 moved by -0.01500 0.00000 0.00000; energy -249273.989573
O1 0.00028 -0.00100 0.00027
O2 0.00207 0.00258 -0.00070
O3 0.00062 0.00108 0.00046
O4 0.00139 0.00228 -0.00082
Pb1 -0.00191 0.00197 -0.00245
Pb2 -0.00100 0.00100 0.00137
Pb3 0.00096 -0.00369 0.00047
Pb4 0.00100 -0.00204 -0.00079
Pb5 -0.00483 0.00093 -0.00514
Pb6 -0.01061 0.00691 0.00036
Pb7 -0.00076 0.00097 0.00013
Pb8 -0.00255 0.00000 0.00053
Pb9 0.00063 -0.00135 0.00209
Pb10 -0.00033 -0.00109 -0.00191
Pb11 0.00026 -0.00271 -0.00069
K1 0.00059 0.00069 0.00128
K2 0.00070 -0.00011 0.00037
K3 -0.00007 -0.00037 0.00020
K4 0.00039 -0.00012 -0.00024
K5 0.00165 0.00116 -0.00015
K6 -0.00226 0.00049 0.00539
K7 -0.00064 -0.00009 0.00054
K8 -0.00003 -0.00013 -0.00011
K9 0.00199 0.00079 0.00041
K10 0.00077 -0.00106 -0.00019
K11 -0.00296 -0.00191 0.00026
K12 -0.00028 -0.00047 0.00049
K13 -0.00019 0.00075 0.00019
K14 0.00013 -0.00053 0.00020
K15 -0.00028 0.00026 -0.00031
K16 0.00024 -0.00143 -0.00017
Br1 -0.00036 -0.00028 -0.00052
Br2 0.00076 0.00240 0.00010
Br3 -0.00807 0.00156 0.00682
Br4 -0.00088 -0.00118 0.00154
Br5 -0.00950 0.00276 -0.00203
Br6 -0.00052 0.00031 -0.00003
Br7 -0.00024 -0.00021 -0.00064
Br8 0.00057 0.00080 -0.00023
Br9 -0.00158 0.00043 -0.00029
Br10 0.00001 0.00073 0.00125
Br11 -0.00079 -0.00030 -0.00031
Br12 0.00003 0.00068 0.00052
Br13 -0.00234 -0.00320 -0.00030
Br14 -0.00011 0.00100 -0.00064
Br15 0.00290 0.00358 -0.00015
Br16 -0.00064 0.00087 -0.00012
Br17 -0.00265 -0.00099 -0.00058
Br18 0.00015 0.00086 -0.00031
Br19 -0.00023 -0.00030 -0.00102
Br20 0.00018 0.00014 -0.00108
Br21 0.00008 -0.00017 0.00042
Br22 0.00062 0.00049 0.00073
Br23 -0.00131 0.00070 -0.00485
Br24 0.04081 -0.01547 0.00261
Br25 -0.00475 0.00312 -0.00290
Br26 0.00005 -0.00028 0.00017
Br27 -0.00026 -0.00027 -0.00031
Br28 0.00208 0.00119 0.00212
Br29 -0.00049 -0.00018 0.00080
Br30 0.00115 -0.00093 -0.00228
Br31 0.00001 -0.00023 -0.00007
Br32 -0.00040 -0.00142 -0.00138
Ca1 0.00074 -0.00002 0.00163

Br24 moved by -0.00656 0.01349 0.00001; energy -249273.989590
O1 0.00072 -0.00030 0.00017
O2 0.00194 0.00261 -0.00029
O3 0.00070 0.00150 0.00060
O4 0.00137 0.00352 -0.00228
Pb1 -0.00275 -0.00156 -0.00161
Pb2 -0.00209 -0.00040 0.00163
Pb3 0.00026 -0.00394 0.00051
Pb4 0.00084 -0.00266 -0.00072
Pb5 -0.00079 0.00428 -0.00159
Pb6 -0.01221 0.01101 0.00069
Pb7 -0.00069 0.00084 -0.00028
Pb8 -0.00303 -0.00036 -0.00026
Pb9 -0.00081 -0.00110 0.00090
Pb10 -0.00019 -0.00113 -0.00215
Pb11 0.00008 -0.00252 -0.00030
K1 0.00056 0.00067 0.00117
K2 0.00068 -0.00013 0.00031
K3 -0.00006 -0.00035 0.00011
K4 0.00028 -0.00063 -0.00015
K5 0.00129 0.00134 -0.00002
K6 -0.00136 0.00050 0.00416
K7 -0.00041 -0.00035 0.00084
K8 -0.00005 -0.00015 -0.00016
K9 0.00152 0.00098 0.00047
K10 0.00108 -0.00131 -0.00005
K11 -0.00041 0.00155 -0.00079
K12 -0.00007 -0.00060 0.00013
K13 -0.00021 0.00082 0.00013
K14 0.00027 -0.00048 0.00048
K15 -0.00014 0.00057 -0.00041
K16 0.00061 -0.00233 -0.00026
Br1 -0.00033 -0.00027 -0.00045
Br2 -0.00041 0.00349 -0.00187
Br3 -0.00956 0.00223 0.00818
Br4 0.00085 0.00044 -0.00025
Br5 -0.00794 0.00108 -0.00177
Br6 -0.00072 0.00032 -0.00001
Br7 -0.00014 -0.00027 -0.00061
Br8 0.00052 0.00081 -0.00028
Br9 -0.00116 0.00019 -0.00018
Br10 0.00029 0.00154 0.00151
Br11 0.00014 0.00051 -0.00035
Br12 0.00013 0.00079 0.00064
Br13 -0.00252 -0.00397 0.00009
Br14 -0.00003 0.00110 -0.00062
Br15 0.00237 0.00262 -0.00006
Br16 -0.00045 0.00094 -0.00011
Br17 -0.00114 -0.00197 -0.00051
Br18 0.00011 0.00079 -0.00026
Br19 -0.00027 -0.00026 -0.00097
Br20 0.00007 -0.00008 -0.00100
Br21 0.00077 -0.00012 -0.00065
Br22 0.00051 0.00067 0.00064
Br23 -0.00135 0.00081 -0.00529
Br24 0.03323 -0.02823 -0.00434
Br25 -0.00384 0.00244 -0.00230
Br26 0.00010 -0.00014 0.00065
Br27 -0.00020 -0.00026 -0.00012
Br28 0.00109 0.00367 0.00572
Br29 -0.00042 -0.00021 0.00076
Br30 0.00097 -0.00084 -0.00178
Br31 -0.00003 -0.00021 -0.00005
Br32 0.00168 0.00247 0.00307
Ca1 0.00072 0.00000 0.00159

Br24 moved by 0.00656 -0.01349 -0.00001; energy -249273.989568
O1 0.00065 0.00036 0.00025
O2 0.00199 0.00295 -0.00121
O3 0.00070 -0.00047 0.00056
O4 0.00037 0.00156 -0.00024
Pb1 0.00162 0.00069 -0.00219
Pb2 -0.00045 0.00055 0.00084
Pb3 -0.00230 -0.00193 0.00031
Pb4 -0.00030 -0.00024 -0.00051
Pb5 0.00022 -0.00416 0.00245
Pb6 0.01107 -0.01088 0.00121
Pb7 -0.00012 -0.00059 -0.00128
Pb8 -0.00115 0.00013 0.00239
Pb9 0.00072 -0.00372 -0.00033
Pb10 0.00002 -0.00033 -0.00224
Pb11 -0.00009 -0.00299 -0.00107
K1 0.00031 0.00037 0.00025
K2 0.00063 -0.00010 0.00023
K3 0.00001 -0.00043 -0.00006
K4 -0.00073 0.00130 0.00019
K5 -0.00106 -0.00099 0.00008
K6 0.00375 -0.00197 -0.00257
K7 0.00051 0.00072 -0.00067
K8 -0.00016 -0.00005 -0.00002
K9 -0.00097 -0.00062 0.00058
K10 0.00051 0.00128 0.00074
K11 0.00017 -0.00176 0.00038
K12 -0.00034 -0.00006 0.00040
K13 -0.00030 0.00033 -0.00114
K14 0.00095 0.00000 -0.00060
K15 0.00042 -0.00026 0.00121
K16 -0.00039 0.00193 0.00048
Br1 -0.00017 -0.00021 0.00003
Br2 0.00015 -0.00273 0.00176
Br3 0.00882 -0.00224 -0.00933
Br4 -0.00068 0.00036 0.00094
Br5 0.00814 -0.00277 0.00090
Br6 0.00000 -0.00075 0.00012
Br7 0.00019 0.00021 -0.00082
Br8 0.00046 0.00076 0.00007
Br9 -0.00084 0.00070 -0.00002
Br10 0.00007 0.00017 0.00045
Br11 -0.00074 -0.00078 -0.00040
Br12 -0.00017 0.00069 0.00072
Br13 0.00140 0.00281 -0.00111
Br14 0.00029 0.00101 -0.00014
Br15 -0.00223 -0.00367 0.00057
Br16 -0.00005 -0.00004 0.00000
Br17 0.00079 0.00202 0.00071
Br18 0.00027 0.00086 -0.00057
Br19 -0.00039 -0.00046 -0.00051
Br20 -0.00048 0.00063 0.00008
Br21 -0.00012 0.00106 -0.00070
Br22 0.00030 -0.00055 0.00027
Br23 0.00211 -0.00166 0.00485
Br24 -0.03169 0.02987 0.00435
Br25 0.00244 -0.00218 0.00214
Br26 -0.00007 0.00053 0.00114
Br27 -0.00022 -0.00001 -0.00042
Br28 -0.00052 -0.00283 -0.00494
Br29 -0.00056 -0.00021 0.00121
Br30 -0.00058 0.00097 0.00208
Br31 -0.00020 -0.00024 -0.00007
Br32 -0.00290 -0.00178 -0.00303
Ca1 0.00093 -0.00018 0.00124

Br24 moved by -0.00317 -0.00381 0.01416; energy -249273.989609
O1 0.00147 0.00014 -0.00010
O2 0.00174 0.00276 -0.00005
O3 0.00057 -0.00022 0.00114
O4 0.00129 0.00191 -0.00177
Pb1 0.00011 0.00192 0.00039
Pb2 -0.00196 0.00055 0.00122
Pb3 -0.00271 -0.00173 0.00022
Pb4 -0.00010 -0.00102 0.00037
Pb5 0.00606 -0.00420 0.02063
Pb6 -0.00620 0.00387 0.00503
Pb7 -0.00002 -0.00049 -0.00252
Pb8 -0.00227 -0.00027 0.00045
Pb9 -0.00162 -0.00283 -0.00051
Pb10 0.00025 -0.00049 -0.00327
Pb11 0.00047 -0.00265 -0.00238
K1 0.00036 0.00038 -0.00008
K2 0.00072 -0.00016 -0.00005
K3 -0.00007 -0.00050 -0.00066
K4 -0.00036 0.00061 0.00025
K5 -0.00042 -0.00019 0.00057
K6 -0.00296 0.00066 0.00850
K7 -0.00030 0.00109 -0.00034
K8 -0.00013 -0.00015 -0.00045
K9 0.00049 0.00007 0.00104
K10 0.00070 0.00047 0.00086
K11 -0.00193 -0.00283 0.00205
K12 -0.00015 -0.00061 -0.00027
K13 -0.00047 0.00071 -0.00083
K14 0.00090 0.00009 -0.00070
K15 0.00047 -0.00004 0.00037
K16 0.00018 -0.00030 0.00075
Br1 -0.00006 -0.00013 0.00052
Br2 -0.00016 -0.00179 0.00004
Br3 0.00248 -0.00106 -0.00297
Br4 -0.00199 -0.00189 0.00166
Br5 0.00063 -0.00068 -0.00377
Br6 -0.00069 0.00005 -0.00007
Br7 0.00019 0.00011 -0.00036
Br8 0.00061 0.00064 0.00054
Br9 -0.00093 0.00030 0.00017
Br10 0.00020 0.00011 -0.00015
Br11 -0.00079 -0.00040 -0.00096
Br12 0.00013 0.00072 0.00136
Br13 0.00110 0.00287 -0.00188
Br14 0.00003 0.00094 -0.00001
Br15 0.00036 -0.00027 -0.00015
Br16 0.00024 0.00003 0.00027
Br17 0.00020 0.00036 -0.00028
Br18 0.00002 0.00094 0.00030
Br19 -0.00033 -0.00036 -0.00035
Br20 0.00035 0.00007 0.00124
Br21 -0.00047 0.00030 -0.00018
Br22 0.00038 -0.00020 0.00063
Br23 -0.00030 -0.00002 -0.00148
Br24 0.00170 -0.00172 -0.03838
Br25 0.00405 -0.00340 0.00317
Br26 0.00005 0.00071 0.00191
Br27 -0.00008 -0.00003 0.00020
Br28 -0.00061 0.00375 0.00246
Br29 -0.00094 -0.00013 0.00176
Br30 -0.00069 0.00097 0.00254
Br31 -0.00026 -0.00027 0.00025
Br32 0.00081 0.00295 0.00157
Ca1 0.00063 -0.00003 0.00049

Br24 moved by 0.00317 0.00381 -0.01416; energy -249273.989615
O1 -0.00012 -0.00007 0.00054
O2 0.00219 0.00281 -0.00146
O3 0.00083 0.00123 0.00003
O4 0.00043 0.00319 -0.00073
Pb1 -0.00122 -0.00283 -0.00421
Pb2 -0.00056 -0.00042 0.00125
Pb3 0.00065 -0.00412 0.00060
Pb4 0.00066 -0.00187 -0.00163
Pb5 -0.00614 0.00418 -0.01918
Pb6 0.00606 -0.00440 -0.00326
Pb7 -0.00079 0.00073 0.00095
Pb8 -0.00190 0.00006 0.00170
Pb9 0.00155 -0.00199 0.00105
Pb10 -0.00040 -0.00097 -0.00111
Pb11 -0.00049 -0.00286 0.00101
K1 0.00051 0.00066 0.00149
K2 0.00058 -0.00008 0.00058
K3 0.00002 -0.00028 0.00071
K4 -0.00011 0.00007 -0.00021
K5 0.00063 0.00051 -0.00049
K6 0.00560 -0.00229 -0.00724
K7 0.00041 -0.00073 0.00050
K8 -0.00007 -0.00005 0.00028
K9 0.00003 0.00029 -0.00001
K10 0.00090 -0.00048 -0.00016
K11 0.00167 0.00256 -0.00246
K12 -0.00026 -0.00005 0.00081
K13 -0.00005 0.00044 -0.00019
K14 0.00033 -0.00055 0.00058
K15 -0.00017 0.00034 0.00045
K16 0.00003 -0.00009 -0.00054
Br1 -0.00044 -0.00035 -0.00093
Br2 -0.00011 0.00255 -0.00019
Br3 -0.00300 0.00100 0.00158
Br4 0.00222 0.00276 -0.00102
Br5 -0.00063 -0.00098 0.00282
Br6 -0.00001 -0.00049 0.00018
Br7 -0.00014 -0.00017 -0.00108
Br8 0.00038 0.00093 -0.00075
Br9 -0.00106 0.00060 -0.00036
Br10 0.00017 0.00160 0.00210
Br11 0.00019 0.00013 0.00021
Br12 -0.00017 0.00077 -0.00001
Br13 -0.00219 -0.00397 0.00085
Br14 0.00023 0.00118 -0.00074
Br15 -0.00028 -0.00083 0.00067
Br16 -0.00073 0.00086 -0.00038
Br17 -0.00053 -0.00026 0.00051
Br18 0.00036 0.00070 -0.00114
Br19 -0.00033 -0.00036 -0.00113
Br20 -0.00077 0.00048 -0.00218
Br21 0.00110 0.00063 -0.00116
Br22 0.00041 0.00030 0.00027
Br23 0.00109 -0.00085 0.00117
Br24 -0.00203 0.00443 0.03849
Br25 -0.00537 0.00359 -0.00327
Br26 -0.00002 -0.00031 -0.00011
Br27 -0.00035 -0.00023 -0.00074
Br28 0.00116 -0.00290 -0.00175
Br29 -0.00003 -0.00029 0.00021
Br30 0.00107 -0.00083 -0.00223
Br31 0.00002 -0.00018 -0.00037
Br32 -0.00202 -0.00227 -0.00149
Ca1 0.00102 -0.00015 0.00234

Br25 moved by 0.01500 0.00000 0.00000; energy -249273.989636
O1 0.00075 -0.00003 0.00037
O2 0.00193 0.00096 -0.00010
O3 -0.00234 -0.00707 0.00207
O4 0.00076 0.00255 -0.00127
Pb1 -0.00062 0.00100 -0.00121
Pb2 -0.00151 0.00005 0.00095
Pb3 0.00817 0.00043 0.00159
Pb4 0.00072 -0.00178 -0.00040
Pb5 0.00152 0.00168 -0.00456
Pb6 -0.00184 0.00080 0.00147
Pb7 -0.00087 0.00166 0.00033
Pb8 -0.00134 0.00452 0.00194
Pb9 -0.00034 -0.00238 -0.00011
Pb10 0.00252 -0.00017 -0.00353
Pb11 -0.00058 -0.00266 -0.00106
K1 0.00181 0.00050 0.00114
K2 0.00062 -0.00016 0.00006
K3 -0.00007 -0.00019 -0.00087
K4 -0.00102 0.00042 0.00105
K5 0.00513 0.00281 -0.00252
K6 0.00144 -0.00083 0.00019
K7 0.00005 0.00026 -0.00016
K8 -0.00059 0.00006 -0.00050
K9 0.00043 0.00026 0.00042
K10 0.00198 -0.00019 0.00083
K11 -0.00112 -0.00025 0.00011
K12 -0.00012 -0.00035 -0.00001
K13 0.00003 0.00061 -0.00092
K14 -0.00235 -0.00127 0.00091
K15 -0.00047 -0.00008 0.00058
K16 0.00021 -0.00050 -0.00038
Br1 -0.00052 0.00011 0.00245
Br2 0.00338 0.00245 0.00282
Br3 0.00025 0.00026 -0.00129
Br4 0.00009 0.00017 0.00032
Br5 -0.00161 -0.00047 0.00025
Br6 -0.00053 -0.00019 0.00021
Br7 0.00193 0.00252 0.00110
Br8 0.00115 0.00091 0.00020
Br9 -0.00088 0.00037 0.00007
Br10 0.00052 -0.00048 -0.00162
Br11 0.00009 -0.00014 -0.00035
Br12 0.00021 0.00083 0.00104
Br13 -0.00214 -0.00229 -0.00103
Br14 0.00013 0.00108 -0.00033
Br15 -0.00020 -0.00071 0.00031
Br16 0.00659 -0.00578 0.00183
Br17 0.00005 0.00015 -0.00005
Br18 0.00031 0.00093 -0.00004
Br19 -0.00049 -0.00017 -0.00034
Br20 -0.00013 0.00018 0.00018
Br21 0.00243 0.00171 -0.00190
Br22 0.00064 0.00110 -0.00020
Br23 0.00045 -0.00045 0.00012
Br24 0.00440 -0.00036 0.00568
Br25 -0.03218 0.00365 -0.00490
Br26 0.00002 -0.00017 0.00109
Br27 -0.00069 -0.00065 -0.00005
Br28 0.00033 -0.00100 -0.00066
Br29 -0.00036 -0.00004 0.00046
Br30 0.00379 -0.00400 -0.00265
Br31 0.00041 -0.00008 0.00018
Br32 -0.00032 0.00050 0.00040
Ca1 0.00000 -0.00062 0.00028

Br25 moved by -0.01500 0.00000 0.00000; energy -249273.989660
O1 0.00061 0.00009 0.00005
O2 0.00198 0.00463 -0.00139
O3 0.00364 0.00806 -0.00091
O4 0.00096 0.00255 -0.00124
Pb1 -0.00050 -0.00189 -0.00259
Pb2 -0.00102 0.00009 0.00152
Pb3 -0.00938 -0.00657 -0.00061
Pb4 -0.00016 -0.00112 -0.00085
Pb5 -0.00248 -0.00138 0.00502
Pb6 0.00166 -0.00135 0.00036
Pb7 0.00005 -0.00142 -0.00190
Pb8 -0.00281 -0.00472 0.00020
Pb9 0.00026 -0.00245 0.00067
Pb10 -0.00266 -0.00134 -0.00085
Pb11 0.00056 -0.00285 -0.00032
K1 -0.00093 0.00054 0.00029
K2 0.00068 -0.00007 0.00047
K3 0.00002 -0.00059 0.00091
K4 0.00056 0.00026 -0.00101
K5 -0.00470 -0.00229 0.00241
K6 0.00090 -0.00065 0.00151
K7 0.00006 0.00011 0.00032
K8 0.00038 -0.00025 0.00032
K9 0.00010 0.00010 0.00062
K10 -0.00039 0.00019 -0.00013
K11 0.00095 0.00009 -0.00053
K12 -0.00029 -0.00031 0.00054
K13 -0.00054 0.00054 -0.00009
K14 0.00352 0.00080 -0.00103
K15 0.00077 0.00038 0.00023
K16 0.00001 0.00011 0.00059
Br1 0.00001 -0.00059 -0.00283
Br2 -0.00371 -0.00169 -0.00306
Br3 -0.00084 -0.00031 -0.00002
Br4 0.00009 0.00065 0.00037
Br5 0.00167 -0.00122 -0.00112
Br6 -0.00018 -0.00024 -0.00011
Br7 -0.00187 -0.00254 -0.00251
Br8 -0.00016 0.00067 -0.00040
Br9 -0.00112 0.00052 -0.00027
Br10 -0.00016 0.00218 0.00356
Br11 -0.00069 -0.00014 -0.00039
Br12 -0.00025 0.00065 0.00031
Br13 0.00106 0.00114 0.00003
Br14 0.00013 0.00104 -0.00043
Br15 0.00031 -0.00036 0.00020
Br16 -0.00697 0.00657 -0.00191
Br17 -0.00040 -0.00006 0.00026
Br18 0.00007 0.00072 -0.00079
Br19 -0.00017 -0.00055 -0.00114
Br20 -0.00029 0.00036 -0.00109
Br21 -0.00179 -0.00076 0.00055
Br22 0.00017 -0.00098 0.00110
Br23 0.00032 -0.00041 -0.00049
Br24 -0.00373 0.00268 -0.00531
Br25 0.03010 -0.00344 0.00487
Br26 0.00001 0.00056 0.00071
Br27 0.00027 0.00038 -0.00048
Br28 0.00021 0.00179 0.00134
Br29 -0.00061 -0.00037 0.00150
Br30 -0.00346 0.00421 0.00302
Br31 -0.00065 -0.00037 -0.00030
Br32 -0.00088 0.00019 -0.00034
Ca1 0.00166 0.00044 0.00255

Br25 moved by -0.00656 0.01349 0.00001; energy -249273.989638
O1 0.00066 0.00010 -0.00001
O2 0.00141 0.00571 -0.00126
O3 -0.00148 0.01025 -0.00180
O4 0.00096 0.00258 -0.00137
Pb1 -0.00023 -0.00219 -0.00231
Pb2 -0.00112 0.00009 0.00152
Pb3 -0.00372 -0.00349 -0.00032
Pb4 -0.00016 -0.00091 -0.00079
Pb5 -0.00039 0.00168 0.00489
Pb6 0.00143 -0.00182 0.00033
Pb7 0.00001 -0.00167 -0.00141
Pb8 -0.00168 -0.00558 -0.00015
Pb9 0.00020 -0.00236 0.00092
Pb10 -0.00128 -0.00367 0.00072
Pb11 0.00013 -0.00262 0.00005
K1 -0.00048 0.00249 0.00259
K2 0.00066 -0.00014 0.00048
K3 0.00008 -0.00058 0.00083
K4 0.00003 -0.00023 -0.00094
K5 -0.00008 0.00167 -0.00081
K6 0.00092 -0.00064 0.00162
K7 0.00006 0.00010 0.00024
K8 0.00013 -0.00074 0.00029
K9 0.00005 -0.00002 0.00086
K10 0.00019 0.00924 0.00396
K11 0.00060 0.00036 -0.00061
K12 -0.00024 -0.00034 0.00049
K13 -0.00042 0.00063 -0.00008
K14 0.00175 0.00111 -0.00055
K15 0.00036 -0.00017 0.00033
K16 0.00004 0.00000 0.00021
Br1 -0.00041 -0.00099 -0.00258
Br2 -0.00049 -0.00119 -0.00021
Br3 -0.00057 0.00022 -0.00011
Br4 0.00013 0.00067 0.00025
Br5 0.00106 -0.00148 -0.00203
Br6 -0.00022 -0.00030 -0.00009
Br7 0.00180 0.00026 0.00047
Br8 0.00014 0.00052 -0.00036
Br9 -0.00112 0.00056 -0.00038
Br10 -0.00045 0.00196 0.00332
Br11 -0.00051 0.00007 -0.00033
Br12 -0.00014 0.00064 0.00037
Br13 0.00005 0.00206 -0.00083
Br14 0.00005 0.00094 -0.00045
Br15 0.00012 0.00003 0.00057
Br16 -0.00521 0.00520 -0.00145
Br17 -0.00019 -0.00008 -0.00003
Br18 0.00013 0.00079 -0.00078
Br19 -0.00021 -0.00055 -0.00091
Br20 -0.00028 0.00036 -0.00109
Br21 -0.00119 -0.00102 0.00050
Br22 0.00106 0.00077 0.00052
Br23 0.00035 -0.00034 -0.00048
Br24 -0.00415 0.00283 -0.00590
Br25 0.01600 -0.02872 -0.00227
Br26 -0.00005 0.00060 0.00044
Br27 0.00002 0.00045 -0.00052
Br28 0.00003 0.00229 0.00150
Br29 -0.00024 -0.00055 0.00074
Br30 -0.00394 0.00395 0.00308
Br31 -0.00012 0.00018 -0.00008
Br32 -0.00084 0.00014 -0.00029
Ca1 0.00104 0.00089 0.00149

Br25 moved by 0.00656 -0.01349 -0.00001; energy -249273.989623
O1 0.00071 -0.00003 0.00043
O2 0.00251 -0.00014 -0.00023
O3 0.00296 -0.00938 0.00300
O4 0.00077 0.00252 -0.00114
Pb1 -0.00089 0.00129 -0.00149
Pb2 -0.00141 0.00006 0.00096
Pb3 0.00217 -0.00253 0.00123
Pb4 0.00072 -0.00199 -0.00046
Pb5 -0.00059 -0.00133 -0.00443
Pb6 -0.00159 0.00127 0.00151
Pb7 -0.00082 0.00191 -0.00017
Pb8 -0.00249 0.00537 0.00229
Pb9 -0.00028 -0.00246 -0.00035
Pb10 0.00115 0.00218 -0.00510
Pb11 -0.00014 -0.00289 -0.00142
K1 0.00135 -0.00141 -0.00107
K2 0.00064 -0.00010 0.00006
K3 -0.00012 -0.00020 -0.00079
K4 -0.00050 0.00091 0.00098
K5 0.00030 -0.00134 0.00087
K6 0.00142 -0.00084 0.00009
K7 0.00004 0.00027 -0.00007
K8 -0.00034 0.00055 -0.00047
K9 0.00048 0.00038 0.00019
K10 0.00137 -0.00976 -0.00355
K11 -0.00078 -0.00051 0.00018
K12 -0.00018 -0.00032 0.00004
K13 -0.00009 0.00052 -0.00093
K14 -0.00056 -0.00158 0.00043
K15 -0.00005 0.00047 0.00048
K16 0.00018 -0.00039 0.00000
Br1 -0.00010 0.00051 0.00218
Br2 0.00025 0.00198 0.00008
Br3 -0.00003 -0.00027 -0.00119
Br4 0.00006 0.00015 0.00043
Br5 -0.00100 -0.00022 0.00114
Br6 -0.00049 -0.00013 0.00020
Br7 -0.00176 -0.00034 -0.00191
Br8 0.00085 0.00105 0.00015
Br9 -0.00088 0.00034 0.00019
Br10 0.00082 -0.00026 -0.00137
Br11 -0.00008 -0.00035 -0.00042
Br12 0.00010 0.00084 0.00098
Br13 -0.00115 -0.00317 -0.00021
Br14 0.00021 0.00117 -0.00031
Br15 0.00000 -0.00111 -0.00006
Br16 0.00477 -0.00435 0.00136
Br17 -0.00016 0.00016 0.00025
Br18 0.00025 0.00085 -0.00006
Br19 -0.00045 -0.00017 -0.00058
Br20 -0.00014 0.00019 0.00018
Br21 0.00183 0.00197 -0.00185
Br22 -0.00027 -0.00066 0.00038
Br23 0.00043 -0.00052 0.00011
Br24 0.00479 -0.00050 0.00623
Br25 -0.01758 0.02950 0.00235
Br26 0.00008 -0.00020 0.00136
Br27 -0.00044 -0.00071 -0.00002
Br28 0.00052 -0.00149 -0.00081
Br29 -0.00073 0.00013 0.00121
Br30 0.00422 -0.00376 -0.00270
Br31 -0.00012 -0.00063 -0.00004
Br32 -0.00036 0.00054 0.00036
Ca1 0.00062 -0.00107 0.00135

Br25 moved by -0.00317 -0.00381 0.01416; energy -249273.989714
O1 0.00024 -0.00016 0.00094
O2 0.00297 0.00177 -0.00135
O3 0.00349 -0.00266 -0.00001
O4 0.00044 0.00263 -0.00061
Pb1 -0.00060 0.00002 -0.00248
Pb2 -0.00114 -0.00005 0.00026
Pb3 -0.00478 -0.00290 0.00420
Pb4 0.00107 -0.00214 -0.00170
Pb5 -0.00145 -0.00081 0.00231
Pb6 -0.00100 0.00056 0.00111
Pb7 -0.00023 0.00005 -0.00170
Pb8 -0.00270 0.00102 0.00297
Pb9 -0.00004 -0.00230 -0.00095
Pb10 -0.00093 0.00280 -0.00284
Pb11 0.00064 -0.00302 -0.00235
K1 0.00002 0.00185 0.00480
K2 0.00067 -0.00008 -0.00018
K3 -0.00020 -0.00023 -0.00027
K4 -0.00011 0.00054 0.00070
K5 -0.00346 -0.00293 0.00414
K6 0.00112 -0.00073 -0.00011
K7 0.00004 0.00019 -0.00034
K8 -0.00002 -0.00005 -0.00015
K9 0.00053 0.00059 0.00006
K10 0.00077 0.00261 0.00284
K11 -0.00031 -0.00024 -0.00013
K12 -0.00023 -0.00043 -0.00019
K13 -0.00029 0.00062 -0.00124
K14 0.00207 -0.00023 0.00063
K15 0.00019 0.00029 0.00101
K16 0.00002 -0.00038 -0.00017
Br1 0.00196 -0.00050 0.00101
Br2 0.00126 0.00151 -0.00014
Br3 -0.00027 -0.00041 -0.00103
Br4 -0.00004 0.00036 0.00108
Br5 0.00075 -0.00219 0.00435
Br6 -0.00027 -0.00005 0.00053
Br7 0.00064 0.00058 -0.00143
Br8 0.00061 0.00084 0.00014
Br9 -0.00082 0.00020 0.00057
Br10 -0.00040 0.00109 0.00000
Br11 -0.00027 -0.00021 -0.00012
Br12 0.00015 0.00093 0.00129
Br13 -0.00067 -0.00217 -0.00066
Br14 0.00002 0.00118 0.00010
Br15 -0.00004 -0.00060 0.00034
Br16 0.00015 -0.00005 -0.00010
Br17 -0.00038 0.00013 0.00070
Br18 0.00013 0.00072 -0.00004
Br19 -0.00024 -0.00018 -0.00028
Br20 -0.00017 0.00017 0.00023
Br21 0.00057 0.00096 -0.00163
Br22 -0.00025 -0.00101 0.00003
Br23 0.00046 -0.00049 0.00030
Br24 0.00292 0.00017 0.00361
Br25 0.00040 0.00224 -0.02297
Br26 0.00000 0.00032 0.00183
Br27 -0.00031 0.00014 -0.00021
Br28 0.00027 -0.00048 -0.00073
Br29 -0.00146 -0.00018 0.00250
Br30 -0.00139 0.00138 -0.00004
Br31 -0.00012 -0.00032 0.00008
Br32 -0.00039 0.00042 0.00043
Ca1 0.00037 -0.00071 0.00100

Br25 moved by 0.00317 0.00381 -0.01416; energy -249273.989711
O1 0.00112 0.00023 -0.00052
O2 0.00098 0.00378 -0.00017
O3 -0.00205 0.00371 0.00113
O4 0.00129 0.00246 -0.00189
Pb1 -0.00052 -0.00093 -0.00133
Pb2 -0.00139 0.00019 0.00221
Pb3 0.00269 -0.00298 -0.00335
Pb4 -0.00053 -0.00075 0.00045
Pb5 0.00057 0.00107 -0.00180
Pb6 0.00081 -0.00110 0.00072
Pb7 -0.00058 0.00020 0.00014
Pb8 -0.00147 -0.00126 -0.00082
Pb9 -0.00005 -0.00253 0.00151
Pb10 0.00075 -0.00423 -0.00151
Pb11 -0.00063 -0.00250 0.00097
K1 0.00084 -0.00067 -0.00315
K2 0.00064 -0.00016 0.00071
K3 0.00015 -0.00055 0.00032
K4 -0.00035 0.00014 -0.00067
K5 0.00393 0.00346 -0.00422
K6 0.00123 -0.00076 0.00182
K7 0.00006 0.00019 0.00051
K8 -0.00018 -0.00015 -0.00001
K9 -0.00001 -0.00023 0.00098
K10 0.00081 -0.00262 -0.00211
K11 0.00014 0.00008 -0.00030
K12 -0.00018 -0.00023 0.00072
K13 -0.00023 0.00053 0.00022
K14 -0.00085 -0.00024 -0.00074
K15 0.00010 0.00002 -0.00020
K16 0.00020 -0.00001 0.00038
Br1 -0.00241 0.00001 -0.00139
Br2 -0.00153 -0.00072 -0.00001
Br3 -0.00032 0.00037 -0.00028
Br4 0.00022 0.00047 -0.00040
Br5 -0.00073 0.00055 -0.00542
Br6 -0.00044 -0.00038 -0.00043
Br7 -0.00060 -0.00065 -0.00003
Br8 0.00037 0.00073 -0.00036
Br9 -0.00118 0.00070 -0.00076
Br10 0.00077 0.00061 0.00197
Br11 -0.00033 -0.00007 -0.00063
Br12 -0.00019 0.00055 0.00006
Br13 -0.00044 0.00104 -0.00035
Br14 0.00023 0.00093 -0.00086
Br15 0.00015 -0.00047 0.00018
Br16 -0.00069 0.00099 -0.00003
Br17 0.00003 -0.00004 -0.00048
Br18 0.00025 0.00093 -0.00080
Br19 -0.00042 -0.00053 -0.00120
Br20 -0.00025 0.00038 -0.00114
Br21 0.00006 -0.00003 0.00029
Br22 0.00104 0.00111 0.00087
Br23 0.00032 -0.00037 -0.00067
Br24 -0.00223 0.00215 -0.00321
Br25 -0.00176 -0.00251 0.02295
Br26 0.00003 0.00007 -0.00004
Br27 -0.00011 -0.00040 -0.00033
Br28 0.00028 0.00128 0.00142
Br29 0.00047 -0.00024 -0.00051
Br30 0.00178 -0.00124 0.00034
Br31 -0.00012 -0.00014 -0.00020
Br32 -0.00081 0.00027 -0.00036
Ca1 0.00127 0.00052 0.00184

Br26 moved by 0.01500 0.00000 0.00000; energy -249273.989739
O1 0.00119 0.00097 -0.00351
O2 0.00078 0.00371 -0.00143
O3 -0.00137 0.00077 0.00176
O4 0.00066 0.00304 -0.00126
Pb1 -0.00049 -0.00060 -0.00173
Pb2 0.00014 -0.00064 0.00126
Pb3 -0.00067 -0.00263 0.00082
Pb4 -0.00047 -0.00187 0.00008
Pb5 -0.00055 0.00019 0.00059
Pb6 0.00021 -0.00018 0.00098
Pb7 0.00297 0.00086 0.00059
Pb8 -0.00133 -0.00080 0.00206
Pb9 0.00329 -0.00300 -0.00022
Pb10 0.00313 -0.00216 -0.00257
Pb11 -0.00055 -0.00241 -0.00086
K1 0.00040 0.00104 0.00077
K2 0.00350 0.00047 -0.00033
K3 0.00291 0.00069 -0.00083
K4 -0.00034 0.00035 0.00005
K5 0.00007 0.00017 0.00013
K6 0.00073 -0.00077 0.00061
K7 -0.00003 -0.00013 -0.00001
K8 -0.00099 -0.00013 0.00000
K9 0.00021 0.00031 0.00066
K10 0.00082 0.00000 0.00028
K11 0.00007 -0.00013 -0.00028
K12 -0.00199 0.00088 -0.00055
K13 0.00031 0.00125 -0.00049
K14 0.00049 -0.00010 -0.00008
K15 0.00035 0.00003 0.00025
K16 -0.00005 -0.00010 0.00005
Br1 -0.00039 0.00016 -0.00056
Br2 -0.00011 0.00034 -0.00005
Br3 -0.00033 -0.00004 -0.00063
Br4 0.00026 0.00045 0.00032
Br5 0.00024 -0.00094 -0.00065
Br6 0.00027 -0.00010 -0.00002
Br7 0.00052 0.00016 -0.00057
Br8 0.00064 0.00100 -0.00001
Br9 -0.00059 -0.00013 -0.00078
Br10 0.00012 0.00085 0.00086
Br11 -0.00037 -0.00020 -0.00038
Br12 0.00001 0.00141 0.00070
Br13 -0.00053 -0.00059 -0.00059
Br14 -0.00011 0.00044 -0.00033
Br15 0.00006 -0.00046 0.00024
Br16 -0.00026 0.00058 -0.00044
Br17 0.00003 -0.00008 -0.00059
Br18 0.00120 0.00085 -0.00025
Br19 0.00004 -0.00043 -0.00078
Br20 0.00029 0.00232 0.00098
Br21 0.00025 0.00051 -0.00074
Br22 0.00117 0.00020 0.00088
Br23 0.00028 -0.00051 -0.00016
Br24 0.00032 0.00124 0.00026
Br25 -0.00067 0.00005 -0.00009
Br26 -0.01899 -0.00479 0.00499
Br27 0.00249 -0.00278 -0.00396
Br28 0.00006 0.00034 0.00008
Br29 -0.00021 -0.00059 0.00111
Br30 0.00031 -0.00021 -0.00048
Br31 0.00137 0.00232 0.00172
Br32 -0.00112 0.00067 0.00160
Ca1 0.00036 -0.00110 0.00154

Br26 moved by -0.01500 0.00000 0.00000; energy -249273.989739
O1 0.00018 -0.00091 0.00395
O2 0.00315 0.00185 -0.00006
O3 0.00277 0.00025 -0.00061
O4 0.00107 0.00205 -0.00125
Pb1 -0.00063 -0.00030 -0.00208
Pb2 -0.00267 0.00077 0.00122
Pb3 -0.00137 -0.00322 0.00000
Pb4 0.00101 -0.00103 -0.00133
Pb5 -0.00018 -0.00006 0.00004
Pb6 -0.00039 -0.00035 0.00086
Pb7 -0.00375 -0.00056 -0.00214
Pb8 -0.00282 0.00058 0.00009
Pb9 -0.00336 -0.00185 0.00072
Pb10 -0.00329 0.00071 -0.00184
Pb11 0.00054 -0.00310 -0.00052
K1 0.00048 0.00000 0.00065
K2 -0.00252 -0.00079 0.00097
K3 -0.00275 -0.00134 0.00078
K4 -0.00012 0.00032 -0.00002
K5 0.00014 0.00016 -0.00005
K6 0.00162 -0.00071 0.00109
K7 0.00014 0.00050 0.00017
K8 0.00078 -0.00007 -0.00017
K9 0.00031 0.00005 0.00038
K10 0.00077 -0.00002 0.00042
K11 -0.00024 -0.00003 -0.00015
K12 0.00159 -0.00154 0.00108
K13 -0.00083 -0.00010 -0.00052
K14 0.00074 -0.00037 -0.00004
K15 -0.00006 0.00027 0.00056
K16 0.00026 -0.00029 0.00016
Br1 -0.00011 -0.00065 0.00015
Br2 -0.00016 0.00046 -0.00012
Br3 -0.00026 -0.00001 -0.00068
Br4 -0.00008 0.00037 0.00036
Br5 -0.00020 -0.00074 -0.00026
Br6 -0.00097 -0.00033 0.00013
Br7 -0.00047 -0.00022 -0.00086
Br8 0.00035 0.00058 -0.00020
Br9 -0.00140 0.00104 0.00059
Br10 0.00025 0.00086 0.00110
Br11 -0.00023 -0.00007 -0.00037
Br12 -0.00005 0.00007 0.00065
Br13 -0.00057 -0.00055 -0.00042
Br14 0.00037 0.00168 -0.00043
Br15 0.00006 -0.00062 0.00027
Br16 -0.00023 0.00031 0.00033
Br17 -0.00037 0.00017 0.00078
Br18 -0.00082 0.00080 -0.00059
Br19 -0.00070 -0.00029 -0.00070
Br20 -0.00070 -0.00175 -0.00188
Br21 0.00039 0.00043 -0.00061
Br22 -0.00036 -0.00009 0.00002
Br23 0.00050 -0.00035 -0.00020
Br24 0.00038 0.00107 0.00015
Br25 -0.00068 0.00019 -0.00004
Br26 0.01905 0.00516 -0.00308
Br27 -0.00286 0.00247 0.00334
Br28 0.00049 0.00045 0.00060
Br29 -0.00076 0.00018 0.00085
Br30 0.00006 0.00035 0.00083
Br31 -0.00165 -0.00282 -0.00188
Br32 -0.00009 0.00003 -0.00152
Ca1 0.00128 0.00092 0.00129

Br26 moved by -0.00656 0.01349 0.00001; energy -249273.989765
O1 0.00022 -0.00384 -0.00053
O2 0.00302 -0.00193 0.00265
O3 0.00291 -0.00055 -0.00059
O4 0.00170 0.00199 -0.00170
Pb1 -0.00058 -0.00042 -0.00219
Pb2 -0.00285 0.00056 0.00360
Pb3 -0.00126 -0.00298 0.00081
Pb4 0.00091 -0.00048 -0.00107
Pb5 0.00013 -0.00036 -0.00169
Pb6 -0.00112 -0.00109 0.00000
Pb7 -0.00039 0.00786 -0.00371
Pb8 -0.00198 0.00194 -0.00073
Pb9 0.00021 0.00415 0.00137
Pb10 -0.00285 0.00341 -0.00052
Pb11 0.00063 -0.00444 0.00009
K1 0.00117 -0.00041 0.00091
K2 0.00014 0.00082 0.00079
K3 -0.00052 0.00087 0.00039
K4 -0.00006 0.00034 -0.00008
K5 0.00034 0.00014 -0.00044
K6 0.00118 -0.00055 0.00078
K7 -0.00010 -0.00014 0.00017
K8 0.00040 0.00024 -0.00022
K9 0.00059 -0.00010 0.00026
K10 0.00075 -0.00001 0.00032
K11 -0.00039 0.00015 -0.00046
K12 0.00148 -0.00061 0.00124
K13 0.00020 -0.00188 -0.00072
K14 0.00062 -0.00089 -0.00009
K15 -0.00045 0.00034 -0.00011
K16 0.00016 -0.00029 0.00002
Br1 0.00026 0.00064 -0.00127
Br2 -0.00008 0.00059 0.00005
Br3 -0.00032 0.00015 -0.00043
Br4 0.00007 0.00072 0.00043
Br5 -0.00068 -0.00066 0.00025
Br6 -0.00067 -0.00031 -0.00005
Br7 -0.00006 0.00036 -0.00063
Br8 0.00067 0.00154 -0.00056
Br9 -0.00237 0.00127 0.00029
Br10 0.00021 0.00074 0.00107
Br11 -0.00039 -0.00010 -0.00045
Br12 0.00031 0.00120 0.00015
Br13 -0.00073 -0.00062 -0.00024
Br14 0.00016 0.00233 -0.00096
Br15 0.00026 -0.00035 0.00034
Br16 -0.00021 0.00016 0.00012
Br17 -0.00134 0.00065 0.00414
Br18 -0.00010 0.00062 -0.00072
Br19 -0.00044 0.00010 -0.00096
Br20 0.00164 0.00165 0.00037
Br21 0.00066 0.00055 -0.00024
Br22 -0.00099 -0.00035 -0.00026
Br23 0.00046 -0.00004 0.00016
Br24 0.00079 0.00100 0.00073
Br25 -0.00100 0.00038 0.00006
Br26 0.00382 -0.01551 -0.01072
Br27 -0.00360 0.00110 0.00273
Br28 0.00071 0.00046 0.00116
Br29 -0.00102 0.00037 0.00056
Br30 -0.00194 0.00243 0.00636
Br31 0.00125 -0.00103 -0.00031
Br32 0.00044 -0.00097 -0.00121
Ca1 0.00002 -0.00091 0.00147

Br26 moved by 0.00656 -0.01349 -0.00001; energy -249273.989758
O1 0.00116 0.00393 0.00090
O2 0.00090 0.00755 -0.00414
O3 -0.00152 0.00158 0.00175
O4 0.00002 0.00311 -0.00081
Pb1 -0.00054 -0.00048 -0.00161
Pb2 0.00033 -0.00044 -0.00113
Pb3 -0.00079 -0.00287 0.00001
Pb4 -0.00038 -0.00242 -0.00016
Pb5 -0.00087 0.00049 0.00234
Pb6 0.00094 0.00056 0.00185
Pb7 -0.00046 -0.00803 0.00188
Pb8 -0.00218 -0.00218 0.00288
Pb9 -0.00032 -0.00894 -0.00065
Pb10 0.00267 -0.00487 -0.00394
Pb11 -0.00063 -0.00105 -0.00147
K1 -0.00030 0.00145 0.00051
K2 0.00115 -0.00106 -0.00025
K3 0.00047 -0.00166 -0.00035
K4 -0.00040 0.00034 0.00012
K5 -0.00013 0.00019 0.00051
K6 0.00117 -0.00094 0.00093
K7 0.00020 0.00051 -0.00001
K8 -0.00061 -0.00044 0.00005
K9 -0.00006 0.00046 0.00078
K10 0.00085 0.00000 0.00038
K11 0.00022 -0.00031 0.00004
K12 -0.00187 -0.00007 -0.00071
K13 -0.00072 0.00304 -0.00030
K14 0.00060 0.00043 -0.00003
K15 0.00075 -0.00005 0.00092
K16 0.00005 -0.00010 0.00020
Br1 -0.00075 -0.00111 0.00084
Br2 -0.00019 0.00020 -0.00022
Br3 -0.00027 -0.00019 -0.00089
Br4 0.00011 0.00010 0.00025
Br5 0.00073 -0.00102 -0.00117
Br6 -0.00003 -0.00012 0.00016
Br7 0.00012 -0.00042 -0.00080
Br8 0.00031 0.00002 0.00036
Br9 0.00037 -0.00037 -0.00046
Br10 0.00015 0.00097 0.00089
Br11 -0.00021 -0.00018 -0.00030
Br12 -0.00035 0.00028 0.00120
Br13 -0.00037 -0.00052 -0.00077
Br14 0.00010 -0.00022 0.00020
Br15 -0.00014 -0.00073 0.00017
Br16 -0.00028 0.00073 -0.00023
Br17 0.00100 -0.00056 -0.00394
Br18 0.00048 0.00102 -0.00012
Br19 -0.00021 -0.00082 -0.00052
Br20 -0.00204 -0.00111 -0.00127
Br21 -0.00003 0.00039 -0.00111
Br22 0.00180 0.00046 0.00117
Br23 0.00032 -0.00082 -0.00053
Br24 -0.00009 0.00132 -0.00032
Br25 -0.00035 -0.00016 -0.00019
Br26 -0.00386 0.01627 0.01283
Br27 0.00325 -0.00138 -0.00333
Br28 -0.00016 0.00033 -0.00049
Br29 0.00003 -0.00078 0.00141
Br30 0.00235 -0.00232 -0.00613
Br31 -0.00147 0.00061 0.00021
Br32 -0.00164 0.00166 0.00127
Ca1 0.00163 0.00073 0.00136

Br26 moved by -0.00317 -0.00381 0.01416; energy -249273.989664
O1 -0.00470 -0.00516 0.00759
O2 0.00083 0.00467 0.00412
O3 -0.00343 -0.00065 0.00362
O4 0.00041 0.00098 0.00035
Pb1 -0.00054 0.00025 -0.00378
Pb2 -0.00103 0.00467 0.00019
Pb3 0.00006 -0.00125 -0.00146
Pb4 0.00325 -0.00003 -0.00300
Pb5 -0.00017 -0.00013 -0.00252
Pb6 -0.00149 -0.00188 -0.00108
Pb7 -0.00023 -0.00218 0.00012
Pb8 -0.00018 -0.00048 -0.00224
Pb9 0.00187 0.00207 0.00663
Pb10 0.00026 -0.00140 -0.00487
Pb11 0.00019 -0.00303 0.00221
K1 0.00061 0.00017 0.00101
K2 -0.00054 -0.00051 0.00256
K3 -0.00148 -0.00116 0.00219
K4 -0.00040 0.00028 -0.00094
K5 0.00047 0.00020 -0.00119
K6 0.00098 -0.00101 0.00101
K7 0.00014 0.00025 0.00032
K8 0.00000 -0.00001 0.00029
K9 0.00073 -0.00019 0.00017
K10 0.00084 0.00008 -0.00082
K11 -0.00049 0.00024 -0.00131
K12 -0.00072 -0.00019 0.00199
K13 -0.00039 0.00015 0.00099
K14 0.00039 -0.00014 -0.00030
K15 -0.00026 -0.00031 -0.00038
K16 -0.00010 -0.00001 -0.00042
Br1 -0.00070 -0.00148 0.00020
Br2 0.00001 0.00034 0.00069
Br3 -0.00061 0.00051 0.00037
Br4 -0.00009 0.00010 0.00032
Br5 -0.00103 -0.00045 0.00080
Br6 -0.00088 -0.00035 -0.00033
Br7 -0.00006 0.00003 -0.00041
Br8 0.00023 0.00106 -0.00105
Br9 -0.00327 0.00179 -0.00129
Br10 0.00008 0.00094 0.00275
Br11 -0.00036 -0.00036 0.00031
Br12 -0.00067 -0.00025 -0.00091
Br13 -0.00071 -0.00049 0.00025
Br14 0.00002 0.00104 -0.00161
Br15 0.00003 -0.00060 0.00070
Br16 -0.00039 0.00014 0.00028
Br17 -0.00212 0.00119 0.00724
Br18 -0.00028 0.00075 -0.00139
Br19 -0.00030 -0.00037 -0.00161
Br20 0.00068 0.00103 -0.00178
Br21 0.00038 0.00037 0.00035
Br22 0.00375 0.00083 0.00273
Br23 0.00059 0.00012 0.00023
Br24 0.00092 0.00125 0.00122
Br25 -0.00041 -0.00033 0.00078
Br26 0.00917 -0.00428 -0.03079
Br27 -0.00348 0.00195 0.00145
Br28 0.00096 0.00086 0.00223
Br29 0.00034 -0.00054 -0.00046
Br30 -0.00084 0.00150 0.00358
Br31 0.00140 0.00053 -0.00047
Br32 0.00155 -0.00095 0.00168
Ca1 0.00118 -0.00016 0.00289

Br26 moved by 0.00317 0.00381 -0.01416; energy -249273.989643
O1 0.00595 0.00517 -0.00702
O2 0.00311 0.00080 -0.00570
O3 0.00488 0.00167 -0.00247
O4 0.00132 0.00410 -0.00287
Pb1 -0.00058 -0.00115 -0.00002
Pb2 -0.00151 -0.00452 0.00232
Pb3 -0.00211 -0.00461 0.00227
Pb4 -0.00268 -0.00285 0.00176
Pb5 -0.00055 0.00026 0.00313
Pb6 0.00129 0.00133 0.00291
Pb7 -0.00057 0.00235 -0.00185
Pb8 -0.00401 0.00027 0.00438
Pb9 -0.00200 -0.00654 -0.00530
Pb10 -0.00049 0.00002 0.00035
Pb11 -0.00019 -0.00248 -0.00358
K1 0.00027 0.00086 0.00040
K2 0.00172 0.00026 -0.00199
K3 0.00158 0.00046 -0.00219
K4 -0.00006 0.00039 0.00098
K5 -0.00025 0.00013 0.00125
K6 0.00137 -0.00048 0.00071
K7 -0.00004 0.00013 -0.00015
K8 -0.00021 -0.00018 -0.00047
K9 -0.00019 0.00054 0.00088
K10 0.00075 -0.00010 0.00152
K11 0.00031 -0.00040 0.00088
K12 0.00033 -0.00048 -0.00144
K13 -0.00013 0.00102 -0.00199
K14 0.00084 -0.00034 0.00017
K15 0.00056 0.00062 0.00118
K16 0.00032 -0.00038 0.00064
Br1 0.00021 0.00102 -0.00061
Br2 -0.00028 0.00046 -0.00085
Br3 0.00002 -0.00055 -0.00168
Br4 0.00027 0.00072 0.00036
Br5 0.00106 -0.00123 -0.00172
Br6 0.00017 -0.00008 0.00042
Br7 0.00012 -0.00008 -0.00102
Br8 0.00075 0.00052 0.00084
Br9 0.00126 -0.00089 0.00108
Br10 0.00028 0.00076 -0.00079
Br11 -0.00024 0.00008 -0.00106
Br12 0.00062 0.00173 0.00225
Br13 -0.00039 -0.00065 -0.00126
Br14 0.00024 0.00109 0.00084
Br15 0.00009 -0.00048 -0.00019
Br16 -0.00011 0.00076 -0.00039
Br17 0.00174 -0.00109 -0.00694
Br18 0.00066 0.00089 0.00055
Br19 -0.00035 -0.00035 0.00013
Br20 -0.00111 -0.00051 0.00084
Br21 0.00026 0.00057 -0.00169
Br22 -0.00301 -0.00073 -0.00185
Br23 0.00019 -0.00097 -0.00060
Br24 -0.00022 0.00107 -0.00081
Br25 -0.00095 0.00057 -0.00091
Br26 -0.00901 0.00442 0.03195
Br27 0.00310 -0.00225 -0.00199
Br28 -0.00040 -0.00007 -0.00155
Br29 -0.00132 0.00012 0.00244
Br30 0.00121 -0.00135 -0.00321
Br31 -0.00162 -0.00097 0.00038
Br32 -0.00272 0.00163 -0.00159
Ca1 0.00046 -0.00004 -0.00007

Br27 moved by 0.01500 0.00000 0.00000; energy -249273.989481
O1 0.00089 0.00016 -0.00021
O2 0.00827 -0.00258 0.00506
O3 -0.00005 -0.00141 0.00092
O4 0.00097 0.00252 -0.00140
Pb1 -0.00046 -0.00039 -0.00201
Pb2 -0.00091 0.00004 0.00184
Pb3 0.00063 -0.00226 0.00079
Pb4 -0.00019 -0.00145 -0.00061
Pb5 0.00010 -0.00026 -0.00030
Pb6 -0.00048 -0.00020 0.00049
Pb7 0.01606 0.01115 -0.00404
Pb8 0.00215 0.00007 0.00239
Pb9 -0.00006 -0.00212 0.00158
Pb10 -0.00149 0.00331 -0.00228
Pb11 -0.00030 -0.00473 -0.00040
K1 0.00156 0.00069 0.00095
K2 -0.00029 0.00016 0.00065
K3 0.00125 -0.00252 -0.00059
K4 -0.00034 0.00034 0.00044
K5 0.00011 0.00021 0.00038
K6 0.00126 -0.00091 0.00038
K7 -0.00031 0.00022 -0.00016
K8 0.00978 0.00364 -0.00254
K9 0.00027 0.00020 0.00047
K10 0.00070 0.00018 0.00025
K11 -0.00007 -0.00013 -0.00019
K12 0.00074 -0.00035 0.00040
K13 -0.00006 0.00115 -0.00065
K14 0.00037 -0.00080 -0.00006
K15 -0.00079 -0.00022 -0.00034
K16 0.00014 -0.00017 -0.00003
Br1 -0.00038 -0.00072 -0.00045
Br2 -0.00009 0.00047 -0.00008
Br3 -0.00016 -0.00004 -0.00071
Br4 0.00007 0.00055 0.00036
Br5 -0.00017 -0.00075 -0.00024
Br6 0.00011 -0.00021 0.00045
Br7 0.00193 -0.00094 -0.00098
Br8 0.00092 0.00185 -0.00035
Br9 -0.00060 0.00043 0.00002
Br10 0.00011 0.00071 0.00086
Br11 -0.00038 -0.00015 -0.00045
Br12 0.00087 0.00132 -0.00045
Br13 -0.00091 -0.00049 -0.00045
Br14 -0.00017 0.00162 -0.00075
Br15 0.00009 -0.00062 0.00035
Br16 -0.00118 0.00290 -0.00221
Br17 -0.00002 0.00006 -0.00022
Br18 0.00212 0.00363 0.00155
Br19 0.00199 -0.00233 0.00057
Br20 -0.00042 0.00022 -0.00024
Br21 0.00059 0.00070 -0.00074
Br22 0.00177 0.00013 0.00049
Br23 0.00048 -0.00058 0.00012
Br24 0.00040 0.00119 0.00037
Br25 -0.00116 0.00013 -0.00027
Br26 0.00267 -0.00229 -0.00263
Br27 -0.05308 -0.01025 -0.00216
Br28 0.00098 0.00077 0.00134
Br29 -0.00029 -0.00032 0.00079
Br30 -0.00025 0.00236 0.00305
Br31 0.00756 -0.00260 0.00013
Br32 -0.00108 0.00050 0.00024
Ca1 -0.00180 -0.00079 0.00147

Br27 moved by -0.01500 0.00000 0.00000; energy -249273.989482
O1 0.00048 -0.00009 0.00064
O2 -0.00446 0.00823 -0.00668
O3 0.00146 0.00241 0.00022
O4 0.00075 0.00257 -0.00111
Pb1 -0.00066 -0.00051 -0.00179
Pb2 -0.00164 0.00010 0.00062
Pb3 -0.00268 -0.00358 0.00002
Pb4 0.00074 -0.00144 -0.00063
Pb5 -0.00083 0.00039 0.00093
Pb6 0.00028 -0.00033 0.00135
Pb7 -0.01839 -0.01159 0.00262
Pb8 -0.00640 -0.00026 -0.00039
Pb9 -0.00003 -0.00270 -0.00102
Pb10 0.00130 -0.00481 -0.00211
Pb11 0.00027 -0.00078 -0.00099
K1 -0.00068 0.00034 0.00047
K2 0.00159 -0.00040 -0.00013
K3 -0.00129 0.00174 0.00063
K4 -0.00012 0.00034 -0.00041
K5 0.00011 0.00012 -0.00031
K6 0.00109 -0.00057 0.00132
K7 0.00041 0.00016 0.00031
K8 -0.00921 -0.00357 0.00216
K9 0.00026 0.00016 0.00057
K10 0.00089 -0.00020 0.00045
K11 -0.00010 -0.00003 -0.00023
K12 -0.00115 -0.00032 0.00013
K13 -0.00045 0.00000 -0.00037
K14 0.00086 0.00033 -0.00006
K15 0.00108 0.00052 0.00116
K16 0.00008 -0.00022 0.00024
Br1 -0.00012 0.00023 0.00004
Br2 -0.00019 0.00032 -0.00008
Br3 -0.00043 -0.00001 -0.00060
Br4 0.00012 0.00027 0.00032
Br5 0.00021 -0.00092 -0.00067
Br6 -0.00083 -0.00022 -0.00034
Br7 -0.00188 0.00087 -0.00046
Br8 0.00006 -0.00030 0.00014
Br9 -0.00139 0.00047 -0.00021
Br10 0.00025 0.00099 0.00110
Br11 -0.00022 -0.00012 -0.00030
Br12 -0.00091 0.00015 0.00182
Br13 -0.00020 -0.00065 -0.00056
Br14 0.00045 0.00053 -0.00002
Br15 0.00003 -0.00046 0.00016
Br16 0.00066 -0.00202 0.00212
Br17 -0.00033 0.00003 0.00044
Br18 -0.00173 -0.00196 -0.00237
Br19 -0.00263 0.00158 -0.00202
Br20 0.00001 0.00033 -0.00067
Br21 0.00005 0.00023 -0.00060
Br22 -0.00097 -0.00001 0.00041
Br23 0.00030 -0.00028 -0.00048
Br24 0.00030 0.00112 0.00004
Br25 -0.00020 0.00010 0.00015
Br26 -0.00268 0.00272 0.00449
Br27 0.05368 0.01029 0.00185
Br28 -0.00040 0.00003 -0.00064
Br29 -0.00069 -0.00009 0.00118
Br30 0.00065 -0.00225 -0.00276
Br31 -0.00790 0.00219 -0.00025
Br32 -0.00011 0.00019 -0.00017
Ca1 0.00346 0.00064 0.00135

Br27 moved by -0.00656 0.01349 0.00001; energy -249273.989666
O1 0.00051 -0.00047 0.00058
O2 -0.00375 0.00232 -0.00237
O3 0.00055 0.00157 0.00064
O4 0.00096 0.00256 -0.00146
Pb1 -0.00066 -0.00045 -0.00157
Pb2 -0.00156 0.00058 0.00149
Pb3 -0.00048 -0.00440 0.00060
Pb4 0.00054 -0.00138 -0.00057
Pb5 -0.00047 0.00026 -0.00018
Pb6 0.00031 -0.00032 0.00142
Pb7 -0.00384 0.00287 -0.00106
Pb8 -0.00216 0.00199 0.00095
Pb9 0.00014 -0.00254 -0.00092
Pb10 0.00167 -0.00254 -0.00228
Pb11 -0.00079 -0.00380 -0.00086
K1 -0.00108 0.00777 0.00189
K2 0.00106 0.00012 0.00029
K3 -0.00044 0.00696 0.00210
K4 -0.00038 0.00049 0.00017
K5 0.00016 0.00010 -0.00027
K6 0.00111 -0.00070 0.00085
K7 0.00021 0.00005 0.00041
K8 -0.00166 -0.00021 0.00026
K9 0.00029 0.00016 0.00058
K10 0.00092 -0.00020 0.00042
K11 -0.00012 -0.00008 -0.00021
K12 -0.00080 0.00046 -0.00067
K13 -0.00012 -0.00014 -0.00029
K14 0.00032 -0.00064 -0.00016
K15 0.00049 0.00058 0.00033
K16 0.00010 -0.00020 0.00020
Br1 -0.00068 0.00068 -0.00008
Br2 -0.00009 0.00046 -0.00008
Br3 -0.00038 -0.00005 -0.00062
Br4 0.00015 0.00039 0.00018
Br5 -0.00003 -0.00085 -0.00040
Br6 -0.00056 -0.00034 -0.00017
Br7 -0.00124 0.00056 -0.00027
Br8 0.00051 0.00101 -0.00005
Br9 -0.00117 0.00070 -0.00016
Br10 0.00015 0.00093 0.00083
Br11 -0.00028 -0.00013 -0.00046
Br12 -0.00032 0.00061 0.00060
Br13 -0.00037 -0.00086 -0.00060
Br14 0.00162 0.00281 -0.00162
Br15 0.00006 -0.00049 0.00017
Br16 0.00101 0.00291 -0.00255
Br17 -0.00033 0.00001 0.00038
Br18 0.00090 0.00100 -0.00014
Br19 -0.00235 0.00117 -0.00210
Br20 -0.00030 0.00069 -0.00013
Br21 0.00038 0.00073 -0.00054
Br22 -0.00009 -0.00002 0.00042
Br23 0.00023 -0.00023 -0.00053
Br24 0.00045 0.00108 0.00024
Br25 -0.00093 0.00046 0.00027
Br26 -0.00355 0.00139 0.00398
Br27 0.01384 -0.02518 0.00043
Br28 -0.00092 -0.00036 -0.00107
Br29 -0.00040 0.00025 0.00095
Br30 0.00244 0.00097 0.00154
Br31 -0.00051 -0.00050 0.00000
Br32 -0.00038 0.00014 -0.00003
Ca1 0.00209 -0.00073 0.00129

Br27 moved by 0.00656 -0.01349 -0.00001; energy -249273.989666
O1 0.00085 0.00053 -0.00015
O2 0.00763 0.00319 0.00085
O3 0.00085 -0.00057 0.00052
O4 0.00077 0.00253 -0.00105
Pb1 -0.00046 -0.00045 -0.00223
Pb2 -0.00097 -0.00043 0.00098
Pb3 -0.00157 -0.00145 0.00023
Pb4 0.00001 -0.00151 -0.00068
Pb5 -0.00026 -0.00013 0.00081
Pb6 -0.00050 -0.00022 0.00042
Pb7 0.00309 -0.00259 -0.00053
Pb8 -0.00203 -0.00220 0.00115
Pb9 -0.00023 -0.00229 0.00148
Pb10 -0.00182 0.00109 -0.00210
Pb11 0.00079 -0.00170 -0.00052
K1 0.00206 -0.00732 -0.00060
K2 0.00024 -0.00036 0.00025
K3 0.00041 -0.00728 -0.00190
K4 -0.00009 0.00018 -0.00014
K5 0.00005 0.00023 0.00034
K6 0.00124 -0.00078 0.00086
K7 -0.00011 0.00032 -0.00025
K8 0.00141 0.00002 -0.00043
K9 0.00024 0.00020 0.00047
K10 0.00068 0.00019 0.00027
K11 -0.00005 -0.00008 -0.00022
K12 0.00037 -0.00111 0.00116
K13 -0.00039 0.00129 -0.00073
K14 0.00090 0.00017 0.00004
K15 -0.00020 -0.00029 0.00048
K16 0.00012 -0.00019 0.00002
Br1 0.00018 -0.00117 -0.00034
Br2 -0.00019 0.00034 -0.00008
Br3 -0.00021 0.00000 -0.00069
Br4 0.00003 0.00043 0.00051
Br5 0.00007 -0.00083 -0.00052
Br6 -0.00015 -0.00009 0.00027
Br7 0.00131 -0.00062 -0.00117
Br8 0.00048 0.00057 -0.00016
Br9 -0.00083 0.00020 -0.00003
Br10 0.00021 0.00077 0.00113
Br11 -0.00032 -0.00014 -0.00029
Br12 0.00028 0.00088 0.00074
Br13 -0.00074 -0.00028 -0.00042
Br14 -0.00137 -0.00070 0.00088
Br15 0.00005 -0.00059 0.00034
Br16 -0.00147 -0.00198 0.00240
Br17 -0.00002 0.00008 -0.00016
Br18 -0.00052 0.00063 -0.00070
Br19 0.00173 -0.00191 0.00065
Br20 -0.00012 -0.00015 -0.00078
Br21 0.00026 0.00020 -0.00081
Br22 0.00089 0.00013 0.00048
Br23 0.00055 -0.00063 0.00016
Br24 0.00025 0.00124 0.00017
Br25 -0.00043 -0.00023 -0.00041
Br26 0.00351 -0.00098 -0.00212
Br27 -0.01434 0.02507 -0.00094
Br28 0.00148 0.00116 0.00176
Br29 -0.00058 -0.00067 0.00103
Br30 -0.00207 -0.00082 -0.00122
Br31 0.00031 0.00003 -0.00011
Br32 -0.00081 0.00055 0.00010
Ca1 -0.00046 0.00054 0.00154

Br27 moved by -0.00317 -0.00381 0.01416; energy -249273.989632
O1 0.00020 -0.00017 0.00092
O2 0.00656 0.00511 -0.00496
O3 0.00315 -0.00300 -0.00189
O4 0.00047 0.00207 -0.00009
Pb1 -0.00030 -0.00016 -0.00352
Pb2 -0.00073 0.00016 -0.00001
Pb3 -0.00167 -0.00140 0.00035
Pb4 0.00038 -0.00140 -0.00168
Pb5 -0.00034 -0.00058 -0.00024
Pb6 -0.00124 -0.00046 -0.00094
Pb7 -0.00570 -0.00638 0.00596
Pb8 -0.00712 -0.00004 0.00535
Pb9 0.00026 -0.00268 -0.00119
Pb10 -0.00139 -0.00073 0.00024
Pb11 0.00064 -0.00162 -0.00009
K1 0.00032 -0.00016 0.00164
K2 0.00080 -0.00016 0.00002
K3 -0.00019 -0.00037 0.00128
K4 0.00012 0.00038 -0.00056
K5 0.00015 0.00013 -0.00020
K6 0.00112 -0.00093 0.00040
K7 0.00008 0.00026 -0.00037
K8 -0.00574 -0.00218 0.00195
K9 0.00028 0.00016 0.00011
K10 0.00055 0.00023 0.00010
K11 -0.00007 -0.00010 -0.00066
K12 0.00188 -0.00134 0.01203
K13 -0.00044 0.00071 -0.00051
K14 0.00090 0.00000 0.00029
K15 0.00000 0.00007 0.00106
K16 0.00003 -0.00008 -0.00037
Br1 -0.00026 -0.00056 -0.00102
Br2 -0.00013 0.00048 0.00015
Br3 -0.00030 0.00003 -0.00038
Br4 -0.00006 0.00049 0.00098
Br5 -0.00017 -0.00068 -0.00001
Br6 0.00018 -0.00018 0.00061
Br7 -0.00089 0.00042 -0.00130
Br8 0.00020 0.00040 -0.00066
Br9 -0.00103 0.00045 0.00018
Br10 0.00020 0.00080 0.00170
Br11 -0.00034 -0.00026 0.00010
Br12 -0.00019 0.00059 0.00114
Br13 -0.00067 -0.00016 -0.00001
Br14 -0.00149 -0.00179 0.00094
Br15 0.00002 -0.00074 0.00062
Br16 -0.00098 -0.00357 0.00266
Br17 -0.00012 0.00044 0.00083
Br18 0.00068 0.00116 -0.00074
Br19 0.00091 -0.00138 -0.00067
Br20 -0.00021 0.00036 -0.00036
Br21 0.00029 0.00028 -0.00045
Br22 0.00008 0.00000 0.00024
Br23 0.00080 -0.00074 0.00076
Br24 0.00035 0.00134 0.00067
Br25 -0.00024 -0.00015 -0.00002
Br26 -0.00335 0.00222 0.00259
Br27 0.01177 0.01015 -0.02981
Br28 0.00339 0.00219 0.00422
Br29 -0.00022 -0.00042 0.00033
Br30 0.00215 0.00120 -0.00057
Br31 -0.00366 0.00120 -0.00056
Br32 -0.00088 0.00050 0.00072
Ca1 0.00123 0.00060 0.00270

Br27 moved by 0.00317 0.00381 -0.01416; energy -249273.989638
O1 0.00117 0.00024 -0.00050
O2 -0.00258 0.00043 0.00353
O3 -0.00179 0.00409 0.00310
O4 0.00126 0.00303 -0.00243
Pb1 -0.00082 -0.00074 -0.00027
Pb2 -0.00180 -0.00002 0.00249
Pb3 -0.00038 -0.00447 0.00046
Pb4 0.00017 -0.00149 0.00044
Pb5 -0.00040 0.00072 0.00086
Pb6 0.00108 -0.00007 0.00280
Pb7 0.00469 0.00658 -0.00758
Pb8 0.00289 -0.00013 -0.00352
Pb9 -0.00034 -0.00215 0.00176
Pb10 0.00124 -0.00071 -0.00465
Pb11 -0.00063 -0.00387 -0.00127
K1 0.00056 0.00122 -0.00023
K2 0.00051 -0.00008 0.00052
K3 0.00014 -0.00043 -0.00126
K4 -0.00058 0.00030 0.00060
K5 0.00006 0.00020 0.00027
K6 0.00122 -0.00055 0.00131
K7 0.00002 0.00011 0.00054
K8 0.00572 0.00203 -0.00212
K9 0.00025 0.00020 0.00094
K10 0.00105 -0.00025 0.00060
K11 -0.00010 -0.00006 0.00024
K12 -0.00212 0.00065 -0.01079
K13 -0.00008 0.00044 -0.00050
K14 0.00032 -0.00047 -0.00041
K15 0.00029 0.00023 -0.00026
K16 0.00019 -0.00031 0.00058
Br1 -0.00023 0.00008 0.00062
Br2 -0.00015 0.00032 -0.00031
Br3 -0.00030 -0.00007 -0.00093
Br4 0.00024 0.00033 -0.00030
Br5 0.00021 -0.00100 -0.00090
Br6 -0.00088 -0.00025 -0.00051
Br7 0.00094 -0.00048 -0.00012
Br8 0.00078 0.00117 0.00045
Br9 -0.00096 0.00045 -0.00038
Br10 0.00016 0.00091 0.00025
Br11 -0.00026 -0.00001 -0.00085
Br12 0.00015 0.00089 0.00020
Br13 -0.00043 -0.00098 -0.00101
Br14 0.00172 0.00384 -0.00166
Br15 0.00010 -0.00033 -0.00012
Br16 0.00052 0.00457 -0.00284
Br17 -0.00023 -0.00036 -0.00062
Br18 -0.00032 0.00046 -0.00012
Br19 -0.00156 0.00066 -0.00081
Br20 -0.00021 0.00018 -0.00056
Br21 0.00035 0.00065 -0.00089
Br22 0.00072 0.00011 0.00067
Br23 -0.00003 -0.00012 -0.00114
Br24 0.00036 0.00097 -0.00026
Br25 -0.00111 0.00039 -0.00010
Br26 0.00334 -0.00180 -0.00078
Br27 -0.01222 -0.01053 0.02889
Br28 -0.00290 -0.00144 -0.00361
Br29 -0.00076 0.00000 0.00164
Br30 -0.00175 -0.00106 0.00091
Br31 0.00343 -0.00166 0.00045
Br32 -0.00033 0.00019 -0.00066
Ca1 0.00042 -0.00079 0.00013

Br28 moved by 0.01500 0.00000 0.00000; energy -249273.989621
O1 0.00072 0.00070 0.00045
O2 -0.00327 0.00212 0.00041
O3 -0.00254 0.00394 0.00003
O4 -0.00039 0.00451 -0.00287
Pb1 0.00190 -0.00164 -0.00026
Pb2 -0.00154 -0.00026 0.00122
Pb3 -0.00132 -0.00500 0.00102
Pb4 0.00091 -0.00194 -0.00101
Pb5 0.00045 0.00235 0.00261
Pb6 0.00015 -0.00004 -0.00033
Pb7 0.00100 0.00077 -0.00206
Pb8 0.01325 0.00183 0.00961
Pb9 0.00006 -0.00311 -0.00093
Pb10 0.00206 -0.00130 -0.00246
Pb11 -0.00020 -0.00268 -0.00111
K1 0.00019 0.00086 0.00059
K2 0.00070 -0.00013 0.00005
K3 0.00002 -0.00076 -0.00051
K4 -0.00126 0.00046 0.00060
K5 -0.00074 -0.00023 0.00034
K6 0.00127 -0.00069 0.00073
K7 0.00068 0.00034 -0.00047
K8 -0.00084 -0.00003 -0.00007
K9 -0.00074 -0.00002 0.00062
K10 0.00223 -0.00083 0.00097
K11 -0.00001 -0.00051 -0.00019
K12 -0.00034 -0.00024 -0.00036
K13 -0.00026 0.00041 -0.00120
K14 0.00051 -0.00019 0.00018
K15 0.00768 0.00334 -0.00676
K16 -0.00031 0.00047 0.00016
Br1 -0.00026 -0.00002 -0.00002
Br2 -0.00031 -0.00055 -0.00038
Br3 0.00464 0.00010 0.00044
Br4 0.00026 0.00004 -0.00024
Br5 0.00087 -0.00119 -0.00172
Br6 -0.00034 -0.00054 0.00040
Br7 0.00058 0.00010 -0.00106
Br8 0.00046 0.00093 0.00012
Br9 -0.00067 0.00047 0.00021
Br10 0.00027 0.00145 0.00028
Br11 0.00089 0.00008 -0.00049
Br12 -0.00009 0.00077 0.00093
Br13 0.00519 -0.00183 -0.00139
Br14 0.00026 0.00085 0.00003
Br15 -0.00073 -0.00329 0.00339
Br16 0.00169 0.00278 0.00009
Br17 0.00103 0.00222 0.00076
Br18 0.00034 0.00092 -0.00012
Br19 -0.00027 -0.00051 -0.00039
Br20 -0.00043 0.00044 -0.00006
Br21 0.00083 0.00207 -0.00132
Br22 0.00057 -0.00061 -0.00051
Br23 0.00289 -0.00237 0.00388
Br24 -0.00144 0.00119 -0.00111
Br25 -0.00062 -0.00013 -0.00012
Br26 -0.00020 0.00058 0.00167
Br27 0.00048 -0.00113 0.00296
Br28 -0.03498 -0.00363 -0.00915
Br29 -0.00056 -0.00021 0.00118
Br30 -0.00003 -0.00125 0.00134
Br31 -0.00063 -0.00035 -0.00019
Br32 -0.00059 0.00039 0.00016
Ca1 0.00089 -0.00028 0.00144

Br28 moved by -0.01500 0.00000 0.00000; energy -249273.989613
O1 0.00064 -0.00064 -0.00002
O2 0.00715 0.00343 -0.00197
O3 0.00390 -0.00293 0.00109
O4 0.00211 0.00059 0.00035
Pb1 -0.00295 0.00077 -0.00361
Pb2 -0.00099 0.00040 0.00126
Pb3 -0.00072 -0.00084 -0.00021
Pb4 -0.00035 -0.00095 -0.00024
Pb5 -0.00112 -0.00228 -0.00198
Pb6 -0.00046 -0.00056 0.00199
Pb7 -0.00181 -0.00053 0.00051
Pb8 -0.01707 -0.00186 -0.00694
Pb9 -0.00014 -0.00171 0.00150
Pb10 -0.00223 -0.00015 -0.00192
Pb11 0.00019 -0.00283 -0.00026
K1 0.00069 0.00018 0.00082
K2 0.00061 -0.00010 0.00048
K3 -0.00006 -0.00002 0.00055
K4 0.00080 0.00020 -0.00057
K5 0.00096 0.00057 -0.00028
K6 0.00108 -0.00079 0.00097
K7 -0.00058 0.00004 0.00063
K8 0.00064 -0.00017 -0.00010
K9 0.00127 0.00037 0.00043
K10 -0.00065 0.00088 -0.00027
K11 -0.00016 0.00035 -0.00024
K12 -0.00008 -0.00042 0.00089
K13 -0.00025 0.00074 0.00019
K14 0.00071 -0.00029 -0.00031
K15 -0.00763 -0.00319 0.00794
K16 0.00053 -0.00087 0.00005
Br1 -0.00024 -0.00047 -0.00040
Br2 0.00004 0.00135 0.00022
Br3 -0.00537 -0.00015 -0.00180
Br4 -0.00008 0.00078 0.00092
Br5 -0.00084 -0.00049 0.00080
Br6 -0.00037 0.00011 -0.00029
Br7 -0.00053 -0.00016 -0.00037
Br8 0.00053 0.00065 -0.00033
Br9 -0.00132 0.00043 -0.00041
Br10 0.00009 0.00026 0.00168
Br11 -0.00149 -0.00035 -0.00025
Br12 0.00005 0.00071 0.00042
Br13 -0.00609 0.00065 0.00037
Br14 0.00000 0.00127 -0.00079
Br15 0.00088 0.00221 -0.00286
Br16 -0.00217 -0.00187 -0.00020
Br17 -0.00138 -0.00215 -0.00054
Br18 0.00004 0.00073 -0.00072
Br19 -0.00038 -0.00021 -0.00109
Br20 0.00002 0.00011 -0.00085
Br21 -0.00019 -0.00114 -0.00002
Br22 0.00023 0.00072 0.00141
Br23 -0.00214 0.00153 -0.00428
Br24 0.00214 0.00115 0.00156
Br25 -0.00074 0.00036 -0.00001
Br26 0.00023 -0.00019 0.00012
Br27 -0.00090 0.00086 -0.00348
Br28 0.03546 0.00443 0.00931
Br29 -0.00041 -0.00020 0.00079
Br30 0.00040 0.00139 -0.00104
Br31 0.00039 -0.00010 0.00007
Br32 -0.00061 0.00030 -0.00010
Ca1 0.00075 0.00010 0.00139

Br28 moved by -0.00656 0.01349 0.00001; energy -249273.989723
O1 0.00080 0.00004 0.00019
O2 0.00244 0.00213 0.00064
O3 0.00277 0.00246 0.00300
O4 0.00125 0.00287 -0.00136
Pb1 -0.00191 0.00071 -0.00155
Pb2 -0.00146 0.00006 0.00130
Pb3 -0.00157 -0.00456 0.00041
Pb4 0.00013 -0.00234 -0.00051
Pb5 0.00273 -0.00316 -0.00116
Pb6 -0.00199 0.00255 0.00066
Pb7 -0.00080 0.00126 -0.00065
Pb8 -0.00473 0.00167 -0.00047
Pb9 -0.00023 -0.00245 0.00016
Pb10 0.00008 -0.00108 -0.00351
Pb11 0.00003 -0.00276 -0.00072
K1 0.00066 0.00052 0.00089
K2 0.00063 -0.00014 0.00024
K3 -0.00007 -0.00042 -0.00005
K4 -0.00002 0.00041 0.00011
K5 0.00043 0.00014 0.00012
K6 0.00132 -0.00079 0.00040
K7 -0.00007 0.00038 0.00038
K8 0.00005 -0.00002 -0.00018
K9 0.00054 0.00043 0.00040
K10 -0.00095 0.00474 0.00051
K11 -0.00046 -0.00043 -0.00023
K12 -0.00016 -0.00035 0.00022
K13 -0.00025 0.00059 -0.00053
K14 0.00063 -0.00076 0.00008
K15 -0.00001 0.00036 0.00077
K16 0.00054 -0.00054 0.00013
Br1 -0.00023 -0.00005 -0.00009
Br2 0.00003 0.00204 0.00001
Br3 -0.00223 -0.00075 -0.00165
Br4 0.00013 0.00016 0.00020
Br5 -0.00192 -0.00025 0.00168
Br6 -0.00044 0.00015 -0.00016
Br7 -0.00007 -0.00006 -0.00078
Br8 0.00055 0.00081 -0.00018
Br9 -0.00100 0.00043 -0.00004
Br10 0.00089 0.00153 0.00053
Br11 -0.00017 -0.00011 -0.00038
Br12 0.00004 0.00072 0.00071
Br13 -0.00410 -0.00082 -0.00035
Br14 0.00015 0.00103 -0.00036
Br15 -0.00147 0.00290 -0.00675
Br16 -0.00041 0.00050 -0.00013
Br17 -0.00033 -0.00019 0.00007
Br18 0.00017 0.00088 -0.00037
Br19 -0.00035 -0.00037 -0.00075
Br20 -0.00016 0.00020 -0.00036
Br21 0.00119 0.00130 -0.00104
Br22 -0.00031 0.00040 0.00100
Br23 0.00036 -0.00068 -0.00003
Br24 0.00040 0.00402 0.00452
Br25 -0.00194 0.00150 -0.00080
Br26 0.00006 0.00007 0.00100
Br27 -0.00018 -0.00029 -0.00004
Br28 0.01205 -0.01799 0.00539
Br29 -0.00056 -0.00005 0.00103
Br30 -0.00074 0.00131 -0.00327
Br31 -0.00006 -0.00038 0.00002
Br32 -0.00043 0.00057 0.00025
Ca1 0.00076 -0.00002 0.00143

Br28 moved by 0.00656 -0.01349 -0.00001; energy -249273.989717
O1 0.00056 0.00003 0.00024
O2 0.00151 0.00343 -0.00217
O3 -0.00136 -0.00145 -0.00182
O4 0.00048 0.00220 -0.00114
Pb1 0.00080 -0.00160 -0.00227
Pb2 -0.00107 0.00008 0.00117
Pb3 -0.00049 -0.00127 0.00040
Pb4 0.00040 -0.00054 -0.00073
Pb5 -0.00343 0.00320 0.00183
Pb6 0.00182 -0.00310 0.00117
Pb7 -0.00002 -0.00102 -0.00090
Pb8 0.00049 -0.00193 0.00254
Pb9 0.00015 -0.00238 0.00040
Pb10 -0.00024 -0.00037 -0.00088
Pb11 -0.00003 -0.00275 -0.00066
K1 0.00022 0.00051 0.00052
K2 0.00067 -0.00009 0.00029
K3 0.00002 -0.00036 0.00009
K4 -0.00044 0.00027 -0.00008
K5 -0.00023 0.00019 -0.00005
K6 0.00103 -0.00070 0.00131
K7 0.00018 -0.00001 -0.00022
K8 -0.00025 -0.00018 0.00001
K9 -0.00002 -0.00008 0.00065
K10 0.00237 -0.00426 0.00022
K11 0.00030 0.00026 -0.00019
K12 -0.00026 -0.00030 0.00031
K13 -0.00027 0.00056 -0.00049
K14 0.00060 0.00029 -0.00020
K15 0.00036 -0.00004 -0.00001
K16 -0.00032 0.00016 0.00009
Br1 -0.00027 -0.00044 -0.00032
Br2 -0.00032 -0.00128 -0.00017
Br3 0.00164 0.00069 0.00033
Br4 0.00005 0.00067 0.00049
Br5 0.00201 -0.00143 -0.00266
Br6 -0.00027 -0.00058 0.00026
Br7 0.00013 0.00001 -0.00065
Br8 0.00043 0.00077 -0.00003
Br9 -0.00099 0.00048 -0.00016
Br10 -0.00052 0.00018 0.00143
Br11 -0.00044 -0.00018 -0.00037
Br12 -0.00007 0.00076 0.00064
Br13 0.00305 -0.00030 -0.00066
Br14 0.00011 0.00108 -0.00040
Br15 0.00157 -0.00393 0.00713
Br16 -0.00009 0.00038 0.00002
Br17 -0.00001 0.00029 0.00015
Br18 0.00021 0.00076 -0.00047
Br19 -0.00031 -0.00035 -0.00073
Br20 -0.00026 0.00035 -0.00055
Br21 -0.00056 -0.00037 -0.00029
Br22 0.00110 -0.00029 -0.00009
Br23 0.00043 -0.00019 -0.00032
Br24 0.00029 -0.00175 -0.00421
Br25 0.00062 -0.00128 0.00070
Br26 -0.00003 0.00032 0.00079
Br27 -0.00024 0.00003 -0.00051
Br28 -0.01149 0.01850 -0.00445
Br29 -0.00042 -0.00036 0.00095
Br30 0.00114 -0.00120 0.00365
Br31 -0.00017 -0.00007 -0.00013
Br32 -0.00077 0.00012 -0.00019
Ca1 0.00088 -0.00016 0.00139

Br28 moved by -0.00317 -0.00381 0.01416; energy -249273.989541
O1 0.00018 -0.00049 0.00118
O2 0.00055 0.00319 0.00483
O3 -0.00073 0.00479 0.00043
O4 0.00082 -0.00027 0.00187
Pb1 -0.00018 0.00118 -0.00315
Pb2 -0.00058 0.00012 -0.00065
Pb3 -0.00112 -0.00490 0.00206
Pb4 0.00056 -0.00020 -0.00100
Pb5 0.00021 -0.00071 0.00414
Pb6 -0.00214 -0.00002 0.00353
Pb7 0.00024 0.00130 -0.00414
Pb8 0.00502 0.00029 0.00853
Pb9 0.00017 -0.00257 -0.00157
Pb10 0.00162 -0.00294 -0.00393
Pb11 0.00005 -0.00275 -0.00258
K1 0.00009 0.00091 0.00039
K2 0.00073 -0.00012 -0.00049
K3 -0.00003 -0.00075 -0.00076
K4 -0.00045 0.00055 0.00122
K5 0.00020 -0.00004 0.00088
K6 0.00133 -0.00078 0.00033
K7 0.00037 0.00013 -0.00096
K8 -0.00039 -0.00008 -0.00041
K9 -0.00003 -0.00009 0.00068
K10 0.00105 -0.00081 0.00217
K11 -0.00014 -0.00015 0.00047
K12 -0.00035 -0.00029 -0.00071
K13 -0.00029 0.00046 -0.00143
K14 0.00046 -0.00012 0.00025
K15 -0.00994 -0.00406 0.01245
K16 -0.00034 0.00030 0.00026
Br1 -0.00013 0.00004 0.00003
Br2 -0.00009 0.00033 -0.00086
Br3 0.00046 -0.00017 -0.00253
Br4 -0.00027 0.00104 0.00188
Br5 0.00044 -0.00104 -0.00135
Br6 -0.00015 -0.00064 0.00085
Br7 -0.00032 -0.00026 -0.00065
Br8 0.00062 0.00073 0.00066
Br9 -0.00063 0.00034 0.00056
Br10 0.00000 -0.00010 -0.00062
Br11 -0.00193 -0.00093 -0.00037
Br12 0.00019 0.00088 0.00185
Br13 -0.00171 -0.00046 -0.00165
Br14 0.00023 0.00084 0.00047
Br15 0.00267 -0.00650 0.00747
Br16 0.00146 0.00277 0.00009
Br17 0.00100 0.00203 0.00067
Br18 0.00030 0.00095 0.00022
Br19 -0.00037 -0.00048 0.00000
Br20 -0.00034 0.00042 0.00031
Br21 0.00005 -0.00013 -0.00164
Br22 -0.00027 0.00040 0.00016
Br23 0.00247 -0.00191 0.00342
Br24 -0.00075 0.00507 0.00241
Br25 -0.00128 0.00056 -0.00092
Br26 -0.00017 0.00085 0.00264
Br27 0.00048 -0.00078 0.00243
Br28 0.00024 0.00784 -0.04624
Br29 -0.00094 -0.00005 0.00189
Br30 0.00190 -0.00291 0.00333
Br31 -0.00064 -0.00029 0.00064
Br32 -0.00038 0.00034 0.00052
Ca1 0.00091 0.00014 0.00041

Br28 moved by 0.00317 0.00381 -0.01416; energy -249273.989538
O1 0.00118 0.00056 -0.00075
O2 0.00341 0.00240 -0.00628
O3 0.00212 -0.00378 0.00071
O4 0.00088 0.00542 -0.00443
Pb1 -0.00083 -0.00205 -0.00073
Pb2 -0.00196 0.00002 0.00313
Pb3 -0.00091 -0.00095 -0.00124
Pb4 -0.00001 -0.00271 -0.00026
Pb5 -0.00091 0.00081 -0.00353
Pb6 0.00182 -0.00058 -0.00190
Pb7 -0.00106 -0.00105 0.00259
Pb8 -0.00891 -0.00034 -0.00609
Pb9 -0.00026 -0.00226 0.00214
Pb10 -0.00178 0.00148 -0.00044
Pb11 -0.00006 -0.00276 0.00121
K1 0.00078 0.00012 0.00102
K2 0.00058 -0.00011 0.00103
K3 -0.00002 -0.00003 0.00080
K4 -0.00002 0.00013 -0.00119
K5 0.00001 0.00036 -0.00081
K6 0.00102 -0.00070 0.00137
K7 -0.00027 0.00025 0.00112
K8 0.00019 -0.00012 0.00024
K9 0.00056 0.00045 0.00035
K10 0.00054 0.00079 -0.00147
K11 -0.00004 -0.00001 -0.00090
K12 -0.00006 -0.00037 0.00125
K13 -0.00023 0.00069 0.00042
K14 0.00076 -0.00035 -0.00037
K15 0.00962 0.00413 -0.01107
K16 0.00056 -0.00069 -0.00005
Br1 -0.00037 -0.00053 -0.00045
Br2 -0.00018 0.00048 0.00070
Br3 -0.00102 0.00013 0.00125
Br4 0.00045 -0.00024 -0.00122
Br5 -0.00042 -0.00063 0.00045
Br6 -0.00056 0.00021 -0.00075
Br7 0.00037 0.00020 -0.00079
Br8 0.00036 0.00085 -0.00088
Br9 -0.00136 0.00056 -0.00076
Br10 0.00036 0.00181 0.00259
Br11 0.00137 0.00067 -0.00038
Br12 -0.00023 0.00060 -0.00051
Br13 0.00058 -0.00067 0.00065
Br14 0.00003 0.00127 -0.00123
Br15 -0.00267 0.00562 -0.00716
Br16 -0.00195 -0.00187 -0.00020
Br17 -0.00137 -0.00196 -0.00045
Br18 0.00008 0.00069 -0.00106
Br19 -0.00029 -0.00024 -0.00148
Br20 -0.00007 0.00013 -0.00122
Br21 0.00059 0.00108 0.00029
Br22 0.00107 -0.00029 0.00073
Br23 -0.00171 0.00106 -0.00380
Br24 0.00145 -0.00283 -0.00204
Br25 -0.00008 -0.00033 0.00079
Br26 0.00020 -0.00046 -0.00085
Br27 -0.00091 0.00052 -0.00298
Br28 0.00072 -0.00705 0.04651
Br29 -0.00004 -0.00037 0.00008
Br30 -0.00147 0.00297 -0.00294
Br31 0.00041 -0.00016 -0.00076
Br32 -0.00082 0.00035 -0.00046
Ca1 0.00074 -0.00032 0.00242

Br29 moved by 0.01500 0.00000 0.00000; energy -249273.989581
O1 0.00072 -0.00045 0.00016
O2 0.00471 -0.00343 -0.00084
O3 0.00378 0.00157 -0.00261
O4 0.00107 0.00197 -0.00150
Pb1 -0.00116 0.00083 -0.00022
Pb2 -0.00088 0.00127 0.00169
Pb3 -0.00266 -0.00356 0.00171
Pb4 0.00016 -0.00111 -0.00015
Pb5 -0.00006 -0.00015 0.00123
Pb6 -0.00020 -0.00022 0.00128
Pb7 -0.00023 0.00209 -0.00271
Pb8 -0.00327 0.00052 0.00211
Pb9 0.00030 -0.00236 -0.00053
Pb10 0.00021 0.00075 -0.00106
Pb11 0.02205 -0.00700 -0.01705
K1 0.00169 0.00096 0.00029
K2 0.00113 0.00029 -0.00009
K3 -0.00126 -0.00056 -0.00049
K4 -0.00013 0.00030 0.00026
K5 0.00000 0.00006 0.00030
K6 0.00093 -0.00121 0.00151
K7 -0.00048 0.00021 0.00017
K8 -0.00009 -0.00080 -0.00070
K9 0.00062 0.00004 0.00083
K10 0.00085 0.00008 0.00089
K11 -0.00009 -0.00004 -0.00005
K12 -0.00047 -0.00059 0.00011
K13 0.00090 0.00072 -0.00050
K14 0.00249 -0.00055 0.00071
K15 0.00026 0.00047 0.00049
K16 0.00014 -0.00023 0.00025
Br1 0.00344 0.00026 -0.00123
Br2 -0.00027 0.00041 -0.00025
Br3 -0.00022 -0.00007 -0.00091
Br4 0.00105 -0.00101 -0.00421
Br5 0.00013 -0.00083 -0.00089
Br6 -0.00048 -0.00009 -0.00015
Br7 0.00046 0.00014 -0.00063
Br8 0.00780 -0.00256 0.00082
Br9 -0.00291 0.00097 0.00035
Br10 0.00038 0.00017 -0.00020
Br11 -0.00050 -0.00027 -0.00067
Br12 0.00092 -0.00140 0.00051
Br13 -0.00053 -0.00049 -0.00084
Br14 -0.00271 0.00025 0.00061
Br15 0.00032 -0.00051 0.00010
Br16 0.00033 0.00050 0.00021
Br17 -0.00026 -0.00005 0.00007
Br18 0.00243 0.00356 -0.00163
Br19 0.00015 0.00011 -0.00053
Br20 0.00098 0.00027 -0.00029
Br21 0.00057 0.00047 -0.00073
Br22 -0.00082 -0.00008 0.00021
Br23 0.00035 -0.00035 -0.00005
Br24 0.00035 0.00123 -0.00026
Br25 -0.00055 0.00045 -0.00097
Br26 0.00029 -0.00026 0.00172
Br27 -0.00001 0.00007 0.00011
Br28 0.00020 0.00028 -0.00019
Br29 -0.03943 0.00965 0.02319
Br30 -0.00004 -0.00041 0.00003
Br31 -0.00036 -0.00076 0.00035
Br32 -0.00062 0.00027 -0.00002
Ca1 -0.00149 0.00019 0.00087

Br29 moved by -0.01500 0.00000 0.00000; energy -249273.989593
O1 0.00064 0.00052 0.00027
O2 -0.00073 0.00890 -0.00066
O3 -0.00235 -0.00053 0.00374
O4 0.00066 0.00312 -0.00102
Pb1 0.00004 -0.00174 -0.00359
Pb2 -0.00166 -0.00113 0.00078
Pb3 0.00061 -0.00230 -0.00088
Pb4 0.00039 -0.00179 -0.00109
Pb5 -0.00067 0.00028 -0.00060
Pb6 0.00001 -0.00031 0.00055
Pb7 -0.00059 -0.00182 0.00113
Pb8 -0.00091 -0.00073 0.00005
Pb9 -0.00037 -0.00246 0.00108
Pb10 -0.00030 -0.00227 -0.00337
Pb11 -0.02279 0.00187 0.01674
K1 -0.00077 0.00015 0.00109
K2 0.00017 -0.00054 0.00063
K3 0.00121 -0.00022 0.00053
K4 -0.00034 0.00037 -0.00022
K5 0.00021 0.00027 -0.00023
K6 0.00142 -0.00027 0.00019
K7 0.00059 0.00016 -0.00001
K8 -0.00013 0.00059 0.00052
K9 -0.00009 0.00031 0.00022
K10 0.00075 -0.00010 -0.00019
K11 -0.00009 -0.00012 -0.00037
K12 0.00006 -0.00006 0.00042
K13 -0.00129 0.00047 -0.00040
K14 -0.00130 0.00010 -0.00091
K15 0.00003 -0.00017 0.00032
K16 0.00008 -0.00016 -0.00003
Br1 -0.00385 -0.00073 0.00079
Br2 -0.00001 0.00038 0.00009
Br3 -0.00037 0.00002 -0.00040
Br4 -0.00088 0.00183 0.00491
Br5 -0.00009 -0.00085 -0.00003
Br6 -0.00023 -0.00034 0.00025
Br7 -0.00041 -0.00019 -0.00081
Br8 -0.00701 0.00423 -0.00105
Br9 0.00091 -0.00007 -0.00058
Br10 -0.00002 0.00153 0.00215
Br11 -0.00010 0.00000 -0.00007
Br12 -0.00096 0.00289 0.00084
Br13 -0.00058 -0.00065 -0.00018
Br14 0.00298 0.00180 -0.00141
Br15 -0.00021 -0.00057 0.00041
Br16 -0.00082 0.00040 -0.00032
Br17 -0.00009 0.00014 0.00015
Br18 -0.00208 -0.00195 0.00082
Br19 -0.00081 -0.00083 -0.00095
Br20 -0.00140 0.00027 -0.00062
Br21 0.00008 0.00047 -0.00062
Br22 0.00159 0.00021 0.00071
Br23 0.00043 -0.00051 -0.00031
Br24 0.00035 0.00108 0.00067
Br25 -0.00081 -0.00021 0.00084
Br26 -0.00026 0.00064 0.00008
Br27 -0.00041 -0.00033 -0.00065
Br28 0.00035 0.00051 0.00087
Br29 0.03911 -0.01046 -0.02216
Br30 0.00043 0.00053 0.00029
Br31 0.00012 0.00031 -0.00046
Br32 -0.00058 0.00042 0.00009
Ca1 0.00312 -0.00038 0.00195

Br29 moved by -0.00656 0.01349 0.00001; energy -249273.989623
O1 0.00039 0.00083 0.00011
O2 -0.00071 0.00931 -0.00095
O3 -0.00318 -0.00074 0.00447
O4 0.00027 0.00293 -0.00068
Pb1 -0.00012 -0.00128 -0.00321
Pb2 -0.00067 -0.00116 0.00043
Pb3 0.00007 -0.00156 -0.00018
Pb4 0.00051 -0.00186 -0.00091
Pb5 -0.00056 0.00026 0.00000
Pb6 -0.00001 -0.00027 0.00047
Pb7 0.00053 -0.00281 0.00116
Pb8 -0.00099 -0.00132 0.00024
Pb9 -0.00003 -0.00252 0.00106
Pb10 -0.00037 -0.00105 -0.00290
Pb11 -0.01618 0.00625 0.01365
K1 0.00136 0.00392 0.00012
K2 0.00052 -0.00137 0.00135
K3 0.00046 -0.00003 0.00024
K4 -0.00042 0.00034 -0.00031
K5 0.00013 0.00022 -0.00010
K6 0.00123 -0.00028 0.00069
K7 0.00037 0.00014 -0.00005
K8 -0.00092 -0.00084 -0.00010
K9 0.00001 0.00038 0.00034
K10 0.00085 0.00005 -0.00021
K11 -0.00009 -0.00011 -0.00035
K12 -0.00048 -0.00093 0.00039
K13 -0.00031 0.00169 0.00006
K14 -0.00054 0.00089 -0.00074
K15 0.00018 -0.00035 0.00027
K16 0.00003 -0.00023 -0.00006
Br1 -0.00175 -0.00095 -0.00010
Br2 -0.00006 0.00028 0.00011
Br3 -0.00039 0.00010 -0.00033
Br4 -0.00058 0.00135 0.00356
Br5 -0.00002 -0.00085 -0.00026
Br6 -0.00031 -0.00014 0.00005
Br7 0.00008 0.00005 -0.00090
Br8 -0.00536 0.00271 -0.00082
Br9 0.00027 -0.00026 -0.00159
Br10 0.00002 0.00129 0.00186
Br11 -0.00014 -0.00005 -0.00007
Br12 -0.00070 0.00210 0.00068
Br13 -0.00056 -0.00058 -0.00027
Br14 0.00051 0.00793 0.00488
Br15 -0.00017 -0.00053 0.00039
Br16 -0.00035 0.00030 -0.00016
Br17 -0.00014 0.00011 0.00010
Br18 0.00180 0.00002 -0.00196
Br19 -0.00028 -0.00044 -0.00087
Br20 -0.00079 0.00004 -0.00055
Br21 0.00012 0.00042 -0.00063
Br22 0.00084 0.00087 0.00179
Br23 0.00050 -0.00059 -0.00002
Br24 0.00033 0.00111 0.00047
Br25 -0.00059 -0.00029 0.00032
Br26 -0.00044 0.00079 0.00026
Br27 -0.00040 0.00019 -0.00055
Br28 0.00030 0.00060 0.00076
Br29 0.02587 -0.02579 -0.02191
Br30 -0.00003 0.00122 -0.00025
Br31 -0.00027 0.00072 -0.00028
Br32 -0.00061 0.00054 0.00007
Ca1 0.00195 -0.00076 0.00188

Br29 moved by 0.00656 -0.01349 -0.00001; energy -249273.989623
O1 0.00098 -0.00077 0.00032
O2 0.00469 -0.00386 -0.00056
O3 0.00465 0.00179 -0.00339
O4 0.00146 0.00216 -0.00184
Pb1 -0.00100 0.00038 -0.00059
Pb2 -0.00186 0.00131 0.00204
Pb3 -0.00212 -0.00432 0.00100
Pb4 0.00004 -0.00103 -0.00033
Pb5 -0.00018 -0.00013 0.00063
Pb6 -0.00017 -0.00026 0.00137
Pb7 -0.00136 0.00308 -0.00274
Pb8 -0.00319 0.00111 0.00191
Pb9 -0.00005 -0.00231 -0.00051
Pb10 0.00033 -0.00049 -0.00156
Pb11 0.01569 -0.01172 -0.01439
K1 -0.00040 -0.00280 0.00124
K2 0.00078 0.00115 -0.00083
K3 -0.00051 -0.00076 -0.00020
K4 -0.00004 0.00034 0.00035
K5 0.00008 0.00011 0.00017
K6 0.00111 -0.00120 0.00102
K7 -0.00027 0.00023 0.00021
K8 0.00072 0.00064 -0.00008
K9 0.00052 -0.00002 0.00071
K10 0.00074 -0.00007 0.00091
K11 -0.00009 -0.00005 -0.00007
K12 0.00006 0.00027 0.00014
K13 -0.00019 -0.00055 -0.00108
K14 0.00174 -0.00137 0.00058
K15 0.00011 0.00066 0.00054
K16 0.00019 -0.00016 0.00028
Br1 0.00125 0.00048 -0.00031
Br2 -0.00021 0.00052 -0.00027
Br3 -0.00020 -0.00015 -0.00099
Br4 0.00076 -0.00053 -0.00289
Br5 0.00006 -0.00083 -0.00066
Br6 -0.00040 -0.00029 0.00005
Br7 -0.00003 -0.00011 -0.00053
Br8 0.00623 -0.00112 0.00060
Br9 -0.00227 0.00117 0.00138
Br10 0.00035 0.00042 0.00010
Br11 -0.00046 -0.00022 -0.00068
Br12 0.00067 -0.00063 0.00067
Br13 -0.00054 -0.00056 -0.00075
Br14 -0.00023 -0.00570 -0.00550
Br15 0.00028 -0.00055 0.00012
Br16 -0.00014 0.00059 0.00005
Br17 -0.00021 -0.00002 0.00011
Br18 -0.00141 0.00164 0.00111
Br19 -0.00038 -0.00028 -0.00061
Br20 0.00037 0.00051 -0.00036
Br21 0.00052 0.00052 -0.00071
Br22 -0.00006 -0.00076 -0.00091
Br23 0.00028 -0.00028 -0.00035
Br24 0.00038 0.00120 -0.00006
Br25 -0.00078 0.00053 -0.00045
Br26 0.00048 -0.00041 0.00155
Br27 -0.00002 -0.00046 0.00001
Br28 0.00025 0.00019 -0.00008
Br29 -0.02655 0.02528 0.02342
Br30 0.00042 -0.00110 0.00055
Br31 0.00004 -0.00118 0.00017
Br32 -0.00060 0.00015 0.00000
Ca1 -0.00031 0.00058 0.00095

Br29 moved by -0.00317 -0.00381 0.01416; energy -249273.989586
O1 0.00048 0.00003 0.00063
O2 -0.00049 0.00835 -0.00100
O3 -0.00130 -0.00037 0.00289
O4 0.00045 0.00286 -0.00049
Pb1 0.00012 -0.00170 -0.00441
Pb2 -0.00132 -0.00100 0.00041
Pb3 0.00027 -0.00247 -0.00061
Pb4 0.00056 -0.00145 -0.00176
Pb5 -0.00051 0.00056 -0.00178
Pb6 -0.00034 -0.00034 -0.00036
Pb7 -0.00072 -0.00060 0.00298
Pb8 -0.00118 -0.00016 0.00000
Pb9 -0.00144 -0.00156 0.00036
Pb10 0.00137 -0.00328 -0.00309
Pb11 -0.02099 0.00156 0.02532
K1 0.00002 -0.00011 0.00232
K2 0.00042 0.00057 0.00050
K3 0.00069 -0.00047 0.00107
K4 -0.00050 0.00019 -0.00063
K5 0.00025 0.00031 -0.00050
K6 0.00165 -0.00016 0.00002
K7 0.00053 0.00007 -0.00013
K8 -0.00046 -0.00038 0.00086
K9 -0.00001 0.00009 -0.00042
K10 0.00102 -0.00016 -0.00052
K11 -0.00020 -0.00012 -0.00074
K12 -0.00015 -0.00024 0.00056
K13 0.00047 0.00086 0.00240
K14 -0.00040 -0.00020 -0.00003
K15 -0.00003 -0.00015 0.00025
K16 0.00007 -0.00025 -0.00035
Br1 -0.00211 -0.00059 -0.00029
Br2 -0.00008 0.00037 0.00066
Br3 -0.00050 0.00017 0.00005
Br4 -0.00105 0.00203 0.00528
Br5 -0.00041 -0.00081 0.00055
Br6 -0.00030 -0.00040 0.00035
Br7 -0.00038 -0.00016 -0.00089
Br8 0.00058 0.00101 -0.00280
Br9 0.00002 -0.00096 0.00463
Br10 0.00000 0.00165 0.00248
Br11 -0.00006 0.00003 0.00021
Br12 -0.00146 0.00321 0.00032
Br13 -0.00063 -0.00077 0.00005
Br14 0.00140 0.00552 -0.00051
Br15 -0.00022 -0.00057 0.00064
Br16 -0.00019 0.00055 -0.00023
Br17 0.00006 0.00022 0.00067
Br18 -0.00231 -0.00195 -0.00021
Br19 -0.00031 -0.00056 -0.00156
Br20 -0.00098 0.00016 -0.00067
Br21 0.00050 0.00032 -0.00017
Br22 0.00033 0.00164 0.00182
Br23 0.00072 -0.00048 0.00045
Br24 0.00054 0.00099 0.00106
Br25 -0.00123 -0.00036 0.00138
Br26 0.00017 -0.00021 -0.00072
Br27 -0.00041 -0.00042 -0.00105
Br28 0.00048 0.00051 0.00138
Br29 0.02724 -0.01005 -0.03976
Br30 0.00064 -0.00116 0.00058
Br31 0.00012 0.00014 -0.00083
Br32 -0.00031 0.00022 0.00030
Ca1 0.00185 0.00040 0.00307

Br29 moved by 0.00317 0.00381 -0.01416; energy -249273.989559
O1 0.00088 0.00003 -0.00020
O2 0.00445 -0.00283 -0.00051
O3 0.00268 0.00140 -0.00172
O4 0.00128 0.00224 -0.00203
Pb1 -0.00124 0.00079 0.00061
Pb2 -0.00122 0.00114 0.00206
Pb3 -0.00232 -0.00338 0.00142
Pb4 -0.00001 -0.00144 0.00052
Pb5 -0.00022 -0.00044 0.00242
Pb6 0.00015 -0.00020 0.00220
Pb7 -0.00009 0.00086 -0.00457
Pb8 -0.00300 -0.00008 0.00214
Pb9 0.00136 -0.00327 0.00021
Pb10 -0.00150 0.00181 -0.00130
Pb11 0.01975 -0.00649 -0.02555
K1 0.00093 0.00127 -0.00095
K2 0.00089 -0.00081 0.00004
K3 -0.00074 -0.00032 -0.00103
K4 0.00004 0.00049 0.00067
K5 -0.00004 0.00002 0.00057
K6 0.00070 -0.00132 0.00169
K7 -0.00042 0.00030 0.00030
K8 0.00025 0.00017 -0.00104
K9 0.00054 0.00026 0.00146
K10 0.00057 0.00014 0.00122
K11 0.00003 -0.00004 0.00032
K12 -0.00026 -0.00042 -0.00002
K13 -0.00091 0.00032 -0.00336
K14 0.00156 -0.00025 -0.00021
K15 0.00032 0.00045 0.00055
K16 0.00014 -0.00014 0.00056
Br1 0.00162 0.00011 -0.00011
Br2 -0.00020 0.00042 -0.00083
Br3 -0.00009 -0.00022 -0.00137
Br4 0.00122 -0.00120 -0.00459
Br5 0.00045 -0.00086 -0.00147
Br6 -0.00041 -0.00003 -0.00025
Br7 0.00044 0.00010 -0.00054
Br8 0.00045 0.00054 0.00258
Br9 -0.00201 0.00183 -0.00470
Br10 0.00036 0.00006 -0.00052
Br11 -0.00054 -0.00031 -0.00096
Br12 0.00141 -0.00170 0.00103
Br13 -0.00047 -0.00037 -0.00107
Br14 -0.00112 -0.00342 -0.00028
Br15 0.00034 -0.00051 -0.00013
Br16 -0.00030 0.00034 0.00012
Br17 -0.00040 -0.00013 -0.00046
Br18 0.00265 0.00356 -0.00061
Br19 -0.00035 -0.00016 0.00008
Br20 0.00055 0.00039 -0.00024
Br21 0.00014 0.00061 -0.00118
Br22 0.00046 -0.00155 -0.00093
Br23 0.00006 -0.00038 -0.00082
Br24 0.00016 0.00132 -0.00065
Br25 -0.00011 0.00060 -0.00153
Br26 -0.00015 0.00060 0.00253
Br27 -0.00001 0.00016 0.00052
Br28 0.00007 0.00028 -0.00070
Br29 -0.02707 0.00902 0.04061
Br30 -0.00026 0.00131 -0.00027
Br31 -0.00036 -0.00059 0.00072
Br32 -0.00090 0.00047 -0.00024
Ca1 -0.00021 -0.00057 -0.00023

Br30 moved by 0.01500 0.00000 0.00000; energy -249273.989701
O1 0.00097 0.00031 -0.00019
O2 0.00170 -0.00473 -0.00087
O3 -0.00107 0.00183 0.00192
O4 0.00105 0.00249 -0.00159
Pb1 -0.00036 -0.00060 -0.00165
Pb2 -0.00121 -0.00003 0.00176
Pb3 -0.00289 -0.00291 0.00022
Pb4 -0.00010 -0.00127 -0.00018
Pb5 0.00081 0.00036 0.00216
Pb6 0.00016 -0.00044 0.00063
Pb7 0.00404 0.00053 -0.00445
Pb8 0.00222 -0.00046 -0.00041
Pb9 -0.00021 -0.00249 0.00119
Pb10 -0.00027 0.00122 -0.00313
Pb11 0.00075 -0.00310 -0.00021
K1 0.00939 -0.00172 0.00618
K2 0.00042 -0.00007 0.00044
K3 0.00001 -0.00068 -0.00014
K4 -0.00040 0.00016 -0.00001
K5 -0.00063 0.00009 0.00015
K6 0.00120 -0.00075 0.00107
K7 -0.00002 0.00020 0.00016
K8 -0.00054 -0.00021 -0.00015
K9 0.00011 0.00010 0.00072
K10 0.00087 0.00048 0.00046
K11 0.00009 -0.00018 -0.00040
K12 -0.00006 -0.00035 0.00010
K13 -0.00028 0.00081 -0.00068
K14 0.00191 0.00394 0.00010
K15 0.00096 0.00008 0.00035
K16 0.00013 -0.00013 0.00020
Br1 0.00011 -0.00054 -0.00002
Br2 -0.00051 -0.00008 -0.00002
Br3 -0.00021 -0.00007 -0.00047
Br4 0.00012 0.00045 0.00013
Br5 0.00104 -0.00115 -0.00155
Br6 -0.00032 -0.00024 -0.00002
Br7 0.00096 0.00008 -0.00066
Br8 0.00165 0.00234 -0.00190
Br9 -0.00101 0.00050 -0.00023
Br10 0.00034 0.00091 0.00085
Br11 -0.00033 -0.00008 -0.00053
Br12 0.00010 0.00083 0.00024
Br13 -0.00044 -0.00020 -0.00097
Br14 -0.00028 0.00131 -0.00041
Br15 0.00009 -0.00064 0.00030
Br16 0.00048 0.00058 0.00015
Br17 -0.00003 0.00000 -0.00013
Br18 0.00028 0.00102 -0.00038
Br19 0.00003 -0.00032 -0.00058
Br20 -0.00025 0.00020 -0.00060
Br21 0.00255 0.00174 0.00095
Br22 0.00060 -0.00011 0.00065
Br23 0.00039 -0.00047 -0.00025
Br24 -0.00061 0.00156 -0.00084
Br25 0.00298 -0.00269 -0.00169
Br26 0.00014 -0.00213 -0.00079
Br27 -0.00066 0.00217 0.00232
Br28 0.00007 -0.00076 0.00177
Br29 -0.00073 -0.00057 0.00131
Br30 -0.02427 0.00378 -0.00178
Br31 0.00026 -0.00022 -0.00009
Br32 -0.00078 0.00039 -0.00008
Ca1 -0.00050 -0.00008 0.00157

Br30 moved by -0.01500 0.00000 0.00000; energy -249273.989698
O1 0.00039 -0.00024 0.00061
O2 0.00227 0.01031 -0.00062
O3 0.00248 -0.00083 -0.00076
O4 0.00068 0.00261 -0.00093
Pb1 -0.00076 -0.00030 -0.00215
Pb2 -0.00132 0.00017 0.00071
Pb3 0.00084 -0.00293 0.00059
Pb4 0.00065 -0.00163 -0.00107
Pb5 -0.00154 -0.00023 -0.00153
Pb6 -0.00035 -0.00010 0.00121
Pb7 -0.00485 -0.00026 0.00290
Pb8 -0.00641 0.00024 0.00255
Pb9 0.00013 -0.00234 -0.00062
Pb10 0.00011 -0.00268 -0.00125
Pb11 -0.00077 -0.00241 -0.00117
K1 -0.00807 0.00261 -0.00441
K2 0.00088 -0.00016 0.00009
K3 -0.00006 -0.00010 0.00018
K4 -0.00006 0.00051 0.00004
K5 0.00084 0.00024 -0.00008
K6 0.00115 -0.00073 0.00063
K7 0.00012 0.00017 0.00000
K8 0.00034 0.00001 -0.00002
K9 0.00042 0.00026 0.00033
K10 0.00072 -0.00049 0.00024
K11 -0.00026 0.00002 -0.00003
K12 -0.00036 -0.00031 0.00043
K13 -0.00024 0.00034 -0.00034
K14 -0.00065 -0.00441 -0.00022
K15 -0.00083 0.00030 0.00042
K16 0.00009 -0.00026 0.00001
Br1 -0.00060 0.00005 -0.00039
Br2 0.00023 0.00087 -0.00014
Br3 -0.00038 0.00002 -0.00085
Br4 0.00006 0.00037 0.00055
Br5 -0.00101 -0.00052 0.00064
Br6 -0.00039 -0.00019 0.00012
Br7 -0.00090 -0.00014 -0.00078
Br8 -0.00069 -0.00080 0.00172
Br9 -0.00098 0.00040 0.00004
Br10 0.00002 0.00079 0.00111
Br11 -0.00027 -0.00020 -0.00022
Br12 -0.00013 0.00066 0.00111
Br13 -0.00066 -0.00094 -0.00006
Br14 0.00054 0.00080 -0.00035
Br15 0.00002 -0.00044 0.00021
Br16 -0.00097 0.00031 -0.00027
Br17 -0.00032 0.00009 0.00035
Br18 0.00010 0.00063 -0.00045
Br19 -0.00069 -0.00040 -0.00090
Br20 -0.00016 0.00035 -0.00031
Br21 -0.00195 -0.00083 -0.00233
Br22 0.00020 0.00023 0.00026
Br23 0.00038 -0.00040 -0.00011
Br24 0.00131 0.00076 0.00125
Br25 -0.00427 0.00286 0.00153
Br26 -0.00011 0.00252 0.00258
Br27 0.00024 -0.00241 -0.00284
Br28 0.00049 0.00154 -0.00108
Br29 -0.00025 0.00016 0.00065
Br30 0.02426 -0.00352 0.00181
Br31 -0.00047 -0.00023 -0.00002
Br32 -0.00042 0.00030 0.00015
Ca1 0.00215 -0.00010 0.00125

Br30 moved by -0.00656 0.01349 0.00001; energy -249273.989533
O1 0.00025 -0.00031 0.00084
O2 -0.00342 0.01846 0.00256
O3 -0.00132 0.00605 0.00074
O4 0.00059 0.00280 -0.00094
Pb1 -0.00086 -0.00037 -0.00178
Pb2 -0.00128 0.00027 0.00051
Pb3 -0.00064 -0.00605 0.00139
Pb4 0.00081 -0.00186 -0.00125
Pb5 0.00019 0.00122 -0.00345
Pb6 -0.00002 0.00031 0.00150
Pb7 -0.00344 0.00484 0.00732
Pb8 -0.00053 -0.00002 0.00114
Pb9 0.00039 -0.00249 -0.00133
Pb10 0.00267 -0.00416 -0.00247
Pb11 -0.00031 -0.00238 0.00029
K1 -0.00445 0.00257 -0.00212
K2 0.00098 -0.00025 -0.00007
K3 -0.00035 -0.00090 0.00005
K4 -0.00043 0.00014 0.00016
K5 0.00054 0.00040 -0.00003
K6 0.00111 -0.00076 0.00050
K7 0.00011 0.00019 -0.00004
K8 -0.00015 -0.00024 0.00008
K9 0.00043 0.00037 0.00034
K10 0.00114 -0.00080 0.00053
K11 -0.00033 -0.00016 -0.00045
K12 -0.00047 -0.00022 -0.00006
K13 -0.00008 0.00037 -0.00034
K14 0.00340 0.01038 0.00088
K15 -0.00087 0.00157 0.00046
K16 0.00011 -0.00035 -0.00015
Br1 -0.00013 0.00045 -0.00025
Br2 -0.00001 0.00085 0.00026
Br3 -0.00038 -0.00006 -0.00080
Br4 0.00011 0.00027 0.00045
Br5 -0.00177 -0.00032 0.00141
Br6 -0.00037 -0.00014 0.00020
Br7 -0.00057 -0.00035 -0.00098
Br8 0.00138 0.00073 -0.00088
Br9 -0.00121 0.00058 -0.00013
Br10 0.00015 0.00116 0.00084
Br11 -0.00016 -0.00013 -0.00019
Br12 -0.00034 0.00029 0.00121
Br13 -0.00091 -0.00180 -0.00065
Br14 0.00048 0.00021 -0.00023
Br15 -0.00006 -0.00037 0.00011
Br16 0.00076 0.00205 -0.00004
Br17 -0.00041 0.00003 0.00070
Br18 0.00036 0.00109 -0.00034
Br19 -0.00051 -0.00054 -0.00088
Br20 -0.00005 0.00044 -0.00028
Br21 0.00119 0.00014 -0.00053
Br22 -0.00070 0.00060 -0.00011
Br23 0.00031 -0.00036 -0.00014
Br24 0.00167 0.00052 0.00160
Br25 -0.00589 0.00336 0.00159
Br26 -0.00029 0.00346 0.00354
Br27 0.00206 0.00076 0.00065
Br28 -0.00082 0.00158 -0.00319
Br29 -0.00081 0.00091 -0.00016
Br30 0.01415 -0.04478 -0.00937
Br31 -0.00164 -0.00042 -0.00022
Br32 -0.00041 0.00032 0.00030
Ca1 0.00105 0.00083 0.00167

Br30 moved by 0.00656 -0.01349 -0.00001; energy -249273.989536
O1 0.00112 0.00037 -0.00041
O2 0.00720 -0.01252 -0.00391
O3 0.00268 -0.00500 0.00042
O4 0.00115 0.00230 -0.00157
Pb1 -0.00026 -0.00054 -0.00200
Pb2 -0.00124 -0.00012 0.00195
Pb3 -0.00144 0.00018 -0.00058
Pb4 -0.00026 -0.00101 0.00001
Pb5 -0.00092 -0.00111 0.00407
Pb6 -0.00017 -0.00085 0.00034
Pb7 0.00250 -0.00439 -0.00842
Pb8 -0.00353 0.00008 0.00093
Pb9 -0.00047 -0.00233 0.00189
Pb10 -0.00280 0.00270 -0.00193
Pb11 0.00031 -0.00313 -0.00167
K1 0.00553 -0.00155 0.00367
K2 0.00031 0.00002 0.00060
K3 0.00030 0.00012 0.00000
K4 -0.00004 0.00054 -0.00012
K5 -0.00033 -0.00008 0.00010
K6 0.00124 -0.00072 0.00120
K7 0.00001 0.00019 0.00021
K8 -0.00005 0.00005 -0.00026
K9 0.00010 -0.00001 0.00070
K10 0.00045 0.00080 0.00016
K11 0.00016 0.00000 0.00003
K12 0.00006 -0.00043 0.00060
K13 -0.00044 0.00078 -0.00068
K14 -0.00239 -0.01140 -0.00106
K15 0.00101 -0.00121 0.00031
K16 0.00011 -0.00004 0.00036
Br1 -0.00036 -0.00093 -0.00015
Br2 -0.00027 -0.00005 -0.00042
Br3 -0.00021 0.00001 -0.00052
Br4 0.00007 0.00054 0.00023
Br5 0.00180 -0.00136 -0.00233
Br6 -0.00034 -0.00029 -0.00010
Br7 0.00062 0.00029 -0.00045
Br8 -0.00038 0.00086 0.00066
Br9 -0.00079 0.00032 -0.00007
Br10 0.00022 0.00055 0.00112
Br11 -0.00044 -0.00015 -0.00056
Br12 0.00030 0.00120 0.00014
Br13 -0.00020 0.00066 -0.00036
Br14 -0.00022 0.00190 -0.00053
Br15 0.00018 -0.00071 0.00040
Br16 -0.00124 -0.00116 -0.00006
Br17 0.00006 0.00006 -0.00048
Br18 0.00002 0.00055 -0.00050
Br19 -0.00015 -0.00018 -0.00060
Br20 -0.00037 0.00011 -0.00064
Br21 -0.00053 0.00081 -0.00081
Br22 0.00149 -0.00050 0.00101
Br23 0.00047 -0.00050 -0.00023
Br24 -0.00097 0.00180 -0.00119
Br25 0.00466 -0.00319 -0.00177
Br26 0.00032 -0.00308 -0.00175
Br27 -0.00248 -0.00104 -0.00120
Br28 0.00136 -0.00078 0.00382
Br29 -0.00017 -0.00133 0.00215
Br30 -0.01359 0.04460 0.00920
Br31 0.00142 -0.00004 0.00011
Br32 -0.00079 0.00037 -0.00024
Ca1 0.00059 -0.00101 0.00116

Br30 moved by -0.00317 -0.00381 0.01416; energy -249273.989680
O1 -0.00042 -0.00070 0.00176
O2 0.00319 0.00703 -0.00819
O3 0.00432 -0.00192 -0.00198
O4 -0.00002 0.00256 0.00037
Pb1 -0.00022 0.00021 -0.00363
Pb2 -0.00095 0.00016 -0.00097
Pb3 0.00012 -0.00293 0.00186
Pb4 0.00143 -0.00203 -0.00249
Pb5 0.00115 -0.00119 -0.00306
Pb6 -0.00185 -0.00005 -0.00033
Pb7 -0.00245 -0.00077 0.01519
Pb8 -0.00637 0.00222 0.00674
Pb9 0.00052 -0.00218 -0.00300
Pb10 -0.00073 -0.00259 0.00081
Pb11 0.00011 -0.00196 -0.00232
K1 0.00444 -0.00043 0.00456
K2 0.00112 -0.00015 -0.00045
K3 -0.00016 -0.00060 0.00036
K4 -0.00006 0.00051 0.00027
K5 0.00065 0.00024 0.00032
K6 0.00112 -0.00074 -0.00014
K7 0.00019 0.00015 -0.00062
K8 0.00000 -0.00029 0.00055
K9 0.00054 0.00046 -0.00018
K10 0.00065 -0.00007 0.00059
K11 -0.00037 -0.00025 -0.00060
K12 -0.00064 -0.00036 -0.00041
K13 -0.00042 0.00034 -0.00089
K14 -0.00048 -0.00413 0.00052
K15 -0.00034 0.00030 0.00204
K16 -0.00004 -0.00031 -0.00043
Br1 -0.00019 -0.00048 -0.00120
Br2 0.00041 0.00153 -0.00024
Br3 -0.00014 -0.00005 -0.00079
Br4 -0.00011 0.00046 0.00146
Br5 -0.00414 0.00052 0.00365
Br6 -0.00019 -0.00015 0.00073
Br7 -0.00019 -0.00022 -0.00181
Br8 -0.00140 -0.00095 0.00148
Br9 -0.00091 0.00028 0.00066
Br10 0.00012 0.00085 0.00104
Br11 -0.00030 -0.00032 0.00021
Br12 -0.00036 0.00052 0.00201
Br13 -0.00130 -0.00184 -0.00031
Br14 0.00025 0.00041 0.00025
Br15 0.00001 -0.00086 0.00088
Br16 -0.00139 0.00023 -0.00100
Br17 -0.00041 0.00040 0.00145
Br18 0.00018 0.00070 -0.00012
Br19 -0.00035 -0.00045 -0.00052
Br20 -0.00008 0.00048 0.00023
Br21 0.00166 0.00096 -0.00075
Br22 0.00012 0.00012 -0.00039
Br23 0.00068 -0.00056 0.00079
Br24 0.00258 0.00031 0.00280
Br25 -0.00308 0.00185 -0.00030
Br26 -0.00056 0.00633 0.00568
Br27 0.00205 0.00162 -0.00079
Br28 0.00175 -0.00260 0.00337
Br29 -0.00044 -0.00088 0.00146
Br30 0.00275 0.00063 -0.02782
Br31 -0.00288 0.00016 -0.00083
Br32 -0.00017 0.00025 0.00069
Ca1 0.00197 0.00022 0.00176

Br30 moved by 0.00317 0.00381 -0.01416; energy -249273.989678
O1 0.00178 0.00077 -0.00134
O2 0.00079 -0.00161 0.00661
O3 -0.00293 0.00295 0.00315
O4 0.00176 0.00252 -0.00289
Pb1 -0.00090 -0.00112 -0.00017
Pb2 -0.00158 -0.00001 0.00344
Pb3 -0.00217 -0.00293 -0.00105
Pb4 -0.00090 -0.00084 0.00126
Pb5 -0.00186 0.00130 0.00352
Pb6 0.00168 -0.00050 0.00216
Pb7 0.00139 0.00152 -0.01598
Pb8 0.00224 -0.00233 -0.00464
Pb9 -0.00059 -0.00265 0.00355
Pb10 0.00056 0.00114 -0.00518
Pb11 -0.00012 -0.00354 0.00097
K1 -0.00344 0.00145 -0.00313
K2 0.00018 -0.00009 0.00099
K3 0.00010 -0.00018 -0.00031
K4 -0.00041 0.00016 -0.00025
K5 -0.00045 0.00010 -0.00026
K6 0.00123 -0.00074 0.00186
K7 -0.00008 0.00022 0.00078
K8 -0.00020 0.00009 -0.00072
K9 -0.00002 -0.00011 0.00122
K10 0.00094 0.00006 0.00009
K11 0.00020 0.00009 0.00016
K12 0.00023 -0.00030 0.00095
K13 -0.00009 0.00080 -0.00011
K14 0.00171 0.00365 -0.00068
K15 0.00061 0.00002 -0.00124
K16 0.00026 -0.00008 0.00064
Br1 -0.00032 0.00000 0.00078
Br2 -0.00070 -0.00075 0.00010
Br3 -0.00046 0.00000 -0.00052
Br4 0.00029 0.00036 -0.00078
Br5 0.00427 -0.00223 -0.00465
Br6 -0.00052 -0.00028 -0.00063
Br7 0.00024 0.00016 0.00037
Br8 0.00234 0.00249 -0.00168
Br9 -0.00109 0.00063 -0.00087
Br10 0.00024 0.00087 0.00093
Br11 -0.00030 0.00005 -0.00096
Br12 0.00032 0.00096 -0.00066
Br13 0.00021 0.00072 -0.00071
Br14 0.00001 0.00170 -0.00102
Br15 0.00010 -0.00022 -0.00037
Br16 0.00091 0.00067 0.00089
Br17 0.00006 -0.00031 -0.00123
Br18 0.00020 0.00094 -0.00073
Br19 -0.00031 -0.00027 -0.00097
Br20 -0.00033 0.00008 -0.00114
Br21 -0.00100 -0.00002 -0.00057
Br22 0.00068 -0.00001 0.00129
Br23 0.00010 -0.00030 -0.00116
Br24 -0.00192 0.00203 -0.00243
Br25 0.00172 -0.00163 0.00021
Br26 0.00058 -0.00589 -0.00384
Br27 -0.00246 -0.00190 0.00022
Br28 -0.00125 0.00348 -0.00276
Br29 -0.00053 0.00046 0.00049
Br30 -0.00228 -0.00103 0.02782
Br31 0.00263 -0.00061 0.00070
Br32 -0.00103 0.00044 -0.00063
Ca1 -0.00033 -0.00040 0.00108

Br31 moved by 0.01500 0.00000 0.00000; energy -249273.989433
O1 0.00016 -0.00011 0.00006
O2 0.01166 0.00864 -0.00968
O3 0.00159 0.00245 -0.00044
O4 0.00073 0.00264 -0.00125
Pb1 -0.00059 -0.00056 -0.00167
Pb2 -0.00097 0.00009 0.00111
Pb3 -0.00157 -0.00482 0.00001
Pb4 0.00057 -0.00144 -0.00035
Pb5 -0.00087 0.00055 0.00114
Pb6 0.00038 -0.00040 0.00120
Pb7 0.01373 -0.00757 0.00391
Pb8 -0.00328 -0.00114 0.00376
Pb9 0.00048 -0.00248 -0.00072
Pb10 0.00239 -0.00177 -0.00213
Pb11 0.00083 -0.00140 -0.00048
K1 -0.00112 0.00093 0.00080
K2 0.00114 -0.00017 0.00015
K3 -0.00041 -0.00103 -0.00013
K4 -0.00046 0.00039 -0.00011
K5 0.00009 0.00001 -0.00070
K6 0.00108 -0.00064 0.00109
K7 0.00032 0.00002 0.00046
K8 0.01199 -0.00517 0.00412
K9 0.00022 0.00018 0.00055
K10 0.00106 -0.00013 0.00037
K11 -0.00009 -0.00006 -0.00023
K12 -0.00122 -0.00017 -0.00007
K13 -0.00060 0.00011 -0.00036
K14 0.00062 0.00028 -0.00012
K15 0.00182 -0.00025 -0.00200
K16 0.00003 -0.00020 0.00017
Br1 0.00042 0.00114 0.00033
Br2 -0.00012 0.00023 -0.00001
Br3 -0.00046 -0.00002 -0.00046
Br4 0.00010 0.00034 0.00032
Br5 0.00031 -0.00097 -0.00074
Br6 -0.00043 -0.00028 -0.00039
Br7 0.00551 0.00590 0.00618
Br8 -0.00061 0.00098 0.00012
Br9 -0.00117 0.00027 -0.00022
Br10 0.00018 0.00105 0.00096
Br11 -0.00027 -0.00012 -0.00040
Br12 -0.00125 -0.00121 0.00285
Br13 -0.00018 -0.00076 -0.00069
Br14 0.00083 -0.00064 0.00111
Br15 0.00001 -0.00045 0.00016
Br16 0.00055 0.00068 0.00016
Br17 -0.00032 0.00003 0.00037
Br18 0.00106 -0.00021 -0.00103
Br19 0.00241 0.00175 -0.00278
Br20 -0.00007 0.00059 -0.00050
Br21 -0.00005 0.00054 -0.00062
Br22 -0.00087 -0.00110 0.00134
Br23 0.00037 -0.00031 -0.00042
Br24 0.00023 0.00119 0.00003
Br25 -0.00015 0.00037 0.00012
Br26 0.00154 0.00247 0.00347
Br27 0.00759 0.00321 -0.00142
Br28 -0.00024 0.00021 -0.00038
Br29 -0.00073 -0.00050 0.00111
Br30 0.00055 -0.00147 -0.00312
Br31 -0.05986 -0.00386 -0.00446
Br32 -0.00052 0.00029 0.00010
Ca1 0.00590 0.00387 0.00042

Br31 moved by -0.01500 0.00000 0.00000; energy -249273.989440
O1 0.00120 0.00016 0.00036
O2 -0.00753 -0.00297 0.00797
O3 -0.00021 -0.00141 0.00161
O4 0.00099 0.00245 -0.00127
Pb1 -0.00053 -0.00034 -0.00213
Pb2 -0.00155 0.00006 0.00137
Pb3 -0.00047 -0.00104 0.00081
Pb4 -0.00002 -0.00145 -0.00089
Pb5 0.00013 -0.00041 -0.00050
Pb6 -0.00057 -0.00014 0.00064
Pb7 -0.01324 0.00738 -0.00535
Pb8 -0.00087 0.00090 -0.00159
Pb9 -0.00056 -0.00233 0.00127
Pb10 -0.00248 0.00039 -0.00230
Pb11 -0.00082 -0.00410 -0.00089
K1 0.00198 0.00012 0.00062
K2 0.00018 -0.00007 0.00034
K3 0.00037 0.00023 0.00017
K4 -0.00001 0.00028 0.00015
K5 0.00012 0.00032 0.00077
K6 0.00127 -0.00084 0.00062
K7 -0.00022 0.00036 -0.00029
K8 -0.01300 0.00537 -0.00458
K9 0.00031 0.00018 0.00049
K10 0.00054 0.00011 0.00033
K11 -0.00008 -0.00010 -0.00020
K12 0.00080 -0.00049 0.00059
K13 0.00009 0.00104 -0.00066
K14 0.00060 -0.00074 0.00000
K15 -0.00153 0.00054 0.00278
K16 0.00019 -0.00019 0.00005
Br1 -0.00091 -0.00161 -0.00074
Br2 -0.00015 0.00056 -0.00015
Br3 -0.00013 -0.00003 -0.00085
Br4 0.00008 0.00049 0.00036
Br5 -0.00027 -0.00071 -0.00018
Br6 -0.00027 -0.00015 0.00049
Br7 -0.00549 -0.00605 -0.00772
Br8 0.00159 0.00060 -0.00034
Br9 -0.00083 0.00063 0.00002
Br10 0.00019 0.00066 0.00099
Br11 -0.00033 -0.00016 -0.00035
Br12 0.00116 0.00272 -0.00155
Br13 -0.00093 -0.00038 -0.00033
Br14 -0.00057 0.00272 -0.00184
Br15 0.00010 -0.00062 0.00035
Br16 -0.00105 0.00023 -0.00028
Br17 -0.00003 0.00006 -0.00015
Br18 -0.00068 0.00186 0.00020
Br19 -0.00308 -0.00251 0.00132
Br20 -0.00034 -0.00004 -0.00041
Br21 0.00068 0.00041 -0.00073
Br22 0.00168 0.00117 -0.00040
Br23 0.00041 -0.00055 0.00005
Br24 0.00047 0.00112 0.00037
Br25 -0.00120 -0.00014 -0.00025
Br26 -0.00148 -0.00203 -0.00162
Br27 -0.00788 -0.00340 0.00085
Br28 0.00078 0.00058 0.00106
Br29 -0.00025 0.00008 0.00086
Br30 -0.00017 0.00158 0.00337
Br31 0.05879 0.00349 0.00487
Br32 -0.00069 0.00040 -0.00003
Ca1 -0.00428 -0.00424 0.00245

Br31 moved by -0.00656 0.01349 0.00001; energy -249273.989533
O1 0.00140 -0.00051 0.00077
O2 0.00315 -0.00182 0.00090
O3 0.00378 -0.00006 -0.00196
O4 0.00114 0.00233 -0.00176
Pb1 -0.00064 -0.00037 -0.00162
Pb2 -0.00097 0.00136 0.00246
Pb3 -0.00141 -0.00411 0.00023
Pb4 0.00005 -0.00117 -0.00080
Pb5 -0.00019 -0.00030 -0.00017
Pb6 -0.00026 -0.00021 0.00097
Pb7 -0.01039 0.00868 -0.00434
Pb8 -0.00267 0.00159 0.00023
Pb9 -0.00028 -0.00259 -0.00005
Pb10 -0.00521 -0.00024 0.00096
Pb11 0.00086 -0.00511 -0.00054
K1 0.00071 -0.00001 0.00065
K2 -0.00013 0.00172 0.00432
K3 0.00002 -0.00052 0.00023
K4 0.00012 0.00040 0.00035
K5 0.00009 0.00011 -0.00005
K6 0.00128 -0.00089 0.00062
K7 -0.00029 0.00022 0.00034
K8 -0.01019 0.00467 -0.00356
K9 0.00033 0.00012 0.00052
K10 0.00049 -0.00007 0.00076
K11 -0.00005 -0.00012 -0.00021
K12 0.00015 0.00006 0.00055
K13 -0.00031 0.00032 -0.00054
K14 0.00100 -0.00107 -0.00025
K15 -0.00072 0.00177 0.00309
K16 0.00018 -0.00014 0.00016
Br1 0.00099 0.00142 0.00058
Br2 -0.00021 0.00078 -0.00035
Br3 -0.00021 -0.00020 -0.00081
Br4 -0.00002 0.00064 0.00002
Br5 -0.00010 -0.00074 -0.00033
Br6 -0.00049 -0.00040 0.00035
Br7 0.00265 -0.00078 0.00089
Br8 -0.00073 0.00267 -0.00083
Br9 -0.00112 0.00098 -0.00002
Br10 0.00027 0.00085 0.00077
Br11 -0.00039 -0.00013 -0.00060
Br12 -0.00264 0.00444 -0.00797
Br13 -0.00059 -0.00058 -0.00047
Br14 -0.00017 0.00232 -0.00121
Br15 0.00015 -0.00063 0.00020
Br16 -0.00073 0.00073 -0.00003
Br17 -0.00016 0.00006 0.00014
Br18 -0.00093 0.00213 0.00032
Br19 0.00017 -0.00148 -0.00113
Br20 -0.00021 0.00059 -0.00051
Br21 0.00046 0.00066 -0.00050
Br22 0.00035 0.00308 -0.00362
Br23 0.00039 -0.00039 -0.00024
Br24 0.00041 0.00116 0.00025
Br25 -0.00077 0.00047 -0.00008
Br26 0.00165 -0.00049 0.00110
Br27 -0.00572 -0.00288 0.00075
Br28 0.00038 0.00026 0.00052
Br29 -0.00087 0.00064 0.00136
Br30 0.00004 0.00055 0.00190
Br31 0.02270 -0.04038 0.00795
Br32 -0.00071 0.00014 0.00004
Ca1 0.00509 0.02045 -0.00070

Br31 moved by 0.00656 -0.01349 -0.00001; energy -249273.989535
O1 -0.00004 0.00057 -0.00035
O2 0.00067 0.00734 -0.00234
O3 -0.00235 0.00107 0.00309
O4 0.00058 0.00277 -0.00075
Pb1 -0.00048 -0.00053 -0.00218
Pb2 -0.00155 -0.00123 0.00002
Pb3 -0.00064 -0.00176 0.00060
Pb4 0.00050 -0.00172 -0.00044
Pb5 -0.00055 0.00043 0.00080
Pb6 0.00008 -0.00033 0.00087
Pb7 0.01018 -0.00851 0.00280
Pb8 -0.00148 -0.00181 0.00191
Pb9 0.00019 -0.00223 0.00061
Pb10 0.00503 -0.00117 -0.00532
Pb11 -0.00086 -0.00041 -0.00085
K1 0.00016 0.00105 0.00077
K2 0.00144 -0.00196 -0.00369
K3 -0.00006 -0.00026 -0.00019
K4 -0.00058 0.00028 -0.00031
K5 0.00012 0.00022 0.00012
K6 0.00107 -0.00059 0.00108
K7 0.00039 0.00015 -0.00017
K8 0.00944 -0.00472 0.00321
K9 0.00020 0.00023 0.00052
K10 0.00110 0.00006 -0.00006
K11 -0.00013 -0.00005 -0.00022
K12 -0.00057 -0.00071 -0.00002
K13 -0.00021 0.00083 -0.00048
K14 0.00022 0.00060 0.00013
K15 0.00102 -0.00145 -0.00233
K16 0.00004 -0.00025 0.00005
Br1 -0.00149 -0.00190 -0.00099
Br2 -0.00007 0.00002 0.00018
Br3 -0.00038 0.00015 -0.00050
Br4 0.00020 0.00018 0.00066
Br5 0.00014 -0.00093 -0.00059
Br6 -0.00021 -0.00003 -0.00025
Br7 -0.00255 0.00078 -0.00227
Br8 0.00171 -0.00112 0.00063
Br9 -0.00087 -0.00009 -0.00017
Br10 0.00009 0.00086 0.00118
Br11 -0.00021 -0.00015 -0.00015
Br12 0.00261 -0.00300 0.00948
Br13 -0.00052 -0.00056 -0.00055
Br14 0.00044 -0.00021 0.00046
Br15 -0.00004 -0.00045 0.00031
Br16 0.00023 0.00017 -0.00009
Br17 -0.00019 0.00003 0.00008
Br18 0.00130 -0.00047 -0.00114
Br19 -0.00080 0.00078 -0.00037
Br20 -0.00021 -0.00004 -0.00040
Br21 0.00018 0.00028 -0.00084
Br22 0.00044 -0.00293 0.00444
Br23 0.00039 -0.00047 -0.00012
Br24 0.00029 0.00115 0.00016
Br25 -0.00058 -0.00024 -0.00005
Br26 -0.00165 0.00087 0.00069
Br27 0.00535 0.00263 -0.00130
Br28 0.00017 0.00052 0.00016
Br29 -0.00011 -0.00104 0.00061
Br30 0.00034 -0.00042 -0.00158
Br31 -0.02252 0.04071 -0.00827
Br32 -0.00049 0.00055 0.00002
Ca1 -0.00392 -0.02158 0.00368

Br31 moved by -0.00317 -0.00381 0.01416; energy -249273.989494
O1 0.00094 0.00043 0.00102
O2 -0.00923 0.00007 0.00422
O3 -0.00077 -0.00022 0.00201
O4 0.00060 0.00235 -0.00016
Pb1 -0.00040 -0.00028 -0.00320
Pb2 -0.00214 -0.00085 -0.00056
Pb3 -0.00061 -0.00211 0.00060
Pb4 0.00041 -0.00162 -0.00170
Pb5 -0.00024 0.00001 -0.00037
Pb6 -0.00028 -0.00031 -0.00009
Pb7 0.00009 -0.00026 0.00156
Pb8 -0.00065 -0.00043 -0.00036
Pb9 -0.00047 -0.00273 0.00021
Pb10 0.00065 0.00000 -0.00189
Pb11 -0.00109 -0.00211 0.00019
K1 0.00064 0.00043 0.00130
K2 -0.00087 0.00480 0.01402
K3 0.00013 -0.00018 0.00046
K4 -0.00044 0.00032 -0.00036
K5 0.00006 0.00012 -0.00023
K6 0.00124 -0.00077 0.00060
K7 0.00040 0.00041 -0.00063
K8 0.00291 -0.00134 0.00101
K9 0.00020 0.00019 0.00019
K10 0.00099 0.00014 -0.00017
K11 -0.00014 -0.00013 -0.00055
K12 0.00020 -0.00051 0.00037
K13 -0.00011 0.00088 -0.00044
K14 0.00043 0.00002 0.00024
K15 -0.00132 0.00159 0.00791
K16 0.00014 -0.00017 -0.00024
Br1 -0.00109 -0.00153 -0.00116
Br2 -0.00008 0.00021 0.00035
Br3 -0.00040 0.00006 -0.00016
Br4 0.00019 0.00019 0.00110
Br5 -0.00019 -0.00074 -0.00002
Br6 -0.00045 -0.00018 0.00058
Br7 0.00295 0.00255 -0.00040
Br8 0.00111 0.00052 -0.00074
Br9 -0.00087 0.00072 0.00008
Br10 0.00014 0.00093 0.00158
Br11 -0.00019 -0.00021 0.00013
Br12 0.00500 -0.00662 0.01088
Br13 -0.00065 -0.00047 -0.00012
Br14 0.00004 0.00132 -0.00084
Br15 -0.00005 -0.00066 0.00057
Br16 -0.00043 0.00018 -0.00032
Br17 -0.00009 0.00025 0.00042
Br18 -0.00020 0.00110 -0.00054
Br19 -0.00255 -0.00188 0.00021
Br20 -0.00033 0.00003 -0.00042
Br21 0.00035 0.00078 -0.00042
Br22 0.00143 -0.00383 0.00422
Br23 0.00051 -0.00059 0.00035
Br24 0.00039 0.00116 0.00057
Br25 -0.00060 0.00002 0.00009
Br26 0.00073 0.00018 0.00009
Br27 -0.00108 -0.00033 -0.00060
Br28 0.00030 0.00051 0.00121
Br29 0.00008 -0.00040 0.00013
Br30 0.00008 0.00026 -0.00006
Br31 0.00885 0.01890 -0.04767
Br32 -0.00041 0.00052 0.00021
Ca1 -0.00380 -0.01072 0.00571

Br31 moved by 0.00317 0.00381 -0.01416; energy -249273.989494
O1 0.00043 -0.00036 -0.00060
O2 0.01340 0.00552 -0.00581
O3 0.00219 0.00124 -0.00087
O4 0.00113 0.00275 -0.00235
Pb1 -0.00072 -0.00062 -0.00060
Pb2 -0.00040 0.00098 0.00303
Pb3 -0.00144 -0.00376 0.00022
Pb4 0.00013 -0.00128 0.00045
Pb5 -0.00049 0.00012 0.00100
Pb6 0.00009 -0.00023 0.00193
Pb7 -0.00095 0.00053 -0.00315
Pb8 -0.00353 0.00022 0.00250
Pb9 0.00038 -0.00209 0.00036
Pb10 -0.00079 -0.00139 -0.00248
Pb11 0.00107 -0.00340 -0.00155
K1 0.00024 0.00060 0.00011
K2 0.00212 -0.00472 -0.01288
K3 -0.00017 -0.00060 -0.00041
K4 -0.00002 0.00036 0.00040
K5 0.00015 0.00021 0.00030
K6 0.00111 -0.00071 0.00111
K7 -0.00029 -0.00003 0.00079
K8 -0.00306 0.00112 -0.00114
K9 0.00033 0.00017 0.00086
K10 0.00060 -0.00016 0.00086
K11 -0.00003 -0.00004 0.00012
K12 -0.00061 -0.00015 0.00017
K13 -0.00040 0.00027 -0.00057
K14 0.00079 -0.00049 -0.00036
K15 0.00171 -0.00143 -0.00760
K16 0.00008 -0.00022 0.00045
Br1 0.00060 0.00105 0.00075
Br2 -0.00019 0.00059 -0.00052
Br3 -0.00019 -0.00011 -0.00116
Br4 -0.00001 0.00063 -0.00041
Br5 0.00023 -0.00094 -0.00090
Br6 -0.00026 -0.00025 -0.00048
Br7 -0.00289 -0.00260 -0.00099
Br8 -0.00013 0.00106 0.00052
Br9 -0.00112 0.00018 -0.00028
Br10 0.00022 0.00078 0.00038
Br11 -0.00041 -0.00007 -0.00088
Br12 -0.00491 0.00788 -0.00928
Br13 -0.00045 -0.00067 -0.00090
Br14 0.00021 0.00080 0.00008
Br15 0.00016 -0.00042 -0.00006
Br16 -0.00006 0.00071 0.00021
Br17 -0.00026 -0.00016 -0.00021
Br18 0.00058 0.00054 -0.00030
Br19 0.00186 0.00113 -0.00168
Br20 -0.00009 0.00052 -0.00050
Br21 0.00028 0.00015 -0.00093
Br22 -0.00068 0.00406 -0.00343
Br23 0.00027 -0.00027 -0.00071
Br24 0.00031 0.00115 -0.00016
Br25 -0.00076 0.00022 -0.00022
Br26 -0.00072 0.00020 0.00169
Br27 0.00062 0.00004 0.00007
Br28 0.00026 0.00028 -0.00053
Br29 -0.00105 -0.00001 0.00184
Br30 0.00030 -0.00012 0.00040
Br31 -0.00933 -0.01922 0.04740
Br32 -0.00079 0.00017 -0.00015
Ca1 0.00534 0.01026 -0.00296

Br32 moved by 0.01500 0.00000 0.00000; energy -249273.989573
O1 0.00929 0.00338 -0.00111
O2 0.00177 0.00274 -0.00027
O3 0.00048 0.00050 0.00085
O4 0.00322 0.00254 -0.00482
Pb1 -0.00059 -0.00126 -0.00054
Pb2 0.00112 0.00127 0.00348
Pb3 -0.00114 -0.00284 0.00037
Pb4 -0.00472 -0.00199 0.00163
Pb5 -0.00112 -0.00024 -0.00073
Pb6 0.00135 0.00009 0.00104
Pb7 0.00017 -0.00027 -0.00173
Pb8 -0.00187 -0.00024 0.00081
Pb9 0.00999 -0.01225 0.00473
Pb10 -0.00008 -0.00066 -0.00287
Pb11 -0.00081 -0.00243 -0.00230
K1 0.00051 0.00062 0.00069
K2 -0.00049 -0.00055 -0.00010
K3 0.00025 -0.00061 0.00032
K4 -0.00011 0.00042 -0.00008
K5 -0.00010 0.00020 0.00019
K6 0.00343 -0.00026 0.00076
K7 -0.00055 0.00042 0.00025
K8 -0.00023 -0.00008 0.00002
K9 0.00013 0.00048 0.00100
K10 0.00061 0.00005 0.00018
K11 0.00199 -0.00042 -0.00234
K12 0.00236 -0.00174 -0.00291
K13 0.00007 0.00182 -0.00120
K14 0.00069 -0.00030 -0.00035
K15 0.00016 0.00017 0.00026
K16 0.00286 -0.00239 0.00175
Br1 -0.00026 -0.00030 -0.00017
Br2 -0.00021 0.00061 0.00077
Br3 -0.00055 -0.00019 -0.00048
Br4 0.00082 0.00189 -0.00038
Br5 0.00057 -0.00074 -0.00038
Br6 0.00513 -0.00060 0.00048
Br7 0.00014 -0.00007 -0.00063
Br8 0.00079 0.00083 0.00046
Br9 0.00570 -0.00198 0.00140
Br10 0.00016 0.00087 0.00082
Br11 -0.00131 0.00068 -0.00110
Br12 0.00187 0.00152 0.00290
Br13 -0.00042 -0.00027 -0.00054
Br14 -0.00061 0.00033 -0.00040
Br15 0.00092 -0.00082 0.00022
Br16 -0.00025 0.00050 -0.00002
Br17 0.00013 -0.00067 -0.00148
Br18 0.00107 0.00163 -0.00089
Br19 0.00026 -0.00086 -0.00115
Br20 -0.00160 0.00111 -0.00088
Br21 0.00017 0.00047 -0.00071
Br22 0.00061 0.00003 0.00070
Br23 0.00040 -0.00166 -0.00064
Br24 0.00015 0.00360 0.00231
Br25 -0.00040 -0.00001 0.00019
Br26 -0.00049 0.00110 0.00329
Br27 -0.00070 -0.00013 -0.00067
Br28 0.00029 0.00059 0.00063
Br29 -0.00051 -0.00022 0.00129
Br30 0.00001 0.00019 0.00060
Br31 -0.00003 -0.00030 0.00014
Br32 -0.04042 0.00679 -0.00375
Ca1 -0.00008 -0.00009 0.00111

Br32 moved by -0.01500 0.00000 0.00000; energy -249273.989587
O1 -0.00812 -0.00334 0.00153
O2 0.00216 0.00283 -0.00124
O3 0.00092 0.00053 0.00031
O4 -0.00148 0.00255 0.00231
Pb1 -0.00055 0.00036 -0.00327
Pb2 -0.00388 -0.00135 -0.00107
Pb3 -0.00090 -0.00302 0.00045
Pb4 0.00525 -0.00089 -0.00292
Pb5 0.00039 0.00037 0.00137
Pb6 -0.00155 -0.00062 0.00080
Pb7 -0.00098 0.00051 0.00017
Pb8 -0.00230 0.00001 0.00133
Pb9 -0.01084 0.00810 -0.00449
Pb10 -0.00008 -0.00080 -0.00151
Pb11 0.00081 -0.00310 0.00095
K1 0.00037 0.00041 0.00073
K2 0.00179 0.00031 0.00064
K3 -0.00029 -0.00017 -0.00028
K4 -0.00035 0.00025 0.00012
K5 0.00031 0.00013 -0.00012
K6 -0.00084 -0.00103 0.00091
K7 0.00065 -0.00003 -0.00009
K8 0.00002 -0.00012 -0.00019
K9 0.00040 -0.00014 0.00004
K10 0.00098 -0.00006 0.00052
K11 -0.00216 0.00027 0.00197
K12 -0.00272 0.00102 0.00329
K13 -0.00059 -0.00068 0.00019
K14 0.00054 -0.00017 0.00024
K15 0.00014 0.00013 0.00055
K16 -0.00249 0.00182 -0.00139
Br1 -0.00024 -0.00019 -0.00024
Br2 -0.00007 0.00019 -0.00093
Br3 -0.00004 0.00014 -0.00083
Br4 -0.00065 -0.00107 0.00107
Br5 -0.00054 -0.00093 -0.00053
Br6 -0.00577 0.00016 -0.00038
Br7 -0.00009 0.00001 -0.00081
Br8 0.00019 0.00074 -0.00068
Br9 -0.00775 0.00291 -0.00161
Br10 0.00021 0.00083 0.00114
Br11 0.00074 -0.00092 0.00033
Br12 -0.00192 -0.00003 -0.00156
Br13 -0.00068 -0.00087 -0.00047
Br14 0.00087 0.00180 -0.00036
Br15 -0.00080 -0.00027 0.00029
Br16 -0.00024 0.00040 -0.00009
Br17 -0.00049 0.00076 0.00171
Br18 -0.00069 0.00001 0.00005
Br19 -0.00092 0.00014 -0.00033
Br20 0.00119 -0.00058 -0.00002
Br21 0.00047 0.00047 -0.00064
Br22 0.00019 0.00009 0.00020
Br23 0.00037 0.00081 0.00028
Br24 0.00053 -0.00130 -0.00192
Br25 -0.00096 0.00024 -0.00031
Br26 0.00054 -0.00071 -0.00150
Br27 0.00027 -0.00013 0.00013
Br28 0.00027 0.00020 0.00005
Br29 -0.00047 -0.00019 0.00068
Br30 0.00037 -0.00006 -0.00029
Br31 -0.00020 -0.00015 -0.00026
Br32 0.03994 -0.00649 0.00426
Ca1 0.00173 -0.00009 0.00172

Br32 moved by -0.00656 0.01349 0.00001; energy -249273.989603
O1 -0.00330 -0.00792 0.00196
O2 0.00213 0.00267 -0.00108
O3 0.00092 0.00052 0.00030
O4 0.00265 0.00157 -0.00322
Pb1 -0.00172 -0.00122 -0.00182
Pb2 -0.00495 0.00423 0.00230
Pb3 -0.00110 -0.00288 0.00077
Pb4 0.00280 0.00069 -0.00180
Pb5 -0.00067 0.00063 0.00005
Pb6 -0.00043 -0.00181 0.00052
Pb7 -0.00066 0.00091 -0.00027
Pb8 -0.00234 -0.00007 0.00129
Pb9 -0.00783 0.01316 -0.00552
Pb10 -0.00001 -0.00070 -0.00151
Pb11 0.00099 -0.00481 0.00100
K1 0.00040 0.00039 0.00064
K2 0.00139 0.00081 0.00051
K3 -0.00028 -0.00020 0.00028
K4 -0.00021 0.00028 0.00050
K5 0.00028 0.00011 -0.00017
K6 0.00292 0.00193 0.00030
K7 0.00007 -0.00052 -0.00014
K8 -0.00005 -0.00004 -0.00008
K9 0.00057 -0.00068 -0.00004
K10 0.00092 -0.00003 0.00060
K11 -0.00140 0.00103 0.00112
K12 -0.00316 0.00176 0.00431
K13 -0.00024 -0.00101 0.00039
K14 0.00058 -0.00016 0.00019
K15 0.00018 0.00012 0.00048
K16 -0.00369 0.00385 -0.00284
Br1 -0.00021 -0.00012 -0.00046
Br2 -0.00019 -0.00009 -0.00088
Br3 -0.00043 0.00032 -0.00061
Br4 -0.00012 0.00146 0.00091
Br5 -0.00019 -0.00101 -0.00050
Br6 -0.00387 -0.00037 -0.00012
Br7 -0.00001 -0.00001 -0.00071
Br8 0.00003 0.00110 -0.00057
Br9 -0.00937 0.00374 -0.00204
Br10 0.00033 0.00060 0.00068
Br11 0.00223 0.00291 -0.00245
Br12 0.00123 0.00158 0.00254
Br13 -0.00050 -0.00029 -0.00072
Br14 0.00078 0.00215 -0.00009
Br15 -0.00006 0.00006 0.00012
Br16 -0.00020 0.00040 -0.00017
Br17 -0.00066 0.00058 0.00185
Br18 -0.00027 0.00023 -0.00044
Br19 -0.00064 0.00016 -0.00044
Br20 0.00053 0.00213 -0.00141
Br21 0.00042 0.00039 -0.00063
Br22 0.00019 0.00005 0.00023
Br23 0.00012 0.00108 0.00023
Br24 0.00204 0.00298 0.00291
Br25 -0.00066 0.00004 -0.00011
Br26 0.00054 -0.00139 -0.00164
Br27 0.00014 -0.00027 0.00004
Br28 0.00031 0.00055 0.00028
Br29 -0.00055 -0.00004 0.00076
Br30 0.00031 0.00000 -0.00012
Br31 -0.00021 -0.00042 -0.00005
Br32 0.02325 -0.03068 0.00358
Ca1 0.00092 -0.00048 0.00098

Br32 moved by 0.00656 -0.01349 -0.00001; energy -249273.989589
O1 0.00470 0.00791 -0.00151
O2 0.00181 0.00289 -0.00043
O3 0.00047 0.00050 0.00086
O4 -0.00091 0.00352 0.00069
Pb1 0.00060 0.00032 -0.00197
Pb2 0.00235 -0.00412 0.00016
Pb3 -0.00095 -0.00298 0.00005
Pb4 -0.00226 -0.00357 0.00055
Pb5 -0.00006 -0.00050 0.00059
Pb6 0.00022 0.00128 0.00131
Pb7 -0.00015 -0.00067 -0.00129
Pb8 -0.00183 -0.00016 0.00086
Pb9 0.00682 -0.01732 0.00570
Pb10 -0.00015 -0.00076 -0.00287
Pb11 -0.00098 -0.00071 -0.00235
K1 0.00047 0.00065 0.00077
K2 -0.00008 -0.00104 0.00003
K3 0.00023 -0.00058 -0.00025
K4 -0.00025 0.00040 -0.00046
K5 -0.00006 0.00022 0.00023
K6 -0.00053 -0.00340 0.00140
K7 0.00003 0.00090 0.00031
K8 -0.00015 -0.00016 -0.00009
K9 -0.00004 0.00103 0.00108
K10 0.00067 0.00002 0.00010
K11 0.00122 -0.00120 -0.00153
K12 0.00282 -0.00244 -0.00396
K13 -0.00028 0.00214 -0.00139
K14 0.00064 -0.00031 -0.00031
K15 0.00011 0.00018 0.00033
K16 0.00421 -0.00452 0.00332
Br1 -0.00029 -0.00036 0.00004
Br2 -0.00009 0.00088 0.00072
Br3 -0.00016 -0.00037 -0.00070
Br4 0.00029 -0.00063 -0.00023
Br5 0.00022 -0.00066 -0.00042
Br6 0.00318 -0.00006 0.00022
Br7 0.00006 -0.00005 -0.00073
Br8 0.00095 0.00048 0.00035
Br9 0.00725 -0.00279 0.00182
Br10 0.00004 0.00111 0.00128
Br11 -0.00285 -0.00321 0.00174
Br12 -0.00126 -0.00009 -0.00117
Br13 -0.00061 -0.00085 -0.00030
Br14 -0.00052 -0.00003 -0.00067
Br15 0.00018 -0.00114 0.00039
Br16 -0.00029 0.00049 0.00005
Br17 0.00030 -0.00049 -0.00161
Br18 0.00064 0.00140 -0.00039
Br19 -0.00001 -0.00088 -0.00104
Br20 -0.00093 -0.00156 0.00048
Br21 0.00022 0.00054 -0.00071
Br22 0.00061 0.00006 0.00067
Br23 0.00066 -0.00195 -0.00059
Br24 -0.00130 -0.00066 -0.00248
Br25 -0.00070 0.00019 -0.00002
Br26 -0.00049 0.00175 0.00342
Br27 -0.00057 0.00000 -0.00059
Br28 0.00024 0.00024 0.00040
Br29 -0.00043 -0.00038 0.00121
Br30 0.00007 0.00013 0.00043
Br31 -0.00003 -0.00003 -0.00006
Br32 -0.02382 0.03106 -0.00330
Ca1 0.00073 0.00030 0.00185

Br32 moved by -0.00317 -0.00381 0.01416; energy -249273.989663
O1 -0.00037 0.00245 -0.00178
O2 0.00180 0.00267 -0.00003
O3 0.00027 0.00022 0.00116
O4 0.00094 0.00300 -0.00213
Pb1 0.00093 -0.00043 -0.00115
Pb2 -0.00019 0.00035 0.00403
Pb3 -0.00085 -0.00269 -0.00050
Pb4 0.00125 -0.00160 0.00015
Pb5 -0.00095 -0.00013 -0.00056
Pb6 0.00033 -0.00069 0.00118
Pb7 -0.00067 -0.00042 -0.00181
Pb8 -0.00208 -0.00012 0.00010
Pb9 0.00092 -0.00734 0.00620
Pb10 -0.00007 -0.00071 -0.00328
Pb11 -0.00030 -0.00202 -0.00089
K1 0.00045 0.00043 0.00040
K2 0.00067 -0.00043 0.00044
K3 0.00003 -0.00004 -0.00079
K4 -0.00025 0.00048 -0.00067
K5 0.00015 0.00021 -0.00017
K6 -0.00068 -0.00210 0.00235
K7 0.00019 0.00041 0.00057
K8 0.00000 -0.00011 -0.00048
K9 0.00021 0.00061 0.00101
K10 0.00067 0.00006 0.00007
K11 -0.00127 -0.00044 0.00375
K12 -0.00531 0.00290 0.01002
K13 -0.00042 0.00087 -0.00059
K14 0.00060 -0.00024 -0.00055
K15 0.00013 0.00007 0.00007
K16 0.00249 -0.00322 0.00334
Br1 -0.00029 -0.00021 0.00034
Br2 0.00032 0.00053 0.00065
Br3 -0.00022 -0.00011 -0.00046
Br4 0.00008 -0.00029 -0.00046
Br5 0.00012 -0.00085 -0.00061
Br6 -0.00133 0.00003 -0.00075
Br7 0.00000 0.00000 -0.00035
Br8 0.00062 0.00061 0.00017
Br9 0.00090 -0.00034 0.00019
Br10 -0.00020 0.00092 0.00138
Br11 -0.00270 -0.00486 0.00184
Br12 -0.00094 0.00020 -0.00052
Br13 -0.00060 -0.00067 -0.00022
Br14 0.00049 0.00124 -0.00053
Br15 0.00012 -0.00048 0.00012
Br16 -0.00022 0.00035 0.00030
Br17 -0.00086 0.00067 -0.00103
Br18 -0.00029 0.00049 -0.00006
Br19 -0.00084 -0.00003 -0.00047
Br20 0.00022 -0.00192 0.00000
Br21 0.00008 0.00074 0.00008
Br22 0.00070 0.00005 0.00091
Br23 0.00047 -0.00074 -0.00096
Br24 0.00129 0.00368 0.00160
Br25 -0.00042 0.00001 0.00029
Br26 0.00150 -0.00024 0.00260
Br27 0.00004 -0.00007 0.00051
Br28 0.00039 0.00058 0.00085
Br29 -0.00052 -0.00024 0.00121
Br30 0.00011 0.00028 0.00078
Br31 -0.00006 -0.00011 0.00008
Br32 0.00229 0.00876 -0.02812
Ca1 0.00113 0.00001 0.00115

Br32 moved by 0.00317 0.00381 -0.01416; energy -249273.989661
O1 0.00178 -0.00237 0.00218
O2 0.00213 0.00289 -0.00147
O3 0.00113 0.00080 0.00000
O4 0.00081 0.00209 -0.00042
Pb1 -0.00203 -0.00048 -0.00264
Pb2 -0.00233 -0.00019 -0.00152
Pb3 -0.00120 -0.00316 0.00132
Pb4 -0.00071 -0.00129 -0.00137
Pb5 0.00022 0.00025 0.00120
Pb6 -0.00052 0.00016 0.00067
Pb7 -0.00014 0.00067 0.00024
Pb8 -0.00209 -0.00011 0.00205
Pb9 -0.00104 0.00250 -0.00558
Pb10 -0.00009 -0.00075 -0.00111
Pb11 0.00029 -0.00349 -0.00049
K1 0.00043 0.00060 0.00102
K2 0.00063 0.00019 0.00009
K3 -0.00008 -0.00075 0.00083
K4 -0.00022 0.00019 0.00070
K5 0.00006 0.00013 0.00024
K6 0.00307 0.00065 -0.00063
K7 -0.00009 -0.00003 -0.00041
K8 -0.00020 -0.00009 0.00031
K9 0.00032 -0.00025 0.00004
K10 0.00093 -0.00007 0.00063
K11 0.00098 0.00031 -0.00381
K12 0.00518 -0.00380 -0.00994
K13 -0.00009 0.00029 -0.00044
K14 0.00063 -0.00023 0.00042
K15 0.00017 0.00023 0.00073
K16 -0.00217 0.00274 -0.00308
Br1 -0.00021 -0.00028 -0.00075
Br2 -0.00059 0.00026 -0.00081
Br3 -0.00037 0.00007 -0.00086
Br4 0.00010 0.00111 0.00114
Br5 -0.00008 -0.00083 -0.00032
Br6 0.00062 -0.00046 0.00086
Br7 0.00005 -0.00006 -0.00108
Br8 0.00037 0.00096 -0.00038
Br9 -0.00285 0.00123 -0.00038
Br10 0.00056 0.00078 0.00057
Br11 0.00206 0.00446 -0.00252
Br12 0.00092 0.00129 0.00189
Br13 -0.00051 -0.00047 -0.00079
Br14 -0.00023 0.00088 -0.00023
Br15 0.00000 -0.00060 0.00039
Br16 -0.00027 0.00055 -0.00041
Br17 0.00050 -0.00058 0.00125
Br18 0.00067 0.00116 -0.00077
Br19 0.00018 -0.00070 -0.00101
Br20 -0.00064 0.00251 -0.00093
Br21 0.00055 0.00021 -0.00142
Br22 0.00009 0.00006 -0.00001
Br23 0.00031 -0.00013 0.00058
Br24 -0.00059 -0.00135 -0.00120
Br25 -0.00093 0.00022 -0.00042
Br26 -0.00151 0.00065 -0.00083
Br27 -0.00047 -0.00019 -0.00105
Br28 0.00017 0.00021 -0.00017
Br29 -0.00046 -0.00018 0.00077
Br30 0.00027 -0.00014 -0.00047
Br31 -0.00018 -0.00035 -0.00020
Br32 -0.00380 -0.00777 0.02812
Ca1 0.00051 -0.00019 0.00168

Ca1 moved by 0.01500 0.00000 0.00000; energy -249273.989224
O1 0.00106 -0.00132 -0.00076
O2 0.00189 0.00039 0.00079
O3 -0.00023 -0.00172 0.00056
O4 0.00188 0.00235 -0.00316
Pb1 -0.00097 -0.00032 -0.00043
Pb2 0.00098 0.00227 0.00565
Pb3 -0.00323 -0.00028 0.00467
Pb4 -0.00122 -0.00092 0.00029
Pb5 0.00035 -0.00014 0.00043
Pb6 -0.00063 0.00005 0.00077
Pb7 0.00592 0.00460 -0.00289
Pb8 -0.00191 0.00092 0.00097
Pb9 0.00090 -0.00174 0.00044
Pb10 0.00230 0.00286 -0.00242
Pb11 0.00669 -0.00540 0.00458
K1 0.00627 0.00105 0.00243
K2 -0.00064 0.00016 0.00076
K3 -0.00224 -0.00117 -0.00009
K4 -0.00015 0.00005 0.00015
K5 0.00010 0.00046 0.00140
K6 0.00105 -0.00105 0.00097
K7 -0.00239 0.00026 -0.00083
K8 -0.00071 -0.00305 0.00002
K9 0.00052 0.00016 0.00083
K10 0.00092 0.00018 0.00050
K11 -0.00010 -0.00003 -0.00008
K12 0.00175 -0.00195 -0.00062
K13 0.00214 0.00302 -0.00213
K14 0.00178 -0.00089 -0.00181
K15 -0.00089 0.00087 -0.00156
K16 0.00038 -0.00030 -0.00007
Br1 0.00703 0.00286 -0.00172
Br2 -0.00032 0.00033 -0.00003
Br3 -0.00006 0.00010 -0.00105
Br4 0.00025 0.00059 -0.00096
Br5 -0.00006 -0.00080 -0.00063
Br6 0.00063 0.00061 0.00104
Br7 0.00867 -0.00258 0.00571
Br8 0.02550 -0.01790 -0.00933
Br9 -0.00254 0.00126 -0.00106
Br10 0.00041 0.00006 -0.00035
Br11 -0.00056 0.00002 -0.00119
Br12 0.00250 -0.00025 0.00093
Br13 -0.00088 -0.00043 -0.00085
Br14 -0.00251 -0.00019 -0.00028
Br15 0.00035 -0.00052 0.00022
Br16 0.00092 0.00083 0.00066
Br17 -0.00015 -0.00014 -0.00025
Br18 0.00063 0.00252 -0.00065
Br19 0.02874 -0.01054 -0.02283
Br20 0.00106 -0.00041 -0.00004
Br21 0.00136 0.00035 -0.00017
Br22 0.00003 0.00002 0.00058
Br23 0.00033 -0.00080 0.00057
Br24 0.00043 0.00108 -0.00001
Br25 -0.00151 -0.00005 -0.00077
Br26 -0.00044 -0.00093 0.00088
Br27 -0.00284 0.00000 -0.00039
Br28 0.00034 0.00036 0.00044
Br29 -0.00279 -0.00007 0.00160
Br30 -0.00113 -0.00032 0.00098
Br31 0.00498 0.00733 -0.00176
Br32 -0.00151 0.00001 0.00007
Ca1 -0.08845 0.01823 0.02130

Ca1 moved by -0.01500 0.00000 0.00000; energy -249273.989198
O1 0.00030 0.00139 0.00119
O2 0.00207 0.00516 -0.00228
O3 0.00164 0.00273 0.00060
O4 -0.00016 0.00274 0.00064
Pb1 -0.00015 -0.00058 -0.00337
Pb2 -0.00350 -0.00212 -0.00318
Pb3 0.00118 -0.00556 -0.00386
Pb4 0.00177 -0.00198 -0.00154
Pb5 -0.00108 0.00027 0.00020
Pb6 0.00044 -0.00059 0.00108
Pb7 -0.00673 -0.00429 0.00131
Pb8 -0.00227 -0.00114 0.00117
Pb9 -0.00098 -0.00308 0.00012
Pb10 -0.00248 -0.00432 -0.00194
Pb11 -0.00667 -0.00013 -0.00595
K1 -0.00547 -0.00002 -0.00105
K2 0.00195 -0.00039 -0.00024
K3 0.00219 0.00040 0.00014
K4 -0.00031 0.00062 -0.00011
K5 0.00011 -0.00013 -0.00132
K6 0.00129 -0.00043 0.00074
K7 0.00250 0.00011 0.00099
K8 0.00052 0.00286 -0.00020
K9 0.00001 0.00019 0.00021
K10 0.00067 -0.00019 0.00020
K11 -0.00007 -0.00013 -0.00034
K12 -0.00217 0.00130 0.00117
K13 -0.00267 -0.00189 0.00112
K14 -0.00055 0.00042 0.00168
K15 0.00117 -0.00057 0.00237
K16 -0.00016 -0.00009 0.00029
Br1 -0.00774 -0.00367 0.00124
Br2 0.00004 0.00046 -0.00013
Br3 -0.00053 -0.00015 -0.00027
Br4 -0.00007 0.00023 0.00164
Br5 0.00010 -0.00088 -0.00029
Br6 -0.00133 -0.00104 -0.00094
Br7 -0.00873 0.00262 -0.00744
Br8 -0.02326 0.01830 0.00880
Br9 0.00054 -0.00036 0.00085
Br10 -0.00004 0.00165 0.00231
Br11 -0.00004 -0.00030 0.00045
Br12 -0.00237 0.00178 0.00066
Br13 -0.00022 -0.00071 -0.00017
Br14 0.00277 0.00231 -0.00048
Br15 -0.00024 -0.00056 0.00029
Br16 -0.00141 0.00007 -0.00076
Br17 -0.00020 0.00023 0.00046
Br18 -0.00025 -0.00087 -0.00019
Br19 -0.03065 0.01039 0.02267
Br20 -0.00148 0.00096 -0.00086
Br21 -0.00072 0.00058 -0.00117
Br22 0.00077 0.00010 0.00032
Br23 0.00045 -0.00007 -0.00094
Br24 0.00027 0.00123 0.00042
Br25 0.00015 0.00028 0.00065
Br26 0.00048 0.00131 0.00092
Br27 0.00242 -0.00027 -0.00014
Br28 0.00021 0.00043 0.00024
Br29 0.00182 -0.00034 0.00038
Br30 0.00151 0.00045 -0.00065
Br31 -0.00520 -0.00761 0.00163
Br32 0.00031 0.00068 0.00000
Ca1 0.09028 -0.01780 -0.01932

Ca1 moved by -0.00656 0.01349 0.00001; energy -249273.989222
O1 0.00011 -0.00021 0.00038
O2 -0.00016 0.00112 0.00061
O3 -0.00027 -0.00076 0.00091
O4 0.00045 0.00273 -0.00086
Pb1 -0.00030 -0.00041 -0.00228
Pb2 -0.00186 -0.00021 0.00030
Pb3 -0.00011 -0.00227 0.00446
Pb4 0.00122 -0.00160 -0.00062
Pb5 -0.00065 -0.00018 0.00039
Pb6 0.00042 -0.00067 0.00074
Pb7 0.00435 -0.00340 -0.00073
Pb8 -0.00157 0.00058 0.00024
Pb9 0.00009 -0.00144 0.00024
Pb10 0.00225 0.00406 -0.00243
Pb11 -0.00622 -0.00157 -0.00790
K1 -0.00208 -0.00180 -0.00006
K2 0.00156 0.00159 0.00251
K3 0.00032 0.00422 -0.00051
K4 -0.00048 0.00071 0.00000
K5 0.00011 -0.00042 -0.00113
K6 0.00091 -0.00025 0.00060
K7 0.00131 -0.00075 0.00072
K8 -0.00228 0.00439 -0.00137
K9 0.00011 0.00015 0.00027
K10 0.00100 0.00010 0.00028
K11 -0.00014 -0.00010 -0.00017
K12 -0.00169 0.00110 0.00109
K13 -0.00026 -0.00139 -0.00115
K14 -0.00070 0.00050 0.00187
K15 0.00180 -0.00043 -0.00116
K16 -0.00010 -0.00014 0.00030
Br1 0.00035 0.00525 -0.00108
Br2 0.00001 0.00034 -0.00015
Br3 -0.00051 -0.00009 -0.00018
Br4 -0.00008 0.00076 0.00107
Br5 0.00007 -0.00084 -0.00043
Br6 -0.00081 -0.00085 -0.00089
Br7 -0.00655 0.00661 -0.00802
Br8 -0.02447 0.02242 0.00955
Br9 0.00040 -0.00073 0.00087
Br10 0.00014 0.00059 0.00031
Br11 -0.00016 -0.00022 -0.00015
Br12 -0.00121 0.00381 0.00124
Br13 -0.00028 -0.00058 -0.00020
Br14 0.00190 0.00298 -0.00062
Br15 -0.00013 -0.00053 0.00022
Br16 -0.00048 -0.00083 -0.00091
Br17 -0.00021 0.00016 0.00030
Br18 0.00077 -0.00142 -0.00049
Br19 -0.02217 0.00972 0.01613
Br20 -0.00128 -0.00077 0.00184
Br21 -0.00018 0.00131 -0.00122
Br22 -0.00011 -0.00115 0.00063
Br23 0.00036 -0.00004 -0.00057
Br24 0.00025 0.00125 0.00036
Br25 -0.00079 0.00093 -0.00025
Br26 -0.00069 -0.00058 0.00031
Br27 0.00030 -0.00113 0.00005
Br28 0.00008 0.00040 0.00048
Br29 0.00078 -0.00081 0.00109
Br30 0.00078 0.00115 0.00035
Br31 0.00153 0.01974 -0.00243
Br32 -0.00020 0.00011 0.00001
Ca1 0.05547 -0.07019 -0.01279

Ca1 moved by 0.00656 -0.01349 -0.00001; energy -249273.989230
O1 0.00125 0.00029 0.00005
O2 0.00410 0.00443 -0.00211
O3 0.00167 0.00178 0.00024
O4 0.00127 0.00237 -0.00165
Pb1 -0.00082 -0.00049 -0.00153
Pb2 -0.00068 0.00033 0.00215
Pb3 -0.00196 -0.00358 -0.00365
Pb4 -0.00067 -0.00130 -0.00063
Pb5 -0.00007 0.00032 0.00023
Pb6 -0.00061 0.00014 0.00110
Pb7 -0.00516 0.00365 -0.00083
Pb8 -0.00260 -0.00080 0.00190
Pb9 -0.00017 -0.00340 0.00033
Pb10 -0.00242 -0.00551 -0.00193
Pb11 0.00627 -0.00394 0.00657
K1 0.00297 0.00283 0.00147
K2 -0.00025 -0.00182 -0.00196
K3 -0.00038 -0.00507 0.00056
K4 0.00002 -0.00003 0.00004
K5 0.00010 0.00076 0.00121
K6 0.00144 -0.00123 0.00112
K7 -0.00121 0.00113 -0.00057
K8 0.00206 -0.00454 0.00117
K9 0.00042 0.00021 0.00078
K10 0.00059 -0.00011 0.00041
K11 -0.00004 -0.00006 -0.00025
K12 0.00128 -0.00176 -0.00056
K13 -0.00025 0.00255 0.00013
K14 0.00194 -0.00097 -0.00200
K15 -0.00151 0.00072 0.00197
K16 0.00032 -0.00025 -0.00008
Br1 -0.00098 -0.00593 0.00061
Br2 -0.00029 0.00046 -0.00001
Br3 -0.00008 0.00005 -0.00113
Br4 0.00026 0.00006 -0.00039
Br5 -0.00004 -0.00084 -0.00049
Br6 0.00011 0.00042 0.00099
Br7 0.00647 -0.00663 0.00628
Br8 0.02724 -0.02201 -0.01018
Br9 -0.00240 0.00164 -0.00107
Br10 0.00023 0.00111 0.00164
Br11 -0.00044 -0.00006 -0.00059
Br12 0.00116 -0.00234 0.00007
Br13 -0.00083 -0.00056 -0.00082
Br14 -0.00165 -0.00088 -0.00014
Br15 0.00024 -0.00055 0.00029
Br16 0.00000 0.00173 0.00081
Br17 -0.00014 -0.00008 -0.00009
Br18 -0.00039 0.00307 -0.00035
Br19 0.02079 -0.01037 -0.01692
Br20 0.00088 0.00133 -0.00278
Br21 0.00082 -0.00037 -0.00012
Br22 0.00089 0.00126 0.00027
Br23 0.00042 -0.00083 0.00020
Br24 0.00045 0.00106 0.00005
Br25 -0.00056 -0.00070 0.00012
Br26 0.00073 0.00097 0.00149
Br27 -0.00072 0.00087 -0.00059
Br28 0.00047 0.00039 0.00020
Br29 -0.00175 0.00040 0.00088
Br30 -0.00039 -0.00103 -0.00003
Br31 -0.00134 -0.01930 0.00219
Br32 -0.00100 0.00059 0.00006
Ca1 -0.05504 0.07041 0.01588

Ca1 moved by -0.00317 -0.00381 0.01416; energy -249273.989418
O1 0.00146 -0.00083 -0.00033
O2 0.00323 0.00309 -0.00022
O3 0.00033 -0.00012 0.00092
O4 0.00161 0.00292 -0.00360
Pb1 -0.00066 -0.00102 0.00060
Pb2 -0.00021 0.00183 0.00560
Pb3 0.00074 0.00043 -0.00024
Pb4 0.00015 -0.00071 0.00108
Pb5 -0.00011 0.00013 0.00205
Pb6 -0.00011 -0.00046 0.00313
Pb7 -0.00506 0.00025 -0.00389
Pb8 -0.00222 -0.00017 0.00130
Pb9 -0.00099 -0.00274 0.00032
Pb10 -0.00154 -0.00267 -0.00268
Pb11 -0.00003 -0.00490 -0.00477
K1 0.00108 0.00119 -0.00232
K2 0.00116 0.00153 -0.00098
K3 0.00058 -0.00163 -0.00139
K4 -0.00009 0.00011 0.00077
K5 0.00039 0.00072 0.00239
K6 0.00161 -0.00080 0.00134
K7 0.00011 0.00021 0.00391
K8 0.00134 -0.00208 -0.00175
K9 0.00029 -0.00001 0.00114
K10 0.00062 0.00007 0.00093
K11 -0.00010 0.00017 0.00072
K12 -0.00154 0.00093 0.00043
K13 -0.00250 -0.00152 -0.00015
K14 0.00020 -0.00002 -0.00005
K15 -0.00265 -0.00243 0.00395
K16 0.00006 -0.00018 0.00088
Br1 -0.00215 -0.00161 0.00393
Br2 -0.00012 0.00024 -0.00071
Br3 0.00031 0.00009 -0.00201
Br4 -0.00020 0.00065 -0.00038
Br5 0.00031 -0.00110 -0.00143
Br6 -0.00079 -0.00098 -0.00106
Br7 0.00596 -0.00552 0.01701
Br8 -0.00378 0.00312 0.00527
Br9 -0.00037 0.00016 0.00021
Br10 0.00016 0.00041 -0.00015
Br11 -0.00056 0.00008 -0.00162
Br12 -0.00111 -0.00023 0.00386
Br13 -0.00101 -0.00040 -0.00141
Br14 0.00107 0.00183 0.00026
Br15 0.00024 -0.00032 -0.00041
Br16 -0.00048 0.00033 0.00006
Br17 -0.00021 -0.00026 -0.00074
Br18 -0.00016 0.00069 0.00059
Br19 -0.02799 0.00881 0.02441
Br20 0.00000 0.00354 -0.00249
Br21 0.00089 -0.00054 -0.00244
Br22 0.00103 0.00087 0.00044
Br23 0.00038 0.00002 -0.00169
Br24 0.00014 0.00123 -0.00072
Br25 -0.00144 -0.00051 -0.00055
Br26 0.00048 0.00090 0.00261
Br27 0.00058 0.00000 0.00095
Br28 0.00033 0.00044 -0.00072
Br29 -0.00058 0.00016 0.00236
Br30 0.00062 0.00023 0.00030
Br31 -0.00315 -0.01088 0.00457
Br32 -0.00069 -0.00007 -0.00046
Ca1 0.03513 0.00732 -0.05691

Ca1 moved by 0.00317 0.00381 -0.01416; energy -249273.989382
O1 -0.00010 0.00091 0.00076
O2 0.00071 0.00246 -0.00130
O3 0.00108 0.00115 0.00023
O4 0.00011 0.00218 0.00109
Pb1 -0.00046 0.00012 -0.00440
Pb2 -0.00232 -0.00171 -0.00314
Pb3 -0.00280 -0.00631 0.00109
Pb4 0.00040 -0.00218 -0.00232
Pb5 -0.00062 0.00000 -0.00141
Pb6 -0.00008 -0.00007 -0.00129
Pb7 0.00424 -0.00001 0.00234
Pb8 -0.00195 -0.00005 0.00085
Pb9 0.00089 -0.00210 0.00024
Pb10 0.00138 0.00123 -0.00168
Pb11 0.00000 -0.00060 0.00334
K1 -0.00020 -0.00016 0.00374
K2 0.00014 -0.00176 0.00150
K3 -0.00063 0.00086 0.00141
K4 -0.00038 0.00056 -0.00073
K5 -0.00019 -0.00039 -0.00233
K6 0.00075 -0.00069 0.00037
K7 0.00000 0.00018 -0.00369
K8 -0.00155 0.00189 0.00158
K9 0.00024 0.00036 -0.00010
K10 0.00097 -0.00008 -0.00024
K11 -0.00007 -0.00034 -0.00115
K12 0.00112 -0.00159 0.00010
K13 0.00195 0.00266 -0.00087
K14 0.00102 -0.00045 -0.00005
K15 0.00299 0.00278 -0.00319
K16 0.00015 -0.00021 -0.00067
Br1 0.00166 0.00116 -0.00435
Br2 -0.00016 0.00055 0.00055
Br3 -0.00090 -0.00014 0.00070
Br4 0.00038 0.00017 0.00107
Br5 -0.00027 -0.00058 0.00051
Br6 0.00009 0.00055 0.00116
Br7 -0.00654 0.00582 -0.01946
Br8 0.00472 -0.00152 -0.00539
Br9 -0.00162 0.00074 -0.00040
Br10 0.00020 0.00130 0.00211
Br11 -0.00004 -0.00035 0.00087
Br12 0.00125 0.00180 -0.00226
Br13 -0.00010 -0.00074 0.00039
Br14 -0.00080 0.00029 -0.00102
Br15 -0.00013 -0.00076 0.00092
Br16 -0.00002 0.00056 -0.00018
Br17 -0.00014 0.00035 0.00096
Br18 0.00054 0.00095 -0.00142
Br19 0.02615 -0.00897 -0.02520
Br20 -0.00042 -0.00293 0.00155
Br21 -0.00026 0.00149 0.00112
Br22 -0.00024 -0.00077 0.00045
Br23 0.00040 -0.00088 0.00132
Br24 0.00056 0.00108 0.00113
Br25 0.00009 0.00075 0.00043
Br26 -0.00045 -0.00051 -0.00081
Br27 -0.00100 -0.00026 -0.00149
Br28 0.00022 0.00035 0.00140
Br29 -0.00039 -0.00057 -0.00038
Br30 -0.00024 -0.00009 0.00001
Br31 0.00299 0.01067 -0.00462
Br32 -0.00050 0.00077 0.00053
Ca1 -0.03186 -0.00889 0.05970
```

The force constants are Φ(iα, jβ) = −ΔF(jβ)/Δu(iα), with the forces at rest taken off. In the first cell the force on O1 changes by -0.10410 eV/Å along its shift, so its spring that way is 0.10410/0.015 = 6.940 eV/Å² from this one sense. The two senses are averaged, and symmetry supplies the other atoms.

An exact Φ is symmetric, and each row sums to zero over the atoms, since moving the whole crystal costs nothing. The raw one is asymmetric by 0.00013 eV/Å² in root mean square and 0.0032 at most, and its sums miss zero by up to 0.0011. Both faults were taken out. That repair, weighted by the masses and applied to a mode's eigenvector, measures the mode's noise, which is taken as no less than the root-mean-square asymmetry divided by the mode's mean mass, weighted by the squared displacements. For the lowest mode its size is 7.11e-06 eV/Å²/amu, which is worth 521.47 × √7.11e-06 = 1.4 cm⁻¹. A mode whose frequency is under its own noise can't be told from zero.

Each site's own block of Φ gives the springs that hold it when all other atoms stand still, and the frequencies at which it would rattle alone:

| Site | Atoms | Principal springs (eV/Å²) | Lone frequencies (cm⁻¹) |
| --- | --- | --- | --- |
| O1 | 1 | 3.58 7.40 12.83 | 247 355 467 |
| O2 | 1 | 3.00 10.30 13.68 | 226 418 482 |
| O3 | 1 | 3.38 7.59 12.91 | 240 359 468 |
| O4 | 1 | 2.89 10.37 13.62 | 222 420 481 |
| Pb1 | 1 | 2.98 3.95 9.95 | 63 72 114 |
| Pb2 | 1 | 4.14 5.75 11.18 | 74 87 121 |
| Pb3 | 1 | 3.21 3.47 10.13 | 65 67 115 |
| Pb4 | 1 | 4.07 6.37 11.67 | 73 91 124 |
| Pb5 | 1 | 2.59 3.42 4.52 | 58 67 77 |
| Pb6 | 1 | 2.99 3.95 5.92 | 63 72 88 |
| Pb7 | 1 | 3.01 4.16 10.03 | 63 74 115 |
| Pb8 | 1 | 4.26 5.80 11.12 | 75 87 121 |
| Pb9 | 1 | 3.29 3.53 10.40 | 66 68 117 |
| Pb10 | 1 | 4.14 6.43 11.82 | 74 92 125 |
| Pb11 | 1 | 2.29 3.27 4.47 | 55 65 77 |
| K1 | 1 | 1.09 1.52 2.45 | 87 103 131 |
| K2 | 1 | 1.42 1.87 3.02 | 99 114 145 |
| K3 | 1 | 1.10 1.93 3.65 | 88 116 159 |
| K4 | 1 | 1.10 1.55 2.61 | 87 104 135 |
| K5 | 1 | 1.06 1.64 2.12 | 86 107 121 |
| K6 | 1 | 0.76 1.50 2.45 | 73 102 131 |
| K7 | 1 | 0.99 1.99 2.73 | 83 118 138 |
| K8 | 1 | 1.11 1.67 2.92 | 88 108 142 |
| K9 | 1 | 1.02 1.39 2.45 | 84 98 131 |
| K10 | 1 | 1.50 1.81 3.09 | 102 112 147 |
| K11 | 1 | 1.19 2.05 3.34 | 91 119 152 |
| K12 | 1 | 1.28 1.46 2.72 | 94 101 138 |
| K13 | 1 | 1.09 1.56 2.19 | 87 104 123 |
| K14 | 1 | 0.83 1.46 2.36 | 76 101 128 |
| K15 | 1 | 1.03 2.05 2.70 | 85 119 137 |
| K16 | 1 | 1.13 1.75 2.94 | 88 110 143 |
| Br1 | 1 | 2.21 2.69 3.30 | 87 96 106 |
| Br2 | 1 | 1.61 2.04 2.74 | 74 83 97 |
| Br3 | 1 | 0.87 1.49 5.53 | 54 71 137 |
| Br4 | 1 | 1.36 1.95 3.55 | 68 82 110 |
| Br5 | 1 | 0.91 1.34 4.87 | 56 68 129 |
| Br6 | 1 | 1.68 2.38 2.88 | 76 90 99 |
| Br7 | 1 | 1.30 2.34 3.24 | 67 89 105 |
| Br8 | 1 | 0.79 2.39 4.61 | 52 90 125 |
| Br9 | 1 | 1.36 2.03 2.22 | 68 83 87 |
| Br10 | 1 | 0.64 1.56 2.58 | 47 73 94 |
| Br11 | 1 | 1.83 2.08 3.86 | 79 84 115 |
| Br12 | 1 | 1.47 2.23 3.83 | 71 87 114 |
| Br13 | 1 | 0.72 1.66 3.61 | 50 75 111 |
| Br14 | 1 | 0.75 1.69 3.83 | 50 76 114 |
| Br15 | 1 | 2.62 3.48 3.70 | 95 109 112 |
| Br16 | 1 | 1.90 1.99 2.85 | 80 82 98 |
| Br17 | 1 | 2.18 2.57 2.91 | 86 93 100 |
| Br18 | 1 | 1.48 1.92 2.93 | 71 81 100 |
| Br19 | 1 | 0.99 1.62 5.85 | 58 74 141 |
| Br20 | 1 | 0.94 1.36 2.36 | 56 68 90 |
| Br21 | 1 | 0.91 1.31 2.57 | 56 67 93 |
| Br22 | 1 | 1.62 2.37 2.78 | 74 90 97 |
| Br23 | 1 | 1.31 1.98 3.07 | 67 82 102 |
| Br24 | 1 | 0.84 2.95 3.39 | 53 100 107 |
| Br25 | 1 | 1.34 2.26 2.30 | 68 88 88 |
| Br26 | 1 | 0.66 1.55 2.75 | 47 73 97 |
| Br27 | 1 | 1.90 2.10 3.85 | 80 85 115 |
| Br28 | 1 | 1.37 2.17 3.68 | 68 86 112 |
| Br29 | 1 | 1.00 1.31 4.63 | 58 67 125 |
| Br30 | 1 | 1.46 1.94 3.60 | 71 81 111 |
| Br31 | 1 | 2.64 3.66 4.09 | 95 112 118 |
| Br32 | 1 | 1.84 1.93 3.00 | 79 81 101 |
| Ca1 | 1 | 3.22 4.06 7.24 | 148 166 222 |

#### The modes

Dividing Φ by the square roots of the two masses gives the dynamical matrix, whose eigenvalues are the squared frequencies. Three are the crystal's rigid translations, which leaves 189 optical modes. The matrix was first split by the point group's representations, so that each mode has a label however close two frequencies lie. By symmetry the optical modes are 189A, allowed in both Raman and infrared spectra.

For the highest mode the eigenvalue is 1.0001 eV/Å²/amu, and 521.47 × √1.0001 = 521.5 cm⁻¹. These are transverse frequencies, without the field of a long polar wave. The number of atoms that take part is the inverse of the sum of the squares of their shares of the kinetic energy.

| Mode | cm⁻¹ | THz | Symmetry | Allowed in | Atoms taking part | Kinetic energy and motion |
| --- | --- | --- | --- | --- | --- | --- |
| 1 | 17.8 | 0.53 | A | Raman and infrared | 20.2 | Br 46%, Pb 43% |
| 2 | 20.4 | 0.61 | A | Raman and infrared | 12.2 | Br 56%, Pb 36% |
| 3 | 24.1 | 0.72 | A | Raman and infrared | 42.4 | Br 54%, Pb 34% |
| 4 | 25.1 | 0.75 | A | Raman and infrared | 19.3 | Pb 48%, Br 44% |
| 5 | 25.3 | 0.76 | A | Raman and infrared | 25.1 | Br 62%, Pb 26% |
| 6 | 26.5 | 0.79 | A | Raman and infrared | 16.5 | Pb 47%, Br 44% |
| 7 | 27.6 | 0.83 | A | Raman and infrared | 13.0 | Br 52%, Pb 39% |
| 8 | 29.3 | 0.88 | A | Raman and infrared | 17.3 | Pb 63%, Br 28% |
| 9 | 31.1 | 0.93 | A | Raman and infrared | 18.0 | Br 65%, Pb 25% |
| 10 | 32.1 | 0.96 | A | Raman and infrared | 23.0 | Br 55%, Pb 34% |
| 11 | 32.6 | 0.98 | A | Raman and infrared | 12.6 | Br 54%, Pb 41% |
| 12 | 34.0 | 1.02 | A | Raman and infrared | 20.2 | Br 54%, Pb 38% |
| 13 | 34.7 | 1.04 | A | Raman and infrared | 16.4 | Br 50%, Pb 41% |
| 14 | 35.4 | 1.06 | A | Raman and infrared | 16.0 | Br 67%, Pb 27% |
| 15 | 36.0 | 1.08 | A | Raman and infrared | 18.2 | Br 55%, Pb 36% |
| 16 | 36.5 | 1.09 | A | Raman and infrared | 30.5 | Br 53%, Pb 37% |
| 17 | 38.1 | 1.14 | A | Raman and infrared | 23.8 | Br 56%, Pb 32% |
| 18 | 38.6 | 1.16 | A | Raman and infrared | 22.2 | Pb 53%, Br 41% |
| 19 | 38.8 | 1.16 | A | Raman and infrared | 20.5 | Br 55%, Pb 35% |
| 20 | 39.5 | 1.18 | A | Raman and infrared | 25.3 | Br 52%, Pb 39% |
| 21 | 40.0 | 1.20 | A | Raman and infrared | 30.1 | Br 53%, Pb 37% |
| 22 | 41.0 | 1.23 | A | Raman and infrared | 18.8 | Br 57%, Pb 31% |
| 23 | 41.8 | 1.25 | A | Raman and infrared | 16.4 | Br 59%, Pb 30% |
| 24 | 42.5 | 1.27 | A | Raman and infrared | 24.0 | Br 61%, Pb 29% |
| 25 | 42.7 | 1.28 | A | Raman and infrared | 20.2 | Br 49%, Pb 43% |
| 26 | 44.4 | 1.33 | A | Raman and infrared | 22.8 | Br 51%, Pb 38% |
| 27 | 44.6 | 1.34 | A | Raman and infrared | 27.2 | Br 46%, Pb 44% |
| 28 | 45.0 | 1.35 | A | Raman and infrared | 24.4 | Pb 49%, Br 38% |
| 29 | 45.7 | 1.37 | A | Raman and infrared | 28.5 | Br 58%, Pb 30% |
| 30 | 46.3 | 1.39 | A | Raman and infrared | 24.0 | Br 54%, Pb 32% |
| 31 | 47.1 | 1.41 | A | Raman and infrared | 30.0 | Br 60%, Pb 27% |
| 32 | 47.4 | 1.42 | A | Raman and infrared | 21.9 | Br 59%, Pb 27% |
| 33 | 48.0 | 1.44 | A | Raman and infrared | 36.0 | Br 52%, Pb 29%, K 17% |
| 34 | 49.0 | 1.47 | A | Raman and infrared | 26.7 | Br 52%, Pb 33% |
| 35 | 50.3 | 1.51 | A | Raman and infrared | 28.4 | Br 57%, Pb 29% |
| 36 | 50.6 | 1.52 | A | Raman and infrared | 34.7 | Br 63%, K 18%, Pb 16% |
| 37 | 51.1 | 1.53 | A | Raman and infrared | 37.4 | Br 60%, Pb 27% |
| 38 | 51.6 | 1.55 | A | Raman and infrared | 26.9 | Br 67%, K 18% |
| 39 | 52.4 | 1.57 | A | Raman and infrared | 30.4 | Br 65%, Pb 21% |
| 40 | 53.4 | 1.60 | A | Raman and infrared | 25.5 | Br 69%, Pb 18% |
| 41 | 53.6 | 1.61 | A | Raman and infrared | 33.5 | Br 66%, Pb 18%, K 15% |
| 42 | 54.5 | 1.63 | A | Raman and infrared | 34.8 | Br 62%, Pb 22% |
| 43 | 54.8 | 1.64 | A | Raman and infrared | 19.2 | Br 69%, Pb 17% |
| 44 | 56.1 | 1.68 | A | Raman and infrared | 32.6 | Br 58%, K 21%, Pb 20% |
| 45 | 56.6 | 1.70 | A | Raman and infrared | 26.1 | Br 61%, Pb 29% |
| 46 | 56.9 | 1.70 | A | Raman and infrared | 23.9 | Br 60%, K 20%, Pb 19% |
| 47 | 57.4 | 1.72 | A | Raman and infrared | 28.0 | Br 62%, Pb 29% |
| 48 | 58.3 | 1.75 | A | Raman and infrared | 24.8 | Br 64%, K 19%, Pb 16% |
| 49 | 59.1 | 1.77 | A | Raman and infrared | 34.3 | Br 66%, Pb 16%, K 16% |
| 50 | 59.5 | 1.78 | A | Raman and infrared | 26.4 | Br 62%, Pb 24% |
| 51 | 59.7 | 1.79 | A | Raman and infrared | 25.1 | Br 52%, Pb 36% |
| 52 | 60.9 | 1.82 | A | Raman and infrared | 28.3 | Br 63%, Pb 23% |
| 53 | 61.4 | 1.84 | A | Raman and infrared | 26.5 | Br 64%, Pb 21% |
| 54 | 61.9 | 1.85 | A | Raman and infrared | 34.5 | Br 60%, Pb 25% |
| 55 | 62.1 | 1.86 | A | Raman and infrared | 21.2 | Br 72% |
| 56 | 62.6 | 1.88 | A | Raman and infrared | 32.7 | Br 67%, Pb 19% |
| 57 | 63.3 | 1.90 | A | Raman and infrared | 32.0 | Br 61%, Pb 23% |
| 58 | 63.6 | 1.91 | A | Raman and infrared | 34.2 | Br 65%, Pb 18%, K 17% |
| 59 | 65.0 | 1.95 | A | Raman and infrared | 33.5 | Br 65%, K 23% |
| 60 | 65.3 | 1.96 | A | Raman and infrared | 30.9 | Br 65%, K 21% |
| 61 | 65.7 | 1.97 | A | Raman and infrared | 29.1 | Br 70%, K 16% |
| 62 | 66.3 | 1.99 | A | Raman and infrared | 33.4 | Br 69%, K 18% |
| 63 | 67.0 | 2.01 | A | Raman and infrared | 25.1 | Br 69%, K 17% |
| 64 | 67.7 | 2.03 | A | Raman and infrared | 22.8 | Br 68%, K 20% |
| 65 | 68.3 | 2.05 | A | Raman and infrared | 27.1 | Br 68%, Pb 20% |
| 66 | 68.7 | 2.06 | A | Raman and infrared | 30.0 | Br 68%, K 17% |
| 67 | 69.3 | 2.08 | A | Raman and infrared | 29.5 | Br 61%, Pb 24% |
| 68 | 70.0 | 2.10 | A | Raman and infrared | 34.4 | Br 65%, Pb 22% |
| 69 | 70.6 | 2.12 | A | Raman and infrared | 27.4 | Br 69%, K 17% |
| 70 | 71.0 | 2.13 | A | Raman and infrared | 26.7 | Br 63%, K 21%, Pb 15% |
| 71 | 71.7 | 2.15 | A | Raman and infrared | 28.4 | Br 61%, Pb 27% |
| 72 | 72.3 | 2.17 | A | Raman and infrared | 30.0 | Br 69%, K 21% |
| 73 | 72.8 | 2.18 | A | Raman and infrared | 31.0 | Br 78% |
| 74 | 73.0 | 2.19 | A | Raman and infrared | 13.9 | Br 72%, Pb 15% |
| 75 | 74.0 | 2.22 | A | Raman and infrared | 32.2 | Br 57%, K 23%, Pb 18% |
| 76 | 74.7 | 2.24 | A | Raman and infrared | 33.2 | Br 60%, K 22%, Pb 17% |
| 77 | 75.8 | 2.27 | A | Raman and infrared | 31.2 | Br 67%, Pb 17%, K 16% |
| 78 | 76.3 | 2.29 | A | Raman and infrared | 33.8 | Br 66%, K 19% |
| 79 | 76.4 | 2.29 | A | Raman and infrared | 27.8 | Br 45%, K 40% |
| 80 | 77.4 | 2.32 | A | Raman and infrared | 34.5 | Br 65%, K 18% |
| 81 | 78.8 | 2.36 | A | Raman and infrared | 30.5 | Br 64%, K 19%, Pb 16% |
| 82 | 79.4 | 2.38 | A | Raman and infrared | 33.3 | Br 67%, K 16%, Pb 16% |
| 83 | 80.1 | 2.40 | A | Raman and infrared | 32.3 | Br 62%, Pb 23% |
| 84 | 80.3 | 2.41 | A | Raman and infrared | 22.8 | Br 72%, Pb 16% |
| 85 | 81.3 | 2.44 | A | Raman and infrared | 26.4 | Br 74%, K 16% |
| 86 | 81.9 | 2.45 | A | Raman and infrared | 29.1 | Br 55%, Pb 22%, K 22% |
| 87 | 82.0 | 2.46 | A | Raman and infrared | 32.7 | Br 60%, K 20%, Pb 19% |
| 88 | 82.8 | 2.48 | A | Raman and infrared | 28.8 | Br 58%, K 30% |
| 89 | 82.9 | 2.49 | A | Raman and infrared | 27.2 | Br 60%, K 22%, Pb 16% |
| 90 | 83.7 | 2.51 | A | Raman and infrared | 27.4 | Br 72%, K 16% |
| 91 | 84.3 | 2.53 | A | Raman and infrared | 31.8 | Br 69%, Pb 19% |
| 92 | 85.6 | 2.57 | A | Raman and infrared | 21.9 | Br 74%, K 16%; stretches Pb–Br |
| 93 | 86.1 | 2.58 | A | Raman and infrared | 26.0 | Br 62%, K 26% |
| 94 | 86.3 | 2.59 | A | Raman and infrared | 25.8 | Br 68%, K 18%; stretches Pb–Br |
| 95 | 86.7 | 2.60 | A | Raman and infrared | 27.4 | Br 61%, K 27%; stretches Pb–Br |
| 96 | 87.9 | 2.64 | A | Raman and infrared | 29.4 | Br 65%, K 20% |
| 97 | 88.1 | 2.64 | A | Raman and infrared | 25.5 | Br 48%, K 30%, Pb 21% |
| 98 | 89.1 | 2.67 | A | Raman and infrared | 19.0 | Br 63%, K 24% |
| 99 | 90.2 | 2.71 | A | Raman and infrared | 30.2 | Br 58%, K 26%, Pb 15% |
| 100 | 91.4 | 2.74 | A | Raman and infrared | 22.9 | Br 48%, K 43% |
| 101 | 91.8 | 2.75 | A | Raman and infrared | 35.1 | Br 64%, K 22% |
| 102 | 92.3 | 2.77 | A | Raman and infrared | 30.7 | Br 50%, K 43% |
| 103 | 92.5 | 2.77 | A | Raman and infrared | 30.5 | Br 55%, K 35% |
| 104 | 93.7 | 2.81 | A | Raman and infrared | 33.9 | Br 50%, K 32%, Pb 17% |
| 105 | 93.9 | 2.82 | A | Raman and infrared | 32.1 | Br 55%, K 31% |
| 106 | 94.8 | 2.84 | A | Raman and infrared | 30.8 | Br 59%, K 28% |
| 107 | 95.9 | 2.88 | A | Raman and infrared | 27.2 | Br 48%, K 44% |
| 108 | 97.2 | 2.91 | A | Raman and infrared | 28.9 | Br 55%, K 34% |
| 109 | 97.9 | 2.93 | A | Raman and infrared | 31.3 | Br 53%, K 34% |
| 110 | 98.5 | 2.95 | A | Raman and infrared | 23.5 | Br 64%, K 24% |
| 111 | 99.0 | 2.97 | A | Raman and infrared | 29.6 | Br 59%, K 34% |
| 112 | 99.7 | 2.99 | A | Raman and infrared | 35.7 | Br 48%, K 31%, Pb 19% |
| 113 | 100.4 | 3.01 | A | Raman and infrared | 30.4 | Br 57%, K 36% |
| 114 | 100.6 | 3.02 | A | Raman and infrared | 30.1 | Br 58%, K 35% |
| 115 | 102.0 | 3.06 | A | Raman and infrared | 32.4 | Br 56%, K 30% |
| 116 | 102.5 | 3.07 | A | Raman and infrared | 14.5 | Br 68%, K 27% |
| 117 | 102.8 | 3.08 | A | Raman and infrared | 35.7 | Br 50%, K 34%, Pb 16% |
| 118 | 103.3 | 3.10 | A | Raman and infrared | 26.6 | Br 52%, K 36% |
| 119 | 103.7 | 3.11 | A | Raman and infrared | 23.2 | Br 59%, K 35% |
| 120 | 105.1 | 3.15 | A | Raman and infrared | 28.5 | Br 47%, K 40% |
| 121 | 105.3 | 3.16 | A | Raman and infrared | 21.0 | Br 53%, K 42% |
| 122 | 106.0 | 3.18 | A | Raman and infrared | 31.6 | Br 54%, K 36% |
| 123 | 106.5 | 3.19 | A | Raman and infrared | 34.8 | Br 54%, K 31%; stretches Pb–Br |
| 124 | 107.2 | 3.21 | A | Raman and infrared | 33.3 | Br 55%, K 38% |
| 125 | 108.2 | 3.24 | A | Raman and infrared | 29.6 | Br 61%, K 26%; stretches Pb–Br |
| 126 | 108.9 | 3.26 | A | Raman and infrared | 29.5 | Br 52%, K 34% |
| 127 | 109.3 | 3.28 | A | Raman and infrared | 18.7 | Br 62%, K 28%; stretches Pb–Br |
| 128 | 110.5 | 3.31 | A | Raman and infrared | 25.3 | K 45%, Br 42% |
| 129 | 111.3 | 3.34 | A | Raman and infrared | 26.3 | Br 54%, K 35%; stretches Pb–Br |
| 130 | 111.8 | 3.35 | A | Raman and infrared | 24.1 | Br 48%, K 39% |
| 131 | 112.5 | 3.37 | A | Raman and infrared | 25.6 | Br 54%, K 30% |
| 132 | 112.6 | 3.38 | A | Raman and infrared | 25.7 | Br 49%, K 44% |
| 133 | 113.6 | 3.41 | A | Raman and infrared | 27.5 | Br 49%, K 38% |
| 134 | 114.5 | 3.43 | A | Raman and infrared | 23.8 | Br 56%, K 35% |
| 135 | 115.1 | 3.45 | A | Raman and infrared | 24.0 | Br 49%, K 42% |
| 136 | 117.2 | 3.51 | A | Raman and infrared | 10.2 | Br 54%, K 35% |
| 137 | 117.8 | 3.53 | A | Raman and infrared | 20.7 | Br 50%, K 41% |
| 138 | 118.2 | 3.54 | A | Raman and infrared | 24.5 | Br 45%, K 43% |
| 139 | 119.0 | 3.57 | A | Raman and infrared | 26.7 | Br 50%, K 37% |
| 140 | 120.5 | 3.61 | A | Raman and infrared | 10.3 | Br 64%, K 27% |
| 141 | 122.2 | 3.66 | A | Raman and infrared | 13.4 | K 55%, Br 27%, Pb 17% |
| 142 | 123.2 | 3.69 | A | Raman and infrared | 21.9 | Br 54%, K 33%; stretches Pb–Br |
| 143 | 123.8 | 3.71 | A | Raman and infrared | 16.9 | Br 46%, K 46% |
| 144 | 124.5 | 3.73 | A | Raman and infrared | 31.9 | Br 47%, K 39% |
| 145 | 125.3 | 3.76 | A | Raman and infrared | 23.9 | K 46%, Br 33%, Pb 19% |
| 146 | 126.2 | 3.78 | A | Raman and infrared | 8.7 | K 63%, Br 27% |
| 147 | 128.0 | 3.84 | A | Raman and infrared | 7.6 | K 72%, Br 23% |
| 148 | 128.7 | 3.86 | A | Raman and infrared | 28.4 | K 48%, Br 40% |
| 149 | 129.2 | 3.87 | A | Raman and infrared | 18.1 | K 48%, Br 45% |
| 150 | 130.0 | 3.90 | A | Raman and infrared | 10.3 | Br 54%, K 41% |
| 151 | 131.3 | 3.94 | A | Raman and infrared | 10.9 | K 49%, Br 42% |
| 152 | 132.0 | 3.96 | A | Raman and infrared | 16.9 | K 53%, Br 39% |
| 153 | 133.0 | 3.99 | A | Raman and infrared | 20.9 | K 45%, Br 27%, Pb 26% |
| 154 | 133.8 | 4.01 | A | Raman and infrared | 27.7 | K 45%, Br 29%, Pb 24% |
| 155 | 135.0 | 4.05 | A | Raman and infrared | 29.8 | K 42%, Br 35%, Pb 21% |
| 156 | 137.0 | 4.11 | A | Raman and infrared | 9.7 | K 51%, Br 40% |
| 157 | 138.2 | 4.14 | A | Raman and infrared | 17.6 | Br 47%, K 46% |
| 158 | 139.4 | 4.18 | A | Raman and infrared | 17.8 | K 61%, Br 33% |
| 159 | 140.9 | 4.22 | A | Raman and infrared | 9.4 | K 67%, Br 28% |
| 160 | 142.5 | 4.27 | A | Raman and infrared | 10.9 | K 62%, Br 29% |
| 161 | 144.5 | 4.33 | A | Raman and infrared | 5.3 | K 65%, Br 32% |
| 162 | 145.2 | 4.35 | A | Raman and infrared | 9.0 | K 56%, Br 36% |
| 163 | 145.7 | 4.37 | A | Raman and infrared | 9.0 | Br 57%, K 28%; stretches Pb–Br |
| 164 | 147.6 | 4.42 | A | Raman and infrared | 10.7 | K 60%, Br 33% |
| 165 | 150.0 | 4.50 | A | Raman and infrared | 9.2 | Br 55%, K 33%; stretches Pb–Br |
| 166 | 150.6 | 4.51 | A | Raman and infrared | 10.4 | K 64%, Br 30% |
| 167 | 154.0 | 4.62 | A | Raman and infrared | 6.1 | K 75%, Br 20% |
| 168 | 155.2 | 4.65 | A | Raman and infrared | 3.8 | K 74%, Br 23% |
| 169 | 156.8 | 4.70 | A | Raman and infrared | 10.6 | K 66%, Br 28% |
| 170 | 159.1 | 4.77 | A | Raman and infrared | 6.3 | K 63%, Br 33% |
| 171 | 159.8 | 4.79 | A | Raman and infrared | 8.8 | K 51%, Br 41% |
| 172 | 163.0 | 4.89 | A | Raman and infrared | 11.5 | K 47%, Br 33% |
| 173 | 167.8 | 5.03 | A | Raman and infrared | 5.8 | K 45%, Ca 31%, Br 22% |
| 174 | 169.7 | 5.09 | A | Raman and infrared | 4.7 | K 60%, Br 27% |
| 175 | 177.6 | 5.32 | A | Raman and infrared | 2.6 | K 65%, Br 22% |
| 176 | 186.6 | 5.59 | A | Raman and infrared | 2.0 | Ca 69%, Br 22% |
| 177 | 234.6 | 7.03 | A | Raman and infrared | 2.3 | O 84%; stretches Pb–O |
| 178 | 235.7 | 7.07 | A | Raman and infrared | 2.8 | O 84%; stretches Pb–O |
| 179 | 244.7 | 7.34 | A | Raman and infrared | 1.5 | Ca 79%, Br 20% |
| 180 | 258.3 | 7.74 | A | Raman and infrared | 2.5 | O 88%; stretches Pb–O symmetrically |
| 181 | 262.3 | 7.86 | A | Raman and infrared | 1.9 | O 89%; stretches Pb–O symmetrically |
| 182 | 345.3 | 10.35 | A | Raman and infrared | 1.5 | O 97%; stretches Pb–O out of phase |
| 183 | 349.1 | 10.47 | A | Raman and infrared | 1.5 | O 97%; stretches Pb–O out of phase |
| 184 | 433.4 | 12.99 | A | Raman and infrared | 4.2 | O 95%; stretches Pb–O |
| 185 | 441.3 | 13.23 | A | Raman and infrared | 4.0 | O 96%; stretches Pb–O |
| 186 | 443.3 | 13.29 | A | Raman and infrared | 4.0 | O 95%; stretches Pb–O |
| 187 | 447.5 | 13.42 | A | Raman and infrared | 4.3 | O 95%; stretches Pb–O |
| 188 | 518.4 | 15.54 | A | Raman and infrared | 3.0 | O 98%; stretches Pb–O symmetrically |
| 189 | 521.5 | 15.63 | A | Raman and infrared | 3.0 | O 98%; stretches Pb–O symmetrically |

The eigenvectors of the lowest and highest modes follow, weighted by mass and of unit length, with one partner of any degenerate set:

| Atom | 18 cm⁻¹ (A) | 20 cm⁻¹ (A) | 24 cm⁻¹ (A) | 518 cm⁻¹ (A) | 521 cm⁻¹ (A) |
| --- | --- | --- | --- | --- | --- |
| O1 | -0.002 -0.020 0.039 | 0.015 -0.013 -0.021 | -0.046 -0.010 -0.017 | -0.233 -0.477 0.198 | -0.113 -0.239 0.096 |
| O2 | 0.007 0.045 0.010 | 0.000 0.056 0.009 | 0.047 0.011 -0.014 | -0.006 0.284 -0.181 | -0.001 -0.564 0.377 |
| O3 | -0.003 0.034 -0.014 | 0.012 0.011 -0.055 | 0.053 0.017 0.007 | -0.128 -0.245 0.105 | 0.238 0.470 -0.196 |
| O4 | -0.011 -0.057 -0.016 | 0.010 0.007 0.008 | -0.042 0.001 0.011 | 0.002 0.552 -0.389 | 0.007 0.281 -0.206 |
| Pb1 | -0.023 -0.298 -0.131 | -0.001 0.071 0.074 | -0.160 0.036 0.073 | 0.009 -0.055 0.060 | 0.004 -0.031 0.032 |
| Pb2 | 0.003 -0.071 0.003 | 0.032 -0.059 0.024 | -0.147 -0.031 0.040 | -0.021 0.001 0.018 | -0.011 0.001 0.012 |
| Pb3 | 0.003 0.079 -0.114 | 0.050 0.034 -0.119 | 0.164 0.070 0.018 | 0.019 0.034 -0.005 | -0.036 -0.065 0.009 |
| Pb4 | -0.004 -0.221 0.109 | 0.012 0.026 -0.082 | -0.189 -0.001 -0.059 | 0.025 -0.032 -0.017 | 0.011 -0.015 -0.008 |
| Pb5 | -0.069 0.000 -0.046 | 0.017 -0.095 0.133 | -0.074 -0.173 0.055 | -0.003 0.002 0.004 | -0.001 0.005 0.000 |
| Pb6 | -0.108 -0.159 0.284 | 0.090 -0.120 -0.143 | -0.052 -0.122 0.041 | 0.000 0.001 -0.001 | 0.002 0.002 0.003 |
| Pb7 | 0.027 0.181 0.043 | -0.033 0.338 0.145 | 0.168 0.013 -0.077 | 0.005 -0.026 0.028 | -0.009 0.058 -0.060 |
| Pb8 | 0.000 0.120 0.003 | -0.005 0.014 -0.006 | 0.151 0.049 -0.067 | -0.009 0.000 0.006 | 0.020 -0.001 -0.019 |
| Pb9 | -0.030 -0.043 0.155 | 0.007 -0.010 0.012 | -0.135 -0.045 -0.034 | 0.037 0.069 -0.010 | 0.018 0.034 -0.005 |
| Pb10 | 0.001 0.172 -0.025 | -0.031 0.235 -0.219 | 0.207 0.045 0.021 | 0.015 -0.017 -0.011 | -0.026 0.033 0.021 |
| Pb11 | 0.037 0.067 -0.049 | -0.015 -0.030 0.065 | 0.063 0.130 -0.035 | -0.002 -0.002 0.004 | 0.002 -0.006 -0.002 |
| K1 | 0.005 0.042 0.006 | -0.030 0.020 0.066 | 0.071 0.058 -0.029 | 0.000 0.001 -0.002 | 0.001 -0.003 -0.001 |
| K2 | 0.003 -0.026 0.041 | 0.001 0.011 -0.013 | -0.038 -0.012 -0.007 | 0.000 0.006 -0.008 | 0.000 0.006 -0.004 |
| K3 | 0.016 0.033 0.001 | 0.006 0.027 0.016 | 0.026 0.047 -0.018 | -0.001 0.001 0.002 | -0.003 0.000 -0.001 |
| K4 | -0.142 0.073 -0.044 | 0.105 -0.079 0.022 | 0.054 -0.106 0.028 | -0.001 0.000 -0.002 | 0.001 -0.003 0.002 |
| K5 | -0.033 0.088 0.036 | 0.001 -0.038 0.020 | 0.001 -0.086 -0.019 | 0.002 -0.001 0.003 | -0.002 0.006 -0.003 |
| K6 | 0.017 -0.046 -0.017 | 0.005 -0.022 0.013 | -0.090 -0.005 0.003 | -0.003 0.005 -0.001 | -0.001 0.003 0.000 |
| K7 | 0.009 -0.066 -0.007 | 0.009 -0.016 -0.026 | -0.063 -0.003 0.009 | -0.002 -0.010 0.002 | -0.002 -0.006 0.003 |
| K8 | 0.019 0.079 -0.020 | -0.004 0.053 -0.011 | 0.076 0.035 0.021 | -0.002 -0.001 0.001 | 0.002 0.003 -0.004 |
| K9 | 0.001 -0.046 -0.025 | -0.007 -0.032 0.036 | -0.074 -0.058 0.032 | -0.001 0.003 -0.001 | -0.001 0.001 0.002 |
| K10 | 0.005 0.030 -0.033 | 0.009 0.030 -0.057 | 0.041 0.026 -0.005 | 0.001 0.002 -0.004 | -0.001 -0.008 0.008 |
| K11 | 0.021 -0.017 -0.066 | 0.003 -0.032 0.016 | -0.040 -0.061 0.021 | 0.001 0.000 0.002 | 0.002 0.000 -0.001 |
| K12 | 0.031 0.013 -0.003 | 0.105 -0.068 0.026 | -0.052 0.088 -0.036 | -0.001 0.001 -0.003 | 0.000 0.002 0.000 |
| K13 | 0.025 -0.052 -0.032 | 0.004 -0.113 -0.033 | -0.004 0.087 0.019 | 0.003 -0.004 0.004 | 0.001 -0.005 0.001 |
| K14 | 0.008 0.064 -0.043 | 0.007 0.016 0.014 | 0.078 0.010 -0.002 | -0.001 0.003 -0.001 | 0.003 -0.005 0.001 |
| K15 | -0.012 0.053 0.026 | 0.007 0.014 -0.008 | 0.057 0.012 -0.010 | -0.001 -0.005 0.000 | 0.003 0.011 -0.003 |
| K16 | -0.009 -0.131 -0.021 | -0.004 -0.028 -0.010 | -0.067 -0.022 -0.017 | -0.002 -0.002 0.003 | -0.001 -0.002 0.002 |
| Br1 | 0.051 0.052 -0.070 | 0.015 0.001 -0.077 | 0.066 0.082 0.013 | -0.004 -0.002 0.003 | 0.007 0.005 -0.005 |
| Br2 | -0.017 -0.019 -0.072 | 0.005 -0.031 0.001 | -0.029 -0.106 0.025 | 0.001 0.000 0.000 | -0.001 0.001 -0.001 |
| Br3 | -0.124 0.136 0.041 | 0.063 -0.116 -0.076 | 0.028 -0.159 0.107 | 0.000 0.000 0.000 | 0.000 -0.001 -0.001 |
| Br4 | 0.068 -0.070 -0.125 | -0.044 -0.017 0.084 | -0.128 -0.030 0.079 | 0.008 -0.008 -0.012 | 0.004 -0.003 -0.006 |
| Br5 | -0.003 -0.028 0.025 | 0.034 -0.118 0.139 | -0.079 -0.157 0.030 | 0.012 -0.009 -0.011 | 0.006 -0.005 -0.006 |
| Br6 | 0.009 -0.070 0.041 | -0.017 -0.041 -0.030 | -0.125 -0.009 -0.043 | 0.013 0.001 0.005 | 0.006 0.000 0.002 |
| Br7 | -0.006 0.087 0.006 | -0.047 0.048 -0.014 | 0.080 0.070 -0.046 | 0.000 0.001 0.002 | 0.001 -0.003 0.000 |
| Br8 | 0.022 0.071 -0.029 | -0.039 -0.114 0.063 | 0.081 0.110 -0.056 | 0.000 0.000 0.001 | -0.001 0.003 0.000 |
| Br9 | 0.049 -0.027 -0.041 | -0.041 -0.041 0.086 | -0.037 0.032 -0.033 | -0.007 0.003 -0.002 | -0.003 0.002 -0.001 |
| Br10 | 0.145 -0.234 0.031 | -0.088 0.172 -0.119 | -0.104 0.126 -0.027 | -0.002 0.007 -0.004 | -0.003 0.007 0.008 |
| Br11 | -0.031 -0.086 -0.093 | 0.020 -0.025 0.056 | -0.070 -0.066 0.064 | 0.009 0.004 -0.005 | 0.004 0.003 -0.003 |
| Br12 | -0.003 0.001 -0.015 | 0.034 0.022 -0.020 | -0.060 -0.039 0.020 | 0.003 0.005 0.011 | 0.004 0.005 0.001 |
| Br13 | -0.068 -0.001 -0.015 | 0.017 -0.041 0.019 | -0.017 -0.111 -0.092 | 0.002 -0.005 0.008 | 0.004 -0.009 -0.003 |
| Br14 | 0.036 0.018 0.028 | 0.029 -0.036 -0.028 | 0.002 0.100 0.080 | -0.001 0.002 0.008 | -0.004 0.010 -0.002 |
| Br15 | 0.004 -0.137 0.000 | -0.003 -0.046 -0.052 | -0.112 -0.031 -0.002 | -0.011 0.004 0.004 | -0.005 0.002 0.001 |
| Br16 | -0.006 0.112 0.013 | -0.015 0.011 -0.082 | 0.111 0.050 -0.024 | 0.003 -0.004 0.000 | -0.005 0.009 0.000 |
| Br17 | -0.084 -0.079 0.096 | 0.015 -0.050 0.004 | -0.052 -0.067 -0.012 | -0.007 -0.005 0.006 | -0.004 -0.004 0.003 |
| Br18 | 0.036 0.017 -0.002 | 0.000 -0.011 0.022 | 0.015 0.096 -0.015 | 0.001 -0.001 0.000 | 0.000 0.000 0.000 |
| Br19 | 0.011 -0.044 0.028 | 0.041 -0.158 0.026 | -0.014 0.151 -0.107 | 0.000 0.001 0.001 | 0.000 0.001 0.000 |
| Br20 | 0.005 -0.078 0.012 | 0.032 -0.050 0.068 | -0.093 -0.015 0.015 | 0.008 0.005 -0.004 | 0.004 0.003 -0.002 |
| Br21 | 0.027 0.146 -0.161 | 0.046 0.007 0.023 | 0.092 0.029 -0.013 | 0.004 0.002 -0.002 | -0.007 -0.005 0.005 |
| Br22 | 0.024 0.094 -0.013 | -0.043 -0.024 -0.101 | 0.130 0.024 0.037 | 0.007 0.001 0.003 | -0.013 -0.001 -0.005 |
| Br23 | 0.085 -0.210 0.046 | -0.006 -0.059 -0.033 | -0.084 -0.065 0.058 | 0.000 0.002 0.001 | -0.001 0.002 -0.002 |
| Br24 | 0.054 0.129 -0.079 | 0.033 -0.149 0.064 | -0.085 -0.148 0.068 | 0.000 -0.002 0.000 | 0.001 -0.002 0.000 |
| Br25 | -0.033 0.046 -0.013 | -0.076 -0.028 0.124 | 0.036 -0.028 0.057 | -0.004 0.001 -0.001 | 0.007 -0.003 0.001 |
| Br26 | -0.037 0.080 0.043 | -0.210 0.366 -0.140 | 0.108 -0.095 0.021 | 0.000 0.001 -0.009 | 0.004 -0.010 -0.003 |
| Br27 | 0.031 0.073 0.012 | 0.013 0.078 0.087 | 0.083 0.070 -0.076 | 0.005 0.001 -0.002 | -0.009 -0.005 0.005 |
| Br28 | -0.014 0.017 0.057 | 0.022 0.006 -0.012 | 0.046 0.043 -0.022 | -0.001 0.001 0.009 | -0.005 -0.007 -0.008 |
| Br29 | 0.012 0.078 -0.058 | -0.037 -0.074 0.040 | 0.090 0.119 0.011 | 0.006 -0.004 -0.005 | -0.011 0.009 0.010 |
| Br30 | 0.001 0.088 0.028 | -0.089 0.054 0.163 | 0.109 0.035 -0.060 | 0.004 -0.005 -0.006 | -0.008 0.008 0.011 |
| Br31 | 0.002 0.073 0.019 | -0.035 0.016 -0.029 | 0.117 0.034 -0.006 | -0.006 0.002 0.003 | 0.011 -0.005 -0.003 |
| Br32 | 0.037 -0.054 0.023 | -0.001 -0.050 -0.062 | -0.110 -0.049 0.011 | 0.005 -0.010 0.000 | 0.002 -0.005 0.000 |
| Ca1 | 0.013 0.045 -0.009 | 0.012 0.001 -0.045 | 0.031 0.048 -0.017 | -0.002 -0.001 -0.006 | -0.004 -0.004 -0.003 |

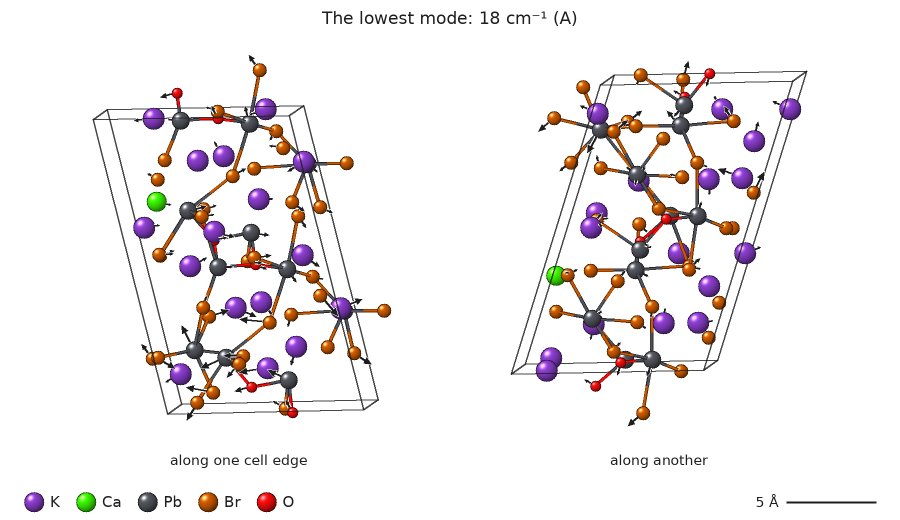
The lowest mode of ordering F1-40 (P1), at 18 cm⁻¹ (A). Its kinetic energy and motion: Br 46%, Pb 43%. The arrows give the atoms' displacements, much enlarged and seen along two edges of the cell. Those under 15% of the largest are left out.

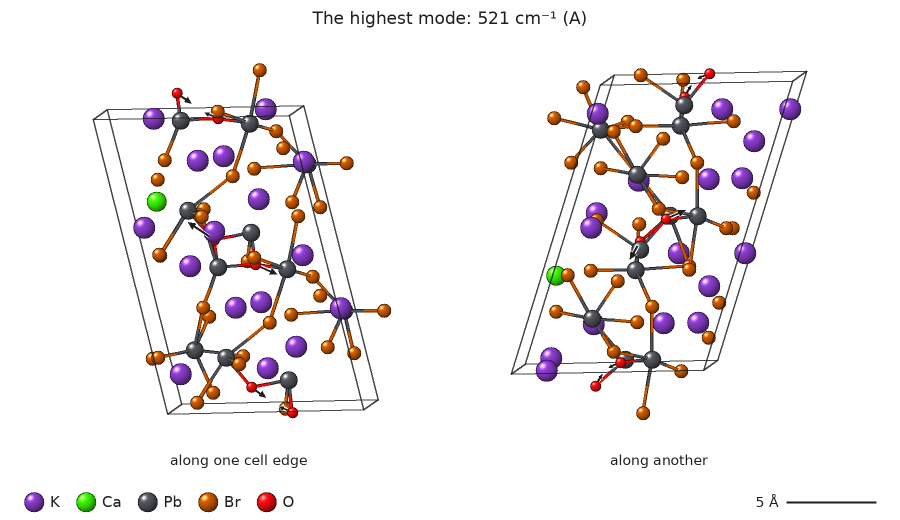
The highest mode of ordering F1-40 (P1), at 521 cm⁻¹ (A). Its kinetic energy and motion: O 98%; stretches Pb–O symmetrically. The arrows give the atoms' displacements, much enlarged and seen along two edges of the cell. Those under 15% of the largest are left out.

#### Convergence and error bars

To test the settings, a mode was frozen in, by 0.03 Å for the atom that moves most, in both senses. The table has its normal coordinate Q in Å √amu, and the returned forces projected on it, in eV/(Å √amu). The frequency is 521.47 times the root of (F₋ − F₊)/2Q.

| Mode | k-mesh | Cutoff (eV) | Q | F₊ | F₋ | cm⁻¹ |
| --- | --- | --- | --- | --- | --- | --- |
| 34 cm⁻¹ (A) | 3×3×2 | 500 | 0.80276 | -0.003297 | 0.003520 | 33.98 |
| 34 cm⁻¹ (A) | 4×4×2 | 500 | 0.80276 | -0.003297 | 0.003520 | 33.98 |
| 34 cm⁻¹ (A) | 3×3×2 | 650 | 0.80276 | -0.003300 | 0.003522 | 33.99 |
| 521 cm⁻¹ (A) | 3×3×2 | 500 | 0.17681 | -0.178365 | 0.175736 | 521.83 |
| 521 cm⁻¹ (A) | 4×4×2 | 500 | 0.17681 | -0.178364 | 0.175737 | 521.83 |
| 521 cm⁻¹ (A) | 3×3×2 | 650 | 0.17681 | -0.178569 | 0.175731 | 521.98 |

So the mode at 34 cm⁻¹ (A) moves by 0.00 for the finer mesh, 0.01 for the higher cutoff, 0.01 for freezing the mode in place of single atoms and 0.04 for the noise in the force constants, which add in quadrature to ±0.1 cm⁻¹.

So the mode at 521 cm⁻¹ (A) moves by 0.00 for the finer mesh, 0.15 for the higher cutoff, 0.34 for freezing the mode in place of single atoms and 0.01 for the noise in the force constants, which add in quadrature to ±0.4 cm⁻¹.

The error bars are numerical, and rounded up. They leave out the functional's own error, which is usually the larger, and all effects of temperature.

#### Against the learned potential

The search kept no frequencies for this cell, so they can't be compared.

```
Our DFT code, r²SCAN+rVV10, a relaxation of the cell and the atoms: 64 atoms (P1 at rest), 3×3×2 k-points, 500 eV, 61 s on one NVIDIA GB200 GPU
Our DFT code, r²SCAN+rVV10, the forces and stress at rest: 64 atoms (P1 at rest), 3×3×2 k-points, 500 eV, 8 s on one NVIDIA GB200 GPU
Our DFT code, r²SCAN+rVV10, the forces of a displaced cell: 64 atoms (P1 at rest), 3×3×2 k-points, 500 eV, 8 s (median of 384 runs) on one NVIDIA GB200 GPU
Our DFT code, r²SCAN+rVV10, the forces of a frozen mode: 64 atoms (P1 at rest), 3×3×2 k-points, 500 eV, 9 s (median of 4 runs) on one NVIDIA GB200 GPU
Our DFT code, r²SCAN+rVV10, the forces of a frozen mode: 64 atoms (P1 at rest), 4×4×2 k-points, 500 eV, 12 s (median of 4 runs) on one NVIDIA GB200 GPU
Our DFT code, r²SCAN+rVV10, the forces of a frozen mode: 64 atoms (P1 at rest), 3×3×2 k-points, 650 eV, 13 s (median of 4 runs) on one NVIDIA GB200 GPU
Our DFT code, r²SCAN+rVV10, a relaxation of the cell and the atoms: 64 atoms (P1 at rest), 3×3×2 k-points, 500 eV, 43 s on one NVIDIA GB200 GPU
Our DFT code, r²SCAN+rVV10, the forces and stress at rest: 64 atoms (P1 at rest), 3×3×2 k-points, 500 eV, 9 s on one NVIDIA GB200 GPU
Our DFT code, r²SCAN+rVV10, the forces of a displaced cell: 64 atoms (P1 at rest), 3×3×2 k-points, 500 eV, 9 s (median of 384 runs) on one NVIDIA GB200 GPU
Our DFT code, r²SCAN+rVV10, the forces of a frozen mode: 64 atoms (P1 at rest), 3×3×2 k-points, 500 eV, 9 s (median of 4 runs) on one NVIDIA GB200 GPU
Our DFT code, r²SCAN+rVV10, the forces of a frozen mode: 64 atoms (P1 at rest), 4×4×2 k-points, 500 eV, 12 s (median of 4 runs) on one NVIDIA GB200 GPU
Our DFT code, r²SCAN+rVV10, the forces of a frozen mode: 64 atoms (P1 at rest), 3×3×2 k-points, 650 eV, 13 s (median of 4 runs) on one NVIDIA GB200 GPU
```

### Limits

Only Γ was calculated, so these modes say nothing of distortions that enlarge the cell. They are harmonic, at 0 K.
